# Simulated properties of K3TaNbRuO9, polymorph F1 (part 1 of 4)

The nominal charges in K3TaNbRuO9 are K +1, Ta +5, Nb +5, Ru +5 and O -2. A structure search gave the polymorphs and their orderings their names. “The learned potential” is the interatomic potential of that search. PET-MAD and PET-OMat are open learned potentials, and are named wherever they're used. Our DFT code, like VASP, is a plane-wave DFT code. These logs supplement a report on the compound, whose other calculations supply the inputs that aren't derived here.

S67, an ordering of polymorph F1, as relaxed in r²SCAN+rVV10 with no U, in fractional coordinates:
P1; a 8.832, b 8.852, c 11.170, α 108.4, β 108.5, γ 101.5
K 0.166 0.996 0.914
K 0.500 0.998 0.750
K 0.998 0.498 0.251
K 0.334 0.497 0.083
K 0.336 0.500 0.585
K 0.169 0.999 0.419
K 0.666 0.497 0.913
K 0.996 0.500 0.747
K 0.502 0.001 0.251
K 0.831 0.999 0.081
K 0.833 0.997 0.584
K 0.670 0.500 0.421
Ta 0.252 0.246 0.249
Ta 0.083 0.746 0.082
Ta 0.913 0.245 0.915
Ta 0.750 0.744 0.250
Nb 0.417 0.746 0.914
Nb 0.252 0.242 0.751
Nb 0.417 0.746 0.419
Nb 0.917 0.246 0.418
Ru 0.082 0.746 0.583
Ru 0.750 0.747 0.750
Ru 0.584 0.247 0.084
Ru 0.582 0.246 0.582
O 0.999 0.499 0.999
O 0.582 0.752 0.335
O 0.084 0.251 0.083
O 0.167 0.000 0.665
O 0.748 0.250 0.000
O 0.418 0.251 0.918
O 0.665 0.499 0.166
O 0.586 0.752 0.832
O 0.584 0.752 0.585
O 0.832 0.998 0.832
O 0.247 0.751 0.502
O 0.249 0.751 0.250
O 0.001 0.505 0.501
O 0.916 0.751 0.166
O 0.248 0.752 0.747
O 0.334 0.503 0.335
O 0.918 0.754 0.667
O 0.918 0.751 0.418
O 0.502 0.007 0.001
O 0.083 0.252 0.333
O 0.584 0.752 0.084
O 0.669 0.506 0.667
O 0.251 0.752 0.999
O 0.915 0.750 0.915
O 0.167 0.000 0.167
O 0.083 0.250 0.832
O 0.083 0.252 0.583
O 0.334 0.503 0.833
O 0.747 0.251 0.501
O 0.747 0.251 0.247
O 0.501 0.007 0.503
O 0.418 0.251 0.166
O 0.747 0.251 0.748
O 0.833 0.001 0.334
O 0.419 0.252 0.666
O 0.419 0.252 0.419
K has 12 O at 2.74–2.85 Å; Ta has 6 O at 1.94–2.04 Å; Nb has 6 O at 1.92–2.07 Å; Ru has 6 O at 1.89–2.06 Å.
By those neighbours, the K polyhedra share corners and faces with one another and form a three-dimensional network; the Ta polyhedra share corners with one another and form chains; the Nb polyhedra share corners with one another and form isolated groups; the Ru polyhedra share corners with one another and form isolated groups. All the bonds between cations and anions together form a three-dimensional network.

F1-11, an ordering of polymorph F1, as relaxed in r²SCAN+rVV10 with no U, in fractional coordinates:
P1; a 8.826, b 8.857, c 8.857, α 66.4, β 66.3, γ 66.5
K 0.999 0.001 0.003
K 0.109 0.784 0.445
K 0.217 0.558 0.895
K 0.326 0.334 0.336
K 0.440 0.114 0.781
K 0.551 0.893 0.226
K 0.664 0.672 0.667
K 0.779 0.447 0.115
K 0.892 0.225 0.553
Ta 0.052 0.394 0.721
Ta 0.383 0.730 0.055
Ta 0.605 0.283 0.946
Nb 0.716 0.066 0.390
Nb 0.832 0.839 0.833
Nb 0.495 0.513 0.501
Ru 0.940 0.618 0.279
Ru 0.162 0.173 0.166
Ru 0.274 0.951 0.612
O 0.945 0.110 0.281
O 0.835 0.826 0.337
O 0.666 0.165 0.170
O 0.057 0.889 0.726
O 0.946 0.608 0.783
O 0.779 0.941 0.617
O 0.163 0.666 0.172
O 0.057 0.381 0.228
O 0.890 0.718 0.065
O 0.279 0.443 0.615
O 0.168 0.164 0.670
O 0.999 0.500 0.504
O 0.385 0.222 0.061
O 0.275 0.947 0.115
O 0.111 0.275 0.951
O 0.498 0.999 0.504
O 0.387 0.724 0.560
O 0.223 0.051 0.397
O 0.610 0.777 0.949
O 0.498 0.502 0.003
O 0.331 0.836 0.834
O 0.724 0.556 0.391
O 0.612 0.276 0.447
O 0.443 0.612 0.280
O 0.832 0.332 0.839
O 0.722 0.054 0.894
O 0.556 0.387 0.725
K has 12 O at 2.72–2.86 Å; Ta has 6 O at 1.93–2.06 Å; Nb has 6 O at 1.89–2.11 Å; Ru has 6 O at 1.87–2.08 Å.
By those neighbours, the K polyhedra share corners and faces with one another and form a three-dimensional network; the Ta polyhedra share corners with one another and form isolated groups; the Nb polyhedra share corners with one another and form isolated groups; the Ru polyhedra share corners with one another and form isolated groups. All the bonds between cations and anions together form a three-dimensional network.

A calculation below may use another cell or other axes, or relax the structure again.

## Magnetism of K3TaNbRuO9, polymorph F1

The report has this polymorph's magnetic study, which fixed its Hubbard U as follows.

Our DFT code, linear response in r²SCAN+U, polymorph F1, in a first state, with U in = Ru 4.0 eV, cell repeated 1×1×1
Crystal: 60 atoms, lattice volume = 741.347 Å³
Ru (atom 52 and its equivalents): n₀ = 5.8847, χ₀ = -0.4430 eV⁻¹, χ = -0.1752 eV⁻¹, U = 3.452 eV
Ru (atom 53 and its equivalents): n₀ = 5.8950, χ₀ = -0.4502 eV⁻¹, χ = -0.1763 eV⁻¹, U = 3.452 eV
Ru (atom 54 and its equivalents): n₀ = 5.8692, χ₀ = -0.4338 eV⁻¹, χ = -0.1734 eV⁻¹, U = 3.461 eV
Ru (atom 55 and its equivalents): n₀ = 5.8803, χ₀ = -0.4388 eV⁻¹, χ = -0.1747 eV⁻¹, U = 3.445 eV

Our DFT code, linear response in r²SCAN+U, polymorph F1, in the lowest state of that study, with U in = Ru 3.45 eV, cell repeated 1×1×1
Crystal: 60 atoms, lattice volume = 741.347 Å³
Ru (atom 52 and its equivalents): n₀ = 5.8966, χ₀ = -0.4470 eV⁻¹, χ = -0.1759 eV⁻¹, U = 3.448 eV
Ru (atom 53 and its equivalents): n₀ = 5.9066, χ₀ = -0.4537 eV⁻¹, χ = -0.1770 eV⁻¹, U = 3.447 eV
Ru (atom 54 and its equivalents): n₀ = 5.8813, χ₀ = -0.4379 eV⁻¹, χ = -0.1742 eV⁻¹, U = 3.457 eV
Ru (atom 55 and its equivalents): n₀ = 5.8922, χ₀ = -0.4425 eV⁻¹, χ = -0.1755 eV⁻¹, U = 3.440 eV

U by element, polymorph F1. The U used comes from the state before the last search, as the mean over that element's sites, and the last column is how far it moves when recalculated in that search's lowest state
element  U used (eV)  from             change (eV)
Ru       3.45         linear response  0.0

## Charges and bonding of K3TaNbRuO9 in polymorph F1

Values are weighted means over 2 orderings of this polymorph, ordering S67 (P1) (50%) and ordering F1-11 (P1) (50%), which together stand for 100% of its weight at 300 K. Each one's share includes the orderings that it stands for, which have no DFT of their own. Their spin orders differ, so the means and the spread mix the effect of that with the effect of the atoms' order.

Bader's analysis divides space at the surfaces across which the electron density has no gradient, so that each nucleus has a basin. The basins were found in the density of all electrons, rebuilt from the projector-augmented waves, with the weights of Yu and Trinkle in critic2. The smooth valence density was then added up in them, since a grid can't resolve the cusps at the nuclei.

### Ordering S67 (P1)

The cell has 60 atoms, and these vectors in Å, which fix the axes x, y and z and all fractional coordinates: a₁ = (8.8325, 0.0052, -0.0105); a₂ = (-1.7714, 8.6731, 0.0109); a₃ = (-3.5224, -4.3276, 9.6761). The density is that of r²SCAN+rVV10 in VASP at 600 eV, on a 2×2×2 mesh of k-points, and is tabulated on a grid of 128×128×160 points. A Hubbard U − J of 1.8 eV on the d shell of Ru is added, as calculated in VASP for this composition, chosen within the range tried to match HSE06's moment, and the structure is kept as it was relaxed, without a U and with the relaxation's own spins. The spins are in the lowest collinear order that was found for a cell of 60 atoms, with opposed sublattices.

```
       N       E                     dE             d eps       ncg     rms          rms(c)
DAV:   1     0.112763775490E+05    0.11276E+05   -0.24690E+05  9968   0.200E+03
DAV:   2     0.112403321740E+04   -0.10152E+05   -0.99337E+04 13096   0.989E+02
DAV:   3    -0.928948450664E+03   -0.20530E+04   -0.19590E+04 15896   0.413E+02
DAV:   4    -0.118272871680E+04   -0.25378E+03   -0.24743E+03 17592   0.160E+02
DAV:   5    -0.119853121564E+04   -0.15802E+02   -0.15305E+02 17992   0.469E+01
DAV:   6    -0.120008155923E+04   -0.15503E+01   -0.14872E+01 17984   0.110E+01    0.194E+02
DAV:   7    -0.878427981156E+03    0.32165E+03   -0.12416E+02 14824   0.391E+01    0.880E+01
DAV:   8    -0.847050800944E+03    0.31377E+02   -0.15009E+02 17032   0.398E+01    0.538E+01
DAV:   9    -0.850523428858E+03   -0.34726E+01   -0.20815E+01 17088   0.152E+01    0.408E+01
DAV:  10    -0.850262496338E+03    0.26093E+00   -0.36819E+00 15320   0.106E+01    0.114E+01
DAV:  11    -0.850429826794E+03   -0.16733E+00   -0.36601E+00 16492   0.848E+00    0.955E+00
DAV:  12    -0.850219162846E+03    0.21066E+00   -0.69785E-01 14896   0.473E+00    0.566E+00
DAV:  13    -0.850260775020E+03   -0.41612E-01   -0.11569E-01 14868   0.110E+00    0.276E+00
DAV:  14    -0.850276025295E+03   -0.15250E-01   -0.18761E-02 13840   0.563E-01    0.162E+00
DAV:  15    -0.850275902634E+03    0.12266E-03   -0.29211E-02 14588   0.487E-01    0.552E-01
DAV:  16    -0.850276115721E+03   -0.21309E-03   -0.29922E-03 16936   0.230E-01    0.269E-01
DAV:  17    -0.850276237106E+03   -0.12138E-03   -0.32618E-04 13672   0.675E-02    0.199E-01
DAV:  18    -0.850276061406E+03    0.17570E-03   -0.63728E-04 15024   0.121E-01    0.168E-01
DAV:  19    -0.850276059903E+03    0.15027E-05   -0.12789E-04 11720   0.700E-02
   1 F= -.85027606E+03 E0= -.85027606E+03  d E =-.439794E-21  mag=     0.0000
```

This is critic2's table, with the atoms in order of atomic number. Volumes are in bohr³, each of 0.14818 Å³. The last column has the valence electrons in each basin, and the columns cp, ncp and mult, which label the sites, aren't used. Nor are Pop and Lap, the sums of the whole density and its Laplacian, which the cusps spoil.

```
* Integrated atomic properties
# Integrable properties 1 to 4
# Id   cp   ncp   Name  Z   mult     Volume            Pop             Lap          electrons
  1    1    1      O    8   --   8.57090208E+01  9.37401961E+00  1.30765782E+00  7.25631450E+00
  2    2    2      O    8   --   8.57543159E+01  9.21491463E+00  3.01664710E+00  7.24095199E+00
  3    3    3      O    8   --   8.55765588E+01  9.24964546E+00 -2.45656867E-01  7.25575131E+00
  4    4    4      O    8   --   8.23703161E+01  9.10767833E+00  6.93926060E+00  7.13142691E+00
  5    5    5      O    8   --   8.31148029E+01  9.17239722E+00 -6.74785212E-01  7.14308426E+00
  6    6    6      O    8   --   8.27217119E+01  9.11029619E+00  6.58947047E-01  7.12769618E+00
  7    7    7      O    8   --   8.34130325E+01  9.14759289E+00  6.31153038E+00  7.15352682E+00
  8    8    8      O    8   --   8.24592604E+01  9.18900637E+00 -1.38253320E+00  7.11414493E+00
  9    9    9      O    8   --   8.23911798E+01  9.10230713E+00  2.09357982E+00  7.12461241E+00
  10   10   10     O    8   --   8.26255918E+01  9.12364247E+00  5.00414591E+00  7.14785137E+00
  11   11   11     O    8   --   8.29507246E+01  9.09923951E+00  5.31245411E-01  7.11625683E+00
  12   12   12     O    8   --   8.60574905E+01  9.33883828E+00 -6.85935593E-01  7.24376425E+00
  13   13   13     O    8   --   8.24416800E+01  9.09022083E+00  2.79764957E+00  7.09811198E+00
  14   14   14     O    8   --   8.58513678E+01  9.25685204E+00  6.20772315E+00  7.26158103E+00
  15   15   15     O    8   --   8.25712313E+01  9.08804126E+00 -5.02970716E-01  7.11248986E+00
  16   16   16     O    8   --   8.51327470E+01  9.19971915E+00 -1.08352675E+00  7.22708640E+00
  17   17   17     O    8   --   8.05595793E+01  8.99416744E+00  7.81606001E-01  7.02251812E+00
  18   18   18     O    8   --   8.27785882E+01  9.14349840E+00  4.76044465E-01  7.14631324E+00
  19   19   19     O    8   --   8.28170187E+01  9.11884286E+00  9.06665882E+00  7.09664455E+00
  20   20   20     O    8   --   8.60329803E+01  9.22655585E+00  1.38207174E+00  7.24244446E+00
  21   21   21     O    8   --   8.55266786E+01  9.21770372E+00  3.44877556E-01  7.23882716E+00
  22   22   22     O    8   --   8.06125799E+01  9.01046693E+00  4.34540874E+00  7.01127820E+00
  23   23   23     O    8   --   8.58347989E+01  9.27656322E+00 -1.20400187E+00  7.24250958E+00
  24   24   24     O    8   --   8.26073016E+01  9.17406037E+00 -2.47037045E+00  7.13330458E+00
  25   25   25     O    8   --   8.54134018E+01  9.24481690E+00  2.19983493E+00  7.25624695E+00
  26   26   26     O    8   --   8.59157324E+01  9.23458501E+00  1.42652882E+00  7.24062144E+00
  27   27   27     O    8   --   8.55605983E+01  9.19526284E+00  1.03380747E+00  7.21685784E+00
  28   28   28     O    8   --   8.54650123E+01  9.19068504E+00  1.37561442E+00  7.21380697E+00
  29   29   29     O    8   --   8.30057762E+01  9.11392321E+00  4.84836329E-01  7.12245449E+00
  30   30   30     O    8   --   8.25906738E+01  9.07070299E+00 -3.39154595E+00  7.10054943E+00
  31   31   31     O    8   --   8.23458524E+01  9.07707904E+00  9.79140821E+00  7.07814841E+00
  32   32   32     O    8   --   8.34900545E+01  9.12141265E+00  9.65844638E-01  7.14465831E+00
  33   33   33     O    8   --   8.27411740E+01  9.12084392E+00 -8.77497387E-01  7.13333193E+00
  34   34   34     O    8   --   8.55185173E+01  9.20779529E+00 -3.25812746E+00  7.23095171E+00
  35   35   35     O    8   --   8.28907306E+01  9.09422686E+00  4.07150531E-01  7.12687500E+00
  36   36   36     O    8   --   8.28985034E+01  9.13352034E+00 -5.24720421E-01  7.14343801E+00
  37   37   37     K    19  --   1.02535261E+02  1.79784311E+01 -2.55097946E+00  8.16824191E+00
  38   38   38     K    19  --   1.02463490E+02  1.99076833E+01 -1.01632402E+01  8.16829316E+00
  39   39   39     K    19  --   1.02642274E+02  1.79380721E+01 -1.30145448E+00  8.16924693E+00
  40   40   40     K    19  --   1.02813872E+02  1.77749656E+01 -9.83632981E-01  8.16986234E+00
  41   41   41     K    19  --   1.02695608E+02  1.80692194E+01 -5.05231168E-01  8.16708686E+00
  42   42   42     K    19  --   1.02637263E+02  1.81833497E+01 -4.44916302E+00  8.16895895E+00
  43   43   43     K    19  --   1.02687334E+02  1.79539765E+01 -8.54460031E-01  8.16795461E+00
  44   44   44     K    19  --   1.02911069E+02  1.76790047E+01 -2.04555261E-01  8.16578238E+00
  45   45   45     K    19  --   1.02684813E+02  1.99928664E+01 -5.78132320E+00  8.16841199E+00
  46   46   46     K    19  --   1.02610464E+02  1.82460463E+01 -3.62271519E+00  8.16872783E+00
  47   47   47     K    19  --   1.02577141E+02  1.77557454E+01 -2.10005255E+00  8.16763434E+00
  48   48   48     K    19  --   1.02711891E+02  1.79298778E+01 -4.21311469E+00  8.16652350E+00
  49   49   49     Nb   41  --   6.12238206E+01  3.69858020E+01  3.22972887E-01  1.01663051E+01
  50   50   50     Nb   41  --   6.11967645E+01  3.87263002E+01 -2.88269944E+00  1.01676067E+01
  51   51   51     Nb   41  --   6.11715807E+01  3.66094686E+01 -2.41234518E+00  1.01637466E+01
  52   52   52     Nb   41  --   6.12866508E+01  3.65603286E+01 -4.00088708E-02  1.01671147E+01
  53   53   53     Ru   44  --   6.59253795E+01  4.01708623E+01 -4.55787797E-01  1.38036258E+01
  54   54   54     Ru   44  --   6.62434103E+01  4.08173036E+01  1.00218494E+00  1.38109808E+01
  55   55   55     Ru   44  --   6.56426544E+01  4.02844488E+01 -2.10113529E+00  1.37874835E+01
  56   56   56     Ru   44  --   6.61367080E+01  4.01855471E+01 -6.73892218E-01  1.38030837E+01
  57   57   57     Ta   73  --   6.15976912E+01  6.58875109E+01 -3.52147951E-01  1.00544942E+01
  58   58   58     Ta   73  --   6.13483035E+01  6.50801926E+01 -9.89562305E-01  1.00450208E+01
  59   59   59     Ta   73  --   6.17457568E+01  6.68297941E+01 -7.53987129E-01  1.00608154E+01
  60   60   60     Ta   73  --   6.16220481E+01  8.31987782E+01 -6.58207703E+00  1.00565672E+01
------------------------------------------------------------------------------------------------
  Sum                            5.00285783E+03  1.14057670E+03 -2.60440558E-11  4.92000001E+02
```

critic2 took 10.5 s, reading the grids included, with 16 threads (AMD EPYC).

The basins hold 492.000 of the cell's 492 valence electrons, and fill 741.35 of its 741.35 Å³. An atom's charge is the valence count that the calculation gives it, less the electrons N in its basin. Its radius is that of a sphere of the basin's volume.

The moments are sums of VASP's spin density in soft-edged spheres round the atoms, as large as can be without overlapping (radii O 0.86 Å, Ru 0.86 Å). They miss the spin between the spheres, so they can lie below VASP's projected moments.

| Site | Atoms | Fractional position | Valence | N | Charge (e) | Volume (Å³) | Radius (Å) | Moment in a sphere (μB) |
| --- | --- | --- | --- | --- | --- | --- | --- | --- |
| K1 | 1 | 0.166 0.996 0.914 | 9 | 8.168 | +0.832 | 15.19 | 1.54 | 0.00 |
| K2 | 1 | 0.500 0.998 0.750 | 9 | 8.168 | +0.832 | 15.18 | 1.54 | 0.00 |
| K3 | 1 | 0.998 0.498 0.251 | 9 | 8.169 | +0.831 | 15.21 | 1.54 | 0.00 |
| K4 | 1 | 0.334 0.497 0.083 | 9 | 8.170 | +0.830 | 15.24 | 1.54 | 0.00 |
| K5 | 1 | 0.336 0.500 0.585 | 9 | 8.167 | +0.833 | 15.22 | 1.54 | 0.00 |
| K6 | 1 | 0.169 0.999 0.419 | 9 | 8.169 | +0.831 | 15.21 | 1.54 | 0.00 |
| K7 | 1 | 0.666 0.497 0.913 | 9 | 8.168 | +0.832 | 15.22 | 1.54 | 0.00 |
| K8 | 1 | 0.996 0.500 0.747 | 9 | 8.166 | +0.834 | 15.25 | 1.54 | 0.00 |
| K9 | 1 | 0.502 0.001 0.251 | 9 | 8.168 | +0.832 | 15.22 | 1.54 | 0.00 |
| K10 | 1 | 0.831 0.999 0.081 | 9 | 8.169 | +0.831 | 15.21 | 1.54 | 0.00 |
| K11 | 1 | 0.833 0.997 0.584 | 9 | 8.168 | +0.832 | 15.20 | 1.54 | 0.00 |
| K12 | 1 | 0.670 0.500 0.421 | 9 | 8.166 | +0.834 | 15.22 | 1.54 | 0.00 |
| Ta1 | 1 | 0.252 0.246 0.249 | 13 | 10.055 | +2.945 | 9.13 | 1.30 | 0.00 |
| Ta2 | 1 | 0.083 0.746 0.082 | 13 | 10.045 | +2.955 | 9.09 | 1.29 | 0.00 |
| Ta3 | 1 | 0.913 0.245 0.915 | 13 | 10.061 | +2.939 | 9.15 | 1.30 | 0.00 |
| Ta4 | 1 | 0.750 0.744 0.250 | 13 | 10.057 | +2.943 | 9.13 | 1.30 | 0.00 |
| Nb1 | 1 | 0.417 0.746 0.914 | 13 | 10.166 | +2.834 | 9.07 | 1.29 | 0.00 |
| Nb2 | 1 | 0.252 0.242 0.751 | 13 | 10.168 | +2.832 | 9.07 | 1.29 | 0.00 |
| Nb3 | 1 | 0.417 0.746 0.419 | 13 | 10.164 | +2.836 | 9.06 | 1.29 | 0.00 |
| Nb4 | 1 | 0.917 0.246 0.418 | 13 | 10.167 | +2.833 | 9.08 | 1.29 | 0.00 |
| Ru1 | 1 | 0.082 0.746 0.583 | 16 | 13.804 | +2.196 | 9.77 | 1.33 | +1.46 |
| Ru2 | 1 | 0.750 0.747 0.750 | 16 | 13.811 | +2.189 | 9.82 | 1.33 | -1.43 |
| Ru3 | 1 | 0.585 0.247 0.084 | 16 | 13.787 | +2.213 | 9.73 | 1.32 | -1.48 |
| Ru4 | 1 | 0.582 0.246 0.582 | 16 | 13.803 | +2.197 | 9.80 | 1.33 | +1.46 |
| O1 | 1 | 0.999 0.499 0.999 | 6 | 7.256 | -1.256 | 12.70 | 1.45 | 0.00 |
| O2 | 1 | 0.582 0.752 0.335 | 6 | 7.241 | -1.241 | 12.71 | 1.45 | 0.00 |
| O3 | 1 | 0.084 0.251 0.083 | 6 | 7.256 | -1.256 | 12.68 | 1.45 | -0.01 |
| O4 | 1 | 0.167 0.000 0.665 | 6 | 7.131 | -1.131 | 12.21 | 1.43 | +0.05 |
| O5 | 1 | 0.748 0.250 0.000 | 6 | 7.143 | -1.143 | 12.32 | 1.43 | -0.10 |
| O6 | 1 | 0.418 0.251 0.918 | 6 | 7.128 | -1.128 | 12.26 | 1.43 | -0.05 |
| O7 | 1 | 0.665 0.499 0.166 | 6 | 7.154 | -1.154 | 12.36 | 1.43 | -0.06 |
| O8 | 1 | 0.586 0.752 0.832 | 6 | 7.114 | -1.114 | 12.22 | 1.43 | -0.09 |
| O9 | 1 | 0.585 0.752 0.585 | 6 | 7.125 | -1.125 | 12.21 | 1.43 | -0.05 |
| O10 | 1 | 0.832 0.998 0.832 | 6 | 7.148 | -1.148 | 12.24 | 1.43 | -0.07 |
| O11 | 1 | 0.247 0.751 0.502 | 6 | 7.116 | -1.116 | 12.29 | 1.43 | +0.10 |
| O12 | 1 | 0.249 0.751 0.250 | 6 | 7.244 | -1.244 | 12.75 | 1.45 | +0.01 |
| O13 | 1 | 0.001 0.505 0.501 | 6 | 7.098 | -1.098 | 12.22 | 1.43 | +0.15 |
| O14 | 1 | 0.916 0.751 0.166 | 6 | 7.262 | -1.262 | 12.72 | 1.45 | 0.00 |
| O15 | 1 | 0.248 0.752 0.747 | 6 | 7.112 | -1.112 | 12.24 | 1.43 | +0.10 |
| O16 | 1 | 0.334 0.503 0.335 | 6 | 7.227 | -1.227 | 12.62 | 1.44 | 0.00 |
| O17 | 1 | 0.918 0.754 0.667 | 6 | 7.022 | -1.022 | 11.94 | 1.42 | +0.04 |
| O18 | 1 | 0.918 0.751 0.418 | 6 | 7.146 | -1.146 | 12.27 | 1.43 | +0.07 |
| O19 | 1 | 0.502 0.007 0.001 | 6 | 7.097 | -1.097 | 12.27 | 1.43 | -0.16 |
| O20 | 1 | 0.083 0.252 0.333 | 6 | 7.242 | -1.242 | 12.75 | 1.45 | 0.00 |
| O21 | 1 | 0.584 0.752 0.084 | 6 | 7.239 | -1.239 | 12.67 | 1.45 | -0.01 |
| O22 | 1 | 0.669 0.506 0.667 | 6 | 7.011 | -1.011 | 11.95 | 1.42 | -0.14 |
| O23 | 1 | 0.251 0.752 0.999 | 6 | 7.242 | -1.242 | 12.72 | 1.45 | 0.00 |
| O24 | 1 | 0.915 0.750 0.915 | 6 | 7.133 | -1.133 | 12.24 | 1.43 | -0.11 |
| O25 | 1 | 0.167 0.000 0.167 | 6 | 7.256 | -1.256 | 12.66 | 1.45 | 0.00 |
| O26 | 1 | 0.083 0.250 0.832 | 6 | 7.241 | -1.241 | 12.73 | 1.45 | 0.00 |
| O27 | 1 | 0.083 0.252 0.583 | 6 | 7.217 | -1.217 | 12.68 | 1.45 | +0.01 |
| O28 | 1 | 0.334 0.503 0.833 | 6 | 7.214 | -1.214 | 12.66 | 1.45 | 0.00 |
| O29 | 1 | 0.747 0.251 0.501 | 6 | 7.122 | -1.122 | 12.30 | 1.43 | +0.11 |
| O30 | 1 | 0.747 0.251 0.247 | 6 | 7.101 | -1.101 | 12.24 | 1.43 | -0.13 |
| O31 | 1 | 0.501 0.007 0.503 | 6 | 7.078 | -1.078 | 12.20 | 1.43 | +0.16 |
| O32 | 1 | 0.418 0.251 0.166 | 6 | 7.145 | -1.145 | 12.37 | 1.43 | -0.08 |
| O33 | 1 | 0.747 0.251 0.748 | 6 | 7.133 | -1.133 | 12.26 | 1.43 | +0.10 |
| O34 | 1 | 0.833 0.001 0.334 | 6 | 7.231 | -1.231 | 12.67 | 1.45 | 0.00 |
| O35 | 1 | 0.419 0.252 0.666 | 6 | 7.127 | -1.127 | 12.28 | 1.43 | +0.10 |
| O36 | 1 | 0.419 0.252 0.419 | 6 | 7.143 | -1.143 | 12.28 | 1.43 | +0.08 |

For an error bar the charges were found again in r²SCAN+U with lighter settings: 500 eV, a 1×1×1 mesh, a grid of 108×108×144 points and no rVV10.

```
* Integrated atomic properties
# Integrable properties 1 to 4
# Id   cp   ncp   Name  Z   mult     Volume            Pop             Lap          electrons
  1    1    1      O    8   --   8.57166045E+01  9.49383941E+00  3.15716117E+00  7.26458779E+00
  2    2    2      O    8   --   8.58203135E+01  9.28528324E+00  9.54058743E+00  7.24834447E+00
  3    3    3      O    8   --   8.58101266E+01  9.63896457E+00 -2.13370076E+00  7.27174942E+00
  4    4    4      O    8   --   8.22225150E+01  9.33078307E+00  4.07487892E+00  7.13154760E+00
  5    5    5      O    8   --   8.30428080E+01  9.21969612E+00  4.17614228E+00  7.14314896E+00
  6    6    6      O    8   --   8.26319219E+01  9.29407968E+00  1.37111547E+00  7.12531797E+00
  7    7    7      O    8   --   8.32553239E+01  9.37933290E+00 -1.18682043E+00  7.15335057E+00
  8    8    8      O    8   --   8.23097461E+01  9.09291753E+00  6.95074367E+00  7.10940620E+00
  9    9    9      O    8   --   8.23768155E+01  9.21983891E+00  2.27535264E-01  7.12542478E+00
  10   10   10     O    8   --   8.23791563E+01  9.31088925E+00  5.91349868E+00  7.14406146E+00
  11   11   11     O    8   --   8.28343285E+01  9.09760120E+00  5.83153648E+00  7.11304285E+00
  12   12   12     O    8   --   8.62696102E+01  9.45203312E+00  1.20086597E-01  7.25887041E+00
  13   13   13     O    8   --   8.22478193E+01  9.07111254E+00  3.91786244E+00  7.09627773E+00
  14   14   14     O    8   --   8.59194917E+01  9.49986839E+00  1.09521039E+01  7.26963553E+00
  15   15   15     O    8   --   8.24633079E+01  9.08759112E+00  2.74037882E+00  7.10834032E+00
  16   16   16     O    8   --   8.50859602E+01  9.33323559E+00  6.28696149E+00  7.23167829E+00
  17   17   17     O    8   --   8.02411452E+01  8.99165977E+00  5.58198936E+00  7.00896791E+00
  18   18   18     O    8   --   8.27258554E+01  9.32443774E+00 -7.72149988E-02  7.14619950E+00
  19   19   19     O    8   --   8.25888388E+01  9.08520721E+00  1.44124015E+01  7.09287716E+00
  20   20   20     O    8   --   8.60860258E+01  9.42895810E+00  2.76776062E+00  7.24928083E+00
  21   21   21     O    8   --   8.57532816E+01  9.42549110E+00  2.79349401E-01  7.25383931E+00
  22   22   22     O    8   --   8.01558992E+01  8.96664503E+00  2.77717579E+00  6.99590168E+00
  23   23   23     O    8   --   8.59071022E+01  9.34059621E+00  3.40783740E+00  7.25052774E+00
  24   24   24     O    8   --   8.25756818E+01  9.20220736E+00 -3.15841854E+00  7.13497292E+00
  25   25   25     O    8   --   8.54050665E+01  9.68064515E+00  4.50431866E+00  7.26299899E+00
  26   26   26     O    8   --   8.59756288E+01  9.49779275E+00  6.92104425E+00  7.24783276E+00
  27   27   27     O    8   --   8.58050334E+01  9.32728295E+00  1.78515669E+00  7.23229278E+00
  28   28   28     O    8   --   8.54414028E+01  9.27623595E+00  7.30353020E+00  7.21934021E+00
  29   29   29     O    8   --   8.29614692E+01  9.12854131E+00  3.64200983E+00  7.12429144E+00
  30   30   30     O    8   --   8.24002828E+01  9.05495678E+00  9.23655568E-01  7.09125816E+00
  31   31   31     O    8   --   8.20910287E+01  9.05515775E+00  1.56128010E+01  7.07100228E+00
  32   32   32     O    8   --   8.34186274E+01  9.26582988E+00  6.49243811E+00  7.14429577E+00
  33   33   33     O    8   --   8.26529118E+01  9.13192209E+00  1.27370591E+00  7.13041957E+00
  34   34   34     O    8   --   8.54872429E+01  9.44929352E+00  1.00662654E+01  7.23592692E+00
  35   35   35     O    8   --   8.28150673E+01  9.11792449E+00  9.95121296E+00  7.12596401E+00
  36   36   36     O    8   --   8.28435167E+01  9.23434838E+00 -4.68381249E-01  7.14318614E+00
  37   37   37     K    19  --   1.02591526E+02  1.76650898E+01 -3.02552308E+00  8.16658957E+00
  38   38   38     K    19  --   1.02505600E+02  2.14433305E+01 -3.13825680E+01  8.16727782E+00
  39   39   39     K    19  --   1.02690088E+02  1.82119721E+01 -6.95835689E+00  8.16794667E+00
  40   40   40     K    19  --   1.02840216E+02  1.88350107E+01 -1.05621058E+01  8.16826120E+00
  41   41   41     K    19  --   1.02738327E+02  1.87019475E+01 -1.17455142E+01  8.16548027E+00
  42   42   42     K    19  --   1.02683553E+02  1.82211360E+01 -7.36040694E+00  8.16738378E+00
  43   43   43     K    19  --   1.02728457E+02  1.77984209E+01 -3.12656604E+00  8.16627431E+00
  44   44   44     K    19  --   1.02976975E+02  1.75562106E+01 -1.78730911E+00  8.16361680E+00
  45   45   45     K    19  --   1.02728790E+02  2.15941502E+01 -2.73353328E+01  8.16715334E+00
  46   46   46     K    19  --   1.02661298E+02  1.90859948E+01 -1.40949508E+01  8.16722788E+00
  47   47   47     K    19  --   1.02623646E+02  1.80563768E+01 -5.34923157E+00  8.16607742E+00
  48   48   48     K    19  --   1.02775886E+02  1.75322080E+01 -5.19307178E-01  8.16466927E+00
  49   49   49     Nb   41  --   6.12971917E+01  3.65711169E+01 -2.04253974E+00  1.01623264E+01
  50   50   50     Nb   41  --   6.12846241E+01  4.09515645E+01 -4.89773954E+00  1.01636202E+01
  51   51   51     Nb   41  --   6.12265394E+01  3.65380627E+01 -1.05574643E+00  1.01583968E+01
  52   52   52     Nb   41  --   6.13624899E+01  3.65910290E+01 -2.52424210E+00  1.01630883E+01
  53   53   53     Ru   44  --   6.61301205E+01  4.05379987E+01 -9.35136241E-01  1.38060425E+01
  54   54   54     Ru   44  --   6.64860971E+01  4.12631122E+01 -1.10874637E+00  1.38146238E+01
  55   55   55     Ru   44  --   6.58133632E+01  4.04413168E+01  1.22324441E-01  1.37867103E+01
  56   56   56     Ru   44  --   6.63481994E+01  4.03147044E+01 -1.68472421E+00  1.38062698E+01
  57   57   57     Ta   73  --   6.16758679E+01  6.52682488E+01 -2.54852353E+00  1.00464327E+01
  58   58   58     Ta   73  --   6.14098511E+01  7.00968353E+01 -5.01233949E+00  1.00353169E+01
  59   59   59     Ta   73  --   6.18494604E+01  6.47792117E+01 -2.10931122E+00  1.00544636E+01
  60   60   60     Ta   73  --   6.17127073E+01  7.28932613E+01 -8.89481253E+00  1.00486114E+01
------------------------------------------------------------------------------------------------
  Sum                            5.00285783E+03  1.14474051E+03 -1.22764021E-11  4.92000021E+02
```

critic2 took 5.7 s, reading the grids included, with 16 threads (Intel(R) Xeon(R) Processor @ 2.80GHz).

Then they were found with those settings in the hybrid HSE06, with no U.

```
       N       E                     dE             d eps       ncg     rms          rms(c)
DAV:   1    -0.580731017585E+03   -0.58073E+03   -0.12299E+01  1520   0.126E+01    0.164E+02
DAV:   2    -0.580854581823E+03   -0.12356E+00   -0.97627E-01  2000   0.393E+00    0.205E+02
DAV:   3    -0.580809367698E+03    0.45214E-01   -0.97140E-02  1776   0.124E+00    0.177E+02
DAV:   4    -0.580796197106E+03    0.13171E-01   -0.43717E-02  1696   0.669E-01    0.144E+02
DAV:   5    -0.580795319114E+03    0.87799E-03   -0.19121E-02  1520   0.423E-01    0.116E+02
DAV:   6    -0.580796727557E+03   -0.14084E-02   -0.62892E-03  1120   0.285E-01    0.923E+01
DAV:   7    -0.580798233361E+03   -0.15058E-02   -0.35608E-03   928   0.241E-01    0.719E+01
DAV:   8    -0.580799478822E+03   -0.12455E-02   -0.25799E-03   800   0.207E-01    0.569E+01
DAV:   9    -0.580800364145E+03   -0.88532E-03   -0.13456E-03   640   0.213E-01    0.435E+01
DAV:  10    -0.580800968386E+03   -0.60424E-03   -0.13159E-03   672   0.191E-01    0.351E+01
DAV:  11    -0.580801372504E+03   -0.40412E-03   -0.86657E-04   640   0.181E-01    0.271E+01
DAV:  12    -0.580801646173E+03   -0.27367E-03   -0.74478E-04   640   0.162E-01    0.214E+01
DAV:  13    -0.580801835843E+03   -0.18967E-03   -0.62923E-04   640   0.156E-01    0.169E+01
DAV:  14    -0.580802021708E+03   -0.18586E-03   -0.10296E-03   672   0.138E-01
   1 F= -.58080202E+03 E0= -.58080202E+03  d E =-.140924E-12  mag=     0.0000
```

```
* Integrated atomic properties
# Integrable properties 1 to 4
# Id   cp   ncp   Name  Z   mult     Volume            Pop             Lap          electrons
  1    1    1      O    8   --   8.58586814E+01  9.51051037E+00  3.20923162E+00  7.28142595E+00
  2    2    2      O    8   --   8.60235739E+01  9.30544844E+00  9.51324076E+00  7.26849811E+00
  3    3    3      O    8   --   8.59509896E+01  9.65527301E+00 -1.96458794E+00  7.28828052E+00
  4    4    4      O    8   --   8.23549932E+01  9.34814826E+00  3.86946983E+00  7.14885477E+00
  5    5    5      O    8   --   8.31067740E+01  9.23246629E+00  3.93328844E+00  7.15595781E+00
  6    6    6      O    8   --   8.28025481E+01  9.31293858E+00  1.20861296E+00  7.14408868E+00
  7    7    7      O    8   --   8.33421847E+01  9.39362389E+00 -1.25232022E+00  7.16777855E+00
  8    8    8      O    8   --   8.24433528E+01  9.10963836E+00  6.94454738E+00  7.12593108E+00
  9    9    9      O    8   --   8.25417401E+01  9.23825337E+00 -1.00439617E-02  7.14369001E+00
  10   10   10     O    8   --   8.24829990E+01  9.32567548E+00  5.91212037E+00  7.15883535E+00
  11   11   11     O    8   --   8.29598573E+01  9.11386237E+00  5.76893469E+00  7.12910548E+00
  12   12   12     O    8   --   8.64683379E+01  9.47164000E+00 -1.78029355E-01  7.27856222E+00
  13   13   13     O    8   --   8.22825889E+01  9.08283419E+00  3.74005167E+00  7.10787236E+00
  14   14   14     O    8   --   8.60591876E+01  9.51598919E+00  9.88615587E+00  7.28598325E+00
  15   15   15     O    8   --   8.25886947E+01  9.10380487E+00  3.02036153E+00  7.12437324E+00
  16   16   16     O    8   --   8.52668422E+01  9.35316213E+00  6.26107315E+00  7.25153595E+00
  17   17   17     O    8   --   8.02058393E+01  8.99828268E+00  4.95878826E+00  7.01533044E+00
  18   18   18     O    8   --   8.28385413E+01  9.33987210E+00  3.80764807E-01  7.16164976E+00
  19   19   19     O    8   --   8.25905438E+01  9.09469353E+00  1.42358984E+01  7.10235821E+00
  20   20   20     O    8   --   8.62841491E+01  9.44886725E+00  2.33712617E+00  7.26926125E+00
  21   21   21     O    8   --   8.59494901E+01  9.44511533E+00 -2.01072990E-01  7.27352626E+00
  22   22   22     O    8   --   8.00224581E+01  8.96754162E+00  2.64756632E+00  6.99674761E+00
  23   23   23     O    8   --   8.61074519E+01  9.36056417E+00  3.15525421E+00  7.27051211E+00
  24   24   24     O    8   --   8.26612079E+01  9.21622859E+00 -2.77814780E+00  7.14895720E+00
  25   25   25     O    8   --   8.55396817E+01  9.69668519E+00  4.56162213E+00  7.27932808E+00
  26   26   26     O    8   --   8.61760940E+01  9.51785378E+00  6.03931761E+00  7.26795519E+00
  27   27   27     O    8   --   8.60340009E+01  9.34892020E+00  2.04033331E+00  7.25389416E+00
  28   28   28     O    8   --   8.56665167E+01  9.29861673E+00  7.32331173E+00  7.24159162E+00
  29   29   29     O    8   --   8.30776608E+01  9.14399068E+00  3.31841314E+00  7.13967554E+00
  30   30   30     O    8   --   8.24907393E+01  9.06884086E+00  1.12670301E+00  7.10503527E+00
  31   31   31     O    8   --   8.20701730E+01  9.06351987E+00  1.54456148E+01  7.07936624E+00
  32   32   32     O    8   --   8.34921717E+01  9.27932977E+00  6.45307849E+00  7.15786136E+00
  33   33   33     O    8   --   8.27217068E+01  9.14462342E+00  1.19397808E+00  7.14309916E+00
  34   34   34     O    8   --   8.56682652E+01  9.46887014E+00  9.96753845E+00  7.25558389E+00
  35   35   35     O    8   --   8.29236330E+01  9.13322216E+00  9.86758153E+00  7.14117335E+00
  36   36   36     O    8   --   8.29485139E+01  9.24914041E+00 -5.93903410E-01  7.15800669E+00
  37   37   37     K    19  --   1.02416062E+02  1.76609188E+01 -2.93200056E+00  8.16261369E+00
  38   38   38     K    19  --   1.02336082E+02  2.14392931E+01 -3.08960872E+01  8.16314670E+00
  39   39   39     K    19  --   1.02509838E+02  1.82078969E+01 -6.90832619E+00  8.16409479E+00
  40   40   40     K    19  --   1.02647311E+02  1.88312439E+01 -1.05739534E+01  8.16464457E+00
  41   41   41     K    19  --   1.02562082E+02  1.86979196E+01 -1.15188255E+01  8.16158963E+00
  42   42   42     K    19  --   1.02499874E+02  1.82171536E+01 -7.32085155E+00  8.16363843E+00
  43   43   43     K    19  --   1.02556289E+02  1.77942411E+01 -3.04386874E+00  8.16232915E+00
  44   44   44     K    19  --   1.02806261E+02  1.75520752E+01 -1.80135952E+00  8.15973199E+00
  45   45   45     K    19  --   1.02551694E+02  2.15903533E+01 -2.67127123E+01  8.16337769E+00
  46   46   46     K    19  --   1.02481777E+02  1.90820266E+01 -1.39725374E+01  8.16342870E+00
  47   47   47     K    19  --   1.02447225E+02  1.80522824E+01 -5.25049827E+00  8.16215164E+00
  48   48   48     K    19  --   1.02613542E+02  1.75278773E+01 -5.14523437E-01  8.16057441E+00
  49   49   49     Nb   41  --   6.07957921E+01  3.65060121E+01 -1.79748554E+00  1.00969390E+01
  50   50   50     Nb   41  --   6.07847506E+01  4.08870651E+01 -4.66427235E+00  1.00986123E+01
  51   51   51     Nb   41  --   6.07346388E+01  3.64737493E+01 -7.99663731E-01  1.00937578E+01
  52   52   52     Nb   41  --   6.08568907E+01  3.65256509E+01 -2.20558658E+00  1.00973732E+01
  53   53   53     Ru   44  --   6.63500849E+01  4.05208307E+01 -5.70818170E-01  1.37893008E+01
  54   54   54     Ru   44  --   6.67262267E+01  4.12478043E+01 -6.41149653E-01  1.37997677E+01
  55   55   55     Ru   44  --   6.60254687E+01  4.04240610E+01  5.88172883E-01  1.37697422E+01
  56   56   56     Ru   44  --   6.65630815E+01  4.02967568E+01 -1.35112297E+00  1.37887590E+01
  57   57   57     Ta   73  --   6.14108200E+01  6.52202761E+01 -2.56170195E+00  9.99824663E+00
  58   58   58     Ta   73  --   6.11432176E+01  7.00491246E+01 -4.91743617E+00  9.98731714E+00
  59   59   59     Ta   73  --   6.15868280E+01  6.47313327E+01 -2.12963118E+00  1.00063563E+01
  60   60   60     Ta   73  --   6.14498111E+01  7.28458445E+01 -8.84563354E+00  1.00008411E+01
------------------------------------------------------------------------------------------------
  Sum                            5.00285783E+03  1.14473984E+03 -2.00532924E-11  4.92000021E+02
```

The error bar is the root of the sum of the squares of the two changes in each element's mean. It covers the settings and the choice between these two functionals, and not the choice of how to divide space.

| Element | First run (e) | Lighter settings (e) | HSE06 (e) | ± |
| --- | --- | --- | --- | --- |
| K | +0.832 | +0.833 | +0.837 | 0.004 |
| Ta | +2.946 | +2.954 | +3.002 | 0.049 |
| Nb | +2.834 | +2.838 | +2.903 | 0.065 |
| Ru | +2.199 | +2.197 | +2.213 | 0.017 |
| O | -1.164 | -1.165 | -1.181 | 0.016 |

Hirshfeld's rule divides space otherwise. It shares the density at each point among the atoms in proportion to their free, neutral densities, and usually gives smaller charges. Here it was applied to the smooth valence density of the first run.

```
* Integrated atomic properties
# Integrable properties 1 to 4
# Id   cp   ncp   Name  Z   mult     Volume            Pop             Lap          electrons
  1    1    1      O    8   --   5.40334561E+01  8.44136479E+00 -2.54805449E+00  6.31464077E+00
  2    2    2      O    8   --   5.49268102E+01  8.32605934E+00 -2.46964794E+00  6.34754708E+00
  3    3    3      O    8   --   5.39812364E+01  8.31764245E+00 -2.53281607E+00  6.31482241E+00
  4    4    4      O    8   --   5.56597437E+01  8.33063455E+00 -2.23817873E+00  6.35410219E+00
  5    5    5      O    8   --   5.49257094E+01  8.35367037E+00 -2.26973169E+00  6.31984565E+00
  6    6    6      O    8   --   5.57538036E+01  8.33414986E+00 -2.23268815E+00  6.35130645E+00
  7    7    7      O    8   --   5.49676033E+01  8.31907252E+00 -2.26755684E+00  6.31952106E+00
  8    8    8      O    8   --   5.57292550E+01  8.42267143E+00 -2.21175795E+00  6.34773166E+00
  9    9    9      O    8   --   5.57574508E+01  8.33103843E+00 -2.21846127E+00  6.35317633E+00
  10   10   10     O    8   --   5.48370309E+01  8.30263505E+00 -2.26972166E+00  6.32175680E+00
  11   11   11     O    8   --   5.58940479E+01  8.33119216E+00 -2.20417264E+00  6.34815764E+00
  12   12   12     O    8   --   5.51158601E+01  8.44952506E+00 -2.49324229E+00  6.34946734E+00
  13   13   13     O    8   --   5.60852266E+01  8.33853848E+00 -2.17579590E+00  6.34646367E+00
  14   14   14     O    8   --   5.38699893E+01  8.31888025E+00 -2.52472187E+00  6.31434038E+00
  15   15   15     O    8   --   5.59080978E+01  8.32453502E+00 -2.19938186E+00  6.34895562E+00
  16   16   16     O    8   --   5.48735158E+01  8.31999936E+00 -2.48036079E+00  6.34326586E+00
  17   17   17     O    8   --   5.62714755E+01  8.29667070E+00 -1.99413945E+00  6.32531151E+00
  18   18   18     O    8   --   5.47839387E+01  8.32173590E+00 -2.26398159E+00  6.31963286E+00
  19   19   19     O    8   --   5.62871618E+01  8.36867744E+00 -2.17480576E+00  6.34654460E+00
  20   20   20     O    8   --   5.50624070E+01  8.33776720E+00 -2.48440155E+00  6.34920881E+00
  21   21   21     O    8   --   5.49685136E+01  8.33218646E+00 -2.47416940E+00  6.34896867E+00
  22   22   22     O    8   --   5.66028112E+01  8.32251327E+00 -1.98643514E+00  6.32358513E+00
  23   23   23     O    8   --   5.49212796E+01  8.38619098E+00 -2.49071261E+00  6.34743542E+00
  24   24   24     O    8   --   5.48930979E+01  8.36444939E+00 -2.26169965E+00  6.31944497E+00
  25   25   25     O    8   --   5.38681664E+01  8.31138995E+00 -2.52992958E+00  6.31350869E+00
  26   26   26     O    8   --   5.50224306E+01  8.34602993E+00 -2.48531111E+00  6.34747452E+00
  27   27   27     O    8   --   5.59923546E+01  8.35684394E+00 -2.42881073E+00  6.37802646E+00
  28   28   28     O    8   --   5.60656670E+01  8.35508735E+00 -2.42319287E+00  6.37781742E+00
  29   29   29     O    8   --   5.60026228E+01  8.34542383E+00 -2.20340461E+00  6.35392233E+00
  30   30   30     O    8   --   5.60748172E+01  8.31626319E+00 -2.17383272E+00  6.34611686E+00
  31   31   31     O    8   --   5.60970853E+01  8.33455850E+00 -2.15618749E+00  6.33563388E+00
  32   32   32     O    8   --   5.49621440E+01  8.29870486E+00 -2.26839368E+00  6.31713886E+00
  33   33   33     O    8   --   5.49741090E+01  8.30969985E+00 -2.25753662E+00  6.31795466E+00
  34   34   34     O    8   --   5.50749560E+01  8.32759120E+00 -2.47252386E+00  6.34690129E+00
  35   35   35     O    8   --   5.58919814E+01  8.32288160E+00 -2.20791101E+00  6.35548716E+00
  36   36   36     O    8   --   5.48981350E+01  8.31452477E+00 -2.26918736E+00  6.31978776E+00
  37   37   37     K    19  --   1.24154350E+02  1.85649217E+01  1.95974475E+00  8.74506333E+00
  38   38   38     K    19  --   1.24734840E+02  2.05053347E+01  1.97439069E+00  8.75971937E+00
  39   39   39     K    19  --   1.23864054E+02  1.85151278E+01  1.92561317E+00  8.73480962E+00
  40   40   40     K    19  --   1.23801854E+02  1.83439183E+01  1.87485506E+00  8.72726506E+00
  41   41   41     K    19  --   1.24909832E+02  1.86623605E+01  1.95478328E+00  8.75415005E+00
  42   42   42     K    19  --   1.24073867E+02  1.87630694E+01  1.91807498E+00  8.73906938E+00
  43   43   43     K    19  --   1.24339066E+02  1.85402044E+01  1.96407786E+00  8.74447628E+00
  44   44   44     K    19  --   1.24948661E+02  1.82706527E+01  1.97125590E+00  8.74960287E+00
  45   45   45     K    19  --   1.24234007E+02  2.05739185E+01  1.90965899E+00  8.73973585E+00
  46   46   46     K    19  --   1.23832178E+02  1.88239849E+01  1.92710936E+00  8.73525198E+00
  47   47   47     K    19  --   1.24497368E+02  1.83454226E+01  1.96780057E+00  8.74935590E+00
  48   48   48     K    19  --   1.24858080E+02  1.85266129E+01  2.00979653E+00  8.75532875E+00
  49   49   49     Nb   41  --   1.30012148E+02  3.89535198E+01  5.62674499E+00  1.21381609E+01
  50   50   50     Nb   41  --   1.30045525E+02  4.06946871E+01  5.63464789E+00  1.21406079E+01
  51   51   51     Nb   41  --   1.29996040E+02  3.85763241E+01  5.62796252E+00  1.21343009E+01
  52   52   52     Nb   41  --   1.30196786E+02  3.85279405E+01  5.61206880E+00  1.21388716E+01
  53   53   53     Ru   44  --   1.11537364E+02  4.15907342E+01  3.58767231E+00  1.52269043E+01
  54   54   54     Ru   44  --   1.11738339E+02  4.22331914E+01  3.60994682E+00  1.52299370E+01
  55   55   55     Ru   44  --   1.11540415E+02  4.17121044E+01  3.60634028E+00  1.52180854E+01
  56   56   56     Ru   44  --   1.11853235E+02  4.16033542E+01  3.58294358E+00  1.52240717E+01
  57   57   57     Ta   73  --   1.38236287E+02  6.81417537E+01  5.79445134E+00  1.23565102E+01
  58   58   58     Ta   73  --   1.37973691E+02  6.73393758E+01  5.81583304E+00  1.23516505E+01
  59   59   59     Ta   73  --   1.38183663E+02  6.90837608E+01  5.81582426E+00  1.23623841E+01
  60   60   60     Ta   73  --   1.38262189E+02  8.54536255E+01  5.67125996E+00  1.23596852E+01
------------------------------------------------------------------------------------------------
  Sum                            5.00285783E+03  1.14057670E+03  7.32214289E-12  4.92000001E+02
```

critic2 took 41.0 s, reading the grids included, with 16 threads (AMD EPYC).

| Element | Valence | Mean N | Hirshfeld charge (e) | Bader charge (e) |
| --- | --- | --- | --- | --- |
| K | 9 | 8.745 | +0.255 | +0.832 |
| Ta | 13 | 12.358 | +0.642 | +2.946 |
| Nb | 13 | 12.138 | +0.862 | +2.834 |
| Ru | 16 | 15.225 | +0.775 | +2.199 |
| O | 6 | 6.338 | -0.338 | -1.164 |

The nominal charges are oxidation states that were assumed with the composition, and not calculated, so they need not be this structure's. Against them the mean Bader charges are K +0.83 for +1 (83%), Ta +2.95 for +5 (59%), Nb +2.83 for +5 (57%), Ru +2.20 for +5 (44%) and O -1.16 for -2 (58%).

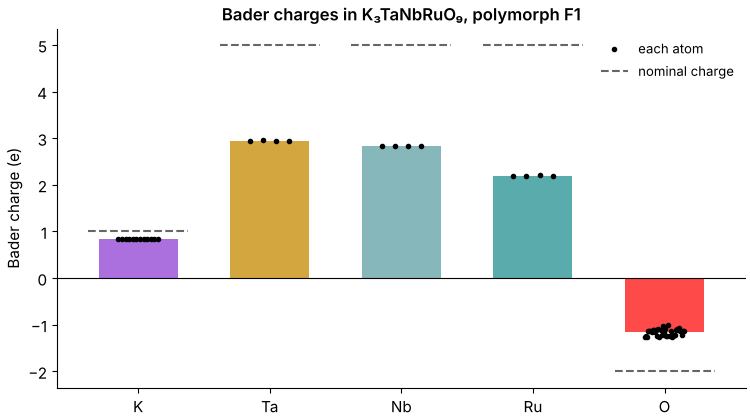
Ordering S67 (P1). The Bader charge of each atom (dots) and each element's mean (bars), with the assumed nominal charges (dashed).

Neighbours are pairs with no third atom in the sphere that they span, and within 1.2 times either atom's nearest distance, with each distance scaled by the two covalent radii. A contact with under a fifth of the density of the densest one between the same elements is left out, as is one whose line dips twice. Along each pair's straight line the density of all electrons was interpolated, and its least value found. That lies close to the bond critical point of an unbent bond. It is low where closed shells touch, and higher where electrons are shared. Its place divides the distance into two radii.

| Pair | Distance (Å) | In the cell | Least density (e/Å³) | First radius (Å) | Second radius (Å) |
| --- | --- | --- | --- | --- | --- |
| Ru4–O31 | 1.887 | 1 | 1.069 | 0.98 | 0.91 |
| Ru3–O19 | 1.905 | 1 | 1.017 | 0.99 | 0.91 |
| Ru1–O13 | 1.908 | 1 | 1.009 | 0.99 | 0.92 |
| Ru3–O30 | 1.912 | 1 | 0.998 | 0.99 | 0.92 |
| Ru2–O22 | 1.913 | 1 | 0.970 | 0.99 | 0.92 |
| Ru1–O15 | 1.934 | 1 | 0.942 | 1.01 | 0.93 |
| Ru2–O24 | 1.935 | 1 | 0.937 | 1.01 | 0.93 |
| Ru4–O33 | 1.941 | 1 | 0.921 | 1.01 | 0.93 |
| Ru1–O11 | 1.944 | 1 | 0.920 | 1.01 | 0.93 |
| Ru2–O8 | 1.945 | 1 | 0.919 | 1.01 | 0.93 |
| Ru4–O29 | 1.945 | 1 | 0.914 | 1.01 | 0.93 |
| Ru4–O35 | 1.950 | 1 | 0.902 | 1.01 | 0.94 |
| Ru3–O5 | 1.952 | 1 | 0.895 | 1.02 | 0.94 |
| Ru3–O32 | 1.960 | 1 | 0.878 | 1.02 | 0.94 |
| Ru4–O36 | 1.960 | 1 | 0.877 | 1.02 | 0.94 |
| Ru1–O17 | 1.963 | 1 | 0.842 | 1.02 | 0.94 |
| Ru1–O18 | 1.967 | 1 | 0.859 | 1.02 | 0.94 |
| Ru2–O9 | 1.979 | 1 | 0.836 | 1.03 | 0.95 |
| Ru2–O17 | 1.985 | 1 | 0.796 | 1.03 | 0.95 |
| Ru3–O6 | 1.986 | 1 | 0.816 | 1.03 | 0.95 |
| Ru2–O10 | 1.987 | 1 | 0.818 | 1.03 | 0.95 |
| Ru3–O7 | 1.995 | 1 | 0.798 | 1.04 | 0.96 |
| Ru1–O4 | 2.008 | 1 | 0.773 | 1.04 | 0.96 |
| Ru4–O22 | 2.061 | 1 | 0.649 | 1.07 | 0.99 |
| Ta4–O7 | 1.939 | 1 | 0.951 | 1.03 | 0.91 |
| Ta1–O25 | 1.947 | 1 | 0.957 | 1.03 | 0.92 |
| Ta3–O10 | 1.956 | 1 | 0.905 | 1.04 | 0.92 |
| Ta2–O1 | 1.961 | 1 | 0.921 | 1.04 | 0.92 |
| Ta2–O12 | 1.964 | 1 | 0.919 | 1.04 | 0.92 |
| Ta4–O18 | 1.964 | 1 | 0.890 | 1.04 | 0.92 |
| Ta1–O32 | 1.970 | 1 | 0.874 | 1.04 | 0.93 |
| Ta4–O14 | 1.975 | 1 | 0.893 | 1.05 | 0.93 |
| Ta1–O36 | 1.977 | 1 | 0.862 | 1.05 | 0.93 |
| Ta3–O3 | 1.980 | 1 | 0.885 | 1.05 | 0.93 |
| Ta2–O14 | 1.982 | 1 | 0.878 | 1.05 | 0.93 |
| Ta2–O23 | 1.984 | 1 | 0.872 | 1.05 | 0.93 |
| Ta3–O5 | 1.985 | 1 | 0.843 | 1.05 | 0.93 |
| Ta3–O26 | 1.989 | 1 | 0.865 | 1.05 | 0.93 |
| Ta1–O3 | 1.992 | 1 | 0.857 | 1.06 | 0.94 |
| Ta4–O2 | 1.994 | 1 | 0.850 | 1.06 | 0.94 |
| Ta1–O20 | 1.997 | 1 | 0.849 | 1.06 | 0.94 |
| Ta2–O24 | 2.000 | 1 | 0.808 | 1.06 | 0.94 |
| Ta3–O33 | 2.000 | 1 | 0.812 | 1.06 | 0.94 |
| Ta4–O21 | 2.004 | 1 | 0.834 | 1.04 | 0.96 |
| Ta3–O1 | 2.010 | 1 | 0.819 | 1.05 | 0.96 |
| Ta2–O25 | 2.013 | 1 | 0.812 | 1.05 | 0.97 |
| Ta1–O16 | 2.031 | 1 | 0.774 | 1.06 | 0.97 |
| Ta4–O34 | 2.042 | 1 | 0.757 | 1.06 | 0.98 |
| Nb2–O4 | 1.923 | 1 | 0.960 | 1.02 | 0.90 |
| Nb1–O28 | 1.924 | 1 | 0.991 | 1.02 | 0.90 |
| Nb3–O16 | 1.930 | 1 | 0.975 | 1.02 | 0.91 |
| Nb4–O27 | 1.932 | 1 | 0.969 | 1.02 | 0.91 |
| Nb2–O6 | 1.937 | 1 | 0.927 | 1.03 | 0.91 |
| Nb4–O34 | 1.938 | 1 | 0.953 | 1.03 | 0.91 |
| Nb3–O9 | 1.953 | 1 | 0.886 | 1.04 | 0.92 |
| Nb1–O21 | 1.971 | 1 | 0.876 | 1.02 | 0.95 |
| Nb3–O2 | 1.973 | 1 | 0.874 | 1.03 | 0.95 |
| Nb4–O20 | 1.980 | 1 | 0.858 | 1.03 | 0.95 |
| Nb1–O23 | 1.982 | 1 | 0.855 | 1.03 | 0.95 |
| Nb2–O26 | 1.985 | 1 | 0.846 | 1.03 | 0.95 |
| Nb1–O8 | 1.988 | 1 | 0.804 | 1.05 | 0.93 |
| Nb3–O11 | 1.994 | 1 | 0.794 | 1.06 | 0.94 |
| Nb2–O35 | 1.995 | 1 | 0.798 | 1.06 | 0.94 |
| Nb4–O29 | 2.002 | 1 | 0.783 | 1.06 | 0.94 |
| Nb1–O15 | 2.008 | 1 | 0.769 | 1.04 | 0.96 |
| Nb3–O12 | 2.015 | 1 | 0.784 | 1.05 | 0.97 |
| Nb2–O27 | 2.041 | 1 | 0.737 | 1.06 | 0.98 |
| Nb4–O30 | 2.041 | 1 | 0.706 | 1.06 | 0.98 |
| Nb4–O13 | 2.054 | 1 | 0.683 | 1.07 | 0.99 |
| Nb2–O28 | 2.064 | 1 | 0.694 | 1.07 | 0.99 |
| Nb1–O19 | 2.069 | 1 | 0.660 | 1.08 | 0.99 |
| Nb3–O31 | 2.070 | 1 | 0.650 | 1.08 | 0.99 |
| K11–O17 | 2.737 | 1 | 0.115 | 1.40 | 1.34 |
| K12–O22 | 2.741 | 1 | 0.114 | 1.40 | 1.34 |
| K1–O17 | 2.748 | 1 | 0.113 | 1.40 | 1.35 |
| K12–O29 | 2.751 | 1 | 0.113 | 1.40 | 1.35 |
| K12–O13 | 2.756 | 1 | 0.112 | 1.41 | 1.35 |
| K7–O35 | 2.757 | 1 | 0.112 | 1.41 | 1.35 |
| K1–O15 | 2.759 | 1 | 0.111 | 1.41 | 1.35 |
| K6–O4 | 2.759 | 1 | 0.111 | 1.41 | 1.35 |
| K8–O22 | 2.759 | 1 | 0.110 | 1.41 | 1.35 |
| K6–O11 | 2.760 | 1 | 0.111 | 1.41 | 1.35 |
| K6–O31 | 2.762 | 1 | 0.110 | 1.41 | 1.35 |
| K7–O33 | 2.762 | 1 | 0.111 | 1.41 | 1.35 |
| K3–O30 | 2.763 | 1 | 0.110 | 1.41 | 1.35 |
| K5–O35 | 2.763 | 1 | 0.110 | 1.41 | 1.35 |
| K3–O20 | 2.764 | 1 | 0.111 | 1.41 | 1.35 |
| K11–O9 | 2.764 | 1 | 0.110 | 1.41 | 1.35 |
| K1–O23 | 2.766 | 1 | 0.111 | 1.41 | 1.36 |
| K3–O13 | 2.767 | 1 | 0.109 | 1.41 | 1.36 |
| K4–O6 | 2.767 | 1 | 0.109 | 1.41 | 1.36 |
| K8–O29 | 2.768 | 1 | 0.109 | 1.41 | 1.36 |
| K10–O8 | 2.768 | 1 | 0.109 | 1.41 | 1.36 |
| K11–O10 | 2.768 | 1 | 0.110 | 1.41 | 1.36 |
| K5–O22 | 2.769 | 1 | 0.107 | 1.41 | 1.36 |
| K2–O8 | 2.770 | 1 | 0.108 | 1.41 | 1.36 |
| K4–O7 | 2.770 | 1 | 0.109 | 1.41 | 1.36 |
| K4–O32 | 2.770 | 1 | 0.109 | 1.41 | 1.36 |
| K8–O13 | 2.770 | 1 | 0.109 | 1.41 | 1.36 |
| K5–O28 | 2.771 | 1 | 0.110 | 1.41 | 1.36 |
| K2–O9 | 2.772 | 1 | 0.108 | 1.41 | 1.36 |
| K2–O15 | 2.775 | 1 | 0.107 | 1.42 | 1.36 |
| K9–O34 | 2.775 | 1 | 0.109 | 1.42 | 1.36 |
| K10–O21 | 2.776 | 1 | 0.109 | 1.42 | 1.36 |
| K2–O19 | 2.779 | 1 | 0.107 | 1.42 | 1.36 |
| K5–O36 | 2.779 | 1 | 0.107 | 1.42 | 1.36 |
| K6–O12 | 2.779 | 1 | 0.108 | 1.42 | 1.36 |
| K7–O22 | 2.779 | 1 | 0.105 | 1.42 | 1.36 |
| K10–O19 | 2.779 | 1 | 0.107 | 1.42 | 1.36 |
| K1–O24 | 2.780 | 1 | 0.107 | 1.42 | 1.36 |
| K9–O2 | 2.781 | 1 | 0.106 | 1.42 | 1.36 |
| K12–O17 | 2.781 | 1 | 0.105 | 1.42 | 1.36 |
| K11–O18 | 2.782 | 1 | 0.106 | 1.42 | 1.36 |
| K10–O10 | 2.783 | 1 | 0.107 | 1.42 | 1.36 |
| K11–O2 | 2.783 | 1 | 0.107 | 1.42 | 1.36 |
| K12–O36 | 2.784 | 1 | 0.106 | 1.42 | 1.36 |
| K1–O4 | 2.785 | 1 | 0.106 | 1.42 | 1.36 |
| K2–O10 | 2.785 | 1 | 0.106 | 1.42 | 1.36 |
| K1–O19 | 2.787 | 1 | 0.105 | 1.42 | 1.37 |
| K4–O3 | 2.787 | 1 | 0.107 | 1.42 | 1.37 |
| K9–O29 | 2.787 | 1 | 0.106 | 1.42 | 1.37 |
| K2–O11 | 2.788 | 1 | 0.105 | 1.42 | 1.37 |
| K5–O8 | 2.788 | 1 | 0.105 | 1.42 | 1.37 |
| K8–O24 | 2.788 | 1 | 0.106 | 1.42 | 1.37 |
| K9–O21 | 2.788 | 1 | 0.105 | 1.42 | 1.37 |
| K7–O5 | 2.789 | 1 | 0.105 | 1.42 | 1.37 |
| K7–O6 | 2.789 | 1 | 0.104 | 1.42 | 1.37 |
| K6–O18 | 2.790 | 1 | 0.104 | 1.42 | 1.37 |
| K7–O1 | 2.790 | 1 | 0.107 | 1.42 | 1.37 |
| K3–O7 | 2.791 | 1 | 0.105 | 1.42 | 1.37 |
| K6–O35 | 2.791 | 1 | 0.105 | 1.42 | 1.37 |
| K8–O33 | 2.791 | 1 | 0.104 | 1.42 | 1.37 |
| K9–O30 | 2.791 | 1 | 0.104 | 1.42 | 1.37 |
| K7–O28 | 2.792 | 1 | 0.106 | 1.42 | 1.37 |
| K11–O4 | 2.792 | 1 | 0.103 | 1.42 | 1.37 |
| K12–O30 | 2.792 | 1 | 0.103 | 1.42 | 1.37 |
| K2–O31 | 2.793 | 1 | 0.104 | 1.42 | 1.37 |
| K5–O27 | 2.793 | 1 | 0.104 | 1.42 | 1.37 |
| K11–O26 | 2.793 | 1 | 0.106 | 1.42 | 1.37 |
| K4–O26 | 2.794 | 1 | 0.105 | 1.42 | 1.37 |
| K8–O27 | 2.794 | 1 | 0.104 | 1.42 | 1.37 |
| K10–O14 | 2.794 | 1 | 0.104 | 1.42 | 1.37 |
| K2–O4 | 2.795 | 1 | 0.104 | 1.43 | 1.37 |
| K3–O5 | 2.795 | 1 | 0.103 | 1.43 | 1.37 |
| K8–O17 | 2.796 | 1 | 0.102 | 1.43 | 1.37 |
| K10–O5 | 2.796 | 1 | 0.104 | 1.43 | 1.37 |
| K1–O10 | 2.797 | 1 | 0.103 | 1.43 | 1.37 |
| K5–O16 | 2.797 | 1 | 0.104 | 1.43 | 1.37 |
| K10–O24 | 2.797 | 1 | 0.103 | 1.43 | 1.37 |
| K2–O5 | 2.798 | 1 | 0.104 | 1.43 | 1.37 |
| K5–O9 | 2.798 | 1 | 0.103 | 1.43 | 1.37 |
| K9–O31 | 2.798 | 1 | 0.102 | 1.43 | 1.37 |
| K3–O18 | 2.799 | 1 | 0.104 | 1.43 | 1.37 |
| K3–O16 | 2.800 | 1 | 0.103 | 1.43 | 1.37 |
| K4–O16 | 2.801 | 1 | 0.103 | 1.43 | 1.37 |
| K3–O3 | 2.802 | 1 | 0.103 | 1.43 | 1.37 |
| K4–O28 | 2.802 | 1 | 0.103 | 1.43 | 1.37 |
| K9–O19 | 2.802 | 1 | 0.101 | 1.43 | 1.37 |
| K9–O32 | 2.802 | 1 | 0.103 | 1.43 | 1.37 |
| K12–O18 | 2.802 | 1 | 0.103 | 1.43 | 1.37 |
| K3–O11 | 2.804 | 1 | 0.101 | 1.43 | 1.37 |
| K7–O24 | 2.804 | 1 | 0.102 | 1.43 | 1.37 |
| K9–O25 | 2.804 | 1 | 0.104 | 1.43 | 1.37 |
| K10–O34 | 2.805 | 1 | 0.102 | 1.43 | 1.37 |
| K9–O12 | 2.806 | 1 | 0.102 | 1.43 | 1.37 |
| K9–O36 | 2.806 | 1 | 0.102 | 1.43 | 1.37 |
| K9–O23 | 2.807 | 1 | 0.102 | 1.43 | 1.38 |
| K11–O31 | 2.809 | 1 | 0.100 | 1.43 | 1.38 |
| K12–O9 | 2.809 | 1 | 0.100 | 1.43 | 1.38 |
| K2–O33 | 2.810 | 1 | 0.101 | 1.43 | 1.38 |
| K5–O15 | 2.810 | 1 | 0.101 | 1.43 | 1.38 |
| K5–O20 | 2.810 | 1 | 0.102 | 1.43 | 1.38 |
| K7–O8 | 2.810 | 1 | 0.101 | 1.43 | 1.38 |
| K10–O30 | 2.810 | 1 | 0.100 | 1.43 | 1.38 |
| K4–O1 | 2.811 | 1 | 0.102 | 1.43 | 1.38 |
| K8–O1 | 2.811 | 1 | 0.102 | 1.43 | 1.38 |
| K10–O25 | 2.811 | 1 | 0.101 | 1.43 | 1.38 |
| K11–O33 | 2.811 | 1 | 0.101 | 1.43 | 1.38 |
| K1–O25 | 2.812 | 1 | 0.102 | 1.43 | 1.38 |
| K6–O36 | 2.812 | 1 | 0.100 | 1.43 | 1.38 |
| K8–O15 | 2.812 | 1 | 0.100 | 1.43 | 1.38 |
| K10–O3 | 2.812 | 1 | 0.102 | 1.43 | 1.38 |
| K2–O6 | 2.813 | 1 | 0.100 | 1.43 | 1.38 |
| K11–O34 | 2.813 | 1 | 0.101 | 1.43 | 1.38 |
| K4–O21 | 2.814 | 1 | 0.102 | 1.44 | 1.38 |
| K6–O25 | 2.814 | 1 | 0.101 | 1.44 | 1.38 |
| K6–O14 | 2.814 | 1 | 0.101 | 1.44 | 1.38 |
| K6–O27 | 2.814 | 1 | 0.101 | 1.44 | 1.38 |
| K1–O6 | 2.816 | 1 | 0.100 | 1.44 | 1.38 |
| K4–O2 | 2.816 | 1 | 0.101 | 1.44 | 1.38 |
| K1–O26 | 2.819 | 1 | 0.102 | 1.41 | 1.41 |
| K10–O20 | 2.819 | 1 | 0.100 | 1.44 | 1.38 |
| K6–O34 | 2.820 | 1 | 0.100 | 1.44 | 1.38 |
| K8–O26 | 2.820 | 1 | 0.098 | 1.44 | 1.38 |
| K3–O1 | 2.823 | 1 | 0.099 | 1.44 | 1.38 |
| K7–O14 | 2.823 | 1 | 0.100 | 1.44 | 1.38 |
| K8–O23 | 2.823 | 1 | 0.099 | 1.44 | 1.38 |
| K7–O7 | 2.824 | 1 | 0.097 | 1.44 | 1.38 |
| K5–O11 | 2.825 | 1 | 0.098 | 1.44 | 1.38 |
| K12–O32 | 2.825 | 1 | 0.097 | 1.44 | 1.38 |
| K12–O16 | 2.825 | 1 | 0.099 | 1.44 | 1.38 |
| K5–O13 | 2.826 | 1 | 0.097 | 1.44 | 1.38 |
| K8–O28 | 2.826 | 1 | 0.097 | 1.44 | 1.38 |
| K2–O35 | 2.827 | 1 | 0.098 | 1.44 | 1.39 |
| K3–O14 | 2.827 | 1 | 0.100 | 1.41 | 1.41 |
| K12–O7 | 2.827 | 1 | 0.097 | 1.44 | 1.39 |
| K3–O12 | 2.829 | 1 | 0.099 | 1.44 | 1.39 |
| K1–O3 | 2.832 | 1 | 0.098 | 1.42 | 1.42 |
| K1–O32 | 2.832 | 1 | 0.096 | 1.44 | 1.39 |
| K4–O12 | 2.832 | 1 | 0.098 | 1.42 | 1.42 |
| K4–O23 | 2.834 | 1 | 0.097 | 1.42 | 1.42 |
| K11–O27 | 2.834 | 1 | 0.097 | 1.45 | 1.39 |
| K7–O21 | 2.836 | 1 | 0.097 | 1.42 | 1.42 |
| K6–O20 | 2.838 | 1 | 0.097 | 1.42 | 1.42 |
| K11–O29 | 2.840 | 1 | 0.095 | 1.45 | 1.39 |
| K12–O2 | 2.847 | 1 | 0.096 | 1.42 | 1.42 |
| K3–Ta4 | 3.382 | 1 | 0.069 | 1.56 | 1.83 |
| K9–Ta1 | 3.388 | 1 | 0.069 | 1.56 | 1.83 |
| K2–Ta3 | 3.392 | 1 | 0.069 | 1.56 | 1.83 |
| K10–Ta3 | 3.394 | 1 | 0.069 | 1.56 | 1.83 |
| K12–Ta4 | 3.410 | 1 | 0.067 | 1.57 | 1.84 |
| K8–Ta2 | 3.424 | 1 | 0.066 | 1.58 | 1.85 |
| K4–Ta2 | 3.427 | 1 | 0.065 | 1.58 | 1.85 |
| K3–Ta2 | 3.437 | 1 | 0.064 | 1.58 | 1.86 |
| K2–Nb2 | 3.365 | 1 | 0.069 | 1.55 | 1.82 |
| K1–Nb2 | 3.366 | 1 | 0.069 | 1.55 | 1.82 |
| K5–Nb3 | 3.386 | 1 | 0.068 | 1.56 | 1.83 |
| K6–Nb4 | 3.413 | 1 | 0.065 | 1.57 | 1.84 |
| K12–Nb3 | 3.420 | 1 | 0.065 | 1.57 | 1.85 |
| K12–K8 | 3.861 | 1 | 0.024 | 1.93 | 1.93 |

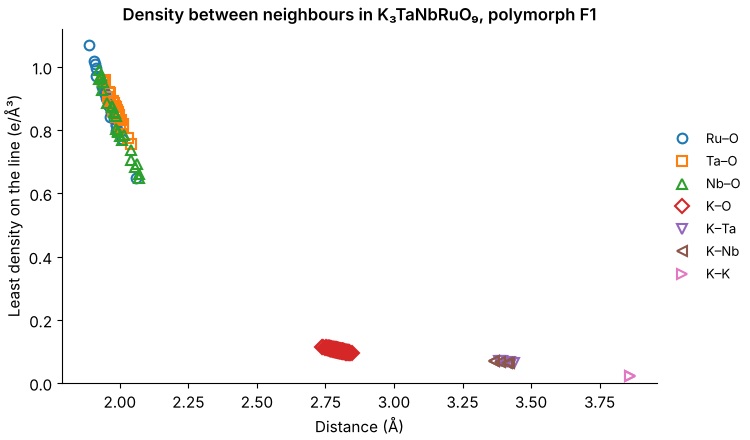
Ordering S67 (P1). The least electron density on the straight line between each pair of neighbours, against their distance.

This is the density in e/Å³ along the densest contact of each pair of elements, against the share of the way from the first atom to the second.

| Share | Ru–O, 1.89 Å | Ta–O, 1.95 Å | Nb–O, 1.92 Å | K–O, 2.74 Å | K–Ta, 3.38 Å | K–Nb, 3.37 Å | K–K, 3.86 Å |
| --- | --- | --- | --- | --- | --- | --- | --- |
| 0.15 | 44.7 | 102 | 48.5 | 4.78 | 3.77 | 3.79 | 3.05 |
| 0.20 | 13.7 | 30.1 | 12.7 | 3.37 | 2.11 | 2.14 | 1.36 |
| 0.25 | 8.63 | 12.4 | 6.7 | 2.03 | 0.955 | 0.975 | 0.513 |
| 0.30 | 5.58 | 6.52 | 4.54 | 1.07 | 0.403 | 0.414 | 0.186 |
| 0.35 | 3.34 | 3.6 | 2.95 | 0.537 | 0.175 | 0.18 | 0.0734 |
| 0.40 | 2.02 | 2.05 | 1.88 | 0.27 | 0.0922 | 0.0938 | 0.0369 |
| 0.45 | 1.35 | 1.29 | 1.28 | 0.153 | 0.0699 | 0.0698 | 0.026 |
| 0.50 | 1.09 | 0.993 | 1.02 | 0.116 | 0.0748 | 0.0734 | 0.0237 |
| 0.55 | 1.09 | 0.981 | 1.02 | 0.133 | 0.095 | 0.0925 | 0.026 |
| 0.60 | 1.3 | 1.19 | 1.23 | 0.204 | 0.133 | 0.13 | 0.0369 |
| 0.65 | 1.72 | 1.62 | 1.67 | 0.354 | 0.215 | 0.213 | 0.0733 |
| 0.70 | 2.39 | 2.32 | 2.38 | 0.657 | 0.454 | 0.447 | 0.185 |
| 0.75 | 3.4 | 3.4 | 3.47 | 1.27 | 1.23 | 1.15 | 0.512 |
| 0.80 | 4.74 | 4.88 | 4.95 | 2.43 | 3.63 | 2.91 | 1.36 |
| 0.85 | 6.43 | 6.74 | 6.81 | 4.47 | 10.7 | 6.15 | 3.05 |

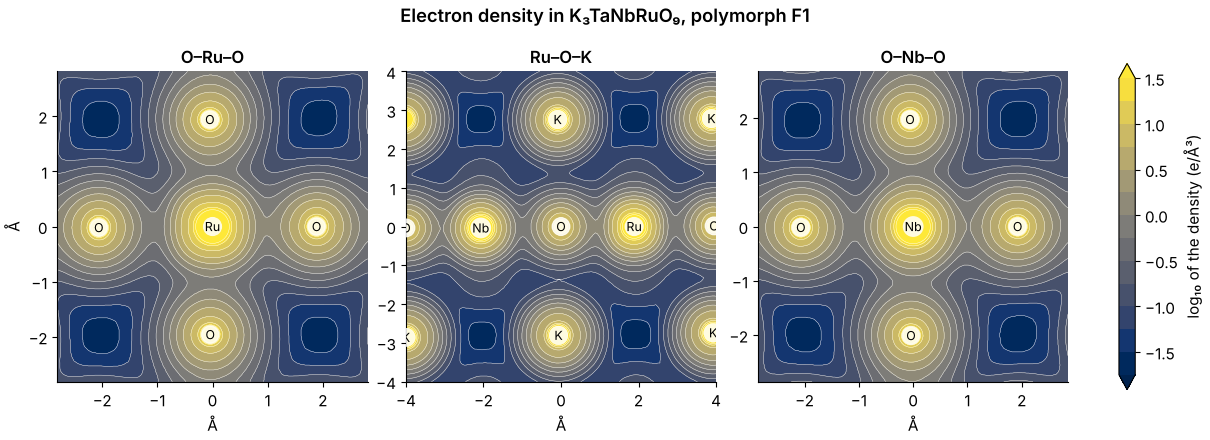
Ordering S67 (P1). The density of all electrons in planes through O–Ru–O, Ru–O–K and O–Nb–O, with contours a quarter of a decade apart. Atoms within 0.35 Å of a plane are labelled.

The electron localisation function, ELF, is near 1 where electrons pair, 0.5 in a uniform gas, and near 0 between closed shells. It was found from the smooth valence orbitals, as the mean of the two spins', on a grid of 54×54×70 points, so it is only qualitative near a nucleus, and means nothing inside the cores. These are its values along the same lines.

| Share | Ru–O | Ta–O | Nb–O | K–O | K–Ta | K–Nb | K–K |
| --- | --- | --- | --- | --- | --- | --- | --- |
| 0.25 | 0.67 | 0.85 | 0.84 | 0.87 | 0.83 | 0.84 | 0.76 |
| 0.30 | 0.63 | 0.83 | 0.83 | 0.84 | 0.64 | 0.65 | 0.41 |
| 0.35 | 0.52 | 0.72 | 0.74 | 0.72 | 0.23 | 0.24 | 0.08 |
| 0.40 | 0.37 | 0.51 | 0.56 | 0.37 | 0.04 | 0.04 | 0.01 |
| 0.45 | 0.25 | 0.30 | 0.35 | 0.08 | 0.02 | 0.02 | 0.01 |
| 0.50 | 0.25 | 0.22 | 0.25 | 0.03 | 0.04 | 0.03 | 0.01 |
| 0.55 | 0.39 | 0.33 | 0.34 | 0.09 | 0.05 | 0.04 | 0.01 |
| 0.60 | 0.60 | 0.57 | 0.56 | 0.33 | 0.05 | 0.05 | 0.01 |
| 0.65 | 0.76 | 0.76 | 0.74 | 0.63 | 0.07 | 0.07 | 0.07 |
| 0.70 | 0.80 | 0.82 | 0.81 | 0.79 | 0.16 | 0.20 | 0.41 |
| 0.75 | 0.77 | 0.81 | 0.81 | 0.85 | 0.49 | 0.56 | 0.76 |

| Pair | Mean ELF where the density is least |
| --- | --- |
| Ru–O | 0.25 |
| Ta–O | 0.25 |
| Nb–O | 0.23 |
| K–O | 0.03 |
| K–Ta | 0.02 |
| K–Nb | 0.02 |
| K–K | 0.01 |

Its maxima above 0.6 that lie over 0.45 Å from every nucleus mark bonding pairs, lone pairs, or the closed outer shell of an anion or a cation. One this close to a heavy atom can lie inside its core. In a void with almost no density the function is unreliable. Those over 0.5 Å beyond the nearest atom's covalent radius aren't listed. This is the highest beside each site.

| Nearest site | ELF | Fractional position | Distance (Å) | Next nearest | Its distance (Å) |
| --- | --- | --- | --- | --- | --- |
| K12 | 0.88 | 0.722 0.519 0.486 | 0.67 | O22 | 2.25 |
| K3 | 0.88 | 0.056 0.519 0.314 | 0.67 | O11 | 2.27 |
| K9 | 0.88 | 0.556 0.019 0.314 | 0.67 | O29 | 2.26 |
| K8 | 0.88 | 0.926 0.500 0.700 | 0.67 | O22 | 2.20 |
| K2 | 0.88 | 0.556 0.019 0.814 | 0.67 | O5 | 2.26 |
| K5 | 0.88 | 0.407 0.500 0.629 | 0.66 | O22 | 2.20 |
| K6 | 0.88 | 0.222 0.019 0.486 | 0.69 | O35 | 2.25 |
| K7 | 0.88 | 0.611 0.500 0.857 | 0.67 | O22 | 2.35 |
| K11 | 0.88 | 0.907 0.000 0.629 | 0.68 | O4 | 2.20 |
| K1 | 0.88 | 0.222 0.000 0.886 | 0.67 | O4 | 2.35 |
| K4 | 0.88 | 0.407 0.500 0.129 | 0.68 | O7 | 2.18 |
| K10 | 0.88 | 0.778 0.000 0.114 | 0.68 | O34 | 2.34 |
| Nb3 | 0.86 | 0.444 0.815 0.443 | 0.55 | O31 | 1.53 |
| Nb1 | 0.86 | 0.444 0.815 0.943 | 0.55 | O19 | 1.52 |
| Nb4 | 0.86 | 0.944 0.315 0.443 | 0.55 | O13 | 1.51 |
| Nb2 | 0.86 | 0.204 0.222 0.700 | 0.54 | O27 | 1.54 |
| Ta4 | 0.86 | 0.778 0.704 0.243 | 0.47 | O7 | 1.66 |
| Ta2 | 0.86 | 0.074 0.722 0.114 | 0.49 | O12 | 1.69 |
| Ta1 | 0.86 | 0.222 0.222 0.200 | 0.48 | O3 | 1.61 |
| Ta3 | 0.86 | 0.926 0.204 0.929 | 0.46 | O10 | 1.66 |
| O17 | 0.86 | 0.907 0.815 0.657 | 0.60 | Ru1 | 2.08 |
| O22 | 0.85 | 0.704 0.500 0.629 | 0.60 | Ru2 | 2.05 |
| O31 | 0.85 | 0.426 0.981 0.471 | 0.60 | Nb3 | 1.96 |
| O8 | 0.85 | 0.556 0.685 0.829 | 0.58 | Nb1 | 1.84 |
| O19 | 0.85 | 0.426 0.981 0.971 | 0.60 | Nb1 | 1.96 |
| O11 | 0.85 | 0.222 0.778 0.457 | 0.61 | Nb3 | 1.95 |
| O13 | 0.85 | 0.056 0.481 0.529 | 0.60 | Nb4 | 1.94 |
| O30 | 0.85 | 0.815 0.296 0.257 | 0.60 | Nb4 | 1.97 |
| O24 | 0.85 | 0.926 0.815 0.957 | 0.58 | Ta2 | 1.97 |
| O15 | 0.85 | 0.315 0.796 0.757 | 0.60 | Nb1 | 1.94 |
| O33 | 0.85 | 0.815 0.296 0.757 | 0.60 | Ta3 | 1.94 |
| O29 | 0.85 | 0.722 0.278 0.457 | 0.61 | Nb4 | 1.96 |
| O9 | 0.85 | 0.519 0.704 0.571 | 0.59 | Nb3 | 1.85 |
| O5 | 0.85 | 0.741 0.296 0.971 | 0.59 | Ta3 | 1.91 |
| O36 | 0.85 | 0.407 0.315 0.443 | 0.58 | Ta1 | 1.97 |
| O10 | 0.85 | 0.796 0.019 0.871 | 0.62 | Ta3 | 1.89 |
| O35 | 0.85 | 0.463 0.296 0.729 | 0.62 | Nb2 | 1.94 |
| O18 | 0.85 | 0.926 0.704 0.371 | 0.59 | Ta4 | 1.89 |

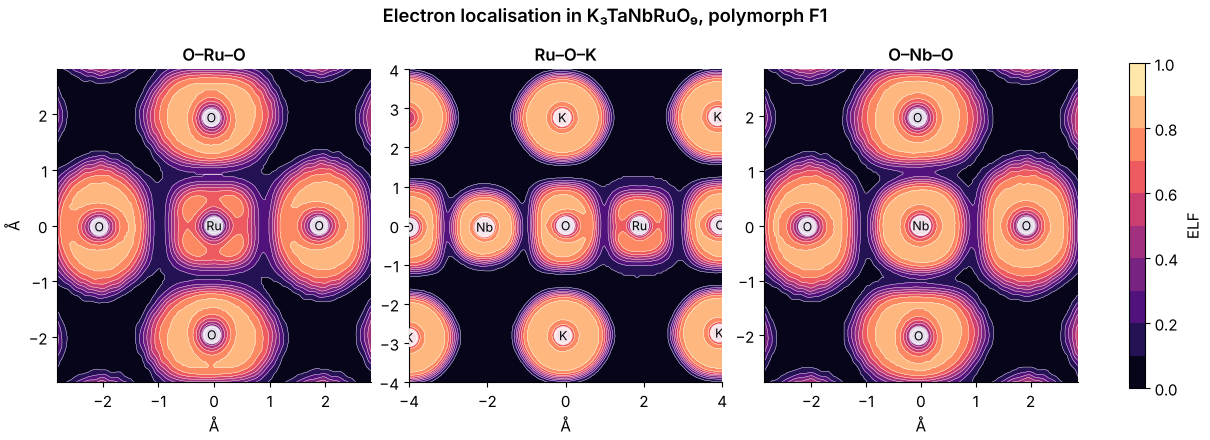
Ordering S67 (P1). The electron localisation function of the valence electrons in planes through O–Ru–O, Ru–O–K and O–Nb–O. Atoms within 0.35 Å of a plane are labelled, and values inside their cores mean nothing. Any specks or ragged edges where the density is low are numerical noise.

VASP averages an electron's electrostatic energy in the smooth density over a small sphere round each nucleus. Between atoms of one element, a lower energy tends to bind the core electrons more tightly. It isn't a core level, which also feels exchange and correlation, and the true shape of the atom's own shells inside its sphere. So calculated core levels can split by more or less. These are VASP's values in eV, with the atoms in order of atomic number.

```
 average (electrostatic) potential at core
       1-117.5450       2-117.5995       3-117.5484       4-117.8579       5-117.7757
       6-117.8788       7-117.7833       8-117.9121       9-117.8689      10-117.7711
      11-117.8792      12-117.5164      13-117.8333      14-117.5408      15-117.8360
      16-117.7137      17-117.9421      18-117.7822      19-117.7891      20-117.5417
      21-117.5560      22-117.9428      23-117.5686      24-117.7754      25-117.5600
      26-117.5700      27-117.6049      28-117.6210      29-117.7762      30-117.8364
      31-117.9860      32-117.8046      33-117.7976      34-117.6003      35-117.7622
      36-117.7725      37 -78.5886      38 -78.6004      39 -78.6085      40 -78.6432
      41 -78.5879      42 -78.6133      43 -78.5977      44 -78.5757      45 -78.5901
      46 -78.5934      47 -78.5871      48 -78.5855      49-110.2394      50-110.2177
      51-110.2777      52-110.2214      53-100.8353      54-100.8647      55-100.8251
      56-100.8440      57 -95.1490      58 -95.0945      59 -95.1749      60 -95.1273
```

| Site | Energy at the core (eV) | Below the element's mean (eV) | Madelung potential of the Bader charges (V) | Of the nominal charges (V) |
| --- | --- | --- | --- | --- |
| K1 | -78.589 | -0.01 | -9.00 | -12.15 |
| K2 | -78.600 | 0.00 | -8.96 | -11.96 |
| K3 | -78.609 | +0.01 | -8.88 | -12.23 |
| K4 | -78.643 | +0.05 | -8.81 | -12.27 |
| K5 | -78.588 | -0.01 | -9.01 | -12.23 |
| K6 | -78.613 | +0.02 | -8.89 | -12.23 |
| K7 | -78.598 | 0.00 | -8.98 | -12.10 |
| K8 | -78.576 | -0.02 | -9.08 | -12.29 |
| K9 | -78.590 | -0.01 | -8.93 | -12.39 |
| K10 | -78.593 | 0.00 | -8.92 | -12.31 |
| K11 | -78.587 | -0.01 | -9.02 | -12.20 |
| K12 | -78.585 | -0.01 | -9.07 | -12.11 |
| Ta1 | -95.149 | +0.01 | -30.66 | -52.28 |
| Ta2 | -95.094 | -0.04 | -30.89 | -52.36 |
| Ta3 | -95.175 | +0.04 | -30.52 | -52.17 |
| Ta4 | -95.127 | -0.01 | -30.65 | -52.24 |
| Nb1 | -110.239 | 0.00 | -29.59 | -52.13 |
| Nb2 | -110.218 | -0.02 | -29.62 | -52.02 |
| Nb3 | -110.278 | +0.04 | -29.60 | -52.11 |
| Nb4 | -110.221 | -0.02 | -29.59 | -52.17 |
| Ru1 | -100.835 | -0.01 | -25.81 | -53.17 |
| Ru2 | -100.865 | +0.02 | -25.65 | -53.06 |
| Ru3 | -100.825 | -0.02 | -26.12 | -53.33 |
| Ru4 | -100.844 | 0.00 | -25.78 | -53.19 |
| O1 | -117.545 | -0.19 | +15.97 | +25.11 |
| O2 | -117.600 | -0.14 | +15.74 | +25.19 |
| O3 | -117.548 | -0.19 | +15.94 | +25.06 |
| O4 | -117.858 | +0.12 | +13.71 | +25.72 |
| O5 | -117.776 | +0.04 | +13.79 | +25.45 |
| O6 | -117.879 | +0.14 | +13.66 | +25.73 |
| O7 | -117.783 | +0.05 | +13.98 | +25.54 |
| O8 | -117.912 | +0.18 | +13.46 | +25.60 |
| O9 | -117.869 | +0.13 | +13.62 | +25.65 |
| O10 | -117.771 | +0.04 | +13.86 | +25.47 |
| O11 | -117.879 | +0.14 | +13.42 | +25.47 |
| O12 | -117.516 | -0.22 | +15.65 | +24.93 |
| O13 | -117.833 | +0.10 | +13.12 | +25.27 |
| O14 | -117.541 | -0.19 | +16.09 | +25.26 |
| O15 | -117.836 | +0.10 | +13.35 | +25.45 |
| O16 | -117.714 | -0.02 | +15.71 | +25.34 |
| O17 | -117.942 | +0.21 | +11.26 | +25.22 |
| O18 | -117.782 | +0.05 | +13.87 | +25.54 |
| O19 | -117.789 | +0.05 | +13.01 | +25.07 |
| O20 | -117.542 | -0.19 | +15.65 | +24.98 |
| O21 | -117.556 | -0.18 | +15.63 | +25.03 |
| O22 | -117.943 | +0.21 | +11.13 | +25.04 |
| O23 | -117.569 | -0.17 | +15.72 | +25.12 |
| O24 | -117.775 | +0.04 | +13.65 | +25.45 |
| O25 | -117.560 | -0.17 | +16.05 | +25.21 |
| O26 | -117.570 | -0.16 | +15.62 | +25.12 |
| O27 | -117.605 | -0.13 | +15.31 | +25.15 |
| O28 | -117.621 | -0.11 | +15.25 | +25.07 |
| O29 | -117.776 | +0.04 | +13.41 | +25.32 |
| O30 | -117.836 | +0.10 | +13.15 | +25.23 |
| O31 | -117.986 | +0.25 | +12.97 | +25.33 |
| O32 | -117.805 | +0.07 | +13.83 | +25.44 |
| O33 | -117.798 | +0.06 | +13.68 | +25.45 |
| O34 | -117.600 | -0.13 | +15.55 | +25.00 |
| O35 | -117.762 | +0.03 | +13.46 | +25.44 |
| O36 | -117.772 | +0.04 | +13.81 | +25.39 |

The Madelung potentials are Ewald sums over point charges at the other nuclei. A higher one binds electrons more tightly, but it leaves out the atom's own charge and the shapes of its neighbours, so it need not follow small shifts. Their energy, E = ½ Σ qV, is -13.45 eV per atom with the Bader charges and -42.66 with the nominal ones.

### Ordering F1-11 (P1)

The cell has 45 atoms, and these vectors in Å, which fix the axes x, y and z and all fractional coordinates: a₁ = (8.8568, 0.0025, -0.0113); a₂ = (3.5402, 8.0844, -0.0113); a₃ = (3.5589, 2.3012, 7.7769). The density is that of r²SCAN+rVV10 in VASP at 600 eV, on a 2×2×2 mesh of k-points, and is tabulated on a grid of 128×128×128 points. A Hubbard U − J of 1.8 eV on the d shell of Ru is added, as calculated in VASP for this composition, chosen within the range tried to match HSE06's moment, and the structure is kept as it was relaxed, without a U and with the relaxation's own spins. The spins are parallel, as in the relaxation, which need not be the lowest order.

```
       N       E                     dE             d eps       ncg     rms          rms(c)
DAV:   1     0.823008761494E+04    0.82301E+04   -0.18472E+05  7696   0.194E+03
DAV:   2     0.710730016589E+03   -0.75194E+04   -0.73347E+04 10136   0.966E+02
DAV:   3    -0.724788853089E+03   -0.14355E+04   -0.13646E+04 12344   0.396E+02
DAV:   4    -0.888090920396E+03   -0.16330E+03   -0.15839E+03 13544   0.147E+02
DAV:   5    -0.898402966578E+03   -0.10312E+02   -0.99277E+01 13776   0.416E+01
DAV:   6    -0.899355638955E+03   -0.95267E+00   -0.91358E+00 13824   0.981E+00    0.169E+02
DAV:   7    -0.658432872802E+03    0.24092E+03   -0.87441E+01 11616   0.380E+01    0.751E+01
DAV:   8    -0.634781591810E+03    0.23651E+02   -0.10498E+02 13240   0.384E+01    0.474E+01
DAV:   9    -0.637324740707E+03   -0.25431E+01   -0.14485E+01 13320   0.147E+01    0.369E+01
DAV:  10    -0.637152267745E+03    0.17247E+00   -0.27129E+00 12032   0.102E+01    0.110E+01
DAV:  11    -0.637239995966E+03   -0.87728E-01   -0.18375E+00 12848   0.689E+00    0.767E+00
DAV:  12    -0.637219889891E+03    0.20106E-01   -0.14000E-01 12480   0.235E+00    0.648E+00
DAV:  13    -0.637217770497E+03    0.21194E-02   -0.89316E-02 11800   0.126E+00    0.304E+00
DAV:  14    -0.637226978769E+03   -0.92083E-02   -0.16110E-02 12088   0.503E-01    0.151E+00
DAV:  15    -0.637230444551E+03   -0.34658E-02   -0.14421E-02 11144   0.375E-01    0.686E-01
DAV:  16    -0.637230862009E+03   -0.41746E-03   -0.16092E-03 13000   0.213E-01    0.242E-01
DAV:  17    -0.637230944640E+03   -0.82631E-04   -0.15452E-03  9704   0.191E-01    0.299E-01
DAV:  18    -0.637230803641E+03    0.14100E-03   -0.33046E-04 12008   0.117E-01    0.225E-01
DAV:  19    -0.637230794522E+03    0.91185E-05   -0.71713E-05  7912   0.422E-02
   1 F= -.63723079E+03 E0= -.63723079E+03  d E =-.193081E-12  mag=     9.0000
```

This is critic2's table, with the atoms in order of atomic number. Volumes are in bohr³, each of 0.14818 Å³. The last column has the valence electrons in each basin, and the columns cp, ncp and mult, which label the sites, aren't used. Nor are Pop and Lap, the sums of the whole density and its Laplacian, which the cusps spoil.

```
* Integrated atomic properties
# Integrable properties 1 to 4
# Id   cp   ncp   Name  Z   mult     Volume            Pop             Lap          electrons
  1    1    1      O    8   --   8.27851444E+01  9.31101368E+00  1.98732553E+00  7.12759758E+00
  2    2    2      O    8   --   8.27346946E+01  9.10052206E+00 -4.62008382E-01  7.06714551E+00
  3    3    3      O    8   --   8.54748866E+01  9.30475281E+00  1.32843786E-01  7.23693226E+00
  4    4    4      O    8   --   8.31301563E+01  9.15082078E+00  4.05064548E-01  7.12316290E+00
  5    5    5      O    8   --   8.57879301E+01  9.31923451E+00  2.09965357E+00  7.24498227E+00
  6    6    6      O    8   --   8.55275591E+01  9.21044501E+00  1.45272977E+00  7.22021089E+00
  7    7    7      O    8   --   8.28379686E+01  9.24045132E+00  1.66806395E-01  7.14072775E+00
  8    8    8      O    8   --   8.10352852E+01  9.03637414E+00 -1.58974752E+00  7.02209924E+00
  9    9    9      O    8   --   8.28217900E+01  9.13749816E+00  5.06891447E-01  7.09504169E+00
  10   10   10     O    8   --   8.59518974E+01  9.21979173E+00  2.23721223E+00  7.24155411E+00
  11   11   11     O    8   --   8.25083530E+01  9.12209891E+00  1.26006011E+00  7.12487006E+00
  12   12   12     O    8   --   8.33629978E+01  9.15922549E+00 -2.25253460E+00  7.15786266E+00
  13   13   13     O    8   --   8.28900428E+01  9.12842851E+00  2.52954661E+00  7.14018790E+00
  14   14   14     O    8   --   8.31119969E+01  9.17892340E+00  3.53200280E+00  7.15489754E+00
  15   15   15     O    8   --   8.24993606E+01  9.14409181E+00 -8.28883674E-01  7.10132614E+00
  16   16   16     O    8   --   8.30223635E+01  9.10930311E+00  9.40741453E-01  7.12538886E+00
  17   17   17     O    8   --   8.29089781E+01  9.09822483E+00  1.02466990E+00  7.13021339E+00
  18   18   18     O    8   --   8.10349927E+01  8.99137658E+00  8.88449131E-01  7.01979425E+00
  19   19   19     O    8   --   8.58996956E+01  9.22159525E+00  2.37597184E+00  7.24046570E+00
  20   20   20     O    8   --   8.62954586E+01  9.24835638E+00  2.60397875E-01  7.25877929E+00
  21   21   21     O    8   --   8.32816501E+01  9.15756833E+00  1.92436901E+00  7.15262275E+00
  22   22   22     O    8   --   8.30332434E+01  9.15272728E+00 -6.14645947E-01  7.12739065E+00
  23   23   23     O    8   --   8.58710538E+01  9.17794175E+00  8.04149857E-02  7.20321442E+00
  24   24   24     O    8   --   8.60334285E+01  9.24579149E+00  7.42142045E-01  7.23775037E+00
  25   25   25     O    8   --   8.60228005E+01  9.22989519E+00  1.43427136E+00  7.25625698E+00
  26   26   26     O    8   --   8.59507782E+01  9.22051960E+00  1.40033755E+00  7.23761911E+00
  27   27   27     O    8   --   8.62513023E+01  9.24130843E+00  1.57128935E+00  7.24546649E+00
  28   28   28     K    19  --   1.02586828E+02  1.79738451E+01 -1.48957939E+00  8.16765123E+00
  29   29   29     K    19  --   1.02839196E+02  1.86021339E+01 -2.66884022E+00  8.16775259E+00
  30   30   30     K    19  --   1.02872364E+02  1.77312398E+01 -1.41919704E+00  8.16810290E+00
  31   31   31     K    19  --   1.02930259E+02  1.83280218E+01 -8.93468770E-01  8.16717267E+00
  32   32   32     K    19  --   1.02722630E+02  1.78626770E+01 -8.69318420E-01  8.16883052E+00
  33   33   33     K    19  --   1.02780259E+02  1.80315163E+01 -1.51474935E+00  8.16768585E+00
  34   34   34     K    19  --   1.02865604E+02  1.83712591E+01 -1.41460713E+00  8.16910574E+00
  35   35   35     K    19  --   1.02959560E+02  1.80305912E+01 -1.04735891E+00  8.16777770E+00
  36   36   36     K    19  --   1.02968074E+02  1.84691415E+01 -2.62283789E+00  8.16725548E+00
  37   37   37     Nb   41  --   6.13204513E+01  3.69898480E+01 -2.21803199E-01  1.01699497E+01
  38   38   38     Nb   41  --   6.09905434E+01  3.65389789E+01 -4.90887684E-01  1.01519413E+01
  39   39   39     Nb   41  --   6.09357182E+01  3.72530249E+01 -9.81589174E-01  1.01512106E+01
  40   40   40     Ru   44  --   6.62483494E+01  4.08164142E+01 -4.84530296E-01  1.38045705E+01
  41   41   41     Ru   44  --   6.64808616E+01  4.48364299E+01 -3.89840510E+00  1.38122831E+01
  42   42   42     Ru   44  --   6.59606512E+01  4.10569321E+01 -6.55841160E-01  1.37999514E+01
  43   43   43     Ta   73  --   6.17901749E+01  6.64811277E+01 -7.35376239E-01  1.00620369E+01
  44   44   44     Ta   73  --   6.17253936E+01  6.79980207E+01 -7.30092029E-01  1.00586111E+01
  45   45   45     Ta   73  --   6.13324290E+01  6.73491023E+01 -1.06688919E+00  1.00445500E+01
------------------------------------------------------------------------------------------------
  Sum                            3.76037515E+03  8.50578585E+02  4.04098977E-12  3.69000000E+02
```

critic2 took 5.7 s, reading the grids included, with 16 threads (Intel(R) Xeon(R) Processor).

The basins hold 369.000 of the cell's 369 valence electrons, and fill 557.23 of its 557.23 Å³. An atom's charge is the valence count that the calculation gives it, less the electrons N in its basin. Its radius is that of a sphere of the basin's volume.

The moments are sums of VASP's spin density in soft-edged spheres round the atoms, as large as can be without overlapping (radii O 0.85 Å, Ru 0.85 Å). They miss the spin between the spheres, so they can lie below VASP's projected moments.

| Site | Atoms | Fractional position | Valence | N | Charge (e) | Volume (Å³) | Radius (Å) | Moment in a sphere (μB) |
| --- | --- | --- | --- | --- | --- | --- | --- | --- |
| K1 | 1 | 0.003 0.999 0.001 | 9 | 8.168 | +0.832 | 15.20 | 1.54 | 0.00 |
| K2 | 1 | 0.445 0.109 0.784 | 9 | 8.168 | +0.832 | 15.24 | 1.54 | 0.00 |
| K3 | 1 | 0.895 0.217 0.558 | 9 | 8.168 | +0.832 | 15.24 | 1.54 | 0.00 |
| K4 | 1 | 0.336 0.326 0.334 | 9 | 8.167 | +0.833 | 15.25 | 1.54 | 0.00 |
| K5 | 1 | 0.781 0.440 0.114 | 9 | 8.169 | +0.831 | 15.22 | 1.54 | 0.00 |
| K6 | 1 | 0.226 0.551 0.893 | 9 | 8.168 | +0.832 | 15.23 | 1.54 | 0.00 |
| K7 | 1 | 0.667 0.664 0.672 | 9 | 8.169 | +0.831 | 15.24 | 1.54 | 0.00 |
| K8 | 1 | 0.115 0.779 0.447 | 9 | 8.168 | +0.832 | 15.26 | 1.54 | 0.00 |
| K9 | 1 | 0.553 0.892 0.225 | 9 | 8.167 | +0.833 | 15.26 | 1.54 | 0.00 |
| Ta1 | 1 | 0.721 0.052 0.394 | 13 | 10.062 | +2.938 | 9.16 | 1.30 | 0.00 |
| Ta2 | 1 | 0.055 0.383 0.730 | 13 | 10.059 | +2.941 | 9.15 | 1.30 | 0.00 |
| Ta3 | 1 | 0.946 0.605 0.283 | 13 | 10.045 | +2.955 | 9.09 | 1.29 | 0.00 |
| Nb1 | 1 | 0.390 0.716 0.066 | 13 | 10.170 | +2.830 | 9.09 | 1.29 | 0.00 |
| Nb2 | 1 | 0.833 0.832 0.839 | 13 | 10.152 | +2.848 | 9.04 | 1.29 | +0.01 |
| Nb3 | 1 | 0.501 0.495 0.513 | 13 | 10.151 | +2.849 | 9.03 | 1.29 | +0.01 |
| Ru1 | 1 | 0.279 0.940 0.618 | 16 | 13.805 | +2.195 | 9.82 | 1.33 | +1.49 |
| Ru2 | 1 | 0.166 0.162 0.173 | 16 | 13.812 | +2.188 | 9.85 | 1.33 | +1.48 |
| Ru3 | 1 | 0.612 0.274 0.951 | 16 | 13.800 | +2.200 | 9.77 | 1.33 | +1.48 |
| O1 | 1 | 0.281 0.945 0.110 | 6 | 7.128 | -1.128 | 12.27 | 1.43 | +0.10 |
| O2 | 1 | 0.337 0.835 0.826 | 6 | 7.067 | -1.067 | 12.26 | 1.43 | +0.20 |
| O3 | 1 | 0.170 0.666 0.165 | 6 | 7.237 | -1.237 | 12.67 | 1.45 | +0.02 |
| O4 | 1 | 0.726 0.057 0.889 | 6 | 7.123 | -1.123 | 12.32 | 1.43 | +0.10 |
| O5 | 1 | 0.783 0.946 0.608 | 6 | 7.245 | -1.245 | 12.71 | 1.45 | +0.01 |
| O6 | 1 | 0.617 0.779 0.941 | 6 | 7.220 | -1.220 | 12.67 | 1.45 | +0.01 |
| O7 | 1 | 0.172 0.163 0.666 | 6 | 7.141 | -1.141 | 12.28 | 1.43 | +0.12 |
| O8 | 1 | 0.228 0.057 0.381 | 6 | 7.022 | -1.022 | 12.01 | 1.42 | +0.31 |
| O9 | 1 | 0.065 0.890 0.718 | 6 | 7.095 | -1.095 | 12.27 | 1.43 | +0.17 |
| O10 | 1 | 0.615 0.279 0.443 | 6 | 7.242 | -1.242 | 12.74 | 1.45 | +0.01 |
| O11 | 1 | 0.670 0.168 0.164 | 6 | 7.125 | -1.125 | 12.23 | 1.43 | +0.14 |
| O12 | 1 | 0.504 0.999 0.500 | 6 | 7.158 | -1.158 | 12.35 | 1.43 | +0.07 |
| O13 | 1 | 0.061 0.385 0.222 | 6 | 7.140 | -1.140 | 12.28 | 1.43 | +0.10 |
| O14 | 1 | 0.115 0.275 0.947 | 6 | 7.155 | -1.155 | 12.32 | 1.43 | +0.08 |
| O15 | 1 | 0.951 0.111 0.275 | 6 | 7.101 | -1.101 | 12.23 | 1.43 | +0.15 |
| O16 | 1 | 0.504 0.498 0.999 | 6 | 7.125 | -1.125 | 12.30 | 1.43 | +0.10 |
| O17 | 1 | 0.560 0.387 0.724 | 6 | 7.130 | -1.130 | 12.29 | 1.43 | +0.05 |
| O18 | 1 | 0.397 0.223 0.051 | 6 | 7.020 | -1.020 | 12.01 | 1.42 | +0.31 |
| O19 | 1 | 0.949 0.610 0.777 | 6 | 7.240 | -1.240 | 12.73 | 1.45 | +0.01 |
| O20 | 1 | 0.003 0.498 0.502 | 6 | 7.259 | -1.259 | 12.79 | 1.45 | +0.01 |
| O21 | 1 | 0.834 0.331 0.836 | 6 | 7.153 | -1.153 | 12.34 | 1.43 | +0.09 |
| O22 | 1 | 0.391 0.724 0.556 | 6 | 7.127 | -1.127 | 12.30 | 1.43 | +0.10 |
| O23 | 1 | 0.447 0.612 0.276 | 6 | 7.203 | -1.203 | 12.72 | 1.45 | +0.01 |
| O24 | 1 | 0.280 0.443 0.612 | 6 | 7.238 | -1.238 | 12.75 | 1.45 | +0.01 |
| O25 | 1 | 0.839 0.832 0.332 | 6 | 7.256 | -1.256 | 12.75 | 1.45 | +0.01 |
| O26 | 1 | 0.894 0.722 0.054 | 6 | 7.238 | -1.238 | 12.74 | 1.45 | +0.02 |
| O27 | 1 | 0.725 0.556 0.387 | 6 | 7.245 | -1.245 | 12.78 | 1.45 | +0.01 |

For an error bar the charges were found again in r²SCAN+U with lighter settings: 500 eV, a 2×2×2 mesh, a grid of 108×108×108 points and no rVV10.

```
* Integrated atomic properties
# Integrable properties 1 to 4
# Id   cp   ncp   Name  Z   mult     Volume            Pop             Lap          electrons
  1    1    1      O    8   --   8.27533848E+01  9.16245592E+00  1.39856350E+00  7.12644740E+00
  2    2    2      O    8   --   8.26809826E+01  9.02482530E+00  8.41907070E-01  7.06539980E+00
  3    3    3      O    8   --   8.54411939E+01  9.25221915E+00 -4.21649179E-01  7.23572259E+00
  4    4    4      O    8   --   8.30743735E+01  9.09590201E+00  3.22168757E+00  7.12192989E+00
  5    5    5      O    8   --   8.57481355E+01  9.20271127E+00  1.72814528E+00  7.24414845E+00
  6    6    6      O    8   --   8.54689382E+01  9.17455362E+00  3.01248129E-01  7.21891563E+00
  7    7    7      O    8   --   8.28150003E+01  9.10557511E+00  4.61615802E+00  7.13950996E+00
  8    8    8      O    8   --   8.09791719E+01  9.03779158E+00  1.30265525E+00  7.02060673E+00
  9    9    9      O    8   --   8.27671438E+01  9.07540057E+00 -1.71905793E+00  7.09347031E+00
  10   10   10     O    8   --   8.59309240E+01  9.23733201E+00  9.95891676E-01  7.24067093E+00
  11   11   11     O    8   --   8.24672358E+01  9.15461250E+00  1.17845199E+00  7.12328993E+00
  12   12   12     O    8   --   8.33176155E+01  9.17851093E+00  1.39044050E+00  7.15665543E+00
  13   13   13     O    8   --   8.28234614E+01  9.10416311E+00  4.57739002E+00  7.13871182E+00
  14   14   14     O    8   --   8.30528773E+01  9.10788805E+00  3.21425929E+00  7.15372888E+00
  15   15   15     O    8   --   8.24152043E+01  9.07922615E+00  8.17136254E-01  7.09936958E+00
  16   16   16     O    8   --   8.29783042E+01  9.11179730E+00  9.36829206E-01  7.12415425E+00
  17   17   17     O    8   --   8.28725330E+01  9.09981677E+00  4.19821484E+00  7.12873924E+00
  18   18   18     O    8   --   8.09738286E+01  8.99641979E+00 -2.34106668E-01  7.01825678E+00
  19   19   19     O    8   --   8.58588144E+01  9.23288761E+00  6.60856549E+00  7.23954068E+00
  20   20   20     O    8   --   8.62456110E+01  9.25547105E+00  3.20714040E-01  7.25774711E+00
  21   21   21     O    8   --   8.32316522E+01  9.22237509E+00  6.73392718E-01  7.15139400E+00
  22   22   22     O    8   --   8.29736229E+01  9.15283168E+00  9.28050918E-01  7.12603864E+00
  23   23   23     O    8   --   8.58095751E+01  9.25313777E+00  2.17861637E+00  7.20183714E+00
  24   24   24     O    8   --   8.60003715E+01  9.31454080E+00  7.38562002E-02  7.23677768E+00
  25   25   25     O    8   --   8.59745537E+01  9.23248249E+00  3.65275257E+00  7.25527435E+00
  26   26   26     O    8   --   8.59238685E+01  9.21848220E+00  2.20467196E+00  7.23662142E+00
  27   27   27     O    8   --   8.62181594E+01  9.30575144E+00 -1.39496997E+00  7.24455896E+00
  28   28   28     K    19  --   1.02611464E+02  1.81537940E+01 -6.34464156E+00  8.16780781E+00
  29   29   29     K    19  --   1.02814781E+02  1.76922714E+01 -2.30790162E+00  8.16758000E+00
  30   30   30     K    19  --   1.02866010E+02  1.74964216E+01 -1.74120490E+00  8.16802108E+00
  31   31   31     K    19  --   1.02944591E+02  1.76480649E+01 -9.00319832E-01  8.16718306E+00
  32   32   32     K    19  --   1.02702498E+02  1.75611888E+01 -3.13690930E+00  8.16870427E+00
  33   33   33     K    19  --   1.02779103E+02  1.72354936E+01 -8.49590675E-01  8.16764081E+00
  34   34   34     K    19  --   1.02875793E+02  1.76579799E+01 -2.67197491E+00  8.16903340E+00
  35   35   35     K    19  --   1.02944335E+02  1.75201040E+01 -2.34317025E+00  8.16762689E+00
  36   36   36     K    19  --   1.02948949E+02  1.77434721E+01 -3.76985436E+00  8.16706411E+00
  37   37   37     Nb   41  --   6.14649950E+01  3.66699663E+01  5.60041884E-01  1.01733020E+01
  38   38   38     Nb   41  --   6.11275091E+01  3.67674458E+01 -7.14740231E-01  1.01551090E+01
  39   39   39     Nb   41  --   6.10771192E+01  3.65224328E+01 -7.60423874E-01  1.01545044E+01
  40   40   40     Ru   44  --   6.63531977E+01  4.01520460E+01  7.32361789E-01  1.38100085E+01
  41   41   41     Ru   44  --   6.65874758E+01  4.01379226E+01 -6.65635102E-01  1.38174469E+01
  42   42   42     Ru   44  --   6.60620945E+01  4.01505049E+01 -7.49369327E-01  1.38051593E+01
  43   43   43     Ta   73  --   6.19841391E+01  6.51536798E+01 -4.45326757E+00  1.00651788E+01
  44   44   44     Ta   73  --   6.19142592E+01  7.04890949E+01 -1.14020411E+01  1.00614534E+01
  45   45   45     Ta   73  --   6.15203035E+01  6.66934031E+01 -2.07117414E+00  1.00476568E+01
------------------------------------------------------------------------------------------------
  Sum                            3.76037515E+03  8.38834448E+02 -2.06634709E-12  3.68999998E+02
```

critic2 took 4.2 s, reading the grids included, with 16 threads (AMD EPYC).

Then they were found with those settings in the hybrid HSE06, with no U.

```
       N       E                     dE             d eps       ncg     rms          rms(c)
DAV:   1    -0.435558963080E+03   -0.43556E+03   -0.93054E+00  9000   0.128E+01    0.141E+02
DAV:   2    -0.435658621008E+03   -0.99658E-01   -0.80667E-01 12040   0.417E+00    0.176E+02
DAV:   3    -0.435627574056E+03    0.31047E-01   -0.84193E-02 10264   0.125E+00    0.154E+02
DAV:   4    -0.435617204882E+03    0.10369E-01   -0.35214E-02  9880   0.659E-01    0.126E+02
DAV:   5    -0.435616595748E+03    0.60913E-03   -0.17204E-02  8880   0.436E-01    0.102E+02
DAV:   6    -0.435617754917E+03   -0.11592E-02   -0.54082E-03  6728   0.303E-01    0.814E+01
DAV:   7    -0.435618906350E+03   -0.11514E-02   -0.27333E-03  4952   0.253E-01    0.636E+01
DAV:   8    -0.435619827592E+03   -0.92124E-03   -0.18993E-03  4656   0.214E-01    0.504E+01
DAV:   9    -0.435620495647E+03   -0.66806E-03   -0.11089E-03  3872   0.230E-01    0.388E+01
DAV:  10    -0.435620946762E+03   -0.45112E-03   -0.96518E-04  3744   0.200E-01    0.302E+01
DAV:  11    -0.435621252920E+03   -0.30616E-03   -0.73355E-04  3600   0.199E-01    0.234E+01
DAV:  12    -0.435621479021E+03   -0.22610E-03   -0.79102E-04  3648   0.173E-01    0.191E+01
DAV:  13    -0.435621677702E+03   -0.19868E-03   -0.95656E-04  3744   0.168E-01    0.166E+01
DAV:  14    -0.435621811544E+03   -0.13384E-03   -0.47356E-04  3616   0.133E-01
   1 F= -.43562181E+03 E0= -.43562181E+03  d E =-.481377E-37  mag=     9.0000
```

```
* Integrated atomic properties
# Integrable properties 1 to 4
# Id   cp   ncp   Name  Z   mult     Volume            Pop             Lap          electrons
  1    1    1      O    8   --   8.28996553E+01  9.18042485E+00  1.42430227E+00  7.14404501E+00
  2    2    2      O    8   --   8.26052966E+01  9.03009316E+00  7.52286676E-01  7.07029568E+00
  3    3    3      O    8   --   8.56665165E+01  9.27365067E+00 -3.66224820E-01  7.25704791E+00
  4    4    4      O    8   --   8.31966008E+01  9.11306386E+00  2.94088256E+00  7.13873817E+00
  5    5    5      O    8   --   8.59708708E+01  9.22417700E+00  1.66563394E+00  7.26548191E+00
  6    6    6      O    8   --   8.57252709E+01  9.19852472E+00  2.51644477E-01  7.24255791E+00
  7    7    7      O    8   --   8.28716632E+01  9.11823943E+00  4.43148275E+00  7.15204567E+00
  8    8    8      O    8   --   8.07788741E+01  9.03580221E+00  1.24077859E+00  7.01812453E+00
  9    9    9      O    8   --   8.27817014E+01  9.08585653E+00 -1.36244050E+00  7.10359294E+00
  10   10   10     O    8   --   8.61568273E+01  9.25909326E+00  9.81409731E-01  7.26225270E+00
  11   11   11     O    8   --   8.24869017E+01  9.16547359E+00  1.11145808E+00  7.13401155E+00
  12   12   12     O    8   --   8.34203993E+01  9.19395377E+00  1.36976748E+00  7.17203723E+00
  13   13   13     O    8   --   8.28977372E+01  9.11787619E+00  4.29213407E+00  7.15228359E+00
  14   14   14     O    8   --   8.31625690E+01  9.12318039E+00  3.08465608E+00  7.16884628E+00
  15   15   15     O    8   --   8.23849050E+01  9.08738480E+00  9.51543698E-01  7.10724313E+00
  16   16   16     O    8   --   8.31027744E+01  9.12894434E+00  9.18813151E-01  7.14091419E+00
  17   17   17     O    8   --   8.30145218E+01  9.11817902E+00  3.74805668E+00  7.14682724E+00
  18   18   18     O    8   --   8.07525679E+01  8.99377214E+00 -1.15544677E-01  7.01516857E+00
  19   19   19     O    8   --   8.60810794E+01  9.25470237E+00  6.36081867E+00  7.26119102E+00
  20   20   20     O    8   --   8.64173146E+01  9.27404041E+00  4.49935211E-01  7.27629489E+00
  21   21   21     O    8   --   8.33257121E+01  9.23712628E+00  6.78332738E-01  7.16607056E+00
  22   22   22     O    8   --   8.30975222E+01  9.16988914E+00  9.09634743E-01  7.14278996E+00
  23   23   23     O    8   --   8.60536537E+01  9.27665615E+00  1.91625609E+00  7.22501248E+00
  24   24   24     O    8   --   8.62276600E+01  9.33654229E+00  2.05480230E-01  7.25859804E+00
  25   25   25     O    8   --   8.61513786E+01  9.25117694E+00  3.62007596E+00  7.27390928E+00
  26   26   26     O    8   --   8.61434680E+01  9.23993584E+00  2.11530457E+00  7.25789904E+00
  27   27   27     O    8   --   8.64279615E+01  9.32658576E+00 -1.33508689E+00  7.26536342E+00
  28   28   28     K    19  --   1.02451247E+02  1.81491883E+01 -6.18824589E+00  8.16341499E+00
  29   29   29     K    19  --   1.02652104E+02  1.76876353E+01 -2.32886885E+00  8.16320467E+00
  30   30   30     K    19  --   1.02707452E+02  1.74917418E+01 -1.72673314E+00  8.16361409E+00
  31   31   31     K    19  --   1.02789641E+02  1.76433571E+01 -1.01623630E+00  8.16276289E+00
  32   32   32     K    19  --   1.02524156E+02  1.75567654E+01 -3.13536686E+00  8.16449813E+00
  33   33   33     K    19  --   1.02619612E+02  1.72308316E+01 -8.35280605E-01  8.16328578E+00
  34   34   34     K    19  --   1.02697126E+02  1.76535483E+01 -2.62074450E+00  8.16484700E+00
  35   35   35     K    19  --   1.02773095E+02  1.75156066E+01 -2.32934310E+00  8.16343673E+00
  36   36   36     K    19  --   1.02790743E+02  1.77387973E+01 -3.69491670E+00  8.16267664E+00
  37   37   37     Nb   41  --   6.09417369E+01  3.66035817E+01  6.75013807E-01  1.01071785E+01
  38   38   38     Nb   41  --   6.05993266E+01  3.67003601E+01 -5.00872860E-01  1.00881616E+01
  39   39   39     Nb   41  --   6.05554232E+01  3.64560172E+01 -5.42882107E-01  1.00883040E+01
  40   40   40     Ru   44  --   6.66492761E+01  4.01398821E+01  7.02303036E-01  1.37986861E+01
  41   41   41     Ru   44  --   6.69039949E+01  4.01275603E+01 -6.14330304E-01  1.38079862E+01
  42   42   42     Ru   44  --   6.63575128E+01  4.01381140E+01 -5.85738449E-01  1.37936588E+01
  43   43   43     Ta   73  --   6.16997212E+01  6.51040473E+01 -4.35678335E+00  1.00156889E+01
  44   44   44     Ta   73  --   6.16258634E+01  7.04393087E+01 -1.11546458E+01  1.00117107E+01
  45   45   45     Ta   73  --   6.12357215E+01  6.66439018E+01 -1.98771963E+00  9.99823938E+00
------------------------------------------------------------------------------------------------
  Sum                            3.76037515E+03  8.38834590E+02  3.30091510E-12  3.68999998E+02
```

The error bar is the root of the sum of the squares of the two changes in each element's mean. It covers the settings and the choice between these two functionals, and not the choice of how to divide space. The runs have the same k-points, so it doesn't cover those either.

| Element | First run (e) | Lighter settings (e) | HSE06 (e) | ± |
| --- | --- | --- | --- | --- |
| K | +0.832 | +0.832 | +0.836 | 0.004 |
| Ta | +2.945 | +2.942 | +2.991 | 0.050 |
| Nb | +2.842 | +2.839 | +2.905 | 0.066 |
| Ru | +2.194 | +2.189 | +2.200 | 0.012 |
| O | -1.164 | -1.163 | -1.178 | 0.016 |

Hirshfeld's rule divides space otherwise. It shares the density at each point among the atoms in proportion to their free, neutral densities, and usually gives smaller charges. Here it was applied to the smooth valence density of the first run.

```
* Integrated atomic properties
# Integrable properties 1 to 4
# Id   cp   ncp   Name  Z   mult     Volume            Pop             Lap          electrons
  1    1    1      O    8   --   5.59068942E+01  8.53926898E+00 -2.24408176E+00  6.35578073E+00
  2    2    2      O    8   --   5.64111007E+01  8.36692573E+00 -2.13551166E+00  6.33360669E+00
  3    3    3      O    8   --   5.48794383E+01  8.41964165E+00 -2.49917684E+00  6.34756045E+00
  4    4    4      O    8   --   5.59637564E+01  8.37919077E+00 -2.22289764E+00  6.35143098E+00
  5    5    5      O    8   --   5.50279345E+01  8.42915370E+00 -2.48193980E+00  6.34949177E+00
  6    6    6      O    8   --   5.59185733E+01  8.36994286E+00 -2.43022252E+00  6.37927328E+00
  7    7    7      O    8   --   5.49272862E+01  8.42526017E+00 -2.27681394E+00  6.32113637E+00
  8    8    8      O    8   --   5.67412457E+01  8.34608887E+00 -1.99420514E+00  6.33204245E+00
  9    9    9      O    8   --   5.62037379E+01  8.38660962E+00 -2.17354580E+00  6.34418254E+00
  10   10   10     O    8   --   5.50350415E+01  8.33093220E+00 -2.48242775E+00  6.34795139E+00
  11   11   11     O    8   --   5.49486734E+01  8.31834461E+00 -2.24897436E+00  6.31727105E+00
  12   12   12     O    8   --   5.49448039E+01  8.32832586E+00 -2.28145672E+00  6.32128156E+00
  13   13   13     O    8   --   5.48860756E+01  8.31162986E+00 -2.26733307E+00  6.31886140E+00
  14   14   14     O    8   --   5.49799281E+01  8.35436670E+00 -2.27935223E+00  6.32538893E+00
  15   15   15     O    8   --   5.51654701E+01  8.35531907E+00 -2.23418819E+00  6.30924748E+00
  16   16   16     O    8   --   5.59654457E+01  8.33803503E+00 -2.21739942E+00  6.35407070E+00
  17   17   17     O    8   --   5.57117445E+01  8.31753445E+00 -2.24004465E+00  6.34915812E+00
  18   18   18     O    8   --   5.67016564E+01  8.30044259E+00 -1.98984315E+00  6.32910656E+00
  19   19   19     O    8   --   5.50546555E+01  8.33334006E+00 -2.48088857E+00  6.34745034E+00
  20   20   20     O    8   --   5.41846336E+01  8.31312757E+00 -2.53384566E+00  6.31461259E+00
  21   21   21     O    8   --   5.49815336E+01  8.33268630E+00 -2.27666675E+00  6.32274817E+00
  22   22   22     O    8   --   5.59019606E+01  8.37927949E+00 -2.22484077E+00  6.35384126E+00
  23   23   23     O    8   --   5.61867107E+01  8.34521724E+00 -2.41412490E+00  6.36996054E+00
  24   24   24     O    8   --   5.51441766E+01  8.36008597E+00 -2.49056823E+00  6.34786779E+00
  25   25   25     O    8   --   5.40313342E+01  8.29509466E+00 -2.52992396E+00  6.31226793E+00
  26   26   26     O    8   --   5.50721163E+01  8.33443133E+00 -2.48958562E+00  6.34740234E+00
  27   27   27     O    8   --   5.50574991E+01  8.34802512E+00 -2.48110757E+00  6.34670455E+00
  28   28   28     K    19  --   1.24439332E+02  1.85615989E+01  1.96802096E+00  8.74571344E+00
  29   29   29     K    19  --   1.24875737E+02  1.91914978E+01  1.95154048E+00  8.74917909E+00
  30   30   30     K    19  --   1.24648681E+02  1.83174460E+01  1.96195873E+00  8.74452919E+00
  31   31   31     K    19  --   1.24817777E+02  1.89160660E+01  1.96195309E+00  8.74555131E+00
  32   32   32     K    19  --   1.24257594E+02  1.84421382E+01  1.91472783E+00  8.73844825E+00
  33   33   33     K    19  --   1.24839078E+02  1.86213412E+01  1.95844779E+00  8.74962639E+00
  34   34   34     K    19  --   1.24380496E+02  1.89497685E+01  1.90465098E+00  8.73788945E+00
  35   35   35     K    19  --   1.24694083E+02  1.86128591E+01  1.92569874E+00  8.74060996E+00
  36   36   36     K    19  --   1.25032884E+02  1.90594751E+01  1.95740564E+00  8.74971694E+00
  37   37   37     Nb   41  --   1.30447428E+02  3.89543569E+01  5.62170644E+00  1.21391899E+01
  38   38   38     Nb   41  --   1.30173114E+02  3.85120300E+01  5.62379780E+00  1.21287997E+01
  39   39   39     Nb   41  --   1.30303092E+02  3.92256386E+01  5.62964400E+00  1.21276489E+01
  40   40   40     Ru   44  --   1.12185874E+02  4.22318244E+01  3.59453938E+00  1.52231890E+01
  41   41   41     Ru   44  --   1.12211191E+02  4.62500143E+01  3.64697259E+00  1.52287180E+01
  42   42   42     Ru   44  --   1.11814664E+02  4.24783476E+01  3.60736396E+00  1.52244776E+01
  43   43   43     Ta   73  --   1.38526111E+02  6.87331609E+01  5.79764101E+00  1.23623522E+01
  44   44   44     Ta   73  --   1.38459107E+02  7.02542041E+01  5.81021210E+00  1.23627374E+01
  45   45   45     Ta   73  --   1.38335485E+02  6.96085167E+01  5.78468516E+00  1.23519254E+01
------------------------------------------------------------------------------------------------
  Sum                            3.76037515E+03  8.50578585E+02 -1.80389037E-11  3.69000000E+02
```

critic2 took 32.8 s, reading the grids included, with 16 threads (Intel(R) Xeon(R) Processor).

| Element | Valence | Mean N | Hirshfeld charge (e) | Bader charge (e) |
| --- | --- | --- | --- | --- |
| K | 9 | 8.745 | +0.255 | +0.832 |
| Ta | 13 | 12.359 | +0.641 | +2.945 |
| Nb | 13 | 12.132 | +0.868 | +2.842 |
| Ru | 16 | 15.225 | +0.775 | +2.194 |
| O | 6 | 6.339 | -0.339 | -1.164 |

The nominal charges are oxidation states that were assumed with the composition, and not calculated, so they need not be this structure's. Against them the mean Bader charges are K +0.83 for +1 (83%), Ta +2.94 for +5 (59%), Nb +2.84 for +5 (57%), Ru +2.19 for +5 (44%) and O -1.16 for -2 (58%).

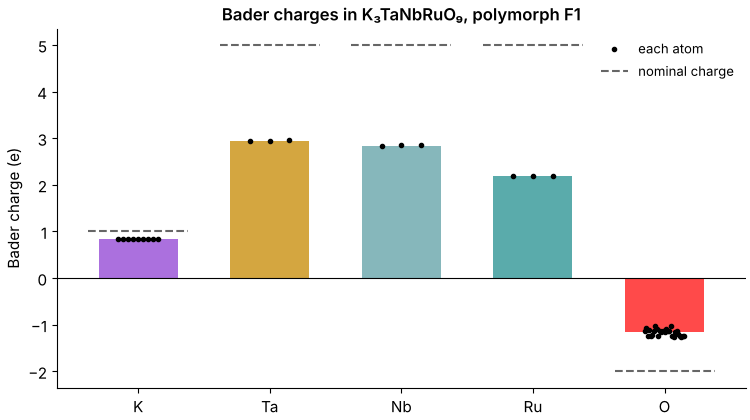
Ordering F1-11 (P1). The Bader charge of each atom (dots) and each element's mean (bars), with the assumed nominal charges (dashed).

Neighbours are pairs with no third atom in the sphere that they span, and within 1.2 times either atom's nearest distance, with each distance scaled by the two covalent radii. A contact with under a fifth of the density of the densest one between the same elements is left out, as is one whose line dips twice. Along each pair's straight line the density of all electrons was interpolated, and its least value found. That lies close to the bond critical point of an unbent bond. It is low where closed shells touch, and higher where electrons are shared. Its place divides the distance into two radii.

| Pair | Distance (Å) | In the cell | Least density (e/Å³) | First radius (Å) | Second radius (Å) |
| --- | --- | --- | --- | --- | --- |
| Ru1–O2 | 1.872 | 1 | 1.116 | 0.99 | 0.88 |
| Ru1–O9 | 1.898 | 1 | 1.036 | 0.99 | 0.91 |
| Ru2–O15 | 1.900 | 1 | 1.029 | 0.99 | 0.91 |
| Ru2–O8 | 1.904 | 1 | 0.997 | 0.99 | 0.91 |
| Ru3–O18 | 1.909 | 1 | 0.981 | 0.99 | 0.92 |
| Ru3–O11 | 1.920 | 1 | 0.976 | 1.00 | 0.92 |
| Ru1–O7 | 1.945 | 1 | 0.911 | 1.01 | 0.93 |
| Ru2–O13 | 1.948 | 1 | 0.903 | 1.01 | 0.94 |
| Ru1–O22 | 1.956 | 1 | 0.888 | 1.02 | 0.94 |
| Ru3–O4 | 1.956 | 1 | 0.890 | 1.02 | 0.94 |
| Ru3–O16 | 1.958 | 1 | 0.882 | 1.02 | 0.94 |
| Ru2–O1 | 1.966 | 1 | 0.865 | 1.02 | 0.94 |
| Ru3–O21 | 1.985 | 1 | 0.821 | 1.03 | 0.95 |
| Ru2–O14 | 1.990 | 1 | 0.811 | 1.03 | 0.96 |
| Ru3–O17 | 2.006 | 1 | 0.774 | 1.04 | 0.96 |
| Ru1–O12 | 2.010 | 1 | 0.764 | 1.05 | 0.96 |
| Ru2–O18 | 2.071 | 1 | 0.636 | 1.08 | 0.99 |
| Ru1–O8 | 2.084 | 1 | 0.615 | 1.08 | 1.00 |
| Ta1–O12 | 1.929 | 1 | 0.979 | 1.02 | 0.91 |
| Ta3–O27 | 1.944 | 1 | 0.968 | 1.03 | 0.91 |
| Ta1–O5 | 1.945 | 1 | 0.969 | 1.03 | 0.91 |
| Ta3–O20 | 1.958 | 1 | 0.928 | 1.04 | 0.92 |
| Ta2–O21 | 1.959 | 1 | 0.902 | 1.04 | 0.92 |
| Ta2–O14 | 1.960 | 1 | 0.900 | 1.04 | 0.92 |
| Ta3–O25 | 1.976 | 1 | 0.893 | 1.05 | 0.93 |
| Ta2–O19 | 1.980 | 1 | 0.885 | 1.05 | 0.93 |
| Ta1–O10 | 1.983 | 1 | 0.878 | 1.05 | 0.93 |
| Ta3–O13 | 1.984 | 1 | 0.842 | 1.05 | 0.93 |
| Ta1–O25 | 1.985 | 1 | 0.872 | 1.05 | 0.93 |
| Ta2–O7 | 1.991 | 1 | 0.831 | 1.06 | 0.94 |
| Ta2–O20 | 2.017 | 1 | 0.809 | 1.05 | 0.97 |
| Ta2–O24 | 2.018 | 1 | 0.809 | 1.07 | 0.95 |
| Ta3–O3 | 2.019 | 1 | 0.802 | 1.05 | 0.97 |
| Ta3–O26 | 2.023 | 1 | 0.796 | 1.07 | 0.95 |
| Ta1–O11 | 2.024 | 1 | 0.760 | 1.07 | 0.95 |
| Ta1–O15 | 2.060 | 1 | 0.690 | 1.09 | 0.97 |
| Nb1–O23 | 1.891 | 1 | 1.076 | 1.00 | 0.89 |
| Nb3–O17 | 1.908 | 1 | 0.997 | 1.01 | 0.90 |
| Nb2–O6 | 1.924 | 1 | 0.991 | 1.02 | 0.90 |
| Nb1–O3 | 1.940 | 1 | 0.949 | 1.03 | 0.91 |
| Nb2–O26 | 1.945 | 1 | 0.935 | 1.01 | 0.93 |
| Nb3–O24 | 1.954 | 1 | 0.913 | 1.02 | 0.94 |
| Nb2–O4 | 1.974 | 1 | 0.838 | 1.05 | 0.93 |
| Nb3–O22 | 1.976 | 1 | 0.837 | 1.05 | 0.93 |
| Nb1–O1 | 1.977 | 1 | 0.837 | 1.05 | 0.93 |
| Nb3–O10 | 1.983 | 1 | 0.851 | 1.03 | 0.95 |
| Nb1–O16 | 1.984 | 1 | 0.821 | 1.05 | 0.93 |
| Nb2–O19 | 1.993 | 1 | 0.829 | 1.04 | 0.96 |
| Nb3–O27 | 2.022 | 1 | 0.773 | 1.05 | 0.97 |
| Nb2–O5 | 2.037 | 1 | 0.742 | 1.06 | 0.98 |
| Nb1–O6 | 2.049 | 1 | 0.720 | 1.07 | 0.98 |
| Nb2–O9 | 2.066 | 1 | 0.662 | 1.07 | 0.99 |
| Nb3–O23 | 2.094 | 1 | 0.643 | 1.09 | 1.01 |
| Nb1–O2 | 2.115 | 1 | 0.581 | 1.10 | 1.02 |
| K9–O8 | 2.716 | 1 | 0.121 | 1.39 | 1.33 |
| K4–O8 | 2.732 | 1 | 0.117 | 1.39 | 1.34 |
| K2–O1 | 2.743 | 1 | 0.115 | 1.40 | 1.34 |
| K2–O18 | 2.748 | 1 | 0.113 | 1.40 | 1.35 |
| K3–O9 | 2.749 | 1 | 0.114 | 1.40 | 1.35 |
| K8–O9 | 2.750 | 1 | 0.113 | 1.40 | 1.35 |
| K7–O16 | 2.755 | 1 | 0.112 | 1.41 | 1.35 |
| K7–O2 | 2.755 | 1 | 0.112 | 1.41 | 1.35 |
| K6–O18 | 2.756 | 1 | 0.111 | 1.41 | 1.35 |
| K3–O5 | 2.761 | 1 | 0.112 | 1.41 | 1.35 |
| K2–O14 | 2.763 | 1 | 0.111 | 1.41 | 1.35 |
| K5–O10 | 2.763 | 1 | 0.111 | 1.41 | 1.35 |
| K6–O3 | 2.763 | 1 | 0.111 | 1.41 | 1.35 |
| K7–O6 | 2.763 | 1 | 0.111 | 1.41 | 1.35 |
| K2–O6 | 2.764 | 1 | 0.111 | 1.41 | 1.35 |
| K4–O12 | 2.764 | 1 | 0.111 | 1.41 | 1.35 |
| K5–O11 | 2.765 | 1 | 0.110 | 1.41 | 1.35 |
| K9–O12 | 2.768 | 1 | 0.110 | 1.41 | 1.36 |
| K5–O15 | 2.769 | 1 | 0.109 | 1.41 | 1.36 |
| K8–O5 | 2.771 | 1 | 0.110 | 1.41 | 1.36 |
| K6–O13 | 2.773 | 1 | 0.108 | 1.41 | 1.36 |
| K7–O17 | 2.774 | 1 | 0.108 | 1.41 | 1.36 |
| K8–O22 | 2.774 | 1 | 0.108 | 1.41 | 1.36 |
| K9–O18 | 2.774 | 1 | 0.107 | 1.41 | 1.36 |
| K4–O7 | 2.775 | 1 | 0.107 | 1.42 | 1.36 |
| K3–O7 | 2.777 | 1 | 0.108 | 1.42 | 1.36 |
| K8–O8 | 2.777 | 1 | 0.107 | 1.42 | 1.36 |
| K1–O15 | 2.778 | 1 | 0.107 | 1.42 | 1.36 |
| K3–O4 | 2.779 | 1 | 0.106 | 1.42 | 1.36 |
| K2–O2 | 2.780 | 1 | 0.106 | 1.42 | 1.36 |
| K9–O22 | 2.780 | 1 | 0.105 | 1.42 | 1.36 |
| K4–O13 | 2.781 | 1 | 0.107 | 1.42 | 1.36 |
| K6–O26 | 2.783 | 1 | 0.107 | 1.42 | 1.36 |
| K1–O25 | 2.784 | 1 | 0.106 | 1.42 | 1.36 |
| K6–O16 | 2.784 | 1 | 0.106 | 1.42 | 1.36 |
| K9–O1 | 2.784 | 1 | 0.106 | 1.42 | 1.36 |
| K4–O11 | 2.785 | 1 | 0.106 | 1.42 | 1.36 |
| K4–O18 | 2.785 | 1 | 0.105 | 1.42 | 1.36 |
| K1–O14 | 2.787 | 1 | 0.107 | 1.42 | 1.37 |
| K1–O26 | 2.787 | 1 | 0.106 | 1.42 | 1.37 |
| K6–O14 | 2.787 | 1 | 0.105 | 1.42 | 1.37 |
| K5–O27 | 2.788 | 1 | 0.105 | 1.42 | 1.37 |
| K5–O21 | 2.788 | 1 | 0.106 | 1.42 | 1.37 |
| K7–O21 | 2.788 | 1 | 0.105 | 1.42 | 1.37 |
| K8–O19 | 2.788 | 1 | 0.105 | 1.42 | 1.37 |
| K1–O1 | 2.790 | 1 | 0.104 | 1.42 | 1.37 |
| K1–O3 | 2.790 | 1 | 0.105 | 1.42 | 1.37 |
| K1–O21 | 2.792 | 1 | 0.105 | 1.42 | 1.37 |
| K6–O17 | 2.792 | 1 | 0.104 | 1.42 | 1.37 |
| K1–O11 | 2.793 | 1 | 0.103 | 1.42 | 1.37 |
| K9–O11 | 2.793 | 1 | 0.105 | 1.42 | 1.37 |
| K1–O4 | 2.794 | 1 | 0.104 | 1.42 | 1.37 |
| K8–O15 | 2.794 | 1 | 0.104 | 1.42 | 1.37 |
| K5–O14 | 2.796 | 1 | 0.104 | 1.43 | 1.37 |
| K5–O23 | 2.797 | 1 | 0.103 | 1.43 | 1.37 |
| K9–O23 | 2.798 | 1 | 0.103 | 1.43 | 1.37 |
| K5–O16 | 2.799 | 1 | 0.103 | 1.43 | 1.37 |
| K3–O20 | 2.800 | 1 | 0.105 | 1.43 | 1.37 |
| K7–O22 | 2.801 | 1 | 0.103 | 1.43 | 1.37 |
| K3–O8 | 2.802 | 1 | 0.101 | 1.43 | 1.37 |
| K3–O21 | 2.802 | 1 | 0.102 | 1.43 | 1.37 |
| K4–O20 | 2.804 | 1 | 0.103 | 1.43 | 1.37 |
| K8–O23 | 2.804 | 1 | 0.103 | 1.43 | 1.37 |
| K5–O13 | 2.805 | 1 | 0.102 | 1.43 | 1.37 |
| K8–O24 | 2.805 | 1 | 0.102 | 1.43 | 1.37 |
| K1–O7 | 2.808 | 1 | 0.102 | 1.43 | 1.38 |
| K7–O12 | 2.808 | 1 | 0.101 | 1.43 | 1.38 |
| K1–O2 | 2.809 | 1 | 0.100 | 1.43 | 1.38 |
| K2–O7 | 2.809 | 1 | 0.101 | 1.43 | 1.38 |
| K2–O4 | 2.810 | 1 | 0.100 | 1.43 | 1.38 |
| K2–O24 | 2.810 | 1 | 0.103 | 1.43 | 1.38 |
| K3–O15 | 2.810 | 1 | 0.100 | 1.43 | 1.38 |
| K6–O2 | 2.810 | 1 | 0.100 | 1.43 | 1.38 |
| K2–O17 | 2.812 | 1 | 0.100 | 1.43 | 1.38 |
| K1–O9 | 2.813 | 1 | 0.100 | 1.43 | 1.38 |
| K6–O19 | 2.814 | 1 | 0.101 | 1.44 | 1.38 |
| K3–O17 | 2.815 | 1 | 0.098 | 1.44 | 1.38 |
| K7–O19 | 2.815 | 1 | 0.101 | 1.44 | 1.38 |
| K9–O27 | 2.817 | 1 | 0.099 | 1.44 | 1.38 |
| K3–O13 | 2.818 | 1 | 0.100 | 1.44 | 1.38 |
| K6–O24 | 2.818 | 1 | 0.102 | 1.44 | 1.38 |
| K4–O24 | 2.821 | 1 | 0.098 | 1.44 | 1.38 |
| K4–O10 | 2.822 | 1 | 0.099 | 1.44 | 1.38 |
| K8–O1 | 2.822 | 1 | 0.099 | 1.44 | 1.38 |
| K8–O25 | 2.822 | 1 | 0.099 | 1.44 | 1.38 |
| K7–O20 | 2.823 | 1 | 0.100 | 1.44 | 1.38 |
| K3–O10 | 2.825 | 1 | 0.099 | 1.44 | 1.38 |
| K9–O4 | 2.829 | 1 | 0.097 | 1.44 | 1.39 |
| K5–O26 | 2.830 | 1 | 0.098 | 1.44 | 1.39 |
| K7–O27 | 2.830 | 1 | 0.099 | 1.42 | 1.42 |
| K7–O5 | 2.831 | 1 | 0.098 | 1.42 | 1.42 |
| K8–O20 | 2.832 | 1 | 0.097 | 1.44 | 1.39 |
| K9–O25 | 2.832 | 1 | 0.098 | 1.42 | 1.42 |
| K2–O12 | 2.833 | 1 | 0.096 | 1.44 | 1.39 |
| K4–O16 | 2.833 | 1 | 0.097 | 1.44 | 1.39 |
| K4–O3 | 2.833 | 1 | 0.098 | 1.44 | 1.39 |
| K5–O19 | 2.833 | 1 | 0.098 | 1.42 | 1.42 |
| K9–O6 | 2.833 | 1 | 0.098 | 1.44 | 1.39 |
| K5–O6 | 2.835 | 1 | 0.097 | 1.45 | 1.39 |
| K6–O22 | 2.835 | 1 | 0.097 | 1.45 | 1.39 |
| K2–O5 | 2.836 | 1 | 0.097 | 1.42 | 1.42 |
| K6–O9 | 2.839 | 1 | 0.094 | 1.45 | 1.39 |
| K3–O27 | 2.844 | 1 | 0.096 | 1.42 | 1.42 |
| K4–O23 | 2.850 | 1 | 0.093 | 1.45 | 1.40 |
| K8–O3 | 2.850 | 1 | 0.095 | 1.43 | 1.43 |
| K7–O25 | 2.857 | 1 | 0.094 | 1.43 | 1.43 |
| K9–O26 | 2.860 | 1 | 0.092 | 1.43 | 1.43 |
| K2–O10 | 2.864 | 1 | 0.092 | 1.43 | 1.43 |
| K1–Ta2 | 3.369 | 1 | 0.070 | 1.55 | 1.82 |
| K5–Ta2 | 3.386 | 1 | 0.069 | 1.56 | 1.83 |
| K3–Ta3 | 3.403 | 1 | 0.067 | 1.57 | 1.84 |
| K7–Ta3 | 3.432 | 1 | 0.064 | 1.58 | 1.85 |
| K6–Nb3 | 3.359 | 1 | 0.069 | 1.58 | 1.78 |
| K2–Nb3 | 3.394 | 1 | 0.066 | 1.56 | 1.83 |
| K4–Nb1 | 3.408 | 1 | 0.065 | 1.57 | 1.84 |
| K9–Nb2 | 3.418 | 1 | 0.064 | 1.57 | 1.85 |
| K3–Ru2 | 3.382 | 1 | 0.066 | 1.56 | 1.83 |
| K1–K5 | 3.922 | 1 | 0.024 | 1.96 | 1.96 |

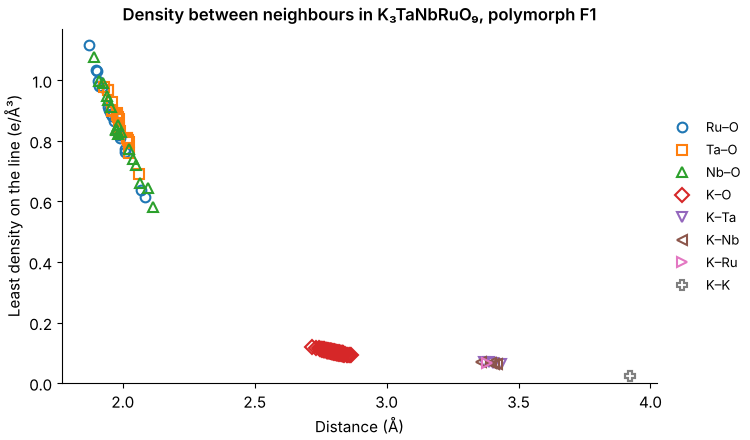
Ordering F1-11 (P1). The least electron density on the straight line between each pair of neighbours, against their distance.

This is the density in e/Å³ along the densest contact of each pair of elements, against the share of the way from the first atom to the second.

| Share | Ru–O, 1.87 Å | Ta–O, 1.93 Å | Nb–O, 1.89 Å | K–O, 2.72 Å | K–Ta, 3.37 Å | K–Nb, 3.36 Å | K–Ru, 3.38 Å | K–K, 3.92 Å |
| --- | --- | --- | --- | --- | --- | --- | --- | --- |
| 0.15 | 46.5 | 106 | 52.5 | 4.83 | 3.79 | 3.8 | 3.76 | 2.96 |
| 0.20 | 14 | 31.3 | 13.6 | 3.41 | 2.13 | 2.15 | 2.11 | 1.28 |
| 0.25 | 8.75 | 12.8 | 6.92 | 2.08 | 0.971 | 0.985 | 0.952 | 0.473 |
| 0.30 | 5.71 | 6.71 | 4.7 | 1.1 | 0.412 | 0.419 | 0.4 | 0.169 |
| 0.35 | 3.46 | 3.72 | 3.11 | 0.556 | 0.18 | 0.182 | 0.172 | 0.0673 |
| 0.40 | 2.1 | 2.12 | 2.01 | 0.282 | 0.0944 | 0.0947 | 0.088 | 0.0351 |
| 0.45 | 1.42 | 1.34 | 1.38 | 0.16 | 0.0711 | 0.0697 | 0.0659 | 0.0259 |
| 0.50 | 1.15 | 1.02 | 1.11 | 0.121 | 0.0755 | 0.0728 | 0.0728 | 0.0238 |
| 0.55 | 1.14 | 1 | 1.1 | 0.139 | 0.0955 | 0.0915 | 0.0997 | 0.026 |
| 0.60 | 1.35 | 1.2 | 1.32 | 0.213 | 0.133 | 0.129 | 0.155 | 0.035 |
| 0.65 | 1.77 | 1.62 | 1.77 | 0.368 | 0.218 | 0.213 | 0.27 | 0.0673 |
| 0.70 | 2.44 | 2.32 | 2.51 | 0.679 | 0.464 | 0.45 | 0.562 | 0.169 |
| 0.75 | 3.44 | 3.37 | 3.6 | 1.31 | 1.26 | 1.16 | 1.39 | 0.473 |
| 0.80 | 4.78 | 4.81 | 5.08 | 2.49 | 3.69 | 2.93 | 3.7 | 1.28 |
| 0.85 | 6.47 | 6.58 | 6.92 | 4.53 | 10.8 | 6.18 | 8.69 | 2.96 |

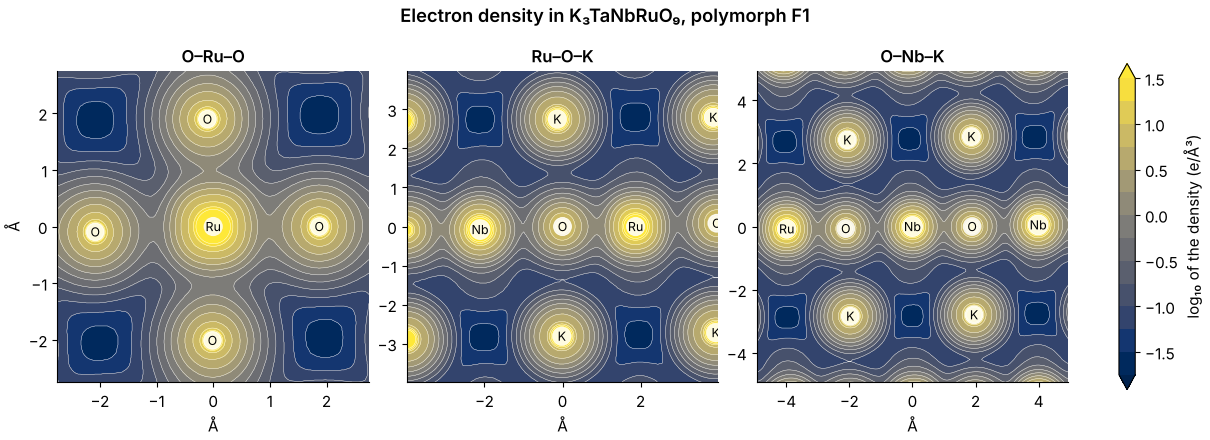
Ordering F1-11 (P1). The density of all electrons in planes through O–Ru–O, Ru–O–K and O–Nb–K, with contours a quarter of a decade apart. Atoms within 0.35 Å of a plane are labelled.

The electron localisation function, ELF, is near 1 where electrons pair, 0.5 in a uniform gas, and near 0 between closed shells. It was found from the smooth valence orbitals, as the mean of the two spins', on a grid of 54×54×54 points, so it is only qualitative near a nucleus, and means nothing inside the cores. These are its values along the same lines.

| Share | Ru–O | Ta–O | Nb–O | K–O | K–Ta | K–Nb | K–Ru | K–K |
| --- | --- | --- | --- | --- | --- | --- | --- | --- |
| 0.25 | 0.67 | 0.85 | 0.83 | 0.87 | 0.83 | 0.84 | 0.84 | 0.74 |
| 0.30 | 0.63 | 0.83 | 0.82 | 0.84 | 0.64 | 0.66 | 0.65 | 0.37 |
| 0.35 | 0.52 | 0.72 | 0.74 | 0.71 | 0.23 | 0.25 | 0.23 | 0.05 |
| 0.40 | 0.37 | 0.50 | 0.57 | 0.37 | 0.04 | 0.05 | 0.04 | 0.01 |
| 0.45 | 0.26 | 0.29 | 0.36 | 0.09 | 0.02 | 0.02 | 0.02 | 0.01 |
| 0.50 | 0.26 | 0.22 | 0.27 | 0.04 | 0.04 | 0.03 | 0.03 | 0.01 |
| 0.55 | 0.40 | 0.33 | 0.35 | 0.08 | 0.05 | 0.04 | 0.06 | 0.01 |
| 0.60 | 0.61 | 0.54 | 0.55 | 0.33 | 0.06 | 0.05 | 0.09 | 0.01 |
| 0.65 | 0.75 | 0.72 | 0.74 | 0.64 | 0.07 | 0.07 | 0.16 | 0.05 |
| 0.70 | 0.80 | 0.80 | 0.81 | 0.79 | 0.16 | 0.20 | 0.28 | 0.36 |
| 0.75 | 0.77 | 0.79 | 0.80 | 0.85 | 0.50 | 0.57 | 0.50 | 0.74 |

| Pair | Mean ELF where the density is least |
| --- | --- |
| Ru–O | 0.25 |
| Ta–O | 0.25 |
| Nb–O | 0.24 |
| K–O | 0.03 |
| K–Ta | 0.02 |
| K–Nb | 0.02 |
| K–Ru | 0.02 |
| K–K | 0.01 |

Its maxima above 0.6 that lie over 0.45 Å from every nucleus mark bonding pairs, lone pairs, or the closed outer shell of an anion or a cation. One this close to a heavy atom can lie inside its core. In a void with almost no density the function is unreliable. Those over 0.5 Å beyond the nearest atom's covalent radius aren't listed. This is the highest beside each site.

| Nearest site | ELF | Fractional position | Distance (Å) | Next nearest | Its distance (Å) |
| --- | --- | --- | --- | --- | --- |
| K4 | 0.88 | 0.259 0.315 0.370 | 0.65 | O20 | 2.35 |
| K5 | 0.88 | 0.704 0.426 0.148 | 0.67 | O16 | 2.36 |
| K9 | 0.88 | 0.481 0.870 0.259 | 0.65 | O8 | 2.33 |
| K2 | 0.88 | 0.370 0.093 0.815 | 0.66 | O14 | 2.35 |
| K6 | 0.88 | 0.148 0.537 0.926 | 0.68 | O26 | 2.34 |
| K7 | 0.88 | 0.593 0.648 0.704 | 0.65 | O2 | 2.34 |
| K1 | 0.88 | 0.926 0.981 0.037 | 0.68 | O4 | 2.35 |
| K8 | 0.88 | 0.056 0.852 0.463 | 0.67 | O5 | 2.22 |
| K3 | 0.88 | 0.815 0.204 0.593 | 0.69 | O5 | 2.35 |
| Nb1 | 0.87 | 0.352 0.759 0.019 | 0.56 | O2 | 1.61 |
| Nb3 | 0.86 | 0.500 0.519 0.444 | 0.56 | O23 | 1.55 |
| Nb2 | 0.86 | 0.889 0.852 0.815 | 0.52 | O9 | 1.55 |
| Ta1 | 0.86 | 0.778 0.056 0.370 | 0.47 | O15 | 1.60 |
| Ta3 | 0.86 | 0.000 0.611 0.278 | 0.48 | O3 | 1.58 |
| Ta2 | 0.86 | 0.019 0.407 0.778 | 0.49 | O19 | 1.64 |
| O15 | 0.85 | 0.907 0.148 0.222 | 0.63 | Ta1 | 1.96 |
| O2 | 0.85 | 0.389 0.870 0.815 | 0.61 | Ru1 | 2.09 |
| O8 | 0.85 | 0.296 0.019 0.352 | 0.57 | Ru2 | 2.04 |
| O18 | 0.85 | 0.389 0.241 0.981 | 0.60 | Ru3 | 2.01 |
| O11 | 0.85 | 0.741 0.167 0.148 | 0.59 | Ta1 | 1.97 |
| O9 | 0.85 | 0.074 0.815 0.759 | 0.61 | Nb2 | 1.92 |
| O1 | 0.85 | 0.333 0.907 0.148 | 0.60 | Nb1 | 1.91 |
| O16 | 0.85 | 0.556 0.537 0.963 | 0.59 | Nb1 | 1.92 |
| O4 | 0.85 | 0.685 0.056 0.852 | 0.59 | Nb2 | 1.90 |
| O13 | 0.85 | 0.019 0.370 0.296 | 0.61 | Ta3 | 1.88 |
| O22 | 0.85 | 0.463 0.704 0.556 | 0.59 | Nb3 | 1.90 |
| O7 | 0.85 | 0.222 0.204 0.630 | 0.60 | Ta2 | 1.92 |
| O21 | 0.85 | 0.815 0.407 0.796 | 0.61 | Ta2 | 1.91 |
| O14 | 0.85 | 0.148 0.333 0.907 | 0.61 | Ta2 | 1.88 |
| O17 | 0.85 | 0.593 0.444 0.685 | 0.60 | Nb3 | 1.83 |
| O12 | 0.85 | 0.481 0.074 0.463 | 0.60 | Ta1 | 1.90 |
| O23 | 0.84 | 0.500 0.574 0.315 | 0.60 | Nb3 | 1.61 |
| O27 | 0.84 | 0.667 0.556 0.370 | 0.60 | Nb3 | 1.63 |
| O5 | 0.84 | 0.815 0.981 0.630 | 0.62 | Nb2 | 1.83 |
| O6 | 0.84 | 0.574 0.741 0.944 | 0.59 | Nb1 | 1.60 |
| O26 | 0.84 | 0.944 0.704 0.093 | 0.60 | Ta3 | 1.57 |
| O10 | 0.84 | 0.648 0.315 0.463 | 0.62 | Nb3 | 1.69 |
| O3 | 0.84 | 0.111 0.667 0.148 | 0.60 | Ta3 | 1.61 |
| O19 | 0.84 | 0.981 0.648 0.796 | 0.62 | Nb2 | 1.70 |
| O24 | 0.84 | 0.352 0.389 0.611 | 0.62 | Nb3 | 1.67 |
| O20 | 0.84 | 0.056 0.481 0.537 | 0.60 | Ta2 | 1.58 |
| O25 | 0.84 | 0.889 0.833 0.259 | 0.61 | Ta3 | 1.81 |

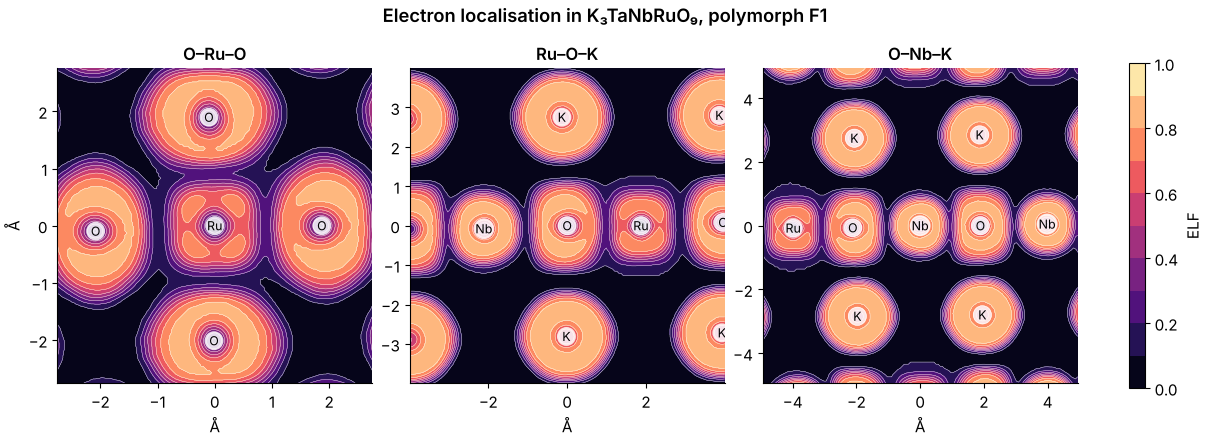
Ordering F1-11 (P1). The electron localisation function of the valence electrons in planes through O–Ru–O, Ru–O–K and O–Nb–K. Atoms within 0.35 Å of a plane are labelled, and values inside their cores mean nothing. Any specks or ragged edges where the density is low are numerical noise.

VASP averages an electron's electrostatic energy in the smooth density over a small sphere round each nucleus. Between atoms of one element, a lower energy tends to bind the core electrons more tightly. It isn't a core level, which also feels exchange and correlation, and the true shape of the atom's own shells inside its sphere. So calculated core levels can split by more or less. These are VASP's values in eV, with the atoms in order of atomic number.

```
 average (electrostatic) potential at core
       1-117.8048       2-117.9571       3-117.6514       4-117.8436       5-117.5614
       6-117.6818       7-117.7837       8-117.8001       9-117.8715      10-117.5925
      11-117.8530      12-117.8062      13-117.8134      14-117.7259      15-117.9261
      16-117.8159      17-117.9857      18-117.8098      19-117.5744      20-117.5681
      21-117.7586      22-117.8342      23-117.7525      24-117.6121      25-117.5903
      26-117.6146      27-117.5865      28 -78.6100      29 -78.6160      30 -78.6271
      31 -78.6013      32 -78.6363      33 -78.6174      34 -78.6634      35 -78.6232
      36 -78.6095      37-110.2489      38-110.2500      39-110.2511      40-100.8071
      41-100.7759      42-100.8082      43 -95.2030      44 -95.1924      45 -95.1277
```

| Site | Energy at the core (eV) | Below the element's mean (eV) | Madelung potential of the Bader charges (V) | Of the nominal charges (V) |
| --- | --- | --- | --- | --- |
| K1 | -78.610 | -0.01 | -8.97 | -12.23 |
| K2 | -78.616 | -0.01 | -8.99 | -12.14 |
| K3 | -78.627 | 0.00 | -8.95 | -12.10 |
| K4 | -78.601 | -0.02 | -9.05 | -12.22 |
| K5 | -78.636 | +0.01 | -8.89 | -12.21 |
| K6 | -78.617 | -0.01 | -8.99 | -12.21 |
| K7 | -78.663 | +0.04 | -8.83 | -12.11 |
| K8 | -78.623 | 0.00 | -8.94 | -12.36 |
| K9 | -78.609 | -0.01 | -9.03 | -12.21 |
| Ta1 | -95.203 | +0.03 | -30.45 | -52.20 |
| Ta2 | -95.192 | +0.02 | -30.55 | -52.14 |
| Ta3 | -95.128 | -0.05 | -30.86 | -52.33 |
| Nb1 | -110.249 | 0.00 | -29.51 | -52.14 |
| Nb2 | -110.250 | 0.00 | -29.84 | -52.16 |
| Nb3 | -110.251 | 0.00 | -29.88 | -52.12 |
| Ru1 | -100.807 | +0.01 | -25.72 | -53.18 |
| Ru2 | -100.776 | -0.02 | -25.64 | -53.06 |
| Ru3 | -100.808 | +0.01 | -25.90 | -53.13 |
| O1 | -117.805 | +0.06 | +13.50 | +25.39 |
| O2 | -117.957 | +0.21 | +12.73 | +25.06 |
| O3 | -117.651 | -0.10 | +15.80 | +25.30 |
| O4 | -117.844 | +0.10 | +13.49 | +25.54 |
| O5 | -117.561 | -0.19 | +15.76 | +25.11 |
| O6 | -117.682 | -0.07 | +15.49 | +25.31 |
| O7 | -117.784 | +0.04 | +13.77 | +25.50 |
| O8 | -117.800 | +0.05 | +11.17 | +24.91 |
| O9 | -117.871 | +0.12 | +13.07 | +25.20 |
| O10 | -117.593 | -0.15 | +15.73 | +25.20 |
| O11 | -117.853 | +0.11 | +13.58 | +25.45 |
| O12 | -117.806 | +0.06 | +14.05 | +25.52 |
| O13 | -117.813 | +0.07 | +13.77 | +25.50 |
| O14 | -117.726 | -0.02 | +13.88 | +25.40 |
| O15 | -117.926 | +0.18 | +13.24 | +25.21 |
| O16 | -117.816 | +0.07 | +13.46 | +25.40 |
| O17 | -117.986 | +0.24 | +13.83 | +25.95 |
| O18 | -117.810 | +0.06 | +11.10 | +24.94 |
| O19 | -117.574 | -0.17 | +15.65 | +25.07 |
| O20 | -117.568 | -0.18 | +15.99 | +25.13 |
| O21 | -117.759 | +0.01 | +13.88 | +25.47 |
| O22 | -117.834 | +0.09 | +13.57 | +25.52 |
| O23 | -117.752 | +0.01 | +15.23 | +25.14 |
| O24 | -117.612 | -0.14 | +15.66 | +25.18 |
| O25 | -117.590 | -0.16 | +16.03 | +25.16 |
| O26 | -117.615 | -0.13 | +15.71 | +25.16 |
| O27 | -117.587 | -0.16 | +15.81 | +25.28 |

The Madelung potentials are Ewald sums over point charges at the other nuclei. A higher one binds electrons more tightly, but it leaves out the atom's own charge and the shapes of its neighbours, so it need not follow small shifts. Their energy, E = ½ Σ qV, is -13.46 eV per atom with the Bader charges and -42.65 with the nominal ones.

### Means over the orderings

The weights are scaled to add to one: 0.501 and 0.499. The spread is the weighted standard deviation.

| Element | Bader charge (e) | Spread between orderings (e) | Volume (Å³) |
| --- | --- | --- | --- |
| K | +0.832 | 0.000 | 15.23 |
| Ta | +2.945 | 0.000 | 9.13 |
| Nb | +2.838 | 0.004 | 9.06 |
| Ru | +2.197 | 0.002 | 9.80 |
| O | -1.164 | 0.000 | 12.43 |

| Pair | Distance (Å) | Least density (e/Å³) | Orderings that have it |
| --- | --- | --- | --- |
| Ru–O | 1.958 | 0.886 | S67 (P1) and F1-11 (P1) |
| Ta–O | 1.986 | 0.862 | S67 (P1) and F1-11 (P1) |
| Nb–O | 1.991 | 0.830 | S67 (P1) and F1-11 (P1) |
| K–O | 2.797 | 0.104 | S67 (P1) and F1-11 (P1) |
| K–Ta | 3.402 | 0.067 | S67 (P1) and F1-11 (P1) |
| K–Nb | 3.392 | 0.066 | S67 (P1) and F1-11 (P1) |
| K–K | 3.891 | 0.024 | S67 (P1) and F1-11 (P1) |
| K–Ru | 3.382 | 0.066 | F1-11 (P1) |

## Elastic constants of K3TaNbRuO9, polymorph F1

The elastic tensor says how hard the crystal is to deform in each way, and so whether it is mechanically stable, how stiff a polycrystal or a film of it would be, and how fast sound travels in it. It is found here by straining the cell a little, relaxing the atoms and reading the stress.

This polymorph has several orderings, and the values are for one of them: S67, 60 atoms in P1, standing for 50% of the weight at 300 K.

### The set-up

The calculations are in VASP, with the projector augmented-wave method, plane waves up to 600 eV and r²SCAN+rVV10 with a Hubbard U of 1.8 eV on Ru's d shell (fitted to HSE06's moment). The cell has 60 atoms, and its k-mesh is 3×3×2, centred on Γ. There is no spin–orbit coupling. Every distorted cell keeps that mesh and the same Fourier grids, of which the finer is 128×128×160, so that the errors of the grids cancel between cells. VASP calculates one fixed geometry at a time, which is called a point, and a quasi-Newton optimiser outside it moves the atoms between points, with a first guess at the curvatures that it corrects as it goes. The U comes from a separate calculation on this compound, and is held fixed as the cell is strained. No error bar here covers its uncertainty. The spins are in the lowest collinear order that fits this cell. A larger cell may hold a lower one. The cell's moment is 0.00 μB, and the moments within the atoms' spheres are 1.50, -1.47, -1.54, 1.50 μB on Ru.

The U and these settings move the minimum a little, so the cell was relaxed again, from where an earlier relaxation had ended, and then the atoms alone. The points' volumes were 741.35, 737.44, 737.99, 738.19, 738.03, 738.20, 738.46, 738.25, 738.25, 738.25, 738.25, 738.25, 738.25, 738.25 and 738.25 Å³. A soft crystal's stress depends strongly on where its atoms sit, so the limit on forces is 3 meV/Å, or 6 after eight points. VASP's input for the last of these points was:

```
ENCUT = 600
PREC = Normal
LASPH = True
GGA_COMPAT = False
LMAXMIX = 6
LREAL = False
ISIF = 2
ALGO = Normal
EDIFF = 3e-06
NELM = 100
NELMIN = 14
NBANDS = 300
ISMEAR = 0
SIGMA = 0.03
NGXF = 128
NGYF = 128
NGZF = 160
NGX = 60
NGY = 60
NGZ = 72
AMIX = 0.2
AMIX_MAG = 0.6
BMIX_MAG = 0.3
AMIN = 0.03
ISPIN = 2
MAGMOM = 0.0 0.0 0.0 0.0 0.0 0.0 0.0 0.0 0.0 0.0 0.0 0.0 0.0 0.0 0.0 0.0 0.0 0.0 0.0 0.0 0.0 0.0 0.0 0.0 0.0 0.0 0.0 0.0 0.0 0.0 0.0 0.0 0.0 0.0 0.0 0.0 0.0 0.0 0.0 0.0 0.0 0.0 0.0 0.0 0.0 0.0 0.0 0.0 0.0 0.0 0.0 0.0 1.858 -1.854 -1.869 1.865 0.0 0.0 0.0 0.0
LDAU = True
LDAUTYPE = 2
LDAUL = -1 -1 -1 2 -1
LDAUU = 0.0 0.0 0.0 1.8 0.0
LDAUJ = 0 0 0 0 0
METAGGA = R2SCAN
LUSE_VDW = True
IVDW_NL = 2
BPARAM = 11.95
CPARAM = 0.0093
```

At the first point the electrons settled in these cycles, whose columns are the step, the energy in eV, its change, the change of the band energy, the number of evaluations, and the residuals of the orbitals and of the density:

```
DAV:   1     0.111854719414E+05    0.11185E+05   -0.24887E+05 12435   0.200E+03
DAV:   2     0.105952491649E+04   -0.10126E+05   -0.99163E+04 16395   0.984E+02
DAV:   3    -0.950940878344E+03   -0.20105E+04   -0.19316E+04 19980   0.407E+02
DAV:   4    -0.118472426178E+04   -0.23378E+03   -0.22894E+03 22065   0.157E+02
DAV:   5    -0.119871481275E+04   -0.13991E+02   -0.13586E+02 22440   0.436E+01
DAV:   6    -0.120006617157E+04   -0.13514E+01   -0.12975E+01 22335   0.999E+00    0.195E+02
DAV:   7    -0.877451159767E+03    0.32262E+03   -0.13820E+02 18960   0.395E+01    0.874E+01
DAV:   8    -0.847344071860E+03    0.30107E+02   -0.14038E+02 21360   0.387E+01    0.535E+01
DAV:   9    -0.850470868364E+03   -0.31268E+01   -0.20605E+01 21615   0.148E+01    0.400E+01
DAV:  10    -0.850211178344E+03    0.25969E+00   -0.37168E+00 18990   0.108E+01    0.103E+01
DAV:  11    -0.850336995721E+03   -0.12582E+00   -0.22967E+00 21000   0.658E+00    0.784E+00
DAV:  12    -0.850259775593E+03    0.77220E-01   -0.23607E-01 19185   0.276E+00    0.565E+00
DAV:  13    -0.850280176543E+03   -0.20401E-01   -0.11715E-01 20235   0.115E+00    0.204E+00
DAV:  14    -0.850292990320E+03   -0.12814E-01   -0.18572E-02 18330   0.667E-01    0.109E+00
DAV:  15    -0.850296447539E+03   -0.34572E-02   -0.11396E-02 20700   0.334E-01    0.383E-01
DAV:  16    -0.850296375929E+03    0.71610E-04   -0.15378E-03 20910   0.212E-01    0.340E-01
DAV:  17    -0.850296513068E+03   -0.13714E-03   -0.67837E-04 20340   0.838E-02    0.179E-01
DAV:  18    -0.850296390685E+03    0.12238E-03   -0.34349E-04 19710   0.936E-02    0.145E-01
DAV:  19    -0.850296393591E+03   -0.29062E-05   -0.59693E-05 17145   0.443E-02    0.110E-01
DAV:  20    -0.850296380983E+03    0.12609E-04   -0.16374E-05 14475   0.182E-02    0.592E-02
DAV:  21    -0.850296377110E+03    0.38726E-05   -0.50166E-06  9480   0.128E-02    0.241E-02
DAV:  22    -0.850296375855E+03    0.12555E-05   -0.53264E-06  9120   0.976E-03
```

For each point the next listing has VASP's last cycle, its energy in eV and its stress, and then the largest force. The stress is in kbar, in the order xx, yy, zz, xy, yz, zx, and is positive in compression. Below, stresses are multiplied by −0.1, to be in GPa and positive in tension, and are put in the order xx, yy, zz, yz, xz, xy.

```
point 1
DAV:  22    -0.850296375855E+03    0.12555E-05   -0.53264E-06  9120   0.976E-03
   1 F= -.85029638E+03 E0= -.85029638E+03  d E =-.128469E-57  mag=     0.0000
  in kB      -7.14205    -7.12030    -6.04034    -0.48316    -0.75969     0.95116
  largest force 929.3 meV/Å
point 2
DAV:  14    -0.850362523933E+03    0.17038E-05   -0.22910E-06  8160   0.111E-02
   1 F= -.85036252E+03 E0= -.85036252E+03  d E =-.118430E-29  mag=    -0.0000
  in kB      -0.97036     1.75070    -1.24487     0.51772     1.74591    -0.62398
  largest force 525.3 meV/Å
point 3
DAV:  10    -0.850387755729E+03   -0.20497E-05   -0.29096E-05 16695   0.213E-02
   1 F= -.85038776E+03 E0= -.85038776E+03  d E =-.282353E-26  mag=    -0.0000
  in kB      -1.99731    -1.98533    -1.85327     0.04856     0.09374    -0.00104
  largest force 331.1 meV/Å
point 4
DAV:  10    -0.850395578914E+03    0.15060E-05   -0.43312E-06  9600   0.119E-02
   1 F= -.85039558E+03 E0= -.85039558E+03  d E =-.600366E-24  mag=    -0.0000
  in kB      -3.55573    -2.39756    -2.79319    -0.18917     0.24907     0.38061
  largest force 80.7 meV/Å
point 5
DAV:  10    -0.850398142439E+03   -0.91476E-06   -0.22543E-06  7710   0.933E-03
   1 F= -.85039814E+03 E0= -.85039814E+03  d E =-.297214E-24  mag=    -0.0000
  in kB      -3.20487    -2.22524    -2.87838    -0.06248     0.34060     0.12766
  largest force 47.7 meV/Å
point 6
DAV:   7    -0.850398528519E+03   -0.60683E-06   -0.16376E-06  8580   0.634E-03
   1 F= -.85039853E+03 E0= -.85039853E+03  d E =-.390330E-24  mag=    -0.0000
  in kB      -3.54891    -3.21438    -3.43332    -0.02419     0.11105     0.05064
  largest force 27.1 meV/Å
point 7
DAV:  11    -0.850396620412E+03    0.27354E-06   -0.30438E-06  9720   0.959E-03
   1 F= -.85039662E+03 E0= -.85039662E+03  d E =-.645825E-24  mag=    -0.0000
  in kB      -2.96336    -5.45621    -3.59093     0.06711    -1.02189    -0.15344
  largest force 62.8 meV/Å
point 8
DAV:  10    -0.850398709444E+03   -0.14156E-05   -0.27939E-06  8085   0.870E-03
   1 F= -.85039871E+03 E0= -.85039871E+03  d E =-.335390E-24  mag=    -0.0000
  in kB      -3.22563    -3.72686    -3.38026     0.02764    -0.17606    -0.05603
  largest force 10.7 meV/Å
point 9
DAV:   5    -0.850398710109E+03    0.29358E-07   -0.50272E-07  6990   0.361E-03
   1 F= -.85039871E+03 E0= -.85039871E+03  d E =-.326840E-24  mag=    -0.0000
  in kB      -3.25326    -3.78333    -3.41510     0.02828    -0.18815    -0.05755
  largest force 11.2 meV/Å
point 10
DAV:   5    -0.850398723261E+03    0.22674E-05   -0.17994E-05 15195   0.149E-02
   1 F= -.85039872E+03 E0= -.85039872E+03  d E =-.593734E-24  mag=    -0.0000
  in kB      -3.24321    -3.78254    -3.40821     0.02747    -0.19420    -0.05738
  largest force 17.6 meV/Å
point 11
DAV:   5    -0.850398741499E+03    0.53355E-06   -0.84953E-06 11430   0.112E-02
   1 F= -.85039874E+03 E0= -.85039874E+03  d E =-.481193E-24  mag=    -0.0000
  in kB      -3.24527    -3.76063    -3.40177     0.02833    -0.18283    -0.05604
  largest force 6.9 meV/Å
point 12
DAV:   5    -0.850398745113E+03    0.70143E-06   -0.12982E-05 12465   0.132E-02
   1 F= -.85039875E+03 E0= -.85039875E+03  d E =-.385994E-24  mag=    -0.0000
  in kB      -3.24952    -3.74850    -3.40599     0.02934    -0.17436    -0.05824
  largest force 10.6 meV/Å
point 13
DAV:  14    -0.850398752752E+03   -0.81054E-08   -0.57445E-08  6900   0.131E-03
   1 F= -.85039875E+03 E0= -.85039875E+03  d E =-.395374E-24  mag=    -0.0000
  in kB      -3.24787    -3.75494    -3.40542     0.02837    -0.18013    -0.05708
  largest force 4.4 meV/Å
point 14
DAV:  14    -0.850398757252E+03   -0.57553E-08   -0.66922E-08  6855   0.153E-03
   1 F= -.85039876E+03 E0= -.85039876E+03  d E =-.502642E-24  mag=    -0.0000
  in kB      -3.24558    -3.75799    -3.40357     0.02807    -0.18241    -0.05693
  largest force 2.7 meV/Å
point 15
DAV:  14    -0.850398757269E+03    0.51659E-09   -0.39741E-09  6810   0.321E-04
   1 F= -.85039876E+03 E0= -.85039876E+03  d E =-.502115E-24  mag=    -0.0000
  in kB      -3.24552    -3.75795    -3.40357     0.02805    -0.18241    -0.05697
  largest force 1.7 meV/Å
```

The last point's cell, and its atoms' positions in Å and forces in eV/Å, follow. The atoms are in the order 36 O, 12 K, 4 Nb, 4 Ru and 4 Ta.

```
  volume of cell :      738.25
      direct lattice vectors                 reciprocal lattice vectors
     8.827492317 -0.000105295  0.001468365     0.113274130  0.023174904  0.051709559
    -1.765465009  8.650157310 -0.009380304    -0.000007201  0.115659301  0.051582494
    -3.532747919 -4.313867093  9.672146017    -0.000017204  0.000108651  0.103431847

 POSITION                                       TOTAL-FORCE (eV/Angst)
 -----------------------------------------------------------------------------------
      4.41482     -0.00793      9.65706         0.000108     -0.000137      0.000303
      2.62970      5.05453      3.23255        -0.000427      0.000279      0.000107
      0.00126      1.79449      0.79982        -0.000072     -0.000093     -0.000092
     -2.65080      5.75061      6.43476         0.000010      0.000416      0.000172
      6.15692      2.15226      0.00143        -0.000003      0.000022      0.000106
      0.01191     -1.80307      8.88302         0.000124      0.000081      0.000156
      4.41023      3.58358      1.60434        -0.000144      0.000313      0.000081
      0.92991      2.90017      8.02924         0.000597     -0.000158     -0.000469
      1.76721      3.96980      5.65638         0.000730     -0.000554      0.000753
      2.65075      5.01214      8.02969        -0.000140     -0.000705     -0.000247
     -0.93286      4.33000      4.85519         0.000455     -0.000012     -0.000074
     -0.00690      5.41377      2.41640         0.000113      0.000317      0.000630
     -2.65344      2.18715      4.84072         0.000012     -0.000542     -0.000256
      6.18097      5.76079      1.60253         0.000228      0.000076     -0.000278
     -1.77109      3.26544      7.22658         0.000229     -0.000227      0.000452
      0.87474      2.90328      3.23486        -0.000017      0.000349     -0.000370
      4.41385      3.60712      6.43789        -0.001077     -0.000259      0.000507
      5.29333      4.67659      4.04387        -0.000064      0.000042      0.000122
      4.41911      0.02753      0.00417         0.000082      0.000304      0.000172
     -0.87856      0.72660      3.22087         0.000195      0.000200     -0.000025
      3.53974      6.12862      0.79651         0.000020      0.000076      0.000012
      2.65165      1.45140      6.44095         0.000083      0.001452      0.000433
     -2.63164      2.17462      9.65353        -0.000249      0.000079      0.000293
      3.53474      2.52936      8.83648        -0.000664      0.000322     -0.001270
     -0.87376      7.92937      1.59888        -0.000274     -0.000250     -0.000463
     -2.65269     -1.44465      8.05198        -0.000163     -0.000105      0.000043
     -1.76546     -0.35505      5.63970         0.000265     -0.000268      0.000680
     -0.87223      0.73529      8.04910        -0.000392      0.000716      0.000557
      4.39308      0.00633      4.84437        -0.000047     -0.000064     -0.000019
      5.28150      1.09597      2.39918         0.000226     -0.000066      0.000460
      2.63739     -2.10715      4.86339         0.000086     -0.001083     -0.000246
      2.67080      1.45132      1.60581        -0.000156     -0.000091     -0.000086
      3.51703     -1.07190      7.23521         0.000245     -0.000122      0.000461
      4.41151      7.20756      3.21535         0.000173      0.000396     -0.000090
      0.90334     -0.70734      6.44253        -0.000135      0.000138      0.000086
      1.77752      0.37003      4.04840        -0.000143      0.000162     -0.000260
     -3.52397      4.68950      8.83588         0.000231      0.000179      0.000081
     -0.00230      5.41188      7.24291        -0.000045      0.000140     -0.000278
      7.04696      3.23804      2.42529        -0.000106     -0.000033      0.000254
      1.77896      3.95669      0.79698        -0.000071      0.000038      0.000229
      0.00807      1.81488      5.64682        -0.000197     -0.000039     -0.000108
      0.00338     -1.80083      4.05046        -0.000234     -0.000028      0.000353
      1.76557      0.36605      8.84037        -0.000082     -0.000295      0.000012
      5.28492      1.09981      7.22887         0.000325     -0.000439     -0.000035
      3.53494     -1.06432      2.42657         0.000117      0.000207      0.000204
      5.28697      8.29367      0.78096        -0.000249      0.000309      0.000378
      3.52455      6.12246      5.63997         0.000002      0.000288     -0.000216
      3.53289      2.52383      4.04809         0.000055     -0.000059     -0.000309
     -0.86749      2.54902      8.84755        -0.000535     -0.000831     -0.000660
     -0.86587     -1.09174      7.24770        -0.000217     -0.000533     -0.001191
      0.86562      4.70076      4.04162        -0.000430      0.000457      0.000613
      6.15826      0.37990      4.02936        -0.000368      0.000117     -0.000931
     -2.66687      3.96569      5.64811         0.000931     -0.000152     -0.001322
      2.66438      3.23701      7.22086         0.000290      0.000658     -0.000556
      4.41186      1.80363      0.80401        -0.000211     -0.000267     -0.000081
      2.64675     -0.33685      5.65256         0.000205     -0.001257     -0.001169
      0.89875      1.07821      2.42415        -0.000151      0.000379      0.000877
     -0.88920      6.12847      0.77217         0.000790     -0.000174      0.001520
      4.39727     -1.81501      8.85096        -0.000104      0.000328     -0.000639
      4.42087      5.39039      2.42378         0.000239      0.000002      0.000636
 -----------------------------------------------------------------------------------
    total drift:                               -0.000413      0.001576     -0.000381
```

This is the unstrained structure of polymorph F1. Reduced by its symmetry, with the conventional cell in Å and degrees and one atom of each site, it is:

```
P1; a 8.827, b 8.828, c 11.164, α 108.4, β 108.4, γ 101.5
K 0.166 0.998 0.914
K 0.500 0.000 0.750
K 0.999 0.500 0.251
K 0.334 0.499 0.083
K 0.335 0.501 0.584
K 0.168 0.001 0.419
K 0.666 0.498 0.914
K 0.998 0.500 0.748
K 0.501 0.002 0.251
K 0.831 0.999 0.082
K 0.833 0.999 0.584
K 0.668 0.501 0.419
Ta 0.252 0.250 0.251
Ta 0.081 0.749 0.081
Ta 0.914 0.247 0.915
Ta 0.751 0.748 0.251
Nb 0.418 0.751 0.915
Nb 0.251 0.248 0.750
Nb 0.416 0.752 0.419
Nb 0.915 0.252 0.417
Ru 0.082 0.750 0.585
Ru 0.750 0.747 0.747
Ru 0.583 0.250 0.083
Ru 0.584 0.253 0.585
O 0.999 0.497 0.999
O 0.582 0.751 0.335
O 0.083 0.249 0.083
O 0.166 0.997 0.666
O 0.747 0.249 0.000
O 0.419 0.250 0.919
O 0.666 0.497 0.166
O 0.588 0.750 0.831
O 0.585 0.751 0.585
O 0.832 0.994 0.831
O 0.246 0.751 0.503
O 0.250 0.751 0.251
O 0.000 0.503 0.501
O 0.917 0.749 0.166
O 0.249 0.750 0.748
O 0.334 0.503 0.335
O 0.916 0.749 0.666
O 0.917 0.749 0.419
O 0.501 0.003 0.000
O 0.084 0.250 0.333
O 0.584 0.750 0.083
O 0.667 0.500 0.666
O 0.251 0.749 0.999
O 0.916 0.748 0.914
O 0.167 0.000 0.166
O 0.082 0.248 0.833
O 0.083 0.250 0.583
O 0.334 0.500 0.833
O 0.748 0.251 0.501
O 0.748 0.250 0.248
O 0.501 0.007 0.503
O 0.419 0.251 0.166
O 0.748 0.249 0.748
O 0.833 0.999 0.333
O 0.419 0.251 0.666
O 0.419 0.252 0.419
K has 12 O at 2.77–2.82 Å; Ta has 6 O at 1.96–2.00 Å; Nb has 6 O at 1.97–2.01 Å; Ru has 6 O at 1.94–1.97 Å.
```

Tensors and directions refer to the frame that has x along a and y in the plane of a and b. In it the conventional cell's vectors, in Å, are:

```
a = 8.8275 -0.0001 0.0015
b = -1.7655 8.6502 -0.0094
c = -3.5327 -4.3139 9.6721
```

### The strained cells

Hooke's law in Voigt's notation is σ = C ε, where the indices 1 to 6 stand for xx, yy, zz, yz, xz and xy, and a shear is the engineering strain, twice the tensor's entry. The symmetry of this cell leaves 21 independent constants. Each strain gives six stresses, and 6 strains fix them all. Each is taken with both signs, and half the difference of the two stresses is used, which cancels the stress at rest and the term of second order. In each run the first point has the atoms carried along by the strain, and the later ones relax them at a fixed cell. The last geometry is calculated again, from its own orbitals, since the stress settles later than the energy. The forces' change between such repeats is their noise, and can take them a little over the limit.

Strain 1 is ε₁ = 1%.

```
point 1
DAV:  21    -0.850311594179E+03    0.15068E-05   -0.49996E-06  9120   0.120E-02
   1 F= -.85031159E+03 E0= -.85031159E+03  d E =-.252785E-15  mag=    -0.0000
  in kB     -41.34522   -12.73996   -15.36823    -1.26212     1.48006     2.84226
  largest force 66.7 meV/Å
point 2
DAV:   8    -0.850312873903E+03   -0.22957E-05   -0.33384E-06  8968   0.971E-03
   1 F= -.85031287E+03 E0= -.85031287E+03  d E =-.944659E-51  mag=    -0.0000
  in kB     -40.63758   -12.54442   -15.04991    -1.19466     1.41417     2.67435
  largest force 17.2 meV/Å
point 3
DAV:   6    -0.850312967771E+03   -0.17605E-05   -0.77958E-06 10144   0.135E-02
   1 F= -.85031297E+03 E0= -.85031297E+03  d E =-.104016E-27  mag=    -0.0000
  in kB     -40.53953   -12.50378   -14.99503    -1.18418     1.40779     2.65541
  largest force 11.0 meV/Å
point 4
DAV:   6    -0.850312949420E+03   -0.18915E-05   -0.81583E-06 10216   0.132E-02
   1 F= -.85031295E+03 E0= -.85031295E+03  d E =-.564865E-21  mag=    -0.0000
  in kB     -40.45689   -12.50463   -14.96953    -1.16393     1.39608     2.61716
  largest force 7.8 meV/Å
point 5
DAV:  14    -0.850312982256E+03   -0.74579E-08   -0.48081E-08  6720   0.134E-03
   1 F= -.85031298E+03 E0= -.85031298E+03  d E =-.436825E-19  mag=    -0.0000
  in kB     -40.48179   -12.50542   -14.97526    -1.16801     1.39687     2.62369
  largest force 4.5 meV/Å
point 6
DAV:  21    -0.850312986717E+03    0.25726E-05   -0.56482E-06  9136   0.124E-02
   1 F= -.85031299E+03 E0= -.85031299E+03  d E =-.630355E-15  mag=    -0.0000
  in kB     -40.63396   -12.65892   -15.12598    -1.16928     1.39579     2.62597
  largest force 4.6 meV/Å
point 7
DAV:   5    -0.850312994894E+03    0.18072E-05   -0.60989E-06  8800   0.156E-02
   1 F= -.85031299E+03 E0= -.85031299E+03  d E =-.203271E-55  mag=    -0.0000
  in kB     -40.48935   -12.48512   -14.96295    -1.17515     1.39882     2.63797
  largest force 3.6 meV/Å
point 8
DAV:   7    -0.850312561617E+03   -0.65738E-07   -0.33612E-06  8000   0.112E-02
   1 F= -.85031256E+03 E0= -.85031256E+03  d E =-.494884E-26  mag=    -0.0000
  in kB     -40.61244   -12.48479   -14.99467    -1.20488     1.41084     2.70742
  largest force 18.6 meV/Å
point 9
DAV:   7    -0.850312979915E+03   -0.89101E-07   -0.26534E-06  7608   0.105E-02
   1 F= -.85031298E+03 E0= -.85031298E+03  d E =-.274909E-21  mag=    -0.0000
  in kB     -40.53446   -12.51661   -14.99806    -1.17846     1.39838     2.64974
  largest force 6.7 meV/Å
point 10
DAV:  14    -0.850312989260E+03   -0.75088E-08   -0.75792E-08  6720   0.161E-03
   1 F= -.85031299E+03 E0= -.85031299E+03  d E =-.363846E-19  mag=    -0.0000
  in kB     -40.51487   -12.50213   -14.98244    -1.17657     1.40042     2.64350
  largest force 2.5 meV/Å
point 11
DAV:  14    -0.850312989281E+03    0.19645E-09   -0.48584E-09  6576   0.340E-04
   1 F= -.85031299E+03 E0= -.85031299E+03  d E =-.709380E-19  mag=    -0.0000
  in kB     -40.51498   -12.50219   -14.98220    -1.17664     1.40040     2.64355
  largest force 2.4 meV/Å
```

The last point's cell, positions and forces are:

```
  volume of cell :      745.64
      direct lattice vectors                 reciprocal lattice vectors
     8.915767200 -0.000105300  0.001468400     0.112152604  0.023174903  0.051709559
    -1.783119600  8.650157300 -0.009380300    -0.000007129  0.115659301  0.051582494
    -3.568075400 -4.313867100  9.672146000    -0.000017034  0.000108651  0.103431847

 POSITION                                       TOTAL-FORCE (eV/Angst)
 -----------------------------------------------------------------------------------
      4.45877     -0.00797      9.65851         0.000537      0.000204     -0.000264
      2.65606      5.05577      3.23129         0.001643      0.000376     -0.000079
      0.00188      1.79445      0.79945         0.000253      0.000050     -0.000099
     -2.67774      5.75204      6.43572         0.000875      0.000291     -0.000075
      6.22015      2.15258      0.00137        -0.002320     -0.000591      0.000154
      0.01144     -1.80288      8.88276        -0.000786      0.000163     -0.000567
      4.45461      3.58491      1.60444        -0.000392      0.000220     -0.000376
      0.93978      2.90012      8.02932         0.001580      0.000125     -0.001153
      1.78447      3.97027      5.65548         0.000110     -0.000075      0.000080
      2.67732      5.01272      8.03027        -0.000343      0.000122     -0.000211
     -0.94480      4.32921      4.85592        -0.000849     -0.000130      0.001200
     -0.00772      5.41385      2.41759         0.001018     -0.000131      0.000204
     -2.67970      2.18531      4.83977         0.001113     -0.000394      0.000135
      6.24267      5.76128      1.60260         0.000547     -0.000031     -0.000365
     -1.78909      3.26476      7.22781         0.000948      0.000014     -0.000074
      0.88452      2.90464      3.23408         0.000582      0.000545      0.000476
      4.45785      3.60686      6.43776         0.000884      0.000457     -0.000095
      5.34461      4.67699      4.04247         0.001393      0.000363      0.000041
      4.46305      0.02665      0.00402        -0.000458     -0.000399     -0.000397
     -0.88339      0.72694      3.21997        -0.000730     -0.000222      0.001347
      3.57520      6.12916      0.79668         0.000169     -0.000445     -0.000418
      2.67844      1.45099      6.44068        -0.000494     -0.000650      0.000287
     -2.65892      2.17372      9.65530         0.000615     -0.000457     -0.000897
      3.57157      2.52835      8.83825        -0.000149     -0.000012     -0.000190
     -0.88169      7.92910      1.59880         0.000832     -0.000026     -0.000268
     -2.68050     -1.44364      8.05227        -0.001300     -0.000723      0.000335
     -1.78165     -0.35508      5.64002        -0.000954      0.000197      0.000075
     -0.88112      0.73554      8.05013        -0.000643     -0.000318     -0.000123
      4.43948      0.00534      4.84391        -0.000500      0.000061      0.001075
      5.33632      1.09545      2.39998        -0.000476      0.000182     -0.000356
      2.66375     -2.10805      4.86290         0.000070      0.000235      0.000563
      2.69772      1.45139      1.60538        -0.000125      0.000227      0.000021
      3.55309     -1.07212      7.23579        -0.000340      0.000172     -0.000030
      4.45690      7.20779      3.21495         0.000237      0.000165      0.000142
      0.91258     -0.70715      6.44202        -0.001152     -0.000230      0.000745
      1.79527      0.37060      4.04747        -0.000048      0.000130      0.000805
     -3.56046      4.68894      8.83489         0.000412      0.000790     -0.001014
     -0.00244      5.41376      7.24362        -0.000267     -0.000091     -0.000265
      7.11799      3.23878      2.42686         0.000610     -0.000146      0.001066
      1.79718      3.95580      0.79731         0.000166      0.000197     -0.001088
      0.00818      1.81573      5.64719        -0.000118     -0.000056      0.000577
      0.00445     -1.80303      4.05113         0.000295     -0.000043      0.001605
      1.78245      0.36516      8.83881        -0.001257      0.000096     -0.001435
      5.33587      1.10160      7.22822         0.000556     -0.000586     -0.000689
      3.56965     -1.06082      2.42736         0.000481     -0.000301      0.000315
      5.33872      8.29326      0.77891        -0.000907     -0.000195     -0.000707
      3.56061      6.12015      5.64053         0.000304      0.000655      0.000582
      3.56887      2.52202      4.04788        -0.000315     -0.000421      0.000799
     -0.88191      2.54740      8.85048         0.000430     -0.000305     -0.000630
     -0.87810     -1.09235      7.24661        -0.000696     -0.000157     -0.000726
      0.88250      4.70296      4.03738         0.000801      0.000059     -0.000006
      6.21732      0.38011      4.02911        -0.001712      0.000595      0.000482
     -2.68952      3.96577      5.64675         0.000665      0.000590      0.000043
      2.68761      3.23684      7.22163         0.000256     -0.000925     -0.000019
      4.45443      1.80373      0.80343        -0.000608      0.000211     -0.000835
      2.67196     -0.33717      5.65356        -0.000558      0.001203      0.000872
      0.90333      1.07715      2.42591        -0.000113      0.000212      0.000734
     -0.89998      6.12851      0.77212         0.000588     -0.000135     -0.000487
      4.44188     -1.81514      8.85151        -0.000071     -0.000473     -0.000852
      4.46906      5.39071      2.42244        -0.000289     -0.000239      0.000027
 -----------------------------------------------------------------------------------
    total drift:                               -0.001957      0.000750     -0.000843
```

Strain 1 reversed is ε₁ = −1%.

```
point 1
DAV:  21    -0.850304185871E+03    0.28631E-05   -0.73207E-06 10216   0.139E-02
   1 F= -.85030419E+03 E0= -.85030419E+03  d E =-.187723E-16  mag=    -0.0000
  in kB      37.58160     5.44682     9.26114     1.68865    -2.11188    -3.77396
  largest force 70.5 meV/Å
point 2
DAV:   8    -0.850305273852E+03   -0.21098E-05   -0.25670E-06  8528   0.948E-03
   1 F= -.85030527E+03 E0= -.85030527E+03  d E =-.389984E-18  mag=    -0.0000
  in kB      37.25267     5.54105     9.23886     1.63512    -2.05161    -3.64256
  largest force 16.4 meV/Å
point 3
DAV:   5    -0.850305314022E+03    0.26498E-05   -0.22998E-05 15784   0.168E-02
   1 F= -.85030531E+03 E0= -.85030531E+03  d E =-.559876E-66  mag=    -0.0000
  in kB      37.24646     5.52943     9.23013     1.63716    -2.05244    -3.64955
  largest force 7.9 meV/Å
point 4
DAV:   5    -0.850305307878E+03    0.17064E-05   -0.11033E-05 10304   0.121E-02
   1 F= -.85030531E+03 E0= -.85030531E+03  d E =-.197940E-53  mag=    -0.0000
  in kB      37.24743     5.52632     9.22135     1.63468    -2.04773    -3.64803
  largest force 9.2 meV/Å
point 5
DAV:  14    -0.850305312425E+03   -0.57189E-08   -0.48080E-08  6696   0.118E-03
   1 F= -.85030531E+03 E0= -.85030531E+03  d E =-.413253E-36  mag=    -0.0000
  in kB      37.23813     5.52497     9.21948     1.63283    -2.04793    -3.64143
  largest force 3.5 meV/Å
point 6
DAV:  14    -0.850305319313E+03   -0.57335E-08   -0.58922E-08  6648   0.149E-03
   1 F= -.85030532E+03 E0= -.85030532E+03  d E =-.269452E-32  mag=    -0.0000
  in kB      37.23738     5.52409     9.21933     1.63489    -2.04894    -3.64361
  largest force 2.3 meV/Å
point 7
DAV:  14    -0.850305319333E+03   -0.74942E-09   -0.40309E-09  6504   0.305E-04
   1 F= -.85030532E+03 E0= -.85030532E+03  d E =-.722430E-31  mag=    -0.0000
  in kB      37.23738     5.52400     9.21911     1.63488    -2.04896    -3.64367
  largest force 2.3 meV/Å
```

The last point's cell, positions and forces are:

```
  volume of cell :      730.87
      direct lattice vectors                 reciprocal lattice vectors
     8.739217400 -0.000105300  0.001468400     0.114418313  0.023174904  0.051709558
    -1.747810400  8.650157300 -0.009380300    -0.000007274  0.115659301  0.051582494
    -3.497420400 -4.313867100  9.672146000    -0.000017378  0.000108651  0.103431847

 POSITION                                       TOTAL-FORCE (eV/Angst)
 -----------------------------------------------------------------------------------
      4.37139     -0.00766      9.65580        -0.000146     -0.000369      0.000090
      2.60194      5.05397      3.23398         0.000699     -0.000043     -0.000546
      0.00120      1.79460      0.79982        -0.000010      0.000056     -0.000101
     -2.62405      5.74944      6.43417        -0.000078     -0.000032      0.000074
      6.09442      2.15264      0.00154         0.000569      0.000003     -0.000278
      0.01285     -1.80316      8.88347        -0.000139      0.000096     -0.000265
      4.36558      3.58268      1.60464        -0.000102      0.000156      0.000062
      0.92135      2.90025      8.02900        -0.001845     -0.000223      0.000850
      1.74973      3.96933      5.65700        -0.000056     -0.000043      0.000024
      2.62446      5.01181      8.02909         0.000106      0.000153     -0.000016
     -0.92357      4.33010      4.85506         0.002010      0.000440     -0.000948
     -0.00669      5.41381      2.41578        -0.000521     -0.000055     -0.000056
     -2.62735      2.18829      4.84163        -0.000077     -0.000045     -0.000063
      6.11914      5.76022      1.60249         0.000228      0.000092      0.000028
     -1.75327      3.26579      7.22597        -0.000150      0.000124     -0.000127
      0.86515      2.90223      3.23530        -0.000290     -0.000380      0.000003
      4.36940      3.60710      6.43816         0.000228      0.000145     -0.000124
      5.24104      4.67608      4.04515        -0.000187     -0.000180      0.000250
      4.37570      0.02872      0.00420         0.000096      0.000150      0.000041
     -0.87213      0.72633      3.22121        -0.000355     -0.000252      0.000179
      3.50426      6.12846      0.79682         0.000391      0.000009     -0.000015
      2.62530      1.45159      6.44082         0.000052      0.000495      0.000132
     -2.60373      2.17564      9.65246        -0.000752     -0.000309      0.000425
      3.49838      2.53013      8.83499         0.000196      0.000122     -0.000196
     -0.86564      7.92956      1.59861         0.000284      0.000294      0.000118
     -2.62441     -1.44507      8.05159         0.000001      0.000354      0.000024
     -1.74807     -0.35507      5.63977         0.000053     -0.000068      0.000032
     -0.86295      0.73543      8.04856         0.000635     -0.000159     -0.000190
      4.34784      0.00665      4.84424         0.000446      0.000047     -0.000198
      5.22753      1.09628      2.39884         0.000177     -0.000178      0.000240
      2.61064     -2.10676      4.86403        -0.000117      0.000309      0.000225
      2.64495      1.45124      1.60586        -0.000547     -0.000105      0.000198
      3.48148     -1.07161      7.23445         0.000053     -0.000095      0.000196
      4.36673      7.20719      3.21591        -0.000178      0.000065     -0.000081
      0.89516     -0.70731      6.44288        -0.000523     -0.000097      0.000280
      1.76024      0.36935      4.04915        -0.000060      0.000037     -0.000260
     -3.48776      4.69005      8.83722         0.000182      0.000245      0.000320
     -0.00231      5.40975      7.24202         0.000005     -0.000189      0.000047
      6.97603      3.23727      2.42388        -0.000108     -0.000134     -0.000187
      1.76086      3.95686      0.79678         0.000005      0.000018     -0.000043
      0.00763      1.81439      5.64640        -0.000001      0.000117      0.000083
      0.00231     -1.79880      4.04988        -0.000259      0.000014     -0.000004
      1.74858      0.36668      8.84188        -0.000010      0.000091      0.000051
      5.23345      1.09819      7.22956         0.000260     -0.000241      0.000368
      3.49972     -1.06695      2.42549         0.000100     -0.000196     -0.000196
      5.23483      8.29444      0.78300         0.000140      0.000011     -0.000039
      3.48876      6.12428      5.63938        -0.000180      0.000275     -0.000105
      3.49678      2.52568      4.04792        -0.000173      0.000156     -0.000389
     -0.85405      2.54986      8.84492         0.000615      0.000303     -0.000107
     -0.85566     -1.09145      7.24776        -0.000504     -0.000131      0.000586
      0.85157      4.69950      4.04461        -0.000332     -0.000401      0.000307
      6.09605      0.37984      4.02920         0.000434      0.000137     -0.000571
     -2.64327      3.96540      5.64913         0.000756      0.000509     -0.000668
      2.64098      3.23723      7.22003        -0.001441     -0.000721      0.000879
      4.36803      1.80357      0.80398         0.000204     -0.000202      0.000261
      2.62047     -0.33682      5.65219         0.000089     -0.000115      0.000023
      0.89186      1.07889      2.42361        -0.000320      0.000197     -0.000344
     -0.87837      6.12859      0.77212        -0.000133     -0.000014     -0.000078
      4.35197     -1.81512      8.85081         0.000415      0.000046      0.000157
      4.37437      5.39019      2.42458         0.000166     -0.000285     -0.000356
 -----------------------------------------------------------------------------------
    total drift:                                0.000748      0.002012      0.000143
```

Strain 2 is ε₂ = 1%.

```
point 1
DAV:  21    -0.850308443039E+03    0.16290E-05   -0.50222E-06  9192   0.123E-02
   1 F= -.85030844E+03 E0= -.85030844E+03  d E =-.353057E-11  mag=    -0.0000
  in kB     -12.24941   -42.21912   -14.84215     0.26476    -3.74442    -0.57453
  largest force 74.1 meV/Å
point 2
DAV:   9    -0.850309856701E+03   -0.21391E-07   -0.31306E-06  7600   0.874E-03
   1 F= -.85030986E+03 E0= -.85030986E+03  d E =-.143377E-36  mag=    -0.0000
  in kB     -12.04964   -41.45932   -14.52217     0.25627    -3.54529    -0.55740
  largest force 36.5 meV/Å
point 3
DAV:   7    -0.850310155722E+03   -0.39628E-06   -0.13967E-06  7568   0.674E-03
   1 F= -.85031016E+03 E0= -.85031016E+03  d E =-.866163E-24  mag=    -0.0000
  in kB     -12.02838   -41.32460   -14.47311     0.25691    -3.50504    -0.55513
  largest force 20.2 meV/Å
point 4
DAV:  10    -0.850309917808E+03   -0.28681E-06   -0.19480E-06  7408   0.925E-03
   1 F= -.85030992E+03 E0= -.85030992E+03  d E =-.613665E-19  mag=    -0.0000
  in kB     -11.97151   -39.86752   -14.10142     0.25707    -2.92652    -0.53691
  largest force 55.4 meV/Å
point 5
DAV:  23    -0.850309917251E+03   -0.11642E-06   -0.28709E-06  7808   0.978E-03
   1 F= -.85030992E+03 E0= -.85030992E+03  d E =-.900534E-62  mag=    -0.0000
  in kB     -12.00458   -39.90584   -14.13668     0.25743    -2.92909    -0.53796
  largest force 54.2 meV/Å
point 6
DAV:   7    -0.850310696083E+03   -0.23132E-05   -0.83935E-06 11320   0.139E-02
   1 F= -.85031070E+03 E0= -.85031070E+03  d E =-.108846E-47  mag=    -0.0000
  in kB     -12.00981   -40.03968   -14.18341     0.25197    -2.95343    -0.54638
  largest force 38.8 meV/Å
point 7
DAV:   7    -0.850310969939E+03   -0.26057E-05   -0.28891E-06  8792   0.101E-02
   1 F= -.85031097E+03 E0= -.85031097E+03  d E =-.221326E-31  mag=    -0.0000
  in kB     -12.00773   -40.21417   -14.22987     0.24594    -3.02482    -0.54849
  largest force 21.5 meV/Å
point 8
DAV:   8    -0.850311131683E+03   -0.12680E-05   -0.31621E-06  8040   0.780E-03
   1 F= -.85031113E+03 E0= -.85031113E+03  d E =-.215604E-19  mag=    -0.0000
  in kB     -12.00859   -40.12209   -14.21804     0.24302    -2.98871    -0.54884
  largest force 17.6 meV/Å
point 9
DAV:  14    -0.850311241741E+03   -0.75597E-08   -0.73353E-08  6720   0.132E-03
   1 F= -.85031124E+03 E0= -.85031124E+03  d E =-.462388E-19  mag=    -0.0000
  in kB     -12.00150   -39.95516   -14.17117     0.24415    -2.92179    -0.55081
  largest force 12.4 meV/Å
point 10
DAV:  14    -0.850311294201E+03   -0.11903E-07   -0.79760E-08  6648   0.177E-03
   1 F= -.85031129E+03 E0= -.85031129E+03  d E =-.836482E-19  mag=    -0.0000
  in kB     -11.99196   -39.67031   -14.10198     0.24293    -2.80139    -0.55410
  largest force 5.5 meV/Å
point 11
DAV:  14    -0.850311312735E+03   -0.11190E-07   -0.70794E-08  6456   0.163E-03
   1 F= -.85031131E+03 E0= -.85031131E+03  d E =-.130762E-18  mag=    -0.0000
  in kB     -11.99116   -39.58520   -14.08496     0.24206    -2.76429    -0.55177
  largest force 4.8 meV/Å
point 12
DAV:  14    -0.850311324431E+03   -0.55807E-08   -0.72438E-08  6448   0.146E-03
   1 F= -.85031132E+03 E0= -.85031132E+03  d E =-.263782E-18  mag=    -0.0000
  in kB     -11.98565   -39.43738   -14.05311     0.24121    -2.70081    -0.55148
  largest force 3.1 meV/Å
point 13
DAV:  14    -0.850311326931E+03   -0.77926E-08   -0.56593E-08  6320   0.146E-03
   1 F= -.85031133E+03 E0= -.85031133E+03  d E =-.414700E-18  mag=    -0.0000
  in kB     -11.98837   -39.40459   -14.04661     0.24017    -2.68745    -0.54934
  largest force 1.4 meV/Å
point 14
DAV:  14    -0.850311326953E+03   -0.43729E-08   -0.29861E-09  6288   0.331E-04
   1 F= -.85031133E+03 E0= -.85031133E+03  d E =-.733695E-18  mag=    -0.0000
  in kB     -11.98857   -39.40494   -14.04676     0.24017    -2.68754    -0.54932
  largest force 1.2 meV/Å
```

The last point's cell, positions and forces are:

```
  volume of cell :      745.64
      direct lattice vectors                 reciprocal lattice vectors
     8.827492300 -0.000106400  0.001468400     0.113274130  0.022945449  0.051709559
    -1.765465000  8.736658900 -0.009380300    -0.000007200  0.114514159  0.051582495
    -3.532747900 -4.357005800  9.672146000    -0.000017204  0.000107575  0.103431847

 POSITION                                       TOTAL-FORCE (eV/Angst)
 -----------------------------------------------------------------------------------
      4.41604     -0.00332      9.66045         0.000064      0.000202     -0.000024
      2.62869      5.11173      3.23530         0.000054      0.000181      0.000162
      0.00157      1.81568      0.80164        -0.000013      0.000159     -0.000056
     -2.65225      5.81636      6.43655        -0.000046     -0.000073     -0.000116
      6.15901      2.17943      0.00286         0.000280      0.000157     -0.000243
      0.01064     -1.81595      8.88200        -0.000023      0.000050     -0.000235
      4.40878      3.62968      1.60757        -0.000026      0.000492      0.000258
      0.92959      2.93472      8.03184         0.000093      0.000078     -0.000118
      1.76678      4.01315      5.65643         0.000077      0.000116      0.000079
      2.65340      5.07018      8.03224         0.000055     -0.000179     -0.000237
     -0.93182      4.37527      4.85531         0.000108      0.000062      0.000078
     -0.00693      5.47116      2.41863         0.000064      0.000017      0.000101
     -2.65215      2.21698      4.84481        -0.000003      0.000891      0.000467
      6.18098      5.82435      1.60565         0.000010      0.000155      0.000043
     -1.77081      3.30173      7.22859        -0.000091      0.000101     -0.000233
      0.87519      2.93755      3.23549         0.000021      0.000044      0.000099
      4.41421      3.64480      6.43833         0.000072      0.000127     -0.000075
      5.29275      4.72618      4.04394         0.000048     -0.000085      0.000415
      4.41863      0.04357      0.00984         0.000025     -0.000355     -0.000299
     -0.87809      0.73818      3.22257        -0.000157      0.000064      0.000251
      3.54011      6.19780      0.80096         0.000057      0.000087      0.000141
      2.64941      1.47369      6.44419         0.000047      0.000669      0.000241
     -2.63233      2.20373      9.65818         0.000127      0.000109     -0.000140
      3.53560      2.55523      8.83887        -0.000081      0.000142     -0.000274
     -0.87600      8.01152      1.60011        -0.000069     -0.000005      0.000067
     -2.65153     -1.45295      8.05444        -0.000032      0.000030     -0.000111
     -1.76465     -0.35348      5.64383        -0.000122      0.000202     -0.000117
     -0.87241      0.75756      8.05636        -0.000008     -0.000017     -0.000060
      4.39452      0.01062      4.84535         0.000118      0.000141      0.000107
      5.28269      1.10790      2.40226         0.000080     -0.000027      0.000347
      2.63596     -2.11646      4.86856         0.000063      0.000234      0.000159
      2.66851      1.46826      1.60783        -0.000334      0.000004      0.000213
      3.51769     -1.07952      7.23826         0.000082      0.000078      0.000025
      6.17896     -1.45122      3.23070         0.000033     -0.000110      0.000124
      0.89981     -0.71095      6.44565        -0.000068      0.000054      0.000029
      1.77639      0.37756      4.04751        -0.000052      0.000174      0.000093
     -3.52160      4.73215      8.83520         0.000081      0.000107     -0.000172
     -0.00123      5.46047      7.24455        -0.000017      0.000037     -0.000004
      7.04413      3.26456      2.42614        -0.000115     -0.000037     -0.000021
      1.77943      3.99079      0.79465         0.000076     -0.000009     -0.000059
      0.00877      1.82789      5.64484        -0.000072      0.000014      0.000139
      0.00750     -1.82264      4.04738        -0.000001      0.000122      0.000144
      1.76643      0.36727      8.83638        -0.000051     -0.000048     -0.000096
      5.28258      1.10826      7.22476         0.000065     -0.000066     -0.000110
      3.53479     -1.07950      2.42554         0.000196     -0.000002      0.000124
      5.28442      8.37533      0.77595        -0.000134      0.000068     -0.000013
      3.52002      6.18110      5.63792        -0.000030      0.000114      0.000030
      3.53606      2.54445      4.04811         0.000054     -0.000005      0.000050
     -0.86699      2.54742      8.83649        -0.000154     -0.000074      0.000106
     -0.86564     -1.12672      7.23685         0.000070     -0.000219      0.000099
      0.86581      4.72861      4.03317         0.000060     -0.000242     -0.000162
      6.15794      0.36429      4.02034        -0.000132     -0.001070     -0.000477
     -2.66667      3.99261      5.64275         0.000329     -0.000367     -0.000550
      2.66442      3.27046      7.22089        -0.000591     -0.000409      0.000541
      4.41177      1.81067      0.79852         0.000075      0.000069     -0.000148
      2.64647     -0.34712      5.64979        -0.000129     -0.000779     -0.000216
      0.89982      1.07592      2.41797         0.000414     -0.000289     -0.000206
     -0.88937      6.18361      0.76880        -0.000085     -0.000561      0.000112
      4.39680     -1.83397      8.85057        -0.000325     -0.000060      0.000130
      4.42170      5.42985      2.41745        -0.000036     -0.000260     -0.000401
 -----------------------------------------------------------------------------------
    total drift:                               -0.000797     -0.000808     -0.000188
```

Strain 2 reversed is ε₂ = −1%.

```
point 1
DAV:  23    -0.850305298289E+03    0.64814E-06   -0.14801E-06  7944   0.823E-03
   1 F= -.85030530E+03 E0= -.85030530E+03  d E =-.184417E-13  mag=    -0.0000
  in kB       6.10560    37.82607     8.87639    -0.22165     4.33171     0.50416
  largest force 78.6 meV/Å
point 2
DAV:   8    -0.850306432775E+03   -0.22986E-05   -0.27760E-06  8544   0.871E-03
   1 F= -.85030643E+03 E0= -.85030643E+03  d E =-.324079E-16  mag=    -0.0000
  in kB       6.02613    37.30871     8.69807    -0.21482     4.17832     0.48791
  largest force 30.9 meV/Å
point 3
DAV:   5    -0.850306498869E+03    0.28757E-05   -0.27013E-05 16224   0.179E-02
   1 F= -.85030650E+03 E0= -.85030650E+03  d E =-.845829E-64  mag=    -0.0000
  in kB       6.01128    37.29499     8.68337    -0.21503     4.18638     0.48611
  largest force 10.0 meV/Å
point 4
DAV:   5    -0.850306500716E+03    0.17762E-05   -0.14145E-05 11568   0.138E-02
   1 F= -.85030650E+03 E0= -.85030650E+03  d E =-.153058E-48  mag=    -0.0000
  in kB       6.00941    37.30232     8.67941    -0.21959     4.18519     0.48641
  largest force 12.1 meV/Å
point 5
DAV:  14    -0.850306504733E+03   -0.59808E-08   -0.51853E-08  6696   0.123E-03
   1 F= -.85030650E+03 E0= -.85030650E+03  d E =-.632510E-37  mag=    -0.0000
  in kB       6.01200    37.29378     8.67934    -0.21848     4.17799     0.48637
  largest force 5.4 meV/Å
point 6
DAV:  14    -0.850306510921E+03   -0.71959E-08   -0.63067E-08  6672   0.152E-03
   1 F= -.85030651E+03 E0= -.85030651E+03  d E =-.272339E-32  mag=    -0.0000
  in kB       6.00704    37.29166     8.67669    -0.21629     4.18063     0.48690
  largest force 4.5 meV/Å
point 7
DAV:  14    -0.850306511237E+03   -0.66793E-08   -0.64371E-08  6504   0.136E-03
   1 F= -.85030651E+03 E0= -.85030651E+03  d E =-.796657E-31  mag=    -0.0000
  in kB       6.00835    37.29318     8.67719    -0.21598     4.18208     0.48594
  largest force 2.9 meV/Å
point 8
DAV:  14    -0.850306511256E+03   -0.10768E-08   -0.41923E-09  6408   0.306E-04
   1 F= -.85030651E+03 E0= -.85030651E+03  d E =-.210404E-30  mag=    -0.0000
  in kB       6.00815    37.29307     8.67695    -0.21600     4.18210     0.48592
  largest force 1.5 meV/Å
```

The last point's cell, positions and forces are:

```
  volume of cell :      730.87
      direct lattice vectors                 reciprocal lattice vectors
     8.827492300 -0.000104200  0.001468400     0.113274130  0.023408994  0.051709558
    -1.765465000  8.563655700 -0.009380300    -0.000007201  0.116827577  0.051582494
    -3.532747900 -4.270728400  9.672146000    -0.000017204  0.000109749  0.103431847

 POSITION                                       TOTAL-FORCE (eV/Angst)
 -----------------------------------------------------------------------------------
      4.41437     -0.00930      9.65645        -0.000154      0.000071      0.000069
      2.63061      5.00479      3.23290         0.000081      0.000161      0.000105
      0.00130      1.77594      0.79964        -0.000121      0.000006     -0.000011
     -2.65087      5.69232      6.43522         0.000087      0.000220      0.000009
      6.15616      2.12900      0.00095        -0.000075     -0.000098      0.000004
      0.01226     -1.78619      8.88366         0.000053      0.000067     -0.000100
      4.41047      3.54595      1.60403         0.000114      0.000180      0.000060
      0.93034      2.86993      8.02827        -0.000158     -0.000072     -0.000038
      1.76763      3.92923      5.65677        -0.000055     -0.000042     -0.000101
      2.65074      4.95865      8.02849         0.000023      0.000250      0.000053
     -0.93346      4.28675      4.85566        -0.000057      0.000029      0.000054
     -0.00692      5.35973      2.41601        -0.000095      0.000034     -0.000034
     -2.65402      2.16613      4.83992         0.000044     -0.000091     -0.000067
      6.18063      5.70321      1.60245        -0.000086     -0.000042      0.000039
     -1.77146      3.23255      7.22566         0.000269     -0.000089      0.000137
      0.87514      2.87551      3.23534         0.000091     -0.000117     -0.000041
      4.41383      3.57045      6.43764        -0.000081     -0.000056     -0.000086
      5.29387      4.62946      4.04471        -0.000011      0.000114     -0.000065
      4.41920      0.02624      0.00307        -0.000019     -0.000064     -0.000035
     -0.87844      0.71985      3.22135        -0.000077      0.000158      0.000067
      3.53973      6.06704      0.79659         0.000078      0.000075      0.000144
      2.65217      1.43576      6.44060        -0.000057     -0.000211     -0.000118
     -2.63187      2.15215      9.65262         0.000098     -0.000018     -0.000142
      3.53396      2.50434      8.83506         0.000043     -0.000241      0.000048
     -0.87319      7.85036      1.59902         0.000032      0.000100      0.000133
     -2.65308     -1.43105      8.05156        -0.000046     -0.000051     -0.000015
     -1.76558     -0.35112      5.63988        -0.000026      0.000094     -0.000081
     -0.87201      0.72664      8.04909         0.000135      0.000101     -0.000046
      4.39191      0.00563      4.84483         0.000138      0.000190     -0.000027
      5.28100      1.08556      2.39822        -0.000103      0.000100     -0.000128
      2.63720     -2.08733      4.86305        -0.000029     -0.000173     -0.000160
      2.67180      1.43710      1.60561         0.000093      0.000097     -0.000040
      3.51679     -1.06152      7.23436         0.000169     -0.000167      0.000309
      4.41178      7.13765      3.21540         0.000113     -0.000022      0.000067
      0.90440     -0.69996      6.44226        -0.000313     -0.000015      0.000197
      1.77798      0.36573      4.04956        -0.000203      0.000287     -0.000185
     -3.52447      4.64223      8.83720        -0.000035     -0.000035      0.000071
     -0.00122      5.35908      7.24134         0.000044      0.000087     -0.000096
      7.04919      3.20691      2.42407         0.000051      0.000013      0.000152
      1.77827      3.91831      0.79689        -0.000077      0.000102      0.000108
      0.00650      1.79741      5.64650         0.000083     -0.000069     -0.000067
      0.00138     -1.78244      4.05060         0.000058      0.000048      0.000074
      1.76521      0.36161      8.84221         0.000104      0.000020     -0.000145
      5.28686      1.08813      7.22982        -0.000181     -0.000018     -0.000111
      3.53527     -1.05255      2.42496        -0.000036      0.000002      0.000073
      5.28718      8.20953      0.78313         0.000093     -0.000018      0.000029
      3.52521      6.06124      5.64008        -0.000017      0.000154     -0.000082
      3.53131      2.49904      4.04812        -0.000115     -0.000095      0.000105
     -0.86739      2.52636      8.84772         0.000251     -0.000108      0.000023
     -0.86600     -1.08084      7.24805         0.000262      0.000093     -0.000484
      0.86542      4.66088      4.04506        -0.000009     -0.000370     -0.000178
      6.15835      0.37724      4.02946        -0.000182      0.000111      0.000318
     -2.66716      3.92610      5.64791         0.000245     -0.000017      0.000609
      2.66465      3.20200      7.22012         0.000107     -0.001130     -0.000998
      4.41180      1.78559      0.80412        -0.000193      0.000405      0.000155
      2.64678     -0.32970      5.65408        -0.000076     -0.000112     -0.000085
      0.89853      1.07109      2.42601        -0.000253     -0.000423      0.000159
     -0.88880      6.06711      0.77253        -0.000221     -0.000152      0.000063
      4.39734     -1.80038      8.84961        -0.000091      0.000340     -0.000170
      4.42026      5.33523      2.42328         0.000291      0.000405      0.000504
 -----------------------------------------------------------------------------------
    total drift:                               -0.000151      0.002540     -0.000167
```

Strain 3 is ε₃ = 1%.

```
point 1
DAV:  23    -0.850315965807E+03   -0.37545E-06   -0.32482E-06  7808   0.973E-03
   1 F= -.85031597E+03 E0= -.85031597E+03  d E =-.548245E-40  mag=    -0.0000
  in kB     -15.12594   -15.15107   -39.13484     1.15000     1.88119    -2.57862
  largest force 74.9 meV/Å
point 2
DAV:   7    -0.850316863174E+03   -0.21094E-05   -0.39319E-06  9144   0.103E-02
   1 F= -.85031686E+03 E0= -.85031686E+03  d E =-.688124E-23  mag=    -0.0000
  in kB     -14.95043   -14.98552   -38.76711     1.12238     1.84286    -2.53074
  largest force 22.6 meV/Å
point 3
DAV:   7    -0.850317001125E+03   -0.24872E-05   -0.28101E-06  9224   0.933E-03
   1 F= -.85031700E+03 E0= -.85031700E+03  d E =-.117577E-18  mag=    -0.0000
  in kB     -14.82707   -14.87192   -38.49468     1.08459     1.77799    -2.44813
  largest force 21.4 meV/Å
point 4
DAV:   8    -0.850317125774E+03   -0.12918E-05   -0.39533E-06  8312   0.840E-03
   1 F= -.85031713E+03 E0= -.85031713E+03  d E =-.103631E-17  mag=    -0.0000
  in kB     -14.75581   -14.80736   -38.23256     1.02171     1.66602    -2.30009
  largest force 16.5 meV/Å
point 5
DAV:  23    -0.850317125054E+03    0.25102E-08   -0.30412E-06  7840   0.978E-03
   1 F= -.85031713E+03 E0= -.85031713E+03  d E =-.534491E-54  mag=    -0.0000
  in kB     -14.78084   -14.83193   -38.25882     1.02311     1.66749    -2.30231
  largest force 16.9 meV/Å
point 6
DAV:   7    -0.850317298642E+03   -0.59575E-06   -0.17346E-06  7344   0.794E-03
   1 F= -.85031730E+03 E0= -.85031730E+03  d E =-.106363E-27  mag=    -0.0000
  in kB     -14.78848   -14.83476   -38.31178     1.02427     1.67097    -2.30279
  largest force 12.9 meV/Å
point 7
DAV:   8    -0.850317476280E+03   -0.22144E-05   -0.49421E-06  9216   0.793E-03
   1 F= -.85031748E+03 E0= -.85031748E+03  d E =-.930927E-19  mag=    -0.0000
  in kB     -14.80142   -14.85406   -38.29642     0.99794     1.62157    -2.23614
  largest force 15.0 meV/Å
point 8
DAV:   7    -0.850317718799E+03   -0.23163E-05   -0.28055E-06 10016   0.823E-03
   1 F= -.85031772E+03 E0= -.85031772E+03  d E =-.706634E-18  mag=    -0.0000
  in kB     -14.74836   -14.82557   -38.07917     0.94001     1.51197    -2.10232
  largest force 21.7 meV/Å
point 9
DAV:  14    -0.850188169913E+03   -0.15594E-05   -0.15223E-05 11464   0.117E-02
   1 F= -.85018817E+03 E0= -.85018817E+03  d E =-.753653E-14  mag=    -0.0000
  in kB     -10.76018   -12.03438   -25.31785    -2.01690    -4.01346     4.69368
  largest force 1358.8 meV/Å
point 10
DAV:  14    -0.850317861884E+03    0.83268E-06   -0.68021E-06 11040   0.104E-02
   1 F= -.85031786E+03 E0= -.85031786E+03  d E =-.102524E-17  mag=    -0.0000
  in kB     -14.67736   -14.76979   -37.90852     0.91898     1.46780    -2.05298
  largest force 16.6 meV/Å
point 11
DAV:  14    -0.850317950458E+03   -0.17761E-07   -0.97578E-08  6680   0.190E-03
   1 F= -.85031795E+03 E0= -.85031795E+03  d E =-.157007E-17  mag=    -0.0000
  in kB     -14.61010   -14.72234   -37.72915     0.89028     1.41015    -1.98711
  largest force 14.3 meV/Å
point 12
DAV:  14    -0.850317991066E+03   -0.10288E-07   -0.61487E-08  6528   0.140E-03
   1 F= -.85031799E+03 E0= -.85031799E+03  d E =-.177227E-17  mag=    -0.0000
  in kB     -14.57886   -14.69696   -37.63575     0.87136     1.37534    -1.94358
  largest force 6.1 meV/Å
point 13
DAV:  14    -0.850318012717E+03   -0.75088E-08   -0.59621E-08  6424   0.139E-03
   1 F= -.85031801E+03 E0= -.85031801E+03  d E =-.208988E-17  mag=    -0.0000
  in kB     -14.55148   -14.67469   -37.54510     0.84952     1.33658    -1.89431
  largest force 3.5 meV/Å
point 14
DAV:  23    -0.850318011622E+03    0.41458E-07   -0.28004E-06  7800   0.102E-02
   1 F= -.85031801E+03 E0= -.85031801E+03  d E =-.241715E-46  mag=    -0.0000
  in kB     -14.57249   -14.69571   -37.56648     0.84999     1.33709    -1.89533
  largest force 3.9 meV/Å
point 15
DAV:  14    -0.850318012710E+03   -0.44893E-08   -0.38104E-08  7200   0.104E-03
   1 F= -.85031801E+03 E0= -.85031801E+03  d E =-.552892E-19  mag=    -0.0000
  in kB     -14.55847   -14.68190   -37.55241     0.84929     1.33631    -1.89420
  largest force 4.2 meV/Å
```

The last point's cell, positions and forces are:

```
  volume of cell :      745.64
      direct lattice vectors                 reciprocal lattice vectors
     8.827492300 -0.000105300  0.001483100     0.113274130  0.023174904  0.051197582
    -1.765465000  8.650157300 -0.009474100    -0.000007201  0.115659301  0.051071776
    -3.532747900 -4.313867100  9.768867500    -0.000017204  0.000108651  0.102407769

 POSITION                                       TOTAL-FORCE (eV/Angst)
 -----------------------------------------------------------------------------------
      4.41608     -0.00805      9.75619        -0.000435      0.000391      0.000377
      2.63000      5.05533      3.26548         0.000262      0.000603     -0.000520
     -0.00024      1.79277      0.81010         0.000079     -0.000040     -0.000292
     -2.64925      5.74967      6.50273         0.000458      0.000053     -0.000133
      6.15777      2.15286      0.00091        -0.000354     -0.000130     -0.000013
      0.01639     -1.80621      8.98119         0.000620      0.000051     -0.000126
      4.41003      3.58539      1.62185         0.000035     -0.000261      0.000054
      0.92908      2.90038      8.11003         0.000193      0.000104      0.000079
      1.76918      3.96865      5.71487         0.000428     -0.000779      0.001731
      2.65079      5.01357      8.11084        -0.000335     -0.000405     -0.000135
     -0.93151      4.32951      4.90508         0.000288      0.000293     -0.000552
     -0.00604      5.41316      2.44394         0.000903     -0.000465      0.001775
     -2.65164      2.18405      4.88947         0.000154      0.000189      0.000457
      6.18188      5.76079      1.61956        -0.000006     -0.000062     -0.000294
     -1.77229      3.26380      7.29808         0.000049     -0.000092      0.000153
      0.87495      2.90317      3.26809        -0.000575     -0.000223     -0.000244
      4.41433      3.60710      6.50289        -0.000265     -0.000309      0.000043
      5.29400      4.67642      4.08217         0.000451     -0.000190      0.000296
      4.41887      0.02747      0.00349         0.000623      0.000413      0.000269
     -0.87725      0.72492      3.25616         0.000338     -0.000503      0.000380
      3.54057      6.13109      0.80607        -0.000581      0.000581     -0.001141
      2.65190      1.45150      6.50619         0.000019      0.000069      0.000417
     -2.63129      2.17432      9.75242        -0.000782     -0.000307      0.000411
      3.53576      2.52844      8.93007        -0.000595     -0.000133     -0.000759
     -0.87321      7.92820      1.61640        -0.000341      0.000232      0.000058
     -2.65097     -1.44583      8.13759         0.000696      0.000011      0.000480
     -1.75992     -0.35961      5.70797         0.000132      0.000201     -0.000474
     -0.87076      0.73528      8.13452         0.000637     -0.000604      0.000665
      4.39659      0.00524      4.89352        -0.000147     -0.000190      0.000460
      5.28473      1.09316      2.43030        -0.000766      0.000272     -0.001384
      2.63815     -2.10756      4.91416        -0.000465     -0.000345     -0.000441
      2.66952      1.45111      1.62315         0.000245     -0.000104     -0.000056
      3.51992     -1.07117      7.31011        -0.000021      0.000024     -0.000114
      4.41366      7.20717      3.25038         0.000574     -0.000178      0.000552
      0.90522     -0.70810      6.51068         0.000479      0.000067      0.000065
      1.77835      0.36921      4.08770         0.000192     -0.000538      0.000937
     -3.52218      4.69153      8.92266        -0.000540     -0.000615      0.000168
     -0.00202      5.41091      7.31141        -0.000265     -0.000131      0.001711
      7.04803      3.23853      2.44580        -0.001291      0.001447     -0.001354
      1.78112      3.95442      0.80153        -0.000276     -0.000395      0.002351
      0.00785      1.81756      5.70246         0.001012     -0.000552     -0.000394
      0.00243     -1.79946      4.09097         0.000538     -0.000327     -0.001587
      1.76350      0.36386      8.92739         0.002663      0.000024      0.000804
      5.28300      1.10173      7.29790        -0.001767      0.000902      0.000243
      3.53400     -1.06548      2.44776        -0.000496      0.000620      0.000414
      5.28549      8.29500      0.78839         0.000787     -0.000701      0.000838
      3.52138      6.12196      5.69550         0.000822     -0.000430     -0.000096
      3.52930      2.52607      4.09203         0.001151      0.000098     -0.000821
     -0.86270      2.54260      8.94621         0.001126      0.000443     -0.001162
     -0.88101     -1.08117      7.29288        -0.001821      0.001776     -0.003345
      0.86114      4.70358      4.06822        -0.001761      0.001105      0.001315
      6.14324      0.39149      4.04376        -0.001083      0.001053     -0.002902
     -2.66174      3.96218      5.71145        -0.000222     -0.000300     -0.001287
      2.65974      3.24074      7.28701        -0.001423     -0.000808      0.001979
      4.40274      1.81060      0.79427         0.001631     -0.000573     -0.001554
      2.64884     -0.34005      5.71325        -0.000949      0.001085     -0.000065
      0.90117      1.07446      2.45146         0.000186     -0.000257      0.000860
     -0.89488      6.13237      0.77007         0.000353     -0.000916      0.000619
      4.40024     -1.81690      8.94470        -0.000745     -0.000097     -0.000125
      4.42681      5.38604      2.45591         0.000181     -0.000148      0.000412
 -----------------------------------------------------------------------------------
    total drift:                               -0.003046     -0.003496     -0.001124
```

Strain 3 reversed is ε₃ = −1%.

```
point 1
DAV:  23    -0.850311104972E+03    0.34214E-06   -0.15399E-06  7944   0.821E-03
   1 F= -.85031110E+03 E0= -.85031110E+03  d E =-.908013E-16  mag=    -0.0000
  in kB       9.56908     8.45878    34.57504    -1.35755    -2.73287     3.05815
  largest force 81.9 meV/Å
point 2
DAV:   7    -0.850311844027E+03   -0.17098E-05   -0.34022E-06  8384   0.942E-03
   1 F= -.85031184E+03 E0= -.85031184E+03  d E =-.429124E-15  mag=    -0.0000
  in kB       9.37721     8.27287    34.24379    -1.34410    -2.71580     3.03715
  largest force 16.2 meV/Å
point 3
DAV:   5    -0.850311859674E+03   -0.10827E-05   -0.93297E-06 11376   0.142E-02
   1 F= -.85031186E+03 E0= -.85031186E+03  d E =-.352069E-62  mag=    -0.0000
  in kB       9.34626     8.23900    34.19536    -1.34252    -2.71196     3.03116
  largest force 7.9 meV/Å
point 4
DAV:   5    -0.850311859339E+03   -0.10166E-05   -0.10371E-05 12248   0.133E-02
   1 F= -.85031186E+03 E0= -.85031186E+03  d E =-.361606E-57  mag=    -0.0000
  in kB       9.33879     8.23107    34.19398    -1.34319    -2.71009     3.03025
  largest force 8.3 meV/Å
point 5
DAV:  14    -0.850311868267E+03   -0.60536E-08   -0.66664E-08  6688   0.177E-03
   1 F= -.85031187E+03 E0= -.85031187E+03  d E =-.104231E-45  mag=    -0.0000
  in kB       9.33350     8.22553    34.19595    -1.34294    -2.71089     3.03070
  largest force 3.8 meV/Å
point 6
DAV:  23    -0.850311867374E+03    0.16440E-06   -0.15376E-06  7944   0.819E-03
   1 F= -.85031187E+03 E0= -.85031187E+03  d E =-.113344E-15  mag=    -0.0000
  in kB       9.38545     8.27793    34.24484    -1.34219    -2.70923     3.02873
  largest force 3.9 meV/Å
point 7
DAV:  14    -0.850311874417E+03   -0.15934E-08   -0.57535E-08  7200   0.149E-03
   1 F= -.85031187E+03 E0= -.85031187E+03  d E =-.471930E-57  mag=    -0.0000
  in kB       9.33413     8.22519    34.19818    -1.34146    -2.71094     3.02894
  largest force 1.4 meV/Å
point 8
DAV:  14    -0.850311874438E+03   -0.10186E-08   -0.33784E-09  6840   0.295E-04
   1 F= -.85031187E+03 E0= -.85031187E+03  d E =-.109906E-44  mag=    -0.0000
  in kB       9.33401     8.22508    34.19811    -1.34144    -2.71097     3.02898
  largest force 1.4 meV/Å
```

The last point's cell, positions and forces are:

```
  volume of cell :      730.87
      direct lattice vectors                 reciprocal lattice vectors
     8.827492300 -0.000105300  0.001453700     0.113274130  0.023174904  0.052231878
    -1.765465000  8.650157300 -0.009286500    -0.000007201  0.115659301  0.052103530
    -3.532747900 -4.313867100  9.575424500    -0.000017204  0.000108651  0.104476614

 POSITION                                       TOTAL-FORCE (eV/Angst)
 -----------------------------------------------------------------------------------
      4.41458     -0.00832      9.56005        -0.000070      0.000349     -0.000013
      2.62964      5.05434      3.20005        -0.000240      0.000033     -0.000082
      0.00128      1.79449      0.79166        -0.000110      0.000012     -0.000182
     -2.65052      5.74970      6.36957         0.000008      0.000489      0.000199
      6.15636      2.15186      0.00208         0.000261      0.000024     -0.000109
      0.01178     -1.80306      8.79429        -0.000078      0.000053     -0.000306
      4.41036      3.58275      1.58747         0.000055      0.000213      0.000119
      0.93055      2.90002      7.94839        -0.000190     -0.000087      0.000131
      1.76689      3.97012      5.60035         0.000408     -0.000359      0.000565
      2.65067      5.01097      7.94872        -0.000011      0.000520      0.000213
     -0.93333      4.32972      4.80686         0.000025     -0.000030     -0.000084
     -0.00713      5.41385      2.39257         0.000559     -0.000574      0.000975
     -2.65393      2.18782      4.79345        -0.000140     -0.000665     -0.000330
      6.18067      5.76077      1.58624        -0.000006     -0.000046     -0.000107
     -1.77044      3.26551      7.15432        -0.000179      0.000116     -0.000221
      0.87494      2.90323      3.20246        -0.000014      0.000386     -0.000096
      4.41375      3.60696      6.37353         0.000009     -0.000080      0.000015
      5.29334      4.67593      4.00550        -0.000425      0.000266     -0.000806
      4.41939      0.02795      0.00478         0.000063     -0.000341     -0.000116
     -0.87887      0.72680      3.18942        -0.000030      0.000101      0.000035
      3.53966      6.12868      0.78770        -0.000340      0.000264     -0.000692
      2.65179      1.45132      6.37611         0.000040      0.000140      0.000114
     -2.63162      2.17464      9.55654         0.000109      0.000061     -0.000017
      3.53430      2.52961      8.74463         0.000630     -0.000539      0.001109
     -0.87406      7.92952      1.58269        -0.000096      0.000059     -0.000089
     -2.65267     -1.44521      7.97065         0.000004     -0.000159     -0.000094
     -1.76572     -0.35505      5.58305         0.000047     -0.000094      0.000118
     -0.87202      0.73479      7.96803        -0.000037      0.000003      0.000072
      4.39211      0.00650      4.79664         0.000629      0.000220     -0.000269
      5.28166      1.09607      2.37493         0.000307     -0.000199      0.000628
      2.63728     -2.10711      4.81447        -0.000060     -0.000004     -0.000043
      2.67161      1.45114      1.58909        -0.000349     -0.000062      0.000176
      3.51647     -1.07216      7.16139         0.000141     -0.000088      0.000278
      4.41118      7.20772      3.18351        -0.000011     -0.000058     -0.000060
      0.90392     -0.70743      6.37711        -0.000504     -0.000057      0.000243
      1.77808      0.37016      4.00971        -0.000211      0.000270     -0.000470
     -3.52396      4.68929      8.74780         0.000025      0.000040     -0.000328
     -0.00429      5.41374      7.17367         0.000020     -0.000014     -0.000087
      7.04707      3.23927      2.40254         0.000168     -0.000072      0.000093
      1.77734      3.95809      0.79035         0.000008      0.000095     -0.000092
      0.00755      1.81398      5.58947         0.000023     -0.000038      0.000120
      0.00333     -1.80100      4.00802        -0.000044      0.000051      0.000289
      1.76609      0.36611      8.75201        -0.000104      0.000007     -0.000301
      5.28617      1.09867      7.15767        -0.000120      0.000081     -0.000078
      3.53404     -1.06455      2.40348         0.000075     -0.000130      0.000031
      5.28902      8.29218      0.77201        -0.000138      0.000011      0.000020
      3.52553      6.12322      5.58255         0.000009     -0.000045      0.000119
      3.53340      2.52368      4.00521        -0.000086      0.000022      0.000323
     -0.86732      2.55059      8.75624        -0.000031     -0.000439      0.000229
     -0.86517     -1.09180      7.17650        -0.000061      0.000307      0.000031
      0.86563      4.70130      4.00693         0.000026     -0.000071     -0.000699
      6.15855      0.37980      3.98884         0.000260     -0.000024      0.000196
     -2.66823      3.96604      5.59121        -0.000123     -0.000151      0.000213
      2.66608      3.23579      7.14917        -0.000240      0.000271     -0.000440
      4.41220      1.80335      0.79653         0.000181      0.000112     -0.000271
      2.64657     -0.33559      5.59591        -0.000172     -0.000271     -0.000135
      0.89879      1.07987      2.40037         0.000171      0.000384     -0.000140
     -0.88737      6.12770      0.76618         0.000254     -0.000129      0.000033
      4.39656     -1.81525      8.76074        -0.000084     -0.000126     -0.000023
      4.41929      5.39066      2.39873        -0.000217     -0.000010      0.000095
 -----------------------------------------------------------------------------------
    total drift:                               -0.000555      0.002328      0.000526
```

Strain 4 is ε₄ = 1.5%.

```
point 1
DAV:  23    -0.850325343480E+03   -0.15843E-06   -0.19007E-06  7928   0.917E-03
   1 F= -.85032534E+03 E0= -.85032534E+03  d E =-.147669E-77  mag=    -0.0000
  in kB      -0.35213    -9.18020     0.51090    -0.86036   -21.04426     1.95273
  largest force 63.4 meV/Å
point 2
DAV:   8    -0.850326247654E+03   -0.20780E-05   -0.37332E-06  8480   0.907E-03
   1 F= -.85032625E+03 E0= -.85032625E+03  d E =-.126007E-65  mag=    -0.0000
  in kB      -0.46559    -8.92586     0.46834    -0.85419   -20.77966     1.94524
  largest force 26.3 meV/Å
point 3
DAV:   6    -0.850326362093E+03   -0.20454E-05   -0.83283E-06 10960   0.124E-02
   1 F= -.85032636E+03 E0= -.85032636E+03  d E =-.887827E-48  mag=    -0.0000
  in kB      -0.46224    -8.88024     0.47836    -0.85037   -20.75253     1.93962
  largest force 12.8 meV/Å
point 4
DAV:   7    -0.850326300947E+03   -0.10677E-05   -0.21934E-06  8368   0.851E-03
   1 F= -.85032630E+03 E0= -.85032630E+03  d E =-.615578E-37  mag=    -0.0000
  in kB      -0.47400    -8.68820     0.52021    -0.84434   -20.64664     1.93481
  largest force 18.1 meV/Å
point 5
DAV:  14    -0.850326414709E+03   -0.93205E-08   -0.70767E-08  6720   0.162E-03
   1 F= -.85032641E+03 E0= -.85032641E+03  d E =-.728186E-27  mag=    -0.0000
  in kB      -0.46277    -8.69064     0.51963    -0.84784   -20.66747     1.93488
  largest force 7.3 meV/Å
point 6
DAV:  23    -0.850326413581E+03   -0.24543E-06   -0.17336E-06  7928   0.868E-03
   1 F= -.85032641E+03 E0= -.85032641E+03  d E =-.362841E-80  mag=    -0.0000
  in kB      -0.43879    -8.66366     0.54231    -0.84707   -20.66429     1.93305
  largest force 7.8 meV/Å
point 7
DAV:   5    -0.850326443799E+03    0.47169E-06   -0.13710E-05 11824   0.139E-02
   1 F= -.85032644E+03 E0= -.85032644E+03  d E =-.330575E-14  mag=    -0.0000
  in kB      -0.45566    -8.70814     0.51577    -0.84903   -20.68307     1.93640
  largest force 6.7 meV/Å
point 8
DAV:   6    -0.850326437484E+03   -0.18433E-05   -0.43084E-06  8128   0.112E-02
   1 F= -.85032644E+03 E0= -.85032644E+03  d E =-.565626E-57  mag=    -0.0000
  in kB      -0.44925    -8.74231     0.51072    -0.85132   -20.71074     1.93742
  largest force 5.6 meV/Å
point 9
DAV:   5    -0.850326429324E+03    0.23544E-06   -0.37588E-06  8040   0.997E-03
   1 F= -.85032643E+03 E0= -.85032643E+03  d E =-.131935E-42  mag=    -0.0000
  in kB      -0.44535    -8.72684     0.51859    -0.85246   -20.70634     1.93763
  largest force 5.9 meV/Å
point 10
DAV:  14    -0.850326429947E+03   -0.11045E-07   -0.90036E-08  6720   0.177E-03
   1 F= -.85032643E+03 E0= -.85032643E+03  d E =-.703483E-29  mag=    -0.0000
  in kB      -0.46273    -8.69303     0.52137    -0.85284   -20.67633     1.94025
  largest force 6.5 meV/Å
point 11
DAV:  14    -0.850326453466E+03   -0.36016E-08   -0.72654E-08  6640   0.166E-03
   1 F= -.85032645E+03 E0= -.85032645E+03  d E =-.532491E-25  mag=    -0.0000
  in kB      -0.45879    -8.70188     0.51782    -0.85145   -20.68090     1.93647
  largest force 3.4 meV/Å
point 12
DAV:  14    -0.850326456962E+03   -0.84037E-08   -0.74314E-08  6480   0.163E-03
   1 F= -.85032646E+03 E0= -.85032646E+03  d E =-.239013E-24  mag=    -0.0000
  in kB      -0.46021    -8.69853     0.51584    -0.85109   -20.67908     1.93591
  largest force 3.7 meV/Å
point 13
DAV:  14    -0.850326459490E+03   -0.59372E-08   -0.63303E-08  6368   0.159E-03
   1 F= -.85032646E+03 E0= -.85032646E+03  d E =-.311288E-24  mag=    -0.0000
  in kB      -0.45800    -8.69731     0.51799    -0.85113   -20.67940     1.93635
  largest force 2.3 meV/Å
point 14
DAV:  14    -0.850326459508E+03   -0.28376E-09   -0.58526E-09  6312   0.388E-04
   1 F= -.85032646E+03 E0= -.85032646E+03  d E =-.333664E-24  mag=    -0.0000
  in kB      -0.45793    -8.69731     0.51801    -0.85116   -20.67938     1.93637
  largest force 1.5 meV/Å
```

The last point's cell, positions and forces are:

```
  volume of cell :      738.21
      direct lattice vectors                 reciprocal lattice vectors
     8.827492300 -0.000094300  0.001467600     0.113274130  0.022788364  0.051538646
    -1.765465000  8.650086900  0.055495900    -0.000007201  0.115278917  0.050717903
    -3.532747900 -4.241326000  9.639792000    -0.000017204 -0.000667126  0.103436851

 POSITION                                       TOTAL-FORCE (eV/Angst)
 -----------------------------------------------------------------------------------
      4.41492      0.06684      9.65692         0.000330      0.000035      0.000357
      2.62894      5.07967      3.27111        -0.000338      0.000222     -0.000120
      0.00139      1.80203      0.81402        -0.000048      0.000286      0.000173
     -2.65126      5.79991      6.47854        -0.000138     -0.000388      0.000103
      6.15713      2.15423      0.01825         0.000543     -0.000062     -0.000018
      0.01092     -1.73483      8.86901        -0.000227     -0.000045      0.000122
      4.40962      3.59730      1.63279        -0.000170      0.000028     -0.000164
      0.93019      2.96220      8.05170        -0.000136      0.000345      0.000327
      1.76622      4.01300      5.68573         0.000213     -0.000009      0.000333
      2.65100      5.07552      8.06809         0.000022     -0.000686      0.000022
     -0.93250      4.36651      4.88771         0.000130      0.000001     -0.000387
     -0.00733      5.43252      2.45756         0.000579     -0.000247      0.000726
     -2.65284      2.22519      4.85836         0.000108      0.000008      0.000239
      6.18084      5.77369      1.64587         0.000383      0.000715      0.000331
     -1.77036      3.32155      7.25223        -0.000250      0.000166      0.000097
      0.87477      2.92734      3.25746        -0.000247     -0.000270     -0.000566
      4.41394      3.65626      6.46524        -0.000322      0.000015      0.000280
      5.29308      4.70553      4.07977        -0.000052      0.000445     -0.000167
      4.41933      0.03248      0.00591        -0.000039     -0.000166      0.000278
     -0.87851      0.75057      3.22692         0.000060      0.000040     -0.000211
      3.53949      6.13686      0.84296        -0.000474      0.000678     -0.000020
      2.65094      1.50241      6.45280         0.000077      0.000171     -0.000207
     -2.63167      2.24933      9.67098        -0.000315      0.000329      0.000562
      3.53491      2.59842      8.85489         0.000319      0.000428      0.000509
     -0.87469      7.94188      1.65841         0.000049      0.000055      0.000030
     -2.65261     -1.38181      8.04130         0.000353      0.000316      0.000271
     -1.76540     -0.31179      5.63750         0.000028      0.000330     -0.000049
     -0.87250      0.79948      8.05634        -0.000218     -0.000335     -0.000209
      4.39357      0.04265      4.84448         0.000083      0.000019     -0.000142
      5.28239      1.11470      2.40860         0.000162     -0.000310     -0.000202
      2.63728     -2.06723      4.85024        -0.000201      0.000152     -0.000356
      2.67047      1.46405      1.61739        -0.000476     -0.000211     -0.000070
      3.51706     -1.01521      7.22796         0.000066     -0.000129      0.000217
      4.41192      7.23124      3.27016         0.000091     -0.000133     -0.000489
      0.90220     -0.65774      6.43795         0.000169      0.000137     -0.000229
      1.77725      0.39953      4.05094        -0.000057     -0.000204     -0.000411
     -3.52367      4.75540      8.87150        -0.000246     -0.000155      0.000574
      0.00072      5.46842      7.28151         0.000379      0.000297     -0.000082
      7.04707      3.25570      2.44865         0.000946     -0.000186     -0.000316
      1.78024      3.96247      0.82536        -0.000713     -0.000355      0.000113
      0.00785      1.85408      5.66021        -0.000099     -0.000221     -0.000323
      0.00256     -1.77455      4.03785         0.000470      0.000204     -0.000601
      1.76543      0.43262      8.84285         0.000091     -0.000356     -0.000089
      5.28492      1.15476      7.23567        -0.000075     -0.000277     -0.000365
      3.53653     -1.04672      2.41674        -0.000611     -0.000362     -0.000272
      5.28501      8.29854      0.84319        -0.000123     -0.000044      0.000235
      3.52294      6.16341      5.68590        -0.000477     -0.000165     -0.000021
      3.53226      2.55046      4.06813        -0.000580     -0.000513      0.000513
     -0.86727      2.61060      8.86076         0.000036     -0.000007      0.000265
     -0.86453     -1.04258      7.23868        -0.000065      0.000050     -0.000073
      0.86610      4.72055      4.07570        -0.000345      0.000434     -0.000483
      6.15823      0.40591      4.03048         0.000446     -0.000116     -0.000113
     -2.66797      4.00568      5.67617         0.000859     -0.000765     -0.000976
      2.66553      3.29217      7.24704         0.000387      0.000383      0.000026
      4.41249      1.80736      0.81684        -0.000470     -0.000289     -0.000277
      2.64648     -0.29803      5.64726         0.000289     -0.000049      0.000314
      0.89891      1.09079      2.42933        -0.000344      0.000185     -0.000177
     -0.88783      6.13241      0.81859         0.000647      0.000247      0.000345
      4.39683     -1.74629      8.83654        -0.000096     -0.000097      0.000913
      4.41994      5.40630      2.46276        -0.000364      0.000436     -0.000090
 -----------------------------------------------------------------------------------
    total drift:                                0.000113      0.001147     -0.000213
```

Strain 4 reversed is ε₄ = −1.5%.

```
point 1
DAV:  23    -0.850327206375E+03   -0.18383E-06   -0.29729E-06  7936   0.988E-03
   1 F= -.85032721E+03 E0= -.85032721E+03  d E =-.154350E-16  mag=    -0.0000
  in kB      -5.76650     2.85185    -6.44455     0.82404    20.85418    -1.84275
  largest force 67.5 meV/Å
point 2
DAV:   8    -0.850328085826E+03   -0.17717E-05   -0.32646E-06  8336   0.909E-03
   1 F= -.85032809E+03 E0= -.85032809E+03  d E =-.172076E-55  mag=    -0.0000
  in kB      -5.64676     2.64575    -6.36133     0.81155    20.58706    -1.81890
  largest force 30.6 meV/Å
point 3
DAV:   6    -0.850328190923E+03   -0.24969E-05   -0.78419E-06 10968   0.127E-02
   1 F= -.85032819E+03 E0= -.85032819E+03  d E =-.120272E-36  mag=    -0.0000
  in kB      -5.63516     2.66148    -6.32774     0.80173    20.57121    -1.80245
  largest force 10.8 meV/Å
point 4
DAV:   7    -0.850328108413E+03   -0.19919E-05   -0.30098E-06  8704   0.107E-02
   1 F= -.85032811E+03 E0= -.85032811E+03  d E =-.579158E-24  mag=    -0.0000
  in kB      -5.60016     2.66954    -6.20294     0.76514    20.50084    -1.73302
  largest force 33.7 meV/Å
point 5
DAV:  14    -0.850328242160E+03   -0.87675E-08   -0.91036E-08  6720   0.175E-03
   1 F= -.85032824E+03 E0= -.85032824E+03  d E =-.931931E-24  mag=    -0.0000
  in kB      -5.59908     2.66724    -6.20470     0.76684    20.50824    -1.73151
  largest force 12.1 meV/Å
point 6
DAV:  14    -0.850328249529E+03   -0.19987E-07   -0.12317E-07  6704   0.185E-03
   1 F= -.85032825E+03 E0= -.85032825E+03  d E =-.813646E-24  mag=    -0.0000
  in kB      -5.61984     2.66715    -6.26148     0.78277    20.55211    -1.75781
  largest force 13.9 meV/Å
point 7
DAV:  14    -0.850328298625E+03   -0.97061E-08   -0.10462E-07  6536   0.184E-03
   1 F= -.85032830E+03 E0= -.85032830E+03  d E =-.135428E-23  mag=    -0.0000
  in kB      -5.60355     2.67148    -6.21226     0.76913    20.52030    -1.73178
  largest force 3.6 meV/Å
point 8
DAV:  14    -0.850328311662E+03   -0.53406E-08   -0.57559E-08  6432   0.140E-03
   1 F= -.85032831E+03 E0= -.85032831E+03  d E =-.180471E-23  mag=    -0.0000
  in kB      -5.60482     2.67212    -6.21235     0.76873    20.51852    -1.73053
  largest force 3.8 meV/Å
point 9
DAV:  14    -0.850328332832E+03   -0.98880E-08   -0.97123E-08  6800   0.165E-03
   1 F= -.85032833E+03 E0= -.85032833E+03  d E =-.262009E-23  mag=    -0.0000
  in kB      -5.57513     2.70374    -6.10493     0.73962    20.46070    -1.66392
  largest force 5.6 meV/Å
point 10
DAV:  14    -0.850328332864E+03   -0.11205E-08   -0.38889E-09  6300   0.344E-04
   1 F= -.85032833E+03 E0= -.85032833E+03  d E =-.376761E-23  mag=    -0.0000
  in kB      -5.57497     2.70369    -6.10453     0.73972    20.46083    -1.66401
  largest force 5.6 meV/Å
```

The last point's cell, positions and forces are:

```
  volume of cell :      738.21
      direct lattice vectors                 reciprocal lattice vectors
     8.827492300 -0.000116300  0.001469200     0.113274130  0.023564051  0.051886289
    -1.765465000  8.650227700 -0.074256500    -0.000007201  0.116052697  0.052452889
    -3.532747900 -4.386408200  9.704500000    -0.000017204  0.000884440  0.103438481

 POSITION                                       TOTAL-FORCE (eV/Angst)
 -----------------------------------------------------------------------------------
      4.41565     -0.08266      9.65904         0.000009      0.000119      0.000090
      2.63074      5.03107      3.19539        -0.001140     -0.000034     -0.002259
      0.00057      1.78656      0.78691        -0.000278      0.001276      0.000625
     -2.64968      5.70203      6.39245        -0.000747     -0.002064      0.000566
      6.15698      2.15084     -0.01523         0.000494      0.000496      0.001217
      0.01447     -1.87260      8.90023        -0.001658      0.001049      0.000475
      4.41063      3.57153      1.57694         0.000089      0.001310     -0.000223
      0.92953      2.83848      8.00672        -0.001044      0.001336      0.003140
      1.76862      3.92652      5.62790         0.000061      0.001411     -0.000031
      2.65083      4.94977      7.99150         0.000579     -0.003251     -0.000031
     -0.93263      4.29380      4.82360        -0.001668     -0.001063     -0.001178
     -0.00613      5.39640      2.37693         0.000431     -0.003535      0.001296
     -2.65316      2.14950      4.82484        -0.000414      0.002046     -0.000405
      6.18128      5.74909      1.55995         0.000476     -0.000579     -0.000530
     -1.77182      3.20965      7.20080        -0.000012      0.000574      0.003625
      0.87486      2.88082      3.21303        -0.000394     -0.001339     -0.001758
      4.41396      3.55809      6.41060         0.001883      0.002072      0.000767
      5.29403      4.64803      4.00863         0.001066     -0.002087     -0.000510
      4.41885      0.02529      0.00357         0.000117     -0.001283     -0.000201
     -0.87779      0.70293      3.21741        -0.002137      0.000164     -0.002197
      3.54021      6.12336      0.75207         0.000315      0.000837     -0.000760
      2.65227      1.40205      6.42997        -0.000210      0.001160      0.000888
     -2.63183      2.10122      9.63707         0.001590     -0.000278      0.000902
      3.53482      2.45950      8.81827         0.000526      0.002605      0.002876
     -0.87299      7.91706      1.54038        -0.000737     -0.000559     -0.001220
     -2.65212     -1.50779      8.06452         0.001313      0.001758      0.000893
     -1.76318     -0.39934      5.64774        -0.001843      0.000948     -0.003066
     -0.87135      0.67321      8.04589         0.000897     -0.000909      0.000516
      4.39364     -0.02937      4.84541         0.003162     -0.000954     -0.002855
      5.28213      1.07586      2.39313         0.000787      0.000970     -0.003520
      2.63758     -2.14470      4.87920        -0.000477     -0.001197     -0.001483
      2.67080      1.43894      1.59526        -0.000249     -0.000116     -0.001973
      3.51800     -1.12735      7.24338         0.001060     -0.001740      0.003862
      4.41269      7.18477      3.16427         0.000318     -0.000433     -0.003324
      0.90500     -0.75626      6.44876        -0.002956     -0.001266      0.000932
      1.77801      0.34166      4.04677         0.000014     -0.001555     -0.004750
     -3.52287      4.62363      8.79940        -0.001425     -0.000826      0.002414
     -0.00587      5.35496      7.20415         0.001208     -0.000319      0.000106
      7.04691      3.22033      2.40138        -0.001401     -0.000417     -0.001153
      1.77838      3.94946      0.76693         0.000526      0.000492      0.001454
      0.00764      1.77531      5.63221        -0.001023     -0.000433      0.000831
      0.00434     -1.82660      4.06154         0.000196     -0.002353     -0.000645
      1.76475      0.29792      8.83659         0.000885     -0.000749      0.003778
      5.28433      1.04479      7.21977         0.002155     -0.000873      0.003184
      3.53244     -1.08360      2.43614         0.000503      0.001098     -0.002313
      5.28906      8.28831      0.71680        -0.000821     -0.000476      0.001450
      3.52428      6.08203      5.59250         0.000627     -0.002596      0.001291
      3.53274      2.49794      4.02801         0.001148     -0.001242     -0.002536
     -0.86564      2.48099      8.83425        -0.000562     -0.000419      0.004798
     -0.87346     -1.14066      7.24317         0.000089      0.001945      0.001257
      0.86365      4.67836      4.00351         0.000097      0.002352     -0.002926
      6.15159      0.35598      4.01560        -0.000192      0.000745     -0.002560
     -2.66455      3.92270      5.62136         0.002282     -0.000739     -0.000964
      2.66252      3.18213      7.19236        -0.001528     -0.001828      0.000015
      4.40746      1.80051      0.78278        -0.000445      0.004226     -0.001718
      2.64756     -0.37753      5.65886         0.000250      0.003407      0.004400
      0.89950      1.06212      2.41899         0.002980      0.000689      0.000603
     -0.89137      6.12369      0.72214        -0.003844      0.001587     -0.002281
      4.39860     -1.88568      8.86594        -0.002813      0.003337      0.002556
      4.42337      5.37081      2.38602         0.001882     -0.002499     -0.001436
 -----------------------------------------------------------------------------------
    total drift:                               -0.002408      0.000279      0.000172
```

Strain 5 is ε₅ = 1.5%.

```
point 1
DAV:  23    -0.850323230693E+03   -0.14251E-06   -0.16452E-06  7856   0.823E-03
   1 F= -.85032323E+03 E0= -.85032323E+03  d E =-.451096E-19  mag=    -0.0000
  in kB       2.36807    -4.32882    -7.04291     2.74407     1.53974   -21.81465
  largest force 63.2 meV/Å
point 2
DAV:   8    -0.850324186509E+03   -0.16233E-05   -0.33694E-06  8184   0.914E-03
   1 F= -.85032419E+03 E0= -.85032419E+03  d E =-.275928E-67  mag=    -0.0000
  in kB       2.13007    -4.34437    -7.01172     2.66443     1.51328   -21.53517
  largest force 20.8 meV/Å
point 3
DAV:   7    -0.850324321141E+03   -0.41875E-06   -0.18279E-06  7312   0.774E-03
   1 F= -.85032432E+03 E0= -.85032432E+03  d E =-.588707E-40  mag=    -0.0000
  in kB       2.14919    -4.33383    -6.95831     2.64929     1.48877   -21.49687
  largest force 9.0 meV/Å
point 4
DAV:   8    -0.850324344478E+03   -0.12334E-05   -0.44778E-06  8616   0.890E-03
   1 F= -.85032434E+03 E0= -.85032434E+03  d E =-.602442E-26  mag=    -0.0000
  in kB       2.18780    -4.30133    -6.74595     2.58180     1.38650   -21.35753
  largest force 22.3 meV/Å
point 5
DAV:  14    -0.850324458003E+03   -0.84037E-08   -0.10495E-07  6696   0.172E-03
   1 F= -.85032446E+03 E0= -.85032446E+03  d E =-.198028E-23  mag=    -0.0000
  in kB       2.18319    -4.31099    -6.81103     2.60581     1.41754   -21.41053
  largest force 8.5 meV/Å
point 6
DAV:  14    -0.850324518549E+03   -0.35943E-08   -0.83006E-08  6640   0.159E-03
   1 F= -.85032452E+03 E0= -.85032452E+03  d E =-.263789E-23  mag=    -0.0000
  in kB       2.20364    -4.30184    -6.75860     2.59444     1.39246   -21.38644
  largest force 7.0 meV/Å
point 7
DAV:  14    -0.850324632105E+03   -0.15898E-07   -0.12005E-07  6656   0.154E-03
   1 F= -.85032463E+03 E0= -.85032463E+03  d E =-.317398E-23  mag=    -0.0000
  in kB       2.24786    -4.27602    -6.63626     2.56523     1.33668   -21.32043
  largest force 7.2 meV/Å
point 8
DAV:  14    -0.850324737612E+03   -0.67594E-08   -0.99798E-08  6744   0.158E-03
   1 F= -.85032474E+03 E0= -.85032474E+03  d E =-.472641E-23  mag=    -0.0000
  in kB       2.30313    -4.23784    -6.45565     2.51789     1.25433   -21.21057
  largest force 6.0 meV/Å
point 9
DAV:  23    -0.850324736797E+03   -0.32876E-06   -0.18784E-06  7856   0.866E-03
   1 F= -.85032474E+03 E0= -.85032474E+03  d E =-.337560E-13  mag=    -0.0000
  in kB       2.32095    -4.21998    -6.43777     2.51790     1.25425   -21.21015
  largest force 5.9 meV/Å
point 10
DAV:   5    -0.850324757217E+03    0.38211E-06   -0.94976E-06 11488   0.132E-02
   1 F= -.85032476E+03 E0= -.85032476E+03  d E =-.320270E-61  mag=    -0.0000
  in kB       2.30076    -4.23904    -6.43941     2.51052     1.24375   -21.19360
  largest force 6.2 meV/Å
point 11
DAV:   7    -0.850324742242E+03   -0.70185E-06   -0.19285E-06  7400   0.783E-03
   1 F= -.85032474E+03 E0= -.85032474E+03  d E =-.355655E-42  mag=    -0.0000
  in kB       2.31310    -4.22442    -6.38463     2.48957     1.21622   -21.14423
  largest force 9.0 meV/Å
point 12
DAV:   5    -0.850324765405E+03    0.78700E-06   -0.71396E-06  8728   0.107E-02
   1 F= -.85032477E+03 E0= -.85032477E+03  d E =-.163435E-30  mag=    -0.0000
  in kB       2.32382    -4.21868    -6.37634     2.49182     1.21569   -21.14941
  largest force 6.6 meV/Å
point 13
DAV:  14    -0.850324696509E+03   -0.12406E-07   -0.10355E-07  6720   0.182E-03
   1 F= -.85032470E+03 E0= -.85032470E+03  d E =-.826319E-24  mag=    -0.0000
  in kB       2.35487    -4.20378    -6.29097     2.48495     1.18578   -21.13133
  largest force 16.2 meV/Å
point 14
DAV:  23    -0.850324695783E+03    0.22840E-06   -0.15230E-06  7856   0.774E-03
   1 F= -.85032470E+03 E0= -.85032470E+03  d E =-.389547E-13  mag=    -0.0000
  in kB       2.39531    -4.16283    -6.25114     2.48530     1.18622   -21.13127
  largest force 15.8 meV/Å
point 15
DAV:   6    -0.850324767097E+03   -0.15032E-05   -0.75769E-06  9192   0.152E-02
   1 F= -.85032477E+03 E0= -.85032477E+03  d E =-.188113E-57  mag=    -0.0000
  in kB       2.35725    -4.20358    -6.30216     2.47892     1.18629   -21.12218
  largest force 11.4 meV/Å
point 16
DAV:   5    -0.850324763103E+03    0.77854E-06   -0.42639E-06  7536   0.920E-03
   1 F= -.85032476E+03 E0= -.85032476E+03  d E =-.197228E-43  mag=    -0.0000
  in kB       2.34612    -4.20380    -6.30997     2.47282     1.18434   -21.10819
  largest force 3.9 meV/Å
point 17
DAV:   5    -0.850324771732E+03    0.31618E-06   -0.32202E-06  7192   0.879E-03
   1 F= -.85032477E+03 E0= -.85032477E+03  d E =-.649913E-31  mag=    -0.0000
  in kB       2.34757    -4.20409    -6.30711     2.47582     1.18454   -21.11293
  largest force 6.8 meV/Å
point 18
DAV:  14    -0.850324661808E+03   -0.76616E-08   -0.11344E-07  6728   0.200E-03
   1 F= -.85032466E+03 E0= -.85032466E+03  d E =-.120621E-23  mag=    -0.0000
  in kB       2.36033    -4.19648    -6.25338     2.47711     1.17087   -21.11025
  largest force 11.8 meV/Å
point 19
DAV:  14    -0.850324773829E+03   -0.15381E-07   -0.11084E-07  6680   0.187E-03
   1 F= -.85032477E+03 E0= -.85032477E+03  d E =-.143521E-23  mag=    -0.0000
  in kB       2.35153    -4.20343    -6.29180     2.47497     1.17947   -21.11010
  largest force 1.5 meV/Å
point 20
DAV:  14    -0.850324773865E+03   -0.57480E-09   -0.36132E-09  6504   0.304E-04
   1 F= -.85032477E+03 E0= -.85032477E+03  d E =-.158841E-23  mag=    -0.0000
  in kB       2.35182    -4.20328    -6.29166     2.47483     1.17933   -21.11004
  largest force 1.6 meV/Å
```

The last point's cell, positions and forces are:

```
  volume of cell :      738.21
      direct lattice vectors                 reciprocal lattice vectors
     8.827503300 -0.000105300  0.067674600     0.112892659  0.023174904  0.050862864
    -1.765535400  8.650157300 -0.022621300    -0.000394092  0.115659301  0.051585450
    -3.460206800 -4.313867100  9.645650400    -0.000792988  0.000108651  0.103437795

 POSITION                                       TOTAL-FORCE (eV/Angst)
 -----------------------------------------------------------------------------------
      4.48891     -0.00845      9.69143         0.000437      0.000104     -0.000551
      2.65233      5.05454      3.25287         0.000204      0.000443     -0.000249
      0.00544      1.79259      0.80193         0.000293     -0.000113      0.000105
     -2.60059      5.74900      6.41629        -0.000324      0.000205      0.000387
      6.15758      2.15274      0.04852        -0.000056     -0.000187      0.000145
      0.08342     -1.80590      8.88946        -0.000448      0.000018     -0.000332
      4.42208      3.58432      1.63769        -0.000229     -0.000333     -0.000236
      0.99034      2.89997      8.03701        -0.000768     -0.000293      0.000172
      1.81088      3.96800      5.67218         0.000161     -0.000279      0.000372
      2.71152      5.01245      8.04960         0.000489      0.000665      0.000305
     -0.89570      4.32992      4.84838         0.001034      0.000135     -0.000189
      0.01194      5.41322      2.41821        -0.000114     -0.000020     -0.000181
     -2.61766      2.18565      4.82166         0.000071     -0.000550      0.000398
      6.19382      5.76044      1.64997         0.000098      0.000514     -0.000350
     -1.71729      3.26473      7.21145        -0.000343     -0.000234     -0.000134
      0.89833      2.90254      3.24205        -0.000256     -0.000342     -0.000244
      4.46217      3.60685      6.47167         0.000178      0.000036      0.000049
      5.32193      4.67602      4.08397        -0.000144     -0.000025      0.000767
      4.41973      0.02747      0.03692         0.000048      0.000471     -0.000124
     -0.85552      0.72482      3.21815         0.000142      0.000091      0.000478
      3.54707      6.13026      0.82430         0.000174     -0.000070      0.000302
      2.70063      1.45121      6.46143         0.000048      0.000214      0.000245
     -2.55669      2.17434      9.63513        -0.000405     -0.000265     -0.000329
      3.60406      2.52905      8.86448         0.000265      0.000153     -0.000288
     -0.86145      7.92841      1.59351         0.000021      0.000515     -0.000370
     -2.58914     -1.44661      8.03557        -0.000272      0.000192     -0.000221
     -1.71871     -0.35822      5.63431        -0.000097      0.000016      0.000303
     -0.80909      0.73459      8.04552        -0.000133      0.000180     -0.000525
      4.43110      0.00613      4.87913         0.000411     -0.000239      0.000200
      5.30171      1.09454      2.44230        -0.000418      0.000180     -0.000305
      2.67416     -2.10751      4.88479         0.000087      0.000302      0.000199
      2.68163      1.45103      1.62535         0.000373      0.000119     -0.000372
      3.57425     -1.07150      7.26294         0.000362      0.000013     -0.000257
      4.43551      7.20737      3.25090         0.000130     -0.000210      0.000259
      0.95366     -0.70854      6.45164        -0.000121      0.000158      0.000057
      1.80711      0.36900      4.06226         0.000398     -0.000448      0.001047
     -3.45467      4.69132      8.80868        -0.000355     -0.000305     -0.000918
      1.81819     -3.23514      7.26751        -0.000066     -0.000249     -0.000127
      7.06603      3.24102      2.47846         0.000074      0.000317      0.000466
      1.78625      3.95693      0.80938        -0.000301     -0.000109     -0.000060
      0.04878      1.81593      5.64506         0.000080      0.000285     -0.000065
      0.03048     -1.80137      4.04653        -0.000317     -0.000080     -0.000026
      1.83132      0.36398      8.85299         0.000282      0.000317     -0.000501
      5.34060      1.10019      7.26733        -0.000188      0.001045     -0.000462
      3.55200     -1.06445      2.45312        -0.000081     -0.000010      0.000419
      5.29341      8.29188      0.81858         0.000767     -0.000410     -0.000777
      3.56356      6.12301      5.66475         0.000067     -0.000510      0.000248
      3.55816      2.52373      4.07258         0.000179      0.000180      0.001113
     -0.79202      2.54586      8.84800         0.000375     -0.000100      0.000132
     -0.82329     -1.08186      7.21919         0.000130     -0.000117      0.000215
      0.88651      4.70377      4.04141        -0.000379      0.000226     -0.000446
      6.17640      0.38914      4.05530        -0.000353      0.000445     -0.000268
     -2.62335      3.96285      5.63565        -0.000875     -0.000633      0.000944
      2.71805      3.23982      7.23398         0.000762     -0.000704     -0.000565
      4.41099      1.80963      0.82318        -0.000123     -0.000418      0.001026
      2.69067     -0.33880      5.67654        -0.000822      0.000587     -0.001190
      0.91943      1.07652      2.43326        -0.000020      0.000298     -0.000324
     -0.88550      6.13192      0.75728        -0.000336     -0.000142      0.000562
      4.46595     -1.81719      8.88928         0.000625     -0.000861      0.000420
      4.44093      5.38648      2.46435        -0.000421     -0.000166     -0.000349
 -----------------------------------------------------------------------------------
    total drift:                               -0.005345     -0.000821     -0.000564
```

Strain 5 reversed is ε₅ = −1.5%.

```
point 1
DAV:  23    -0.850323786877E+03    0.84979E-06   -0.32801E-06  7920   0.101E-02
   1 F= -.85032379E+03 E0= -.85032379E+03  d E =-.715491E-14  mag=    -0.0000
  in kB      -7.61527    -2.80084     1.31967    -2.68244    -2.26033    21.70388
  largest force 59.4 meV/Å
point 2
DAV:   8    -0.850324715646E+03   -0.18550E-05   -0.36183E-06  8272   0.880E-03
   1 F= -.85032472E+03 E0= -.85032472E+03  d E =-.922617E-11  mag=    -0.0000
  in kB      -7.33091    -2.78460     1.33579    -2.60614    -2.25477    21.43746
  largest force 17.0 meV/Å
point 3
DAV:   6    -0.850324784517E+03   -0.11738E-05   -0.51245E-06  9096   0.110E-02
   1 F= -.85032478E+03 E0= -.85032478E+03  d E =-.169171E-57  mag=    -0.0000
  in kB      -7.30720    -2.77726     1.34229    -2.59840    -2.25233    21.41870
  largest force 8.2 meV/Å
point 4
DAV:   5    -0.850324776016E+03    0.17293E-06   -0.21962E-05 15312   0.188E-02
   1 F= -.85032478E+03 E0= -.85032478E+03  d E =-.183273E-52  mag=    -0.0000
  in kB      -7.26511    -2.77072     1.35549    -2.58776    -2.25330    21.39641
  largest force 8.3 meV/Å
point 5
DAV:  14    -0.850324789262E+03   -0.23720E-08   -0.61961E-08  6696   0.148E-03
   1 F= -.85032479E+03 E0= -.85032479E+03  d E =-.441199E-38  mag=    -0.0000
  in kB      -7.26077    -2.77170     1.35191    -2.58588    -2.25298    21.39525
  largest force 5.3 meV/Å
point 6
DAV:  14    -0.850324794967E+03   -0.10499E-07   -0.74684E-08  6648   0.165E-03
   1 F= -.85032479E+03 E0= -.85032479E+03  d E =-.482678E-28  mag=    -0.0000
  in kB      -7.28945    -2.77406     1.34181    -2.59435    -2.25152    21.41885
  largest force 6.1 meV/Å
point 7
DAV:  14    -0.850324802293E+03   -0.55443E-08   -0.52239E-08  6456   0.137E-03
   1 F= -.85032480E+03 E0= -.85032480E+03  d E =-.641237E-24  mag=    -0.0000
  in kB      -7.27799    -2.77405     1.34468    -2.59081    -2.25234    21.40867
  largest force 1.9 meV/Å
point 8
DAV:  23    -0.850324801259E+03    0.12726E-07   -0.16737E-06  7900   0.871E-03
   1 F= -.85032480E+03 E0= -.85032480E+03  d E =-.992268E-13  mag=    -0.0000
  in kB      -7.25766    -2.75400     1.36209    -2.58953    -2.25088    21.40552
  largest force 1.6 meV/Å
point 9
DAV:  14    -0.850324802299E+03    0.58426E-08   -0.75023E-09  7200   0.506E-04
   1 F= -.85032480E+03 E0= -.85032480E+03  d E =-.179706E-59  mag=    -0.0000
  in kB      -7.27855    -2.77431     1.34443    -2.59084    -2.25240    21.40876
  largest force 1.5 meV/Å
```

The last point's cell, positions and forces are:

```
  volume of cell :      738.21
      direct lattice vectors                 reciprocal lattice vectors
     8.827481300 -0.000105300 -0.064737800     0.113668345  0.023174903  0.052562071
    -1.765394600  8.650157300  0.003860700     0.000379689  0.115659301  0.051585342
    -3.605289000 -4.313867100  9.698641600     0.000758578  0.000108651  0.103437537

 POSITION                                       TOTAL-FORCE (eV/Angst)
 -----------------------------------------------------------------------------------
      4.34155     -0.00780      9.62435         0.000138      0.000342     -0.000185
      2.60707      5.05513      3.21245        -0.000238     -0.000089      0.000265
     -0.00449      1.79493      0.79973        -0.000026      0.000078      0.000181
     -2.69965      5.75099      6.45492        -0.000048      0.000318      0.000403
      6.15624      2.15199     -0.04538         0.000247      0.000065     -0.000129
     -0.05560     -1.80223      8.88238        -0.000114      0.000132     -0.000131
      4.39825      3.58370      1.57129        -0.000032      0.000479      0.000111
      0.86977      2.90042      8.02093         0.000933      0.000014     -0.000280
      1.72535      3.97102      5.64188        -0.000468      0.000400     -0.000758
      2.58982      5.01204      8.00994         0.000153      0.000149      0.000031
     -0.96991      4.32912      4.86362        -0.001204     -0.000162      0.000424
     -0.02524      5.41410      2.41702         0.000286      0.000003     -0.000538
     -2.68843      2.18668      4.86061        -0.000220     -0.000215      0.000007
      6.16867      5.76104      1.55574        -0.000214      0.000078      0.000146
     -1.82590      3.26496      7.24160         0.000628     -0.000397      0.000703
      0.85170      2.90390      3.22800         0.000071      0.000072      0.000139
      4.36579      3.60722      6.40465        -0.000166     -0.000007      0.000161
      5.26481      4.67653      4.00393        -0.000198      0.000102      0.000028
      4.41842      0.02776     -0.02878        -0.000025      0.000125     -0.000212
     -0.90031      0.72689      3.22683         0.000325     -0.000057     -0.000290
      3.53298      6.12889      0.76949         0.000065     -0.000163      0.000199
      2.60309      1.45138      6.42070        -0.000076     -0.000487      0.000042
     -2.70602      2.17443      9.67352        -0.000073     -0.000100     -0.000121
      3.46628      2.52911      8.80930         0.000110      0.000093      0.000025
     -0.88575      7.92953      1.60503        -0.000079     -0.000192     -0.000050
     -2.71486     -1.44430      8.07213         0.000084      0.000040      0.000173
     -1.80751     -0.35512      5.65254        -0.000343      0.000248     -0.000309
     -0.93411      0.73561      8.05562         0.000033      0.000204      0.000202
      4.35715      0.00555      4.81111         0.000004     -0.000115     -0.000068
      5.26433      1.09543      2.36025        -0.000136      0.000121     -0.000259
      2.60128     -2.10750      4.84333        -0.000011     -0.000228      0.000073
      2.65975      1.45133      1.58621        -0.000125      0.000043     -0.000007
      3.46124     -1.07196      7.20866         0.000081     -0.000332      0.000164
      4.38893      7.20760      3.18192        -0.000102     -0.000039      0.000074
      0.85509     -0.70692      6.43556         0.000354     -0.000002      0.000002
      1.74920      0.37040      4.03530        -0.000201      0.000059     -0.000014
     -3.59187      4.68966      8.86300         0.000050     -0.000108      0.000008
     -0.05844      5.40917      7.24038        -0.000066     -0.000052      0.000058
      7.02900      3.23676      2.37138        -0.000036      0.000065     -0.000267
      1.77233      3.95532      0.78309         0.000053     -0.000157      0.000111
     -0.03346      1.81555      5.64764        -0.000087     -0.000107      0.000048
     -0.02452     -1.79986      4.05253        -0.000083     -0.000012      0.000115
      1.69837      0.36670      8.82718         0.000290     -0.000060      0.000098
      5.22861      1.09946      7.18861         0.000041      0.000139     -0.000217
      3.51642     -1.06460      2.39899        -0.000158      0.000070      0.000011
      5.28059      8.29503      0.74182         0.000114      0.000142      0.000045
      3.48410      6.12261      5.61415         0.000087     -0.000073      0.000133
      3.50512      2.52511      4.02319        -0.000092      0.000012      0.000147
     -0.94002      2.54847      8.85314         0.000809      0.000027     -0.000175
     -0.92000     -1.09339      7.25610        -0.000268      0.000083     -0.000195
      0.84286      4.70087      4.03579        -0.001053     -0.000030      0.000169
      6.12785      0.37970      3.98368         0.000151     -0.000145      0.000261
     -2.70724      3.96639      5.66537        -0.000596     -0.000093      0.000704
      2.60849      3.23597      7.20393         0.000980      0.000321     -0.001043
      4.40562      1.80286      0.77164         0.000288     -0.000374     -0.000213
      2.60396     -0.33639      5.63235        -0.000198     -0.000205      0.000612
      0.87890      1.07828      2.41871         0.000461      0.000110     -0.000241
     -0.89562      6.12735      0.78140         0.000167      0.000335     -0.000877
      4.33015     -1.81462      8.81589         0.000108     -0.000227      0.000162
      4.40469      5.39151      2.38846        -0.000375     -0.000241      0.000347
 -----------------------------------------------------------------------------------
    total drift:                                0.000445      0.002256      0.000014
```

Strain 6 is ε₆ = 1.5%.

```
point 1
DAV:  23    -0.850340808250E+03   -0.42844E-06   -0.20822E-06  7904   0.903E-03
   1 F= -.85034081E+03 E0= -.85034081E+03  d E =-.978668E-15  mag=    -0.0000
  in kB      -5.20802    -3.23173    -1.35129   -16.85571    -1.05395     2.64413
  largest force 29.3 meV/Å
point 2
DAV:   7    -0.850341184222E+03   -0.73130E-06   -0.21885E-06  7392   0.913E-03
   1 F= -.85034118E+03 E0= -.85034118E+03  d E =-.228090E-55  mag=    -0.0000
  in kB      -5.13033    -3.25969    -1.39735   -16.74727    -1.04827     2.56877
  largest force 10.0 meV/Å
point 3
DAV:   5    -0.850341192093E+03    0.18456E-06   -0.97898E-06 10976   0.130E-02
   1 F= -.85034119E+03 E0= -.85034119E+03  d E =-.286013E-42  mag=    -0.0000
  in kB      -5.11267    -3.24769    -1.39127   -16.73513    -1.04335     2.55951
  largest force 3.7 meV/Å
point 4
DAV:   5    -0.850341196227E+03   -0.41473E-09   -0.30933E-06  7224   0.886E-03
   1 F= -.85034120E+03 E0= -.85034120E+03  d E =-.363234E-32  mag=    -0.0000
  in kB      -5.10540    -3.24887    -1.39288   -16.73682    -1.04363     2.55098
  largest force 5.1 meV/Å
point 5
DAV:  14    -0.850341183591E+03   -0.49622E-08   -0.60718E-08  6704   0.150E-03
   1 F= -.85034118E+03 E0= -.85034118E+03  d E =-.498128E-24  mag=    -0.0000
  in kB      -5.10074    -3.24907    -1.39784   -16.74826    -1.04035     2.54157
  largest force 6.0 meV/Å
point 6
DAV:  14    -0.850341202588E+03   -0.91895E-08   -0.69099E-08  6624   0.165E-03
   1 F= -.85034120E+03 E0= -.85034120E+03  d E =-.607210E-24  mag=    -0.0000
  in kB      -5.10939    -3.24934    -1.39538   -16.74406    -1.04225     2.55172
  largest force 1.9 meV/Å
point 7
DAV:  14    -0.850341202599E+03   -0.11714E-08   -0.28928E-09  6456   0.266E-04
   1 F= -.85034120E+03 E0= -.85034120E+03  d E =-.628656E-24  mag=    -0.0000
  in kB      -5.10924    -3.24932    -1.39531   -16.74408    -1.04227     2.55183
  largest force 1.7 meV/Å
```

The last point's cell, positions and forces are:

```
  volume of cell :      738.21
      direct lattice vectors                 reciprocal lattice vectors
     8.827491500  0.066100900  0.001468400     0.113106681  0.022326603  0.051709558
    -1.700588800  8.636916300 -0.009380300    -0.000874695  0.115665861  0.051582494
    -3.565101900 -4.340362700  9.672146000    -0.000018020  0.000108786  0.103431847

 POSITION                                       TOTAL-FORCE (eV/Angst)
 -----------------------------------------------------------------------------------
      4.41427      0.02553      9.65677        -0.000477      0.000065      0.000484
      2.66826      5.07414      3.23230         0.000019     -0.000068      0.000004
      0.01488      1.79477      0.79982         0.000018     -0.000216      0.000266
     -2.60643      5.73075      6.43432        -0.000085      0.000517      0.000654
      6.17302      2.19938      0.00157         0.000010      0.000052     -0.000019
     -0.00186     -1.80301      8.88248         0.000384     -0.000117      0.000152
      4.43813      3.61687      1.60422         0.000149     -0.000444     -0.000393
      0.95152      2.90741      8.02885        -0.000331      0.000120      0.000163
      1.79736      3.98299      5.65527        -0.000169      0.000509     -0.000649
      2.68814      5.03223      8.02960         0.000138      0.000916      0.000228
     -0.90060      4.32207      4.85565        -0.000649     -0.000552      0.000250
      0.03374      5.41359      2.41630         0.000053      0.000059     -0.000047
     -2.63800      2.16702      4.84112        -0.000563     -0.000529     -0.000047
      6.22413      5.80762      1.60242        -0.000226     -0.000111      0.000180
     -1.74660      3.25232      7.22741         0.000180     -0.000026      0.000272
      0.89773      2.91011      3.23461        -0.000181     -0.000188      0.000135
      4.44097      3.64042      6.43790         0.000511     -0.000023     -0.000166
      5.32919      4.71583      4.04367        -0.000361     -0.000298      0.000043
      4.41855      0.06064      0.00438         0.000248      0.000607      0.000045
     -0.87217      0.72107      3.22119         0.000171      0.000022     -0.000482
      3.58528      6.15541      0.79644         0.000300      0.000068      0.000007
      2.66251      1.47138      6.44088         0.000131     -0.000770     -0.000514
     -2.61628      2.15461      9.65343        -0.000190      0.000030      0.000392
      3.55262      2.55684      8.83656         0.000515      0.000024      0.000337
     -0.81451      7.92261      1.59882         0.000261      0.000160      0.000005
     -2.66397     -1.46521      8.05145         0.000299     -0.000037      0.000317
     -1.76811     -0.36834      5.63965        -0.000047      0.000161     -0.000371
     -0.86690      0.72850      8.04892         0.000482      0.000018     -0.000006
      4.39317      0.04028      4.84487         0.000162     -0.000111     -0.000158
      5.29001      1.13583      2.39973        -0.000180      0.000238     -0.000745
      2.62229     -2.08747      4.86343         0.000085      0.000156      0.000334
      2.68203      1.47040      1.60562         0.000471      0.000018     -0.000454
      3.50836     -1.04513      7.23537        -0.000360     -0.000149     -0.000369
      4.46518      7.24074      3.21549        -0.000051     -0.000035     -0.000399
      0.89824     -0.70138      6.44180         0.000095     -0.000007      0.000182
      1.78104      0.38290      4.04826         0.000005     -0.000139      0.000161
     -3.48976      4.66305      8.83570        -0.000435     -0.000346     -0.000529
      0.04238      5.40933      7.24513         0.000706     -0.000541      0.000364
      7.07338      3.29032      2.42664         0.000218     -0.000037      0.000163
      1.81013      3.96857      0.79777         0.000307     -0.000011      0.000285
      0.02046      1.81497      5.64630        -0.000327      0.000347      0.000213
     -0.01175     -1.80001      4.04945        -0.000418      0.000421     -0.000231
      1.76755      0.37987      8.83979         0.000026      0.000128     -0.000177
      5.29290      1.13942      7.22959        -0.000108      0.000618     -0.000556
      3.52806     -1.03854      2.42753         0.000296     -0.000174      0.000227
      5.34652      8.33499      0.77987        -0.000202     -0.000001     -0.000639
      3.57048      6.14971      5.63944        -0.000388     -0.000315      0.000150
      3.55018      2.55138      4.04661        -0.000533      0.000557      0.000619
     -0.85134      2.54210      8.84670         0.001663      0.000487     -0.000125
     -0.87361     -1.09962      7.24834         0.000085      0.000253     -0.000066
      0.90395      4.70719      4.04256        -0.001288     -0.000105      0.000120
      6.15967      0.42684      4.03018         0.001157     -0.000239     -0.000429
     -2.63629      3.94655      5.64690        -0.000783     -0.000331     -0.000181
      2.68880      3.25603      7.22212         0.000748      0.000156      0.000265
      4.42529      1.83644      0.80445         0.000259      0.000263      0.000359
      2.64321     -0.31694      5.65236        -0.000868     -0.000619      0.000383
      0.90547      1.08425      2.42438         0.000056     -0.000419      0.000236
     -0.84311      6.12121      0.77370        -0.001082      0.000804     -0.000868
      4.38382     -1.78124      8.85016        -0.000465     -0.000992      0.000110
      4.46231      5.42419      2.42252         0.000562      0.000175      0.000518
 -----------------------------------------------------------------------------------
    total drift:                               -0.000712      0.000811      0.000108
```

Strain 6 reversed is ε₆ = −1.5%.

```
point 1
DAV:  23    -0.850340260837E+03    0.12054E-06   -0.31015E-06  7920   0.105E-02
   1 F= -.85034026E+03 E0= -.85034026E+03  d E =-.401859E-66  mag=    -0.0000
  in kB      -0.85983    -4.01372    -5.14816    16.91751     0.63583    -2.77126
  largest force 28.8 meV/Å
point 2
DAV:   7    -0.850340632907E+03   -0.90581E-06   -0.24586E-06  7416   0.953E-03
   1 F= -.85034063E+03 E0= -.85034063E+03  d E =-.200185E-44  mag=    -0.0000
  in kB      -0.90835    -3.96531    -5.08475    16.80436     0.62360    -2.69083
  largest force 9.2 meV/Å
point 3
DAV:   5    -0.850340647840E+03   -0.10401E-05   -0.10996E-05 12152   0.139E-02
   1 F= -.85034065E+03 E0= -.85034065E+03  d E =-.163449E-31  mag=    -0.0000
  in kB      -0.90326    -3.96423    -5.07029    16.79185     0.61474    -2.68230
  largest force 4.2 meV/Å
point 4
DAV:   6    -0.850340646460E+03   -0.15831E-05   -0.34528E-06  8248   0.104E-02
   1 F= -.85034065E+03 E0= -.85034065E+03  d E =-.144800E-25  mag=    -0.0000
  in kB      -0.90106    -3.95529    -5.04092    16.78484     0.60360    -2.66114
  largest force 6.6 meV/Å
point 5
DAV:  14    -0.850340643972E+03   -0.75233E-08   -0.76084E-08  6704   0.166E-03
   1 F= -.85034064E+03 E0= -.85034064E+03  d E =-.163239E-23  mag=    -0.0000
  in kB      -0.90183    -3.95126    -5.02519    16.79332     0.59603    -2.65036
  largest force 5.0 meV/Å
point 6
DAV:  14    -0.850340660286E+03   -0.10376E-07   -0.96513E-08  6576   0.187E-03
   1 F= -.85034066E+03 E0= -.85034066E+03  d E =-.237863E-23  mag=    -0.0000
  in kB      -0.90049    -3.95549    -5.03964    16.79956     0.60250    -2.66165
  largest force 2.9 meV/Å
point 7
DAV:  14    -0.850340660319E+03   -0.10914E-08   -0.54263E-09  6424   0.394E-04
   1 F= -.85034066E+03 E0= -.85034066E+03  d E =-.274226E-23  mag=    -0.0000
  in kB      -0.90041    -3.95521    -5.03950    16.79958     0.60248    -2.66162
  largest force 2.2 meV/Å
```

The last point's cell, positions and forces are:

```
  volume of cell :      738.21
      direct lattice vectors                 reciprocal lattice vectors
     8.827493100 -0.066311500  0.001468400     0.113454323  0.024025811  0.051709559
    -1.830341200  8.663398300 -0.009380300     0.000860292  0.115665753  0.051582494
    -3.500393900 -4.287371500  9.672146000    -0.000016390  0.000108528  0.103431847

 POSITION                                       TOTAL-FORCE (eV/Angst)
 -----------------------------------------------------------------------------------
      4.41584     -0.04140      9.65762        -0.000030      0.000185     -0.000182
      2.59106      5.03547      3.23288        -0.000785     -0.000285      0.000485
     -0.01246      1.79409      0.79990        -0.000090      0.000200     -0.000231
     -2.69490      5.77053      6.43530        -0.000222     -0.000851     -0.000626
      6.14081      2.10541      0.00133         0.000752     -0.000370     -0.000221
      0.02595     -1.80327      8.88379        -0.000555      0.000127     -0.000179
      4.38208      3.55049      1.60463        -0.000198      0.000957      0.000642
      0.90835      2.89281      8.02937         0.000856      0.000107     -0.000182
      1.73747      3.95629      5.65758         0.000058      0.000123     -0.000019
      2.61323      4.99210      8.02969         0.000237     -0.001050     -0.000261
     -0.96513      4.33750      4.85497        -0.000144      0.000236     -0.000183
     -0.04756      5.41407      2.41714        -0.000450      0.000261     -0.000831
     -2.66902      2.20704      4.84052         0.000550      0.000767     -0.000010
      6.13787      5.71383      1.60265         0.000180      0.000153     -0.000060
     -1.79582      3.27851      7.22579        -0.000419      0.000067     -0.000111
      0.85195      2.89668      3.23489         0.000215      0.000438      0.000200
      4.38671      3.57396      6.43796        -0.000450     -0.000093      0.000294
      5.25741      4.63746      4.04407         0.000742     -0.000287      0.000847
      4.41978     -0.00533      0.00389        -0.000144     -0.000913     -0.000170
     -0.88471      0.73244      3.22102         0.000211     -0.000002     -0.000175
      3.49430      6.10222      0.79663         0.000008     -0.000349      0.000692
      2.64104      1.43151      6.44089        -0.000082      0.000938      0.000461
     -2.64692      2.19476      9.65417         0.000437      0.000050     -0.000679
      3.51706      2.50169      8.83645        -0.000497      0.000241     -0.000736
     -0.93330      7.93608      1.59906         0.000020     -0.000127     -0.000203
     -2.64135     -1.42430      8.05260        -0.000188     -0.000108     -0.000131
     -1.76245     -0.34201      5.64035         0.000229     -0.000529      0.000900
     -0.87780      0.74223      8.04974        -0.000400      0.000370     -0.000023
      4.39323     -0.02788      4.84395        -0.000062      0.000088     -0.000104
      5.27321      1.05598      2.39902         0.000686     -0.000651      0.001579
      2.65236     -2.12696      4.86373         0.000195     -0.000214     -0.000503
      2.65956      1.43217      1.60589        -0.000447      0.000198      0.000473
      3.52583     -1.09847      7.23525         0.000188      0.000196     -0.000200
      4.35819      7.17454      3.21539         0.000135     -0.000378     -0.000099
      0.90857     -0.71302      6.44343         0.000263      0.000135     -0.000262
      1.77414      0.35719      4.04851         0.000125     -0.000178      0.000298
     -3.55806      4.71614      8.83595         0.000413     -0.000114      0.001420
     -0.04713      5.41452      7.24073        -0.001079      0.001003     -0.000390
      7.02056      3.18596      2.42402        -0.001047      0.000337     -0.000660
      1.74790      3.94461      0.79619        -0.000788      0.000331     -0.000231
     -0.00455      1.81479      5.64718         0.000639     -0.000440     -0.000056
      0.01847     -1.80165      4.05150         0.000951     -0.001058     -0.000028
      1.76340      0.35200      8.84066         0.000039     -0.000071      0.001189
      5.27707      1.05989      7.22797         0.000120     -0.000303      0.001188
      3.54163     -1.09003      2.42568        -0.000273      0.000884     -0.001104
      5.22737      8.25233      0.78180         0.000509     -0.000244      0.001281
      3.47846      6.09545      5.64018         0.000352     -0.000204      0.000341
      3.51553      2.49617      4.04956         0.001192     -0.000661     -0.001700
     -0.88337      2.55488      8.84886        -0.000904     -0.000169      0.001109
     -0.85906     -1.08389      7.24531        -0.000264      0.000394      0.000187
      0.82721      4.69483      4.03984         0.000732      0.000174     -0.000348
      6.15576      0.33330      4.02707        -0.001413      0.000284     -0.001593
     -2.69700      3.98429      5.64973         0.001429      0.000656     -0.000996
      2.63973      3.21829      7.21899        -0.001267      0.000085      0.001249
      4.39782      1.77091      0.80249        -0.000961      0.000209     -0.000662
      2.65034     -0.35685      5.65310         0.000236     -0.000635     -0.000330
      0.89189      1.07209      2.42436         0.000695      0.000244     -0.001217
     -0.93557      6.13613      0.77001         0.000375     -0.000240      0.000880
      4.41082     -1.84883      8.85201        -0.000151      0.000381      0.001348
      4.38001      5.35606      2.42553        -0.000461     -0.000294     -0.001365
 -----------------------------------------------------------------------------------
    total drift:                               -0.000579      0.002106     -0.000164
```

### From the stresses to their changes

With a finite basis, VASP's normal stresses carry an offset, which its energies don't, and which falls as one over the volume. It can be read from any strain that changes the volume, provided that both its cells settled and stayed in the same state. Between the two signs, Simpson's rule gives the work per volume as (σ₊ + 4σ₀ + σ₋)·ε/3, and the excess of that over the rise in energy per volume, divided by the change in relative volume, is the offset.

| strain | work (MPa) | rise in energy (MPa) | change in relative volume | offset (GPa) |
| --- | --- | --- | --- | --- |
| 1 | 5.42 | -1.66 | 0.020 | 0.354 |
| 2 | 5.71 | -1.05 | 0.020 | 0.338 |
| 3 | 5.66 | -1.33 | 0.020 | 0.349 |

Their median, 0.349 GPa, times the unstrained volume over the cell's own, is taken off every normal stress from here on. The values span 0.016 GPa. That leaves the unstrained cell with a stress of -0.025 0.026 -0.009 0.018 0.006 -0.003 GPa.

Strain 1. Less the offset, the relaxed stress is 3.706 0.904 1.152 -0.140 -0.264 0.118 GPa, and the opposite strain's -4.077 -0.905 -1.275 0.205 0.364 -0.163. Half their difference is 3.891 0.905 1.214 -0.172 -0.314 0.141 GPa. From the first points, with the atoms clamped, it is 3.950 0.913 1.235 -0.180 -0.331 0.148 GPa. The atoms relaxed away from where the strain put them. Taking half the difference between the two signs, the root mean square and the largest shift of each element are, in mÅ: O 1.3 and 3.2; K 2.1 and 3.2; Nb 5.2 and 7.9; Ru 2.6 and 3.7; Ta 2.7 and 3.6.

Strain 2. Less the offset, the relaxed stress is 0.853 3.595 1.059 0.269 0.055 -0.024 GPa, and the opposite strain's -0.954 -4.082 -1.221 -0.418 -0.049 0.022. Half their difference is 0.903 3.838 1.140 0.343 0.052 -0.023 GPa. From the first points, with the atoms clamped, it is 0.921 4.006 1.189 0.404 0.054 -0.024 GPa. The atoms relaxed away from where the strain put them. Taking half the difference between the two signs, the root mean square and the largest shift of each element are, in mÅ: O 4.1 and 9.1; K 3.5 and 4.5; Nb 13.8 and 16.0; Ru 5.5 and 6.9; Ta 6.2 and 9.3.

Strain 3. Less the offset, the relaxed stress is 1.110 1.122 3.409 -0.134 0.189 -0.085 GPa, and the opposite strain's -1.286 -1.175 -3.773 0.271 -0.303 0.134. Half their difference is 1.198 1.149 3.591 -0.202 0.246 -0.110 GPa. From the first points, with the atoms clamped, it is 1.238 1.184 3.689 -0.231 0.282 -0.125 GPa. The atoms relaxed away from where the strain put them. Taking half the difference between the two signs, the root mean square and the largest shift of each element are, in mÅ: O 2.4 and 7.1; K 2.7 and 4.0; Nb 13.4 and 17.2; Ru 6.8 and 10.9; Ta 5.4 and 7.3.

Strain 4. Less the offset, the relaxed stress is -0.304 0.520 -0.401 2.068 -0.194 0.085 GPa, and the opposite strain's 0.208 -0.620 0.261 -2.046 0.166 -0.074. Half their difference is -0.256 0.570 -0.331 2.057 -0.180 0.080 GPa. From the first points, with the atoms clamped, it is -0.271 0.602 -0.348 2.095 -0.190 0.084 GPa. The atoms relaxed away from where the strain put them. Taking half the difference between the two signs, the root mean square and the largest shift of each element are, in mÅ: O 2.0 and 3.7; K 2.8 and 4.7; Nb 8.2 and 9.3; Ru 4.0 and 5.0; Ta 3.7 and 4.8.

Strain 5. Less the offset, the relaxed stress is -0.585 0.071 0.280 -0.118 2.111 -0.247 GPa, and the opposite strain's 0.378 -0.072 -0.484 0.225 -2.141 0.259. Half their difference is -0.482 0.071 0.382 -0.172 2.126 -0.253 GPa. From the first points, with the atoms clamped, it is -0.499 0.076 0.418 -0.190 2.176 -0.271 GPa. The atoms relaxed away from where the strain put them. Taking half the difference between the two signs, the root mean square and the largest shift of each element are, in mÅ: O 2.0 and 4.9; K 2.7 and 4.3; Nb 11.6 and 14.6; Ru 6.0 and 8.7; Ta 4.7 and 5.9.

Strain 6. Less the offset, the relaxed stress is 0.161 -0.025 -0.210 0.104 -0.255 1.674 GPa, and the opposite strain's -0.259 0.046 0.155 -0.060 0.266 -1.680. Half their difference is 0.210 -0.035 -0.182 0.082 -0.261 1.677 GPa. From the first points, with the atoms clamped, it is 0.217 -0.039 -0.190 0.084 -0.271 1.689 GPa. The atoms relaxed away from where the strain put them. Taking half the difference between the two signs, the root mean square and the largest shift of each element are, in mÅ: O 0.9 and 1.6; K 2.4 and 5.4; Nb 2.8 and 3.4; Ru 1.6 and 1.9; Ta 1.7 and 2.0.

### Checks

The energies give a second estimate of each strain's stiffness, ε·Cε/|ε|², which owes nothing to the stresses. It can be much noisier, since the number of plane waves changes in steps with the cell, and so is only a check against gross errors. The sag is the work done on a cell, by the trapezoid rule, less its rise in energy, as a mean over the two signs. It is near zero if the response is linear, and large if the atoms or electrons fell into another state.

| strain | stiffness from the stresses (GPa) | from the energies (GPa) | mean sag (meV/atom) | largest shift of an atom (mÅ) | largest stress that the fit misses (GPa) |
| --- | --- | --- | --- | --- | --- |
| 1 | 389.1 | 388.9 | 0.001 | 9.5 | 0.008 |
| 2 | 383.8 | 389.9 | -0.023 | 29.3 | 0.025 |
| 3 | 359.1 | 363.8 | -0.018 | 33.0 | 0.013 |
| 4 | 137.1 | 137.7 | -0.005 | 15.8 | 0.017 |
| 5 | 141.7 | 142.7 | -0.008 | 26.9 | 0.004 |
| 6 | 111.8 | 111.6 | 0.002 | 5.4 | 0.006 |

To test the strain's size, strain 6 was repeated at half of it.

For ε₆ = 0.75%, the points were:

```
point 1
DAV:  23    -0.850384062955E+03   -0.14760E-06   -0.15672E-06  7840   0.858E-03
   1 F= -.85038406E+03 E0= -.85038406E+03  d E =-.975627E-78  mag=    -0.0000
  in kB      -4.25456    -3.50117    -2.39741    -8.41065    -0.60907     1.29373
  largest force 14.9 meV/Å
point 2
DAV:   5    -0.850384162529E+03    0.27027E-05   -0.29367E-05 16384   0.212E-02
   1 F= -.85038416E+03 E0= -.85038416E+03  d E =-.964299E-17  mag=    -0.0000
  in kB      -4.23907    -3.53867    -2.44516    -8.35572    -0.60569     1.25473
  largest force 7.3 meV/Å
point 3
DAV:   5    -0.850384146433E+03    0.76562E-06   -0.17861E-05 13288   0.157E-02
   1 F= -.85038415E+03 E0= -.85038415E+03  d E =-.648220E-12  mag=    -0.0000
  in kB      -4.22124    -3.53809    -2.44626    -8.34241    -0.60251     1.24159
  largest force 4.7 meV/Å
point 4
DAV:   5    -0.850384159395E+03    0.21874E-05   -0.10563E-05 10376   0.115E-02
   1 F= -.85038416E+03 E0= -.85038416E+03  d E =-.511760E-55  mag=    -0.0000
  in kB      -4.23059    -3.53352    -2.44464    -8.34897    -0.60152     1.24596
  largest force 5.0 meV/Å
point 5
DAV:  14    -0.850384156951E+03   -0.99608E-08   -0.91928E-08  6768   0.179E-03
   1 F= -.85038416E+03 E0= -.85038416E+03  d E =-.256740E-24  mag=    -0.0000
  in kB      -4.24654    -3.53560    -2.44525    -8.36609    -0.60281     1.25523
  largest force 5.0 meV/Å
point 6
DAV:  14    -0.850384165530E+03   -0.68030E-08   -0.71214E-08  6696   0.163E-03
   1 F= -.85038417E+03 E0= -.85038417E+03  d E =-.418305E-24  mag=    -0.0000
  in kB      -4.23382    -3.53609    -2.44603    -8.35452    -0.60262     1.24827
  largest force 2.2 meV/Å
point 7
DAV:  14    -0.850384165547E+03   -0.69122E-09   -0.43904E-09  6456   0.321E-04
   1 F= -.85038417E+03 E0= -.85038417E+03  d E =-.475593E-24  mag=    -0.0000
  in kB      -4.23379    -3.53581    -2.44581    -8.35458    -0.60266     1.24844
  largest force 1.0 meV/Å
```

For ε₆ = −0.75%, the points were:

```
point 1
DAV:  23    -0.850384136755E+03    0.23775E-06   -0.31519E-06  7968   0.103E-02
   1 F= -.85038414E+03 E0= -.85038414E+03  d E =-.263550E-14  mag=    -0.0000
  in kB      -2.12715    -3.94104    -4.33807     8.47275     0.23323    -1.41291
  largest force 14.3 meV/Å
point 2
DAV:   5    -0.850384228037E+03    0.22069E-05   -0.28926E-05 16680   0.201E-02
   1 F= -.85038423E+03 E0= -.85038423E+03  d E =-.549257E-66  mag=    -0.0000
  in kB      -2.12569    -3.88777    -4.27661     8.41609     0.22730    -1.37183
  largest force 6.8 meV/Å
point 3
DAV:   5    -0.850384210065E+03    0.88838E-06   -0.20622E-05 14312   0.175E-02
   1 F= -.85038421E+03 E0= -.85038421E+03  d E =-.897707E-53  mag=    -0.0000
  in kB      -2.14331    -3.89140    -4.27518     8.40103     0.22276    -1.35782
  largest force 4.6 meV/Å
point 4
DAV:   5    -0.850384225600E+03    0.22220E-05   -0.14257E-05 11312   0.126E-02
   1 F= -.85038423E+03 E0= -.85038423E+03  d E =-.845289E-40  mag=    -0.0000
  in kB      -2.13957    -3.89230    -4.27427     8.40705     0.22201    -1.35850
  largest force 4.9 meV/Å
point 5
DAV:  14    -0.850384226004E+03   -0.90949E-08   -0.92321E-08  6728   0.179E-03
   1 F= -.85038423E+03 E0= -.85038423E+03  d E =-.597482E-24  mag=    -0.0000
  in kB      -2.11776    -3.89151    -4.27043     8.42595     0.22206    -1.37084
  largest force 4.7 meV/Å
point 6
DAV:  14    -0.850384237228E+03   -0.60609E-08   -0.70638E-08  6672   0.171E-03
   1 F= -.85038424E+03 E0= -.85038424E+03  d E =-.412741E-23  mag=    -0.0000
  in kB      -2.12813    -3.88954    -4.26838     8.41406     0.22186    -1.36344
  largest force 2.3 meV/Å
point 7
DAV:  14    -0.850384237243E+03   -0.19572E-08   -0.24516E-09  6456   0.304E-04
   1 F= -.85038424E+03 E0= -.85038424E+03  d E =-.504341E-23  mag=    -0.0000
  in kB      -2.12789    -3.88947    -4.26830     8.41406     0.22187    -1.36355
  largest force 1.5 meV/Å
```

Less the offset, the relaxed stress is 0.074 0.004 -0.105 0.060 -0.125 0.835 GPa, and the opposite strain's -0.137 0.040 0.077 -0.022 0.136 -0.841. Half their difference is 0.105 -0.018 -0.091 0.041 -0.131 0.838 GPa. Doubled, that is 0.211 -0.035 -0.182 0.082 -0.261 1.677 GPa, against the whole strain's 0.210 -0.035 -0.182 0.082 -0.261 1.677. The difference has a part of 0.0000 GPa that is common to the three normal stresses, and at most 0.0005 GPa besides. The first is read as noise in the pressure, which any strain would have, and over a normal strain of 1% it is 0.00 GPa in a constant. The second holds noise as well as any curvature, and over the whole strain's smallest component, 1.5%, it is 0.04 GPa.

### The tensor

A least-squares fit of a tensor with the crystal's symmetry to all these stresses has 15 to spare. It leaves at most 2.53 GPa unexplained in a constant, and a standard deviation of 0.94 GPa. With the atoms relaxed it is, in GPa:

```
   389.1     90.4    120.6    -17.1    -31.9     14.0
    90.4    383.8    114.4     36.9      4.9     -2.3
   120.6    114.4    359.1    -21.5     25.2    -11.8
   -17.1     36.9    -21.5    137.1    -11.7      5.4
   -31.9      4.9     25.2    -11.7    141.7    -17.1
    14.0     -2.3    -11.8      5.4    -17.1    111.8
```

With the atoms clamped it is:

```
   395.0     91.7    123.7    -18.0    -33.2     14.6
    91.7    400.6    118.7     40.2      5.2     -2.6
   123.7    118.7    368.9    -23.1     28.0    -12.6
   -18.0     40.2    -23.1    139.7    -12.7      5.6
   -33.2      5.2     28.0    -12.7    145.1    -18.1
    14.6     -2.6    -12.6      5.6    -18.1    112.6
```

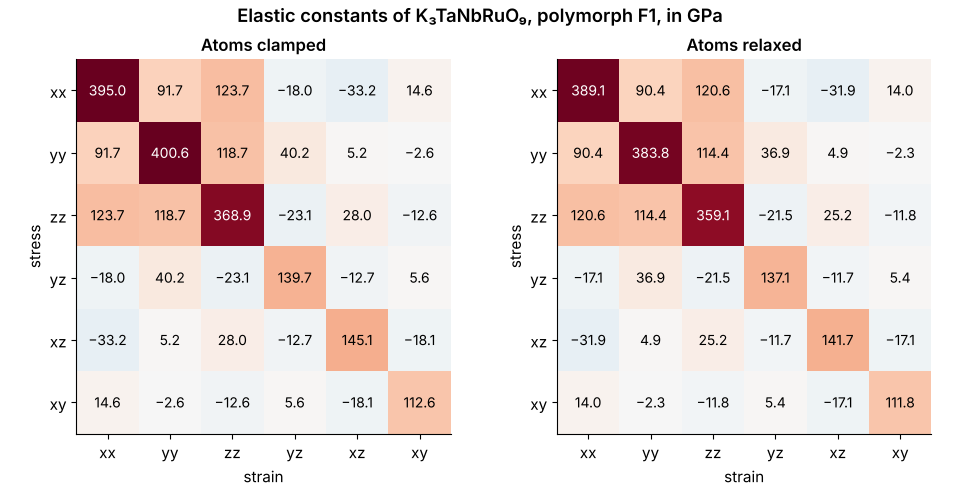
The elastic constants of polymorph F1 in GPa, with the atoms carried along by the strain (left) and after they relax (right). The atoms' own relaxation lowers the six diagonal constants by 1 to 4%.

The error bar of a constant is taken as the root of the summed squares of the fit's scatter and the change with the size of the strain, which is √(0.94² + 0.04²) = 0.94 GPa. A constant with an index of 1, 2 or 3 also has the noise in the pressure, which makes √(0.94² + 0.00²) = 0.94 GPa. It covers those alone, as far as the runs here test them. It leaves out the k-mesh, which wasn't tested, the cutoff, the Fourier grids, the limit on forces, the stress left in the unstrained cell, the functional's error and the effect of temperature.

A crystal is mechanically stable if every strain costs energy, which needs all six eigenvalues to be positive in Kelvin's form, where each shear's row and column is multiplied by √2. They are 206.6, 207.6, 208.1, 346.3, 350.4 and 594.4 GPa. It is mechanically stable, since the tensor's least eigenvalue is 206.6 GPa, for a strain in the proportions ε₂ = −0.58, ε₃ = 0.55, ε₄ = 1, ε₅ = 0.06, ε₆ = 0.06. This tests uniform strains only. The atoms relax within each strained cell's own size and symmetry, so an unstable vibration need not show.

### A polycrystal's moduli

The compliance is the tensor's inverse. In 1/TPa it is:

```
    3.08    -0.51    -0.92     0.47     0.87    -0.38
   -0.51     3.08    -0.86    -1.04    -0.15     0.07
   -0.92    -0.86     3.46     0.59    -0.70     0.33
    0.47    -1.04     0.59     7.79     0.65    -0.30
    0.87    -0.15    -0.70     0.65     7.55     0.94
   -0.38     0.07     0.33    -0.30     0.94     9.19
```

Voigt's bound gives every grain the same strain. With A = C₁₁ + C₂₂ + C₃₃ = 1132.1, B = C₁₂ + C₁₃ + C₂₃ = 325.4 and D = C₄₄ + C₅₅ + C₆₆ = 390.7 GPa, the bulk modulus is (A + 2B)/9 = 198.1 GPa and the shear modulus (A − B + 3D)/15 = 131.9 GPa. Reuss's bound gives every grain the same stress. The same sums of the compliance are A′ = 9.62, B′ = -2.29 and D′ = 24.52 per TPa, so the bulk modulus is 1/(A′ + 2B′) = 198.1 GPa and the shear modulus 15/(4A′ − 4B′ + 3D′) = 123.7 GPa.

Hill's means of the two bounds are K = 198.1 GPa and G = 127.8 GPa. Young's modulus is then 9KG/(3K + G) = 315.6 GPa, and Poisson's ratio (3K − 2G)/(6K + 2G) = 0.234. The universal index of anisotropy comes from the ratios of the bounds, as 5 × 131.911/123.742 + 198.098/198.072 − 6 = 0.33, where an isotropic solid has 0.

Pugh's ratio K/G is 1.55. The larger it is, the more easily the crystal shears for its resistance to compression.

### How it depends on direction

Written with four indices, C_ijkl is the entry of Voigt's matrix, and S_ijkl is that of the compliance above, halved for each of its two pairs of indices that is a shear. Along a unit vector n, Young's modulus is 1/(S_ijkl n_i n_j n_k n_l), and the linear compressibility, by which a pressure shortens that direction, is S_ijkk n_i n_j. The shear modulus and Poisson's ratio also depend on a second direction at right angles, so the table has their ranges. The squares of the three sound speeds are the eigenvalues of C_ijkl n_j n_l over the density. The directions are those of the conventional cell.

| direction | Young's modulus (GPa) | linear compressibility (1/TPa) | shear modulus (GPa) | Poisson's ratio | sound speeds (km/s) |
| --- | --- | --- | --- | --- | --- |
| [1 0 0] | 324.9 | 1.65 | 104.0 to 140.5 | 0.13 to 0.33 | 4.26, 5.03, 8.30 |
| [0 1 0] | 318.0 | 1.71 | 103.9 to 140.9 | 0.13 to 0.33 | 4.26, 5.04, 8.19 |
| [0 0 1] | 290.2 | 1.68 | 103.4 to 175.2 | 0.11 to 0.40 | 4.25, 5.53, 7.94 |
| [1 1 0] | 289.8 | 1.69 | 103.6 to 173.7 | 0.11 to 0.40 | 4.25, 5.51, 7.92 |
| [1 −1 0] | 265.9 | 1.67 | 141.0 to 142.7 | 0.27 to 0.28 | 5.11, 5.15, 7.68 |
| [1 0 1] | 405.0 | 1.68 | 103.4 to 103.8 | 0.16 | 4.25, 4.26, 8.68 |
| [1 0 −1] | 374.5 | 1.66 | 103.8 to 114.1 | 0.15 to 0.23 | 4.26, 4.51, 8.58 |
| [0 1 1] | 276.0 | 1.68 | 117.6 to 162.1 | 0.19 to 0.35 | 4.64, 5.39, 7.80 |
| [0 1 −1] | 272.5 | 1.70 | 127.4 to 148.9 | 0.23 to 0.31 | 4.87, 5.19, 7.78 |
| [1 1 1] | 289.1 | 1.69 | 103.8 to 173.6 | 0.11 to 0.40 | 4.26, 5.51, 7.91 |
| [1 1 −1] | 290.5 | 1.68 | 119.8 to 141.8 | 0.21 to 0.30 | 4.71, 5.03, 8.01 |
| [1 −1 1] | 323.7 | 1.69 | 103.9 to 138.3 | 0.13 to 0.32 | 4.26, 4.98, 8.26 |
| [1 −1 −1] | 324.7 | 1.66 | 103.8 to 140.3 | 0.13 to 0.33 | 4.26, 5.01, 8.29 |

Over all directions, given as Cartesian unit vectors, Young's modulus runs from 263.8 GPa along (0.25, 0.85, -0.46) to 408.2 GPa along (0.89, 0.18, -0.41), and the linear compressibility runs from 1.65 per TPa along (0.98, -0.04, -0.21) to 1.71 per TPa along (0.08, 0.98, 0.19). The shear modulus runs from 103.3 to 175.2 GPa, and Poisson's ratio from 0.11 to 0.40.

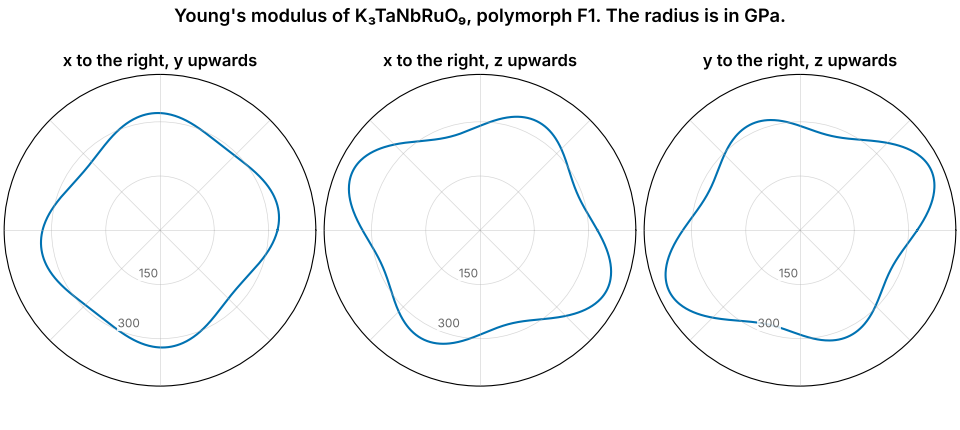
Young's modulus of polymorph F1 along each direction in the three Cartesian planes. An isotropic solid would give three equal circles. Over all directions, in these planes or not, it runs from 263.8 to 408.2 GPa.

### Sound and the Debye temperature

With the standard atomic masses, the cell's 2544.84 u in 738.25 Å³ make a density ρ of 5.724 g/cm³. In a polycrystal the longitudinal speed is √((K + 4G/3)/ρ) = 8.024 km/s and the transverse √(G/ρ) = 4.726 km/s. With these as v_l and v_t, Debye's mean speed is v = [(2/v_t³ + 1/v_l³)/3]^(−1/3) = 5.237 km/s. Averaging the single crystal's own 1/v³ over directions gives 5.204 km/s instead. With 60 atoms in the cell, Debye's wave number is k_D = (6π² N/V)^(1/3) = 1.6884 per Å, and the Debye temperature is ħ k_D v/k_B = 675 K. It governs the lattice's heat capacity at low temperatures, and ignores the optical branches.

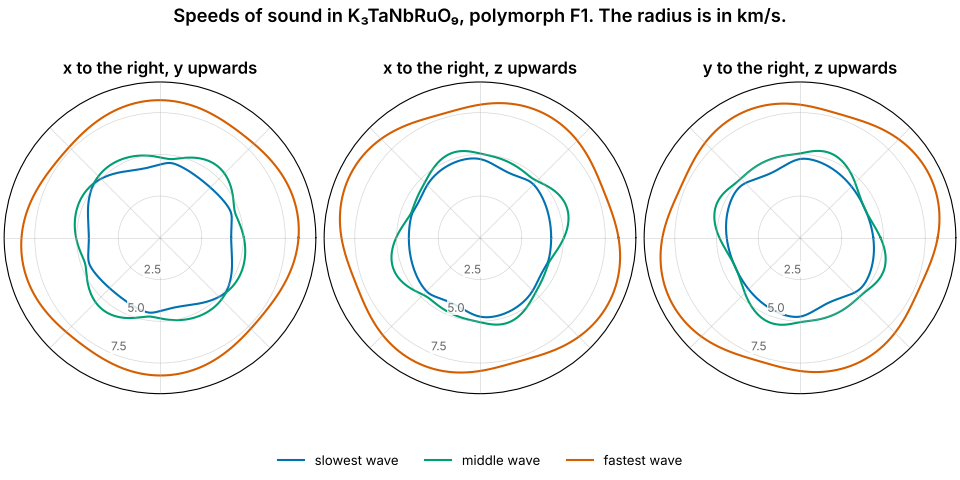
The phase speeds of the three sound waves of polymorph F1 along each direction in the three Cartesian planes. In these planes the slowest falls to 4.25 km/s, and the fastest reaches 8.64 km/s.

For error bars, the working above was repeated on 1,000 tensors. In each, every independent constant was shifted by a Gaussian draw with a standard deviation of 0.94 GPa. The noise in the pressure, 0.00 GPa, was drawn once for all the constants whose indices are both at most 3, and separately for each that has one such index. Half the range that holds the middle 68% of the results gives K = 198.1 ± 0.4 GPa, G = 127.8 ± 0.4 GPa, a Young's modulus of 315.6 ± 0.8 GPa, a Poisson's ratio of 0.234 ± 0.001, a longitudinal speed of 8.02 ± 0.01 km/s, a transverse speed of 4.73 ± 0.01 km/s and a Debye temperature of 675 ± 1 K. These leave out the uncertainty of Hill's mean itself, which the bounds put within ±0.0 GPa for K and ±4.1 GPa for G.

### Films

A film that is held to a substrate has an equal strain e in its plane and no stress on its faces. Its energy per volume is M e², where M is the plane's biaxial modulus, and its strain along the normal is proportional to e. The tensor gives these for the low-index planes:

| plane | biaxial modulus (GPa) | normal strain over e | energy at a misfit of 2% (meV/atom) |
| --- | --- | --- | --- |
| (1 0 0) | 377.5 | -0.72 | 11.6 |
| (0 1 0) | 484.3 | -0.38 | 14.9 |
| (0 0 1) | 389.6 | -0.69 | 12.0 |
| (1 1 0) | 392.8 | -0.68 | 12.1 |
| (1 0 1) | 410.7 | -0.62 | 12.6 |
| (1 0 −1) | 477.3 | -0.38 | 14.7 |
| (1 −1 0) | 366.0 | -0.76 | 11.2 |
| (0 1 1) | 413.8 | -0.62 | 12.7 |
| (0 1 −1) | 381.3 | -0.73 | 11.7 |
| (1 1 1) | 400.0 | -0.66 | 12.3 |
| (1 1 −1) | 402.0 | -0.65 | 12.3 |
| (1 −1 1) | 440.4 | -0.52 | 13.5 |
| (1 −1 −1) | 400.5 | -0.65 | 12.3 |

### How far to trust it

These are the constants of a perfect crystal at 0 K without vibrations. Warming usually softens a crystal, and pores soften a polycrystal much more. No error bar here covers the functional's own error. The cell has no centre of inversion, so a strain may polarise it. These constants are at zero electric field, and the sound speeds leave out the stiffening that such a polarisation would bring.

## Compression and biaxial strain of K3TaNbRuO9, polymorph F1

The elastic constants hold for small strains. These calculations go further, to see how the crystal stiffens under pressure, which of its bonds give way, and what it would cost to hold it to a substrate. They also follow its gap.

This polymorph has several orderings, and the values are for one of them: S67, 60 atoms in P1, standing for 50% of the weight at 300 K.

### The set-up

The settings and the unstrained structure are those of the elastic constants: VASP with plane waves up to 600 eV and r²SCAN+rVV10 with a Hubbard U of 1.8 eV on Ru's d shell (fitted to HSE06's moment), in a cell of 60 atoms with a 3×3×2 k-mesh. There is no spin–orbit coupling. The spins are in the lowest collinear order that fits this cell. A larger cell may hold a lower one. Normal stresses first have the finite basis's offset taken off, which the strained cells put at 0.349 GPa, with tension positive, times the unstrained volume over the cell's own. The unstrained cell keeps a stress of -0.025 0.026 -0.009 0.018 0.006 -0.003 GPa, with tension positive and in the order xx, yy, zz, yz, xz, xy. All pressures, stresses and energies here are counted from the unstrained cell's. A gap is the least over the k-mesh and the two k-points at which an earlier k-mesh had its band edges, so an edge that moved elsewhere, or to another k-point that was equivalent before the strain, would be missed. That earlier run had no U, so the true gap may be smaller even at rest. The k-points are in the calculated cell's reciprocal vectors. A relaxation starts from a guess in the open learned potential PET-OMat, as far as that stays near the start, and DFT takes it to forces under 10 meV/Å, or 20 after eight points. One that doesn't get there may end by repeating its best geometry. For each point the listings have VASP's last cycle, its energy in eV and its stress, and then the largest force. The stress is in kbar, in the order xx, yy, zz, xy, yz, zx, and is positive in compression, so a tenth of the mean of the first three is a pressure in GPa. The unstrained cell's last point was:

```
DAV:  14    -0.850398757269E+03    0.51659E-09   -0.39741E-09  6810   0.321E-04
   1 F= -.85039876E+03 E0= -.85039876E+03  d E =-.502115E-24  mag=    -0.0000
  in kB      -3.24552    -3.75795    -3.40357     0.02805    -0.18241    -0.05697
```

The levels, in eV, are:

```
on the mesh  k = 0.0000 0.0000 0.5000  spin 1  highest filled 4.9728  lowest empty 6.3610
on the mesh  k = 0.0000 0.0000 0.0000  spin 2  highest filled 4.7446  lowest empty 6.3461
at an edge   k = 0.0000 0.0000 0.0000  spin 1  highest filled 4.9716  lowest empty 6.3904
at an edge   k = 0.0000 0.0000 0.0000  spin 2  highest filled 4.7446  lowest empty 6.3460
```

The gap is 6.3460 − 4.9728 = 1.3732 eV.

### Under pressure

At each pressure the cell and the atoms relax to the least enthalpy, E + PV. The cell keeps its atoms and whatever symmetry it has, so a transition that needs a larger or less symmetric one would not show. Space groups are those found within 0.01 Å.

At a target of 2.00 GPa the points were:

```
point 1
DAV:  23    -0.850354384851E+03   -0.48344E-06   -0.23186E-06  7920   0.974E-03
   1 F= -.85035438E+03 E0= -.85035438E+03  d E =-.104993E-11  mag=    -0.0000
  in kB      16.54363    16.05808    16.14401     0.10303    -0.05345    -0.20775
  largest force 50.2 meV/Å
point 2
DAV:   7    -0.850354542335E+03   -0.27287E-05   -0.79641E-06 10440   0.129E-02
   1 F= -.85035454E+03 E0= -.85035454E+03  d E =-.299355E-78  mag=    -0.0000
  in kB      16.55860    16.04334    16.47836    -0.00258    -0.22870     0.00475
  largest force 18.6 meV/Å
point 3
DAV:   6    -0.850353871658E+03   -0.13747E-05   -0.26883E-06  7856   0.979E-03
   1 F= -.85035387E+03 E0= -.85035387E+03  d E =-.390738E-16  mag=    -0.0000
  in kB      16.68381    16.16158    16.61074    -0.00349    -0.23630     0.00989
  largest force 5.6 meV/Å
```

The last point's cell, positions and forces are:

```
  volume of cell :      731.08
      direct lattice vectors                 reciprocal lattice vectors
     8.798832266 -0.000118607  0.001535740     0.113642704  0.023251167  0.051877417
    -1.759746578  8.622015193 -0.009436798    -0.000007469  0.116037284  0.051751651
    -3.521192460 -4.299906726  9.640720532    -0.000018110  0.000109879  0.103769080

 POSITION                                       TOTAL-FORCE (eV/Angst)
 -----------------------------------------------------------------------------------
      4.40055     -0.00850      9.62504        -0.000622      0.001035     -0.001726
      2.62095      5.03802      3.22239         0.000921     -0.001453      0.001465
      0.00127      1.78842      0.79702        -0.000229      0.001820      0.000816
     -2.64198      5.73100      6.41342         0.001042     -0.002044     -0.001722
      6.13620      2.14464      0.00153        -0.000130      0.000763      0.000188
      0.01240     -1.79772      8.85448        -0.000935      0.000799      0.000372
      4.39586      3.57077      1.59879         0.000130     -0.000225      0.000261
      0.92728      2.89021      8.00263         0.003656      0.001868     -0.000469
      1.76168      3.95643      5.63848         0.000825     -0.000757      0.003904
      2.64223      4.99435      8.00283        -0.001212     -0.003682     -0.000544
     -0.92994      4.31580      4.83951        -0.000290     -0.000939     -0.000549
     -0.00697      5.39619      2.40844         0.001177     -0.001068     -0.002873
     -2.64529      2.18081      4.82532         0.001157      0.001582      0.000432
      6.16065      5.74185      1.59723         0.000701     -0.000071     -0.000625
     -1.76523      3.25479      7.20251         0.000212      0.001044     -0.001492
      0.87178      2.89387      3.22455         0.001946     -0.001059      0.000989
      4.39948      3.59508      6.41699        -0.002902      0.000402      0.001986
      5.27648      4.66084      4.03204         0.002502     -0.000772      0.001164
      4.40509      0.02756      0.00406        -0.000731     -0.000171      0.000041
     -0.87659      0.72438      3.21087         0.001133     -0.000523      0.000238
      3.52825      6.10854      0.79361        -0.001899     -0.000446      0.001628
      2.64335      1.44623      6.41980        -0.000957      0.001595      0.001355
     -2.62256      2.16745      9.62141        -0.001591      0.001075     -0.001549
      3.52268      2.52143      8.80579        -0.004010      0.003059     -0.002410
     -0.87103      7.90380      1.59357        -0.000311     -0.001094     -0.000618
     -2.64352     -1.44061      8.02524        -0.001078      0.000291      0.000109
     -1.75989     -0.35383      5.62137        -0.000136      0.000152     -0.000024
     -0.86899      0.73229      8.02253        -0.000701      0.000043     -0.000297
      4.37779      0.00625      4.82899        -0.001639     -0.001888      0.000407
      5.26384      1.09270      2.39097         0.000244     -0.000204     -0.000531
      2.62872     -2.10080      4.84757         0.000271      0.000090     -0.000538
      2.66296      1.44663      1.60032         0.000142     -0.000314      0.000218
      3.50531     -1.06858      7.21070        -0.000895     -0.000326     -0.001398
      4.39684      7.18475      3.20515         0.001400     -0.001145      0.000051
      0.90123     -0.70505      6.42128         0.001187     -0.000734     -0.001171
      1.77226      0.36848      4.03647         0.000911     -0.002317      0.000471
     -3.51231      4.67386      8.80778         0.000152      0.002467      0.001706
     -0.00262      5.39458      7.21971        -0.000440      0.000418     -0.000268
      7.02443      3.22803      2.41711         0.001980      0.000086     -0.000232
      1.77241      3.94469      0.79479        -0.000684      0.000574     -0.000263
      0.00765      1.80862      5.62801        -0.001891     -0.000352     -0.000705
      0.00231     -1.79422      4.03664         0.001166     -0.000962     -0.001669
      1.76046      0.36485      8.81242        -0.002348     -0.000565      0.001879
      5.26891      1.09539      7.20617         0.002111     -0.001884      0.000274
      3.52336     -1.06116      2.41823         0.000043     -0.002125     -0.000042
      5.27078      8.26603      0.77929        -0.000316      0.000272      0.001280
      3.51369      6.10300      5.62118        -0.000544      0.001881     -0.000769
      3.52078      2.51638      4.03465         0.001038     -0.001255     -0.003175
     -0.86292      2.54241      8.81692        -0.000714      0.000721      0.001013
     -0.86235     -1.08815      7.22469        -0.000380      0.001041      0.001473
      0.86103      4.68756      4.03269        -0.001004      0.002048      0.000333
      6.13831      0.37890      4.01619         0.000847     -0.000714     -0.000373
     -2.65970      3.95278      5.62971        -0.000128      0.000291      0.000162
      2.65754      3.22519      7.19723         0.000913     -0.000315     -0.000958
      4.39773      1.79766      0.80162         0.000249     -0.000117      0.000306
      2.63822     -0.33416      5.63448         0.000234      0.001539      0.000484
      0.89651      1.07683      2.41676        -0.000070      0.000649     -0.000378
     -0.88479      6.10824      0.77052         0.000742     -0.000200      0.002086
      4.38242     -1.81042      8.82115        -0.000118      0.001722      0.001379
      4.40494      5.37245      2.41557        -0.000126      0.000397     -0.001100
 -----------------------------------------------------------------------------------
    total drift:                                0.002985      0.011556      0.005826
```

The levels, in eV, are:

```
on the mesh  k = 0.0000 0.0000 0.5000  spin 1  highest filled 5.1010  lowest empty 6.4855
on the mesh  k = 0.0000 0.0000 0.0000  spin 2  highest filled 4.8552  lowest empty 6.4727
at an edge   k = 0.0000 0.0000 0.0000  spin 1  highest filled 5.0992  lowest empty 6.5168
at an edge   k = 0.0000 0.0000 0.0000  spin 2  highest filled 4.8553  lowest empty 6.4726
```

The gap is 6.4726 − 5.1010 = 1.3716 eV.

At a target of 5.00 GPa the points were:

```
point 1
DAV:  23    -0.850136146926E+03   -0.78022E-06   -0.29785E-06  8040   0.111E-02
   1 F= -.85013615E+03 E0= -.85013615E+03  d E =-.199218E-19  mag=    -0.0000
  in kB      46.38347    45.94402    45.63506     0.21081     0.12985    -0.42621
  largest force 118.6 meV/Å
point 2
DAV:   8    -0.850138376041E+03   -0.27016E-05   -0.13657E-05 12832   0.222E-02
   1 F= -.85013838E+03 E0= -.85013838E+03  d E =-.329546E-18  mag=    -0.0000
  in kB      46.31070    45.78474    46.39869    -0.06307    -0.32443     0.12613
  largest force 39.6 meV/Å
point 3
DAV:   7    -0.850135004659E+03   -0.13800E-05   -0.28836E-06  7656   0.986E-03
   1 F= -.85013500E+03 E0= -.85013500E+03  d E =-.337576E-15  mag=    -0.0000
  in kB      46.61788    46.09282    46.59014    -0.01912    -0.26386     0.04664
  largest force 8.7 meV/Å
```

The last point's cell, positions and forces are:

```
  volume of cell :      721.01
      direct lattice vectors                 reciprocal lattice vectors
     8.758220057 -0.000186095  0.001730076     0.114168653  0.023361222  0.052115019
    -1.751690980  8.582161508 -0.009624485    -0.000007794  0.116577480  0.051993369
    -3.504686113 -4.280210493  9.596393673    -0.000020591  0.000112707  0.104248563

 POSITION                                       TOTAL-FORCE (eV/Angst)
 -----------------------------------------------------------------------------------
      4.38028     -0.00927      9.57960        -0.000447     -0.000360     -0.000568
      2.60860      5.01435      3.20843        -0.000111     -0.000763      0.000189
      0.00132      1.78024      0.79333        -0.000276      0.000977     -0.000002
     -2.62949      5.70339      6.38342         0.000611     -0.004163     -0.002373
      6.10689      2.13395      0.00179        -0.000158      0.000304      0.000094
      0.01300     -1.79003      8.81434         0.000516     -0.000376      0.002278
      4.37563      3.55275      1.59112         0.000025     -0.001373     -0.000509
      0.92390      2.87632      7.96513         0.008065      0.002327     -0.002259
      1.75361      3.93764      5.61329         0.002073     -0.001611      0.005730
      2.63020      4.96909      7.96499        -0.000651     -0.008018     -0.002341
     -0.92622      4.29571      4.81738        -0.002642     -0.000842      0.000487
     -0.00661      5.37084      2.39675        -0.000179     -0.000244     -0.002397
     -2.63351      2.17176      4.80362         0.001115      0.003080      0.000728
      6.13200      5.71510      1.58982         0.001257      0.000079     -0.000809
     -1.75683      3.23989      7.16859         0.000105      0.001142     -0.002245
      0.86788      2.88059      3.21050         0.000597     -0.000754     -0.000034
      4.37914      3.57805      6.38752        -0.004730     -0.000485      0.002530
      5.25279      4.63859      4.01527         0.002218     -0.001276      0.000933
      4.38511      0.02767      0.00410        -0.000495      0.000417      0.000419
     -0.87348      0.72109      3.19674         0.001309     -0.000476     -0.000560
      3.51160      6.08012      0.78977        -0.000644     -0.000541      0.001011
      2.63142      1.43897      6.39007        -0.000633      0.002511      0.001669
     -2.60961      2.15741      9.57567        -0.001361      0.000139     -0.000065
      3.50560      2.51020      8.76288        -0.004107      0.003212     -0.004100
     -0.86701      7.86744      1.58603         0.000074     -0.001624     -0.000810
     -2.63052     -1.43469      7.98761        -0.001730      0.000251      0.000813
     -1.75187     -0.35211      5.59551        -0.000057      0.000041     -0.000459
     -0.86423      0.72825      7.98510        -0.000621     -0.000643     -0.000245
      4.35641      0.00614      4.80738        -0.003678     -0.001837      0.001254
      5.23907      1.08791      2.37948        -0.001333      0.001162     -0.002929
      2.61647     -2.09107      4.82540         0.000106      0.002131      0.000261
      2.65186      1.43993      1.59275         0.000596      0.000142     -0.000203
      3.48868     -1.06394      7.17633        -0.000767     -0.000587     -0.001446
      4.37620      7.15223      3.19085         0.000644     -0.001580     -0.000490
      0.89817     -0.70189      6.39139         0.003054     -0.000225     -0.001769
      1.76482      0.36615      4.01951         0.001030     -0.002001      0.000575
     -3.49565      4.65221      8.76858         0.000722      0.001688      0.002696
     -0.00281      5.36988      7.18674        -0.000716      0.000094      0.000171
      6.99316      3.21371      2.40540         0.001201      0.000404     -0.000224
      1.76304      3.92756      0.79138        -0.000675      0.001099      0.000530
      0.00636      1.79998      5.60129        -0.002093     -0.000268     -0.000882
      0.00113     -1.78504      4.01670         0.000933     -0.001271     -0.002060
      1.75274      0.36276      8.77364        -0.002204     -0.000955      0.002759
      5.24700      1.08846      7.17439         0.003119     -0.002359      0.001207
      3.50692     -1.05750      2.40652         0.000045     -0.001569     -0.000764
      5.24793      8.22675      0.77698        -0.000428      0.000067      0.001735
      3.49767      6.07598      5.59456        -0.000765      0.002063     -0.001141
      3.50372      2.50553      4.01477         0.000469     -0.000432     -0.004812
     -0.85616      2.53255      8.77437        -0.001095      0.001622      0.001712
     -0.85727     -1.08326      7.19201        -0.000059      0.001748      0.002272
      0.85446      4.66839      4.01849        -0.002410      0.003374     -0.000766
      6.10971      0.37761      3.99785         0.001220     -0.000545     -0.000280
     -2.64924      3.93438      5.60428        -0.000312      0.000480      0.000160
      2.64736      3.20851      7.16306         0.002444     -0.000551     -0.002468
      4.37764      1.78916      0.79824         0.000621     -0.000355      0.000406
      2.62612     -0.33070      5.60922         0.000231      0.002568      0.000940
      0.89332      1.07385      2.40645        -0.000364      0.001438      0.000008
     -0.87922      6.07959      0.76659         0.002102     -0.000708      0.004712
      4.36158     -1.80448      8.77924         0.000295      0.003416      0.002543
      4.38307      5.34683      2.40467        -0.001053      0.000817     -0.000811
 -----------------------------------------------------------------------------------
    total drift:                                0.002648      0.011383      0.002988
```

The levels, in eV, are:

```
on the mesh  k = 0.0000 0.0000 0.5000  spin 1  highest filled 5.2871  lowest empty 6.6645
on the mesh  k = 0.0000 0.0000 0.0000  spin 2  highest filled 5.0345  lowest empty 6.6560
at an edge   k = 0.0000 0.0000 0.0000  spin 1  highest filled 5.2850  lowest empty 6.6985
at an edge   k = 0.0000 0.0000 0.0000  spin 2  highest filled 5.0345  lowest empty 6.6562
```

The gap is 6.6560 − 5.2871 = 1.3689 eV.

At a target of 10.00 GPa the points were:

```
point 1
DAV:  23    -0.849423554609E+03   -0.63022E-06   -0.21094E-06  8000   0.860E-03
   1 F= -.84942355E+03 E0= -.84942355E+03  d E =-.345967E-21  mag=    -0.0000
  in kB      96.36209    95.99099    95.09500     0.37800     0.40534    -0.74822
  largest force 224.0 meV/Å
point 2
DAV:   9    -0.849433913436E+03    0.17108E-05   -0.14069E-05 12992   0.167E-02
   1 F= -.84943391E+03 E0= -.84943391E+03  d E =-.114064E-23  mag=    -0.0000
  in kB      96.03352    95.49051    96.28590    -0.12928    -0.42620     0.24923
  largest force 68.2 meV/Å
point 3
DAV:   7    -0.849425082345E+03   -0.25145E-05   -0.44346E-06  9304   0.106E-02
   1 F= -.84942508E+03 E0= -.84942508E+03  d E =-.318801E-22  mag=    -0.0000
  in kB      96.56192    96.04014    96.53544    -0.02477    -0.26899     0.05509
  largest force 11.8 meV/Å
point 4
DAV:   6    -0.849423762106E+03   -0.14407E-05   -0.63576E-06  8704   0.125E-02
   1 F= -.84942376E+03 E0= -.84942376E+03  d E =-.119139E-21  mag=    -0.0000
  in kB      96.75712    96.25816    96.46122     0.07873    -0.09166    -0.16695
  largest force 17.4 meV/Å
point 5
DAV:   6    -0.849425195746E+03    0.34587E-06   -0.44948E-06  7944   0.125E-02
   1 F= -.84942520E+03 E0= -.84942520E+03  d E =-.379524E-21  mag=    -0.0000
  in kB      96.64105    96.14166    96.33713     0.08215    -0.08632    -0.17528
  largest force 5.3 meV/Å
```

The last point's cell, positions and forces are:

```
  volume of cell :      705.78
      direct lattice vectors                 reciprocal lattice vectors
     8.696037795 -0.000371858  0.002146959     0.114982950  0.023533370  0.052480947
    -1.739437947  8.521137974 -0.010011078    -0.000007908  0.117415128  0.052368171
    -3.479241558 -4.250094697  9.528648663    -0.000025916  0.000118057  0.104989870

 POSITION                                       TOTAL-FORCE (eV/Angst)
 -----------------------------------------------------------------------------------
      4.34970     -0.01089      9.51081        -0.000941     -0.000250     -0.001166
      2.58884      4.97839      3.18680         0.001312      0.000103      0.001229
      0.00138      1.76731      0.78751         0.000510      0.001470      0.001164
     -2.61060      5.66110      6.33762        -0.001020      0.000793      0.000817
      6.06212      2.11753      0.00221        -0.000632     -0.000974      0.000370
      0.01414     -1.77837      8.75305        -0.000084      0.000172     -0.000222
      4.34445      3.52528      1.57941         0.000404     -0.000789     -0.000225
      0.91986      2.85505      7.90745        -0.002817     -0.001622      0.001812
      1.74157      3.90878      5.57477        -0.002512      0.002218     -0.002584
      2.61215      4.92983      7.90689         0.001716      0.002470      0.001264
     -0.92128      4.26490      4.78390        -0.000873      0.001277     -0.000562
     -0.00641      5.33223      2.37948         0.001513     -0.000659     -0.000763
     -2.61534      2.15775      4.77024        -0.000336     -0.002093      0.000072
      6.08814      5.67403      1.57843        -0.000722      0.000275      0.000773
     -1.74400      3.21698      7.11668         0.001250      0.000700      0.000628
      0.86147      2.86108      3.18886        -0.000388     -0.001929      0.001475
      4.34791      3.55160      6.34245         0.003846     -0.000257     -0.002259
      5.21602      4.60437      3.98932        -0.000693     -0.000038     -0.000276
      4.35459      0.02795      0.00419         0.000356     -0.000184      0.000087
     -0.86838      0.71593      3.17486        -0.000563     -0.000202      0.000222
      3.48640      6.03668      0.78358        -0.001370     -0.000563      0.000780
      2.61353      1.42818      6.34474         0.000329     -0.003507     -0.002132
     -2.58918      2.14187      9.50624        -0.000016      0.000391     -0.001790
      3.48015      2.49252      8.69765         0.002261     -0.001751      0.001921
     -0.86089      7.81172      1.57452         0.000533      0.000401      0.000564
     -2.61064     -1.42551      7.93031         0.000679      0.000566     -0.000239
     -1.73938     -0.34961      5.55598        -0.000106     -0.000445     -0.000739
     -0.85702      0.72229      7.92809         0.000902     -0.000633     -0.001583
      4.32394      0.00587      4.77435         0.001338      0.001462      0.000421
      5.20109      1.08051      2.36193         0.000259     -0.000163      0.000046
      2.59768     -2.07513      4.79209        -0.000546      0.000448     -0.001155
      2.63469      1.42976      1.58114         0.000481      0.000242     -0.000013
      3.46349     -1.05679      7.12414        -0.000394     -0.000541      0.000003
      4.34471      7.10206      3.16881        -0.001026      0.000447      0.000227
      0.89357     -0.69683      6.34595        -0.001038      0.000362      0.000638
      1.75340      0.36303      3.99344        -0.000071      0.001017     -0.000208
     -3.47008      4.61908      8.70850        -0.001870     -0.001902     -0.002033
     -0.00312      5.33192      7.13609        -0.000479      0.000291      0.000812
      6.94494      3.19148      2.38774        -0.001578     -0.001497     -0.000603
      1.74891      3.90110      0.78615         0.001646     -0.001761      0.000127
      0.00464      1.78654      5.56052         0.003351     -0.000698      0.000565
     -0.00030     -1.77137      3.98649        -0.001563      0.001135      0.001777
      1.74077      0.35941      8.71425         0.000697      0.002053     -0.002764
      5.21342      1.07780      7.12571        -0.004367      0.002991     -0.000667
      3.48190     -1.05171      2.38873         0.001496      0.001839     -0.000623
      5.21230      8.16679      0.77352         0.000119      0.000141     -0.001651
      3.47326      6.03430      5.55389         0.001964     -0.002079      0.001454
      3.47786      2.48860      3.98411        -0.000306      0.000637      0.004551
     -0.84585      2.51700      8.70973         0.000749     -0.000783      0.000714
     -0.84948     -1.07596      7.14192        -0.000036     -0.000231      0.000151
      0.84443      4.63883      3.99581         0.000911     -0.000956     -0.000437
      6.06568      0.37556      3.96989        -0.000027      0.000332      0.000283
     -2.63305      3.90599      5.56554         0.000562      0.000519     -0.000009
      2.63181      3.18288      7.11030        -0.001760      0.002453      0.002174
      4.34677      1.77602      0.79294         0.000125      0.000406     -0.000056
      2.60774     -0.32556      5.57090         0.000183      0.000008      0.000072
      0.88832      1.06879      2.39080        -0.000785     -0.000168     -0.000943
     -0.87108      6.03581      0.76028        -0.001280      0.001232     -0.000371
      4.32990     -1.79545      8.71558         0.000476     -0.002718     -0.000854
      4.34989      5.30745      2.38819         0.000228      0.000544     -0.000267
 -----------------------------------------------------------------------------------
    total drift:                               -0.001724      0.003882      0.003200
```

The levels, in eV, are:

```
on the mesh  k = 0.0000 0.0000 0.5000  spin 1  highest filled 5.5819  lowest empty 6.9456
on the mesh  k = 0.0000 0.0000 0.0000  spin 2  highest filled 5.3190  lowest empty 6.9454
at an edge   k = 0.0000 0.0000 0.0000  spin 1  highest filled 5.5788  lowest empty 6.9843
at an edge   k = 0.0000 0.0000 0.0000  spin 2  highest filled 5.3189  lowest empty 6.9453
```

The gap is 6.9453 − 5.5819 = 1.3634 eV.

Together, the points are:

| pressure (GPa) | volume (Å³/atom) | energy (meV/atom) | a, b, c (Å) | space group | gap (eV) | cell's moment (μB) | largest atom's moment (μB) | K–O (Å) | Nb–O (Å) | Ru–O (Å) | Ta–O (Å) |
| --- | --- | --- | --- | --- | --- | --- | --- | --- | --- | --- | --- |
| 0.000 | 12.304 | 0.00 | 8.8275, 8.8285, 11.1642 | P1 | 1.373 | 0.00 | 1.54 | 2.7915 | 1.9874 | 1.9503 | 1.9841 |
| 1.999 | 12.185 | 0.75 | 8.7988, 8.7998, 11.1280 | P1 | 1.372 | 0.00 | 1.53 | 2.7825 | 1.9810 | 1.9433 | 1.9782 |
| 4.999 | 12.017 | 4.40 | 8.7582, 8.7591, 11.0767 | P1 | 1.369 | 0.00 | 1.52 | 2.7696 | 1.9721 | 1.9334 | 1.9699 |
| 10.000 | 11.763 | 16.23 | 8.6960, 8.6969, 10.9983 | P1 | 1.363 | 0.00 | 1.50 | 2.7500 | 1.9585 | 1.9181 | 1.9571 |

By 10.00 GPa the crystal's lengths have changed by -1.49% on average, and its mean bond lengths by -1.49% for K–O, -1.45% for Nb–O, -1.65% for Ru–O and -1.36% for Ta–O. The columns of bonds follow the same pairs of atoms at every pressure, those that at rest are within 1.2 times an atom's nearest distance and under 1 Å longer than the sum of the covalent radii, or else under 1.1 times that sum, counting only a cation's distances to anions.

The Birch–Murnaghan equation of third order is P = (3K/2)(x⁷ − x⁵)[1 + (3/4)(K′ − 4)(x² − 1)], with x = (V₀/V)^(1/3). With V₀ held at 12.304 Å³/atom, a fit to 4 points gives K = 200.11 ± 0.04 GPa and K′ = 4.67 ± 0.01, where the error bars are the standard errors of the fit. It returns the pressures 0.000 1.999 4.998 10.000 GPa, and misses none by more than 0.000. A single crystal under pressure has the same stress everywhere, so K should equal Reuss's bound from the elastic tensor, which is 198.1 GPa.

The parabola through the three points nearest to zero pressure gives the gap a slope of -0.76 ± 0.02 meV/GPa. Against the logarithm of the volume the slope, which is the gap's deformation potential, is +0.15 ± 0.01 eV. The error bar is the largest change as further points join the fit.

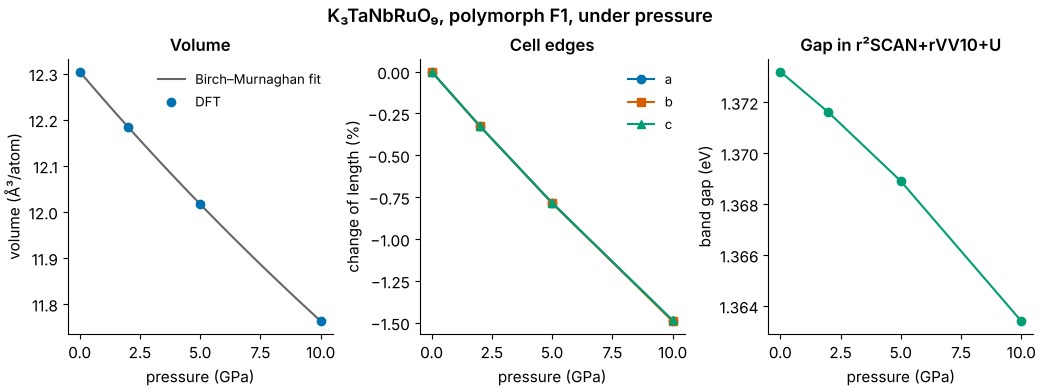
The volume of polymorph F1 against pressure (left), and the change in its cell's edges (middle) and its gap in DFT (right). That is the conventional P1 cell of these runs, whose a, b and c at rest are 8.83, 8.83 and 11.16 Å. At 10.00 GPa the volume is 4.4% smaller than at rest.

### As a strained film

The (0 0 1) planes are the lattice's most widely spaced, with the normal (0.00, 0.00, 1.00), and are the one orientation tried for a film. That plane is stretched or squeezed equally in all directions, as a substrate would hold it, with a positive misfit for a stretch, while the atoms, the thickness and the tilt of the cell's third axis relax. The cell is bulk crystal, with no surface or interface.

At a misfit of -2.0% the points were:

```
point 1
DAV:  23    -0.849637711987E+03   -0.41591E-06   -0.17013E-06  7944   0.871E-03
   1 F= -.84963771E+03 E0= -.84963771E+03  d E =-.152512E-12  mag=    -0.0000
  in kB      77.28044    78.04734    -9.37255     3.27740    -0.54591     0.33194
  largest force 174.1 meV/Å
point 2
DAV:  11    -0.849644716594E+03    0.15569E-05   -0.82406E-06  9672   0.125E-02
   1 F= -.84964472E+03 E0= -.84964472E+03  d E =-.327278E-12  mag=    -0.0000
  in kB      79.78709    80.51199    -3.27815     3.14410    -0.54326     0.30370
  largest force 84.1 meV/Å
point 3
DAV:   9    -0.849645231786E+03   -0.53002E-06   -0.30126E-06  7304   0.110E-02
   1 F= -.84964523E+03 E0= -.84964523E+03  d E =-.134819E-81  mag=    -0.0000
  in kB      79.91915    80.64744    -3.08090     3.17799    -0.27391    -0.04340
  largest force 19.0 meV/Å
point 4
DAV:   6    -0.849645247818E+03    0.65453E-06   -0.45892E-06  8000   0.128E-02
   1 F= -.84964525E+03 E0= -.84964525E+03  d E =-.749685E-76  mag=    -0.0000
  in kB      79.66289    80.39137    -3.49345     3.18462    -0.26105    -0.05892
  largest force 6.3 meV/Å
```

The last point's cell, positions and forces are:

```
  volume of cell :      719.29
      direct lattice vectors                 reciprocal lattice vectors
     8.650939729 -0.000128186 -0.027752068     0.115759271  0.023505476  0.051292110
    -1.730153013  8.477179089  0.019907924     0.000163823  0.117878557  0.050522748
    -3.494787699 -4.200693013  9.812295904     0.000327069 -0.000172680  0.101955513

 POSITION                                       TOTAL-FORCE (eV/Angst)
 -----------------------------------------------------------------------------------
      4.29409      0.01783      9.77938        -0.000026     -0.000109     -0.000690
      2.56540      4.96286      3.28783         0.001765      0.000671      0.000087
     -0.00124      1.76029      0.81621         0.000034     -0.000955      0.000131
     -2.62016      5.65110      6.55397        -0.000737      0.000489      0.001564
      6.03105      2.10711     -0.01503        -0.001742     -0.000673     -0.000124
     -0.01645     -1.74384      9.00883         0.001931     -0.001955      0.001868
      4.31583      3.51259      1.62402         0.000113     -0.001550     -0.000391
      0.88553      2.86302      8.14837        -0.004114     -0.001119      0.001703
      1.71383      3.90394      5.74403         0.000168     -0.000167     -0.001323
      2.57103      4.92949      8.14802        -0.000015      0.004015      0.001462
     -0.93117      4.25737      4.94157         0.000647     -0.000005     -0.000685
     -0.01486      5.31223      2.46417        -0.000084      0.000181      0.000749
     -2.61693      2.15969      4.92438         0.000128     -0.001810     -0.001809
      6.05150      5.64922      1.62080        -0.000592      0.000279      0.000578
     -1.76134      3.22037      7.34401        -0.000664     -0.000065     -0.000942
      0.84506      2.85446      3.28909        -0.000007     -0.002454      0.000242
      4.30334      3.55195      6.52623         0.002845     -0.000158     -0.001855
      5.17681      4.59295      4.09908        -0.000853      0.000428      0.000114
      4.33160      0.02751     -0.01304         0.000513      0.001171     -0.000944
     -0.87496      0.72051      3.27245        -0.000189     -0.000227      0.000456
      3.46598      6.00775      0.81456         0.001300     -0.000094     -0.000280
      2.57763      1.43909      6.52900         0.000219     -0.003606     -0.002002
     -2.60966      2.15818      9.80509        -0.000246      0.000329     -0.000611
      3.43060      2.50588      8.95860         0.002496     -0.001755      0.001355
     -0.86124      7.77592      1.64641        -0.000247      0.000359      0.000519
     -2.62498     -1.39391      8.17340         0.000125      0.000631     -0.000247
     -1.74952     -0.33168      5.72675        -0.000515      0.000282      0.000603
     -0.88125      0.74211      8.17034        -0.000806     -0.001460      0.000400
      4.28591      0.01845      4.89950         0.001668      0.000119     -0.001835
      5.16515      1.08205      2.41747        -0.001622      0.001140     -0.001823
      2.56751     -2.05247      4.92079         0.000004     -0.001624     -0.001115
      2.61456      1.42773      1.62538         0.001365      0.000031     -0.000479
      3.42142     -1.02949      7.32451         0.000132      0.000481     -0.000751
      4.31233      7.07491      3.26745         0.000116     -0.000255      0.000199
      0.86611     -0.67417      6.53275        -0.001617      0.000424      0.002182
      1.73003      0.37095      4.10347        -0.000560      0.000726      0.000141
     -3.48303      4.62120      8.99394        -0.001370     -0.000736     -0.001627
     -0.02161      5.31955      7.34940         0.000349     -0.000266     -0.001294
      6.90151      3.17865      2.43641         0.000333     -0.000480      0.000057
      1.74115      3.88012      0.80941         0.000275     -0.000550      0.000039
     -0.01379      1.79547      5.73407         0.000769     -0.000830      0.001094
     -0.01572     -1.74915      4.10842        -0.000020      0.000063      0.001942
      1.69976      0.38346      8.97066         0.000575      0.001205     -0.001552
      5.15873      1.09543      7.32068        -0.000594      0.000006     -0.001240
      3.45872     -1.03940      2.43802         0.000242     -0.000429      0.000521
      6.90707     -0.34545      0.78983         0.000669     -0.000291     -0.000839
      3.43394      6.01803      5.72784         0.000064     -0.001003      0.000970
      3.44360      2.48898      4.10749         0.000207     -0.000056      0.001402
     -0.87245      2.52749      8.98434         0.001928      0.000187     -0.000315
     -0.87091     -1.04974      7.35287        -0.000366      0.001520     -0.001348
      0.82587      4.62639      4.11358        -0.002377      0.002514      0.001402
      6.01992      0.38558      4.06854         0.000624     -0.000001      0.001601
     -2.63649      3.90114      5.75124         0.001953      0.000603      0.001235
      2.59038      3.18948      7.32287        -0.003885      0.004638      0.001590
      4.32087      1.76996      0.80563         0.000057      0.000934      0.000068
      2.57536     -0.30964      5.72656         0.000216     -0.000168      0.000943
      0.87618      1.06793      2.46134        -0.001144      0.000532      0.001221
     -0.87258      6.00903      0.80130        -0.000591      0.000848     -0.001768
      4.27749     -1.76007      8.95868         0.001487     -0.001324     -0.001840
      4.32181      5.28619      2.46080        -0.000333      0.001370      0.001290
 -----------------------------------------------------------------------------------
    total drift:                               -0.000635      0.009840      0.007740
```

The levels, in eV, are:

```
on the mesh  k = 0.0000 0.0000 0.5000  spin 1  highest filled 5.3396  lowest empty 6.7039
on the mesh  k = 0.0000 0.0000 0.0000  spin 2  highest filled 5.0624  lowest empty 6.6969
at an edge   k = 0.0000 0.0000 0.0000  spin 1  highest filled 5.3366  lowest empty 6.7374
at an edge   k = 0.0000 0.0000 0.0000  spin 2  highest filled 5.0625  lowest empty 6.6967
```

The gap is 6.6967 − 5.3396 = 1.3571 eV.

At a misfit of +2.0% the points were:

```
point 1
DAV:  22    -0.849693102762E+03    0.24827E-05   -0.98301E-06 10648   0.108E-02
   1 F= -.84969310E+03 E0= -.84969310E+03  d E =-.266942E-17  mag=    -0.0000
  in kB     -74.80881   -76.16575     1.46998    -2.38145     0.00149    -0.25665
  largest force 189.2 meV/Å
point 2
DAV:   8    -0.849703336487E+03    0.35472E-06   -0.46597E-06 10112   0.112E-02
   1 F= -.84970334E+03 E0= -.84970334E+03  d E =-.282262E-46  mag=    -0.0000
  in kB     -77.23510   -78.27744    -3.20986    -2.19785     0.28362    -0.49763
  largest force 97.1 meV/Å
point 3
DAV:  11    -0.849706987457E+03    0.10868E-06   -0.25081E-06  7200   0.913E-03
   1 F= -.84970699E+03 E0= -.84970699E+03  d E =-.748813E-17  mag=    -0.0000
  in kB     -76.65180   -76.70559    -4.93802    -2.07900     0.19602    -0.10916
  largest force 81.4 meV/Å
point 4
DAV:  22    -0.849706984061E+03    0.28836E-05   -0.58816E-06  9016   0.107E-02
   1 F= -.84970698E+03 E0= -.84970698E+03  d E =-.144632E-49  mag=    -0.0000
  in kB     -76.58223   -76.63260    -4.82511    -2.07696     0.22127    -0.13356
  largest force 83.3 meV/Å
point 5
DAV:  10    -0.849712180323E+03    0.19914E-07   -0.31534E-06  7568   0.110E-02
   1 F= -.84971218E+03 E0= -.84971218E+03  d E =-.642289E-12  mag=    -0.0000
  in kB     -75.94057   -74.78889    -3.25075    -2.14783    -0.03608     0.00705
  largest force 64.0 meV/Å
point 6
DAV:  32    -0.849436405879E+03   -0.11390E-05   -0.33179E-06  7584   0.113E-02
   1 F= -.84943641E+03 E0= -.84943641E+03  d E =-.128980E-10  mag=    -0.0000
  in kB     -69.56247   -23.28143    12.96570    -2.00457    13.35698    -0.29216
  largest force 1994.5 meV/Å
point 7
DAV:  15    -0.849715187148E+03   -0.71436E-06   -0.86446E-06  9976   0.131E-02
   1 F= -.84971519E+03 E0= -.84971519E+03  d E =-.386983E-78  mag=    -0.0000
  in kB     -75.67924   -73.42439    -3.01956    -2.13873    -0.54179    -0.06273
  largest force 99.8 meV/Å
point 8
DAV:  15    -0.849710914950E+03    0.21189E-06   -0.79822E-06  8920   0.132E-02
   1 F= -.84971091E+03 E0= -.84971091E+03  d E =-.111319E-16  mag=    -0.0000
  in kB     -73.00657   -58.08654    -0.28638    -1.81135    -0.52310    -0.50931
  largest force 276.0 meV/Å
point 9
DAV:  11    -0.849721042665E+03   -0.17522E-05   -0.34169E-06  7816   0.955E-03
   1 F= -.84972104E+03 E0= -.84972104E+03  d E =-.107368E-75  mag=    -0.0000
  in kB     -75.46649   -70.79530    -2.97477    -2.10613    -0.83261    -0.02503
  largest force 97.5 meV/Å
point 10
DAV:  10    -0.849726309420E+03    0.66713E-07   -0.14770E-05 14840   0.199E-02
   1 F= -.84972631E+03 E0= -.84972631E+03  d E =-.126625E-17  mag=    -0.0000
  in kB     -74.84576   -64.95455    -2.31775    -1.97819     0.29062    -0.14567
  largest force 59.4 meV/Å
point 11
DAV:   7    -0.849726942454E+03    0.19998E-06   -0.22459E-05 15720   0.206E-02
   1 F= -.84972694E+03 E0= -.84972694E+03  d E =-.798981E-17  mag=    -0.0000
  in kB     -74.83279   -63.42815    -2.66299    -1.89380     0.18604    -0.14715
  largest force 51.4 meV/Å
point 12
DAV:   7    -0.849726990312E+03    0.27245E-06   -0.47718E-06  9648   0.130E-02
   1 F= -.84972699E+03 E0= -.84972699E+03  d E =-.253459E-16  mag=    -0.0000
  in kB     -75.27694   -64.03412    -3.74739    -1.88628    -0.84215    -0.05803
  largest force 28.5 meV/Å
point 13
DAV:   9    -0.849727492469E+03   -0.14244E-05   -0.24975E-06  7200   0.903E-03
   1 F= -.84972749E+03 E0= -.84972749E+03  d E =-.284061E-16  mag=    -0.0000
  in kB     -75.18897   -64.51263    -3.91212    -1.85485    -1.09995    -0.05831
  largest force 34.9 meV/Å
point 14
DAV:  10    -0.849728455524E+03   -0.16008E-05   -0.18750E-06  7200   0.770E-03
   1 F= -.84972846E+03 E0= -.84972846E+03  d E =-.823176E-17  mag=    -0.0000
  in kB     -74.89458   -65.20328    -3.19833    -1.80044     0.14969    -0.12685
  largest force 24.0 meV/Å
point 15
DAV:   7    -0.849729172772E+03   -0.23821E-05   -0.64698E-06 11584   0.119E-02
   1 F= -.84972917E+03 E0= -.84972917E+03  d E =-.496619E-17  mag=    -0.0000
  in kB     -74.25786   -64.59955    -3.01543    -1.62068     0.38781    -0.29673
  largest force 29.0 meV/Å
point 16
DAV:  16    -0.848962585857E+03    0.28242E-05   -0.41289E-06  7992   0.102E-02
   1 F= -.84896259E+03 E0= -.84896259E+03  d E =-.576639E-11  mag=    -0.0000
  in kB     -13.47468   -54.14807    11.17633    10.40735     1.72218   -23.44604
  largest force 3023.9 meV/Å
point 17
DAV:  22    -0.849729175506E+03    0.14408E-05   -0.43415E-06  8136   0.983E-03
   1 F= -.84972918E+03 E0= -.84972918E+03  d E =-.839541E-32  mag=    -0.0000
  in kB     -74.25033   -64.59101    -3.00934    -1.61957     0.39909    -0.28820
  largest force 24.4 meV/Å
point 18
DAV:   7    -0.849729416715E+03    0.23401E-05   -0.33057E-06  8360   0.993E-03
   1 F= -.84972942E+03 E0= -.84972942E+03  d E =-.431891E-81  mag=    -0.0000
  in kB     -74.00987   -64.78078    -3.28220    -1.53821    -0.02274    -0.16090
  largest force 18.4 meV/Å
```

The last point's cell, positions and forces are:

```
  volume of cell :      759.05
      direct lattice vectors                 reciprocal lattice vectors
     9.004026846 -0.000031656  0.021206800     0.110938858  0.022704529  0.052071221
    -1.800764811  8.823110236 -0.010558019    -0.000122461  0.113376145  0.052164015
    -3.582186947 -4.397501076  9.549361573    -0.000246504  0.000074930  0.104661079

 POSITION                                       TOTAL-FORCE (eV/Angst)
 -----------------------------------------------------------------------------------
     -4.47004      0.01058      9.54203        -0.000238     -0.000088     -0.000265
      2.69879      5.17634      3.19970         0.005920      0.000922     -0.001976
      0.01409      1.84429      0.79165        -0.000502     -0.000322      0.000072
     -2.69027      5.89264      6.35540         0.001383     -0.001033     -0.000802
      6.29633      2.21176      0.01884        -0.000202     -0.000134     -0.000289
      0.02733     -1.82167      8.77406         0.000498     -0.001068      0.000553
      4.49976      3.68641      1.59989         0.000616     -0.002970     -0.001497
      0.98383      2.97859      7.93755         0.012376      0.002348     -0.004815
      1.81644      4.06690      5.59083         0.000460      0.000512     -0.001601
      2.73022      5.14257      7.95101         0.000532      0.000863      0.000322
     -0.92130      4.42654      4.79004         0.008317      0.001307     -0.003803
      0.00584      5.53846      2.39453        -0.000114     -0.000324     -0.001271
     -2.68547      2.26703      4.78964         0.001351     -0.003533     -0.002829
      6.31384      5.88962      1.60552         0.002644      0.000735     -0.001673
     -1.78044      3.34566      7.14610         0.003451     -0.000983      0.002018
      0.90803      2.98308      3.19687        -0.000061     -0.000121      0.001167
      4.53266      3.68952      6.37080         0.016071      0.002942     -0.006775
      5.40807      4.78371      4.00796         0.000555      0.001680     -0.003480
      4.50993      0.07508      0.02972         0.001464      0.000767     -0.000230
     -0.87079      0.75452      3.17806         0.003367      0.000790     -0.001470
      3.62272      6.27879      0.80379        -0.000678     -0.000391      0.001172
      2.71631      1.51444      6.38063         0.000681     -0.001577     -0.000718
     -2.65580      2.23522      9.54173         0.006085      0.001208     -0.002938
      3.63444      2.58438      8.74627         0.001818      0.000451     -0.000767
      0.91619     -0.72630      1.58956         0.000312      0.001088      0.000654
     -2.67869     -1.45551      7.94812         0.003292      0.000099     -0.001861
     -1.77895     -0.33881      5.57479        -0.000447     -0.000318      0.000886
     -0.86802      0.79055      7.96869        -0.001088     -0.000001      0.000965
      4.51020      0.02252      4.79872         0.002809      0.000099     -0.001722
      5.40220      1.12672      2.39190         0.000025      0.000299     -0.000641
      2.70332     -2.10003      4.82481         0.001235      0.004355      0.001058
      2.73155      1.48778      1.59462         0.004122      0.000879     -0.001910
      3.61072     -1.07826      7.16626         0.000462     -0.000517     -0.000189
      6.31751     -1.44532      3.21261         0.000313     -0.001369     -0.000310
      0.93574     -0.70938      6.37088         0.005653      0.001121     -0.002726
      1.82222      0.39456      4.00301         0.000051     -0.000352     -0.000506
     -3.57671      4.76845      8.72246         0.001500      0.000374     -0.001192
      0.01236      5.51559      7.16752        -0.000624     -0.000303     -0.000463
      7.18197      3.28464      2.41975         0.001050      0.000690      0.000987
      1.80816      4.01602      0.78995         0.001347      0.000556     -0.000505
      0.01905      1.83254      5.57983        -0.000387      0.000981      0.000688
     -1.78041      6.97038      3.98695         0.000396     -0.000119      0.000604
      1.81484      0.36868      8.72754        -0.000467     -0.000019     -0.000652
      5.39361      1.11840      7.14822         0.001803      0.000965     -0.000795
      3.60098     -1.09463      2.40906         0.001346      0.000077      0.000014
      5.38339      8.44723      0.77110         0.000266     -0.000187     -0.000033
      3.59166      6.22942      5.57977         0.001653      0.000386     -0.000565
      3.61799      2.55583      4.00898         0.000747      0.000613     -0.000036
     -0.90144      2.53352      8.72936        -0.017112     -0.001829      0.006008
     -0.88499     -1.17797      7.14657        -0.006191      0.000170      0.000247
      0.87889      4.72860      3.98323        -0.011508     -0.004445      0.006462
      6.27383      0.32376      3.98302        -0.003818      0.003786      0.004025
     -2.71383      4.01256      5.56438        -0.015424      0.001791      0.008371
      2.71888      3.29377      7.14824        -0.015846     -0.007909      0.004800
      4.49351      1.81137      0.80043        -0.004189      0.000886      0.001470
      2.69869     -0.36289      5.58934        -0.004342      0.000553      0.002281
      0.90417      1.04990      2.38409        -0.003106     -0.001931      0.000644
     -0.93129      6.21371      0.76391        -0.004825     -0.001744      0.002565
      4.48959     -1.86949      8.75350        -0.000000     -0.002051     -0.000600
      4.49432      5.45120      2.39562        -0.004800      0.001343      0.003879
 -----------------------------------------------------------------------------------
    total drift:                               -0.039153     -0.000008      0.020378
```

The levels, in eV, are:

```
on the mesh  k = 0.0000 0.0000 0.0000  spin 1  highest filled 4.6374  lowest empty 6.1308
on the mesh  k = 0.0000 0.0000 0.0000  spin 2  highest filled 4.4710  lowest empty 6.0769
at an edge   k = 0.0000 0.0000 0.0000  spin 1  highest filled 4.6373  lowest empty 6.1306
at an edge   k = 0.0000 0.0000 0.0000  spin 2  highest filled 4.4709  lowest empty 6.0767
```

The gap is 6.0767 − 4.6374 = 1.4393 eV.

The stress that the unstrained cell keeps does work on any strain, which would favour one sign. So the strain energy is the energy less V₀ σ₀:ε, where ε is the whole strain of the relaxed cell. Together, the points are:

| misfit (%) | energy (meV/atom) | strain energy (meV/atom) | from the elastic tensor (meV/atom) | mean tension in the plane (GPa) | strain along the normal (%) | space group | gap (eV) | cell's moment (μB) | largest atom's moment (μB) |
| --- | --- | --- | --- | --- | --- | --- | --- | --- | --- |
| -2.0 | 12.56 | 12.57 | 11.97 | -8.362 | 1.45 | P1 | 1.357 | 0.00 | 1.51 |
| 0.0 | 0.00 | 0.00 | 0.00 | 0.000 | 0.00 | P1 | 1.373 | 0.00 | 1.54 |
| 2.0 | 11.16 | 11.14 | 11.97 | 6.599 | -1.18 | P1 | 1.439 | 0.00 | 1.50 |

The elastic tensor gives this plane a biaxial modulus M of 389.6 GPa, an energy of M e² per volume, and a strain along the normal of -0.69 e. The strain energies depart from that as the response stops being linear.

A strain can split a band edge or change which band it is, so the gap's slope is given for each side, from the unstrained point and the nearest other. For each 1% by which the misfit rises it is +8 meV when squeezed and +33 meV when stretched.

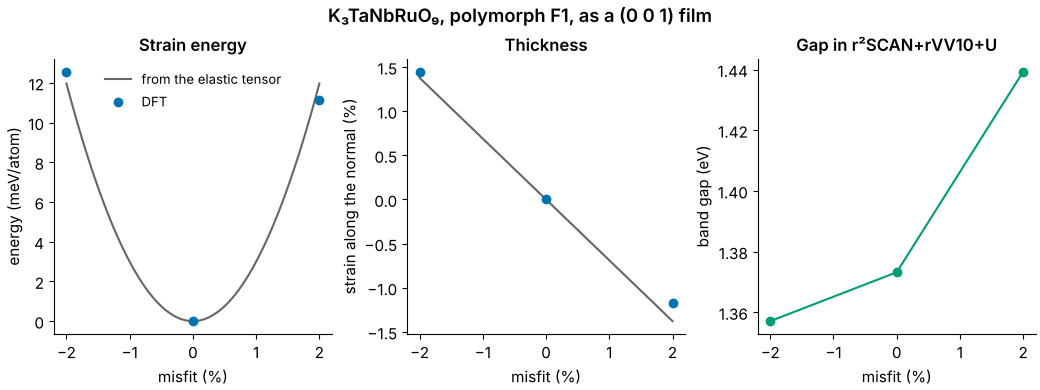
The strain energy of polymorph F1 when its (0 0 1) plane is stretched or squeezed equally in all directions (left), and its strain along the normal (middle) and its gap in DFT (right). The grey lines are what the elastic tensor predicts.

### How far to trust it

The error bars are those of the fits, and leave out the functional's error and the effect of temperature. These runs follow this polymorph alone, in its own cell and symmetry, so they would miss most transitions. These gaps are those of r²SCAN+rVV10+U, which are usually too small, so their changes mean more than their sizes.

## Ideal strength of K3TaNbRuO9, polymorph F1

The ideal strength is the highest stress that a perfect crystal bears before it gives way. A real one fails at its flaws far sooner, but the ideal strength sets the limit, and shows which bonds go first and whether shear or tension is the easier way to fail.

This polymorph has several orderings, and the values are for one of them: S67, 60 atoms in P1, standing for 50% of the weight at 300 K.

The settings and the unstrained structure are those of the elastic constants: VASP with plane waves up to 600 eV and r²SCAN+rVV10 with a Hubbard U of 1.8 eV on Ru's d shell (fitted to HSE06's moment), in a cell of 60 atoms with a 3×3×2 k-mesh. There is no spin–orbit coupling. The spins are in the lowest collinear order that fits this cell. A larger cell may hold a lower one. A load is applied in steps, each to the last one's relaxed cell. One strain is imposed, and the other five and the atoms relax until those stresses match the unstrained cell's, to forces under 10 meV/Å, or 20 after eight points. A relaxation starts from a guess in the open learned potential PET-OMat, where that stays near the start. That guess could break a bond too soon, so where the stress falls by over 3% straight after its highest, the step is done again without it. A load ends once its stress has fallen by about 2% from its highest, or after twelve steps, or at a step that doesn't settle. So only the first peak is found, which may be a slip or a change of structure rather than a fracture. The first pull is across the most widely spaced planes. The shear slides the most widely spaced planes along their shortest repeat, in one sense only. The cell keeps whatever symmetry the load leaves it, so a weaker way of failing that breaks that symmetry, or needs a larger cell, would be missed. The numbers of k-points and of points in the Fourier grids stay as they were, so along a stretch the k-mesh gets finer and the grids coarser.

For each point the listings have VASP's last cycle, its energy in eV and its stress, and then the largest force. The stress is in kbar, in the order xx, yy, zz, xy, yz, zx, and is positive in compression. In the tables it is multiplied by −0.1 and resolved on the load. It is the true stress, and the strain is the engineering one. Normal stresses first have the finite basis's offset taken off, which is 0.349 GPa, with tension positive, times the unstrained volume over the cell's own. The unstrained cell keeps a stress of -0.025 0.026 -0.009 0.018 0.006 -0.003 GPa, with tension positive and in the order xx, yy, zz, yz, xz, xy. Indices are the conventional cell's, and Cartesian directions refer to the frame that has x along a and y in the plane of a and b. The unstrained cell's last point was:

```
DAV:  14    -0.850398757269E+03    0.51659E-09   -0.39741E-09  6810   0.321E-04
   1 F= -.85039876E+03 E0= -.85039876E+03  d E =-.502115E-24  mag=    -0.0000
  in kB      -3.24552    -3.75795    -3.40357     0.02805    -0.18241    -0.05697
```

Gaps are followed on the k-mesh alone, whose points are in the calculated cell's reciprocal vectors, so the true one may be smaller.

The levels, in eV, are:

```
on the mesh  k = 0.0000 0.0000 0.5000  spin 1  highest filled 4.9728  lowest empty 6.3610
on the mesh  k = 0.0000 0.0000 0.0000  spin 2  highest filled 4.7446  lowest empty 6.3461
```

The gap is 6.3461 − 4.9728 = 1.3733 eV.

### The pull along [1 1 2]

In Cartesian axes the pull is along (0.00, 0.00, 1.00). Each step adds a strain of 4% to the last cell. At step 3 the stress fell when the relaxation started from the guess, so that run is set aside, and from that step on the listings are of runs without one.

Step 1:

```
point 1
DAV:  23    -0.849384825388E+03    0.45616E-06   -0.16282E-06  7840   0.811E-03
   1 F= -.84938483E+03 E0= -.84938483E+03  d E =-.574956E-52  mag=    -0.0000
  in kB       1.07692     0.45729  -109.80434    -0.16147    -1.66723     1.61804
  largest force 234.6 meV/Å
point 2
DAV:  16    -0.849449401652E+03   -0.51362E-06   -0.24133E-05 15712   0.185E-02
   1 F= -.84944940E+03 E0= -.84944940E+03  d E =-.534211E-15  mag=    -0.0000
  in kB      -0.69127    -2.46427   -92.17958    -2.93169    -5.68614     6.54238
  largest force 419.7 meV/Å
point 3
DAV:  13    -0.849422806254E+03   -0.19574E-05   -0.19673E-05 13504   0.147E-02
   1 F= -.84942281E+03 E0= -.84942281E+03  d E =-.984946E-76  mag=    -0.0000
  in kB      -3.33788    -3.94541  -108.01654    -0.23426    -0.84151     0.65441
  largest force 230.1 meV/Å
point 4
DAV:  16    -0.849465633850E+03    0.16127E-05   -0.14896E-05 12136   0.173E-02
   1 F= -.84946563E+03 E0= -.84946563E+03  d E =-.145074E-14  mag=     0.0000
  in kB      -4.75814    -5.94146   -96.37862    -1.74659    -3.07918     3.45943
  largest force 318.4 meV/Å
point 5
DAV:  19    -0.849441497432E+03   -0.22169E-05   -0.19674E-05 13640   0.162E-02
   1 F= -.84944150E+03 E0= -.84944150E+03  d E =-.305834E-61  mag=    -0.0000
  in kB      -5.68796    -7.43342   -80.45953    -3.06708    -4.61810     5.42482
  largest force 852.8 meV/Å
point 6
DAV:  23    -0.849465629722E+03    0.55532E-06   -0.27198E-06  7944   0.108E-02
   1 F= -.84946563E+03 E0= -.84946563E+03  d E =-.159613E-16  mag=     0.0000
  in kB      -4.79509    -5.97658   -96.46260    -1.74643    -3.08636     3.46914
  largest force 321.4 meV/Å
point 7
DAV:  14    -0.849495747210E+03    0.20474E-05   -0.10907E-05 10984   0.132E-02
   1 F= -.84949575E+03 E0= -.84949575E+03  d E =-.199693E-13  mag=     0.0000
  in kB      -2.83041    -3.46815   -89.58931    -0.31368    -0.60346     0.43549
  largest force 118.5 meV/Å
point 8
DAV:  21    -0.849495729915E+03    0.23418E-05   -0.40224E-06  8624   0.117E-02
   1 F= -.84949573E+03 E0= -.84949573E+03  d E =-.114807E-21  mag=     0.0000
  in kB      -3.19979    -3.81702   -89.92721    -0.26225    -0.51714     0.32515
  largest force 118.6 meV/Å
point 9
DAV:   8    -0.849498075584E+03    0.15043E-05   -0.21314E-06  8664   0.941E-03
   1 F= -.84949808E+03 E0= -.84949808E+03  d E =-.187297E-13  mag=     0.0000
  in kB      -3.45837    -4.08688   -88.96176    -0.20344    -0.63809     0.39688
  largest force 45.0 meV/Å
point 10
DAV:   7    -0.849498500139E+03    0.19043E-05   -0.12328E-05 11664   0.176E-02
   1 F= -.84949850E+03 E0= -.84949850E+03  d E =-.595359E-13  mag=     0.0000
  in kB      -2.99891    -3.48580   -87.44284     0.09268    -0.24473    -0.10021
  largest force 20.7 meV/Å
point 11
DAV:   6    -0.849498435224E+03   -0.27955E-05   -0.18659E-05 13912   0.205E-02
   1 F= -.84949844E+03 E0= -.84949844E+03  d E =-.166127E-12  mag=     0.0000
  in kB      -3.04193    -3.50907   -87.03087     0.11186    -0.15112    -0.19213
  largest force 8.6 meV/Å
```

The last point's cell, positions and forces are:

```
  volume of cell :      756.31
      direct lattice vectors                 reciprocal lattice vectors
     8.762850997 -0.007304668  0.024455120     0.113999685  0.023550051  0.049469015
    -1.759613451  8.585471722 -0.032200342    -0.000041865  0.116654205  0.049845630
    -3.476692875 -4.299224595 10.058596334    -0.000277298  0.000316186  0.099456747

 POSITION                                       TOTAL-FORCE (eV/Angst)
 -----------------------------------------------------------------------------------
      4.40895     -0.02929     10.05570         0.000444     -0.000477      0.000156
      2.61824      5.00752      3.35706         0.000001      0.001007     -0.001098
     -0.00220      1.77738      0.80553         0.000200     -0.000923      0.000199
     -2.61310      5.69760      6.68704        -0.000329     -0.002016     -0.000887
      2.63555     -2.16447     10.05954         0.001626     -0.000111     -0.000201
      0.04855     -1.81755      9.30669        -0.001251      0.001176     -0.003053
      4.37973      3.55521      1.67951         0.000228     -0.000129      0.000288
      0.93143      2.85834      8.35001        -0.000864      0.000284     -0.001474
      1.78276      3.91005      5.92434         0.001199     -0.000954      0.000881
      2.64638      4.96241      8.34639        -0.001159      0.000195     -0.000893
     -0.90316      4.28780      5.03634        -0.000774     -0.000214      0.001100
     -0.00302      5.36645      2.53153         0.000179     -0.000228      0.001726
      6.14330      2.14598      5.03540         0.000895      0.001155      0.001141
      6.13656      5.70800      1.67021        -0.000007     -0.000087     -0.000610
     -1.75869      3.22736      7.44993        -0.001158      0.000565     -0.000069
      0.87405      2.87128      3.35917         0.000284     -0.000270     -0.001292
      4.39655      3.56324      6.69848         0.001219      0.000611     -0.001102
      5.26772      4.63149      4.18737        -0.000010     -0.000380      0.000621
      0.90675     -4.28198     10.06407         0.000957     -0.000725      0.000277
     -0.86651      0.71245      3.34112         0.000841      0.000365      0.000601
      3.51122      6.08106      0.80200         0.000792      0.000201     -0.000615
      2.64881      1.41914      6.70403        -0.000060     -0.001299     -0.000830
     -2.59053      2.13674     10.03251        -0.000279      0.000899      0.000784
      3.52630      2.49163      9.21942         0.000372     -0.000707      0.000481
     -0.86965      7.86299      1.64476        -0.000236     -0.000572     -0.000005
     -2.60738     -1.44720      8.37536        -0.001020     -0.000545     -0.000277
     -1.72626     -0.36977      5.89583        -0.000432      0.000247      0.000260
     -0.84474      0.71188      8.37448        -0.002082     -0.001010      0.000577
      4.38305     -0.01189      5.04411        -0.000336     -0.000858      0.001407
      5.24981      1.07458      2.52922         0.001625     -0.001448      0.001960
      2.63737     -2.11656      5.07320        -0.000229     -0.000918      0.001066
      2.64891      1.43230      1.68061        -0.000547     -0.000662      0.000309
      3.51357     -1.07129      7.50292        -0.000553      0.000955      0.000287
      4.38356      7.14259      3.33577         0.001092     -0.000414     -0.000428
      0.91780     -0.72194      6.71951         0.001487      0.000934      0.000342
      1.77162      0.35109      4.19099         0.000801     -0.000080      0.001542
     -3.45460      4.64036      9.15863         0.000598      0.000722      0.000804
      0.01485      5.35020      7.51499        -0.000162      0.000460      0.001609
      7.01292      3.19764      2.50620         0.000934     -0.000380     -0.002571
      1.76913      3.91515      0.82868        -0.000043     -0.000956     -0.000729
      0.02398      1.80462      5.86709        -0.000213     -0.000000      0.000752
      0.00351     -1.78177      4.22505        -0.000190      0.000273      0.001333
      1.77964      0.31812      9.18676        -0.000168     -0.001162     -0.000042
      5.25972      1.07986      7.52476        -0.000003     -0.000862      0.001890
      1.76144      7.51077      2.48307         0.000515     -0.000280     -0.001400
      6.99952     -0.35165      0.86571         0.000248      0.000495     -0.002126
      3.49345      6.05577      5.86170        -0.000938      0.001106      0.000156
      3.49422      2.50712      4.24728        -0.000482      0.000195     -0.001700
     -0.77627      2.46681      9.29148        -0.000312      0.000407      0.000108
     -0.89665     -1.05164      7.42949         0.000658      0.000168      0.002579
      0.80841      4.70124      4.10567        -0.000005     -0.000967     -0.004824
      6.06522      0.41372      4.10921        -0.001105      0.002289     -0.004712
     -2.60421      3.90037      5.91229         0.003345      0.001602     -0.002416
      2.63212      3.21996      7.46110        -0.004797      0.004609      0.005463
      4.34605      1.81278      0.78600         0.000815     -0.000356      0.002700
      2.67368     -0.37311      5.93972        -0.000758     -0.001623     -0.002272
      0.94111      1.03178      2.59253         0.001172     -0.000802      0.001227
     -0.93063      6.11959      0.70447        -0.001531      0.001257     -0.000858
      4.43563     -1.86288      9.29698        -0.000809      0.000400      0.000360
      4.43749      5.30122      2.60539         0.000314     -0.000163      0.001497
 -----------------------------------------------------------------------------------
    total drift:                               -0.004754      0.012902     -0.002217
```

The levels, in eV, are:

```
on the mesh  k = 0.0000 0.0000 0.0000  spin 1  highest filled 4.7396  lowest empty 6.1636
on the mesh  k = 0.0000 0.0000 0.0000  spin 2  highest filled 4.5489  lowest empty 6.1212
```

The gap is 6.1212 − 4.7396 = 1.3816 eV.

Step 2:

```
point 1
DAV:  22    -0.847685104614E+03    0.23088E-05   -0.32053E-06  8560   0.107E-02
   1 F= -.84768510E+03 E0= -.84768510E+03  d E =-.736213E-75  mag=     0.0000
  in kB      -1.27524    -1.77457  -115.67466     0.18714    -0.25130    -0.01508
  largest force 266.8 meV/Å
point 2
DAV:  22    -0.847685104614E+03    0.23090E-05   -0.32054E-06  8560   0.107E-02
   1 F= -.84768510E+03 E0= -.84768510E+03  d E =-.736213E-75  mag=     0.0000
  in kB      -1.27524    -1.77457  -115.67466     0.18714    -0.25130    -0.01508
  largest force 266.8 meV/Å
point 3
DAV:  16    -0.847724922748E+03    0.25594E-05   -0.10701E-05 10912   0.134E-02
   1 F= -.84772492E+03 E0= -.84772492E+03  d E =-.151477E-40  mag=    -0.0000
  in kB      -2.96209    -3.56128   -99.18309    -0.34085    -0.57602     0.32508
  largest force 76.8 meV/Å
point 4
DAV:   8    -0.847725835075E+03   -0.11431E-05   -0.14949E-05 13288   0.150E-02
   1 F= -.84772584E+03 E0= -.84772584E+03  d E =-.479820E-35  mag=    -0.0000
  in kB      -3.26021    -3.76022   -99.91435     0.05883    -0.04000    -0.36818
  largest force 31.9 meV/Å
point 5
DAV:   7    -0.847725894410E+03   -0.21792E-05   -0.19237E-06  7288   0.876E-03
   1 F= -.84772589E+03 E0= -.84772589E+03  d E =-.529408E-30  mag=    -0.0000
  in kB      -2.81545    -3.32100   -99.53872     0.04700    -0.07069    -0.30611
  largest force 7.2 meV/Å
```

The last point's cell, positions and forces are:

```
  volume of cell :      784.03
      direct lattice vectors                 reciprocal lattice vectors
     8.761548389 -0.059731671  0.171127474     0.113406304  0.024912623  0.046008092
    -1.810864431  8.573569718 -0.178809182    -0.000165249  0.117635430  0.049520966
    -3.276043156 -4.409046331 10.462612820    -0.001857708  0.001602951  0.095672235

 POSITION                                       TOTAL-FORCE (eV/Angst)
 -----------------------------------------------------------------------------------
     -4.17098     -0.14780     10.36389        -0.000706      0.001246     -0.003813
      2.64164      4.93113      3.46053         0.001477     -0.001086      0.003859
      0.04057      1.75317      0.79816         0.001955      0.000048      0.002268
     -0.74050     -2.93613      6.98982         0.000074      0.001731      0.005303
      6.13843      2.07958      0.10205        -0.001453      0.000037     -0.002556
      0.27271     -1.98938      9.85545         0.000706     -0.000685      0.006884
      4.40715      3.48287      1.81102         0.000484     -0.005304     -0.000802
      1.05934      2.70833      8.71038        -0.005450      0.000068      0.000835
      1.87520      3.79254      6.29542        -0.002722      0.002865     -0.000124
      2.77617      4.82008      8.70216        -0.000569      0.005481      0.001313
     -0.84723      4.23278      5.11059         0.000868     -0.000353     -0.000987
      0.00759      5.31761      2.56109        -0.001409      0.000273     -0.004560
      6.19845      2.04791      5.26574        -0.000297      0.000522     -0.001679
      6.13757      5.62646      1.76608         0.000641      0.000368     -0.000382
     -1.68464      3.16549      7.51568         0.001518     -0.001426     -0.002755
      0.91371      2.81577      3.46126         0.001277     -0.001565      0.004356
      4.48175      3.44430      6.98454         0.000414      0.001280     -0.000421
      5.29587      4.55127      4.33754         0.000001      0.000635     -0.000174
      2.59355      8.52518     -0.06632        -0.000377      0.001977     -0.003034
     -0.81594      0.66996      3.43853         0.001355      0.000151      0.000797
      3.50573      5.99594      0.79785         0.001471     -0.003704      0.002980
      2.74397      1.31107      6.99090        -0.001474     -0.000339     -0.001074
      0.85913      6.40263     -0.08986        -0.001405      0.001223     -0.005482
      3.68889      2.32048      9.67033        -0.000199      0.000043     -0.000925
     -0.88233      7.81994      1.59137        -0.000092     -0.000398     -0.000247
     -2.45681     -1.54164      8.68915         0.000224     -0.000548      0.000841
     -1.65460     -0.41360      6.13030        -0.003820      0.002619     -0.001108
     -0.70774      0.59317      8.69214        -0.000864      0.000266      0.000342
      4.45237     -0.09487      5.27411        -0.000204      0.000873     -0.002812
      5.30010      0.99418      2.73948        -0.000727      0.001213     -0.006298
      2.71456     -2.19936      5.29392        -0.000061     -0.001280     -0.001918
      2.68601      1.37189      1.81248         0.004602      0.000591     -0.000920
      3.59756     -1.16522      7.70699         0.000228     -0.000349     -0.007230
      4.39681      7.05327      3.43384         0.000438     -0.001911      0.000351
      1.00016     -0.80779      6.99191        -0.003585     -0.000420      0.005101
      1.81557      0.29164      4.33655        -0.000678     -0.000097     -0.000303
     -3.25570      4.50458      9.36744         0.001615     -0.000867     -0.003895
      1.91206     -3.33241      7.94867        -0.000161     -0.000251     -0.001148
      7.04461      3.10341      2.66567        -0.000674     -0.000107      0.002973
      1.78917      3.86053      0.86489         0.000116     -0.000261     -0.002204
      0.11167      1.75923      6.06644         0.000257      0.001581      0.000085
      0.05544     -1.81133      4.42023        -0.000423      0.000406      0.000442
      1.96384      0.11464      9.54225         0.000674     -0.001142     -0.002969
      5.35660      0.96035      7.89632        -0.000754      0.001503     -0.000757
      1.77078      7.43874      2.49283        -0.000194      0.000788      0.003446
      7.02800     -0.41539      1.07253         0.001162     -0.000079     -0.000411
      3.51665      5.93101      6.06305        -0.001279     -0.001155      0.000048
      3.51866      2.44839      4.49173        -0.000386      0.000422      0.002963
     -0.55015      2.26975      9.74435         0.000736      0.000087     -0.001949
     -0.83127     -1.08830      7.61316         0.001821     -0.000621     -0.002880
      0.77839      4.68838      4.10112         0.001869     -0.001007      0.004642
      6.08543      0.35639      4.30209         0.001003     -0.000968      0.004027
     -2.52772      3.82908      6.03991        -0.001978     -0.002381     -0.001259
      2.72764      3.10263      7.76010         0.003492     -0.001648     -0.000297
      4.35635      1.76425      0.88836         0.001251     -0.001434      0.006098
      2.77636     -0.47322      6.22301         0.002709      0.003042      0.001411
      1.02380      0.95314      2.77549        -0.003519     -0.000569      0.001740
     -0.98438      6.12569      0.57237        -0.000551      0.000301      0.000912
      4.69345     -2.08279      9.90755         0.002183     -0.003598      0.001627
      4.48944      5.19221      2.77900        -0.000609      0.003911      0.001731
 -----------------------------------------------------------------------------------
    total drift:                                0.001018     -0.003413     -0.000999
```

The levels, in eV, are:

```
on the mesh  k = 0.0000 0.0000 0.0000  spin 1  highest filled 4.4879  lowest empty 5.9289
on the mesh  k = 0.0000 0.0000 0.0000  spin 2  highest filled 4.3287  lowest empty 5.8833
```

The gap is 5.8833 − 4.4879 = 1.3954 eV.

Step 3:

```
point 1
DAV:  24    -0.844840219385E+03    0.99744E-06   -0.21281E-06  7752   0.815E-03
   1 F= -.84484022E+03 E0= -.84484022E+03  d E =-.480129E-78  mag=    -0.0000
  in kB     -40.51616   -40.31399  -197.51967     1.60594    -0.44981     0.08525
  largest force 1324.7 meV/Å
point 2
DAV:  16    -0.845680117868E+03    0.23826E-05   -0.54460E-06  7424   0.159E-02
   1 F= -.84568012E+03 E0= -.84568012E+03  d E =-.131065E-41  mag=    -0.0000
  in kB      -4.28214    -7.37355  -111.69693    -6.06528   -14.47278    17.38412
  largest force 597.8 meV/Å
point 3
DAV:  11    -0.845849318624E+03   -0.21193E-05   -0.11283E-05 12040   0.165E-02
   1 F= -.84584932E+03 E0= -.84584932E+03  d E =-.433142E-26  mag=    -0.0000
  in kB      -1.30882    -2.22775  -107.05220    -1.05299    -1.57467     1.50494
  largest force 234.1 meV/Å
point 4
DAV:  15    -0.845870566069E+03   -0.17622E-05   -0.51603E-06  9240   0.159E-02
   1 F= -.84587057E+03 E0= -.84587057E+03  d E =-.546557E-24  mag=    -0.0000
  in kB      -4.63404    -5.86366   -89.65836    -1.29788    -0.86319     0.59716
  largest force 804.5 meV/Å
point 5
DAV:  23    -0.845870569317E+03    0.64743E-06   -0.20949E-06  8272   0.953E-03
   1 F= -.84587057E+03 E0= -.84587057E+03  d E =-.194836E-14  mag=    -0.0000
  in kB      -4.74982    -5.98039   -89.80074    -1.30830    -0.88550     0.62493
  largest force 797.9 meV/Å
point 6
DAV:  14    -0.845913456294E+03   -0.10136E-05   -0.62971E-06  8904   0.129E-02
   1 F= -.84591346E+03 E0= -.84591346E+03  d E =-.233470E-40  mag=     0.0000
  in kB      -2.37451    -2.84929   -94.24082     0.08509    -0.15839    -0.14815
  largest force 90.2 meV/Å
point 7
DAV:  10    -0.845915249171E+03   -0.18511E-06   -0.47088E-06  9464   0.139E-02
   1 F= -.84591525E+03 E0= -.84591525E+03  d E =-.200893E-24  mag=     0.0000
  in kB      -2.97097    -3.47403   -94.77859     0.07269    -0.42230     0.12983
  largest force 52.9 meV/Å
point 8
DAV:   8    -0.845915576012E+03   -0.19107E-05   -0.30879E-06  8560   0.123E-02
   1 F= -.84591558E+03 E0= -.84591558E+03  d E =-.506268E-23  mag=     0.0000
  in kB      -2.96468    -3.46060   -94.64631     0.03549    -0.31361     0.01001
  largest force 9.6 meV/Å
```

The last point's cell, positions and forces are:

```
  volume of cell :      815.44
      direct lattice vectors                 reciprocal lattice vectors
     8.780839544 -0.122232465  0.348962498     0.112563552  0.026380060  0.042474515
    -1.876107357  8.580272976 -0.357080233    -0.000317203  0.118537154  0.049502171
    -3.040736332 -4.554749211 10.887249332    -0.003618336  0.003042240  0.092112728

 POSITION                                       TOTAL-FORCE (eV/Angst)
 -----------------------------------------------------------------------------------
     -0.88459      4.21680     -0.12856         0.001354      0.002101      0.002792
      2.67012      4.85967      3.55386        -0.000295      0.001148     -0.002254
      0.12276      1.69249      0.80557         0.000407     -0.001516     -0.000672
     -0.62858     -2.99328      7.23591        -0.000338     -0.002976     -0.003682
      6.21008      1.99195      0.27709        -0.001340     -0.000401      0.002177
      0.58494     -2.22926     10.46145        -0.000302     -0.000033      0.000735
      4.46376      3.38713      1.98149        -0.000457      0.000258      0.000979
      1.23891      2.53204      9.07928         0.002541      0.000374     -0.003035
      1.94608      3.70358      6.65507         0.001574     -0.000328     -0.002177
      2.94959      4.63777      9.07833        -0.001350     -0.004830     -0.002341
     -0.81460      4.18780      5.14284        -0.003022     -0.000070      0.000102
      0.03056      5.26201      2.56071         0.000146     -0.000142      0.002723
      6.25771      1.95282      5.49179        -0.001298      0.000237      0.000922
      6.16982      5.52790      1.91165         0.001404     -0.000928      0.000400
     -1.62348      3.11957      7.54342        -0.002190      0.000639      0.000366
      0.95813      2.76115      3.55397        -0.000938      0.000506     -0.001805
      4.56594      3.32656      7.24919        -0.000430     -0.000230     -0.000642
      5.32241      4.47332      4.50742        -0.000341      0.000068      0.000538
      2.59557      8.44121     -0.07334         0.001074      0.002244      0.002518
     -0.76095      0.62430      3.54303         0.000269      0.000772     -0.000231
      3.54262      5.89067      0.78905         0.002772     -0.000474     -0.000352
      2.84094      1.21444      7.24909         0.001792      0.002833     -0.000268
      0.86719      6.36186     -0.12163        -0.001165     -0.002280      0.006089
      3.94502      2.07290     10.22806         0.001201     -0.000448     -0.000098
     -0.88061      7.77097      1.55789        -0.000407     -0.001203      0.001738
     -2.26652     -1.67780      9.03615        -0.000412     -0.000737     -0.000689
     -1.59880     -0.45370      6.40108         0.000151      0.000746     -0.002172
     -0.53105      0.44551      9.03310        -0.000169      0.001546     -0.000450
      4.52008     -0.17526      5.49227         0.000637      0.000348      0.000062
      5.37948      0.89567      2.95300        -0.000013     -0.000246      0.000335
      2.79108     -2.26883      5.49765        -0.000773      0.001654      0.001493
      2.75770      1.29255      1.97922        -0.000150     -0.000503      0.000228
      3.67840     -1.25932      7.89613        -0.002210      0.003888      0.002511
      4.42024      6.96710      3.53696        -0.000235      0.000074     -0.000240
      1.08408     -0.88774      7.23110         0.001415      0.001536     -0.002407
      1.86221      0.24056      4.50073        -0.000105      0.000641     -0.000395
     -3.02737      4.32147      9.58129         0.000550      0.000679     -0.001161
      2.06242     -3.43901      8.39363        -0.000107     -0.000296      0.002023
      7.10081      2.99718      2.85951        -0.000164      0.000605      0.000231
      1.84620      3.78386      0.92280        -0.000208      0.000635      0.000510
      0.18749      1.70488      6.23417         0.000491     -0.000236     -0.000599
      0.11447     -1.84743      4.62724        -0.000283     -0.000171     -0.001631
      2.21823     -0.11911      9.92828        -0.000102     -0.000802     -0.000693
      5.45786      0.83766      8.28619         0.000336      0.000073      0.001697
      1.78672      7.36889      2.50186        -0.000334     -0.000038     -0.000305
      7.11328     -0.52481      1.30468        -0.000997      0.000349      0.001296
      3.54956      5.82584      6.23516         0.000162     -0.000679     -0.000882
      3.55508      2.38408      4.72254        -0.000600      0.000824      0.000563
     -0.29393      2.03824     10.19843        -0.003642      0.000737     -0.003919
     -0.74549     -1.14743      7.83892         0.000183     -0.001767      0.006734
      0.77578      4.65590      4.10253         0.002278     -0.001789     -0.001985
      6.13746      0.27810      4.51759         0.001433     -0.000784      0.000065
     -2.47636      3.78220      6.10292         0.008514      0.001776     -0.002200
      2.83310      2.98121      8.04904        -0.004781      0.002366      0.006231
      4.42114      1.67758      1.05435         0.000123      0.000148     -0.000677
      2.85844     -0.55855      6.45365         0.000110     -0.008992     -0.003314
      1.10078      0.87691      2.93210        -0.000396     -0.000297     -0.001336
     -0.98988      6.09345      0.50548        -0.000352      0.001092     -0.000726
      5.00960     -2.34300     10.55348        -0.000073      0.002474     -0.001816
      4.54670      5.08901      2.94050        -0.000939     -0.000175     -0.000901
 -----------------------------------------------------------------------------------
    total drift:                               -0.001664     -0.004763     -0.010172
```

The levels, in eV, are:

```
on the mesh  k = 0.0000 0.0000 0.0000  spin 1  highest filled 4.2149  lowest empty 5.6562
on the mesh  k = 0.0000 0.0000 0.0000  spin 2  highest filled 4.0811  lowest empty 5.6009
```

The gap is 5.6009 − 4.2149 = 1.3860 eV.

The table follows the longest of each kind of bond that the unstrained crystal has, which are the contacts within 1.2 times an atom's nearest distance and under 1 Å longer than the sum of the covalent radii, or else under 1.1 times that sum, counting only a cation's distances to anions. Together, the steps are:

| strain (%) | stress (GPa) | energy (meV/atom) | volume (Å³/atom) | space group | gap on the mesh (eV) | cell's moment (μB) | largest atom's moment (μB) | longest K–O (Å) | longest Nb–O (Å) | longest Ru–O (Å) | longest Ta–O (Å) |
| --- | --- | --- | --- | --- | --- | --- | --- | --- | --- | --- | --- |
| 0.00 | -0.009 | 0.00 | 12.304 | P1 | 1.373 | 0.00 | 1.54 | 2.819 | 2.013 | 1.967 | 1.998 |
| 4.00 | 8.362 | 15.01 | 12.605 | P1 | 1.382 | 0.00 | 1.46 | 2.911 | 2.237 | 2.103 | 2.183 |
| 8.18 | 9.625 | 44.55 | 13.067 | P1 | 1.395 | 0.00 | 1.40 | 3.040 | 2.657 | 2.277 | 2.624 |
| 12.56 | 9.148 | 74.72 | 13.591 | P1 | 1.386 | 0.00 | 1.38 | 3.221 | 3.160 | 2.610 | 3.164 |

In the relaxed steps the other five stresses stay within 0.027 GPa of the unstrained cell's. The first step's rise in stress over its strain is 209.4 GPa, where the elastic tensor, calculated separately, gives 288.7 for a very small one. The work of a step is the mean of stress times volume at its two ends, times its logarithmic strain, summed over the components. Up to step 2 that comes to 41.2 meV per atom, against a rise in energy of 44.5.

The highest stress is 9.62 GPa, at step 2, so the peak lies at a strain between 4.0 and 12.6%. If the curve bends downwards, no step rises by more than the one before it, so the peak is at most 2 × 8.362 − (-0.009) = 16.73 GPa. The strength is then 9.62 to 16.73 GPa. At step 3 the bond that has stretched most in proportion, which need not be the longest, is Ta–O, from 1.98 Å at rest to 3.16.

### The shear on (0 0 −1) along [1 0 0]

In Cartesian axes the plane's normal is (0.00, 0.00, -1.00), and the side that it faces slides along (1.00, 0.00, 0.00). Each step adds a strain of 5.3% to the last cell. At step 3 the stress fell when the relaxation started from the guess, so that run is set aside, and from that step on the listings are of runs without one.

Step 1:

```
point 1
DAV:  23    -0.849537953118E+03    0.10535E-06   -0.16735E-06  7928   0.903E-03
   1 F= -.84953795E+03 E0= -.84953795E+03  d E =-.802363E-83  mag=    -0.0000
  in kB      -1.78104    -4.01355    -5.18594     0.34755    -0.09453    68.66714
  largest force 158.4 meV/Å
point 2
DAV:  10    -0.849548589369E+03   -0.24278E-06   -0.12036E-05 12568   0.136E-02
   1 F= -.84954859E+03 E0= -.84954859E+03  d E =-.107461E-43  mag=    -0.0000
  in kB      -2.35448    -3.44953    -3.64026     0.48501     0.17863    68.79704
  largest force 88.7 meV/Å
point 3
DAV:   7    -0.849550040579E+03   -0.26373E-05   -0.13659E-05 12952   0.171E-02
   1 F= -.84955004E+03 E0= -.84955004E+03  d E =-.466373E-34  mag=    -0.0000
  in kB      -3.00234    -3.98214    -3.50779     0.26784    -0.16193    68.69658
  largest force 42.5 meV/Å
point 4
DAV:  10    -0.849550483905E+03    0.68968E-06   -0.31013E-06  8008   0.992E-03
   1 F= -.84955048E+03 E0= -.84955048E+03  d E =-.388701E-30  mag=    -0.0000
  in kB      -3.70563    -3.77387    -2.69123    -0.20316    -0.53788    68.60847
  largest force 54.3 meV/Å
point 5
DAV:   7    -0.849551913530E+03   -0.22953E-05   -0.13020E-05 13904   0.157E-02
   1 F= -.84955191E+03 E0= -.84955191E+03  d E =-.328881E-29  mag=    -0.0000
  in kB      -3.39272    -3.89541    -3.03200    -0.08127    -0.47596    68.19586
  largest force 60.4 meV/Å
point 6
DAV:  22    -0.849182780151E+03   -0.31885E-06   -0.31362E-06  7608   0.993E-03
   1 F= -.84918278E+03 E0= -.84918278E+03  d E =-.115004E-75  mag=    -0.0000
  in kB      37.01368    -0.49056     4.21856     7.97359    -2.81144    45.70781
  largest force 2567.5 meV/Å
point 7
DAV:  15    -0.849553217672E+03    0.20549E-05   -0.13555E-05 13472   0.203E-02
   1 F= -.84955322E+03 E0= -.84955322E+03  d E =-.414765E-26  mag=    -0.0000
  in kB      -3.74678    -3.54246    -3.29993    -0.05270    -0.11784    68.03809
  largest force 62.9 meV/Å
point 8
DAV:   9    -0.849556111511E+03    0.61715E-07   -0.27159E-06  8264   0.125E-02
   1 F= -.84955611E+03 E0= -.84955611E+03  d E =-.840999E-24  mag=    -0.0000
  in kB      -4.88323    -4.58264    -4.80655     0.09579     0.16855    67.27031
  largest force 124.0 meV/Å
point 9
DAV:  15    -0.849513802598E+03   -0.49923E-06   -0.11657E-05 12144   0.158E-02
   1 F= -.84951380E+03 E0= -.84951380E+03  d E =-.124412E-14  mag=     0.0000
  in kB      10.49259    -1.68745    -1.87168     3.63639     0.44765    56.53207
  largest force 700.2 meV/Å
point 10
DAV:  13    -0.849561792709E+03   -0.25384E-05   -0.50044E-06  9120   0.120E-02
   1 F= -.84956179E+03 E0= -.84956179E+03  d E =-.250846E-21  mag=    -0.0000
  in kB      -3.97972    -3.25431    -3.88846     0.12572     0.43132    65.67626
  largest force 92.9 meV/Å
point 11
DAV:  14    -0.849567224368E+03    0.23734E-05   -0.12336E-05 12736   0.171E-02
   1 F= -.84956722E+03 E0= -.84956722E+03  d E =-.781711E-15  mag=     0.0000
  in kB       2.44431    -3.57025    -3.21611     1.55888    -0.07378    59.65971
  largest force 147.7 meV/Å
point 12
DAV:  10    -0.849569794177E+03   -0.94665E-06   -0.28345E-06  7328   0.103E-02
   1 F= -.84956979E+03 E0= -.84956979E+03  d E =-.715766E-17  mag=     0.0000
  in kB      -2.65475    -3.61961    -3.57904     0.29514     0.01375    62.73748
  largest force 81.8 meV/Å
point 13
DAV:   7    -0.849571703761E+03   -0.70334E-06   -0.16179E-05 14208   0.158E-02
   1 F= -.84957170E+03 E0= -.84957170E+03  d E =-.155405E-15  mag=     0.0000
  in kB      -1.84971    -4.24184    -3.95992     0.59996    -0.11019    61.42564
  largest force 90.1 meV/Å
point 14
DAV:  14    -0.849346055811E+03    0.13946E-05   -0.27435E-05 17184   0.182E-02
   1 F= -.84934606E+03 E0= -.84934606E+03  d E =-.675685E-15  mag=     0.0000
  in kB      16.72963    -3.81887    -0.10944     4.16714    -2.02525    40.97852
  largest force 1376.3 meV/Å
point 15
DAV:  14    -0.849572440225E+03   -0.18353E-05   -0.23297E-05 15664   0.241E-02
   1 F= -.84957244E+03 E0= -.84957244E+03  d E =-.903672E-14  mag=     0.0000
  in kB      -3.60541    -4.13350    -4.05732     0.16892     0.00093    61.05243
  largest force 31.4 meV/Å
point 16
DAV:  23    -0.849572430288E+03    0.82624E-06   -0.32935E-06  7848   0.103E-02
   1 F= -.84957243E+03 E0= -.84957243E+03  d E =-.307594E-50  mag=     0.0000
  in kB      -3.54973    -4.00327    -3.92621     0.14720    -0.00271    61.03528
  largest force 33.4 meV/Å
point 17
DAV:   7    -0.849572663612E+03   -0.97446E-06   -0.30488E-06  8064   0.953E-03
   1 F= -.84957266E+03 E0= -.84957266E+03  d E =-.628045E-31  mag=     0.0000
  in kB      -3.14012    -3.67950    -3.29466     0.10460    -0.17764    60.98114
  largest force 14.3 meV/Å
```

The last point's cell, positions and forces are:

```
  volume of cell :      742.40
      direct lattice vectors                 reciprocal lattice vectors
     8.820393313 -0.013290102  0.001487822     0.113399368  0.023514984  0.057456623
    -1.777035519  8.653839588 -0.034464172     0.000165772  0.115795149  0.051591538
    -4.038689277 -4.336318031  9.745669651    -0.000016726  0.000405903  0.102783350

 POSITION                                       TOTAL-FORCE (eV/Angst)
 -----------------------------------------------------------------------------------
      3.89420     -0.04513      9.72101        -0.000156     -0.001637     -0.000579
      2.44228      5.04881      3.24671        -0.001490     -0.000789     -0.000784
     -0.01455      1.79752      0.78730        -0.001725      0.000196      0.001387
     -3.00945      5.74164      6.46397        -0.000949     -0.001363     -0.000345
      2.12661     -2.19818      9.73372        -0.004874     -0.000835      0.002923
     -0.44964     -1.82267      8.93808         0.000407     -0.002085      0.004247
      4.31886      3.57648      1.60592        -0.000876     -0.005032     -0.001961
      0.46790      2.87572      8.08365        -0.007340     -0.000934      0.004008
      1.44589      3.95520      5.67735        -0.003107      0.003373     -0.005440
      2.20786      4.98819      8.06731        -0.000097      0.001613      0.001371
     -1.24556      4.30279      4.90825        -0.008986     -0.001528      0.003483
     -0.16480      5.40360      2.42719         0.000748     -0.001255      0.000595
      5.90336      2.15631      4.86879        -0.000972      0.000271      0.000470
      6.07740      5.75248      1.59858        -0.002678     -0.001260      0.001154
     -2.18227      3.24208      7.27715         0.001434     -0.000593      0.001620
      0.70823      2.89805      3.24163        -0.001403     -0.001251      0.000578
      4.02386      3.58185      6.48633         0.001804      0.000400     -0.001530
      5.05820      4.65885      4.05379        -0.001396      0.001130     -0.002315
      4.41380      0.01786      0.00469        -0.000849      0.004510      0.002431
     -1.02314      0.72462      3.21521        -0.001168     -0.000765      0.000766
      3.46805      6.11802      0.78769         0.000458      0.000633     -0.000085
      2.30091      1.43113      6.47632        -0.000636     -0.002844     -0.000697
      0.87111      6.47789     -0.02227        -0.001405      0.000023      0.001847
      3.03895      2.49669      8.88652         0.002410     -0.001993      0.005387
     -0.96189      7.92963      1.58165        -0.000091      0.001689      0.000686
     -3.06540     -1.45466      8.09168        -0.000128     -0.000701      0.002183
     -2.03747     -0.36576      5.66681        -0.005119      0.000152      0.000681
     -1.30426      0.71337      8.09500        -0.000765     -0.002344      0.000082
      4.15389     -0.02277      4.86637         0.000119      0.000710     -0.000795
      5.15633      1.07770      2.41605        -0.001958      0.001067     -0.002876
      2.38124     -2.13354      4.89731        -0.001820      0.000265      0.000630
      2.61435      1.44829      1.59262         0.003238      0.000614     -0.001896
      3.13620     -1.10003      7.28735         0.000559     -0.002116      0.003532
      4.23239      7.19226      3.21256        -0.000833      0.001712      0.001415
      0.59584     -0.72053      6.46160        -0.002243     -0.000492      0.000929
      1.58259      0.35933      4.06518        -0.002693      0.000996     -0.003326
     -4.00506      4.66816      8.88681        -0.002582     -0.000889     -0.000933
     -0.41107      5.38979      7.24766         0.000209      0.000750     -0.000436
      6.91097      3.21799      2.44017        -0.000997      0.000047      0.001018
      1.73464      3.94560      0.78753        -0.001353     -0.000825      0.000114
     -0.29794      1.80110      5.67496         0.001010     -0.001700      0.001580
     -0.19920     -1.81110      4.09920        -0.001176      0.001475      0.001618
      1.29073      0.33829      8.88776         0.000396      0.000800     -0.002923
      4.88143      1.07653      7.27581        -0.002994      0.000737      0.000252
      3.40876     -1.07051      2.42542        -0.001581      0.000305      0.001072
      7.00705     -0.36655      0.80700         0.000963     -0.000796     -0.000555
      3.21536      6.09686      5.66588        -0.001670     -0.001010      0.001280
      3.31696      2.51360      4.06679        -0.001870     -0.000567      0.002410
     -1.30095      2.54104      8.86497         0.011294      0.001923     -0.006501
     -1.32211     -1.12984      7.33779         0.003766      0.002712     -0.004998
      0.73549      4.71319      4.01365         0.008441      0.000839     -0.000859
      5.87736      0.34481      4.08793         0.007894     -0.003025     -0.000425
     -2.94428      3.96271      5.65221         0.002338      0.001077      0.000554
      2.28860      3.21949      7.24843         0.012528     -0.002912     -0.006180
      4.33326      1.78454      0.82369         0.001101      0.000562     -0.001711
      2.30752     -0.36473      5.70877         0.002341      0.006153      0.002109
      0.71014      1.05712      2.46922         0.001017     -0.001660      0.000943
     -0.88563      6.14072      0.73418         0.000147      0.002573     -0.003708
      3.86566     -1.86026      8.93826         0.003000      0.001926     -0.005118
      4.35090      5.39669      2.38499         0.002357      0.001967      0.001625
 -----------------------------------------------------------------------------------
    total drift:                                0.027053      0.006029     -0.007642
```

The levels, in eV, are:

```
on the mesh  k = 0.0000 0.0000 0.5000  spin 1  highest filled 4.9348  lowest empty 6.3600
on the mesh  k = 0.0000 0.0000 0.0000  spin 2  highest filled 4.6913  lowest empty 6.3574
```

The gap is 6.3574 − 4.9348 = 1.4226 eV.

Step 2:

```
point 1
DAV:  23    -0.847649597232E+03    0.28383E-05   -0.24852E-06  8096   0.110E-02
   1 F= -.84764960E+03 E0= -.84764960E+03  d E =-.131098E-55  mag=    -0.0000
  in kB      -4.63478    -4.36699    -3.48826    -0.32632    -0.54458    85.84842
  largest force 397.1 meV/Å
point 2
DAV:  13    -0.847745240822E+03    0.28165E-05   -0.28883E-05 15456   0.226E-02
   1 F= -.84774524E+03 E0= -.84774524E+03  d E =-.471781E-27  mag=    -0.0000
  in kB      -1.21310    -2.87749    -3.23957     0.74634     0.44788    80.90873
  largest force 213.5 meV/Å
point 3
DAV:   8    -0.847757994646E+03    0.77271E-07   -0.13662E-05 12584   0.158E-02
   1 F= -.84775799E+03 E0= -.84775799E+03  d E =-.126874E-14  mag=     0.0000
  in kB       0.25766    -4.96571    -4.45812     1.25972    -0.09012    77.81047
  largest force 76.9 meV/Å
point 4
DAV:  14    -0.847752250923E+03    0.12731E-05   -0.45852E-06  8256   0.904E-03
   1 F= -.84775225E+03 E0= -.84775225E+03  d E =-.157289E-79  mag=    -0.0000
  in kB      -5.34402    -2.76376    -1.82398    -0.89073    -0.57983    75.96223
  largest force 173.8 meV/Å
point 5
DAV:  12    -0.847758464141E+03   -0.85403E-06   -0.23983E-06  7208   0.115E-02
   1 F= -.84775846E+03 E0= -.84775846E+03  d E =-.353682E-12  mag=    -0.0000
  in kB      -4.28658    -3.20113    -2.69875    -0.32775    -0.26025    78.28778
  largest force 47.4 meV/Å
point 6
DAV:   8    -0.847758904283E+03   -0.19621E-05   -0.28298E-06  7648   0.747E-03
   1 F= -.84775890E+03 E0= -.84775890E+03  d E =-.102706E-11  mag=     0.0000
  in kB      -3.79043    -3.30447    -2.88322    -0.16007    -0.18084    78.15569
  largest force 22.8 meV/Å
point 7
DAV:   9    -0.847759071560E+03   -0.18493E-05   -0.20962E-06  7232   0.989E-03
   1 F= -.84775907E+03 E0= -.84775907E+03  d E =-.128942E-11  mag=     0.0000
  in kB      -3.53049    -3.59394    -3.25366     0.00049    -0.10057    78.43641
  largest force 7.5 meV/Å
point 8
DAV:   7    -0.847759054929E+03    0.34826E-06   -0.19552E-06  7512   0.825E-03
   1 F= -.84775905E+03 E0= -.84775905E+03  d E =-.991572E-12  mag=     0.0000
  in kB      -3.30742    -3.37612    -3.04996     0.01280    -0.07814    78.72311
  largest force 6.9 meV/Å
```

The last point's cell, positions and forces are:

```
  volume of cell :      762.89
      direct lattice vectors                 reciprocal lattice vectors
     9.029618146  0.042315714  0.001494157     0.110627982  0.023093034  0.063158201
    -1.763295288  8.618166389 -0.062538375    -0.000553541  0.116295366  0.051630198
    -4.693825503 -4.384090916  9.824700443    -0.000020348  0.000736757  0.102103317

 POSITION                                       TOTAL-FORCE (eV/Angst)
 -----------------------------------------------------------------------------------
      8.13205      4.32025     -0.01933         0.000470     -0.000149     -0.000581
      2.35979      5.04732      3.24333        -0.002217     -0.000242      0.001288
      0.01160      1.78748      0.77852         0.000228     -0.000058     -0.000192
     -3.43729      5.68485      6.50483        -0.000042      0.000860      0.000050
      1.67956     -2.22112      9.79485         0.000176     -0.000115     -0.000324
     -0.91252     -1.83998      8.97261         0.000195      0.000127     -0.000235
      4.38692      3.60055      1.59171        -0.000081      0.000115      0.000236
     -0.02136      2.83083      8.14563        -0.000605     -0.000275      0.000243
      1.15972      3.93903      5.68212        -0.000735     -0.000787      0.001461
      1.82156      4.95686      8.11513         0.000569      0.000488     -0.000260
     -1.62467      4.23670      5.01778         0.003181      0.000280     -0.000681
     -0.31596      5.36740      2.44735        -0.000883      0.000092      0.000103
      5.76531      2.15937      4.91529         0.000041     -0.000658     -0.000051
      6.13680      5.78232      1.61731        -0.001168      0.000188     -0.000066
     -2.68785      3.18135      7.34721        -0.000015     -0.000555      0.000861
      0.59230      2.88658      3.23053        -0.000589     -0.000966      0.000295
      3.67563      3.57335      6.58316         0.000233      0.000120      0.000264
      4.95453      4.66209      4.06406         0.000146     -0.000024      0.000586
     -0.15176     -4.34764      9.81967        -0.000284     -0.000379      0.000093
     -1.18220      0.71277      3.22157         0.000873     -0.000102      0.000055
      3.50377      6.11528      0.77526        -0.000353     -0.000490      0.000163
      2.01686      1.42491      6.50318         0.000028      0.000282      0.000414
      0.85644      6.45005      0.01084         0.000699      0.000032     -0.001144
      2.58416      2.46713      8.95074         0.000544      0.000215     -0.001315
      0.73977     -0.71400      1.63525         0.000261      0.000511     -0.000015
     -3.57999     -1.49719      8.14638         0.000567      0.000354     -0.000400
     -2.33667     -0.40031      5.70359         0.001289     -0.000021     -0.000677
     -1.79005      0.66334      8.14770        -0.000101      0.000818     -0.000290
      4.04581     -0.02701      4.88448         0.000495     -0.000150     -0.000081
      5.19119      1.09798      2.44036         0.000379      0.000334      0.000092
      2.19935     -2.13734      4.90847        -0.001070     -0.000633      0.000619
      2.72211      1.47814      1.50429        -0.000457     -0.000343     -0.000099
      2.83488     -1.10806      7.34985        -0.000061      0.000825     -0.001337
      4.21138      7.19201      3.21039         0.000329      0.000501      0.000421
      0.37638     -0.71736      6.40194        -0.001018     -0.000022      0.000239
      1.46939      0.36936      4.05366         0.000624     -0.000545      0.001574
     -4.56778      4.58386      8.95574         0.000177      0.000540      0.000587
     -0.79693      5.36956      7.24676         0.000305      0.000127     -0.000110
     -2.06847      3.21440      2.47987        -0.000041     -0.000521     -0.000405
      1.77038      3.93491      0.77999        -0.000526     -0.000383      0.000479
     -0.60812      1.76993      5.70765         0.000030      0.000039      0.000109
     -0.42709     -1.84038      4.15763         0.000253      0.000366      0.000416
      0.83862      0.30634      8.91489        -0.000146     -0.000155      0.000358
      4.57957      1.09716      7.34733         0.000249     -0.000193     -0.000361
      3.36769     -1.02390      2.40326        -0.000886      0.000094      0.000363
      5.36464      8.28536      0.75798         0.000635      0.000554     -0.000335
      3.01206      6.06523      5.70218         0.000338     -0.000559     -0.000100
      3.20111      2.50798      4.06212         0.000152      0.000830     -0.000396
     -1.72558      2.52431      8.87343        -0.002958     -0.000436     -0.000121
     -1.89502     -1.18668      7.46178         0.005172     -0.000870     -0.001261
      0.69882      4.73135      3.95416        -0.002553      0.000846     -0.000429
      5.72917      0.33651      4.16498         0.000998      0.000615      0.000536
     -3.29236      3.92175      5.66672        -0.000752      0.000944     -0.001060
      1.97788      3.20942      7.26472        -0.006181      0.001063      0.002888
      4.40726      1.79923      0.83374        -0.000229      0.000302     -0.001031
      2.05376     -0.37458      5.74994         0.000108     -0.003132     -0.002116
      0.49901      1.02737      2.53582         0.002816      0.000959     -0.002037
     -0.85439      6.13153      0.69195         0.001195      0.000231      0.000820
      3.37795     -1.88642      9.05301         0.001717      0.000032      0.001000
      4.44193      5.42530      2.33194        -0.001520     -0.000924      0.000895
 -----------------------------------------------------------------------------------
    total drift:                                0.006163     -0.007025     -0.002645
```

The levels, in eV, are:

```
on the mesh  k = 0.0000 0.0000 0.5000  spin 1  highest filled 4.6658  lowest empty 6.3338
on the mesh  k = 0.0000 0.0000 0.5000  spin 2  highest filled 4.4742  lowest empty 6.3306
```

The gap is 6.3306 − 4.6658 = 1.6648 eV.

Step 3:

```
point 1
DAV:  24    -0.844981368016E+03    0.26142E-06   -0.18447E-06  7792   0.645E-03
   1 F= -.84498137E+03 E0= -.84498137E+03  d E =-.143720E-37  mag=    -0.0000
  in kB     -11.63852     1.91964    30.91806    -5.58367   -11.73149   139.19857
  largest force 1175.3 meV/Å
point 2
DAV:  29    -0.845499363341E+03   -0.10450E-05   -0.19912E-05 13464   0.166E-02
   1 F= -.84549936E+03 E0= -.84549936E+03  d E =-.217958E-57  mag=     0.0000
  in kB      24.32947    -4.02062    10.51304     6.30758    -5.32791    99.09435
  largest force 389.5 meV/Å
point 3
DAV:  15    -0.845625483075E+03   -0.23280E-06   -0.62398E-06  9112   0.102E-02
   1 F= -.84562548E+03 E0= -.84562548E+03  d E =-.103280E-49  mag=     0.0000
  in kB       7.68729    -4.87935    -0.10662     3.28383    -1.38240    92.30240
  largest force 128.5 meV/Å
point 4
DAV:  14    -0.845685547469E+03   -0.23555E-05   -0.40821E-06  8600   0.159E-02
   1 F= -.84568555E+03 E0= -.84568555E+03  d E =-.239668E-26  mag=    -0.0000
  in kB       5.63472    -3.14004    -1.90233     2.20610    -0.23778    82.82443
  largest force 303.6 meV/Å
point 5
DAV:  23    -0.845685550902E+03    0.68277E-06   -0.22470E-06  8296   0.997E-03
   1 F= -.84568555E+03 E0= -.84568555E+03  d E =-.196451E-11  mag=    -0.0000
  in kB       5.55898    -3.23932    -1.99679     2.21522    -0.23760    82.81902
  largest force 303.9 meV/Å
point 6
DAV:  13    -0.845713673417E+03   -0.70805E-06   -0.20999E-05 14848   0.190E-02
   1 F= -.84571367E+03 E0= -.84571367E+03  d E =-.401333E-30  mag=     0.0000
  in kB      -2.15538    -3.31510    -3.27673     0.46979     0.11753    75.59122
  largest force 114.1 meV/Å
point 7
DAV:  14    -0.845716334763E+03   -0.86532E-06   -0.34305E-06  7600   0.108E-02
   1 F= -.84571633E+03 E0= -.84571633E+03  d E =-.739285E-14  mag=     0.0000
  in kB      -3.61874    -3.59551    -3.25231    -0.08729    -0.11343    75.95026
  largest force 53.4 meV/Å
point 8
DAV:   7    -0.845716581465E+03    0.11694E-06   -0.20098E-06  8704   0.773E-03
   1 F= -.84571658E+03 E0= -.84571658E+03  d E =-.492748E-12  mag=     0.0000
  in kB      -2.95378    -3.31644    -2.98681     0.09290    -0.06131    75.79286
  largest force 10.5 meV/Å
point 9
DAV:   7    -0.845716571177E+03   -0.10137E-05   -0.17345E-06  8224   0.696E-03
   1 F= -.84571657E+03 E0= -.84571657E+03  d E =-.132906E-11  mag=     0.0000
  in kB      -3.01209    -3.82024    -3.42722     0.23325    -0.05115    75.56304
  largest force 11.3 meV/Å
point 10
DAV:   6    -0.845716615290E+03   -0.12914E-05   -0.34609E-06  7800   0.103E-02
   1 F= -.84571662E+03 E0= -.84571662E+03  d E =-.115750E-11  mag=     0.0000
  in kB      -3.10719    -3.66549    -3.26335     0.19212    -0.05216    75.62893
  largest force 10.2 meV/Å
```

The last point's cell, positions and forces are:

```
  volume of cell :      790.90
      direct lattice vectors                 reciprocal lattice vectors
     9.354887643  0.141324745  0.001433574     0.106551528  0.022103185  0.068846190
    -1.729255085  8.575014466 -0.076697936    -0.001771236  0.116722236  0.051602171
    -5.453513625 -4.445053625  9.867358751    -0.000029248  0.000904058  0.101735339

 POSITION                                       TOTAL-FORCE (eV/Angst)
 -----------------------------------------------------------------------------------
      8.44347      4.38188      0.00922         0.000376     -0.000065     -0.000668
      2.28373      5.04712      3.23832        -0.000001     -0.000846     -0.002217
      0.06230      1.77059      0.77506        -0.002806     -0.001820      0.000737
     -3.90524      5.60511      6.52559        -0.000893      0.000359     -0.000173
      1.24586     -2.21975      9.82088         0.000391      0.000052      0.000005
     -1.36658     -1.84468      8.95032         0.002183      0.001408     -0.000999
      4.52949      3.64913      1.56123         0.001504      0.001671     -0.000499
     -0.51567      2.78968      8.17146         0.000911     -0.001439     -0.001835
      0.87540      3.93995      5.68117         0.003232     -0.000767     -0.001403
      1.45459      4.93764      8.15310        -0.000329     -0.000740     -0.000598
     -1.99735      4.17171      5.11309         0.000033     -0.000572      0.000189
     -0.50792      5.32185      2.49640        -0.000457     -0.001662     -0.000396
      5.71610      2.20058      4.94905        -0.000456      0.001037     -0.002053
      6.24054      5.83769      1.64886         0.000216      0.001260      0.000767
     -3.25573      3.11186      7.40380         0.001050     -0.001935     -0.002204
      0.48027      2.87919      3.21871        -0.002248     -0.000550     -0.000348
      3.35694      3.58251      6.68185         0.000900      0.000255      0.000813
      4.92604      4.68210      4.06118        -0.000144     -0.000222      0.001027
     -0.69109     -4.35344      9.83602         0.002700      0.000842     -0.004051
     -1.35277      0.69998      3.23483        -0.001135     -0.001379      0.000844
      3.57696      6.13995      0.76863         0.002619      0.003644      0.000368
      1.75941      1.43681      6.50917         0.001863      0.000500      0.001500
      0.81936      6.41876      0.09813        -0.000032      0.000364      0.001371
      2.12656      2.44733      8.99968         0.000052      0.001475      0.001178
      0.62029     -0.71453      1.67285        -0.000380     -0.000529      0.002574
     -4.13481     -1.55031      8.17420        -0.000414     -0.001875      0.002375
     -2.65403     -0.44004      5.72431        -0.004374      0.002075      0.002546
     -2.32091      0.62076      8.18095        -0.001344     -0.000053      0.002498
      4.00805      0.00800      4.89018        -0.001189      0.000883     -0.001228
      5.30662      1.15276      2.45448         0.000891     -0.001992     -0.000744
      2.05569     -2.09766      4.89457         0.000121      0.000016     -0.001368
      2.91001      1.53589      1.38235         0.000384      0.000325     -0.002364
      2.56409     -1.08785      7.38929         0.001515     -0.001064     -0.001439
      5.98729     -1.36458      3.29350        -0.000001     -0.001031      0.002389
      0.17719     -0.69474      6.30413         0.000439      0.000764     -0.000234
      1.40373      0.40754      4.02134        -0.002487      0.001495      0.001081
     -5.19020      4.47560      9.00479        -0.001178      0.001604     -0.000055
      0.56318     -3.20375      7.32463         0.000798     -0.003048      0.000454
     -2.26116      3.19356      2.52536        -0.000709     -0.001878     -0.000492
      1.83848      3.94001      0.77163        -0.000189     -0.000302     -0.000231
     -0.91838      1.73444      5.71951        -0.000937      0.000249     -0.000747
     -2.41764      6.70092      4.10481        -0.000348      0.001094     -0.002188
      0.38934      0.27959      8.90368         0.001376      0.003376      0.001790
      4.32000      1.14739      7.42324         0.000539     -0.002070      0.000422
      3.36138     -0.95017      2.37831         0.000162     -0.001034      0.000461
      5.60255      8.31120      0.75435         0.000757      0.000341      0.000812
      2.85494      6.04844      5.73386         0.000651     -0.001077      0.000323
      3.13971      2.52073      4.03344        -0.000368      0.002170     -0.000417
     -2.18865      2.49507      8.85889        -0.009305     -0.000059      0.004298
     -2.46445     -1.23858      7.52755         0.007898      0.001044     -0.000970
      0.62669      4.73780      3.91564        -0.003905      0.000872      0.001135
      5.68480      0.36514      4.21884         0.000336     -0.000322     -0.000416
     -3.67180      3.86704      5.67208        -0.001658      0.000117      0.001741
      1.67139      3.21266      7.27474        -0.001202     -0.000215      0.000061
      4.59387      1.84564      0.81499        -0.002558     -0.000867      0.001982
      1.85767     -0.35765      5.75314         0.000870     -0.001341     -0.001409
      0.31662      1.01111      2.58271         0.008345      0.001965     -0.002815
     -0.87529      6.10381      0.70039         0.000952      0.000086     -0.000523
      2.93803     -1.88330      9.13222        -0.000438      0.000905     -0.001042
      4.55272      5.46960      2.29606        -0.002577     -0.001495      0.000384
 -----------------------------------------------------------------------------------
    total drift:                                0.003119     -0.005788     -0.002915
```

The levels, in eV, are:

```
on the mesh  k = -0.3333 0.3333 0.5000  spin 1  highest filled 4.3322  lowest empty 6.2591
on the mesh  k = 0.0000 0.0000 0.5000  spin 1  highest filled 4.3099  lowest empty 6.0951
```

The gap is 6.0951 − 4.3322 = 1.7629 eV.

The table follows the longest of each kind of bond that the unstrained crystal has, which are the contacts within 1.2 times an atom's nearest distance and under 1 Å longer than the sum of the covalent radii, or else under 1.1 times that sum, counting only a cation's distances to anions. Together, the steps are:

| strain (%) | stress (GPa) | energy (meV/atom) | volume (Å³/atom) | space group | gap on the mesh (eV) | cell's moment (μB) | largest atom's moment (μB) | longest K–O (Å) | longest Nb–O (Å) | longest Ru–O (Å) | longest Ta–O (Å) |
| --- | --- | --- | --- | --- | --- | --- | --- | --- | --- | --- | --- |
| 0.00 | -0.006 | 0.00 | 12.304 | P1 | 1.373 | 0.00 | 1.54 | 2.819 | 2.013 | 1.967 | 1.998 |
| 5.33 | 6.098 | 13.77 | 12.373 | P1 | 1.423 | 0.00 | 1.48 | 2.902 | 2.212 | 2.064 | 2.132 |
| 10.95 | 7.872 | 44.00 | 12.715 | P1 | 1.665 | 0.00 | 1.39 | 3.046 | 2.603 | 2.289 | 2.492 |
| 16.95 | 7.563 | 78.04 | 13.182 | P1 | 1.763 | 0.00 | 1.36 | 3.262 | 2.962 | 2.571 | 2.905 |

In the relaxed steps the other five stresses stay within 0.027 GPa of the unstrained cell's. The first step's rise in stress over its strain is 114.5 GPa, where the elastic tensor, calculated separately, gives 132.5 for a very small one. The work of a step is the mean of stress times volume at its two ends, times its logarithmic strain, summed over the components. Up to step 2 that comes to 41.9 meV per atom, against a rise in energy of 44.0.

The highest stress is 7.87 GPa, at step 2, so the peak lies at a strain between 5.3 and 17.0%. If the curve bends downwards, no step rises by more than the one before it, so the peak is at most 2 × 6.098 − (-0.006) = 12.20 GPa. The strength is then 7.87 to 12.20 GPa. At step 3 the bond that has stretched most in proportion, which need not be the longest, is Nb–O, from 1.98 Å at rest to 2.96.

### All the loads

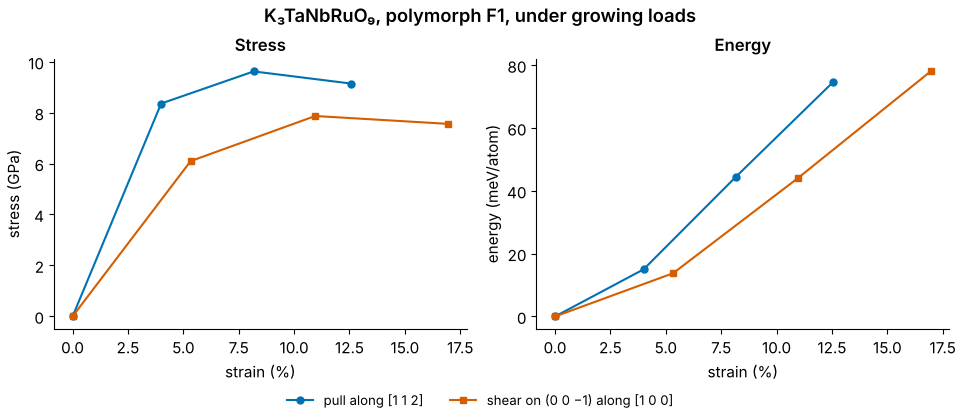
The stress (left) and the energy (right) of polymorph F1 along each load, with the other strains and the atoms relaxed at every step. A curve's peak, which lies near its highest point, is its ideal strength.

These strengths are for a perfect crystal at 0 K, with its symmetry kept, and along these loads alone. The weakest direction may be another, and vibrations and flaws would lower them all. Their ranges come from the steps' size alone, and leave out the k-mesh and the functional's error.

## Vibrations at the zone centre, in DFT: polymorph F1 of K3TaNbRuO9

Polymorph F1 of K3TaNbRuO9 has several orderings, and each that is calculated stands for those nearest to it. At 300 K, ordering S67 (P1) stands for 50% and ordering F1-11 (P1) stands for 50% of the polymorph.

### Ordering S67 (P1)

#### The relaxed cell

A calculation with spin can converge on a state that isn't the lowest. With a U, here 3.45 eV on Ru, several fillings of a partly filled shell can each be self-consistent too. So a single point in r²SCAN+rVV10+U came before the relaxation, on a coarse k-mesh and with scf.lower_state_search set to standard. At that setting our DFT code can try other magnetic orders of the same cell and keep a lower one. It doesn't always try any, and no setting proves that a state is the lowest.

That run ended at an energy of -120568.1520 eV, with a net moment of 0.00 μB in its cell. It left the order that it started from, going from parallel moments on 4 Ru to opposed moments (2 Ru up, 2 Ru down). The relaxed cell has a net moment of 0.00 μB, with opposed moments (2 Ru up, 2 Ru down). The sizes of its atoms' moments differ from the single point's by up to 0.14 μB. The table has each atom that was given a starting moment or ended either run with at least 0.3 μB. These moments needn't add up to the cell's.

| Atom | Start (μB) | After the single point (μB) | Relaxed (μB) |
|---|---:|---:|---:|
| O1 | 0.02 | 0.00 | 0.00 |
| O2 | 0.02 | 0.00 | 0.00 |
| O3 | 0.02 | -0.01 | -0.01 |
| O4 | 0.02 | 0.05 | 0.09 |
| O5 | 0.02 | -0.10 | -0.10 |
| O6 | 0.02 | -0.04 | -0.08 |
| O7 | 0.02 | -0.05 | -0.09 |
| O8 | 0.02 | -0.09 | -0.10 |
| O9 | 0.02 | -0.05 | -0.08 |
| O10 | 0.02 | -0.07 | -0.10 |
| O11 | 0.02 | 0.10 | 0.10 |
| O12 | 0.02 | 0.01 | 0.01 |
| O13 | 0.02 | 0.15 | 0.10 |
| O14 | 0.02 | 0.00 | 0.00 |
| O15 | 0.02 | 0.10 | 0.08 |
| O16 | 0.02 | 0.00 | 0.00 |
| O17 | 0.02 | 0.04 | 0.01 |
| O18 | 0.02 | 0.07 | 0.08 |
| O19 | 0.02 | -0.16 | -0.10 |
| O20 | 0.02 | 0.00 | 0.00 |
| O21 | 0.02 | -0.01 | -0.01 |
| O22 | 0.02 | -0.15 | 0.00 |
| O23 | 0.02 | 0.00 | 0.00 |
| O24 | 0.02 | -0.10 | -0.07 |
| O25 | 0.02 | 0.00 | 0.00 |
| O26 | 0.02 | 0.00 | 0.00 |
| O27 | 0.02 | 0.01 | 0.01 |
| O28 | 0.02 | 0.00 | 0.00 |
| O29 | 0.02 | 0.11 | 0.09 |
| O30 | 0.02 | -0.13 | -0.08 |
| O31 | 0.02 | 0.16 | 0.11 |
| O32 | 0.02 | -0.08 | -0.10 |
| O33 | 0.02 | 0.10 | 0.09 |
| O34 | 0.02 | 0.00 | 0.00 |
| O35 | 0.02 | 0.10 | 0.09 |
| O36 | 0.02 | 0.08 | 0.08 |
| Ru1 | 1.86 | 1.49 | 1.53 |
| Ru2 | 1.86 | -1.48 | -1.50 |
| Ru3 | 1.86 | -1.52 | -1.57 |
| Ru4 | 1.86 | 1.48 | 1.52 |

Frequencies are curvatures of the energy at its minimum, and a low one moves a lot with a small error in the structure. So the cell and the atoms were relaxed again with the settings that give the forces: r²SCAN+rVV10 with a Hubbard U of 3.45 eV on Ru in our DFT code, with projector-augmented waves up to 500 eV and a mesh of 4×4×3 k-points through Γ. All the runs here are without spin–orbit coupling. Our DFT code's steps follow, between which the energy can also shift slightly as the basis follows the cell. The aim was forces under 0.004 eV/Å and stresses under 0.01 GPa.

| Step | Energy above the lowest (meV/atom) | Largest force component (eV/Å) | Pressure (GPa) |
| --- | --- | --- | --- |
| 1 | 1.471 | 0.8060 | -0.380 |
| 2 | 0.857 | 0.3671 | 0.026 |
| 3 | 0.600 | 0.1971 | 0.125 |
| 4 | 0.189 | 0.1816 | -0.067 |
| 5 | 0.017 | 0.0468 | 0.035 |
| 6 | 0.001 | 0.0142 | 0.007 |
| 7 | 0.000 | 0.0031 | 0.003 |
| 8 | 0.028 | 0.0031 | 0.004 |

The volume went from 12.356 to 12.303 Å³ per atom. The total energy at rest is -2009.4710 eV per atom, which compares only with runs of the same build and settings and the same U. The space group is P1 and the point group 1. The gap on this mesh is 1.55 eV. The primitive cell that it returned, averaged over that symmetry, has these vectors, as rows in Å. They fix the Cartesian axes x, y and z of every tensor below:

```
 8.8279   0.0001   0.0010
-1.7653   8.6494  -0.0094
-3.5335  -4.3137   9.6720
```

| Atom | Fractional coordinates in the primitive cell | Moment (μB) |
| --- | --- | --- |
| O1 | 0.99939 0.49730 0.99888 | 0.00 |
| O2 | 0.58217 0.75138 0.33481 | 0.00 |
| O3 | 0.08310 0.24885 0.08294 | -0.01 |
| O4 | 0.16581 0.99728 0.66621 | 0.09 |
| O5 | 0.74757 0.24911 0.00031 | -0.10 |
| O6 | 0.41876 0.24973 0.91848 | -0.08 |
| O7 | 0.66561 0.49750 0.16630 | -0.09 |
| O8 | 0.58761 0.74970 0.83099 | -0.10 |
| O9 | 0.58454 0.75097 0.58540 | -0.08 |
| O10 | 0.83169 0.99422 0.83123 | -0.10 |
| O11 | 0.24589 0.75120 0.50251 | 0.10 |
| O12 | 0.24963 0.75082 0.25050 | 0.01 |
| O13 | 0.00051 0.50245 0.50088 | 0.10 |
| O14 | 0.91656 0.74897 0.16629 | 0.00 |
| O15 | 0.24892 0.75040 0.74793 | 0.08 |
| O16 | 0.33361 0.50263 0.33481 | 0.00 |
| O17 | 0.91658 0.74941 0.66623 | 0.01 |
| O18 | 0.91697 0.74944 0.41844 | 0.08 |
| O19 | 0.50133 0.00323 0.00036 | -0.10 |
| O20 | 0.08396 0.25011 0.33322 | 0.00 |
| O21 | 0.58418 0.74996 0.08303 | -0.01 |
| O22 | 0.66703 0.50011 0.66636 | 0.00 |
| O23 | 0.25148 0.74951 0.99887 | 0.00 |
| O24 | 0.91608 0.74850 0.91448 | -0.07 |
| O25 | 0.16747 -0.00042 0.16625 | 0.00 |
| O26 | 0.08239 0.24840 0.83277 | 0.00 |
| O27 | 0.08345 0.24986 0.58335 | 0.01 |
| O28 | 0.33437 0.50031 0.83270 | 0.00 |
| O29 | 0.74843 0.25038 0.50092 | 0.09 |
| O30 | 0.74790 0.25046 0.24833 | -0.08 |
| O31 | 0.50129 0.00687 0.50265 | 0.11 |
| O32 | 0.41902 0.25069 0.16624 | -0.10 |
| O33 | 0.74784 0.24915 0.74831 | 0.09 |
| O34 | 0.83311 -0.00059 0.33326 | 0.00 |
| O35 | 0.41887 0.25047 0.66627 | 0.09 |
| O36 | 0.41910 0.25149 0.41853 | 0.08 |
| K1 | 0.16629 0.99806 0.91425 | 0.00 |
| K2 | 0.49968 0.99956 0.74974 | 0.00 |
| K3 | 0.99860 0.49950 0.25116 | 0.00 |
| K4 | 0.33449 0.49861 0.08282 | 0.00 |
| K5 | 0.33527 0.50121 0.58436 | 0.00 |
| K6 | 0.16827 1.00063 0.41889 | 0.00 |
| K7 | 0.66549 0.49821 0.91412 | 0.00 |
| K8 | 0.99755 0.50020 0.74754 | 0.00 |
| K9 | 0.50132 0.00220 0.25086 | 0.00 |
| K10 | 0.83129 0.99957 0.08149 | 0.00 |
| K11 | 0.83279 0.99881 0.58407 | 0.00 |
| K12 | 0.66824 0.50072 0.41921 | 0.00 |
| Nb1 | 0.41808 0.75111 0.91547 | 0.00 |
| Nb2 | 0.25128 0.24758 0.74952 | 0.00 |
| Nb3 | 0.41600 0.75180 0.41825 | 0.00 |
| Nb4 | 0.91478 0.25156 0.41668 | 0.00 |
| Ru1 | 0.08206 0.74994 0.58448 | 1.53 |
| Ru2 | 0.75009 0.74722 0.74745 | -1.50 |
| Ru3 | 0.58312 0.25005 0.08328 | -1.57 |
| Ru4 | 0.58419 0.25221 0.58444 | 1.52 |
| Ta1 | 0.25208 0.24952 0.25074 | 0.00 |
| Ta2 | 0.08113 0.74869 0.08055 | 0.00 |
| Ta3 | 0.91379 0.24683 0.91529 | 0.00 |
| Ta4 | 0.75110 0.74837 0.25112 | 0.00 |

The spins are collinear and not all parallel, with 0.0 μB in the cell: opposed moments (2 Ru up, 2 Ru down), reached from a parallel start; the lowest order of the magnetic calculations needs a larger cell.

The U is the same as in the magnetic calculations, where it is calculated by linear response. A U belongs to its program's projectors, so this one is our DFT code's alone.

The tensors are averaged over the crystal's symmetry without its spins, which this order may break slightly.

#### Displaced cells and force constants

Each atom that symmetry doesn't relate to an earlier one was moved by 0.015 Å, in as many directions as its site's symmetry needs, and in both senses unless symmetry turns one into the other. That takes 360 cells, where there would be 360 without symmetry. Our DFT code returned these energies in eV (at zero smearing) and forces along x, y and z in eV/Å, with the shifts in Å:

```
at rest; energy -120568.260584
O1 -0.00080 -0.00082 -0.00135
O2 -0.00117 0.00047 -0.00062
O3 0.00091 -0.00083 0.00211
O4 0.00129 0.00042 0.00132
O5 0.00211 0.00031 -0.00088
O6 -0.00136 0.00074 -0.00057
O7 -0.00039 -0.00016 0.00038
O8 -0.00102 0.00000 -0.00090
O9 0.00030 0.00048 0.00069
O10 0.00087 0.00120 0.00066
O11 0.00007 -0.00032 0.00002
O12 0.00161 -0.00161 0.00286
O13 0.00174 -0.00039 -0.00019
O14 -0.00020 0.00106 -0.00126
O15 0.00031 0.00042 0.00079
O16 -0.00013 0.00195 -0.00021
O17 -0.00132 -0.00009 0.00037
O18 0.00068 0.00056 0.00045
O19 0.00021 -0.00142 -0.00051
O20 -0.00094 -0.00031 -0.00074
O21 0.00078 -0.00104 0.00139
O22 -0.00092 -0.00077 0.00023
O23 0.00010 0.00028 -0.00156
O24 0.00137 -0.00085 0.00177
O25 -0.00175 0.00159 -0.00014
O26 0.00217 0.00023 0.00130
O27 -0.00104 0.00185 -0.00173
O28 -0.00014 -0.00307 0.00018
O29 0.00069 -0.00108 -0.00072
O30 0.00128 -0.00161 -0.00042
O31 0.00120 0.00028 0.00051
O32 -0.00005 0.00032 -0.00014
O33 -0.00139 0.00082 -0.00162
O34 -0.00033 0.00179 -0.00003
O35 0.00025 -0.00102 0.00082
O36 -0.00077 -0.00032 -0.00032
K1 -0.00004 -0.00012 -0.00054
K2 -0.00087 -0.00083 -0.00077
K3 -0.00035 0.00037 -0.00046
K4 -0.00033 0.00010 -0.00023
K5 -0.00033 0.00077 -0.00093
K6 0.00007 -0.00014 -0.00128
K7 -0.00012 0.00020 0.00112
K8 -0.00081 0.00143 -0.00125
K9 0.00004 -0.00011 -0.00007
K10 0.00001 -0.00101 0.00101
K11 -0.00023 -0.00026 -0.00081
K12 0.00036 -0.00006 0.00074
Nb1 0.00023 -0.00005 0.00184
Nb2 0.00079 -0.00048 0.00141
Nb3 -0.00132 -0.00012 -0.00207
Nb4 -0.00037 0.00028 -0.00262
Ru1 0.00007 0.00095 -0.00117
Ru2 0.00028 -0.00027 -0.00122
Ru3 -0.00165 0.00114 -0.00001
Ru4 -0.00132 0.00018 -0.00235
Ta1 0.00101 -0.00173 0.00248
Ta2 -0.00142 -0.00055 0.00200
Ta3 -0.00045 0.00108 0.00074
Ta4 0.00252 0.00018 0.00251

O1 moved by 0.01500 0.00000 0.00000; energy -120568.259843
O1 -0.09795 0.00126 -0.00138
O2 0.00172 0.00093 -0.00090
O3 0.00083 -0.01348 0.00723
O4 0.00256 -0.00226 -0.00062
O5 0.01737 0.01975 -0.00263
O6 0.00191 -0.00001 0.00123
O7 0.00229 0.00050 -0.00009
O8 0.00128 0.00017 -0.00118
O9 0.00116 -0.00012 0.00247
O10 0.00185 0.00066 0.00091
O11 -0.00016 -0.00059 0.00001
O12 0.00175 0.00235 0.01562
O13 0.00181 -0.00078 -0.00137
O14 0.01296 -0.01111 -0.01638
O15 0.00034 0.00127 -0.00065
O16 -0.00013 0.00137 0.00101
O17 -0.00232 -0.00037 0.00060
O18 0.00038 0.00127 -0.00169
O19 0.00271 0.00466 0.00116
O20 -0.00180 -0.00063 -0.00048
O21 0.00423 -0.00162 0.00309
O22 -0.00128 -0.00106 0.00117
O23 0.01509 0.02040 -0.00327
O24 0.00117 -0.01229 0.00656
O25 0.00108 -0.00058 -0.00050
O26 0.01721 -0.01298 -0.01538
O27 -0.00127 0.00248 -0.00387
O28 0.00281 -0.00250 -0.00051
O29 0.00051 -0.00136 -0.00090
O30 0.00144 -0.00103 -0.00142
O31 0.00187 0.00272 0.00281
O32 0.00310 0.00040 -0.00072
O33 -0.00083 0.00475 0.01076
O34 0.00094 -0.00055 -0.00188
O35 0.00320 -0.00048 0.00036
O36 0.00015 -0.00102 0.00154
K1 0.00007 0.00028 -0.00041
K2 -0.00127 -0.00128 -0.00126
K3 0.00229 0.00029 -0.00042
K4 0.00219 0.00003 -0.00017
K5 -0.00058 0.00078 -0.00094
K6 0.00054 -0.00006 -0.00082
K7 0.00228 0.00010 0.00111
K8 0.00168 0.00138 -0.00105
K9 -0.00045 -0.00066 -0.00066
K10 0.00021 -0.00049 0.00106
K11 0.00028 -0.00013 -0.00033
K12 0.00016 -0.00001 0.00075
Nb1 -0.01317 -0.00585 0.00500
Nb2 -0.01267 -0.00104 0.00679
Nb3 -0.00454 0.00022 -0.00901
Nb4 0.00109 0.00131 0.00046
Ru1 0.00162 0.00203 0.00158
Ru2 -0.00007 0.00250 -0.00560
Ru3 -0.01353 -0.00293 0.00269
Ru4 -0.00412 0.00069 -0.00774
Ta1 -0.00159 0.00199 -0.00283
Ta2 0.02461 -0.00223 0.00075
Ta3 0.02670 0.00393 0.00255
Ta4 -0.00972 -0.00096 0.00781

O1 moved by -0.01500 0.00000 0.00000; energy -120568.259868
O1 0.09628 -0.00291 -0.00135
O2 -0.00410 0.00000 -0.00030
O3 0.00088 0.01181 -0.00305
O4 0.00002 0.00305 0.00323
O5 -0.01329 -0.01949 0.00086
O6 -0.00463 0.00147 -0.00239
O7 -0.00306 -0.00081 0.00088
O8 -0.00325 -0.00013 -0.00065
O9 -0.00056 0.00107 -0.00108
O10 -0.00011 0.00231 0.00068
O11 0.00032 -0.00004 0.00002
O12 0.00136 -0.00553 -0.00998
O13 0.00167 -0.00001 0.00098
O14 -0.01344 0.01350 0.01411
O15 0.00027 -0.00042 0.00221
O16 -0.00014 0.00248 -0.00145
O17 -0.00035 0.00019 0.00017
O18 0.00098 -0.00016 0.00261
O19 -0.00230 -0.00753 -0.00219
O20 -0.00003 0.00000 -0.00104
O21 -0.00266 -0.00045 -0.00031
O22 -0.00054 -0.00042 -0.00067
O23 -0.01480 -0.01950 0.00018
O24 0.00168 0.01058 -0.00294
O25 -0.00461 0.00326 -0.00001
O26 -0.01275 0.01318 0.01769
O27 -0.00082 0.00122 0.00040
O28 -0.00312 -0.00364 0.00085
O29 0.00086 -0.00080 -0.00054
O30 0.00113 -0.00221 0.00061
O31 0.00053 -0.00217 -0.00179
O32 -0.00329 0.00019 0.00049
O33 -0.00185 -0.00314 -0.01394
O34 -0.00162 0.00416 0.00185
O35 -0.00266 -0.00157 0.00125
O36 -0.00170 0.00039 -0.00221
K1 -0.00012 -0.00050 -0.00068
K2 -0.00048 -0.00038 -0.00027
K3 -0.00301 0.00042 -0.00044
K4 -0.00222 0.00008 -0.00010
K5 -0.00009 0.00075 -0.00091
K6 -0.00041 -0.00022 -0.00174
K7 -0.00317 0.00039 0.00092
K8 -0.00328 0.00151 -0.00150
K9 0.00055 0.00045 0.00052
K10 -0.00022 -0.00153 0.00097
K11 -0.00073 -0.00040 -0.00130
K12 0.00057 -0.00010 0.00072
Nb1 0.01357 0.00569 -0.00126
Nb2 0.01417 0.00011 -0.00386
Nb3 0.00194 -0.00048 0.00489
Nb4 -0.00185 -0.00077 -0.00571
Ru1 -0.00146 -0.00009 -0.00391
Ru2 0.00057 -0.00323 0.00302
Ru3 0.01032 0.00527 -0.00278
Ru4 0.00146 -0.00033 0.00303
Ta1 0.00368 -0.00526 0.00790
Ta2 -0.02739 -0.00006 0.00277
Ta3 -0.02753 -0.00055 -0.00057
Ta4 0.01480 0.00128 -0.00288

O1 moved by -0.00300 0.01470 -0.00002; energy -120568.258069
O1 0.02075 -0.33761 -0.10747
O2 -0.00242 -0.00075 0.00152
O3 -0.02419 0.04518 -0.03288
O4 -0.00096 0.00680 0.00570
O5 0.04592 0.02279 -0.01286
O6 -0.00201 0.00073 -0.00134
O7 -0.00077 -0.01090 -0.00412
O8 0.00168 0.00249 -0.00356
O9 0.00051 0.00124 0.00179
O10 -0.00099 0.07459 0.02996
O11 -0.00225 -0.00108 0.00246
O12 0.01847 -0.00848 0.03742
O13 0.00160 -0.00066 -0.00077
O14 -0.04174 0.00619 0.02673
O15 -0.00007 0.00244 -0.00244
O16 -0.00041 0.00005 -0.00153
O17 -0.00175 0.00167 -0.00036
O18 0.00132 -0.00160 0.00455
O19 0.00439 0.01095 0.00184
O20 -0.00233 0.00246 -0.00097
O21 0.00017 -0.00114 0.00055
O22 -0.00139 0.00038 -0.00007
O23 0.04517 0.02387 -0.01423
O24 -0.02627 0.04559 -0.03955
O25 -0.00279 0.07921 0.03075
O26 -0.03766 0.00682 0.02858
O27 -0.00048 -0.00005 0.00215
O28 0.00008 -0.01384 -0.00469
O29 -0.00200 -0.00175 0.00164
O30 0.00064 0.00031 -0.00345
O31 0.00284 0.00804 0.00815
O32 0.00425 0.00380 -0.00329
O33 0.01577 -0.00612 0.03242
O34 -0.00302 0.00834 0.00474
O35 -0.00101 -0.00222 0.00251
O36 0.00096 -0.00004 0.00343
K1 0.00086 -0.00512 0.00059
K2 -0.00209 -0.00225 -0.00199
K3 -0.00077 0.00652 0.00112
K4 -0.00085 0.00656 0.00164
K5 -0.00042 0.00131 -0.00080
K6 0.00038 -0.00098 -0.00460
K7 -0.00065 0.00638 0.00311
K8 -0.00125 0.00741 0.00058
K9 -0.00177 -0.00181 -0.00169
K10 0.00150 -0.00590 0.00198
K11 0.00000 -0.00119 -0.00342
K12 0.00027 0.00055 0.00096
Nb1 -0.02342 -0.00790 0.01580
Nb2 0.02172 0.00784 -0.00938
Nb3 -0.00917 0.00643 -0.02220
Nb4 0.00200 -0.00363 -0.00546
Ru1 0.00097 -0.00217 -0.00345
Ru2 0.01216 -0.03121 0.01461
Ru3 -0.02209 -0.00382 0.01251
Ru4 -0.00799 0.00652 -0.01953
Ta1 0.01208 -0.03627 0.01668
Ta2 -0.00666 0.04080 0.01556
Ta3 -0.00973 0.03336 0.00323
Ta4 0.02489 0.01088 -0.00914

O1 moved by 0.00300 -0.01470 0.00002; energy -120568.258089
O1 -0.02215 0.33580 0.10489
O2 0.00007 0.00168 -0.00279
O3 0.02649 -0.04754 0.03784
O4 0.00354 -0.00597 -0.00308
O5 -0.04221 -0.02208 0.01132
O6 -0.00071 0.00079 0.00020
O7 -0.00002 0.01063 0.00487
O8 -0.00380 -0.00254 0.00180
O9 0.00003 -0.00025 -0.00053
O10 0.00278 -0.07324 -0.02904
O11 0.00239 0.00044 -0.00247
O12 -0.01524 0.00484 -0.03188
O13 0.00188 -0.00012 0.00038
O14 0.04092 -0.00436 -0.02905
O15 0.00068 -0.00163 0.00402
O16 0.00013 0.00401 0.00114
O17 -0.00078 -0.00186 0.00105
O18 0.00003 0.00271 -0.00369
O19 -0.00398 -0.01380 -0.00286
O20 0.00036 -0.00306 -0.00046
O21 0.00140 -0.00099 0.00222
O22 -0.00043 -0.00218 0.00044
O23 -0.04454 -0.02343 0.01093
O24 0.02849 -0.04659 0.04225
O25 -0.00076 -0.07481 -0.03058
O26 0.04244 -0.00606 -0.02622
O27 -0.00162 0.00376 -0.00558
O28 -0.00036 0.00767 0.00507
O29 0.00341 -0.00040 -0.00306
O30 0.00193 -0.00351 0.00262
O31 -0.00044 -0.00752 -0.00713
O32 -0.00429 -0.00311 0.00300
O33 -0.01859 0.00817 -0.03555
O34 0.00234 -0.00478 -0.00480
O35 0.00152 0.00018 -0.00083
O36 -0.00244 -0.00062 -0.00397
K1 -0.00098 0.00488 -0.00165
K2 0.00037 0.00058 0.00045
K3 -0.00002 -0.00592 -0.00180
K4 0.00045 -0.00642 -0.00202
K5 -0.00022 0.00023 -0.00107
K6 -0.00024 0.00072 0.00202
K7 0.00016 -0.00593 -0.00096
K8 -0.00028 -0.00442 -0.00332
K9 0.00183 0.00162 0.00156
K10 -0.00144 0.00389 0.00004
K11 -0.00047 0.00064 0.00182
K12 0.00044 -0.00067 0.00053
Nb1 0.02395 0.00795 -0.01218
Nb2 -0.02017 -0.00890 0.01216
Nb3 0.00663 -0.00677 0.01831
Nb4 -0.00271 0.00416 0.00018
Ru1 -0.00091 0.00411 0.00120
Ru2 -0.01147 0.03089 -0.01667
Ru3 0.01879 0.00600 -0.01255
Ru4 0.00526 -0.00599 0.01469
Ta1 -0.01016 0.03258 -0.01209
Ta2 0.00424 -0.02964 -0.00529
Ta3 0.00829 -0.04336 -0.00805
Ta4 -0.01981 -0.01047 0.01423

O1 moved by -0.00475 -0.00580 0.01299; energy -120568.259848
O1 0.02914 0.03719 -0.08532
O2 -0.00171 0.00062 0.00047
O3 0.00996 -0.01879 0.00500
O4 0.00027 0.00272 0.00311
O5 -0.01196 -0.01389 -0.00379
O6 -0.00367 0.00191 -0.00360
O7 -0.00198 -0.00060 0.00015
O8 -0.00087 -0.00056 -0.00108
O9 0.00217 -0.00070 0.00424
O10 0.00103 -0.00193 0.00073
O11 -0.00175 -0.00044 0.00251
O12 0.01089 0.00647 0.01900
O13 0.00085 -0.00052 0.00276
O14 -0.01295 0.01279 0.00668
O15 0.00014 -0.00082 0.00208
O16 0.00111 0.00193 0.00158
O17 -0.00238 -0.00096 0.00170
O18 0.00086 0.00002 0.00345
O19 -0.00151 -0.00726 -0.00254
O20 -0.00206 -0.00142 0.00107
O21 -0.00156 0.00000 -0.00143
O22 0.00012 -0.00072 0.00119
O23 -0.01286 -0.01352 -0.00468
O24 0.00968 -0.01730 0.00478
O25 -0.00212 -0.00330 0.00120
O26 -0.01112 0.01230 0.00945
O27 -0.00109 0.00150 0.00092
O28 -0.00180 -0.00338 -0.00012
O29 -0.00081 -0.00118 0.00158
O30 0.00093 -0.00275 0.00085
O31 0.00206 0.00481 0.00476
O32 -0.00002 -0.00023 0.00003
O33 0.00771 0.00860 0.01400
O34 -0.00148 0.00410 0.00200
O35 -0.00018 -0.00091 0.00149
O36 0.00132 -0.00176 0.00359
K1 -0.00004 0.00050 0.00026
K2 -0.00106 -0.00095 -0.00028
K3 -0.00116 -0.00058 0.00160
K4 -0.00105 -0.00104 0.00224
K5 -0.00035 0.00097 -0.00162
K6 0.00008 -0.00061 -0.00237
K7 -0.00060 -0.00083 0.00363
K8 -0.00150 0.00054 0.00061
K9 -0.00006 -0.00026 0.00022
K10 0.00006 -0.00045 0.00183
K11 -0.00013 -0.00072 -0.00173
K12 0.00037 0.00019 -0.00002
Nb1 0.00876 0.00503 0.00233
Nb2 0.00964 -0.00163 -0.00109
Nb3 -0.00580 -0.00002 -0.01471
Nb4 0.00177 0.00049 -0.00905
Ru1 0.00177 0.00116 -0.00664
Ru2 -0.00417 0.00364 -0.00654
Ru3 0.00646 0.00501 0.00004
Ru4 -0.00531 0.00087 -0.01221
Ta1 -0.00438 0.00378 -0.00557
Ta2 -0.01022 -0.01046 0.02519
Ta3 -0.00875 -0.00631 0.02733
Ta4 0.01130 -0.00032 -0.00122

O1 moved by 0.00475 0.00580 -0.01299; energy -120568.259866
O1 -0.03073 -0.03885 0.08259
O2 -0.00064 0.00031 -0.00171
O3 -0.00802 0.01694 -0.00084
O4 0.00230 -0.00189 -0.00048
O5 0.01610 0.01439 0.00190
O6 0.00095 -0.00043 0.00246
O7 0.00118 0.00030 0.00060
O8 -0.00114 0.00057 -0.00071
O9 -0.00156 0.00166 -0.00284
O10 0.00072 0.00493 0.00086
O11 0.00190 -0.00018 -0.00247
O12 -0.00759 -0.00952 -0.01325
O13 0.00263 -0.00026 -0.00314
O14 0.01252 -0.01048 -0.00921
O15 0.00049 0.00167 -0.00049
O16 -0.00135 0.00191 -0.00203
O17 -0.00029 0.00080 -0.00094
O18 0.00048 0.00111 -0.00254
O19 0.00191 0.00440 0.00151
O20 0.00023 0.00077 -0.00258
O21 0.00313 -0.00209 0.00420
O22 -0.00196 -0.00075 -0.00068
O23 0.01311 0.01420 0.00170
O24 -0.00704 0.01576 -0.00116
O25 -0.00140 0.00595 -0.00172
O26 0.01552 -0.01203 -0.00687
O27 -0.00098 0.00218 -0.00438
O28 0.00151 -0.00277 0.00048
O29 0.00218 -0.00100 -0.00303
O30 0.00162 -0.00048 -0.00169
O31 0.00034 -0.00426 -0.00374
O32 -0.00013 0.00084 -0.00028
O33 -0.01059 -0.00711 -0.01730
O34 0.00082 -0.00053 -0.00205
O35 0.00069 -0.00113 0.00016
O36 -0.00287 0.00113 -0.00427
K1 -0.00003 -0.00073 -0.00136
K2 -0.00069 -0.00071 -0.00126
K3 0.00021 0.00105 -0.00190
K4 0.00037 0.00124 -0.00271
K5 -0.00032 0.00056 -0.00023
K6 0.00005 0.00032 -0.00018
K7 0.00037 0.00123 -0.00139
K8 0.00011 0.00261 -0.00374
K9 0.00016 0.00005 -0.00035
K10 -0.00006 -0.00157 0.00020
K11 -0.00032 0.00020 0.00010
K12 0.00037 -0.00031 0.00150
Nb1 -0.00832 -0.00514 0.00133
Nb2 -0.00809 0.00069 0.00390
Nb3 0.00314 -0.00022 0.01056
Nb4 -0.00252 0.00010 0.00385
Ru1 -0.00161 0.00072 0.00428
Ru2 0.00474 -0.00439 0.00398
Ru3 -0.00970 -0.00270 -0.00006
Ru4 0.00271 -0.00054 0.00753
Ta1 0.00639 -0.00702 0.01062
Ta2 0.00740 0.00818 -0.02164
Ta3 0.00788 0.00965 -0.02534
Ta4 -0.00625 0.00065 0.00626

O2 moved by 0.01500 0.00000 0.00000; energy -120568.258256
O1 0.00213 -0.00154 -0.00123
O2 -0.30936 -0.04367 0.09311
O3 0.00271 -0.00048 0.00508
O4 0.00340 0.00014 0.00176
O5 0.00888 -0.00046 -0.00542
O6 -0.00354 0.00147 -0.00493
O7 0.01268 -0.04101 -0.02703
O8 0.00749 0.00318 -0.00946
O9 -0.01075 0.01563 -0.03391
O10 0.00073 -0.00266 -0.00240
O11 0.06757 0.01204 -0.02744
O12 0.05133 -0.01782 0.03927
O13 0.00350 0.00308 0.00277
O14 0.07562 0.01484 -0.03138
O15 0.00093 0.00081 -0.00064
O16 0.01359 0.04981 0.01124
O17 -0.00069 -0.00051 0.00075
O18 0.05186 -0.01793 0.04135
O19 -0.00060 -0.00464 -0.00336
O20 0.01029 0.00724 -0.00238
O21 -0.00853 0.01426 -0.03365
O22 -0.00192 -0.00399 -0.00197
O23 -0.00200 -0.00068 -0.00002
O24 0.00103 0.00087 -0.00247
O25 0.00088 0.00485 0.00273
O26 0.00158 -0.00015 0.00177
O27 0.00104 0.00212 0.00165
O28 -0.00021 -0.00575 -0.00286
O29 -0.01051 -0.00305 0.00467
O30 0.00128 -0.00177 0.00053
O31 0.01246 -0.03880 -0.02534
O32 -0.01121 -0.00175 0.00504
O33 -0.00334 0.00132 -0.00548
O34 0.01448 0.05119 0.01208
O35 0.00675 -0.00170 -0.00352
O36 -0.00102 -0.00029 0.00056
K1 0.00080 0.00006 -0.00046
K2 -0.00194 -0.00066 0.00187
K3 -0.00555 0.00062 -0.00154
K4 0.00623 0.00117 -0.00151
K5 -0.00179 -0.00091 0.00056
K6 -0.00496 -0.00007 -0.00234
K7 -0.00104 0.00032 0.00435
K8 -0.00007 0.00141 -0.00131
K9 0.00678 0.00004 -0.00180
K10 -0.00139 -0.00303 0.00282
K11 0.00569 0.00066 -0.00282
K12 0.00637 0.00127 -0.00157
Nb1 0.00760 -0.00538 0.02335
Nb2 -0.00344 -0.00027 0.00538
Nb3 0.02777 0.00231 0.00061
Nb4 -0.00032 -0.02482 -0.01812
Ru1 -0.03275 0.00634 -0.01702
Ru2 0.00800 -0.00449 0.01736
Ru3 0.00303 0.02297 0.01048
Ru4 0.00386 0.02141 0.00695
Ta1 0.00164 -0.02564 -0.01230
Ta2 -0.03694 0.00490 -0.01322
Ta3 -0.00479 0.00250 0.00525
Ta4 0.02865 0.00509 -0.00442

O2 moved by -0.01500 0.00000 0.00000; energy -120568.258292
O1 -0.00368 -0.00020 -0.00152
O2 0.30683 0.04476 -0.09430
O3 -0.00086 -0.00116 -0.00085
O4 -0.00086 0.00080 0.00093
O5 -0.00463 0.00107 0.00364
O6 0.00081 0.00003 0.00381
O7 -0.01364 0.04016 0.02754
O8 -0.00955 -0.00319 0.00767
O9 0.01175 -0.01460 0.03512
O10 0.00102 0.00511 0.00370
O11 -0.06833 -0.01284 0.02782
O12 -0.04887 0.01496 -0.03434
O13 -0.00006 -0.00395 -0.00319
O14 -0.07481 -0.01251 0.02842
O15 -0.00026 -0.00003 0.00233
O16 -0.01360 -0.04644 -0.01192
O17 -0.00222 0.00028 0.00009
O18 -0.04968 0.01866 -0.03959
O19 0.00101 0.00175 0.00236
O20 -0.01216 -0.00787 0.00089
O21 0.00966 -0.01639 0.03651
O22 0.00008 0.00245 0.00241
O23 0.00237 0.00125 -0.00312
O24 0.00166 -0.00252 0.00591
O25 -0.00434 -0.00159 -0.00298
O26 0.00275 0.00062 0.00082
O27 -0.00314 0.00155 -0.00510
O28 -0.00008 -0.00042 0.00325
O29 0.01184 0.00088 -0.00613
O30 0.00124 -0.00147 -0.00134
O31 -0.00984 0.03975 0.02651
O32 0.01111 0.00238 -0.00528
O33 0.00057 0.00031 0.00221
O34 -0.01532 -0.04708 -0.01191
O35 -0.00625 -0.00033 0.00516
O36 -0.00047 -0.00034 -0.00122
K1 -0.00088 -0.00031 -0.00063
K2 0.00018 -0.00101 -0.00341
K3 0.00484 0.00015 0.00063
K4 -0.00699 -0.00109 0.00079
K5 0.00111 0.00246 -0.00242
K6 0.00509 -0.00024 -0.00025
K7 0.00083 0.00009 -0.00210
K8 -0.00154 0.00147 -0.00118
K9 -0.00680 0.00002 0.00158
K10 0.00142 0.00100 -0.00079
K11 -0.00603 -0.00108 0.00145
K12 -0.00553 -0.00164 0.00313
Nb1 -0.00725 0.00540 -0.01985
Nb2 0.00507 -0.00077 -0.00263
Nb3 -0.04170 -0.00510 0.00131
Nb4 -0.00030 0.02541 0.01286
Ru1 0.03306 -0.00426 0.01427
Ru2 -0.00727 0.00386 -0.01962
Ru3 -0.00627 -0.02059 -0.01052
Ru4 -0.00653 -0.02103 -0.01158
Ta1 0.00028 0.02214 0.01726
Ta2 0.03390 -0.00617 0.01761
Ta3 0.00381 -0.00030 -0.00372
Ta4 -0.01257 -0.00226 0.00349

O2 moved by -0.00300 0.01470 -0.00002; energy -120568.259874
O1 -0.00093 -0.00178 -0.00153
O2 0.01706 -0.09384 0.00013
O3 0.00152 -0.00042 0.00323
O4 0.00118 -0.00075 0.00111
O5 -0.00031 0.00091 0.00086
O6 -0.00077 0.00054 0.00127
O7 -0.01401 0.01154 0.01515
O8 0.00080 0.00109 -0.00296
O9 0.00376 0.00205 -0.01179
O10 0.00063 0.00129 0.00092
O11 -0.00134 0.00004 0.00009
O12 -0.01027 -0.00455 -0.00156
O13 0.00143 0.00241 0.00032
O14 -0.00365 0.00330 -0.00051
O15 -0.00041 0.00118 -0.00096
O16 0.01688 0.01919 0.00031
O17 -0.00125 -0.00037 -0.00066
O18 -0.01083 -0.00143 -0.00455
O19 0.00023 0.00193 -0.00003
O20 0.00400 0.00351 -0.00214
O21 0.00447 0.00002 -0.01080
O22 -0.00086 0.00267 0.00087
O23 -0.00023 0.00020 -0.00279
O24 0.00064 -0.00019 0.00015
O25 -0.00217 0.00422 0.00017
O26 0.00198 0.00025 0.00248
O27 -0.00032 0.00214 -0.00039
O28 -0.00042 -0.00318 0.00030
O29 0.00084 0.00163 -0.00024
O30 -0.00002 0.00140 -0.00230
O31 -0.01253 0.01294 0.01589
O32 0.00015 0.00309 0.00021
O33 -0.00088 0.00068 0.00016
O34 0.01633 0.02013 0.00131
O35 -0.00238 -0.00047 0.00268
O36 -0.00199 0.00261 -0.00192
K1 -0.00006 -0.00034 -0.00052
K2 -0.00080 -0.00032 -0.00118
K3 -0.00010 0.00067 -0.00060
K4 -0.00080 0.00270 -0.00024
K5 -0.00065 0.00014 -0.00036
K6 0.00033 0.00020 -0.00149
K7 -0.00013 0.00066 0.00069
K8 -0.00080 0.00118 -0.00124
K9 -0.00076 0.00287 -0.00034
K10 -0.00031 -0.00162 0.00163
K11 -0.00054 0.00233 -0.00045
K12 0.00007 0.00174 0.00089
Nb1 0.00128 -0.00383 0.00815
Nb2 0.00154 0.00149 -0.00177
Nb3 -0.00426 0.02761 -0.00360
Nb4 -0.00229 -0.01389 -0.00538
Ru1 0.00275 0.00084 0.00327
Ru2 0.00131 -0.00378 0.00401
Ru3 -0.00075 -0.01005 -0.00419
Ru4 -0.00035 -0.01176 -0.00704
Ta1 -0.00100 -0.01510 0.00016
Ta2 0.00236 -0.00141 0.00696
Ta3 0.00037 0.00252 -0.00241
Ta4 -0.00274 0.02319 0.00261

O2 moved by 0.00300 -0.01470 0.00002; energy -120568.259854
O1 -0.00068 0.00020 -0.00114
O2 -0.01935 0.09469 -0.00134
O3 0.00029 -0.00124 0.00098
O4 0.00139 0.00155 0.00150
O5 0.00460 -0.00028 -0.00266
O6 -0.00195 0.00094 -0.00243
O7 0.01348 -0.01193 -0.01465
O8 -0.00284 -0.00109 0.00117
O9 -0.00322 -0.00099 0.01310
O10 0.00112 0.00111 0.00039
O11 0.00197 -0.00056 -0.00029
O12 0.01351 0.00124 0.00732
O13 0.00208 -0.00312 -0.00067
O14 0.00275 -0.00129 -0.00177
O15 0.00103 -0.00032 0.00252
O16 -0.01749 -0.01544 -0.00070
O17 -0.00131 0.00022 0.00137
O18 0.01216 0.00265 0.00540
O19 0.00019 -0.00483 -0.00103
O20 -0.00588 -0.00414 0.00066
O21 -0.00284 -0.00221 0.01365
O22 -0.00098 -0.00416 -0.00037
O23 0.00037 0.00033 -0.00029
O24 0.00211 -0.00153 0.00344
O25 -0.00137 -0.00113 -0.00047
O26 0.00236 0.00022 0.00011
O27 -0.00176 0.00155 -0.00304
O28 0.00013 -0.00294 0.00007
O29 0.00057 -0.00382 -0.00119
O30 0.00260 -0.00462 0.00146
O31 0.01469 -0.01230 -0.01461
O32 -0.00028 -0.00243 -0.00049
O33 -0.00190 0.00095 -0.00338
O34 -0.01665 -0.01639 -0.00139
O35 0.00282 -0.00157 -0.00100
O36 0.00044 -0.00325 0.00129
K1 -0.00001 0.00011 -0.00056
K2 -0.00093 -0.00132 -0.00035
K3 -0.00061 0.00004 -0.00032
K4 0.00011 -0.00252 -0.00029
K5 -0.00001 0.00138 -0.00151
K6 -0.00019 -0.00045 -0.00107
K7 -0.00011 -0.00027 0.00153
K8 -0.00082 0.00168 -0.00126
K9 0.00063 -0.00245 0.00000
K10 0.00032 -0.00038 0.00040
K11 0.00011 -0.00285 -0.00111
K12 0.00087 -0.00244 0.00078
Nb1 -0.00083 0.00379 -0.00450
Nb2 0.00007 -0.00244 0.00458
Nb3 0.00279 -0.02768 -0.00107
Nb4 0.00150 0.01435 0.00009
Ru1 -0.00279 0.00098 -0.00548
Ru2 -0.00076 0.00319 -0.00644
Ru3 -0.00257 0.01240 0.00425
Ru4 -0.00226 0.01207 0.00226
Ta1 0.00308 0.01171 0.00484
Ta2 -0.00500 0.00041 -0.00310
Ta3 -0.00131 -0.00038 0.00389
Ta4 0.00660 -0.02297 0.00293

O2 moved by -0.00475 -0.00580 0.01299; energy -120568.258880
O1 -0.00215 0.00169 0.00049
O2 0.19456 0.07221 -0.15864
O3 0.00016 -0.00076 0.00027
O4 0.00039 0.00254 0.00251
O5 -0.00368 0.00098 0.00322
O6 0.00024 0.00036 0.00405
O7 -0.01278 0.03345 0.01833
O8 -0.01380 -0.00511 0.01190
O9 0.00016 -0.02303 0.05332
O10 0.00092 0.00570 0.00514
O11 -0.04919 -0.00997 0.02137
O12 -0.00976 0.00872 -0.02025
O13 0.00108 -0.00520 -0.00309
O14 -0.05338 -0.01034 0.02369
O15 0.00199 -0.00209 0.00694
O16 -0.01274 -0.03443 -0.01416
O17 -0.00153 -0.00050 0.00168
O18 -0.01338 0.01179 -0.02471
O19 0.00069 -0.00089 0.00239
O20 -0.00885 -0.00642 -0.00017
O21 -0.00094 -0.02436 0.05421
O22 -0.00023 -0.00024 0.00221
O23 0.00227 -0.00016 0.00001
O24 0.00403 -0.00450 0.01036
O25 -0.00285 -0.00313 -0.00265
O26 0.00299 0.00154 0.00303
O27 -0.00216 0.00195 -0.00423
O28 -0.00017 0.00053 0.00504
O29 0.00948 -0.00017 -0.00579
O30 0.00072 -0.00190 -0.00259
O31 -0.00924 0.03186 0.01668
O32 0.00849 0.00137 -0.00473
O33 -0.00006 0.00063 0.00237
O34 -0.01426 -0.03627 -0.01414
O35 -0.00523 -0.00048 0.00462
O36 -0.00110 -0.00071 -0.00266
K1 -0.00097 -0.00016 -0.00141
K2 0.00039 -0.00138 -0.00340
K3 0.00288 -0.00025 0.00126
K4 -0.00431 -0.00189 0.00263
K5 0.00118 0.00269 -0.00206
K6 0.00318 -0.00044 0.00051
K7 0.00111 -0.00019 -0.00214
K8 -0.00165 0.00162 -0.00192
K9 -0.00392 -0.00110 0.00380
K10 0.00154 0.00120 -0.00061
K11 -0.00319 -0.00129 0.00443
K12 -0.00304 -0.00237 0.00507
Nb1 -0.00710 0.01171 -0.03259
Nb2 0.00367 -0.00386 -0.00548
Nb3 -0.02276 -0.01501 0.02750
Nb4 -0.00095 0.02217 0.01281
Ru1 0.01888 0.00030 0.00300
Ru2 -0.00785 0.00938 -0.02967
Ru3 -0.00412 -0.01494 -0.00787
Ru4 -0.00440 -0.01457 -0.00834
Ta1 -0.00013 0.01839 0.01686
Ta2 0.01747 0.00003 0.00214
Ta3 0.00258 -0.00324 -0.00682
Ta4 0.00083 -0.01143 0.02630

O2 moved by 0.00475 0.00580 -0.01299; energy -120568.258891
O1 0.00058 -0.00334 -0.00318
O2 -0.19680 -0.07115 0.15726
O3 0.00168 -0.00090 0.00398
O4 0.00216 -0.00166 0.00012
O5 0.00791 -0.00035 -0.00499
O6 -0.00296 0.00113 -0.00518
O7 0.01192 -0.03407 -0.01756
O8 0.01176 0.00511 -0.01368
O9 0.00043 0.02347 -0.05081
O10 0.00084 -0.00322 -0.00380
O11 0.04895 0.00921 -0.02109
O12 0.01343 -0.01195 0.02601
O13 0.00238 0.00439 0.00268
O14 0.05351 0.01264 -0.02659
O15 -0.00141 0.00296 -0.00542
O16 0.01260 0.03817 0.01348
O17 -0.00102 0.00035 -0.00100
O18 0.01437 -0.01066 0.02560
O19 -0.00029 -0.00190 -0.00338
O20 0.00699 0.00580 -0.00132
O21 0.00260 0.02278 -0.05257
O22 -0.00159 -0.00137 -0.00178
O23 -0.00217 0.00068 -0.00305
O24 -0.00124 0.00277 -0.00676
O25 -0.00064 0.00631 0.00240
O26 0.00134 -0.00107 -0.00044
O27 0.00006 0.00173 0.00076
O28 -0.00013 -0.00675 -0.00471
O29 -0.00810 -0.00201 0.00433
O30 0.00183 -0.00133 0.00179
O31 0.01175 -0.03113 -0.01574
O32 -0.00861 -0.00074 0.00449
O33 -0.00272 0.00101 -0.00562
O34 0.01353 0.04004 0.01433
O35 0.00574 -0.00157 -0.00298
O36 -0.00042 0.00009 0.00199
K1 0.00089 -0.00009 0.00032
K2 -0.00213 -0.00029 0.00186
K3 -0.00360 0.00098 -0.00218
K4 0.00358 0.00197 -0.00338
K5 -0.00184 -0.00115 0.00022
K6 -0.00306 0.00017 -0.00308
K7 -0.00134 0.00061 0.00438
K8 0.00004 0.00125 -0.00057
K9 0.00393 0.00119 -0.00403
K10 -0.00153 -0.00324 0.00262
K11 0.00284 0.00090 -0.00575
K12 0.00386 0.00195 -0.00350
Nb1 0.00783 -0.01190 0.03649
Nb2 -0.00207 0.00291 0.00831
Nb3 0.01277 0.01388 -0.02936
Nb4 0.00025 -0.02158 -0.01805
Ru1 -0.01863 0.00152 -0.00512
Ru2 0.00813 -0.00985 0.02708
Ru3 0.00086 0.01721 0.00780
Ru4 0.00174 0.01504 0.00374
Ta1 0.00212 -0.02189 -0.01192
Ta2 -0.02049 -0.00104 0.00165
Ta3 -0.00352 0.00536 0.00828
Ta4 0.01114 0.01259 -0.02335

O3 moved by 0.01500 0.00000 0.00000; energy -120568.259451
O1 -0.00075 -0.02671 -0.00248
O2 0.00060 0.00145 -0.00039
O3 -0.15197 0.04402 -0.09742
O4 0.00118 0.00071 0.00120
O5 0.05327 -0.00036 0.00035
O6 0.00240 0.00135 -0.00201
O7 0.00229 0.00015 -0.00041
O8 0.00050 0.00078 -0.00077
O9 0.00284 0.00066 0.00646
O10 0.00113 0.01862 0.01764
O11 -0.00207 -0.00032 0.00101
O12 0.00000 -0.00245 0.00113
O13 0.00160 0.00006 -0.00017
O14 -0.00034 -0.00022 -0.00227
O15 0.00074 0.00018 0.00030
O16 0.00003 0.01863 0.01752
O17 -0.00304 -0.00011 0.00106
O18 0.00123 0.00024 0.00022
O19 0.00292 -0.00136 -0.00145
O20 -0.00988 0.00215 -0.00613
O21 0.00208 0.00012 0.00091
O22 -0.00046 0.00157 0.00258
O23 0.00017 -0.00094 -0.00266
O24 -0.00026 -0.00174 -0.00017
O25 -0.00172 -0.02511 -0.00176
O26 -0.00638 0.00282 -0.00435
O27 -0.00131 0.00193 -0.00182
O28 0.00014 -0.00307 -0.00025
O29 0.00067 -0.00149 0.00052
O30 0.00520 -0.00115 -0.00149
O31 0.00170 0.00220 0.00293
O32 0.05246 -0.00013 0.00131
O33 0.01803 -0.01499 0.03295
O34 -0.00011 0.00178 -0.00040
O35 0.00062 -0.00134 0.00184
O36 0.01928 -0.01586 0.03540
K1 0.00315 -0.00096 0.00071
K2 -0.00193 -0.00134 -0.00170
K3 0.00272 -0.00026 0.00100
K4 0.00299 0.00006 0.00138
K5 0.00009 0.00074 -0.00178
K6 0.00069 0.00046 -0.00184
K7 -0.00130 0.00100 0.00094
K8 -0.00016 0.00198 -0.00172
K9 -0.00118 0.00072 -0.00031
K10 0.00339 -0.00098 0.00260
K11 0.00020 -0.00029 -0.00155
K12 -0.00075 -0.00056 -0.00030
Nb1 -0.00269 -0.00054 0.00293
Nb2 0.00126 -0.00064 0.00159
Nb3 -0.00115 -0.01087 -0.01073
Nb4 0.00062 0.00021 -0.00309
Ru1 0.00181 0.00133 -0.00099
Ru2 0.00060 -0.01016 -0.00772
Ru3 -0.04195 -0.00729 0.01995
Ru4 -0.00977 0.00827 -0.02594
Ta1 0.02407 -0.00317 0.00510
Ta2 0.00240 0.02217 0.01515
Ta3 0.02440 -0.00153 0.00415
Ta4 -0.00035 -0.00041 0.00329

O3 moved by -0.01500 0.00000 0.00000; energy -120568.259423
O1 -0.00071 0.02502 -0.00016
O2 -0.00298 -0.00053 -0.00083
O3 0.15382 -0.04570 0.10174
O4 0.00138 0.00012 0.00143
O5 -0.05003 0.00108 -0.00232
O6 -0.00529 0.00022 0.00065
O7 -0.00308 -0.00038 0.00121
O8 -0.00251 -0.00077 -0.00104
O9 -0.00225 0.00030 -0.00510
O10 0.00073 -0.01620 -0.01623
O11 0.00222 -0.00031 -0.00099
O12 0.00322 -0.00076 0.00458
O13 0.00189 -0.00084 -0.00021
O14 -0.00002 0.00237 -0.00027
O15 -0.00013 0.00066 0.00127
O16 -0.00041 -0.01475 -0.01803
O17 0.00039 -0.00008 -0.00031
O18 0.00013 0.00088 0.00070
O19 -0.00250 -0.00158 0.00038
O20 0.00816 -0.00271 0.00448
O21 -0.00052 -0.00220 0.00187
O22 -0.00137 -0.00310 -0.00211
O23 0.00000 0.00148 -0.00044
O24 0.00300 0.00003 0.00373
O25 -0.00192 0.02833 0.00143
O26 0.01054 -0.00243 0.00711
O27 -0.00078 0.00176 -0.00163
O28 -0.00044 -0.00309 0.00060
O29 0.00069 -0.00069 -0.00193
O30 -0.00247 -0.00217 0.00088
O31 0.00070 -0.00166 -0.00191
O32 -0.05157 0.00068 -0.00138
O33 -0.02084 0.01657 -0.03605
O34 -0.00054 0.00180 0.00035
O35 -0.00010 -0.00069 -0.00022
O36 -0.02078 0.01529 -0.03618
K1 -0.00300 0.00053 -0.00199
K2 0.00017 -0.00031 0.00017
K3 -0.00366 0.00119 -0.00173
K4 -0.00342 0.00043 -0.00183
K5 -0.00075 0.00079 -0.00007
K6 -0.00056 -0.00074 -0.00072
K7 0.00105 -0.00061 0.00131
K8 -0.00145 0.00089 -0.00078
K9 0.00127 -0.00092 0.00017
K10 -0.00362 -0.00134 -0.00059
K11 -0.00065 -0.00024 -0.00008
K12 0.00149 0.00044 0.00176
Nb1 0.00316 0.00053 0.00079
Nb2 0.00050 -0.00038 0.00134
Nb3 -0.00148 0.01070 0.00663
Nb4 -0.00154 0.00039 -0.00227
Ru1 -0.00166 0.00058 -0.00134
Ru2 -0.00005 0.00955 0.00524
Ru3 0.03864 0.00958 -0.01996
Ru4 0.00713 -0.00790 0.02124
Ta1 -0.02168 -0.00134 0.00227
Ta2 -0.00523 -0.02326 -0.01115
Ta3 -0.02570 0.00477 -0.00519
Ta4 0.00538 0.00068 0.00170

O3 moved by -0.00300 0.01470 -0.00002; energy -120568.259407
O1 -0.01336 0.04871 -0.00644
O2 -0.00120 0.00074 -0.00025
O3 0.07553 -0.14360 0.10454
O4 0.00183 -0.00158 0.00040
O5 -0.02466 -0.00536 0.00224
O6 -0.00113 -0.00118 0.00165
O7 -0.00124 -0.00053 0.00114
O8 -0.00113 0.00025 -0.00044
O9 0.00035 0.00041 0.00073
O10 0.00467 -0.00664 0.00578
O11 0.00052 -0.00030 0.00002
O12 0.00114 0.00323 0.00402
O13 0.00232 -0.00248 -0.00120
O14 -0.00056 0.00455 0.00001
O15 -0.00006 0.00086 0.00114
O16 0.00366 -0.00603 0.00492
O17 -0.00090 -0.00006 0.00042
O18 0.00028 0.00105 0.00072
O19 -0.00066 -0.00172 0.00031
O20 0.01570 0.00280 -0.01898
O21 0.00167 0.00046 0.00191
O22 -0.00141 -0.00119 -0.00123
O23 -0.00038 0.00365 -0.00025
O24 0.00096 0.00387 0.00304
O25 -0.01385 0.05010 -0.00404
O26 0.01863 0.00336 -0.01673
O27 -0.00118 0.00452 -0.00790
O28 0.00049 -0.00100 0.00010
O29 0.00233 -0.00031 -0.00309
O30 0.00155 -0.00357 0.00182
O31 0.00071 0.00026 -0.00079
O32 -0.02680 -0.00552 0.00293
O33 -0.02008 0.01685 -0.03548
O34 0.00036 0.00381 -0.00019
O35 0.00177 -0.00024 -0.00146
O36 -0.02010 0.01546 -0.03571
K1 -0.00116 0.00292 -0.00211
K2 -0.00046 -0.00018 -0.00043
K3 -0.00166 0.00350 -0.00190
K4 -0.00123 0.00331 -0.00191
K5 -0.00042 0.00124 -0.00002
K6 -0.00032 -0.00154 0.00005
K7 0.00120 -0.00063 0.00136
K8 -0.00120 0.00010 0.00003
K9 0.00140 -0.00096 0.00018
K10 -0.00090 0.00220 -0.00070
K11 -0.00032 0.00017 0.00006
K12 0.00079 0.00061 0.00111
Nb1 0.00035 -0.00292 0.00078
Nb2 -0.01021 -0.00221 0.00901
Nb3 -0.00142 0.00025 -0.00173
Nb4 -0.01172 -0.00124 0.00522
Ru1 -0.00007 0.00257 -0.00120
Ru2 0.00029 0.00038 -0.00083
Ru3 0.01769 0.00862 -0.01300
Ru4 0.00871 -0.00640 0.02141
Ta1 -0.00161 0.02690 0.00167
Ta2 -0.00077 -0.04698 -0.01808
Ta3 -0.00523 0.02948 -0.00425
Ta4 0.00251 -0.00282 0.00164

O3 moved by 0.00300 -0.01470 0.00002; energy -120568.259437
O1 0.01143 -0.04937 0.00344
O2 -0.00114 0.00018 -0.00098
O3 -0.07371 0.14198 -0.10032
O4 0.00074 0.00243 0.00225
O5 0.02895 0.00588 -0.00395
O6 -0.00158 0.00266 -0.00279
O7 0.00045 0.00018 -0.00039
O8 -0.00091 -0.00025 -0.00136
O9 0.00024 0.00055 0.00064
O10 -0.00290 0.00920 -0.00435
O11 -0.00038 -0.00034 0.00001
O12 0.00217 -0.00656 0.00185
O13 0.00116 0.00169 0.00081
O14 0.00008 -0.00244 -0.00250
O15 0.00068 -0.00002 0.00043
O16 -0.00393 0.00980 -0.00546
O17 -0.00173 -0.00011 0.00031
O18 0.00106 0.00007 0.00019
O19 0.00108 -0.00109 -0.00132
O20 -0.01762 -0.00330 0.01743
O21 -0.00010 -0.00255 0.00086
O22 -0.00043 -0.00037 0.00168
O23 0.00067 -0.00307 -0.00290
O24 0.00168 -0.00545 0.00035
O25 0.01068 -0.04792 0.00405
O26 -0.01427 -0.00302 0.01939
O27 -0.00091 -0.00083 0.00445
O28 -0.00078 -0.00517 0.00024
O29 -0.00094 -0.00185 0.00164
O30 0.00101 0.00035 -0.00265
O31 0.00169 0.00031 0.00183
O32 0.02664 0.00627 -0.00326
O33 0.01735 -0.01519 0.03239
O34 -0.00102 -0.00021 0.00014
O35 -0.00129 -0.00181 0.00311
O36 0.01852 -0.01612 0.03494
K1 0.00131 -0.00333 0.00085
K2 -0.00128 -0.00148 -0.00112
K3 0.00073 -0.00259 0.00116
K4 0.00078 -0.00285 0.00143
K5 -0.00024 0.00030 -0.00183
K6 0.00046 0.00125 -0.00264
K7 -0.00142 0.00105 0.00089
K8 -0.00042 0.00277 -0.00250
K9 -0.00134 0.00074 -0.00032
K10 0.00069 -0.00449 0.00275
K11 -0.00013 -0.00070 -0.00169
K12 -0.00005 -0.00072 0.00037
Nb1 0.00007 0.00281 0.00293
Nb2 0.01184 0.00126 -0.00622
Nb3 -0.00127 -0.00037 -0.00248
Nb4 0.01093 0.00177 -0.01044
Ru1 0.00021 -0.00067 -0.00113
Ru2 0.00033 -0.00103 -0.00154
Ru3 -0.02100 -0.00633 0.01298
Ru4 -0.01135 0.00677 -0.02611
Ta1 0.00468 -0.03050 0.00547
Ta2 -0.00205 0.04589 0.02212
Ta3 0.00329 -0.02722 0.00353
Ta4 0.00258 0.00319 0.00335

O3 moved by -0.00475 -0.00580 0.01299; energy -120568.258830
O1 0.00853 -0.04020 -0.00779
O2 0.00071 0.00147 -0.00111
O3 -0.05428 0.11043 -0.24266
O4 -0.00035 0.00437 0.00487
O5 0.02500 0.00560 -0.01314
O6 -0.00493 0.00308 -0.00586
O7 -0.00028 -0.00070 -0.00153
O8 0.00041 0.00069 -0.00148
O9 0.00450 0.00077 0.01010
O10 0.00870 0.03069 0.02410
O11 -0.00334 0.00019 0.00311
O12 0.00091 -0.00253 -0.00089
O13 -0.00002 0.00395 0.00364
O14 0.00051 -0.00111 -0.00366
O15 0.00008 0.00047 0.00217
O16 0.00864 0.03091 0.02430
O17 -0.00385 0.00042 0.00282
O18 0.00062 0.00044 0.00221
O19 0.00039 -0.00220 -0.00257
O20 -0.03422 -0.01954 0.04367
O21 -0.00057 -0.00173 -0.00077
O22 -0.00008 0.00323 0.00416
O23 0.00104 -0.00180 -0.00401
O24 0.00055 -0.00187 -0.00226
O25 0.00772 -0.03907 -0.00772
O26 -0.02969 -0.01836 0.04404
O27 -0.00045 -0.00473 0.01330
O28 -0.00147 -0.00672 -0.00012
O29 -0.00367 -0.00290 0.00413
O30 -0.00242 0.00078 -0.00566
O31 0.00219 0.00348 0.00448
O32 0.02308 0.00587 -0.01259
O33 0.02806 -0.02401 0.05277
O34 -0.00181 -0.00182 -0.00017
O35 -0.00346 -0.00277 0.00531
O36 0.02985 -0.02521 0.05691
K1 0.00037 -0.00212 0.00405
K2 -0.00188 -0.00144 -0.00144
K3 0.00016 -0.00167 0.00412
K4 -0.00005 -0.00186 0.00478
K5 -0.00027 0.00030 -0.00379
K6 0.00027 0.00189 -0.00298
K7 -0.00131 0.00093 0.00147
K8 -0.00054 0.00331 -0.00279
K9 -0.00121 0.00066 0.00021
K10 0.00008 -0.00328 0.00599
K11 -0.00016 -0.00069 -0.00347
K12 -0.00079 -0.00068 -0.00012
Nb1 -0.00004 0.00276 0.00496
Nb2 0.02616 0.00579 -0.01560
Nb3 -0.00298 -0.01807 -0.01541
Nb4 0.02656 0.00618 -0.02061
Ru1 0.00362 -0.00295 -0.00817
Ru2 -0.00067 -0.01669 -0.01124
Ru3 -0.01593 -0.00516 0.01762
Ru4 -0.01839 0.01240 -0.03905
Ta1 -0.00902 -0.01452 0.03049
Ta2 -0.00135 0.03490 0.02625
Ta3 -0.01160 -0.01262 0.02747
Ta4 0.00235 0.00305 0.00517

O3 moved by 0.00475 0.00580 -0.01299; energy -120568.258774
O1 -0.01016 0.03871 0.00537
O2 -0.00304 -0.00055 -0.00016
O3 0.05623 -0.11212 0.24702
O4 0.00292 -0.00359 -0.00224
O5 -0.02046 -0.00507 0.01158
O6 0.00230 -0.00167 0.00488
O7 -0.00051 0.00036 0.00227
O8 -0.00247 -0.00068 -0.00028
O9 -0.00391 0.00019 -0.00874
O10 -0.00697 -0.02852 -0.02270
O11 0.00348 -0.00083 -0.00309
O12 0.00230 -0.00069 0.00658
O13 0.00350 -0.00467 -0.00402
O14 -0.00090 0.00323 0.00113
O15 0.00054 0.00038 -0.00056
O16 -0.00886 -0.02677 -0.02479
O17 0.00122 -0.00059 -0.00206
O18 0.00073 0.00068 -0.00134
O19 0.00002 -0.00062 0.00156
O20 0.03163 0.01848 -0.04417
O21 0.00214 -0.00036 0.00354
O22 -0.00175 -0.00471 -0.00366
O23 -0.00085 0.00236 0.00091
O24 0.00220 0.00018 0.00584
O25 -0.01120 0.04207 0.00717
O26 0.03471 0.01925 -0.04241
O27 -0.00163 0.00841 -0.01675
O28 0.00119 0.00063 0.00052
O29 0.00505 0.00074 -0.00559
O30 0.00490 -0.00393 0.00467
O31 0.00021 -0.00300 -0.00349
O32 -0.02347 -0.00515 0.01211
O33 -0.03094 0.02584 -0.05640
O34 0.00114 0.00533 0.00006
O35 0.00395 0.00072 -0.00364
O36 -0.03128 0.02439 -0.05713
K1 -0.00027 0.00173 -0.00534
K2 0.00014 -0.00021 -0.00012
K3 -0.00105 0.00256 -0.00484
K4 -0.00043 0.00231 -0.00525
K5 -0.00039 0.00121 0.00192
K6 -0.00014 -0.00214 0.00043
K7 0.00108 -0.00052 0.00074
K8 -0.00107 -0.00047 0.00028
K9 0.00129 -0.00087 -0.00032
K10 -0.00025 0.00100 -0.00396
K11 -0.00030 0.00018 0.00186
K12 0.00152 0.00055 0.00161
Nb1 0.00053 -0.00291 -0.00138
Nb2 -0.02492 -0.00674 0.01837
Nb3 0.00034 0.01790 0.01137
Nb4 -0.02694 -0.00564 0.01542
Ru1 -0.00348 0.00486 0.00584
Ru2 0.00122 0.01608 0.00872
Ru3 0.01262 0.00744 -0.01763
Ru4 0.01575 -0.01202 0.03435
Ta1 0.01539 0.00855 -0.01972
Ta2 -0.00149 -0.03598 -0.02225
Ta3 0.00621 0.01733 -0.03199
Ta4 0.00268 -0.00263 -0.00006

O4 moved by 0.01500 0.00000 0.00000; energy -120568.259839
O1 0.00048 -0.00287 -0.00297
O2 0.00098 0.00080 -0.00073
O3 0.00081 -0.00030 0.00043
O4 -0.10061 0.00012 0.00210
O5 0.00468 0.00081 -0.00121
O6 -0.00083 0.00448 0.01065
O7 0.00021 0.00191 0.00245
O8 0.00113 -0.00006 -0.00127
O9 0.00290 0.00006 0.00189
O10 0.00301 0.00245 0.00070
O11 0.01001 -0.01276 -0.01287
O12 0.00148 -0.00121 0.00136
O13 -0.00412 -0.00144 -0.00023
O14 -0.00036 0.00084 -0.00133
O15 -0.00019 -0.00958 0.00326
O16 0.00094 0.00012 -0.00169
O17 0.00817 0.01579 0.00070
O18 0.00065 0.00500 0.00979
O19 0.00001 -0.00188 0.00031
O20 -0.00197 -0.00051 -0.00036
O21 0.00125 -0.00137 0.00247
O22 0.00081 0.00346 0.00138
O23 -0.00082 0.00004 -0.00134
O24 0.00169 -0.00039 0.00113
O25 -0.00168 0.00142 -0.00119
O26 0.01528 -0.01152 -0.01324
O27 -0.00093 -0.00923 0.00268
O28 0.00053 -0.00428 0.00022
O29 0.00338 -0.00113 -0.00129
O30 0.00214 -0.00228 0.00131
O31 0.00348 0.00067 -0.00001
O32 -0.00028 0.00006 -0.00024
O33 0.00144 0.00032 -0.00020
O34 -0.00065 0.00147 0.00107
O35 0.01358 0.01664 -0.00057
O36 -0.00060 0.00019 -0.00114
K1 0.00252 0.00019 -0.00159
K2 0.00377 -0.00089 0.00017
K3 0.00004 0.00043 -0.00012
K4 0.00014 0.00020 0.00025
K5 -0.00011 0.00110 -0.00084
K6 0.00266 0.00039 -0.00215
K7 -0.00053 -0.00025 0.00063
K8 -0.00081 0.00189 -0.00120
K9 -0.00016 -0.00006 -0.00008
K10 -0.00021 -0.00097 0.00095
K11 0.00327 -0.00084 -0.00049
K12 -0.00005 -0.00053 0.00030
Nb1 -0.00080 0.00288 -0.00156
Nb2 0.02781 0.00078 0.00197
Nb3 -0.01088 -0.00049 0.00172
Nb4 -0.00240 0.00337 -0.00743
Ru1 0.04308 0.00266 0.00069
Ru2 -0.00744 -0.00352 -0.00009
Ru3 -0.00409 0.00169 -0.00500
Ru4 -0.01178 -0.00311 0.00033
Ta1 0.00245 -0.00093 0.00490
Ta2 -0.00045 0.00041 0.00432
Ta3 -0.01233 -0.00025 0.00502
Ta4 0.00030 0.00003 -0.00270

O4 moved by -0.01500 0.00000 0.00000; energy -120568.259801
O1 -0.00207 0.00122 0.00027
O2 -0.00329 0.00014 -0.00055
O3 0.00102 -0.00136 0.00380
O4 0.10313 0.00053 0.00044
O5 -0.00048 -0.00017 -0.00054
O6 -0.00202 -0.00296 -0.01196
O7 -0.00100 -0.00224 -0.00172
O8 -0.00324 0.00002 -0.00048
O9 -0.00232 0.00088 -0.00053
O10 -0.00123 0.00002 0.00068
O11 -0.00966 0.01186 0.01258
O12 0.00174 -0.00200 0.00434
O13 0.00760 0.00065 -0.00014
O14 -0.00005 0.00129 -0.00120
O15 0.00077 0.01034 -0.00162
O16 -0.00117 0.00373 0.00124
O17 -0.01102 -0.01635 0.00008
O18 0.00075 -0.00389 -0.00896
O19 0.00039 -0.00096 -0.00132
O20 0.00004 -0.00012 -0.00109
O21 0.00031 -0.00072 0.00029
O22 -0.00265 -0.00505 -0.00093
O23 0.00106 0.00051 -0.00178
O24 0.00106 -0.00134 0.00245
O25 -0.00183 0.00176 0.00091
O26 -0.01081 0.01219 0.01590
O27 -0.00103 0.01283 -0.00601
O28 -0.00082 -0.00213 0.00003
O29 -0.00195 -0.00100 -0.00018
O30 0.00043 -0.00094 -0.00212
O31 -0.00111 -0.00006 0.00104
O32 0.00020 0.00058 -0.00005
O33 -0.00423 0.00135 -0.00303
O34 0.00000 0.00218 -0.00110
O35 -0.01321 -0.01854 0.00231
O36 -0.00094 -0.00083 0.00050
K1 -0.00260 -0.00046 0.00054
K2 -0.00482 -0.00089 -0.00150
K3 -0.00074 0.00032 -0.00080
K4 -0.00082 0.00000 -0.00070
K5 -0.00053 0.00046 -0.00103
K6 -0.00253 -0.00066 -0.00048
K7 0.00031 0.00066 0.00161
K8 -0.00082 0.00098 -0.00129
K9 0.00023 -0.00016 -0.00005
K10 0.00023 -0.00105 0.00106
K11 -0.00439 0.00038 -0.00134
K12 0.00076 0.00042 0.00118
Nb1 0.00129 -0.00278 0.00526
Nb2 -0.02620 -0.00213 0.00068
Nb3 0.00816 0.00023 -0.00575
Nb4 0.00158 -0.00293 0.00205
Ru1 -0.04287 0.00054 -0.00249
Ru2 0.00809 0.00300 -0.00245
Ru3 0.00084 0.00056 0.00506
Ru4 0.00918 0.00345 -0.00503
Ta1 -0.00041 -0.00251 0.00006
Ta2 -0.00240 -0.00149 -0.00032
Ta3 0.01134 0.00233 -0.00357
Ta4 0.00472 0.00030 0.00777

O4 moved by -0.00300 0.01470 -0.00002; energy -120568.258425
O1 -0.00365 0.00544 0.00324
O2 -0.00189 -0.00080 0.00112
O3 0.00123 -0.00289 0.00617
O4 0.02145 -0.28972 -0.08302
O5 0.00067 -0.00116 0.00117
O6 0.01765 -0.00756 0.03680
O7 0.00145 0.00708 0.00825
O8 0.00474 0.00320 -0.00468
O9 0.00032 0.00013 0.00047
O10 0.00045 -0.01007 -0.00405
O11 -0.02980 0.00357 0.01993
O12 0.00223 -0.00353 0.00651
O13 0.00160 0.06010 0.02610
O14 -0.00246 0.00056 0.00128
O15 -0.02025 0.03673 -0.02792
O16 -0.00266 0.00795 0.00424
O17 0.03142 0.01647 -0.00898
O18 0.01300 -0.00550 0.02491
O19 0.00010 -0.00388 -0.00225
O20 -0.00273 0.00238 -0.00100
O21 0.00240 -0.00055 0.00492
O22 0.00245 0.01077 0.00270
O23 -0.00133 0.00282 -0.00176
O24 0.00061 0.00147 -0.00180
O25 -0.00210 0.00113 -0.00063
O26 -0.03910 0.00520 0.02830
O27 -0.02899 0.04929 -0.04249
O28 -0.00143 0.07083 0.02843
O29 0.00535 0.00271 -0.00421
O30 0.00364 -0.00201 0.00441
O31 0.00111 -0.01031 -0.00409
O32 -0.00271 -0.00044 0.00261
O33 -0.00235 0.00100 -0.00292
O34 -0.00085 0.00127 -0.00083
O35 0.04671 0.02214 -0.01266
O36 -0.00110 0.00169 -0.00315
K1 0.00057 0.00653 -0.00097
K2 -0.00329 0.00513 0.00044
K3 0.00014 -0.00034 -0.00372
K4 -0.00004 -0.00084 -0.00348
K5 0.00094 -0.00419 0.00029
K6 -0.00027 0.00560 0.00067
K7 -0.00175 -0.00149 -0.00031
K8 0.00055 -0.00366 0.00008
K9 -0.00015 0.00048 0.00007
K10 -0.00004 -0.00039 0.00122
K11 -0.00017 0.00581 0.00137
K12 -0.00151 -0.00167 -0.00072
Nb1 0.01025 -0.03373 0.01674
Nb2 -0.00959 0.02304 0.00409
Nb3 0.01760 0.01001 -0.01173
Nb4 0.01298 -0.03950 0.01298
Ru1 -0.01030 0.04751 0.00418
Ru2 -0.01859 -0.00511 0.01013
Ru3 -0.01008 0.01003 -0.01978
Ru4 -0.02427 -0.00668 0.01103
Ta1 0.00342 -0.00552 -0.00076
Ta2 0.00085 -0.00468 -0.00022
Ta3 0.02272 0.01222 -0.00954
Ta4 -0.00513 0.00599 -0.01713

O4 moved by 0.00300 -0.01470 0.00002; energy -120568.258420
O1 0.00205 -0.00708 -0.00594
O2 -0.00039 0.00175 -0.00234
O3 0.00061 0.00120 -0.00198
O4 -0.01885 0.29073 0.08577
O5 0.00355 0.00178 -0.00297
O6 -0.02040 0.00858 -0.03823
O7 -0.00224 -0.00738 -0.00751
O8 -0.00674 -0.00314 0.00289
O9 0.00026 0.00088 0.00089
O10 0.00130 0.01256 0.00538
O11 0.03039 -0.00393 -0.02012
O12 0.00096 0.00035 -0.00078
O13 0.00184 -0.06190 -0.02699
O14 0.00208 0.00158 -0.00377
O15 0.02129 -0.03651 0.03011
O16 0.00243 -0.00407 -0.00468
O17 -0.03457 -0.01658 0.00995
O18 -0.01168 0.00706 -0.02386
O19 0.00029 0.00120 0.00125
O20 0.00099 -0.00304 -0.00056
O21 -0.00078 -0.00156 -0.00205
O22 -0.00429 -0.01234 -0.00224
O23 0.00142 -0.00224 -0.00129
O24 0.00215 -0.00316 0.00538
O25 -0.00140 0.00204 0.00036
O26 0.04304 -0.00508 -0.02553
O27 0.02646 -0.04501 0.03833
O28 0.00110 -0.07580 -0.02769
O29 -0.00406 -0.00494 0.00281
O30 -0.00116 -0.00117 -0.00540
O31 0.00128 0.01083 0.00514
O32 0.00258 0.00106 -0.00290
O33 -0.00043 0.00059 -0.00032
O34 0.00020 0.00211 0.00073
O35 -0.04574 -0.02434 0.01408
O36 -0.00045 -0.00235 0.00250
K1 -0.00077 -0.00693 0.00020
K2 0.00190 -0.00685 -0.00189
K3 -0.00085 0.00105 0.00281
K4 -0.00063 0.00106 0.00302
K5 -0.00163 0.00574 -0.00214
K6 0.00052 -0.00574 -0.00352
K7 0.00152 0.00192 0.00255
K8 -0.00214 0.00654 -0.00259
K9 0.00024 -0.00068 -0.00021
K10 0.00005 -0.00164 0.00080
K11 -0.00060 -0.00629 -0.00308
K12 0.00225 0.00153 0.00220
Nb1 -0.00984 0.03344 -0.01345
Nb2 0.01158 -0.01243 0.00451
Nb3 -0.02034 -0.01037 0.00765
Nb4 -0.01360 0.04043 -0.01776
Ru1 0.01013 -0.05725 -0.01219
Ru2 0.01917 0.00442 -0.01265
Ru3 0.00695 -0.00788 0.02006
Ru4 0.02168 0.00718 -0.01572
Ta1 -0.00143 0.00213 0.00581
Ta2 -0.00364 0.00355 0.00412
Ta3 -0.02365 -0.01001 0.01104
Ta4 0.01007 -0.00558 0.02203

O4 moved by -0.00475 -0.00580 0.01299; energy -120568.259815
O1 -0.00184 0.00105 0.00023
O2 -0.00135 0.00074 0.00001
O3 0.00072 -0.00106 0.00432
O4 0.03433 0.04034 -0.08846
O5 0.00168 0.00037 -0.00032
O6 0.00658 0.00806 0.01337
O7 0.00038 0.00355 0.00402
O8 -0.00052 -0.00029 -0.00117
O9 -0.00139 0.00126 -0.00144
O10 -0.00025 0.00007 -0.00012
O11 -0.00925 0.01083 0.00681
O12 0.00146 -0.00179 0.00502
O13 0.00399 -0.00084 -0.00612
O14 -0.00117 0.00113 0.00080
O15 0.00643 -0.01387 0.00108
O16 -0.00111 0.00376 0.00139
O17 -0.00961 -0.01148 -0.00323
O18 0.00682 0.00887 0.01155
O19 0.00123 -0.00156 0.00041
O20 -0.00167 -0.00136 0.00067
O21 0.00202 -0.00174 0.00366
O22 -0.00209 -0.00491 -0.00122
O23 -0.00048 -0.00063 -0.00041
O24 0.00083 -0.00179 0.00242
O25 -0.00266 0.00110 0.00263
O26 -0.00956 0.01127 0.00861
O27 0.00689 -0.01411 0.00113
O28 0.00020 -0.00611 0.00005
O29 0.00088 -0.00144 -0.00062
O30 0.00309 -0.00291 0.00292
O31 -0.00019 -0.00007 0.00024
O32 -0.00120 0.00028 0.00185
O33 -0.00330 0.00173 -0.00407
O34 0.00089 0.00186 0.00114
O35 -0.01177 -0.01350 -0.00175
O36 -0.00116 -0.00129 0.00063
K1 -0.00218 -0.00233 0.00532
K2 -0.00142 -0.00174 0.00130
K3 -0.00034 -0.00007 -0.00132
K4 -0.00026 -0.00034 -0.00112
K5 -0.00030 0.00135 -0.00030
K6 -0.00151 -0.00241 0.00276
K7 -0.00023 0.00006 0.00154
K8 -0.00079 0.00190 -0.00047
K9 0.00005 0.00013 -0.00073
K10 0.00000 -0.00079 0.00042
K11 -0.00081 -0.00117 0.00129
K12 0.00027 -0.00019 0.00093
Nb1 -0.00400 0.00403 -0.00247
Nb2 -0.00792 -0.00977 0.02620
Nb3 0.00544 -0.00109 -0.00410
Nb4 -0.00551 0.00553 -0.00931
Ru1 -0.01281 -0.01513 0.03839
Ru2 0.00477 0.00282 0.00008
Ru3 -0.00534 0.00177 -0.00860
Ru4 0.00567 0.00332 -0.00242
Ta1 0.00282 -0.00134 -0.00298
Ta2 0.00018 -0.00024 -0.00298
Ta3 0.00745 0.00079 -0.00113
Ta4 -0.00108 -0.00062 -0.00629

O4 moved by 0.00475 0.00580 -0.01299; energy -120568.259798
O1 0.00025 -0.00272 -0.00295
O2 -0.00097 0.00020 -0.00126
O3 0.00109 -0.00059 -0.00010
O4 -0.03178 -0.03966 0.09098
O5 0.00254 0.00026 -0.00146
O6 -0.00933 -0.00644 -0.01465
O7 -0.00118 -0.00390 -0.00330
O8 -0.00156 0.00027 -0.00061
O9 0.00198 -0.00030 0.00281
O10 0.00199 0.00239 0.00146
O11 0.00957 -0.01166 -0.00685
O12 0.00178 -0.00144 0.00069
O13 -0.00050 0.00006 0.00575
O14 0.00075 0.00099 -0.00333
O15 -0.00563 0.01446 0.00053
O16 0.00087 0.00012 -0.00182
O17 0.00679 0.01114 0.00390
O18 -0.00562 -0.00788 -0.01081
O19 -0.00081 -0.00128 -0.00144
O20 -0.00027 0.00074 -0.00212
O21 -0.00046 -0.00036 -0.00091
O22 0.00025 0.00333 0.00168
O23 0.00073 0.00116 -0.00272
O24 0.00189 0.00007 0.00113
O25 -0.00085 0.00208 -0.00290
O26 0.01402 -0.01067 -0.00610
O27 -0.00896 0.01783 -0.00441
O28 -0.00048 -0.00033 0.00019
O29 0.00054 -0.00072 -0.00083
O30 -0.00052 -0.00032 -0.00372
O31 0.00260 0.00066 0.00082
O32 0.00113 0.00037 -0.00212
O33 0.00051 -0.00008 0.00083
O34 -0.00156 0.00179 -0.00115
O35 0.01213 0.01147 0.00352
O36 -0.00036 0.00066 -0.00125
K1 0.00181 0.00173 -0.00564
K2 -0.00036 0.00007 -0.00286
K3 -0.00036 0.00081 0.00040
K4 -0.00042 0.00054 0.00067
K5 -0.00035 0.00020 -0.00156
K6 0.00192 0.00244 -0.00608
K7 0.00002 0.00035 0.00071
K8 -0.00085 0.00098 -0.00201
K9 0.00001 -0.00034 0.00060
K10 0.00003 -0.00124 0.00160
K11 0.00040 0.00061 -0.00290
K12 0.00044 0.00008 0.00055
Nb1 0.00441 -0.00391 0.00615
Nb2 0.00955 0.00840 -0.02355
Nb3 -0.00816 0.00084 -0.00003
Nb4 0.00474 -0.00509 0.00391
Ru1 0.01299 0.01833 -0.04021
Ru2 -0.00413 -0.00336 -0.00255
Ru3 0.00205 0.00049 0.00869
Ru4 -0.00828 -0.00295 -0.00231
Ta1 -0.00078 -0.00216 0.00790
Ta2 -0.00303 -0.00079 0.00701
Ta3 -0.00842 0.00131 0.00267
Ta4 0.00618 0.00094 0.01139

O5 moved by 0.01500 0.00000 0.00000; energy -120568.258327
O1 0.01441 0.04751 0.00962
O2 0.00559 -0.00066 -0.00535
O3 0.05290 -0.01776 0.04007
O4 0.00389 -0.00057 0.00132
O5 -0.30327 -0.04166 0.09186
O6 0.03820 -0.01219 0.02926
O7 0.00852 -0.02924 -0.01944
O8 -0.01189 -0.00179 0.00413
O9 -0.00159 0.00071 -0.00317
O10 0.01369 -0.04005 -0.02692
O11 0.00047 -0.00044 0.00015
O12 0.00370 -0.00126 0.00616
O13 0.00153 -0.00331 -0.00297
O14 -0.01088 -0.00106 0.00377
O15 0.00218 0.00043 0.00391
O16 0.00309 -0.00018 -0.00070
O17 0.00490 -0.00081 -0.00372
O18 -0.00142 0.00096 -0.00349
O19 0.00996 0.03724 0.01042
O20 -0.00034 -0.00065 -0.00043
O21 0.00059 -0.00150 0.00248
O22 -0.00186 -0.00411 -0.00235
O23 0.01144 0.00792 -0.00323
O24 0.00116 -0.00052 0.00194
O25 0.00157 0.00651 0.00338
O26 0.07960 0.01465 -0.02947
O27 -0.00114 0.00357 -0.00584
O28 0.00213 0.00059 0.00293
O29 0.00806 0.00216 -0.00904
O30 -0.00848 0.00967 -0.02622
O31 0.00095 -0.00283 -0.00243
O32 0.05785 0.01201 -0.02594
O33 -0.01277 0.01761 -0.03927
O34 -0.00129 0.00066 -0.00191
O35 -0.00185 -0.00181 0.00234
O36 -0.00137 0.00183 -0.00535
K1 -0.00524 0.00010 -0.00208
K2 0.00536 0.00095 -0.00023
K3 0.00520 0.00094 -0.00326
K4 -0.00582 0.00064 -0.00170
K5 0.00024 0.00095 -0.00084
K6 0.00068 -0.00031 -0.00130
K7 0.00644 -0.00119 -0.00001
K8 -0.00205 -0.00054 0.00046
K9 -0.00105 -0.00256 0.00161
K10 0.00582 0.00047 -0.00133
K11 -0.00107 -0.00011 0.00216
K12 -0.00039 0.00043 0.00422
Nb1 0.00021 -0.02395 -0.01311
Nb2 -0.03435 0.00429 -0.01320
Nb3 -0.00572 0.00183 0.00220
Nb4 0.00683 -0.00617 0.01886
Ru1 -0.00363 0.00170 0.00170
Ru2 0.00443 0.02205 0.00966
Ru3 0.05305 0.00197 -0.00836
Ru4 0.00840 -0.00511 0.01785
Ta1 -0.04075 0.00298 -0.01111
Ta2 -0.00313 -0.02677 -0.01245
Ta3 0.03091 0.00428 0.00070
Ta4 0.00743 0.02146 0.01310

O5 moved by -0.01500 0.00000 0.00000; energy -120568.258266
O1 -0.01623 -0.04870 -0.01211
O2 -0.00792 0.00161 0.00411
O3 -0.05038 0.01579 -0.03518
O4 -0.00127 0.00133 0.00127
O5 0.30707 0.04226 -0.09344
O6 -0.04156 0.01392 -0.03098
O7 -0.00912 0.02934 0.02035
O8 0.00986 0.00179 -0.00590
O9 0.00216 0.00025 0.00458
O10 -0.01214 0.04203 0.02807
O11 -0.00033 -0.00019 -0.00011
O12 -0.00050 -0.00197 -0.00045
O13 0.00196 0.00253 0.00255
O14 0.01045 0.00318 -0.00632
O15 -0.00153 0.00043 -0.00233
O16 -0.00340 0.00420 0.00035
O17 -0.00752 0.00062 0.00446
O18 0.00278 0.00016 0.00437
O19 -0.00934 -0.04048 -0.01164
O20 -0.00173 0.00001 -0.00101
O21 0.00103 -0.00057 0.00029
O22 0.00002 0.00255 0.00284
O23 -0.01123 -0.00737 0.00012
O24 0.00154 -0.00120 0.00162
O25 -0.00514 -0.00346 -0.00369
O26 -0.07397 -0.01397 0.03161
O27 -0.00097 0.00016 0.00230
O28 -0.00238 -0.00668 -0.00256
O29 -0.00664 -0.00433 0.00760
O30 0.01147 -0.01282 0.02521
O31 0.00145 0.00336 0.00349
O32 -0.05903 -0.01161 0.02622
O33 0.00957 -0.01609 0.03630
O34 0.00063 0.00295 0.00183
O35 0.00247 -0.00023 -0.00070
O36 -0.00011 -0.00253 0.00486
K1 0.00516 -0.00030 0.00102
K2 -0.00720 -0.00273 -0.00160
K3 -0.00580 -0.00010 0.00259
K4 0.00516 -0.00048 0.00123
K5 -0.00090 0.00057 -0.00103
K6 -0.00055 0.00004 -0.00126
K7 -0.00678 0.00188 0.00215
K8 0.00045 0.00339 -0.00295
K9 0.00111 0.00237 -0.00174
K10 -0.00569 -0.00275 0.00344
K11 0.00064 -0.00042 -0.00377
K12 0.00109 -0.00056 -0.00277
Nb1 0.00014 0.02385 0.01679
Nb2 0.03570 -0.00537 0.01632
Nb3 0.00313 -0.00213 -0.00641
Nb4 -0.00748 0.00666 -0.02392
Ru1 0.00372 0.00024 -0.00398
Ru2 -0.00383 -0.02253 -0.01213
Ru3 -0.06799 -0.00224 0.01430
Ru4 -0.01116 0.00562 -0.02283
Ta1 0.04314 -0.00624 0.01560
Ta2 0.00042 0.02574 0.01646
Ta3 -0.01999 0.00047 -0.00542
Ta4 -0.00248 -0.02122 -0.00804

O5 moved by -0.00300 0.01470 -0.00002; energy -120568.259833
O1 0.01546 0.01589 -0.00077
O2 -0.00329 0.00113 0.00101
O3 -0.01017 -0.00319 -0.00225
O4 0.00124 -0.00075 0.00094
O5 0.02188 -0.09759 0.00070
O6 -0.01153 -0.00178 -0.00358
O7 -0.01356 0.00674 0.01266
O8 -0.00088 0.00249 -0.00045
O9 0.00070 0.00045 0.00216
O10 -0.01170 0.01270 0.01463
O11 -0.00029 -0.00031 0.00106
O12 0.00228 -0.00134 0.00417
O13 0.00159 -0.00060 -0.00011
O14 -0.00034 0.00378 -0.00060
O15 0.00081 0.00069 0.00163
O16 -0.00012 0.00108 -0.00045
O17 -0.00331 0.00050 0.00175
O18 0.00127 0.00038 0.00228
O19 0.01505 0.01161 -0.00101
O20 -0.00118 -0.00073 -0.00182
O21 -0.00013 0.00157 0.00026
O22 -0.00079 0.00215 0.00064
O23 0.00448 0.00370 -0.00273
O24 0.00026 0.00190 0.00032
O25 -0.00222 0.00402 0.00023
O26 0.00007 0.00106 0.00161
O27 -0.00150 0.00225 -0.00291
O28 -0.00047 -0.00112 0.00025
O29 0.00234 -0.00015 -0.00259
O30 0.00577 -0.00121 -0.00937
O31 0.00099 0.00023 0.00068
O32 -0.00086 -0.00542 0.00051
O33 0.00185 0.00219 -0.01320
O34 -0.00035 0.00386 0.00004
O35 0.00010 -0.00123 -0.00022
O36 -0.00153 0.00027 -0.00180
K1 0.00034 0.00009 -0.00066
K2 -0.00118 0.00166 -0.00001
K3 -0.00061 0.00284 -0.00014
K4 -0.00005 0.00036 -0.00039
K5 -0.00030 0.00054 -0.00088
K6 0.00013 -0.00030 -0.00128
K7 -0.00091 0.00416 0.00039
K8 -0.00113 0.00090 -0.00069
K9 -0.00029 -0.00054 0.00038
K10 -0.00158 0.00315 0.00044
K11 -0.00023 0.00015 -0.00115
K12 0.00038 0.00031 0.00031
Nb1 -0.00202 -0.01067 -0.00020
Nb2 0.00388 -0.00070 0.00567
Nb3 -0.00071 0.00126 -0.00491
Nb4 -0.00014 -0.00161 0.00222
Ru1 0.00060 0.00226 -0.00324
Ru2 0.00105 -0.01094 -0.00513
Ru3 -0.00852 0.04407 -0.00162
Ru4 -0.00031 -0.00269 0.00247
Ta1 0.00486 -0.00265 0.00693
Ta2 -0.00333 -0.01328 -0.00063
Ta3 -0.00563 0.02586 0.00054
Ta4 0.00377 -0.00948 -0.00207

O5 moved by 0.00300 -0.01470 0.00002; energy -120568.259836
O1 -0.01685 -0.01762 -0.00202
O2 0.00090 -0.00020 -0.00222
O3 0.01189 0.00162 0.00635
O4 0.00131 0.00162 0.00171
O5 -0.01779 0.09829 -0.00243
O6 0.00875 0.00319 0.00237
O7 0.01248 -0.00691 -0.01160
O8 -0.00113 -0.00246 -0.00138
O9 -0.00010 0.00051 -0.00078
O10 0.01360 -0.01018 -0.01337
O11 0.00044 -0.00032 -0.00103
O12 0.00094 -0.00188 0.00155
O13 0.00189 -0.00020 -0.00028
O14 0.00000 -0.00168 -0.00193
O15 -0.00020 0.00016 -0.00007
O16 -0.00013 0.00278 0.00001
O17 0.00070 -0.00068 -0.00102
O18 0.00009 0.00073 -0.00134
O19 -0.01500 -0.01474 -0.00004
O20 -0.00063 0.00013 0.00031
O21 0.00168 -0.00365 0.00252
O22 -0.00103 -0.00370 -0.00019
O23 -0.00432 -0.00318 -0.00037
O24 0.00250 -0.00359 0.00321
O25 -0.00126 -0.00079 -0.00049
O26 0.00396 -0.00065 0.00111
O27 -0.00059 0.00143 -0.00052
O28 0.00014 -0.00509 0.00008
O29 -0.00097 -0.00203 0.00116
O30 -0.00322 -0.00196 0.00860
O31 0.00141 0.00034 0.00036
O32 0.00072 0.00606 -0.00079
O33 -0.00457 -0.00068 0.01014
O34 -0.00032 -0.00026 -0.00006
O35 0.00038 -0.00082 0.00187
O36 -0.00001 -0.00089 0.00114
K1 -0.00040 -0.00035 -0.00043
K2 -0.00060 -0.00332 -0.00157
K3 -0.00010 -0.00210 -0.00073
K4 -0.00060 -0.00014 -0.00007
K5 -0.00036 0.00099 -0.00097
K6 0.00000 0.00002 -0.00129
K7 0.00044 -0.00314 0.00164
K8 -0.00049 0.00198 -0.00181
K9 0.00038 0.00032 -0.00052
K10 0.00182 -0.00587 0.00184
K11 -0.00022 -0.00069 -0.00048
K12 0.00036 -0.00042 0.00116
Nb1 0.00254 0.01070 0.00396
Nb2 -0.00213 -0.00023 -0.00290
Nb3 -0.00190 -0.00149 0.00075
Nb4 -0.00061 0.00215 -0.00749
Ru1 -0.00046 -0.00037 0.00090
Ru2 -0.00054 0.01038 0.00273
Ru3 0.00649 -0.04155 0.00105
Ru4 -0.00236 0.00312 -0.00725
Ta1 -0.00291 -0.00091 -0.00184
Ta2 0.00044 0.01223 0.00465
Ta3 0.00429 -0.02378 0.00110
Ta4 0.00128 0.00974 0.00698

O5 moved by -0.00475 -0.00580 0.01299; energy -120568.258843
O1 -0.01479 -0.03740 -0.01407
O2 -0.00694 0.00141 0.00362
O3 -0.01434 0.00974 -0.02175
O4 0.00000 0.00303 0.00272
O5 0.19494 0.07305 -0.16224
O6 -0.00973 0.01007 -0.02209
O7 -0.00896 0.02438 0.01306
O8 0.00757 0.00083 -0.00556
O9 0.00161 0.00048 0.00469
O10 -0.01111 0.03429 0.01868
O11 0.00008 0.00059 0.00174
O12 0.00060 -0.00162 0.00075
O13 0.00177 0.00342 0.00403
O14 0.00811 0.00215 -0.00587
O15 -0.00057 0.00067 -0.00141
O16 -0.00182 0.00562 0.00209
O17 -0.00668 0.00040 0.00395
O18 0.00226 0.00030 0.00472
O19 -0.00898 -0.03171 -0.01299
O20 -0.00125 -0.00090 0.00122
O21 0.00051 -0.00120 -0.00076
O22 -0.00029 0.00013 0.00258
O23 -0.00805 -0.00589 -0.00084
O24 0.00098 -0.00147 0.00016
O25 -0.00348 -0.00434 -0.00315
O26 -0.05431 -0.01115 0.02556
O27 0.00033 -0.00090 0.00480
O28 -0.00114 -0.00778 -0.00240
O29 -0.01015 -0.00595 0.01116
O30 -0.00138 -0.01916 0.03978
O31 0.00136 0.00398 0.00473
O32 -0.04595 -0.00648 0.01486
O33 -0.00064 -0.02301 0.05136
O34 0.00020 0.00126 0.00213
O35 0.00253 -0.00113 0.00134
O36 0.00204 -0.00403 0.00835
K1 0.00328 -0.00047 0.00151
K2 -0.00442 -0.00241 0.00239
K3 -0.00288 -0.00035 0.00489
K4 0.00318 -0.00073 0.00165
K5 -0.00104 0.00073 -0.00165
K6 -0.00071 0.00010 -0.00197
K7 -0.00403 -0.00075 0.00468
K8 0.00055 0.00350 -0.00260
K9 0.00127 0.00236 -0.00153
K10 -0.00234 -0.00520 0.00567
K11 0.00090 -0.00071 -0.00367
K12 0.00134 -0.00072 -0.00261
Nb1 -0.00049 0.02048 0.01623
Nb2 0.02128 -0.00136 0.00529
Nb3 0.00174 -0.00466 -0.00925
Nb4 -0.00618 0.01041 -0.03311
Ru1 0.00259 -0.00198 -0.00645
Ru2 -0.00193 -0.01626 -0.00887
Ru3 -0.03348 -0.01844 0.05062
Ru4 -0.01132 0.01002 -0.03084
Ta1 0.02563 -0.00112 0.00230
Ta2 -0.00066 0.02149 0.01598
Ta3 -0.00645 -0.01006 0.02178
Ta4 -0.00020 -0.01558 -0.00539

O5 moved by 0.00475 0.00580 -0.01299; energy -120568.258888
O1 0.01309 0.03586 0.01162
O2 0.00460 -0.00048 -0.00487
O3 0.01548 -0.01134 0.02582
O4 0.00259 -0.00220 -0.00007
O5 -0.19100 -0.07251 0.16075
O6 0.00743 -0.00861 0.02097
O7 0.00826 -0.02442 -0.01234
O8 -0.00961 -0.00083 0.00380
O9 -0.00102 0.00048 -0.00330
O10 0.01276 -0.03207 -0.01726
O11 0.00006 -0.00122 -0.00171
O12 0.00259 -0.00160 0.00494
O13 0.00173 -0.00415 -0.00440
O14 -0.00850 -0.00003 0.00332
O15 0.00122 0.00018 0.00301
O16 0.00153 -0.00170 -0.00252
O17 0.00405 -0.00058 -0.00321
O18 -0.00090 0.00082 -0.00383
O19 0.00948 0.02870 0.01173
O20 -0.00057 0.00030 -0.00278
O21 0.00107 -0.00087 0.00351
O22 -0.00155 -0.00161 -0.00207
O23 0.00824 0.00644 -0.00227
O24 0.00175 -0.00024 0.00342
O25 -0.00007 0.00748 0.00284
O26 0.05928 0.01181 -0.02339
O27 -0.00239 0.00458 -0.00821
O28 0.00087 0.00163 0.00277
O29 0.01158 0.00379 -0.01261
O30 0.00382 0.01550 -0.03961
O31 0.00102 -0.00349 -0.00372
O32 0.04498 0.00699 -0.01484
O33 -0.00211 0.02510 -0.05560
O34 -0.00084 0.00227 -0.00222
O35 -0.00214 -0.00095 0.00039
O36 -0.00364 0.00342 -0.00905
K1 -0.00336 0.00023 -0.00259
K2 0.00259 0.00062 -0.00422
K3 0.00226 0.00123 -0.00548
K4 -0.00383 0.00094 -0.00211
K5 0.00038 0.00079 -0.00022
K6 0.00085 -0.00037 -0.00059
K7 0.00370 0.00145 -0.00254
K8 -0.00217 -0.00064 0.00009
K9 -0.00119 -0.00254 0.00142
K10 0.00245 0.00283 -0.00354
K11 -0.00136 0.00019 0.00205
K12 -0.00062 0.00058 0.00408
Nb1 0.00092 -0.02058 -0.01257
Nb2 -0.01983 0.00047 -0.00267
Nb3 -0.00435 0.00446 0.00513
Nb4 0.00520 -0.00978 0.02771
Ru1 -0.00248 0.00385 0.00411
Ru2 0.00251 0.01565 0.00634
Ru3 0.02291 0.01962 -0.04801
Ru4 0.00891 -0.00972 0.02627
Ta1 -0.02319 -0.00244 0.00291
Ta2 -0.00212 -0.02251 -0.01196
Ta3 0.01350 0.01331 -0.02308
Ta4 0.00517 0.01592 0.01048

O6 moved by 0.01500 0.00000 0.00000; energy -120568.259454
O1 0.00247 -0.00078 -0.00281
O2 -0.00335 0.00063 0.00051
O3 0.00482 0.00016 -0.00016
O4 0.00194 0.02000 0.01949
O5 0.04254 -0.00196 0.00292
O6 -0.14932 0.03794 -0.08375
O7 -0.00081 0.01294 0.01356
O8 -0.00069 -0.00112 -0.00212
O9 0.00085 0.00016 0.00067
O10 0.00375 0.00147 -0.00047
O11 -0.00188 -0.00014 0.00107
O12 0.00214 -0.00192 0.00260
O13 0.00252 0.00234 0.00344
O14 0.00187 0.00208 -0.00136
O15 -0.00129 -0.00032 -0.00127
O16 -0.00044 0.00308 0.00024
O17 0.00033 0.00081 0.00056
O18 0.00326 0.00084 0.00654
O19 -0.00027 -0.02371 -0.00368
O20 -0.00075 -0.00104 0.00140
O21 -0.00120 -0.00162 -0.00127
O22 -0.00086 -0.00071 0.00013
O23 0.00014 -0.00110 -0.00279
O24 0.00247 0.00020 0.00100
O25 -0.00162 0.00090 -0.00080
O26 0.04952 -0.00064 0.00428
O27 0.01740 -0.01330 0.03158
O28 -0.00032 -0.03049 -0.00269
O29 -0.00029 -0.00206 0.00203
O30 0.01119 -0.01511 0.03036
O31 0.00092 0.00091 0.00084
O32 -0.01007 0.00278 -0.00581
O33 0.00276 0.00131 -0.00283
O34 0.00053 0.00244 0.00290
O35 -0.01182 -0.00006 -0.00153
O36 -0.00079 -0.00072 0.00072
K1 0.00323 -0.00031 0.00147
K2 0.00356 -0.00280 -0.00086
K3 -0.00184 -0.00062 -0.00169
K4 0.00349 -0.00127 0.00098
K5 0.00034 0.00147 -0.00159
K6 0.00052 -0.00016 -0.00240
K7 0.00421 0.00178 0.00274
K8 -0.00219 0.00263 -0.00146
K9 0.00087 0.00092 -0.00059
K10 -0.00143 0.00026 0.00115
K11 -0.00155 -0.00103 -0.00216
K12 0.00099 -0.00032 -0.00055
Nb1 0.00374 0.02470 0.01680
Nb2 0.02543 0.00222 -0.00634
Nb3 0.00073 -0.00040 -0.00291
Nb4 -0.01242 0.01022 -0.03083
Ru1 0.00017 -0.01093 -0.00881
Ru2 -0.00222 -0.00098 -0.00053
Ru3 0.04727 -0.00120 0.00880
Ru4 0.00233 0.00078 -0.00454
Ta1 0.00423 -0.00134 0.00090
Ta2 -0.00454 -0.00055 0.00369
Ta3 -0.04321 -0.00720 0.02077
Ta4 0.00262 -0.01009 -0.00555

O6 moved by -0.01500 0.00000 0.00000; energy -120568.259494
O1 -0.00406 -0.00079 0.00013
O2 0.00101 0.00031 -0.00175
O3 -0.00287 -0.00187 0.00448
O4 0.00075 -0.01915 -0.01677
O5 -0.03725 0.00246 -0.00443
O6 0.14660 -0.03635 0.08238
O7 -0.00009 -0.01317 -0.01283
O8 -0.00136 0.00111 0.00033
O9 -0.00025 0.00080 0.00069
O10 -0.00199 0.00086 0.00176
O11 0.00201 -0.00050 -0.00103
O12 0.00108 -0.00129 0.00314
O13 0.00097 -0.00311 -0.00382
O14 -0.00228 0.00004 -0.00116
O15 0.00192 0.00115 0.00286
O16 0.00020 0.00082 -0.00066
O17 -0.00296 -0.00098 0.00018
O18 -0.00191 0.00028 -0.00563
O19 0.00057 0.02081 0.00257
O20 -0.00113 0.00040 -0.00286
O21 0.00277 -0.00046 0.00403
O22 -0.00099 -0.00086 0.00032
O23 0.00008 0.00165 -0.00033
O24 0.00026 -0.00190 0.00254
O25 -0.00188 0.00228 0.00054
O26 -0.04597 0.00121 -0.00195
O27 -0.01968 0.01703 -0.03509
O28 0.00016 0.02426 0.00310
O29 0.00167 -0.00011 -0.00347
O30 -0.00854 0.01176 -0.03091
O31 0.00147 -0.00035 0.00019
O32 0.00999 -0.00212 0.00548
O33 -0.00568 0.00040 -0.00057
O34 -0.00120 0.00113 -0.00295
O35 0.01193 -0.00216 0.00356
O36 -0.00075 0.00005 -0.00128
K1 -0.00351 -0.00020 -0.00257
K2 -0.00506 0.00092 -0.00088
K3 0.00113 0.00135 0.00075
K4 -0.00437 0.00167 -0.00123
K5 -0.00100 0.00008 -0.00028
K6 -0.00038 -0.00012 -0.00018
K7 -0.00420 -0.00108 -0.00048
K8 0.00056 0.00023 -0.00103
K9 -0.00079 -0.00114 0.00046
K10 0.00145 -0.00226 0.00087
K11 0.00109 0.00050 0.00056
K12 -0.00027 0.00021 0.00203
Nb1 -0.00327 -0.02472 -0.01310
Nb2 -0.02444 -0.00217 0.00680
Nb3 -0.00337 0.00014 -0.00125
Nb4 0.01169 -0.00964 0.02552
Ru1 -0.00004 0.01277 0.00643
Ru2 0.00278 0.00049 -0.00189
Ru3 -0.05002 0.00258 -0.00672
Ru4 -0.00463 -0.00036 -0.00024
Ta1 -0.00229 -0.00208 0.00395
Ta2 0.00169 -0.00060 0.00028
Ta3 0.04219 0.00934 -0.01918
Ta4 0.00243 0.01046 0.01057

O6 moved by -0.00300 0.01470 -0.00002; energy -120568.259493
O1 -0.00218 -0.00101 -0.00008
O2 -0.00002 0.00038 -0.00105
O3 0.00070 -0.00284 0.00466
O4 0.00485 -0.01065 0.00411
O5 -0.01867 -0.00428 0.00197
O6 0.06464 -0.13620 0.08218
O7 0.00402 -0.00920 0.00609
O8 -0.00129 0.00277 0.00016
O9 -0.00014 0.00094 0.00069
O10 -0.00031 0.00127 0.00190
O11 0.00073 -0.00047 -0.00031
O12 0.00119 -0.00116 0.00315
O13 0.00101 -0.00158 -0.00292
O14 -0.00089 0.00106 -0.00059
O15 -0.00014 0.00463 0.00175
O16 0.00044 -0.00016 -0.00134
O17 -0.00126 -0.00002 0.00046
O18 0.00035 0.00046 -0.00046
O19 -0.00982 0.03798 -0.00378
O20 -0.00047 0.00067 -0.00367
O21 0.00104 0.00281 0.00371
O22 -0.00039 0.00101 0.00004
O23 -0.00057 0.00338 -0.00013
O24 0.00217 0.00044 0.00252
O25 -0.00118 0.00386 -0.00003
O26 -0.02352 -0.00521 0.00380
O27 -0.01935 0.01716 -0.03483
O28 -0.01058 0.04532 -0.00240
O29 0.00322 0.00023 -0.00436
O30 -0.01374 0.00533 -0.03082
O31 0.00174 -0.00158 -0.00052
O32 0.01278 0.00269 -0.01336
O33 -0.00187 -0.00085 0.00036
O34 -0.00105 0.00189 -0.00209
O35 0.01913 0.00351 -0.01712
O36 -0.00107 0.00229 -0.00645
K1 0.00039 0.00411 -0.00215
K2 -0.00343 0.00292 -0.00084
K3 0.00048 0.00141 0.00007
K4 -0.00271 0.00369 -0.00118
K5 -0.00078 -0.00061 0.00036
K6 -0.00004 0.00029 -0.00020
K7 -0.00060 0.00367 -0.00086
K8 0.00057 0.00031 -0.00103
K9 -0.00061 -0.00174 0.00111
K10 0.00148 -0.00219 0.00086
K11 0.00033 0.00054 -0.00012
K12 -0.00001 0.00052 0.00202
Nb1 0.00076 -0.04466 -0.01837
Nb2 -0.00358 0.02271 0.00663
Nb3 -0.00196 0.00187 -0.00127
Nb4 0.01163 -0.00948 0.02533
Ru1 -0.00007 0.00431 0.00093
Ru2 0.00008 -0.00283 -0.00188
Ru3 -0.01324 0.04728 -0.00702
Ru4 -0.01273 -0.00211 0.00528
Ta1 -0.00898 -0.00377 0.01061
Ta2 -0.00076 -0.00363 0.00028
Ta3 0.02208 0.00921 -0.01373
Ta4 0.00219 0.00333 0.00393

O6 moved by 0.00300 -0.01470 0.00002; energy -120568.259463
O1 0.00058 -0.00065 -0.00263
O2 -0.00231 0.00055 -0.00018
O3 0.00113 0.00118 -0.00045
O4 -0.00218 0.01191 -0.00109
O5 0.02293 0.00503 -0.00382
O6 -0.06749 0.13769 -0.08360
O7 -0.00483 0.00886 -0.00539
O8 -0.00067 -0.00276 -0.00199
O9 0.00073 0.00002 0.00067
O10 0.00207 0.00116 -0.00057
O11 -0.00061 -0.00015 0.00034
O12 0.00203 -0.00206 0.00258
O13 0.00248 0.00081 0.00253
O14 0.00048 0.00105 -0.00192
O15 0.00066 -0.00367 -0.00034
O16 -0.00070 0.00406 0.00092
O17 -0.00135 -0.00015 0.00027
O18 0.00103 0.00067 0.00144
O19 0.01056 -0.04187 0.00301
O20 -0.00141 -0.00130 0.00219
O21 0.00060 -0.00501 -0.00083
O22 -0.00144 -0.00256 0.00041
O23 0.00071 -0.00285 -0.00296
O24 0.00057 -0.00214 0.00102
O25 -0.00234 -0.00067 -0.00023
O26 0.02795 0.00556 -0.00115
O27 0.01720 -0.01329 0.03133
O28 0.01004 -0.05073 0.00250
O29 -0.00184 -0.00240 0.00292
O30 0.01644 -0.00862 0.03027
O31 0.00066 0.00214 0.00156
O32 -0.01299 -0.00196 0.01307
O33 -0.00090 0.00249 -0.00358
O34 0.00040 0.00169 0.00206
O35 -0.01862 -0.00568 0.01886
O36 -0.00047 -0.00293 0.00582
K1 -0.00071 -0.00464 0.00110
K2 0.00196 -0.00476 -0.00090
K3 -0.00118 -0.00067 -0.00099
K4 0.00180 -0.00332 0.00093
K5 0.00012 0.00215 -0.00221
K6 0.00018 -0.00056 -0.00239
K7 0.00060 -0.00302 0.00309
K8 -0.00218 0.00257 -0.00145
K9 0.00070 0.00153 -0.00126
K10 -0.00148 0.00016 0.00115
K11 -0.00080 -0.00107 -0.00150
K12 0.00074 -0.00063 -0.00054
Nb1 -0.00028 0.04469 0.02216
Nb2 0.00404 -0.02334 -0.00617
Nb3 -0.00067 -0.00212 -0.00289
Nb4 -0.01240 0.01002 -0.03064
Ru1 0.00023 -0.00274 -0.00335
Ru2 0.00043 0.00227 -0.00054
Ru3 0.01095 -0.04533 0.00913
Ru4 0.01017 0.00251 -0.01003
Ta1 0.01100 0.00029 -0.00566
Ta2 -0.00203 0.00254 0.00370
Ta3 -0.02306 -0.00705 0.01524
Ta4 0.00279 -0.00289 0.00099

O6 moved by -0.00475 -0.00580 0.01299; energy -120568.258953
O1 0.00003 -0.00114 -0.00390
O2 -0.00454 0.00130 0.00271
O3 -0.00171 0.00131 -0.00308
O4 0.00944 0.03221 0.02646
O5 0.02052 0.00577 -0.01441
O6 -0.04117 0.09856 -0.22182
O7 0.00615 0.02251 0.01847
O8 0.00034 -0.00175 -0.00341
O9 0.00015 0.00053 0.00244
O10 0.00162 0.00014 -0.00193
O11 -0.00240 0.00054 0.00280
O12 0.00149 -0.00159 0.00451
O13 0.00307 0.00385 0.00556
O14 0.00209 0.00221 -0.00213
O15 -0.00077 -0.00038 -0.00350
O16 -0.00181 0.00592 0.00371
O17 0.00002 0.00079 0.00006
O18 0.00494 0.00095 0.01034
O19 0.00700 -0.03568 -0.00917
O20 -0.00260 -0.00231 0.00481
O21 -0.00054 -0.00154 -0.00366
O22 -0.00195 -0.00374 0.00013
O23 0.00104 -0.00183 -0.00421
O24 -0.00006 -0.00121 -0.00087
O25 -0.00299 -0.00219 -0.00055
O26 0.02625 0.00567 -0.01077
O27 0.02794 -0.02209 0.05088
O28 0.00745 -0.04478 -0.00795
O29 -0.00440 -0.00354 0.00579
O30 0.03008 -0.02087 0.04370
O31 -0.00031 0.00352 0.00387
O32 -0.02357 -0.01468 0.03355
O33 -0.00356 0.00289 -0.00638
O34 0.00117 0.00317 0.00479
O35 -0.03471 -0.01982 0.04179
O36 0.00006 -0.00640 0.01381
K1 -0.00120 -0.00374 0.00415
K2 -0.00039 -0.00253 0.00385
K3 -0.00205 -0.00090 -0.00157
K4 -0.00146 -0.00030 0.00583
K5 0.00008 0.00264 -0.00254
K6 0.00022 -0.00053 -0.00422
K7 0.00035 -0.00167 0.00607
K8 -0.00212 0.00254 -0.00089
K9 0.00077 0.00231 -0.00171
K10 -0.00163 0.00031 0.00183
K11 -0.00143 -0.00113 -0.00197
K12 0.00091 -0.00073 -0.00261
Nb1 0.00031 0.03809 0.02853
Nb2 -0.01132 -0.00625 0.01261
Nb3 0.00266 -0.00460 -0.01054
Nb4 -0.01967 0.01603 -0.04798
Ru1 -0.00129 -0.01768 -0.01234
Ru2 0.00006 0.00195 0.00151
Ru3 -0.01000 -0.02045 0.05448
Ru4 0.02271 0.00672 -0.01809
Ta1 0.02297 0.00514 -0.01547
Ta2 -0.00187 0.00183 0.00597
Ta3 -0.02087 -0.00635 0.02259
Ta4 0.00050 -0.01701 -0.00989

O6 moved by 0.00475 0.00580 -0.01299; energy -120568.258964
O1 -0.00161 -0.00055 0.00118
O2 0.00221 -0.00038 -0.00397
O3 0.00346 -0.00291 0.00714
O4 -0.00689 -0.03162 -0.02371
O5 -0.01651 -0.00502 0.01236
O6 0.03790 -0.09684 0.22025
O7 -0.00691 -0.02256 -0.01779
O8 -0.00240 0.00175 0.00163
O9 0.00043 0.00043 -0.00105
O10 0.00014 0.00234 0.00329
O11 0.00254 -0.00116 -0.00275
O12 0.00173 -0.00163 0.00117
O13 0.00042 -0.00454 -0.00589
O14 -0.00247 -0.00009 -0.00043
O15 0.00142 0.00123 0.00514
O16 0.00155 -0.00197 -0.00413
O17 -0.00266 -0.00096 0.00071
O18 -0.00359 0.00018 -0.00944
O19 -0.00656 0.03267 0.00788
O20 0.00075 0.00169 -0.00631
O21 0.00210 -0.00057 0.00641
O22 0.00011 0.00226 0.00039
O23 -0.00083 0.00237 0.00109
O24 0.00281 -0.00050 0.00443
O25 -0.00053 0.00530 0.00022
O26 -0.02134 -0.00532 0.01364
O27 -0.03017 0.02606 -0.05494
O28 -0.00775 0.03871 0.00857
O29 0.00581 0.00136 -0.00721
O30 -0.02714 0.01739 -0.04395
O31 0.00271 -0.00302 -0.00285
O32 0.02288 0.01492 -0.03293
O33 0.00090 -0.00134 0.00336
O34 -0.00182 0.00031 -0.00489
O35 0.03587 0.01815 -0.04093
O36 -0.00161 0.00577 -0.01446
K1 0.00090 0.00320 -0.00523
K2 -0.00115 0.00069 -0.00559
K3 0.00133 0.00162 0.00068
K4 0.00057 0.00071 -0.00605
K5 -0.00074 -0.00112 0.00066
K6 -0.00009 0.00027 0.00165
K7 -0.00037 0.00235 -0.00384
K8 0.00050 0.00034 -0.00163
K9 -0.00069 -0.00249 0.00160
K10 0.00164 -0.00233 0.00022
K11 0.00097 0.00060 0.00033
K12 -0.00018 0.00058 0.00408
Nb1 0.00016 -0.03811 -0.02486
Nb2 0.00889 0.00782 -0.01572
Nb3 -0.00530 0.00437 0.00641
Nb4 0.01882 -0.01545 0.04264
Ru1 0.00141 0.01950 0.00989
Ru2 0.00051 -0.00257 -0.00405
Ru3 0.01080 0.02000 -0.04823
Ru4 -0.02563 -0.00633 0.01329
Ta1 -0.02063 -0.00861 0.02046
Ta2 -0.00098 -0.00286 -0.00190
Ta3 0.01977 0.00847 -0.02108
Ta4 0.00454 0.01742 0.01502

O7 moved by 0.01500 0.00000 0.00000; energy -120568.259820
O1 0.00186 -0.00063 -0.00212
O2 0.01205 -0.01080 -0.01509
O3 0.00359 -0.00116 0.00308
O4 0.00189 0.00242 0.00332
O5 0.01104 -0.01131 -0.01289
O6 -0.00170 0.00519 0.00879
O7 -0.10139 -0.00212 -0.00248
O8 -0.00201 -0.00010 -0.00052
O9 0.00000 0.00110 -0.00118
O10 0.00183 -0.00077 -0.00086
O11 0.00254 0.00013 -0.00029
O12 0.00483 -0.00221 0.00440
O13 0.00147 -0.00071 0.00080
O14 0.01312 0.02035 -0.00230
O15 0.00116 -0.00026 0.00249
O16 0.00254 0.00276 -0.00070
O17 -0.00151 -0.00037 0.00029
O18 0.00100 0.00416 0.01206
O19 -0.00531 -0.00277 -0.00091
O20 0.00097 -0.00036 -0.00086
O21 0.00058 -0.01236 0.00603
O22 -0.00083 -0.00120 -0.00075
O23 0.00268 0.00028 -0.00189
O24 0.00139 -0.00006 0.00031
O25 0.00087 0.00651 0.00098
O26 0.00412 0.00063 0.00131
O27 -0.00053 0.00146 -0.00046
O28 -0.00050 -0.00341 0.00127
O29 -0.00040 -0.00137 -0.00041
O30 0.00059 -0.01169 0.00220
O31 0.00226 -0.00215 -0.00119
O32 0.00946 0.01751 0.00047
O33 -0.00161 0.00127 -0.00320
O34 0.00076 0.00064 0.00002
O35 0.00004 -0.00128 0.00079
O36 -0.00062 0.00031 -0.00131
K1 -0.00044 -0.00056 -0.00103
K2 -0.00051 -0.00076 -0.00045
K3 0.00448 0.00030 0.00053
K4 0.00405 -0.00055 0.00039
K5 -0.00055 0.00077 -0.00098
K6 -0.00039 -0.00059 -0.00187
K7 0.00229 0.00044 0.00101
K8 -0.00099 0.00147 -0.00127
K9 0.00015 0.00030 0.00007
K10 0.00026 -0.00075 0.00122
K11 0.00022 -0.00018 -0.00043
K12 0.00274 -0.00002 0.00040
Nb1 -0.00148 0.00328 -0.00297
Nb2 -0.00120 -0.00062 -0.00389
Nb3 -0.01318 -0.00085 0.00316
Nb4 -0.00090 0.00315 -0.00657
Ru1 -0.00236 0.00152 -0.00626
Ru2 0.00158 0.00054 0.00130
Ru3 0.04273 0.00247 0.00076
Ru4 -0.00020 0.00134 -0.00015
Ta1 -0.00903 -0.00606 0.00485
Ta2 -0.01364 -0.00492 0.00534
Ta3 -0.00970 0.00075 0.00517
Ta4 0.02985 0.00188 0.00245

O7 moved by -0.01500 0.00000 0.00000; energy -120568.259832
O1 -0.00349 -0.00096 -0.00057
O2 -0.01428 0.01192 0.01393
O3 -0.00177 -0.00053 0.00113
O4 0.00068 -0.00160 -0.00071
O5 -0.00661 0.01169 0.01081
O6 -0.00097 -0.00371 -0.01000
O7 0.10063 0.00173 0.00319
O8 -0.00007 0.00010 -0.00125
O9 0.00060 -0.00015 0.00255
O10 -0.00007 0.00313 0.00216
O11 -0.00242 -0.00075 0.00034
O12 -0.00161 -0.00098 0.00133
O13 0.00200 -0.00009 -0.00119
O14 -0.01364 -0.01803 -0.00013
O15 -0.00053 0.00109 -0.00090
O16 -0.00276 0.00118 0.00033
O17 -0.00111 0.00019 0.00044
O18 0.00021 -0.00300 -0.01134
O19 0.00573 -0.00010 -0.00011
O20 -0.00290 -0.00031 -0.00059
O21 0.00111 0.01018 -0.00313
O22 -0.00100 -0.00034 0.00122
O23 -0.00243 0.00031 -0.00124
O24 0.00134 -0.00164 0.00324
O25 -0.00440 -0.00339 -0.00127
O26 0.00025 -0.00017 0.00124
O27 -0.00157 0.00222 -0.00302
O28 0.00022 -0.00267 -0.00089
O29 0.00183 -0.00080 -0.00106
O30 0.00193 0.00839 -0.00296
O31 0.00015 0.00270 0.00221
O32 -0.00978 -0.01729 -0.00071
O33 -0.00119 0.00038 -0.00007
O34 -0.00142 0.00260 -0.00023
O35 0.00045 -0.00076 0.00086
O36 -0.00090 -0.00095 0.00069
K1 0.00035 0.00034 -0.00005
K2 -0.00122 -0.00088 -0.00110
K3 -0.00449 0.00031 -0.00123
K4 -0.00544 0.00083 -0.00110
K5 -0.00011 0.00076 -0.00089
K6 0.00055 0.00032 -0.00070
K7 -0.00252 -0.00004 0.00119
K8 -0.00063 0.00138 -0.00122
K9 -0.00009 -0.00050 -0.00019
K10 -0.00023 -0.00124 0.00080
K11 -0.00068 -0.00035 -0.00117
K12 -0.00201 -0.00013 0.00110
Nb1 0.00188 -0.00346 0.00650
Nb2 0.00277 -0.00037 0.00676
Nb3 0.01048 0.00054 -0.00734
Nb4 0.00017 -0.00239 0.00137
Ru1 0.00255 0.00037 0.00401
Ru2 -0.00101 -0.00105 -0.00374
Ru3 -0.04604 0.00111 -0.00022
Ru4 -0.00245 -0.00096 -0.00453
Ta1 0.01118 0.00268 0.00000
Ta2 0.01087 0.00378 -0.00135
Ta3 0.00870 0.00142 -0.00356
Ta4 -0.02481 -0.00199 0.00239

O7 moved by -0.00300 0.01470 -0.00002; energy -120568.258280
O1 -0.00069 -0.01151 -0.00620
O2 -0.04372 0.00623 0.02763
O3 0.00064 -0.00105 0.00129
O4 0.00319 0.00768 0.00927
O5 -0.02815 0.00372 0.01894
O6 0.01148 -0.00634 0.02491
O7 0.01787 -0.31008 -0.09421
O8 -0.00389 0.00239 -0.00038
O9 0.00096 -0.00146 0.00493
O10 -0.00129 0.00760 0.00511
O11 -0.00169 -0.00163 0.00239
O12 0.00153 -0.00159 0.00235
O13 0.00155 -0.00188 -0.00130
O14 0.04465 0.02557 -0.01372
O15 0.00258 0.00019 0.00567
O16 0.00008 -0.00932 -0.00508
O17 -0.00358 -0.00076 0.00289
O18 0.01976 -0.00783 0.03952
O19 -0.00048 0.05958 0.02635
O20 0.00242 0.00287 -0.00343
O21 -0.02714 0.04759 -0.03938
O22 -0.00115 -0.00061 -0.00001
O23 0.00468 0.00440 -0.00503
O24 0.00122 0.00129 -0.00177
O25 0.00359 0.01410 0.00156
O26 0.00159 -0.00083 0.00305
O27 0.00073 0.00206 0.00247
O28 -0.00044 -0.00320 -0.00040
O29 -0.00112 0.00122 -0.00052
O30 -0.01922 0.03438 -0.02972
O31 -0.00097 0.00726 0.00529
O32 0.03331 0.01725 -0.00990
O33 -0.00085 -0.00093 0.00177
O34 -0.00274 0.08195 0.03093
O35 -0.00241 -0.00180 0.00348
O36 -0.00090 0.00130 -0.00307
K1 -0.00223 -0.00165 -0.00212
K2 -0.00020 -0.00146 -0.00406
K3 -0.00333 0.00666 0.00054
K4 -0.00018 0.00605 0.00216
K5 -0.00028 0.00130 -0.00099
K6 -0.00176 -0.00176 -0.00314
K7 -0.00064 0.00550 0.00417
K8 -0.00107 0.00191 -0.00116
K9 0.00136 -0.00522 0.00151
K10 0.00161 -0.00615 0.00249
K11 0.00010 -0.00110 -0.00396
K12 0.00077 0.00635 0.00031
Nb1 0.01403 -0.04122 0.01626
Nb2 -0.00737 0.00571 -0.01933
Nb3 0.02174 0.00857 -0.01538
Nb4 0.01157 -0.03426 0.01075
Ru1 -0.00841 0.00941 -0.02151
Ru2 0.00245 -0.00377 -0.00437
Ru3 -0.00930 0.05439 0.00706
Ru4 0.00039 -0.00315 -0.00513
Ta1 -0.02155 -0.00723 0.01608
Ta2 -0.02719 -0.00780 0.01759
Ta3 0.01912 0.00883 -0.00990
Ta4 -0.00101 0.03229 0.00649

O7 moved by 0.00300 -0.01470 0.00002; energy -120568.258286
O1 -0.00091 0.00983 0.00353
O2 0.04102 -0.00558 -0.02870
O3 0.00118 -0.00057 0.00295
O4 -0.00063 -0.00681 -0.00664
O5 0.03274 -0.00283 -0.02087
O6 -0.01421 0.00825 -0.02587
O7 -0.01874 0.30917 0.09466
O8 0.00198 -0.00241 -0.00149
O9 -0.00036 0.00241 -0.00360
O10 0.00305 -0.00519 -0.00379
O11 0.00185 0.00099 -0.00240
O12 0.00170 -0.00167 0.00336
O13 0.00191 0.00122 0.00092
O14 -0.04457 -0.02359 0.01098
O15 -0.00203 0.00069 -0.00424
O16 -0.00033 0.01324 0.00463
O17 0.00093 0.00057 -0.00217
O18 -0.01843 0.00848 -0.03886
O19 0.00088 -0.06355 -0.02793
O20 -0.00425 -0.00344 0.00193
O21 0.02830 -0.04908 0.04151
O22 -0.00068 -0.00094 0.00047
O23 -0.00459 -0.00393 0.00196
O24 0.00150 -0.00302 0.00533
O25 -0.00710 -0.01092 -0.00183
O26 0.00278 0.00131 -0.00043
O27 -0.00278 0.00161 -0.00584
O28 0.00017 -0.00315 0.00071
O29 0.00241 -0.00336 -0.00088
O30 0.02215 -0.03818 0.02945
O31 0.00337 -0.00671 -0.00426
O32 -0.03384 -0.01650 0.00983
O33 -0.00194 0.00258 -0.00498
O34 0.00201 -0.07706 -0.03054
O35 0.00291 -0.00024 -0.00180
O36 -0.00062 -0.00191 0.00242
K1 0.00217 0.00139 0.00104
K2 -0.00154 -0.00021 0.00253
K3 0.00293 -0.00597 -0.00136
K4 -0.00076 -0.00580 -0.00272
K5 -0.00039 0.00023 -0.00085
K6 0.00188 0.00150 0.00057
K7 0.00050 -0.00497 -0.00218
K8 -0.00053 0.00096 -0.00134
K9 -0.00124 0.00502 -0.00167
K10 -0.00164 0.00412 -0.00045
K11 -0.00055 0.00059 0.00233
K12 -0.00014 -0.00660 0.00146
Nb1 -0.01345 0.04153 -0.01214
Nb2 0.00886 -0.00660 0.02198
Nb3 -0.02437 -0.00873 0.01132
Nb4 -0.01237 0.03455 -0.01628
Ru1 0.00869 -0.00760 0.01946
Ru2 -0.00196 0.00327 0.00199
Ru3 0.00574 -0.06395 -0.01297
Ru4 -0.00297 0.00349 0.00039
Ta1 0.02360 0.00364 -0.01114
Ta2 0.02439 0.00684 -0.01361
Ta3 -0.02010 -0.00676 0.01134
Ta4 0.00640 -0.01966 0.00480

O7 moved by -0.00475 -0.00580 0.01299; energy -120568.259851
O1 -0.00232 -0.00072 -0.00130
O2 -0.01324 0.01104 0.00700
O3 -0.00074 -0.00009 0.00013
O4 0.00209 0.00411 0.00496
O5 -0.00651 0.01069 0.00553
O6 0.00507 0.00922 0.01123
O7 0.02988 0.03862 -0.08529
O8 -0.00241 -0.00112 0.00071
O9 0.00038 0.00012 0.00306
O10 0.00002 0.00329 0.00237
O11 -0.00054 -0.00027 0.00076
O12 -0.00058 -0.00057 0.00019
O13 0.00272 -0.00043 0.00083
O14 -0.01234 -0.01252 -0.00469
O15 0.00210 -0.00088 0.00411
O16 -0.00157 0.00150 -0.00051
O17 -0.00268 -0.00016 0.00229
O18 0.00911 0.00815 0.01516
O19 0.00212 -0.00156 -0.00600
O20 -0.00058 -0.00072 -0.00101
O21 0.00907 -0.01739 0.00479
O22 -0.00165 -0.00097 0.00264
O23 0.00016 -0.00023 -0.00144
O24 0.00135 -0.00218 0.00346
O25 -0.00353 -0.00306 -0.00162
O26 0.00199 0.00044 0.00197
O27 0.00019 0.00115 0.00059
O28 0.00094 -0.00280 0.00151
O29 -0.00016 -0.00194 0.00049
O30 0.00743 -0.01594 -0.00012
O31 0.00035 0.00257 0.00222
O32 -0.00856 -0.01202 -0.00436
O33 -0.00131 0.00052 0.00073
O34 -0.00021 -0.00081 0.00050
O35 -0.00104 -0.00102 0.00283
O36 -0.00098 -0.00145 0.00076
K1 -0.00017 -0.00023 -0.00029
K2 -0.00080 -0.00123 -0.00160
K3 -0.00081 -0.00059 0.00173
K4 -0.00085 -0.00086 0.00196
K5 -0.00032 0.00100 -0.00152
K6 -0.00003 -0.00026 -0.00083
K7 -0.00103 -0.00122 0.00320
K8 -0.00082 0.00164 -0.00192
K9 0.00001 0.00036 0.00065
K10 0.00004 -0.00037 0.00155
K11 -0.00016 -0.00069 -0.00163
K12 -0.00095 -0.00130 0.00448
Nb1 -0.00407 0.00509 -0.00573
Nb2 -0.00263 -0.00118 -0.00771
Nb3 0.00684 -0.00104 -0.00522
Nb4 -0.00411 0.00422 -0.00739
Ru1 -0.00338 0.00185 -0.00996
Ru2 0.00200 -0.00001 -0.00644
Ru3 -0.01574 -0.01437 0.04006
Ru4 0.00004 0.00025 -0.00706
Ta1 0.00720 0.00207 0.00308
Ta2 0.00670 0.00335 0.00159
Ta3 0.00604 -0.00012 -0.00238
Ta4 -0.00703 -0.00894 0.02690

O7 moved by 0.00475 0.00580 -0.01299; energy -120568.259836
O1 0.00072 -0.00089 -0.00137
O2 0.01101 -0.00999 -0.00832
O3 0.00257 -0.00158 0.00409
O4 0.00047 -0.00329 -0.00236
O5 0.01091 -0.01025 -0.00737
O6 -0.00794 -0.00787 -0.01254
O7 -0.03067 -0.03899 0.08596
O8 0.00033 0.00113 -0.00248
O9 0.00020 0.00085 -0.00169
O10 0.00174 -0.00090 -0.00105
O11 0.00068 -0.00036 -0.00074
O12 0.00380 -0.00264 0.00553
O13 0.00077 -0.00036 -0.00123
O14 0.01183 0.01469 0.00231
O15 -0.00146 0.00171 -0.00251
O16 0.00131 0.00245 0.00010
O17 0.00007 -0.00001 -0.00155
O18 -0.00778 -0.00689 -0.01438
O19 -0.00171 -0.00131 0.00499
O20 -0.00133 0.00007 -0.00047
O21 -0.00749 0.01534 -0.00185
O22 -0.00018 -0.00056 -0.00217
O23 0.00007 0.00079 -0.00167
O24 0.00140 0.00048 0.00010
O25 0.00001 0.00619 0.00133
O26 0.00236 0.00003 0.00061
O27 -0.00229 0.00254 -0.00407
O28 -0.00123 -0.00328 -0.00111
O29 0.00159 -0.00025 -0.00196
O30 -0.00470 0.01247 -0.00067
O31 0.00206 -0.00205 -0.00121
O32 0.00828 0.01247 0.00400
O33 -0.00146 0.00111 -0.00398
O34 -0.00045 0.00402 -0.00070
O35 0.00152 -0.00103 -0.00119
O36 -0.00057 0.00080 -0.00140
K1 0.00008 0.00000 -0.00080
K2 -0.00093 -0.00041 0.00005
K3 0.00006 0.00131 -0.00268
K4 0.00023 0.00103 -0.00242
K5 -0.00034 0.00053 -0.00034
K6 0.00018 -0.00001 -0.00173
K7 0.00102 0.00187 -0.00159
K8 -0.00081 0.00122 -0.00058
K9 0.00005 -0.00056 -0.00077
K10 -0.00001 -0.00163 0.00046
K11 -0.00030 0.00016 0.00003
K12 0.00145 0.00088 -0.00237
Nb1 0.00453 -0.00528 0.00925
Nb2 0.00427 0.00018 0.01059
Nb3 -0.00954 0.00075 0.00114
Nb4 0.00331 -0.00345 0.00217
Ru1 0.00353 0.00004 0.00772
Ru2 -0.00144 -0.00056 0.00397
Ru3 0.01244 0.01793 -0.03953
Ru4 -0.00269 0.00017 0.00241
Ta1 -0.00508 -0.00551 0.00186
Ta2 -0.00949 -0.00445 0.00234
Ta3 -0.00703 0.00228 0.00388
Ta4 0.01208 0.00885 -0.02206

O8 moved by 0.01500 0.00000 0.00000; energy -120568.258555
O1 0.00144 0.00242 0.00108
O2 0.00735 0.00405 -0.01066
O3 0.00240 -0.00065 0.00441
O4 0.00349 0.00684 0.00557
O5 -0.00876 -0.00177 0.00411
O6 -0.00100 0.00050 0.00103
O7 -0.00136 -0.00334 -0.00300
O8 -0.27001 -0.03485 0.07825
O9 -0.00821 0.01077 -0.02257
O10 0.01117 0.03454 0.00886
O11 0.00347 -0.00010 -0.00132
O12 0.00120 0.00040 -0.00240
O13 0.00416 -0.00335 -0.00108
O14 -0.00238 0.00069 -0.00111
O15 0.05020 -0.01806 0.04199
O16 0.00003 -0.00212 -0.00385
O17 0.05947 0.01212 -0.02733
O18 -0.00038 0.00244 -0.00442
O19 0.01348 -0.04156 -0.02670
O20 -0.00074 -0.00074 -0.00097
O21 -0.00797 0.01454 -0.03430
O22 0.00836 -0.02799 -0.01836
O23 0.06704 0.01262 -0.02782
O24 0.03974 -0.01254 0.02789
O25 0.00101 0.00065 -0.00078
O26 0.01173 0.00743 0.00057
O27 0.00111 0.00218 0.00187
O28 0.01465 0.04561 0.01319
O29 0.00644 -0.00160 -0.00461
O30 -0.00117 -0.00080 -0.00567
O31 0.00005 -0.00304 -0.00169
O32 0.00707 -0.00041 -0.00506
O33 -0.00089 -0.00015 0.00079
O34 -0.00059 -0.00113 -0.00373
O35 -0.01134 -0.00259 0.00685
O36 -0.00316 0.00060 -0.00511
K1 -0.00452 0.00025 -0.00198
K2 0.00405 0.00092 -0.00367
K3 0.00038 0.00065 0.00011
K4 -0.00184 -0.00198 0.00158
K5 0.00471 0.00154 -0.00363
K6 0.00082 -0.00049 -0.00105
K7 0.00650 -0.00180 -0.00028
K8 -0.00542 0.00162 -0.00274
K9 -0.00102 0.00002 0.00345
K10 0.00645 0.00117 0.00233
K11 -0.00141 -0.00202 0.00030
K12 -0.00040 0.00032 0.00358
Nb1 -0.01102 -0.00093 0.00762
Nb2 0.00123 -0.02814 -0.01653
Nb3 0.00331 -0.00413 0.01897
Nb4 -0.00471 0.00285 0.00330
Ru1 -0.04114 0.00396 -0.01173
Ru2 0.06339 0.00586 -0.01334
Ru3 0.00263 0.02369 0.01129
Ru4 0.00505 0.01733 0.00383
Ta1 -0.00348 -0.00055 0.00880
Ta2 -0.03324 0.00314 -0.00907
Ta3 0.00053 -0.01801 -0.01340
Ta4 0.01205 -0.00689 0.02835

O8 moved by -0.01500 0.00000 0.00000; energy -120568.258595
O1 -0.00309 -0.00411 -0.00379
O2 -0.00969 -0.00312 0.00941
O3 -0.00061 -0.00104 -0.00020
O4 -0.00087 -0.00579 -0.00285
O5 0.01299 0.00239 -0.00591
O6 -0.00166 0.00099 -0.00216
O7 0.00057 0.00306 0.00372
O8 0.26602 0.03438 -0.07870
O9 0.00841 -0.00994 0.02422
O10 -0.00961 -0.03177 -0.00735
O11 -0.00297 -0.00047 0.00121
O12 0.00205 -0.00364 0.00817
O13 -0.00064 0.00236 0.00059
O14 0.00187 0.00145 -0.00143
O15 -0.05020 0.01920 -0.04107
O16 -0.00028 0.00599 0.00345
O17 -0.06138 -0.01211 0.02763
O18 0.00162 -0.00121 0.00509
O19 -0.01285 0.03917 0.02586
O20 -0.00111 0.00011 -0.00054
O21 0.01005 -0.01653 0.03688
O22 -0.01038 0.02608 0.01869
O23 -0.06806 -0.01227 0.02515
O24 -0.03645 0.01064 -0.02389
O25 -0.00457 0.00258 0.00053
O26 -0.00744 -0.00696 0.00205
O27 -0.00317 0.00153 -0.00532
O28 -0.01471 -0.05221 -0.01303
O29 -0.00507 -0.00058 0.00317
O30 0.00374 -0.00243 0.00478
O31 0.00234 0.00354 0.00273
O32 -0.00718 0.00105 0.00479
O33 -0.00193 0.00177 -0.00398
O34 -0.00007 0.00470 0.00361
O35 0.01189 0.00057 -0.00518
O36 0.00160 -0.00122 0.00448
K1 0.00444 -0.00051 0.00087
K2 -0.00593 -0.00229 0.00202
K3 -0.00110 0.00010 -0.00100
K4 0.00115 0.00218 -0.00205
K5 -0.00551 -0.00013 0.00149
K6 -0.00069 0.00019 -0.00151
K7 -0.00663 0.00188 0.00261
K8 0.00381 0.00127 0.00025
K9 0.00108 -0.00023 -0.00358
K10 -0.00634 -0.00305 0.00001
K11 0.00099 0.00149 -0.00192
K12 0.00116 -0.00043 -0.00211
Nb1 0.00169 -0.00121 0.00085
Nb2 0.00022 0.02701 0.01928
Nb3 -0.00620 0.00399 -0.02326
Nb4 0.00392 -0.00214 -0.00840
Ru1 0.04097 -0.00227 0.00987
Ru2 -0.05073 -0.00383 0.00479
Ru3 -0.00600 -0.02146 -0.01127
Ru4 -0.00756 -0.01695 -0.00864
Ta1 0.00557 -0.00294 -0.00386
Ta2 0.03068 -0.00417 0.01288
Ta3 -0.00131 0.02025 0.01484
Ta4 -0.00686 0.00709 -0.02298

O8 moved by -0.00300 0.01470 -0.00002; energy -120568.259815
O1 -0.00108 0.00110 -0.00127
O2 0.00027 0.00148 -0.00251
O3 0.00137 -0.00047 0.00289
O4 0.00080 0.00231 0.00156
O5 0.00251 0.00283 -0.00062
O6 -0.00252 0.00332 -0.00212
O7 -0.00031 0.00286 0.00080
O8 0.01875 -0.10096 -0.00102
O9 0.00516 0.00124 -0.00921
O10 0.01707 0.01510 -0.00025
O11 -0.00018 -0.00119 -0.00082
O12 0.00113 -0.00116 0.00166
O13 0.00162 -0.00148 -0.00040
O14 -0.00032 0.00091 -0.00239
O15 -0.00950 -0.00136 -0.00306
O16 -0.00038 0.00175 -0.00010
O17 -0.00179 -0.00682 0.00082
O18 0.00011 0.00112 -0.00078
O19 -0.01192 0.00844 0.01242
O20 -0.00098 -0.00028 0.00024
O21 0.00448 -0.00007 -0.00906
O22 -0.01432 0.00607 0.01245
O23 -0.00149 0.00053 -0.00142
O24 -0.00850 -0.00323 -0.00082
O25 -0.00176 0.00048 -0.00046
O26 0.00633 0.00358 0.00016
O27 -0.00043 0.00210 -0.00059
O28 0.01468 0.01290 0.00108
O29 -0.00100 -0.00082 0.00050
O30 0.00176 -0.00177 0.00113
O31 0.00121 0.00282 0.00082
O32 -0.00219 0.00082 0.00138
O33 -0.00235 0.00332 -0.00284
O34 -0.00052 0.00147 -0.00004
O35 -0.00021 0.00103 0.00135
O36 -0.00034 -0.00041 0.00120
K1 0.00023 0.00014 -0.00064
K2 -0.00242 0.00350 -0.00143
K3 -0.00037 0.00013 -0.00043
K4 -0.00061 -0.00051 0.00031
K5 -0.00027 0.00333 -0.00008
K6 0.00008 -0.00032 -0.00124
K7 -0.00092 0.00402 0.00040
K8 -0.00058 0.00168 -0.00148
K9 0.00004 0.00034 -0.00038
K10 -0.00012 0.00162 0.00202
K11 -0.00053 -0.00076 -0.00036
K12 0.00041 0.00032 0.00036
Nb1 -0.00469 0.02554 0.00114
Nb2 -0.00071 -0.01239 -0.00086
Nb3 -0.00045 -0.00267 0.00258
Nb4 -0.00005 0.00195 -0.00518
Ru1 0.00316 0.00193 0.00219
Ru2 -0.00992 0.04397 -0.00173
Ru3 -0.00109 -0.00865 -0.00359
Ru4 -0.00029 -0.00700 -0.00519
Ta1 0.00177 -0.00037 0.00000
Ta2 0.00123 -0.00090 0.00605
Ta3 -0.00248 -0.00966 -0.00088
Ta4 0.00340 -0.00282 0.00774

O8 moved by 0.00300 -0.01470 0.00002; energy -120568.259809
O1 -0.00048 -0.00269 -0.00140
O2 -0.00258 -0.00053 0.00124
O3 0.00046 -0.00120 0.00135
O4 0.00175 -0.00151 0.00107
O5 0.00168 -0.00224 -0.00111
O6 -0.00021 -0.00185 0.00100
O7 -0.00050 -0.00318 -0.00004
O8 -0.02047 0.10099 -0.00091
O9 -0.00455 -0.00034 0.01051
O10 -0.01494 -0.01240 0.00160
O11 0.00029 0.00054 0.00086
O12 0.00209 -0.00205 0.00404
O13 0.00186 0.00073 0.00003
O14 -0.00008 0.00123 -0.00013
O15 0.01024 0.00210 0.00478
O16 0.00012 0.00217 -0.00033
O17 -0.00087 0.00662 -0.00006
O18 0.00124 -0.00001 0.00170
O19 0.01221 -0.01144 -0.01342
O20 -0.00090 -0.00035 -0.00173
O21 -0.00297 -0.00190 0.01167
O22 0.01276 -0.00780 -0.01230
O23 0.00188 0.00006 -0.00178
O24 0.01130 0.00158 0.00442
O25 -0.00173 0.00266 0.00016
O26 -0.00194 -0.00308 0.00242
O27 -0.00165 0.00160 -0.00286
O28 -0.01514 -0.01892 -0.00062
O29 0.00245 -0.00134 -0.00199
O30 0.00079 -0.00145 -0.00198
O31 0.00119 -0.00231 0.00018
O32 0.00209 -0.00018 -0.00165
O33 -0.00041 -0.00168 -0.00040
O34 -0.00014 0.00208 -0.00004
O35 0.00061 -0.00306 0.00032
O36 -0.00121 -0.00022 -0.00188
K1 -0.00033 -0.00036 -0.00044
K2 0.00046 -0.00451 -0.00035
K3 -0.00034 0.00060 -0.00049
K4 -0.00006 0.00070 -0.00078
K5 -0.00039 -0.00179 -0.00183
K6 0.00006 0.00005 -0.00132
K7 0.00094 -0.00428 0.00205
K8 -0.00106 0.00116 -0.00102
K9 0.00003 -0.00055 0.00028
K10 0.00018 -0.00364 0.00005
K11 0.00007 0.00024 -0.00125
K12 0.00031 -0.00045 0.00112
Nb1 0.00534 -0.02556 0.00244
Nb2 0.00234 0.01135 0.00363
Nb3 -0.00217 0.00244 -0.00667
Nb4 -0.00072 -0.00141 -0.00003
Ru1 -0.00294 0.00005 -0.00467
Ru2 0.00927 -0.04467 -0.00014
Ru3 -0.00216 0.01100 0.00354
Ru4 -0.00230 0.00746 0.00057
Ta1 0.00027 -0.00308 0.00499
Ta2 -0.00423 -0.00025 -0.00202
Ta3 0.00152 0.01172 0.00227
Ta4 0.00169 0.00312 -0.00263

O8 moved by -0.00475 -0.00580 0.01299; energy -120568.258994
O1 -0.00182 -0.00527 -0.00369
O2 -0.01253 -0.00468 0.01267
O3 0.00025 -0.00063 0.00052
O4 0.00028 -0.00621 -0.00235
O5 0.01060 0.00143 -0.00549
O6 -0.00208 0.00055 -0.00317
O7 0.00028 0.00045 0.00348
O8 0.16433 0.06707 -0.15400
O9 -0.00452 -0.01653 0.03875
O10 -0.00885 -0.02432 -0.00949
O11 -0.00208 -0.00094 0.00210
O12 0.00342 -0.00469 0.01049
O13 0.00058 0.00337 0.00184
O14 0.00217 0.00050 0.00059
O15 -0.01636 0.01260 -0.02647
O16 -0.00032 0.00636 0.00464
O17 -0.04856 -0.00675 0.01555
O18 0.00327 -0.00258 0.00812
O19 -0.01177 0.03210 0.01701
O20 -0.00073 0.00093 0.00138
O21 -0.00129 -0.02308 0.05124
O22 -0.00984 0.02165 0.01175
O23 -0.04993 -0.00960 0.01944
O24 -0.00607 0.00720 -0.01659
O25 -0.00317 0.00402 0.00191
O26 -0.00471 -0.00563 0.00127
O27 -0.00221 0.00191 -0.00436
O28 -0.01346 -0.04128 -0.01450
O29 -0.00422 -0.00062 0.00273
O30 0.00309 -0.00207 0.00471
O31 0.00198 0.00113 0.00263
O32 -0.00603 0.00093 0.00417
O33 -0.00219 0.00112 -0.00476
O34 -0.00018 0.00552 0.00508
O35 0.00937 -0.00033 -0.00452
O36 0.00097 -0.00084 0.00449
K1 0.00282 -0.00069 0.00137
K2 -0.00303 -0.00443 0.00398
K3 -0.00118 0.00027 -0.00159
K4 0.00127 0.00236 -0.00179
K5 -0.00242 0.00033 0.00504
K6 -0.00077 0.00023 -0.00215
K7 -0.00387 -0.00100 0.00509
K8 0.00215 0.00101 0.00071
K9 0.00134 -0.00056 -0.00349
K10 -0.00348 -0.00258 0.00442
K11 0.00109 0.00166 -0.00175
K12 0.00141 -0.00067 -0.00207
Nb1 0.01317 -0.01137 0.02564
Nb2 -0.00009 0.02301 0.01828
Nb3 -0.00640 0.00854 -0.03100
Nb4 0.00265 -0.00452 -0.01070
Ru1 0.02606 0.00130 0.00063
Ru2 -0.02152 -0.02207 0.04742
Ru3 -0.00409 -0.01562 -0.00830
Ru4 -0.00537 -0.01217 -0.00666
Ta1 0.00419 -0.00526 -0.00600
Ta2 0.01685 -0.00009 0.00287
Ta3 -0.00167 0.01773 0.01461
Ta4 -0.00679 0.01182 -0.03174

O8 moved by 0.00475 0.00580 -0.01299; energy -120568.259003
O1 0.00019 0.00364 0.00098
O2 0.01018 0.00561 -0.01392
O3 0.00156 -0.00105 0.00368
O4 0.00232 0.00713 0.00504
O5 -0.00636 -0.00081 0.00369
O6 -0.00061 0.00093 0.00202
O7 -0.00105 -0.00082 -0.00276
O8 -0.16787 -0.06721 0.15268
O9 0.00528 0.01797 -0.03843
O10 0.01053 0.02688 0.01105
O11 0.00226 0.00029 -0.00203
O12 -0.00023 0.00150 -0.00482
O13 0.00293 -0.00423 -0.00225
O14 -0.00249 0.00167 -0.00320
O15 0.01761 -0.01186 0.02829
O16 0.00005 -0.00252 -0.00508
O17 0.04663 0.00663 -0.01494
O18 -0.00188 0.00370 -0.00721
O19 0.01228 -0.03468 -0.01808
O20 -0.00114 -0.00156 -0.00288
O21 0.00280 0.02054 -0.04746
O22 0.00792 -0.02343 -0.01124
O23 0.04946 0.00995 -0.02212
O24 0.00834 -0.00886 0.02005
O25 -0.00037 -0.00085 -0.00221
O26 0.00902 0.00610 0.00134
O27 0.00014 0.00179 0.00092
O28 0.01326 0.03498 0.01460
O29 0.00559 -0.00155 -0.00417
O30 -0.00052 -0.00115 -0.00557
O31 0.00039 -0.00055 -0.00158
O32 0.00593 -0.00030 -0.00445
O33 -0.00060 0.00051 0.00156
O34 -0.00047 -0.00190 -0.00513
O35 -0.00887 -0.00169 0.00619
O36 -0.00252 0.00022 -0.00513
K1 -0.00289 0.00046 -0.00246
K2 0.00118 0.00311 -0.00563
K3 0.00047 0.00047 0.00068
K4 -0.00193 -0.00215 0.00134
K5 0.00164 0.00105 -0.00723
K6 0.00090 -0.00051 -0.00041
K7 0.00372 0.00109 -0.00276
K8 -0.00376 0.00185 -0.00321
K9 -0.00125 0.00033 0.00336
K10 0.00358 0.00070 -0.00209
K11 -0.00154 -0.00220 0.00012
K12 -0.00069 0.00057 0.00355
Nb1 -0.01897 0.01037 -0.01977
Nb2 0.00162 -0.02406 -0.01551
Nb3 0.00396 -0.00885 0.02705
Nb4 -0.00342 0.00509 0.00550
Ru1 -0.02635 0.00073 -0.00327
Ru2 0.02965 0.02268 -0.05271
Ru3 0.00075 0.01794 0.00834
Ru4 0.00282 0.01249 0.00189
Ta1 -0.00213 0.00184 0.01099
Ta2 -0.01945 -0.00110 0.00134
Ta3 0.00082 -0.01553 -0.01314
Ta4 0.01158 -0.01139 0.03664

O9 moved by 0.01500 0.00000 0.00000; energy -120568.259486
O1 0.00006 -0.00039 0.00131
O2 -0.01260 0.00163 -0.00410
O3 0.00346 -0.00026 0.00817
O4 0.00390 0.00103 0.00059
O5 0.00024 0.00034 -0.00004
O6 -0.00080 0.00041 -0.00067
O7 -0.00070 0.00047 0.00065
O8 -0.00931 0.00327 -0.00817
O9 -0.14670 0.03483 -0.07981
O10 0.00062 0.01277 0.01341
O11 0.05001 -0.00003 -0.00126
O12 0.01963 -0.01630 0.03576
O13 0.00433 -0.00085 -0.00146
O14 -0.00025 0.00015 0.00108
O15 0.00276 0.00129 -0.00117
O16 0.00069 0.01961 0.01798
O17 0.03730 -0.00143 0.00289
O18 0.00333 0.00125 -0.00117
O19 0.00009 -0.00070 -0.00036
O20 0.00127 0.00091 -0.00081
O21 0.00069 -0.00146 0.00236
O22 -0.00122 -0.02130 -0.00278
O23 0.00076 -0.00036 0.00027
O24 0.00981 -0.01306 0.02883
O25 -0.00087 0.00323 0.00309
O26 0.00372 0.00106 0.00148
O27 0.00010 0.00288 -0.00233
O28 0.00005 -0.00312 -0.00017
O29 0.00113 -0.00197 -0.00183
O30 0.00168 -0.00180 -0.00077
O31 0.00168 -0.02822 -0.00419
O32 -0.00213 0.00060 0.00092
O33 -0.00326 0.00082 -0.00380
O34 -0.00029 0.00122 -0.00052
O35 -0.00008 -0.00205 0.00012
O36 -0.00297 0.00014 -0.00324
K1 -0.00131 -0.00090 -0.00152
K2 0.00268 -0.00209 -0.00014
K3 -0.00175 -0.00029 -0.00145
K4 0.00019 0.00003 -0.00150
K5 0.00287 0.00109 0.00089
K6 -0.00103 0.00077 -0.00123
K7 0.00065 0.00096 0.00071
K8 -0.00203 0.00240 -0.00118
K9 0.00063 0.00069 -0.00045
K10 0.00061 -0.00121 0.00001
K11 0.00435 0.00194 0.00060
K12 0.00470 -0.00203 0.00067
Nb1 0.00189 -0.00010 0.00118
Nb2 -0.00154 -0.00110 0.00195
Nb3 0.01669 0.00690 -0.00556
Nb4 -0.00356 0.00030 -0.00095
Ru1 -0.03507 -0.00691 0.01704
Ru2 0.04753 -0.00332 0.01333
Ru3 -0.00005 0.00102 -0.00029
Ru4 0.00211 0.02002 0.01085
Ta1 0.00172 -0.01435 -0.00508
Ta2 -0.01272 0.00867 -0.02320
Ta3 0.00013 -0.00785 -0.00606
Ta4 0.00618 0.00078 0.00115

O9 moved by -0.01500 0.00000 0.00000; energy -120568.259476
O1 -0.00166 -0.00124 -0.00400
O2 0.00991 -0.00089 0.00329
O3 -0.00163 -0.00141 -0.00392
O4 -0.00132 -0.00010 0.00207
O5 0.00399 0.00029 -0.00173
O6 -0.00190 0.00107 -0.00045
O7 -0.00010 -0.00076 0.00011
O8 0.00730 -0.00323 0.00630
O9 0.14738 -0.03370 0.08087
O10 0.00101 -0.01025 -0.01209
O11 -0.05055 -0.00052 0.00109
O12 -0.01662 0.01313 -0.03013
O13 -0.00085 -0.00002 0.00102
O14 -0.00016 0.00197 -0.00360
O15 -0.00202 -0.00051 0.00288
O16 -0.00079 -0.01569 -0.01831
O17 -0.03889 0.00118 -0.00198
O18 -0.00212 -0.00004 0.00188
O19 0.00033 -0.00214 -0.00065
O20 -0.00312 -0.00153 -0.00069
O21 0.00088 -0.00066 0.00049
O22 -0.00071 0.01969 0.00314
O23 -0.00056 0.00090 -0.00333
O24 -0.00696 0.01124 -0.02502
O25 -0.00263 -0.00004 -0.00335
O26 0.00060 -0.00060 0.00113
O27 -0.00218 0.00081 -0.00113
O28 -0.00033 -0.00303 0.00054
O29 0.00024 -0.00021 0.00039
O30 0.00087 -0.00143 -0.00007
O31 0.00084 0.02863 0.00524
O32 0.00202 0.00004 -0.00118
O33 0.00048 0.00081 0.00056
O34 -0.00039 0.00231 0.00044
O35 0.00061 0.00002 0.00151
O36 0.00143 -0.00077 0.00259
K1 0.00123 0.00066 0.00042
K2 -0.00464 0.00065 -0.00117
K3 0.00103 0.00102 0.00054
K4 -0.00085 0.00016 0.00101
K5 -0.00376 0.00014 -0.00275
K6 0.00115 -0.00105 -0.00133
K7 -0.00088 -0.00056 0.00153
K8 0.00043 0.00048 -0.00132
K9 -0.00055 -0.00088 0.00031
K10 -0.00060 -0.00081 0.00202
K11 -0.00454 -0.00215 -0.00217
K12 -0.00372 0.00168 0.00060
Nb1 -0.00152 0.00006 0.00236
Nb2 0.00310 0.00007 0.00082
Nb3 -0.02016 -0.00594 -0.00113
Nb4 0.00282 0.00034 -0.00423
Ru1 0.03514 0.00878 -0.01928
Ru2 -0.04642 0.00167 -0.01342
Ru3 -0.00325 0.00126 0.00026
Ru4 -0.00474 -0.01955 -0.01548
Ta1 0.00030 0.01080 0.00999
Ta2 0.00988 -0.00974 0.02711
Ta3 -0.00102 0.01002 0.00752
Ta4 -0.00082 -0.00042 0.00387

O9 moved by -0.00300 0.01470 -0.00002; energy -120568.259487
O1 -0.00155 -0.00027 -0.00313
O2 0.01594 0.00468 -0.01874
O3 0.00059 -0.00098 0.00130
O4 0.00036 -0.00017 0.00199
O5 0.00272 0.00032 -0.00096
O6 -0.00178 0.00120 -0.00042
O7 0.00028 -0.00209 -0.00067
O8 0.01075 0.00226 -0.01401
O9 0.06327 -0.13672 0.08092
O10 0.00569 -0.00598 0.00797
O11 -0.02779 -0.00561 0.00472
O12 -0.01638 0.01334 -0.03004
O13 0.00081 -0.00008 0.00093
O14 0.00117 0.00225 -0.00447
O15 0.00076 -0.00143 0.00305
O16 0.00348 -0.00863 0.00376
O17 -0.02104 -0.00436 0.00329
O18 0.00159 -0.00149 0.00333
O19 0.00059 -0.00340 -0.00139
O20 -0.00149 -0.00037 -0.00027
O21 0.00072 0.00164 -0.00484
O22 -0.00975 0.03583 -0.00235
O23 0.00035 0.00119 -0.00417
O24 -0.01210 0.00486 -0.02496
O25 -0.00263 0.00129 -0.00251
O26 0.00218 0.00045 0.00163
O27 -0.00026 0.00318 -0.00114
O28 0.00035 -0.00129 0.00006
O29 -0.00010 0.00140 0.00044
O30 0.00100 -0.00125 -0.00009
O31 -0.00861 0.04972 0.00164
O32 0.00063 0.00015 -0.00042
O33 -0.00095 0.00336 0.00049
O34 0.00041 0.00411 -0.00003
O35 0.00016 0.00164 0.00162
O36 -0.00078 0.00261 0.00101
K1 0.00053 0.00079 -0.00015
K2 -0.00303 0.00255 -0.00118
K3 0.00029 0.00109 -0.00008
K4 -0.00051 0.00056 0.00100
K5 0.00058 0.00527 -0.00231
K6 0.00117 -0.00101 -0.00132
K7 -0.00062 -0.00122 0.00207
K8 0.00038 0.00042 -0.00133
K9 -0.00033 -0.00155 0.00094
K10 -0.00029 -0.00042 0.00200
K11 -0.00023 0.00328 -0.00259
K12 -0.00215 0.00361 0.00061
Nb1 -0.00887 -0.00133 0.00878
Nb2 0.00069 -0.00289 0.00079
Nb3 0.00043 0.01918 -0.00106
Nb4 0.00018 -0.00286 -0.00416
Ru1 0.01846 0.00819 -0.01426
Ru2 -0.01130 0.04535 -0.01338
Ru3 -0.00203 0.00276 0.00025
Ru4 -0.00197 -0.03586 -0.02037
Ta1 0.00090 0.00168 0.00385
Ta2 0.00978 -0.00973 0.02704
Ta3 -0.00088 0.00248 0.00110
Ta4 -0.00975 -0.00169 0.01022

O9 moved by 0.00300 -0.01470 0.00002; energy -120568.259475
O1 -0.00003 -0.00135 0.00048
O2 -0.01826 -0.00390 0.01758
O3 0.00127 -0.00068 0.00299
O4 0.00221 0.00098 0.00063
O5 0.00151 0.00030 -0.00080
O6 -0.00093 0.00027 -0.00070
O7 -0.00107 0.00178 0.00143
O8 -0.01292 -0.00216 0.01222
O9 -0.06284 0.13760 -0.07990
O10 -0.00397 0.00836 -0.00672
O11 0.02809 0.00487 -0.00466
O12 0.01952 -0.01635 0.03567
O13 0.00268 -0.00068 -0.00131
O14 -0.00157 -0.00013 0.00196
O15 -0.00014 0.00228 -0.00148
O16 -0.00362 0.01291 -0.00375
O17 0.01846 0.00429 -0.00264
O18 -0.00024 0.00261 -0.00244
O19 -0.00019 0.00055 0.00037
O20 -0.00036 -0.00023 -0.00123
O21 0.00084 -0.00374 0.00764
O22 0.00820 -0.03839 0.00299
O23 -0.00015 -0.00063 0.00107
O24 0.01497 -0.00665 0.02877
O25 -0.00089 0.00189 0.00223
O26 0.00215 0.00001 0.00097
O27 -0.00183 0.00052 -0.00232
O28 -0.00064 -0.00484 0.00031
O29 0.00158 -0.00356 -0.00194
O30 0.00156 -0.00197 -0.00075
O31 0.01080 -0.04853 -0.00081
O32 -0.00076 0.00049 0.00016
O33 -0.00175 -0.00182 -0.00360
O34 -0.00107 -0.00057 -0.00005
O35 0.00025 -0.00371 0.00006
O36 -0.00087 -0.00312 -0.00186
K1 -0.00060 -0.00102 -0.00093
K2 0.00105 -0.00403 -0.00014
K3 -0.00102 -0.00036 -0.00084
K4 -0.00015 -0.00036 -0.00149
K5 -0.00150 -0.00406 0.00049
K6 -0.00103 0.00075 -0.00124
K7 0.00039 0.00162 0.00014
K8 -0.00201 0.00244 -0.00117
K9 0.00041 0.00135 -0.00106
K10 0.00030 -0.00160 0.00003
K11 0.00003 -0.00353 0.00097
K12 0.00316 -0.00393 0.00066
Nb1 0.00934 0.00123 -0.00512
Nb2 0.00096 0.00195 0.00199
Nb3 -0.00440 -0.01888 -0.00561
Nb4 -0.00100 0.00340 -0.00101
Ru1 -0.01840 -0.00630 0.01198
Ru2 0.01307 -0.04623 0.01330
Ru3 -0.00126 -0.00048 -0.00029
Ru4 -0.00063 0.03631 0.01578
Ta1 0.00120 -0.00547 0.00110
Ta2 -0.01265 0.00863 -0.02313
Ta3 -0.00009 -0.00022 0.00024
Ta4 0.01487 0.00208 -0.00524

O9 moved by -0.00475 -0.00580 0.01299; energy -120568.258955
O1 0.00070 0.00011 0.00300
O2 -0.03303 -0.01859 0.04105
O3 0.00504 0.00007 0.01178
O4 0.00167 0.00044 -0.00039
O5 -0.00074 0.00091 0.00185
O6 -0.00141 0.00069 0.00115
O7 -0.00216 0.00378 0.00400
O8 -0.02300 -0.01521 0.03309
O9 -0.03630 0.09780 -0.22076
O10 0.00745 0.02102 0.01740
O11 0.02739 0.00525 -0.01378
O12 0.02944 -0.02442 0.05398
O13 0.00218 -0.00164 -0.00257
O14 -0.00335 -0.00121 0.00454
O15 -0.00267 0.00247 -0.00384
O16 0.00888 0.03169 0.02458
O17 0.01544 0.00518 -0.01187
O18 -0.00363 0.00339 -0.00597
O19 -0.00116 0.00251 0.00289
O20 0.00154 0.00112 -0.00159
O21 0.00104 -0.00723 0.01561
O22 0.00464 -0.03207 -0.00771
O23 -0.00136 -0.00161 0.00346
O24 0.02695 -0.01756 0.03884
O25 -0.00022 0.00424 0.00501
O26 0.00358 0.00103 0.00081
O27 -0.00223 0.00126 -0.00386
O28 -0.00121 -0.00619 -0.00002
O29 0.00231 -0.00255 -0.00316
O30 0.00108 -0.00154 0.00090
O31 0.00839 -0.04357 -0.01039
O32 -0.00329 0.00118 0.00290
O33 -0.00270 0.00114 -0.00588
O34 -0.00182 -0.00228 -0.00045
O35 0.00062 -0.00273 -0.00096
O36 -0.00278 0.00074 -0.00574
K1 -0.00138 -0.00117 -0.00141
K2 -0.00260 -0.00069 0.00486
K3 -0.00198 -0.00045 -0.00129
K4 0.00002 -0.00038 -0.00362
K5 -0.00201 -0.00325 0.00350
K6 -0.00103 0.00075 -0.00063
K7 0.00042 0.00228 -0.00019
K8 -0.00203 0.00246 -0.00059
K9 0.00036 0.00214 -0.00140
K10 0.00042 -0.00166 -0.00187
K11 -0.00002 -0.00206 0.00393
K12 0.00137 -0.00214 0.00508
Nb1 0.02108 0.00519 -0.01368
Nb2 0.00092 0.00152 0.00353
Nb3 -0.02299 0.00080 0.01568
Nb4 -0.00178 0.00346 0.00123
Ru1 -0.01676 -0.00621 0.01807
Ru2 -0.00779 -0.02101 0.05754
Ru3 0.00175 -0.00271 -0.00693
Ru4 0.00017 0.03126 0.02077
Ta1 0.00032 -0.02219 -0.00878
Ta2 -0.01915 0.01400 -0.03830
Ta3 -0.00157 -0.01373 -0.00931
Ta4 0.02900 0.00614 -0.01406

O9 moved by 0.00475 0.00580 -0.01299; energy -120568.258946
O1 -0.00229 -0.00182 -0.00573
O2 0.03136 0.01993 -0.04320
O3 -0.00322 -0.00174 -0.00755
O4 0.00090 0.00037 0.00301
O5 0.00496 -0.00029 -0.00363
O6 -0.00130 0.00078 -0.00232
O7 0.00137 -0.00415 -0.00325
O8 0.02031 0.01476 -0.03387
O9 0.03639 -0.09662 0.22189
O10 -0.00567 -0.01831 -0.01610
O11 -0.02663 -0.00596 0.01398
O12 -0.02637 0.02150 -0.04891
O13 0.00130 0.00088 0.00220
O14 0.00295 0.00332 -0.00704
O15 0.00324 -0.00157 0.00528
O16 -0.00917 -0.02812 -0.02492
O17 -0.01828 -0.00526 0.01238
O18 0.00507 -0.00233 0.00702
O19 0.00156 -0.00529 -0.00391
O20 -0.00343 -0.00174 0.00013
O21 0.00053 0.00514 -0.01282
O22 -0.00646 0.03034 0.00792
O23 0.00158 0.00217 -0.00659
O24 -0.02390 0.01564 -0.03480
O25 -0.00328 -0.00099 -0.00524
O26 0.00077 -0.00057 0.00175
O27 0.00015 0.00243 0.00041
O28 0.00091 -0.00002 0.00032
O29 -0.00090 0.00039 0.00171
O30 0.00148 -0.00167 -0.00170
O31 -0.00600 0.04418 0.01166
O32 0.00319 -0.00054 -0.00315
O33 -0.00008 0.00047 0.00264
O34 0.00117 0.00590 0.00045
O35 -0.00014 0.00067 0.00261
O36 0.00125 -0.00136 0.00510
K1 0.00130 0.00093 0.00034
K2 0.00064 -0.00076 -0.00617
K3 0.00127 0.00119 0.00035
K4 -0.00069 0.00060 0.00317
K5 0.00113 0.00447 -0.00535
K6 0.00116 -0.00102 -0.00196
K7 -0.00065 -0.00185 0.00244
K8 0.00042 0.00039 -0.00188
K9 -0.00028 -0.00237 0.00125
K10 -0.00041 -0.00039 0.00387
K11 -0.00023 0.00180 -0.00553
K12 -0.00045 0.00184 -0.00380
Nb1 -0.02026 -0.00528 0.01736
Nb2 0.00066 -0.00242 -0.00065
Nb3 0.01633 0.00154 -0.02538
Nb4 0.00104 -0.00296 -0.00653
Ru1 0.01665 0.00806 -0.02027
Ru2 0.01254 0.01777 -0.05420
Ru3 -0.00505 0.00500 0.00690
Ru4 -0.00279 -0.03084 -0.02543
Ta1 0.00170 0.01866 0.01365
Ta2 0.01626 -0.01508 0.04226
Ta3 0.00067 0.01592 0.01085
Ta4 -0.02427 -0.00575 0.01901

O10 moved by 0.01500 0.00000 0.00000; energy -120568.259831
O1 0.00018 -0.00267 -0.00164
O2 -0.00132 0.00019 -0.00076
O3 0.00105 0.00310 0.01290
O4 0.00339 0.00046 0.00080
O5 0.01509 -0.00990 -0.01451
O6 0.00152 0.00012 0.00106
O7 0.00056 -0.00217 -0.00116
O8 0.00928 0.01825 -0.00005
O9 0.00013 0.00538 0.01034
O10 -0.10122 0.00037 0.00082
O11 0.00263 0.00023 -0.00032
O12 0.00214 -0.00199 0.00402
O13 0.00234 -0.00209 -0.00146
O14 -0.00122 0.00083 -0.00097
O15 0.00299 -0.00009 0.00210
O16 0.00058 0.00354 0.00166
O17 0.00829 -0.01177 -0.01197
O18 0.00048 0.00097 -0.00112
O19 0.00262 -0.00039 -0.00069
O20 -0.00120 -0.00057 -0.00074
O21 0.00105 -0.00054 0.00065
O22 -0.00725 -0.00256 -0.00018
O23 0.00211 0.00037 -0.00165
O24 0.00097 -0.01096 0.00437
O25 -0.00186 0.00137 0.00099
O26 0.01551 0.01870 0.00021
O27 -0.00092 0.00253 -0.00292
O28 0.00226 0.00179 0.00139
O29 -0.00041 -0.00142 -0.00048
O30 0.00103 -0.00114 -0.00202
O31 0.00043 -0.00009 0.00139
O32 0.00300 0.00103 -0.00059
O33 -0.00095 -0.00972 0.00277
O34 -0.00029 0.00176 -0.00103
O35 0.00232 -0.00106 0.00055
O36 -0.00005 -0.00079 0.00101
K1 0.00431 -0.00021 0.00030
K2 0.00275 -0.00139 -0.00045
K3 0.00009 0.00047 -0.00010
K4 -0.00086 -0.00031 -0.00078
K5 -0.00076 0.00039 -0.00136
K6 -0.00013 -0.00016 -0.00132
K7 0.00005 0.00057 0.00121
K8 -0.00059 0.00172 -0.00103
K9 -0.00018 -0.00017 -0.00010
K10 0.00263 -0.00072 0.00013
K11 0.00231 0.00028 -0.00167
K12 0.00074 0.00007 0.00111
Nb1 -0.00987 -0.00432 0.00324
Nb2 -0.01095 -0.00454 0.00376
Nb3 -0.00400 0.00013 -0.00664
Nb4 0.00129 0.00094 0.00002
Ru1 -0.00737 0.00046 0.00174
Ru2 0.04440 -0.00015 0.00009
Ru3 -0.01184 -0.00044 0.00368
Ru4 -0.00129 0.00333 -0.00609
Ta1 -0.00221 -0.00140 -0.00286
Ta2 -0.00240 0.00218 -0.00196
Ta3 0.02494 0.00100 0.00125
Ta4 0.00367 0.00120 0.00506

O10 moved by -0.01500 0.00000 0.00000; energy -120568.259805
O1 -0.00178 0.00077 -0.00117
O2 -0.00103 0.00075 -0.00049
O3 0.00064 -0.00473 -0.00884
O4 -0.00085 0.00046 0.00185
O5 -0.01074 0.01068 0.01278
O6 -0.00422 0.00137 -0.00218
O7 -0.00135 0.00187 0.00192
O8 -0.01151 -0.01866 -0.00172
O9 0.00052 -0.00442 -0.00904
O10 0.10299 0.00191 0.00044
O11 -0.00246 -0.00086 0.00032
O12 0.00107 -0.00123 0.00167
O13 0.00115 0.00125 0.00104
O14 0.00086 0.00129 -0.00158
O15 -0.00236 0.00091 -0.00052
O16 -0.00084 0.00034 -0.00210
O17 -0.01070 0.01137 0.01241
O18 0.00086 0.00016 0.00199
O19 -0.00218 -0.00241 -0.00029
O20 -0.00066 -0.00005 -0.00077
O21 0.00053 -0.00155 0.00214
O22 0.00542 0.00103 0.00066
O23 -0.00195 0.00014 -0.00143
O24 0.00172 0.00920 -0.00077
O25 -0.00166 0.00180 -0.00126
O26 -0.01132 -0.01808 0.00249
O27 -0.00117 0.00117 -0.00053
O28 -0.00257 -0.00801 -0.00105
O29 0.00176 -0.00075 -0.00095
O30 0.00154 -0.00208 0.00118
O31 0.00198 0.00067 -0.00036
O32 -0.00311 -0.00038 0.00033
O33 -0.00171 0.01126 -0.00586
O34 -0.00037 0.00182 0.00097
O35 -0.00179 -0.00095 0.00108
O36 -0.00148 0.00015 -0.00164
K1 -0.00370 -0.00014 -0.00117
K2 -0.00517 -0.00019 -0.00132
K3 -0.00081 0.00027 -0.00079
K4 0.00021 0.00051 0.00031
K5 0.00008 0.00115 -0.00049
K6 0.00026 -0.00012 -0.00125
K7 -0.00031 -0.00016 0.00103
K8 -0.00101 0.00117 -0.00147
K9 0.00027 -0.00004 -0.00004
K10 -0.00261 -0.00135 0.00194
K11 -0.00276 -0.00081 0.00000
K12 0.00000 -0.00018 0.00036
Nb1 0.01043 0.00431 0.00034
Nb2 0.01260 0.00353 -0.00099
Nb3 0.00135 -0.00039 0.00254
Nb4 -0.00201 -0.00036 -0.00523
Ru1 0.00745 0.00140 -0.00400
Ru2 -0.04393 0.00077 -0.00199
Ru3 0.00848 0.00266 -0.00373
Ru4 -0.00140 -0.00305 0.00126
Ta1 0.00430 -0.00210 0.00789
Ta2 -0.00042 -0.00311 0.00599
Ta3 -0.02587 0.00090 0.00010
Ta4 0.00135 -0.00085 0.00000

O10 moved by -0.00300 0.01470 -0.00002; energy -120568.258411
O1 -0.00183 0.07391 0.02763
O2 -0.00493 -0.00016 0.00276
O3 0.01790 -0.00628 0.03752
O4 0.00204 -0.01067 -0.00438
O5 -0.04084 0.00546 0.02620
O6 -0.00163 0.00095 -0.00197
O7 -0.00250 0.00626 0.00504
O8 0.02918 0.01672 -0.00896
O9 0.01161 -0.00516 0.02304
O10 0.02057 -0.29283 -0.08825
O11 -0.00275 -0.00202 0.00210
O12 0.00365 -0.00162 0.00801
O13 0.00022 0.00488 0.00347
O14 -0.00183 0.00350 -0.00058
O15 -0.00070 0.00072 -0.00148
O16 0.00161 0.01056 0.00929
O17 -0.02799 0.00368 0.01795
O18 0.00197 -0.00146 0.00492
O19 0.00031 -0.01252 -0.00549
O20 -0.00360 -0.00111 0.00274
O21 0.00059 0.00046 -0.00096
O22 -0.00095 0.05875 0.02660
O23 0.00297 0.00310 -0.00396
O24 -0.01675 0.03296 -0.02292
O25 -0.00167 -0.00009 -0.00022
O26 0.04742 0.02500 -0.01153
O27 -0.00113 0.00396 -0.00515
O28 0.00478 0.00778 0.00111
O29 -0.00236 0.00070 0.00001
O30 0.00245 -0.00374 0.00448
O31 0.00072 0.00332 0.00160
O32 -0.00279 -0.00120 0.00300
O33 -0.03006 0.04751 -0.04340
O34 -0.00076 0.00190 0.00011
O35 0.00560 0.00231 -0.00313
O36 0.00109 -0.00078 0.00411
K1 -0.00319 0.00579 0.00074
K2 -0.00004 0.00426 0.00201
K3 -0.00003 -0.00057 -0.00389
K4 -0.00208 -0.00170 -0.00196
K5 -0.00175 -0.00066 -0.00200
K6 -0.00039 0.00049 -0.00149
K7 0.00121 -0.00397 0.00251
K8 0.00019 -0.00287 0.00021
K9 0.00014 0.00062 -0.00055
K10 0.00080 0.00557 -0.00024
K11 -0.00052 0.00472 0.00183
K12 0.00088 -0.00070 -0.00195
Nb1 -0.01851 -0.00300 0.01567
Nb2 -0.02552 -0.00572 0.01842
Nb3 -0.00610 0.00362 -0.02208
Nb4 0.00270 -0.00331 -0.00804
Ru1 0.01458 0.01001 -0.00698
Ru2 -0.00692 0.05117 0.00561
Ru3 0.01926 0.01010 -0.01087
Ru4 0.00984 -0.03826 0.00878
Ta1 -0.00745 0.00576 -0.02196
Ta2 0.00796 -0.03123 0.01214
Ta3 0.00063 0.01897 0.00805
Ta4 0.00463 -0.00384 -0.00325

O10 moved by 0.00300 -0.01470 0.00002; energy -120568.258382
O1 0.00019 -0.07427 -0.02988
O2 0.00262 0.00109 -0.00398
O3 -0.01609 0.00411 -0.03355
O4 0.00051 0.01147 0.00704
O5 0.04470 -0.00514 -0.02780
O6 -0.00108 0.00047 0.00084
O7 0.00170 -0.00657 -0.00428
O8 -0.03163 -0.01663 0.00736
O9 -0.01099 0.00651 -0.02141
O10 -0.01875 0.29498 0.08972
O11 0.00293 0.00140 -0.00205
O12 -0.00040 -0.00161 -0.00225
O13 0.00328 -0.00563 -0.00385
O14 0.00136 -0.00134 -0.00191
O15 0.00133 0.00015 0.00311
O16 -0.00187 -0.00666 -0.00973
O17 0.02567 -0.00362 -0.01733
O18 -0.00065 0.00260 -0.00400
O19 0.00011 0.00969 0.00444
O20 0.00173 0.00048 -0.00429
O21 0.00099 -0.00251 0.00373
O22 -0.00093 -0.06111 -0.02660
O23 -0.00273 -0.00248 0.00083
O24 0.01980 -0.03518 0.02693
O25 -0.00187 0.00338 -0.00007
O26 -0.04267 -0.02468 0.01396
O27 -0.00097 -0.00029 0.00170
O28 -0.00508 -0.01390 -0.00073
O29 0.00395 -0.00287 -0.00156
O30 0.00012 0.00052 -0.00537
O31 0.00169 -0.00313 -0.00071
O32 0.00265 0.00184 -0.00331
O33 0.02688 -0.04531 0.03955
O34 0.00010 0.00164 -0.00019
O35 -0.00529 -0.00445 0.00487
O36 -0.00275 0.00023 -0.00499
K1 0.00344 -0.00607 -0.00174
K2 -0.00199 -0.00584 -0.00365
K3 -0.00068 0.00132 0.00297
K4 0.00141 0.00192 0.00149
K5 0.00110 0.00216 0.00014
K6 0.00055 -0.00076 -0.00107
K7 -0.00142 0.00437 -0.00029
K8 -0.00183 0.00572 -0.00270
K9 -0.00008 -0.00083 0.00045
K10 -0.00090 -0.00772 0.00257
K11 0.00016 -0.00510 -0.00372
K12 -0.00016 0.00054 0.00343
Nb1 0.01895 0.00278 -0.01204
Nb2 0.02726 0.00491 -0.01570
Nb3 0.00332 -0.00364 0.01781
Nb4 -0.00360 0.00389 0.00295
Ru1 -0.01442 -0.00822 0.00453
Ru2 0.00738 -0.06362 -0.01393
Ru3 -0.02254 -0.00776 0.01090
Ru4 -0.01233 0.03901 -0.01301
Ta1 0.00967 -0.00935 0.02728
Ta2 -0.01083 0.02987 -0.00834
Ta3 -0.00144 -0.00493 -0.00080
Ta4 0.00044 0.00414 0.00827

O10 moved by -0.00475 -0.00580 0.01299; energy -120568.259804
O1 -0.00069 -0.00340 -0.00104
O2 -0.00228 0.00052 0.00146
O3 0.00877 0.00723 0.01583
O4 0.00016 0.00064 0.00115
O5 -0.00987 0.00986 0.00644
O6 -0.00335 0.00178 -0.00323
O7 -0.00125 0.00177 0.00201
O8 -0.01019 -0.01335 -0.00548
O9 0.00688 0.00954 0.01270
O10 0.03369 0.03864 -0.09035
O11 -0.00024 -0.00027 0.00064
O12 0.00297 -0.00247 0.00543
O13 0.00113 0.00124 0.00116
O14 -0.00083 0.00010 0.00004
O15 -0.00145 0.00130 -0.00155
O16 0.00067 0.00571 0.00372
O17 -0.01014 0.01016 0.00687
O18 0.00060 0.00035 0.00269
O19 -0.00120 -0.00201 -0.00099
O20 -0.00217 -0.00037 0.00154
O21 0.00030 -0.00205 0.00219
O22 0.00138 -0.00026 -0.00579
O23 0.00059 -0.00019 -0.00194
O24 0.00728 -0.01494 0.00174
O25 -0.00063 0.00118 0.00100
O26 -0.00952 -0.01264 -0.00205
O27 -0.00134 0.00072 -0.00055
O28 -0.00175 -0.00770 -0.00144
O29 0.00010 -0.00187 0.00055
O30 0.00126 -0.00188 0.00186
O31 0.00239 0.00035 0.00100
O32 -0.00050 0.00025 0.00067
O33 0.00581 -0.01358 0.00116
O34 -0.00120 0.00128 0.00275
O35 0.00048 -0.00133 0.00067
O36 0.00083 -0.00143 0.00280
K1 -0.00070 -0.00095 0.00164
K2 -0.00139 -0.00167 0.00141
K3 -0.00026 -0.00011 -0.00139
K4 -0.00043 -0.00013 0.00008
K5 -0.00046 0.00061 -0.00065
K6 0.00006 0.00010 -0.00196
K7 -0.00014 0.00066 0.00185
K8 -0.00082 0.00197 -0.00064
K9 0.00006 0.00015 -0.00074
K10 -0.00180 -0.00283 0.00607
K11 -0.00190 -0.00256 0.00352
K12 0.00048 -0.00050 -0.00012
Nb1 0.00667 0.00360 0.00347
Nb2 0.00832 0.00283 0.00228
Nb3 -0.00485 -0.00022 -0.01078
Nb4 0.00115 0.00073 -0.00826
Ru1 0.00490 0.00018 -0.00276
Ru2 -0.01288 -0.01439 0.04066
Ru3 0.00545 0.00116 -0.00227
Ru4 -0.00564 0.00336 -0.00674
Ta1 -0.00307 -0.00129 -0.00775
Ta2 -0.00548 0.00375 -0.00269
Ta3 -0.00803 -0.00765 0.02507
Ta4 0.00408 0.00030 -0.00296

O10 moved by 0.00475 0.00580 -0.01299; energy -120568.259809
O1 -0.00090 0.00147 -0.00178
O2 -0.00008 0.00040 -0.00272
O3 -0.00698 -0.00877 -0.01173
O4 0.00242 0.00025 0.00152
O5 0.01424 -0.00914 -0.00829
O6 0.00064 -0.00030 0.00209
O7 0.00046 -0.00211 -0.00127
O8 0.00797 0.01318 0.00360
O9 -0.00644 -0.00873 -0.01149
O10 -0.03191 -0.03636 0.09163
O11 0.00039 -0.00035 -0.00062
O12 0.00024 -0.00075 0.00026
O13 0.00235 -0.00204 -0.00156
O14 0.00047 0.00200 -0.00258
O15 0.00208 -0.00046 0.00314
O16 -0.00093 -0.00184 -0.00417
O17 0.00769 -0.01050 -0.00619
O18 0.00076 0.00076 -0.00180
O19 0.00160 -0.00080 -0.00002
O20 0.00032 -0.00024 -0.00304
O21 0.00125 -0.00005 0.00057
O22 -0.00321 -0.00127 0.00628
O23 -0.00041 0.00072 -0.00116
O24 -0.00439 0.01302 0.00182
O25 -0.00287 0.00200 -0.00129
O26 0.01372 0.01312 0.00479
O27 -0.00073 0.00297 -0.00288
O28 0.00145 0.00150 0.00179
O29 0.00124 -0.00028 -0.00198
O30 0.00128 -0.00132 -0.00271
O31 0.00000 0.00023 0.00005
O32 0.00040 0.00039 -0.00095
O33 -0.00856 0.01521 -0.00421
O34 0.00054 0.00230 -0.00281
O35 0.00003 -0.00070 0.00099
O36 -0.00236 0.00080 -0.00343
K1 0.00058 0.00070 -0.00275
K2 -0.00031 -0.00001 -0.00295
K3 -0.00045 0.00085 0.00049
K4 -0.00022 0.00034 -0.00054
K5 -0.00021 0.00093 -0.00121
K6 0.00006 -0.00037 -0.00061
K7 -0.00011 -0.00024 0.00040
K8 -0.00078 0.00091 -0.00186
K9 0.00003 -0.00037 0.00061
K10 0.00154 0.00046 -0.00332
K11 0.00173 0.00235 -0.00590
K12 0.00025 0.00040 0.00159
Nb1 -0.00611 -0.00367 0.00018
Nb2 -0.00669 -0.00380 0.00046
Nb3 0.00227 -0.00006 0.00670
Nb4 -0.00187 -0.00022 0.00302
Ru1 -0.00482 0.00170 0.00043
Ru2 0.01339 0.01499 -0.04253
Ru3 -0.00880 0.00107 0.00229
Ru4 0.00299 -0.00306 0.00188
Ta1 0.00511 -0.00221 0.01279
Ta2 0.00259 -0.00466 0.00672
Ta3 0.00711 0.00955 -0.02373
Ta4 0.00094 0.00011 0.00804

O11 moved by 0.01500 0.00000 0.00000; energy -120568.258585
O1 -0.00104 -0.00324 -0.00460
O2 0.06741 0.01272 -0.02724
O3 -0.00124 -0.00082 -0.00258
O4 0.01122 -0.02815 -0.01870
O5 0.00250 0.00002 -0.00085
O6 -0.00330 0.00102 -0.00402
O7 0.00211 -0.00149 -0.00002
O8 0.00201 0.00038 -0.00196
O9 0.05088 -0.01789 0.04244
O10 0.00340 -0.00107 0.00022
O11 -0.26628 -0.03258 0.07852
O12 -0.00771 0.01446 -0.03263
O13 0.01250 0.03454 0.00869
O14 -0.00224 0.00079 -0.00089
O15 -0.00844 0.01114 -0.02356
O16 0.01481 -0.03709 -0.02677
O17 0.06242 0.01347 -0.02808
O18 0.03887 -0.01061 0.02654
O19 0.00018 -0.00466 -0.00338
O20 -0.01154 -0.00275 0.00375
O21 0.00069 0.00088 -0.00311
O22 0.00125 0.00781 0.00500
O23 0.00773 0.00415 -0.01096
O24 0.00058 0.00115 -0.00269
O25 -0.00281 0.00007 -0.00296
O26 0.00792 -0.00132 -0.00291
O27 -0.00113 0.00133 -0.00046
O28 -0.00112 -0.00318 -0.00105
O29 0.01091 0.00564 -0.00240
O30 0.00280 -0.00148 0.00191
O31 0.01417 0.04887 0.01458
O32 0.00733 -0.00083 -0.00512
O33 0.00061 0.00091 0.00142
O34 0.00222 0.00523 0.00221
O35 -0.01021 -0.00323 0.00571
O36 0.00003 -0.00133 0.00134
K1 -0.00072 0.00023 0.00227
K2 0.00403 0.00003 -0.00299
K3 0.00616 0.00224 0.00026
K4 -0.00143 0.00028 0.00334
K5 0.00478 0.00240 -0.00375
K6 0.00654 -0.00218 -0.00244
K7 0.00041 -0.00016 0.00110
K8 -0.00185 -0.00043 -0.00011
K9 -0.00124 -0.00220 0.00141
K10 0.00056 -0.00081 0.00136
K11 -0.00462 0.00002 -0.00222
K12 -0.00444 0.00035 -0.00069
Nb1 0.00582 -0.00654 0.02189
Nb2 0.00757 0.01991 0.00981
Nb3 -0.00557 -0.00695 -0.00361
Nb4 -0.00184 -0.02114 -0.01508
Ru1 0.05086 0.00217 -0.00721
Ru2 -0.04227 0.00077 -0.01228
Ru3 -0.00550 0.00250 0.00358
Ru4 -0.00275 -0.02532 -0.01714
Ta1 0.00402 0.02271 0.01463
Ta2 0.00861 -0.00876 0.02669
Ta3 -0.00477 0.00355 0.00472
Ta4 -0.02983 0.00449 -0.00894

O11 moved by -0.01500 0.00000 0.00000; energy -120568.258571
O1 -0.00056 0.00160 0.00195
O2 -0.06848 -0.01159 0.02555
O3 0.00305 -0.00085 0.00685
O4 -0.00844 0.02928 0.02144
O5 0.00170 0.00061 -0.00091
O6 0.00060 0.00044 0.00285
O7 -0.00285 0.00111 0.00075
O8 -0.00442 -0.00045 0.00032
O9 -0.04965 0.01853 -0.04040
O10 -0.00170 0.00368 0.00120
O11 0.26888 0.03270 -0.07992
O12 0.01040 -0.01773 0.03848
O13 -0.00881 -0.03559 -0.00923
O14 0.00196 0.00133 -0.00162
O15 0.00946 -0.01016 0.02484
O16 -0.01527 0.04040 0.02609
O17 -0.06587 -0.01389 0.02930
O18 -0.03809 0.01193 -0.02610
O19 0.00022 0.00184 0.00233
O20 0.00967 0.00212 -0.00520
O21 0.00085 -0.00294 0.00583
O22 -0.00312 -0.00956 -0.00462
O23 -0.00752 -0.00359 0.00786
O24 0.00227 -0.00296 0.00648
O25 -0.00070 0.00308 0.00273
O26 -0.00356 0.00180 0.00549
O27 -0.00091 0.00237 -0.00302
O28 0.00083 -0.00295 0.00138
O29 -0.00946 -0.00779 0.00093
O30 -0.00021 -0.00172 -0.00272
O31 -0.01197 -0.04794 -0.01337
O32 -0.00741 0.00146 0.00483
O33 -0.00342 0.00070 -0.00466
O34 -0.00283 -0.00161 -0.00225
O35 0.01063 0.00116 -0.00407
O36 -0.00162 0.00069 -0.00201
K1 0.00060 -0.00048 -0.00335
K2 -0.00561 -0.00156 0.00173
K3 -0.00697 -0.00165 -0.00149
K4 0.00077 -0.00008 -0.00379
K5 -0.00528 -0.00114 0.00199
K6 -0.00649 0.00222 -0.00024
K7 -0.00062 0.00059 0.00113
K8 0.00019 0.00331 -0.00237
K9 0.00133 0.00198 -0.00154
K10 -0.00054 -0.00123 0.00063
K11 0.00414 -0.00058 0.00060
K12 0.00515 -0.00044 0.00219
Nb1 -0.00507 0.00638 -0.01807
Nb2 -0.00603 -0.02087 -0.00691
Nb3 0.01243 0.00890 -0.00507
Nb4 0.00093 0.02162 0.00985
Ru1 -0.06311 -0.00308 0.01103
Ru2 0.04318 -0.00106 0.00931
Ru3 0.00215 -0.00020 -0.00357
Ru4 0.00020 0.02584 0.01253
Ta1 -0.00187 -0.02605 -0.00967
Ta2 -0.01160 0.00780 -0.02304
Ta3 0.00389 -0.00154 -0.00340
Ta4 0.03458 -0.00423 0.01418

O11 moved by -0.00300 0.01470 -0.00002; energy -120568.259820
O1 -0.00102 -0.00114 -0.00130
O2 -0.00263 0.00080 -0.00046
O3 0.00134 -0.00082 0.00364
O4 -0.01288 0.00753 0.01437
O5 0.00191 0.00035 0.00008
O6 -0.00078 0.00056 0.00110
O7 -0.00047 -0.00111 0.00012
O8 -0.00147 -0.00091 -0.00167
O9 -0.00958 -0.00102 -0.00354
O10 0.00090 0.00007 0.00028
O11 0.02137 -0.09924 0.00082
O12 0.00569 -0.00102 -0.00724
O13 0.01681 0.01340 -0.00053
O14 -0.00065 0.00070 -0.00225
O15 0.00521 0.00130 -0.00940
O16 -0.01384 0.01072 0.01314
O17 -0.00068 -0.00659 0.00028
O18 -0.00899 -0.00215 -0.00195
O19 -0.00001 -0.00172 -0.00047
O20 -0.00092 0.00229 -0.00033
O21 0.00028 -0.00063 0.00022
O22 -0.00163 0.00158 0.00084
O23 0.00182 0.00129 -0.00359
O24 0.00079 -0.00028 0.00048
O25 -0.00183 0.00398 0.00004
O26 0.00002 0.00079 0.00285
O27 -0.00202 0.00436 -0.00285
O28 -0.00035 -0.00097 0.00036
O29 0.00491 0.00196 -0.00196
O30 0.00183 -0.00136 0.00047
O31 0.01404 0.01637 0.00236
O32 -0.00225 0.00096 0.00137
O33 -0.00091 0.00105 -0.00076
O34 -0.00078 0.00347 0.00003
O35 0.00015 0.00130 0.00145
O36 -0.00180 0.00223 -0.00168
K1 -0.00005 0.00030 -0.00084
K2 -0.00085 0.00167 0.00005
K3 -0.00068 0.00279 0.00014
K4 -0.00035 0.00051 -0.00064
K5 -0.00152 0.00395 -0.00122
K6 -0.00128 0.00528 -0.00258
K7 -0.00003 0.00003 0.00111
K8 -0.00118 0.00094 -0.00084
K9 -0.00030 -0.00055 0.00037
K10 0.00006 -0.00122 0.00107
K11 0.00012 0.00000 -0.00091
K12 0.00073 0.00005 0.00070
Nb1 0.00120 -0.00220 0.00676
Nb2 0.00218 -0.00965 -0.00305
Nb3 -0.00590 0.02482 -0.00311
Nb4 -0.00260 -0.01040 -0.00469
Ru1 -0.00838 0.04562 -0.00236
Ru2 0.00290 0.00005 0.00250
Ru3 -0.00111 0.00230 -0.00212
Ru4 -0.00244 -0.01061 -0.00500
Ta1 0.00277 -0.01215 -0.00150
Ta2 -0.00069 -0.00266 0.00730
Ta3 0.00013 0.00276 -0.00157
Ta4 0.00567 0.00027 0.00612

O11 moved by 0.00300 -0.01470 0.00002; energy -120568.259831
O1 -0.00058 -0.00048 -0.00138
O2 0.00010 0.00009 -0.00069
O3 0.00049 -0.00085 0.00059
O4 0.01515 -0.00653 -0.01141
O5 0.00231 0.00028 -0.00185
O6 -0.00192 0.00091 -0.00221
O7 -0.00034 0.00082 0.00065
O8 -0.00055 0.00092 -0.00012
O9 0.01004 0.00208 0.00477
O10 0.00085 0.00232 0.00103
O11 -0.02155 0.09842 -0.00060
O12 -0.00241 -0.00231 0.01312
O13 -0.01370 -0.01448 0.00012
O14 0.00025 0.00142 -0.00027
O15 -0.00460 -0.00040 0.01106
O16 0.01373 -0.00664 -0.01360
O17 -0.00192 0.00643 0.00044
O18 0.01029 0.00321 0.00280
O19 0.00042 -0.00113 -0.00054
O20 -0.00092 -0.00287 -0.00120
O21 0.00128 -0.00147 0.00258
O22 -0.00018 -0.00310 -0.00037
O23 -0.00163 -0.00075 0.00051
O24 0.00195 -0.00142 0.00306
O25 -0.00167 -0.00082 -0.00033
O26 0.00426 -0.00032 -0.00022
O27 -0.00008 -0.00068 -0.00059
O28 0.00005 -0.00515 0.00003
O29 -0.00356 -0.00415 0.00052
O30 0.00072 -0.00186 -0.00132
O31 -0.01150 -0.01592 -0.00143
O32 0.00214 -0.00032 -0.00163
O33 -0.00188 0.00059 -0.00249
O34 0.00008 0.00004 -0.00012
O35 0.00041 -0.00336 0.00020
O36 0.00028 -0.00285 0.00102
K1 -0.00002 -0.00053 -0.00025
K2 -0.00088 -0.00333 -0.00154
K3 -0.00007 -0.00207 -0.00109
K4 -0.00031 -0.00032 0.00015
K5 0.00107 -0.00304 -0.00042
K6 0.00114 -0.00485 -0.00022
K7 -0.00020 0.00037 0.00112
K8 -0.00042 0.00191 -0.00166
K9 0.00038 0.00035 -0.00051
K10 -0.00005 -0.00080 0.00096
K11 -0.00055 -0.00052 -0.00070
K12 0.00001 -0.00018 0.00077
Nb1 -0.00074 0.00210 -0.00314
Nb2 -0.00061 0.00859 0.00575
Nb3 0.00306 -0.02510 -0.00091
Nb4 0.00192 0.01108 -0.00045
Ru1 0.00978 -0.04343 -0.00055
Ru2 -0.00241 -0.00068 -0.00482
Ru3 -0.00218 -0.00003 0.00208
Ru4 -0.00023 0.01101 0.00031
Ta1 -0.00079 0.00857 0.00646
Ta2 -0.00221 0.00161 -0.00338
Ta3 -0.00100 -0.00058 0.00303
Ta4 -0.00048 0.00013 -0.00113

O11 moved by -0.00475 -0.00580 0.01299; energy -120568.259000
O1 -0.00063 0.00243 0.00338
O2 -0.05106 -0.00909 0.01994
O3 0.00246 -0.00066 0.00688
O4 -0.00805 0.02456 0.01383
O5 0.00214 0.00136 0.00091
O6 0.00011 0.00059 0.00319
O7 -0.00161 0.00280 0.00221
O8 -0.00322 -0.00076 0.00107
O9 -0.01703 0.01227 -0.02665
O10 -0.00044 0.00441 0.00234
O11 0.16679 0.06614 -0.15368
O12 -0.00063 -0.02348 0.05149
O13 -0.00811 -0.02760 -0.01103
O14 0.00227 0.00048 0.00044
O15 -0.00434 -0.01727 0.04076
O16 -0.01396 0.03406 0.01702
O17 -0.05221 -0.00812 0.01670
O18 -0.00633 0.00868 -0.01814
O19 0.00016 0.00275 0.00374
O20 0.00756 0.00105 -0.00500
O21 0.00227 -0.00397 0.00826
O22 -0.00197 -0.00940 -0.00390
O23 -0.01058 -0.00510 0.01125
O24 0.00380 -0.00417 0.00929
O25 -0.00109 0.00102 0.00269
O26 -0.00270 0.00150 0.00502
O27 -0.00129 0.00176 -0.00408
O28 0.00052 -0.00458 0.00161
O29 -0.00648 -0.00648 -0.00004
O30 0.00073 -0.00149 -0.00187
O31 -0.01066 -0.03786 -0.01413
O32 -0.00631 0.00118 0.00419
O33 -0.00250 0.00106 -0.00382
O34 -0.00147 -0.00277 -0.00217
O35 0.00844 0.00018 -0.00371
O36 -0.00195 0.00015 -0.00309
K1 0.00088 -0.00073 -0.00333
K2 -0.00265 -0.00121 0.00514
K3 -0.00437 -0.00157 0.00213
K4 0.00103 -0.00037 -0.00368
K5 -0.00247 -0.00295 0.00382
K6 -0.00347 -0.00145 0.00258
K7 -0.00078 0.00060 0.00048
K8 0.00038 0.00345 -0.00219
K9 0.00149 0.00216 -0.00129
K10 -0.00068 -0.00106 0.00004
K11 0.00251 -0.00076 0.00106
K12 0.00348 -0.00066 0.00258
Nb1 -0.00551 0.00989 -0.02658
Nb2 -0.00359 -0.01542 -0.00433
Nb3 0.01992 -0.00370 0.02177
Nb4 -0.00036 0.01874 0.00976
Ru1 -0.02909 -0.02025 0.05027
Ru2 0.02801 0.00216 0.00098
Ru3 0.00098 -0.00238 -0.00599
Ru4 -0.00072 0.02209 0.01170
Ta1 0.00004 -0.01990 -0.00615
Ta2 -0.01104 0.01163 -0.03151
Ta3 0.00250 -0.00362 -0.00587
Ta4 0.02089 -0.00032 0.00371

O11 moved by 0.00475 0.00580 -0.01299; energy -120568.259002
O1 -0.00099 -0.00412 -0.00609
O2 0.04943 0.01021 -0.02161
O3 -0.00064 -0.00100 -0.00264
O4 0.01071 -0.02352 -0.01127
O5 0.00207 -0.00074 -0.00268
O6 -0.00281 0.00087 -0.00435
O7 0.00085 -0.00311 -0.00144
O8 0.00114 0.00078 -0.00291
O9 0.01700 -0.01120 0.02780
O10 0.00216 -0.00192 -0.00099
O11 -0.16490 -0.06651 0.15323
O12 0.00391 0.02074 -0.04682
O13 0.01168 0.02673 0.01044
O14 -0.00274 0.00161 -0.00289
O15 0.00480 0.01765 -0.03814
O16 0.01362 -0.03053 -0.01741
O17 0.04882 0.00786 -0.01579
O18 0.00815 -0.00759 0.01912
O19 0.00027 -0.00552 -0.00474
O20 -0.00944 -0.00167 0.00354
O21 -0.00066 0.00186 -0.00544
O22 0.00011 0.00777 0.00431
O23 0.01079 0.00566 -0.01436
O24 -0.00110 0.00247 -0.00575
O25 -0.00244 0.00220 -0.00293
O26 0.00704 -0.00104 -0.00244
O27 -0.00078 0.00194 0.00060
O28 -0.00079 -0.00162 -0.00129
O29 0.00789 0.00432 -0.00141
O30 0.00185 -0.00173 0.00106
O31 0.01296 0.03855 0.01538
O32 0.00621 -0.00054 -0.00446
O33 -0.00031 0.00057 0.00057
O34 0.00083 0.00633 0.00213
O35 -0.00796 -0.00224 0.00534
O36 0.00040 -0.00079 0.00245
K1 -0.00097 0.00047 0.00225
K2 0.00104 -0.00030 -0.00637
K3 0.00358 0.00218 -0.00334
K4 -0.00171 0.00059 0.00323
K5 0.00193 0.00417 -0.00558
K6 0.00353 0.00149 -0.00526
K7 0.00056 -0.00018 0.00176
K8 -0.00200 -0.00057 -0.00028
K9 -0.00142 -0.00239 0.00115
K10 0.00071 -0.00097 0.00196
K11 -0.00298 0.00023 -0.00267
K12 -0.00276 0.00053 -0.00111
Nb1 0.00580 -0.00990 0.03005
Nb2 0.00515 0.01451 0.00723
Nb3 -0.01647 0.00448 -0.02796
Nb4 -0.00047 -0.01821 -0.01499
Ru1 0.02150 0.02086 -0.04977
Ru2 -0.02698 -0.00282 -0.00317
Ru3 -0.00431 0.00462 0.00594
Ru4 -0.00188 -0.02164 -0.01634
Ta1 0.00206 0.01644 0.01106
Ta2 0.00844 -0.01279 0.03565
Ta3 -0.00339 0.00576 0.00730
Ta4 -0.01609 0.00073 0.00113

O12 moved by 0.01500 0.00000 0.00000; energy -120568.259498
O1 -0.00054 0.01643 0.01711
O2 0.04945 -0.00150 0.00359
O3 -0.00069 -0.00169 0.00035
O4 0.00116 0.00104 0.00136
O5 0.00422 0.00143 -0.00077
O6 -0.00083 0.00042 -0.00066
O7 0.00282 0.00036 -0.00074
O8 -0.00144 -0.00057 0.00079
O9 0.01843 -0.01408 0.03295
O10 0.00141 0.00339 0.00341
O11 -0.00890 0.00199 -0.00495
O12 -0.14631 0.04059 -0.08925
O13 0.00207 -0.00055 -0.00074
O14 0.05111 -0.00040 0.00246
O15 0.00024 0.00031 0.00117
O16 -0.00062 -0.02481 -0.00246
O17 -0.00151 -0.00065 0.00191
O18 0.00526 0.00124 -0.00115
O19 0.00033 -0.00152 -0.00077
O20 -0.00085 -0.00172 -0.00203
O21 0.00555 -0.00054 0.00019
O22 -0.00043 0.00182 0.00285
O23 -0.00991 0.00197 -0.00552
O24 0.02212 -0.01750 0.03924
O25 -0.00213 -0.02636 -0.00198
O26 0.00015 0.00056 0.00248
O27 -0.00048 0.00151 -0.00211
O28 -0.00041 -0.00242 0.00045
O29 0.00261 -0.00023 -0.00081
O30 0.00250 -0.00053 -0.00099
O31 0.00096 0.01808 0.01685
O32 -0.00001 -0.00094 -0.00126
O33 0.00123 0.00106 0.00444
O34 0.00323 0.00182 -0.00153
O35 -0.00181 -0.00101 0.00173
O36 -0.00253 -0.00119 -0.00264
K1 0.00059 0.00057 -0.00120
K2 -0.00039 -0.00086 -0.00157
K3 0.00239 -0.00077 0.00139
K4 0.00313 -0.00073 0.00137
K5 0.00039 0.00139 -0.00145
K6 0.00334 -0.00083 0.00038
K7 -0.00145 -0.00052 -0.00036
K8 -0.00038 0.00141 -0.00234
K9 0.00365 -0.00018 0.00170
K10 -0.00136 0.00022 0.00068
K11 -0.00142 -0.00098 -0.00204
K12 -0.00099 0.00109 0.00056
Nb1 0.00203 0.00021 0.00038
Nb2 0.00283 -0.00042 0.00102
Nb3 0.02685 -0.00226 0.00006
Nb4 -0.00366 0.00000 -0.00116
Ru1 0.00100 0.00100 -0.00166
Ru2 -0.00846 0.00828 -0.02632
Ru3 -0.00431 0.00056 0.00074
Ru4 -0.00112 -0.01025 -0.00903
Ta1 0.00469 0.02237 0.01681
Ta2 0.02183 0.00413 -0.00604
Ta3 -0.00102 -0.01069 -0.00835
Ta4 -0.04363 -0.00853 0.02347

O12 moved by -0.01500 0.00000 0.00000; energy -120568.259450
O1 -0.00093 -0.01810 -0.01976
O2 -0.05077 0.00231 -0.00455
O3 0.00252 0.00002 0.00389
O4 0.00142 -0.00020 0.00127
O5 0.00003 -0.00080 -0.00101
O6 -0.00189 0.00106 -0.00049
O7 -0.00362 -0.00077 0.00146
O8 -0.00059 0.00058 -0.00260
O9 -0.01782 0.01510 -0.03170
O10 0.00034 -0.00097 -0.00208
O11 0.00921 -0.00257 0.00486
O12 0.14953 -0.04379 0.09490
O13 0.00141 -0.00022 0.00036
O14 -0.05260 0.00265 -0.00527
O15 0.00039 0.00053 0.00040
O16 0.00023 0.02875 0.00197
O17 -0.00114 0.00046 -0.00115
O18 -0.00377 -0.00020 0.00222
O19 0.00007 -0.00134 -0.00026
O20 -0.00100 0.00110 0.00053
O21 -0.00412 -0.00148 0.00243
O22 -0.00141 -0.00337 -0.00239
O23 0.01001 -0.00145 0.00250
O24 -0.01940 0.01574 -0.03555
O25 -0.00125 0.02951 0.00176
O26 0.00417 -0.00009 0.00012
O27 -0.00160 0.00219 -0.00133
O28 0.00012 -0.00373 -0.00010
O29 -0.00125 -0.00194 -0.00062
O30 0.00006 -0.00269 0.00016
O31 0.00132 -0.01754 -0.01591
O32 -0.00012 0.00156 0.00100
O33 -0.00402 0.00058 -0.00769
O34 -0.00390 0.00184 0.00151
O35 0.00232 -0.00103 -0.00009
O36 0.00099 0.00057 0.00199
K1 -0.00067 -0.00080 0.00011
K2 -0.00135 -0.00079 0.00004
K3 -0.00331 0.00126 -0.00233
K4 -0.00359 0.00075 -0.00202
K5 -0.00105 0.00013 -0.00040
K6 -0.00343 0.00075 -0.00276
K7 0.00121 0.00093 0.00261
K8 -0.00123 0.00145 -0.00016
K9 -0.00335 0.00023 -0.00181
K10 0.00136 -0.00226 0.00136
K11 0.00097 0.00044 0.00040
K12 0.00173 -0.00119 0.00091
Nb1 -0.00146 -0.00034 0.00337
Nb2 -0.00125 -0.00055 0.00179
Nb3 -0.02921 0.00114 -0.00214
Nb4 0.00293 0.00050 -0.00410
Ru1 -0.00101 0.00093 -0.00073
Ru2 0.00902 -0.00882 0.02388
Ru3 0.00101 0.00178 -0.00072
Ru4 -0.00150 0.01068 0.00436
Ta1 -0.00266 -0.02584 -0.01186
Ta2 -0.02494 -0.00439 0.00809
Ta3 0.00010 0.01281 0.00981
Ta4 0.04869 0.00892 -0.01848

O12 moved by -0.00300 0.01470 -0.00002; energy -120568.259446
O1 0.00302 -0.01012 0.00280
O2 -0.02732 -0.00526 0.00161
O3 0.00036 0.00412 0.00316
O4 0.00170 -0.00157 0.00042
O5 0.00204 0.00044 -0.00064
O6 -0.00178 0.00119 -0.00048
O7 -0.00164 -0.00034 0.00152
O8 0.00105 0.00096 -0.00364
O9 -0.01780 0.01528 -0.03183
O10 0.00039 0.00068 -0.00105
O11 0.01768 0.00314 -0.01661
O12 0.07260 -0.13795 0.09467
O13 0.00219 0.00166 -0.00012
O14 -0.02732 -0.00493 0.00061
O15 -0.00009 0.00311 -0.00542
O16 -0.01189 0.05018 -0.00423
O17 0.00111 0.00089 -0.00224
O18 0.00013 -0.00132 0.00271
O19 0.00084 0.00087 -0.00060
O20 -0.00170 0.00317 0.00079
O21 0.00030 -0.00282 0.00324
O22 -0.00141 -0.00101 -0.00127
O23 0.01758 0.00402 -0.02019
O24 -0.01870 0.01614 -0.03519
O25 -0.01370 0.05258 -0.00425
O26 0.00278 0.00008 0.00105
O27 -0.00149 0.00232 -0.00134
O28 0.00052 -0.00509 -0.00102
O29 0.00047 -0.00079 -0.00017
O30 0.00209 -0.00020 0.00015
O31 0.00518 -0.00800 0.00541
O32 -0.00010 0.00358 0.00094
O33 -0.00147 0.00072 -0.00199
O34 -0.00173 0.00156 0.00124
O35 0.00090 -0.00103 0.00077
O36 -0.00091 0.00418 0.00143
K1 -0.00049 -0.00151 0.00093
K2 -0.00100 -0.00036 0.00005
K3 -0.00141 0.00356 -0.00222
K4 -0.00159 0.00313 -0.00201
K5 -0.00080 -0.00056 0.00031
K6 -0.00151 0.00311 -0.00275
K7 0.00043 0.00095 0.00177
K8 -0.00091 0.00182 -0.00021
K9 -0.00136 0.00268 -0.00188
K10 0.00148 -0.00209 0.00136
K11 0.00025 0.00057 -0.00029
K12 0.00176 -0.00116 0.00091
Nb1 -0.01136 -0.00298 0.01113
Nb2 0.00050 0.00159 0.00178
Nb3 -0.00803 0.02707 -0.00221
Nb4 0.00007 -0.00298 -0.00408
Ru1 -0.01023 -0.00102 0.00570
Ru2 0.01033 -0.00710 0.02378
Ru3 -0.00175 -0.00160 -0.00073
Ru4 -0.00152 0.00111 -0.00194
Ta1 0.00169 -0.04875 -0.01843
Ta2 -0.00322 0.02275 0.00843
Ta3 -0.00051 0.00276 0.00222
Ta4 0.02534 0.00857 -0.01182

O12 moved by 0.00300 -0.01470 0.00002; energy -120568.259503
O1 -0.00460 0.00858 -0.00541
O2 0.02492 0.00632 -0.00292
O3 0.00138 -0.00567 0.00092
O4 0.00087 0.00240 0.00221
O5 0.00219 0.00020 -0.00114
O6 -0.00094 0.00029 -0.00067
O7 0.00085 0.00005 -0.00075
O8 -0.00309 -0.00096 0.00185
O9 0.01834 -0.01435 0.03309
O10 0.00135 0.00172 0.00235
O11 -0.01756 -0.00367 0.01656
O12 -0.06941 0.13477 -0.08906
O13 0.00129 -0.00241 -0.00025
O14 0.02697 0.00693 -0.00308
O15 0.00071 -0.00226 0.00700
O16 0.01197 -0.04725 0.00410
O17 -0.00373 -0.00107 0.00298
O18 0.00121 0.00244 -0.00181
O19 -0.00043 -0.00374 -0.00044
O20 -0.00027 -0.00381 -0.00224
O21 0.00127 0.00073 -0.00046
O22 -0.00041 -0.00052 0.00176
O23 -0.01734 -0.00359 0.01713
O24 0.02150 -0.01781 0.03888
O25 0.00986 -0.04837 0.00370
O26 0.00155 0.00039 0.00153
O27 -0.00059 0.00137 -0.00210
O28 -0.00081 -0.00105 0.00138
O29 0.00091 -0.00138 -0.00127
O30 0.00047 -0.00302 -0.00098
O31 -0.00280 0.00837 -0.00450
O32 0.00009 -0.00292 -0.00125
O33 -0.00131 0.00092 -0.00125
O34 0.00106 0.00198 -0.00131
O35 -0.00040 -0.00102 0.00088
O36 -0.00052 -0.00493 -0.00190
K1 0.00040 0.00128 -0.00199
K2 -0.00073 -0.00129 -0.00158
K3 0.00049 -0.00310 0.00132
K4 0.00115 -0.00310 0.00137
K5 0.00014 0.00209 -0.00218
K6 0.00141 -0.00320 0.00037
K7 -0.00066 -0.00055 0.00046
K8 -0.00070 0.00104 -0.00229
K9 0.00165 -0.00263 0.00173
K10 -0.00145 0.00008 0.00067
K11 -0.00069 -0.00110 -0.00132
K12 -0.00104 0.00103 0.00056
Nb1 0.01188 0.00291 -0.00747
Nb2 0.00108 -0.00255 0.00103
Nb3 0.00632 -0.02742 0.00014
Nb4 -0.00075 0.00355 -0.00119
Ru1 0.01032 0.00291 -0.00801
Ru2 -0.00977 0.00655 -0.02623
Ru3 -0.00161 0.00387 0.00074
Ru4 -0.00116 -0.00060 -0.00282
Ta1 0.00031 0.04526 0.02334
Ta2 -0.00048 -0.02376 -0.00636
Ta3 -0.00035 -0.00069 -0.00065
Ta4 -0.02029 -0.00822 0.01685

O12 moved by -0.00475 -0.00580 0.01299; energy -120568.258983
O1 0.00868 0.02881 0.02461
O2 0.02101 0.00614 -0.01359
O3 0.00026 -0.00176 -0.00160
O4 -0.00012 0.00395 0.00466
O5 0.00417 0.00157 -0.00128
O6 -0.00164 0.00089 0.00112
O7 0.00015 -0.00046 -0.00189
O8 -0.00624 -0.00213 0.00462
O9 0.02882 -0.02284 0.05239
O10 0.00186 0.00534 0.00534
O11 -0.03444 -0.01799 0.03997
O12 -0.04772 0.10023 -0.22216
O13 0.00082 -0.00368 -0.00067
O14 0.02494 0.00623 -0.01330
O15 0.00143 -0.00608 0.01565
O16 0.00865 -0.03855 -0.00817
O17 -0.00665 -0.00204 0.00527
O18 -0.00170 0.00277 -0.00483
O19 -0.00117 -0.00554 -0.00071
O20 0.00032 -0.00253 -0.00358
O21 -0.00188 0.00082 -0.00295
O22 -0.00006 0.00302 0.00428
O23 -0.03408 -0.01952 0.04237
O24 0.03401 -0.02804 0.06303
O25 0.00761 -0.04179 -0.00747
O26 -0.00081 0.00143 0.00470
O27 -0.00129 0.00196 -0.00035
O28 -0.00214 0.00086 0.00435
O29 0.00247 -0.00042 -0.00163
O30 -0.00013 -0.00209 -0.00279
O31 0.00841 0.02965 0.02274
O32 0.00046 -0.00171 -0.00239
O33 0.00297 0.00114 0.00835
O34 0.00038 0.00108 -0.00271
O35 -0.00246 -0.00037 0.00353
O36 -0.00189 -0.00133 -0.00511
K1 0.00027 0.00187 -0.00246
K2 -0.00071 -0.00122 -0.00320
K3 -0.00055 -0.00246 0.00469
K4 0.00106 -0.00258 0.00395
K5 0.00012 0.00249 -0.00239
K6 -0.00048 -0.00122 0.00452
K7 -0.00146 -0.00055 -0.00021
K8 -0.00074 0.00114 -0.00439
K9 0.00117 -0.00123 0.00504
K10 -0.00140 0.00007 0.00112
K11 -0.00125 -0.00112 -0.00165
K12 -0.00093 0.00094 0.00124
Nb1 0.02730 0.00886 -0.01916
Nb2 0.00484 -0.00526 -0.00681
Nb3 -0.00409 -0.01440 0.02649
Nb4 -0.00095 0.00307 0.00151
Ru1 0.02329 0.00704 -0.01616
Ru2 -0.01671 0.01257 -0.03987
Ru3 -0.00172 0.00339 0.00262
Ru4 -0.00252 -0.01612 -0.01206
Ta1 0.00115 0.03560 0.02843
Ta2 -0.01993 -0.00201 0.00927
Ta3 -0.00316 -0.01873 -0.01360
Ta4 -0.01562 -0.00716 0.02333

O12 moved by 0.00475 0.00580 -0.01299; energy -120568.258905
O1 -0.01033 -0.03076 -0.02727
O2 -0.02371 -0.00508 0.01207
O3 0.00157 0.00012 0.00586
O4 0.00269 -0.00305 -0.00202
O5 0.00004 -0.00094 -0.00045
O6 -0.00108 0.00059 -0.00222
O7 -0.00094 0.00019 0.00266
O8 0.00420 0.00213 -0.00640
O9 -0.02814 0.02364 -0.05067
O10 -0.00012 -0.00285 -0.00397
O11 0.03391 0.01700 -0.03916
O12 0.05088 -0.10338 0.22784
O13 0.00266 0.00283 0.00023
O14 -0.02510 -0.00422 0.01105
O15 -0.00081 0.00693 -0.01408
O16 -0.00889 0.04231 0.00746
O17 0.00398 0.00186 -0.00454
O18 0.00294 -0.00157 0.00555
O19 0.00159 0.00278 -0.00026
O20 -0.00219 0.00189 0.00209
O21 0.00352 -0.00298 0.00590
O22 -0.00178 -0.00466 -0.00385
O23 0.03498 0.02050 -0.04642
O24 -0.03142 0.02656 -0.05996
O25 -0.01118 0.04518 0.00748
O26 0.00514 -0.00095 -0.00209
O27 -0.00079 0.00172 -0.00314
O28 0.00187 -0.00707 -0.00400
O29 -0.00107 -0.00176 0.00015
O30 0.00269 -0.00113 0.00196
O31 -0.00601 -0.02893 -0.02185
O32 -0.00058 0.00235 0.00213
O33 -0.00577 0.00050 -0.01160
O34 -0.00104 0.00246 0.00263
O35 0.00296 -0.00169 -0.00190
O36 0.00034 0.00069 0.00444
K1 -0.00035 -0.00212 0.00136
K2 -0.00103 -0.00046 0.00166
K3 -0.00036 0.00292 -0.00561
K4 -0.00155 0.00263 -0.00462
K5 -0.00078 -0.00094 0.00055
K6 0.00041 0.00113 -0.00687
K7 0.00123 0.00096 0.00243
K8 -0.00087 0.00174 0.00191
K9 -0.00091 0.00128 -0.00519
K10 0.00142 -0.00210 0.00088
K11 0.00080 0.00058 0.00006
K12 0.00167 -0.00107 0.00025
Nb1 -0.02718 -0.00897 0.02281
Nb2 -0.00327 0.00428 0.00962
Nb3 0.00570 0.01162 -0.02462
Nb4 0.00019 -0.00243 -0.00665
Ru1 -0.02285 -0.00515 0.01391
Ru2 0.01731 -0.01312 0.03746
Ru3 -0.00158 -0.00117 -0.00272
Ru4 -0.00009 0.01662 0.00747
Ta1 0.00089 -0.03910 -0.02350
Ta2 0.01316 0.00330 -0.01090
Ta3 0.00226 0.02084 0.01500
Ta4 0.02072 0.00751 -0.01831

O13 moved by 0.01500 0.00000 0.00000; energy -120568.259849
O1 -0.00073 -0.00095 -0.00241
O2 0.00064 0.00052 -0.00072
O3 0.00077 -0.00028 0.00028
O4 -0.00458 -0.00090 0.00117
O5 0.00189 0.00011 -0.00102
O6 -0.00059 0.00015 0.00097
O7 -0.00066 -0.00039 0.00130
O8 0.00135 0.00036 -0.00118
O9 0.00288 0.00006 0.00195
O10 0.00147 -0.00020 -0.00045
O11 0.01082 0.01763 0.00039
O12 0.00194 -0.00107 0.00214
O13 -0.09968 -0.00010 0.00056
O14 -0.00110 0.00086 -0.00109
O15 0.00039 0.00494 0.01055
O16 0.00250 0.00275 -0.00058
O17 0.00724 -0.01131 -0.01091
O18 0.00011 -0.00909 0.00279
O19 0.00079 0.00054 0.00148
O20 0.01192 -0.01201 -0.01511
O21 0.00124 -0.00135 0.00247
O22 0.00113 -0.00116 -0.00049
O23 -0.00003 0.00001 -0.00163
O24 0.00119 -0.00047 0.00029
O25 -0.00045 -0.00055 -0.00186
O26 0.00124 -0.00008 0.00158
O27 -0.00071 -0.00962 0.00307
O28 -0.00042 -0.00353 0.00122
O29 0.01427 0.01678 -0.00213
O30 0.00171 0.00209 0.01049
O31 0.00336 0.00540 0.00192
O32 0.00256 0.00078 -0.00054
O33 -0.00129 0.00136 -0.00255
O34 0.00032 0.00059 0.00000
O35 0.00302 -0.00108 0.00027
O36 0.00220 -0.00094 0.00132
K1 0.00031 -0.00008 -0.00024
K2 -0.00131 -0.00129 -0.00120
K3 0.00217 0.00058 -0.00131
K4 -0.00056 0.00011 -0.00026
K5 0.00309 0.00019 -0.00063
K6 0.00007 0.00030 -0.00126
K7 -0.00031 0.00024 0.00112
K8 0.00183 0.00211 -0.00236
K9 -0.00036 -0.00050 -0.00056
K10 0.00048 -0.00087 0.00152
K11 0.00005 0.00007 -0.00066
K12 0.00501 -0.00014 0.00164
Nb1 -0.00246 -0.00008 -0.00333
Nb2 -0.00146 0.00308 -0.00332
Nb3 -0.01184 -0.00487 -0.00051
Nb4 0.02678 0.00260 -0.00176
Ru1 0.04303 -0.00191 -0.00138
Ru2 -0.00677 -0.00001 0.00177
Ru3 -0.00396 0.00155 -0.00475
Ru4 -0.01182 -0.00311 0.00020
Ta1 -0.01110 -0.00270 0.00686
Ta2 -0.00044 0.00043 0.00453
Ta3 0.00093 0.00160 0.00332
Ta4 0.00191 0.00283 -0.00100

O13 moved by -0.01500 0.00000 0.00000; energy -120568.259796
O1 -0.00087 -0.00069 -0.00029
O2 -0.00292 0.00046 -0.00055
O3 0.00105 -0.00140 0.00395
O4 0.00714 0.00174 0.00144
O5 0.00232 0.00051 -0.00073
O6 -0.00214 0.00133 -0.00213
O7 -0.00012 0.00008 -0.00055
O8 -0.00345 -0.00037 -0.00056
O9 -0.00230 0.00091 -0.00058
O10 0.00027 0.00268 0.00181
O11 -0.01049 -0.01785 -0.00038
O12 0.00128 -0.00213 0.00355
O13 0.10328 -0.00045 -0.00081
O14 0.00066 0.00128 -0.00141
O15 0.00018 -0.00409 -0.00890
O16 -0.00278 0.00110 0.00012
O17 -0.01007 0.01136 0.01195
O18 0.00128 0.01029 -0.00194
O19 -0.00038 -0.00336 -0.00247
O20 -0.01393 0.01120 0.01357
O21 0.00034 -0.00073 0.00032
O22 -0.00294 -0.00046 0.00094
O23 0.00024 0.00055 -0.00148
O24 0.00156 -0.00125 0.00329
O25 -0.00306 0.00374 0.00160
O26 0.00314 0.00056 0.00099
O27 -0.00150 0.01339 -0.00665
O28 0.00012 -0.00270 -0.00089
O29 -0.01275 -0.01911 0.00057
O30 0.00098 -0.00536 -0.01114
O31 -0.00095 -0.00481 -0.00088
O32 -0.00264 -0.00016 0.00025
O33 -0.00149 0.00029 -0.00069
O34 -0.00097 0.00323 0.00004
O35 -0.00257 -0.00100 0.00139
O36 -0.00374 0.00029 -0.00198
K1 -0.00040 -0.00017 -0.00085
K2 -0.00041 -0.00037 -0.00034
K3 -0.00288 0.00019 0.00036
K4 -0.00011 0.00009 -0.00020
K5 -0.00312 0.00128 -0.00101
K6 0.00009 -0.00059 -0.00132
K7 0.00008 0.00017 0.00111
K8 -0.00344 0.00076 -0.00006
K9 0.00042 0.00029 0.00043
K10 -0.00046 -0.00115 0.00048
K11 -0.00052 -0.00062 -0.00095
K12 -0.00501 0.00015 -0.00039
Nb1 0.00296 0.00001 0.00694
Nb2 0.00311 -0.00393 0.00629
Nb3 0.00909 0.00455 -0.00353
Nb4 -0.02757 -0.00170 -0.00332
Ru1 -0.04284 0.00255 -0.00151
Ru2 0.00739 -0.00049 -0.00430
Ru3 0.00060 0.00077 0.00464
Ru4 0.00916 0.00355 -0.00488
Ta1 0.01323 -0.00070 -0.00190
Ta2 -0.00239 -0.00154 -0.00056
Ta3 -0.00184 0.00052 -0.00187
Ta4 0.00310 -0.00267 0.00599

O13 moved by -0.00300 0.01470 -0.00002; energy -120568.258444
O1 -0.00119 -0.00113 -0.00158
O2 0.00189 0.00390 -0.00321
O3 0.00138 -0.00293 0.00665
O4 0.00144 0.06198 0.02783
O5 -0.00069 -0.00042 0.00204
O6 0.00120 0.00019 0.00463
O7 -0.00063 -0.00179 -0.00068
O8 -0.00432 -0.00176 0.00168
O9 -0.00063 0.00076 -0.00106
O10 -0.00088 0.00642 0.00435
O11 0.03255 0.01705 -0.00899
O12 0.00137 0.00028 0.00014
O13 0.02226 -0.28616 -0.08402
O14 -0.00192 0.00357 -0.00088
O15 0.01340 -0.00638 0.02624
O16 -0.00001 -0.00943 -0.00530
O17 -0.03227 0.00295 0.02006
O18 -0.01945 0.03672 -0.02785
O19 0.00189 0.00684 0.00811
O20 -0.04121 0.00476 0.02552
O21 0.00251 -0.00078 0.00581
O22 -0.00086 -0.01278 -0.00519
O23 -0.00285 -0.00048 0.00153
O24 0.00247 -0.00307 0.00620
O25 -0.00455 0.00817 0.00491
O26 0.00020 0.00307 0.00120
O27 -0.02879 0.04863 -0.04227
O28 -0.00066 -0.00419 -0.00072
O29 0.04817 0.02249 -0.01485
O30 0.02052 -0.00986 0.03766
O31 0.00541 0.01151 0.00222
O32 -0.00188 -0.00117 0.00224
O33 -0.00175 0.00272 -0.00458
O34 -0.00228 0.07190 0.02696
O35 0.00511 0.00266 -0.00283
O36 -0.00196 -0.00014 -0.00213
K1 0.00048 -0.00082 -0.00381
K2 -0.00274 -0.00258 -0.00219
K3 0.00027 0.00716 -0.00132
K4 -0.00038 0.00072 -0.00027
K5 0.00038 0.00667 0.00168
K6 0.00145 -0.00529 0.00018
K7 -0.00031 0.00098 0.00113
K8 -0.00124 0.00719 0.00085
K9 -0.00169 -0.00169 -0.00166
K10 0.00031 -0.00199 -0.00253
K11 0.00111 -0.00521 0.00064
K12 -0.00252 0.00592 0.00212
Nb1 -0.00613 0.00614 -0.01976
Nb2 0.01340 -0.04043 0.01718
Nb3 -0.02209 -0.00684 0.01118
Nb4 -0.01101 0.01104 -0.00567
Ru1 -0.00707 0.06032 0.00807
Ru2 0.01802 0.01046 -0.00850
Ru3 -0.01000 0.00930 -0.02125
Ru4 -0.02447 -0.00405 0.01279
Ta1 0.02479 0.00802 -0.00871
Ta2 0.00050 -0.00391 -0.00284
Ta3 0.00229 -0.00282 -0.00318
Ta4 0.01368 -0.03235 0.01609

O13 moved by 0.00300 -0.01470 0.00002; energy -120568.258468
O1 -0.00041 -0.00050 -0.00111
O2 -0.00428 -0.00302 0.00198
O3 0.00043 0.00127 -0.00238
O4 0.00115 -0.06013 -0.02469
O5 0.00494 0.00106 -0.00378
O6 -0.00383 0.00124 -0.00561
O7 -0.00013 0.00134 0.00143
O8 0.00222 0.00173 -0.00349
O9 0.00121 0.00016 0.00239
O10 0.00262 -0.00399 -0.00301
O11 -0.03190 -0.01773 0.00881
O12 0.00183 -0.00351 0.00556
O13 -0.01864 0.28503 0.08331
O14 0.00162 -0.00147 -0.00170
O15 -0.01275 0.00678 -0.02480
O16 -0.00024 0.01326 0.00488
O17 0.02919 -0.00340 -0.01912
O18 0.02040 -0.03500 0.02817
O19 -0.00147 -0.00969 -0.00911
O20 0.03972 -0.00504 -0.02716
O21 -0.00098 -0.00129 -0.00311
O22 -0.00097 0.01122 0.00562
O23 0.00302 0.00103 -0.00466
O24 0.00030 0.00134 -0.00265
O25 0.00104 -0.00499 -0.00518
O26 0.00400 -0.00258 0.00146
O27 0.02715 -0.04552 0.03951
O28 0.00035 -0.00178 0.00111
O29 -0.04727 -0.02452 0.01363
O30 -0.01793 0.00709 -0.03821
O31 -0.00301 -0.01092 -0.00118
O32 0.00177 0.00181 -0.00247
O33 -0.00102 -0.00105 0.00134
O34 0.00168 -0.06952 -0.02742
O35 -0.00449 -0.00462 0.00444
O36 0.00042 -0.00044 0.00147
K1 -0.00057 0.00061 0.00272
K2 0.00100 0.00094 0.00064
K3 -0.00087 -0.00628 0.00010
K4 -0.00028 -0.00052 -0.00019
K5 -0.00073 -0.00518 -0.00345
K6 -0.00134 0.00500 -0.00273
K7 0.00008 -0.00057 0.00111
K8 -0.00048 -0.00445 -0.00306
K9 0.00177 0.00146 0.00154
K10 -0.00029 -0.00005 0.00455
K11 -0.00153 0.00468 -0.00226
K12 0.00291 -0.00599 -0.00074
Nb1 0.00673 -0.00626 0.02352
Nb2 -0.01194 0.03910 -0.01480
Nb3 0.01941 0.00670 -0.01520
Nb4 0.00990 -0.02172 -0.00521
Ru1 0.00739 -0.04685 -0.00465
Ru2 -0.01740 -0.01084 0.00611
Ru3 0.00655 -0.00691 0.02091
Ru4 0.02179 0.00431 -0.01745
Ta1 -0.02273 -0.01156 0.01361
Ta2 -0.00340 0.00287 0.00686
Ta3 -0.00315 0.00491 0.00454
Ta4 -0.00857 0.03294 -0.01073

O13 moved by -0.00475 -0.00580 0.01299; energy -120568.259798
O1 -0.00169 -0.00136 0.00142
O2 -0.00049 0.00006 -0.00108
O3 0.00080 -0.00112 0.00451
O4 0.00350 0.00032 -0.00449
O5 0.00090 0.00026 0.00118
O6 0.00048 -0.00058 0.00287
O7 0.00067 -0.00025 0.00142
O8 -0.00142 0.00020 -0.00015
O9 -0.00144 0.00130 -0.00157
O10 0.00024 0.00275 0.00198
O11 -0.00900 -0.01281 -0.00390
O12 0.00110 -0.00260 0.00357
O13 0.03442 0.03836 -0.09058
O14 -0.00096 0.00011 0.00011
O15 0.00666 0.00893 0.01218
O16 -0.00165 0.00125 -0.00079
O17 -0.00967 0.01022 0.00658
O18 0.00659 -0.01337 0.00067
O19 0.00094 0.00261 0.00329
O20 -0.01276 0.01036 0.00664
O21 0.00206 -0.00173 0.00379
O22 -0.00209 -0.00044 0.00027
O23 -0.00082 0.00042 0.00043
O24 0.00128 -0.00105 0.00401
O25 -0.00284 0.00363 0.00162
O26 0.00147 -0.00070 0.00271
O27 0.00664 -0.01365 0.00063
O28 0.00104 -0.00278 0.00131
O29 -0.01112 -0.01379 -0.00363
O30 0.00950 0.00560 0.01411
O31 -0.00026 -0.00451 -0.00118
O32 -0.00058 0.00041 0.00054
O33 -0.00174 -0.00018 -0.00063
O34 -0.00001 -0.00047 0.00019
O35 0.00030 -0.00135 0.00095
O36 -0.00282 0.00074 -0.00301
K1 -0.00002 -0.00056 -0.00137
K2 -0.00091 -0.00094 -0.00060
K3 -0.00200 -0.00124 0.00420
K4 -0.00036 0.00036 -0.00087
K5 -0.00081 -0.00012 0.00125
K6 0.00015 0.00031 -0.00050
K7 -0.00008 0.00045 0.00044
K8 -0.00290 -0.00141 0.00414
K9 -0.00011 -0.00029 0.00033
K10 0.00008 -0.00148 0.00007
K11 -0.00027 0.00030 -0.00017
K12 -0.00029 -0.00094 0.00278
Nb1 -0.00324 -0.00111 -0.00700
Nb2 -0.00402 0.00430 -0.00511
Nb3 0.00526 0.00404 -0.00038
Nb4 -0.00938 -0.00918 0.02225
Ru1 -0.01278 -0.01349 0.03911
Ru2 0.00509 -0.00155 -0.00304
Ru3 -0.00541 0.00166 -0.00911
Ru4 0.00559 0.00315 -0.00220
Ta1 0.00936 -0.00234 0.00031
Ta2 0.00017 -0.00036 -0.00339
Ta3 0.00131 0.00165 -0.00482
Ta4 -0.00166 0.00398 -0.00225

O13 moved by 0.00475 0.00580 -0.01299; energy -120568.259815
O1 0.00009 -0.00029 -0.00412
O2 -0.00181 0.00089 -0.00017
O3 0.00103 -0.00057 -0.00027
O4 -0.00094 0.00051 0.00710
O5 0.00330 0.00035 -0.00294
O6 -0.00321 0.00206 -0.00404
O7 -0.00147 -0.00007 -0.00066
O8 -0.00065 -0.00021 -0.00162
O9 0.00203 -0.00034 0.00293
O10 0.00150 -0.00031 -0.00064
O11 0.00931 0.01236 0.00403
O12 0.00214 -0.00060 0.00216
O13 -0.03091 -0.03893 0.09029
O14 0.00052 0.00204 -0.00262
O15 -0.00589 -0.00796 -0.01044
O16 0.00140 0.00261 0.00036
O17 0.00686 -0.01023 -0.00578
O18 -0.00542 0.01474 0.00020
O19 -0.00052 -0.00543 -0.00427
O20 0.01075 -0.01111 -0.00804
O21 -0.00048 -0.00034 -0.00098
O22 0.00025 -0.00116 0.00017
O23 0.00105 0.00015 -0.00353
O24 0.00145 -0.00064 -0.00044
O25 -0.00068 -0.00043 -0.00187
O26 0.00292 0.00116 -0.00015
O27 -0.00874 0.01732 -0.00425
O28 -0.00131 -0.00346 -0.00100
O29 0.01264 0.01160 0.00205
O30 -0.00690 -0.00896 -0.01480
O31 0.00267 0.00509 0.00222
O32 0.00047 0.00022 -0.00081
O33 -0.00106 0.00182 -0.00264
O34 -0.00065 0.00432 -0.00014
O35 0.00016 -0.00071 0.00070
O36 0.00128 -0.00137 0.00236
K1 -0.00007 0.00031 0.00029
K2 -0.00081 -0.00072 -0.00094
K3 0.00157 0.00233 -0.00586
K4 -0.00032 -0.00016 0.00040
K5 0.00012 0.00168 -0.00311
K6 0.00000 -0.00060 -0.00208
K7 -0.00014 -0.00005 0.00180
K8 0.00100 0.00395 -0.00585
K9 0.00017 0.00007 -0.00047
K10 -0.00006 -0.00054 0.00194
K11 -0.00019 -0.00085 -0.00144
K12 0.00106 0.00084 -0.00129
Nb1 0.00366 0.00106 0.01059
Nb2 0.00562 -0.00515 0.00810
Nb3 -0.00799 -0.00432 -0.00374
Nb4 0.00859 0.01009 -0.02731
Ru1 0.01294 0.01415 -0.04201
Ru2 -0.00447 0.00103 0.00059
Ru3 0.00209 0.00065 0.00898
Ru4 -0.00823 -0.00276 -0.00243
Ta1 -0.00725 -0.00107 0.00458
Ta2 -0.00300 -0.00080 0.00734
Ta3 -0.00222 0.00055 0.00632
Ta4 0.00675 -0.00384 0.00727

O14 moved by 0.01500 0.00000 0.00000; energy -120568.258030
O1 0.01230 -0.04057 -0.02895
O2 0.07346 0.01243 -0.02926
O3 0.00073 -0.00120 0.00271
O4 0.00113 -0.00191 -0.00091
O5 -0.00853 -0.00203 0.00377
O6 0.00073 0.00048 0.00270
O7 0.01307 0.04788 0.01273
O8 -0.00308 -0.00055 0.00075
O9 0.00027 0.00184 -0.00231
O10 -0.00017 -0.00064 -0.00127
O11 -0.00210 -0.00121 0.00175
O12 0.05383 -0.01884 0.04343
O13 0.00086 -0.00238 -0.00227
O14 -0.34043 -0.04945 0.11338
O15 0.00019 0.00200 -0.00255
O16 0.00259 0.00504 0.00239
O17 0.00536 0.00285 -0.00657
O18 -0.01025 0.01643 -0.03482
O19 0.00256 0.00375 0.00282
O20 -0.01133 -0.00227 0.00391
O21 0.05151 -0.01802 0.03961
O22 -0.00119 -0.00314 -0.00203
O23 0.07854 0.01418 -0.03090
O24 -0.01087 0.01568 -0.03562
O25 0.01293 0.04981 0.01197
O26 0.00887 -0.00111 -0.00334
O27 -0.00306 0.00203 -0.00567
O28 0.00268 -0.00378 0.00052
O29 0.00761 -0.00207 -0.00533
O30 0.00137 -0.00224 0.00025
O31 0.00354 -0.00039 0.00092
O32 0.01116 0.00699 -0.00242
O33 -0.00345 0.00097 -0.00533
O34 0.01351 -0.03668 -0.02698
O35 -0.00013 -0.00131 0.00143
O36 0.00121 -0.00005 0.00279
K1 -0.00142 -0.00223 0.00106
K2 -0.00030 -0.00082 -0.00109
K3 0.00598 0.00092 -0.00238
K4 -0.00549 0.00048 -0.00131
K5 0.00022 0.00084 -0.00106
K6 0.00617 0.00065 -0.00314
K7 0.00598 0.00115 -0.00041
K8 -0.00175 0.00162 0.00192
K9 -0.00521 -0.00006 -0.00118
K10 0.00645 -0.00023 -0.00096
K11 -0.00114 -0.00013 0.00211
K12 -0.00075 -0.00182 0.00218
Nb1 -0.03659 0.00433 -0.01434
Nb2 -0.00317 0.00074 0.00377
Nb3 -0.03726 0.00672 -0.01989
Nb4 0.00310 0.02335 0.00901
Ru1 0.00828 -0.00443 0.01637
Ru2 0.00888 -0.00639 0.01697
Ru3 -0.00235 -0.02039 -0.01289
Ru4 -0.00464 0.00084 0.00013
Ta1 -0.00183 -0.02626 -0.01108
Ta2 0.04501 0.00354 -0.01103
Ta3 0.00586 0.02495 0.01185
Ta4 0.04058 0.00014 -0.00592

O14 moved by -0.01500 0.00000 0.00000; energy -120568.258035
O1 -0.01410 0.03846 0.02605
O2 -0.07696 -0.01167 0.02843
O3 0.00105 -0.00048 0.00152
O4 0.00144 0.00277 0.00352
O5 0.01280 0.00266 -0.00553
O6 -0.00342 0.00101 -0.00383
O7 -0.01368 -0.04868 -0.01220
O8 0.00119 0.00057 -0.00259
O9 0.00036 -0.00093 0.00377
O10 0.00191 0.00305 0.00263
O11 0.00210 0.00057 -0.00169
O12 -0.04987 0.01533 -0.03700
O13 0.00262 0.00161 0.00186
O14 0.34012 0.05161 -0.11588
O15 0.00039 -0.00111 0.00402
O16 -0.00288 -0.00123 -0.00284
O17 -0.00799 -0.00303 0.00731
O18 0.01204 -0.01528 0.03566
O19 -0.00211 -0.00651 -0.00382
O20 0.00945 0.00165 -0.00543
O21 -0.05068 0.01626 -0.03755
O22 -0.00065 0.00158 0.00252
O23 -0.07718 -0.01344 0.02740
O24 0.01314 -0.01739 0.03919
O25 -0.01663 -0.04617 -0.01203
O26 -0.00454 0.00157 0.00593
O27 0.00099 0.00165 0.00219
O28 -0.00292 -0.00246 -0.00022
O29 -0.00624 -0.00009 0.00389
O30 0.00123 -0.00097 -0.00109
O31 -0.00118 0.00104 0.00016
O32 -0.01128 -0.00636 0.00216
O33 0.00065 0.00068 0.00212
O34 -0.01398 0.04073 0.02713
O35 0.00064 -0.00074 0.00021
O36 -0.00276 -0.00059 -0.00344
K1 0.00135 0.00198 -0.00214
K2 -0.00143 -0.00085 -0.00046
K3 -0.00659 -0.00042 0.00155
K4 0.00482 -0.00025 0.00087
K5 -0.00087 0.00071 -0.00080
K6 -0.00593 -0.00082 0.00081
K7 -0.00630 -0.00086 0.00240
K8 0.00014 0.00125 -0.00440
K9 0.00528 -0.00019 0.00104
K10 -0.00653 -0.00154 0.00289
K11 0.00066 -0.00041 -0.00374
K12 0.00146 0.00171 -0.00071
Nb1 0.03686 -0.00455 0.01833
Nb2 0.00472 -0.00169 -0.00090
Nb3 0.03483 -0.00682 0.01544
Nb4 -0.00393 -0.02283 -0.01419
Ru1 -0.00805 0.00628 -0.01856
Ru2 -0.00840 0.00589 -0.01955
Ru3 -0.00105 0.02265 0.01286
Ru4 0.00206 -0.00049 -0.00485
Ta1 0.00399 0.02283 0.01606
Ta2 -0.03601 -0.00173 0.00845
Ta3 -0.00672 -0.02276 -0.01046
Ta4 -0.04745 -0.00274 0.01751

O14 moved by -0.00300 0.01470 -0.00002; energy -120568.259888
O1 -0.01534 0.00985 0.01401
O2 -0.00251 0.00313 -0.00085
O3 -0.00031 0.00247 0.00051
O4 0.00109 0.00032 0.00150
O5 0.00217 0.00310 -0.00032
O6 -0.00078 0.00101 0.00052
O7 0.01557 0.01852 0.00206
O8 -0.00100 -0.00014 -0.00212
O9 -0.00059 0.00122 -0.00117
O10 0.00087 0.00393 0.00094
O11 0.00026 -0.00054 -0.00126
O12 -0.01026 -0.00437 -0.00261
O13 0.00171 0.00251 0.00018
O14 0.01823 -0.09206 0.00011
O15 -0.00053 0.00115 -0.00098
O16 -0.00049 0.00465 0.00009
O17 0.00071 0.00094 -0.00170
O18 0.00445 0.00166 -0.01160
O19 -0.00031 0.00180 0.00015
O20 -0.00099 0.00277 -0.00006
O21 -0.01156 -0.00335 -0.00422
O22 -0.00113 -0.00080 0.00037
O23 -0.00174 0.00290 -0.00159
O24 0.00527 0.00007 -0.01077
O25 0.01564 0.02019 0.00118
O26 -0.00039 0.00104 0.00319
O27 -0.00037 0.00173 0.00040
O28 -0.00018 -0.00409 -0.00013
O29 -0.00212 -0.00031 0.00121
O30 -0.00010 0.00148 -0.00229
O31 0.00113 -0.00091 0.00019
O32 0.00528 0.00408 -0.00172
O33 -0.00062 0.00062 0.00055
O34 -0.01578 0.01378 0.01621
O35 -0.00008 -0.00101 0.00198
O36 0.00006 -0.00001 0.00113
K1 -0.00048 -0.00075 0.00006
K2 -0.00078 -0.00102 -0.00079
K3 -0.00101 0.00285 -0.00048
K4 0.00013 0.00040 -0.00036
K5 -0.00029 0.00053 -0.00091
K6 -0.00053 0.00238 -0.00155
K7 -0.00073 0.00271 0.00107
K8 -0.00080 0.00193 -0.00173
K9 0.00037 0.00009 -0.00020
K10 -0.00042 0.00112 0.00108
K11 -0.00021 0.00025 -0.00129
K12 0.00003 -0.00059 0.00129
Nb1 0.00390 -0.00193 0.00729
Nb2 0.00141 0.00115 -0.00172
Nb3 0.00224 -0.00096 0.00353
Nb4 0.00188 -0.01305 -0.00791
Ru1 0.00082 -0.00169 0.00425
Ru2 0.00118 -0.00292 0.00439
Ru3 -0.00322 -0.01143 -0.00286
Ru4 -0.00065 0.00173 -0.00516
Ta1 -0.00198 -0.01616 -0.00075
Ta2 -0.00672 0.02532 0.00300
Ta3 0.00078 -0.01136 -0.00468
Ta4 -0.00017 0.02403 0.00134

O14 moved by 0.00300 -0.01470 0.00002; energy -120568.259856
O1 0.01402 -0.01155 -0.01698
O2 0.00071 -0.00210 -0.00064
O3 0.00216 -0.00414 0.00370
O4 0.00148 0.00050 0.00112
O5 0.00206 -0.00245 -0.00148
O6 -0.00195 0.00048 -0.00169
O7 -0.01669 -0.01905 -0.00130
O8 -0.00110 0.00012 0.00035
O9 0.00118 -0.00025 0.00251
O10 0.00089 -0.00156 0.00035
O11 -0.00006 -0.00007 0.00127
O12 0.01347 0.00126 0.00828
O13 0.00176 -0.00324 -0.00052
O14 -0.01866 0.09420 -0.00265
O15 0.00116 -0.00032 0.00259
O16 0.00027 -0.00065 -0.00048
O17 -0.00334 -0.00112 0.00244
O18 -0.00316 -0.00044 0.01245
O19 0.00070 -0.00475 -0.00121
O20 -0.00088 -0.00343 -0.00140
O21 0.01313 0.00116 0.00704
O22 -0.00070 -0.00073 0.00010
O23 0.00141 -0.00246 -0.00127
O24 -0.00248 -0.00187 0.01438
O25 -0.01880 -0.01684 -0.00147
O26 0.00477 -0.00058 -0.00063
O27 -0.00170 0.00195 -0.00383
O28 -0.00012 -0.00201 0.00051
O29 0.00346 -0.00185 -0.00262
O30 0.00264 -0.00471 0.00147
O31 0.00128 0.00141 0.00081
O32 -0.00540 -0.00346 0.00146
O33 -0.00218 0.00102 -0.00381
O34 0.01483 -0.01015 -0.01599
O35 0.00058 -0.00103 -0.00033
O36 -0.00158 -0.00062 -0.00175
K1 0.00040 0.00054 -0.00114
K2 -0.00095 -0.00063 -0.00074
K3 0.00052 -0.00276 -0.00022
K4 -0.00080 -0.00023 -0.00012
K5 -0.00038 0.00099 -0.00095
K6 0.00069 -0.00263 -0.00097
K7 0.00048 -0.00232 0.00112
K8 -0.00081 0.00092 -0.00078
K9 -0.00029 -0.00027 0.00008
K10 0.00023 -0.00256 0.00076
K11 -0.00024 -0.00076 -0.00032
K12 0.00071 0.00045 0.00018
Nb1 -0.00323 0.00195 -0.00374
Nb2 0.00015 -0.00215 0.00454
Nb3 -0.00507 0.00062 -0.00754
Nb4 -0.00256 0.01354 0.00256
Ru1 -0.00067 0.00356 -0.00658
Ru2 -0.00063 0.00241 -0.00684
Ru3 -0.00005 0.01382 0.00291
Ru4 -0.00196 -0.00133 0.00047
Ta1 0.00395 0.01260 0.00563
Ta2 0.00261 -0.02667 0.00160
Ta3 -0.00172 0.01358 0.00627
Ta4 0.00650 -0.02335 0.00311

O14 moved by -0.00475 -0.00580 0.01299; energy -120568.258662
O1 -0.01348 0.03243 0.01636
O2 -0.05643 -0.01013 0.02459
O3 0.00059 -0.00107 0.00022
O4 0.00137 0.00363 0.00516
O5 0.01068 0.00162 -0.00529
O6 -0.00247 0.00131 -0.00291
O7 -0.01293 -0.03784 -0.01413
O8 -0.00012 -0.00071 0.00048
O9 0.00267 -0.00277 0.00803
O10 0.00154 0.00153 0.00303
O11 0.00122 -0.00066 0.00122
O12 -0.01109 0.00858 -0.02086
O13 0.00224 -0.00037 0.00205
O14 0.22621 0.07906 -0.17621
O15 0.00286 -0.00308 0.00854
O16 -0.00137 -0.00288 -0.00261
O17 -0.01204 -0.00483 0.01134
O18 0.00062 -0.02365 0.05434
O19 -0.00081 -0.00816 -0.00363
O20 0.00728 0.00059 -0.00521
O21 -0.01099 0.00880 -0.02136
O22 -0.00078 0.00244 0.00399
O23 -0.05728 -0.01171 0.02379
O24 0.00172 -0.02495 0.05642
O25 -0.01562 -0.03558 -0.01442
O26 -0.00349 0.00137 0.00544
O27 0.00041 0.00189 0.00250
O28 -0.00151 -0.00045 0.00187
O29 -0.00529 -0.00034 0.00340
O30 0.00065 -0.00150 -0.00246
O31 0.00011 0.00348 0.00222
O32 -0.00809 -0.00512 0.00105
O33 0.00010 0.00085 0.00242
O34 -0.01346 0.03448 0.01714
O35 0.00095 0.00012 0.00228
O36 -0.00170 -0.00037 -0.00242
K1 0.00146 0.00218 -0.00193
K2 -0.00159 -0.00076 -0.00120
K3 -0.00381 -0.00168 0.00376
K4 0.00286 -0.00057 0.00158
K5 -0.00101 0.00086 -0.00154
K6 -0.00358 -0.00181 0.00230
K7 -0.00383 -0.00172 0.00419
K8 0.00037 0.00094 -0.00444
K9 0.00334 -0.00051 0.00172
K10 -0.00392 -0.00206 0.00487
K11 0.00095 -0.00077 -0.00375
K12 0.00162 0.00199 -0.00044
Nb1 0.02101 0.00229 0.00233
Nb2 0.00339 -0.00472 -0.00414
Nb3 0.01872 -0.00089 -0.00059
Nb4 -0.00175 -0.01675 -0.01082
Ru1 -0.00838 0.01118 -0.02952
Ru2 -0.00814 0.01018 -0.03003
Ru3 -0.00182 0.01995 0.01275
Ru4 0.00100 -0.00328 -0.00765
Ta1 0.00238 0.01969 0.01600
Ta2 -0.02026 -0.01191 0.03175
Ta3 -0.00441 -0.01690 -0.00752
Ta4 -0.02688 -0.01094 0.03592

O14 moved by 0.00475 0.00580 -0.01299; energy -120568.258705
O1 0.01179 -0.03432 -0.01899
O2 0.05355 0.01089 -0.02544
O3 0.00122 -0.00060 0.00403
O4 0.00121 -0.00273 -0.00251
O5 -0.00645 -0.00099 0.00353
O6 -0.00021 0.00017 0.00180
O7 0.01224 0.03737 0.01465
O8 -0.00205 0.00068 -0.00220
O9 -0.00213 0.00376 -0.00673
O10 0.00019 0.00095 -0.00166
O11 -0.00095 0.00006 -0.00126
O12 0.01385 -0.01176 0.02649
O13 0.00125 -0.00047 -0.00248
O14 -0.22666 -0.07692 0.17375
O15 -0.00219 0.00389 -0.00689
O16 0.00109 0.00676 0.00215
O17 0.00941 0.00465 -0.01060
O18 0.00071 0.02426 -0.05228
O19 0.00125 0.00533 0.00264
O20 -0.00914 -0.00122 0.00369
O21 0.01302 -0.01093 0.02421
O22 -0.00106 -0.00406 -0.00355
O23 0.05803 0.01245 -0.02729
O24 0.00103 0.02377 -0.05407
O25 0.01202 0.03889 0.01438
O26 0.00780 -0.00090 -0.00283
O27 -0.00249 0.00179 -0.00598
O28 0.00125 -0.00571 -0.00150
O29 0.00668 -0.00184 -0.00485
O30 0.00192 -0.00172 0.00161
O31 0.00226 -0.00292 -0.00121
O32 0.00797 0.00575 -0.00132
O33 -0.00289 0.00079 -0.00563
O34 0.01289 -0.03065 -0.01727
O35 -0.00044 -0.00216 -0.00064
O36 0.00014 -0.00027 0.00174
K1 -0.00155 -0.00243 0.00083
K2 -0.00014 -0.00091 -0.00036
K3 0.00320 0.00211 -0.00457
K4 -0.00353 0.00076 -0.00205
K5 0.00035 0.00069 -0.00032
K6 0.00381 0.00166 -0.00458
K7 0.00353 0.00200 -0.00224
K8 -0.00199 0.00195 0.00195
K9 -0.00327 0.00031 -0.00184
K10 0.00386 0.00033 -0.00295
K11 -0.00141 0.00021 0.00214
K12 -0.00089 -0.00209 0.00194
Nb1 -0.02069 -0.00225 0.00105
Nb2 -0.00182 0.00368 0.00692
Nb3 -0.02121 0.00055 -0.00325
Nb4 0.00094 0.01740 0.00570
Ru1 0.00824 -0.00917 0.02698
Ru2 0.00898 -0.01083 0.02779
Ru3 -0.00153 -0.01770 -0.01281
Ru4 -0.00361 0.00372 0.00299
Ta1 -0.00029 -0.02310 -0.01099
Ta2 0.02554 0.01190 -0.03023
Ta3 0.00353 0.01898 0.00885
Ta4 0.02383 0.01019 -0.02844

O15 moved by 0.01500 0.00000 0.00000; energy -120568.259480
O1 -0.00076 -0.00118 -0.00170
O2 -0.00057 -0.00014 0.00126
O3 0.00135 -0.00112 0.00189
O4 0.00086 -0.02086 -0.00136
O5 0.00395 0.00120 -0.00083
O6 -0.00296 0.00000 -0.00276
O7 0.00045 0.00237 0.00386
O8 0.04953 0.00012 -0.00199
O9 0.00263 0.00145 -0.00150
O10 0.00354 0.00075 -0.00060
O11 -0.00889 0.00284 -0.00707
O12 0.00153 -0.00201 0.00389
O13 0.00190 0.01296 0.01308
O14 -0.00030 0.00018 0.00123
O15 -0.14752 0.03712 -0.07968
O16 -0.00039 0.00285 0.00009
O17 0.03697 -0.00098 0.00273
O18 0.00978 -0.01184 0.02896
O19 0.00091 0.01779 0.01738
O20 -0.00293 -0.00023 0.00021
O21 0.01886 -0.01567 0.03421
O22 0.00155 -0.00004 -0.00043
O23 -0.01095 0.00199 -0.00529
O24 0.00415 -0.00021 0.00030
O25 -0.00216 0.00220 0.00019
O26 0.00197 -0.00110 0.00030
O27 -0.00300 0.00131 -0.00436
O28 0.00044 -0.03057 -0.00284
O29 0.00270 -0.00014 -0.00080
O30 0.00400 -0.00145 0.00580
O31 0.00131 -0.00006 0.00006
O32 -0.00197 0.00043 0.00089
O33 -0.00028 0.00182 -0.00222
O34 0.00060 0.00231 0.00281
O35 0.00064 -0.00209 -0.00036
O36 -0.00024 -0.00062 -0.00047
K1 0.00461 -0.00217 -0.00090
K2 0.00270 -0.00002 0.00100
K3 0.00026 0.00016 -0.00160
K4 0.00037 0.00089 -0.00088
K5 0.00322 -0.00068 -0.00003
K6 0.00090 0.00072 -0.00174
K7 -0.00144 0.00107 0.00108
K8 0.00305 0.00244 0.00027
K9 0.00048 -0.00018 -0.00116
K10 -0.00122 -0.00166 0.00000
K11 -0.00157 0.00078 -0.00070
K12 -0.00101 -0.00092 -0.00030
Nb1 0.01957 0.00020 -0.00085
Nb2 0.00456 0.02333 0.01582
Nb3 0.00104 -0.00003 -0.00283
Nb4 -0.00084 -0.00978 -0.01048
Ru1 0.04665 -0.00315 0.00936
Ru2 -0.03522 -0.00827 0.01718
Ru3 -0.00155 -0.01030 -0.00745
Ru4 -0.00393 -0.00038 -0.00140
Ta1 0.00313 -0.00189 0.00188
Ta2 0.00195 -0.00005 0.00044
Ta3 -0.00329 0.00119 0.00201
Ta4 -0.00913 0.00928 -0.02358

O15 moved by -0.01500 0.00000 0.00000; energy -120568.259471
O1 -0.00083 -0.00042 -0.00098
O2 -0.00176 0.00109 -0.00255
O3 0.00048 -0.00055 0.00235
O4 0.00182 0.02174 0.00408
O5 0.00025 -0.00058 -0.00092
O6 0.00024 0.00148 0.00160
O7 -0.00124 -0.00269 -0.00312
O8 -0.05089 -0.00021 0.00039
O9 -0.00215 -0.00044 0.00274
O10 -0.00180 0.00174 0.00197
O11 0.00901 -0.00351 0.00718
O12 0.00168 -0.00116 0.00174
O13 0.00170 -0.01382 -0.01343
O14 -0.00009 0.00195 -0.00375
O15 0.14808 -0.03647 0.08160
O16 0.00014 0.00105 -0.00052
O17 -0.04067 0.00087 -0.00215
O18 -0.00856 0.01309 -0.02833
O19 -0.00063 -0.02068 -0.01850
O20 0.00105 -0.00040 -0.00169
O21 -0.01709 0.01354 -0.03135
O22 -0.00339 -0.00159 0.00087
O23 0.01151 -0.00125 0.00175
O24 -0.00127 -0.00158 0.00345
O25 -0.00133 0.00095 -0.00048
O26 0.00239 0.00158 0.00229
O27 0.00092 0.00239 0.00092
O28 -0.00087 0.02451 0.00315
O29 -0.00129 -0.00203 -0.00067
O30 -0.00145 -0.00178 -0.00665
O31 0.00108 0.00060 0.00095
O32 0.00188 0.00020 -0.00117
O33 -0.00250 -0.00018 -0.00100
O34 -0.00126 0.00126 -0.00288
O35 -0.00017 0.00004 0.00203
O36 -0.00131 -0.00001 -0.00020
K1 -0.00496 0.00218 0.00003
K2 -0.00422 -0.00133 -0.00254
K3 -0.00097 0.00058 0.00067
K4 -0.00104 -0.00071 0.00042
K5 -0.00366 0.00201 -0.00204
K6 -0.00076 -0.00099 -0.00082
K7 0.00122 -0.00067 0.00114
K8 -0.00491 0.00012 -0.00280
K9 -0.00040 -0.00002 0.00105
K10 0.00125 -0.00036 0.00202
K11 0.00111 -0.00132 -0.00090
K12 0.00173 0.00081 0.00180
Nb1 -0.01828 -0.00140 0.00709
Nb2 -0.00297 -0.02438 -0.01305
Nb3 -0.00358 -0.00026 -0.00117
Nb4 0.00008 0.01032 0.00525
Ru1 -0.04706 0.00612 -0.01413
Ru2 0.03584 0.00778 -0.01972
Ru3 -0.00173 0.01268 0.00749
Ru4 0.00131 0.00081 -0.00326
Ta1 -0.00111 -0.00156 0.00310
Ta2 -0.00512 -0.00106 0.00356
Ta3 0.00238 0.00090 -0.00059
Ta4 0.01417 -0.00896 0.02871

O15 moved by -0.00300 0.01470 -0.00002; energy -120568.259477
O1 0.00002 0.00148 -0.00139
O2 -0.00087 0.00142 -0.00335
O3 0.00059 -0.00039 0.00230
O4 -0.00854 0.03985 -0.00240
O5 0.00173 0.00039 -0.00049
O6 -0.00171 0.00483 0.00056
O7 -0.00122 -0.00106 -0.00221
O8 -0.02942 -0.00544 0.00407
O9 0.00070 -0.00139 0.00297
O10 -0.00015 0.00149 0.00182
O11 0.01239 0.00198 -0.01320
O12 0.00151 0.00115 -0.00359
O13 0.00615 -0.00874 0.00580
O14 0.00135 0.00229 -0.00469
O15 0.06605 -0.13746 0.08430
O16 0.00042 0.00001 -0.00117
O17 -0.02154 -0.00486 0.00376
O18 -0.01347 0.00656 -0.02781
O19 0.00332 -0.01286 0.00187
O20 -0.00001 -0.00036 -0.00099
O21 -0.01687 0.01345 -0.03103
O22 -0.00189 -0.00144 0.00090
O23 0.01754 0.00430 -0.01985
O24 0.00235 -0.00298 0.00479
O25 -0.00094 -0.00044 -0.00135
O26 0.00209 0.00334 0.00239
O27 -0.00087 0.00572 0.00044
O28 -0.01164 0.04474 -0.00208
O29 0.00027 -0.00109 -0.00023
O30 0.00090 -0.00173 -0.00134
O31 0.00170 0.00247 0.00063
O32 0.00063 0.00020 -0.00047
O33 -0.00061 0.00212 -0.00098
O34 -0.00109 0.00196 -0.00208
O35 -0.00064 0.00170 0.00217
O36 -0.00124 0.00011 -0.00021
K1 -0.00341 0.00414 -0.00006
K2 0.00035 0.00397 -0.00225
K3 -0.00069 0.00092 0.00069
K4 -0.00080 -0.00153 0.00115
K5 -0.00202 0.00400 -0.00216
K6 -0.00055 -0.00164 -0.00019
K7 0.00133 -0.00074 0.00117
K8 -0.00182 0.00429 -0.00322
K9 -0.00008 0.00042 0.00118
K10 0.00060 -0.00022 0.00144
K11 0.00113 -0.00130 -0.00089
K12 0.00105 0.00087 0.00117
Nb1 0.00293 0.02452 0.00674
Nb2 0.00101 -0.04442 -0.01838
Nb3 -0.01087 -0.00218 0.00495
Nb4 -0.00053 0.00283 -0.00140
Ru1 -0.01160 0.04840 -0.01278
Ru2 0.01957 0.00735 -0.01480
Ru3 -0.00156 0.00480 0.00202
Ru4 -0.00069 -0.00199 -0.00333
Ta1 0.00034 0.00007 0.00311
Ta2 -0.01423 -0.00264 0.00999
Ta3 -0.00045 -0.00226 -0.00057
Ta4 0.01399 -0.00898 0.02858

O15 moved by 0.00300 -0.01470 0.00002; energy -120568.259466
O1 -0.00162 -0.00310 -0.00129
O2 -0.00146 -0.00049 0.00210
O3 0.00123 -0.00129 0.00193
O4 0.01079 -0.03800 0.00478
O5 0.00248 0.00022 -0.00127
O6 -0.00091 -0.00347 -0.00154
O7 0.00044 0.00074 0.00296
O8 0.02725 0.00554 -0.00590
O9 -0.00011 0.00234 -0.00160
O10 0.00189 0.00091 -0.00049
O11 -0.01213 -0.00271 0.01324
O12 0.00171 -0.00435 0.00929
O13 -0.00264 0.00801 -0.00612
O14 -0.00174 -0.00015 0.00216
O15 -0.06532 0.13837 -0.08254
O16 -0.00067 0.00389 0.00075
O17 0.01886 0.00457 -0.00292
O18 0.01468 -0.00538 0.02843
O19 -0.00300 0.00960 -0.00328
O20 -0.00187 -0.00026 -0.00050
O21 0.01851 -0.01572 0.03388
O22 0.00006 -0.00009 -0.00042
O23 -0.01737 -0.00361 0.01667
O24 0.00039 0.00128 -0.00123
O25 -0.00257 0.00360 0.00106
O26 0.00218 -0.00288 0.00024
O27 -0.00130 -0.00191 -0.00400
O28 0.01163 -0.05166 0.00269
O29 0.00113 -0.00107 -0.00123
O30 0.00163 -0.00150 0.00043
O31 0.00070 -0.00192 0.00039
O32 -0.00072 0.00042 0.00019
O33 -0.00217 -0.00047 -0.00225
O34 0.00042 0.00160 0.00199
O35 0.00121 -0.00372 -0.00055
O36 -0.00030 -0.00074 -0.00045
K1 0.00304 -0.00417 -0.00082
K2 -0.00183 -0.00532 0.00068
K3 -0.00001 -0.00018 -0.00161
K4 0.00014 0.00172 -0.00162
K5 0.00159 -0.00263 0.00009
K6 0.00068 0.00137 -0.00236
K7 -0.00157 0.00113 0.00106
K8 -0.00002 -0.00168 0.00074
K9 0.00015 -0.00063 -0.00129
K10 -0.00058 -0.00180 0.00059
K11 -0.00157 0.00078 -0.00072
K12 -0.00033 -0.00099 0.00031
Nb1 -0.00124 -0.02498 -0.00071
Nb2 0.00054 0.04333 0.02110
Nb3 0.00823 0.00195 -0.00908
Nb4 -0.00014 -0.00237 -0.00372
Ru1 0.01065 -0.04617 0.00834
Ru2 -0.01894 -0.00788 0.01230
Ru3 -0.00176 -0.00218 -0.00195
Ru4 -0.00198 0.00234 -0.00133
Ta1 0.00167 -0.00353 0.00186
Ta2 0.01132 0.00152 -0.00595
Ta3 -0.00040 0.00443 0.00201
Ta4 -0.00894 0.00935 -0.02348

O15 moved by -0.00475 -0.00580 0.01299; energy -120568.258949
O1 -0.00238 -0.00470 -0.00177
O2 -0.00281 -0.00146 0.00462
O3 0.00045 -0.00067 0.00343
O4 0.00739 -0.03167 -0.00628
O5 0.00424 0.00122 -0.00171
O6 -0.00236 -0.00005 -0.00487
O7 0.00107 0.00385 0.00593
O8 0.02595 0.00600 -0.01498
O9 -0.00254 0.00245 -0.00378
O10 0.00135 -0.00052 -0.00202
O11 -0.02187 -0.01557 0.03339
O12 0.00201 -0.00793 0.01754
O13 0.00837 0.02181 0.01747
O14 -0.00362 -0.00122 0.00481
O15 -0.03676 0.09943 -0.22110
O16 -0.00180 0.00551 0.00332
O17 0.01667 0.00547 -0.01217
O18 0.02713 -0.01642 0.03962
O19 0.00842 0.03076 0.02431
O20 -0.00379 0.00048 0.00218
O21 0.02853 -0.02391 0.05277
O22 -0.00042 -0.00040 -0.00132
O23 -0.03226 -0.01861 0.04078
O24 -0.00323 0.00218 -0.00522
O25 -0.00385 0.00514 0.00368
O26 0.00265 -0.00188 -0.00112
O27 -0.00248 0.00140 -0.00680
O28 0.00875 -0.04521 -0.00877
O29 0.00270 -0.00006 -0.00139
O30 0.00574 -0.00142 0.00963
O31 0.00021 -0.00335 0.00002
O32 -0.00263 0.00108 0.00273
O33 -0.00265 0.00030 -0.00386
O34 0.00123 0.00302 0.00470
O35 0.00168 -0.00276 -0.00174
O36 -0.00096 -0.00016 0.00124
K1 0.00028 -0.00159 0.00454
K2 -0.00246 -0.00441 0.00362
K3 0.00005 -0.00029 -0.00355
K4 0.00014 0.00236 -0.00203
K5 -0.00166 0.00032 0.00464
K6 0.00071 0.00206 -0.00273
K7 -0.00160 0.00101 0.00171
K8 -0.00015 -0.00041 0.00368
K9 0.00019 -0.00064 -0.00325
K10 -0.00130 -0.00183 0.00024
K11 -0.00163 0.00091 -0.00016
K12 -0.00103 -0.00121 -0.00028
Nb1 -0.01722 -0.01071 0.02249
Nb2 0.00148 0.03636 0.02716
Nb3 0.01971 0.00665 -0.01768
Nb4 -0.00295 -0.01612 -0.01447
Ru1 -0.01302 -0.02038 0.04961
Ru2 -0.01719 -0.00765 0.01849
Ru3 -0.00328 -0.01744 -0.01122
Ru4 -0.00204 0.00168 0.00030
Ta1 0.00523 -0.00603 -0.00553
Ta2 0.02577 0.00618 -0.01438
Ta3 -0.00071 0.00453 0.00493
Ta4 -0.01545 0.01449 -0.03937

O15 moved by 0.00475 0.00580 -0.01299; energy -120568.258936
O1 0.00077 0.00302 -0.00098
O2 0.00047 0.00239 -0.00584
O3 0.00138 -0.00101 0.00077
O4 -0.00484 0.03262 0.00915
O5 0.00001 -0.00061 -0.00009
O6 -0.00037 0.00151 0.00369
O7 -0.00186 -0.00423 -0.00521
O8 -0.02860 -0.00592 0.01303
O9 0.00318 -0.00155 0.00530
O10 0.00039 0.00291 0.00334
O11 0.02266 0.01539 -0.03436
O12 0.00121 0.00473 -0.01183
O13 -0.00492 -0.02282 -0.01778
O14 0.00323 0.00335 -0.00736
O15 0.03792 -0.09879 0.22307
O16 0.00156 -0.00167 -0.00375
O17 -0.01910 -0.00576 0.01315
O18 -0.02610 0.01777 -0.03924
O19 -0.00799 -0.03333 -0.02542
O20 0.00193 -0.00110 -0.00365
O21 -0.02681 0.02154 -0.04936
O22 -0.00141 -0.00112 0.00180
O23 0.03180 0.01877 -0.04301
O24 0.00587 -0.00382 0.00863
O25 0.00033 -0.00192 -0.00396
O26 0.00167 0.00233 0.00372
O27 0.00040 0.00231 0.00337
O28 -0.00901 0.03891 0.00883
O29 -0.00134 -0.00210 -0.00002
O30 -0.00318 -0.00180 -0.01045
O31 0.00220 0.00398 0.00107
O32 0.00252 -0.00046 -0.00301
O33 -0.00014 0.00134 0.00062
O34 -0.00190 0.00062 -0.00473
O35 -0.00117 0.00072 0.00339
O36 -0.00057 -0.00047 -0.00185
K1 -0.00056 0.00154 -0.00541
K2 0.00095 0.00305 -0.00517
K3 -0.00075 0.00105 0.00264
K4 -0.00081 -0.00215 0.00158
K5 0.00122 0.00103 -0.00673
K6 -0.00057 -0.00237 0.00014
K7 0.00137 -0.00062 0.00055
K8 -0.00166 0.00302 -0.00617
K9 -0.00012 0.00041 0.00312
K10 0.00132 -0.00019 0.00180
K11 0.00116 -0.00145 -0.00148
K12 0.00175 0.00110 0.00173
Nb1 0.02171 0.00821 -0.01327
Nb2 0.00013 -0.03734 -0.02434
Nb3 -0.02270 -0.00690 0.01356
Nb4 0.00218 0.01662 0.00917
Ru1 0.00892 0.02488 -0.05786
Ru2 0.01802 0.00715 -0.02109
Ru3 -0.00001 0.01979 0.01129
Ru4 -0.00059 -0.00136 -0.00504
Ta1 -0.00318 0.00258 0.01049
Ta2 -0.02830 -0.00730 0.01844
Ta3 -0.00022 -0.00233 -0.00341
Ta4 0.02055 -0.01417 0.04446

O16 moved by 0.01500 0.00000 0.00000; energy -120568.259861
O1 -0.00079 -0.00106 -0.00003
O2 0.01247 0.02097 -0.00120
O3 0.00119 0.00308 0.01408
O4 0.00233 -0.00194 -0.00049
O5 0.00538 0.00098 -0.00135
O6 -0.00168 0.00126 -0.00241
O7 0.00224 0.00060 0.00000
O8 -0.00086 -0.00022 -0.00116
O9 0.00098 0.00428 0.01303
O10 0.00159 0.00313 0.00271
O11 0.01504 -0.01122 -0.01520
O12 0.00123 -0.01386 0.00738
O13 0.00439 0.00025 -0.00069
O14 0.00257 0.00126 -0.00162
O15 0.00005 0.00092 -0.00102
O16 -0.09626 0.00078 -0.00106
O17 0.00199 0.00064 -0.00024
O18 0.00378 -0.00001 0.00202
O19 0.00128 -0.00387 -0.00233
O20 0.01357 0.01929 -0.00216
O21 0.00102 -0.00033 0.00020
O22 -0.00122 -0.00089 0.00121
O23 -0.00095 -0.00007 -0.00130
O24 0.00222 -0.00146 0.00351
O25 0.00113 -0.00047 -0.00049
O26 0.00210 -0.00007 0.00121
O27 -0.00089 0.00260 -0.00305
O28 -0.00009 -0.00328 -0.00100
O29 0.00342 -0.00089 -0.00121
O30 0.00448 -0.00231 0.00144
O31 0.00177 -0.00183 0.00008
O32 0.01420 -0.01081 -0.01509
O33 -0.00054 0.00027 0.00007
O34 0.00243 0.00739 0.00134
O35 -0.00082 -0.00135 0.00100
O36 -0.00055 -0.01187 0.00457
K1 0.00044 -0.00004 -0.00017
K2 -0.00040 -0.00067 -0.00034
K3 0.00193 0.00027 -0.00043
K4 0.00233 0.00020 -0.00029
K5 0.00224 0.00093 -0.00117
K6 0.00030 0.00018 -0.00105
K7 -0.00034 0.00012 0.00110
K8 -0.00104 0.00140 -0.00126
K9 0.00033 0.00021 0.00008
K10 -0.00057 -0.00145 0.00039
K11 -0.00076 -0.00071 -0.00138
K12 0.00295 -0.00008 0.00083
Nb1 0.00157 0.00115 0.00501
Nb2 0.00255 0.00061 0.00456
Nb3 0.02692 0.00118 -0.00115
Nb4 -0.01373 -0.00433 0.00012
Ru1 -0.01170 -0.00050 0.00351
Ru2 -0.00335 0.00013 -0.00640
Ru3 -0.01277 -0.00010 0.00425
Ru4 -0.00188 0.00307 -0.00653
Ta1 0.02447 -0.00095 0.00327
Ta2 -0.00310 0.00268 -0.00326
Ta3 -0.00431 0.00135 -0.00547
Ta4 -0.01029 -0.00456 0.00503

O16 moved by -0.01500 0.00000 0.00000; energy -120568.259864
O1 -0.00080 -0.00051 -0.00264
O2 -0.01473 -0.01966 -0.00001
O3 0.00075 -0.00479 -0.00979
O4 0.00022 0.00283 0.00315
O5 -0.00111 -0.00036 -0.00045
O6 -0.00104 0.00023 0.00125
O7 -0.00305 -0.00089 0.00074
O8 -0.00116 0.00022 -0.00064
O9 -0.00051 -0.00329 -0.01173
O10 0.00016 -0.00072 -0.00138
O11 -0.01504 0.01081 0.01548
O12 0.00209 0.01065 -0.00162
O13 -0.00089 -0.00105 0.00032
O14 -0.00290 0.00091 -0.00093
O15 0.00058 -0.00008 0.00261
O16 0.09608 0.00313 0.00068
O17 -0.00467 -0.00083 0.00102
O18 -0.00242 0.00115 -0.00110
O19 -0.00085 0.00096 0.00127
O20 -0.01554 -0.02028 0.00065
O21 0.00054 -0.00175 0.00255
O22 -0.00063 -0.00072 -0.00077
O23 0.00109 0.00062 -0.00177
O24 0.00054 -0.00024 0.00008
O25 -0.00462 0.00416 0.00046
O26 0.00221 0.00053 0.00139
O27 -0.00119 0.00108 -0.00039
O28 -0.00019 -0.00287 0.00135
O29 -0.00210 -0.00132 -0.00020
O30 -0.00192 -0.00094 -0.00228
O31 0.00062 0.00187 0.00072
O32 -0.01418 0.01121 0.01456
O33 -0.00226 0.00137 -0.00333
O34 -0.00310 -0.00382 -0.00140
O35 0.00136 -0.00069 0.00063
O36 -0.00109 0.01123 -0.00527
K1 -0.00050 -0.00019 -0.00093
K2 -0.00135 -0.00099 -0.00119
K3 -0.00330 0.00055 -0.00070
K4 -0.00298 0.00002 -0.00024
K5 -0.00291 0.00058 -0.00063
K6 -0.00020 -0.00046 -0.00150
K7 0.00010 0.00027 0.00115
K8 -0.00057 0.00147 -0.00124
K9 -0.00022 -0.00041 -0.00021
K10 0.00056 -0.00057 0.00164
K11 0.00032 0.00018 -0.00024
K12 -0.00159 -0.00013 0.00084
Nb1 -0.00108 -0.00120 -0.00134
Nb2 -0.00099 -0.00162 -0.00174
Nb3 -0.02949 -0.00261 -0.00353
Nb4 0.01307 0.00495 -0.00541
Ru1 0.01191 0.00241 -0.00593
Ru2 0.00394 -0.00065 0.00397
Ru3 0.00941 0.00240 -0.00419
Ru4 -0.00070 -0.00250 0.00196
Ta1 -0.02252 -0.00136 0.00219
Ta2 0.00021 -0.00398 0.00712
Ta3 0.00335 0.00082 0.00694
Ta4 0.01526 0.00485 0.00005

O16 moved by -0.00300 0.01470 -0.00002; energy -120568.258307
O1 -0.00134 -0.00294 -0.00275
O2 0.04353 0.02325 -0.01244
O3 0.01716 -0.00595 0.03627
O4 -0.00070 0.00654 0.00561
O5 -0.00066 -0.00110 0.00199
O6 -0.00020 -0.00123 0.00383
O7 -0.00014 -0.01143 -0.00475
O8 -0.00504 -0.00098 0.00226
O9 0.01742 -0.00770 0.03501
O10 0.00229 0.00975 0.00907
O11 -0.04106 0.00268 0.02623
O12 -0.02478 0.04450 -0.03442
O13 0.00202 -0.01167 -0.00556
O14 0.00228 0.00427 -0.00405
O15 0.00125 -0.00144 0.00473
O16 0.01789 -0.30838 -0.09396
O17 -0.00429 -0.00172 0.00254
O18 0.00077 0.00025 -0.00041
O19 -0.00188 0.00543 0.00419
O20 0.04396 0.02429 -0.01283
O21 0.00069 0.00079 -0.00164
O22 -0.00146 -0.00016 -0.00009
O23 -0.00104 0.00301 -0.00171
O24 0.00306 -0.00075 0.00591
O25 -0.00373 0.07760 0.02929
O26 -0.00023 -0.00036 0.00435
O27 -0.00117 0.00397 -0.00518
O28 -0.00041 -0.00380 -0.00032
O29 0.00388 0.00138 -0.00378
O30 0.00117 -0.00160 -0.00131
O31 -0.00010 0.06960 0.02807
O32 -0.04220 0.00525 0.02687
O33 -0.00108 0.00144 -0.00007
O34 0.00484 0.01429 0.00157
O35 -0.00058 0.00098 0.00041
O36 -0.02872 0.04524 -0.04063
K1 0.00030 -0.00105 -0.00379
K2 -0.00048 -0.00183 -0.00341
K3 -0.00193 0.00712 0.00121
K4 -0.00045 0.00692 0.00070
K5 -0.00071 0.00654 0.00145
K6 0.00120 -0.00506 -0.00024
K7 -0.00007 0.00106 0.00102
K8 -0.00102 0.00213 -0.00116
K9 0.00127 -0.00509 0.00101
K10 -0.00173 -0.00285 -0.00082
K11 -0.00159 -0.00202 -0.00225
K12 0.00076 0.00598 0.00314
Nb1 0.00255 -0.00409 -0.00279
Nb2 0.00186 -0.00456 -0.00254
Nb3 -0.00496 0.04375 0.00282
Nb4 -0.02508 -0.00485 0.01297
Ru1 0.01984 0.01034 -0.01052
Ru2 -0.00512 0.00652 -0.01949
Ru3 0.01861 0.00974 -0.01068
Ru4 0.01049 -0.03096 0.01339
Ta1 0.00182 0.00979 0.00339
Ta2 0.01125 -0.03423 0.01747
Ta3 -0.00730 0.00728 -0.02049
Ta4 -0.02094 -0.00388 0.01731

O16 moved by 0.00300 -0.01470 0.00002; energy -120568.258251
O1 -0.00024 0.00114 0.00002
O2 -0.04532 -0.02246 0.01094
O3 -0.01540 0.00473 -0.03199
O4 0.00326 -0.00571 -0.00298
O5 0.00493 0.00174 -0.00374
O6 -0.00254 0.00273 -0.00495
O7 -0.00063 0.01112 0.00553
O8 0.00296 0.00097 -0.00407
O9 -0.01682 0.00824 -0.03381
O10 -0.00055 -0.00733 -0.00775
O11 0.04084 -0.00361 -0.02605
O12 0.02751 -0.04705 0.03935
O13 0.00146 0.01095 0.00516
O14 -0.00276 -0.00221 0.00155
O15 -0.00061 0.00227 -0.00318
O16 -0.01825 0.31194 0.09334
O17 0.00165 0.00154 -0.00183
O18 0.00058 0.00083 0.00130
O19 0.00230 -0.00830 -0.00523
O20 -0.04642 -0.02487 0.01157
O21 0.00086 -0.00290 0.00441
O22 -0.00038 -0.00110 0.00065
O23 0.00135 -0.00248 -0.00146
O24 -0.00038 -0.00092 -0.00247
O25 0.00027 -0.07566 -0.03000
O26 0.00459 0.00084 -0.00173
O27 -0.00090 -0.00026 0.00173
O28 0.00012 -0.00235 0.00068
O29 -0.00242 -0.00350 0.00230
O30 0.00139 -0.00158 0.00050
O31 0.00249 -0.06816 -0.02670
O32 0.04258 -0.00435 -0.02738
O33 -0.00164 0.00016 -0.00306
O34 -0.00550 -0.01073 -0.00163
O35 0.00097 -0.00301 0.00129
O36 0.02773 -0.04660 0.04085
K1 -0.00039 0.00080 0.00271
K2 -0.00126 0.00019 0.00187
K3 0.00094 -0.00635 -0.00222
K4 -0.00012 -0.00660 -0.00142
K5 -0.00004 -0.00515 -0.00305
K6 -0.00103 0.00479 -0.00235
K7 -0.00015 -0.00065 0.00121
K8 -0.00061 0.00073 -0.00133
K9 -0.00122 0.00487 -0.00113
K10 0.00177 0.00082 0.00285
K11 0.00113 0.00151 0.00064
K12 0.00024 -0.00617 -0.00158
Nb1 -0.00213 0.00406 0.00652
Nb2 -0.00020 0.00356 0.00529
Nb3 0.00254 -0.03214 -0.00077
Nb4 0.02434 0.00529 -0.01823
Ru1 -0.01971 -0.00839 0.00825
Ru2 0.00580 -0.00721 0.01723
Ru3 -0.02199 -0.00753 0.01064
Ru4 -0.01326 0.03113 -0.01849
Ta1 -0.00003 -0.02428 -0.00425
Ta2 -0.01397 0.03337 -0.01308
Ta3 0.00628 -0.00503 0.02181
Ta4 0.02599 0.00436 -0.01227

O16 moved by -0.00475 -0.00580 0.01299; energy -120568.259840
O1 0.00047 -0.00084 0.00047
O2 -0.01401 -0.01403 -0.00474
O3 0.00975 0.00739 0.01752
O4 0.00038 0.00264 0.00313
O5 0.00148 0.00031 0.00017
O6 -0.00130 0.00039 0.00207
O7 -0.00198 -0.00038 0.00014
O8 -0.00265 -0.00006 0.00143
O9 0.00900 0.00876 0.01565
O10 0.00166 0.00583 0.00498
O11 -0.01265 0.01003 0.00781
O12 0.01012 -0.01880 0.00533
O13 0.00028 -0.00075 -0.00061
O14 0.00001 0.00044 -0.00126
O15 0.00030 0.00017 0.00322
O16 0.03003 0.04174 -0.08392
O17 -0.00200 -0.00017 0.00111
O18 -0.00151 0.00164 -0.00241
O19 -0.00079 0.00096 0.00146
O20 -0.01342 -0.01403 -0.00460
O21 0.00044 -0.00233 0.00288
O22 0.00011 -0.00095 0.00102
O23 -0.00106 -0.00078 0.00031
O24 0.00347 -0.00229 0.00578
O25 -0.00220 -0.00163 0.00201
O26 0.00075 0.00023 0.00386
O27 -0.00139 0.00066 -0.00055
O28 -0.00109 -0.00343 0.00321
O29 0.00069 -0.00158 -0.00091
O30 -0.00096 -0.00046 -0.00333
O31 0.00140 -0.00326 -0.00006
O32 -0.01351 0.01047 0.00804
O33 0.00045 -0.00039 0.00192
O34 -0.00218 -0.00353 -0.00183
O35 -0.00055 -0.00193 0.00220
O36 0.00742 -0.01613 0.00258
K1 0.00001 -0.00061 -0.00161
K2 -0.00074 -0.00128 -0.00166
K3 -0.00113 -0.00068 0.00201
K4 -0.00098 -0.00082 0.00152
K5 -0.00173 -0.00097 0.00292
K6 -0.00008 0.00048 -0.00046
K7 -0.00010 0.00049 0.00032
K8 -0.00083 0.00168 -0.00196
K9 0.00010 0.00058 0.00067
K10 -0.00012 -0.00124 0.00129
K11 -0.00031 -0.00039 -0.00030
K12 -0.00008 -0.00110 0.00322
Nb1 0.00239 -0.00001 -0.00483
Nb2 0.00241 -0.00024 -0.00481
Nb3 -0.01013 -0.00941 0.02533
Nb4 0.00798 0.00411 -0.00151
Ru1 0.00766 0.00072 -0.00361
Ru2 -0.00341 0.00030 -0.01086
Ru3 0.00634 0.00076 -0.00299
Ru4 -0.00575 0.00445 -0.00707
Ta1 -0.00609 -0.01043 0.02460
Ta2 -0.00667 0.00451 -0.00613
Ta3 -0.00495 0.00095 -0.01137
Ta4 0.01121 0.00424 0.00321

O16 moved by 0.00475 0.00580 -0.01299; energy -120568.259867
O1 -0.00208 -0.00073 -0.00313
O2 0.01172 0.01510 0.00365
O3 -0.00801 -0.00923 -0.01335
O4 0.00219 -0.00179 -0.00049
O5 0.00276 0.00032 -0.00194
O6 -0.00140 0.00107 -0.00321
O7 0.00120 0.00008 0.00063
O8 0.00064 0.00007 -0.00321
O9 -0.00832 -0.00765 -0.01423
O10 0.00009 -0.00342 -0.00365
O11 0.01273 -0.01051 -0.00778
O12 -0.00701 0.01577 0.00046
O13 0.00319 -0.00003 0.00021
O14 -0.00037 0.00171 -0.00127
O15 0.00031 0.00069 -0.00164
O16 -0.03028 -0.03780 0.08345
O17 -0.00065 -0.00002 -0.00036
O18 0.00286 -0.00052 0.00331
O19 0.00121 -0.00382 -0.00249
O20 0.01149 0.01327 0.00297
O21 0.00114 0.00026 -0.00010
O22 -0.00193 -0.00067 -0.00059
O23 0.00121 0.00135 -0.00339
O24 -0.00071 0.00059 -0.00219
O25 -0.00130 0.00534 -0.00204
O26 0.00356 0.00023 -0.00127
O27 -0.00071 0.00302 -0.00292
O28 0.00080 -0.00272 -0.00286
O29 0.00067 -0.00060 -0.00054
O30 0.00352 -0.00276 0.00251
O31 0.00099 0.00328 0.00085
O32 0.01347 -0.01001 -0.00833
O33 -0.00324 0.00203 -0.00518
O34 0.00151 0.00710 0.00177
O35 0.00109 -0.00013 -0.00057
O36 -0.00885 0.01534 -0.00330
K1 -0.00008 0.00038 0.00051
K2 -0.00100 -0.00038 0.00013
K3 0.00043 0.00140 -0.00293
K4 0.00055 0.00130 -0.00263
K5 0.00081 0.00218 -0.00407
K6 0.00019 -0.00076 -0.00209
K7 -0.00014 -0.00009 0.00191
K8 -0.00077 0.00118 -0.00053
K9 0.00000 -0.00079 -0.00081
K10 0.00012 -0.00078 0.00073
K11 -0.00013 -0.00014 -0.00131
K12 0.00080 0.00099 -0.00175
Nb1 -0.00190 -0.00011 0.00847
Nb2 -0.00086 -0.00069 0.00765
Nb3 0.00754 0.00799 -0.03002
Nb4 -0.00868 -0.00354 -0.00371
Ru1 -0.00749 0.00118 0.00129
Ru2 0.00394 -0.00080 0.00841
Ru3 -0.00968 0.00154 0.00296
Ru4 0.00310 -0.00386 0.00249
Ta1 0.00807 0.00812 -0.01918
Ta2 0.00385 -0.00583 0.01001
Ta3 0.00408 0.00121 0.01287
Ta4 -0.00621 -0.00391 0.00180

O17 moved by 0.01500 0.00000 0.00000; energy -120568.258513
O1 -0.00178 -0.00148 -0.00323
O2 -0.00026 0.00067 -0.00058
O3 -0.00080 -0.00078 -0.00143
O4 0.01074 0.03619 0.01133
O5 0.00832 -0.00047 -0.00516
O6 0.00028 0.00111 0.00175
O7 -0.00059 -0.00250 -0.00231
O8 0.05868 0.01170 -0.02815
O9 0.03815 -0.01178 0.02833
O10 0.01048 -0.02406 -0.01743
O11 0.06497 0.01354 -0.02908
O12 0.00140 0.00087 -0.00236
O13 0.01026 -0.03017 -0.01982
O14 0.00648 0.00448 -0.00968
O15 0.03934 -0.01233 0.03018
O16 0.00324 -0.00049 -0.00087
O17 -0.27510 -0.03721 0.07946
O18 -0.00848 0.01087 -0.02304
O19 0.00293 -0.00410 -0.00131
O20 0.00496 -0.00163 -0.00478
O21 0.00035 0.00117 -0.00383
O22 0.00865 0.03255 0.00883
O23 0.00089 0.00015 -0.00161
O24 -0.00671 0.00928 -0.02080
O25 -0.00174 -0.00072 -0.00273
O26 -0.00769 -0.00138 0.00577
O27 -0.00090 0.00140 -0.00057
O28 0.00278 0.00138 0.00300
O29 -0.01096 -0.00419 0.00431
O30 -0.00069 -0.00149 -0.00389
O31 0.00364 0.00909 0.00521
O32 0.00015 -0.00011 0.00005
O33 -0.00185 0.00102 -0.00184
O34 -0.00145 0.00126 -0.00165
O35 0.01085 0.00506 -0.00139
O36 0.00176 -0.00087 0.00376
K1 0.00508 0.00123 -0.00069
K2 -0.00570 -0.00060 -0.00239
K3 -0.00089 0.00083 0.00288
K4 0.00008 0.00001 -0.00002
K5 -0.00517 0.00153 -0.00271
K6 -0.00103 -0.00261 0.00005
K7 -0.00095 -0.00194 0.00261
K8 0.00453 0.00064 -0.00253
K9 0.00056 -0.00018 -0.00017
K10 -0.00059 -0.00052 0.00417
K11 0.00511 -0.00076 -0.00221
K12 0.00544 0.00146 0.00042
Nb1 -0.03978 0.00464 -0.00922
Nb2 -0.00236 -0.02456 -0.01133
Nb3 -0.04380 -0.00036 -0.01264
Nb4 0.00644 0.02212 0.00649
Ru1 0.05470 0.00507 -0.01206
Ru2 0.03878 -0.00126 -0.00504
Ru3 -0.00516 0.00268 0.00346
Ru4 -0.00150 -0.01959 -0.01444
Ta1 -0.00376 0.00100 0.00461
Ta2 0.00589 -0.00727 0.02211
Ta3 0.00339 0.01923 0.01099
Ta4 0.01038 -0.00682 0.02322

O17 moved by -0.01500 0.00000 0.00000; energy -120568.258555
O1 0.00019 -0.00010 0.00051
O2 -0.00180 0.00029 -0.00072
O3 0.00264 -0.00090 0.00562
O4 -0.00844 -0.03508 -0.00853
O5 -0.00409 0.00110 0.00339
O6 -0.00302 0.00035 -0.00289
O7 -0.00019 0.00220 0.00311
O8 -0.06217 -0.01197 0.02702
O9 -0.03801 0.01293 -0.02740
O10 -0.00850 0.02687 0.01892
O11 -0.06330 -0.01385 0.02844
O12 0.00177 -0.00399 0.00788
O13 -0.00704 0.02905 0.01934
O14 -0.00687 -0.00235 0.00715
O15 -0.03827 0.01298 -0.02816
O16 -0.00342 0.00423 0.00035
O17 0.27194 0.03701 -0.07841
O18 0.00936 -0.00992 0.02433
O19 -0.00258 0.00140 0.00037
O20 -0.00684 0.00099 0.00329
O21 0.00127 -0.00333 0.00678
O22 -0.01025 -0.03444 -0.00854
O23 -0.00096 0.00038 -0.00145
O24 0.00989 -0.01082 0.02398
O25 -0.00177 0.00388 0.00240
O26 0.01197 0.00182 -0.00319
O27 -0.00124 0.00228 -0.00288
O28 -0.00314 -0.00765 -0.00268
O29 0.01239 0.00206 -0.00574
O30 0.00323 -0.00172 0.00309
O31 -0.00117 -0.00842 -0.00415
O32 -0.00026 0.00074 -0.00032
O33 -0.00088 0.00062 -0.00138
O34 0.00079 0.00225 0.00162
O35 -0.01036 -0.00711 0.00304
O36 -0.00328 0.00027 -0.00443
K1 -0.00504 -0.00133 -0.00008
K2 0.00398 -0.00110 0.00083
K3 0.00022 -0.00009 -0.00377
K4 -0.00075 0.00021 -0.00043
K5 0.00451 0.00006 0.00086
K6 0.00120 0.00231 -0.00262
K7 0.00069 0.00236 -0.00038
K8 -0.00604 0.00191 0.00014
K9 -0.00049 -0.00005 0.00004
K10 0.00058 -0.00151 -0.00217
K11 -0.00571 0.00055 0.00050
K12 -0.00484 -0.00173 0.00075
Nb1 0.04085 -0.00455 0.01244
Nb2 0.00413 0.02369 0.01414
Nb3 0.04054 -0.00006 0.00898
Nb4 -0.00712 -0.02149 -0.01176
Ru1 -0.04228 -0.00051 0.00385
Ru2 -0.04991 -0.00189 0.00810
Ru3 0.00190 -0.00048 -0.00356
Ru4 -0.00126 0.01986 0.00975
Ta1 0.00577 -0.00436 0.00046
Ta2 -0.00852 0.00603 -0.01782
Ta3 -0.00441 -0.01715 -0.00952
Ta4 -0.00556 0.00729 -0.01847

O17 moved by -0.00300 0.01470 -0.00002; energy -120568.259843
O1 -0.00088 0.00102 -0.00130
O2 -0.00171 0.00005 -0.00144
O3 0.00124 -0.00083 0.00339
O4 0.01517 0.01299 0.00107
O5 0.00018 0.00091 0.00046
O6 -0.00081 0.00090 0.00038
O7 -0.00062 -0.00041 0.00041
O8 -0.00147 -0.00671 -0.00041
O9 -0.00857 -0.00167 -0.00147
O10 -0.01240 0.00759 0.01246
O11 0.00091 -0.00677 -0.00017
O12 0.00110 -0.00122 0.00186
O13 -0.01103 0.00651 0.01161
O14 0.00135 0.00199 -0.00318
O15 -0.00839 -0.00192 -0.00122
O16 -0.00008 0.00093 -0.00057
O17 0.01700 -0.09744 0.00123
O18 0.00498 0.00137 -0.00863
O19 0.00033 -0.00234 -0.00085
O20 -0.00284 0.00027 0.00064
O21 0.00029 -0.00067 0.00041
O22 0.01181 0.01119 0.00012
O23 -0.00043 -0.00023 -0.00232
O24 0.00553 -0.00010 -0.00693
O25 -0.00198 0.00128 -0.00006
O26 0.00203 0.00250 0.00181
O27 -0.00192 0.00420 -0.00285
O28 -0.00056 -0.00164 0.00025
O29 0.00082 0.00103 -0.00037
O30 0.00181 -0.00175 0.00104
O31 0.00047 0.00236 0.00104
O32 -0.00027 0.00037 0.00076
O33 -0.00233 0.00312 -0.00277
O34 -0.00051 0.00382 0.00013
O35 0.00361 0.00143 -0.00014
O36 -0.00033 -0.00007 0.00048
K1 0.00005 0.00220 0.00057
K2 -0.00058 -0.00073 -0.00086
K3 -0.00038 0.00074 -0.00075
K4 -0.00027 -0.00008 -0.00018
K5 -0.00001 0.00095 -0.00100
K6 -0.00031 -0.00062 -0.00085
K7 -0.00049 -0.00021 0.00152
K8 -0.00238 0.00683 -0.00243
K9 0.00013 -0.00027 -0.00006
K10 -0.00001 -0.00066 0.00067
K11 -0.00188 0.00497 -0.00205
K12 0.00054 0.00241 0.00208
Nb1 0.00323 -0.00023 0.00489
Nb2 -0.00113 -0.01018 -0.00067
Nb3 0.00158 -0.00097 0.00116
Nb4 0.00095 -0.00852 -0.00667
Ru1 -0.00761 0.04001 -0.00225
Ru2 -0.00529 0.03928 -0.00341
Ru3 -0.00111 0.00225 -0.00201
Ru4 -0.00186 -0.00737 -0.00399
Ta1 0.00169 -0.00043 0.00034
Ta2 -0.00073 -0.00219 0.00654
Ta3 0.00113 -0.00751 -0.00259
Ta4 0.00324 -0.00175 0.00713

O17 moved by 0.00300 -0.01470 0.00002; energy -120568.259838
O1 -0.00072 -0.00268 -0.00138
O2 -0.00062 0.00088 0.00018
O3 0.00058 -0.00085 0.00084
O4 -0.01248 -0.01225 0.00149
O5 0.00406 -0.00030 -0.00224
O6 -0.00190 0.00057 -0.00153
O7 -0.00016 0.00009 0.00034
O8 -0.00111 0.00662 -0.00113
O9 0.00923 0.00257 0.00286
O10 0.01405 -0.00527 -0.01107
O11 -0.00030 0.00626 -0.00001
O12 0.00212 -0.00199 0.00386
O13 0.01462 -0.00714 -0.01203
O14 -0.00175 0.00013 0.00066
O15 0.00894 0.00281 0.00275
O16 -0.00019 0.00296 0.00016
O17 -0.01956 0.09739 -0.00055
O18 -0.00363 -0.00032 0.00957
O19 0.00008 -0.00048 -0.00016
O20 0.00094 -0.00088 -0.00211
O21 0.00128 -0.00142 0.00238
O22 -0.01376 -0.01271 0.00040
O23 0.00061 0.00079 -0.00077
O24 -0.00279 -0.00154 0.01044
O25 -0.00154 0.00191 -0.00020
O26 0.00234 -0.00207 0.00078
O27 -0.00014 -0.00050 -0.00062
O28 0.00030 -0.00454 0.00010
O29 0.00056 -0.00317 -0.00110
O30 0.00076 -0.00147 -0.00186
O31 0.00191 -0.00176 0.00001
O32 0.00017 0.00027 -0.00103
O33 -0.00049 -0.00148 -0.00047
O34 -0.00014 -0.00023 -0.00020
O35 -0.00312 -0.00349 0.00179
O36 -0.00121 -0.00056 -0.00111
K1 -0.00012 -0.00246 -0.00163
K2 -0.00115 -0.00093 -0.00067
K3 -0.00032 -0.00001 -0.00018
K4 -0.00040 0.00028 -0.00029
K5 -0.00066 0.00059 -0.00086
K6 0.00045 0.00035 -0.00172
K7 0.00025 0.00062 0.00072
K8 0.00103 -0.00467 0.00019
K9 -0.00004 0.00006 -0.00007
K10 0.00002 -0.00136 0.00136
K11 0.00118 -0.00485 0.00020
K12 0.00017 -0.00250 -0.00063
Nb1 -0.00270 0.00012 -0.00121
Nb2 0.00262 0.00934 0.00355
Nb3 -0.00423 0.00072 -0.00533
Nb4 -0.00171 0.00892 0.00142
Ru1 0.00738 -0.03828 0.00012
Ru2 0.00616 -0.03981 0.00078
Ru3 -0.00222 0.00002 0.00200
Ru4 -0.00069 0.00770 -0.00073
Ta1 0.00037 -0.00303 0.00458
Ta2 -0.00205 0.00107 -0.00255
Ta3 -0.00200 0.00978 0.00407
Ta4 0.00174 0.00214 -0.00212

O17 moved by -0.00475 -0.00580 0.01299; energy -120568.259031
O1 -0.00019 -0.00187 0.00049
O2 -0.00096 -0.00029 0.00076
O3 0.00206 -0.00070 0.00573
O4 -0.00775 -0.02692 -0.00959
O5 -0.00312 0.00089 0.00278
O6 -0.00207 0.00064 -0.00209
O7 -0.00029 0.00308 0.00432
O8 -0.04923 -0.00661 0.01467
O9 -0.00877 0.00918 -0.01936
O10 -0.00817 0.02233 0.01185
O11 -0.04975 -0.00817 0.01604
O12 0.00322 -0.00474 0.00975
O13 -0.00658 0.02381 0.01232
O14 -0.00946 -0.00371 0.01023
O15 -0.00988 0.00978 -0.02045
O16 -0.00198 0.00508 0.00152
O17 0.16769 0.06757 -0.14845
O18 -0.00257 -0.01547 0.03683
O19 -0.00129 0.00241 0.00148
O20 -0.00589 0.00074 0.00280
O21 0.00251 -0.00398 0.00831
O22 -0.00965 -0.02665 -0.00978
O23 0.00032 -0.00015 -0.00017
O24 -0.00210 -0.01694 0.03750
O25 -0.00179 0.00462 0.00375
O26 0.00992 0.00097 -0.00289
O27 -0.00152 0.00172 -0.00379
O28 -0.00173 -0.00816 -0.00237
O29 0.00995 0.00091 -0.00522
O30 0.00271 -0.00163 0.00329
O31 0.00003 -0.00837 -0.00350
O32 0.00016 0.00139 0.00134
O33 -0.00135 0.00025 -0.00256
O34 0.00042 0.00068 0.00171
O35 -0.00740 -0.00587 0.00206
O36 -0.00224 0.00047 -0.00330
K1 -0.00210 -0.00052 0.00431
K2 0.00225 -0.00124 0.00109
K3 0.00049 -0.00026 -0.00360
K4 -0.00091 0.00027 -0.00099
K5 0.00274 -0.00004 0.00110
K6 0.00136 0.00227 -0.00242
K7 0.00093 0.00238 -0.00009
K8 -0.00300 -0.00208 0.00262
K9 -0.00063 0.00002 -0.00056
K10 0.00093 -0.00168 -0.00197
K11 -0.00268 -0.00292 0.00289
K12 -0.00177 -0.00067 0.00534
Nb1 0.02513 -0.00119 0.00373
Nb2 0.00261 0.01977 0.01355
Nb3 0.02450 0.00332 -0.00032
Nb4 -0.00480 -0.01569 -0.00905
Ru1 -0.01575 -0.01672 0.04104
Ru2 -0.01990 -0.01723 0.04261
Ru3 0.00072 -0.00227 -0.00557
Ru4 -0.00191 0.01697 0.00893
Ta1 0.00431 -0.00618 -0.00218
Ta2 -0.00848 0.00940 -0.02504
Ta3 -0.00241 -0.01202 -0.00629
Ta4 -0.00487 0.01003 -0.02515

O17 moved by 0.00475 0.00580 -0.01299; energy -120568.259007
O1 -0.00140 0.00021 -0.00321
O2 -0.00136 0.00120 -0.00195
O3 -0.00022 -0.00098 -0.00152
O4 0.01020 0.02784 0.01245
O5 0.00735 -0.00026 -0.00456
O6 -0.00066 0.00083 0.00094
O7 -0.00051 -0.00343 -0.00357
O8 0.04601 0.00642 -0.01597
O9 0.01011 -0.00834 0.02097
O10 0.01001 -0.01964 -0.01058
O11 0.05112 0.00778 -0.01650
O12 0.00002 0.00155 -0.00406
O13 0.00993 -0.02482 -0.01262
O14 0.00907 0.00583 -0.01276
O15 0.00974 -0.00883 0.02179
O16 0.00178 -0.00123 -0.00195
O17 -0.17068 -0.06772 0.14940
O18 0.00400 0.01695 -0.03673
O19 0.00166 -0.00521 -0.00250
O20 0.00401 -0.00136 -0.00429
O21 -0.00097 0.00188 -0.00552
O22 0.00791 0.02497 0.01001
O23 -0.00013 0.00073 -0.00300
O24 0.00476 0.01488 -0.03317
O25 -0.00171 -0.00141 -0.00402
O26 -0.00561 -0.00052 0.00547
O27 -0.00059 0.00197 0.00035
O28 0.00140 0.00199 0.00270
O29 -0.00855 -0.00306 0.00380
O30 -0.00017 -0.00158 -0.00411
O31 0.00241 0.00894 0.00455
O32 -0.00026 -0.00076 -0.00161
O33 -0.00141 0.00139 -0.00068
O34 -0.00110 0.00291 -0.00174
O35 0.00789 0.00382 -0.00041
O36 0.00072 -0.00109 0.00266
K1 0.00212 0.00044 -0.00508
K2 -0.00397 -0.00040 -0.00263
K3 -0.00119 0.00102 0.00269
K4 0.00023 -0.00007 0.00053
K5 -0.00339 0.00157 -0.00297
K6 -0.00121 -0.00257 -0.00016
K7 -0.00116 -0.00196 0.00233
K8 0.00148 0.00461 -0.00502
K9 0.00070 -0.00024 0.00043
K10 -0.00091 -0.00036 0.00398
K11 0.00211 0.00272 -0.00459
K12 0.00238 0.00039 -0.00419
Nb1 -0.02408 0.00102 0.00013
Nb2 -0.00094 -0.02070 -0.01074
Nb3 -0.02774 -0.00346 -0.00399
Nb4 0.00409 0.01623 0.00377
Ru1 0.02368 0.01989 -0.04619
Ru2 0.01307 0.01539 -0.04242
Ru3 -0.00400 0.00456 0.00553
Ru4 -0.00078 -0.01664 -0.01364
Ta1 -0.00229 0.00271 0.00716
Ta2 0.00550 -0.01047 0.02894
Ta3 0.00143 0.01418 0.00778
Ta4 0.01005 -0.00972 0.03028

O18 moved by 0.01500 0.00000 0.00000; energy -120568.259445
O1 -0.00111 -0.00021 -0.00096
O2 0.04924 -0.00083 0.00116
O3 0.00146 -0.00112 0.00213
O4 0.00118 0.01306 0.01409
O5 0.00000 0.00049 0.00026
O6 0.00123 0.00093 0.00539
O7 0.00007 0.01947 0.01907
O8 -0.00204 -0.00079 0.00138
O9 0.00307 0.00195 -0.00264
O10 0.00069 0.00251 0.00109
O11 0.03910 -0.00235 0.00497
O12 0.00606 -0.00120 0.00191
O13 0.00110 -0.02088 -0.00264
O14 -0.01151 0.00257 -0.00445
O15 0.00954 -0.01210 0.02944
O16 0.00298 0.00264 -0.00130
O17 -0.01023 0.00249 -0.00556
O18 -0.15252 0.04280 -0.09352
O19 0.00088 0.00120 0.00296
O20 -0.00109 -0.00157 -0.00174
O21 0.02061 -0.01728 0.03755
O22 -0.00078 -0.00185 -0.00058
O23 -0.00004 -0.00058 0.00086
O24 0.00168 -0.00153 0.00341
O25 -0.00162 0.00149 -0.00029
O26 0.00035 0.00038 0.00214
O27 -0.00300 0.00135 -0.00430
O28 0.00070 -0.00255 0.00289
O29 0.00110 -0.00222 -0.00202
O30 -0.00025 -0.00236 -0.00233
O31 0.00387 -0.00033 -0.00096
O32 0.00155 0.00126 0.00009
O33 -0.00087 0.00049 -0.00188
O34 -0.00009 -0.02601 -0.00265
O35 0.00226 -0.00015 0.00070
O36 0.00031 0.00075 -0.00108
K1 0.00049 -0.00036 -0.00164
K2 -0.00211 -0.00182 -0.00189
K3 0.00424 -0.00166 -0.00086
K4 -0.00163 -0.00066 -0.00158
K5 -0.00157 0.00196 -0.00076
K6 0.00409 0.00108 0.00020
K7 0.00035 0.00022 0.00001
K8 -0.00007 0.00228 -0.00164
K9 -0.00133 0.00108 -0.00024
K10 0.00071 -0.00027 0.00028
K11 0.00312 -0.00137 0.00067
K12 0.00371 0.00008 0.00265
Nb1 -0.01072 0.00953 -0.02541
Nb2 0.00031 -0.01013 -0.00598
Nb3 -0.04344 -0.00853 0.01834
Nb4 0.00311 0.02360 0.01145
Ru1 0.04612 -0.00150 0.00640
Ru2 0.00401 0.00000 -0.00178
Ru3 -0.00123 -0.01045 -0.00772
Ru4 -0.00385 0.00079 -0.00072
Ta1 -0.00180 -0.00248 0.00327
Ta2 0.00108 0.00030 -0.00078
Ta3 0.00154 0.00052 -0.00009
Ta4 0.03098 -0.00210 0.00523

O18 moved by -0.01500 0.00000 0.00000; energy -120568.259423
O1 -0.00051 -0.00140 -0.00172
O2 -0.05231 0.00190 -0.00268
O3 0.00036 -0.00055 0.00209
O4 0.00128 -0.01214 -0.01148
O5 0.00421 0.00014 -0.00201
O6 -0.00394 0.00055 -0.00652
O7 -0.00072 -0.01972 -0.01820
O8 -0.00004 0.00077 -0.00313
O9 -0.00238 -0.00102 0.00408
O10 0.00107 -0.00008 0.00025
O11 -0.03788 0.00161 -0.00466
O12 -0.00297 -0.00194 0.00364
O13 0.00227 0.02004 0.00217
O14 0.01078 -0.00063 0.00236
O15 -0.00880 0.01282 -0.02759
O16 -0.00322 0.00119 0.00084
O17 0.00762 -0.00265 0.00625
O18 0.15411 -0.04184 0.09484
O19 -0.00047 -0.00402 -0.00396
O20 -0.00081 0.00092 0.00025
O21 -0.01921 0.01521 -0.03479
O22 -0.00105 0.00030 0.00105
O23 0.00022 0.00113 -0.00396
O24 0.00108 -0.00022 0.00025
O25 -0.00191 0.00165 0.00000
O26 0.00399 0.00010 0.00045
O27 0.00091 0.00234 0.00083
O28 -0.00099 -0.00360 -0.00253
O29 0.00031 0.00005 0.00055
O30 0.00281 -0.00087 0.00151
O31 -0.00147 0.00095 0.00201
O32 -0.00163 -0.00062 -0.00038
O33 -0.00191 0.00115 -0.00135
O34 -0.00042 0.02945 0.00262
O35 -0.00178 -0.00190 0.00096
O36 -0.00185 -0.00139 0.00043
K1 -0.00058 0.00013 0.00056
K2 0.00038 0.00015 0.00033
K3 -0.00470 0.00216 -0.00026
K4 0.00095 0.00086 0.00112
K5 0.00092 -0.00041 -0.00110
K6 -0.00371 -0.00107 -0.00272
K7 -0.00059 0.00018 0.00220
K8 -0.00155 0.00058 -0.00086
K9 0.00140 -0.00130 0.00012
K10 -0.00069 -0.00173 0.00174
K11 -0.00379 0.00104 -0.00207
K12 -0.00320 -0.00049 -0.00117
Nb1 0.01120 -0.00958 0.02896
Nb2 0.00128 0.00917 0.00879
Nb3 0.04067 0.00824 -0.02237
Nb4 -0.00385 -0.02294 -0.01662
Ru1 -0.04557 0.00257 -0.00680
Ru2 -0.00348 -0.00051 -0.00077
Ru3 -0.00208 0.01264 0.00764
Ru4 0.00122 -0.00045 -0.00399
Ta1 0.00384 -0.00092 0.00173
Ta2 -0.00361 -0.00137 0.00470
Ta3 -0.00243 0.00162 0.00153
Ta4 -0.02679 0.00375 -0.00315

O18 moved by -0.00300 0.01470 -0.00002; energy -120568.259436
O1 -0.00004 -0.00296 -0.00269
O2 -0.02921 -0.00501 0.00263
O3 0.00049 -0.00035 0.00204
O4 0.00563 -0.00753 0.00736
O5 0.00292 0.00018 -0.00131
O6 -0.00159 0.00066 -0.00123
O7 0.00307 -0.01135 0.00328
O8 0.00097 0.00108 -0.00383
O9 0.00038 -0.00174 0.00396
O10 0.00131 -0.00101 -0.00038
O11 -0.01866 -0.00480 0.00199
O12 0.00142 -0.00341 0.00498
O13 -0.00748 0.03717 -0.00381
O14 0.01760 0.00489 -0.02010
O15 -0.01368 0.00635 -0.02707
O16 -0.00131 0.00141 0.00084
O17 0.01063 0.00236 -0.01178
O18 0.07300 -0.14167 0.09668
O19 -0.00050 -0.00237 -0.00306
O20 -0.00085 0.00285 0.00023
O21 -0.01894 0.01604 -0.03511
O22 -0.00047 0.00188 0.00058
O23 0.00193 0.00155 -0.00508
O24 0.00067 0.00187 -0.00459
O25 -0.00094 0.00375 -0.00037
O26 0.00292 0.00011 0.00117
O27 -0.00073 0.00554 0.00072
O28 -0.00080 -0.00281 -0.00170
O29 -0.00054 0.00169 0.00083
O30 0.00062 0.00278 0.00019
O31 0.00019 0.00092 0.00194
O32 -0.00016 0.00043 0.00008
O33 -0.00187 0.00128 -0.00140
O34 -0.01233 0.05224 -0.00296
O35 -0.00007 -0.00090 0.00137
O36 0.00016 0.00098 0.00053
K1 -0.00036 0.00040 0.00051
K2 -0.00027 0.00017 -0.00033
K3 -0.00313 0.00438 -0.00025
K4 0.00025 0.00094 0.00043
K5 0.00088 -0.00035 -0.00111
K6 -0.00098 0.00280 -0.00328
K7 -0.00022 0.00065 0.00237
K8 -0.00135 0.00002 -0.00024
K9 0.00153 -0.00124 0.00013
K10 -0.00044 -0.00259 0.00254
K11 -0.00203 0.00303 -0.00214
K12 0.00120 0.00440 -0.00084
Nb1 0.01115 -0.00970 0.02896
Nb2 0.00044 0.00178 0.00192
Nb3 0.02015 0.00804 -0.01680
Nb4 0.00047 -0.04377 -0.02234
Ru1 -0.01228 0.04547 -0.00813
Ru2 -0.00820 -0.00196 0.00400
Ru3 -0.00171 0.00415 0.00222
Ru4 -0.00075 -0.00317 -0.00405
Ta1 0.00068 -0.00465 0.00162
Ta2 -0.01369 -0.00324 0.01188
Ta3 -0.00095 0.00339 0.00164
Ta4 -0.00417 0.02894 -0.00359

O18 moved by 0.00300 -0.01470 0.00002; energy -120568.259424
O1 -0.00156 0.00133 0.00000
O2 0.02703 0.00584 -0.00384
O3 0.00134 -0.00132 0.00217
O4 -0.00308 0.00832 -0.00480
O5 0.00129 0.00045 -0.00046
O6 -0.00109 0.00083 0.00016
O7 -0.00376 0.01144 -0.00213
O8 -0.00302 -0.00109 0.00205
O9 0.00020 0.00270 -0.00262
O10 0.00043 0.00342 0.00171
O11 0.01887 0.00428 -0.00205
O12 0.00181 0.00020 0.00074
O13 0.01128 -0.03893 0.00367
O14 -0.01801 -0.00291 0.01769
O15 0.01446 -0.00559 0.02895
O16 0.00107 0.00251 -0.00125
O17 -0.01338 -0.00247 0.01252
O18 -0.07143 0.14271 -0.09537
O19 0.00091 -0.00046 0.00205
O20 -0.00097 -0.00347 -0.00176
O21 0.02047 -0.01796 0.03787
O22 -0.00137 -0.00342 -0.00011
O23 -0.00174 -0.00100 0.00199
O24 0.00207 -0.00359 0.00817
O25 -0.00257 -0.00060 0.00009
O26 0.00141 0.00035 0.00143
O27 -0.00128 -0.00197 -0.00406
O28 0.00052 -0.00333 0.00209
O29 0.00186 -0.00387 -0.00225
O30 0.00184 -0.00589 -0.00118
O31 0.00222 -0.00038 -0.00092
O32 0.00008 0.00021 -0.00037
O33 -0.00092 0.00036 -0.00182
O34 0.01139 -0.04791 0.00263
O35 0.00055 -0.00115 0.00029
O36 -0.00169 -0.00161 -0.00117
K1 0.00027 -0.00064 -0.00159
K2 -0.00146 -0.00183 -0.00121
K3 0.00269 -0.00384 -0.00087
K4 -0.00093 -0.00074 -0.00091
K5 -0.00156 0.00188 -0.00075
K6 0.00133 -0.00283 0.00071
K7 -0.00001 -0.00025 -0.00015
K8 -0.00025 0.00284 -0.00227
K9 -0.00144 0.00104 -0.00025
K10 0.00045 0.00058 -0.00051
K11 0.00134 -0.00340 0.00073
K12 -0.00072 -0.00482 0.00235
Nb1 -0.01071 0.00961 -0.02539
Nb2 0.00108 -0.00265 0.00078
Nb3 -0.02288 -0.00831 0.01273
Nb4 -0.00118 0.04444 0.01720
Ru1 0.01335 -0.04385 0.00776
Ru2 0.00877 0.00142 -0.00644
Ru3 -0.00157 -0.00219 -0.00232
Ru4 -0.00184 0.00356 -0.00067
Ta1 0.00129 0.00117 0.00338
Ta2 0.01094 0.00218 -0.00794
Ta3 0.00005 -0.00124 -0.00019
Ta4 0.00779 -0.02818 0.00570

O18 moved by -0.00475 -0.00580 0.01299; energy -120568.258824
O1 -0.00284 0.00304 0.00281
O2 0.02521 0.00583 -0.01365
O3 0.00065 -0.00072 0.00394
O4 0.00772 0.02191 0.01833
O5 -0.00078 0.00121 0.00228
O6 0.00299 0.00095 0.00928
O7 0.00822 0.03322 0.02686
O8 -0.00553 -0.00204 0.00466
O9 -0.00218 0.00308 -0.00534
O10 -0.00058 0.00527 0.00430
O11 0.01496 0.00486 -0.01198
O12 -0.00152 0.00063 -0.00253
O13 0.00772 -0.03172 -0.00776
O14 -0.03306 -0.01775 0.04176
O15 0.02722 -0.01688 0.04051
O16 0.00047 0.00141 -0.00277
O17 -0.02339 -0.01447 0.03177
O18 -0.04850 0.10768 -0.24034
O19 0.00144 0.00304 0.00519
O20 -0.00040 -0.00234 -0.00312
O21 0.03182 -0.02727 0.05985
O22 -0.00186 -0.00515 -0.00063
O23 -0.00400 -0.00220 0.00491
O24 0.00291 -0.00704 0.01597
O25 -0.00338 -0.00220 -0.00025
O26 -0.00040 0.00109 0.00410
O27 -0.00249 0.00145 -0.00694
O28 0.00129 -0.00204 0.00467
O29 0.00255 -0.00286 -0.00354
O30 0.00048 -0.00241 -0.00431
O31 0.00167 -0.00105 -0.00209
O32 0.00168 0.00129 -0.00068
O33 -0.00157 0.00089 -0.00012
O34 0.00890 -0.04170 -0.00846
O35 0.00202 -0.00022 0.00013
O36 -0.00232 -0.00072 -0.00307
K1 0.00033 -0.00069 -0.00345
K2 -0.00209 -0.00207 -0.00175
K3 0.00050 -0.00182 0.00396
K4 -0.00166 -0.00075 -0.00134
K5 -0.00156 0.00200 -0.00010
K6 0.00117 -0.00131 0.00377
K7 0.00002 -0.00019 -0.00220
K8 -0.00023 0.00342 -0.00260
K9 -0.00144 0.00095 0.00037
K10 0.00041 0.00122 -0.00100
K11 -0.00183 -0.00057 0.00520
K12 -0.00144 -0.00403 0.00535
Nb1 -0.01705 0.01513 -0.04236
Nb2 -0.00172 -0.01609 -0.00970
Nb3 -0.01935 -0.00748 0.01996
Nb4 -0.00058 0.03683 0.02318
Ru1 -0.00415 -0.02102 0.05213
Ru2 0.01797 0.00501 -0.01292
Ru3 -0.00284 -0.01811 -0.01196
Ru4 -0.00184 0.00341 0.00141
Ta1 0.00114 0.00080 0.00613
Ta2 0.02542 0.00749 -0.01837
Ta3 0.00353 -0.00416 -0.00802
Ta4 -0.00784 -0.01406 0.03061

O18 moved by 0.00475 0.00580 -0.01299; energy -120568.258820
O1 0.00125 -0.00471 -0.00550
O2 -0.02690 -0.00501 0.01264
O3 0.00117 -0.00095 0.00033
O4 -0.00513 -0.02084 -0.01577
O5 0.00500 -0.00057 -0.00403
O6 -0.00570 0.00053 -0.01041
O7 -0.00903 -0.03376 -0.02597
O8 0.00348 0.00205 -0.00647
O9 0.00268 -0.00204 0.00651
O10 0.00232 -0.00279 -0.00297
O11 -0.01499 -0.00538 0.01173
O12 0.00482 -0.00390 0.00839
O13 -0.00423 0.03079 0.00713
O14 0.03322 0.02024 -0.04510
O15 -0.02623 0.01747 -0.03836
O16 -0.00072 0.00253 0.00236
O17 0.02008 0.01388 -0.03014
O18 0.05044 -0.10701 0.24239
O19 -0.00102 -0.00578 -0.00616
O20 -0.00147 0.00172 0.00163
O21 -0.03039 0.02547 -0.05769
O22 0.00002 0.00352 0.00103
O23 0.00416 0.00274 -0.00797
O24 -0.00017 0.00534 -0.01243
O25 -0.00012 0.00542 0.00003
O26 0.00471 -0.00064 -0.00152
O27 0.00039 0.00222 0.00344
O28 -0.00156 -0.00420 -0.00435
O29 -0.00115 0.00068 0.00209
O30 0.00209 -0.00080 0.00353
O31 0.00074 0.00154 0.00308
O32 -0.00181 -0.00065 0.00045
O33 -0.00121 0.00074 -0.00314
O34 -0.00958 0.04534 0.00868
O35 -0.00150 -0.00184 0.00148
O36 0.00078 0.00009 0.00241
K1 -0.00041 0.00043 0.00236
K2 0.00036 0.00040 0.00022
K3 -0.00101 0.00237 -0.00507
K4 0.00099 0.00095 0.00085
K5 0.00090 -0.00046 -0.00174
K6 -0.00084 0.00128 -0.00634
K7 -0.00025 0.00062 0.00444
K8 -0.00140 -0.00054 0.00012
K9 0.00152 -0.00115 -0.00051
K10 -0.00039 -0.00326 0.00300
K11 0.00114 0.00023 -0.00657
K12 0.00194 0.00359 -0.00386
Nb1 0.01747 -0.01516 0.04587
Nb2 0.00333 0.01518 0.01258
Nb3 0.01649 0.00718 -0.02386
Nb4 -0.00020 -0.03620 -0.02836
Ru1 0.00834 0.02041 -0.04864
Ru2 -0.01716 -0.00560 0.01061
Ru3 -0.00048 0.02028 0.01180
Ru4 -0.00081 -0.00293 -0.00599
Ta1 0.00092 -0.00432 -0.00123
Ta2 -0.02850 -0.00856 0.02227
Ta3 -0.00445 0.00628 0.00944
Ta4 0.00804 0.01753 -0.03276

O19 moved by 0.01500 0.00000 0.00000; energy -120568.259833
O1 0.00172 0.00399 -0.00027
O2 -0.00196 0.00032 -0.00042
O3 0.00362 -0.00116 0.00316
O4 0.00110 0.00029 0.00236
O5 0.01188 0.01783 -0.00031
O6 -0.00176 -0.00970 0.00239
O7 -0.00592 -0.00197 -0.00024
O8 0.01211 -0.00972 -0.01430
O9 0.00018 0.00085 -0.00076
O10 0.00327 0.00178 0.00017
O11 0.00004 -0.00054 -0.00015
O12 0.00174 -0.00093 0.00161
O13 0.00233 0.00146 0.00170
O14 0.00212 0.00101 -0.00161
O15 0.00115 0.00380 0.01216
O16 0.00093 0.00006 -0.00181
O17 0.00145 0.00059 -0.00003
O18 0.00134 -0.00002 0.00185
O19 -0.10041 -0.00172 -0.00215
O20 0.00105 0.00009 -0.00078
O21 0.00046 -0.01184 0.00523
O22 0.00005 -0.00263 -0.00115
O23 0.01255 0.01876 -0.00202
O24 0.00419 -0.00140 0.00315
O25 0.00092 0.00200 -0.00079
O26 0.00408 0.00032 0.00124
O27 -0.00055 0.00149 -0.00051
O28 0.00072 -0.00458 0.00001
O29 0.00054 -0.00127 -0.00079
O30 0.00076 0.00285 0.00874
O31 0.00127 -0.00010 -0.00052
O32 0.00916 -0.01106 -0.01218
O33 -0.00122 0.00138 -0.00248
O34 -0.00072 0.00137 0.00099
O35 -0.00094 -0.00131 0.00122
O36 -0.00106 0.00021 -0.00211
K1 0.00365 -0.00005 0.00007
K2 0.00161 -0.00053 -0.00164
K3 -0.00071 -0.00006 -0.00092
K4 -0.00015 0.00041 -0.00006
K5 0.00008 0.00084 -0.00062
K6 -0.00010 -0.00011 -0.00129
K7 0.00004 0.00056 0.00123
K8 -0.00129 0.00102 -0.00180
K9 0.00246 0.00016 -0.00038
K10 0.00535 -0.00182 0.00193
K11 -0.00046 -0.00028 -0.00085
K12 0.00072 0.00001 0.00116
Nb1 0.02605 0.00037 0.00233
Nb2 0.00013 0.00229 -0.00292
Nb3 -0.00015 0.00075 0.00071
Nb4 -0.00230 0.00019 -0.00753
Ru1 -0.00289 0.00127 -0.00601
Ru2 -0.01001 -0.00152 0.00265
Ru3 0.04273 0.00163 0.00075
Ru4 -0.00011 0.00099 -0.00030
Ta1 -0.00850 -0.00253 0.00695
Ta2 -0.01310 -0.00469 0.00455
Ta3 -0.01037 -0.00309 0.00294
Ta4 0.00110 0.00368 -0.00156

O19 moved by -0.01500 0.00000 0.00000; energy -120568.259827
O1 -0.00329 -0.00558 -0.00242
O2 -0.00034 0.00061 -0.00084
O3 -0.00180 -0.00049 0.00106
O4 0.00148 0.00056 0.00027
O5 -0.00743 -0.01678 -0.00149
O6 -0.00091 0.01126 -0.00361
O7 0.00512 0.00167 0.00099
O8 -0.01423 0.00956 0.01244
O9 0.00042 0.00010 0.00214
O10 -0.00154 0.00059 0.00112
O11 0.00008 -0.00010 0.00019
O12 0.00148 -0.00228 0.00410
O13 0.00116 -0.00222 -0.00206
O14 -0.00256 0.00109 -0.00090
O15 -0.00039 -0.00300 -0.01040
O16 -0.00120 0.00390 0.00143
O17 -0.00407 -0.00079 0.00075
O18 0.00000 0.00114 -0.00096
O19 0.10072 -0.00085 0.00124
O20 -0.00296 -0.00072 -0.00067
O21 0.00099 0.00984 -0.00258
O22 -0.00188 0.00108 0.00161
O23 -0.01221 -0.01838 -0.00119
O24 -0.00145 -0.00032 0.00038
O25 -0.00439 0.00112 0.00051
O26 0.00031 0.00019 0.00132
O27 -0.00153 0.00221 -0.00292
O28 -0.00101 -0.00131 0.00046
O29 0.00087 -0.00089 -0.00066
O30 0.00174 -0.00607 -0.00950
O31 0.00113 0.00064 0.00154
O32 -0.00948 0.01195 0.01224
O33 -0.00157 0.00027 -0.00078
O34 0.00004 0.00213 -0.00108
O35 0.00140 -0.00073 0.00045
O36 -0.00047 -0.00086 0.00150
K1 -0.00440 -0.00007 -0.00137
K2 -0.00335 -0.00108 0.00006
K3 0.00002 0.00078 0.00000
K4 -0.00053 -0.00024 -0.00039
K5 -0.00074 0.00069 -0.00126
K6 0.00023 -0.00016 -0.00128
K7 -0.00025 -0.00017 0.00100
K8 -0.00034 0.00184 -0.00069
K9 -0.00239 -0.00037 0.00029
K10 -0.00460 -0.00028 0.00035
K11 0.00000 -0.00025 -0.00076
K12 0.00000 -0.00014 0.00031
Nb1 -0.02558 -0.00008 0.00148
Nb2 0.00145 -0.00344 0.00570
Nb3 -0.00250 -0.00103 -0.00487
Nb4 0.00157 0.00039 0.00225
Ru1 0.00297 0.00067 0.00360
Ru2 0.01058 0.00104 -0.00506
Ru3 -0.04601 -0.00069 -0.00136
Ru4 -0.00251 -0.00061 -0.00440
Ta1 0.01064 -0.00093 -0.00212
Ta2 0.01019 0.00363 -0.00053
Ta3 0.00935 0.00518 -0.00137
Ta4 0.00401 -0.00323 0.00673

O19 moved by -0.00300 0.01470 -0.00002; energy -120568.258450
O1 0.00467 0.01182 0.00009
O2 -0.00420 0.00326 0.00002
O3 0.00047 -0.00109 0.00091
O4 0.00088 -0.00224 -0.00039
O5 0.03847 0.01771 -0.01201
O6 -0.02327 0.03857 -0.03227
O7 -0.00059 0.06204 0.02750
O8 -0.04298 0.00396 0.02583
O9 0.00102 -0.00142 0.00484
O10 0.00138 -0.00982 -0.00442
O11 -0.00309 -0.00121 0.00315
O12 0.00150 0.00055 -0.00061
O13 0.00353 0.00788 0.00853
O14 0.00441 0.00541 -0.00508
O15 0.01899 -0.00739 0.03846
O16 -0.00271 0.00872 0.00480
O17 -0.00456 -0.00170 0.00314
O18 0.00313 0.00023 0.00596
O19 0.01985 -0.28538 -0.08166
O20 -0.00193 -0.00153 0.00129
O21 -0.02583 0.04489 -0.03630
O22 -0.00291 0.00556 0.00456
O23 0.04397 0.02419 -0.01283
O24 0.00175 -0.00096 0.00146
O25 -0.00167 -0.00993 -0.00545
O26 0.00515 0.00328 -0.00151
O27 0.00066 0.00217 0.00243
O28 -0.00163 0.06957 0.02860
O29 -0.00234 -0.00192 0.00230
O30 0.01493 -0.00955 0.02662
O31 0.00099 0.00069 0.00045
O32 -0.03233 0.00304 0.02078
O33 -0.00167 0.00270 -0.00476
O34 -0.00078 0.00235 -0.00036
O35 -0.00105 0.00147 0.00071
O36 0.00011 -0.00239 0.00393
K1 -0.00272 0.00622 0.00070
K2 -0.00037 0.00575 -0.00122
K3 -0.00268 -0.00131 -0.00222
K4 0.00144 -0.00540 0.00131
K5 -0.00002 -0.00008 -0.00395
K6 -0.00025 0.00046 -0.00127
K7 0.00108 -0.00506 0.00275
K8 -0.00249 -0.00025 -0.00304
K9 -0.00045 0.00566 0.00269
K10 0.00008 0.00517 0.00336
K11 -0.00013 0.00038 -0.00095
K12 0.00102 -0.00074 -0.00297
Nb1 -0.00272 0.00409 -0.01143
Nb2 0.01327 -0.03417 0.01733
Nb3 0.00170 -0.00423 -0.00675
Nb4 -0.00847 0.00626 -0.02532
Ru1 -0.00732 0.00973 -0.02232
Ru2 0.02160 0.00805 -0.01256
Ru3 -0.01087 0.06375 0.01227
Ru4 0.00009 -0.00352 -0.00557
Ta1 0.02207 0.00789 -0.00877
Ta2 -0.02756 -0.00729 0.01736
Ta3 -0.02417 -0.00368 0.01610
Ta4 0.01552 -0.04122 0.01576

O19 moved by 0.00300 -0.01470 0.00002; energy -120568.258499
O1 -0.00627 -0.01347 -0.00279
O2 0.00173 -0.00229 -0.00119
O3 0.00134 -0.00063 0.00330
O4 0.00171 0.00295 0.00302
O5 -0.03380 -0.01722 0.01003
O6 0.02017 -0.03650 0.03054
O7 -0.00018 -0.06129 -0.02621
O8 0.04134 -0.00366 -0.02780
O9 -0.00044 0.00238 -0.00343
O10 0.00037 0.01222 0.00577
O11 0.00326 0.00059 -0.00309
O12 0.00173 -0.00374 0.00633
O13 -0.00005 -0.00869 -0.00891
O14 -0.00471 -0.00320 0.00253
O15 -0.01834 0.00867 -0.03665
O16 0.00244 -0.00482 -0.00522
O17 0.00194 0.00152 -0.00237
O18 -0.00171 0.00085 -0.00491
O19 -0.01951 0.28113 0.07981
O20 0.00001 0.00089 -0.00280
O21 0.02786 -0.04760 0.03981
O22 0.00108 -0.00712 -0.00410
O23 -0.04432 -0.02351 0.00997
O24 0.00099 -0.00070 0.00210
O25 -0.00184 0.01313 0.00516
O26 -0.00087 -0.00287 0.00411
O27 -0.00279 0.00155 -0.00598
O28 0.00140 -0.07699 -0.02868
O29 0.00373 -0.00025 -0.00379
O30 -0.01236 0.00589 -0.02764
O31 0.00140 -0.00014 0.00058
O32 0.03184 -0.00269 -0.02088
O33 -0.00112 -0.00109 0.00152
O34 0.00010 0.00141 0.00034
O35 0.00164 -0.00353 0.00089
O36 -0.00164 0.00174 -0.00461
K1 0.00232 -0.00640 -0.00189
K2 -0.00126 -0.00727 -0.00063
K3 0.00195 0.00207 0.00130
K4 -0.00207 0.00561 -0.00178
K5 -0.00064 0.00160 0.00209
K6 0.00037 -0.00074 -0.00129
K7 -0.00135 0.00545 -0.00049
K8 0.00088 0.00310 0.00055
K9 0.00043 -0.00601 -0.00255
K10 0.00023 -0.00725 -0.00124
K11 -0.00031 -0.00090 -0.00067
K12 -0.00029 0.00065 0.00443
Nb1 0.00307 -0.01469 0.00978
Nb2 -0.01162 0.03348 -0.01421
Nb3 -0.00427 0.00395 0.00254
Nb4 0.00782 -0.00578 0.02027
Ru1 0.00730 -0.00773 0.01970
Ru2 -0.02110 -0.00865 0.01008
Ru3 0.00775 -0.04933 -0.00624
Ru4 -0.00277 0.00393 0.00093
Ta1 -0.01994 -0.01125 0.01375
Ta2 0.02472 0.00605 -0.01337
Ta3 0.02326 0.00598 -0.01461
Ta4 -0.01063 0.04121 -0.01121

O19 moved by -0.00475 -0.00580 0.01299; energy -120568.259828
O1 -0.00249 -0.00531 -0.00278
O2 -0.00213 -0.00063 0.00100
O3 -0.00078 -0.00006 0.00006
O4 0.00222 0.00009 0.00214
O5 -0.00631 -0.01181 -0.00492
O6 0.00458 -0.01336 -0.00049
O7 0.00152 0.00017 -0.00492
O8 -0.01241 0.00904 0.00610
O9 0.00019 0.00032 0.00274
O10 -0.00045 0.00087 0.00033
O11 -0.00116 -0.00035 0.00198
O12 0.00137 -0.00284 0.00435
O13 0.00252 0.00360 0.00359
O14 -0.00006 0.00056 -0.00118
O15 0.00819 0.00766 0.01456
O16 -0.00109 0.00390 0.00158
O17 -0.00186 -0.00018 0.00097
O18 0.00245 -0.00073 0.00378
O19 0.03074 0.03882 -0.08776
O20 -0.00121 -0.00013 0.00000
O21 0.00837 -0.01645 0.00355
O22 -0.00169 0.00115 0.00167
O23 -0.01133 -0.01298 -0.00541
O24 -0.00062 0.00016 -0.00079
O25 -0.00333 0.00146 -0.00025
O26 0.00252 -0.00024 0.00096
O27 0.00017 0.00116 0.00058
O28 -0.00008 -0.00558 0.00030
O29 -0.00063 -0.00108 0.00134
O30 0.00800 0.00688 0.01197
O31 0.00043 0.00009 0.00312
O32 -0.00906 0.01088 0.00652
O33 -0.00165 -0.00021 -0.00069
O34 0.00082 0.00197 0.00127
O35 -0.00051 -0.00189 0.00193
O36 -0.00059 -0.00068 0.00228
K1 -0.00040 -0.00102 0.00168
K2 -0.00246 -0.00238 0.00359
K3 -0.00048 0.00022 -0.00025
K4 -0.00028 0.00072 0.00035
K5 -0.00026 0.00034 -0.00168
K6 0.00005 0.00011 -0.00198
K7 -0.00019 0.00071 0.00182
K8 -0.00086 0.00130 -0.00080
K9 -0.00133 -0.00213 0.00346
K10 -0.00062 -0.00195 0.00314
K11 -0.00022 -0.00003 -0.00141
K12 0.00041 -0.00046 -0.00017
Nb1 -0.00780 -0.00824 0.02707
Nb2 -0.00285 0.00364 -0.00286
Nb3 0.00047 0.00018 -0.00797
Nb4 -0.00380 -0.00052 -0.01221
Ru1 -0.00340 0.00157 -0.00957
Ru2 0.00701 -0.00060 -0.00329
Ru3 -0.01546 -0.01627 0.03971
Ru4 -0.00008 0.00037 -0.00699
Ta1 0.00774 -0.00249 -0.00073
Ta2 0.00646 0.00312 0.00248
Ta3 0.00564 0.00467 0.00155
Ta4 -0.00196 0.00486 -0.00441

O19 moved by 0.00475 0.00580 -0.01299; energy -120568.259827
O1 0.00091 0.00371 0.00009
O2 -0.00016 0.00155 -0.00227
O3 0.00260 -0.00161 0.00416
O4 0.00033 0.00075 0.00050
O5 0.01073 0.01263 0.00324
O6 -0.00747 0.01508 -0.00069
O7 -0.00231 -0.00047 0.00567
O8 0.01027 -0.00915 -0.00783
O9 0.00042 0.00062 -0.00136
O10 0.00221 0.00150 0.00099
O11 0.00127 -0.00030 -0.00195
O12 0.00184 -0.00038 0.00135
O13 0.00097 -0.00435 -0.00394
O14 -0.00037 0.00155 -0.00135
O15 -0.00754 -0.00696 -0.01285
O16 0.00083 0.00003 -0.00198
O17 -0.00078 -0.00001 -0.00022
O18 -0.00111 0.00185 -0.00290
O19 -0.03035 -0.04145 0.08693
O20 -0.00068 -0.00050 -0.00148
O21 -0.00682 0.01434 -0.00095
O22 -0.00015 -0.00268 -0.00119
O23 0.01165 0.01350 0.00215
O24 0.00335 -0.00186 0.00434
O25 -0.00019 0.00167 -0.00006
O26 0.00185 0.00073 0.00162
O27 -0.00224 0.00254 -0.00400
O28 -0.00021 -0.00029 0.00017
O29 0.00204 -0.00108 -0.00278
O30 -0.00528 -0.00997 -0.01262
O31 0.00197 0.00047 -0.00210
O32 0.00877 -0.01005 -0.00671
O33 -0.00112 0.00187 -0.00254
O34 -0.00148 0.00152 -0.00138
O35 0.00097 -0.00013 -0.00027
O36 -0.00095 0.00006 -0.00291
K1 0.00036 0.00080 -0.00274
K2 0.00098 0.00107 -0.00585
K3 -0.00022 0.00051 -0.00067
K4 -0.00040 -0.00054 -0.00081
K5 -0.00040 0.00120 -0.00019
K6 0.00009 -0.00038 -0.00059
K7 -0.00002 -0.00032 0.00040
K8 -0.00077 0.00156 -0.00170
K9 0.00117 0.00165 -0.00292
K10 0.00059 -0.00004 -0.00112
K11 -0.00024 -0.00050 -0.00021
K12 0.00031 0.00033 0.00165
Nb1 0.00828 0.00850 -0.02326
Nb2 0.00449 -0.00482 0.00566
Nb3 -0.00312 -0.00039 0.00384
Nb4 0.00300 0.00110 0.00690
Ru1 0.00353 0.00036 0.00713
Ru2 -0.00643 0.00010 0.00081
Ru3 0.01216 0.01723 -0.04030
Ru4 -0.00254 -0.00005 0.00226
Ta1 -0.00562 -0.00096 0.00566
Ta2 -0.00934 -0.00422 0.00158
Ta3 -0.00664 -0.00253 -0.00005
Ta4 0.00702 -0.00440 0.00960

O20 moved by 0.01500 0.00000 0.00000; energy -120568.258332
O1 -0.00168 -0.00237 -0.00366
O2 0.01005 0.00779 -0.00239
O3 -0.00833 0.01425 -0.03234
O4 0.00028 -0.00166 -0.00080
O5 0.00295 0.00019 -0.00113
O6 -0.00121 0.00128 -0.00227
O7 0.00156 0.00370 0.00324
O8 -0.00084 0.00000 -0.00059
O9 0.00247 0.00034 0.00429
O10 0.00061 -0.00157 -0.00209
O11 -0.01053 -0.00247 0.00497
O12 0.00166 -0.00232 0.00401
O13 0.01476 -0.03883 -0.02619
O14 -0.01056 -0.00110 0.00346
O15 -0.00167 0.00095 -0.00301
O16 0.01431 0.05123 0.01272
O17 0.00457 -0.00082 -0.00350
O18 0.00055 0.00060 0.00101
O19 0.00223 -0.00207 -0.00037
O20 -0.29980 -0.04047 0.09256
O21 0.00264 -0.00075 0.00436
O22 0.00107 -0.00049 0.00093
O23 0.00740 -0.00086 -0.00660
O24 -0.00100 -0.00037 -0.00305
O25 0.01295 -0.03765 -0.02830
O26 0.01012 0.00377 -0.00769
O27 -0.01033 0.01653 -0.03505
O28 -0.00038 -0.00606 -0.00274
O29 0.06977 0.01146 -0.02888
O30 0.04894 -0.01847 0.03691
O31 0.00297 0.00341 0.00324
O32 0.07892 0.01520 -0.03250
O33 -0.00096 0.00121 -0.00285
O34 0.01357 0.04562 0.01038
O35 -0.00029 -0.00146 0.00143
O36 0.05113 -0.01783 0.04084
K1 -0.00116 -0.00005 0.00263
K2 -0.00022 -0.00072 -0.00078
K3 0.00605 0.00041 -0.00240
K4 -0.00175 -0.00170 0.00132
K5 0.00550 0.00153 -0.00292
K6 0.00631 0.00083 -0.00362
K7 0.00052 0.00018 0.00110
K8 -0.00181 0.00154 0.00145
K9 -0.00491 0.00014 -0.00107
K10 0.00626 0.00017 -0.00029
K11 -0.00166 -0.00193 0.00058
K12 -0.00418 -0.00001 -0.00032
Nb1 -0.00397 0.00086 0.00578
Nb2 0.00954 -0.00615 0.02097
Nb3 -0.00179 -0.02403 -0.01770
Nb4 0.00543 0.00256 0.00145
Ru1 0.00459 0.02105 0.00846
Ru2 -0.00335 -0.00022 0.00150
Ru3 -0.03567 0.00545 -0.01244
Ru4 -0.03373 0.00533 -0.01771
Ta1 0.03019 -0.00009 -0.00885
Ta2 0.00331 0.02288 0.01448
Ta3 0.00731 -0.00466 0.02085
Ta4 0.00130 -0.02331 -0.01079

O20 moved by -0.01500 0.00000 0.00000; energy -120568.258370
O1 0.00009 0.00072 0.00100
O2 -0.01240 -0.00687 0.00115
O3 0.00970 -0.01599 0.03674
O4 0.00229 0.00253 0.00341
O5 0.00156 0.00047 -0.00073
O6 -0.00158 0.00025 0.00100
O7 -0.00231 -0.00391 -0.00244
O8 -0.00121 0.00000 -0.00120
O9 -0.00191 0.00059 -0.00294
O10 0.00115 0.00398 0.00346
O11 0.01067 0.00184 -0.00497
O12 0.00151 -0.00090 0.00171
O13 -0.01109 0.03857 0.02603
O14 0.01020 0.00323 -0.00596
O15 0.00230 -0.00013 0.00455
O16 -0.01479 -0.04697 -0.01297
O17 -0.00721 0.00064 0.00425
O18 0.00084 0.00053 -0.00013
O19 -0.00178 -0.00090 -0.00071
O20 0.29586 0.03935 -0.09295
O21 -0.00105 -0.00132 -0.00158
O22 -0.00294 -0.00095 -0.00041
O23 -0.00721 0.00140 0.00349
O24 0.00373 -0.00132 0.00665
O25 -0.01668 0.04035 0.02782
O26 -0.00578 -0.00330 0.01028
O27 0.00869 -0.01278 0.03146
O28 0.00009 -0.00007 0.00306
O29 -0.06935 -0.01380 0.02781
O30 -0.04710 0.01559 -0.03852
O31 -0.00061 -0.00297 -0.00226
O32 -0.07797 -0.01438 0.03183
O33 -0.00175 0.00038 -0.00028
O34 -0.01404 -0.04252 -0.01065
O35 0.00051 -0.00062 0.00031
O36 -0.05193 0.01686 -0.04070
K1 0.00111 -0.00018 -0.00371
K2 -0.00152 -0.00092 -0.00075
K3 -0.00688 0.00060 0.00139
K4 0.00111 0.00189 -0.00179
K5 -0.00604 0.00012 0.00133
K6 -0.00606 -0.00138 0.00115
K7 -0.00076 0.00020 0.00113
K8 0.00018 0.00132 -0.00395
K9 0.00499 -0.00032 0.00095
K10 -0.00637 -0.00231 0.00204
K11 0.00118 0.00141 -0.00219
K12 0.00492 -0.00013 0.00178
Nb1 0.00440 -0.00086 -0.00205
Nb2 -0.00776 0.00508 -0.01795
Nb3 -0.00073 0.02391 0.01363
Nb4 -0.01627 -0.00431 -0.00142
Ru1 -0.00451 -0.01922 -0.01075
Ru2 0.00397 -0.00038 -0.00400
Ru3 0.03220 -0.00332 0.01278
Ru4 0.03127 -0.00481 0.01267
Ta1 -0.01602 -0.00054 0.00744
Ta2 -0.00608 -0.02392 -0.01055
Ta3 -0.00843 0.00690 -0.01959
Ta4 0.00362 0.02359 0.01582

O20 moved by -0.00300 0.01470 -0.00002; energy -120568.259851
O1 -0.00093 0.00216 -0.00105
O2 0.00400 0.00434 -0.00210
O3 0.00513 -0.00038 -0.01005
O4 0.00129 0.00353 0.00169
O5 0.00162 -0.00017 -0.00186
O6 -0.00210 0.00147 -0.00238
O7 -0.00082 0.00220 0.00074
O8 -0.00147 -0.00005 0.00028
O9 0.00106 0.00067 0.00210
O10 0.00067 0.00092 0.00068
O11 -0.00019 0.00219 0.00064
O12 0.00022 0.00175 0.00105
O13 -0.01233 0.00994 0.01428
O14 -0.00006 0.00422 -0.00069
O15 0.00080 0.00028 0.00246
O16 0.01652 0.02079 0.00160
O17 -0.00381 0.00037 0.00202
O18 -0.00052 0.00346 -0.00110
O19 0.00020 -0.00242 -0.00069
O20 0.01953 -0.09565 -0.00038
O21 0.00149 -0.00070 0.00268
O22 -0.00110 -0.00200 -0.00006
O23 -0.00263 0.00100 0.00041
O24 0.00217 -0.00106 0.00410
O25 -0.01697 0.01237 0.01563
O26 0.00400 0.00144 -0.00095
O27 0.00259 0.00303 -0.01412
O28 -0.00045 -0.00339 0.00020
O29 -0.00097 -0.00077 -0.00062
O30 -0.00943 -0.00392 -0.00463
O31 0.00079 0.00284 0.00092
O32 -0.00270 0.00084 0.00046
O33 -0.00213 0.00160 -0.00349
O34 0.01560 0.01895 0.00097
O35 -0.00021 -0.00144 -0.00022
O36 -0.01263 -0.00252 -0.00569
K1 -0.00001 0.00041 -0.00106
K2 -0.00086 -0.00108 -0.00074
K3 -0.00123 0.00395 -0.00093
K4 -0.00072 -0.00046 0.00036
K5 -0.00069 0.00335 -0.00086
K6 -0.00028 0.00176 -0.00113
K7 -0.00009 0.00000 0.00114
K8 -0.00083 0.00195 -0.00157
K9 0.00038 0.00012 -0.00019
K10 -0.00058 0.00148 0.00073
K11 -0.00059 -0.00092 -0.00024
K12 0.00058 0.00032 0.00059
Nb1 0.00106 0.00175 -0.00118
Nb2 0.00233 -0.00392 0.00789
Nb3 -0.00328 -0.01430 -0.00547
Nb4 -0.00499 0.02707 -0.00275
Ru1 0.00154 -0.00920 -0.00543
Ru2 0.00089 0.00158 -0.00391
Ru3 0.00139 0.00157 0.00397
Ru4 0.00167 0.00033 0.00238
Ta1 -0.00320 0.02683 0.00239
Ta2 0.00002 -0.01318 -0.00361
Ta3 0.00088 -0.00168 0.00690
Ta4 0.00038 -0.01363 -0.00014

O20 moved by 0.00300 -0.01470 0.00002; energy -120568.259855
O1 -0.00066 -0.00385 -0.00169
O2 -0.00633 -0.00340 0.00085
O3 -0.00325 -0.00140 0.01433
O4 0.00127 -0.00265 0.00098
O5 0.00255 0.00077 0.00011
O6 -0.00061 -0.00001 0.00127
O7 0.00001 -0.00259 -0.00002
O8 -0.00057 0.00005 -0.00207
O9 -0.00045 0.00028 -0.00071
O10 0.00107 0.00151 0.00066
O11 0.00034 -0.00285 -0.00058
O12 0.00302 -0.00495 0.00466
O13 0.01556 -0.01066 -0.01442
O14 -0.00036 -0.00206 -0.00186
O15 -0.00017 0.00056 -0.00086
O16 -0.01643 -0.01669 -0.00203
O17 0.00112 -0.00055 -0.00125
O18 0.00185 -0.00235 0.00201
O19 0.00021 -0.00038 -0.00031
O20 -0.02122 0.09502 -0.00116
O21 0.00007 -0.00138 0.00007
O22 -0.00073 0.00042 0.00051
O23 0.00289 -0.00044 -0.00355
O24 0.00056 -0.00064 -0.00057
O25 0.01374 -0.00924 -0.01618
O26 0.00033 -0.00098 0.00355
O27 -0.00473 0.00076 0.01061
O28 0.00016 -0.00278 0.00014
O29 0.00282 -0.00130 -0.00105
O30 0.01201 0.00061 0.00384
O31 0.00164 -0.00222 0.00014
O32 0.00205 -0.00032 -0.00047
O33 -0.00065 0.00004 0.00023
O34 -0.01659 -0.01553 -0.00100
O35 0.00076 -0.00058 0.00186
O36 0.01106 0.00198 0.00500
K1 -0.00008 -0.00066 -0.00004
K2 -0.00088 -0.00058 -0.00081
K3 0.00029 -0.00255 -0.00020
K4 0.00005 0.00068 -0.00082
K5 0.00005 -0.00179 -0.00094
K6 0.00062 -0.00264 -0.00124
K7 -0.00014 0.00041 0.00110
K8 -0.00078 0.00093 -0.00092
K9 -0.00030 -0.00035 0.00005
K10 0.00057 -0.00352 0.00124
K11 0.00015 0.00038 -0.00138
K12 0.00015 -0.00041 0.00089
Nb1 -0.00061 -0.00186 0.00485
Nb2 -0.00075 0.00291 -0.00507
Nb3 0.00059 0.01396 0.00125
Nb4 0.00530 -0.02638 -0.00294
Ru1 -0.00137 0.01106 0.00301
Ru2 -0.00030 -0.00210 0.00146
Ru3 -0.00451 0.00080 -0.00410
Ru4 -0.00447 -0.00003 -0.00696
Ta1 0.00407 -0.03053 0.00305
Ta2 -0.00290 0.01213 0.00771
Ta3 -0.00179 0.00388 -0.00544
Ta4 0.00471 0.01407 0.00523

O20 moved by -0.00475 -0.00580 0.01299; energy -120568.258902
O1 -0.00016 -0.00154 0.00130
O2 -0.00907 -0.00549 0.00003
O3 -0.00173 -0.02375 0.05464
O4 0.00200 -0.00013 0.00345
O5 0.00225 -0.00035 0.00130
O6 0.00073 -0.00198 0.00607
O7 -0.00110 -0.00499 -0.00227
O8 -0.00110 0.00086 0.00096
O9 -0.00093 0.00086 -0.00200
O10 0.00106 0.00550 0.00543
O11 0.00824 0.00071 -0.00453
O12 0.00102 -0.00154 0.00038
O13 -0.01025 0.03177 0.01652
O14 0.00789 0.00210 -0.00568
O15 0.00173 0.00021 0.00481
O16 -0.01363 -0.03584 -0.01504
O17 -0.00617 0.00052 0.00375
O18 0.00034 0.00011 -0.00155
O19 -0.00062 0.00099 0.00102
O20 0.18835 0.06953 -0.15867
O21 -0.00004 -0.00095 -0.00059
O22 -0.00180 0.00106 0.00122
O23 -0.00604 0.00121 0.00293
O24 0.00324 -0.00122 0.00696
O25 -0.01562 0.03408 0.01763
O26 -0.00940 -0.00524 0.01460
O27 -0.00268 -0.02108 0.04962
O28 0.00007 0.00095 0.00490
O29 -0.04973 -0.01096 0.02139
O30 -0.01090 0.00890 -0.02392
O31 0.00057 -0.00401 -0.00201
O32 -0.05708 -0.01131 0.02510
O33 0.00041 -0.00176 0.00454
O34 -0.01302 -0.03213 -0.01304
O35 0.00129 -0.00147 0.00226
O36 -0.01436 0.01033 -0.02533
K1 0.00131 -0.00061 -0.00378
K2 -0.00156 -0.00077 -0.00153
K3 -0.00406 -0.00109 0.00377
K4 0.00125 0.00224 -0.00153
K5 -0.00363 -0.00066 0.00323
K6 -0.00353 -0.00221 0.00318
K7 -0.00086 0.00036 0.00033
K8 0.00046 0.00092 -0.00403
K9 0.00321 -0.00062 0.00163
K10 -0.00398 -0.00315 0.00391
K11 0.00129 0.00171 -0.00191
K12 0.00323 -0.00043 0.00246
Nb1 0.00326 -0.00405 -0.00532
Nb2 -0.00911 0.01125 -0.03046
Nb3 -0.00146 0.02072 0.01318
Nb4 -0.00219 -0.01358 0.02280
Ru1 -0.00252 -0.01362 -0.00787
Ru2 0.00282 -0.00339 -0.00678
Ru3 0.01826 0.00117 0.00117
Ru4 0.01752 -0.00043 0.00079
Ta1 -0.00270 -0.01243 0.03404
Ta2 -0.00391 -0.01765 -0.00731
Ta3 -0.00949 0.01186 -0.03217
Ta4 0.00263 0.02051 0.01603

O20 moved by 0.00475 0.00580 -0.01299; energy -120568.258905
O1 -0.00145 -0.00005 -0.00396
O2 0.00672 0.00641 -0.00128
O3 0.00364 0.02259 -0.05158
O4 0.00058 0.00092 -0.00084
O5 0.00193 0.00095 -0.00302
O6 -0.00341 0.00343 -0.00715
O7 0.00034 0.00469 0.00304
O8 -0.00094 -0.00086 -0.00275
O9 0.00150 0.00009 0.00335
O10 0.00067 -0.00315 -0.00412
O11 -0.00809 -0.00135 0.00454
O12 0.00219 -0.00168 0.00536
O13 0.01381 -0.03223 -0.01692
O14 -0.00828 0.00004 0.00318
O15 -0.00110 0.00062 -0.00325
O16 0.01329 0.03985 0.01484
O17 0.00353 -0.00071 -0.00301
O18 0.00102 0.00102 0.00243
O19 0.00106 -0.00386 -0.00204
O20 -0.19155 -0.07033 0.15757
O21 0.00163 -0.00112 0.00338
O22 -0.00005 -0.00259 -0.00075
O23 0.00624 -0.00065 -0.00603
O24 -0.00051 -0.00048 -0.00339
O25 0.01202 -0.03120 -0.01785
O26 0.01373 0.00570 -0.01200
O27 0.00054 0.02425 -0.05191
O28 -0.00034 -0.00703 -0.00453
O29 0.05065 0.00866 -0.02254
O30 0.01385 -0.01215 0.02315
O31 0.00181 0.00454 0.00300
O32 0.05745 0.01209 -0.02568
O33 -0.00323 0.00342 -0.00782
O34 0.01243 0.03552 0.01273
O35 -0.00074 -0.00055 -0.00066
O36 0.01242 -0.01094 0.02463
K1 -0.00139 0.00040 0.00270
K2 -0.00018 -0.00088 0.00000
K3 0.00326 0.00212 -0.00478
K4 -0.00192 -0.00205 0.00104
K5 0.00305 0.00232 -0.00480
K6 0.00375 0.00163 -0.00565
K7 0.00063 0.00003 0.00190
K8 -0.00207 0.00193 0.00154
K9 -0.00313 0.00041 -0.00176
K10 0.00391 0.00101 -0.00216
K11 -0.00173 -0.00223 0.00031
K12 -0.00250 0.00032 -0.00098
Nb1 -0.00282 0.00393 0.00898
Nb2 0.01042 -0.01211 0.03304
Nb3 -0.00113 -0.02089 -0.01728
Nb4 -0.00480 0.01332 -0.02614
Ru1 0.00262 0.01554 0.00559
Ru2 -0.00223 0.00287 0.00434
Ru3 -0.02173 0.00120 -0.00138
Ru4 -0.01999 0.00072 -0.00529
Ta1 0.01231 0.00999 -0.03139
Ta2 0.00111 0.01652 0.01123
Ta3 0.00884 -0.00978 0.03386
Ta4 0.00236 -0.02019 -0.01101

O21 moved by 0.01500 0.00000 0.00000; energy -120568.259484
O1 0.00264 -0.00079 -0.00279
O2 -0.01021 0.00236 -0.00519
O3 0.00221 0.00033 0.00154
O4 0.00175 0.00215 0.00369
O5 0.00188 -0.00066 -0.00171
O6 -0.00334 0.00056 -0.00290
O7 -0.00072 -0.02850 -0.00284
O8 -0.01011 0.00193 -0.00561
O9 0.00020 0.00040 0.00091
O10 0.00113 0.00105 0.00014
O11 -0.00002 -0.00085 0.00145
O12 0.00652 -0.00115 0.00180
O13 0.00219 0.00148 0.00227
O14 0.05144 -0.00117 0.00271
O15 0.01828 -0.01396 0.03296
O16 0.00012 0.00192 -0.00054
O17 -0.00177 -0.00069 0.00193
O18 0.02059 -0.01542 0.03643
O19 0.00001 -0.02890 -0.00405
O20 0.00089 0.00079 -0.00054
O21 -0.14742 0.03872 -0.09094
O22 -0.00100 -0.00024 0.00024
O23 0.04924 -0.00165 0.00252
O24 0.00586 -0.00016 0.00014
O25 0.00175 0.00208 -0.00137
O26 0.00406 0.00128 0.00137
O27 0.00171 0.00227 0.00471
O28 -0.00035 0.01418 0.01795
O29 -0.00152 -0.00090 0.00037
O30 -0.00076 -0.00170 -0.00278
O31 0.00109 0.00082 0.00062
O32 -0.00014 -0.00061 -0.00097
O33 -0.00089 0.00054 -0.00202
O34 -0.00054 0.01918 0.01862
O35 -0.00194 -0.00090 0.00180
O36 -0.00021 -0.00059 -0.00050
K1 -0.00115 0.00100 -0.00075
K2 -0.00031 -0.00027 -0.00113
K3 -0.00147 0.00156 -0.00074
K4 0.00304 -0.00011 0.00153
K5 0.00012 0.00076 -0.00186
K6 -0.00123 -0.00081 -0.00267
K7 0.00322 -0.00043 0.00266
K8 -0.00208 0.00078 -0.00251
K9 0.00343 -0.00082 0.00137
K10 0.00356 -0.00102 0.00281
K11 0.00023 -0.00027 -0.00177
K12 0.00092 0.00052 0.00033
Nb1 0.02658 0.00384 0.00089
Nb2 0.00137 -0.01200 -0.00644
Nb3 -0.00046 0.00005 -0.00302
Nb4 0.00040 -0.01156 -0.01080
Ru1 -0.00826 0.00954 -0.02537
Ru2 0.00156 -0.00012 -0.00170
Ru3 0.00190 0.02238 0.01346
Ru4 0.00039 0.00026 -0.00246
Ta1 -0.00199 -0.00240 0.00329
Ta2 -0.04727 -0.00935 0.02262
Ta3 -0.00325 0.00079 0.00198
Ta4 0.02810 0.00446 0.00087

O21 moved by -0.01500 0.00000 0.00000; energy -120568.259460
O1 -0.00424 -0.00093 0.00005
O2 0.00798 -0.00138 0.00385
O3 -0.00039 -0.00200 0.00268
O4 0.00082 -0.00130 -0.00105
O5 0.00232 0.00128 -0.00004
O6 0.00063 0.00092 0.00176
O7 -0.00019 0.02820 0.00353
O8 0.00791 -0.00198 0.00394
O9 0.00039 0.00056 0.00046
O10 0.00061 0.00135 0.00118
O11 0.00014 0.00020 -0.00140
O12 -0.00316 -0.00213 0.00407
O13 0.00129 -0.00227 -0.00266
O14 -0.05077 0.00317 -0.00496
O15 -0.01767 0.01475 -0.03127
O16 -0.00036 0.00199 0.00012
O17 -0.00085 0.00051 -0.00122
O18 -0.01923 0.01660 -0.03566
O19 0.00052 0.02601 0.00310
O20 -0.00280 -0.00142 -0.00094
O21 0.14897 -0.04076 0.09360
O22 -0.00084 -0.00131 0.00023
O23 -0.05005 0.00233 -0.00592
O24 -0.00327 -0.00147 0.00323
O25 -0.00526 0.00117 0.00113
O26 0.00030 -0.00081 0.00121
O27 -0.00379 0.00142 -0.00816
O28 0.00019 -0.02035 -0.01753
O29 0.00292 -0.00127 -0.00183
O30 0.00332 -0.00152 0.00195
O31 0.00131 -0.00026 0.00041
O32 0.00006 0.00125 0.00069
O33 -0.00190 0.00110 -0.00123
O34 -0.00026 -0.01559 -0.01873
O35 0.00242 -0.00115 -0.00015
O36 -0.00132 -0.00004 -0.00013
K1 0.00106 -0.00125 -0.00033
K2 -0.00143 -0.00137 -0.00041
K3 0.00077 -0.00081 -0.00019
K4 -0.00393 0.00004 -0.00202
K5 -0.00078 0.00077 -0.00001
K6 0.00137 0.00053 0.00008
K7 -0.00324 0.00064 -0.00061
K8 0.00046 0.00209 0.00004
K9 -0.00356 0.00080 -0.00131
K10 -0.00331 -0.00072 -0.00076
K11 -0.00069 -0.00026 0.00017
K12 -0.00020 -0.00065 0.00115
Nb1 -0.02639 -0.00304 0.00084
Nb2 0.00020 0.01097 0.00923
Nb3 -0.00229 -0.00026 -0.00121
Nb4 -0.00113 0.01217 0.00559
Ru1 0.00840 -0.00763 0.02304
Ru2 -0.00086 -0.00045 -0.00068
Ru3 -0.00521 -0.02008 -0.01347
Ru4 -0.00302 0.00011 -0.00223
Ta1 0.00401 -0.00112 0.00163
Ta2 0.04442 0.00823 -0.01858
Ta3 0.00236 0.00144 -0.00047
Ta4 -0.02277 -0.00502 0.00620

O21 moved by -0.00300 0.01470 -0.00002; energy -120568.259473
O1 -0.00206 -0.00100 -0.00017
O2 0.01570 0.00433 -0.01911
O3 0.00179 0.00067 0.00264
O4 0.00087 0.00050 0.00012
O5 0.00174 0.00303 0.00003
O6 -0.00159 0.00464 0.00072
O7 -0.01124 0.05114 -0.00087
O8 0.01605 0.00357 -0.01725
O9 -0.00008 0.00310 -0.00536
O10 0.00132 0.00281 0.00052
O11 0.00197 0.00059 -0.00253
O12 0.00111 -0.00338 0.00465
O13 0.00135 -0.00056 -0.00148
O14 -0.02728 -0.00412 0.00045
O15 -0.01760 0.01497 -0.03138
O16 0.00052 0.00397 -0.00045
O17 0.00098 0.00085 -0.00209
O18 -0.01928 0.01749 -0.03641
O19 -0.01051 0.04865 -0.00151
O20 -0.00103 -0.00015 -0.00040
O21 0.06941 -0.13575 0.09039
O22 -0.00058 -0.00256 -0.00050
O23 -0.02539 -0.00513 0.00032
O24 0.00078 -0.00271 0.00392
O25 -0.00306 0.00115 0.00090
O26 0.00197 0.00045 0.00179
O27 -0.00104 0.00155 -0.00197
O28 0.00416 -0.01184 0.00545
O29 0.00124 -0.00117 -0.00083
O30 0.00118 0.00205 0.00104
O31 0.00166 -0.00193 -0.00059
O32 -0.00043 0.00300 0.00075
O33 -0.00172 0.00121 -0.00112
O34 0.00361 -0.00706 0.00454
O35 0.00073 -0.00108 0.00084
O36 -0.00119 0.00015 -0.00014
K1 0.00099 -0.00112 -0.00037
K2 -0.00117 -0.00194 0.00017
K3 0.00071 -0.00071 -0.00021
K4 -0.00143 0.00288 -0.00193
K5 -0.00045 0.00116 -0.00016
K6 0.00057 0.00062 -0.00067
K7 -0.00129 0.00288 -0.00050
K8 -0.00036 0.00218 -0.00075
K9 -0.00174 0.00319 -0.00115
K10 0.00000 0.00313 -0.00067
K11 -0.00034 0.00015 0.00013
K12 0.00010 -0.00131 0.00181
Nb1 -0.00604 0.02187 0.00046
Nb2 0.00065 0.00056 0.00176
Nb3 -0.01243 -0.00228 0.00711
Nb4 -0.00071 0.00195 -0.00187
Ru1 0.00975 -0.00553 0.02282
Ru2 -0.00956 -0.00188 0.00547
Ru3 -0.00186 -0.04043 -0.02015
Ru4 -0.00143 0.00206 -0.00235
Ta1 0.00116 -0.00465 0.00165
Ta2 0.02089 0.00802 -0.01183
Ta3 -0.00036 -0.00191 -0.00043
Ta4 0.00030 0.01969 0.00674

O21 moved by 0.00300 -0.01470 0.00002; energy -120568.259508
O1 0.00047 -0.00059 -0.00251
O2 -0.01806 -0.00328 0.01779
O3 0.00003 -0.00234 0.00158
O4 0.00169 0.00032 0.00248
O5 0.00257 -0.00239 -0.00184
O6 -0.00126 -0.00301 -0.00210
O7 0.01075 -0.05246 0.00182
O8 -0.01808 -0.00368 0.01555
O9 0.00067 -0.00215 0.00673
O10 0.00043 -0.00043 0.00079
O11 -0.00182 -0.00122 0.00256
O12 0.00211 0.00018 0.00105
O13 0.00214 -0.00019 0.00113
O14 0.02682 0.00638 -0.00303
O15 0.01827 -0.01409 0.03307
O16 -0.00077 -0.00003 0.00006
O17 -0.00363 -0.00104 0.00284
O18 0.02058 -0.01642 0.03717
O19 0.01064 -0.05058 0.00030
O20 -0.00085 -0.00049 -0.00108
O21 -0.06792 0.13366 -0.08775
O22 -0.00126 0.00103 0.00097
O23 0.02567 0.00556 -0.00336
O24 0.00196 0.00100 -0.00036
O25 -0.00045 0.00198 -0.00119
O26 0.00237 0.00003 0.00079
O27 -0.00104 0.00215 -0.00147
O28 -0.00441 0.00590 -0.00493
O29 0.00014 -0.00101 -0.00060
O30 0.00151 -0.00542 -0.00164
O31 0.00074 0.00247 0.00161
O32 0.00024 -0.00239 -0.00098
O33 -0.00106 0.00044 -0.00213
O34 -0.00431 0.01048 -0.00474
O35 -0.00024 -0.00095 0.00080
O36 -0.00035 -0.00079 -0.00049
K1 -0.00106 0.00090 -0.00071
K2 -0.00058 0.00030 -0.00170
K3 -0.00143 0.00142 -0.00072
K4 0.00054 -0.00298 0.00149
K5 -0.00021 0.00037 -0.00171
K6 -0.00043 -0.00089 -0.00189
K7 0.00129 -0.00267 0.00254
K8 -0.00126 0.00068 -0.00175
K9 0.00159 -0.00321 0.00121
K10 0.00027 -0.00485 0.00268
K11 -0.00011 -0.00068 -0.00174
K12 0.00064 0.00118 -0.00035
Nb1 0.00552 -0.02179 0.00100
Nb2 0.00102 -0.00172 0.00117
Nb3 0.00973 0.00201 -0.01122
Nb4 -0.00011 -0.00124 -0.00350
Ru1 -0.00960 0.00744 -0.02515
Ru2 0.01018 0.00136 -0.00795
Ru3 -0.00145 0.04275 0.02015
Ru4 -0.00120 -0.00169 -0.00234
Ta1 0.00095 0.00121 0.00325
Ta2 -0.02374 -0.00912 0.01583
Ta3 -0.00063 0.00406 0.00196
Ta4 0.00578 -0.01946 0.00059

O21 moved by -0.00475 -0.00580 0.01299; energy -120568.258970
O1 -0.00019 -0.00118 -0.00371
O2 -0.03495 -0.01895 0.04359
O3 -0.00036 -0.00152 -0.00001
O4 0.00221 0.00303 0.00496
O5 0.00331 -0.00118 -0.00307
O6 -0.00280 0.00084 -0.00539
O7 0.00803 -0.04441 -0.00879
O8 -0.03467 -0.01745 0.03825
O9 0.00129 -0.00586 0.01510
O10 -0.00005 -0.00155 0.00054
O11 -0.00451 -0.00229 0.00507
O12 -0.00111 0.00037 -0.00163
O13 0.00265 0.00304 0.00390
O14 0.02354 0.00588 -0.01336
O15 0.02861 -0.02239 0.05185
O16 -0.00150 -0.00174 -0.00018
O17 -0.00663 -0.00203 0.00516
O18 0.03204 -0.02569 0.05960
O19 0.00786 -0.04304 -0.00983
O20 0.00095 0.00085 -0.00126
O21 -0.04776 0.09865 -0.22349
O22 -0.00213 0.00277 0.00334
O23 0.02212 0.00529 -0.01375
O24 -0.00078 0.00118 -0.00291
O25 -0.00114 0.00125 -0.00247
O26 0.00406 0.00127 0.00057
O27 0.00348 0.00252 0.00875
O28 0.00813 0.02567 0.02424
O29 -0.00265 -0.00026 0.00245
O30 -0.00011 -0.00141 -0.00497
O31 -0.00030 0.00497 0.00453
O32 0.00094 -0.00116 -0.00218
O33 -0.00161 0.00095 -0.00036
O34 0.00893 0.03200 0.02607
O35 -0.00274 -0.00027 0.00365
O36 -0.00076 -0.00040 0.00156
K1 -0.00097 0.00087 -0.00015
K2 -0.00067 0.00075 -0.00190
K3 -0.00136 0.00137 -0.00020
K4 0.00009 -0.00168 0.00487
K5 -0.00015 0.00049 -0.00352
K6 -0.00127 -0.00083 -0.00242
K7 0.00007 -0.00130 0.00606
K8 -0.00200 0.00069 -0.00223
K9 0.00099 -0.00235 0.00424
K10 -0.00050 -0.00389 0.00598
K11 -0.00006 -0.00058 -0.00373
K12 0.00052 0.00179 -0.00072
Nb1 -0.00867 -0.00362 0.02250
Nb2 -0.00046 -0.01881 -0.00983
Nb3 0.02489 0.00688 -0.02268
Nb4 -0.00123 -0.01964 -0.01528
Ru1 -0.01655 0.01379 -0.03819
Ru2 0.02310 0.00517 -0.01650
Ru3 -0.00081 0.03403 0.02391
Ru4 0.00204 -0.00422 -0.00945
Ta1 0.00033 0.00082 0.00506
Ta2 -0.01883 -0.00792 0.02195
Ta3 -0.00109 0.00345 0.00393
Ta4 -0.00882 -0.00301 0.02248

O21 moved by 0.00475 0.00580 -0.01299; energy -120568.258931
O1 -0.00141 -0.00041 0.00104
O2 0.03195 0.01948 -0.04392
O3 0.00219 -0.00016 0.00423
O4 0.00036 -0.00210 -0.00228
O5 0.00092 0.00181 0.00131
O6 0.00009 0.00066 0.00425
O7 -0.00879 0.04390 0.00926
O8 0.03332 0.01780 -0.04084
O9 -0.00069 0.00682 -0.01373
O10 0.00180 0.00402 0.00084
O11 0.00466 0.00166 -0.00505
O12 0.00426 -0.00351 0.00717
O13 0.00083 -0.00390 -0.00432
O14 -0.02421 -0.00363 0.01056
O15 -0.02808 0.02339 -0.05063
O16 0.00124 0.00557 -0.00030
O17 0.00402 0.00184 -0.00440
O18 -0.03056 0.02662 -0.05826
O19 -0.00745 0.04029 0.00907
O20 -0.00281 -0.00150 -0.00026
O21 0.04911 -0.10059 0.22595
O22 0.00029 -0.00437 -0.00287
O23 -0.02158 -0.00486 0.01092
O24 0.00362 -0.00297 0.00664
O25 -0.00237 0.00188 0.00217
O26 0.00027 -0.00078 0.00206
O27 -0.00556 0.00117 -0.01220
O28 -0.00844 -0.03209 -0.02379
O29 0.00404 -0.00192 -0.00391
O30 0.00267 -0.00184 0.00412
O31 0.00270 -0.00436 -0.00349
O32 -0.00104 0.00179 0.00190
O33 -0.00118 0.00070 -0.00284
O34 -0.00955 -0.02813 -0.02619
O35 0.00322 -0.00176 -0.00198
O36 -0.00078 -0.00024 -0.00224
K1 0.00088 -0.00110 -0.00096
K2 -0.00106 -0.00242 0.00034
K3 0.00065 -0.00064 -0.00069
K4 -0.00095 0.00161 -0.00532
K5 -0.00051 0.00107 0.00166
K6 0.00140 0.00054 -0.00013
K7 -0.00010 0.00152 -0.00404
K8 0.00039 0.00218 -0.00028
K9 -0.00109 0.00230 -0.00416
K10 0.00072 0.00216 -0.00395
K11 -0.00040 0.00002 0.00211
K12 0.00021 -0.00188 0.00221
Nb1 0.00505 0.00614 -0.02456
Nb2 0.00203 0.01774 0.01254
Nb3 -0.02720 -0.00712 0.01857
Nb4 0.00048 0.02027 0.01013
Ru1 0.01665 -0.01188 0.03584
Ru2 -0.02286 -0.00569 0.01398
Ru3 -0.00249 -0.03170 -0.02390
Ru4 -0.00467 0.00460 0.00475
Ta1 0.00170 -0.00421 -0.00002
Ta2 0.01595 0.00682 -0.01796
Ta3 0.00019 -0.00136 -0.00255
Ta4 0.01797 0.00074 -0.01161

O22 moved by 0.01500 0.00000 0.00000; energy -120568.259828
O1 -0.00117 -0.00137 -0.00053
O2 -0.00217 0.00033 -0.00026
O3 0.00137 -0.00124 0.00307
O4 0.00302 0.00422 0.00229
O5 0.00116 0.00024 -0.00052
O6 -0.00129 0.00129 -0.00149
O7 -0.00030 -0.00038 -0.00053
O8 0.00839 -0.01186 -0.01301
O9 0.00008 -0.00876 0.00290
O10 -0.00547 0.00017 0.00054
O11 0.00224 -0.00060 -0.00050
O12 0.00210 -0.00202 0.00384
O13 0.00376 0.00008 -0.00061
O14 -0.00047 0.00079 -0.00132
O15 0.00278 -0.00005 0.00205
O16 -0.00042 0.00133 0.00058
O17 0.00812 0.01494 0.00039
O18 0.00081 0.00105 -0.00036
O19 0.00117 -0.00327 -0.00188
O20 0.00106 -0.00010 -0.00093
O21 0.00071 -0.00071 0.00011
O22 -0.09993 -0.00231 -0.00047
O23 0.00205 0.00059 -0.00164
O24 0.00128 0.00339 0.01056
O25 -0.00113 0.00330 0.00177
O26 0.00369 0.00007 0.00122
O27 0.00142 0.00143 -0.00064
O28 0.00211 -0.00274 -0.00030
O29 0.00970 -0.01222 -0.01240
O30 0.00102 -0.00113 -0.00188
O31 -0.00531 -0.00076 0.00045
O32 -0.00022 0.00004 -0.00021
O33 -0.00211 -0.00788 0.00017
O34 0.00058 0.00007 -0.00138
O35 0.00973 0.01486 0.00101
O36 -0.00081 0.00409 0.00865
K1 -0.00039 -0.00056 -0.00095
K2 -0.00083 -0.00054 -0.00068
K3 -0.00053 0.00042 -0.00046
K4 -0.00052 0.00013 -0.00028
K5 0.00445 0.00031 0.00008
K6 -0.00033 -0.00061 -0.00172
K7 0.00218 0.00077 0.00000
K8 0.00548 0.00086 0.00017
K9 0.00041 -0.00006 0.00022
K10 0.00036 -0.00096 0.00135
K11 -0.00011 0.00008 -0.00073
K12 0.00272 0.00063 -0.00065
Nb1 -0.00879 -0.00023 0.00522
Nb2 -0.00834 -0.00421 0.00348
Nb3 -0.00279 0.00255 -0.00533
Nb4 -0.00900 -0.00006 0.00144
Ru1 -0.00732 -0.00114 0.00048
Ru2 0.03994 0.00168 0.00082
Ru3 -0.00069 0.00201 0.00203
Ru4 0.03842 0.00090 -0.00094
Ta1 -0.00104 -0.00141 -0.00204
Ta2 -0.00328 -0.00028 -0.00260
Ta3 -0.00121 0.00377 -0.00227
Ta4 0.00368 0.00105 0.00465

O22 moved by -0.01500 0.00000 0.00000; energy -120568.259855
O1 -0.00043 -0.00024 -0.00215
O2 -0.00016 0.00061 -0.00098
O3 0.00046 -0.00043 0.00117
O4 -0.00044 -0.00336 0.00035
O5 0.00304 0.00038 -0.00123
O6 -0.00142 0.00019 0.00035
O7 -0.00048 0.00006 0.00129
O8 -0.01036 0.01197 0.01128
O9 0.00059 0.00966 -0.00151
O10 0.00720 0.00278 0.00103
O11 -0.00214 -0.00002 0.00056
O12 0.00112 -0.00119 0.00187
O13 -0.00031 -0.00085 0.00020
O14 0.00007 0.00134 -0.00120
O15 -0.00217 0.00092 -0.00047
O16 0.00017 0.00255 -0.00101
O17 -0.01079 -0.01501 0.00040
O18 0.00054 0.00007 0.00128
O19 -0.00075 0.00041 0.00084
O20 -0.00296 -0.00055 -0.00057
O21 0.00086 -0.00137 0.00267
O22 0.09800 0.00073 0.00091
O23 -0.00183 -0.00002 -0.00146
O24 0.00140 -0.00511 -0.00705
O25 -0.00238 -0.00012 -0.00204
O26 0.00068 0.00038 0.00136
O27 -0.00351 0.00223 -0.00283
O28 -0.00235 -0.00343 0.00066
O29 -0.00844 0.00993 0.01093
O30 0.00153 -0.00210 0.00105
O31 0.00770 0.00081 0.00036
O32 0.00012 0.00059 -0.00007
O33 -0.00074 0.00958 -0.00344
O34 -0.00126 0.00352 0.00135
O35 -0.00911 -0.01700 0.00057
O36 -0.00067 -0.00470 -0.00925
K1 0.00030 0.00033 -0.00013
K2 -0.00091 -0.00113 -0.00086
K3 -0.00018 0.00031 -0.00046
K4 -0.00015 0.00007 -0.00019
K5 -0.00579 0.00133 -0.00217
K6 0.00047 0.00034 -0.00085
K7 -0.00239 -0.00037 0.00226
K8 -0.00636 0.00189 -0.00241
K9 -0.00033 -0.00015 -0.00036
K10 -0.00034 -0.00106 0.00068
K11 -0.00034 -0.00061 -0.00089
K12 -0.00202 -0.00074 0.00210
Nb1 0.00917 0.00009 -0.00155
Nb2 0.00977 0.00329 -0.00060
Nb3 0.00015 -0.00277 0.00116
Nb4 0.00840 0.00067 -0.00669
Ru1 0.00751 0.00297 -0.00284
Ru2 -0.03935 -0.00255 -0.00346
Ru3 -0.00261 0.00031 -0.00204
Ru4 -0.04097 -0.00016 -0.00358
Ta1 0.00303 -0.00200 0.00697
Ta2 0.00047 -0.00088 0.00660
Ta3 0.00034 -0.00166 0.00376
Ta4 0.00135 -0.00072 0.00036

O22 moved by -0.00300 0.01470 -0.00002; energy -120568.258528
O1 -0.00106 0.00064 -0.00104
O2 -0.00404 0.00324 -0.00001
O3 0.00315 -0.00071 0.00735
O4 0.00511 0.01206 0.00352
O5 -0.00103 0.00260 -0.00012
O6 -0.00128 0.00243 -0.00294
O7 -0.00083 -0.00004 0.00021
O8 -0.02953 0.00376 0.01809
O9 -0.01986 0.03548 -0.02787
O10 0.00037 0.06174 0.02753
O11 0.00808 0.00376 -0.00464
O12 0.00400 -0.00122 0.00795
O13 0.00098 -0.01257 -0.00520
O14 -0.00244 0.00062 0.00132
O15 0.00058 -0.00003 0.00100
O16 -0.00014 0.00238 -0.00039
O17 0.02978 0.01546 -0.00859
O18 -0.00041 0.00288 -0.00359
O19 -0.00181 0.00492 0.00392
O20 -0.00108 -0.00151 0.00092
O21 0.00133 -0.00280 0.00510
O22 0.01734 -0.27595 -0.07849
O23 -0.00043 -0.00080 0.00029
O24 0.01290 -0.00756 0.02403
O25 0.00028 0.00895 0.00839
O26 0.00579 0.00404 -0.00152
O27 -0.00152 0.00195 -0.00296
O28 0.00019 -0.01368 -0.00460
O29 -0.02997 0.00177 0.01900
O30 0.00181 -0.00352 0.00319
O31 0.00179 0.06501 0.02889
O32 -0.00240 -0.00035 0.00268
O33 -0.02063 0.03538 -0.02914
O34 -0.00278 0.00737 0.00406
O35 0.03330 0.01574 -0.00907
O36 0.01150 -0.00664 0.02411
K1 -0.00202 -0.00136 -0.00202
K2 0.00039 -0.00563 0.00087
K3 -0.00051 0.00090 -0.00036
K4 -0.00052 0.00053 -0.00044
K5 -0.00239 0.00604 0.00038
K6 -0.00213 -0.00178 -0.00265
K7 -0.00003 0.00533 0.00179
K8 -0.00210 0.00648 0.00023
K9 0.00063 -0.00061 -0.00343
K10 0.00060 -0.00149 -0.00223
K11 0.00144 -0.00493 0.00098
K12 0.00102 0.00548 0.00055
Nb1 0.01798 0.00777 -0.00881
Nb2 -0.02229 -0.00822 0.01451
Nb3 0.00715 -0.04111 0.00920
Nb4 0.01966 0.01127 -0.01191
Ru1 -0.01895 -0.00292 0.01089
Ru2 -0.00767 0.05553 0.01064
Ru3 0.00057 -0.00230 -0.00369
Ru4 -0.00869 0.03723 -0.00053
Ta1 -0.00768 0.00487 -0.01887
Ta2 -0.00925 0.00498 -0.01802
Ta3 0.01182 -0.03700 0.01123
Ta4 0.00593 -0.00388 0.00029

O22 moved by 0.00300 -0.01470 0.00002; energy -120568.258546
O1 -0.00057 -0.00203 -0.00161
O2 0.00186 -0.00235 -0.00132
O3 -0.00124 -0.00099 -0.00297
O4 -0.00253 -0.01123 -0.00089
O5 0.00511 -0.00194 -0.00158
O6 -0.00141 -0.00094 0.00181
O7 0.00004 -0.00028 0.00055
O8 0.02716 -0.00407 -0.01973
O9 0.02018 -0.03415 0.02882
O10 0.00136 -0.05791 -0.02557
O11 -0.00804 -0.00449 0.00471
O12 -0.00088 -0.00195 -0.00244
O13 0.00248 0.01175 0.00484
O14 0.00207 0.00152 -0.00390
O15 0.00005 0.00082 0.00058
O16 -0.00009 0.00123 -0.00010
O17 -0.03207 -0.01582 0.00916
O18 0.00174 -0.00178 0.00448
O19 0.00221 -0.00776 -0.00494
O20 -0.00073 0.00090 -0.00240
O21 0.00025 0.00070 -0.00236
O22 -0.01924 0.27408 0.07882
O23 0.00055 0.00134 -0.00341
O24 -0.01024 0.00537 -0.02088
O25 -0.00379 -0.00580 -0.00868
O26 -0.00139 -0.00349 0.00410
O27 -0.00057 0.00180 -0.00049
O28 -0.00046 0.00759 0.00494
O29 0.03166 -0.00362 -0.02056
O30 0.00074 0.00032 -0.00400
O31 0.00059 -0.06607 -0.02854
O32 0.00229 0.00098 -0.00291
O33 0.01814 -0.03417 0.02638
O34 0.00213 -0.00380 -0.00412
O35 -0.03315 -0.01759 0.01090
O36 -0.01298 0.00652 -0.02442
K1 0.00191 0.00115 0.00094
K2 -0.00208 0.00397 -0.00244
K3 -0.00018 -0.00016 -0.00057
K4 -0.00017 -0.00033 0.00000
K5 0.00141 -0.00444 -0.00234
K6 0.00231 0.00148 0.00008
K7 -0.00031 -0.00508 0.00075
K8 0.00081 -0.00367 -0.00262
K9 -0.00056 0.00036 0.00333
K10 -0.00058 -0.00050 0.00423
K11 -0.00195 0.00439 -0.00258
K12 -0.00019 -0.00546 0.00062
Nb1 -0.01744 -0.00771 0.01245
Nb2 0.02386 0.00706 -0.01172
Nb3 -0.00975 0.04155 -0.01284
Nb4 -0.02049 -0.01078 0.00666
Ru1 0.01918 0.00499 -0.01321
Ru2 0.00849 -0.04359 -0.00739
Ru3 -0.00378 0.00455 0.00358
Ru4 0.00590 -0.04888 -0.00975
Ta1 0.00957 -0.00816 0.02360
Ta2 0.00660 -0.00623 0.02233
Ta3 -0.01279 0.03859 -0.01022
Ta4 -0.00100 0.00423 0.00487

O22 moved by -0.00475 -0.00580 0.01299; energy -120568.259848
O1 0.00025 -0.00117 -0.00058
O2 -0.00152 -0.00041 0.00036
O3 0.00190 -0.00160 0.00397
O4 0.00010 -0.00328 0.00004
O5 0.00145 -0.00066 0.00016
O6 -0.00150 -0.00033 0.00048
O7 -0.00111 -0.00051 0.00272
O8 -0.00958 0.01087 0.00547
O9 0.00573 -0.01251 0.00101
O10 0.00320 0.00182 -0.00530
O11 0.00018 -0.00044 0.00012
O12 0.00272 -0.00246 0.00493
O13 0.00062 -0.00069 -0.00042
O14 -0.00117 0.00108 0.00066
O15 -0.00134 0.00125 -0.00135
O16 0.00085 0.00180 0.00058
O17 -0.00973 -0.01076 -0.00261
O18 0.00035 -0.00039 0.00137
O19 -0.00057 0.00038 0.00086
O20 -0.00108 -0.00006 -0.00019
O21 0.00060 -0.00112 0.00324
O22 0.03040 0.03853 -0.08579
O23 0.00019 0.00055 -0.00117
O24 0.00732 0.00729 0.01258
O25 -0.00101 0.00458 0.00318
O26 0.00260 -0.00012 0.00109
O27 -0.00259 0.00258 -0.00374
O28 -0.00141 -0.00319 -0.00006
O29 -0.00765 0.00883 0.00551
O30 0.00139 -0.00190 0.00166
O31 0.00359 -0.00028 -0.00612
O32 -0.00130 0.00031 0.00169
O33 0.00373 -0.01207 -0.00152
O34 -0.00114 0.00343 0.00141
O35 -0.00827 -0.01243 -0.00255
O36 0.00489 0.00792 0.01031
K1 -0.00015 -0.00025 -0.00025
K2 -0.00083 -0.00029 -0.00026
K3 -0.00035 0.00056 -0.00103
K4 -0.00031 0.00030 -0.00079
K5 -0.00071 -0.00001 0.00084
K6 0.00000 -0.00025 -0.00102
K7 -0.00217 -0.00235 0.00680
K8 -0.00142 0.00070 0.00048
K9 0.00010 -0.00048 -0.00080
K10 0.00009 -0.00145 0.00027
K11 -0.00025 0.00027 -0.00024
K12 -0.00171 -0.00257 0.00617
Nb1 0.00626 -0.00137 0.00027
Nb2 0.00667 0.00301 0.00185
Nb3 -0.00490 0.00428 -0.00638
Nb4 0.00544 -0.00056 -0.00502
Ru1 0.00463 0.00296 -0.00076
Ru2 -0.01151 -0.01718 0.03438
Ru3 -0.00041 0.00134 -0.00437
Ru4 -0.01308 -0.01487 0.03420
Ta1 -0.00169 -0.00183 -0.00495
Ta2 -0.00490 -0.00050 -0.00564
Ta3 -0.00371 0.00533 -0.00353
Ta4 0.00380 0.00038 -0.00222

O22 moved by 0.00475 0.00580 -0.01299; energy -120568.259824
O1 -0.00183 -0.00044 -0.00211
O2 -0.00084 0.00137 -0.00160
O3 -0.00007 -0.00007 0.00027
O4 0.00248 0.00413 0.00259
O5 0.00278 0.00126 -0.00192
O6 -0.00124 0.00180 -0.00165
O7 0.00032 0.00019 -0.00197
O8 0.00756 -0.01080 -0.00731
O9 -0.00514 0.01346 0.00047
O10 -0.00147 0.00111 0.00687
O11 -0.00007 -0.00019 -0.00007
O12 0.00049 -0.00075 0.00079
O13 0.00288 -0.00010 0.00004
O14 0.00078 0.00107 -0.00317
O15 0.00195 -0.00040 0.00292
O16 -0.00112 0.00208 -0.00100
O17 0.00708 0.01061 0.00341
O18 0.00102 0.00152 -0.00043
O19 0.00099 -0.00326 -0.00190
O20 -0.00080 -0.00057 -0.00129
O21 0.00095 -0.00095 -0.00047
O22 -0.03227 -0.04011 0.08636
O23 0.00002 0.00001 -0.00195
O24 -0.00456 -0.00890 -0.00910
O25 -0.00250 -0.00140 -0.00345
O26 0.00176 0.00059 0.00149
O27 0.00051 0.00111 0.00028
O28 0.00112 -0.00296 0.00040
O29 0.00897 -0.01108 -0.00689
O30 0.00118 -0.00134 -0.00249
O31 -0.00120 0.00032 0.00695
O32 0.00118 0.00030 -0.00197
O33 -0.00651 0.01372 -0.00183
O34 0.00046 0.00017 -0.00144
O35 0.00882 0.01038 0.00411
O36 -0.00644 -0.00864 -0.01089
K1 0.00007 0.00003 -0.00083
K2 -0.00091 -0.00135 -0.00128
K3 -0.00037 0.00018 0.00011
K4 -0.00035 -0.00010 0.00032
K5 0.00012 0.00153 -0.00268
K6 0.00012 -0.00003 -0.00155
K7 0.00167 0.00242 -0.00383
K8 -0.00027 0.00217 -0.00299
K9 -0.00001 0.00027 0.00067
K10 -0.00008 -0.00057 0.00176
K11 -0.00020 -0.00081 -0.00137
K12 0.00272 0.00279 -0.00546
Nb1 -0.00582 0.00125 0.00345
Nb2 -0.00515 -0.00397 0.00105
Nb3 0.00228 -0.00449 0.00216
Nb4 -0.00612 0.00116 -0.00028
Ru1 -0.00448 -0.00109 -0.00162
Ru2 0.01210 0.01629 -0.03703
Ru3 -0.00289 0.00103 0.00439
Ru4 0.01050 0.01562 -0.03879
Ta1 0.00371 -0.00156 0.00985
Ta2 0.00206 -0.00068 0.00969
Ta3 0.00280 -0.00321 0.00506
Ta4 0.00123 -0.00010 0.00721

O23 moved by 0.01500 0.00000 0.00000; energy -120568.258263
O1 0.01423 0.04778 0.01080
O2 -0.00344 -0.00029 0.00083
O3 0.00102 -0.00135 0.00300
O4 0.00034 -0.00120 -0.00043
O5 0.01345 0.00711 -0.00311
O6 -0.00134 0.00008 0.00024
O7 0.00214 0.00506 0.00370
O8 0.06699 0.01212 -0.02840
O9 0.00093 0.00089 -0.00064
O10 0.00292 0.00457 0.00348
O11 0.00770 0.00299 -0.00804
O12 -0.00814 0.01417 -0.03367
O13 0.00160 -0.00342 -0.00265
O14 0.07705 0.01521 -0.03279
O15 -0.01113 0.01588 -0.03331
O16 -0.00114 0.00052 -0.00255
O17 -0.00025 -0.00041 0.00076
O18 0.00056 0.00238 -0.00342
O19 0.01248 0.04641 0.01209
O20 0.00638 -0.00163 -0.00576
O21 0.05080 -0.01710 0.03806
O22 0.00104 -0.00092 0.00097
O23 -0.30959 -0.04134 0.09440
O24 0.05299 -0.01906 0.04352
O25 0.01241 -0.03896 -0.02882
O26 -0.00840 -0.00171 0.00627
O27 -0.00314 0.00207 -0.00579
O28 0.01323 -0.04225 -0.02721
O29 0.00044 -0.00129 -0.00016
O30 0.00335 -0.00197 0.00283
O31 0.00092 -0.00233 -0.00220
O32 -0.01124 -0.00230 0.00463
O33 0.00076 0.00101 0.00171
O34 0.00268 0.00104 0.00021
O35 0.00732 -0.00200 -0.00382
O36 -0.00311 -0.00010 -0.00475
K1 0.00598 0.00141 -0.00291
K2 -0.00205 -0.00231 0.00049
K3 -0.00183 -0.00188 0.00131
K4 0.00673 -0.00002 -0.00191
K5 -0.00132 0.00080 0.00178
K6 -0.00089 0.00001 0.00217
K7 -0.00548 0.00006 -0.00006
K8 0.00499 0.00189 -0.00406
K9 0.00666 0.00118 -0.00079
K10 -0.00525 -0.00052 0.00004
K11 0.00035 -0.00027 -0.00092
K12 0.00101 0.00000 0.00053
Nb1 0.03801 -0.00152 -0.00358
Nb2 0.00490 0.02248 0.01258
Nb3 0.00729 -0.00698 0.01975
Nb4 -0.00476 0.00195 0.00033
Ru1 0.00779 -0.00429 0.01650
Ru2 -0.03295 0.00561 -0.01758
Ru3 -0.00196 -0.02041 -0.01314
Ru4 -0.00485 0.00049 0.00031
Ta1 0.00728 0.02315 0.01477
Ta2 0.01543 -0.00054 0.00047
Ta3 -0.00378 -0.02419 -0.01359
Ta4 -0.03409 0.00424 -0.01242

O23 moved by -0.01500 0.00000 0.00000; energy -120568.258256
O1 -0.01564 -0.04990 -0.01371
O2 0.00094 0.00121 -0.00204
O3 0.00085 -0.00031 0.00122
O4 0.00223 0.00202 0.00310
O5 -0.00923 -0.00649 0.00134
O6 -0.00141 0.00139 -0.00137
O7 -0.00297 -0.00545 -0.00296
O8 -0.06812 -0.01196 0.02624
O9 -0.00039 0.00012 0.00191
O10 -0.00114 -0.00208 -0.00212
O11 -0.00754 -0.00362 0.00807
O12 0.01179 -0.01732 0.03926
O13 0.00187 0.00261 0.00229
O14 -0.07867 -0.01328 0.03071
O15 0.01134 -0.01510 0.03502
O16 0.00090 0.00339 0.00209
O17 -0.00212 0.00027 -0.00012
O18 0.00083 -0.00130 0.00443
O19 -0.01228 -0.04879 -0.01288
O20 -0.00825 0.00102 0.00427
O21 -0.04848 0.01467 -0.03451
O22 -0.00284 -0.00072 -0.00056
O23 0.31057 0.04198 -0.09771
O24 -0.05109 0.01775 -0.04088
O25 -0.01573 0.04264 0.02878
O26 0.01275 0.00217 -0.00365
O27 0.00103 0.00163 0.00237
O28 -0.01373 0.03558 0.02734
O29 0.00094 -0.00088 -0.00129
O30 -0.00082 -0.00127 -0.00366
O31 0.00149 0.00288 0.00319
O32 0.01110 0.00293 -0.00491
O33 -0.00352 0.00065 -0.00494
O34 -0.00339 0.00262 -0.00021
O35 -0.00680 -0.00005 0.00545
O36 0.00159 -0.00054 0.00407
K1 -0.00618 -0.00140 0.00174
K2 0.00034 0.00064 -0.00204
K3 0.00110 0.00263 -0.00223
K4 -0.00729 -0.00005 0.00154
K5 0.00068 0.00075 -0.00363
K6 0.00102 -0.00030 -0.00475
K7 0.00525 0.00037 0.00231
K8 -0.00673 0.00086 0.00132
K9 -0.00648 -0.00127 0.00092
K10 0.00527 -0.00153 0.00197
K11 -0.00082 -0.00028 -0.00070
K12 -0.00029 -0.00010 0.00096
Nb1 -0.02650 0.00418 0.00138
Nb2 -0.00323 -0.02340 -0.00981
Nb3 -0.00981 0.00666 -0.02364
Nb4 0.00405 -0.00142 -0.00559
Ru1 -0.00783 0.00628 -0.01899
Ru2 0.03334 -0.00634 0.01555
Ru3 -0.00124 0.02273 0.01310
Ru4 0.00217 -0.00004 -0.00493
Ta1 -0.00530 -0.02669 -0.00975
Ta2 -0.02966 -0.00333 0.00953
Ta3 0.00275 0.02632 0.01502
Ta4 0.03933 -0.00374 0.01708

O23 moved by -0.00300 0.01470 -0.00002; energy -120568.259869
O1 0.01559 0.01698 0.00002
O2 -0.00165 0.00037 -0.00186
O3 -0.00030 0.00238 0.00055
O4 0.00125 0.00320 0.00166
O5 0.00735 0.00392 -0.00247
O6 -0.00270 0.00371 -0.00233
O7 -0.00091 0.00300 0.00100
O8 -0.00255 0.00027 -0.00072
O9 -0.00046 0.00118 -0.00107
O10 0.00057 0.00332 0.00087
O11 0.00234 0.00081 -0.00228
O12 0.00525 -0.00055 -0.01010
O13 0.00150 -0.00059 0.00000
O14 -0.00196 0.00372 -0.00135
O15 0.00418 0.00155 -0.01105
O16 -0.00026 0.00493 0.00014
O17 -0.00165 -0.00057 -0.00049
O18 -0.00014 0.00131 -0.00139
O19 0.01609 0.01675 0.00097
O20 -0.00352 0.00045 0.00113
O21 -0.01111 -0.00356 -0.00341
O22 -0.00101 -0.00174 0.00005
O23 0.02119 -0.09328 -0.00143
O24 -0.00961 -0.00352 -0.00278
O25 -0.01646 0.01201 0.01513
O26 0.00214 0.00325 0.00194
O27 -0.00043 0.00176 0.00030
O28 -0.01530 0.00820 0.01589
O29 0.00030 -0.00109 0.00044
O30 0.00184 -0.00137 0.00062
O31 0.00098 -0.00005 0.00049
O32 -0.00001 0.00297 0.00039
O33 -0.00059 0.00107 -0.00023
O34 -0.00045 0.00082 -0.00032
O35 -0.00249 -0.00034 0.00267
O36 0.00000 -0.00048 0.00184
K1 -0.00096 0.00322 -0.00087
K2 -0.00123 -0.00128 -0.00027
K3 -0.00080 -0.00028 0.00014
K4 -0.00067 0.00197 -0.00011
K5 -0.00031 0.00126 -0.00141
K6 0.00004 0.00036 -0.00171
K7 0.00019 0.00033 0.00095
K8 -0.00133 0.00383 -0.00151
K9 -0.00050 0.00249 0.00002
K10 0.00045 -0.00065 0.00097
K11 -0.00016 -0.00049 -0.00078
K12 0.00045 -0.00026 0.00071
Nb1 -0.00400 0.02708 0.00058
Nb2 0.00284 -0.01322 -0.00361
Nb3 -0.00028 -0.00328 0.00494
Nb4 0.00038 0.00189 -0.00566
Ru1 0.00099 -0.00152 0.00414
Ru2 0.00326 0.00031 0.00286
Ru3 -0.00331 -0.01108 -0.00272
Ru4 -0.00062 0.00188 -0.00506
Ta1 0.00240 -0.01379 -0.00296
Ta2 -0.00680 0.02469 0.00294
Ta3 -0.00324 -0.01263 -0.00223
Ta4 0.00619 -0.00165 0.00779

O23 moved by 0.00300 -0.01470 0.00002; energy -120568.259861
O1 -0.01752 -0.01880 -0.00269
O2 -0.00063 0.00059 0.00059
O3 0.00211 -0.00406 0.00369
O4 0.00133 -0.00240 0.00093
O5 -0.00311 -0.00329 0.00069
O6 0.00000 -0.00222 0.00118
O7 0.00015 -0.00323 -0.00021
O8 0.00002 -0.00036 -0.00084
O9 0.00105 -0.00023 0.00246
O10 0.00116 -0.00098 0.00043
O11 -0.00221 -0.00145 0.00231
O12 -0.00209 -0.00255 0.01575
O13 0.00198 -0.00017 -0.00038
O14 0.00206 -0.00147 -0.00143
O15 -0.00350 -0.00081 0.01268
O16 0.00000 -0.00099 -0.00052
O17 -0.00105 0.00037 0.00126
O18 0.00148 -0.00017 0.00226
O19 -0.01535 -0.01939 -0.00199
O20 0.00160 -0.00107 -0.00259
O21 0.01266 0.00158 0.00614
O22 -0.00083 0.00024 0.00043
O23 -0.02104 0.09386 -0.00168
O24 0.01238 0.00172 0.00638
O25 0.01268 -0.00879 -0.01514
O26 0.00219 -0.00276 0.00062
O27 -0.00166 0.00194 -0.00377
O28 0.01530 -0.01439 -0.01581
O29 0.00109 -0.00107 -0.00189
O30 0.00074 -0.00186 -0.00143
O31 0.00143 0.00058 0.00052
O32 -0.00009 -0.00237 -0.00063
O33 -0.00221 0.00057 -0.00303
O34 -0.00020 0.00271 0.00023
O35 0.00304 -0.00170 -0.00105
O36 -0.00153 -0.00016 -0.00246
K1 0.00065 -0.00282 -0.00043
K2 -0.00051 -0.00036 -0.00127
K3 0.00010 0.00100 -0.00107
K4 0.00022 -0.00238 -0.00016
K5 -0.00036 0.00026 -0.00046
K6 0.00010 -0.00062 -0.00084
K7 -0.00042 0.00004 0.00127
K8 -0.00030 -0.00098 -0.00103
K9 0.00060 -0.00268 -0.00009
K10 -0.00044 -0.00135 0.00106
K11 -0.00029 -0.00003 -0.00083
K12 0.00028 0.00013 0.00075
Nb1 0.00329 -0.02748 0.00360
Nb2 -0.00131 0.01231 0.00653
Nb3 -0.00234 0.00300 -0.00907
Nb4 -0.00110 -0.00131 0.00042
Ru1 -0.00084 0.00346 -0.00649
Ru2 -0.00253 -0.00077 -0.00543
Ru3 -0.00003 0.01327 0.00263
Ru4 -0.00203 -0.00153 0.00037
Ta1 -0.00034 0.01028 0.00781
Ta2 0.00517 -0.02560 0.00056
Ta3 0.00238 0.01489 0.00379
Ta4 -0.00134 0.00190 -0.00264

O23 moved by -0.00475 -0.00580 0.01299; energy -120568.258860
O1 -0.01469 -0.03870 -0.01568
O2 0.00129 -0.00001 0.00091
O3 0.00040 -0.00093 -0.00001
O4 0.00186 -0.00019 0.00304
O5 -0.00589 -0.00514 0.00021
O6 -0.00191 0.00085 -0.00277
O7 -0.00149 -0.00661 -0.00258
O8 -0.04995 -0.00934 0.02013
O9 0.00191 -0.00196 0.00662
O10 0.00010 -0.00308 -0.00189
O11 -0.01198 -0.00554 0.01238
O12 0.00058 -0.02563 0.05838
O13 0.00181 0.00357 0.00387
O14 -0.05569 -0.01096 0.02542
O15 0.00019 -0.02264 0.05171
O16 0.00054 0.00125 0.00246
O17 -0.00168 -0.00048 0.00165
O18 0.00311 -0.00314 0.00869
O19 -0.01130 -0.03745 -0.01436
O20 -0.00718 0.00077 0.00377
O21 -0.01072 0.00862 -0.02103
O22 -0.00172 0.00126 0.00109
O23 0.19752 0.07051 -0.15997
O24 -0.01303 0.01080 -0.02482
O25 -0.01516 0.03585 0.01856
O26 0.01046 0.00105 -0.00342
O27 0.00039 0.00187 0.00246
O28 -0.01287 0.02854 0.01698
O29 0.00116 -0.00002 0.00082
O30 0.00022 -0.00099 -0.00254
O31 0.00138 0.00440 0.00510
O32 0.00884 0.00185 -0.00453
O33 -0.00254 0.00094 -0.00408
O34 -0.00183 0.00441 0.00174
O35 -0.00554 -0.00028 0.00477
O36 0.00108 -0.00045 0.00444
K1 -0.00336 -0.00277 0.00390
K2 0.00044 0.00091 -0.00168
K3 0.00128 0.00276 -0.00203
K4 -0.00450 -0.00090 0.00361
K5 0.00090 0.00036 -0.00359
K6 0.00130 -0.00057 -0.00473
K7 0.00326 0.00007 0.00295
K8 -0.00419 0.00011 0.00314
K9 -0.00394 -0.00213 0.00264
K10 0.00329 -0.00181 0.00261
K11 -0.00094 -0.00012 -0.00142
K12 -0.00046 0.00001 0.00017
Nb1 -0.01251 -0.00893 0.03048
Nb2 -0.00112 -0.01663 -0.00582
Nb3 -0.01000 0.01204 -0.03726
Nb4 0.00279 -0.00436 -0.00887
Ru1 -0.00789 0.01083 -0.02895
Ru2 0.01927 -0.00178 0.00334
Ru3 -0.00215 0.01936 0.01255
Ru4 0.00098 -0.00306 -0.00767
Ta1 -0.00287 -0.02025 -0.00674
Ta2 -0.01090 -0.01131 0.02847
Ta3 0.00121 0.02285 0.01488
Ta4 0.02243 0.00234 0.00254

O23 moved by 0.00475 0.00580 -0.01299; energy -120568.258904
O1 0.01316 0.03689 0.01274
O2 -0.00353 0.00097 -0.00222
O3 0.00144 -0.00074 0.00422
O4 0.00070 0.00107 -0.00037
O5 0.01011 0.00577 -0.00198
O6 -0.00081 0.00061 0.00165
O7 0.00068 0.00630 0.00331
O8 0.04832 0.00945 -0.02219
O9 -0.00127 0.00289 -0.00518
O10 0.00166 0.00552 0.00325
O11 0.01213 0.00491 -0.01235
O12 0.00255 0.02195 -0.05156
O13 0.00165 -0.00441 -0.00427
O14 0.05478 0.01291 -0.02756
O15 0.00044 0.02400 -0.05128
O16 -0.00078 0.00258 -0.00291
O17 -0.00104 0.00027 -0.00085
O18 -0.00181 0.00428 -0.00784
O19 0.01161 0.03476 0.01357
O20 0.00532 -0.00140 -0.00527
O21 0.01185 -0.01068 0.02377
O22 -0.00010 -0.00284 -0.00062
O23 -0.19720 -0.07004 0.15701
O24 0.01614 -0.01250 0.02836
O25 0.01172 -0.03238 -0.01888
O26 -0.00614 -0.00059 0.00604
O27 -0.00249 0.00183 -0.00589
O28 0.01250 -0.03498 -0.01657
O29 0.00021 -0.00215 -0.00226
O30 0.00231 -0.00224 0.00168
O31 0.00103 -0.00378 -0.00405
O32 -0.00894 -0.00123 0.00424
O33 -0.00023 0.00071 0.00086
O34 0.00113 -0.00083 -0.00181
O35 0.00605 -0.00176 -0.00312
O36 -0.00261 -0.00019 -0.00511
K1 0.00317 0.00284 -0.00508
K2 -0.00217 -0.00257 0.00012
K3 -0.00198 -0.00201 0.00113
K4 0.00390 0.00081 -0.00397
K5 -0.00156 0.00120 0.00173
K6 -0.00115 0.00027 0.00216
K7 -0.00348 0.00033 -0.00072
K8 0.00248 0.00262 -0.00592
K9 0.00409 0.00205 -0.00248
K10 -0.00327 -0.00020 -0.00059
K11 0.00048 -0.00042 -0.00020
K12 0.00118 -0.00011 0.00131
Nb1 0.02021 0.00990 -0.02903
Nb2 0.00276 0.01559 0.00854
Nb3 0.00710 -0.01218 0.03294
Nb4 -0.00352 0.00498 0.00367
Ru1 0.00830 -0.00899 0.02679
Ru2 -0.01883 0.00132 -0.00603
Ru3 -0.00111 -0.01704 -0.01255
Ru4 -0.00363 0.00342 0.00298
Ta1 0.00488 0.01682 0.01179
Ta2 0.00097 0.00925 -0.02243
Ta3 -0.00217 -0.02072 -0.01345
Ta4 -0.01721 -0.00209 0.00271

O24 moved by 0.01500 0.00000 0.00000; energy -120568.259446
O1 -0.00113 -0.02874 -0.00429
O2 -0.00147 -0.00034 0.00194
O3 -0.00072 -0.00153 0.00026
O4 0.00160 -0.00030 0.00050
O5 0.00193 -0.00086 -0.00192
O6 -0.00025 0.00178 -0.00135
O7 -0.00036 -0.00027 0.00031
O8 0.03654 -0.00226 0.00354
O9 0.00863 -0.01154 0.02758
O10 0.00055 -0.01748 -0.00105
O11 -0.00075 -0.00107 0.00218
O12 0.02245 -0.01784 0.04097
O13 0.00156 0.00067 0.00011
O14 -0.01203 0.00266 -0.00480
O15 0.00297 0.00199 -0.00282
O16 0.00071 0.00387 0.00336
O17 -0.00963 0.00244 -0.00546
O18 0.00097 -0.00006 0.00199
O19 0.00302 -0.00042 -0.00132
O20 -0.00329 0.00003 0.00070
O21 0.00542 -0.00075 0.00074
O22 -0.00093 0.01099 0.01234
O23 0.05251 -0.00039 0.00050
O24 -0.15312 0.04204 -0.09513
O25 -0.00147 0.02040 0.01873
O26 0.00275 -0.00098 -0.00025
O27 -0.00055 0.00153 -0.00214
O28 0.00302 -0.00389 -0.00165
O29 -0.00170 -0.00114 0.00039
O30 0.00184 -0.00196 -0.00020
O31 0.00188 0.00263 0.00351
O32 0.00206 0.00150 0.00005
O33 -0.00359 0.00045 -0.00492
O34 -0.00070 0.00266 0.00055
O35 0.00271 -0.00010 0.00045
O36 0.00207 -0.00047 0.00609
K1 0.00331 -0.00011 0.00152
K2 -0.00214 0.00019 -0.00051
K3 0.00035 0.00116 -0.00128
K4 -0.00180 0.00140 -0.00050
K5 -0.00155 -0.00012 -0.00193
K6 0.00050 -0.00014 -0.00261
K7 0.00376 0.00139 0.00268
K8 0.00316 -0.00014 -0.00022
K9 -0.00140 -0.00092 -0.00163
K10 0.00385 -0.00235 0.00136
K11 0.00063 0.00050 -0.00119
K12 0.00092 -0.00023 -0.00025
Nb1 -0.04226 -0.00870 0.02240
Nb2 -0.00300 -0.00004 0.00379
Nb3 -0.01237 0.00870 -0.02968
Nb4 0.00217 -0.00014 -0.00382
Ru1 0.00336 0.00096 -0.00131
Ru2 0.04425 -0.00210 0.00254
Ru3 -0.00410 0.00031 0.00048
Ru4 -0.00099 -0.00828 -0.00762
Ta1 0.00047 -0.01433 -0.00759
Ta2 0.03081 -0.00453 0.01147
Ta3 0.00342 0.02328 0.01509
Ta4 0.00515 0.00099 -0.00064

O24 moved by -0.01500 0.00000 0.00000; energy -120568.259407
O1 -0.00062 0.02727 0.00158
O2 -0.00084 0.00128 -0.00320
O3 0.00254 -0.00013 0.00397
O4 0.00096 0.00115 0.00213
O5 0.00231 0.00150 0.00016
O6 -0.00246 -0.00031 0.00022
O7 -0.00041 0.00000 0.00046
O8 -0.03966 0.00238 -0.00559
O9 -0.00814 0.01262 -0.02648
O10 0.00130 0.01999 0.00246
O11 0.00093 0.00045 -0.00219
O12 -0.01908 0.01464 -0.03525
O13 0.00192 -0.00147 -0.00051
O14 0.01198 -0.00033 0.00183
O15 -0.00245 -0.00111 0.00433
O16 -0.00097 0.00001 -0.00381
O17 0.00697 -0.00265 0.00624
O18 0.00036 0.00123 -0.00121
O19 -0.00262 -0.00235 0.00034
O20 0.00144 -0.00066 -0.00221
O21 -0.00372 -0.00141 0.00219
O22 -0.00081 -0.01265 -0.01187
O23 -0.05158 0.00082 -0.00332
O24 0.15552 -0.04340 0.09800
O25 -0.00220 -0.01730 -0.01914
O26 0.00156 0.00145 0.00286
O27 -0.00154 0.00216 -0.00133
O28 -0.00332 -0.00233 0.00199
O29 0.00309 -0.00102 -0.00184
O30 0.00072 -0.00126 -0.00062
O31 0.00052 -0.00209 -0.00250
O32 -0.00219 -0.00088 -0.00031
O33 0.00082 0.00119 0.00172
O34 0.00006 0.00088 -0.00063
O35 -0.00221 -0.00194 0.00119
O36 -0.00362 -0.00016 -0.00678
K1 -0.00318 0.00016 -0.00260
K2 0.00040 -0.00187 -0.00103
K3 -0.00106 -0.00044 0.00037
K4 0.00115 -0.00119 0.00002
K5 0.00088 0.00166 0.00009
K6 -0.00037 -0.00013 0.00007
K7 -0.00424 -0.00128 -0.00049
K8 -0.00456 0.00280 -0.00250
K9 0.00149 0.00071 0.00150
K10 -0.00408 0.00055 0.00084
K11 -0.00108 -0.00103 -0.00042
K12 -0.00018 0.00011 0.00173
Nb1 0.04289 0.00864 -0.01886
Nb2 0.00459 -0.00090 -0.00097
Nb3 0.00973 -0.00898 0.02567
Nb4 -0.00293 0.00072 -0.00138
Ru1 -0.00320 0.00091 -0.00092
Ru2 -0.04405 0.00233 -0.00677
Ru3 0.00080 0.00192 -0.00054
Ru4 -0.00165 0.00866 0.00292
Ta1 0.00158 0.01098 0.01264
Ta2 -0.03274 0.00201 -0.00431
Ta3 -0.00433 -0.02125 -0.01371
Ta4 -0.00044 -0.00068 0.00575

O24 moved by -0.00300 0.01470 -0.00002; energy -120568.259407
O1 -0.01182 0.04828 -0.00385
O2 0.00057 0.00164 -0.00421
O3 0.00041 0.00373 0.00308
O4 0.00169 0.00298 0.00167
O5 0.00245 0.00336 0.00003
O6 -0.00055 0.00203 0.00024
O7 0.00038 0.00220 0.00021
O8 -0.02007 -0.00432 0.00108
O9 -0.01338 0.00626 -0.02655
O10 -0.00910 0.03753 -0.00423
O11 0.00226 0.00082 -0.00302
O12 -0.01884 0.01522 -0.03558
O13 0.00216 -0.00274 -0.00131
O14 0.01846 0.00513 -0.02044
O15 0.00044 -0.00189 0.00428
O16 -0.00089 0.00151 -0.00281
O17 0.01029 0.00210 -0.01167
O18 -0.00003 0.00330 -0.00599
O19 -0.00089 -0.00186 0.00050
O20 0.00002 -0.00051 -0.00135
O21 0.00051 -0.00283 0.00335
O22 0.00326 -0.00876 0.00598
O23 -0.02848 -0.00585 0.00185
O24 0.07397 -0.14372 0.09834
O25 0.00191 -0.01021 0.00286
O26 0.00085 0.00330 0.00314
O27 -0.00145 0.00228 -0.00135
O28 -0.00143 -0.00273 0.00172
O29 0.00184 -0.00105 -0.00108
O30 0.00084 -0.00112 -0.00062
O31 0.00060 -0.00082 -0.00175
O32 -0.00020 0.00032 -0.00005
O33 -0.00049 0.00391 0.00184
O34 0.00051 -0.00051 -0.00151
O35 -0.00057 -0.00087 0.00166
O36 -0.00153 -0.00014 -0.00205
K1 0.00063 0.00428 -0.00214
K2 0.00044 -0.00185 -0.00102
K3 -0.00089 -0.00129 0.00119
K4 0.00131 -0.00108 0.00002
K5 0.00026 0.00174 -0.00055
K6 -0.00001 0.00031 0.00009
K7 -0.00117 0.00314 -0.00100
K8 -0.00286 0.00488 -0.00255
K9 0.00068 0.00074 0.00073
K10 -0.00235 0.00269 0.00079
K11 -0.00088 -0.00162 0.00025
K12 0.00007 0.00042 0.00173
Nb1 0.02216 0.00844 -0.01313
Nb2 0.00197 -0.00409 -0.00096
Nb3 0.00972 -0.00917 0.02587
Nb4 -0.00136 0.00267 -0.00134
Ru1 -0.00826 -0.00032 0.00400
Ru2 -0.01082 0.04339 -0.00646
Ru3 -0.00195 -0.00143 -0.00056
Ru4 -0.00189 0.00365 -0.00193
Ta1 0.00127 0.00129 0.00566
Ta2 -0.00916 0.03157 -0.00416
Ta3 -0.00053 -0.04147 -0.01963
Ta4 -0.01008 -0.00287 0.01266

O24 moved by 0.00300 -0.01470 0.00002; energy -120568.259438
O1 0.01050 -0.05061 0.00145
O2 -0.00289 -0.00070 0.00294
O3 0.00150 -0.00551 0.00130
O4 0.00088 -0.00214 0.00096
O5 0.00171 -0.00274 -0.00175
O6 -0.00217 -0.00056 -0.00137
O7 -0.00116 -0.00249 0.00056
O8 0.01794 0.00420 -0.00278
O9 0.01383 -0.00522 0.02764
O10 0.01051 -0.03412 0.00529
O11 -0.00211 -0.00145 0.00304
O12 0.02210 -0.01858 0.04131
O13 0.00132 0.00195 0.00091
O14 -0.01882 -0.00283 0.01778
O15 0.00018 0.00272 -0.00267
O16 0.00064 0.00237 0.00237
O17 -0.01279 -0.00235 0.01241
O18 0.00138 -0.00216 0.00685
O19 0.00129 -0.00100 -0.00152
O20 -0.00186 -0.00013 -0.00016
O21 0.00105 0.00075 -0.00058
O22 -0.00508 0.00723 -0.00547
O23 0.02848 0.00651 -0.00498
O24 -0.07166 0.14232 -0.09553
O25 -0.00555 0.01300 -0.00358
O26 0.00355 -0.00282 -0.00057
O27 -0.00063 0.00142 -0.00212
O28 0.00114 -0.00339 -0.00134
O29 -0.00043 -0.00111 -0.00039
O30 0.00172 -0.00211 -0.00020
O31 0.00180 0.00133 0.00274
O32 0.00006 0.00029 -0.00021
O33 -0.00235 -0.00218 -0.00515
O34 -0.00117 0.00406 0.00143
O35 0.00106 -0.00117 -0.00001
O36 -0.00006 -0.00048 0.00129
K1 -0.00047 -0.00422 0.00101
K2 -0.00216 0.00020 -0.00052
K3 0.00018 0.00201 -0.00211
K4 -0.00198 0.00126 -0.00050
K5 -0.00093 -0.00020 -0.00130
K6 0.00014 -0.00059 -0.00263
K7 0.00071 -0.00299 0.00324
K8 0.00149 -0.00218 -0.00017
K9 -0.00058 -0.00095 -0.00085
K10 0.00210 -0.00452 0.00141
K11 0.00042 0.00109 -0.00184
K12 0.00066 -0.00054 -0.00026
Nb1 -0.02156 -0.00849 0.01669
Nb2 -0.00042 0.00310 0.00377
Nb3 -0.01232 0.00893 -0.02988
Nb4 0.00059 -0.00211 -0.00385
Ru1 0.00839 0.00224 -0.00634
Ru2 0.01056 -0.04373 0.00226
Ru3 -0.00130 0.00373 0.00049
Ru4 -0.00070 -0.00329 -0.00267
Ta1 0.00074 -0.00444 -0.00061
Ta2 0.00791 -0.03331 0.01133
Ta3 -0.00037 0.04349 0.02098
Ta4 0.01500 0.00318 -0.00754

O24 moved by -0.00475 -0.00580 0.01299; energy -120568.258826
O1 0.00782 -0.04455 -0.01055
O2 -0.00534 -0.00185 0.00600
O3 0.00007 -0.00155 -0.00181
O4 0.00044 -0.00355 0.00050
O5 0.00218 -0.00167 -0.00296
O6 -0.00278 0.00034 -0.00323
O7 -0.00198 -0.00445 0.00015
O8 0.01390 0.00479 -0.01244
O9 0.02548 -0.01583 0.03728
O10 0.00709 -0.02697 -0.00549
O11 -0.00441 -0.00241 0.00555
O12 0.03391 -0.02803 0.06492
O13 0.00035 0.00373 0.00349
O14 -0.03547 -0.01896 0.04347
O15 -0.00213 0.00304 -0.00542
O16 0.00133 0.00532 0.00567
O17 -0.02165 -0.01338 0.03005
O18 0.00220 -0.00561 0.01465
O19 0.00072 -0.00170 -0.00273
O20 -0.00457 0.00083 0.00308
O21 -0.00230 0.00118 -0.00372
O22 0.00507 0.01899 0.01638
O23 0.02695 0.00640 -0.01548
O24 -0.05056 0.10747 -0.24312
O25 0.00769 0.03406 0.02634
O26 0.00415 -0.00169 -0.00193
O27 -0.00131 0.00200 -0.00034
O28 0.00057 -0.00436 -0.00278
O29 -0.00265 -0.00052 0.00238
O30 0.00108 -0.00157 0.00152
O31 0.00231 0.00411 0.00542
O32 0.00228 0.00172 -0.00057
O33 -0.00336 0.00058 -0.00780
O34 -0.00258 0.00622 0.00445
O35 0.00273 -0.00020 -0.00038
O36 0.00398 -0.00061 0.01019
K1 -0.00141 -0.00361 0.00421
K2 -0.00215 0.00020 0.00022
K3 0.00010 0.00277 -0.00262
K4 -0.00197 0.00127 0.00005
K5 -0.00149 -0.00036 -0.00172
K6 0.00017 -0.00055 -0.00499
K7 0.00062 -0.00131 0.00631
K8 -0.00216 0.00116 0.00486
K9 -0.00153 -0.00101 -0.00151
K10 0.00111 -0.00330 0.00533
K11 0.00051 0.00153 -0.00211
K12 0.00071 -0.00052 -0.00196
Nb1 -0.01803 -0.00767 0.02379
Nb2 -0.00065 0.00276 0.00646
Nb3 -0.01851 0.01388 -0.04674
Nb4 0.00467 -0.00508 -0.01193
Ru1 0.01677 0.00544 -0.01270
Ru2 -0.00934 -0.02010 0.04297
Ru3 -0.00164 0.00349 0.00265
Ru4 -0.00228 -0.01333 -0.01018
Ta1 -0.00180 -0.02275 -0.01321
Ta2 -0.00387 -0.01866 0.04384
Ta3 0.00034 0.03575 0.02669
Ta4 0.03057 0.00872 -0.01844

O24 moved by 0.00475 0.00580 -0.01299; energy -120568.258790
O1 -0.00941 0.04293 0.00760
O2 0.00303 0.00281 -0.00730
O3 0.00174 -0.00014 0.00601
O4 0.00214 0.00448 0.00220
O5 0.00205 0.00230 0.00120
O6 0.00006 0.00114 0.00210
O7 0.00119 0.00408 0.00055
O8 -0.01580 -0.00491 0.01093
O9 -0.02524 0.01704 -0.03647
O10 -0.00538 0.02963 0.00709
O11 0.00459 0.00177 -0.00551
O12 -0.03057 0.02457 -0.05861
O13 0.00314 -0.00459 -0.00390
O14 0.03454 0.02074 -0.04521
O15 0.00284 -0.00230 0.00722
O16 -0.00158 -0.00152 -0.00617
O17 0.01969 0.01360 -0.03018
O18 -0.00086 0.00673 -0.01376
O19 -0.00032 -0.00120 0.00170
O20 0.00271 -0.00147 -0.00460
O21 0.00378 -0.00320 0.00634
O22 -0.00693 -0.02085 -0.01590
O23 -0.02745 -0.00575 0.01214
O24 0.05219 -0.10831 0.24488
O25 -0.01119 -0.03071 -0.02681
O26 0.00017 0.00218 0.00454
O27 -0.00077 0.00170 -0.00309
O28 -0.00087 -0.00173 0.00318
O29 0.00406 -0.00164 -0.00382
O30 0.00148 -0.00166 -0.00239
O31 0.00010 -0.00350 -0.00438
O32 -0.00238 -0.00110 0.00026
O33 0.00060 0.00107 0.00463
O34 0.00192 -0.00261 -0.00452
O35 -0.00226 -0.00183 0.00206
O36 -0.00554 -0.00002 -0.01088
K1 0.00154 0.00368 -0.00532
K2 0.00041 -0.00185 -0.00179
K3 -0.00082 -0.00202 0.00172
K4 0.00131 -0.00108 -0.00049
K5 0.00083 0.00191 -0.00016
K6 -0.00004 0.00026 0.00243
K7 -0.00104 0.00146 -0.00409
K8 0.00076 0.00149 -0.00761
K9 0.00161 0.00080 0.00141
K10 -0.00128 0.00145 -0.00312
K11 -0.00097 -0.00208 0.00049
K12 0.00001 0.00042 0.00345
Nb1 0.01875 0.00768 -0.02034
Nb2 0.00226 -0.00384 -0.00377
Nb3 0.01594 -0.01416 0.04276
Nb4 -0.00544 0.00567 0.00675
Ru1 -0.01689 -0.00348 0.01023
Ru2 0.00612 0.02193 -0.05085
Ru3 -0.00167 -0.00115 -0.00261
Ru4 -0.00038 0.01368 0.00540
Ta1 0.00385 0.01943 0.01834
Ta2 0.00624 0.01415 -0.03221
Ta3 -0.00126 -0.03372 -0.02534
Ta4 -0.02532 -0.00839 0.02359

O25 moved by 0.01500 0.00000 0.00000; energy -120568.259845
O1 0.00205 -0.00100 -0.00081
O2 0.00140 0.00057 -0.00087
O3 0.00106 -0.01332 0.00752
O4 0.00136 0.00008 0.00015
O5 0.00551 0.00053 -0.00156
O6 -0.00123 0.00136 -0.00168
O7 0.00224 0.00584 0.00198
O8 0.00180 0.00055 -0.00127
O9 0.00117 -0.00023 0.00244
O10 0.00078 0.00132 0.00197
O11 -0.00096 -0.00061 0.00026
O12 0.00112 -0.01372 0.00812
O13 0.00304 -0.00296 -0.00210
O14 0.01453 0.02147 -0.00264
O15 -0.00011 0.00117 -0.00145
O16 0.00275 0.00023 -0.00045
O17 -0.00131 -0.00032 0.00023
O18 0.00082 0.00142 -0.00098
O19 0.00285 -0.00080 -0.00109
O20 0.01382 -0.01284 -0.01680
O21 0.00429 -0.00167 0.00310
O22 -0.00029 0.00144 0.00231
O23 0.01423 -0.01187 -0.01742
O24 0.00179 0.00303 0.01458
O25 -0.09685 0.00106 -0.00154
O26 0.00116 -0.00004 0.00162
O27 -0.00128 0.00248 -0.00387
O28 0.00114 -0.00562 -0.00180
O29 0.00350 -0.00053 -0.00107
O30 0.00459 -0.00233 0.00149
O31 0.00093 0.00024 0.00169
O32 0.01516 0.02003 -0.00188
O33 -0.00049 0.00015 0.00019
O34 0.00275 0.00238 -0.00067
O35 0.00025 -0.00123 0.00060
O36 -0.00060 0.00367 0.01158
K1 0.00258 -0.00014 -0.00062
K2 -0.00108 -0.00079 -0.00073
K3 -0.00030 0.00073 -0.00030
K4 -0.00004 0.00061 -0.00014
K5 0.00015 0.00088 -0.00041
K6 0.00263 -0.00025 -0.00094
K7 -0.00070 -0.00036 0.00051
K8 -0.00029 0.00153 -0.00083
K9 0.00351 -0.00033 0.00027
K10 0.00128 -0.00091 0.00067
K11 -0.00045 -0.00026 -0.00083
K12 -0.00004 -0.00050 0.00018
Nb1 -0.01254 -0.00122 0.00754
Nb2 0.00227 0.00058 0.00462
Nb3 -0.00272 0.00356 -0.00728
Nb4 -0.01384 -0.00026 0.00258
Ru1 0.00142 0.00190 0.00171
Ru2 -0.00271 0.00006 -0.00688
Ru3 -0.01375 -0.00296 0.00291
Ru4 -0.00402 0.00041 -0.00768
Ta1 0.02532 -0.00129 0.00324
Ta2 0.02435 0.00082 0.00185
Ta3 -0.00303 0.00379 -0.00490
Ta4 -0.01093 -0.00552 0.00558

O25 moved by -0.01500 0.00000 0.00000; energy -120568.259897
O1 -0.00364 -0.00011 -0.00165
O2 -0.00383 0.00031 -0.00034
O3 0.00087 0.01166 -0.00325
O4 0.00121 0.00076 0.00249
O5 -0.00120 0.00014 -0.00024
O6 -0.00150 0.00013 0.00051
O7 -0.00303 -0.00615 -0.00122
O8 -0.00379 -0.00055 -0.00056
O9 -0.00059 0.00118 -0.00111
O10 0.00098 0.00115 -0.00062
O11 0.00115 -0.00002 -0.00026
O12 0.00200 0.01050 -0.00245
O13 0.00043 0.00222 0.00174
O14 -0.01504 -0.01972 0.00010
O15 0.00072 -0.00032 0.00301
O16 -0.00300 0.00313 -0.00022
O17 -0.00134 0.00013 0.00052
O18 0.00054 -0.00031 0.00191
O19 -0.00246 -0.00205 0.00004
O20 -0.01581 0.01249 0.01558
O21 -0.00272 -0.00044 -0.00034
O22 -0.00154 -0.00298 -0.00184
O23 -0.01391 0.01216 0.01404
O24 0.00106 -0.00477 -0.01098
O25 0.09327 0.00219 0.00126
O26 0.00312 0.00051 0.00100
O27 -0.00079 0.00120 0.00043
O28 -0.00142 -0.00057 0.00213
O29 -0.00215 -0.00163 -0.00034
O30 -0.00203 -0.00087 -0.00231
O31 0.00146 0.00025 -0.00069
O32 -0.01513 -0.01904 0.00161
O33 -0.00228 0.00149 -0.00340
O34 -0.00339 0.00119 0.00064
O35 0.00027 -0.00081 0.00104
O36 -0.00105 -0.00427 -0.01230
K1 -0.00264 -0.00007 -0.00052
K2 -0.00066 -0.00087 -0.00080
K3 -0.00044 -0.00001 -0.00061
K4 -0.00059 -0.00040 -0.00034
K5 -0.00082 0.00065 -0.00144
K6 -0.00251 -0.00004 -0.00157
K7 0.00044 0.00076 0.00173
K8 -0.00131 0.00134 -0.00168
K9 -0.00275 0.00003 -0.00018
K10 -0.00187 -0.00103 0.00117
K11 0.00001 -0.00027 -0.00079
K12 0.00079 0.00038 0.00129
Nb1 0.01294 0.00116 -0.00376
Nb2 -0.00067 -0.00153 -0.00180
Nb3 0.00013 -0.00359 0.00327
Nb4 0.01318 0.00077 -0.00793
Ru1 -0.00130 -0.00001 -0.00404
Ru2 0.00323 -0.00060 0.00443
Ru3 0.01036 0.00519 -0.00286
Ru4 0.00143 -0.00003 0.00300
Ta1 -0.02334 -0.00352 0.00114
Ta2 -0.02717 -0.00064 0.00273
Ta3 0.00206 -0.00183 0.00626
Ta4 0.01605 0.00595 -0.00062

O25 moved by -0.00300 0.01470 -0.00002; energy -120568.258063
O1 -0.00322 0.07530 0.02662
O2 0.00150 0.00379 -0.00328
O3 -0.02552 0.04562 -0.03531
O4 0.00110 -0.00001 0.00071
O5 0.00629 0.00364 -0.00413
O6 -0.00206 0.00272 -0.00389
O7 0.00393 0.01214 0.00263
O8 -0.00252 -0.00138 0.00102
O9 0.00175 0.00063 0.00393
O10 0.00069 -0.00066 -0.00095
O11 -0.00124 0.00185 -0.00028
O12 -0.02544 0.04533 -0.03701
O13 -0.00063 0.00629 0.00447
O14 0.04360 0.02508 -0.01327
O15 0.00100 -0.00161 0.00462
O16 -0.00300 0.07898 0.02921
O17 -0.00356 -0.00081 0.00265
O18 0.00057 0.00255 -0.00264
O19 0.00011 -0.01300 -0.00546
O20 -0.04230 0.00509 0.02689
O21 0.00053 -0.00123 0.00072
O22 0.00063 0.00651 0.00725
O23 -0.04246 0.00507 0.02647
O24 0.01970 -0.00920 0.03908
O25 0.01673 -0.34190 -0.11327
O26 0.00114 0.00306 0.00080
O27 -0.00043 -0.00012 0.00230
O28 -0.00269 0.00362 0.00493
O29 -0.00113 -0.00234 0.00136
O30 0.00061 -0.00169 -0.00112
O31 0.00076 -0.00192 -0.00115
O32 0.04525 0.02289 -0.01286
O33 0.00001 0.00127 0.00144
O34 -0.00021 -0.00884 -0.00470
O35 -0.00210 -0.00162 0.00310
O36 0.01725 -0.00839 0.03515
K1 -0.00029 0.00620 0.00076
K2 -0.00095 -0.00025 -0.00048
K3 0.00086 -0.00491 0.00067
K4 0.00100 -0.00491 0.00090
K5 -0.00003 -0.00009 -0.00392
K6 -0.00047 0.00589 0.00086
K7 -0.00197 -0.00160 -0.00051
K8 -0.00040 0.00058 -0.00441
K9 -0.00047 0.00612 0.00187
K10 -0.00066 0.00562 0.00293
K11 -0.00029 0.00029 -0.00068
K12 -0.00116 -0.00149 -0.00070
Nb1 0.02285 0.01110 -0.00962
Nb2 0.00266 -0.00435 -0.00100
Nb3 0.01246 -0.03441 0.01518
Nb4 0.02188 0.00842 -0.01442
Ru1 0.00139 -0.00221 -0.00379
Ru2 -0.00747 0.00696 -0.01963
Ru3 -0.02263 -0.00342 0.01313
Ru4 -0.00814 0.00695 -0.01995
Ta1 -0.00783 0.05136 0.01671
Ta2 -0.00508 0.03173 0.00673
Ta3 0.01116 -0.03271 0.01718
Ta4 -0.02106 -0.00760 0.01618

O25 moved by 0.00300 -0.01470 0.00002; energy -120568.258009
O1 0.00168 -0.07813 -0.02971
O2 -0.00376 -0.00280 0.00201
O3 0.02688 -0.04663 0.03882
O4 0.00147 0.00084 0.00192
O5 -0.00213 -0.00307 0.00238
O6 -0.00066 -0.00127 0.00275
O7 -0.00471 -0.01246 -0.00187
O8 0.00048 0.00139 -0.00278
O9 -0.00110 0.00029 -0.00246
O10 0.00107 0.00294 0.00224
O11 0.00128 -0.00246 0.00037
O12 0.02912 -0.04921 0.04345
O13 0.00410 -0.00705 -0.00484
O14 -0.04451 -0.02287 0.01097
O15 -0.00039 0.00247 -0.00302
O16 0.00269 -0.07392 -0.02922
O17 0.00095 0.00064 -0.00189
O18 0.00079 -0.00141 0.00354
O19 0.00031 0.01012 0.00445
O20 0.03999 -0.00601 -0.02816
O21 0.00104 -0.00081 0.00207
O22 -0.00247 -0.00805 -0.00679
O23 0.04307 -0.00424 -0.02978
O24 -0.01704 0.00796 -0.03552
O25 -0.02016 0.34447 0.11277
O26 0.00329 -0.00262 0.00173
O27 -0.00164 0.00380 -0.00579
O28 0.00242 -0.00977 -0.00458
O29 0.00250 0.00016 -0.00284
O30 0.00195 -0.00158 0.00029
O31 0.00163 0.00262 0.00222
O32 -0.04486 -0.02235 0.01237
O33 -0.00284 0.00040 -0.00478
O34 -0.00046 0.01243 0.00462
O35 0.00259 -0.00043 -0.00148
O36 -0.01873 0.00733 -0.03587
K1 0.00029 -0.00632 -0.00208
K2 -0.00077 -0.00141 -0.00107
K3 -0.00153 0.00565 -0.00161
K4 -0.00171 0.00510 -0.00135
K5 -0.00062 0.00164 0.00204
K6 0.00053 -0.00628 -0.00319
K7 0.00176 0.00199 0.00275
K8 -0.00122 0.00226 0.00193
K9 0.00081 -0.00637 -0.00191
K10 0.00042 -0.00759 -0.00099
K11 -0.00019 -0.00082 -0.00093
K12 0.00187 0.00138 0.00218
Nb1 -0.02240 -0.01124 0.01322
Nb2 -0.00112 0.00342 0.00387
Nb3 -0.01521 0.03395 -0.01965
Nb4 -0.02258 -0.00778 0.00922
Ru1 -0.00122 0.00407 0.00143
Ru2 0.00797 -0.00744 0.01706
Ru3 0.01934 0.00580 -0.01316
Ru4 0.00559 -0.00666 0.01540
Ta1 0.01035 -0.04230 -0.00511
Ta2 0.00173 -0.04471 -0.00911
Ta3 -0.01197 0.03511 -0.01535
Ta4 0.02610 0.00784 -0.01115

O25 moved by -0.00475 -0.00580 0.01299; energy -120568.259867
O1 -0.00117 -0.00354 0.00096
O2 -0.00079 -0.00011 -0.00074
O3 0.00977 -0.01786 0.00497
O4 0.00042 0.00010 0.00417
O5 0.00221 -0.00013 -0.00080
O6 -0.00171 -0.00032 0.00057
O7 -0.00216 -0.00568 -0.00150
O8 -0.00209 -0.00006 0.00017
O9 0.00217 -0.00083 0.00416
O10 0.00196 0.00205 0.00236
O11 -0.00145 -0.00139 0.00179
O12 0.01098 -0.01941 0.00682
O13 0.00065 0.00216 0.00178
O14 -0.01306 -0.01332 -0.00515
O15 0.00049 -0.00008 0.00363
O16 -0.00055 -0.00178 0.00171
O17 -0.00266 -0.00011 0.00243
O18 0.00053 -0.00080 0.00195
O19 -0.00136 -0.00192 -0.00077
O20 -0.01490 0.01171 0.00772
O21 -0.00158 -0.00001 -0.00142
O22 -0.00012 0.00338 0.00408
O23 -0.01351 0.01139 0.00687
O24 0.01033 0.00714 0.01732
O25 0.02735 0.03695 -0.08360
O26 0.00110 -0.00078 0.00305
O27 -0.00108 0.00147 0.00107
O28 -0.00130 -0.00073 0.00222
O29 0.00000 -0.00099 0.00014
O30 -0.00107 -0.00039 -0.00341
O31 0.00235 0.00088 0.00207
O32 -0.01319 -0.01326 -0.00315
O33 0.00056 -0.00054 0.00201
O34 -0.00212 0.00147 -0.00028
O35 -0.00110 -0.00107 0.00310
O36 0.00847 0.00761 0.01563
K1 -0.00070 -0.00095 0.00132
K2 -0.00084 -0.00059 -0.00147
K3 -0.00028 0.00100 0.00034
K4 -0.00033 0.00068 0.00061
K5 -0.00025 0.00029 -0.00195
K6 -0.00073 -0.00102 0.00065
K7 -0.00020 0.00011 0.00147
K8 -0.00078 0.00100 -0.00227
K9 -0.00064 -0.00114 0.00243
K10 -0.00054 -0.00215 0.00352
K11 -0.00024 -0.00004 -0.00149
K12 0.00016 -0.00022 0.00114
Nb1 0.00961 -0.00027 -0.00200
Nb2 0.00270 -0.00019 -0.00484
Nb3 -0.00643 0.00485 -0.01029
Nb4 0.00928 -0.00102 -0.00575
Ru1 0.00178 0.00115 -0.00674
Ru2 -0.00329 -0.00001 -0.01117
Ru3 0.00612 0.00466 0.00020
Ru4 -0.00534 0.00062 -0.01245
Ta1 -0.00659 -0.01104 0.02510
Ta2 -0.01032 -0.00755 0.02583
Ta3 -0.00561 0.00537 -0.00699
Ta4 0.01109 0.00526 0.00286

O25 moved by 0.00475 0.00580 -0.01299; energy -120568.259873
O1 -0.00042 0.00246 -0.00341
O2 -0.00159 0.00102 -0.00050
O3 -0.00806 0.01638 -0.00067
O4 0.00215 0.00074 -0.00154
O5 0.00206 0.00078 -0.00098
O6 -0.00100 0.00181 -0.00170
O7 0.00138 0.00537 0.00226
O8 0.00006 0.00006 -0.00197
O9 -0.00159 0.00179 -0.00283
O10 -0.00022 0.00043 -0.00099
O11 0.00165 0.00074 -0.00178
O12 -0.00764 0.01600 -0.00117
O13 0.00283 -0.00294 -0.00217
O14 0.01260 0.01531 0.00248
O15 0.00014 0.00091 -0.00206
O16 0.00031 0.00511 -0.00239
O17 0.00001 -0.00008 -0.00169
O18 0.00081 0.00191 -0.00105
O19 0.00178 -0.00094 -0.00024
O20 0.01296 -0.01214 -0.00920
O21 0.00315 -0.00207 0.00420
O22 -0.00171 -0.00492 -0.00362
O23 0.01378 -0.01103 -0.00999
O24 -0.00768 -0.00900 -0.01383
O25 -0.03086 -0.03372 0.08336
O26 0.00319 0.00126 -0.00043
O27 -0.00102 0.00223 -0.00452
O28 0.00101 -0.00543 -0.00187
O29 0.00138 -0.00118 -0.00158
O30 0.00363 -0.00284 0.00258
O31 0.00007 -0.00040 -0.00108
O32 0.01316 0.01402 0.00300
O33 -0.00333 0.00218 -0.00521
O34 0.00144 0.00211 0.00021
O35 0.00161 -0.00096 -0.00144
O36 -0.00991 -0.00809 -0.01622
K1 0.00085 0.00100 -0.00304
K2 -0.00091 -0.00106 -0.00008
K3 -0.00045 -0.00027 -0.00124
K4 -0.00032 -0.00047 -0.00109
K5 -0.00042 0.00124 0.00010
K6 0.00064 0.00048 -0.00261
K7 -0.00004 0.00029 0.00076
K8 -0.00082 0.00187 -0.00023
K9 0.00071 0.00093 -0.00256
K10 0.00057 0.00012 -0.00149
K11 -0.00021 -0.00049 -0.00012
K12 0.00059 0.00010 0.00034
Nb1 -0.00917 0.00021 0.00567
Nb2 -0.00111 -0.00081 0.00763
Nb3 0.00377 -0.00485 0.00626
Nb4 -0.00999 0.00155 0.00051
Ru1 -0.00165 0.00079 0.00443
Ru2 0.00387 -0.00055 0.00874
Ru3 -0.00947 -0.00239 -0.00022
Ru4 0.00267 -0.00022 0.00773
Ta1 0.00859 0.00627 -0.02073
Ta2 0.00747 0.00770 -0.02123
Ta3 0.00471 -0.00344 0.00835
Ta4 -0.00601 -0.00488 0.00218

O26 moved by 0.01500 0.00000 0.00000; energy -120568.258396
O1 0.01428 -0.03843 -0.02803
O2 -0.00175 0.00015 -0.00002
O3 -0.00732 0.01422 -0.03150
O4 0.01423 -0.03913 -0.02516
O5 0.07837 0.01388 -0.03211
O6 0.04674 -0.01591 0.03738
O7 0.00152 -0.00031 0.00080
O8 0.00857 0.00618 -0.00256
O9 0.00186 0.00083 0.00303
O10 0.01438 0.04973 0.01378
O11 0.00579 -0.00132 -0.00394
O12 -0.00039 -0.00140 -0.00123
O13 0.00079 -0.00252 -0.00231
O14 0.00650 -0.00020 -0.00589
O15 0.00009 0.00032 0.00124
O16 -0.00018 -0.00051 -0.00297
O17 -0.01112 -0.00225 0.00478
O18 -0.00115 0.00096 -0.00296
O19 0.00207 0.00198 0.00208
O20 0.00701 0.00317 -0.00963
O21 0.00265 -0.00087 0.00434
O22 0.00061 0.00325 0.00306
O23 -0.01048 -0.00190 0.00318
O24 0.00199 -0.00210 0.00373
O25 -0.00273 0.00030 -0.00229
O26 -0.29375 -0.03879 0.09423
O27 -0.01072 0.01666 -0.03488
O28 0.01345 0.04118 0.01107
O29 0.00005 -0.00162 -0.00021
O30 0.00155 -0.00115 -0.00174
O31 0.00326 0.00064 0.00131
O32 0.00023 0.00010 -0.00012
O33 0.04864 -0.01643 0.03693
O34 -0.00057 -0.00107 -0.00278
O35 0.07053 0.01240 -0.02735
O36 -0.00040 0.00008 -0.00149
K1 0.00630 -0.00049 -0.00236
K2 -0.00514 -0.00077 -0.00162
K3 -0.00151 0.00040 0.00257
K4 0.00606 0.00144 -0.00108
K5 -0.00172 -0.00085 0.00041
K6 -0.00101 -0.00001 0.00139
K7 -0.00477 0.00043 0.00018
K8 0.00495 0.00294 -0.00366
K9 0.00072 -0.00005 -0.00019
K10 -0.00139 -0.00271 0.00230
K11 0.00556 0.00057 -0.00255
K12 0.00106 -0.00001 0.00067
Nb1 -0.00112 -0.02292 -0.01094
Nb2 0.02005 0.00284 -0.00227
Nb3 -0.00533 0.00004 0.00112
Nb4 0.00813 -0.00524 0.01635
Ru1 0.00581 0.02199 0.00795
Ru2 0.00096 -0.02141 -0.01462
Ru3 -0.03456 0.00523 -0.01318
Ru4 -0.03323 0.00465 -0.01667
Ta1 0.00877 -0.00764 0.02176
Ta2 0.00287 0.02253 0.01202
Ta3 0.01511 -0.00203 -0.00505
Ta4 -0.00116 0.00098 0.00573

O26 moved by -0.01500 0.00000 0.00000; energy -120568.258324
O1 -0.01567 0.03728 0.02554
O2 -0.00058 0.00078 -0.00122
O3 0.00960 -0.01582 0.03559
O4 -0.01186 0.03945 0.02757
O5 -0.07520 -0.01342 0.03074
O6 -0.04874 0.01705 -0.03775
O7 -0.00234 0.00011 0.00001
O8 -0.01061 -0.00617 0.00077
O9 -0.00126 0.00015 -0.00166
O10 -0.01244 -0.04773 -0.01265
O11 -0.00566 0.00068 0.00398
O12 0.00363 -0.00182 0.00691
O13 0.00269 0.00173 0.00195
O14 -0.00689 0.00234 0.00337
O15 0.00050 0.00051 0.00036
O16 -0.00007 0.00444 0.00252
O17 0.00852 0.00207 -0.00402
O18 0.00249 0.00017 0.00389
O19 -0.00170 -0.00494 -0.00315
O20 -0.00889 -0.00380 0.00815
O21 -0.00111 -0.00123 -0.00157
O22 -0.00240 -0.00470 -0.00255
O23 0.01064 0.00245 -0.00630
O24 0.00080 0.00041 -0.00018
O25 -0.00078 0.00288 0.00198
O26 0.29958 0.03974 -0.09244
O27 0.00818 -0.01303 0.03155
O28 -0.01394 -0.04690 -0.01051
O29 0.00160 -0.00051 -0.00133
O30 0.00109 -0.00212 0.00103
O31 -0.00083 -0.00020 -0.00034
O32 -0.00061 0.00050 -0.00005
O33 -0.05216 0.01842 -0.04093
O34 -0.00009 0.00462 0.00275
O35 -0.06907 -0.01427 0.02863
O36 -0.00120 -0.00067 0.00074
K1 -0.00627 -0.00002 0.00136
K2 0.00340 -0.00086 0.00009
K3 0.00078 0.00033 -0.00350
K4 -0.00661 -0.00112 0.00089
K5 0.00108 0.00237 -0.00227
K6 0.00116 -0.00026 -0.00395
K7 0.00454 -0.00005 0.00205
K8 -0.00668 0.00019 0.00108
K9 -0.00064 -0.00014 0.00007
K10 0.00139 0.00071 -0.00028
K11 -0.00613 -0.00122 0.00068
K12 -0.00033 -0.00013 0.00080
Nb1 0.00171 0.02293 0.01463
Nb2 -0.00813 -0.00139 -0.00028
Nb3 0.00265 -0.00021 -0.00518
Nb4 -0.00907 0.00589 -0.02178
Ru1 -0.00558 -0.02004 -0.01035
Ru2 -0.00054 0.02077 0.01216
Ru3 0.03142 -0.00278 0.01281
Ru4 0.03043 -0.00443 0.01232
Ta1 -0.00654 0.00410 -0.01662
Ta2 -0.00578 -0.02368 -0.00797
Ta3 -0.02776 0.00131 0.01266
Ta4 0.00625 -0.00071 -0.00077

O26 moved by -0.00300 0.01470 -0.00002; energy -120568.259850
O1 -0.01674 0.01058 0.01492
O2 -0.00142 0.00047 0.00057
O3 0.00515 -0.00007 -0.00993
O4 -0.01280 0.01101 0.01586
O5 0.00109 0.00135 -0.00095
O6 -0.01183 -0.00149 -0.00469
O7 -0.00038 -0.00113 0.00022
O8 0.00411 0.00354 -0.00249
O9 0.00079 0.00080 0.00158
O10 0.01606 0.01991 0.00277
O11 -0.00258 0.00013 0.00178
O12 0.00233 -0.00174 0.00510
O13 0.00162 0.00278 0.00028
O14 -0.00287 0.00186 0.00072
O15 -0.00095 0.00328 -0.00090
O16 -0.00041 0.00177 -0.00008
O17 -0.00093 0.00231 0.00062
O18 0.00117 0.00039 0.00212
O19 -0.00010 0.00102 -0.00017
O20 0.00095 0.00091 -0.00304
O21 0.00143 -0.00066 0.00252
O22 -0.00138 0.00214 0.00087
O23 0.00033 0.00332 -0.00109
O24 0.00005 0.00221 0.00002
O25 -0.00183 0.00466 0.00030
O26 0.02286 -0.09494 0.00039
O27 0.00282 0.00320 -0.01448
O28 0.01596 0.01494 0.00152
O29 0.00011 -0.00147 -0.00172
O30 0.00053 -0.00084 -0.00224
O31 0.00099 -0.00070 0.00032
O32 -0.00031 -0.00005 -0.00113
O33 -0.01336 -0.00096 -0.00710
O34 -0.00064 0.00153 0.00001
O35 -0.00162 -0.00078 0.00097
O36 -0.00147 0.00045 -0.00212
K1 -0.00080 0.00294 -0.00090
K2 -0.00056 -0.00048 -0.00087
K3 -0.00032 0.00092 -0.00100
K4 -0.00085 0.00267 -0.00028
K5 -0.00071 0.00011 -0.00040
K6 0.00003 0.00039 -0.00163
K7 0.00025 0.00041 0.00106
K8 -0.00111 0.00307 -0.00104
K9 0.00007 -0.00034 -0.00005
K10 -0.00034 -0.00156 0.00151
K11 -0.00044 0.00243 -0.00027
K12 0.00039 -0.00029 0.00076
Nb1 -0.00234 -0.01418 -0.00052
Nb2 -0.00614 0.02577 0.00214
Nb3 -0.00043 0.00166 -0.00513
Nb4 0.00139 -0.00337 0.00387
Ru1 0.00132 -0.00953 -0.00536
Ru2 -0.00139 -0.01278 -0.00383
Ru3 0.00081 0.00115 0.00397
Ru4 0.00185 -0.00048 0.00213
Ta1 0.00219 -0.00464 0.00848
Ta2 0.00015 -0.01353 -0.00306
Ta3 -0.00301 0.02802 -0.00047
Ta4 0.00326 0.00192 -0.00044

O26 moved by 0.00300 -0.01470 0.00002; energy -120568.259856
O1 0.01486 -0.01218 -0.01734
O2 -0.00091 0.00047 -0.00182
O3 -0.00339 -0.00149 0.01409
O4 0.01563 -0.01022 -0.01347
O5 0.00369 -0.00062 -0.00108
O6 0.00908 0.00305 0.00351
O7 -0.00040 0.00077 0.00051
O8 -0.00616 -0.00354 0.00070
O9 -0.00021 0.00016 -0.00023
O10 -0.01461 -0.01769 -0.00144
O11 0.00277 -0.00076 -0.00178
O12 0.00090 -0.00148 0.00064
O13 0.00187 -0.00360 -0.00070
O14 0.00243 0.00027 -0.00322
O15 0.00159 -0.00243 0.00247
O16 0.00016 0.00211 -0.00036
O17 -0.00171 -0.00247 0.00010
O18 0.00017 0.00073 -0.00123
O19 0.00053 -0.00378 -0.00082
O20 -0.00282 -0.00154 0.00155
O21 0.00014 -0.00143 0.00026
O22 -0.00047 -0.00375 -0.00043
O23 -0.00010 -0.00279 -0.00200
O24 0.00267 -0.00392 0.00353
O25 -0.00169 -0.00144 -0.00054
O26 -0.01869 0.09545 0.00224
O27 -0.00484 0.00039 0.01109
O28 -0.01594 -0.02096 -0.00119
O29 0.00124 -0.00071 0.00028
O30 0.00203 -0.00237 0.00138
O31 0.00140 0.00129 0.00073
O32 0.00027 0.00071 0.00084
O33 0.01061 0.00250 0.00392
O34 -0.00002 0.00207 -0.00006
O35 0.00165 -0.00137 0.00090
O36 -0.00006 -0.00108 0.00149
K1 0.00096 -0.00384 0.00003
K2 -0.00118 -0.00120 -0.00068
K3 -0.00039 -0.00017 0.00010
K4 0.00020 -0.00245 -0.00013
K5 0.00004 0.00144 -0.00146
K6 0.00011 -0.00067 -0.00095
K7 -0.00048 0.00001 0.00119
K8 -0.00070 0.00034 -0.00164
K9 0.00001 0.00012 -0.00009
K10 0.00036 -0.00048 0.00051
K11 -0.00004 -0.00298 -0.00142
K12 0.00034 0.00018 0.00072
Nb1 0.00276 0.01401 0.00412
Nb2 0.00669 -0.02688 0.00112
Nb3 -0.00223 -0.00193 0.00100
Nb4 -0.00214 0.00397 -0.00911
Ru1 -0.00120 0.01147 0.00310
Ru2 0.00197 0.01232 0.00145
Ru3 -0.00430 0.00104 -0.00387
Ru4 -0.00431 0.00093 -0.00692
Ta1 -0.00016 0.00113 -0.00350
Ta2 -0.00295 0.01238 0.00696
Ta3 0.00320 -0.02556 0.00148
Ta4 0.00180 -0.00154 0.00548

O26 moved by -0.00475 -0.00580 0.01299; energy -120568.258899
O1 -0.01477 0.03112 0.01529
O2 -0.00042 0.00173 0.00106
O3 -0.00244 -0.02426 0.05454
O4 -0.01093 0.03284 0.01818
O5 -0.05442 -0.01070 0.02417
O6 -0.01361 0.01089 -0.02384
O7 -0.00114 0.00186 0.00165
O8 -0.00748 -0.00497 -0.00038
O9 -0.00036 0.00055 -0.00087
O10 -0.01142 -0.03703 -0.01440
O11 -0.00478 0.00052 0.00356
O12 0.00315 -0.00164 0.00734
O13 0.00241 -0.00084 0.00197
O14 -0.00581 0.00212 0.00284
O15 0.00002 0.00010 -0.00109
O16 -0.00006 0.00570 0.00456
O17 0.00629 0.00107 -0.00367
O18 0.00193 0.00051 0.00424
O19 -0.00046 -0.00624 -0.00314
O20 -0.01261 -0.00574 0.01254
O21 -0.00015 -0.00082 -0.00075
O22 -0.00138 -0.00600 -0.00246
O23 0.00848 0.00139 -0.00613
O24 0.00031 -0.00020 -0.00143
O25 -0.00106 0.00051 0.00221
O26 0.19251 0.06890 -0.15875
O27 -0.00292 -0.02075 0.04852
O28 -0.01282 -0.03707 -0.01275
O29 0.00188 -0.00154 0.00076
O30 0.00331 -0.00433 0.00601
O31 0.00037 0.00163 0.00137
O32 0.00031 -0.00035 0.00185
O33 -0.01397 0.01111 -0.02506
O34 -0.00016 0.00551 0.00455
O35 -0.05007 -0.01137 0.02244
O36 0.00112 -0.00291 0.00589
K1 -0.00351 -0.00179 0.00377
K2 0.00177 -0.00117 0.00081
K3 0.00103 -0.00012 -0.00359
K4 -0.00409 -0.00179 0.00325
K5 0.00118 0.00269 -0.00205
K6 0.00141 -0.00065 -0.00408
K7 0.00285 -0.00033 0.00276
K8 -0.00441 0.00009 0.00289
K9 -0.00074 0.00003 -0.00077
K10 0.00157 0.00108 -0.00003
K11 -0.00340 -0.00157 0.00354
K12 -0.00039 0.00001 0.00001
Nb1 0.00036 0.02001 0.01524
Nb2 0.00303 -0.01252 0.02684
Nb3 0.00131 -0.00346 -0.00848
Nb4 -0.00990 0.01197 -0.03396
Ru1 -0.00331 -0.01442 -0.00754
Ru2 -0.00098 0.01825 0.01190
Ru3 0.01771 0.00172 0.00174
Ru4 0.01693 0.00093 0.00028
Ta1 -0.00799 0.00964 -0.02957
Ta2 -0.00359 -0.01748 -0.00474
Ta3 -0.01080 -0.00864 0.03495
Ta4 0.00508 -0.00379 -0.00398

O26 moved by 0.00475 0.00580 -0.01299; energy -120568.258892
O1 0.01325 -0.03246 -0.01803
O2 -0.00191 -0.00079 -0.00231
O3 0.00417 0.02207 -0.04914
O4 0.01341 -0.03231 -0.01552
O5 0.05816 0.01119 -0.02562
O6 0.01050 -0.00938 0.02263
O7 0.00034 -0.00215 -0.00090
O8 0.00544 0.00497 -0.00141
O9 0.00097 0.00042 0.00224
O10 0.01325 0.03928 0.01550
O11 0.00491 -0.00116 -0.00352
O12 0.00008 -0.00158 -0.00164
O13 0.00105 0.00012 -0.00232
O14 0.00542 0.00000 -0.00537
O15 0.00059 0.00073 0.00269
O16 -0.00017 -0.00173 -0.00495
O17 -0.00892 -0.00124 0.00442
O18 -0.00059 0.00062 -0.00332
O19 0.00085 0.00337 0.00209
O20 0.01073 0.00511 -0.01403
O21 0.00170 -0.00128 0.00351
O22 -0.00043 0.00447 0.00295
O23 -0.00828 -0.00084 0.00300
O24 0.00244 -0.00150 0.00497
O25 -0.00243 0.00260 -0.00252
O26 -0.18715 -0.06822 0.16105
O27 0.00089 0.02498 -0.05314
O28 0.01246 0.03108 0.01334
O29 -0.00055 -0.00064 -0.00215
O30 -0.00079 0.00114 -0.00689
O31 0.00205 -0.00111 -0.00034
O32 -0.00037 0.00100 -0.00216
O33 0.01157 -0.00950 0.02187
O34 -0.00053 -0.00200 -0.00463
O35 0.05103 0.00946 -0.02108
O36 -0.00262 0.00226 -0.00648
K1 0.00351 0.00127 -0.00476
K2 -0.00351 -0.00049 -0.00235
K3 -0.00174 0.00084 0.00267
K4 0.00351 0.00212 -0.00344
K5 -0.00185 -0.00118 0.00018
K6 -0.00128 0.00039 0.00151
K7 -0.00308 0.00073 -0.00053
K8 0.00272 0.00306 -0.00548
K9 0.00082 -0.00023 0.00064
K10 -0.00155 -0.00308 0.00207
K11 0.00285 0.00090 -0.00544
K12 0.00112 -0.00014 0.00146
Nb1 0.00016 -0.02005 -0.01157
Nb2 0.00499 0.01243 -0.02597
Nb3 -0.00397 0.00319 0.00434
Nb4 0.00945 -0.01154 0.02896
Ru1 0.00351 0.01630 0.00513
Ru2 0.00148 -0.01883 -0.01437
Ru3 -0.02085 0.00048 -0.00155
Ru4 -0.01972 -0.00048 -0.00516
Ta1 0.00974 -0.01302 0.03430
Ta2 0.00071 0.01642 0.00880
Ta3 0.00248 0.00974 -0.03123
Ta4 -0.00001 0.00417 0.00902

O27 moved by 0.01500 0.00000 0.00000; energy -120568.259519
O1 -0.00102 -0.00029 -0.00125
O2 0.00094 0.00163 -0.00063
O3 0.00064 -0.00103 0.00261
O4 0.00127 -0.02785 -0.00217
O5 0.00202 -0.00017 0.00046
O6 0.01719 -0.01407 0.03306
O7 0.00013 0.00175 0.00284
O8 0.00110 0.00105 -0.00099
O9 0.00144 0.00151 0.00019
O10 0.00100 0.00116 0.00033
O11 -0.00006 -0.00134 -0.00076
O12 0.00217 -0.00195 0.00261
O13 0.00220 -0.02888 -0.00384
O14 -0.00223 0.00133 -0.00020
O15 -0.00165 0.00023 -0.00168
O16 0.00002 0.00184 -0.00060
O17 -0.00113 -0.00096 -0.00050
O18 -0.00128 0.00045 -0.00198
O19 0.00070 0.00043 0.00189
O20 -0.01054 0.00144 -0.00520
O21 0.00353 -0.00048 0.00786
O22 0.00155 -0.00071 -0.00062
O23 -0.00197 0.00048 -0.00057
O24 0.00187 -0.00117 0.00151
O25 -0.00201 0.00215 -0.00001
O26 -0.00720 0.00224 -0.00354
O27 -0.14087 0.03823 -0.08210
O28 0.00046 0.01451 0.01799
O29 0.05196 -0.00211 0.00012
O30 0.01991 -0.01675 0.03345
O31 0.00386 0.00028 -0.00046
O32 -0.00014 -0.00017 0.00118
O33 0.00244 0.00137 -0.00292
O34 0.00015 0.01863 0.01782
O35 0.05250 -0.00140 0.00211
O36 0.00278 0.00039 -0.00197
K1 0.00050 0.00043 -0.00096
K2 -0.00191 0.00006 -0.00096
K3 0.00021 0.00095 -0.00087
K4 0.00010 0.00013 -0.00116
K5 0.00287 0.00065 0.00079
K6 0.00402 -0.00149 -0.00045
K7 -0.00129 -0.00032 0.00006
K8 0.00250 0.00060 0.00011
K9 -0.00121 -0.00063 -0.00115
K10 0.00045 -0.00099 0.00002
K11 0.00265 -0.00073 0.00092
K12 -0.00070 0.00081 0.00058
Nb1 0.00022 -0.01199 -0.00581
Nb2 0.02013 0.00338 -0.00016
Nb3 -0.00422 -0.00042 -0.00103
Nb4 0.01740 0.00716 -0.00763
Ru1 0.00352 0.02249 0.01244
Ru2 -0.00242 -0.00070 -0.00032
Ru3 -0.00985 0.00976 -0.02423
Ru4 -0.04185 -0.00837 0.01764
Ta1 0.00289 -0.00161 0.00175
Ta2 0.00050 -0.00047 0.00179
Ta3 0.00100 0.00126 -0.00009
Ta4 0.00275 -0.01175 -0.00529

O27 moved by -0.01500 0.00000 0.00000; energy -120568.259551
O1 -0.00057 -0.00135 -0.00144
O2 -0.00324 -0.00069 -0.00063
O3 0.00118 -0.00064 0.00162
O4 0.00117 0.02875 0.00474
O5 0.00219 0.00078 -0.00220
O6 -0.01988 0.01560 -0.03433
O7 -0.00091 -0.00205 -0.00209
O8 -0.00318 -0.00106 -0.00078
O9 -0.00085 -0.00056 0.00118
O10 0.00076 0.00128 0.00101
O11 0.00016 0.00069 0.00081
O12 0.00105 -0.00126 0.00310
O13 0.00141 0.02806 0.00352
O14 0.00182 0.00080 -0.00231
O15 0.00228 0.00060 0.00326
O16 -0.00028 0.00206 0.00017
O17 -0.00147 0.00079 0.00123
O18 0.00263 0.00068 0.00288
O19 -0.00029 -0.00329 -0.00291
O20 0.00849 -0.00214 0.00386
O21 -0.00197 -0.00161 -0.00509
O22 -0.00338 -0.00074 0.00113
O23 0.00220 0.00007 -0.00255
O24 0.00088 -0.00053 0.00205
O25 -0.00152 0.00102 -0.00027
O26 0.01171 -0.00171 0.00598
O27 0.13878 -0.03450 0.07860
O28 -0.00088 -0.02067 -0.01771
O29 -0.05161 0.00003 -0.00175
O30 -0.01738 0.01347 -0.03416
O31 -0.00146 0.00019 0.00145
O32 0.00006 0.00081 -0.00148
O33 -0.00505 0.00017 -0.00009
O34 -0.00068 -0.01507 -0.01781
O35 -0.05099 -0.00072 -0.00027
O36 -0.00449 -0.00092 0.00110
K1 -0.00059 -0.00068 -0.00011
K2 0.00019 -0.00170 -0.00059
K3 -0.00091 -0.00020 -0.00005
K4 -0.00077 0.00007 0.00070
K5 -0.00329 0.00117 -0.00263
K6 -0.00363 0.00100 -0.00233
K7 0.00108 0.00072 0.00216
K8 -0.00436 0.00248 -0.00240
K9 0.00127 0.00042 0.00103
K10 -0.00043 -0.00104 0.00199
K11 -0.00334 -0.00008 -0.00255
K12 0.00141 -0.00094 0.00091
Nb1 0.00027 0.01198 0.00951
Nb2 -0.01821 -0.00531 0.00508
Nb3 0.00159 0.00026 -0.00306
Nb4 -0.01846 -0.00568 0.00037
Ru1 -0.00338 -0.02059 -0.01477
Ru2 0.00297 0.00008 -0.00217
Ru3 0.00655 -0.00747 0.02421
Ru4 0.03923 0.00873 -0.02234
Ta1 -0.00068 -0.00190 0.00332
Ta2 -0.00335 -0.00063 0.00220
Ta3 -0.00210 0.00095 0.00144
Ta4 0.00227 0.01204 0.01029

O27 moved by -0.00300 0.01470 -0.00002; energy -120568.259564
O1 -0.00013 -0.00272 -0.00233
O2 -0.00131 0.00059 -0.00024
O3 0.00105 0.00189 -0.00420
O4 -0.00940 0.05058 0.00015
O5 0.00381 0.00117 -0.00331
O6 -0.01998 0.01588 -0.03466
O7 -0.00087 -0.00040 -0.00099
O8 -0.00114 0.00009 -0.00054
O9 0.00108 0.00181 0.00117
O10 0.00152 0.00350 0.00072
O11 -0.00038 0.00231 0.00095
O12 0.00117 -0.00112 0.00310
O13 -0.00976 0.05061 -0.00120
O14 0.00040 0.00094 -0.00139
O15 0.00025 0.00409 0.00235
O16 0.00059 0.00423 -0.00019
O17 -0.00183 0.00234 0.00128
O18 0.00052 0.00431 0.00185
O19 -0.00024 -0.00155 -0.00178
O20 0.01538 0.00333 -0.01842
O21 0.00065 -0.00137 0.00089
O22 -0.00181 -0.00080 0.00109
O23 0.00074 0.00018 -0.00167
O24 0.00096 -0.00042 0.00205
O25 -0.00108 -0.00036 -0.00118
O26 0.01862 0.00428 -0.01643
O27 0.06260 -0.12790 0.07904
O28 0.00354 -0.01210 0.00479
O29 -0.02727 -0.00643 0.00301
O30 -0.01717 0.01361 -0.03405
O31 0.00023 -0.00002 0.00132
O32 0.00174 0.00121 -0.00260
O33 -0.00121 -0.00109 0.00072
O34 0.00337 -0.00721 0.00454
O35 -0.02771 -0.00668 0.00436
O36 -0.00049 -0.00227 0.00216
K1 -0.00031 -0.00144 0.00053
K2 0.00021 -0.00170 -0.00059
K3 -0.00061 -0.00093 0.00062
K4 -0.00040 0.00055 0.00074
K5 -0.00109 0.00383 -0.00266
K6 -0.00178 0.00327 -0.00235
K7 0.00032 0.00086 0.00154
K8 -0.00257 0.00473 -0.00240
K9 0.00049 0.00055 0.00035
K10 -0.00005 -0.00057 0.00199
K11 -0.00127 0.00250 -0.00256
K12 0.00143 -0.00091 0.00091
Nb1 0.00002 0.00163 0.00253
Nb2 0.00264 0.01969 0.00478
Nb3 -0.00111 -0.00307 -0.00307
Nb4 0.00178 0.01905 0.00033
Ru1 -0.00023 -0.04049 -0.02112
Ru2 0.00048 -0.00296 -0.00216
Ru3 0.00857 -0.00517 0.02431
Ru4 0.01919 0.00787 -0.01600
Ta1 -0.01074 -0.00377 0.01010
Ta2 -0.00178 0.00128 0.00219
Ta3 -0.01200 -0.00129 0.00826
Ta4 0.00237 0.00198 0.00339

O27 moved by 0.00300 -0.01470 0.00002; energy -120568.259504
O1 -0.00147 0.00106 -0.00038
O2 -0.00103 0.00036 -0.00101
O3 0.00077 -0.00356 0.00843
O4 0.01225 -0.05072 0.00268
O5 0.00043 -0.00054 0.00154
O6 0.01721 -0.01444 0.03339
O7 0.00008 0.00006 0.00171
O8 -0.00092 -0.00011 -0.00123
O9 -0.00049 -0.00085 0.00019
O10 0.00023 -0.00105 0.00063
O11 0.00060 -0.00293 -0.00095
O12 0.00205 -0.00208 0.00260
O13 0.01296 -0.05040 0.00063
O14 -0.00080 0.00120 -0.00114
O15 0.00052 -0.00340 -0.00054
O16 -0.00084 -0.00036 -0.00025
O17 -0.00089 -0.00254 -0.00049
O18 0.00070 -0.00304 -0.00116
O19 0.00066 -0.00127 0.00080
O20 -0.01722 -0.00409 0.01700
O21 0.00092 -0.00071 0.00188
O22 -0.00003 -0.00078 -0.00064
O23 -0.00053 0.00036 -0.00143
O24 0.00178 -0.00129 0.00151
O25 -0.00243 0.00355 0.00092
O26 -0.01432 -0.00368 0.01894
O27 -0.06474 0.13161 -0.08258
O28 -0.00386 0.00575 -0.00459
O29 0.02873 0.00414 -0.00439
O30 0.01978 -0.01680 0.03336
O31 0.00218 0.00061 -0.00027
O32 -0.00185 -0.00058 0.00234
O33 -0.00157 0.00273 -0.00396
O34 -0.00400 0.01096 -0.00446
O35 0.02813 0.00474 -0.00278
O36 -0.00105 0.00164 -0.00281
K1 0.00024 0.00119 -0.00163
K2 -0.00196 0.00002 -0.00096
K3 -0.00011 0.00168 -0.00152
K4 -0.00027 -0.00035 -0.00120
K5 0.00065 -0.00201 0.00079
K6 0.00218 -0.00374 -0.00043
K7 -0.00055 -0.00045 0.00070
K8 0.00070 -0.00167 0.00011
K9 -0.00042 -0.00077 -0.00049
K10 0.00006 -0.00146 0.00002
K11 0.00060 -0.00331 0.00096
K12 -0.00069 0.00081 0.00057
Nb1 0.00037 -0.00154 0.00101
Nb2 -0.00003 -0.02079 0.00016
Nb3 -0.00160 0.00279 -0.00103
Nb4 -0.00349 -0.01838 -0.00759
Ru1 0.00038 0.04241 0.01877
Ru2 0.00015 0.00244 -0.00033
Ru3 -0.01187 0.00745 -0.02433
Ru4 -0.02182 -0.00749 0.01131
Ta1 0.01283 0.00034 -0.00518
Ta2 -0.00106 -0.00237 0.00180
Ta3 0.01103 0.00343 -0.00676
Ta4 0.00274 -0.00180 0.00176

O27 moved by -0.00475 -0.00580 0.01299; energy -120568.259001
O1 -0.00282 0.00279 0.00233
O2 0.00098 0.00173 -0.00140
O3 0.00088 -0.00729 0.01696
O4 0.00930 -0.04341 -0.00841
O5 -0.00204 -0.00160 0.00396
O6 0.02755 -0.02274 0.05276
O7 0.00070 0.00312 0.00443
O8 0.00129 0.00118 -0.00177
O9 -0.00099 -0.00004 -0.00145
O10 -0.00047 -0.00294 0.00009
O11 0.00142 -0.00172 -0.00232
O12 0.00123 -0.00138 0.00426
O13 0.01026 -0.04424 -0.01000
O14 -0.00304 0.00219 0.00190
O15 -0.00114 0.00049 -0.00406
O16 -0.00161 -0.00217 -0.00074
O17 -0.00020 -0.00149 -0.00169
O18 -0.00074 0.00083 -0.00444
O19 0.00123 0.00179 0.00345
O20 -0.03205 -0.01904 0.04029
O21 0.00532 -0.00021 0.01193
O22 -0.00059 -0.00169 -0.00183
O23 -0.00285 0.00131 0.00146
O24 0.00098 -0.00063 0.00312
O25 -0.00378 0.00530 0.00376
O26 -0.02973 -0.01947 0.04328
O27 -0.04055 0.09572 -0.21365
O28 0.00926 0.02689 0.02430
O29 0.02679 0.00426 -0.01425
O30 0.03017 -0.02525 0.05249
O31 0.00151 -0.00047 -0.00166
O32 -0.00441 -0.00170 0.00481
O33 -0.00485 0.00321 -0.00708
O34 0.00882 0.03029 0.02406
O35 0.02563 0.00488 -0.01260
O36 -0.00436 0.00202 -0.00593
K1 0.00013 0.00184 -0.00199
K2 -0.00192 -0.00002 -0.00046
K3 -0.00024 0.00232 -0.00190
K4 -0.00027 -0.00027 -0.00323
K5 0.00002 -0.00098 0.00416
K6 0.00049 -0.00199 0.00384
K7 -0.00133 -0.00043 0.00024
K8 -0.00063 -0.00020 0.00388
K9 -0.00123 -0.00075 -0.00102
K10 0.00003 -0.00138 -0.00204
K11 -0.00004 -0.00234 0.00436
K12 -0.00064 0.00077 0.00108
Nb1 -0.00181 -0.01971 -0.00973
Nb2 -0.01525 -0.00500 0.02330
Nb3 -0.00196 0.00254 0.00177
Nb4 -0.02241 0.00148 0.01186
Ru1 0.00099 0.03478 0.02325
Ru2 -0.00031 0.00225 0.00191
Ru3 -0.01948 0.01399 -0.03738
Ru4 -0.01836 -0.00671 0.01701
Ta1 0.02774 0.00535 -0.01439
Ta2 0.00278 -0.00514 -0.00598
Ta3 0.02594 0.00858 -0.01579
Ta4 0.00066 -0.01948 -0.00915

O27 moved by 0.00475 0.00580 -0.01299; energy -120568.259058
O1 0.00122 -0.00437 -0.00502
O2 -0.00333 -0.00079 0.00019
O3 0.00094 0.00562 -0.01274
O4 -0.00672 0.04407 0.01076
O5 0.00627 0.00223 -0.00575
O6 -0.03019 0.02406 -0.05353
O7 -0.00149 -0.00337 -0.00364
O8 -0.00333 -0.00119 -0.00005
O9 0.00158 0.00100 0.00282
O10 0.00221 0.00529 0.00118
O11 -0.00127 0.00109 0.00235
O12 0.00199 -0.00182 0.00148
O13 -0.00680 0.04365 0.00989
O14 0.00264 -0.00005 -0.00441
O15 0.00177 0.00032 0.00564
O16 0.00137 0.00614 0.00038
O17 -0.00244 0.00130 0.00243
O18 0.00208 0.00032 0.00534
O19 -0.00082 -0.00472 -0.00451
O20 0.03090 0.01884 -0.04274
O21 -0.00375 -0.00187 -0.00917
O22 -0.00124 0.00012 0.00228
O23 0.00306 -0.00077 -0.00458
O24 0.00176 -0.00108 0.00039
O25 0.00028 -0.00219 -0.00404
O26 0.03334 0.01950 -0.03974
O27 0.03834 -0.09191 0.21004
O28 -0.00952 -0.03275 -0.02402
O29 -0.02513 -0.00653 0.01302
O30 -0.02770 0.02220 -0.05369
O31 0.00089 0.00105 0.00270
O32 0.00431 0.00233 -0.00507
O33 0.00199 -0.00150 0.00369
O34 -0.00951 -0.02703 -0.02406
O35 -0.02544 -0.00683 0.01403
O36 0.00290 -0.00272 0.00544
K1 -0.00021 -0.00205 0.00092
K2 0.00018 -0.00164 -0.00106
K3 -0.00047 -0.00161 0.00096
K4 -0.00040 0.00045 0.00275
K5 -0.00049 0.00278 -0.00603
K6 -0.00016 0.00154 -0.00661
K7 0.00110 0.00082 0.00201
K8 -0.00118 0.00324 -0.00617
K9 0.00131 0.00055 0.00088
K10 -0.00002 -0.00062 0.00407
K11 -0.00061 0.00155 -0.00597
K12 0.00137 -0.00089 0.00037
Nb1 0.00227 0.01972 0.01348
Nb2 0.02075 0.00163 -0.01520
Nb3 -0.00068 -0.00285 -0.00598
Nb4 0.01791 0.00137 -0.02219
Ru1 -0.00085 -0.03288 -0.02559
Ru2 0.00087 -0.00273 -0.00430
Ru3 0.01618 -0.01170 0.03737
Ru4 0.01574 0.00709 -0.02171
Ta1 -0.02608 -0.00881 0.01930
Ta2 -0.00562 0.00405 0.00998
Ta3 -0.02649 -0.00641 0.01732
Ta4 0.00438 0.01977 0.01411

O28 moved by 0.01500 0.00000 0.00000; energy -120568.259859
O1 0.00218 0.00000 -0.00180
O2 -0.00122 0.00018 -0.00081
O3 0.00120 -0.00013 0.00101
O4 0.00197 -0.00047 0.00156
O5 0.00433 0.00044 -0.00114
O6 -0.00164 -0.00983 0.00338
O7 -0.00076 -0.00057 0.00132
O8 0.01372 0.01838 -0.00283
O9 0.00048 0.00103 -0.00024
O10 0.00329 0.00674 0.00217
O11 -0.00092 -0.00072 0.00024
O12 0.00135 -0.00099 0.00073
O13 0.00148 -0.00094 0.00082
O14 0.00258 0.00161 -0.00157
O15 0.00101 -0.01132 0.00607
O16 -0.00008 0.00169 -0.00140
O17 0.00168 0.00009 -0.00030
O18 0.00153 0.00006 0.00219
O19 0.00107 -0.00304 -0.00085
O20 -0.00119 -0.00068 -0.00075
O21 0.00046 0.00331 0.01276
O22 0.00130 0.00002 -0.00007
O23 0.01354 -0.01246 -0.01688
O24 0.00454 -0.00150 0.00347
O25 -0.00048 -0.00074 -0.00204
O26 0.01582 0.01913 0.00020
O27 -0.00031 0.00576 0.01114
O28 -0.09648 -0.00189 0.00114
O29 0.00390 -0.00057 -0.00126
O30 0.00215 -0.00218 0.00136
O31 0.00216 -0.00233 -0.00130
O32 -0.00092 0.00014 -0.00003
O33 0.00162 0.00018 -0.00006
O34 0.00047 0.00386 0.00223
O35 0.01342 -0.01283 -0.01382
O36 -0.00106 0.00015 -0.00203
K1 0.00006 0.00022 -0.00045
K2 -0.00053 -0.00045 -0.00069
K3 -0.00057 0.00036 -0.00050
K4 0.00224 0.00012 -0.00012
K5 0.00237 0.00117 -0.00164
K6 0.00061 -0.00007 -0.00098
K7 0.00415 -0.00009 0.00183
K8 0.00031 0.00157 -0.00162
K9 0.00053 0.00003 0.00049
K10 -0.00042 -0.00145 0.00051
K11 -0.00084 -0.00078 -0.00135
K12 0.00012 -0.00009 0.00073
Nb1 0.02726 0.00153 0.00253
Nb2 0.02770 -0.00072 0.00091
Nb3 0.00023 0.00119 0.00097
Nb4 -0.00437 0.00126 -0.00910
Ru1 -0.00111 0.00355 -0.00566
Ru2 -0.01147 -0.00445 0.00142
Ru3 -0.00179 0.00380 -0.00374
Ru4 -0.01171 -0.00059 0.00199
Ta1 0.00255 -0.00074 0.00542
Ta2 -0.01393 -0.00161 0.00674
Ta3 -0.01324 -0.00397 0.00293
Ta4 -0.00034 0.00067 -0.00325

O28 moved by -0.01500 0.00000 0.00000; energy -120568.259864
O1 -0.00375 -0.00165 -0.00088
O2 -0.00109 0.00076 -0.00045
O3 0.00063 -0.00154 0.00323
O4 0.00062 0.00182 0.00131
O5 -0.00018 0.00014 -0.00060
O6 -0.00116 0.01131 -0.00456
O7 -0.00004 0.00019 -0.00059
O8 -0.01565 -0.01805 0.00104
O9 0.00010 -0.00006 0.00159
O10 -0.00154 -0.00432 -0.00084
O11 0.00102 0.00008 -0.00019
O12 0.00188 -0.00223 0.00500
O13 0.00202 0.00021 -0.00119
O14 -0.00302 0.00053 -0.00091
O15 -0.00029 0.01215 -0.00444
O16 -0.00018 0.00221 0.00098
O17 -0.00424 -0.00024 0.00101
O18 -0.00017 0.00106 -0.00127
O19 -0.00066 -0.00031 -0.00041
O20 -0.00071 0.00005 -0.00073
O21 0.00099 -0.00535 -0.01005
O22 -0.00316 -0.00155 0.00052
O23 -0.01342 0.01329 0.01403
O24 -0.00180 -0.00018 0.00008
O25 -0.00304 0.00396 0.00179
O26 -0.01158 -0.01902 0.00237
O27 -0.00166 -0.00210 -0.01455
O28 0.09611 -0.00417 -0.00077
O29 -0.00246 -0.00159 -0.00022
O30 0.00039 -0.00104 -0.00222
O31 0.00025 0.00283 0.00230
O32 0.00087 0.00050 -0.00027
O33 -0.00440 0.00144 -0.00319
O34 -0.00114 -0.00029 -0.00229
O35 -0.01281 0.01054 0.01522
O36 -0.00048 -0.00077 0.00136
K1 -0.00016 -0.00046 -0.00062
K2 -0.00118 -0.00119 -0.00086
K3 -0.00013 0.00038 -0.00043
K4 -0.00292 0.00006 -0.00029
K5 -0.00302 0.00039 -0.00029
K6 -0.00046 -0.00020 -0.00160
K7 -0.00367 0.00039 0.00063
K8 -0.00251 0.00138 -0.00105
K9 -0.00047 -0.00024 -0.00061
K10 0.00045 -0.00057 0.00151
K11 0.00037 0.00025 -0.00026
K12 0.00061 -0.00003 0.00076
Nb1 -0.02685 -0.00276 0.00067
Nb2 -0.02620 0.00082 0.00236
Nb3 -0.00285 -0.00139 -0.00510
Nb4 0.00359 -0.00071 0.00387
Ru1 0.00120 -0.00183 0.00322
Ru2 0.01197 0.00387 -0.00381
Ru3 -0.00147 -0.00132 0.00384
Ru4 0.00903 0.00098 -0.00660
Ta1 -0.00054 -0.00276 -0.00046
Ta2 0.01114 0.00048 -0.00283
Ta3 0.01242 0.00620 -0.00152
Ta4 0.00542 -0.00031 0.00831

O28 moved by -0.00300 0.01470 -0.00002; energy -120568.258498
O1 -0.00083 -0.01161 -0.00615
O2 -0.00378 -0.00012 0.00226
O3 0.00087 0.00112 -0.00089
O4 0.00011 0.07325 0.03005
O5 0.00527 0.00302 -0.00366
O6 -0.02787 0.04503 -0.03900
O7 -0.00070 -0.00004 0.00032
O8 0.04416 0.02196 -0.01476
O9 0.00021 0.00212 -0.00185
O10 0.00519 0.01191 0.00218
O11 0.00022 0.00182 -0.00085
O12 0.00231 -0.00362 0.00714
O13 0.00139 -0.00170 -0.00078
O14 -0.00140 -0.00021 0.00099
O15 -0.02704 0.04573 -0.03903
O16 -0.00034 0.00124 -0.00079
O17 0.00246 0.00219 -0.00255
O18 0.00098 0.00106 0.00161
O19 -0.00159 0.07227 0.02866
O20 -0.00381 -0.00114 0.00230
O21 0.01775 -0.00754 0.03544
O22 -0.00102 -0.01151 -0.00442
O23 -0.04093 0.00621 0.02520
O24 -0.00002 -0.00058 -0.00025
O25 -0.00449 0.00824 0.00476
O26 0.04230 0.02320 -0.00921
O27 0.01601 -0.00409 0.03332
O28 0.02018 -0.27698 -0.08279
O29 -0.00122 -0.00249 0.00158
O30 0.00178 -0.00136 0.00117
O31 -0.00100 0.00602 0.00469
O32 -0.00075 0.00229 -0.00052
O33 -0.00134 0.00065 -0.00208
O34 0.00162 0.01075 0.00941
O35 -0.04220 0.00420 0.02799
O36 0.00001 -0.00208 0.00336
K1 0.00116 -0.00489 0.00047
K2 0.00006 -0.00511 0.00010
K3 -0.00048 0.00108 -0.00035
K4 -0.00058 0.00643 0.00160
K5 -0.00029 0.00719 -0.00009
K6 0.00043 -0.00126 -0.00408
K7 -0.00091 0.00634 0.00329
K8 -0.00150 0.00777 0.00098
K9 0.00032 -0.00128 -0.00323
K10 -0.00140 -0.00277 -0.00030
K11 -0.00162 -0.00214 -0.00228
K12 0.00031 0.00068 0.00080
Nb1 -0.00573 0.01751 0.00995
Nb2 0.00221 -0.00343 -0.00578
Nb3 -0.00039 -0.00412 -0.00530
Nb4 -0.00814 0.00807 -0.02314
Ru1 0.01096 -0.03009 0.01360
Ru2 -0.02102 -0.00342 0.01277
Ru3 0.00946 -0.03084 0.01358
Ru4 0.01900 0.01039 -0.01206
Ta1 0.00270 -0.00550 -0.00123
Ta2 0.02109 0.00858 -0.00843
Ta3 -0.02311 -0.00518 0.01385
Ta4 -0.00498 0.00680 -0.01755

O28 moved by 0.00300 -0.01470 0.00002; energy -120568.258592
O1 -0.00077 0.01001 0.00344
O2 0.00142 0.00106 -0.00354
O3 0.00096 -0.00276 0.00512
O4 0.00249 -0.07342 -0.02780
O5 -0.00095 -0.00234 0.00184
O6 0.02566 -0.04422 0.03868
O7 -0.00011 0.00000 0.00052
O8 -0.04580 -0.02210 0.01277
O9 0.00037 -0.00119 0.00322
O10 -0.00344 -0.00952 -0.00086
O11 0.00004 -0.00247 0.00083
O12 0.00092 0.00040 -0.00146
O13 0.00210 0.00066 0.00031
O14 0.00100 0.00234 -0.00356
O15 0.02718 -0.04427 0.03984
O16 0.00008 0.00266 0.00037
O17 -0.00519 -0.00243 0.00333
O18 0.00030 0.00012 -0.00082
O19 0.00196 -0.07418 -0.02934
O20 0.00196 0.00052 -0.00376
O21 -0.01614 0.00497 -0.03280
O22 -0.00081 0.00995 0.00491
O23 0.04067 -0.00599 -0.02810
O24 0.00276 -0.00118 0.00380
O25 0.00097 -0.00507 -0.00503
O26 -0.03850 -0.02265 0.01202
O27 -0.01815 0.00824 -0.03670
O28 -0.02053 0.27000 0.08269
O29 0.00262 0.00033 -0.00300
O30 0.00085 -0.00192 -0.00187
O31 0.00341 -0.00547 -0.00367
O32 0.00052 -0.00164 0.00030
O33 -0.00144 0.00103 -0.00114
O34 -0.00228 -0.00718 -0.00947
O35 0.04321 -0.00595 -0.02658
O36 -0.00156 0.00146 -0.00397
K1 -0.00122 0.00466 -0.00156
K2 -0.00182 0.00346 -0.00163
K3 -0.00025 -0.00036 -0.00056
K4 -0.00019 -0.00639 -0.00179
K5 -0.00026 -0.00553 -0.00204
K6 -0.00030 0.00097 0.00152
K7 0.00098 -0.00600 -0.00097
K8 -0.00042 -0.00486 -0.00356
K9 -0.00023 0.00110 0.00310
K10 0.00140 0.00077 0.00233
K11 0.00118 0.00159 0.00066
K12 0.00044 -0.00080 0.00066
Nb1 0.00664 -0.00639 -0.00066
Nb2 -0.00096 -0.00766 0.00350
Nb3 -0.00232 0.00391 0.00123
Nb4 0.00728 -0.00736 0.01773
Ru1 -0.01070 0.03222 -0.01560
Ru2 0.02168 0.00304 -0.01524
Ru3 -0.01289 0.03295 -0.01397
Ru4 -0.02167 -0.01013 0.00730
Ta1 -0.00058 0.00199 0.00612
Ta2 -0.02389 -0.00959 0.01248
Ta3 0.02217 0.00723 -0.01238
Ta4 0.01014 -0.00663 0.02278

O28 moved by -0.00475 -0.00580 0.01299; energy -120568.259874
O1 -0.00255 -0.00132 -0.00178
O2 -0.00275 0.00038 0.00202
O3 0.00044 -0.00203 0.00321
O4 0.00157 -0.00295 0.00101
O5 0.00236 -0.00025 -0.00116
O6 0.00684 -0.01545 0.00278
O7 0.00081 -0.00032 0.00154
O8 -0.01318 -0.01277 -0.00367
O9 -0.00005 -0.00056 0.00169
O10 -0.00072 -0.00417 -0.00129
O11 -0.00066 -0.00107 0.00131
O12 0.00167 -0.00206 0.00582
O13 0.00290 -0.00029 0.00085
O14 -0.00052 0.00114 -0.00033
O15 0.00810 -0.01526 0.00337
O16 -0.00108 0.00169 0.00287
O17 -0.00152 -0.00050 0.00040
O18 0.00256 -0.00062 0.00413
O19 0.00037 -0.00474 -0.00072
O20 -0.00223 -0.00033 0.00164
O21 0.00961 0.00755 0.01653
O22 -0.00217 -0.00115 -0.00011
O23 -0.01278 0.01226 0.00629
O24 -0.00091 0.00032 -0.00120
O25 -0.00289 0.00375 0.00183
O26 -0.00986 -0.01332 -0.00240
O27 0.00737 0.00998 0.01243
O28 0.03073 0.03131 -0.08573
O29 0.00026 -0.00099 0.00014
O30 0.00329 -0.00285 0.00346
O31 0.00034 0.00261 0.00233
O32 -0.00094 -0.00068 0.00133
O33 -0.00345 0.00180 -0.00435
O34 0.00054 0.00587 0.00429
O35 -0.01191 0.00961 0.00836
O36 -0.00081 -0.00056 0.00208
K1 0.00006 0.00036 0.00028
K2 -0.00097 -0.00036 0.00005
K3 -0.00038 0.00058 -0.00124
K4 -0.00138 -0.00107 0.00262
K5 -0.00160 -0.00082 0.00265
K6 0.00015 -0.00058 -0.00220
K7 -0.00092 -0.00072 0.00350
K8 -0.00124 0.00044 0.00128
K9 0.00016 -0.00059 -0.00120
K10 -0.00025 -0.00124 0.00138
K11 -0.00031 -0.00038 -0.00044
K12 0.00039 0.00014 -0.00002
Nb1 -0.00865 -0.01008 0.02735
Nb2 -0.00819 -0.00671 0.02727
Nb3 0.00042 -0.00005 -0.00833
Nb4 -0.00488 0.00080 -0.01362
Ru1 -0.00430 0.00447 -0.00590
Ru2 0.00759 0.00323 -0.00074
Ru3 -0.00640 0.00509 -0.00539
Ru4 0.00585 -0.00046 -0.00487
Ta1 0.00290 -0.00148 -0.00375
Ta2 0.00751 -0.00128 -0.00071
Ta3 0.00773 0.00571 0.00214
Ta4 -0.00204 0.00098 -0.00910

O28 moved by 0.00475 0.00580 -0.01299; energy -120568.259832
O1 0.00095 -0.00031 -0.00093
O2 0.00044 0.00056 -0.00326
O3 0.00137 0.00035 0.00100
O4 0.00100 0.00433 0.00186
O5 0.00183 0.00086 -0.00060
O6 -0.00945 0.01676 -0.00397
O7 -0.00158 -0.00005 -0.00082
O8 0.01120 0.01289 0.00200
O9 0.00066 0.00152 -0.00031
O10 0.00247 0.00659 0.00263
O11 0.00075 0.00045 -0.00125
O12 0.00154 -0.00114 -0.00010
O13 0.00057 -0.00044 -0.00121
O14 0.00011 0.00099 -0.00220
O15 -0.00757 0.01625 -0.00173
O16 0.00083 0.00222 -0.00328
O17 -0.00108 0.00033 0.00033
O18 -0.00120 0.00174 -0.00321
O19 0.00004 0.00136 -0.00055
O20 0.00033 -0.00031 -0.00314
O21 -0.00795 -0.00947 -0.01371
O22 0.00034 -0.00039 0.00059
O23 0.01294 -0.01151 -0.00940
O24 0.00365 -0.00202 0.00474
O25 -0.00062 -0.00057 -0.00210
O26 0.01414 0.01365 0.00486
O27 -0.00954 -0.00645 -0.01593
O28 -0.03103 -0.03741 0.08615
O29 0.00114 -0.00117 -0.00159
O30 -0.00075 -0.00037 -0.00431
O31 0.00206 -0.00207 -0.00131
O32 0.00089 0.00130 -0.00162
O33 0.00067 -0.00016 0.00112
O34 -0.00120 -0.00230 -0.00435
O35 0.01247 -0.01183 -0.00672
O36 -0.00071 -0.00009 -0.00272
K1 -0.00015 -0.00060 -0.00136
K2 -0.00076 -0.00130 -0.00160
K3 -0.00032 0.00015 0.00032
K4 0.00047 0.00098 -0.00243
K5 0.00121 0.00268 -0.00524
K6 -0.00001 0.00031 -0.00038
K7 0.00067 0.00113 -0.00127
K8 -0.00036 0.00242 -0.00376
K9 -0.00008 0.00037 0.00109
K10 0.00028 -0.00078 0.00065
K11 -0.00016 -0.00015 -0.00118
K12 0.00033 -0.00026 0.00150
Nb1 0.00911 0.00887 -0.02412
Nb2 0.00972 0.00679 -0.02401
Nb3 -0.00304 -0.00023 0.00416
Nb4 0.00417 -0.00026 0.00840
Ru1 0.00446 -0.00277 0.00348
Ru2 -0.00707 -0.00377 -0.00171
Ru3 0.00307 -0.00258 0.00546
Ru4 -0.00850 0.00084 0.00017
Ta1 -0.00090 -0.00195 0.00873
Ta2 -0.01032 0.00015 0.00472
Ta3 -0.00859 -0.00353 -0.00066
Ta4 0.00705 -0.00061 0.01412

O29 moved by 0.01500 0.00000 0.00000; energy -120568.258465
O1 -0.00097 -0.00361 -0.00440
O2 -0.01231 -0.00166 0.00449
O3 0.00089 0.00084 -0.00222
O4 0.00392 0.00569 0.00485
O5 0.00947 0.00349 -0.00930
O6 -0.00230 0.00308 -0.00567
O7 -0.00151 -0.00219 -0.00193
O8 0.00473 -0.00059 -0.00472
O9 0.00076 -0.00028 0.00235
O10 -0.00020 -0.00220 -0.00193
O11 0.01023 0.00607 -0.00169
O12 0.00355 -0.00142 0.00568
O13 0.01513 0.05130 0.01410
O14 0.00672 -0.00038 -0.00628
O15 0.00229 0.00039 0.00382
O16 0.00265 0.00575 0.00250
O17 -0.01298 -0.00234 0.00575
O18 0.00104 -0.00058 0.00223
O19 0.00004 -0.00456 -0.00350
O20 0.06921 0.01201 -0.02801
O21 -0.00144 -0.00094 -0.00322
O22 0.00824 -0.03015 -0.01916
O23 -0.00017 -0.00018 -0.00130
O24 -0.00100 -0.00020 -0.00268
O25 0.00109 0.00027 -0.00050
O26 0.00129 -0.00051 0.00211
O27 0.05105 -0.01627 0.03948
O28 0.00301 -0.00432 0.00028
O29 -0.28326 -0.03804 0.08303
O30 -0.01112 0.01540 -0.03804
O31 0.01201 0.03529 0.00930
O32 -0.00155 -0.00028 0.00102
O33 -0.00985 0.01189 -0.02639
O34 0.01239 -0.03736 -0.02649
O35 0.05978 0.01123 -0.02539
O36 0.03830 -0.01264 0.02764
K1 0.00073 -0.00013 -0.00054
K2 -0.00223 -0.00305 0.00071
K3 -0.00153 -0.00166 0.00109
K4 0.00026 0.00013 -0.00021
K5 -0.00539 0.00107 -0.00234
K6 -0.00530 0.00020 -0.00276
K7 -0.00092 0.00060 0.00438
K8 0.00502 0.00232 -0.00300
K9 0.00641 0.00167 0.00033
K10 -0.00098 -0.00087 0.00455
K11 0.00559 0.00123 -0.00331
K12 0.00666 -0.00132 -0.00073
Nb1 -0.00418 0.00199 0.00579
Nb2 -0.04095 0.00405 -0.01448
Nb3 -0.00386 -0.02210 -0.01528
Nb4 0.02547 -0.00510 -0.00636
Ru1 0.00043 -0.02247 -0.01618
Ru2 0.00700 0.01899 0.00615
Ru3 0.00812 -0.00504 0.02072
Ru4 0.04482 0.00282 -0.00528
Ta1 -0.03352 0.00272 -0.01125
Ta2 -0.00517 0.00058 0.00670
Ta3 0.00684 -0.00398 0.02184
Ta4 0.00757 0.02536 0.01365

O29 moved by -0.01500 0.00000 0.00000; energy -120568.258444
O1 -0.00062 0.00200 0.00167
O2 0.01004 0.00261 -0.00573
O3 0.00091 -0.00248 0.00637
O4 -0.00140 -0.00499 -0.00226
O5 -0.00523 -0.00287 0.00756
O6 -0.00034 -0.00168 0.00470
O7 0.00072 0.00187 0.00272
O8 -0.00678 0.00060 0.00293
O9 -0.00013 0.00125 -0.00101
O10 0.00197 0.00468 0.00324
O11 -0.01013 -0.00672 0.00173
O12 -0.00031 -0.00176 0.00002
O13 -0.01189 -0.05166 -0.01427
O14 -0.00712 0.00250 0.00375
O15 -0.00169 0.00044 -0.00226
O16 -0.00286 -0.00181 -0.00291
O17 0.01037 0.00216 -0.00506
O18 0.00025 0.00170 -0.00133
O19 0.00037 0.00171 0.00250
O20 -0.06991 -0.01245 0.02612
O21 0.00300 -0.00115 0.00604
O22 -0.00990 0.02910 0.01982
O23 0.00033 0.00073 -0.00180
O24 0.00378 -0.00152 0.00623
O25 -0.00456 0.00282 0.00017
O26 0.00284 0.00096 0.00052
O27 -0.05250 0.01966 -0.04226
O28 -0.00335 -0.00170 0.00014
O29 0.28474 0.03577 -0.08461
O30 0.01323 -0.01874 0.03749
O31 -0.00947 -0.03524 -0.00849
O32 0.00158 0.00092 -0.00129
O33 0.00751 -0.01020 0.02304
O34 -0.01332 0.04049 0.02628
O35 -0.06027 -0.01350 0.02755
O36 -0.04051 0.01228 -0.02889
K1 -0.00082 -0.00010 -0.00053
K2 0.00049 0.00141 -0.00226
K3 0.00085 0.00238 -0.00201
K4 -0.00093 0.00005 -0.00025
K5 0.00475 0.00044 0.00047
K6 0.00546 -0.00044 0.00021
K7 0.00068 -0.00020 -0.00216
K8 -0.00654 0.00068 0.00079
K9 -0.00646 -0.00202 -0.00076
K10 0.00102 -0.00114 -0.00253
K11 -0.00596 -0.00205 0.00179
K12 -0.00607 0.00151 0.00212
Nb1 0.00475 -0.00210 -0.00225
Nb2 0.04288 -0.00484 0.01685
Nb3 0.00111 0.02190 0.01129
Nb4 -0.01511 0.00830 -0.00463
Ru1 -0.00020 0.02446 0.01390
Ru2 -0.00658 -0.01963 -0.00857
Ru3 -0.01157 0.00745 -0.02108
Ru4 -0.05858 -0.00487 0.00627
Ta1 0.03535 -0.00631 0.01656
Ta2 0.00228 -0.00163 -0.00270
Ta3 -0.00769 0.00603 -0.02030
Ta4 -0.00246 -0.02502 -0.00866

O29 moved by -0.00300 0.01470 -0.00002; energy -120568.259803
O1 -0.00104 -0.00100 -0.00127
O2 -0.00085 0.00325 -0.00028
O3 0.00052 -0.00048 0.00109
O4 0.00070 0.00320 0.00189
O5 0.00383 0.00126 -0.00283
O6 -0.00212 0.00139 -0.00217
O7 -0.00044 0.00247 0.00077
O8 -0.00270 0.00027 0.00030
O9 -0.00067 0.00293 -0.00059
O10 0.00076 0.00364 0.00095
O11 0.00460 0.00279 -0.00138
O12 0.00205 -0.00117 0.00355
O13 0.01671 0.01638 0.00108
O14 -0.00255 0.00193 0.00049
O15 0.00084 0.00061 0.00176
O16 -0.00048 0.00365 -0.00014
O17 -0.00201 0.00183 0.00107
O18 -0.00050 0.00334 -0.00118
O19 0.00005 -0.00166 -0.00037
O20 -0.00257 0.00000 -0.00062
O21 0.00141 -0.00111 0.00329
O22 -0.01371 0.00571 0.01178
O23 -0.00005 0.00032 -0.00050
O24 0.00180 -0.00096 0.00330
O25 -0.00179 0.00071 -0.00027
O26 0.00182 -0.00010 0.00019
O27 -0.01250 -0.00001 -0.00669
O28 -0.00028 -0.00415 -0.00016
O29 0.02117 -0.10076 -0.00108
O30 0.00492 -0.00062 -0.01109
O31 0.01631 0.01403 0.00005
O32 -0.00027 -0.00001 -0.00104
O33 0.00304 0.00175 -0.01110
O34 -0.01430 0.01228 0.01438
O35 0.00019 -0.00702 0.00094
O36 -0.01015 -0.00292 -0.00260
K1 0.00002 -0.00031 -0.00055
K2 -0.00122 -0.00138 -0.00033
K3 -0.00066 -0.00009 0.00003
K4 -0.00028 -0.00011 -0.00020
K5 -0.00004 0.00114 -0.00107
K6 0.00052 -0.00008 -0.00133
K7 -0.00015 0.00057 0.00084
K8 -0.00067 0.00416 -0.00007
K9 -0.00032 0.00237 0.00068
K10 0.00005 -0.00053 0.00047
K11 -0.00129 0.00236 -0.00089
K12 -0.00094 0.00524 -0.00043
Nb1 0.00054 0.00150 -0.00082
Nb2 0.00466 -0.00207 0.00640
Nb3 -0.00379 -0.01120 -0.00349
Nb4 -0.00385 0.02756 -0.00342
Ru1 -0.00115 -0.00998 -0.00373
Ru2 0.00194 -0.00720 -0.00428
Ru3 -0.00077 -0.00097 0.00461
Ru4 -0.01156 0.04183 -0.00302
Ta1 0.00393 -0.00167 0.00581
Ta2 -0.00063 0.00058 -0.00059
Ta3 0.00005 -0.00152 0.00578
Ta4 0.00387 -0.01202 -0.00194

O29 moved by 0.00300 -0.01470 0.00002; energy -120568.259839
O1 -0.00056 -0.00065 -0.00142
O2 -0.00145 -0.00227 -0.00100
O3 0.00130 -0.00120 0.00316
O4 0.00189 -0.00230 0.00076
O5 0.00038 -0.00065 0.00109
O6 -0.00060 0.00009 0.00101
O7 -0.00033 -0.00280 -0.00004
O8 0.00059 -0.00028 -0.00205
O9 0.00123 -0.00198 0.00196
O10 0.00098 -0.00117 0.00042
O11 -0.00449 -0.00344 0.00142
O12 0.00116 -0.00204 0.00214
O13 -0.01305 -0.01726 -0.00157
O14 0.00214 0.00021 -0.00301
O15 -0.00022 0.00023 -0.00018
O16 0.00019 0.00019 -0.00031
O17 -0.00054 -0.00202 -0.00034
O18 0.00187 -0.00222 0.00207
O19 0.00036 -0.00116 -0.00064
O20 0.00045 -0.00069 -0.00076
O21 0.00016 -0.00098 -0.00051
O22 0.01161 -0.00709 -0.01102
O23 0.00026 0.00024 -0.00261
O24 0.00096 -0.00075 0.00028
O25 -0.00174 0.00249 0.00001
O26 0.00259 0.00059 0.00237
O27 0.01031 0.00381 0.00310
O28 0.00000 -0.00205 0.00048
O29 -0.01996 0.09845 -0.00024
O30 -0.00229 -0.00272 0.01044
O31 -0.01428 -0.01375 0.00096
O32 0.00016 0.00063 0.00076
O33 -0.00585 -0.00006 0.00793
O34 0.01379 -0.00853 -0.01450
O35 0.00032 0.00499 0.00069
O36 0.00855 0.00223 0.00189
K1 -0.00011 0.00007 -0.00054
K2 -0.00050 -0.00029 -0.00121
K3 -0.00004 0.00084 -0.00095
K4 -0.00039 0.00031 -0.00026
K5 -0.00060 0.00042 -0.00078
K6 -0.00037 -0.00022 -0.00125
K7 -0.00007 -0.00016 0.00140
K8 -0.00095 -0.00130 -0.00236
K9 0.00036 -0.00259 -0.00084
K10 -0.00003 -0.00150 0.00153
K11 0.00103 -0.00350 -0.00051
K12 0.00139 -0.00466 0.00168
Nb1 -0.00003 -0.00157 0.00446
Nb2 -0.00319 0.00101 -0.00343
Nb3 0.00121 0.01107 -0.00055
Nb4 0.00275 -0.02703 -0.00165
Ru1 0.00122 0.01190 0.00142
Ru2 -0.00140 0.00659 0.00176
Ru3 -0.00257 0.00330 -0.00472
Ru4 0.01017 -0.04127 -0.00222
Ta1 -0.00172 -0.00174 -0.00090
Ta2 -0.00220 -0.00169 0.00455
Ta3 -0.00097 0.00366 -0.00436
Ta4 0.00112 0.01226 0.00698

O29 moved by -0.00475 -0.00580 0.01299; energy -120568.258947
O1 -0.00078 0.00244 0.00300
O2 0.00782 0.00160 -0.00551
O3 0.00214 -0.00351 0.00865
O4 -0.00003 -0.00599 -0.00183
O5 -0.00867 -0.00445 0.01107
O6 0.00168 -0.00317 0.00823
O7 0.00035 -0.00015 0.00259
O8 -0.00602 0.00054 0.00255
O9 -0.00046 0.00067 -0.00189
O10 0.00157 0.00234 0.00324
O11 -0.00721 -0.00547 0.00079
O12 0.00060 -0.00137 0.00075
O13 -0.01070 -0.04017 -0.01520
O14 -0.00600 0.00218 0.00309
O15 -0.00075 0.00078 -0.00133
O16 -0.00151 -0.00301 -0.00289
O17 0.00796 0.00124 -0.00444
O18 -0.00014 0.00104 -0.00232
O19 0.00027 0.00257 0.00385
O20 -0.05208 -0.01000 0.02057
O21 0.00237 -0.00096 0.00606
O22 -0.00957 0.02402 0.01283
O23 0.00073 0.00157 0.00016
O24 0.00313 -0.00118 0.00634
O25 -0.00316 0.00422 0.00160
O26 0.00315 -0.00011 0.00266
O27 -0.01656 0.01317 -0.02786
O28 -0.00181 -0.00019 0.00183
O29 0.17736 0.06694 -0.15671
O30 0.00258 -0.02523 0.05199
O31 -0.00885 -0.02734 -0.01035
O32 0.00161 0.00002 0.00073
O33 -0.00524 -0.01655 0.03698
O34 -0.01242 0.03366 0.01688
O35 -0.04703 -0.00824 0.01597
O36 -0.00942 0.00856 -0.02079
K1 -0.00095 -0.00004 -0.00121
K2 0.00061 0.00145 -0.00212
K3 0.00099 0.00252 -0.00167
K4 -0.00110 0.00021 -0.00090
K5 0.00291 0.00017 0.00093
K6 0.00356 -0.00062 0.00070
K7 0.00099 -0.00035 -0.00208
K8 -0.00324 0.00112 0.00446
K9 -0.00352 -0.00158 0.00358
K10 0.00123 -0.00149 -0.00232
K11 -0.00308 -0.00339 0.00360
K12 -0.00308 -0.00185 0.00469
Nb1 0.00342 -0.00474 -0.00496
Nb2 0.02533 0.00085 0.00341
Nb3 -0.00013 0.01890 0.01139
Nb4 -0.00231 -0.00454 0.02238
Ru1 -0.00078 0.02085 0.01286
Ru2 -0.00423 -0.01458 -0.00650
Ru3 -0.01141 0.01121 -0.02925
Ru4 -0.02570 -0.02107 0.04445
Ta1 0.02140 -0.00204 0.00613
Ta2 0.00102 -0.00393 -0.00508
Ta3 -0.00648 0.01066 -0.02866
Ta4 -0.00033 -0.01819 -0.00506

O29 moved by 0.00475 0.00580 -0.01299; energy -120568.258959
O1 -0.00080 -0.00401 -0.00567
O2 -0.01013 -0.00066 0.00428
O3 -0.00029 0.00182 -0.00439
O4 0.00257 0.00679 0.00442
O5 0.01292 0.00507 -0.01285
O6 -0.00445 0.00467 -0.00942
O7 -0.00115 -0.00011 -0.00178
O8 0.00398 -0.00054 -0.00435
O9 0.00107 0.00029 0.00324
O10 0.00021 0.00004 -0.00194
O11 0.00732 0.00483 -0.00074
O12 0.00263 -0.00182 0.00497
O13 0.01406 0.03948 0.01505
O14 0.00560 -0.00004 -0.00560
O15 0.00135 0.00006 0.00287
O16 0.00128 0.00690 0.00249
O17 -0.01055 -0.00143 0.00515
O18 0.00146 0.00008 0.00324
O19 0.00013 -0.00547 -0.00489
O20 0.05083 0.00956 -0.02247
O21 -0.00080 -0.00112 -0.00324
O22 0.00782 -0.02523 -0.01237
O23 -0.00056 -0.00102 -0.00326
O24 -0.00037 -0.00054 -0.00280
O25 -0.00032 -0.00107 -0.00187
O26 0.00125 0.00060 -0.00014
O27 0.01375 -0.00938 0.02420
O28 0.00149 -0.00593 -0.00149
O29 -0.17598 -0.06931 0.15546
O30 -0.00002 0.02245 -0.05381
O31 0.01131 0.02764 0.01113
O32 -0.00183 0.00058 -0.00091
O33 0.00233 0.01772 -0.03918
O34 0.01162 -0.03032 -0.01682
O35 0.04671 0.00608 -0.01406
O36 0.00826 -0.00918 0.02014
K1 0.00086 -0.00019 0.00014
K2 -0.00233 -0.00309 0.00059
K3 -0.00169 -0.00179 0.00073
K4 0.00042 -0.00002 0.00044
K5 -0.00355 0.00139 -0.00278
K6 -0.00339 0.00033 -0.00328
K7 -0.00121 0.00073 0.00431
K8 0.00170 0.00191 -0.00660
K9 0.00348 0.00122 -0.00400
K10 -0.00121 -0.00051 0.00433
K11 0.00269 0.00251 -0.00510
K12 0.00369 0.00205 -0.00330
Nb1 -0.00288 0.00473 0.00859
Nb2 -0.02329 -0.00197 -0.00029
Nb3 -0.00256 -0.01910 -0.01542
Nb4 0.00906 0.00634 -0.03022
Ru1 0.00095 -0.01888 -0.01512
Ru2 0.00468 0.01402 0.00408
Ru3 0.00835 -0.00899 0.02934
Ru4 0.01617 0.02040 -0.04659
Ta1 -0.01947 -0.00135 -0.00133
Ta2 -0.00389 0.00281 0.00903
Ta3 0.00528 -0.00843 0.02989
Ta4 0.00540 0.01841 0.00999

O30 moved by 0.01500 0.00000 0.00000; energy -120568.259492
O1 -0.00065 -0.00145 -0.00198
O2 -0.00114 -0.00086 -0.00185
O3 0.00468 0.00024 -0.00029
O4 0.00214 0.00304 0.00488
O5 -0.00787 0.00284 -0.00636
O6 0.00846 -0.01255 0.02996
O7 -0.00101 -0.02138 -0.00231
O8 -0.00347 0.00000 0.00029
O9 0.00070 0.00028 0.00052
O10 0.00062 0.00234 0.00106
O11 0.00156 0.00055 0.00031
O12 0.00283 -0.00053 0.00216
O13 0.00204 0.01933 0.01816
O14 -0.00014 -0.00032 -0.00258
O15 0.00304 0.00061 0.00701
O16 0.00307 0.00253 -0.00136
O17 -0.00327 0.00005 0.00137
O18 -0.00086 -0.00037 -0.00146
O19 -0.00023 0.01238 0.01315
O20 0.04747 -0.00151 0.00214
O21 -0.00125 -0.00163 -0.00121
O22 -0.00117 -0.00028 0.00048
O23 0.00220 0.00127 -0.00157
O24 0.00193 -0.00119 0.00159
O25 0.00155 0.00154 -0.00166
O26 0.00240 -0.00048 0.00341
O27 0.01770 -0.01318 0.03182
O28 0.00074 -0.00242 0.00312
O29 -0.01129 0.00019 -0.00333
O30 -0.14677 0.03440 -0.08367
O31 0.00133 0.00011 0.00028
O32 0.03920 -0.00142 0.00368
O33 -0.00144 0.00048 -0.00073
O34 -0.00046 -0.02508 -0.00273
O35 -0.00070 -0.00205 0.00352
O36 0.00365 0.00010 -0.00128
K1 -0.00152 -0.00109 -0.00173
K2 -0.00023 -0.00110 -0.00204
K3 0.00359 0.00097 0.00157
K4 -0.00181 0.00133 -0.00012
K5 -0.00164 0.00000 -0.00230
K6 -0.00138 0.00109 -0.00154
K7 0.00072 0.00123 0.00058
K8 -0.00037 0.00139 -0.00234
K9 0.00443 0.00150 0.00160
K10 0.00359 -0.00221 0.00247
K11 0.00047 0.00047 -0.00150
K12 0.00439 -0.00167 0.00092
Nb1 0.00061 -0.01056 -0.00669
Nb2 -0.01141 0.00947 -0.02673
Nb3 -0.00406 -0.00083 -0.00119
Nb4 0.02577 0.00030 -0.00766
Ru1 0.00038 -0.01059 -0.00908
Ru2 0.00221 -0.00038 -0.00177
Ru3 0.04624 -0.00087 0.00499
Ru4 0.00204 0.00095 -0.00440
Ta1 -0.04216 -0.01021 0.02251
Ta2 -0.00463 -0.00047 0.00356
Ta3 0.00287 0.00129 -0.00072
Ta4 0.00632 0.02444 0.01709

O30 moved by -0.01500 0.00000 0.00000; energy -120568.259454
O1 -0.00095 -0.00020 -0.00073
O2 -0.00118 0.00181 0.00061
O3 -0.00299 -0.00186 0.00441
O4 0.00043 -0.00221 -0.00226
O5 0.01208 -0.00224 0.00465
O6 -0.01127 0.01416 -0.03138
O7 0.00034 0.02113 0.00314
O8 0.00144 0.00000 -0.00208
O9 -0.00011 0.00068 0.00086
O10 0.00113 0.00007 0.00026
O11 -0.00144 -0.00119 -0.00027
O12 0.00039 -0.00268 0.00357
O13 0.00131 -0.02012 -0.01864
O14 -0.00028 0.00245 0.00007
O15 -0.00242 0.00023 -0.00544
O16 -0.00333 0.00145 0.00098
O17 0.00064 -0.00023 -0.00064
O18 0.00220 0.00150 0.00235
O19 0.00075 -0.01531 -0.01416
O20 -0.04858 0.00077 -0.00337
O21 0.00283 -0.00045 0.00400
O22 -0.00066 -0.00127 -0.00002
O23 -0.00198 -0.00071 -0.00155
O24 0.00080 -0.00051 0.00194
O25 -0.00507 0.00156 0.00136
O26 0.00194 0.00096 -0.00085
O27 -0.01959 0.01685 -0.03522
O28 -0.00102 -0.00373 -0.00277
O29 0.01306 -0.00219 0.00149
O30 0.14934 -0.03770 0.08301
O31 0.00108 0.00047 0.00076
O32 -0.04036 0.00217 -0.00421
O33 -0.00134 0.00120 -0.00258
O34 -0.00034 0.02873 0.00262
O35 0.00121 0.00001 -0.00187
O36 -0.00505 -0.00080 0.00080
K1 0.00144 0.00086 0.00067
K2 -0.00151 -0.00055 0.00049
K3 -0.00409 0.00007 -0.00247
K4 0.00114 -0.00115 -0.00034
K5 0.00098 0.00153 0.00044
K6 0.00152 -0.00136 -0.00104
K7 -0.00096 -0.00083 0.00165
K8 -0.00124 0.00148 -0.00013
K9 -0.00460 -0.00202 -0.00176
K10 -0.00337 0.00001 -0.00064
K11 -0.00092 -0.00102 -0.00011
K12 -0.00390 0.00177 0.00074
Nb1 -0.00015 0.01046 0.01036
Nb2 0.01298 -0.01047 0.02963
Nb3 0.00142 0.00053 -0.00300
Nb4 -0.02591 -0.00079 0.00483
Ru1 -0.00023 0.01257 0.00680
Ru2 -0.00165 -0.00015 -0.00067
Ru3 -0.05010 0.00405 -0.00706
Ru4 -0.00500 -0.00062 -0.00021
Ta1 0.04431 0.00679 -0.01767
Ta2 0.00180 -0.00058 0.00047
Ta3 -0.00369 0.00084 0.00231
Ta4 -0.00128 -0.02416 -0.01210

O30 moved by -0.00300 0.01470 -0.00002; energy -120568.259446
O1 -0.00025 0.00133 -0.00140
O2 -0.00136 0.00371 0.00060
O3 0.00065 -0.00290 0.00461
O4 0.00046 -0.00067 -0.00136
O5 0.01521 0.00238 -0.01421
O6 -0.01660 0.00774 -0.03145
O7 -0.01026 0.03891 -0.00358
O8 0.00028 0.00000 -0.00137
O9 0.00004 0.00084 0.00088
O10 0.00139 -0.00107 -0.00048
O11 -0.00012 -0.00022 0.00027
O12 0.00243 -0.00020 0.00358
O13 0.00526 -0.01231 0.00201
O14 -0.00080 0.00432 0.00021
O15 -0.00010 0.00030 -0.00027
O16 -0.00144 0.00169 0.00102
O17 -0.00080 -0.00024 0.00013
O18 0.00030 0.00487 0.00160
O19 0.00468 -0.01103 0.00484
O20 -0.02732 -0.00570 0.00198
O21 0.00107 0.00285 0.00373
O22 -0.00038 -0.00270 -0.00078
O23 -0.00066 0.00026 -0.00090
O24 0.00091 -0.00036 0.00191
O25 -0.00314 0.00140 0.00121
O26 0.00260 0.00124 -0.00168
O27 -0.01957 0.01694 -0.03528
O28 -0.00089 -0.00305 -0.00197
O29 0.01989 0.00321 -0.01920
O30 0.06632 -0.13933 0.08323
O31 0.00177 0.00198 0.00026
O32 -0.02099 -0.00470 0.00267
O33 -0.00165 0.00344 -0.00767
O34 -0.01097 0.04835 -0.00276
O35 0.00271 0.00035 -0.00279
O36 -0.00134 -0.00202 0.00163
K1 0.00082 0.00091 0.00000
K2 -0.00128 -0.00027 0.00052
K3 0.00065 0.00537 -0.00216
K4 0.00119 -0.00109 -0.00034
K5 0.00026 0.00161 -0.00023
K6 0.00156 -0.00133 -0.00105
K7 -0.00078 -0.00144 0.00234
K8 -0.00092 0.00188 -0.00013
K9 -0.00047 0.00355 -0.00212
K10 -0.00170 0.00212 -0.00065
K11 -0.00070 -0.00173 0.00055
K12 -0.00228 0.00375 0.00073
Nb1 -0.00020 0.00350 0.00356
Nb2 0.01310 -0.01041 0.02971
Nb3 -0.00142 -0.00297 -0.00305
Nb4 -0.00429 0.02574 0.00469
Ru1 0.00018 0.00470 0.00101
Ru2 -0.00029 0.00151 -0.00067
Ru3 -0.01372 0.04799 -0.00718
Ru4 -0.01284 -0.00175 0.00549
Ta1 0.02426 0.00685 -0.01221
Ta2 -0.00068 -0.00365 0.00049
Ta3 -0.01053 -0.00056 0.00909
Ta4 0.00277 -0.04389 -0.01766

O30 moved by 0.00300 -0.01470 0.00002; energy -120568.259501
O1 -0.00135 -0.00299 -0.00131
O2 -0.00105 -0.00279 -0.00181
O3 0.00117 0.00123 -0.00038
O4 0.00211 0.00150 0.00398
O5 -0.01088 -0.00185 0.01246
O6 0.01374 -0.00618 0.03002
O7 0.00915 -0.03821 0.00407
O8 -0.00232 0.00000 -0.00043
O9 0.00056 0.00011 0.00051
O10 0.00036 0.00347 0.00181
O11 0.00024 -0.00043 -0.00022
O12 0.00080 -0.00301 0.00215
O13 -0.00187 0.01111 -0.00279
O14 0.00047 -0.00217 -0.00276
O15 0.00068 0.00053 0.00176
O16 0.00118 0.00219 -0.00144
O17 -0.00182 0.00005 0.00061
O18 0.00114 -0.00387 -0.00054
O19 -0.00424 0.00821 -0.00581
O20 0.02534 0.00519 -0.00352
O21 0.00043 -0.00482 -0.00107
O22 -0.00145 0.00116 0.00124
O23 0.00087 0.00031 -0.00222
O24 0.00182 -0.00134 0.00161
O25 -0.00037 0.00180 -0.00147
O26 0.00174 -0.00077 0.00426
O27 0.01755 -0.01343 0.03189
O28 0.00059 -0.00311 0.00229
O29 -0.01852 -0.00525 0.01766
O30 -0.06370 0.13616 -0.08393
O31 0.00063 -0.00141 0.00078
O32 0.02085 0.00521 -0.00286
O33 -0.00113 -0.00180 0.00442
O34 0.01057 -0.04551 0.00297
O35 -0.00220 -0.00239 0.00442
O36 -0.00020 0.00140 -0.00229
K1 -0.00091 -0.00114 -0.00109
K2 -0.00046 -0.00139 -0.00207
K3 -0.00110 -0.00432 0.00121
K4 -0.00184 0.00130 -0.00012
K5 -0.00091 -0.00008 -0.00162
K6 -0.00143 0.00104 -0.00153
K7 0.00054 0.00184 -0.00008
K8 -0.00070 0.00098 -0.00235
K9 0.00031 -0.00403 0.00200
K10 0.00194 -0.00430 0.00248
K11 0.00025 0.00119 -0.00218
K12 0.00276 -0.00368 0.00094
Nb1 0.00073 -0.00366 0.00023
Nb2 -0.01150 0.00945 -0.02681
Nb3 -0.00116 0.00274 -0.00114
Nb4 0.00470 -0.02557 -0.00750
Ru1 -0.00006 -0.00246 -0.00324
Ru2 0.00083 -0.00205 -0.00177
Ru3 0.00943 -0.04535 0.00511
Ru4 0.01015 0.00210 -0.01013
Ta1 -0.02215 -0.01030 0.01712
Ta2 -0.00220 0.00253 0.00354
Ta3 0.00963 0.00274 -0.00761
Ta4 0.00225 0.04412 0.02258

O30 moved by -0.00475 -0.00580 0.01299; energy -120568.258957
O1 -0.00195 -0.00425 -0.00139
O2 -0.00030 -0.00179 -0.00318
O3 -0.00149 0.00129 -0.00261
O4 0.00275 0.00441 0.00686
O5 -0.02107 -0.01380 0.03208
O6 0.02706 -0.01813 0.04302
O7 0.00592 -0.03258 -0.00728
O8 -0.00509 0.00046 0.00252
O9 -0.00006 0.00064 0.00195
O10 -0.00061 0.00570 0.00455
O11 0.00156 0.00049 -0.00041
O12 0.00031 -0.00219 0.00047
O13 0.00956 0.03203 0.02522
O14 0.00060 -0.00120 -0.00383
O15 0.00477 0.00072 0.01088
O16 0.00073 0.00133 -0.00279
O17 -0.00376 0.00057 0.00295
O18 -0.00023 -0.00053 -0.00365
O19 0.00652 0.02239 0.01862
O20 0.02282 0.00525 -0.01335
O21 -0.00057 -0.00155 -0.00346
O22 -0.00230 0.00274 0.00345
O23 0.00238 0.00138 -0.00222
O24 0.00151 -0.00106 0.00376
O25 -0.00088 0.00141 -0.00257
O26 0.00069 -0.00172 0.00682
O27 0.02824 -0.02210 0.05173
O28 0.00135 -0.00163 0.00506
O29 -0.03510 -0.01956 0.04162
O30 -0.03783 0.09734 -0.22057
O31 0.00012 -0.00263 0.00045
O32 0.01846 0.00595 -0.01308
O33 -0.00071 -0.00523 0.01218
O34 0.00766 -0.03888 -0.00828
O35 -0.00474 -0.00353 0.00716
O36 -0.00301 0.00184 -0.00529
K1 -0.00176 -0.00136 -0.00168
K2 -0.00026 -0.00148 -0.00404
K3 -0.00157 -0.00331 0.00425
K4 -0.00200 0.00143 0.00048
K5 -0.00154 -0.00011 -0.00201
K6 -0.00135 0.00099 -0.00093
K7 0.00063 0.00260 -0.00056
K8 -0.00066 0.00098 -0.00415
K9 0.00014 -0.00260 0.00492
K10 -0.00053 -0.00195 0.00639
K11 0.00019 0.00170 -0.00241
K12 0.00082 -0.00174 0.00545
Nb1 -0.00104 -0.01775 -0.01161
Nb2 -0.01877 0.01535 -0.04369
Nb3 -0.00151 0.00247 0.00113
Nb4 -0.00773 -0.01088 0.01545
Ru1 -0.00123 -0.01734 -0.01261
Ru2 0.00399 -0.00430 -0.00839
Ru3 -0.01447 -0.01878 0.04510
Ru4 0.02298 0.00584 -0.01812
Ta1 -0.01962 -0.00967 0.02406
Ta2 -0.00219 0.00195 0.00480
Ta3 0.02120 0.00685 -0.01765
Ta4 0.00299 0.03753 0.02843

O30 moved by 0.00475 0.00580 -0.01299; energy -120568.258961
O1 0.00036 0.00267 -0.00125
O2 -0.00202 0.00272 0.00193
O3 0.00339 -0.00303 0.00700
O4 -0.00019 -0.00366 -0.00428
O5 0.02589 0.01481 -0.03474
O6 -0.03016 0.01987 -0.04475
O7 -0.00673 0.03242 0.00830
O8 0.00305 -0.00045 -0.00429
O9 0.00066 0.00031 -0.00062
O10 0.00236 -0.00334 -0.00322
O11 -0.00140 -0.00114 0.00041
O12 0.00291 -0.00102 0.00524
O13 -0.00607 -0.03257 -0.02573
O14 -0.00100 0.00334 0.00131
O15 -0.00415 0.00012 -0.00930
O16 -0.00099 0.00251 0.00234
O17 0.00113 -0.00077 -0.00222
O18 0.00155 0.00165 0.00450
O19 -0.00613 -0.02550 -0.01958
O20 -0.02528 -0.00576 0.01159
O21 0.00215 -0.00052 0.00627
O22 0.00046 -0.00423 -0.00298
O23 -0.00219 -0.00081 -0.00085
O24 0.00123 -0.00064 -0.00017
O25 -0.00264 0.00181 0.00233
O26 0.00361 0.00218 -0.00421
O27 -0.03019 0.02552 -0.05458
O28 -0.00164 -0.00442 -0.00467
O29 0.03583 0.01703 -0.04227
O30 0.04080 -0.10068 0.21996
O31 0.00228 0.00312 0.00052
O32 -0.01836 -0.00544 0.01310
O33 -0.00206 0.00687 -0.01541
O34 -0.00831 0.04236 0.00794
O35 0.00522 0.00150 -0.00554
O36 0.00135 -0.00237 0.00442
K1 0.00169 0.00113 0.00058
K2 -0.00148 -0.00015 0.00251
K3 0.00108 0.00436 -0.00517
K4 0.00134 -0.00123 -0.00098
K5 0.00089 0.00164 0.00018
K6 0.00149 -0.00128 -0.00161
K7 -0.00086 -0.00223 0.00278
K8 -0.00096 0.00187 0.00166
K9 -0.00027 0.00211 -0.00506
K10 0.00075 -0.00027 -0.00461
K11 -0.00064 -0.00222 0.00082
K12 -0.00029 0.00180 -0.00377
Nb1 0.00151 0.01761 0.01519
Nb2 0.02047 -0.01636 0.04662
Nb3 -0.00114 -0.00263 -0.00516
Nb4 0.01107 0.00882 -0.01465
Ru1 0.00139 0.01935 0.01040
Ru2 -0.00343 0.00375 0.00593
Ru3 0.00716 0.02375 -0.05125
Ru4 -0.02532 -0.00551 0.01353
Ta1 0.02187 0.00624 -0.01916
Ta2 -0.00063 -0.00312 -0.00090
Ta3 -0.02242 -0.00468 0.01909
Ta4 0.00204 -0.03724 -0.02342

O31 moved by 0.01500 0.00000 0.00000; energy -120568.259844
O1 -0.00013 0.00100 0.00071
O2 0.00991 -0.01125 -0.01387
O3 0.00141 -0.00123 0.00327
O4 0.00360 0.00077 0.00071
O5 0.00187 0.00005 -0.00089
O6 -0.00163 0.00123 -0.00218
O7 0.00066 -0.00215 -0.00111
O8 -0.00216 -0.00023 -0.00051
O9 0.00065 -0.00928 0.00470
O10 0.00010 0.00054 0.00147
O11 0.01321 0.01533 -0.00189
O12 0.00149 0.00243 0.01301
O13 0.00390 0.00437 0.00102
O14 0.00216 0.00146 -0.00147
O15 0.00043 0.00095 -0.00009
O16 0.00045 0.00085 -0.00026
O17 0.00108 -0.00035 -0.00023
O18 0.00334 0.00006 0.00174
O19 0.00028 -0.00162 -0.00146
O20 0.00087 -0.00036 -0.00085
O21 0.00067 -0.00060 -0.00018
O22 -0.00743 -0.00150 0.00030
O23 -0.00019 -0.00001 -0.00158
O24 0.00205 -0.00132 0.00309
O25 -0.00202 0.00109 0.00086
O26 0.00420 0.00044 0.00119
O27 0.00162 0.00140 -0.00060
O28 0.00081 -0.00511 -0.00136
O29 0.01155 0.01693 -0.00051
O30 0.00140 -0.00100 -0.00136
O31 -0.09981 0.00175 -0.00014
O32 -0.00101 0.00007 0.00013
O33 -0.00166 0.00589 0.00850
O34 0.00217 0.00223 -0.00053
O35 0.00985 -0.01332 -0.01198
O36 -0.00148 -0.01029 0.00199
K1 -0.00022 -0.00007 -0.00054
K2 0.00158 -0.00031 -0.00152
K3 -0.00075 -0.00006 -0.00089
K4 0.00009 0.00016 0.00014
K5 -0.00016 0.00114 -0.00081
K6 0.00494 -0.00026 -0.00021
K7 0.00029 0.00026 0.00140
K8 -0.00120 0.00095 -0.00167
K9 0.00246 0.00010 -0.00066
K10 -0.00021 -0.00100 0.00096
K11 0.00384 -0.00086 -0.00027
K12 0.00043 0.00030 0.00078
Nb1 0.00180 0.00088 0.00413
Nb2 -0.00836 -0.00089 0.00572
Nb3 0.02384 0.00057 -0.00094
Nb4 -0.01059 -0.00409 -0.00032
Ru1 -0.01018 -0.00229 0.00149
Ru2 0.00018 0.00247 -0.00478
Ru3 -0.00060 0.00189 0.00207
Ru4 0.04436 -0.00065 -0.00159
Ta1 0.00048 0.00113 -0.00112
Ta2 -0.00369 -0.00018 -0.00336
Ta3 -0.00270 0.00168 -0.00421
Ta4 -0.00783 -0.00010 0.00659

O31 moved by -0.01500 0.00000 0.00000; energy -120568.259808
O1 -0.00146 -0.00263 -0.00338
O2 -0.01239 0.01201 0.01258
O3 0.00042 -0.00043 0.00098
O4 -0.00100 0.00001 0.00192
O5 0.00236 0.00058 -0.00087
O6 -0.00108 0.00024 0.00107
O7 -0.00146 0.00185 0.00188
O8 0.00014 0.00022 -0.00130
O9 -0.00018 0.01034 -0.00347
O10 0.00164 0.00185 -0.00014
O11 -0.01294 -0.01608 0.00183
O12 0.00185 -0.00567 -0.00713
O13 -0.00040 -0.00510 -0.00140
O14 -0.00255 0.00066 -0.00107
O15 0.00020 -0.00011 0.00166
O16 -0.00070 0.00325 -0.00008
O17 -0.00373 0.00014 0.00098
O18 -0.00199 0.00104 -0.00084
O19 0.00013 -0.00123 0.00043
O20 -0.00270 -0.00022 -0.00066
O21 0.00089 -0.00149 0.00296
O22 0.00559 -0.00008 0.00015
O23 0.00038 0.00056 -0.00152
O24 0.00068 -0.00038 0.00045
O25 -0.00148 0.00208 -0.00114
O26 0.00011 0.00003 0.00144
O27 -0.00371 0.00231 -0.00285
O28 -0.00111 -0.00099 0.00175
O29 -0.00994 -0.01867 -0.00096
O30 0.00115 -0.00221 0.00051
O31 0.10233 -0.00080 0.00137
O32 0.00087 0.00057 -0.00039
O33 -0.00119 -0.00425 -0.01166
O34 -0.00287 0.00130 0.00043
O35 -0.00957 0.01154 0.01396
O36 0.00000 0.00972 -0.00269
K1 0.00014 -0.00016 -0.00055
K2 -0.00331 -0.00134 0.00003
K3 0.00002 0.00079 -0.00003
K4 -0.00075 0.00004 -0.00063
K5 -0.00051 0.00037 -0.00104
K6 -0.00555 0.00011 -0.00260
K7 -0.00053 0.00014 0.00084
K8 -0.00040 0.00191 -0.00083
K9 -0.00238 -0.00027 0.00049
K10 0.00022 -0.00102 0.00107
K11 -0.00364 0.00025 -0.00113
K12 0.00032 -0.00043 0.00069
Nb1 -0.00134 -0.00100 -0.00047
Nb2 0.01002 -0.00007 -0.00302
Nb3 -0.02649 -0.00063 -0.00309
Nb4 0.00975 0.00457 -0.00482
Ru1 0.01028 0.00423 -0.00381
Ru2 0.00045 -0.00293 0.00247
Ru3 -0.00268 0.00039 -0.00211
Ru4 -0.04702 -0.00030 -0.00368
Ta1 0.00154 -0.00475 0.00603
Ta2 0.00080 -0.00087 0.00728
Ta3 0.00181 0.00050 0.00563
Ta4 0.01296 0.00052 -0.00155

O31 moved by -0.00300 0.01470 -0.00002; energy -120568.258575
O1 0.00146 0.00708 0.00792
O2 -0.04158 0.00772 0.02557
O3 0.00268 -0.00038 0.00637
O4 0.00119 -0.01011 -0.00352
O5 -0.00087 -0.00031 0.00191
O6 -0.00068 -0.00110 0.00288
O7 -0.00297 0.00673 0.00531
O8 -0.00412 0.00196 -0.00030
O9 -0.02741 0.04554 -0.04022
O10 0.00065 0.00466 0.00190
O11 0.04465 0.02239 -0.01387
O12 0.01905 -0.00675 0.03832
O13 0.00630 0.01086 0.00141
O14 -0.00135 -0.00031 0.00157
O15 -0.00003 0.00245 -0.00235
O16 -0.00203 0.07005 0.02577
O17 0.00687 0.00380 -0.00450
O18 -0.00049 0.00121 -0.00128
O19 -0.00017 -0.00102 -0.00050
O20 0.00181 0.00283 -0.00300
O21 0.00134 -0.00321 0.00627
O22 -0.00035 0.06516 0.02900
O23 -0.00241 -0.00050 0.00179
O24 0.00361 -0.00140 0.00651
O25 -0.00169 -0.00064 -0.00062
O26 0.00215 -0.00072 0.00259
O27 -0.00153 0.00161 -0.00294
O28 -0.00287 0.00254 0.00453
O29 0.03322 0.01620 -0.00996
O30 0.00107 -0.00010 -0.00280
O31 0.02253 -0.26952 -0.07892
O32 -0.00175 0.00249 0.00018
O33 0.01049 -0.00591 0.02170
O34 -0.00055 -0.00906 -0.00445
O35 -0.03037 0.00267 0.02113
O36 -0.01996 0.03560 -0.02743
K1 -0.00051 0.00029 -0.00054
K2 -0.00113 0.00393 0.00186
K3 -0.00216 -0.00133 -0.00191
K4 0.00009 -0.00092 -0.00376
K5 0.00087 -0.00348 0.00046
K6 -0.00366 0.00589 -0.00026
K7 0.00035 -0.00038 -0.00171
K8 -0.00244 0.00006 -0.00238
K9 0.00070 0.00680 -0.00118
K10 0.00010 -0.00045 0.00064
K11 0.00073 0.00498 0.00213
K12 0.00167 -0.00466 0.00217
Nb1 0.00386 -0.00395 -0.00251
Nb2 0.01968 0.01011 -0.00723
Nb3 -0.00698 -0.01908 -0.00661
Nb4 -0.02104 -0.00525 0.00992
Ru1 -0.02472 -0.00567 0.01381
Ru2 0.00976 -0.04208 0.00925
Ru3 0.00028 -0.00235 -0.00347
Ru4 -0.00985 0.06642 0.01180
Ta1 0.01209 -0.03232 0.01478
Ta2 -0.01151 0.00809 -0.02288
Ta3 -0.00763 0.00492 -0.01866
Ta4 0.02556 0.00792 -0.00969

O31 moved by 0.00300 -0.01470 0.00002; energy -120568.258589
O1 -0.00306 -0.00874 -0.01063
O2 0.03979 -0.00648 -0.02708
O3 -0.00089 -0.00127 -0.00220
O4 0.00139 0.01103 0.00615
O5 0.00508 0.00093 -0.00372
O6 -0.00202 0.00255 -0.00405
O7 0.00220 -0.00708 -0.00457
O8 0.00187 -0.00195 -0.00139
O9 0.02845 -0.04516 0.04228
O10 0.00109 -0.00189 -0.00044
O11 -0.04495 -0.02293 0.01411
O12 -0.01588 0.00407 -0.03248
O13 -0.00283 -0.01171 -0.00182
O14 0.00099 0.00245 -0.00407
O15 0.00066 -0.00158 0.00392
O16 0.00184 -0.06745 -0.02665
O17 -0.00932 -0.00391 0.00516
O18 0.00183 -0.00003 0.00216
O19 0.00058 -0.00178 -0.00050
O20 -0.00371 -0.00352 0.00153
O21 0.00023 0.00113 -0.00343
O22 -0.00141 -0.06590 -0.02807
O23 0.00258 0.00105 -0.00485
O24 -0.00074 -0.00039 -0.00272
O25 -0.00178 0.00371 0.00036
O26 0.00215 0.00119 -0.00003
O27 -0.00056 0.00204 -0.00053
O28 0.00257 -0.00873 -0.00419
O29 -0.03157 -0.01853 0.00838
O30 0.00147 -0.00316 0.00198
O31 -0.02037 0.26694 0.07824
O32 0.00172 -0.00189 -0.00048
O33 -0.01334 0.00713 -0.02525
O34 -0.00011 0.01264 0.00443
O35 0.03064 -0.00498 -0.01940
O36 0.01811 -0.03573 0.02632
K1 0.00040 -0.00055 -0.00054
K2 -0.00068 -0.00576 -0.00312
K3 0.00147 0.00205 0.00099
K4 -0.00077 0.00111 0.00332
K5 -0.00149 0.00505 -0.00232
K6 0.00348 -0.00614 -0.00242
K7 -0.00057 0.00083 0.00394
K8 0.00080 0.00284 -0.00010
K9 -0.00051 -0.00688 0.00074
K10 -0.00006 -0.00157 0.00134
K11 -0.00090 -0.00561 -0.00365
K12 -0.00098 0.00456 -0.00067
Nb1 -0.00321 0.00389 0.00600
Nb2 -0.01811 -0.01106 0.01013
Nb3 0.00410 0.00945 -0.00185
Nb4 0.02035 0.00600 -0.01515
Ru1 0.02475 0.00748 -0.01606
Ru2 -0.00938 0.04117 -0.01224
Ru3 -0.00361 0.00467 0.00347
Ru4 0.00750 -0.05298 -0.01019
Ta1 -0.01002 0.02916 -0.00961
Ta2 0.00853 -0.00906 0.02654
Ta3 0.00685 -0.00301 0.02028
Ta4 -0.02063 -0.00771 0.01473

O31 moved by -0.00475 -0.00580 0.01299; energy -120568.259822
O1 0.00004 0.00253 0.00237
O2 -0.01205 0.01112 0.00624
O3 0.00211 -0.00157 0.00441
O4 -0.00004 0.00025 0.00113
O5 0.00083 0.00029 0.00114
O6 -0.00124 0.00041 0.00179
O7 -0.00127 0.00185 0.00195
O8 -0.00128 -0.00080 0.00008
O9 0.00704 -0.01329 0.00284
O10 0.00203 0.00134 0.00115
O11 -0.01060 -0.01133 -0.00228
O12 0.00899 0.00617 0.01571
O13 0.00031 -0.00495 -0.00178
O14 -0.00034 0.00124 -0.00055
O15 0.00001 -0.00056 0.00171
O16 0.00013 -0.00041 -0.00025
O17 -0.00141 -0.00024 0.00054
O18 -0.00121 0.00151 -0.00199
O19 -0.00057 -0.00173 0.00204
O20 -0.00034 -0.00070 -0.00108
O21 0.00070 -0.00132 0.00372
O22 0.00148 -0.00095 -0.00626
O23 -0.00115 0.00021 0.00065
O24 0.00284 -0.00191 0.00464
O25 -0.00064 0.00135 0.00105
O26 0.00207 0.00049 0.00193
O27 -0.00273 0.00264 -0.00394
O28 -0.00101 -0.00109 0.00184
O29 -0.00853 -0.01372 -0.00456
O30 0.00111 -0.00272 0.00067
O31 0.03206 0.03609 -0.08950
O32 -0.00109 -0.00057 0.00118
O33 0.00523 0.01028 0.01042
O34 -0.00173 0.00140 -0.00039
O35 -0.00923 0.01022 0.00777
O36 0.00511 -0.01497 -0.00008
K1 -0.00003 0.00007 -0.00120
K2 -0.00267 -0.00327 0.00402
K3 -0.00059 0.00015 -0.00016
K4 -0.00021 -0.00035 -0.00117
K5 -0.00037 0.00121 -0.00026
K6 -0.00054 -0.00097 0.00084
K7 -0.00004 -0.00020 0.00030
K8 -0.00095 0.00130 -0.00100
K9 -0.00115 -0.00120 0.00341
K10 -0.00001 -0.00080 0.00039
K11 -0.00071 -0.00109 0.00132
K12 0.00048 0.00036 0.00141
Nb1 0.00158 0.00022 -0.00341
Nb2 0.00720 -0.00137 -0.00127
Nb3 -0.00893 -0.00903 0.02247
Nb4 0.00583 0.00436 -0.00183
Ru1 0.00644 0.00380 -0.00099
Ru2 -0.00393 0.00316 -0.00472
Ru3 -0.00018 0.00137 -0.00481
Ru4 -0.01499 -0.01629 0.03995
Ta1 -0.00271 0.00199 -0.00243
Ta2 -0.00542 -0.00012 -0.00765
Ta3 -0.00364 0.00120 -0.00773
Ta4 0.00991 -0.00101 0.00023

O31 moved by 0.00475 0.00580 -0.01299; energy -120568.259823
O1 -0.00163 -0.00414 -0.00503
O2 0.00958 -0.01029 -0.00740
O3 -0.00028 -0.00009 -0.00016
O4 0.00260 0.00056 0.00147
O5 0.00341 0.00034 -0.00289
O6 -0.00149 0.00108 -0.00292
O7 0.00047 -0.00213 -0.00117
O8 -0.00072 0.00078 -0.00189
O9 -0.00649 0.01425 -0.00165
O10 -0.00027 0.00105 0.00016
O11 0.01086 0.01069 0.00220
O12 -0.00573 -0.00950 -0.00986
O13 0.00318 0.00421 0.00140
O14 -0.00006 0.00088 -0.00197
O15 0.00060 0.00140 -0.00016
O16 -0.00038 0.00454 -0.00008
O17 -0.00122 0.00005 0.00019
O18 0.00256 -0.00039 0.00290
O19 0.00098 -0.00111 -0.00306
O20 -0.00151 0.00009 -0.00041
O21 0.00088 -0.00078 -0.00093
O22 -0.00332 -0.00062 0.00670
O23 0.00133 0.00034 -0.00376
O24 -0.00011 0.00021 -0.00110
O25 -0.00288 0.00180 -0.00132
O26 0.00226 -0.00003 0.00067
O27 0.00064 0.00105 0.00048
O28 0.00072 -0.00503 -0.00147
O29 0.01011 0.01174 0.00320
O30 0.00147 -0.00048 -0.00149
O31 -0.02966 -0.03511 0.09062
O32 0.00096 0.00123 -0.00144
O33 -0.00784 -0.00850 -0.01349
O34 0.00107 0.00213 0.00033
O35 0.00955 -0.01208 -0.00605
O36 -0.00682 0.01458 -0.00059
K1 -0.00004 -0.00031 0.00011
K2 0.00067 0.00131 -0.00483
K3 -0.00014 0.00058 -0.00077
K4 -0.00045 0.00055 0.00069
K5 -0.00030 0.00031 -0.00158
K6 0.00071 0.00071 -0.00339
K7 -0.00020 0.00059 0.00194
K8 -0.00066 0.00155 -0.00150
K9 0.00148 0.00131 -0.00421
K10 0.00001 -0.00122 0.00164
K11 0.00021 0.00059 -0.00293
K12 0.00027 -0.00049 0.00006
Nb1 -0.00112 -0.00028 0.00710
Nb2 -0.00554 0.00042 0.00407
Nb3 0.00627 0.00895 -0.02649
Nb4 -0.00667 -0.00384 -0.00339
Ru1 -0.00632 -0.00189 -0.00129
Ru2 0.00452 -0.00363 0.00243
Ru3 -0.00311 0.00086 0.00475
Ru4 0.01235 0.01537 -0.04523
Ta1 0.00481 -0.00563 0.00737
Ta2 0.00257 -0.00093 0.01156
Ta3 0.00268 0.00099 0.00913
Ta4 -0.00481 0.00141 0.00474

O32 moved by 0.01500 0.00000 0.00000; energy -120568.258286
O1 0.00242 0.00425 0.00213
O2 -0.01233 -0.00158 0.00424
O3 0.05257 -0.01731 0.04024
O4 0.00104 -0.00233 -0.00132
O5 0.06109 0.01152 -0.02735
O6 -0.01160 0.01177 -0.02600
O7 0.00911 0.03626 0.01043
O8 0.00611 -0.00074 -0.00552
O9 -0.00177 0.00076 -0.00371
O10 0.00396 -0.00100 0.00027
O11 0.00744 -0.00106 -0.00485
O12 0.00169 -0.00169 0.00344
O13 0.00432 -0.00167 -0.00042
O14 0.01101 0.00880 -0.00298
O15 -0.00162 0.00071 -0.00275
O16 0.01417 -0.03823 -0.02851
O17 -0.00110 -0.00027 0.00061
O18 0.00225 0.00076 0.00314
O19 0.00942 -0.03249 -0.02123
O20 0.07684 0.01314 -0.03191
O21 0.00066 -0.00141 0.00234
O22 -0.00108 -0.00319 -0.00235
O23 -0.01105 -0.00195 0.00364
O24 0.00350 -0.00054 0.00538
O25 0.01350 0.05043 0.01197
O26 0.00268 0.00004 0.00173
O27 -0.00112 0.00363 -0.00594
O28 -0.00104 -0.00392 -0.00156
O29 -0.00093 -0.00162 0.00045
O30 0.04137 -0.01493 0.02976
O31 0.00026 -0.00170 -0.00191
O32 -0.30643 -0.04322 0.09360
O33 -0.00189 0.00291 -0.00636
O34 0.00210 0.00565 0.00260
O35 0.00711 0.00233 -0.00726
O36 -0.01243 0.01678 -0.03987
K1 0.00520 0.00019 -0.00405
K2 -0.00160 -0.00029 0.00257
K3 -0.00575 0.00063 -0.00203
K4 0.00539 0.00193 -0.00279
K5 -0.00122 0.00092 0.00224
K6 -0.00118 -0.00225 0.00061
K7 -0.00117 -0.00230 0.00270
K8 -0.00025 0.00128 -0.00132
K9 0.00695 -0.00217 -0.00094
K10 -0.00547 -0.00047 -0.00049
K11 0.00031 -0.00009 -0.00073
K12 0.00673 0.00178 0.00158
Nb1 0.00407 0.02163 0.01276
Nb2 0.00837 -0.00711 0.02220
Nb3 0.00248 0.02433 0.01146
Nb4 -0.03652 0.00527 -0.01626
Ru1 -0.00343 0.00189 0.00177
Ru2 -0.00387 0.00102 0.00208
Ru3 0.06781 0.00851 -0.01459
Ru4 0.00880 -0.00646 0.01836
Ta1 0.01835 -0.00303 0.00880
Ta2 -0.00315 -0.02721 -0.01386
Ta3 -0.04283 0.00611 -0.01309
Ta4 0.00178 -0.02301 -0.01114

O32 moved by -0.01500 0.00000 0.00000; energy -120568.258287
O1 -0.00396 -0.00578 -0.00480
O2 0.00999 0.00251 -0.00551
O3 -0.05145 0.01593 -0.03668
O4 0.00152 0.00317 0.00399
O5 -0.05579 -0.01066 0.02503
O6 0.00846 -0.01037 0.02504
O7 -0.01011 -0.03622 -0.00949
O8 -0.00815 0.00073 0.00372
O9 0.00238 0.00019 0.00504
O10 -0.00216 0.00330 0.00098
O11 -0.00730 0.00043 0.00488
O12 0.00158 -0.00152 0.00227
O13 -0.00088 0.00098 0.00008
O14 -0.01143 -0.00668 0.00046
O15 0.00223 0.00013 0.00436
O16 -0.01422 0.04255 0.02827
O17 -0.00153 0.00009 0.00013
O18 -0.00093 0.00035 -0.00223
O19 -0.00921 0.02924 0.02006
O20 -0.08004 -0.01396 0.03089
O21 0.00086 -0.00068 0.00045
O22 -0.00075 0.00166 0.00279
O23 0.01129 0.00251 -0.00673
O24 -0.00074 -0.00115 -0.00183
O25 -0.01678 -0.04773 -0.01246
O26 0.00184 0.00045 0.00082
O27 -0.00093 0.00002 0.00258
O28 0.00075 -0.00226 0.00194
O29 0.00220 -0.00055 -0.00189
O30 -0.03818 0.01147 -0.03003
O31 0.00214 0.00224 0.00290
O32 0.30642 0.04395 -0.09385
O33 -0.00094 -0.00120 0.00298
O34 -0.00282 -0.00214 -0.00268
O35 -0.00664 -0.00438 0.00890
O36 0.01134 -0.01732 0.03900
K1 -0.00540 -0.00054 0.00272
K2 -0.00011 -0.00136 -0.00410
K3 0.00504 0.00007 0.00109
K4 -0.00617 -0.00148 0.00224
K5 0.00055 0.00061 -0.00411
K6 0.00130 0.00199 -0.00317
K7 0.00096 0.00269 -0.00046
K8 -0.00136 0.00157 -0.00118
K9 -0.00676 0.00167 0.00091
K10 0.00549 -0.00151 0.00253
K11 -0.00076 -0.00042 -0.00087
K12 -0.00590 -0.00177 0.00018
Nb1 -0.00353 -0.02163 -0.00913
Nb2 -0.00688 0.00622 -0.01956
Nb3 -0.00520 -0.02462 -0.01553
Nb4 0.03603 -0.00461 0.01073
Ru1 0.00362 -0.00002 -0.00416
Ru2 0.00438 -0.00151 -0.00446
Ru3 -0.05929 -0.00355 0.00853
Ru4 -0.01131 0.00673 -0.02279
Ta1 -0.02794 -0.00316 0.00219
Ta2 0.00020 0.02608 0.01785
Ta3 0.04158 -0.00412 0.01503
Ta4 0.00338 0.02339 0.01616

O32 moved by -0.00300 0.01470 -0.00002; energy -120568.259831
O1 -0.00135 0.00164 -0.00106
O2 -0.00098 0.00320 -0.00007
O3 -0.00984 -0.00354 -0.00209
O4 0.00108 0.00017 0.00134
O5 0.00204 -0.00528 -0.00055
O6 0.00306 0.00131 -0.01014
O7 0.01492 0.01311 -0.00014
O8 -0.00313 0.00050 0.00060
O9 0.00098 0.00030 0.00258
O10 0.00095 0.00027 0.00030
O11 -0.00252 0.00024 0.00173
O12 0.00036 0.00141 0.00135
O13 0.00169 -0.00154 -0.00050
O14 0.00412 0.00464 -0.00241
O15 0.00080 0.00028 0.00235
O16 -0.01382 0.01254 0.01429
O17 -0.00177 -0.00009 0.00137
O18 0.00129 0.00082 0.00150
O19 -0.01278 0.00523 0.01142
O20 -0.00194 0.00055 -0.00092
O21 -0.00010 0.00154 0.00031
O22 -0.00115 -0.00102 0.00032
O23 -0.00026 0.00288 -0.00083
O24 0.00211 -0.00066 0.00318
O25 0.01425 0.01836 0.00088
O26 0.00186 -0.00016 0.00019
O27 -0.00150 0.00228 -0.00299
O28 -0.00014 -0.00099 0.00018
O29 0.00043 -0.00141 -0.00169
O30 -0.00840 -0.00426 -0.00291
O31 0.00114 0.00282 0.00085
O32 0.01851 -0.09900 0.00269
O33 -0.00222 0.00150 -0.00327
O34 -0.00073 0.00371 0.00012
O35 0.00212 -0.00001 -0.00120
O36 0.00255 0.00083 -0.01198
K1 -0.00026 0.00229 -0.00045
K2 -0.00090 -0.00048 -0.00108
K3 0.00000 0.00057 -0.00060
K4 -0.00204 0.00484 -0.00108
K5 -0.00034 0.00123 -0.00130
K6 -0.00028 -0.00069 -0.00071
K7 -0.00048 -0.00028 0.00163
K8 -0.00073 0.00127 -0.00122
K9 -0.00073 0.00399 -0.00086
K10 0.00019 -0.00073 0.00080
K11 -0.00017 -0.00049 -0.00077
K12 -0.00003 0.00229 0.00111
Nb1 0.00177 -0.00923 -0.00249
Nb2 0.00108 -0.00260 0.00681
Nb3 0.00041 -0.01182 -0.00739
Nb4 0.00236 0.00030 0.00129
Ru1 0.00096 0.00230 -0.00338
Ru2 0.00086 0.00113 -0.00378
Ru3 -0.01082 0.04450 -0.00030
Ru4 -0.00026 -0.00211 0.00274
Ta1 -0.00239 0.02547 0.00209
Ta2 -0.00322 -0.01328 -0.00122
Ta3 0.00306 0.00014 0.00533
Ta4 0.00029 -0.01080 0.00001

O32 moved by 0.00300 -0.01470 0.00002; energy -120568.259822
O1 -0.00027 -0.00333 -0.00165
O2 -0.00139 -0.00231 -0.00113
O3 0.01177 0.00177 0.00643
O4 0.00149 0.00069 0.00129
O5 0.00222 0.00591 -0.00121
O6 -0.00577 0.00011 0.00893
O7 -0.01534 -0.01313 0.00092
O8 0.00115 -0.00050 -0.00243
O9 -0.00039 0.00065 -0.00121
O10 0.00080 0.00218 0.00105
O11 0.00266 -0.00088 -0.00170
O12 0.00284 -0.00462 0.00439
O13 0.00180 0.00072 0.00010
O14 -0.00447 -0.00248 -0.00013
O15 -0.00019 0.00057 -0.00080
O16 0.01341 -0.00878 -0.01464
O17 -0.00086 -0.00009 -0.00063
O18 0.00008 0.00030 -0.00057
O19 0.01347 -0.00823 -0.01276
O20 0.00038 -0.00111 -0.00072
O21 0.00169 -0.00362 0.00245
O22 -0.00068 -0.00054 0.00013
O23 0.00041 -0.00230 -0.00228
O24 0.00063 -0.00104 0.00036
O25 -0.01797 -0.01511 -0.00106
O26 0.00242 0.00060 0.00242
O27 -0.00058 0.00142 -0.00048
O28 -0.00014 -0.00519 0.00013
O29 0.00098 -0.00074 0.00024
O30 0.01103 0.00109 0.00215
O31 0.00125 -0.00225 0.00020
O32 -0.01848 0.09963 -0.00302
O33 -0.00056 0.00013 0.00005
O34 0.00010 -0.00008 -0.00015
O35 -0.00161 -0.00203 0.00283
O36 -0.00415 -0.00134 0.01116
K1 0.00019 -0.00253 -0.00068
K2 -0.00085 -0.00118 -0.00047
K3 -0.00073 0.00019 -0.00032
K4 0.00115 -0.00395 0.00037
K5 -0.00033 0.00031 -0.00054
K6 0.00041 0.00040 -0.00186
K7 0.00024 0.00069 0.00062
K8 -0.00088 0.00160 -0.00127
K9 0.00107 -0.00487 0.00095
K10 -0.00019 -0.00132 0.00121
K11 -0.00028 -0.00005 -0.00085
K12 0.00079 -0.00240 0.00039
Nb1 -0.00132 0.00923 0.00628
Nb2 0.00051 0.00165 -0.00395
Nb3 -0.00300 0.01165 0.00321
Nb4 -0.00329 0.00021 -0.00648
Ru1 -0.00083 -0.00037 0.00107
Ru2 -0.00033 -0.00169 0.00134
Ru3 0.00624 -0.04246 0.00085
Ru4 -0.00234 0.00243 -0.00736
Ta1 0.00484 -0.02886 0.00269
Ta2 0.00043 0.01212 0.00520
Ta3 -0.00388 0.00211 -0.00399
Ta4 0.00468 0.01103 0.00492

O32 moved by -0.00475 -0.00580 0.01299; energy -120568.258848
O1 -0.00235 -0.00666 -0.00414
O2 0.00764 0.00140 -0.00520
O3 -0.01389 0.00971 -0.02193
O4 0.00137 0.00401 0.00538
O5 -0.04311 -0.00583 0.01399
O6 -0.00397 -0.01631 0.03858
O7 -0.00970 -0.02821 -0.01108
O8 -0.00726 0.00056 0.00330
O9 0.00176 0.00037 0.00498
O10 -0.00074 0.00514 0.00284
O11 -0.00612 0.00020 0.00420
O12 0.00111 -0.00200 0.00094
O13 0.00039 0.00260 0.00147
O14 -0.00831 -0.00521 -0.00048
O15 0.00177 0.00026 0.00473
O16 -0.01316 0.03519 0.01828
O17 -0.00106 0.00081 0.00179
O18 0.00000 0.00062 -0.00141
O19 -0.00892 0.02426 0.01291
O20 -0.05968 -0.01135 0.02479
O21 0.00044 -0.00130 -0.00058
O22 -0.00081 0.00278 0.00413
O23 0.00877 0.00143 -0.00618
O24 0.00040 -0.00094 -0.00051
O25 -0.01555 -0.03594 -0.01421
O26 0.00205 -0.00042 0.00319
O27 0.00032 -0.00097 0.00493
O28 0.00031 -0.00389 0.00224
O29 0.00248 -0.00131 0.00007
O30 -0.00741 0.00780 -0.02169
O31 0.00183 0.00036 0.00285
O32 0.19493 0.07569 -0.16200
O33 0.00127 -0.00279 0.00662
O34 -0.00149 -0.00307 -0.00251
O35 -0.01019 -0.00600 0.01247
O36 0.00036 -0.02448 0.05506
K1 -0.00276 -0.00110 0.00425
K2 0.00015 -0.00150 -0.00398
K3 0.00313 -0.00006 0.00159
K4 -0.00285 -0.00380 0.00445
K5 0.00080 0.00029 -0.00395
K6 0.00142 0.00209 -0.00277
K7 0.00110 0.00268 -0.00028
K8 -0.00152 0.00163 -0.00187
K9 -0.00376 -0.00160 0.00360
K10 0.00354 -0.00181 0.00290
K11 -0.00093 -0.00027 -0.00148
K12 -0.00338 -0.00183 0.00353
Nb1 -0.00140 -0.01609 -0.00654
Nb2 -0.00532 0.00990 -0.02843
Nb3 -0.00318 -0.01787 -0.01161
Nb4 0.02144 -0.00083 0.00027
Ru1 0.00236 -0.00218 -0.00648
Ru2 0.00320 -0.00413 -0.00701
Ru3 -0.02832 -0.02052 0.04810
Ru4 -0.01171 0.01032 -0.03133
Ta1 -0.01122 -0.01284 0.02603
Ta2 -0.00086 0.02185 0.01667
Ta3 0.02414 0.00095 0.00069
Ta4 0.00249 0.02022 0.01585

O32 moved by 0.00475 0.00580 -0.01299; energy -120568.258856
O1 0.00080 0.00504 0.00148
O2 -0.00997 -0.00048 0.00393
O3 0.01639 -0.01144 0.02631
O4 0.00118 -0.00322 -0.00276
O5 0.04820 0.00658 -0.01605
O6 0.00137 0.01823 -0.04072
O7 0.00881 0.02804 0.01207
O8 0.00521 -0.00056 -0.00508
O9 -0.00117 0.00058 -0.00364
O10 0.00253 -0.00274 -0.00150
O11 0.00627 -0.00085 -0.00418
O12 0.00213 -0.00121 0.00475
O13 0.00308 -0.00337 -0.00187
O14 0.00792 0.00734 -0.00204
O15 -0.00115 0.00058 -0.00314
O16 0.01300 -0.03108 -0.01880
O17 -0.00157 -0.00099 -0.00105
O18 0.00133 0.00050 0.00229
O19 0.00924 -0.02737 -0.01389
O20 0.05714 0.01053 -0.02584
O21 0.00111 -0.00079 0.00338
O22 -0.00101 -0.00425 -0.00364
O23 -0.00857 -0.00087 0.00309
O24 0.00236 -0.00075 0.00408
O25 0.01214 0.03900 0.01369
O26 0.00222 0.00086 -0.00053
O27 -0.00243 0.00468 -0.00842
O28 -0.00061 -0.00222 -0.00185
O29 -0.00098 -0.00082 -0.00160
O30 0.00954 -0.01100 0.02083
O31 0.00059 0.00012 -0.00188
O32 -0.19492 -0.07491 0.16151
O33 -0.00398 0.00440 -0.00980
O34 0.00081 0.00664 0.00243
O35 0.01064 0.00395 -0.01080
O36 -0.00192 0.02340 -0.05468
K1 0.00259 0.00071 -0.00565
K2 -0.00189 -0.00013 0.00245
K3 -0.00384 0.00080 -0.00250
K4 0.00208 0.00436 -0.00502
K5 -0.00146 0.00123 0.00209
K6 -0.00128 -0.00235 0.00022
K7 -0.00134 -0.00230 0.00251
K8 -0.00010 0.00122 -0.00063
K9 0.00393 0.00109 -0.00364
K10 -0.00353 -0.00021 -0.00088
K11 0.00047 -0.00025 -0.00013
K12 0.00420 0.00183 -0.00177
Nb1 0.00193 0.01600 0.01014
Nb2 0.00715 -0.01093 0.03141
Nb3 0.00050 0.01771 0.00759
Nb4 -0.02204 0.00131 -0.00531
Ru1 -0.00220 0.00411 0.00416
Ru2 -0.00267 0.00355 0.00455
Ru3 0.03245 0.02397 -0.05079
Ru4 0.00886 -0.00988 0.02650
Ta1 0.00536 0.00815 -0.01837
Ta2 -0.00203 -0.02301 -0.01271
Ta3 -0.02546 0.00131 0.00053
Ta4 0.00260 -0.01986 -0.01081

O33 moved by 0.01500 0.00000 0.00000; energy -120568.259412
O1 -0.00036 0.01683 0.01723
O2 -0.00312 0.00059 0.00026
O3 0.02044 -0.01594 0.03656
O4 0.00412 -0.00002 -0.00004
O5 -0.00888 0.00139 -0.00386
O6 0.00293 0.00107 -0.00136
O7 -0.00060 0.00035 0.00061
O8 -0.00049 -0.00088 -0.00202
O9 -0.00157 0.00050 -0.00150
O10 0.00120 -0.02772 -0.00385
O11 0.00209 0.00059 -0.00011
O12 0.00424 -0.00115 0.00906
O13 0.00184 -0.00074 -0.00071
O14 -0.00225 0.00144 -0.00012
O15 0.00142 0.00144 0.00020
O16 0.00073 0.00241 0.00243
O17 -0.00181 -0.00113 -0.00023
O18 0.00119 0.00018 0.00026
O19 0.00039 -0.00166 -0.00085
O20 -0.00054 -0.00098 0.00119
O21 0.00129 -0.00127 0.00123
O22 -0.00155 -0.02067 -0.00295
O23 0.00224 0.00154 -0.00154
O24 -0.00084 -0.00036 -0.00109
O25 -0.00086 0.00322 0.00316
O26 0.05299 -0.00177 0.00423
O27 0.00263 0.00282 -0.00394
O28 0.00286 -0.00237 -0.00078
O29 -0.00801 0.00166 -0.00699
O30 0.00123 -0.00187 0.00019
O31 0.00102 0.01236 0.01338
O32 -0.00052 -0.00062 0.00230
O33 -0.15484 0.04254 -0.09567
O34 -0.00053 0.00262 0.00012
O35 0.03906 -0.00268 0.00442
O36 0.00754 -0.01249 0.02693
K1 -0.00124 0.00110 -0.00062
K2 0.00331 0.00095 0.00061
K3 0.00018 0.00035 -0.00164
K4 -0.00179 -0.00068 -0.00159
K5 -0.00159 0.00185 -0.00083
K6 -0.00128 -0.00102 -0.00233
K7 0.00450 -0.00197 0.00076
K8 0.00220 0.00104 0.00063
K9 0.00065 -0.00032 -0.00116
K10 0.00066 -0.00029 0.00060
K11 0.00326 -0.00126 0.00038
K12 0.00113 0.00077 0.00036
Nb1 -0.00306 -0.00090 0.00298
Nb2 -0.04189 -0.00882 0.02066
Nb3 -0.00138 -0.00959 -0.00880
Nb4 0.00181 0.00041 -0.00331
Ru1 -0.00217 0.00115 -0.00016
Ru2 0.00382 0.01931 0.01180
Ru3 0.00105 0.00186 -0.00177
Ru4 0.04760 -0.00156 0.00903
Ta1 -0.01028 0.00750 -0.02301
Ta2 -0.00099 -0.01313 -0.00573
Ta3 0.02654 0.00398 0.00491
Ta4 0.00431 0.00003 0.00209

O33 moved by -0.01500 0.00000 0.00000; energy -120568.259454
O1 -0.00138 -0.01850 -0.02002
O2 0.00078 0.00034 -0.00150
O3 -0.01844 0.01426 -0.03229
O4 -0.00155 0.00079 0.00265
O5 0.01347 -0.00060 0.00170
O6 -0.00551 0.00034 0.00038
O7 -0.00018 -0.00068 0.00014
O8 -0.00154 0.00089 0.00022
O9 0.00217 0.00046 0.00287
O10 0.00043 0.03025 0.00514
O11 -0.00194 -0.00123 0.00014
O12 -0.00102 -0.00207 -0.00336
O13 0.00163 -0.00005 0.00031
O14 0.00186 0.00069 -0.00241
O15 -0.00080 -0.00060 0.00138
O16 -0.00099 0.00149 -0.00286
O17 -0.00084 0.00094 0.00098
O18 0.00016 0.00094 0.00063
O19 0.00003 -0.00117 -0.00016
O20 -0.00133 0.00036 -0.00270
O21 0.00028 -0.00081 0.00156
O22 -0.00019 0.01919 0.00351
O23 -0.00205 -0.00099 -0.00156
O24 0.00358 -0.00135 0.00465
O25 -0.00265 -0.00006 -0.00345
O26 -0.04783 0.00211 -0.00137
O27 -0.00485 0.00093 0.00038
O28 -0.00316 -0.00371 0.00118
O29 0.00935 -0.00386 0.00562
O30 0.00133 -0.00132 -0.00109
O31 0.00149 -0.01191 -0.01236
O32 0.00043 0.00126 -0.00258
O33 0.15200 -0.04085 0.09230
O34 -0.00014 0.00096 -0.00019
O35 -0.03959 0.00075 -0.00303
O36 -0.00918 0.01198 -0.02787
K1 0.00117 -0.00133 -0.00047
K2 -0.00529 -0.00291 -0.00219
K3 -0.00089 0.00038 0.00073
K4 0.00113 0.00088 0.00112
K5 0.00092 -0.00033 -0.00102
K6 0.00141 0.00075 -0.00022
K7 -0.00498 0.00260 0.00169
K8 -0.00362 0.00208 -0.00312
K9 -0.00057 0.00011 0.00102
K10 -0.00065 -0.00174 0.00144
K11 -0.00351 0.00053 -0.00220
K12 -0.00040 -0.00088 0.00111
Nb1 0.00353 0.00075 0.00065
Nb2 0.04356 0.00789 -0.01793
Nb3 -0.00126 0.00935 0.00467
Nb4 -0.00244 0.00011 -0.00182
Ru1 0.00232 0.00080 -0.00215
Ru2 -0.00326 -0.01991 -0.01430
Ru3 -0.00466 0.00038 0.00184
Ru4 -0.05075 0.00293 -0.01582
Ta1 0.01231 -0.01099 0.02804
Ta2 -0.00183 0.01211 0.00977
Ta3 -0.02680 -0.00309 -0.00072
Ta4 0.00072 0.00034 0.00296

O33 moved by -0.00300 0.01470 -0.00002; energy -120568.259451
O1 0.00289 -0.01092 0.00214
O2 -0.00028 0.00041 -0.00086
O3 -0.01844 0.01496 -0.03292
O4 0.00021 0.00062 0.00248
O5 0.02092 0.00500 -0.01946
O6 -0.00175 -0.00091 0.00146
O7 0.00009 -0.00194 -0.00060
O8 -0.00211 0.00249 0.00038
O9 0.00064 0.00311 0.00260
O10 -0.00937 0.05101 0.00140
O11 -0.00023 -0.00025 0.00046
O12 0.00130 -0.00175 0.00199
O13 0.00225 0.00166 -0.00015
O14 0.00037 0.00081 -0.00149
O15 0.00107 0.00171 0.00135
O16 -0.00084 0.00238 -0.00209
O17 -0.00099 0.00247 0.00095
O18 0.00025 0.00103 0.00062
O19 0.00071 0.00065 -0.00052
O20 -0.00061 0.00068 -0.00354
O21 0.00041 -0.00067 0.00161
O22 -0.00947 0.03677 -0.00217
O23 -0.00017 0.00030 -0.00122
O24 0.00150 0.00196 0.00336
O25 -0.00259 0.00155 -0.00245
O26 -0.02509 -0.00453 0.00383
O27 -0.00120 -0.00014 0.00080
O28 -0.00137 -0.00354 0.00111
O29 0.01333 0.00143 -0.01351
O30 0.00094 0.00099 -0.00640
O31 0.00622 -0.00765 0.00794
O32 0.00207 0.00160 -0.00348
O33 0.07022 -0.14075 0.09035
O34 0.00011 -0.00007 -0.00089
O35 -0.01985 -0.00575 0.00344
O36 -0.01454 0.00596 -0.02835
K1 0.00110 -0.00125 -0.00051
K2 -0.00139 0.00218 -0.00249
K3 -0.00052 0.00081 0.00062
K4 0.00029 0.00096 0.00038
K5 0.00092 -0.00030 -0.00103
K6 0.00072 0.00082 -0.00086
K7 -0.00333 0.00458 0.00177
K8 -0.00027 0.00579 -0.00270
K9 -0.00029 0.00044 0.00100
K10 -0.00040 -0.00238 0.00202
K11 -0.00184 0.00260 -0.00210
K12 -0.00019 -0.00151 0.00175
Nb1 0.00092 -0.00281 0.00059
Nb2 0.02276 0.00773 -0.01252
Nb3 -0.00169 0.00187 -0.00142
Nb4 -0.00966 -0.00200 0.00493
Ru1 -0.00004 -0.00171 -0.00204
Ru2 -0.00052 -0.03624 -0.01945
Ru3 -0.01282 -0.00111 0.00727
Ru4 -0.01673 0.04526 -0.01718
Ta1 0.01225 -0.01127 0.02823
Ta2 -0.00165 0.00249 0.00321
Ta3 -0.00629 0.02223 -0.00060
Ta4 0.00206 0.00212 0.00295

O33 moved by 0.00300 -0.01470 0.00002; energy -120568.259418
O1 -0.00461 0.00891 -0.00526
O2 -0.00205 0.00053 -0.00040
O3 0.02033 -0.01681 0.03720
O4 0.00236 0.00025 0.00017
O5 -0.01667 -0.00423 0.01758
O6 -0.00097 0.00239 -0.00261
O7 -0.00087 0.00161 0.00134
O8 -0.00001 -0.00249 -0.00213
O9 -0.00012 -0.00206 -0.00136
O10 0.01136 -0.04930 0.00013
O11 0.00038 -0.00038 -0.00044
O12 0.00190 -0.00146 0.00366
O13 0.00124 -0.00247 -0.00025
O14 -0.00074 0.00131 -0.00104
O15 -0.00045 -0.00087 0.00023
O16 0.00058 0.00151 0.00163
O17 -0.00157 -0.00263 -0.00024
O18 0.00110 0.00009 0.00026
O19 -0.00030 -0.00347 -0.00049
O20 -0.00127 -0.00131 0.00204
O21 0.00116 -0.00142 0.00117
O22 0.00737 -0.03734 0.00247
O23 0.00034 0.00023 -0.00187
O24 0.00134 -0.00378 0.00037
O25 -0.00092 0.00161 0.00218
O26 0.02929 0.00512 -0.00127
O27 -0.00089 0.00382 -0.00424
O28 0.00107 -0.00264 -0.00076
O29 -0.01185 -0.00369 0.01210
O30 0.00162 -0.00421 0.00556
O31 -0.00378 0.00825 -0.00682
O32 -0.00216 -0.00096 0.00319
O33 -0.07304 0.14255 -0.09367
O34 -0.00077 0.00364 0.00083
O35 0.02033 0.00359 -0.00171
O36 0.01284 -0.00648 0.02740
K1 -0.00118 0.00100 -0.00058
K2 -0.00059 -0.00411 0.00095
K3 -0.00019 -0.00008 -0.00151
K4 -0.00094 -0.00076 -0.00084
K5 -0.00157 0.00185 -0.00082
K6 -0.00059 -0.00110 -0.00171
K7 0.00280 -0.00397 0.00068
K8 -0.00110 -0.00263 0.00017
K9 0.00037 -0.00065 -0.00114
K10 0.00041 0.00034 0.00000
K11 0.00162 -0.00330 0.00027
K12 0.00091 0.00140 -0.00026
Nb1 -0.00038 0.00274 0.00302
Nb2 -0.02111 -0.00869 0.01529
Nb3 -0.00089 -0.00221 -0.00260
Nb4 0.00895 0.00258 -0.01016
Ru1 0.00013 0.00360 -0.00026
Ru2 0.00104 0.03566 0.01692
Ru3 0.00943 0.00337 -0.00723
Ru4 0.01296 -0.04458 0.01008
Ta1 -0.01018 0.00779 -0.02317
Ta2 -0.00124 -0.00328 0.00079
Ta3 0.00683 -0.02067 0.00504
Ta4 0.00295 -0.00176 0.00210

O33 moved by -0.00475 -0.00580 0.01299; energy -120568.258841
O1 0.00823 0.02848 0.02370
O2 -0.00407 0.00134 0.00230
O3 0.03082 -0.02510 0.05749
O4 0.00181 -0.00037 -0.00099
O5 -0.03393 -0.01904 0.04186
O6 -0.00391 0.00283 -0.00568
O7 -0.00186 0.00308 0.00373
O8 0.00125 -0.00129 -0.00365
O9 -0.00100 0.00088 -0.00354
O10 0.00855 -0.04303 -0.00989
O11 0.00202 0.00060 -0.00075
O12 0.00594 -0.00097 0.01295
O13 0.00070 -0.00382 -0.00052
O14 -0.00282 0.00228 0.00178
O15 -0.00095 -0.00004 -0.00143
O16 0.00128 0.00326 0.00430
O17 -0.00143 -0.00174 -0.00111
O18 0.00041 0.00067 0.00196
O19 -0.00080 -0.00510 -0.00104
O20 -0.00235 -0.00231 0.00453
O21 0.00039 -0.00072 0.00264
O22 0.00423 -0.03163 -0.00753
O23 0.00223 0.00158 -0.00231
O24 -0.00066 0.00031 -0.00384
O25 -0.00023 0.00398 0.00499
O26 0.02637 0.00497 -0.01121
O27 -0.00365 0.00403 -0.00680
O28 0.00049 -0.00333 -0.00212
O29 -0.02197 -0.01574 0.03095
O30 0.00224 -0.00770 0.01348
O31 0.00803 0.02102 0.01773
O32 -0.00475 -0.00210 0.00591
O33 -0.05044 0.10476 -0.23861
O34 -0.00181 0.00513 0.00334
O35 0.01688 0.00432 -0.01157
O36 0.02481 -0.01750 0.03817
K1 -0.00107 0.00105 0.00007
K2 -0.00069 -0.00246 0.00383
K3 -0.00011 -0.00003 -0.00349
K4 -0.00174 -0.00087 -0.00136
K5 -0.00169 0.00187 -0.00026
K6 -0.00140 -0.00125 -0.00220
K7 0.00036 -0.00154 0.00578
K8 -0.00183 -0.00198 0.00322
K9 0.00055 -0.00061 -0.00305
K10 0.00036 0.00092 -0.00022
K11 -0.00152 -0.00036 0.00474
K12 0.00103 0.00197 -0.00069
Nb1 -0.00115 0.00234 0.00605
Nb2 -0.01751 -0.00802 0.02201
Nb3 -0.00331 -0.01589 -0.01239
Nb4 0.02001 0.00756 -0.01935
Ru1 0.00033 0.00318 0.00139
Ru2 0.00168 0.02992 0.02166
Ru3 0.02262 0.00756 -0.01517
Ru4 -0.00889 -0.01843 0.05166
Ta1 -0.01640 0.01298 -0.03887
Ta2 -0.00294 -0.02044 -0.00896
Ta3 -0.00312 -0.00506 0.03166
Ta4 0.00641 -0.00437 -0.00527

O33 moved by 0.00475 0.00580 -0.01299; energy -120568.258881
O1 -0.00979 -0.02988 -0.02652
O2 0.00174 -0.00040 -0.00353
O3 -0.02884 0.02316 -0.05263
O4 0.00075 0.00127 0.00366
O5 0.03752 0.01931 -0.04281
O6 0.00107 -0.00126 0.00432
O7 0.00107 -0.00334 -0.00297
O8 -0.00330 0.00129 0.00186
O9 0.00159 0.00010 0.00492
O10 -0.00679 0.04540 0.01099
O11 -0.00190 -0.00123 0.00081
O12 -0.00272 -0.00224 -0.00725
O13 0.00279 0.00310 0.00018
O14 0.00244 -0.00016 -0.00432
O15 0.00158 0.00088 0.00301
O16 -0.00154 0.00072 -0.00469
O17 -0.00119 0.00157 0.00185
O18 0.00094 0.00046 -0.00102
O19 0.00121 0.00218 -0.00003
O20 0.00044 0.00168 -0.00600
O21 0.00118 -0.00137 0.00011
O22 -0.00607 0.03027 0.00825
O23 -0.00203 -0.00104 -0.00083
O24 0.00340 -0.00203 0.00737
O25 -0.00329 -0.00090 -0.00532
O26 -0.02263 -0.00437 0.01352
O27 0.00164 -0.00041 0.00352
O28 -0.00079 -0.00287 0.00245
O29 0.02393 0.01396 -0.03324
O30 0.00033 0.00447 -0.01429
O31 -0.00566 -0.02079 -0.01667
O32 0.00463 0.00274 -0.00621
O33 0.04761 -0.10298 0.23495
O34 0.00116 -0.00160 -0.00339
O35 -0.01613 -0.00647 0.01348
O36 -0.02673 0.01712 -0.03940
K1 0.00100 -0.00129 -0.00113
K2 -0.00125 0.00054 -0.00538
K3 -0.00060 0.00075 0.00257
K4 0.00108 0.00106 0.00092
K5 0.00104 -0.00033 -0.00163
K6 0.00154 0.00098 -0.00039
K7 -0.00079 0.00213 -0.00334
K8 0.00042 0.00515 -0.00573
K9 -0.00047 0.00042 0.00293
K10 -0.00035 -0.00293 0.00226
K11 0.00128 -0.00038 -0.00659
K12 -0.00031 -0.00211 0.00215
Nb1 0.00163 -0.00233 -0.00230
Nb2 0.01926 0.00706 -0.01924
Nb3 0.00067 0.01562 0.00819
Nb4 -0.02103 -0.00701 0.01406
Ru1 -0.00019 -0.00134 -0.00379
Ru2 -0.00114 -0.03051 -0.02415
Ru3 -0.02565 -0.00530 0.01525
Ru4 0.00215 0.02165 -0.06246
Ta1 0.01854 -0.01649 0.04393
Ta2 0.00011 0.01945 0.01307
Ta3 0.00683 0.00415 -0.02360
Ta4 -0.00139 0.00470 0.01029

O34 moved by 0.01500 0.00000 0.00000; energy -120568.259849
O1 0.00049 -0.00332 -0.00333
O2 0.01367 0.02015 -0.00237
O3 0.00112 -0.00008 0.00082
O4 0.00096 -0.00021 0.00234
O5 0.00113 0.00010 -0.00071
O6 -0.00049 0.00018 0.00123
O7 0.00070 -0.00208 0.00006
O8 -0.00129 -0.00025 -0.00093
O9 0.00035 0.00124 -0.00067
O10 0.00091 0.00077 -0.00052
O11 0.00256 -0.00026 -0.00034
O12 0.00518 -0.00231 0.00467
O13 0.00238 -0.00251 -0.00054
O14 0.01360 -0.01190 -0.01730
O15 0.00124 -0.00016 0.00267
O16 0.00264 0.00779 0.00128
O17 -0.00242 -0.00050 0.00065
O18 0.00079 -0.01150 0.00577
O19 -0.00017 -0.00192 0.00046
O20 0.01292 0.01910 -0.00180
O21 0.00070 0.00297 0.01383
O22 0.00000 -0.00306 -0.00137
O23 0.00316 0.00077 -0.00195
O24 0.00098 -0.00007 -0.00062
O25 0.00130 0.00235 -0.00075
O26 0.00194 -0.00013 0.00125
O27 -0.00069 0.00572 0.01070
O28 0.00066 -0.00091 0.00244
O29 0.01349 -0.01269 -0.01501
O30 0.00126 -0.01261 0.00389
O31 0.00373 0.00056 -0.00005
O32 0.00245 0.00042 -0.00054
O33 -0.00159 0.00122 -0.00322
O34 -0.09762 0.00275 -0.00006
O35 0.00325 -0.00039 0.00049
O36 0.00235 -0.00090 0.00130
K1 -0.00026 -0.00013 -0.00055
K2 -0.00111 -0.00086 -0.00081
K3 -0.00017 0.00075 -0.00036
K4 -0.00082 -0.00038 -0.00080
K5 -0.00087 0.00027 -0.00152
K6 0.00260 -0.00017 -0.00125
K7 0.00041 0.00035 0.00164
K8 -0.00032 0.00150 -0.00091
K9 0.00299 -0.00016 0.00015
K10 0.00260 -0.00106 0.00121
K11 0.00237 -0.00012 -0.00085
K12 0.00066 0.00023 0.00089
Nb1 -0.00288 0.00065 -0.00445
Nb2 -0.00284 0.00029 -0.00508
Nb3 -0.01459 -0.00482 0.00113
Nb4 0.02698 -0.00017 -0.00312
Ru1 -0.00037 0.00414 -0.00580
Ru2 0.00195 0.00064 0.00146
Ru3 -0.00192 0.00401 -0.00408
Ru4 -0.01153 -0.00040 0.00176
Ta1 -0.01231 -0.00663 0.00520
Ta2 -0.01425 -0.00169 0.00780
Ta3 0.00111 0.00224 0.00373
Ta4 0.03090 0.00318 0.00285

O34 moved by -0.01500 0.00000 0.00000; energy -120568.259859
O1 -0.00207 0.00163 0.00060
O2 -0.01613 -0.01959 0.00112
O3 0.00069 -0.00158 0.00339
O4 0.00160 0.00100 0.00028
O5 0.00305 0.00052 -0.00103
O6 -0.00222 0.00130 -0.00235
O7 -0.00148 0.00232 0.00095
O8 -0.00077 0.00025 -0.00085
O9 0.00025 -0.00029 0.00206
O10 0.00084 0.00164 0.00185
O11 -0.00249 -0.00042 0.00040
O12 -0.00195 -0.00092 0.00104
O13 0.00109 0.00125 -0.00007
O14 -0.01389 0.01376 0.01451
O15 -0.00062 0.00100 -0.00111
O16 -0.00289 -0.00389 -0.00170
O17 -0.00018 0.00032 0.00008
O18 0.00046 0.01263 -0.00492
O19 0.00059 -0.00086 -0.00145
O20 -0.01471 -0.01938 0.00034
O21 0.00098 -0.00508 -0.01100
O22 -0.00184 0.00158 0.00187
O23 -0.00291 -0.00022 -0.00120
O24 0.00175 -0.00163 0.00415
O25 -0.00484 0.00084 0.00045
O26 0.00242 0.00060 0.00133
O27 -0.00151 -0.00200 -0.01421
O28 -0.00095 -0.00523 -0.00208
O29 -0.01222 0.01076 0.01381
O30 0.00139 0.00939 -0.00468
O31 -0.00130 -0.00002 0.00109
O32 -0.00248 0.00026 0.00024
O33 -0.00119 0.00041 0.00000
O34 0.09699 0.00067 -0.00004
O35 -0.00279 -0.00165 0.00120
O36 -0.00388 0.00029 -0.00193
K1 0.00017 -0.00011 -0.00053
K2 -0.00062 -0.00079 -0.00074
K3 -0.00052 -0.00001 -0.00057
K4 0.00014 0.00058 0.00034
K5 0.00023 0.00126 -0.00035
K6 -0.00183 -0.00019 -0.00111
K7 -0.00063 0.00005 0.00058
K8 -0.00130 0.00136 -0.00158
K9 -0.00360 0.00005 -0.00050
K10 -0.00257 -0.00094 0.00077
K11 -0.00283 -0.00043 -0.00070
K12 0.00005 -0.00036 0.00059
Nb1 0.00332 -0.00075 0.00810
Nb2 0.00446 -0.00126 0.00790
Nb3 0.01203 0.00465 -0.00534
Nb4 -0.02764 -0.00034 -0.00257
Ru1 0.00054 -0.00205 0.00357
Ru2 -0.00141 -0.00121 -0.00391
Ru3 -0.00143 -0.00192 0.00395
Ru4 0.00895 0.00075 -0.00653
Ta1 0.01426 0.00310 -0.00019
Ta2 0.01134 0.00062 -0.00369
Ta3 -0.00200 -0.00005 -0.00226
Ta4 -0.02587 -0.00165 0.00265

O34 moved by -0.00300 0.01470 -0.00002; energy -120568.258379
O1 -0.00336 0.00577 0.00353
O2 0.04377 0.02462 -0.01322
O3 0.00085 0.00100 -0.00078
O4 0.00099 0.00017 0.00084
O5 0.00124 0.00218 -0.00111
O6 -0.00092 0.00111 0.00096
O7 -0.00156 0.07904 0.03254
O8 -0.00382 -0.00083 0.00188
O9 -0.00024 0.00256 -0.00287
O10 0.00084 0.00142 0.00036
O11 0.00295 0.00209 -0.00278
O12 0.00089 -0.00165 0.00162
O13 0.00030 0.07093 0.02828
O14 -0.04063 0.00802 0.02667
O15 0.00067 0.00080 0.00212
O16 0.00481 0.01441 0.00156
O17 -0.00163 0.00192 -0.00025
O18 -0.02628 0.04712 -0.03950
O19 -0.00008 -0.00106 -0.00046
O20 0.03972 0.02182 -0.01150
O21 0.01781 -0.00690 0.03683
O22 -0.00279 0.00495 0.00413
O23 -0.00128 -0.00092 0.00073
O24 0.00232 -0.00310 0.00664
O25 -0.00178 -0.00909 -0.00484
O26 -0.00059 -0.00053 0.00414
O27 0.01537 -0.00484 0.03157
O28 0.00173 0.00588 0.00926
O29 -0.04023 0.00375 0.02569
O30 -0.02531 0.04242 -0.03871
O31 0.00115 -0.01054 -0.00444
O32 0.00322 0.00294 -0.00294
O33 -0.00054 -0.00095 0.00203
O34 0.02018 -0.29769 -0.09172
O35 -0.00168 -0.00239 0.00296
O36 -0.00074 -0.00046 -0.00088
K1 -0.00018 0.00052 -0.00053
K2 -0.00091 -0.00016 -0.00077
K3 0.00086 -0.00443 0.00056
K4 -0.00176 -0.00164 -0.00177
K5 -0.00168 -0.00093 -0.00232
K6 0.00015 0.00609 0.00114
K7 0.00014 -0.00087 -0.00199
K8 -0.00053 0.00048 -0.00398
K9 -0.00151 0.00621 0.00174
K10 0.00002 0.00550 0.00192
K11 -0.00077 0.00546 0.00151
K12 0.00135 -0.00453 0.00180
Nb1 -0.00717 0.00658 -0.01892
Nb2 -0.00647 0.00639 -0.01808
Nb3 -0.02466 -0.00547 0.01363
Nb4 0.00067 0.01970 -0.00010
Ru1 0.01139 -0.02990 0.01361
Ru2 0.00122 -0.00386 -0.00411
Ru3 0.00948 -0.03099 0.01299
Ru4 0.01768 0.00858 -0.01196
Ta1 -0.02171 -0.00740 0.01578
Ta2 0.02043 0.00888 -0.01037
Ta3 0.00108 -0.00270 -0.00299
Ta4 -0.00251 0.01451 0.00487

O34 moved by 0.00300 -0.01470 0.00002; energy -120568.258316
O1 0.00177 -0.00740 -0.00622
O2 -0.04653 -0.02356 0.01216
O3 0.00096 -0.00270 0.00501
O4 0.00156 0.00093 0.00188
O5 0.00310 -0.00157 -0.00072
O6 -0.00186 0.00042 -0.00223
O7 0.00081 -0.08046 -0.03220
O8 0.00179 0.00083 -0.00364
O9 0.00085 -0.00158 0.00423
O10 0.00091 0.00100 0.00097
O11 -0.00272 -0.00267 0.00277
O12 0.00233 -0.00151 0.00410
O13 0.00315 -0.07073 -0.02830
O14 0.04066 -0.00559 -0.02941
O15 0.00002 -0.00001 -0.00043
O16 -0.00506 -0.01051 -0.00198
O17 -0.00111 -0.00209 0.00104
O18 0.02813 -0.04668 0.04122
O19 0.00051 -0.00207 -0.00066
O20 -0.04111 -0.02256 0.00979
O21 -0.01626 0.00525 -0.03388
O22 0.00095 -0.00648 -0.00365
O23 0.00148 0.00147 -0.00379
O24 0.00042 0.00141 -0.00305
O25 -0.00172 0.01223 0.00459
O26 0.00489 0.00099 -0.00158
O27 -0.01744 0.00808 -0.03518
O28 -0.00202 -0.01203 -0.00891
O29 0.04114 -0.00621 -0.02691
O30 0.02739 -0.04501 0.03711
O31 0.00125 0.01109 0.00543
O32 -0.00342 -0.00237 0.00271
O33 -0.00224 0.00258 -0.00531
O34 -0.02075 0.30300 0.09250
O35 0.00216 0.00035 -0.00134
O36 -0.00080 -0.00021 0.00023
K1 0.00011 -0.00075 -0.00057
K2 -0.00085 -0.00150 -0.00076
K3 -0.00159 0.00516 -0.00147
K4 0.00110 0.00182 0.00130
K5 0.00100 0.00249 0.00047
K6 0.00027 -0.00643 -0.00362
K7 -0.00037 0.00125 0.00423
K8 -0.00109 0.00241 0.00148
K9 0.00129 -0.00636 -0.00196
K10 0.00009 -0.00739 -0.00017
K11 0.00022 -0.00614 -0.00286
K12 -0.00060 0.00442 -0.00033
Nb1 0.00753 -0.00647 0.02236
Nb2 0.00820 -0.00755 0.02110
Nb3 0.02193 0.00509 -0.01768
Nb4 -0.00118 -0.00852 0.00025
Ru1 -0.01138 0.03162 -0.01629
Ru2 -0.00059 0.00326 0.00158
Ru3 -0.01267 0.03348 -0.01266
Ru4 -0.02025 -0.00813 0.00733
Ta1 0.02380 0.00408 -0.01083
Ta2 -0.02331 -0.01006 0.01429
Ta3 -0.00208 0.00489 0.00451
Ta4 0.00719 -0.02637 -0.00604

O34 moved by -0.00475 -0.00580 0.01299; energy -120568.259848
O1 -0.00191 0.00145 0.00067
O2 -0.01451 -0.01366 -0.00396
O3 0.00053 -0.00207 0.00344
O4 0.00247 0.00028 0.00237
O5 0.00122 -0.00062 0.00060
O6 0.00065 -0.00049 0.00329
O7 -0.00025 -0.00324 0.00069
O8 -0.00300 -0.00022 0.00168
O9 0.00007 -0.00072 0.00199
O10 0.00001 0.00125 0.00369
O11 -0.00013 -0.00084 0.00002
O12 -0.00083 -0.00045 -0.00014
O13 0.00203 -0.00379 -0.00049
O14 -0.01301 0.01282 0.00683
O15 0.00228 -0.00080 0.00456
O16 -0.00198 -0.00362 -0.00213
O17 -0.00217 -0.00086 0.00165
O18 0.00911 -0.01620 0.00351
O19 0.00136 -0.00151 0.00068
O20 -0.01320 -0.01389 -0.00440
O21 0.01024 0.00712 0.01785
O22 -0.00173 0.00128 0.00185
O23 -0.00036 0.00035 -0.00055
O24 0.00166 -0.00146 0.00494
O25 -0.00352 0.00126 -0.00037
O26 0.00096 0.00023 0.00369
O27 0.00779 0.01010 0.01309
O28 0.00076 0.00130 0.00464
O29 -0.01123 0.00978 0.00671
O30 0.00933 -0.01744 0.00257
O31 -0.00020 0.00042 0.00038
O32 -0.00003 -0.00017 -0.00024
O33 -0.00152 0.00063 0.00066
O34 0.03006 0.03824 -0.08451
O35 -0.00006 -0.00099 0.00159
O36 -0.00291 0.00069 -0.00314
K1 -0.00009 0.00010 -0.00132
K2 -0.00083 -0.00064 -0.00151
K3 -0.00031 0.00088 0.00035
K4 -0.00054 -0.00008 0.00019
K5 -0.00043 0.00064 -0.00050
K6 -0.00043 -0.00116 0.00129
K7 -0.00001 -0.00024 0.00001
K8 -0.00072 0.00097 -0.00216
K9 -0.00061 -0.00115 0.00241
K10 -0.00071 -0.00176 0.00277
K11 -0.00126 -0.00156 0.00195
K12 0.00029 0.00050 0.00150
Nb1 -0.00414 0.00088 -0.01055
Nb2 -0.00413 0.00012 -0.00985
Nb3 0.00747 0.00389 -0.00192
Nb4 -0.00941 -0.00797 0.02296
Ru1 -0.00443 0.00478 -0.00650
Ru2 0.00188 0.00001 -0.00673
Ru3 -0.00630 0.00480 -0.00547
Ru4 0.00571 -0.00070 -0.00473
Ta1 0.00962 0.00249 0.00338
Ta2 0.00742 -0.00110 -0.00180
Ta3 0.00139 0.00111 -0.00558
Ta4 -0.00741 -0.00900 0.02810

O34 moved by 0.00475 0.00580 -0.01299; energy -120568.259866
O1 0.00031 -0.00310 -0.00337
O2 0.01211 0.01445 0.00258
O3 0.00130 0.00041 0.00079
O4 0.00011 0.00051 0.00024
O5 0.00296 0.00126 -0.00235
O6 -0.00336 0.00196 -0.00440
O7 -0.00054 0.00352 0.00034
O8 0.00094 0.00021 -0.00348
O9 0.00051 0.00167 -0.00063
O10 0.00174 0.00116 -0.00237
O11 0.00024 0.00019 0.00002
O12 0.00406 -0.00276 0.00586
O13 0.00145 0.00250 -0.00013
O14 0.01267 -0.01088 -0.00935
O15 -0.00166 0.00164 -0.00301
O16 0.00173 0.00752 0.00171
O17 -0.00043 0.00067 -0.00092
O18 -0.00765 0.01715 -0.00266
O19 -0.00096 -0.00128 -0.00167
O20 0.01138 0.01339 0.00304
O21 -0.00877 -0.00936 -0.01514
O22 -0.00011 -0.00281 -0.00137
O23 0.00058 0.00020 -0.00257
O24 0.00109 -0.00025 -0.00140
O25 0.00002 0.00192 0.00011
O26 0.00340 0.00025 -0.00110
O27 -0.00980 -0.00626 -0.01650
O28 -0.00104 -0.00745 -0.00428
O29 0.01256 -0.01178 -0.00816
O30 -0.00687 0.01437 -0.00335
O31 0.00259 0.00014 0.00063
O32 -0.00004 0.00082 -0.00004
O33 -0.00127 0.00102 -0.00389
O34 -0.03074 -0.03481 0.08441
O35 0.00054 -0.00106 0.00006
O36 0.00138 -0.00132 0.00249
K1 -0.00001 -0.00034 0.00024
K2 -0.00090 -0.00101 -0.00003
K3 -0.00038 -0.00014 -0.00127
K4 -0.00014 0.00028 -0.00066
K5 -0.00022 0.00089 -0.00135
K6 0.00056 0.00089 -0.00386
K7 -0.00022 0.00065 0.00222
K8 -0.00090 0.00189 -0.00032
K9 0.00071 0.00093 -0.00253
K10 0.00096 0.00002 -0.00138
K11 0.00057 0.00074 -0.00292
K12 0.00043 -0.00062 -0.00002
Nb1 0.00465 -0.00099 0.01423
Nb2 0.00568 -0.00107 0.01265
Nb3 -0.01006 -0.00412 -0.00222
Nb4 0.00872 0.00748 -0.02864
Ru1 0.00454 -0.00267 0.00425
Ru2 -0.00134 -0.00051 0.00431
Ru3 0.00302 -0.00273 0.00536
Ru4 -0.00832 0.00106 0.00005
Ta1 -0.00764 -0.00597 0.00156
Ta2 -0.01028 0.00003 0.00580
Ta3 -0.00228 0.00103 0.00703
Ta4 0.01243 0.01050 -0.02263

O35 moved by 0.01500 0.00000 0.00000; energy -120568.258442
O1 0.00211 -0.00146 -0.00105
O2 0.00534 -0.00088 -0.00518
O3 0.00129 0.00078 -0.00126
O4 0.01480 0.05013 0.01457
O5 -0.00012 -0.00027 0.00076
O6 -0.01300 0.01759 -0.03827
O7 -0.00060 -0.00291 -0.00242
O8 -0.01267 -0.00279 0.00414
O9 -0.00008 0.00036 0.00095
O10 0.00291 0.00716 0.00434
O11 -0.01033 -0.00257 0.00467
O12 -0.00047 -0.00136 -0.00092
O13 0.00456 0.00512 0.00336
O14 -0.00057 0.00065 -0.00079
O15 0.00074 -0.00043 0.00221
O16 -0.00121 0.00091 -0.00200
O17 0.00929 0.00550 -0.00208
O18 0.00271 0.00067 0.00325
O19 -0.00096 -0.00302 -0.00253
O20 -0.00124 -0.00088 0.00000
O21 -0.00138 -0.00101 -0.00285
O22 0.00841 0.03530 0.00991
O23 0.00714 -0.00111 -0.00627
O24 0.00383 -0.00119 0.00542
O25 -0.00177 -0.00082 -0.00276
O26 0.07137 0.01269 -0.02575
O27 0.05035 -0.01588 0.03832
O28 0.01310 -0.04379 -0.02727
O29 0.06121 0.01119 -0.02772
O30 0.00029 0.00073 -0.00556
O31 0.01082 -0.02915 -0.01990
O32 0.00681 0.00362 -0.00817
O33 0.03825 -0.01177 0.02654
O34 0.00271 0.00037 0.00009
O35 -0.28611 -0.03903 0.08464
O36 -0.00993 0.01069 -0.02512
K1 -0.00139 -0.00213 0.00094
K2 0.00565 -0.00227 -0.00195
K3 0.00027 0.00029 -0.00059
K4 -0.00129 0.00024 0.00303
K5 0.00546 0.00230 -0.00319
K6 0.00568 0.00054 -0.00359
K7 0.00643 0.00229 0.00189
K8 -0.00606 0.00170 -0.00261
K9 -0.00075 0.00025 0.00329
K10 0.00065 -0.00091 0.00082
K11 -0.00550 0.00005 -0.00209
K12 -0.00083 -0.00225 0.00218
Nb1 0.00665 0.02553 0.01237
Nb2 0.01280 -0.00703 0.00604
Nb3 0.00492 0.02095 0.00779
Nb4 -0.04253 0.00509 -0.01753
Ru1 -0.00203 -0.02304 -0.01466
Ru2 -0.00027 -0.01949 -0.01280
Ru3 0.00887 -0.00547 0.02024
Ru4 0.05948 0.00136 -0.01325
Ta1 0.00824 -0.00802 0.02247
Ta2 -0.00609 0.00072 0.00429
Ta3 -0.03420 0.00435 -0.01446
Ta4 -0.00175 0.00180 0.00606

O35 moved by -0.01500 0.00000 0.00000; energy -120568.258436
O1 -0.00376 -0.00009 -0.00159
O2 -0.00766 0.00179 0.00392
O3 0.00057 -0.00249 0.00558
O4 -0.01198 -0.04975 -0.01217
O5 0.00420 0.00089 -0.00252
O6 0.01074 -0.01600 0.03686
O7 -0.00018 0.00261 0.00314
O8 0.01057 0.00278 -0.00594
O9 0.00062 0.00059 0.00043
O10 -0.00121 -0.00480 -0.00302
O11 0.01050 0.00194 -0.00461
O12 0.00366 -0.00183 0.00664
O13 -0.00103 -0.00579 -0.00371
O14 0.00019 0.00148 -0.00174
O15 -0.00007 0.00128 -0.00064
O16 0.00096 0.00293 0.00159
O17 -0.01190 -0.00568 0.00281
O18 -0.00134 0.00047 -0.00235
O19 0.00138 0.00020 0.00147
O20 -0.00043 0.00028 -0.00154
O21 0.00298 -0.00110 0.00559
O22 -0.01042 -0.03638 -0.00922
O23 -0.00696 0.00167 0.00317
O24 -0.00109 -0.00054 -0.00185
O25 -0.00174 0.00398 0.00252
O26 -0.06823 -0.01241 0.02875
O27 -0.05312 0.01990 -0.04249
O28 -0.01313 0.03808 0.02779
O29 -0.05885 -0.01312 0.02578
O30 0.00220 -0.00388 0.00457
O31 -0.00859 0.02920 0.02070
O32 -0.00694 -0.00298 0.00789
O33 -0.04037 0.01313 -0.02918
O34 -0.00333 0.00307 -0.00022
O35 0.28611 0.03688 -0.08267
O36 0.00795 -0.01139 0.02463
K1 0.00128 0.00189 -0.00202
K2 -0.00724 0.00030 0.00050
K3 -0.00097 0.00044 -0.00034
K4 0.00059 -0.00005 -0.00349
K5 -0.00622 -0.00046 0.00123
K6 -0.00564 -0.00095 0.00074
K7 -0.00653 -0.00174 0.00065
K8 0.00443 0.00113 0.00010
K9 0.00085 -0.00046 -0.00340
K10 -0.00063 -0.00110 0.00120
K11 0.00502 -0.00055 0.00048
K12 0.00157 0.00212 -0.00070
Nb1 -0.00622 -0.02560 -0.00871
Nb2 -0.02217 0.00339 0.00240
Nb3 -0.00747 -0.02106 -0.01185
Nb4 0.04145 -0.00472 0.01277
Ru1 0.00205 0.02491 0.01236
Ru2 0.00098 0.01897 0.01026
Ru3 -0.01202 0.00761 -0.01997
Ru4 -0.05061 0.00168 0.00281
Ta1 -0.00627 0.00465 -0.01763
Ta2 0.00330 -0.00185 -0.00040
Ta3 0.03349 -0.00208 0.01556
Ta4 0.00671 -0.00141 -0.00092

O35 moved by -0.00300 0.01470 -0.00002; energy -120568.259804
O1 -0.00084 -0.00179 -0.00158
O2 -0.00310 0.00115 0.00082
O3 0.00052 -0.00043 0.00102
O4 0.01576 0.01726 0.00282
O5 0.00177 0.00007 -0.00176
O6 0.00201 0.00224 -0.01214
O7 -0.00061 -0.00045 0.00047
O8 -0.00029 0.00226 -0.00090
O9 -0.00064 0.00297 -0.00057
O10 0.00042 0.00342 0.00108
O11 -0.00003 0.00204 0.00052
O12 0.00202 -0.00165 0.00435
O13 0.00114 0.00213 0.00034
O14 -0.00041 0.00109 -0.00019
O15 -0.00082 0.00309 -0.00072
O16 -0.00023 0.00407 -0.00014
O17 0.00255 0.00247 -0.00081
O18 0.00113 0.00085 0.00126
O19 0.00015 0.00135 -0.00011
O20 -0.00131 -0.00073 -0.00178
O21 0.00134 -0.00109 0.00310
O22 0.01297 0.01208 0.00001
O23 -0.00225 0.00104 0.00009
O24 0.00179 -0.00046 0.00246
O25 -0.00196 0.00143 -0.00004
O26 0.00142 0.00071 0.00099
O27 -0.01167 -0.00041 -0.00580
O28 -0.01428 0.00775 0.01488
O29 0.00083 -0.00705 -0.00063
O30 0.00047 -0.00092 -0.00209
O31 -0.01276 0.00737 0.01316
O32 0.00188 0.00134 -0.00223
O33 -0.01090 -0.00167 -0.00390
O34 -0.00032 0.00083 -0.00033
O35 0.02032 -0.10088 0.00014
O36 0.00367 0.00044 -0.00970
K1 -0.00040 -0.00065 -0.00004
K2 -0.00154 0.00287 -0.00144
K3 -0.00026 0.00019 -0.00044
K4 -0.00035 0.00060 -0.00066
K5 -0.00182 0.00490 -0.00156
K6 0.00006 0.00251 -0.00051
K7 -0.00023 0.00282 0.00228
K8 -0.00040 0.00158 -0.00128
K9 0.00001 0.00027 -0.00043
K10 0.00009 -0.00123 0.00105
K11 0.00004 -0.00003 -0.00092
K12 -0.00003 -0.00053 0.00118
Nb1 0.00153 -0.01200 -0.00260
Nb2 -0.00310 0.02566 0.00055
Nb3 0.00019 -0.00950 -0.00571
Nb4 0.00315 -0.00089 0.00187
Ru1 -0.00100 -0.01002 -0.00378
Ru2 -0.00136 -0.00862 -0.00244
Ru3 -0.00059 -0.00135 0.00512
Ru4 -0.00965 0.04250 -0.00392
Ta1 0.00134 -0.00390 0.00766
Ta2 -0.00063 0.00061 -0.00039
Ta3 0.00221 0.00056 0.00425
Ta4 0.00299 0.00171 0.00007

O35 moved by 0.00300 -0.01470 0.00002; energy -120568.259835
O1 -0.00074 0.00013 -0.00114
O2 0.00083 -0.00022 -0.00210
O3 0.00130 -0.00123 0.00319
O4 -0.01336 -0.01633 -0.00009
O5 0.00246 0.00057 -0.00001
O6 -0.00480 -0.00065 0.01083
O7 -0.00018 0.00012 0.00028
O8 -0.00182 -0.00230 -0.00084
O9 0.00125 -0.00200 0.00192
O10 0.00136 -0.00094 0.00029
O11 0.00012 -0.00265 -0.00049
O12 0.00119 -0.00156 0.00134
O13 0.00232 -0.00296 -0.00074
O14 0.00000 0.00103 -0.00233
O15 0.00142 -0.00225 0.00230
O16 -0.00002 -0.00020 -0.00032
O17 -0.00514 -0.00264 0.00154
O18 0.00022 0.00028 -0.00035
O19 0.00025 -0.00418 -0.00089
O20 -0.00064 0.00007 0.00032
O21 0.00022 -0.00100 -0.00032
O22 -0.01448 -0.01332 0.00049
O23 0.00247 -0.00049 -0.00320
O24 0.00097 -0.00125 0.00112
O25 -0.00155 0.00175 -0.00024
O26 0.00315 -0.00019 0.00150
O27 0.00969 0.00399 0.00247
O28 0.01383 -0.01408 -0.01445
O29 0.00056 0.00488 -0.00081
O30 0.00210 -0.00232 0.00128
O31 0.01546 -0.00696 -0.01246
O32 -0.00196 -0.00070 0.00193
O33 0.00819 0.00337 0.00072
O34 -0.00035 0.00278 0.00031
O35 -0.01961 0.09892 0.00141
O36 -0.00518 -0.00113 0.00898
K1 0.00032 0.00040 -0.00104
K2 0.00006 -0.00516 0.00010
K3 -0.00045 0.00054 -0.00047
K4 -0.00032 -0.00039 0.00021
K5 0.00095 -0.00272 -0.00053
K6 0.00007 -0.00278 -0.00212
K7 0.00004 -0.00241 -0.00001
K8 -0.00123 0.00131 -0.00121
K9 0.00006 -0.00050 0.00029
K10 -0.00008 -0.00080 0.00096
K11 -0.00051 -0.00052 -0.00070
K12 0.00075 0.00043 0.00030
Nb1 -0.00099 0.01201 0.00624
Nb2 0.00504 -0.02660 0.00210
Nb3 -0.00283 0.00934 0.00168
Nb4 -0.00380 0.00154 -0.00725
Ru1 0.00118 0.01191 0.00145
Ru2 0.00192 0.00798 -0.00010
Ru3 -0.00267 0.00359 -0.00506
Ru4 0.00577 -0.04246 -0.00024
Ta1 0.00071 0.00045 -0.00266
Ta2 -0.00223 -0.00169 0.00439
Ta3 -0.00329 0.00154 -0.00275
Ta4 0.00201 -0.00137 0.00497

O35 moved by -0.00475 -0.00580 0.01299; energy -120568.258970
O1 -0.00234 0.00124 -0.00022
O2 -0.00672 0.00159 0.00342
O3 0.00180 -0.00347 0.00786
O4 -0.01093 -0.03809 -0.01314
O5 0.00447 0.00000 -0.00057
O6 -0.00021 -0.02302 0.05257
O7 -0.00025 0.00341 0.00449
O8 0.00847 0.00171 -0.00566
O9 0.00019 0.00010 -0.00067
O10 0.00000 -0.00560 -0.00280
O11 0.00845 0.00107 -0.00434
O12 0.00304 -0.00156 0.00681
O13 0.00040 -0.00685 -0.00332
O14 0.00056 0.00234 0.00028
O15 -0.00043 0.00070 -0.00170
O16 0.00050 0.00116 0.00176
O17 -0.00893 -0.00456 0.00177
O18 -0.00041 0.00086 -0.00147
O19 0.00103 -0.00191 0.00131
O20 -0.00019 -0.00076 0.00067
O21 0.00228 -0.00085 0.00558
O22 -0.00990 -0.02863 -0.01051
O23 -0.00578 0.00135 0.00250
O24 -0.00009 -0.00022 -0.00097
O25 -0.00187 0.00456 0.00394
O26 -0.04964 -0.00990 0.02308
O27 -0.01590 0.01310 -0.02741
O28 -0.01230 0.03048 0.01778
O29 -0.04561 -0.00803 0.01429
O30 0.00434 -0.00551 0.00828
O31 -0.00834 0.02445 0.01327
O32 -0.01055 -0.00460 0.01151
O33 -0.01013 0.00966 -0.02176
O34 -0.00182 0.00453 0.00152
O35 0.17771 0.06747 -0.15459
O36 -0.00416 -0.01717 0.03739
K1 0.00142 0.00201 -0.00168
K2 -0.00447 -0.00243 0.00292
K3 -0.00115 0.00050 -0.00104
K4 0.00086 -0.00039 -0.00331
K5 -0.00313 -0.00236 0.00324
K6 -0.00243 -0.00075 0.00399
K7 -0.00337 -0.00095 0.00548
K8 0.00252 0.00101 0.00063
K9 0.00112 -0.00061 -0.00330
K10 -0.00079 -0.00095 0.00052
K11 0.00313 -0.00085 0.00091
K12 0.00174 0.00216 -0.00056
Nb1 -0.00389 -0.01851 -0.00495
Nb2 -0.00622 -0.00760 0.02639
Nb3 -0.00511 -0.01569 -0.00887
Nb4 0.02360 0.00144 -0.00104
Ru1 0.00089 0.02107 0.01159
Ru2 -0.00002 0.01640 0.01006
Ru3 -0.01213 0.01171 -0.02858
Ru4 -0.02125 -0.01676 0.04382
Ta1 -0.00471 0.00860 -0.02609
Ta2 0.00178 -0.00407 -0.00302
Ta3 0.01946 0.00216 0.00565
Ta4 0.00541 -0.00420 -0.00373

O35 moved by 0.00475 0.00580 -0.01299; energy -120568.258940
O1 0.00071 -0.00285 -0.00248
O2 0.00439 -0.00066 -0.00466
O3 0.00000 0.00181 -0.00366
O4 0.01363 0.03881 0.01553
O5 -0.00014 0.00066 -0.00129
O6 -0.00249 0.02404 -0.05271
O7 -0.00052 -0.00366 -0.00371
O8 -0.01053 -0.00172 0.00385
O9 0.00038 0.00085 0.00206
O10 0.00172 0.00802 0.00411
O11 -0.00832 -0.00170 0.00441
O12 0.00016 -0.00164 -0.00110
O13 0.00311 0.00609 0.00297
O14 -0.00094 -0.00021 -0.00281
O15 0.00107 0.00015 0.00325
O16 -0.00077 0.00275 -0.00216
O17 0.00632 0.00438 -0.00104
O18 0.00178 0.00027 0.00240
O19 -0.00060 -0.00099 -0.00239
O20 -0.00175 0.00011 -0.00209
O21 -0.00069 -0.00124 -0.00283
O22 0.00799 0.02732 0.01122
O23 0.00597 -0.00081 -0.00562
O24 0.00282 -0.00150 0.00451
O25 -0.00166 -0.00144 -0.00424
O26 0.05335 0.01018 -0.02008
O27 0.01452 -0.00949 0.02414
O28 0.01213 -0.03640 -0.01754
O29 0.04780 0.00600 -0.01599
O30 -0.00172 0.00227 -0.00904
O31 0.01067 -0.02423 -0.01223
O32 0.01041 0.00522 -0.01178
O33 0.00696 -0.00802 0.01853
O34 0.00119 -0.00099 -0.00156
O35 -0.17749 -0.06942 0.15611
O36 0.00273 0.01700 -0.03905
K1 -0.00151 -0.00224 0.00062
K2 0.00285 0.00046 -0.00437
K3 0.00045 0.00022 0.00011
K4 -0.00153 0.00058 0.00286
K5 0.00239 0.00425 -0.00521
K6 0.00248 0.00031 -0.00691
K7 0.00326 0.00152 -0.00293
K8 -0.00415 0.00187 -0.00311
K9 -0.00105 0.00042 0.00318
K10 0.00081 -0.00106 0.00150
K11 -0.00361 0.00030 -0.00254
K12 -0.00102 -0.00230 0.00203
Nb1 0.00435 0.01857 0.00868
Nb2 0.00048 0.00539 -0.02105
Nb3 0.00252 0.01548 0.00476
Nb4 -0.02479 -0.00073 -0.00448
Ru1 -0.00081 -0.01921 -0.01392
Ru2 0.00066 -0.01697 -0.01256
Ru3 0.00859 -0.00936 0.02842
Ru4 0.02571 0.01831 -0.05104
Ta1 0.00703 -0.01213 0.03126
Ta2 -0.00460 0.00300 0.00700
Ta3 -0.02026 -0.00010 -0.00406
Ta4 -0.00042 0.00448 0.00877

O36 moved by 0.01500 0.00000 0.00000; energy -120568.259420
O1 0.00013 0.00112 0.00228
O2 -0.00146 -0.00084 -0.00169
O3 0.02086 -0.01641 0.03775
O4 0.00146 0.00013 0.00079
O5 0.00148 -0.00059 0.00176
O6 -0.00138 0.00041 0.00029
O7 -0.00026 -0.00029 0.00013
O8 -0.00341 -0.00004 0.00023
O9 -0.00191 0.00007 -0.00264
O10 0.00160 0.00332 0.00371
O11 0.00090 -0.00121 -0.00144
O12 -0.00015 -0.00217 0.00068
O13 0.00471 -0.00096 -0.00173
O14 0.00180 0.00231 -0.00105
O15 0.00085 0.00005 0.00060
O16 0.00022 -0.02687 -0.00354
O17 0.00120 0.00087 0.00002
O18 0.00175 0.00172 -0.00043
O19 -0.00010 -0.00058 -0.00004
O20 0.05020 -0.00182 0.00178
O21 0.00134 -0.00136 0.00146
O22 -0.00103 0.01178 0.01232
O23 -0.00226 0.00058 -0.00014
O24 0.00422 -0.00102 0.00825
O25 -0.00146 0.02003 0.01883
O26 0.00256 -0.00041 0.00334
O27 0.00266 0.00284 -0.00408
O28 -0.00043 -0.00233 0.00035
O29 0.04062 -0.00264 0.00292
O30 0.00557 -0.00127 -0.00128
O31 0.00041 -0.01935 -0.00165
O32 -0.01213 0.00122 -0.00252
O33 0.00702 -0.01149 0.02587
O34 0.00278 0.00241 -0.00109
O35 -0.00867 0.00168 -0.00526
O36 -0.15442 0.04121 -0.09505
K1 0.00047 -0.00016 -0.00186
K2 0.00001 -0.00001 -0.00124
K3 -0.00181 0.00163 -0.00060
K4 0.00041 0.00090 -0.00091
K5 0.00302 -0.00011 0.00064
K6 0.00296 -0.00088 0.00075
K7 0.00046 -0.00002 0.00005
K8 -0.00209 0.00058 -0.00228
K9 0.00475 -0.00225 -0.00044
K10 -0.00152 -0.00182 -0.00052
K11 -0.00160 0.00074 -0.00062
K12 0.00492 0.00207 0.00236
Nb1 0.00277 -0.00012 0.00075
Nb2 0.00314 -0.00025 0.00057
Nb3 0.00241 0.02299 0.01292
Nb4 -0.04396 -0.00780 0.01746
Ru1 -0.00332 0.00081 0.00054
Ru2 0.00036 -0.00892 -0.00650
Ru3 0.00164 0.00171 -0.00239
Ru4 0.04610 -0.00450 0.00742
Ta1 0.02947 -0.00052 0.00459
Ta2 -0.00159 -0.01320 -0.00800
Ta3 -0.01196 0.00963 -0.02590
Ta4 -0.00031 -0.00065 0.00348

O36 moved by -0.01500 0.00000 0.00000; energy -120568.259442
O1 -0.00172 -0.00275 -0.00496
O2 -0.00090 0.00176 0.00045
O3 -0.01921 0.01476 -0.03355
O4 0.00112 0.00072 0.00186
O5 0.00274 0.00121 -0.00352
O6 -0.00134 0.00103 -0.00135
O7 -0.00054 -0.00005 0.00061
O8 0.00136 0.00004 -0.00202
O9 0.00249 0.00089 0.00398
O10 0.00016 -0.00090 -0.00237
O11 -0.00075 0.00058 0.00146
O12 0.00337 -0.00105 0.00504
O13 -0.00123 0.00025 0.00137
O14 -0.00217 -0.00018 -0.00149
O15 -0.00022 0.00079 0.00099
O16 -0.00033 0.03064 0.00314
O17 -0.00384 -0.00105 0.00073
O18 -0.00040 -0.00060 0.00133
O19 0.00050 -0.00225 -0.00098
O20 -0.05288 0.00132 -0.00355
O21 0.00023 -0.00073 0.00131
O22 -0.00090 -0.01322 -0.01186
O23 0.00245 -0.00002 -0.00295
O24 -0.00147 -0.00069 -0.00468
O25 -0.00191 -0.01682 -0.01899
O26 0.00177 0.00086 -0.00071
O27 -0.00462 0.00080 0.00073
O28 0.00015 -0.00382 0.00002
O29 -0.03821 0.00036 -0.00412
O30 -0.00314 -0.00188 0.00029
O31 0.00189 0.01982 0.00259
O32 0.01165 -0.00076 0.00264
O33 -0.00970 0.01299 -0.02881
O34 -0.00344 0.00109 0.00100
O35 0.00922 -0.00369 0.00683
O36 0.15301 -0.04201 0.09474
K1 -0.00055 -0.00008 0.00076
K2 -0.00175 -0.00165 -0.00030
K3 0.00109 -0.00091 -0.00031
K4 -0.00108 -0.00069 0.00043
K5 -0.00389 0.00184 -0.00230
K6 -0.00302 0.00034 -0.00332
K7 -0.00069 0.00043 0.00220
K8 0.00048 0.00227 -0.00023
K9 -0.00443 0.00181 0.00010
K10 0.00152 -0.00020 0.00256
K11 0.00115 -0.00125 -0.00100
K12 -0.00394 -0.00188 -0.00085
Nb1 -0.00228 0.00002 0.00290
Nb2 -0.00167 -0.00068 0.00214
Nb3 -0.00504 -0.02313 -0.01699
Nb4 0.04313 0.00830 -0.02260
Ru1 0.00345 0.00106 -0.00289
Ru2 0.00021 0.00838 0.00406
Ru3 -0.00463 0.00061 0.00228
Ru4 -0.04826 0.00400 -0.01012
Ta1 -0.02813 -0.00167 -0.00250
Ta2 -0.00127 0.01201 0.01193
Ta3 0.01105 -0.00744 0.02727
Ta4 0.00534 0.00106 0.00159

O36 moved by -0.00300 0.01470 -0.00002; energy -120568.259433
O1 -0.00168 -0.00105 -0.00390
O2 -0.00106 0.00367 0.00044
O3 -0.01841 0.01504 -0.03307
O4 0.00175 0.00261 0.00145
O5 0.00438 0.00150 -0.00439
O6 -0.00173 0.00333 -0.00663
O7 0.00020 0.00159 0.00014
O8 0.00034 0.00009 -0.00135
O9 0.00121 0.00346 0.00406
O10 0.00027 0.00020 -0.00163
O11 -0.00112 0.00219 0.00153
O12 0.00106 0.00294 0.00371
O13 0.00054 -0.00025 0.00110
O14 -0.00032 0.00118 -0.00111
O15 -0.00010 0.00086 0.00106
O16 -0.01164 0.05170 -0.00215
O17 -0.00238 -0.00015 0.00118
O18 0.00151 0.00183 0.00122
O19 0.00079 -0.00355 -0.00170
O20 -0.02820 -0.00578 0.00203
O21 0.00040 -0.00057 0.00136
O22 0.00339 -0.00900 0.00616
O23 0.00077 0.00010 -0.00195
O24 0.00067 -0.00068 0.00019
O25 0.00214 -0.00902 0.00340
O26 0.00246 0.00120 -0.00152
O27 -0.00112 -0.00018 0.00086
O28 0.00036 -0.00491 -0.00071
O29 -0.01941 -0.00579 0.00186
O30 0.00086 -0.00329 0.00158
O31 -0.00830 0.03737 -0.00419
O32 0.01906 0.00454 -0.01858
O33 -0.01501 0.00700 -0.02928
O34 -0.00154 0.00142 0.00100
O35 0.01284 0.00148 -0.01204
O36 0.07091 -0.14185 0.09294
K1 -0.00015 0.00036 0.00058
K2 -0.00161 -0.00230 0.00036
K3 0.00110 -0.00076 -0.00031
K4 -0.00085 -0.00133 0.00111
K5 -0.00228 0.00396 -0.00223
K6 0.00021 0.00378 -0.00277
K7 -0.00048 0.00071 0.00225
K8 -0.00011 0.00236 -0.00085
K9 -0.00257 0.00379 0.00010
K10 0.00062 -0.00014 0.00175
K11 0.00123 -0.00129 -0.00100
K12 0.00012 0.00358 -0.00116
Nb1 -0.00076 0.00190 0.00276
Nb2 -0.00872 -0.00292 0.00896
Nb3 -0.00111 -0.04316 -0.02246
Nb4 0.02186 0.00839 -0.01685
Ru1 0.00117 -0.00142 -0.00284
Ru2 -0.00024 0.00334 -0.00071
Ru3 -0.01293 -0.00066 0.00767
Ru4 -0.01265 0.04553 -0.00919
Ta1 -0.00787 0.02556 -0.00198
Ta2 -0.00107 0.00187 0.00477
Ta3 0.01086 -0.00760 0.02723
Ta4 0.00232 -0.00276 0.00173

O36 moved by 0.00300 -0.01470 0.00002; energy -120568.259439
O1 0.00008 -0.00057 0.00121
O2 -0.00121 -0.00272 -0.00173
O3 0.02019 -0.01655 0.03727
O4 0.00082 -0.00175 0.00119
O5 -0.00016 -0.00088 0.00264
O6 -0.00099 -0.00186 0.00551
O7 -0.00098 -0.00193 0.00060
O8 -0.00240 -0.00010 -0.00042
O9 -0.00056 -0.00261 -0.00261
O10 0.00149 0.00225 0.00300
O11 0.00119 -0.00285 -0.00148
O12 0.00207 -0.00604 0.00184
O13 0.00294 -0.00056 -0.00150
O14 -0.00005 0.00097 -0.00142
O15 0.00072 -0.00002 0.00053
O16 0.01112 -0.04711 0.00145
O17 -0.00025 -0.00003 -0.00044
O18 -0.00016 -0.00071 -0.00032
O19 -0.00038 0.00071 0.00069
O20 0.02647 0.00503 -0.00349
O21 0.00117 -0.00152 0.00141
O22 -0.00524 0.00743 -0.00575
O23 -0.00060 0.00046 -0.00114
O24 0.00212 -0.00103 0.00347
O25 -0.00553 0.01255 -0.00324
O26 0.00188 -0.00073 0.00413
O27 -0.00096 0.00388 -0.00433
O28 -0.00066 -0.00124 0.00107
O29 0.02083 0.00374 -0.00339
O30 0.00171 0.00007 -0.00240
O31 0.01102 -0.03786 0.00549
O32 -0.01920 -0.00405 0.01842
O33 0.01236 -0.00544 0.02631
O34 0.00089 0.00217 -0.00106
O35 -0.01244 -0.00343 0.01367
O36 -0.07230 0.14106 -0.09331
K1 0.00007 -0.00059 -0.00168
K2 -0.00012 0.00064 -0.00193
K3 -0.00181 0.00150 -0.00060
K4 0.00018 0.00154 -0.00157
K5 0.00139 -0.00225 0.00058
K6 -0.00030 -0.00435 0.00025
K7 0.00024 -0.00030 -0.00001
K8 -0.00150 0.00051 -0.00164
K9 0.00293 -0.00420 -0.00043
K10 -0.00062 -0.00188 0.00026
K11 -0.00170 0.00074 -0.00062
K12 0.00085 -0.00343 0.00264
Nb1 0.00127 -0.00199 0.00088
Nb2 0.01029 0.00194 -0.00616
Nb3 -0.00150 0.04306 0.01843
Nb4 -0.02269 -0.00785 0.01168
Ru1 -0.00100 0.00334 0.00049
Ru2 0.00075 -0.00386 -0.00184
Ru3 0.00971 0.00298 -0.00776
Ru4 0.01095 -0.04541 0.00648
Ta1 0.00850 -0.02847 0.00406
Ta2 -0.00174 -0.00327 -0.00085
Ta3 -0.01180 0.00975 -0.02587
Ta4 0.00265 0.00310 0.00335

O36 moved by -0.00475 -0.00580 0.01299; energy -120568.258855
O1 0.00081 0.00216 0.00438
O2 -0.00032 -0.00155 -0.00324
O3 0.03152 -0.02560 0.05882
O4 0.00032 -0.00299 0.00095
O5 -0.00295 -0.00200 0.00557
O6 -0.00035 -0.00539 0.01361
O7 -0.00155 -0.00338 0.00019
O8 -0.00478 0.00049 0.00236
O9 -0.00172 0.00018 -0.00536
O10 0.00198 0.00501 0.00580
O11 0.00166 -0.00186 -0.00265
O12 0.00051 -0.00209 -0.00167
O13 0.00248 -0.00154 -0.00286
O14 0.00177 0.00236 -0.00168
O15 0.00015 0.00048 0.00229
O16 0.00851 -0.04131 -0.00925
O17 0.00167 0.00097 -0.00087
O18 -0.00073 0.00021 -0.00221
O19 -0.00147 0.00252 0.00334
O20 0.02507 0.00485 -0.01371
O21 0.00055 -0.00098 0.00327
O22 0.00517 0.02074 0.01680
O23 -0.00307 0.00136 0.00194
O24 0.00611 -0.00118 0.01230
O25 0.00697 0.03198 0.02580
O26 0.00095 -0.00168 0.00664
O27 -0.00382 0.00420 -0.00719
O28 -0.00170 0.00032 0.00364
O29 0.01741 0.00445 -0.01346
O30 -0.00111 0.00043 -0.00527
O31 0.00734 -0.03029 -0.00630
O32 -0.03675 -0.01876 0.04250
O33 0.02462 -0.01668 0.03745
O34 0.00032 0.00149 -0.00241
O35 -0.02305 -0.01588 0.03341
O36 -0.05025 0.10418 -0.23799
K1 0.00014 -0.00055 -0.00378
K2 0.00003 0.00122 -0.00233
K3 -0.00175 0.00157 0.00003
K4 0.00012 0.00214 -0.00187
K5 -0.00162 0.00071 0.00505
K6 -0.00113 -0.00381 0.00343
K7 0.00036 -0.00032 -0.00189
K8 -0.00220 0.00035 -0.00210
K9 0.00097 -0.00212 0.00430
K10 -0.00149 -0.00199 -0.00040
K11 -0.00182 0.00074 0.00005
K12 0.00075 -0.00172 0.00559
Nb1 0.00524 -0.00454 -0.00711
Nb2 0.02162 0.00685 -0.01537
Nb3 -0.00074 0.03546 0.02455
Nb4 -0.01981 -0.00701 0.01898
Ru1 -0.00135 0.00290 0.00251
Ru2 -0.00093 -0.01457 -0.00929
Ru3 0.02319 0.00699 -0.01632
Ru4 -0.00736 -0.02441 0.05196
Ta1 -0.00451 -0.00977 0.02837
Ta2 -0.00389 -0.02060 -0.01281
Ta3 -0.01835 0.01470 -0.04250
Ta4 0.00229 0.00259 0.00601

O36 moved by 0.00475 0.00580 -0.01299; energy -120568.258849
O1 -0.00240 -0.00371 -0.00702
O2 -0.00202 0.00248 0.00199
O3 -0.02983 0.02420 -0.05521
O4 0.00225 0.00377 0.00163
O5 0.00719 0.00261 -0.00731
O6 -0.00239 0.00687 -0.01475
O7 0.00076 0.00313 0.00062
O8 0.00273 -0.00050 -0.00416
O9 0.00229 0.00076 0.00667
O10 -0.00023 -0.00266 -0.00449
O11 -0.00151 0.00122 0.00266
O12 0.00272 -0.00111 0.00741
O13 0.00102 0.00070 0.00243
O14 -0.00216 -0.00022 -0.00082
O15 0.00048 0.00036 -0.00074
O16 -0.00878 0.04519 0.00905
O17 -0.00427 -0.00116 0.00158
O18 0.00208 0.00091 0.00311
O19 0.00188 -0.00542 -0.00436
O20 -0.02633 -0.00560 0.01251
O21 0.00101 -0.00110 -0.00047
O22 -0.00698 -0.02198 -0.01636
O23 0.00325 -0.00080 -0.00502
O24 -0.00335 -0.00052 -0.00872
O25 -0.01050 -0.02902 -0.02592
O26 0.00342 0.00215 -0.00406
O27 0.00165 -0.00043 0.00357
O28 0.00140 -0.00642 -0.00328
O29 -0.01625 -0.00650 0.01175
O30 0.00380 -0.00375 0.00466
O31 -0.00491 0.03058 0.00705
O32 0.03726 0.01974 -0.04356
O33 -0.02701 0.01805 -0.04010
O34 -0.00097 0.00213 0.00237
O35 0.02296 0.01344 -0.03091
O36 0.04913 -0.10512 0.23817
K1 -0.00022 0.00033 0.00269
K2 -0.00176 -0.00285 0.00080
K3 0.00103 -0.00083 -0.00097
K4 -0.00078 -0.00195 0.00138
K5 0.00075 0.00102 -0.00667
K6 0.00105 0.00323 -0.00598
K7 -0.00059 0.00070 0.00411
K8 0.00058 0.00250 -0.00037
K9 -0.00070 0.00174 -0.00463
K10 0.00150 -0.00002 0.00240
K11 0.00136 -0.00127 -0.00164
K12 0.00018 0.00187 -0.00411
Nb1 -0.00474 0.00448 0.01077
Nb2 -0.01973 -0.00781 0.01823
Nb3 -0.00189 -0.03557 -0.02858
Nb4 0.01887 0.00755 -0.02415
Ru1 0.00147 -0.00093 -0.00476
Ru2 0.00151 0.01407 0.00694
Ru3 -0.02675 -0.00467 0.01619
Ru4 0.00864 0.02219 -0.05072
Ta1 0.00171 0.00936 -0.03037
Ta2 0.00103 0.01938 0.01667
Ta3 0.01732 -0.01249 0.04385
Ta4 0.00275 -0.00233 -0.00106

K1 moved by 0.01500 0.00000 0.00000; energy -120568.260024
O1 -0.00071 0.00013 -0.00089
O2 -0.00033 0.00061 -0.00132
O3 0.00388 -0.00139 0.00339
O4 0.00385 0.00163 0.00047
O5 -0.00309 -0.00037 0.00074
O6 0.00212 0.00210 0.00002
O7 -0.00078 -0.00249 -0.00095
O8 -0.00550 -0.00062 0.00049
O9 -0.00097 0.00080 -0.00118
O10 0.00452 -0.00131 0.00014
O11 -0.00059 -0.00047 0.00078
O12 0.00224 -0.00193 0.00331
O13 0.00209 0.00022 0.00024
O14 -0.00160 0.00033 -0.00035
O15 0.00522 -0.00199 0.00191
O16 0.00034 0.00240 0.00022
O17 0.00373 0.00101 0.00026
O18 0.00121 0.00035 0.00098
O19 0.00458 -0.00323 -0.00016
O20 -0.00208 -0.00051 0.00031
O21 -0.00032 -0.00022 0.00028
O22 -0.00126 -0.00284 -0.00094
O23 0.00622 0.00068 -0.00292
O24 0.00451 0.00026 0.00179
O25 0.00084 0.00182 0.00005
O26 0.00842 0.00064 -0.00029
O27 -0.00050 0.00168 -0.00141
O28 -0.00003 -0.00183 0.00089
O29 0.00147 -0.00086 -0.00138
O30 -0.00020 -0.00104 -0.00269
O31 0.00102 -0.00022 0.00024
O32 0.00528 0.00118 -0.00089
O33 -0.00260 0.00173 -0.00285
O34 -0.00055 0.00160 -0.00024
O35 -0.00108 -0.00166 0.00175
O36 -0.00026 -0.00033 0.00007
K1 -0.07463 0.00335 0.00318
K2 0.00277 -0.00017 -0.00248
K3 0.00018 0.00030 -0.00074
K4 -0.00132 -0.00016 -0.00014
K5 0.00008 0.00070 -0.00117
K6 0.00028 0.00005 -0.00166
K7 0.00052 0.00080 0.00092
K8 -0.00168 0.00123 -0.00109
K9 0.00007 -0.00089 0.00168
K10 0.00362 -0.00039 -0.00052
K11 -0.00009 -0.00102 0.00101
K12 0.00009 0.00002 0.00126
Nb1 0.01582 -0.01718 0.00057
Nb2 -0.00550 0.00665 -0.00388
Nb3 -0.00047 -0.00055 -0.00137
Nb4 0.00079 -0.00067 -0.00160
Ru1 -0.00672 -0.00087 -0.00911
Ru2 0.01151 0.01046 0.01041
Ru3 0.01010 0.01155 0.01124
Ru4 -0.00045 0.00145 -0.00134
Ta1 -0.00589 -0.00395 -0.00666
Ta2 -0.00767 0.00721 -0.00296
Ta3 0.01601 -0.01551 0.00104
Ta4 0.00351 0.00173 0.00361

K1 moved by -0.01500 0.00000 0.00000; energy -120568.260025
O1 -0.00090 -0.00178 -0.00181
O2 -0.00201 0.00032 0.00008
O3 -0.00227 -0.00012 0.00096
O4 -0.00127 -0.00077 0.00212
O5 0.00732 0.00099 -0.00252
O6 -0.00462 -0.00040 -0.00113
O7 0.00000 0.00216 0.00170
O8 0.00346 0.00063 -0.00227
O9 0.00157 0.00016 0.00256
O10 -0.00348 0.00383 0.00099
O11 0.00074 -0.00017 -0.00075
O12 0.00098 -0.00129 0.00242
O13 0.00139 -0.00100 -0.00063
O14 0.00119 0.00180 -0.00217
O15 -0.00436 0.00264 -0.00049
O16 -0.00060 0.00151 -0.00064
O17 -0.00640 -0.00122 0.00045
O18 0.00014 0.00077 -0.00008
O19 -0.00347 0.00028 -0.00065
O20 0.00019 -0.00012 -0.00180
O21 0.00189 -0.00186 0.00249
O22 -0.00057 0.00131 0.00142
O23 -0.00595 -0.00016 -0.00019
O24 -0.00198 -0.00219 0.00173
O25 -0.00438 0.00134 -0.00029
O26 -0.00415 -0.00013 0.00288
O27 -0.00159 0.00202 -0.00205
O28 -0.00025 -0.00431 -0.00054
O29 -0.00008 -0.00131 -0.00006
O30 0.00276 -0.00219 0.00185
O31 0.00138 0.00078 0.00080
O32 -0.00532 -0.00052 0.00065
O33 -0.00018 -0.00010 -0.00039
O34 -0.00012 0.00198 0.00018
O35 0.00159 -0.00038 -0.00010
O36 -0.00127 -0.00031 -0.00070
K1 0.07454 -0.00355 -0.00422
K2 -0.00445 -0.00147 0.00090
K3 -0.00089 0.00044 -0.00018
K4 0.00065 0.00034 -0.00034
K5 -0.00074 0.00083 -0.00069
K6 -0.00015 -0.00033 -0.00091
K7 -0.00075 -0.00040 0.00131
K8 0.00007 0.00165 -0.00139
K9 0.00000 0.00067 -0.00181
K10 -0.00366 -0.00165 0.00258
K11 -0.00035 0.00050 -0.00263
K12 0.00064 -0.00014 0.00021
Nb1 -0.01516 0.01675 0.00309
Nb2 0.00699 -0.00768 0.00671
Nb3 -0.00217 0.00030 -0.00279
Nb4 -0.00151 0.00122 -0.00362
Ru1 0.00680 0.00281 0.00684
Ru2 -0.01107 -0.01118 -0.01304
Ru3 -0.01330 -0.00909 -0.01108
Ru4 -0.00219 -0.00108 -0.00337
Ta1 0.00799 0.00045 0.01155
Ta2 0.00491 -0.00824 0.00695
Ta3 -0.01710 0.01802 0.00045
Ta4 0.00153 -0.00138 0.00143

K1 moved by -0.00300 0.01470 -0.00002; energy -120568.259971
O1 -0.00043 -0.00594 -0.00280
O2 -0.00116 0.00025 -0.00054
O3 -0.00054 0.00236 0.00081
O4 0.00110 0.00701 0.00232
O5 0.00336 0.00071 -0.00142
O6 -0.00200 0.00498 -0.00271
O7 -0.00076 -0.00130 -0.00037
O8 0.00024 0.00045 -0.00154
O9 -0.00022 0.00117 -0.00007
O10 0.00002 0.00767 0.00244
O11 0.00054 0.00019 -0.00047
O12 0.00216 -0.00280 0.00471
O13 0.00171 -0.00122 -0.00107
O14 -0.00198 0.00014 -0.00006
O15 -0.00266 0.00451 -0.00042
O16 -0.00015 0.00096 -0.00123
O17 -0.00108 0.00226 0.00143
O18 0.00033 0.00107 -0.00017
O19 -0.00057 0.00522 0.00123
O20 -0.00065 0.00027 -0.00125
O21 0.00210 -0.00199 0.00277
O22 -0.00128 -0.00170 -0.00045
O23 0.00038 0.00317 -0.00238
O24 0.00050 0.00300 -0.00051
O25 -0.00232 0.00776 0.00152
O26 0.00056 0.00384 0.00117
O27 -0.00061 0.00067 0.00008
O28 0.00016 -0.00804 -0.00140
O29 0.00052 -0.00132 -0.00059
O30 0.00063 -0.00090 -0.00134
O31 0.00128 0.00081 0.00099
O32 -0.00074 0.00265 0.00025
O33 0.00005 -0.00024 -0.00001
O34 -0.00030 0.00246 0.00054
O35 -0.00146 -0.00182 0.00191
O36 -0.00090 0.00015 -0.00070
K1 0.01824 -0.07957 0.00305
K2 -0.00087 -0.00168 -0.00094
K3 -0.00053 0.00078 -0.00010
K4 -0.00028 0.00391 0.00138
K5 -0.00048 0.00111 -0.00065
K6 0.00020 -0.00031 -0.00173
K7 0.00023 0.00092 0.00121
K8 -0.00081 0.00516 0.00045
K9 -0.00079 -0.00023 -0.00181
K10 0.00003 -0.00198 0.00088
K11 -0.00108 -0.00032 -0.00266
K12 0.00047 0.00013 0.00112
Nb1 -0.02081 0.00961 0.00280
Nb2 0.01138 0.01674 -0.01235
Nb3 -0.00220 0.00059 -0.00225
Nb4 -0.00093 0.00104 -0.00265
Ru1 -0.00011 -0.00575 0.00694
Ru2 0.00738 -0.00539 0.00333
Ru3 0.00552 -0.00420 0.00431
Ru4 -0.00080 0.00141 -0.00340
Ta1 0.00086 -0.00892 0.01156
Ta2 0.00797 0.01719 -0.01090
Ta3 -0.02162 0.01167 0.00015
Ta4 0.00320 0.00161 0.00162

K1 moved by 0.00300 -0.01470 0.00002; energy -120568.259974
O1 -0.00116 0.00430 0.00010
O2 -0.00118 0.00068 -0.00070
O3 0.00216 -0.00385 0.00354
O4 0.00148 -0.00611 0.00029
O5 0.00088 -0.00008 -0.00035
O6 -0.00054 -0.00325 0.00154
O7 -0.00003 0.00099 0.00112
O8 -0.00229 -0.00045 -0.00025
O9 0.00080 -0.00021 0.00144
O10 0.00168 -0.00521 -0.00112
O11 -0.00040 -0.00083 0.00050
O12 0.00107 -0.00041 0.00100
O13 0.00177 0.00043 0.00068
O14 0.00159 0.00198 -0.00247
O15 0.00351 -0.00385 0.00185
O16 -0.00010 0.00295 0.00081
O17 -0.00157 -0.00246 -0.00073
O18 0.00102 0.00005 0.00107
O19 0.00102 -0.00811 -0.00226
O20 -0.00123 -0.00090 -0.00023
O21 -0.00054 -0.00009 0.00000
O22 -0.00055 0.00015 0.00091
O23 0.00006 -0.00327 -0.00052
O24 0.00207 -0.00496 0.00409
O25 -0.00120 -0.00465 -0.00177
O26 0.00354 -0.00269 0.00121
O27 -0.00148 0.00302 -0.00352
O28 -0.00046 0.00189 0.00176
O29 0.00086 -0.00085 -0.00085
O30 0.00194 -0.00232 0.00052
O31 0.00112 -0.00025 0.00003
O32 0.00066 -0.00199 -0.00048
O33 -0.00282 0.00188 -0.00322
O34 -0.00036 0.00111 -0.00060
O35 0.00195 -0.00022 -0.00026
O36 -0.00063 -0.00079 0.00006
K1 -0.01834 0.07933 -0.00409
K2 -0.00089 0.00002 -0.00060
K3 -0.00018 -0.00005 -0.00081
K4 -0.00037 -0.00366 -0.00181
K5 -0.00018 0.00042 -0.00121
K6 -0.00007 0.00003 -0.00084
K7 -0.00046 -0.00052 0.00103
K8 -0.00081 -0.00235 -0.00298
K9 0.00087 0.00003 0.00169
K10 0.00000 -0.00003 0.00114
K11 0.00063 -0.00022 0.00103
K12 0.00026 -0.00025 0.00035
Nb1 0.02166 -0.00981 0.00086
Nb2 -0.00960 -0.01748 0.01491
Nb3 -0.00043 -0.00084 -0.00188
Nb4 0.00019 -0.00048 -0.00260
Ru1 0.00021 0.00772 -0.00921
Ru2 -0.00676 0.00493 -0.00576
Ru3 -0.00888 0.00641 -0.00433
Ru4 -0.00184 -0.00103 -0.00131
Ta1 0.00121 0.00538 -0.00667
Ta2 -0.01101 -0.01851 0.01516
Ta3 0.02034 -0.00940 0.00134
Ta4 0.00184 -0.00126 0.00342

K1 moved by -0.00475 -0.00580 0.01299; energy -120568.259980
O1 -0.00086 0.00185 0.00035
O2 -0.00143 0.00052 -0.00119
O3 0.00136 -0.00285 0.00690
O4 -0.00043 -0.00317 0.00567
O5 0.00234 0.00005 0.00007
O6 -0.00060 -0.00238 0.00488
O7 -0.00052 -0.00026 0.00064
O8 -0.00097 -0.00027 0.00011
O9 0.00016 0.00025 0.00062
O10 0.00027 0.00090 0.00310
O11 0.00258 -0.00023 -0.00189
O12 0.00057 0.00017 0.00035
O13 0.00187 -0.00313 -0.00202
O14 0.00246 0.00254 -0.00261
O15 -0.00072 -0.00009 0.00562
O16 0.00003 -0.00065 -0.00217
O17 -0.00369 -0.00058 0.00491
O18 -0.00035 0.00117 -0.00244
O19 -0.00047 -0.00207 0.00170
O20 0.00216 -0.00036 -0.00316
O21 0.00053 -0.00088 0.00168
O22 -0.00099 -0.00098 0.00051
O23 -0.00440 -0.00184 0.00288
O24 0.00213 -0.00401 0.00764
O25 -0.00273 0.00014 0.00220
O26 -0.00136 -0.00186 0.00524
O27 -0.00180 0.00325 -0.00377
O28 -0.00023 -0.00068 0.00177
O29 0.00044 -0.00109 -0.00119
O30 0.00108 -0.00185 -0.00054
O31 0.00124 0.00027 -0.00021
O32 -0.00481 -0.00140 0.00377
O33 -0.00155 0.00090 -0.00120
O34 -0.00027 0.00160 -0.00095
O35 0.00275 0.00025 -0.00034
O36 -0.00205 0.00027 -0.00364
K1 0.02544 0.03356 -0.06823
K2 -0.00361 -0.00121 -0.00017
K3 -0.00076 0.00050 0.00000
K4 0.00016 0.00016 -0.00087
K5 -0.00068 0.00093 -0.00062
K6 -0.00039 -0.00067 -0.00007
K7 -0.00057 -0.00016 0.00088
K8 -0.00034 0.00141 -0.00201
K9 0.00191 -0.00095 0.00213
K10 -0.00289 -0.00133 0.00159
K11 0.00156 -0.00115 0.00131
K12 0.00078 0.00023 0.00116
Nb1 0.00383 0.00231 -0.00787
Nb2 -0.00543 -0.02270 0.00735
Nb3 -0.00213 0.00011 0.00194
Nb4 -0.00129 0.00118 0.00121
Ru1 -0.00352 0.01032 0.01679
Ru2 0.00263 0.00321 -0.00928
Ru3 0.00124 0.00470 -0.00803
Ru4 -0.00166 -0.00084 0.00011
Ta1 -0.00289 0.00928 0.02514
Ta2 -0.00708 -0.02459 0.00773
Ta3 0.00196 0.00328 -0.00908
Ta4 0.00201 -0.00109 0.00560

K1 moved by 0.00475 0.00580 -0.01299; energy -120568.259992
O1 -0.00074 -0.00347 -0.00304
O2 -0.00090 0.00041 -0.00004
O3 0.00038 0.00123 -0.00252
O4 0.00329 0.00437 -0.00384
O5 0.00189 0.00057 -0.00184
O6 -0.00202 0.00400 -0.00605
O7 -0.00026 -0.00004 0.00013
O8 -0.00105 0.00027 -0.00192
O9 0.00043 0.00070 0.00075
O10 0.00151 0.00149 -0.00177
O11 -0.00244 -0.00041 0.00193
O12 0.00264 -0.00337 0.00535
O13 0.00161 0.00236 0.00163
O14 -0.00284 -0.00040 0.00008
O15 0.00144 0.00085 -0.00420
O16 -0.00028 0.00454 0.00175
O17 0.00103 0.00032 -0.00434
O18 0.00170 -0.00005 0.00335
O19 0.00085 -0.00076 -0.00273
O20 -0.00402 -0.00027 0.00166
O21 0.00105 -0.00121 0.00111
O22 -0.00084 -0.00058 -0.00005
O23 0.00459 0.00223 -0.00591
O24 0.00051 0.00215 -0.00405
O25 -0.00102 0.00274 -0.00182
O26 0.00568 0.00249 -0.00272
O27 -0.00029 0.00043 0.00031
O28 -0.00005 -0.00546 -0.00142
O29 0.00094 -0.00108 -0.00025
O30 0.00148 -0.00137 -0.00029
O31 0.00116 0.00028 0.00124
O32 0.00471 0.00208 -0.00387
O33 -0.00124 0.00074 -0.00206
O34 -0.00040 0.00197 0.00089
O35 -0.00224 -0.00229 0.00198
O36 0.00051 -0.00090 0.00299
K1 -0.02555 -0.03385 0.06723
K2 0.00192 -0.00045 -0.00138
K3 0.00005 0.00024 -0.00092
K4 -0.00084 0.00002 0.00040
K5 0.00003 0.00061 -0.00124
K6 0.00054 0.00039 -0.00250
K7 0.00035 0.00056 0.00136
K8 -0.00129 0.00147 -0.00047
K9 -0.00181 0.00073 -0.00223
K10 0.00287 -0.00069 0.00043
K11 -0.00205 0.00062 -0.00294
K12 -0.00006 -0.00034 0.00031
Nb1 -0.00344 -0.00230 0.01153
Nb2 0.00711 0.02215 -0.00462
Nb3 -0.00050 -0.00036 -0.00604
Nb4 0.00052 -0.00060 -0.00642
Ru1 0.00372 -0.00860 -0.01939
Ru2 -0.00198 -0.00368 0.00688
Ru3 -0.00462 -0.00249 0.00793
Ru4 -0.00096 0.00123 -0.00477
Ta1 0.00486 -0.01252 -0.01981
Ta2 0.00415 0.02305 -0.00367
Ta3 -0.00278 -0.00122 0.01052
Ta4 0.00301 0.00142 -0.00057

K2 moved by 0.01500 0.00000 0.00000; energy -120568.259999
O1 -0.00119 -0.00215 -0.00231
O2 -0.00222 0.00032 0.00039
O3 -0.00014 -0.00064 0.00065
O4 0.00522 -0.00131 0.00138
O5 0.00842 0.00131 -0.00219
O6 0.00285 -0.00105 0.00068
O7 -0.00004 0.00060 0.00092
O8 0.00401 -0.00046 -0.00171
O9 0.00407 -0.00095 -0.00051
O10 0.00518 0.00297 0.00239
O11 0.00486 0.00067 0.00008
O12 0.00208 -0.00164 0.00319
O13 0.00129 -0.00238 -0.00130
O14 0.00038 0.00126 -0.00181
O15 0.00366 0.00213 0.00088
O16 0.00035 0.00244 0.00034
O17 -0.00617 -0.00079 0.00188
O18 -0.00057 0.00091 -0.00126
O19 0.00268 -0.00046 -0.00114
O20 -0.00027 -0.00016 -0.00125
O21 0.00135 -0.00123 0.00174
O22 -0.00087 0.00050 0.00086
O23 -0.00112 -0.00033 -0.00075
O24 0.00010 0.00021 0.00030
O25 -0.00197 0.00145 -0.00024
O26 -0.00212 -0.00034 0.00254
O27 -0.00210 0.00274 -0.00293
O28 0.00018 -0.00204 0.00063
O29 -0.00067 -0.00173 0.00020
O30 0.00192 -0.00190 0.00039
O31 0.00365 0.00056 -0.00041
O32 -0.00080 0.00014 0.00069
O33 0.00302 0.00141 0.00050
O34 -0.00057 0.00169 -0.00011
O35 0.00669 -0.00050 -0.00084
O36 0.00011 -0.00089 0.00077
K1 0.00354 0.00061 -0.00207
K2 -0.07712 -0.00196 -0.00062
K3 -0.00059 0.00043 -0.00004
K4 0.00003 0.00000 -0.00049
K5 -0.00126 0.00063 -0.00085
K6 0.00018 -0.00098 0.00045
K7 -0.00095 -0.00005 0.00134
K8 -0.00016 0.00189 -0.00135
K9 0.00022 0.00006 -0.00047
K10 0.00012 -0.00173 0.00283
K11 0.00341 0.00042 -0.00241
K12 0.00081 -0.00010 0.00039
Nb1 -0.00608 0.00712 -0.00284
Nb2 0.01462 -0.01793 0.00129
Nb3 -0.00774 -0.00222 -0.01107
Nb4 0.00088 0.00161 -0.00207
Ru1 0.01251 0.01122 0.00938
Ru2 0.01239 -0.01493 -0.00190
Ru3 -0.00803 -0.00065 -0.00774
Ru4 -0.00755 0.00597 -0.00681
Ta1 0.00168 -0.00202 0.00216
Ta2 -0.00018 0.00003 0.00316
Ta3 0.01447 0.01297 0.01413
Ta4 0.00355 -0.00076 0.00293

K2 moved by -0.01500 0.00000 0.00000; energy -120568.260025
O1 -0.00040 0.00051 -0.00039
O2 -0.00011 0.00062 -0.00162
O3 0.00196 -0.00104 0.00357
O4 -0.00336 0.00225 0.00105
O5 -0.00414 -0.00066 0.00044
O6 -0.00578 0.00270 -0.00168
O7 -0.00075 -0.00091 -0.00016
O8 -0.00598 0.00043 -0.00009
O9 -0.00326 0.00172 0.00173
O10 -0.00274 -0.00063 -0.00085
O11 -0.00479 -0.00134 -0.00007
O12 0.00113 -0.00157 0.00251
O13 0.00219 0.00162 0.00093
O14 -0.00077 0.00086 -0.00071
O15 -0.00326 -0.00152 0.00066
O16 -0.00060 0.00146 -0.00075
O17 0.00353 0.00061 -0.00114
O18 0.00192 0.00021 0.00217
O19 -0.00228 -0.00240 0.00016
O20 -0.00159 -0.00046 -0.00025
O21 0.00022 -0.00086 0.00104
O22 -0.00096 -0.00203 -0.00039
O23 0.00130 0.00089 -0.00236
O24 0.00264 -0.00191 0.00324
O25 -0.00154 0.00172 -0.00004
O26 0.00644 0.00078 0.00005
O27 0.00001 0.00095 -0.00052
O28 -0.00047 -0.00410 -0.00028
O29 0.00206 -0.00044 -0.00164
O30 0.00064 -0.00132 -0.00122
O31 -0.00124 0.00002 0.00140
O32 0.00069 0.00049 -0.00096
O33 -0.00558 0.00046 -0.00371
O34 -0.00009 0.00187 0.00006
O35 -0.00623 -0.00151 0.00248
O36 -0.00164 0.00026 -0.00142
K1 -0.00368 -0.00087 0.00103
K2 0.07539 0.00012 -0.00100
K3 -0.00012 0.00030 -0.00088
K4 -0.00070 0.00020 0.00003
K5 0.00061 0.00093 -0.00100
K6 -0.00003 0.00071 -0.00302
K7 0.00072 0.00043 0.00089
K8 -0.00147 0.00097 -0.00114
K9 -0.00014 -0.00027 0.00035
K10 -0.00011 -0.00029 -0.00081
K11 -0.00382 -0.00094 0.00076
K12 -0.00008 -0.00002 0.00108
Nb1 0.00663 -0.00713 0.00648
Nb2 -0.01321 0.01730 0.00152
Nb3 0.00503 0.00201 0.00701
Nb4 -0.00165 -0.00104 -0.00316
Ru1 -0.01249 -0.00949 -0.01188
Ru2 -0.01172 0.01413 -0.00059
Ru3 0.00480 0.00291 0.00765
Ru4 0.00485 -0.00566 0.00214
Ta1 0.00037 -0.00145 0.00282
Ta2 -0.00265 -0.00113 0.00083
Ta3 -0.01519 -0.01057 -0.01242
Ta4 0.00147 0.00110 0.00210

K2 moved by -0.00300 0.01470 -0.00002; energy -120568.260007
O1 -0.00116 -0.00206 -0.00213
O2 -0.00079 0.00103 -0.00114
O3 0.00062 -0.00033 0.00177
O4 0.00041 0.00678 0.00293
O5 0.00267 0.00298 -0.00038
O6 -0.00415 0.00467 -0.00168
O7 -0.00041 -0.00092 -0.00044
O8 -0.00033 0.00408 -0.00239
O9 -0.00167 0.00367 0.00172
O10 -0.00048 0.00575 0.00138
O11 -0.00013 0.00213 0.00094
O12 0.00148 -0.00114 0.00255
O13 0.00138 -0.00185 -0.00109
O14 -0.00030 0.00083 -0.00114
O15 0.00016 0.00469 -0.00108
O16 -0.00006 0.00087 -0.00121
O17 -0.00011 0.00019 -0.00025
O18 -0.00004 0.00129 -0.00060
O19 -0.00003 0.00492 0.00071
O20 -0.00097 -0.00057 -0.00064
O21 0.00121 -0.00201 0.00285
O22 -0.00064 -0.00577 -0.00130
O23 -0.00110 -0.00035 -0.00061
O24 0.00263 -0.00188 0.00323
O25 -0.00167 0.00220 0.00043
O26 0.00307 0.00072 0.00084
O27 0.00003 0.00098 -0.00056
O28 0.00016 -0.00749 -0.00113
O29 -0.00123 -0.00194 0.00043
O30 0.00088 -0.00105 -0.00120
O31 0.00123 0.00520 0.00048
O32 0.00062 0.00081 -0.00067
O33 -0.00027 0.00439 -0.00149
O34 -0.00032 0.00247 0.00048
O35 -0.00242 0.00297 0.00063
O36 -0.00014 -0.00151 0.00147
K1 -0.00011 -0.00099 -0.00076
K2 0.01345 -0.07515 -0.00134
K3 -0.00022 0.00058 -0.00005
K4 -0.00051 0.00045 0.00003
K5 -0.00039 0.00442 0.00063
K6 -0.00079 -0.00021 -0.00303
K7 -0.00012 0.00390 0.00268
K8 -0.00048 0.00217 -0.00113
K9 0.00015 -0.00033 -0.00050
K10 -0.00071 -0.00104 -0.00080
K11 -0.00018 -0.00123 -0.00088
K12 0.00024 0.00037 0.00108
Nb1 0.00850 0.01626 -0.01113
Nb2 -0.01939 0.00987 0.00160
Nb3 -0.00213 -0.00677 0.00697
Nb4 0.00070 0.00178 -0.00319
Ru1 0.00696 -0.00385 0.00322
Ru2 -0.01605 0.00876 -0.00053
Ru3 -0.00217 -0.00556 0.00770
Ru4 0.00633 0.01473 -0.01323
Ta1 -0.00013 -0.00087 0.00197
Ta2 -0.00106 0.00074 0.00078
Ta3 0.00790 -0.00360 0.00546
Ta4 0.00208 0.00078 0.00277

K2 moved by 0.00300 -0.01470 0.00002; energy -120568.260026
O1 -0.00044 0.00043 -0.00057
O2 -0.00155 -0.00010 -0.00010
O3 0.00121 -0.00134 0.00246
O4 0.00212 -0.00590 -0.00029
O5 0.00157 -0.00234 -0.00134
O6 0.00122 -0.00301 0.00067
O7 -0.00038 0.00061 0.00120
O8 -0.00148 -0.00475 0.00082
O9 0.00248 -0.00289 -0.00051
O10 0.00228 -0.00339 -0.00006
O11 0.00025 -0.00279 -0.00094
O12 0.00174 -0.00207 0.00316
O13 0.00210 0.00106 0.00070
O14 -0.00010 0.00130 -0.00138
O15 0.00027 -0.00412 0.00270
O16 -0.00019 0.00303 0.00079
O17 -0.00254 -0.00038 0.00100
O18 0.00139 -0.00017 0.00150
O19 0.00042 -0.00782 -0.00170
O20 -0.00091 -0.00006 -0.00084
O21 0.00036 -0.00007 -0.00009
O22 -0.00120 0.00423 0.00177
O23 0.00131 0.00090 -0.00250
O24 0.00010 0.00018 0.00032
O25 -0.00184 0.00097 -0.00070
O26 0.00127 -0.00024 0.00175
O27 -0.00211 0.00271 -0.00289
O28 -0.00043 0.00134 0.00148
O29 0.00261 -0.00022 -0.00187
O30 0.00168 -0.00217 0.00038
O31 0.00119 -0.00458 0.00052
O32 -0.00073 -0.00018 0.00040
O33 -0.00233 -0.00249 -0.00178
O34 -0.00035 0.00111 -0.00054
O35 0.00267 -0.00435 0.00082
O36 -0.00140 0.00088 -0.00211
K1 0.00005 0.00076 -0.00033
K2 -0.01501 0.07354 -0.00027
K3 -0.00049 0.00015 -0.00087
K4 -0.00016 -0.00025 -0.00049
K5 -0.00028 -0.00294 -0.00252
K6 0.00092 -0.00007 0.00046
K7 -0.00010 -0.00344 -0.00040
K8 -0.00114 0.00069 -0.00137
K9 -0.00007 0.00012 0.00037
K10 0.00073 -0.00098 0.00283
K11 -0.00029 0.00069 -0.00072
K12 0.00049 -0.00049 0.00039
Nb1 -0.00823 -0.01658 0.01505
Nb2 0.02059 -0.01073 0.00122
Nb3 -0.00055 0.00659 -0.01106
Nb4 -0.00145 -0.00122 -0.00206
Ru1 -0.00675 0.00584 -0.00554
Ru2 0.01688 -0.00936 -0.00193
Ru3 -0.00109 0.00778 -0.00778
Ru4 -0.00881 -0.01421 0.00835
Ta1 0.00216 -0.00259 0.00296
Ta2 -0.00177 -0.00184 0.00322
Ta3 -0.00885 0.00567 -0.00399
Ta4 0.00296 -0.00043 0.00227

K2 moved by -0.00475 -0.00580 0.01299; energy -120568.260006
O1 -0.00093 -0.00096 -0.00085
O2 0.00138 0.00040 -0.00256
O3 0.00064 -0.00098 0.00194
O4 0.00067 -0.00022 0.00349
O5 0.00001 -0.00028 0.00342
O6 -0.00204 0.00003 0.00424
O7 -0.00025 -0.00302 -0.00151
O8 -0.00567 -0.00262 0.00355
O9 0.00017 -0.00069 0.00614
O10 0.00021 0.00126 0.00319
O11 -0.00383 -0.00143 0.00467
O12 0.00077 -0.00120 0.00041
O13 0.00168 -0.00035 0.00004
O14 -0.00065 0.00100 -0.00165
O15 0.00045 -0.00309 0.00603
O16 0.00003 -0.00008 -0.00180
O17 -0.00127 -0.00030 0.00120
O18 0.00048 0.00032 0.00029
O19 -0.00156 -0.00489 0.00391
O20 -0.00118 -0.00024 -0.00134
O21 0.00008 0.00018 -0.00023
O22 -0.00096 0.00217 0.00179
O23 0.00214 0.00144 -0.00245
O24 0.00160 -0.00104 0.00279
O25 -0.00167 0.00166 -0.00089
O26 0.00275 0.00003 0.00220
O27 -0.00121 0.00197 -0.00142
O28 -0.00031 -0.00095 0.00172
O29 0.00327 0.00016 -0.00213
O30 0.00008 -0.00080 -0.00370
O31 -0.00031 0.00047 0.00561
O32 0.00287 0.00051 -0.00226
O33 -0.00224 -0.00191 0.00195
O34 -0.00027 0.00153 -0.00096
O35 -0.00235 -0.00347 0.00433
O36 -0.00177 0.00131 -0.00276
K1 -0.00292 -0.00052 0.00003
K2 0.02386 0.02851 -0.06749
K3 0.00012 0.00069 0.00001
K4 -0.00074 0.00027 0.00006
K5 0.00018 0.00078 -0.00151
K6 0.00188 -0.00101 0.00088
K7 0.00037 0.00036 0.00027
K8 -0.00133 0.00105 -0.00148
K9 -0.00041 -0.00058 0.00106
K10 0.00186 -0.00203 0.00308
K11 -0.00301 -0.00054 -0.00007
K12 -0.00002 -0.00001 0.00122
Nb1 -0.00411 -0.02241 0.00701
Nb2 0.00363 0.00200 -0.00811
Nb3 -0.00603 0.00939 0.01878
Nb4 -0.00098 -0.00112 0.00077
Ru1 0.00249 0.00412 -0.00878
Ru2 0.00281 0.00126 -0.01002
Ru3 -0.00578 0.00994 0.01756
Ru4 -0.00498 -0.01865 0.00202
Ta1 0.00006 -0.00179 0.00663
Ta2 -0.00195 -0.00140 0.00371
Ta3 0.00231 0.00437 -0.00808
Ta4 0.00190 0.00140 0.00605

K2 moved by 0.00475 0.00580 -0.01299; energy -120568.260008
O1 -0.00067 -0.00067 -0.00185
O2 -0.00373 0.00054 0.00133
O3 0.00119 -0.00070 0.00229
O4 0.00194 0.00104 -0.00084
O5 0.00422 0.00097 -0.00501
O6 -0.00076 0.00152 -0.00524
O7 -0.00054 0.00269 0.00226
O8 0.00365 0.00246 -0.00528
O9 0.00053 0.00156 -0.00491
O10 0.00150 0.00114 -0.00188
O11 0.00394 0.00073 -0.00481
O12 0.00245 -0.00201 0.00531
O13 0.00179 -0.00043 -0.00043
O14 0.00026 0.00113 -0.00088
O15 0.00008 0.00377 -0.00441
O16 -0.00028 0.00398 0.00137
O17 -0.00136 0.00011 -0.00046
O18 0.00086 0.00080 0.00061
O19 0.00170 0.00171 -0.00419
O20 -0.00068 -0.00039 -0.00015
O21 0.00149 -0.00226 0.00300
O22 -0.00087 -0.00373 -0.00133
O23 -0.00194 -0.00087 -0.00066
O24 0.00114 -0.00066 0.00076
O25 -0.00184 0.00151 0.00061
O26 0.00157 0.00044 0.00040
O27 -0.00088 0.00173 -0.00204
O28 0.00003 -0.00519 -0.00136
O29 -0.00188 -0.00233 0.00068
O30 0.00247 -0.00242 0.00286
O31 0.00298 0.00041 -0.00532
O32 -0.00297 0.00012 0.00199
O33 -0.00045 0.00371 -0.00523
O34 -0.00039 0.00203 0.00089
O35 0.00285 0.00159 -0.00276
O36 0.00023 -0.00194 0.00212
K1 0.00280 0.00028 -0.00111
K2 -0.02559 -0.02992 0.06604
K3 -0.00083 0.00005 -0.00092
K4 0.00007 -0.00006 -0.00052
K5 -0.00084 0.00078 -0.00034
K6 -0.00177 0.00074 -0.00347
K7 -0.00060 0.00003 0.00195
K8 -0.00029 0.00182 -0.00101
K9 0.00049 0.00037 -0.00119
K10 -0.00181 0.00000 -0.00104
K11 0.00259 0.00001 -0.00154
K12 0.00075 -0.00011 0.00025
Nb1 0.00451 0.02190 -0.00329
Nb2 -0.00195 -0.00308 0.01090
Nb3 0.00347 -0.00986 -0.02327
Nb4 0.00024 0.00169 -0.00597
Ru1 -0.00227 -0.00214 0.00653
Ru2 -0.00233 -0.00171 0.00756
Ru3 0.00243 -0.00747 -0.01733
Ru4 0.00240 0.01934 -0.00674
Ta1 0.00196 -0.00166 -0.00166
Ta2 -0.00090 0.00030 0.00027
Ta3 -0.00331 -0.00228 0.00947
Ta4 0.00315 -0.00106 -0.00100

K3 moved by 0.01500 0.00000 0.00000; energy -120568.259996
O1 0.00186 -0.00065 -0.00112
O2 -0.00637 -0.00034 0.00086
O3 0.00421 -0.00148 0.00366
O4 0.00167 0.00101 0.00173
O5 0.00759 0.00116 -0.00147
O6 -0.00284 0.00128 -0.00282
O7 0.00372 -0.00238 0.00039
O8 -0.00028 0.00014 -0.00151
O9 -0.00110 0.00086 -0.00154
O10 0.00132 0.00163 0.00113
O11 0.00666 0.00072 -0.00171
O12 0.00457 -0.00190 0.00364
O13 0.00426 0.00069 -0.00082
O14 0.00606 0.00159 -0.00279
O15 0.00093 0.00020 0.00139
O16 0.00283 0.00097 -0.00048
O17 -0.00188 -0.00023 0.00108
O18 0.00503 -0.00140 0.00211
O19 -0.00016 -0.00385 -0.00187
O20 0.00556 0.00021 -0.00236
O21 -0.00033 -0.00018 0.00021
O22 -0.00110 -0.00098 0.00008
O23 -0.00136 -0.00048 -0.00054
O24 0.00207 -0.00125 0.00238
O25 -0.00168 0.00283 0.00054
O26 0.00103 0.00003 0.00239
O27 -0.00048 0.00170 -0.00145
O28 -0.00036 -0.00324 -0.00001
O29 -0.00051 -0.00164 0.00014
O30 0.00501 -0.00006 0.00020
O31 0.00082 -0.00165 -0.00075
O32 -0.00545 -0.00040 0.00160
O33 -0.00086 0.00076 -0.00117
O34 -0.00016 0.00306 0.00064
O35 0.00087 -0.00080 0.00023
O36 -0.00222 0.00088 -0.00193
K1 0.00049 -0.00019 -0.00085
K2 -0.00111 -0.00074 -0.00027
K3 -0.07801 0.00250 0.00010
K4 0.00333 0.00073 -0.00190
K5 -0.00022 0.00000 0.00094
K6 -0.00083 -0.00034 -0.00109
K7 -0.00008 -0.00058 0.00281
K8 -0.00061 0.00161 -0.00163
K9 0.00071 0.00053 -0.00024
K10 -0.00099 -0.00126 0.00109
K11 0.00016 -0.00035 -0.00106
K12 0.00400 0.00060 -0.00091
Nb1 0.00123 0.00157 0.00289
Nb2 0.00205 -0.00144 0.00235
Nb3 0.01324 0.01289 0.01314
Nb4 -0.00700 0.00749 -0.00783
Ru1 -0.00670 -0.00082 -0.00889
Ru2 0.00107 -0.00078 -0.00071
Ru3 0.01039 0.01194 0.01140
Ru4 -0.00030 0.00100 -0.00128
Ta1 0.01749 -0.01956 0.00232
Ta2 -0.00803 0.00681 -0.00331
Ta3 -0.00757 -0.00104 -0.00870
Ta4 0.01833 -0.01739 0.00156

K3 moved by -0.01500 0.00000 0.00000; energy -120568.260006
O1 -0.00343 -0.00097 -0.00163
O2 0.00403 0.00125 -0.00211
O3 -0.00217 -0.00034 0.00044
O4 0.00090 -0.00016 0.00091
O5 -0.00342 -0.00057 -0.00032
O6 0.00013 0.00019 0.00168
O7 -0.00524 0.00219 0.00015
O8 -0.00176 -0.00014 -0.00028
O9 0.00169 0.00009 0.00289
O10 0.00042 0.00078 0.00020
O11 -0.00647 -0.00134 0.00176
O12 -0.00113 -0.00112 0.00212
O13 -0.00079 -0.00149 0.00047
O14 -0.00652 0.00057 0.00026
O15 -0.00031 0.00064 0.00020
O16 -0.00240 0.00285 0.00025
O17 -0.00077 0.00005 -0.00033
O18 -0.00391 0.00270 -0.00106
O19 0.00057 0.00102 0.00086
O20 -0.00738 -0.00088 0.00087
O21 0.00190 -0.00191 0.00257
O22 -0.00074 -0.00057 0.00038
O23 0.00158 0.00104 -0.00257
O24 0.00066 -0.00045 0.00116
O25 -0.00182 0.00036 -0.00081
O26 0.00332 0.00043 0.00020
O27 -0.00160 0.00199 -0.00200
O28 0.00008 -0.00291 0.00037
O29 0.00188 -0.00052 -0.00159
O30 -0.00268 -0.00341 -0.00105
O31 0.00159 0.00220 0.00178
O32 0.00534 0.00105 -0.00186
O33 -0.00193 0.00088 -0.00208
O34 -0.00051 0.00050 -0.00070
O35 -0.00038 -0.00124 0.00142
O36 0.00069 -0.00150 0.00128
K1 -0.00057 -0.00005 -0.00024
K2 -0.00063 -0.00092 -0.00127
K3 0.07735 -0.00184 -0.00108
K4 -0.00395 -0.00052 0.00139
K5 -0.00045 0.00153 -0.00280
K6 0.00096 0.00005 -0.00149
K7 -0.00014 0.00099 -0.00058
K8 -0.00100 0.00125 -0.00086
K9 -0.00063 -0.00074 0.00011
K10 0.00100 -0.00074 0.00095
K11 -0.00061 -0.00018 -0.00056
K12 -0.00332 -0.00073 0.00242
Nb1 -0.00077 -0.00166 0.00077
Nb2 -0.00048 0.00047 0.00045
Nb3 -0.01570 -0.01290 -0.01704
Nb4 0.00635 -0.00687 0.00258
Ru1 0.00691 0.00270 0.00650
Ru2 -0.00050 0.00024 -0.00173
Ru3 -0.01381 -0.00983 -0.01161
Ru4 -0.00232 -0.00063 -0.00341
Ta1 -0.01529 0.01575 0.00262
Ta2 0.00511 -0.00798 0.00732
Ta3 0.00660 0.00325 0.01024
Ta4 -0.01348 0.01811 0.00348

K3 moved by -0.00300 0.01470 -0.00002; energy -120568.259983
O1 -0.00139 0.00539 0.00041
O2 0.00011 0.00099 -0.00137
O3 -0.00034 0.00210 0.00037
O4 0.00126 -0.00037 0.00046
O5 0.00151 0.00270 -0.00036
O6 -0.00203 0.00147 -0.00152
O7 -0.00131 0.00663 0.00209
O8 -0.00090 -0.00021 -0.00086
O9 -0.00006 0.00100 0.00024
O10 0.00088 0.00019 -0.00035
O11 0.00067 0.00230 0.00022
O12 0.00012 0.00172 0.00067
O13 0.00142 0.00613 0.00102
O14 -0.00091 0.00423 -0.00166
O15 -0.00002 0.00097 0.00008
O16 -0.00076 0.00883 0.00163
O17 -0.00076 0.00040 -0.00012
O18 -0.00220 0.00479 -0.00119
O19 -0.00013 -0.00271 -0.00134
O20 -0.00221 0.00247 -0.00073
O21 0.00218 -0.00204 0.00282
O22 -0.00083 -0.00019 0.00074
O23 -0.00182 -0.00066 -0.00035
O24 0.00201 -0.00226 0.00400
O25 -0.00141 -0.00387 -0.00174
O26 0.00243 0.00083 0.00080
O27 -0.00059 0.00068 0.00011
O28 -0.00011 -0.00232 0.00077
O29 -0.00104 -0.00184 0.00043
O30 0.00086 0.00285 -0.00251
O31 0.00086 -0.00111 -0.00042
O32 0.00130 0.00071 -0.00075
O33 -0.00151 0.00127 -0.00196
O34 0.00001 -0.00320 -0.00157
O35 0.00005 -0.00126 0.00099
O36 0.00076 -0.00143 0.00142
K1 -0.00022 0.00030 -0.00019
K2 -0.00076 -0.00062 -0.00039
K3 0.01737 -0.07869 0.00245
K4 -0.00030 -0.00091 -0.00036
K5 -0.00111 0.00068 -0.00275
K6 0.00003 0.00364 0.00042
K7 -0.00096 0.00006 -0.00066
K8 -0.00067 0.00127 -0.00170
K9 0.00041 0.00066 0.00003
K10 0.00003 0.00279 0.00266
K11 -0.00039 0.00009 -0.00053
K12 0.00031 -0.00093 0.00056
Nb1 0.00092 0.00141 0.00102
Nb2 0.00028 0.00023 0.00132
Nb3 0.00720 -0.00567 0.00389
Nb4 0.01026 0.01731 -0.01652
Ru1 -0.00041 -0.00589 0.00677
Ru2 -0.00076 0.00049 -0.00171
Ru3 0.00558 -0.00411 0.00448
Ru4 -0.00086 0.00146 -0.00353
Ta1 -0.01968 0.00916 0.00235
Ta2 0.00816 0.01702 -0.01165
Ta3 -0.00068 -0.00590 0.01020
Ta4 -0.01983 0.01097 0.00343

K3 moved by 0.00300 -0.01470 0.00002; energy -120568.259970
O1 -0.00020 -0.00697 -0.00313
O2 -0.00244 -0.00005 0.00012
O3 0.00235 -0.00394 0.00374
O4 0.00131 0.00122 0.00218
O5 0.00269 -0.00210 -0.00145
O6 -0.00069 0.00001 0.00038
O7 0.00048 -0.00691 -0.00133
O8 -0.00114 0.00021 -0.00092
O9 0.00066 -0.00004 0.00114
O10 0.00087 0.00221 0.00167
O11 -0.00052 -0.00292 -0.00013
O12 0.00325 -0.00469 0.00502
O13 0.00204 -0.00696 -0.00138
O14 0.00029 -0.00144 -0.00107
O15 0.00064 -0.00013 0.00151
O16 0.00055 -0.00497 -0.00205
O17 -0.00188 -0.00059 0.00086
O18 0.00333 -0.00348 0.00224
O19 0.00055 -0.00014 0.00032
O20 0.00057 -0.00378 -0.00054
O21 -0.00060 -0.00004 -0.00004
O22 -0.00101 -0.00135 -0.00027
O23 0.00202 0.00122 -0.00276
O24 0.00072 0.00055 -0.00044
O25 -0.00211 0.00704 0.00148
O26 0.00191 -0.00036 0.00179
O27 -0.00149 0.00301 -0.00358
O28 -0.00018 -0.00382 -0.00042
O29 0.00244 -0.00033 -0.00188
O30 0.00152 -0.00635 0.00172
O31 0.00153 0.00167 0.00145
O32 -0.00141 -0.00008 0.00049
O33 -0.00127 0.00037 -0.00129
O34 -0.00066 0.00677 0.00150
O35 0.00045 -0.00079 0.00066
O36 -0.00231 0.00080 -0.00207
K1 0.00014 -0.00054 -0.00090
K2 -0.00098 -0.00104 -0.00116
K3 -0.01796 0.07946 -0.00343
K4 -0.00038 0.00110 -0.00010
K5 0.00045 0.00086 0.00090
K6 0.00011 -0.00386 -0.00295
K7 0.00073 0.00033 0.00289
K8 -0.00094 0.00159 -0.00079
K9 -0.00033 -0.00087 -0.00016
K10 -0.00003 -0.00486 -0.00067
K11 -0.00006 -0.00062 -0.00108
K12 0.00043 0.00082 0.00090
Nb1 -0.00046 -0.00149 0.00264
Nb2 0.00130 -0.00121 0.00151
Nb3 -0.00988 0.00534 -0.00805
Nb4 -0.01121 -0.01699 0.01155
Ru1 0.00061 0.00774 -0.00917
Ru2 0.00132 -0.00102 -0.00076
Ru3 -0.00882 0.00649 -0.00448
Ru4 -0.00177 -0.00109 -0.00115
Ta1 0.02207 -0.01272 0.00259
Ta2 -0.01081 -0.01791 0.01541
Ta3 -0.00027 0.00814 -0.00866
Ta4 0.02446 -0.01049 0.00161

K3 moved by -0.00475 -0.00580 0.01299; energy -120568.260003
O1 -0.00149 -0.00189 -0.00014
O2 -0.00056 0.00026 0.00032
O3 0.00141 -0.00293 0.00648
O4 0.00143 -0.00233 -0.00052
O5 -0.00237 -0.00125 0.00318
O6 -0.00157 0.00049 -0.00071
O7 -0.00103 -0.00093 0.00259
O8 -0.00088 0.00015 -0.00156
O9 0.00013 0.00028 0.00068
O10 0.00100 -0.00154 -0.00128
O11 -0.00200 -0.00102 0.00404
O12 0.00275 -0.00388 0.00857
O13 0.00000 -0.00436 0.00440
O14 -0.00415 -0.00062 0.00275
O15 -0.00079 0.00110 -0.00225
O16 -0.00080 0.00115 0.00241
O17 0.00156 0.00010 -0.00166
O18 -0.00031 0.00000 0.00510
O19 0.00009 -0.00160 -0.00031
O20 -0.00459 -0.00250 0.00335
O21 0.00043 -0.00081 0.00152
O22 -0.00089 -0.00083 -0.00044
O23 0.00297 0.00179 -0.00308
O24 0.00012 0.00117 -0.00119
O25 -0.00179 0.00428 0.00153
O26 0.00514 0.00013 -0.00108
O27 -0.00180 0.00324 -0.00373
O28 -0.00010 -0.00322 -0.00073
O29 0.00319 0.00015 -0.00192
O30 0.00159 -0.00530 0.00504
O31 0.00111 0.00023 0.00095
O32 0.00020 0.00005 0.00080
O33 -0.00258 0.00140 -0.00474
O34 -0.00044 0.00416 0.00156
O35 -0.00003 -0.00102 0.00038
O36 -0.00092 -0.00025 0.00013
K1 -0.00043 0.00001 -0.00007
K2 -0.00045 -0.00051 -0.00033
K3 0.02394 0.03340 -0.06528
K4 -0.00315 -0.00019 0.00041
K5 0.00145 -0.00012 0.00111
K6 0.00058 -0.00017 -0.00211
K7 0.00171 -0.00065 0.00331
K8 -0.00127 0.00091 -0.00006
K9 -0.00046 -0.00052 -0.00028
K10 0.00052 -0.00095 0.00041
K11 -0.00060 -0.00011 -0.00053
K12 -0.00245 -0.00044 0.00138
Nb1 -0.00041 -0.00140 0.00521
Nb2 0.00006 0.00041 0.00512
Nb3 0.00055 0.00369 -0.01122
Nb4 -0.00680 -0.02248 0.00372
Ru1 -0.00429 0.00981 0.01656
Ru2 -0.00066 -0.00014 0.00244
Ru3 0.00126 0.00492 -0.00793
Ru4 -0.00174 -0.00092 -0.00005
Ta1 0.00362 0.00065 -0.00717
Ta2 -0.00669 -0.02367 0.00899
Ta3 -0.00440 0.01223 0.02313
Ta4 0.00603 0.00238 -0.00719

K3 moved by 0.00475 0.00580 -0.01299; energy -120568.260016
O1 0.00012 0.00053 -0.00320
O2 -0.00178 0.00067 -0.00155
O3 0.00050 0.00120 -0.00240
O4 0.00113 0.00315 0.00315
O5 0.00658 0.00182 -0.00513
O6 -0.00115 0.00099 -0.00043
O7 0.00028 0.00060 -0.00182
O8 -0.00115 -0.00015 -0.00024
O9 0.00047 0.00067 0.00071
O10 0.00075 0.00395 0.00260
O11 0.00214 0.00045 -0.00383
O12 0.00055 0.00081 -0.00291
O13 0.00320 0.00322 -0.00401
O14 0.00376 0.00292 -0.00537
O15 0.00141 -0.00026 0.00382
O16 0.00052 0.00276 -0.00283
O17 -0.00420 -0.00029 0.00240
O18 0.00157 0.00119 -0.00404
O19 0.00033 -0.00125 -0.00072
O20 0.00274 0.00170 -0.00477
O21 0.00113 -0.00127 0.00125
O22 -0.00095 -0.00071 0.00091
O23 -0.00279 -0.00124 -0.00003
O24 0.00262 -0.00288 0.00473
O25 -0.00172 -0.00112 -0.00181
O26 -0.00084 0.00034 0.00368
O27 -0.00029 0.00046 0.00028
O28 -0.00018 -0.00292 0.00109
O29 -0.00181 -0.00230 0.00048
O30 0.00086 0.00192 -0.00583
O31 0.00129 0.00034 0.00009
O32 -0.00030 0.00058 -0.00107
O33 -0.00020 0.00025 0.00151
O34 -0.00022 -0.00060 -0.00162
O35 0.00054 -0.00101 0.00127
O36 -0.00061 -0.00039 -0.00076
K1 0.00034 -0.00025 -0.00101
K2 -0.00128 -0.00115 -0.00122
K3 -0.02460 -0.03251 0.06434
K4 0.00251 0.00039 -0.00087
K5 -0.00208 0.00165 -0.00296
K6 -0.00044 -0.00013 -0.00047
K7 -0.00196 0.00107 -0.00109
K8 -0.00035 0.00196 -0.00243
K9 0.00053 0.00031 0.00015
K10 -0.00050 -0.00105 0.00162
K11 0.00013 -0.00042 -0.00108
K12 0.00313 0.00032 0.00009
Nb1 0.00090 0.00133 -0.00156
Nb2 0.00154 -0.00140 -0.00232
Nb3 -0.00328 -0.00401 0.00703
Nb4 0.00596 0.02261 -0.00886
Ru1 0.00438 -0.00772 -0.01862
Ru2 0.00122 -0.00041 -0.00492
Ru3 -0.00448 -0.00256 0.00798
Ru4 -0.00090 0.00130 -0.00464
Ta1 -0.00168 -0.00401 0.01215
Ta2 0.00392 0.02300 -0.00508
Ta3 0.00356 -0.01029 -0.02203
Ta4 -0.00090 -0.00213 0.01222

K4 moved by 0.01500 0.00000 0.00000; energy -120568.260004
O1 0.00108 -0.00100 -0.00156
O2 0.00547 0.00136 -0.00235
O3 0.00401 -0.00131 0.00332
O4 0.00177 0.00081 0.00176
O5 -0.00337 -0.00052 0.00078
O6 0.00268 -0.00086 -0.00106
O7 0.00473 0.00106 0.00217
O8 -0.00251 -0.00059 0.00015
O9 0.00082 0.00040 0.00126
O10 0.00033 -0.00068 -0.00049
O11 -0.00104 -0.00057 0.00109
O12 0.00487 -0.00224 0.00534
O13 0.00152 -0.00048 -0.00034
O14 -0.00536 0.00048 0.00028
O15 0.00102 0.00009 0.00144
O16 0.00251 0.00231 0.00007
O17 -0.00090 0.00006 -0.00007
O18 -0.00062 0.00090 -0.00140
O19 0.00040 0.00042 0.00044
O20 -0.00238 -0.00100 0.00026
O21 0.00438 -0.00123 0.00315
O22 -0.00111 -0.00099 0.00009
O23 0.00709 0.00128 -0.00341
O24 -0.00011 0.00051 -0.00004
O25 -0.00148 0.00302 0.00060
O26 0.00848 0.00098 -0.00045
O27 -0.00061 0.00187 -0.00149
O28 0.00245 -0.00274 0.00018
O29 0.00129 -0.00091 -0.00131
O30 -0.00019 -0.00037 -0.00233
O31 0.00162 0.00081 0.00104
O32 0.00576 -0.00015 -0.00107
O33 -0.00285 0.00115 -0.00362
O34 -0.00081 0.00023 -0.00113
O35 -0.00069 -0.00122 0.00177
O36 -0.00002 -0.00069 0.00031
K1 -0.00103 -0.00026 -0.00039
K2 -0.00050 -0.00093 -0.00115
K3 0.00327 0.00114 -0.00203
K4 -0.07700 -0.00189 -0.00111
K5 -0.00014 0.00094 -0.00134
K6 0.00048 -0.00026 -0.00162
K7 0.00362 0.00094 -0.00052
K8 -0.00073 0.00064 0.00054
K9 -0.00094 -0.00044 0.00011
K10 0.00082 -0.00051 0.00092
K11 -0.00038 -0.00018 -0.00037
K12 0.00041 -0.00075 0.00249
Nb1 -0.00682 0.00654 -0.00378
Nb2 -0.00609 -0.00273 -0.00770
Nb3 -0.00816 -0.00223 -0.01219
Nb4 0.00118 0.00084 -0.00103
Ru1 0.00095 0.00056 -0.00095
Ru2 0.00158 0.00048 -0.00023
Ru3 0.01072 -0.01459 -0.00055
Ru4 -0.00051 -0.00032 -0.00201
Ta1 -0.00621 0.00576 -0.00312
Ta2 0.01330 -0.01886 0.00204
Ta3 0.01575 0.01392 0.01432
Ta4 0.01818 0.01202 0.01635

K4 moved by -0.01500 0.00000 0.00000; energy -120568.260014
O1 -0.00334 -0.00056 -0.00134
O2 -0.00776 -0.00041 0.00113
O3 -0.00240 -0.00056 0.00087
O4 0.00081 0.00002 0.00087
O5 0.00761 0.00116 -0.00255
O6 -0.00517 0.00215 -0.00024
O7 -0.00476 -0.00146 -0.00118
O8 0.00048 0.00059 -0.00194
O9 -0.00022 0.00056 0.00013
O10 0.00141 0.00310 0.00183
O11 0.00117 -0.00007 -0.00106
O12 -0.00185 -0.00082 0.00050
O13 0.00196 -0.00030 -0.00005
O14 0.00496 0.00163 -0.00281
O15 -0.00040 0.00076 0.00013
O16 -0.00279 0.00157 -0.00044
O17 -0.00174 -0.00025 0.00081
O18 0.00196 0.00022 0.00229
O19 0.00002 -0.00325 -0.00146
O20 0.00049 0.00037 -0.00175
O21 -0.00259 -0.00065 -0.00034
O22 -0.00073 -0.00055 0.00038
O23 -0.00694 -0.00069 0.00030
O24 0.00284 -0.00223 0.00360
O25 -0.00203 0.00014 -0.00088
O26 -0.00420 -0.00054 0.00302
O27 -0.00148 0.00182 -0.00197
O28 -0.00271 -0.00339 0.00014
O29 0.00010 -0.00126 -0.00014
O30 0.00275 -0.00285 0.00150
O31 0.00078 -0.00024 -0.00001
O32 -0.00581 0.00074 0.00079
O33 0.00007 0.00049 0.00040
O34 0.00015 0.00334 0.00107
O35 0.00120 -0.00082 -0.00012
O36 -0.00151 0.00005 -0.00094
K1 0.00095 0.00005 -0.00069
K2 -0.00124 -0.00073 -0.00040
K3 -0.00402 -0.00043 0.00115
K4 0.07627 0.00206 0.00063
K5 -0.00052 0.00060 -0.00052
K6 -0.00035 -0.00001 -0.00094
K7 -0.00380 -0.00052 0.00272
K8 -0.00087 0.00223 -0.00304
K9 0.00102 0.00021 -0.00025
K10 -0.00081 -0.00151 0.00110
K11 -0.00007 -0.00035 -0.00125
K12 0.00031 0.00063 -0.00101
Nb1 0.00721 -0.00671 0.00747
Nb2 0.00758 0.00180 0.01057
Nb3 0.00560 0.00196 0.00798
Nb4 -0.00191 -0.00029 -0.00419
Ru1 -0.00080 0.00135 -0.00137
Ru2 -0.00104 -0.00102 -0.00223
Ru3 -0.01390 0.01661 0.00052
Ru4 -0.00213 0.00069 -0.00269
Ta1 0.00831 -0.00916 0.00806
Ta2 -0.01631 0.01810 0.00197
Ta3 -0.01683 -0.01198 -0.01308
Ta4 -0.01297 -0.01142 -0.01106

K4 moved by -0.00300 0.01470 -0.00002; energy -120568.260015
O1 -0.00128 0.00574 0.00027
O2 -0.00138 0.00314 -0.00077
O3 0.00001 0.00216 0.00081
O4 0.00129 -0.00059 0.00035
O5 0.00375 0.00084 -0.00180
O6 -0.00347 0.00416 -0.00024
O7 -0.00199 0.00535 0.00130
O8 -0.00276 -0.00090 0.00025
O9 0.00014 0.00094 0.00020
O10 0.00058 -0.00032 -0.00036
O11 0.00045 0.00018 -0.00047
O12 0.00012 0.00158 0.00054
O13 0.00179 0.00025 0.00041
O14 0.00119 0.00157 -0.00202
O15 0.00096 -0.00097 0.00285
O16 -0.00057 0.00863 0.00161
O17 -0.00150 -0.00032 0.00053
O18 0.00019 0.00118 -0.00010
O19 0.00048 -0.00724 -0.00230
O20 -0.00241 -0.00111 0.00042
O21 0.00009 0.00206 0.00043
O22 -0.00085 -0.00029 0.00069
O23 -0.00139 0.00258 -0.00128
O24 0.00294 -0.00203 0.00352
O25 -0.00130 -0.00361 -0.00165
O26 0.00215 0.00288 0.00112
O27 -0.00110 0.00230 -0.00197
O28 -0.00063 0.00331 0.00187
O29 0.00062 -0.00132 -0.00056
O30 0.00279 -0.00281 0.00149
O31 0.00117 -0.00082 -0.00053
O32 0.00058 0.00478 -0.00173
O33 -0.00187 0.00146 -0.00227
O34 -0.00071 0.00028 -0.00099
O35 0.00058 -0.00046 0.00037
O36 -0.00013 -0.00152 0.00158
K1 -0.00009 0.00362 0.00106
K2 -0.00104 -0.00048 -0.00040
K3 -0.00046 -0.00067 -0.00064
K4 0.01307 -0.07491 0.00037
K5 -0.00022 0.00063 -0.00138
K6 -0.00014 0.00025 -0.00095
K7 -0.00010 -0.00080 0.00098
K8 -0.00159 0.00134 -0.00303
K9 0.00008 0.00365 0.00153
K10 0.00036 -0.00011 0.00112
K11 -0.00009 -0.00004 -0.00040
K12 -0.00033 -0.00014 -0.00102
Nb1 0.00990 0.01871 -0.01213
Nb2 -0.00026 -0.00758 0.01070
Nb3 -0.00191 -0.00735 0.00781
Nb4 -0.00006 0.00186 -0.00424
Ru1 -0.00060 0.00171 -0.00160
Ru2 0.00079 0.00113 -0.00227
Ru3 -0.01932 0.01027 0.00063
Ru4 -0.00189 0.00094 -0.00262
Ta1 0.00897 0.01573 -0.01134
Ta2 -0.02218 0.01066 0.00200
Ta3 0.00745 -0.00410 0.00638
Ta4 0.01114 -0.00541 0.00788

K4 moved by 0.00300 -0.01470 0.00002; energy -120568.260010
O1 -0.00036 -0.00733 -0.00296
O2 -0.00095 -0.00218 -0.00043
O3 0.00166 -0.00408 0.00345
O4 0.00128 0.00142 0.00228
O5 0.00046 -0.00022 0.00004
O6 0.00098 -0.00286 -0.00106
O7 0.00125 -0.00572 -0.00055
O8 0.00072 0.00091 -0.00204
O9 0.00046 0.00002 0.00118
O10 0.00117 0.00272 0.00169
O11 -0.00032 -0.00082 0.00051
O12 0.00292 -0.00462 0.00530
O13 0.00169 -0.00103 -0.00079
O14 -0.00158 0.00056 -0.00051
O15 -0.00034 0.00181 -0.00126
O16 0.00031 -0.00478 -0.00201
O17 -0.00113 0.00014 0.00022
O18 0.00116 -0.00006 0.00101
O19 -0.00008 0.00439 0.00128
O20 0.00054 0.00048 -0.00191
O21 0.00163 -0.00389 0.00231
O22 -0.00098 -0.00125 -0.00023
O23 0.00138 -0.00140 -0.00203
O24 -0.00019 0.00033 0.00003
O25 -0.00219 0.00679 0.00137
O26 0.00218 -0.00244 0.00143
O27 -0.00098 0.00140 -0.00149
O28 0.00035 -0.00939 -0.00154
O29 0.00077 -0.00084 -0.00089
O30 -0.00023 -0.00042 -0.00232
O31 0.00123 0.00139 0.00156
O32 -0.00045 -0.00486 0.00170
O33 -0.00092 0.00018 -0.00097
O34 0.00004 0.00330 0.00094
O35 -0.00008 -0.00158 0.00127
O36 -0.00140 0.00089 -0.00223
K1 0.00000 -0.00391 -0.00218
K2 -0.00069 -0.00118 -0.00114
K3 -0.00023 0.00141 -0.00029
K4 -0.01372 0.07517 -0.00085
K5 -0.00044 0.00090 -0.00048
K6 0.00027 -0.00053 -0.00161
K7 -0.00015 0.00120 0.00126
K8 -0.00002 0.00151 0.00053
K9 0.00001 -0.00381 -0.00162
K10 -0.00034 -0.00191 0.00090
K11 -0.00036 -0.00049 -0.00121
K12 0.00106 0.00003 0.00250
Nb1 -0.00924 -0.01859 0.01556
Nb2 0.00178 0.00668 -0.00784
Nb3 -0.00068 0.00703 -0.01201
Nb4 -0.00067 -0.00131 -0.00098
Ru1 0.00074 0.00021 -0.00074
Ru2 -0.00024 -0.00167 -0.00019
Ru3 0.01631 -0.00805 -0.00066
Ru4 -0.00074 -0.00058 -0.00206
Ta1 -0.00714 -0.01942 0.01654
Ta2 0.01898 -0.01167 0.00201
Ta3 -0.00830 0.00636 -0.00488
Ta4 -0.00616 0.00568 -0.00286

K4 moved by -0.00475 -0.00580 0.01299; energy -120568.260003
O1 -0.00151 -0.00170 0.00125
O2 -0.00470 -0.00108 0.00279
O3 0.00131 -0.00318 0.00716
O4 0.00151 -0.00213 -0.00047
O5 0.00236 0.00004 0.00006
O6 -0.00103 -0.00083 0.00531
O7 -0.00100 -0.00055 0.00279
O8 0.00183 0.00139 -0.00239
O9 -0.00093 0.00120 -0.00275
O10 0.00073 0.00092 0.00094
O11 0.00345 -0.00014 -0.00242
O12 0.00227 -0.00371 0.00720
O13 0.00178 -0.00065 -0.00103
O14 0.00035 0.00080 -0.00024
O15 -0.00078 0.00221 -0.00179
O16 -0.00114 -0.00005 0.00179
O17 -0.00123 0.00002 -0.00017
O18 0.00021 0.00053 0.00004
O19 0.00016 0.00153 0.00107
O20 0.00156 0.00107 -0.00204
O21 0.00129 -0.00322 0.00616
O22 -0.00091 -0.00108 -0.00055
O23 -0.00362 -0.00109 0.00211
O24 0.00111 -0.00074 0.00206
O25 -0.00195 0.00408 0.00150
O26 -0.00119 -0.00138 0.00488
O27 -0.00200 0.00235 -0.00470
O28 -0.00078 -0.00404 0.00239
O29 0.00050 -0.00103 -0.00120
O30 0.00137 -0.00170 0.00033
O31 0.00137 -0.00255 -0.00146
O32 -0.00471 -0.00257 0.00441
O33 -0.00181 0.00074 -0.00201
O34 -0.00049 0.00154 0.00038
O35 0.00331 -0.00097 -0.00134
O36 -0.00189 0.00137 -0.00269
K1 0.00045 -0.00011 -0.00121
K2 -0.00118 -0.00074 -0.00048
K3 -0.00319 0.00006 0.00018
K4 0.02393 0.03083 -0.06669
K5 -0.00082 0.00027 0.00027
K6 -0.00030 -0.00001 -0.00092
K7 -0.00297 -0.00005 0.00186
K8 0.00098 0.00054 0.00079
K9 0.00053 0.00002 -0.00083
K10 -0.00055 -0.00150 0.00080
K11 0.00020 0.00008 -0.00027
K12 0.00221 -0.00105 0.00282
Nb1 -0.00504 -0.02330 0.00869
Nb2 -0.00557 0.01050 0.02285
Nb3 -0.00703 0.01074 0.02096
Nb4 -0.00103 -0.00064 -0.00008
Ru1 -0.00074 0.00122 0.00256
Ru2 -0.00031 -0.00127 0.00157
Ru3 0.00119 0.00312 -0.00939
Ru4 -0.00194 0.00073 0.00122
Ta1 -0.00281 -0.02529 0.00928
Ta2 0.00159 0.00167 -0.00765
Ta3 0.00214 0.00485 -0.00754
Ta4 0.00543 0.00392 -0.00611

K4 moved by 0.00475 0.00580 -0.01299; energy -120568.260007
O1 -0.00007 0.00005 -0.00394
O2 0.00235 0.00206 -0.00385
O3 0.00042 0.00136 -0.00289
O4 0.00107 0.00297 0.00310
O5 0.00186 0.00059 -0.00183
O6 -0.00159 0.00222 -0.00660
O7 0.00018 0.00023 -0.00205
O8 -0.00387 -0.00140 0.00059
O9 0.00152 -0.00025 0.00411
O10 0.00102 0.00148 0.00038
O11 -0.00331 -0.00050 0.00245
O12 0.00088 0.00055 -0.00134
O13 0.00170 -0.00013 0.00065
O14 -0.00075 0.00133 -0.00228
O15 0.00141 -0.00137 0.00337
O16 0.00065 0.00367 -0.00156
O17 -0.00140 -0.00020 0.00091
O18 0.00115 0.00058 0.00088
O19 0.00025 -0.00439 -0.00210
O20 -0.00343 -0.00168 0.00055
O21 0.00036 0.00128 -0.00344
O22 -0.00092 -0.00047 0.00102
O23 0.00383 0.00181 -0.00530
O24 0.00162 -0.00096 0.00147
O25 -0.00156 -0.00090 -0.00177
O26 0.00552 0.00179 -0.00247
O27 -0.00009 0.00134 0.00125
O28 0.00074 -0.00180 -0.00271
O29 0.00088 -0.00113 -0.00024
O30 0.00120 -0.00152 -0.00114
O31 0.00103 0.00311 0.00249
O32 0.00463 0.00302 -0.00460
O33 -0.00099 0.00091 -0.00124
O34 -0.00017 0.00204 -0.00043
O35 -0.00282 -0.00107 0.00300
O36 0.00036 -0.00199 0.00204
K1 -0.00053 -0.00011 0.00014
K2 -0.00056 -0.00091 -0.00106
K3 0.00245 0.00067 -0.00110
K4 -0.02462 -0.03054 0.06628
K5 0.00016 0.00127 -0.00213
K6 0.00043 -0.00026 -0.00164
K7 0.00277 0.00046 0.00038
K8 -0.00262 0.00233 -0.00330
K9 -0.00045 -0.00025 0.00069
K10 0.00057 -0.00052 0.00123
K11 -0.00065 -0.00061 -0.00134
K12 -0.00146 0.00092 -0.00133
Nb1 0.00558 0.02362 -0.00508
Nb2 0.00723 -0.01170 -0.02039
Nb3 0.00431 -0.01077 -0.02476
Nb4 0.00028 0.00119 -0.00517
Ru1 0.00087 0.00069 -0.00490
Ru2 0.00087 0.00073 -0.00400
Ru3 -0.00459 -0.00073 0.00938
Ru4 -0.00068 -0.00037 -0.00591
Ta1 0.00476 0.02138 -0.00425
Ta2 -0.00434 -0.00288 0.01164
Ta3 -0.00295 -0.00260 0.00910
Ta4 -0.00049 -0.00364 0.01105

K5 moved by 0.01500 0.00000 0.00000; energy -120568.260050
O1 -0.00105 -0.00096 -0.00152
O2 -0.00261 -0.00016 0.00032
O3 0.00133 -0.00084 0.00233
O4 0.00150 0.00176 0.00203
O5 0.00268 0.00046 -0.00143
O6 -0.00068 0.00041 0.00002
O7 -0.00061 -0.00015 0.00032
O8 0.00413 0.00113 -0.00088
O9 0.00372 0.00232 0.00088
O10 0.00045 -0.00034 -0.00033
O11 0.00508 -0.00059 -0.00081
O12 0.00233 -0.00193 0.00349
O13 0.00452 0.00084 0.00084
O14 0.00035 0.00122 -0.00179
O15 0.00364 -0.00062 -0.00005
O16 0.00246 0.00214 -0.00066
O17 -0.00616 -0.00076 0.00185
O18 -0.00057 0.00154 -0.00098
O19 0.00062 -0.00101 -0.00010
O20 0.00482 0.00048 -0.00215
O21 0.00124 -0.00107 0.00176
O22 0.00457 -0.00172 0.00134
O23 -0.00092 0.00010 -0.00058
O24 0.00015 -0.00050 0.00014
O25 -0.00127 0.00199 0.00031
O26 0.00074 -0.00044 0.00224
O27 0.00193 0.00149 -0.00044
O28 0.00254 -0.00254 -0.00020
O29 -0.00439 -0.00183 0.00082
O30 -0.00004 -0.00128 -0.00215
O31 0.00138 0.00153 0.00110
O32 -0.00093 0.00013 0.00076
O33 -0.00265 0.00183 -0.00321
O34 -0.00089 0.00029 -0.00101
O35 0.00614 -0.00126 -0.00034
O36 0.00280 -0.00157 -0.00102
K1 0.00036 -0.00019 -0.00083
K2 -0.00179 -0.00109 -0.00065
K3 -0.00023 -0.00040 0.00128
K4 -0.00015 0.00025 -0.00065
K5 -0.07089 -0.00260 0.00219
K6 -0.00091 -0.00030 -0.00114
K7 0.00001 -0.00056 0.00286
K8 0.00274 0.00211 -0.00275
K9 0.00042 -0.00019 -0.00043
K10 -0.00016 -0.00092 0.00150
K11 0.00053 0.00020 -0.00092
K12 0.00401 0.00067 -0.00078
Nb1 -0.00609 -0.00254 -0.00734
Nb2 -0.00621 0.00651 -0.00379
Nb3 -0.00767 0.00660 -0.00677
Nb4 0.01544 0.01122 0.00970
Ru1 0.01214 -0.01318 -0.00160
Ru2 0.01351 0.00987 0.00961
Ru3 -0.00092 0.00069 0.00022
Ru4 0.01068 -0.01418 -0.00210
Ta1 -0.00544 -0.00386 -0.00651
Ta2 -0.00055 -0.00098 0.00230
Ta3 0.00092 0.00189 0.00212
Ta4 0.00390 0.00086 0.00357

K5 moved by -0.01500 0.00000 0.00000; energy -120568.260060
O1 -0.00056 -0.00068 -0.00119
O2 0.00029 0.00109 -0.00155
O3 0.00049 -0.00083 0.00189
O4 0.00107 -0.00095 0.00060
O5 0.00154 0.00017 -0.00034
O6 -0.00203 0.00106 -0.00114
O7 -0.00017 -0.00017 0.00044
O8 -0.00610 -0.00109 -0.00090
O9 -0.00291 -0.00114 0.00053
O10 0.00130 0.00275 0.00165
O11 -0.00500 0.00000 0.00086
O12 0.00089 -0.00127 0.00222
O13 -0.00169 -0.00155 -0.00143
O14 -0.00075 0.00090 -0.00074
O15 -0.00324 0.00165 0.00177
O16 -0.00269 0.00178 0.00021
O17 0.00353 0.00056 -0.00111
O18 0.00192 -0.00043 0.00189
O19 -0.00021 -0.00182 -0.00092
O20 -0.00674 -0.00113 0.00063
O21 0.00033 -0.00102 0.00103
O22 -0.00568 0.00008 -0.00065
O23 0.00110 0.00045 -0.00253
O24 0.00258 -0.00121 0.00340
O25 -0.00224 0.00118 -0.00059
O26 0.00357 0.00090 0.00036
O27 -0.00423 0.00200 -0.00305
O28 -0.00284 -0.00362 0.00060
O29 0.00577 -0.00032 -0.00226
O30 0.00259 -0.00194 0.00132
O31 0.00103 -0.00097 -0.00006
O32 0.00084 0.00050 -0.00103
O33 -0.00014 -0.00019 -0.00004
O34 0.00022 0.00327 0.00096
O35 -0.00557 -0.00082 0.00198
O36 -0.00411 0.00077 0.00023
K1 -0.00045 -0.00005 -0.00025
K2 0.00007 -0.00059 -0.00091
K3 -0.00047 0.00114 -0.00220
K4 -0.00052 -0.00005 0.00019
K5 0.07020 0.00417 -0.00404
K6 0.00105 0.00004 -0.00143
K7 -0.00025 0.00096 -0.00062
K8 -0.00441 0.00074 0.00030
K9 -0.00034 -0.00002 0.00030
K10 0.00018 -0.00110 0.00052
K11 -0.00100 -0.00073 -0.00070
K12 -0.00324 -0.00077 0.00222
Nb1 0.00665 0.00242 0.01093
Nb2 0.00787 -0.00742 0.00657
Nb3 0.00495 -0.00691 0.00266
Nb4 -0.01636 -0.01088 -0.01514
Ru1 -0.01212 0.01533 -0.00071
Ru2 -0.01281 -0.01024 -0.01189
Ru3 -0.00239 0.00159 -0.00026
Ru4 -0.01320 0.01430 -0.00259
Ta1 0.00739 0.00043 0.01154
Ta2 -0.00229 -0.00011 0.00169
Ta3 -0.00183 0.00026 -0.00067
Ta4 0.00113 -0.00050 0.00147

K5 moved by -0.00300 0.01470 -0.00002; energy -120568.260042
O1 -0.00073 -0.00025 -0.00083
O2 -0.00253 -0.00037 0.00033
O3 0.00080 -0.00037 0.00175
O4 0.00156 -0.00475 -0.00025
O5 0.00219 0.00010 -0.00083
O6 -0.00080 -0.00044 0.00114
O7 -0.00034 0.00038 0.00090
O8 -0.00121 0.00252 0.00022
O9 0.00019 0.00503 -0.00145
O10 0.00059 0.00003 -0.00012
O11 0.00069 0.00391 -0.00161
O12 0.00208 -0.00274 0.00437
O13 0.00057 0.00521 0.00096
O14 -0.00024 0.00082 -0.00114
O15 -0.00180 0.00378 0.00153
O16 -0.00046 0.00783 0.00077
O17 0.00038 0.00037 -0.00043
O18 0.00209 -0.00051 0.00216
O19 0.00020 -0.00232 -0.00142
O20 -0.00141 0.00222 -0.00071
O21 0.00069 -0.00065 0.00116
O22 -0.00242 0.00453 0.00127
O23 0.00032 0.00081 -0.00199
O24 0.00074 -0.00013 0.00085
O25 -0.00174 0.00066 -0.00110
O26 0.00087 -0.00062 0.00228
O27 -0.00199 0.00464 -0.00292
O28 -0.00030 0.00323 0.00130
O29 0.00202 -0.00051 -0.00141
O30 0.00079 -0.00099 -0.00103
O31 0.00153 -0.00417 -0.00082
O32 0.00028 0.00085 -0.00057
O33 -0.00008 -0.00024 -0.00005
O34 -0.00070 0.00027 -0.00096
O35 0.00054 0.00277 -0.00027
O36 -0.00231 0.00274 0.00050
K1 -0.00019 0.00023 -0.00018
K2 -0.00083 0.00290 0.00080
K3 -0.00113 0.00028 -0.00219
K4 -0.00020 -0.00003 -0.00070
K5 0.01042 -0.07246 -0.00078
K6 0.00007 0.00355 0.00021
K7 -0.00096 0.00017 -0.00066
K8 -0.00075 0.00044 -0.00140
K9 -0.00013 0.00025 0.00027
K10 0.00011 -0.00081 0.00144
K11 0.00002 0.00057 -0.00072
K12 0.00032 -0.00101 0.00058
Nb1 -0.00034 -0.00686 0.01100
Nb2 0.00868 0.01741 -0.01132
Nb3 0.00704 0.01788 -0.01421
Nb4 0.00783 -0.00518 0.00233
Ru1 -0.01699 0.00885 -0.00083
Ru2 0.00701 -0.00577 0.00324
Ru3 -0.00224 0.00175 -0.00018
Ru4 -0.01845 0.00803 -0.00262
Ta1 -0.00007 -0.00831 0.01157
Ta2 -0.00190 0.00007 0.00203
Ta3 -0.00019 0.00264 -0.00036
Ta4 0.00280 0.00177 0.00111

K5 moved by 0.00300 -0.01470 0.00002; energy -120568.260017
O1 -0.00087 -0.00139 -0.00187
O2 0.00020 0.00130 -0.00157
O3 0.00102 -0.00130 0.00247
O4 0.00102 0.00558 0.00287
O5 0.00203 0.00053 -0.00095
O6 -0.00190 0.00191 -0.00228
O7 -0.00044 -0.00070 -0.00014
O8 -0.00080 -0.00249 -0.00198
O9 0.00060 -0.00380 0.00279
O10 0.00116 0.00238 0.00144
O11 -0.00077 -0.00391 0.00144
O12 0.00113 -0.00047 0.00135
O13 0.00286 -0.00594 -0.00134
O14 -0.00015 0.00131 -0.00139
O15 0.00220 -0.00276 0.00020
O16 0.00023 -0.00387 -0.00121
O17 -0.00300 -0.00054 0.00117
O18 -0.00073 0.00163 -0.00125
O19 0.00022 -0.00050 0.00040
O20 -0.00047 -0.00287 -0.00082
O21 0.00088 -0.00144 0.00162
O22 0.00063 -0.00610 -0.00080
O23 -0.00013 -0.00026 -0.00112
O24 0.00200 -0.00157 0.00269
O25 -0.00177 0.00250 0.00082
O26 0.00345 0.00107 0.00031
O27 -0.00025 -0.00119 -0.00050
O28 0.00001 -0.00943 -0.00092
O29 -0.00065 -0.00166 -0.00002
O30 0.00176 -0.00223 0.00019
O31 0.00085 0.00472 0.00186
O32 -0.00038 -0.00021 0.00030
O33 -0.00272 0.00188 -0.00319
O34 0.00004 0.00329 0.00090
O35 0.00019 -0.00549 0.00213
O36 0.00099 -0.00355 -0.00129
K1 0.00010 -0.00047 -0.00090
K2 -0.00089 -0.00451 -0.00231
K3 0.00042 0.00045 0.00127
K4 -0.00047 0.00023 0.00024
K5 -0.01114 0.07401 -0.00109
K6 0.00007 -0.00388 -0.00282
K7 0.00074 0.00025 0.00290
K8 -0.00086 0.00243 -0.00110
K9 0.00020 -0.00046 -0.00040
K10 -0.00009 -0.00121 0.00058
K11 -0.00049 -0.00110 -0.00089
K12 0.00038 0.00089 0.00091
Nb1 0.00086 0.00670 -0.00741
Nb2 -0.00727 -0.01861 0.01436
Nb3 -0.00950 -0.01789 0.00986
Nb4 -0.00853 0.00583 -0.00753
Ru1 0.01685 -0.00689 -0.00147
Ru2 -0.00651 0.00513 -0.00573
Ru3 -0.00107 0.00053 0.00017
Ru4 0.01610 -0.00772 -0.00207
Ta1 0.00205 0.00492 -0.00655
Ta2 -0.00094 -0.00115 0.00194
Ta3 -0.00071 -0.00049 0.00181
Ta4 0.00222 -0.00142 0.00393

K5 moved by -0.00475 -0.00580 0.01299; energy -120568.259946
O1 -0.00074 -0.00087 -0.00213
O2 0.00123 0.00181 -0.00169
O3 0.00005 -0.00037 -0.00066
O4 0.00118 0.00302 0.00280
O5 0.00194 0.00040 -0.00135
O6 -0.00241 0.00235 -0.00282
O7 -0.00036 -0.00045 -0.00044
O8 -0.00517 -0.00106 0.00422
O9 0.00069 -0.00278 0.00602
O10 0.00078 0.00126 0.00106
O11 -0.00471 -0.00252 0.00432
O12 0.00068 -0.00003 0.00083
O13 0.00115 -0.00075 0.00217
O14 -0.00051 0.00109 -0.00176
O15 0.00057 -0.00120 0.00659
O16 -0.00111 0.00168 0.00348
O17 -0.00161 -0.00039 0.00141
O18 0.00076 0.00047 0.00116
O19 0.00032 -0.00384 -0.00213
O20 -0.00488 -0.00199 0.00289
O21 -0.00016 -0.00067 -0.00132
O22 -0.00139 -0.00111 0.00217
O23 0.00276 0.00019 -0.00355
O24 0.00123 -0.00113 0.00175
O25 -0.00150 -0.00075 -0.00193
O26 0.00440 0.00154 0.00016
O27 -0.00048 -0.00049 0.00335
O28 -0.00187 -0.00521 0.00433
O29 0.00096 -0.00138 0.00018
O30 0.00080 -0.00161 -0.00086
O31 0.00110 0.00278 0.00206
O32 0.00292 0.00041 -0.00223
O33 -0.00133 0.00076 -0.00092
O34 -0.00047 0.00163 0.00037
O35 -0.00405 -0.00348 0.00494
O36 -0.00016 -0.00210 0.00539
K1 -0.00036 -0.00002 -0.00025
K2 -0.00044 -0.00079 -0.00138
K3 0.00151 -0.00057 0.00158
K4 -0.00081 -0.00038 0.00098
K5 0.02602 0.03157 -0.07337
K6 0.00052 -0.00003 -0.00200
K7 0.00178 -0.00077 0.00326
K8 -0.00363 0.00119 -0.00064
K9 -0.00029 -0.00004 0.00024
K10 0.00041 -0.00070 0.00146
K11 -0.00070 -0.00069 -0.00103
K12 -0.00253 -0.00034 0.00140
Nb1 -0.00459 0.01176 0.02333
Nb2 -0.00303 -0.02333 0.00733
Nb3 -0.00548 -0.02349 0.00240
Nb4 0.00262 0.00387 -0.01100
Ru1 0.00298 0.00302 -0.01006
Ru2 0.00292 0.00305 -0.00941
Ru3 -0.00222 0.00145 0.00344
Ru4 0.00121 0.00249 -0.01128
Ta1 -0.00525 0.00843 0.02370
Ta2 -0.00207 -0.00017 0.00553
Ta3 -0.00101 -0.00001 0.00299
Ta4 0.00189 -0.00068 0.00489

K5 moved by 0.00475 0.00580 -0.01299; energy -120568.259977
O1 -0.00085 -0.00077 -0.00056
O2 -0.00358 -0.00088 0.00045
O3 0.00178 -0.00130 0.00490
O4 0.00139 -0.00217 -0.00016
O5 0.00228 0.00023 -0.00042
O6 -0.00031 -0.00087 0.00168
O7 -0.00042 0.00013 0.00119
O8 0.00315 0.00113 -0.00583
O9 0.00000 0.00390 -0.00470
O10 0.00097 0.00116 0.00028
O11 0.00484 0.00204 -0.00436
O12 0.00254 -0.00319 0.00489
O13 0.00236 -0.00003 -0.00255
O14 0.00012 0.00103 -0.00077
O15 -0.00003 0.00211 -0.00487
O16 0.00112 0.00255 -0.00463
O17 -0.00103 0.00021 -0.00066
O18 0.00059 0.00066 -0.00027
O19 0.00009 0.00099 0.00111
O20 0.00300 0.00132 -0.00455
O21 0.00172 -0.00142 0.00408
O22 -0.00048 -0.00043 -0.00171
O23 -0.00255 0.00036 0.00044
O24 0.00152 -0.00058 0.00180
O25 -0.00200 0.00393 0.00166
O26 -0.00006 -0.00107 0.00243
O27 -0.00169 0.00404 -0.00675
O28 0.00131 -0.00128 -0.00323
O29 0.00042 -0.00078 -0.00163
O30 0.00175 -0.00160 0.00001
O31 0.00130 -0.00224 -0.00104
O32 -0.00302 0.00023 0.00197
O33 -0.00145 0.00087 -0.00230
O34 -0.00019 0.00194 -0.00043
O35 0.00455 0.00127 -0.00321
O36 -0.00128 0.00140 -0.00618
K1 0.00027 -0.00022 -0.00084
K2 -0.00129 -0.00088 -0.00018
K3 -0.00224 0.00131 -0.00252
K4 0.00015 0.00058 -0.00145
K5 -0.02669 -0.03008 0.07147
K6 -0.00038 -0.00022 -0.00056
K7 -0.00198 0.00116 -0.00101
K8 0.00198 0.00167 -0.00186
K9 0.00037 -0.00017 -0.00037
K10 -0.00039 -0.00132 0.00056
K11 0.00025 0.00016 -0.00059
K12 0.00329 0.00023 0.00007
Nb1 0.00497 -0.01162 -0.01929
Nb2 0.00453 0.02195 -0.00445
Nb3 0.00292 0.02367 -0.00662
Nb4 -0.00326 -0.00325 0.00584
Ru1 -0.00275 -0.00120 0.00771
Ru2 -0.00245 -0.00366 0.00689
Ru3 -0.00108 0.00083 -0.00345
Ru4 -0.00392 -0.00202 0.00659
Ta1 0.00736 -0.01212 -0.01911
Ta2 -0.00077 -0.00092 -0.00154
Ta3 0.00010 0.00217 -0.00153
Ta4 0.00316 0.00104 0.00016

K6 moved by 0.01500 0.00000 0.00000; energy -120568.260007
O1 -0.00032 -0.00041 -0.00097
O2 -0.00619 -0.00028 0.00081
O3 0.00154 -0.00110 0.00246
O4 0.00387 0.00054 0.00038
O5 0.00273 0.00050 -0.00148
O6 -0.00090 0.00072 -0.00023
O7 -0.00087 -0.00211 -0.00078
O8 -0.00026 0.00017 -0.00151
O9 -0.00079 0.00138 -0.00058
O10 0.00068 0.00069 0.00036
O11 0.00661 -0.00024 -0.00160
O12 0.00511 -0.00249 0.00316
O13 0.00172 0.00102 0.00052
O14 0.00582 0.00166 -0.00306
O15 0.00114 -0.00004 0.00164
O16 0.00013 0.00314 0.00026
O17 -0.00244 -0.00071 0.00117
O18 0.00447 0.00007 0.00285
O19 0.00004 -0.00177 -0.00075
O20 0.00522 0.00051 -0.00232
O21 -0.00051 -0.00080 -0.00051
O22 -0.00132 -0.00313 -0.00103
O23 -0.00085 0.00006 -0.00059
O24 0.00180 -0.00084 0.00205
O25 0.00083 0.00161 0.00000
O26 0.00108 -0.00003 0.00234
O27 0.00267 0.00070 -0.00043
O28 0.00040 -0.00259 0.00068
O29 -0.00469 -0.00173 0.00103
O30 -0.00017 -0.00039 -0.00203
O31 0.00684 -0.00235 0.00068
O32 -0.00129 -0.00029 0.00070
O33 -0.00274 0.00121 -0.00364
O34 0.00156 0.00222 0.00029
O35 0.00594 0.00015 0.00059
O36 0.00233 0.00066 -0.00008
K1 0.00017 0.00006 -0.00092
K2 -0.00077 -0.00168 0.00099
K3 -0.00125 0.00016 -0.00029
K4 0.00008 -0.00002 -0.00056
K5 -0.00131 0.00056 -0.00086
K6 -0.07696 0.00372 0.00007
K7 -0.00031 0.00031 0.00164
K8 -0.00033 0.00134 -0.00155
K9 0.00374 0.00064 -0.00162
K10 0.00005 -0.00178 0.00281
K11 0.00339 0.00049 -0.00246
K12 0.00101 0.00046 0.00060
Nb1 0.00089 -0.00045 0.00218
Nb2 -0.00650 -0.00238 -0.00849
Nb3 0.01386 -0.01812 -0.00087
Nb4 0.01522 -0.01765 -0.00331
Ru1 -0.00619 0.00716 -0.00591
Ru2 0.00133 0.00118 -0.00013
Ru3 -0.00054 0.00197 0.00117
Ru4 0.01073 0.01134 0.00905
Ta1 -0.00554 0.00562 -0.00230
Ta2 -0.00820 -0.00262 -0.00649
Ta3 0.00062 0.00058 0.00162
Ta4 0.01764 0.01342 0.01531

K6 moved by -0.01500 0.00000 0.00000; energy -120568.260005
O1 -0.00127 -0.00124 -0.00173
O2 0.00386 0.00123 -0.00205
O3 0.00028 -0.00056 0.00176
O4 -0.00132 0.00028 0.00231
O5 0.00150 0.00013 -0.00029
O6 -0.00181 0.00076 -0.00090
O7 0.00007 0.00180 0.00154
O8 -0.00177 -0.00017 -0.00028
O9 0.00138 -0.00042 0.00195
O10 0.00107 0.00172 0.00096
O11 -0.00643 -0.00044 0.00164
O12 -0.00167 -0.00089 0.00242
O13 0.00175 -0.00182 -0.00091
O14 -0.00629 0.00044 0.00051
O15 -0.00052 0.00087 -0.00005
O16 -0.00037 0.00077 -0.00067
O17 -0.00020 0.00053 -0.00043
O18 -0.00333 0.00084 -0.00198
O19 0.00037 -0.00107 -0.00027
O20 -0.00715 -0.00111 0.00084
O21 0.00208 -0.00129 0.00330
O22 -0.00051 0.00158 0.00150
O23 0.00107 0.00050 -0.00253
O24 0.00093 -0.00086 0.00148
O25 -0.00431 0.00159 -0.00032
O26 0.00325 0.00049 0.00025
O27 -0.00498 0.00317 -0.00288
O28 -0.00068 -0.00355 -0.00032
O29 0.00608 -0.00045 -0.00249
O30 0.00273 -0.00284 0.00121
O31 -0.00366 0.00279 0.00058
O32 0.00120 0.00092 -0.00097
O33 -0.00005 0.00043 0.00040
O34 -0.00287 0.00144 -0.00054
O35 -0.00539 -0.00216 0.00109
O36 -0.00366 -0.00108 -0.00053
K1 -0.00025 -0.00030 -0.00016
K2 -0.00098 0.00002 -0.00253
K3 0.00054 0.00060 -0.00062
K4 -0.00075 0.00022 0.00009
K5 0.00065 0.00095 -0.00101
K6 0.07705 -0.00389 -0.00262
K7 0.00008 0.00009 0.00060
K8 -0.00128 0.00152 -0.00094
K9 -0.00361 -0.00083 0.00146
K10 -0.00003 -0.00024 -0.00079
K11 -0.00389 -0.00104 0.00088
K12 -0.00028 -0.00058 0.00087
Nb1 -0.00044 0.00036 0.00148
Nb2 0.00816 0.00138 0.01125
Nb3 -0.01632 0.01753 -0.00329
Nb4 -0.01612 0.01854 -0.00192
Ru1 0.00641 -0.00518 0.00356
Ru2 -0.00077 -0.00172 -0.00231
Ru3 -0.00277 0.00032 -0.00120
Ru4 -0.01324 -0.01079 -0.01356
Ta1 0.00748 -0.00916 0.00726
Ta2 0.00529 0.00155 0.01055
Ta3 -0.00152 0.00159 -0.00013
Ta4 -0.01277 -0.01330 -0.01053

K6 moved by -0.00300 0.01470 -0.00002; energy -120568.260004
O1 -0.00082 -0.00174 -0.00230
O2 -0.00008 0.00095 -0.00106
O3 0.00138 -0.00206 0.00398
O4 0.00127 0.00612 0.00154
O5 0.00182 0.00007 -0.00065
O6 -0.00146 0.00115 -0.00089
O7 -0.00074 -0.00149 -0.00046
O8 -0.00149 -0.00028 -0.00060
O9 0.00141 -0.00040 0.00196
O10 0.00089 0.00192 0.00125
O11 -0.00326 0.00392 0.00006
O12 0.00026 0.00146 0.00243
O13 0.00218 -0.00573 -0.00191
O14 -0.00069 0.00358 -0.00145
O15 0.00099 -0.00081 0.00283
O16 0.00013 -0.00316 -0.00165
O17 -0.00350 -0.00095 0.00163
O18 0.00086 0.00355 0.00025
O19 0.00027 -0.00073 0.00009
O20 -0.00118 0.00226 -0.00124
O21 0.00039 -0.00048 0.00103
O22 -0.00130 -0.00202 -0.00057
O23 0.00043 0.00084 -0.00194
O24 0.00128 -0.00040 0.00146
O25 -0.00237 0.00768 0.00164
O26 0.00249 0.00083 0.00080
O27 -0.00314 0.00545 -0.00290
O28 -0.00018 -0.00426 -0.00089
O29 0.00208 -0.00081 -0.00144
O30 0.00277 -0.00279 0.00121
O31 0.00000 0.00676 0.00216
O32 -0.00189 -0.00053 0.00102
O33 -0.00199 0.00152 -0.00245
O34 -0.00079 0.00798 0.00153
O35 -0.00012 0.00155 0.00180
O36 -0.00188 0.00358 -0.00283
K1 0.00009 -0.00029 -0.00105
K2 -0.00171 -0.00089 -0.00253
K3 -0.00037 0.00410 0.00105
K4 -0.00054 0.00049 0.00010
K5 -0.00029 0.00452 0.00076
K6 0.01914 -0.07480 -0.00256
K7 0.00003 0.00045 0.00150
K8 -0.00100 0.00188 -0.00093
K9 -0.00001 -0.00102 -0.00023
K10 -0.00076 -0.00114 -0.00079
K11 -0.00022 -0.00127 -0.00088
K12 0.00073 0.00067 0.00087
Nb1 -0.00047 0.00092 0.00095
Nb2 0.00050 -0.00801 0.01124
Nb3 -0.02168 0.01103 -0.00325
Nb4 -0.02138 0.01203 -0.00192
Ru1 0.00830 0.01474 -0.01233
Ru2 0.00149 0.00106 -0.00231
Ru3 -0.00107 0.00237 -0.00123
Ru4 0.00600 -0.00480 0.00242
Ta1 0.01129 0.01595 -0.01057
Ta2 -0.00217 -0.00756 0.01057
Ta3 -0.00100 0.00165 0.00036
Ta4 0.01109 -0.00464 0.00731

K6 moved by 0.00300 -0.01470 0.00002; energy -120568.260009
O1 -0.00078 0.00009 -0.00040
O2 -0.00226 -0.00003 -0.00017
O3 0.00044 0.00038 0.00025
O4 0.00128 -0.00536 0.00112
O5 0.00241 0.00055 -0.00111
O6 -0.00124 0.00031 -0.00023
O7 -0.00005 0.00117 0.00121
O8 -0.00054 0.00029 -0.00121
O9 -0.00082 0.00135 -0.00059
O10 0.00086 0.00048 0.00007
O11 0.00366 -0.00529 0.00021
O12 0.00317 -0.00486 0.00314
O13 0.00131 0.00495 0.00152
O14 0.00028 -0.00148 -0.00112
O15 -0.00036 0.00166 -0.00127
O16 -0.00039 0.00705 0.00124
O17 0.00088 0.00076 -0.00089
O18 0.00032 -0.00267 0.00068
O19 0.00015 -0.00210 -0.00112
O20 -0.00089 -0.00226 -0.00045
O21 0.00117 -0.00161 0.00174
O22 -0.00054 0.00049 0.00104
O23 -0.00023 -0.00029 -0.00117
O24 0.00145 -0.00130 0.00207
O25 -0.00113 -0.00444 -0.00194
O26 0.00183 -0.00037 0.00180
O27 0.00084 -0.00157 -0.00041
O28 -0.00010 -0.00187 0.00124
O29 -0.00070 -0.00134 -0.00001
O30 -0.00021 -0.00043 -0.00204
O31 0.00245 -0.00623 -0.00112
O32 0.00178 0.00117 -0.00129
O33 -0.00079 0.00012 -0.00079
O34 0.00008 -0.00437 -0.00158
O35 0.00066 -0.00357 -0.00011
O36 0.00051 -0.00396 0.00215
K1 -0.00018 0.00005 -0.00002
K2 -0.00002 -0.00075 0.00099
K3 -0.00035 -0.00341 -0.00201
K4 -0.00013 -0.00029 -0.00056
K5 -0.00036 -0.00293 -0.00259
K6 -0.01912 0.07454 0.00001
K7 -0.00025 -0.00004 0.00074
K8 -0.00062 0.00098 -0.00156
K9 0.00007 0.00081 0.00011
K10 0.00078 -0.00089 0.00281
K11 -0.00022 0.00074 -0.00074
K12 -0.00001 -0.00079 0.00060
Nb1 0.00095 -0.00100 0.00271
Nb2 0.00114 0.00696 -0.00850
Nb3 0.01941 -0.01138 -0.00087
Nb4 0.02027 -0.01137 -0.00328
Ru1 -0.00832 -0.01297 0.01020
Ru2 -0.00093 -0.00162 -0.00015
Ru3 -0.00224 -0.00008 0.00119
Ru4 -0.00868 0.00509 -0.00712
Ta1 -0.00905 -0.01920 0.01529
Ta2 -0.00072 0.00654 -0.00652
Ta3 0.00009 0.00052 0.00107
Ta4 -0.00600 0.00508 -0.00226

K6 moved by -0.00475 -0.00580 0.01299; energy -120568.259992
O1 -0.00058 -0.00347 -0.00334
O2 -0.00051 0.00020 0.00029
O3 -0.00001 0.00083 -0.00016
O4 -0.00061 -0.00036 0.00692
O5 0.00196 0.00033 -0.00144
O6 -0.00245 0.00135 -0.00352
O7 -0.00058 -0.00061 0.00065
O8 -0.00093 0.00012 -0.00153
O9 0.00033 0.00044 0.00136
O10 0.00091 0.00093 -0.00022
O11 -0.00209 -0.00350 0.00374
O12 0.00225 -0.00367 0.00848
O13 0.00160 0.00246 0.00158
O14 -0.00411 -0.00080 0.00197
O15 -0.00068 0.00197 -0.00154
O16 -0.00013 0.00446 0.00149
O17 0.00115 0.00112 -0.00087
O18 0.00025 -0.00209 0.00445
O19 0.00024 -0.00154 -0.00135
O20 -0.00539 -0.00180 0.00349
O21 0.00025 -0.00106 0.00083
O22 -0.00098 -0.00063 0.00061
O23 0.00334 0.00037 -0.00404
O24 0.00007 -0.00006 -0.00192
O25 -0.00214 0.00118 0.00134
O26 0.00478 0.00027 -0.00079
O27 -0.00100 0.00031 0.00357
O28 -0.00007 -0.00521 -0.00149
O29 0.00099 -0.00123 0.00025
O30 0.00105 -0.00146 -0.00008
O31 0.00062 -0.00010 0.00285
O32 0.00280 0.00173 -0.00144
O33 -0.00153 0.00058 -0.00165
O34 -0.00109 0.00129 0.00269
O35 -0.00370 -0.00212 0.00555
O36 0.00033 -0.00304 0.00546
K1 -0.00051 -0.00058 0.00071
K2 0.00095 -0.00170 0.00141
K3 0.00018 0.00051 -0.00121
K4 -0.00071 0.00023 0.00012
K5 0.00017 0.00073 -0.00169
K6 0.02416 0.02678 -0.06912
K7 0.00029 0.00047 0.00165
K8 -0.00117 0.00150 -0.00085
K9 -0.00285 -0.00050 0.00054
K10 0.00184 -0.00191 0.00310
K11 -0.00300 -0.00058 -0.00019
K12 -0.00016 -0.00045 0.00048
Nb1 -0.00054 0.00000 0.00615
Nb2 -0.00367 0.00954 0.02423
Nb3 0.00077 0.00254 -0.01253
Nb4 0.00302 0.00170 -0.01245
Ru1 -0.00419 -0.01779 0.00332
Ru2 -0.00049 -0.00149 0.00142
Ru3 -0.00231 0.00033 0.00258
Ru4 0.00082 0.00332 -0.01065
Ta1 -0.00506 -0.02524 0.00793
Ta2 -0.00662 0.00956 0.02416
Ta3 -0.00105 0.00176 0.00456
Ta4 0.00579 0.00411 -0.00591

K6 moved by 0.00475 0.00580 -0.01299; energy -120568.260025
O1 -0.00102 0.00184 0.00064
O2 -0.00182 0.00073 -0.00153
O3 0.00183 -0.00252 0.00438
O4 0.00290 0.00086 -0.00352
O5 0.00226 0.00029 -0.00033
O6 -0.00025 0.00012 0.00238
O7 -0.00021 0.00028 0.00010
O8 -0.00110 -0.00011 -0.00026
O9 0.00027 0.00051 0.00004
O10 0.00083 0.00148 0.00155
O11 0.00225 0.00267 -0.00363
O12 0.00106 0.00039 -0.00292
O13 0.00188 -0.00321 -0.00195
O14 0.00373 0.00288 -0.00467
O15 0.00130 -0.00112 0.00311
O16 -0.00012 -0.00058 -0.00192
O17 -0.00378 -0.00129 0.00162
O18 0.00101 0.00306 -0.00350
O19 0.00017 -0.00129 0.00032
O20 0.00353 0.00135 -0.00507
O21 0.00131 -0.00102 0.00194
O22 -0.00085 -0.00090 -0.00014
O23 -0.00316 0.00019 0.00094
O24 0.00267 -0.00163 0.00547
O25 -0.00114 0.00227 -0.00224
O26 -0.00046 0.00019 0.00338
O27 -0.00118 0.00345 -0.00688
O28 -0.00022 -0.00092 0.00185
O29 0.00039 -0.00094 -0.00169
O30 0.00150 -0.00176 -0.00077
O31 0.00174 0.00067 -0.00183
O32 -0.00291 -0.00111 0.00117
O33 -0.00125 0.00106 -0.00159
O34 0.00044 0.00227 -0.00274
O35 0.00423 0.00014 -0.00373
O36 -0.00177 0.00256 -0.00615
K1 0.00042 0.00034 -0.00179
K2 -0.00264 0.00004 -0.00294
K3 -0.00088 0.00025 0.00030
K4 0.00004 -0.00003 -0.00058
K5 -0.00083 0.00079 -0.00019
K6 -0.02401 -0.02717 0.06640
K7 -0.00052 -0.00007 0.00058
K8 -0.00045 0.00136 -0.00164
K9 0.00296 0.00029 -0.00067
K10 -0.00184 -0.00011 -0.00111
K11 0.00250 0.00004 -0.00143
K12 0.00088 0.00033 0.00099
Nb1 0.00103 -0.00009 -0.00251
Nb2 0.00518 -0.01028 -0.02105
Nb3 -0.00351 -0.00268 0.00842
Nb4 -0.00369 -0.00124 0.00724
Ru1 0.00427 0.01939 -0.00561
Ru2 0.00105 0.00093 -0.00391
Ru3 -0.00099 0.00196 -0.00259
Ru4 -0.00354 -0.00302 0.00590
Ta1 0.00718 0.02222 -0.00303
Ta2 0.00385 -0.01087 -0.02053
Ta3 0.00012 0.00041 -0.00312
Ta4 -0.00066 -0.00368 0.01103

K7 moved by 0.01500 0.00000 0.00000; energy -120568.259971
O1 0.00226 -0.00073 -0.00075
O2 -0.00211 0.00026 0.00036
O3 -0.00026 0.00026 0.00079
O4 0.00087 -0.00133 0.00025
O5 0.00875 0.00096 -0.00263
O6 0.00274 0.00088 0.00148
O7 0.00200 -0.00026 0.00006
O8 0.00552 0.00041 -0.00270
O9 0.00106 0.00012 0.00141
O10 0.00106 0.00259 0.00133
O11 0.00059 -0.00013 -0.00048
O12 0.00028 -0.00133 0.00094
O13 0.00155 -0.00063 -0.00034
O14 0.00598 0.00171 -0.00298
O15 -0.00102 0.00162 -0.00087
O16 -0.00034 0.00195 -0.00027
O17 -0.00214 -0.00064 0.00104
O18 0.00115 0.00055 0.00078
O19 0.00035 -0.00016 0.00001
O20 -0.00030 -0.00016 -0.00130
O21 0.00391 -0.00162 0.00243
O22 0.00137 -0.00016 -0.00090
O23 -0.00527 -0.00051 0.00003
O24 0.00548 -0.00088 0.00415
O25 -0.00232 -0.00044 -0.00135
O26 -0.00249 -0.00034 0.00276
O27 -0.00223 0.00205 -0.00346
O28 0.00340 -0.00320 0.00051
O29 -0.00010 -0.00128 0.00016
O30 0.00212 -0.00211 0.00053
O31 0.00161 0.00083 0.00100
O32 -0.00112 -0.00026 0.00063
O33 0.00346 -0.00143 -0.00026
O34 0.00019 0.00216 0.00045
O35 0.00670 0.00015 -0.00013
O36 -0.00019 -0.00057 0.00032
K1 0.00060 0.00037 -0.00063
K2 -0.00171 -0.00100 -0.00059
K3 -0.00033 -0.00049 0.00130
K4 0.00335 0.00088 -0.00182
K5 -0.00020 -0.00007 0.00091
K6 -0.00012 -0.00004 -0.00084
K7 -0.08164 0.00223 -0.00241
K8 0.00288 0.00220 -0.00298
K9 0.00047 -0.00019 -0.00043
K10 -0.00095 -0.00117 0.00114
K11 0.00015 -0.00035 -0.00108
K12 0.00053 0.00008 0.00035
Nb1 0.01460 -0.01844 0.00239
Nb2 0.01507 0.01257 0.01472
Nb3 -0.00044 -0.00089 -0.00181
Nb4 0.00047 -0.00005 -0.00262
Ru1 0.00118 0.00167 -0.00005
Ru2 -0.00628 0.00577 -0.00575
Ru3 -0.00821 0.00699 -0.00435
Ru4 -0.00794 -0.00123 -0.01054
Ta1 0.00227 -0.00074 0.00329
Ta2 0.01461 0.01301 0.01530
Ta3 0.01350 -0.01788 -0.00015
Ta4 -0.00435 -0.00156 -0.00632

K7 moved by -0.01500 0.00000 0.00000; energy -120568.259974
O1 -0.00319 -0.00101 -0.00175
O2 -0.00024 0.00067 -0.00160
O3 0.00208 -0.00192 0.00342
O4 0.00170 0.00217 0.00239
O5 -0.00448 -0.00036 0.00086
O6 -0.00567 0.00038 -0.00266
O7 -0.00281 -0.00008 0.00074
O8 -0.00761 -0.00037 0.00091
O9 -0.00047 0.00084 -0.00005
O10 0.00070 -0.00016 0.00000
O11 -0.00045 -0.00051 0.00052
O12 0.00294 -0.00189 0.00477
O13 0.00194 -0.00015 -0.00005
O14 -0.00632 0.00044 0.00047
O15 0.00164 -0.00079 0.00245
O16 0.00009 0.00196 -0.00015
O17 -0.00049 0.00045 -0.00030
O18 0.00021 0.00057 0.00014
O19 0.00005 -0.00270 -0.00104
O20 -0.00158 -0.00047 -0.00019
O21 -0.00255 -0.00031 0.00046
O22 -0.00319 -0.00136 0.00132
O23 0.00547 0.00105 -0.00315
O24 -0.00252 -0.00060 -0.00056
O25 -0.00118 0.00361 0.00106
O26 0.00683 0.00082 -0.00017
O27 0.00014 0.00164 0.00002
O28 -0.00442 -0.00285 -0.00037
O29 0.00150 -0.00088 -0.00161
O30 0.00044 -0.00111 -0.00136
O31 0.00079 -0.00028 0.00002
O32 0.00101 0.00090 -0.00089
O33 -0.00602 0.00288 -0.00313
O34 -0.00085 0.00142 -0.00050
O35 -0.00626 -0.00222 0.00175
O36 -0.00134 -0.00007 -0.00097
K1 -0.00068 -0.00060 -0.00045
K2 -0.00003 -0.00064 -0.00094
K3 -0.00039 0.00122 -0.00221
K4 -0.00407 -0.00069 0.00139
K5 -0.00045 0.00160 -0.00278
K6 0.00026 -0.00024 -0.00173
K7 0.08143 -0.00179 0.00470
K8 -0.00444 0.00068 0.00044
K9 -0.00039 -0.00002 0.00030
K10 0.00096 -0.00087 0.00088
K11 -0.00061 -0.00018 -0.00054
K12 0.00019 -0.00020 0.00112
Nb1 -0.01431 0.01869 0.00129
Nb2 -0.01367 -0.01378 -0.01216
Nb3 -0.00219 0.00065 -0.00232
Nb4 -0.00121 0.00061 -0.00263
Ru1 -0.00104 0.00025 -0.00230
Ru2 0.00676 -0.00638 0.00332
Ru3 0.00497 -0.00463 0.00432
Ru4 0.00524 0.00163 0.00591
Ta1 -0.00023 -0.00273 0.00167
Ta2 -0.01726 -0.01387 -0.01104
Ta3 -0.01422 0.01970 0.00162
Ta4 0.00946 0.00189 0.01129

K7 moved by -0.00300 0.01470 -0.00002; energy -120568.260028
O1 -0.00146 0.00525 0.00006
O2 -0.00087 0.00099 -0.00101
O3 0.00193 -0.00174 0.00318
O4 0.00092 -0.00103 0.00040
O5 -0.00059 0.00320 -0.00074
O6 -0.00089 0.00419 -0.00112
O7 -0.00065 0.00511 0.00115
O8 -0.00426 0.00405 -0.00080
O9 0.00089 -0.00072 0.00259
O10 0.00119 -0.00317 -0.00065
O11 -0.00040 -0.00060 0.00031
O12 0.00117 -0.00106 0.00240
O13 0.00181 0.00044 0.00048
O14 -0.00044 0.00367 -0.00143
O15 0.00144 -0.00058 0.00202
O16 -0.00016 0.00280 0.00048
O17 -0.00326 -0.00083 0.00155
O18 0.00061 0.00101 0.00015
O19 0.00054 -0.00687 -0.00222
O20 -0.00108 -0.00055 -0.00054
O21 -0.00049 0.00185 0.00064
O22 -0.00081 0.00445 0.00032
O23 0.00103 0.00055 -0.00203
O24 0.00196 0.00264 0.00168
O25 -0.00219 0.00009 -0.00105
O26 0.00333 0.00059 0.00060
O27 -0.00132 0.00235 -0.00203
O28 -0.00118 0.00311 0.00169
O29 0.00125 -0.00060 -0.00117
O30 0.00212 -0.00294 0.00185
O31 0.00118 -0.00043 -0.00027
O32 -0.00228 -0.00055 0.00119
O33 -0.00446 0.00497 -0.00318
O34 -0.00029 0.00069 -0.00103
O35 0.00091 0.00175 0.00165
O36 -0.00110 0.00019 -0.00090
K1 0.00042 0.00062 -0.00035
K2 -0.00094 0.00281 0.00089
K3 -0.00113 0.00025 -0.00220
K4 -0.00035 -0.00091 -0.00032
K5 -0.00110 0.00074 -0.00276
K6 0.00021 0.00011 -0.00091
K7 0.01814 -0.07214 -0.00248
K8 -0.00087 0.00053 -0.00140
K9 -0.00013 0.00039 0.00023
K10 -0.00011 0.00272 0.00259
K11 -0.00038 0.00013 -0.00058
K12 0.00050 -0.00031 0.00021
Nb1 -0.01958 0.01285 0.00156
Nb2 0.00920 -0.00504 0.00671
Nb3 -0.00187 0.00068 -0.00281
Nb4 -0.00156 0.00115 -0.00365
Ru1 0.00110 0.00208 -0.00225
Ru2 0.00856 0.01288 -0.01302
Ru3 0.00623 0.01482 -0.01114
Ru4 -0.00178 -0.00681 0.00582
Ta1 0.00238 -0.00049 0.00147
Ta2 0.00727 -0.00529 0.00697
Ta3 -0.02004 0.01293 0.00194
Ta4 0.00171 -0.00700 0.01125

K7 moved by 0.00300 -0.01470 0.00002; energy -120568.260022
O1 -0.00009 -0.00695 -0.00277
O2 -0.00147 -0.00006 -0.00023
O3 -0.00011 0.00006 0.00104
O4 0.00165 0.00186 0.00224
O5 0.00507 -0.00323 -0.00083
O6 -0.00201 -0.00297 0.00001
O7 -0.00016 -0.00549 -0.00038
O8 0.00197 -0.00337 -0.00120
O9 -0.00030 0.00167 -0.00121
O10 0.00055 0.00559 0.00199
O11 0.00054 -0.00003 -0.00027
O12 0.00206 -0.00215 0.00333
O13 0.00167 -0.00122 -0.00086
O14 0.00005 -0.00151 -0.00105
O15 -0.00081 0.00143 -0.00044
O16 -0.00010 0.00111 -0.00090
O17 0.00062 0.00065 -0.00081
O18 0.00075 0.00010 0.00077
O19 -0.00012 0.00402 0.00119
O20 -0.00080 -0.00007 -0.00095
O21 0.00186 -0.00375 0.00225
O22 -0.00101 -0.00595 0.00012
O23 -0.00082 0.00001 -0.00109
O24 0.00095 -0.00409 0.00184
O25 -0.00132 0.00309 0.00078
O26 0.00100 -0.00013 0.00200
O27 -0.00077 0.00134 -0.00143
O28 0.00085 -0.00920 -0.00133
O29 0.00015 -0.00157 -0.00028
O30 0.00044 -0.00028 -0.00269
O31 0.00122 0.00098 0.00130
O32 0.00219 0.00118 -0.00147
O33 0.00191 -0.00352 -0.00021
O34 -0.00038 0.00289 0.00098
O35 -0.00044 -0.00381 -0.00005
O36 -0.00043 -0.00082 0.00025
K1 -0.00050 -0.00086 -0.00074
K2 -0.00080 -0.00451 -0.00247
K3 0.00042 0.00050 0.00128
K4 -0.00030 0.00111 -0.00015
K5 0.00044 0.00078 0.00089
K6 -0.00008 -0.00038 -0.00166
K7 -0.01841 0.07254 0.00476
K8 -0.00077 0.00233 -0.00109
K9 0.00021 -0.00061 -0.00036
K10 0.00013 -0.00469 -0.00053
K11 -0.00007 -0.00066 -0.00104
K12 0.00023 0.00019 0.00126
Nb1 0.01968 -0.01284 0.00212
Nb2 -0.00758 0.00417 -0.00389
Nb3 -0.00077 -0.00092 -0.00135
Nb4 0.00082 -0.00061 -0.00157
Ru1 -0.00095 -0.00016 -0.00009
Ru2 -0.00785 -0.01328 0.01039
Ru3 -0.00968 -0.01267 0.01130
Ru4 -0.00089 0.00725 -0.01044
Ta1 -0.00035 -0.00299 0.00349
Ta2 -0.01016 0.00409 -0.00299
Ta3 0.01951 -0.01088 -0.00047
Ta4 0.00337 0.00730 -0.00628

K7 moved by -0.00475 -0.00580 0.01299; energy -120568.260074
O1 -0.00154 -0.00146 0.00124
O2 0.00188 0.00053 -0.00301
O3 0.00082 -0.00074 0.00260
O4 0.00117 0.00032 0.00176
O5 -0.00033 -0.00204 0.00276
O6 -0.00189 -0.00232 0.00367
O7 -0.00144 0.00045 0.00414
O8 -0.00364 -0.00250 0.00273
O9 -0.00059 0.00186 -0.00145
O10 0.00076 0.00364 0.00223
O11 0.00004 -0.00029 -0.00055
O12 0.00103 -0.00162 0.00215
O13 0.00179 -0.00061 -0.00107
O14 -0.00375 -0.00045 0.00223
O15 0.00036 0.00039 0.00153
O16 -0.00005 0.00153 -0.00130
O17 0.00108 0.00103 -0.00082
O18 -0.00043 0.00130 -0.00281
O19 0.00012 0.00169 0.00136
O20 -0.00114 -0.00027 -0.00139
O21 0.00134 -0.00291 0.00649
O22 -0.00271 -0.00262 0.00533
O23 0.00082 0.00013 -0.00069
O24 0.00100 -0.00363 0.00584
O25 -0.00188 0.00143 0.00017
O26 0.00273 0.00009 0.00224
O27 -0.00138 0.00176 -0.00206
O28 -0.00075 -0.00344 0.00288
O29 0.00362 -0.00086 -0.00291
O30 0.00015 0.00009 -0.00309
O31 0.00129 -0.00211 -0.00119
O32 0.00262 0.00162 -0.00153
O33 -0.00237 0.00036 0.00291
O34 -0.00010 -0.00059 -0.00194
O35 -0.00204 -0.00150 0.00566
O36 -0.00179 0.00039 -0.00332
K1 -0.00065 -0.00056 -0.00086
K2 -0.00031 -0.00079 -0.00165
K3 0.00143 -0.00052 0.00171
K4 -0.00322 -0.00022 0.00049
K5 0.00142 -0.00015 0.00117
K6 0.00054 0.00016 -0.00072
K7 0.02184 0.02401 -0.06079
K8 -0.00354 0.00108 -0.00056
K9 -0.00036 -0.00008 0.00045
K10 0.00058 -0.00093 0.00027
K11 -0.00065 -0.00019 -0.00046
K12 -0.00008 -0.00044 0.00189
Nb1 0.00266 0.00155 -0.00845
Nb2 0.00337 0.00301 -0.00758
Nb3 -0.00190 0.00066 0.00235
Nb4 -0.00118 0.00051 0.00196
Ru1 -0.00070 0.00005 0.00120
Ru2 -0.00394 -0.01825 0.00344
Ru3 -0.00571 -0.01806 0.00442
Ru4 -0.00563 0.00828 0.01581
Ta1 0.00012 -0.00278 0.00578
Ta2 0.00146 0.00319 -0.00652
Ta3 0.00260 0.00269 -0.00897
Ta4 -0.00295 0.00912 0.02484

K7 moved by 0.00475 0.00580 -0.01299; energy -120568.260046
O1 -0.00009 -0.00018 -0.00395
O2 -0.00421 0.00040 0.00177
O3 0.00101 -0.00093 0.00164
O4 0.00140 0.00051 0.00087
O5 0.00456 0.00249 -0.00446
O6 -0.00092 0.00362 -0.00477
O7 0.00043 -0.00102 -0.00274
O8 0.00160 0.00268 -0.00460
O9 0.00118 -0.00092 0.00282
O10 0.00099 -0.00123 -0.00091
O11 0.00010 -0.00035 0.00058
O12 0.00220 -0.00160 0.00358
O13 0.00168 -0.00017 0.00069
O14 0.00335 0.00263 -0.00458
O15 0.00025 0.00046 0.00002
O16 -0.00020 0.00237 0.00088
O17 -0.00370 -0.00122 0.00156
O18 0.00178 -0.00018 0.00371
O19 0.00029 -0.00451 -0.00237
O20 -0.00073 -0.00036 -0.00010
O21 0.00014 0.00089 -0.00356
O22 0.00115 0.00142 -0.00562
O23 -0.00063 0.00043 -0.00241
O24 0.00182 0.00208 -0.00235
O25 -0.00162 0.00175 -0.00044
O26 0.00160 0.00037 0.00035
O27 -0.00071 0.00194 -0.00140
O28 0.00050 -0.00271 -0.00252
O29 -0.00224 -0.00130 0.00147
O30 0.00241 -0.00330 0.00226
O31 0.00111 0.00267 0.00222
O32 -0.00272 -0.00098 0.00126
O33 -0.00033 0.00120 -0.00631
O34 -0.00057 0.00415 0.00188
O35 0.00253 -0.00062 -0.00421
O36 0.00026 -0.00102 0.00268
K1 0.00056 0.00032 -0.00022
K2 -0.00142 -0.00085 0.00011
K3 -0.00211 0.00125 -0.00261
K4 0.00251 0.00042 -0.00095
K5 -0.00211 0.00169 -0.00305
K6 -0.00040 -0.00043 -0.00185
K7 -0.02209 -0.02366 0.06310
K8 0.00196 0.00179 -0.00193
K9 0.00044 -0.00014 -0.00058
K10 -0.00057 -0.00111 0.00174
K11 0.00019 -0.00034 -0.00115
K12 0.00080 0.00032 -0.00041
Nb1 -0.00210 -0.00175 0.01210
Nb2 -0.00170 -0.00391 0.01046
Nb3 -0.00075 -0.00089 -0.00647
Nb4 0.00044 0.00005 -0.00718
Ru1 0.00084 0.00186 -0.00350
Ru2 0.00456 0.01800 -0.00595
Ru3 0.00236 0.02003 -0.00441
Ru4 0.00306 -0.00809 -0.02077
Ta1 0.00190 -0.00069 -0.00083
Ta2 -0.00439 -0.00436 0.01043
Ta3 -0.00360 -0.00042 0.01044
Ta4 0.00791 -0.00855 -0.01945

K8 moved by 0.01500 0.00000 0.00000; energy -120568.260025
O1 0.00167 -0.00081 -0.00134
O2 -0.00043 0.00062 -0.00126
O3 0.00156 -0.00110 0.00254
O4 0.00130 0.00179 0.00197
O5 0.00085 -0.00027 -0.00003
O6 -0.00273 0.00186 -0.00208
O7 -0.00058 -0.00047 0.00016
O8 -0.00563 -0.00070 0.00052
O9 -0.00093 0.00144 -0.00074
O10 0.00108 0.00228 0.00119
O11 -0.00095 -0.00092 0.00076
O12 0.00203 -0.00162 0.00308
O13 0.00438 -0.00022 -0.00143
O14 -0.00115 0.00088 -0.00033
O15 0.00440 0.00042 0.00308
O16 -0.00036 0.00169 -0.00044
O17 0.00396 -0.00073 -0.00058
O18 0.00141 0.00015 0.00122
O19 -0.00027 -0.00323 -0.00155
O20 -0.00192 -0.00054 0.00025
O21 -0.00048 -0.00085 -0.00037
O22 0.00462 -0.00099 0.00150
O23 0.00599 0.00096 -0.00296
O24 0.00512 -0.00219 0.00094
O25 -0.00125 0.00211 0.00031
O26 0.00800 0.00119 -0.00026
O27 0.00250 0.00079 -0.00066
O28 0.00157 -0.00337 0.00015
O29 0.00644 0.00023 -0.00089
O30 0.00171 -0.00163 -0.00010
O31 0.00080 -0.00146 -0.00057
O32 0.00051 0.00051 -0.00067
O33 0.00141 0.00174 -0.00142
O34 0.00016 0.00217 0.00043
O35 -0.00499 -0.00166 0.00247
O36 -0.00205 0.00014 -0.00219
K1 -0.00092 -0.00031 -0.00039
K2 -0.00021 -0.00036 -0.00092
K3 -0.00016 0.00054 -0.00084
K4 -0.00027 -0.00068 0.00153
K5 0.00328 0.00156 -0.00253
K6 0.00055 -0.00023 -0.00158
K7 0.00352 0.00089 -0.00039
K8 -0.07370 0.00202 0.00138
K9 -0.00015 -0.00001 0.00046
K10 0.00040 -0.00112 0.00068
K11 -0.00123 -0.00050 -0.00072
K12 0.00051 -0.00089 0.00251
Nb1 0.01518 0.01302 0.01391
Nb2 0.01612 -0.01776 0.00106
Nb3 -0.00006 0.00103 -0.00067
Nb4 -0.00758 -0.00149 -0.01215
Ru1 -0.00650 0.00711 -0.00575
Ru2 0.01218 -0.01534 -0.00103
Ru3 -0.00053 0.00193 0.00103
Ru4 0.01116 0.00983 0.00872
Ta1 0.00200 -0.00233 0.00317
Ta2 -0.00805 -0.00281 -0.00714
Ta3 -0.00656 0.00791 -0.00385
Ta4 0.00327 -0.00023 0.00284

K8 moved by -0.01500 0.00000 0.00000; energy -120568.260049
O1 -0.00330 -0.00084 -0.00132
O2 -0.00191 0.00031 0.00002
O3 0.00026 -0.00058 0.00169
O4 0.00128 -0.00095 0.00067
O5 0.00336 0.00089 -0.00174
O6 0.00002 -0.00038 0.00094
O7 -0.00021 0.00015 0.00059
O8 0.00359 0.00069 -0.00231
O9 0.00152 -0.00049 0.00212
O10 0.00066 0.00012 0.00012
O11 0.00110 0.00028 -0.00072
O12 0.00119 -0.00159 0.00264
O13 -0.00089 -0.00053 0.00100
O14 0.00075 0.00125 -0.00220
O15 -0.00356 0.00063 -0.00147
O16 0.00011 0.00221 0.00003
O17 -0.00663 0.00059 0.00132
O18 -0.00007 0.00097 -0.00032
O19 0.00068 0.00039 0.00053
O20 0.00006 -0.00008 -0.00174
O21 0.00205 -0.00124 0.00314
O22 -0.00722 -0.00044 -0.00126
O23 -0.00572 -0.00037 -0.00013
O24 -0.00260 0.00067 0.00276
O25 -0.00226 0.00106 -0.00058
O26 -0.00361 -0.00076 0.00285
O27 -0.00436 0.00273 -0.00293
O28 -0.00126 -0.00285 0.00037
O29 -0.00512 -0.00242 -0.00058
O30 0.00084 -0.00159 -0.00074
O31 0.00160 0.00202 0.00161
O32 -0.00060 0.00013 0.00040
O33 -0.00440 -0.00030 -0.00185
O34 -0.00082 0.00140 -0.00049
O35 0.00549 -0.00037 -0.00082
O36 0.00051 -0.00076 0.00156
K1 0.00083 0.00005 -0.00070
K2 -0.00153 -0.00130 -0.00062
K3 -0.00055 0.00019 -0.00007
K4 -0.00041 0.00088 -0.00199
K5 -0.00388 -0.00001 0.00064
K6 -0.00041 -0.00004 -0.00099
K7 -0.00380 -0.00050 0.00266
K8 0.07217 0.00078 -0.00386
K9 0.00023 -0.00021 -0.00059
K10 -0.00038 -0.00090 0.00134
K11 0.00077 -0.00002 -0.00089
K12 0.00023 0.00077 -0.00104
Nb1 -0.01454 -0.01288 -0.01003
Nb2 -0.01438 0.01646 0.00173
Nb3 -0.00258 -0.00126 -0.00346
Nb4 0.00676 0.00209 0.00699
Ru1 0.00656 -0.00527 0.00345
Ru2 -0.01175 0.01506 -0.00143
Ru3 -0.00277 0.00035 -0.00105
Ru4 -0.01393 -0.00964 -0.01360
Ta1 0.00002 -0.00114 0.00178
Ta2 0.00529 0.00168 0.01108
Ta3 0.00574 -0.00568 0.00531
Ta4 0.00177 0.00058 0.00221

K8 moved by -0.00300 0.01470 -0.00002; energy -120568.260057
O1 -0.00137 0.00505 0.00011
O2 -0.00135 0.00018 -0.00041
O3 0.00132 -0.00201 0.00381
O4 0.00172 -0.00486 -0.00036
O5 0.00044 -0.00051 0.00017
O6 0.00009 -0.00037 0.00100
O7 -0.00031 0.00039 0.00089
O8 0.00008 0.00044 -0.00146
O9 0.00149 -0.00053 0.00212
O10 0.00111 -0.00325 -0.00064
O11 -0.00156 -0.00106 0.00109
O12 0.00151 -0.00121 0.00265
O13 0.00188 0.00556 -0.00010
O14 0.00017 0.00165 -0.00171
O15 0.00073 0.00379 0.00023
O16 -0.00012 0.00269 0.00041
O17 -0.00313 0.00603 -0.00107
O18 0.00135 -0.00060 0.00229
O19 -0.00010 -0.00281 -0.00138
O20 -0.00063 0.00026 -0.00123
O21 0.00040 -0.00046 0.00094
O22 -0.00263 0.00427 0.00116
O23 -0.00056 0.00267 -0.00138
O24 -0.00096 0.00276 0.00276
O25 -0.00177 0.00067 -0.00105
O26 0.00244 0.00139 0.00123
O27 -0.00255 0.00496 -0.00296
O28 -0.00031 0.00329 0.00193
O29 0.00033 0.00154 0.00041
O30 0.00115 -0.00116 -0.00080
O31 0.00081 -0.00086 -0.00024
O32 -0.00031 0.00008 0.00006
O33 -0.00257 0.00459 -0.00404
O34 -0.00036 0.00075 -0.00104
O35 0.00157 -0.00070 0.00019
O36 -0.00134 0.00035 -0.00113
K1 -0.00007 0.00365 0.00099
K2 -0.00055 -0.00009 -0.00064
K3 -0.00022 0.00021 -0.00097
K4 -0.00113 0.00001 -0.00199
K5 -0.00039 -0.00025 -0.00102
K6 -0.00012 0.00031 -0.00099
K7 -0.00009 -0.00069 0.00096
K8 0.01442 -0.07036 -0.00346
K9 0.00016 0.00011 0.00032
K10 -0.00017 -0.00066 0.00134
K11 -0.00017 0.00337 0.00077
K12 -0.00048 -0.00010 -0.00103
Nb1 0.00808 -0.00506 0.00636
Nb2 -0.01932 0.01064 0.00174
Nb3 -0.00049 0.00138 -0.00344
Nb4 -0.00073 -0.00705 0.00713
Ru1 0.00742 0.01532 -0.01234
Ru2 -0.01702 0.00835 -0.00150
Ru3 -0.00115 0.00243 -0.00102
Ru4 0.00612 -0.00497 0.00236
Ta1 0.00049 -0.00115 0.00227
Ta2 -0.00208 -0.00758 0.01095
Ta3 0.00901 0.01815 -0.01113
Ta4 0.00176 0.00104 0.00190

K8 moved by 0.00300 -0.01470 0.00002; energy -120568.260010
O1 -0.00025 -0.00675 -0.00278
O2 -0.00099 0.00075 -0.00082
O3 0.00051 0.00034 0.00041
O4 0.00083 0.00569 0.00300
O5 0.00379 0.00113 -0.00194
O6 -0.00280 0.00184 -0.00214
O7 -0.00047 -0.00071 -0.00013
O8 -0.00211 -0.00043 -0.00034
O9 -0.00088 0.00149 -0.00074
O10 0.00065 0.00567 0.00196
O11 0.00170 0.00043 -0.00105
O12 0.00171 -0.00199 0.00307
O13 0.00161 -0.00628 -0.00031
O14 -0.00056 0.00048 -0.00082
O15 0.00005 -0.00270 0.00131
O16 -0.00013 0.00120 -0.00083
O17 0.00023 -0.00548 0.00157
O18 -0.00001 0.00171 -0.00138
O19 0.00051 -0.00001 0.00036
O20 -0.00122 -0.00088 -0.00026
O21 0.00118 -0.00162 0.00184
O22 0.00075 -0.00578 -0.00069
O23 0.00076 -0.00208 -0.00170
O24 0.00347 -0.00429 0.00094
O25 -0.00174 0.00252 0.00077
O26 0.00206 -0.00150 0.00154
O27 0.00067 -0.00145 -0.00063
O28 0.00007 -0.00948 -0.00158
O29 0.00102 -0.00372 -0.00190
O30 0.00140 -0.00205 -0.00004
O31 0.00159 0.00141 0.00128
O32 0.00020 0.00055 -0.00033
O33 -0.00039 -0.00321 0.00083
O34 -0.00031 0.00280 0.00098
O35 -0.00107 -0.00134 0.00145
O36 -0.00020 -0.00098 0.00048
K1 -0.00001 -0.00384 -0.00204
K2 -0.00117 -0.00157 -0.00091
K3 -0.00049 0.00053 0.00005
K4 0.00046 0.00020 0.00154
K5 -0.00029 0.00178 -0.00084
K6 0.00026 -0.00059 -0.00159
K7 -0.00012 0.00110 0.00127
K8 -0.01597 0.07316 0.00098
K9 -0.00009 -0.00033 -0.00045
K10 0.00019 -0.00137 0.00068
K11 -0.00030 -0.00396 -0.00242
K12 0.00120 -0.00003 0.00250
Nb1 -0.00765 0.00488 -0.00272
Nb2 0.02126 -0.01171 0.00105
Nb3 -0.00217 -0.00161 -0.00067
Nb4 -0.00007 0.00769 -0.01229
Ru1 -0.00713 -0.01324 0.00983
Ru2 0.01729 -0.00883 -0.00096
Ru3 -0.00215 -0.00015 0.00100
Ru4 -0.00870 0.00543 -0.00702
Ta1 0.00155 -0.00232 0.00272
Ta2 -0.00070 0.00641 -0.00703
Ta3 -0.01012 -0.01621 0.01282
Ta4 0.00328 -0.00068 0.00313

K8 moved by -0.00475 -0.00580 0.01299; energy -120568.259968
O1 -0.00149 -0.00154 0.00144
O2 -0.00145 0.00051 -0.00115
O3 0.00009 0.00077 0.00005
O4 0.00115 0.00313 0.00303
O5 0.00475 0.00167 -0.00209
O6 -0.00156 0.00087 -0.00021
O7 -0.00037 -0.00018 -0.00038
O8 -0.00091 -0.00035 0.00004
O9 0.00037 0.00044 0.00134
O10 0.00089 0.00387 0.00223
O11 0.00209 0.00077 -0.00105
O12 0.00053 -0.00102 -0.00033
O13 -0.00021 -0.00109 0.00516
O14 0.00279 0.00104 -0.00360
O15 -0.00002 -0.00221 0.00483
O16 -0.00004 0.00182 -0.00105
O17 -0.00392 -0.00339 0.00401
O18 -0.00023 0.00200 -0.00169
O19 0.00003 -0.00182 -0.00023
O20 0.00169 -0.00026 -0.00279
O21 0.00034 -0.00114 0.00098
O22 -0.00145 -0.00116 0.00214
O23 -0.00430 -0.00158 0.00240
O24 0.00165 -0.00248 0.00807
O25 -0.00158 -0.00099 -0.00206
O26 -0.00228 -0.00095 0.00538
O27 -0.00064 0.00005 0.00323
O28 -0.00088 -0.00352 0.00283
O29 -0.00312 -0.00199 0.00403
O30 0.00020 -0.00099 -0.00329
O31 0.00115 0.00034 0.00089
O32 -0.00024 0.00034 -0.00064
O33 -0.00054 -0.00213 0.00393
O34 -0.00022 -0.00033 -0.00168
O35 0.00064 -0.00116 0.00173
O36 -0.00093 -0.00058 -0.00038
K1 0.00044 0.00000 -0.00124
K2 -0.00134 -0.00122 -0.00100
K3 -0.00081 -0.00010 0.00075
K4 0.00151 -0.00082 0.00183
K5 -0.00302 0.00047 -0.00032
K6 -0.00031 -0.00006 -0.00089
K7 -0.00306 -0.00016 0.00173
K8 0.02432 0.02791 -0.07185
K9 0.00044 0.00018 0.00042
K10 -0.00034 -0.00088 0.00131
K11 0.00025 -0.00024 -0.00151
K12 0.00220 -0.00100 0.00294
Nb1 0.00359 0.00372 -0.00664
Nb2 0.00378 0.00110 -0.00818
Nb3 -0.00194 -0.00131 0.00060
Nb4 -0.00473 0.00980 0.01940
Ru1 -0.00335 -0.01787 0.00309
Ru2 0.00277 0.00197 -0.01027
Ru3 -0.00220 0.00028 0.00241
Ru4 0.00085 0.00356 -0.01048
Ta1 0.00039 -0.00119 0.00612
Ta2 -0.00717 0.01071 0.02456
Ta3 -0.00612 -0.02192 0.00560
Ta4 0.00188 0.00032 0.00650

K8 moved by 0.00475 0.00580 -0.01299; energy -120568.260009
O1 -0.00034 -0.00039 -0.00349
O2 -0.00089 0.00042 -0.00009
O3 0.00174 -0.00243 0.00417
O4 0.00143 -0.00232 -0.00041
O5 -0.00052 -0.00103 0.00031
O6 -0.00114 0.00059 -0.00091
O7 -0.00042 -0.00014 0.00114
O8 -0.00111 0.00036 -0.00184
O9 0.00022 0.00052 0.00003
O10 0.00086 -0.00144 -0.00090
O11 -0.00195 -0.00141 0.00109
O12 0.00268 -0.00219 0.00603
O13 0.00398 0.00065 -0.00634
O14 -0.00317 0.00108 0.00106
O15 0.00073 0.00321 -0.00330
O16 -0.00021 0.00207 0.00063
O17 0.00126 0.00339 -0.00334
O18 0.00157 -0.00089 0.00259
O19 0.00038 -0.00100 -0.00078
O20 -0.00355 -0.00036 0.00131
O21 0.00124 -0.00096 0.00180
O22 -0.00034 -0.00039 -0.00166
O23 0.00449 0.00218 -0.00534
O24 0.00098 0.00086 -0.00437
O25 -0.00193 0.00416 0.00178
O26 0.00659 0.00126 -0.00271
O27 -0.00136 0.00358 -0.00683
O28 0.00058 -0.00262 -0.00248
O29 0.00448 -0.00023 -0.00565
O30 0.00236 -0.00223 0.00247
O31 0.00125 0.00021 0.00014
O32 0.00013 0.00030 0.00038
O33 -0.00234 0.00362 -0.00712
O34 -0.00044 0.00389 0.00161
O35 -0.00013 -0.00088 -0.00009
O36 -0.00062 -0.00004 -0.00027
K1 -0.00053 -0.00026 0.00015
K2 -0.00039 -0.00044 -0.00055
K3 0.00011 0.00084 -0.00167
K4 -0.00216 0.00101 -0.00227
K5 0.00240 0.00108 -0.00154
K6 0.00045 -0.00022 -0.00168
K7 0.00280 0.00056 0.00051
K8 -0.02594 -0.02505 0.06947
K9 -0.00036 -0.00039 -0.00055
K10 0.00036 -0.00114 0.00071
K11 -0.00072 -0.00027 -0.00009
K12 -0.00151 0.00089 -0.00149
Nb1 -0.00319 -0.00388 0.01021
Nb2 -0.00227 -0.00198 0.01098
Nb3 -0.00069 0.00108 -0.00469
Nb4 0.00406 -0.00947 -0.02499
Ru1 0.00354 0.02011 -0.00545
Ru2 -0.00211 -0.00262 0.00779
Ru3 -0.00112 0.00200 -0.00245
Ru4 -0.00340 -0.00311 0.00587
Ta1 0.00166 -0.00228 -0.00114
Ta2 0.00424 -0.01156 -0.02019
Ta3 0.00513 0.02366 -0.00409
Ta4 0.00314 0.00003 -0.00146

K9 moved by 0.01500 0.00000 0.00000; energy -120568.259977
O1 -0.00130 -0.00276 -0.00253
O2 0.00565 0.00113 -0.00237
O3 -0.00031 0.00031 0.00073
O4 0.00109 0.00018 0.00116
O5 0.00104 -0.00025 -0.00010
O6 -0.00052 0.00024 0.00035
O7 -0.00027 0.00120 0.00100
O8 -0.00206 -0.00020 0.00012
O9 0.00089 0.00022 0.00116
O10 0.00065 0.00127 0.00063
O11 -0.00122 -0.00092 0.00096
O12 0.00501 -0.00252 0.00495
O13 0.00135 -0.00224 -0.00132
O14 -0.00545 0.00034 0.00032
O15 0.00075 0.00040 0.00111
O16 0.00015 0.00327 0.00053
O17 -0.00078 0.00011 -0.00012
O18 -0.00069 0.00180 -0.00120
O19 0.00264 -0.00136 -0.00107
O20 -0.00589 -0.00098 0.00081
O21 0.00438 -0.00210 0.00337
O22 -0.00055 -0.00008 0.00074
O23 0.00665 0.00104 -0.00346
O24 -0.00007 -0.00050 -0.00040
O25 0.00102 0.00162 0.00012
O26 0.00285 0.00040 0.00071
O27 -0.00228 0.00206 -0.00355
O28 0.00036 -0.00269 0.00067
O29 0.00716 -0.00010 -0.00197
O30 0.00591 -0.00097 0.00173
O31 0.00361 0.00138 0.00041
O32 0.00678 0.00082 -0.00186
O33 -0.00078 0.00061 -0.00090
O34 0.00332 0.00098 0.00018
O35 -0.00056 -0.00121 0.00170
O36 0.00371 -0.00210 0.00156
K1 0.00000 -0.00095 0.00125
K2 -0.00069 -0.00067 -0.00115
K3 0.00032 0.00089 -0.00056
K4 -0.00131 -0.00006 -0.00009
K5 0.00005 0.00067 -0.00121
K6 0.00372 0.00056 -0.00296
K7 0.00032 0.00012 0.00078
K8 -0.00100 0.00152 -0.00081
K9 -0.08092 0.00143 -0.00316
K10 0.00377 -0.00023 -0.00068
K11 -0.00016 -0.00105 0.00101
K12 -0.00048 -0.00030 0.00090
Nb1 -0.00685 -0.00164 -0.00754
Nb2 0.00167 -0.00085 0.00149
Nb3 -0.00831 0.00712 -0.00806
Nb4 0.01439 0.01434 0.01148
Ru1 0.00122 0.00167 -0.00004
Ru2 0.00122 -0.00113 -0.00081
Ru3 -0.00838 0.00704 -0.00444
Ru4 -0.00785 -0.00172 -0.01036
Ta1 0.01576 -0.02105 0.00150
Ta2 0.01328 0.01191 0.01544
Ta3 0.00077 0.00200 0.00152
Ta4 0.01726 -0.01800 0.00235

K9 moved by -0.01500 0.00000 0.00000; energy -120568.259976
O1 -0.00030 0.00113 -0.00017
O2 -0.00793 -0.00022 0.00113
O3 0.00214 -0.00199 0.00350
O4 0.00148 0.00066 0.00147
O5 0.00320 0.00087 -0.00167
O6 -0.00219 0.00124 -0.00150
O7 -0.00051 -0.00150 -0.00024
O8 0.00003 0.00021 -0.00191
O9 -0.00030 0.00073 0.00022
O10 0.00110 0.00114 0.00070
O11 0.00135 0.00029 -0.00093
O12 -0.00199 -0.00088 0.00073
O13 0.00214 0.00145 0.00093
O14 0.00505 0.00180 -0.00283
O15 -0.00013 0.00045 0.00046
O16 -0.00041 0.00062 -0.00096
O17 -0.00185 -0.00029 0.00086
O18 0.00204 -0.00067 0.00210
O19 -0.00221 -0.00146 0.00000
O20 0.00401 0.00034 -0.00230
O21 -0.00261 -0.00013 -0.00072
O22 -0.00129 -0.00145 -0.00027
O23 -0.00650 -0.00051 0.00033
O24 0.00281 -0.00120 0.00396
O25 -0.00523 0.00165 -0.00060
O26 0.00149 0.00006 0.00188
O27 0.00019 0.00163 0.00009
O28 -0.00064 -0.00346 -0.00032
O29 -0.00572 -0.00204 0.00055
O30 -0.00312 -0.00202 -0.00252
O31 -0.00123 -0.00084 0.00067
O32 -0.00693 -0.00015 0.00159
O33 -0.00201 0.00103 -0.00233
O34 -0.00327 0.00249 -0.00003
O35 0.00104 -0.00083 -0.00005
O36 -0.00547 0.00164 -0.00206
K1 -0.00007 0.00072 -0.00234
K2 -0.00105 -0.00098 -0.00039
K3 -0.00103 -0.00015 -0.00036
K4 0.00064 0.00028 -0.00037
K5 -0.00071 0.00086 -0.00065
K6 -0.00363 -0.00086 0.00043
K7 -0.00055 0.00028 0.00146
K8 -0.00061 0.00134 -0.00168
K9 0.08101 -0.00176 0.00298
K10 -0.00371 -0.00178 0.00266
K11 -0.00030 0.00052 -0.00262
K12 0.00120 0.00016 0.00056
Nb1 0.00724 0.00158 0.01127
Nb2 -0.00008 -0.00012 0.00134
Nb3 0.00576 -0.00730 0.00390
Nb4 -0.01494 -0.01353 -0.01646
Ru1 -0.00107 0.00023 -0.00228
Ru2 -0.00068 0.00059 -0.00165
Ru3 0.00501 -0.00482 0.00443
Ru4 0.00529 0.00205 0.00561
Ta1 -0.01393 0.01796 0.00346
Ta2 -0.01628 -0.01324 -0.01168
Ta3 -0.00168 0.00017 -0.00006
Ta4 -0.01206 0.01801 0.00267

K9 moved by -0.00300 0.01470 -0.00002; energy -120568.260000
O1 -0.00124 -0.00226 -0.00230
O2 -0.00241 0.00267 -0.00029
O3 0.00196 -0.00175 0.00324
O4 0.00138 0.00106 0.00190
O5 -0.00009 -0.00049 0.00044
O6 -0.00052 -0.00059 0.00170
O7 -0.00003 -0.00547 -0.00133
O8 -0.00069 0.00051 -0.00134
O9 0.00094 -0.00077 0.00284
O10 0.00086 0.00191 0.00126
O11 -0.00172 -0.00106 0.00127
O12 0.00064 0.00105 0.00213
O13 0.00143 -0.00167 -0.00106
O14 0.00091 0.00140 -0.00193
O15 0.00015 0.00094 0.00033
O16 0.00013 -0.00324 -0.00168
O17 -0.00149 -0.00030 0.00051
O18 0.00211 -0.00059 0.00199
O19 -0.00001 0.00449 0.00017
O20 0.00028 0.00011 -0.00144
O21 -0.00061 0.00210 -0.00065
O22 -0.00095 -0.00137 -0.00048
O23 -0.00001 0.00294 -0.00187
O24 0.00086 -0.00024 0.00119
O25 -0.00258 0.00783 0.00133
O26 0.00207 -0.00002 0.00147
O27 -0.00131 0.00236 -0.00203
O28 -0.00011 -0.00432 -0.00093
O29 0.00122 0.00158 -0.00011
O30 0.00220 0.00256 -0.00104
O31 0.00089 0.00691 0.00227
O32 -0.00344 0.00461 -0.00031
O33 -0.00172 0.00137 -0.00219
O34 -0.00107 0.00818 0.00153
O35 0.00075 -0.00053 0.00040
O36 -0.00378 0.00374 -0.00193
K1 -0.00081 -0.00025 -0.00226
K2 -0.00074 -0.00105 -0.00125
K3 0.00013 0.00115 -0.00029
K4 -0.00046 0.00377 0.00139
K5 -0.00049 0.00112 -0.00068
K6 0.00006 -0.00105 -0.00148
K7 -0.00028 0.00070 0.00141
K8 -0.00067 0.00165 -0.00087
K9 0.01784 -0.07574 -0.00044
K10 -0.00006 -0.00203 0.00094
K11 -0.00099 -0.00030 -0.00266
K12 0.00028 0.00368 0.00242
Nb1 -0.00046 -0.00756 0.01140
Nb2 -0.00042 0.00060 0.00049
Nb3 0.00816 0.01629 -0.01694
Nb4 0.00799 -0.00483 0.00259
Ru1 0.00068 0.00208 -0.00217
Ru2 -0.00038 0.00041 -0.00170
Ru3 0.00665 0.01499 -0.01175
Ru4 -0.00163 -0.00683 0.00534
Ta1 -0.01959 0.01032 0.00349
Ta2 0.00701 -0.00552 0.00728
Ta3 0.00086 0.00233 -0.00030
Ta4 -0.01768 0.01241 0.00297

K9 moved by 0.00300 -0.01470 0.00002; energy -120568.260003
O1 -0.00035 0.00061 -0.00040
O2 0.00029 -0.00239 -0.00075
O3 -0.00013 0.00008 0.00099
O4 0.00119 -0.00022 0.00074
O5 0.00431 0.00112 -0.00221
O6 -0.00220 0.00207 -0.00283
O7 -0.00077 0.00516 0.00209
O8 -0.00134 -0.00051 -0.00045
O9 -0.00035 0.00172 -0.00148
O10 0.00089 0.00051 0.00007
O11 0.00186 0.00043 -0.00124
O12 0.00244 -0.00451 0.00363
O13 0.00205 0.00090 0.00067
O14 -0.00132 0.00072 -0.00059
O15 0.00047 -0.00009 0.00124
O16 -0.00037 0.00714 0.00125
O17 -0.00115 0.00012 0.00022
O18 -0.00077 0.00171 -0.00109
O19 0.00044 -0.00727 -0.00122
O20 -0.00215 -0.00072 -0.00006
O21 0.00237 -0.00436 0.00330
O22 -0.00089 -0.00016 0.00095
O23 0.00021 -0.00241 -0.00129
O24 0.00188 -0.00146 0.00235
O25 -0.00097 -0.00460 -0.00160
O26 0.00226 0.00049 0.00112
O27 -0.00077 0.00133 -0.00141
O28 -0.00017 -0.00184 0.00128
O29 0.00018 -0.00373 -0.00129
O30 0.00055 -0.00552 0.00019
O31 0.00150 -0.00641 -0.00122
O32 0.00307 -0.00329 -0.00018
O33 -0.00106 0.00027 -0.00104
O34 0.00045 -0.00466 -0.00159
O35 -0.00026 -0.00151 0.00125
O36 0.00203 -0.00418 0.00142
K1 0.00073 0.00000 0.00117
K2 -0.00100 -0.00061 -0.00029
K3 -0.00084 -0.00042 -0.00063
K4 -0.00021 -0.00362 -0.00190
K5 -0.00017 0.00041 -0.00118
K6 0.00009 0.00078 -0.00109
K7 0.00005 -0.00030 0.00083
K8 -0.00094 0.00121 -0.00163
K9 -0.01768 0.07550 0.00025
K10 0.00006 0.00000 0.00110
K11 0.00054 -0.00022 0.00105
K12 0.00045 -0.00374 -0.00090
Nb1 0.00088 0.00753 -0.00767
Nb2 0.00199 -0.00156 0.00230
Nb3 -0.01100 -0.01675 0.01303
Nb4 -0.00877 0.00528 -0.00784
Ru1 -0.00053 -0.00018 -0.00015
Ru2 0.00094 -0.00097 -0.00073
Ru3 -0.00980 -0.01255 0.01154
Ru4 -0.00095 0.00714 -0.01009
Ta1 0.02122 -0.01368 0.00147
Ta2 -0.00980 0.00452 -0.00327
Ta3 -0.00177 -0.00015 0.00177
Ta4 0.02308 -0.01216 0.00205

K9 moved by -0.00475 -0.00580 0.01299; energy -120568.260049
O1 -0.00093 -0.00103 -0.00110
O2 -0.00479 -0.00132 0.00320
O3 0.00077 -0.00074 0.00248
O4 0.00131 0.00039 0.00053
O5 0.00486 0.00154 -0.00235
O6 -0.00247 0.00241 -0.00322
O7 -0.00047 0.00283 0.00218
O8 0.00231 0.00021 -0.00329
O9 -0.00052 0.00189 -0.00143
O10 0.00095 0.00045 -0.00044
O11 0.00257 0.00087 -0.00131
O12 0.00206 -0.00373 0.00745
O13 0.00159 -0.00065 0.00017
O14 0.00048 0.00090 -0.00034
O15 -0.00076 0.00113 -0.00229
O16 -0.00021 0.00445 0.00130
O17 -0.00155 -0.00009 -0.00002
O18 0.00050 0.00066 0.00095
O19 -0.00083 -0.00136 0.00317
O20 -0.00034 -0.00050 0.00016
O21 0.00119 -0.00276 0.00555
O22 -0.00080 -0.00374 -0.00164
O23 -0.00319 -0.00121 0.00146
O24 0.00078 -0.00081 0.00108
O25 -0.00246 0.00086 0.00248
O26 0.00182 0.00026 0.00071
O27 -0.00139 0.00173 -0.00210
O28 0.00012 -0.00544 -0.00176
O29 -0.00157 -0.00171 0.00394
O30 0.00067 -0.00485 0.00381
O31 -0.00027 -0.00390 0.00343
O32 -0.00229 -0.00230 0.00343
O33 -0.00245 0.00143 -0.00468
O34 -0.00107 0.00125 0.00264
O35 0.00327 -0.00087 -0.00141
O36 -0.00172 -0.00090 0.00417
K1 0.00175 -0.00097 0.00159
K2 -0.00135 -0.00126 0.00036
K3 -0.00096 -0.00009 -0.00073
K4 0.00026 0.00014 -0.00100
K5 -0.00074 0.00090 -0.00062
K6 -0.00273 -0.00048 -0.00061
K7 -0.00054 0.00023 0.00162
K8 -0.00033 0.00174 -0.00072
K9 0.02240 0.02822 -0.06150
K10 -0.00283 -0.00133 0.00178
K11 0.00156 -0.00118 0.00127
K12 0.00091 -0.00001 -0.00007
Nb1 -0.00559 0.00866 0.02406
Nb2 0.00001 -0.00041 0.00585
Nb3 -0.00680 -0.02177 0.00558
Nb4 0.00226 0.00407 -0.01150
Ru1 -0.00028 0.00010 0.00113
Ru2 -0.00036 0.00076 0.00247
Ru3 -0.00592 -0.01779 0.00470
Ru4 -0.00530 0.00991 0.01552
Ta1 0.00392 0.00033 -0.00724
Ta2 0.00145 0.00310 -0.00582
Ta3 -0.00127 0.00019 0.00418
Ta4 0.00533 0.00159 -0.00720

K9 moved by 0.00475 0.00580 -0.01299; energy -120568.260050
O1 -0.00067 -0.00061 -0.00160
O2 0.00245 0.00208 -0.00436
O3 0.00105 -0.00092 0.00174
O4 0.00126 0.00045 0.00210
O5 -0.00063 -0.00092 0.00058
O6 -0.00024 -0.00095 0.00208
O7 -0.00031 -0.00316 -0.00144
O8 -0.00434 -0.00020 0.00150
O9 0.00112 -0.00093 0.00281
O10 0.00080 0.00195 0.00176
O11 -0.00243 -0.00150 0.00135
O12 0.00107 0.00037 -0.00168
O13 0.00189 -0.00011 -0.00054
O14 -0.00087 0.00122 -0.00219
O15 0.00138 -0.00027 0.00387
O16 -0.00004 -0.00055 -0.00171
O17 -0.00108 -0.00009 0.00076
O18 0.00086 0.00046 -0.00002
O19 0.00149 -0.00119 -0.00489
O20 -0.00153 -0.00012 -0.00165
O21 0.00046 0.00062 -0.00292
O22 -0.00103 0.00220 0.00211
O23 0.00339 0.00172 -0.00475
O24 0.00195 -0.00089 0.00244
O25 -0.00102 0.00232 -0.00275
O26 0.00250 0.00020 0.00188
O27 -0.00069 0.00195 -0.00135
O28 -0.00040 -0.00070 0.00211
O29 0.00297 -0.00039 -0.00520
O30 0.00198 0.00180 -0.00468
O31 0.00241 0.00414 -0.00171
O32 0.00218 0.00311 -0.00378
O33 -0.00034 0.00020 0.00143
O34 0.00037 0.00233 -0.00270
O35 -0.00276 -0.00117 0.00305
O36 0.00009 0.00035 -0.00466
K1 -0.00186 0.00074 -0.00269
K2 -0.00039 -0.00040 -0.00190
K3 0.00026 0.00083 -0.00019
K4 -0.00093 0.00008 0.00055
K5 0.00008 0.00064 -0.00124
K6 0.00284 0.00021 -0.00196
K7 0.00031 0.00018 0.00061
K8 -0.00128 0.00112 -0.00177
K9 -0.02233 -0.02834 0.06141
K10 0.00288 -0.00069 0.00024
K11 -0.00200 0.00064 -0.00287
K12 -0.00019 -0.00013 0.00153
Nb1 0.00614 -0.00897 -0.02074
Nb2 0.00157 -0.00056 -0.00305
Nb3 0.00408 0.02113 -0.00964
Nb4 -0.00309 -0.00360 0.00620
Ru1 0.00041 0.00180 -0.00346
Ru2 0.00093 -0.00131 -0.00494
Ru3 0.00267 0.02040 -0.00476
Ru4 0.00262 -0.00936 -0.01995
Ta1 -0.00180 -0.00391 0.01219
Ta2 -0.00419 -0.00412 0.00990
Ta3 0.00037 0.00198 -0.00271
Ta4 -0.00039 -0.00113 0.01224

K10 moved by 0.01500 0.00000 0.00000; energy -120568.260005
O1 -0.00058 0.00073 -0.00051
O2 -0.00258 -0.00014 0.00037
O3 0.00453 -0.00082 0.00356
O4 0.00106 0.00034 0.00118
O5 0.00784 -0.00022 -0.00179
O6 -0.00280 0.00195 -0.00244
O7 -0.00015 0.00154 0.00125
O8 0.00536 0.00114 -0.00213
O9 0.00090 0.00030 0.00130
O10 0.00350 0.00262 0.00029
O11 0.00062 -0.00015 -0.00051
O12 0.00025 -0.00038 0.00127
O13 0.00221 0.00001 0.00024
O14 0.00632 0.00204 -0.00294
O15 -0.00092 0.00077 -0.00100
O16 -0.00069 0.00005 -0.00141
O17 -0.00190 -0.00022 0.00116
O18 0.00138 0.00025 0.00103
O19 0.00480 -0.00044 0.00091
O20 0.00541 0.00040 -0.00267
O21 0.00411 -0.00059 0.00217
O22 -0.00057 -0.00010 0.00075
O23 -0.00516 -0.00033 0.00004
O24 0.00544 -0.00239 0.00389
O25 0.00013 0.00132 -0.00022
O26 0.00078 -0.00041 0.00230
O27 -0.00060 0.00188 -0.00152
O28 -0.00058 -0.00459 -0.00096
O29 -0.00031 -0.00124 0.00025
O30 0.00466 -0.00267 -0.00032
O31 0.00098 0.00032 0.00044
O32 -0.00554 -0.00061 0.00153
O33 -0.00074 0.00054 -0.00110
O34 0.00224 0.00227 0.00019
O35 0.00089 -0.00081 0.00023
O36 -0.00229 0.00001 -0.00246
K1 0.00363 0.00064 -0.00222
K2 -0.00075 -0.00154 0.00107
K3 -0.00135 0.00019 -0.00032
K4 0.00048 0.00062 -0.00035
K5 -0.00050 0.00083 -0.00050
K6 0.00010 -0.00091 0.00052
K7 -0.00107 -0.00011 0.00129
K8 -0.00042 0.00133 -0.00156
K9 0.00376 0.00059 -0.00166
K10 -0.07723 -0.00497 -0.00116
K11 -0.00004 -0.00010 -0.00120
K12 0.00075 -0.00015 0.00036
Nb1 0.01563 0.01159 0.01634
Nb2 0.00225 0.00007 0.00300
Nb3 -0.00003 0.00066 -0.00103
Nb4 -0.00709 -0.00207 -0.01151
Ru1 0.00082 0.00053 -0.00088
Ru2 -0.00617 -0.00223 -0.00927
Ru3 0.01029 -0.01376 -0.00057
Ru4 -0.00041 -0.00061 -0.00197
Ta1 0.01742 0.01123 0.01638
Ta2 0.01393 -0.01922 0.00076
Ta3 -0.00771 0.00847 -0.00533
Ta4 -0.00430 0.00657 -0.00259

K10 moved by -0.01500 0.00000 0.00000; energy -120568.260004
O1 -0.00101 -0.00236 -0.00219
O2 0.00023 0.00107 -0.00161
O3 -0.00248 -0.00063 0.00070
O4 0.00151 0.00051 0.00146
O5 -0.00367 0.00089 0.00003
O6 0.00009 -0.00048 0.00131
O7 -0.00064 -0.00188 -0.00051
O8 -0.00744 -0.00116 0.00031
O9 -0.00031 0.00065 0.00006
O10 -0.00174 -0.00019 0.00098
O11 -0.00049 -0.00048 0.00054
O12 0.00297 -0.00282 0.00444
O13 0.00127 -0.00079 -0.00062
O14 -0.00666 0.00005 0.00041
O15 0.00155 0.00007 0.00260
O16 0.00044 0.00385 0.00098
O17 -0.00072 0.00004 -0.00042
O18 -0.00002 0.00087 -0.00012
O19 -0.00516 -0.00231 -0.00217
O20 -0.00723 -0.00100 0.00120
O21 -0.00277 -0.00172 0.00056
O22 -0.00127 -0.00145 -0.00029
O23 0.00536 0.00090 -0.00314
O24 -0.00249 0.00052 -0.00047
O25 -0.00302 0.00178 0.00012
O26 0.00356 0.00087 0.00029
O27 -0.00148 0.00181 -0.00192
O28 0.00029 -0.00155 0.00132
O29 0.00169 -0.00092 -0.00170
O30 -0.00230 -0.00038 -0.00037
O31 0.00142 0.00024 0.00058
O32 0.00543 0.00123 -0.00180
O33 -0.00205 0.00110 -0.00215
O34 -0.00293 0.00129 -0.00021
O35 -0.00039 -0.00124 0.00142
O36 0.00075 -0.00064 0.00181
K1 -0.00366 -0.00086 0.00110
K2 -0.00098 -0.00012 -0.00261
K3 0.00064 0.00053 -0.00061
K4 -0.00115 -0.00042 -0.00012
K5 -0.00016 0.00070 -0.00136
K6 0.00002 0.00064 -0.00308
K7 0.00084 0.00053 0.00095
K8 -0.00120 0.00153 -0.00094
K9 -0.00372 -0.00082 0.00157
K10 0.07731 0.00303 0.00326
K11 -0.00041 -0.00043 -0.00042
K12 -0.00002 0.00003 0.00111
Nb1 -0.01534 -0.01193 -0.01293
Nb2 -0.00068 -0.00103 -0.00020
Nb3 -0.00260 -0.00091 -0.00310
Nb4 0.00644 0.00258 0.00622
Ru1 -0.00068 0.00138 -0.00146
Ru2 0.00666 0.00172 0.00688
Ru3 -0.01371 0.01632 0.00056
Ru4 -0.00221 0.00098 -0.00271
Ta1 -0.01521 -0.01446 -0.01118
Ta2 -0.01658 0.01777 0.00323
Ta3 0.00673 -0.00637 0.00682
Ta4 0.00942 -0.00614 0.00760

K10 moved by -0.00300 0.01470 -0.00002; energy -120568.259985
O1 -0.00034 -0.00593 -0.00283
O2 -0.00286 -0.00043 0.00051
O3 0.00047 0.00270 0.00095
O4 0.00137 0.00107 0.00190
O5 0.00243 0.00562 -0.00264
O6 0.00017 -0.00043 0.00134
O7 -0.00020 -0.00558 -0.00127
O8 -0.00024 0.00281 -0.00042
O9 -0.00002 0.00106 0.00002
O10 0.00066 0.00766 0.00196
O11 0.00016 -0.00052 0.00007
O12 0.00309 -0.00268 0.00447
O13 0.00179 -0.00141 -0.00118
O14 -0.00075 0.00253 -0.00109
O15 -0.00008 0.00101 0.00028
O16 -0.00044 0.00041 -0.00124
O17 -0.00072 0.00038 -0.00016
O18 0.00125 -0.00081 0.00249
O19 -0.00157 0.00447 0.00052
O20 -0.00098 0.00231 -0.00102
O21 -0.00014 0.00267 -0.00047
O22 -0.00094 -0.00139 -0.00057
O23 0.00165 0.00085 -0.00240
O24 -0.00075 0.00267 -0.00046
O25 -0.00199 0.00822 0.00158
O26 0.00077 -0.00052 0.00244
O27 -0.00110 0.00228 -0.00198
O28 -0.00048 -0.00463 -0.00084
O29 0.00102 -0.00054 -0.00119
O30 -0.00061 0.00169 -0.00037
O31 0.00125 0.00083 0.00102
O32 0.00156 0.00090 -0.00101
O33 -0.00082 -0.00034 0.00018
O34 -0.00091 0.00809 0.00179
O35 0.00021 -0.00126 0.00095
O36 -0.00125 0.00033 -0.00097
K1 -0.00016 -0.00112 -0.00072
K2 -0.00160 -0.00087 -0.00263
K3 -0.00041 0.00420 0.00118
K4 -0.00001 0.00100 -0.00014
K5 -0.00021 0.00098 -0.00054
K6 -0.00070 -0.00026 -0.00306
K7 -0.00008 0.00392 0.00275
K8 -0.00099 0.00179 -0.00093
K9 0.00006 -0.00110 -0.00021
K10 0.01151 -0.07808 0.00369
K11 -0.00013 -0.00042 -0.00122
K12 0.00020 0.00030 0.00112
Nb1 0.00889 -0.00585 0.00789
Nb2 0.00098 0.00110 -0.00016
Nb3 -0.00085 0.00131 -0.00304
Nb4 -0.00130 -0.00681 0.00635
Ru1 -0.00088 0.00166 -0.00146
Ru2 -0.00032 -0.00687 0.00685
Ru3 -0.01917 0.00969 0.00050
Ru4 -0.00187 0.00083 -0.00255
Ta1 0.00877 -0.00730 0.00780
Ta2 -0.02243 0.01042 0.00313
Ta3 0.00812 0.01902 -0.01414
Ta4 0.01188 0.01836 -0.01082

K10 moved by 0.00300 -0.01470 0.00002; energy -120568.260015
O1 -0.00127 0.00428 0.00014
O2 0.00053 0.00136 -0.00176
O3 0.00152 -0.00411 0.00323
O4 0.00120 -0.00023 0.00074
O5 0.00157 -0.00427 0.00063
O6 -0.00287 0.00190 -0.00247
O7 -0.00058 0.00528 0.00202
O8 -0.00181 -0.00283 -0.00142
O9 0.00061 -0.00010 0.00135
O10 0.00110 -0.00520 -0.00066
O11 -0.00003 -0.00012 -0.00004
O12 0.00012 -0.00053 0.00124
O13 0.00169 0.00064 0.00079
O14 0.00056 -0.00101 -0.00125
O15 0.00070 -0.00016 0.00129
O16 0.00019 0.00350 0.00082
O17 -0.00191 -0.00056 0.00090
O18 0.00010 0.00194 -0.00160
O19 0.00193 -0.00727 -0.00154
O20 -0.00089 -0.00291 -0.00043
O21 0.00153 -0.00502 0.00328
O22 -0.00089 -0.00016 0.00103
O23 -0.00145 -0.00030 -0.00070
O24 0.00369 -0.00454 0.00388
O25 -0.00147 -0.00510 -0.00186
O26 0.00356 0.00099 0.00015
O27 -0.00098 0.00140 -0.00146
O28 0.00020 -0.00152 0.00120
O29 0.00036 -0.00163 -0.00025
O30 0.00296 -0.00474 -0.00032
O31 0.00115 -0.00028 0.00001
O32 -0.00165 -0.00026 0.00073
O33 -0.00197 0.00198 -0.00341
O34 0.00024 -0.00458 -0.00183
O35 0.00028 -0.00078 0.00070
O36 -0.00028 -0.00096 0.00034
K1 0.00006 0.00088 -0.00035
K2 -0.00014 -0.00080 0.00108
K3 -0.00030 -0.00341 -0.00206
K4 -0.00066 -0.00080 -0.00033
K5 -0.00046 0.00056 -0.00132
K6 0.00083 -0.00001 0.00050
K7 -0.00016 -0.00357 -0.00055
K8 -0.00062 0.00108 -0.00157
K9 0.00003 0.00089 0.00007
K10 -0.01156 0.07599 -0.00160
K11 -0.00033 -0.00011 -0.00039
K12 0.00052 -0.00042 0.00035
Nb1 -0.00838 0.00584 -0.00421
Nb2 0.00059 -0.00206 0.00296
Nb3 -0.00178 -0.00156 -0.00110
Nb4 0.00062 0.00729 -0.01164
Ru1 0.00102 0.00024 -0.00086
Ru2 0.00083 0.00639 -0.00923
Ru3 0.01558 -0.00734 -0.00051
Ru4 -0.00077 -0.00045 -0.00215
Ta1 -0.00680 0.00375 -0.00287
Ta2 0.01998 -0.01163 0.00086
Ta3 -0.00882 -0.01662 0.01535
Ta4 -0.00704 -0.01822 0.01610

K10 moved by -0.00475 -0.00580 0.01299; energy -120568.260029
O1 -0.00103 0.00144 0.00012
O2 0.00162 0.00193 -0.00212
O3 0.00116 -0.00330 0.00690
O4 0.00129 0.00037 0.00061
O5 -0.00241 -0.00236 0.00347
O6 -0.00127 0.00062 0.00022
O7 -0.00038 0.00265 0.00189
O8 -0.00286 -0.00052 0.00340
O9 -0.00070 0.00101 -0.00218
O10 -0.00073 -0.00311 0.00369
O11 0.00012 -0.00019 -0.00059
O12 0.00127 -0.00142 0.00298
O13 0.00199 -0.00319 -0.00210
O14 -0.00418 -0.00030 0.00263
O15 0.00008 0.00025 0.00068
O16 -0.00032 0.00158 -0.00002
O17 0.00143 0.00003 -0.00160
O18 -0.00046 0.00245 -0.00227
O19 -0.00037 -0.00193 0.00183
O20 -0.00443 -0.00203 0.00270
O21 0.00125 -0.00402 0.00684
O22 -0.00076 -0.00358 -0.00154
O23 0.00074 0.00009 -0.00065
O24 0.00094 -0.00195 0.00591
O25 -0.00251 0.00074 0.00243
O26 0.00438 0.00145 0.00010
O27 -0.00205 0.00235 -0.00477
O28 -0.00027 -0.00312 0.00067
O29 0.00403 -0.00108 -0.00307
O30 0.00191 -0.00350 0.00516
O31 0.00121 -0.00028 -0.00044
O32 0.00018 0.00001 0.00076
O33 -0.00224 0.00220 -0.00354
O34 -0.00106 -0.00010 0.00208
O35 -0.00016 -0.00101 0.00047
O36 -0.00130 -0.00032 -0.00093
K1 -0.00277 -0.00041 0.00011
K2 0.00094 -0.00181 0.00129
K3 0.00012 0.00041 -0.00108
K4 -0.00087 -0.00038 -0.00043
K5 0.00011 0.00113 -0.00044
K6 0.00192 -0.00105 0.00082
K7 0.00036 0.00026 0.00034
K8 -0.00117 0.00157 -0.00095
K9 -0.00291 -0.00036 0.00070
K10 0.02411 0.03275 -0.06335
K11 -0.00072 -0.00079 0.00034
K12 0.00004 0.00003 0.00110
Nb1 0.00248 0.00383 -0.00724
Nb2 0.00052 -0.00161 0.00363
Nb3 -0.00191 -0.00107 0.00123
Nb4 -0.00691 0.01197 0.01922
Ru1 -0.00074 0.00124 0.00239
Ru2 -0.00408 0.00905 0.01593
Ru3 0.00095 0.00333 -0.00916
Ru4 -0.00204 0.00107 0.00116
Ta1 0.00407 0.00208 -0.00546
Ta2 0.00170 0.00183 -0.00750
Ta3 -0.00466 -0.02157 0.00817
Ta4 -0.00268 -0.02341 0.00948

K10 moved by 0.00475 0.00580 -0.01299; energy -120568.259991
O1 -0.00057 -0.00309 -0.00283
O2 -0.00395 -0.00098 0.00088
O3 0.00076 0.00178 -0.00273
O4 0.00128 0.00047 0.00202
O5 0.00661 0.00316 -0.00532
O6 -0.00145 0.00086 -0.00137
O7 -0.00040 -0.00295 -0.00113
O8 0.00081 0.00045 -0.00538
O9 0.00129 -0.00005 0.00355
O10 0.00275 0.00587 -0.00311
O11 0.00001 -0.00044 0.00062
O12 0.00196 -0.00179 0.00276
O13 0.00149 0.00240 0.00172
O14 0.00378 0.00227 -0.00507
O15 0.00054 0.00059 0.00088
O16 0.00007 0.00233 -0.00039
O17 -0.00406 -0.00021 0.00234
O18 0.00181 -0.00132 0.00317
O19 0.00082 -0.00092 -0.00284
O20 0.00255 0.00145 -0.00401
O21 0.00022 0.00177 -0.00402
O22 -0.00108 0.00205 0.00201
O23 -0.00053 0.00046 -0.00246
O24 0.00188 0.00018 -0.00250
O25 -0.00102 0.00243 -0.00271
O26 -0.00005 -0.00099 0.00249
O27 -0.00004 0.00134 0.00131
O28 -0.00001 -0.00304 -0.00033
O29 -0.00263 -0.00109 0.00161
O30 0.00056 0.00034 -0.00584
O31 0.00119 0.00084 0.00147
O32 -0.00028 0.00063 -0.00103
O33 -0.00054 -0.00057 0.00031
O34 0.00016 0.00337 -0.00148
O35 0.00065 -0.00104 0.00118
O36 -0.00022 -0.00032 0.00030
K1 0.00272 0.00018 -0.00119
K2 -0.00270 0.00016 -0.00285
K3 -0.00083 0.00031 0.00015
K4 0.00020 0.00058 -0.00003
K5 -0.00078 0.00041 -0.00142
K6 -0.00176 0.00077 -0.00337
K7 -0.00059 0.00016 0.00191
K8 -0.00044 0.00130 -0.00155
K9 0.00295 0.00014 -0.00083
K10 -0.02410 -0.03493 0.06538
K11 0.00026 0.00026 -0.00195
K12 0.00069 -0.00015 0.00037
Nb1 -0.00192 -0.00385 0.01100
Nb2 0.00107 0.00064 -0.00080
Nb3 -0.00074 0.00082 -0.00539
Nb4 0.00610 -0.01120 -0.02412
Ru1 0.00089 0.00066 -0.00472
Ru2 0.00469 -0.00977 -0.01862
Ru3 -0.00417 -0.00114 0.00913
Ru4 -0.00060 -0.00070 -0.00586
Ta1 -0.00214 -0.00562 0.01033
Ta2 -0.00463 -0.00282 0.01151
Ta3 0.00384 0.02420 -0.00677
Ta4 0.00765 0.02334 -0.00438

K11 moved by 0.01500 0.00000 0.00000; energy -120568.260026
O1 -0.00029 -0.00048 -0.00090
O2 0.00466 0.00132 -0.00158
O3 0.00134 -0.00084 0.00235
O4 0.00546 0.00138 0.00257
O5 0.00125 0.00013 0.00003
O6 -0.00268 0.00104 -0.00231
O7 0.00006 0.00026 0.00081
O8 -0.00222 -0.00055 -0.00006
O9 0.00463 0.00113 0.00276
O10 0.00340 0.00136 -0.00040
O11 -0.00432 -0.00086 0.00134
O12 0.00041 -0.00137 0.00135
O13 0.00203 0.00103 0.00050
O14 -0.00110 0.00090 -0.00030
O15 -0.00103 0.00153 -0.00083
O16 -0.00067 0.00045 -0.00118
O17 0.00412 -0.00057 -0.00063
O18 0.00424 -0.00054 -0.00052
O19 -0.00003 -0.00138 -0.00057
O20 -0.00236 -0.00098 0.00018
O21 0.00124 -0.00106 0.00174
O22 -0.00080 0.00098 0.00103
O23 0.00069 0.00047 -0.00208
O24 0.00222 -0.00134 0.00272
O25 -0.00198 0.00149 -0.00028
O26 0.00805 0.00123 0.00027
O27 0.00206 0.00160 -0.00044
O28 -0.00075 -0.00463 -0.00082
O29 0.00645 -0.00107 -0.00195
O30 0.00197 -0.00195 0.00016
O31 0.00460 0.00191 0.00195
O32 0.00049 0.00048 -0.00067
O33 0.00189 -0.00017 -0.00240
O34 0.00228 0.00182 -0.00014
O35 -0.00502 -0.00182 0.00244
O36 -0.00214 0.00089 -0.00212
K1 0.00009 -0.00097 0.00122
K2 0.00273 -0.00005 -0.00231
K3 0.00003 0.00027 -0.00079
K4 -0.00049 0.00021 0.00025
K5 0.00044 0.00118 -0.00102
K6 0.00373 0.00062 -0.00281
K7 0.00026 0.00012 0.00074
K8 -0.00180 0.00128 -0.00111
K9 0.00012 -0.00087 0.00167
K10 0.00019 -0.00087 0.00058
K11 -0.07408 -0.00442 -0.00061
K12 -0.00056 -0.00027 0.00091
Nb1 0.00178 0.00055 0.00296
Nb2 0.01738 0.01129 0.01428
Nb3 0.01442 0.01140 0.00980
Nb4 -0.00750 0.00721 -0.00754
Ru1 0.01136 -0.01447 -0.00089
Ru2 -0.00634 0.00535 -0.00574
Ru3 -0.00094 0.00068 0.00022
Ru4 0.00985 -0.01488 -0.00251
Ta1 0.00254 -0.00116 0.00397
Ta2 -0.00077 -0.00089 0.00196
Ta3 -0.00675 -0.00093 -0.00864
Ta4 -0.00384 -0.00216 -0.00660

K11 moved by -0.01500 0.00000 0.00000; energy -120568.260034
O1 -0.00131 -0.00116 -0.00180
O2 -0.00706 -0.00042 0.00032
O3 0.00049 -0.00083 0.00188
O4 -0.00220 -0.00063 0.00027
O5 0.00296 0.00049 -0.00180
O6 -0.00002 0.00043 0.00117
O7 -0.00084 -0.00058 -0.00005
O8 0.00019 0.00055 -0.00174
O9 -0.00426 -0.00043 -0.00141
O10 -0.00167 0.00102 0.00177
O11 0.00446 0.00024 -0.00130
O12 0.00280 -0.00183 0.00437
O13 0.00145 -0.00179 -0.00087
O14 0.00072 0.00123 -0.00223
O15 0.00165 -0.00067 0.00239
O16 0.00042 0.00344 0.00077
O17 -0.00672 0.00034 0.00137
O18 -0.00268 0.00149 0.00127
O19 0.00044 -0.00145 -0.00046
O20 0.00050 0.00036 -0.00168
O21 0.00033 -0.00102 0.00103
O22 -0.00103 -0.00254 -0.00057
O23 -0.00050 0.00009 -0.00102
O24 0.00052 -0.00037 0.00082
O25 -0.00152 0.00168 0.00001
O26 -0.00367 -0.00075 0.00235
O27 -0.00394 0.00229 -0.00298
O28 0.00047 -0.00151 0.00118
O29 -0.00513 -0.00106 0.00051
O30 0.00057 -0.00126 -0.00100
O31 -0.00287 -0.00127 -0.00113
O32 -0.00059 0.00015 0.00041
O33 -0.00489 0.00198 -0.00069
O34 -0.00292 0.00176 0.00004
O35 0.00553 -0.00023 -0.00080
O36 0.00061 -0.00153 0.00148
K1 -0.00018 0.00072 -0.00230
K2 -0.00450 -0.00163 0.00080
K3 -0.00073 0.00046 -0.00013
K4 -0.00019 -0.00001 -0.00071
K5 -0.00109 0.00037 -0.00085
K6 -0.00354 -0.00088 0.00021
K7 -0.00049 0.00028 0.00150
K8 0.00018 0.00157 -0.00139
K9 -0.00003 0.00066 -0.00180
K10 -0.00017 -0.00115 0.00144
K11 0.07361 0.00395 -0.00100
K12 0.00128 0.00018 0.00057
Nb1 -0.00129 -0.00064 0.00069
Nb2 -0.01561 -0.01204 -0.01124
Nb3 -0.01724 -0.01187 -0.01415
Nb4 0.00667 -0.00671 0.00233
Ru1 -0.01111 0.01612 -0.00144
Ru2 0.00697 -0.00582 0.00325
Ru3 -0.00236 0.00161 -0.00024
Ru4 -0.01259 0.01551 -0.00216
Ta1 -0.00051 -0.00230 0.00099
Ta2 -0.00208 -0.00021 0.00201
Ta3 0.00592 0.00305 0.01003
Ta4 0.00879 0.00254 0.01170

K11 moved by -0.00300 0.01470 -0.00002; energy -120568.260051
O1 -0.00077 -0.00177 -0.00231
O2 -0.00150 0.00304 -0.00015
O3 0.00080 -0.00041 0.00176
O4 -0.00005 0.00611 0.00250
O5 0.00243 0.00080 -0.00132
O6 -0.00182 0.00132 -0.00117
O7 -0.00040 -0.00108 -0.00053
O8 -0.00249 -0.00074 0.00010
O9 0.00132 0.00401 0.00054
O10 0.00089 0.00616 0.00055
O11 0.00124 0.00011 -0.00055
O12 0.00115 -0.00096 0.00225
O13 0.00201 -0.00555 -0.00173
O14 0.00012 0.00163 -0.00172
O15 0.00160 -0.00063 0.00244
O16 -0.00045 0.00039 -0.00114
O17 -0.00292 0.00444 -0.00062
O18 -0.00109 0.00365 0.00100
O19 0.00024 -0.00078 0.00005
O20 -0.00228 -0.00116 0.00026
O21 0.00069 -0.00063 0.00116
O22 -0.00059 -0.00572 -0.00125
O23 -0.00002 0.00001 -0.00138
O24 0.00195 -0.00196 0.00336
O25 -0.00170 0.00216 0.00039
O26 0.00186 0.00293 0.00174
O27 -0.00189 0.00488 -0.00306
O28 -0.00052 -0.00471 -0.00082
O29 0.00103 0.00248 -0.00189
O30 0.00186 -0.00285 0.00137
O31 -0.00012 0.00517 0.00137
O32 0.00000 0.00010 -0.00006
O33 -0.00306 0.00389 -0.00046
O34 -0.00069 0.00764 0.00134
O35 0.00161 -0.00055 0.00008
O36 0.00049 -0.00137 0.00117
K1 -0.00082 -0.00015 -0.00225
K2 -0.00090 -0.00181 -0.00090
K3 -0.00051 0.00073 -0.00010
K4 -0.00023 0.00032 0.00020
K5 -0.00002 0.00162 -0.00082
K6 0.00009 -0.00114 -0.00144
K7 -0.00027 0.00060 0.00142
K8 -0.00085 0.00511 0.00029
K9 -0.00075 -0.00015 -0.00181
K10 0.00014 -0.00116 0.00050
K11 0.01041 -0.07012 -0.00405
K12 0.00034 0.00362 0.00221
Nb1 0.00080 0.00155 0.00037
Nb2 0.00918 -0.00597 0.00659
Nb3 0.00659 -0.00491 0.00268
Nb4 0.00745 0.01834 -0.01528
Ru1 -0.01623 0.00971 -0.00137
Ru2 0.00734 0.01467 -0.01182
Ru3 -0.00223 0.00176 -0.00029
Ru4 -0.01795 0.00944 -0.00203
Ta1 0.00139 -0.00021 0.00137
Ta2 -0.00201 0.00018 0.00166
Ta3 -0.00158 -0.00558 0.00988
Ta4 0.00167 -0.00651 0.01171

K11 moved by 0.00300 -0.01470 0.00002; energy -120568.260058
O1 -0.00083 0.00014 -0.00039
O2 -0.00086 -0.00214 -0.00112
O3 0.00102 -0.00127 0.00247
O4 0.00267 -0.00533 0.00012
O5 0.00179 -0.00018 -0.00046
O6 -0.00088 0.00014 0.00004
O7 -0.00039 0.00075 0.00128
O8 0.00046 0.00074 -0.00190
O9 -0.00091 -0.00332 0.00087
O10 0.00084 -0.00382 0.00080
O11 -0.00110 -0.00075 0.00060
O12 0.00207 -0.00225 0.00346
O13 0.00146 0.00477 0.00135
O14 -0.00051 0.00050 -0.00081
O15 -0.00099 0.00147 -0.00087
O16 0.00020 0.00350 0.00072
O17 0.00053 -0.00531 0.00159
O18 0.00265 -0.00271 -0.00024
O19 0.00017 -0.00205 -0.00107
O20 0.00041 0.00054 -0.00175
O21 0.00088 -0.00146 0.00161
O22 -0.00123 0.00418 0.00171
O23 0.00021 0.00054 -0.00173
O24 0.00079 0.00026 0.00018
O25 -0.00180 0.00101 -0.00067
O26 0.00247 -0.00244 0.00090
O27 -0.00005 -0.00094 -0.00043
O28 0.00024 -0.00142 0.00117
O29 0.00015 -0.00403 0.00024
O30 0.00068 -0.00037 -0.00219
O31 0.00246 -0.00456 -0.00033
O32 -0.00010 0.00054 -0.00021
O33 0.00005 -0.00208 -0.00263
O34 0.00004 -0.00401 -0.00142
O35 -0.00109 -0.00148 0.00156
O36 -0.00201 0.00074 -0.00181
K1 0.00073 -0.00008 0.00118
K2 -0.00081 0.00016 -0.00065
K3 -0.00020 0.00001 -0.00082
K4 -0.00045 -0.00012 -0.00066
K5 -0.00063 -0.00008 -0.00104
K6 0.00003 0.00086 -0.00112
K7 0.00004 -0.00019 0.00082
K8 -0.00077 -0.00219 -0.00275
K9 0.00082 -0.00007 0.00168
K10 -0.00012 -0.00086 0.00151
K11 -0.01091 0.06962 0.00245
K12 0.00037 -0.00380 -0.00078
Nb1 -0.00031 -0.00163 0.00328
Nb2 -0.00764 0.00491 -0.00380
Nb3 -0.00918 0.00475 -0.00678
Nb4 -0.00802 -0.01756 0.00983
Ru1 0.01664 -0.00787 -0.00095
Ru2 -0.00693 -0.01538 0.00954
Ru3 -0.00107 0.00053 0.00025
Ru4 0.01505 -0.00901 -0.00264
Ta1 0.00064 -0.00325 0.00360
Ta2 -0.00083 -0.00128 0.00233
Ta3 0.00072 0.00766 -0.00849
Ta4 0.00332 0.00694 -0.00661

K11 moved by -0.00475 -0.00580 0.01299; energy -120568.259981
O1 -0.00059 -0.00282 -0.00291
O2 -0.00522 -0.00101 0.00385
O3 0.00015 -0.00036 -0.00045
O4 0.00066 -0.00019 0.00353
O5 0.00490 0.00041 -0.00290
O6 -0.00182 0.00075 -0.00106
O7 -0.00025 -0.00268 -0.00136
O8 0.00100 0.00110 -0.00195
O9 -0.00075 -0.00268 0.00452
O10 -0.00100 0.00132 0.00701
O11 0.00012 -0.00061 0.00099
O12 0.00120 -0.00171 0.00256
O13 0.00164 0.00239 0.00140
O14 0.00256 0.00100 -0.00344
O15 0.00042 0.00034 0.00145
O16 -0.00028 0.00178 0.00025
O17 -0.00394 -0.00314 0.00399
O18 0.00128 -0.00135 0.00635
O19 0.00024 -0.00181 -0.00138
O20 0.00135 0.00103 -0.00184
O21 -0.00020 -0.00054 -0.00159
O22 -0.00102 0.00208 0.00180
O23 -0.00018 0.00031 -0.00206
O24 0.00047 0.00064 -0.00027
O25 -0.00170 0.00151 -0.00093
O26 -0.00142 -0.00096 0.00571
O27 -0.00032 -0.00034 0.00342
O28 -0.00022 -0.00320 0.00055
O29 -0.00398 -0.00290 0.00341
O30 0.00017 0.00009 -0.00270
O31 0.00062 0.00037 0.00301
O32 -0.00022 0.00038 -0.00058
O33 -0.00105 -0.00071 0.00407
O34 -0.00116 0.00154 0.00240
O35 0.00069 -0.00121 0.00165
O36 -0.00055 -0.00051 0.00064
K1 0.00180 -0.00108 0.00156
K2 -0.00367 -0.00110 -0.00003
K3 -0.00066 0.00046 -0.00019
K4 0.00006 0.00041 0.00027
K5 -0.00085 0.00033 -0.00117
K6 -0.00281 -0.00040 -0.00069
K7 -0.00044 0.00023 0.00148
K8 -0.00032 0.00146 -0.00195
K9 0.00188 -0.00110 0.00199
K10 -0.00045 -0.00144 0.00221
K11 0.02497 0.02602 -0.07155
K12 0.00081 0.00010 0.00008
Nb1 -0.00044 -0.00091 0.00445
Nb2 0.00312 0.00309 -0.00701
Nb3 0.00215 0.00328 -0.01084
Nb4 -0.00377 -0.02280 0.00265
Ru1 0.00246 0.00312 -0.01011
Ru2 -0.00291 -0.02008 0.00270
Ru3 -0.00209 0.00153 0.00349
Ru4 0.00136 0.00165 -0.01141
Ta1 0.00020 -0.00256 0.00447
Ta2 -0.00198 -0.00039 0.00576
Ta3 -0.00687 0.01056 0.02272
Ta4 -0.00313 0.01133 0.02400

K11 moved by 0.00475 0.00580 -0.01299; energy -120568.259996
O1 -0.00101 0.00117 0.00021
O2 0.00287 0.00188 -0.00527
O3 0.00167 -0.00131 0.00467
O4 0.00188 0.00103 -0.00090
O5 -0.00066 0.00021 0.00112
O6 -0.00089 0.00072 -0.00007
O7 -0.00054 0.00237 0.00211
O8 -0.00304 -0.00110 0.00016
O9 0.00124 0.00347 -0.00311
O10 0.00247 0.00077 -0.00490
O11 0.00001 -0.00003 -0.00095
O12 0.00201 -0.00149 0.00315
O13 0.00184 -0.00318 -0.00180
O14 -0.00297 0.00114 0.00092
O15 0.00021 0.00050 0.00014
O16 0.00003 0.00212 -0.00067
O17 0.00134 0.00279 -0.00319
O18 0.00016 0.00240 -0.00560
O19 0.00017 -0.00103 0.00036
O20 -0.00323 -0.00167 0.00035
O21 0.00177 -0.00154 0.00438
O22 -0.00082 -0.00361 -0.00133
O23 0.00039 0.00025 -0.00105
O24 0.00227 -0.00233 0.00382
O25 -0.00181 0.00167 0.00066
O26 0.00577 0.00148 -0.00293
O27 -0.00168 0.00418 -0.00692
O28 -0.00007 -0.00294 -0.00019
O29 0.00536 0.00089 -0.00494
O30 0.00239 -0.00333 0.00187
O31 0.00181 0.00019 -0.00197
O32 0.00013 0.00025 0.00031
O33 -0.00183 0.00242 -0.00716
O34 0.00074 0.00232 -0.00313
O35 -0.00019 -0.00083 0.00000
O36 -0.00099 -0.00012 -0.00130
K1 -0.00185 0.00084 -0.00262
K2 0.00189 -0.00055 -0.00151
K3 -0.00005 0.00027 -0.00073
K4 -0.00073 -0.00021 -0.00074
K5 0.00019 0.00121 -0.00069
K6 0.00298 0.00013 -0.00187
K7 0.00021 0.00017 0.00076
K8 -0.00129 0.00138 -0.00055
K9 -0.00183 0.00090 -0.00214
K10 0.00046 -0.00058 -0.00018
K11 -0.02539 -0.02656 0.06986
K12 -0.00008 -0.00020 0.00140
Nb1 0.00090 0.00082 -0.00079
Nb2 -0.00163 -0.00413 0.00975
Nb3 -0.00470 -0.00345 0.00676
Nb4 0.00311 0.02376 -0.00794
Ru1 -0.00241 -0.00111 0.00778
Ru2 0.00341 0.01920 -0.00511
Ru3 -0.00123 0.00077 -0.00351
Ru4 -0.00391 -0.00138 0.00670
Ta1 0.00183 -0.00090 0.00050
Ta2 -0.00085 -0.00072 -0.00176
Ta3 0.00588 -0.00816 -0.02086
Ta4 0.00825 -0.01121 -0.01935

K12 moved by 0.01500 0.00000 0.00000; energy -120568.260002
O1 -0.00100 -0.00095 -0.00148
O2 0.00475 0.00129 -0.00207
O3 -0.00021 -0.00064 0.00046
O4 0.00088 -0.00159 0.00017
O5 0.00138 0.00017 -0.00009
O6 -0.00073 0.00048 0.00017
O7 0.00199 0.00080 0.00027
O8 -0.00181 -0.00011 -0.00002
O9 0.00440 -0.00129 0.00252
O10 0.00124 0.00181 0.00120
O11 -0.00473 -0.00093 0.00159
O12 0.00025 -0.00046 0.00138
O13 0.00713 -0.00220 0.00018
O14 -0.00130 0.00049 -0.00047
O15 -0.00106 0.00085 -0.00114
O16 0.00183 0.00272 0.00035
O17 0.00385 0.00116 0.00042
O18 0.00424 0.00237 0.00053
O19 0.00056 -0.00068 0.00001
O20 -0.00549 -0.00101 0.00059
O21 0.00134 -0.00120 0.00169
O22 0.00145 0.00032 -0.00093
O23 0.00076 0.00050 -0.00217
O24 0.00192 -0.00103 0.00230
O25 -0.00218 -0.00004 -0.00126
O26 0.00286 0.00040 0.00075
O27 -0.00210 0.00272 -0.00289
O28 -0.00039 -0.00319 0.00007
O29 0.00709 -0.00099 -0.00226
O30 0.00553 -0.00342 0.00090
O31 0.00125 0.00163 0.00126
O32 0.00624 0.00118 -0.00183
O33 -0.00063 0.00041 -0.00075
O34 -0.00002 0.00285 0.00047
O35 -0.00097 -0.00167 0.00169
O36 0.00355 0.00010 0.00185
K1 -0.00031 -0.00007 -0.00013
K2 -0.00042 -0.00087 -0.00107
K3 0.00333 0.00106 -0.00206
K4 -0.00028 -0.00059 0.00159
K5 0.00327 0.00147 -0.00263
K6 0.00071 0.00038 -0.00142
K7 0.00005 0.00037 0.00075
K8 -0.00067 0.00060 0.00058
K9 -0.00080 -0.00035 0.00015
K10 0.00039 -0.00110 0.00074
K11 -0.00115 -0.00048 -0.00073
K12 -0.07800 0.00059 -0.00067
Nb1 0.00137 -0.00102 0.00243
Nb2 0.00196 0.00087 0.00206
Nb3 0.01347 -0.01748 -0.00382
Nb4 0.01409 -0.01749 -0.00301
Ru1 0.01207 0.01134 0.01058
Ru2 -0.00637 -0.00203 -0.00953
Ru3 -0.00823 -0.00066 -0.00738
Ru4 -0.00748 0.00613 -0.00721
Ta1 0.01503 0.01061 0.01577
Ta2 -0.00032 0.00014 0.00313
Ta3 0.00032 0.00053 0.00069
Ta4 -0.00394 0.00719 -0.00228

K12 moved by -0.01500 0.00000 0.00000; energy -120568.259991
O1 -0.00060 -0.00068 -0.00122
O2 -0.00715 -0.00033 0.00084
O3 0.00204 -0.00104 0.00378
O4 0.00169 0.00241 0.00245
O5 0.00286 0.00045 -0.00169
O6 -0.00198 0.00099 -0.00131
O7 -0.00276 -0.00110 0.00045
O8 -0.00023 0.00012 -0.00178
O9 -0.00402 0.00241 -0.00100
O10 0.00050 0.00060 0.00013
O11 0.00487 0.00029 -0.00156
O12 0.00296 -0.00276 0.00434
O13 -0.00290 0.00130 -0.00035
O14 0.00092 0.00164 -0.00206
O15 0.00167 0.00000 0.00270
O16 -0.00271 0.00126 -0.00095
O17 -0.00644 -0.00132 0.00035
O18 -0.00268 -0.00101 0.00040
O19 -0.00015 -0.00216 -0.00103
O20 0.00363 0.00041 -0.00208
O21 0.00023 -0.00088 0.00108
O22 -0.00329 -0.00188 0.00145
O23 -0.00057 0.00006 -0.00094
O24 0.00082 -0.00067 0.00125
O25 -0.00134 0.00322 0.00099
O26 0.00146 0.00006 0.00185
O27 0.00001 0.00099 -0.00057
O28 0.00010 -0.00295 0.00028
O29 -0.00566 -0.00121 0.00082
O30 -0.00277 0.00003 -0.00187
O31 0.00114 -0.00108 -0.00023
O32 -0.00639 -0.00057 0.00153
O33 -0.00216 0.00122 -0.00249
O34 -0.00063 0.00072 -0.00053
O35 0.00147 -0.00037 -0.00005
O36 -0.00531 -0.00097 -0.00253
K1 0.00022 -0.00017 -0.00095
K2 -0.00131 -0.00079 -0.00048
K3 -0.00398 -0.00031 0.00110
K4 -0.00038 0.00080 -0.00205
K5 -0.00398 0.00006 0.00080
K6 -0.00057 -0.00065 -0.00115
K7 -0.00028 0.00003 0.00148
K8 -0.00096 0.00226 -0.00307
K9 0.00087 0.00016 -0.00026
K10 -0.00037 -0.00092 0.00128
K11 0.00069 -0.00008 -0.00089
K12 0.07867 -0.00059 0.00217
Nb1 -0.00088 0.00094 0.00123
Nb2 -0.00036 -0.00186 0.00075
Nb3 -0.01629 0.01757 -0.00028
Nb4 -0.01466 0.01770 -0.00222
Ru1 -0.01181 -0.00924 -0.01270
Ru2 0.00700 0.00145 0.00699
Ru3 0.00485 0.00297 0.00741
Ru4 0.00491 -0.00568 0.00252
Ta1 -0.01317 -0.01431 -0.01105
Ta2 -0.00253 -0.00123 0.00085
Ta3 -0.00125 0.00162 0.00074
Ta4 0.00889 -0.00691 0.00733

K12 moved by -0.00300 0.01470 -0.00002; energy -120568.259994
O1 -0.00071 -0.00018 -0.00075
O2 -0.00104 0.00299 -0.00129
O3 0.00064 -0.00031 0.00181
O4 0.00090 -0.00087 0.00046
O5 0.00275 0.00081 -0.00139
O6 -0.00174 0.00131 -0.00132
O7 -0.00081 0.00617 0.00206
O8 -0.00050 0.00048 -0.00143
O9 -0.00247 0.00433 -0.00101
O10 0.00092 0.00049 -0.00017
O11 0.00142 0.00000 -0.00075
O12 0.00300 -0.00270 0.00431
O13 0.00062 0.00587 0.00134
O14 -0.00172 0.00031 -0.00013
O15 -0.00026 0.00109 -0.00010
O16 -0.00058 0.00792 0.00120
O17 -0.00077 0.00244 0.00159
O18 0.00035 0.00502 -0.00172
O19 0.00021 -0.00225 -0.00134
O20 0.00003 0.00020 -0.00124
O21 0.00124 -0.00214 0.00311
O22 -0.00073 0.00460 0.00020
O23 0.00002 0.00005 -0.00143
O24 0.00109 -0.00037 0.00128
O25 -0.00210 0.00039 -0.00092
O26 0.00209 -0.00002 0.00141
O27 0.00002 0.00099 -0.00055
O28 -0.00012 -0.00232 0.00074
O29 -0.00183 0.00321 -0.00095
O30 -0.00113 0.00202 -0.00187
O31 0.00155 -0.00454 -0.00106
O32 0.00042 0.00283 -0.00005
O33 -0.00074 -0.00039 0.00023
O34 -0.00011 -0.00285 -0.00136
O35 -0.00165 -0.00181 0.00198
O36 0.00019 0.00335 -0.00034
K1 0.00009 0.00008 -0.00018
K2 -0.00100 -0.00039 -0.00048
K3 -0.00044 -0.00051 -0.00066
K4 -0.00102 0.00001 -0.00206
K5 -0.00034 -0.00018 -0.00101
K6 0.00045 0.00060 -0.00114
K7 -0.00001 -0.00006 0.00071
K8 -0.00165 0.00141 -0.00307
K9 -0.00002 0.00358 0.00150
K10 -0.00016 -0.00065 0.00129
K11 -0.00026 0.00347 0.00092
K12 0.01655 -0.07671 0.00232
Nb1 -0.00047 0.00064 0.00185
Nb2 0.00190 0.00089 0.00072
Nb3 -0.02159 0.01104 -0.00030
Nb4 -0.02034 0.01076 -0.00221
Ru1 0.00709 -0.00395 0.00363
Ru2 -0.00004 -0.00724 0.00699
Ru3 -0.00213 -0.00553 0.00745
Ru4 0.00629 0.01374 -0.01394
Ta1 0.00915 -0.00654 0.00725
Ta2 -0.00097 0.00070 0.00087
Ta3 -0.00160 0.00196 0.00017
Ta4 0.01202 0.01679 -0.01118

K12 moved by 0.00300 -0.01470 0.00002; energy -120568.259998
O1 -0.00088 -0.00147 -0.00195
O2 -0.00151 -0.00145 -0.00013
O3 0.00118 -0.00136 0.00240
O4 0.00167 0.00172 0.00218
O5 0.00148 -0.00018 -0.00038
O6 -0.00097 0.00017 0.00018
O7 0.00004 -0.00643 -0.00134
O8 -0.00154 -0.00048 -0.00036
O9 0.00285 -0.00320 0.00252
O10 0.00083 0.00192 0.00150
O11 -0.00127 -0.00063 0.00078
O12 0.00023 -0.00050 0.00141
O13 0.00290 -0.00669 -0.00173
O14 0.00131 0.00182 -0.00239
O15 0.00088 -0.00025 0.00169
O16 0.00028 -0.00396 -0.00161
O17 -0.00184 -0.00261 -0.00080
O18 0.00118 -0.00363 0.00259
O19 0.00020 -0.00060 0.00031
O20 -0.00191 -0.00084 -0.00024
O21 0.00032 0.00005 -0.00033
O22 -0.00113 -0.00618 0.00030
O23 0.00019 0.00051 -0.00168
O24 0.00164 -0.00133 0.00227
O25 -0.00141 0.00278 0.00065
O26 0.00224 0.00049 0.00117
O27 -0.00212 0.00270 -0.00291
O28 -0.00016 -0.00383 -0.00039
O29 0.00349 -0.00609 -0.00028
O30 0.00390 -0.00541 0.00092
O31 0.00086 0.00509 0.00208
O32 -0.00054 -0.00222 -0.00026
O33 -0.00205 0.00203 -0.00348
O34 -0.00057 0.00642 0.00131
O35 0.00215 -0.00023 -0.00034
O36 -0.00191 -0.00424 -0.00028
K1 -0.00017 -0.00032 -0.00090
K2 -0.00074 -0.00126 -0.00106
K3 -0.00028 0.00124 -0.00025
K4 0.00036 0.00018 0.00159
K5 -0.00031 0.00171 -0.00086
K6 -0.00031 -0.00087 -0.00142
K7 -0.00022 0.00046 0.00153
K8 0.00003 0.00147 0.00058
K9 0.00009 -0.00385 -0.00167
K10 0.00017 -0.00137 0.00074
K11 -0.00019 -0.00394 -0.00250
K12 -0.01594 0.07664 -0.00082
Nb1 0.00094 -0.00072 0.00180
Nb2 -0.00032 -0.00187 0.00210
Nb3 0.01859 -0.01118 -0.00384
Nb4 0.01999 -0.01032 -0.00304
Ru1 -0.00700 0.00578 -0.00598
Ru2 0.00064 0.00663 -0.00950
Ru3 -0.00122 0.00788 -0.00740
Ru4 -0.00907 -0.01353 0.00944
Ta1 -0.00708 0.00316 -0.00228
Ta2 -0.00187 -0.00179 0.00312
Ta3 0.00069 0.00020 0.00132
Ta4 -0.00678 -0.01621 0.01596

K12 moved by -0.00475 -0.00580 0.01299; energy -120568.260044
O1 -0.00074 -0.00083 -0.00221
O2 -0.00566 -0.00101 0.00352
O3 0.00056 -0.00098 0.00175
O4 0.00122 0.00036 0.00155
O5 0.00518 0.00042 -0.00313
O6 -0.00257 0.00152 -0.00392
O7 -0.00135 -0.00343 0.00248
O8 0.00155 0.00002 -0.00286
O9 -0.00033 -0.00025 0.00520
O10 0.00103 -0.00107 -0.00098
O11 0.00019 -0.00049 0.00096
O12 0.00145 -0.00150 0.00336
O13 0.00107 -0.00073 0.00209
O14 0.00208 0.00233 -0.00242
O15 0.00017 0.00018 0.00066
O16 -0.00085 0.00141 0.00240
O17 -0.00369 -0.00037 0.00521
O18 0.00118 -0.00280 0.00599
O19 0.00043 -0.00458 -0.00259
O20 -0.00043 -0.00056 0.00017
O21 0.00002 0.00033 -0.00062
O22 -0.00327 -0.00378 0.00638
O23 -0.00031 0.00022 -0.00203
O24 0.00040 -0.00027 -0.00094
O25 -0.00193 0.00133 0.00023
O26 0.00187 0.00028 0.00072
O27 -0.00119 0.00196 -0.00137
O28 -0.00007 -0.00327 -0.00074
O29 -0.00201 -0.00422 0.00307
O30 0.00076 -0.00251 0.00412
O31 0.00108 0.00290 0.00209
O32 -0.00213 -0.00061 0.00347
O33 -0.00228 0.00228 -0.00387
O34 -0.00041 0.00416 0.00153
O35 0.00272 0.00019 -0.00053
O36 -0.00159 -0.00349 0.00358
K1 0.00047 0.00022 -0.00006
K2 -0.00129 -0.00074 -0.00028
K3 -0.00319 0.00000 0.00016
K4 0.00142 -0.00083 0.00183
K5 -0.00308 0.00045 -0.00022
K6 -0.00046 -0.00054 -0.00154
K7 -0.00055 -0.00030 0.00221
K8 0.00102 0.00052 0.00098
K9 0.00054 0.00004 -0.00084
K10 -0.00041 -0.00085 0.00138
K11 0.00030 -0.00031 -0.00152
K12 0.02372 0.03096 -0.06124
Nb1 -0.00070 0.00120 0.00578
Nb2 0.00029 -0.00189 0.00471
Nb3 0.00204 0.00132 -0.01167
Nb4 0.00226 0.00280 -0.01237
Ru1 0.00237 0.00414 -0.00920
Ru2 -0.00359 0.00870 0.01716
Ru3 -0.00580 0.01015 0.01741
Ru4 -0.00525 -0.01834 0.00274
Ta1 0.00389 0.00211 -0.00591
Ta2 -0.00170 -0.00159 0.00460
Ta3 -0.00150 0.00145 0.00502
Ta4 -0.00296 -0.02181 0.00857

K12 moved by 0.00475 0.00580 -0.01299; energy -120568.260028
O1 -0.00086 -0.00081 -0.00049
O2 0.00332 0.00210 -0.00484
O3 0.00126 -0.00069 0.00247
O4 0.00135 0.00048 0.00109
O5 -0.00096 0.00021 0.00136
O6 -0.00013 -0.00004 0.00279
O7 0.00080 0.00343 -0.00238
O8 -0.00359 -0.00002 0.00107
O9 0.00084 0.00127 -0.00368
O10 0.00071 0.00347 0.00231
O11 -0.00005 -0.00015 -0.00091
O12 0.00176 -0.00170 0.00234
O13 0.00237 -0.00005 -0.00248
O14 -0.00248 -0.00021 -0.00011
O15 0.00046 0.00066 0.00092
O16 0.00062 0.00249 -0.00281
O17 0.00109 0.00026 -0.00430
O18 0.00027 0.00408 -0.00512
O19 -0.00002 0.00176 0.00157
O20 -0.00143 -0.00007 -0.00166
O21 0.00155 -0.00242 0.00340
O22 0.00115 0.00189 -0.00512
O23 0.00050 0.00033 -0.00108
O24 0.00234 -0.00144 0.00448
O25 -0.00158 0.00184 -0.00051
O26 0.00246 0.00019 0.00188
O27 -0.00089 0.00173 -0.00207
O28 -0.00022 -0.00287 0.00110
O29 0.00339 0.00188 -0.00444
O30 0.00189 -0.00079 -0.00510
O31 0.00132 -0.00234 -0.00105
O32 0.00203 0.00119 -0.00391
O33 -0.00051 -0.00063 0.00063
O34 -0.00025 -0.00060 -0.00160
O35 -0.00222 -0.00223 0.00217
O36 -0.00003 0.00270 -0.00418
K1 -0.00055 -0.00046 -0.00102
K2 -0.00044 -0.00092 -0.00126
K3 0.00253 0.00074 -0.00108
K4 -0.00212 0.00104 -0.00231
K5 0.00238 0.00109 -0.00164
K6 0.00059 0.00026 -0.00103
K7 0.00033 0.00070 0.00002
K8 -0.00261 0.00233 -0.00345
K9 -0.00046 -0.00023 0.00073
K10 0.00042 -0.00118 0.00065
K11 -0.00076 -0.00025 -0.00010
K12 -0.02298 -0.03118 0.06256
Nb1 0.00117 -0.00127 -0.00214
Nb2 0.00129 0.00090 -0.00192
Nb3 -0.00459 -0.00166 0.00753
Nb4 -0.00310 -0.00213 0.00716
Ru1 -0.00232 -0.00230 0.00681
Ru2 0.00408 -0.00907 -0.01933
Ru3 0.00254 -0.00804 -0.01768
Ru4 0.00256 0.01839 -0.00738
Ta1 -0.00178 -0.00549 0.01095
Ta2 -0.00113 0.00050 -0.00060
Ta3 0.00060 0.00070 -0.00356
Ta4 0.00808 0.02260 -0.00361

Nb1 moved by 0.01500 0.00000 0.00000; energy -120568.258059
O1 -0.01410 -0.02763 -0.00839
O2 0.00628 0.00307 -0.00541
O3 -0.00201 -0.00131 0.00051
O4 0.00025 0.01059 0.00063
O5 0.00219 -0.00197 -0.00272
O6 0.00215 0.00199 0.00136
O7 -0.00208 0.01350 0.00086
O8 -0.00242 -0.00548 0.01027
O9 0.00189 -0.00841 0.02111
O10 -0.00932 -0.01990 -0.00503
O11 0.00561 0.00181 -0.00364
O12 0.00340 -0.01303 0.02971
O13 -0.00097 -0.00762 -0.00838
O14 -0.03692 -0.00277 0.00764
O15 0.01887 0.00667 -0.01277
O16 0.00119 0.00458 0.00392
O17 -0.04158 -0.00530 0.01176
O18 -0.01032 0.00949 -0.01960
O19 0.02605 -0.00001 0.00024
O20 -0.00511 -0.00033 0.00121
O21 0.02755 -0.00181 0.00348
O22 -0.00994 0.01535 0.01116
O23 0.02682 0.00195 -0.00482
O24 -0.04112 0.01269 -0.02884
O25 -0.01444 0.02205 0.01512
O26 0.00072 -0.00268 -0.00037
O27 -0.00108 0.00166 -0.00419
O28 0.02698 -0.00296 -0.00020
O29 -0.00376 -0.00171 0.00101
O30 0.00167 -0.00201 -0.00192
O31 0.00277 0.00421 0.00439
O32 0.00370 0.00267 0.00040
O33 -0.00468 0.00081 -0.00440
O34 -0.00343 -0.00637 -0.00991
O35 0.00671 0.00156 -0.00043
O36 0.00174 -0.00083 0.00610
K1 0.01530 -0.01840 0.00102
K2 -0.00727 0.00648 -0.00487
K3 0.00064 0.00127 -0.00042
K4 -0.00730 0.00838 -0.00520
K5 -0.00675 -0.00119 -0.00970
K6 0.00073 -0.00074 -0.00220
K7 0.01448 -0.01712 0.00153
K8 0.01391 0.01239 0.01285
K9 -0.00696 -0.00221 -0.01031
K10 0.01563 0.01113 0.01475
K11 0.00132 0.00060 -0.00062
K12 0.00150 -0.00054 -0.00013
Nb1 -0.33673 0.00035 -0.00013
Nb2 -0.00959 -0.00698 0.00167
Nb3 -0.02843 0.00651 -0.02833
Nb4 0.00448 0.01420 0.00467
Ru1 0.04360 -0.02324 0.05527
Ru2 0.13679 0.01900 -0.04805
Ru3 -0.01011 -0.00804 -0.00376
Ru4 -0.00169 -0.01274 -0.01027
Ta1 0.00212 -0.01650 -0.00992
Ta2 0.15162 0.02339 -0.04731
Ta3 0.00722 0.03090 0.01700
Ta4 0.04223 -0.02947 0.06264

Nb1 moved by -0.01500 0.00000 0.00000; energy -120568.258044
O1 0.01263 0.02619 0.00566
O2 -0.00857 -0.00211 0.00411
O3 0.00384 -0.00039 0.00371
O4 0.00234 -0.00951 0.00213
O5 0.00211 0.00267 0.00094
O6 -0.00485 -0.00051 -0.00249
O7 0.00128 -0.01387 -0.00019
O8 0.01026 0.00731 -0.01637
O9 -0.00151 0.00943 -0.01988
O10 0.01098 0.02247 0.00654
O11 -0.00530 -0.00240 0.00358
O12 -0.00009 0.00992 -0.02421
O13 0.00446 0.00666 0.00794
O14 0.03652 0.00492 -0.01023
O15 -0.01901 -0.00527 0.01304
O16 -0.00146 -0.00075 -0.00438
O17 0.03908 0.00509 -0.01096
O18 0.01160 -0.00830 0.02035
O19 -0.02560 -0.00461 -0.00212
O20 0.00328 -0.00032 -0.00275
O21 -0.02543 -0.00083 0.00049
O22 0.00803 -0.01714 -0.01071
O23 -0.03773 -0.00380 0.00695
O24 0.04401 -0.01448 0.03259
O25 0.01104 -0.01895 -0.01554
O26 0.00353 0.00311 0.00301
O27 -0.00103 0.00204 0.00070
O28 -0.02714 -0.00135 0.00125
O29 0.00517 -0.00046 -0.00245
O30 0.00091 -0.00122 0.00111
O31 -0.00037 -0.00365 -0.00337
O32 -0.00390 -0.00203 -0.00063
O33 0.00191 0.00084 0.00122
O34 0.00277 0.00992 0.00977
O35 -0.00615 -0.00363 0.00206
O36 -0.00330 0.00021 -0.00679
K1 -0.01567 0.01861 -0.00215
K2 0.00545 -0.00799 0.00328
K3 -0.00136 -0.00054 -0.00046
K4 0.00672 -0.00828 0.00475
K5 0.00601 0.00265 0.00770
K6 -0.00059 0.00045 -0.00035
K7 -0.01443 0.01705 0.00072
K8 -0.01581 -0.00977 -0.01569
K9 0.00712 0.00206 0.01026
K10 -0.01533 -0.01285 -0.01235
K11 -0.00177 -0.00115 -0.00099
K12 -0.00077 0.00043 0.00163
Nb1 0.33875 -0.00007 0.00313
Nb2 0.01119 0.00615 0.00118
Nb3 0.02578 -0.00683 0.02449
Nb4 -0.00528 -0.01351 -0.00980
Ru1 -0.04351 0.02519 -0.05774
Ru2 -0.13544 -0.01923 0.04494
Ru3 0.00684 0.01019 0.00365
Ru4 -0.00097 0.01315 0.00558
Ta1 0.00001 0.01321 0.01500
Ta2 -0.15588 -0.02487 0.05210
Ta3 -0.00816 -0.02894 -0.01568
Ta4 -0.03718 0.02971 -0.05724

Nb1 moved by -0.00300 0.01470 -0.00002; energy -120568.258025
O1 -0.00379 -0.00455 -0.00032
O2 -0.00798 -0.00493 0.00959
O3 0.00098 -0.00371 0.00410
O4 0.00428 -0.03462 -0.00773
O5 -0.02120 -0.01469 0.00715
O6 0.02208 -0.03911 0.03318
O7 0.00323 -0.04348 -0.01079
O8 -0.00048 0.02668 -0.00405
O9 -0.00014 0.00098 0.00189
O10 -0.00129 0.00172 0.00272
O11 -0.00733 -0.00417 0.00810
O12 0.00153 -0.00221 0.00639
O13 0.00225 0.00722 0.00298
O14 0.01156 0.00080 0.00060
O15 -0.00298 0.02441 0.00357
O16 0.00076 -0.00241 -0.00227
O17 0.01118 0.00167 -0.00111
O18 0.01224 -0.00895 0.02158
O19 -0.00480 0.01293 -0.00355
O20 0.00074 0.00166 -0.00445
O21 -0.00079 0.02144 0.00757
O22 0.00072 0.00367 -0.00005
O23 -0.00832 0.02666 -0.00057
O24 0.00137 0.00316 -0.00089
O25 -0.00041 0.00845 0.00099
O26 -0.01996 -0.01777 0.00778
O27 -0.01276 0.00112 -0.02813
O28 -0.00349 0.00398 -0.00663
O29 0.00357 0.00097 -0.00481
O30 -0.00903 -0.00018 -0.02314
O31 0.00180 -0.00426 -0.00130
O32 0.02026 -0.00512 -0.01281
O33 -0.00155 -0.00212 -0.00001
O34 0.00098 0.01012 0.00626
O35 0.02398 -0.00838 -0.01376
O36 -0.00134 0.00171 -0.00586
K1 -0.02002 0.01000 -0.00152
K2 0.00750 0.01574 -0.01470
K3 0.00102 0.00195 -0.00064
K4 0.00747 0.01824 -0.01432
K5 -0.00145 -0.00607 0.00982
K6 -0.00047 0.00085 -0.00081
K7 -0.02095 0.01265 0.00036
K8 0.00882 -0.00313 0.00376
K9 -0.00014 -0.00759 0.00792
K10 0.00849 -0.00693 0.00532
K11 0.00005 0.00126 -0.00086
K12 -0.00081 0.00052 0.00217
Nb1 0.06799 -0.33432 0.00695
Nb2 -0.01164 0.16207 0.05170
Nb3 0.01170 0.00793 -0.01007
Nb4 0.01359 -0.02751 0.02421
Ru1 -0.03213 0.02718 -0.05258
Ru2 -0.01057 -0.01208 0.00414
Ru3 -0.00663 0.13599 0.04562
Ru4 -0.01532 -0.00158 0.00745
Ta1 -0.01506 -0.00460 0.01371
Ta2 -0.00171 -0.00955 0.00080
Ta3 0.03038 0.01521 -0.01579
Ta4 -0.03601 0.04505 -0.06485

Nb1 moved by 0.00300 -0.01470 0.00002; energy -120568.258028
O1 0.00217 0.00287 -0.00239
O2 0.00561 0.00588 -0.01087
O3 0.00086 0.00204 0.00009
O4 -0.00169 0.03547 0.01042
O5 0.02563 0.01527 -0.00910
O6 -0.02489 0.04073 -0.03446
O7 -0.00406 0.04344 0.01158
O8 -0.00327 -0.02704 0.00305
O9 0.00071 0.00001 -0.00057
O10 0.00310 0.00078 -0.00136
O11 0.00755 0.00355 -0.00807
O12 0.00169 -0.00102 -0.00066
O13 0.00125 -0.00805 -0.00336
O14 -0.01188 0.00136 -0.00321
O15 0.00302 -0.02304 -0.00300
O16 -0.00101 0.00632 0.00184
O17 -0.01398 -0.00190 0.00196
O18 -0.01091 0.01011 -0.02069
O19 0.00508 -0.00507 0.00728
O20 -0.00261 -0.00229 0.00297
O21 0.00308 -0.02383 -0.00333
O22 -0.00254 -0.00527 0.00051
O23 0.01020 -0.02562 -0.00329
O24 0.00137 -0.00487 0.00446
O25 -0.00315 -0.00523 -0.00125
O26 0.02437 0.01841 -0.00511
O27 0.01068 0.00272 0.02477
O28 0.00312 -0.02112 0.00195
O29 -0.00221 -0.00316 0.00338
O30 0.01169 -0.00325 0.02243
O31 0.00059 0.00477 0.00233
O32 -0.02059 0.00564 0.01256
O33 -0.00125 0.00375 -0.00319
O34 -0.00164 -0.00652 -0.00629
O35 -0.02352 0.00647 0.01553
O36 -0.00020 -0.00235 0.00523
K1 0.01942 -0.01003 0.00040
K2 -0.00901 -0.01704 0.01278
K3 -0.00175 -0.00123 -0.00028
K4 -0.00833 -0.01838 0.01421
K5 0.00084 0.00771 -0.01178
K6 0.00060 -0.00113 -0.00176
K7 0.02121 -0.01244 0.00191
K8 -0.01058 0.00605 -0.00628
K9 0.00017 0.00730 -0.00792
K10 -0.00833 0.00486 -0.00326
K11 -0.00050 -0.00180 -0.00077
K12 0.00155 -0.00064 -0.00071
Nb1 -0.06752 0.33424 -0.00318
Nb2 0.01318 -0.16451 -0.04967
Nb3 -0.01435 -0.00819 0.00597
Nb4 -0.01441 0.02814 -0.02958
Ru1 0.03218 -0.02528 0.04993
Ru2 0.01107 0.01159 -0.00658
Ru3 0.00343 -0.13291 -0.04508
Ru4 0.01279 0.00205 -0.01222
Ta1 0.01716 0.00112 -0.00875
Ta2 -0.00086 0.00852 0.00309
Ta3 -0.03148 -0.01310 0.01733
Ta4 0.04111 -0.04485 0.07007

Nb1 moved by -0.00475 -0.00580 0.01299; energy -120568.257931
O1 0.00842 0.02427 0.00828
O2 0.01729 0.01098 -0.02635
O3 0.00298 -0.00028 0.00513
O4 -0.00240 0.02309 0.00556
O5 -0.00158 0.00270 0.00429
O6 0.00094 0.00075 0.00995
O7 -0.00530 0.02328 0.00077
O8 0.00653 -0.00746 0.01779
O9 -0.00078 0.00986 -0.02096
O10 0.00697 0.02196 0.00987
O11 0.01825 0.00827 -0.02021
O12 -0.00030 0.01114 -0.02717
O13 -0.00181 -0.02071 -0.01757
O14 -0.00445 0.00470 -0.00922
O15 -0.01088 -0.00754 0.01973
O16 0.00175 -0.00096 -0.00828
O17 0.00035 0.00204 -0.00482
O18 -0.02313 0.02001 -0.04421
O19 -0.00769 -0.01605 0.02190
O20 0.00349 -0.00307 -0.00686
O21 -0.00712 -0.01129 0.02494
O22 0.00489 -0.01784 -0.00844
O23 -0.01451 -0.01347 0.02970
O24 0.03607 -0.01732 0.03932
O25 0.00768 -0.01834 -0.01277
O26 0.00034 0.00419 0.00689
O27 -0.00305 0.00154 -0.00470
O28 -0.00873 -0.00195 0.03073
O29 0.00479 -0.00329 -0.00603
O30 -0.00216 -0.00211 -0.00692
O31 0.00234 -0.00288 -0.00634
O32 -0.00019 -0.00043 -0.00105
O33 0.00097 0.00111 0.00303
O34 -0.00509 -0.01766 -0.02168
O35 -0.00249 -0.00118 0.00268
O36 -0.00248 -0.00027 -0.00971
K1 0.00052 0.00390 -0.01059
K2 -0.00556 -0.02227 0.00434
K3 -0.00038 -0.00115 0.00308
K4 -0.00561 -0.02390 0.00663
K5 -0.00519 0.01066 0.01932
K6 0.00032 -0.00100 0.00302
K7 0.00295 0.00182 -0.00891
K8 -0.00014 0.00495 -0.01078
K9 -0.00532 0.01058 0.02355
K10 0.00323 0.00454 -0.00698
K11 0.00002 -0.00230 0.00164
K12 0.00089 0.00004 0.00472
Nb1 0.10600 0.13571 -0.31096
Nb2 0.00489 -0.02082 -0.02064
Nb3 -0.01764 -0.01725 0.05137
Nb4 -0.00078 0.03015 0.02373
Ru1 0.04446 -0.03760 0.09097
Ru2 -0.08607 -0.00685 0.01545
Ru3 0.00220 -0.00406 -0.01136
Ru4 -0.00244 0.01289 0.00784
Ta1 -0.00270 0.01276 0.01919
Ta2 -0.11074 -0.01377 0.02597
Ta3 -0.00150 -0.02788 -0.02307
Ta4 0.05865 -0.05490 0.12523

Nb1 moved by 0.00475 0.00580 -0.01299; energy -120568.257890
O1 -0.00991 -0.02578 -0.01096
O2 -0.01962 -0.00999 0.02496
O3 -0.00114 -0.00139 -0.00089
O4 0.00503 -0.02205 -0.00278
O5 0.00588 -0.00201 -0.00609
O6 -0.00366 0.00074 -0.01109
O7 0.00445 -0.02360 -0.00012
O8 -0.00335 0.00853 -0.02207
O9 0.00124 -0.00886 0.02223
O10 -0.00530 -0.01945 -0.00845
O11 -0.01790 -0.00888 0.02021
O12 0.00361 -0.01428 0.03274
O13 0.00534 0.01975 0.01717
O14 0.00406 -0.00253 0.00660
O15 0.00854 0.01071 -0.02344
O16 -0.00201 0.00483 0.00784
O17 -0.00288 -0.00221 0.00553
O18 0.02440 -0.01880 0.04492
O19 0.00810 0.01145 -0.02374
O20 -0.00530 0.00244 0.00536
O21 0.01218 0.00663 -0.01648
O22 -0.00678 0.01613 0.00887
O23 0.00790 0.01284 -0.03024
O24 -0.03330 0.01561 -0.03576
O25 -0.01110 0.02146 0.01243
O26 0.00391 -0.00375 -0.00424
O27 0.00095 0.00215 0.00117
O28 0.00845 -0.00244 -0.02963
O29 -0.00342 0.00111 0.00456
O30 0.00474 -0.00112 0.00615
O31 0.00007 0.00341 0.00734
O32 -0.00003 0.00108 0.00084
O33 -0.00376 0.00052 -0.00624
O34 0.00436 0.02120 0.02150
O35 0.00307 -0.00089 -0.00108
O36 0.00092 -0.00035 0.00902
K1 -0.00059 -0.00408 0.00951
K2 0.00395 0.02116 -0.00604
K3 -0.00033 0.00188 -0.00398
K4 0.00483 0.02358 -0.00695
K5 0.00465 -0.00936 -0.02169
K6 -0.00019 0.00071 -0.00557
K7 -0.00320 -0.00148 0.01111
K8 -0.00148 -0.00214 0.00824
K9 0.00529 -0.01055 -0.02321
K10 -0.00325 -0.00650 0.00902
K11 -0.00047 0.00175 -0.00324
K12 -0.00015 -0.00015 -0.00322
Nb1 -0.10448 -0.13554 0.31418
Nb2 -0.00330 0.02005 0.02355
Nb3 0.01492 0.01694 -0.05521
Nb4 -0.00002 -0.02946 -0.02886
Ru1 -0.04483 0.03965 -0.09366
Ru2 0.08731 0.00638 -0.01802
Ru3 -0.00547 0.00618 0.01119
Ru4 -0.00020 -0.01245 -0.01247
Ta1 0.00480 -0.01613 -0.01419
Ta2 0.10707 0.01248 -0.02160
Ta3 0.00055 0.02990 0.02441
Ta4 -0.05316 0.05496 -0.11943

Nb2 moved by 0.01500 0.00000 0.00000; energy -120568.258010
O1 -0.01414 0.01781 0.01223
O2 -0.00541 0.00036 0.00108
O3 0.00135 -0.01195 0.02668
O4 0.02831 -0.00393 -0.00085
O5 -0.03285 -0.00374 0.00819
O6 0.02393 0.00171 -0.00210
O7 -0.00237 -0.00881 -0.00820
O8 -0.00053 -0.00143 -0.00233
O9 -0.00203 -0.00012 -0.00028
O10 -0.01082 -0.02804 -0.00807
O11 0.00692 0.00248 -0.00131
O12 0.00363 -0.00148 0.00831
O13 -0.00054 0.01211 -0.00099
O14 -0.00412 0.00090 0.00021
O15 0.00409 0.00141 0.00342
O16 0.00164 0.00336 0.00294
O17 -0.00458 -0.00267 0.00010
O18 0.00017 0.00014 -0.00287
O19 -0.00045 0.01107 0.00057
O20 0.00773 0.00302 -0.00739
O21 0.00138 -0.00112 0.00014
O22 -0.01000 -0.02607 -0.00749
O23 0.00412 0.00322 -0.00098
O24 -0.00242 -0.00044 -0.00108
O25 -0.00029 0.00379 0.00358
O26 0.01114 -0.00449 0.00600
O27 0.01795 0.00742 -0.01387
O28 0.02689 0.00317 0.00244
O29 -0.04106 -0.00560 0.00998
O30 -0.01090 0.00843 -0.02304
O31 -0.00802 0.01757 0.01227
O32 0.00754 0.00216 -0.00373
O33 -0.04398 0.01440 -0.03224
O34 -0.00397 -0.00649 -0.01069
O35 0.02337 -0.00037 0.00049
O36 0.00153 -0.00947 0.02023
K1 -0.00624 0.00925 -0.00586
K2 0.01318 -0.01863 -0.00030
K3 0.00091 0.00010 -0.00095
K4 -0.00712 -0.00232 -0.01116
K5 -0.00741 0.00754 -0.00490
K6 -0.00730 -0.00201 -0.00994
K7 0.01440 0.01186 0.01461
K8 0.01430 -0.01594 -0.00007
K9 0.00091 -0.00115 -0.00110
K10 0.00147 -0.00051 0.00146
K11 0.01613 0.01155 0.01312
K12 0.00153 0.00130 0.00120
Nb1 -0.01014 -0.01490 -0.00389
Nb2 -0.34436 -0.00211 0.00368
Nb3 -0.00206 -0.01523 -0.01166
Nb4 0.05185 -0.03335 0.06778
Ru1 -0.00817 -0.00069 -0.00057
Ru2 0.00651 0.02903 0.01343
Ru3 0.03014 -0.02261 0.05343
Ru4 0.13064 0.02527 -0.04697
Ta1 -0.02838 0.00580 -0.02115
Ta2 0.00147 -0.01495 -0.00732
Ta3 0.15777 0.02907 -0.04583
Ta4 0.00676 0.01527 0.01165

Nb2 moved by -0.01500 0.00000 0.00000; energy -120568.257992
O1 0.01270 -0.01949 -0.01506
O2 0.00311 0.00058 -0.00234
O3 0.00059 0.01035 -0.02260
O4 -0.02572 0.00668 0.00431
O5 0.03719 0.00441 -0.01005
O6 -0.02597 -0.00068 0.00202
O7 0.00159 0.00859 0.00896
O8 -0.00154 0.00148 0.00057
O9 0.00261 0.00110 0.00166
O10 0.01272 0.03065 0.00937
O11 -0.00671 -0.00315 0.00131
O12 -0.00044 -0.00173 -0.00265
O13 0.00403 -0.01280 0.00070
O14 0.00375 0.00122 -0.00277
O15 -0.00345 -0.00060 -0.00181
O16 -0.00189 0.00053 -0.00339
O17 0.00193 0.00247 0.00066
O18 0.00114 0.00100 0.00371
O19 0.00087 -0.01407 -0.00169
O20 -0.00957 -0.00364 0.00587
O21 0.00022 -0.00098 0.00266
O22 0.00811 0.02476 0.00815
O23 -0.00400 -0.00267 -0.00210
O24 0.00518 -0.00131 0.00467
O25 -0.00324 -0.00067 -0.00388
O26 -0.01707 0.00282 0.00136
O27 -0.02041 -0.00310 0.00906
O28 -0.02703 -0.01105 -0.00292
O29 0.04278 0.00347 -0.01148
O30 0.01350 -0.01166 0.02222
O31 0.01035 -0.01729 -0.01128
O32 -0.00771 -0.00153 0.00346
O33 0.04145 -0.01287 0.02925
O34 0.00333 0.01002 0.01066
O35 -0.01164 0.00075 -0.00391
O36 -0.00329 0.00891 -0.02105
K1 0.00626 -0.00960 0.00479
K2 -0.01462 0.01650 -0.00122
K3 -0.00163 0.00063 0.00004
K4 0.00655 0.00257 0.01079
K5 0.00669 -0.00586 0.00300
K6 0.00736 0.00167 0.00725
K7 -0.01433 -0.01116 -0.01200
K8 -0.01619 0.01923 -0.00247
K9 -0.00084 0.00095 0.00099
K10 -0.00146 -0.00151 0.00057
K11 -0.01687 -0.01236 -0.01508
K12 -0.00081 -0.00144 0.00027
Nb1 0.01063 0.01467 0.00746
Nb2 0.34477 0.00073 -0.00043
Nb3 -0.00061 0.01506 0.00760
Nb4 -0.05281 0.03395 -0.07323
Ru1 0.00839 0.00272 -0.00174
Ru2 -0.00592 -0.02973 -0.01601
Ru3 -0.03345 0.02479 -0.05317
Ru4 -0.13274 -0.02469 0.04175
Ta1 0.03054 -0.00931 0.02630
Ta2 -0.00425 0.01402 0.01140
Ta3 -0.16033 -0.02737 0.04809
Ta4 -0.00177 -0.01498 -0.00658

Nb2 moved by -0.00300 0.01470 -0.00002; energy -120568.258045
O1 0.00130 0.00376 -0.00190
O2 -0.00008 0.00250 -0.00381
O3 0.00072 -0.00038 0.00348
O4 -0.00273 0.01359 -0.00251
O5 0.01394 0.00187 -0.00175
O6 -0.00389 0.02368 0.00366
O7 -0.00012 0.00778 0.00404
O8 -0.02819 -0.01717 0.00835
O9 0.00017 -0.00193 0.00178
O10 -0.00076 0.00093 0.00198
O11 0.01881 -0.00587 -0.01161
O12 0.00125 0.00046 -0.00271
O13 0.00565 -0.04212 -0.01087
O14 0.00180 0.00300 -0.00504
O15 0.02298 -0.03893 0.03313
O16 0.00061 -0.00220 -0.00190
O17 -0.02442 -0.01415 0.00826
O18 -0.00873 0.00101 -0.01997
O19 0.00314 -0.03724 -0.00980
O20 -0.00815 -0.00552 0.00979
O21 -0.01058 -0.00229 -0.02371
O22 -0.00277 -0.00408 0.00067
O23 0.02177 -0.00858 -0.01539
O24 0.00257 -0.00445 0.00468
O25 -0.00101 -0.00254 -0.00180
O26 0.00225 0.02780 -0.00106
O27 -0.00098 0.02204 0.00708
O28 -0.00624 0.00243 -0.00519
O29 0.01339 -0.00084 0.00008
O30 0.01351 -0.01157 0.02214
O31 0.00265 0.00728 0.00168
O32 -0.00818 -0.00353 0.00847
O33 -0.00104 0.00463 -0.00409
O34 0.00116 0.01056 0.00625
O35 -0.00928 0.02398 0.00271
O36 -0.00105 -0.00085 0.00284
K1 0.00811 0.01635 -0.01381
K2 -0.02062 0.00936 -0.00125
K3 -0.00155 0.00096 0.00056
K4 -0.00120 -0.00705 0.01036
K5 0.00803 0.01900 -0.01478
K6 -0.00026 -0.00758 0.00738
K7 0.00998 -0.00411 0.00622
K8 -0.02086 0.01279 -0.00241
K9 -0.00049 0.00112 0.00055
K10 0.00025 0.00059 0.00060
K11 0.00779 -0.00575 0.00323
K12 0.00146 0.00132 0.00028
Nb1 -0.00405 0.16582 0.05015
Nb2 0.06837 -0.33064 0.00265
Nb3 -0.01584 -0.00375 0.00758
Nb4 -0.04357 0.04441 -0.07231
Ru1 -0.00229 0.13561 0.04227
Ru2 0.02835 0.01173 -0.01634
Ru3 -0.03131 0.02885 -0.05375
Ru4 -0.00229 -0.00843 -0.00259
Ta1 0.01490 0.00570 -0.00648
Ta2 -0.01673 -0.00080 0.01164
Ta3 -0.01157 -0.01126 0.00574
Ta4 0.01590 -0.02730 0.02656

Nb2 moved by 0.00300 -0.01470 0.00002; energy -120568.258054
O1 -0.00292 -0.00531 -0.00078
O2 -0.00225 -0.00157 0.00254
O3 0.00112 -0.00132 0.00078
O4 0.00519 -0.02459 -0.00009
O5 -0.00956 -0.00122 -0.00013
O6 0.00176 -0.02279 -0.00376
O7 -0.00068 -0.00802 -0.00328
O8 0.02600 0.01698 -0.01019
O9 0.00039 0.00289 -0.00039
O10 0.00244 0.00148 -0.00063
O11 -0.01841 0.00536 0.01161
O12 0.00195 -0.00365 0.00836
O13 -0.00214 0.04101 0.01043
O14 -0.00215 -0.00084 0.00248
O15 -0.02221 0.03955 -0.03133
O16 -0.00087 0.00605 0.00147
O17 0.02152 0.01396 -0.00732
O18 0.00996 0.00031 0.02070
O19 -0.00275 0.03433 0.00871
O20 0.00634 0.00488 -0.01126
O21 0.01212 0.00005 0.02636
O22 0.00095 0.00255 -0.00018
O23 -0.02154 0.00897 0.01215
O24 0.00022 0.00273 -0.00110
O25 -0.00248 0.00569 0.00149
O26 0.00378 -0.02716 0.00283
O27 -0.00182 -0.01811 -0.01193
O28 0.00602 0.00131 0.00997
O29 -0.01211 -0.00136 -0.00142
O30 -0.01094 0.00832 -0.02295
O31 -0.00021 -0.00678 -0.00068
O32 0.00797 0.00413 -0.00873
O33 -0.00172 -0.00300 0.00088
O34 -0.00183 -0.00703 -0.00634
O35 0.00796 -0.02645 -0.00026
O36 -0.00051 0.00025 -0.00355
K1 -0.00843 -0.01695 0.01310
K2 0.01943 -0.01122 -0.00028
K3 0.00083 -0.00022 -0.00146
K4 0.00049 0.00714 -0.01071
K5 -0.00847 -0.01712 0.01256
K6 0.00046 0.00739 -0.01007
K7 -0.01007 0.00444 -0.00397
K8 0.01877 -0.00973 -0.00012
K9 0.00058 -0.00132 -0.00066
K10 -0.00024 -0.00260 0.00143
K11 -0.00841 0.00525 -0.00488
K12 -0.00072 -0.00143 0.00119
Nb1 0.00466 -0.16405 -0.04570
Nb2 -0.06668 0.33177 0.00112
Nb3 0.01312 0.00353 -0.01160
Nb4 0.04272 -0.04362 0.06687
Ru1 0.00235 -0.13419 -0.04508
Ru2 -0.02760 -0.01227 0.01373
Ru3 0.02810 -0.02657 0.05396
Ru4 -0.00043 0.00870 -0.00208
Ta1 -0.01281 -0.00911 0.01148
Ta2 0.01374 -0.00037 -0.00758
Ta3 0.01081 0.01342 -0.00440
Ta4 -0.01080 0.02752 -0.02133

Nb2 moved by -0.00475 -0.00580 0.01299; energy -120568.257964
O1 0.00834 -0.01858 -0.01119
O2 0.00356 -0.00240 -0.00662
O3 0.00099 0.01015 -0.02213
O4 -0.00723 -0.00416 0.02833
O5 -0.00136 0.00252 -0.00441
O6 -0.01419 -0.00564 0.01571
O7 -0.00435 -0.01897 -0.01707
O8 -0.00604 0.00219 0.00495
O9 0.00173 0.00124 0.00273
O10 0.00827 0.02848 0.01218
O11 -0.00269 -0.00164 0.00088
O12 0.00059 -0.00220 -0.00537
O13 -0.00302 0.02440 0.00221
O14 0.00262 -0.00199 -0.00622
O15 0.00242 0.00062 0.01072
O16 0.00161 0.00009 -0.00734
O17 -0.00200 0.00235 0.00369
O18 -0.00185 -0.00021 -0.00410
O19 -0.00444 0.02080 0.00287
O20 0.01538 0.00954 -0.02373
O21 -0.00174 -0.00169 -0.00237
O22 0.00514 0.02265 0.00960
O23 -0.00040 0.00007 -0.00107
O24 0.00449 -0.00128 0.00692
O25 0.00014 0.00073 -0.00689
O26 -0.00681 -0.00936 0.02854
O27 -0.01257 -0.00538 0.01560
O28 -0.00893 -0.01120 0.02525
O29 -0.00120 0.00220 -0.00770
O30 -0.02309 0.01827 -0.04546
O31 0.00802 -0.01639 -0.00900
O32 0.01810 0.00953 -0.02164
O33 0.03214 -0.01497 0.03437
O34 -0.00505 -0.01692 -0.01979
O35 0.00162 -0.01037 0.02208
O36 -0.00238 0.01009 -0.02394
K1 -0.00548 -0.02368 0.00547
K2 0.00144 0.00215 -0.01025
K3 0.00043 0.00033 0.00339
K4 -0.00527 0.01059 0.02187
K5 -0.00521 -0.02100 0.00473
K6 -0.00537 0.01042 0.02104
K7 0.00190 0.00444 -0.00775
K8 0.00069 0.00421 -0.01084
K9 -0.00003 -0.00095 0.00424
K10 0.00071 -0.00293 0.00323
K11 0.00110 0.00399 -0.00928
K12 0.00003 -0.00164 0.00404
Nb1 0.00630 -0.01445 -0.01691
Nb2 0.11158 0.13132 -0.30518
Nb3 -0.00371 0.01440 0.01133
Nb4 0.05696 -0.05377 0.11188
Ru1 0.00358 -0.01056 -0.01660
Ru2 0.00005 -0.02727 -0.02156
Ru3 0.04833 -0.04218 0.10051
Ru4 -0.09286 -0.01430 0.01810
Ta1 -0.01559 -0.01982 0.05302
Ta2 -0.00580 0.01264 0.01256
Ta3 -0.10257 -0.01424 0.01554
Ta4 0.00296 0.02972 0.02687

Nb2 moved by 0.00475 0.00580 -0.01299; energy -120568.257928
O1 -0.00983 0.01691 0.00843
O2 -0.00589 0.00332 0.00534
O3 0.00092 -0.01177 0.02627
O4 0.00987 0.00686 -0.02477
O5 0.00579 -0.00183 0.00249
O6 0.01460 0.00466 -0.01121
O7 0.00352 0.01883 0.01783
O8 0.00399 -0.00216 -0.00674
O9 -0.00117 -0.00029 -0.00136
O10 -0.00641 -0.02595 -0.01084
O11 0.00291 0.00098 -0.00090
O12 0.00260 -0.00100 0.01104
O13 0.00657 -0.02512 -0.00247
O14 -0.00297 0.00412 0.00368
O15 -0.00177 0.00020 -0.00912
O16 -0.00187 0.00378 0.00689
O17 -0.00064 -0.00255 -0.00293
O18 0.00318 0.00136 0.00492
O19 0.00481 -0.02386 -0.00405
O20 -0.01722 -0.01021 0.02232
O21 0.00333 -0.00040 0.00521
O22 -0.00702 -0.02400 -0.00901
O23 0.00050 0.00049 -0.00198
O24 -0.00171 -0.00044 -0.00332
O25 -0.00367 0.00242 0.00661
O26 0.00538 0.00877 -0.02361
O27 0.00740 0.01146 -0.02424
O28 0.00880 0.00329 -0.02566
O29 0.00286 -0.00433 0.00618
O30 0.02571 -0.02153 0.04473
O31 -0.00568 0.01675 0.00997
O32 -0.01842 -0.00889 0.02137
O33 -0.03476 0.01653 -0.03743
O34 0.00447 0.02046 0.01981
O35 0.00541 0.00970 -0.02330
O36 0.00066 -0.01066 0.02315
K1 0.00528 0.02288 -0.00641
K2 -0.00318 -0.00389 0.00867
K3 -0.00115 0.00040 -0.00431
K4 0.00449 -0.01015 -0.02182
K5 0.00468 0.02307 -0.00674
K6 0.00564 -0.01096 -0.02412
K7 -0.00212 -0.00395 0.01002
K8 -0.00230 -0.00128 0.00835
K9 0.00012 0.00075 -0.00435
K10 -0.00071 0.00091 -0.00121
K11 -0.00153 -0.00458 0.00764
K12 0.00070 0.00151 -0.00256
Nb1 -0.00579 0.01426 0.02044
Nb2 -0.11087 -0.13249 0.30789
Nb3 0.00105 -0.01454 -0.01532
Nb4 -0.05841 0.05462 -0.11783
Ru1 -0.00343 0.01257 0.01434
Ru2 0.00054 0.02659 0.01898
Ru3 -0.05125 0.04430 -0.10013
Ru4 0.09063 0.01467 -0.02281
Ta1 0.01781 0.01635 -0.04795
Ta2 0.00298 -0.01365 -0.00856
Ta3 0.10054 0.01615 -0.01372
Ta4 0.00204 -0.02948 -0.02182

Nb3 moved by 0.01500 0.00000 0.00000; energy -120568.258014
O1 -0.00404 -0.00956 -0.01156
O2 0.03928 0.00515 -0.00963
O3 0.00106 -0.00088 0.00023
O4 -0.00819 0.01795 0.01345
O5 -0.00231 0.00003 0.00089
O6 0.00070 0.00050 0.00468
O7 -0.01228 0.02100 0.01500
O8 0.00365 0.00183 -0.00426
O9 0.01912 0.00640 -0.01191
O10 -0.00180 -0.00407 -0.00679
O11 -0.01371 -0.00767 0.01688
O12 0.02938 -0.00291 0.00605
O13 -0.00867 -0.02378 -0.00686
O14 -0.03625 -0.00256 0.00703
O15 0.00272 -0.00886 0.02204
O16 0.02803 0.00472 0.00118
O17 -0.04355 -0.00572 0.01257
O18 -0.04145 0.01395 -0.02975
O19 0.00139 0.00189 0.00347
O20 -0.00149 -0.00244 -0.00205
O21 0.00164 -0.01218 0.02693
O22 -0.00239 0.00744 -0.00080
O23 0.00864 0.00306 -0.00704
O24 -0.00965 0.00809 -0.01807
O25 -0.00318 0.01544 -0.00034
O26 -0.00183 0.00034 0.00293
O27 -0.00395 0.00149 -0.00370
O28 0.00139 -0.00178 0.00332
O29 -0.00175 -0.00412 -0.00162
O30 -0.00145 -0.00230 -0.00194
O31 0.02636 -0.00113 0.00032
O32 0.00381 0.00283 0.00026
O33 -0.00144 0.00039 -0.00410
O34 -0.01370 -0.02479 -0.00657
O35 0.00640 0.00179 -0.00005
O36 0.00295 0.00064 0.00211
K1 0.00081 -0.00086 -0.00150
K2 -0.00720 -0.00291 -0.00945
K3 0.01397 0.01190 0.01206
K4 -0.00726 -0.00197 -0.01025
K5 -0.00659 0.00783 -0.00487
K6 0.01501 -0.01778 -0.00129
K7 0.00076 -0.00017 0.00059
K8 0.00045 0.00256 -0.00101
K9 -0.00703 0.00828 -0.00520
K10 0.00129 -0.00028 0.00112
K11 0.01574 0.01116 0.01414
K12 0.01538 -0.01774 0.00223
Nb1 -0.02686 0.00773 -0.02352
Nb2 0.00010 -0.01543 -0.00826
Nb3 -0.34176 0.00198 -0.00547
Nb4 0.00779 0.03197 0.01279
Ru1 0.13676 0.02368 -0.04740
Ru2 0.04506 -0.02654 0.05357
Ru3 -0.00003 -0.01252 -0.00980
Ru4 -0.00865 -0.00411 -0.00338
Ta1 -0.00859 -0.01236 -0.00139
Ta2 0.03722 -0.02787 0.06413
Ta3 0.00454 0.01400 0.00836
Ta4 0.15564 0.01926 -0.04852

Nb3 moved by -0.01500 0.00000 0.00000; energy -120568.258064
O1 0.00244 0.00792 0.00892
O2 -0.03023 -0.00185 0.00302
O3 0.00074 -0.00079 0.00399
O4 0.01085 -0.01690 -0.01082
O5 0.00654 0.00062 -0.00264
O6 -0.00340 0.00097 -0.00580
O7 0.01137 -0.02126 -0.01411
O8 -0.00587 -0.00187 0.00257
O9 -0.01776 -0.00602 0.01454
O10 0.00354 0.00665 0.00817
O11 0.00426 0.00510 -0.01274
O12 -0.02670 0.00028 -0.00162
O13 0.01225 0.02284 0.00630
O14 0.03585 0.00467 -0.00950
O15 -0.00189 0.00965 -0.02033
O16 -0.02838 0.00088 -0.00074
O17 0.04078 0.00555 -0.01188
O18 0.04264 -0.01273 0.03044
O19 -0.00097 -0.00469 -0.00446
O20 -0.00044 0.00173 0.00057
O21 -0.00018 0.01001 -0.02396
O22 0.00055 -0.00922 0.00113
O23 -0.00847 -0.00252 0.00397
O24 0.01245 -0.00986 0.02176
O25 -0.00033 -0.01222 0.00015
O26 0.00616 0.00013 -0.00034
O27 0.00186 0.00218 0.00020
O28 -0.00168 -0.00438 -0.00295
O29 0.00322 0.00200 0.00013
O30 0.00402 -0.00090 0.00112
O31 -0.02398 -0.00007 -0.00005
O32 -0.00387 -0.00222 -0.00054
O33 -0.00132 0.00123 0.00092
O34 0.01291 0.02819 0.00655
O35 -0.00599 -0.00382 0.00173
O36 -0.00451 -0.00127 -0.00279
K1 -0.00089 0.00061 0.00040
K2 0.00556 0.00132 0.00805
K3 -0.01497 -0.01146 -0.01334
K4 0.00651 0.00211 0.00969
K5 0.00602 -0.00645 0.00306
K6 -0.01517 0.01799 -0.00130
K7 -0.00099 0.00059 0.00162
K8 -0.00207 0.00033 -0.00149
K9 0.00703 -0.00839 0.00506
K10 -0.00127 -0.00174 0.00088
K11 -0.01591 -0.01143 -0.01540
K12 -0.01437 0.01719 -0.00070
Nb1 0.02735 -0.00774 0.02695
Nb2 0.00154 0.01443 0.01107
Nb3 0.33704 -0.00279 0.00228
Nb4 -0.00857 -0.03122 -0.01791
Ru1 -0.13748 -0.02206 0.04579
Ru2 -0.04445 0.02599 -0.05585
Ru3 -0.00333 0.01469 0.00970
Ru4 0.00598 0.00446 -0.00126
Ta1 0.01065 0.00922 0.00649
Ta2 -0.04006 0.02686 -0.06044
Ta3 -0.00545 -0.01193 -0.00697
Ta4 -0.14919 -0.01858 0.05277

Nb3 moved by -0.00300 0.01470 -0.00002; energy -120568.258058
O1 0.00020 0.00764 0.00396
O2 -0.00533 0.02803 -0.00134
O3 -0.00965 -0.00264 -0.02244
O4 0.00281 0.00711 0.00221
O5 0.00491 0.00213 -0.00487
O6 -0.00203 0.00271 -0.00590
O7 0.00130 0.00412 0.00000
O8 -0.00606 -0.00375 0.00671
O9 0.00327 0.01925 0.01490
O10 0.00167 0.00608 0.00388
O11 -0.00503 0.02453 -0.00041
O12 -0.00600 0.02583 -0.00190
O13 -0.00080 -0.00351 0.00069
O14 0.01364 0.00235 -0.00101
O15 -0.00003 0.00022 0.00339
O16 -0.00391 0.03396 0.00478
O17 0.00709 0.00019 0.00126
O18 0.00084 0.00440 -0.00197
O19 0.00083 -0.00599 -0.00239
O20 -0.02424 -0.01873 0.00604
O21 0.00075 -0.00093 0.00335
O22 0.00197 -0.04322 -0.01190
O23 -0.00832 -0.00479 0.00886
O24 0.01230 -0.00996 0.02166
O25 0.00205 -0.03467 -0.00822
O26 0.00309 0.00203 -0.00192
O27 -0.00078 -0.00108 0.00022
O28 0.00081 -0.00709 -0.00155
O29 -0.02027 -0.01603 0.00604
O30 0.00115 -0.00447 0.00120
O31 -0.00325 -0.00905 -0.01385
O32 0.02311 -0.00699 -0.01456
O33 -0.01060 0.00092 -0.02219
O34 -0.00228 0.00087 0.00133
O35 0.01949 -0.00688 -0.01144
O36 0.02099 -0.03889 0.03031
K1 -0.00064 0.00066 0.00002
K2 -0.00168 -0.00756 0.00799
K3 0.00931 -0.00486 0.00467
K4 -0.00098 -0.00705 0.00971
K5 0.00745 0.01840 -0.01563
K6 -0.02068 0.01117 -0.00130
K7 -0.00104 0.00093 0.00209
K8 0.00005 0.00294 -0.00147
K9 0.00863 0.01636 -0.01289
K10 0.00052 0.00044 0.00090
K11 0.00808 -0.00506 0.00312
K12 -0.01953 0.01094 -0.00072
Nb1 0.01227 0.00782 -0.00598
Nb2 -0.01387 -0.00419 0.01129
Nb3 0.06895 -0.32952 0.00322
Nb4 0.02910 0.01467 -0.01818
Ru1 -0.00248 -0.00709 -0.00021
Ru2 -0.03426 0.03847 -0.05583
Ru3 -0.01523 0.00015 0.00977
Ru4 -0.00655 0.13994 0.04366
Ta1 -0.01149 0.15120 0.05145
Ta2 -0.03572 0.03220 -0.06042
Ta3 0.01231 -0.02327 0.02550
Ta4 -0.00620 -0.01139 0.00635

Nb3 moved by 0.00300 -0.01470 0.00002; energy -120568.258040
O1 -0.00180 -0.00926 -0.00662
O2 0.00132 -0.02736 0.00095
O3 0.01153 0.00109 0.02684
O4 -0.00028 -0.00619 0.00046
O5 -0.00073 -0.00152 0.00313
O6 -0.00068 -0.00125 0.00478
O7 -0.00205 -0.00448 0.00074
O8 0.00385 0.00373 -0.00845
O9 -0.00194 -0.01894 -0.01226
O10 0.00009 -0.00348 -0.00245
O11 0.00690 -0.02480 -0.00031
O12 0.00855 -0.02863 0.00631
O13 0.00425 0.00263 -0.00112
O14 -0.01409 -0.00023 -0.00143
O15 0.00067 0.00060 -0.00176
O16 0.00364 -0.04197 -0.01071
O17 -0.00950 -0.00032 -0.00064
O18 0.00050 -0.00326 0.00284
O19 -0.00044 0.00314 0.00139
O20 0.02249 0.01825 -0.00749
O21 0.00081 -0.00113 -0.00058
O22 -0.00384 0.04177 0.01230
O23 0.00852 0.00534 -0.01190
O24 -0.00949 0.00821 -0.01797
O25 -0.00554 0.03784 0.00800
O26 0.00125 -0.00156 0.00453
O27 -0.00128 0.00477 -0.00372
O28 -0.00110 0.00094 0.00190
O29 0.02182 0.01379 -0.00766
O30 0.00139 0.00124 -0.00202
O31 0.00563 0.01901 0.01878
O32 -0.02329 0.00773 0.01442
O33 0.00791 0.00051 0.01908
O34 0.00168 0.00277 -0.00138
O35 -0.01918 0.00470 0.01308
O36 -0.02265 0.03838 -0.03117
K1 0.00054 -0.00090 -0.00113
K2 -0.00011 0.00580 -0.00939
K3 -0.01013 0.00566 -0.00560
K4 0.00035 0.00734 -0.01027
K5 -0.00831 -0.01720 0.01413
K6 0.02029 -0.01126 -0.00129
K7 0.00082 -0.00052 0.00012
K8 -0.00169 -0.00008 -0.00102
K9 -0.00832 -0.01624 0.01239
K10 -0.00050 -0.00246 0.00110
K11 -0.00837 0.00447 -0.00469
K12 0.02074 -0.01125 0.00224
Nb1 -0.01170 -0.00788 0.00956
Nb2 0.01549 0.00317 -0.00848
Nb3 -0.07149 0.33206 -0.00604
Nb4 -0.03002 -0.01411 0.01305
Ru1 0.00265 0.00904 -0.00208
Ru2 0.03483 -0.03905 0.05354
Ru3 0.01203 0.00221 -0.00987
Ru4 0.00404 -0.13855 -0.04759
Ta1 0.01348 -0.15605 -0.04724
Ta2 0.03280 -0.03331 0.06411
Ta3 -0.01329 0.02540 -0.02424
Ta4 0.01093 0.01165 -0.00118

Nb3 moved by -0.00475 -0.00580 0.01299; energy -120568.257867
O1 -0.00590 -0.01984 -0.02270
O2 -0.01039 -0.01238 0.02883
O3 -0.00250 -0.00130 -0.00412
O4 0.00771 -0.01692 -0.00819
O5 0.00647 -0.00204 -0.00661
O6 -0.00261 0.00061 -0.00901
O7 0.00812 -0.02107 -0.01157
O8 0.01723 0.00854 -0.02136
O9 -0.00843 -0.00908 0.02374
O10 -0.00238 -0.01692 -0.01603
O11 0.00417 -0.00887 0.02009
O12 -0.00743 -0.01124 0.02554
O13 0.00822 0.02191 0.00948
O14 -0.00670 0.00373 -0.00805
O15 -0.00111 0.01018 -0.02172
O16 -0.00876 -0.01113 0.02564
O17 0.00266 0.00298 -0.00597
O18 0.03484 -0.01564 0.03740
O19 0.00191 -0.00454 -0.00796
O20 -0.00510 0.00204 0.00482
O21 -0.00039 0.01120 -0.02676
O22 -0.00431 0.02174 0.00409
O23 0.01882 0.01114 -0.02716
O24 -0.02248 0.01884 -0.04277
O25 -0.00723 0.02487 -0.00029
O26 0.00612 -0.00267 -0.00444
O27 0.00089 0.00242 0.00214
O28 0.00150 -0.00436 -0.00670
O29 -0.00149 0.00238 0.00447
O30 0.00318 -0.00089 0.00268
O31 -0.00604 0.00330 0.03043
O32 0.00100 -0.00010 -0.00095
O33 -0.00353 0.00022 -0.00516
O34 0.00846 0.02699 0.00962
O35 -0.00137 -0.00137 0.00165
O36 0.00209 -0.00086 0.01098
K1 0.00047 -0.00018 0.00377
K2 -0.00594 0.00915 0.02050
K3 0.00317 0.00574 -0.00831
K4 -0.00604 0.01063 0.02231
K5 -0.00510 -0.02081 0.00449
K6 0.00325 0.00167 -0.01173
K7 0.00013 -0.00053 0.00513
K8 -0.00046 -0.00055 0.00138
K9 -0.00565 -0.02387 0.00623
K10 0.00020 -0.00254 0.00433
K11 0.00065 0.00345 -0.01037
K12 0.00091 0.00368 -0.00884
Nb1 -0.01661 -0.01786 0.05443
Nb2 -0.00145 0.01362 0.01457
Nb3 0.10106 0.13224 -0.32065
Nb4 -0.00033 -0.02992 -0.02614
Ru1 -0.08860 -0.00949 0.01623
Ru2 0.04394 -0.04453 0.09010
Ru3 -0.00572 0.01422 0.01322
Ru4 0.00087 -0.01801 -0.02115
Ta1 0.00457 -0.00783 -0.01108
Ta2 0.05565 -0.05151 0.12510
Ta3 -0.00059 0.02942 0.02640
Ta4 -0.10361 -0.00805 0.02598

Nb3 moved by 0.00475 0.00580 -0.01299; energy -120568.257900
O1 0.00436 0.01821 0.02011
O2 0.01498 0.01447 -0.03268
O3 0.00431 -0.00037 0.00831
O4 -0.00507 0.01787 0.01084
O5 -0.00226 0.00266 0.00484
O6 -0.00008 0.00086 0.00791
O7 -0.00901 0.02079 0.01238
O8 -0.01948 -0.00855 0.01961
O9 0.01198 0.00765 -0.01712
O10 0.00407 0.01953 0.01739
O11 -0.00905 0.00712 -0.01766
O12 0.00701 0.01066 -0.02574
O13 -0.00466 -0.02277 -0.00995
O14 0.00629 -0.00164 0.00561
O15 0.00187 -0.00937 0.02338
O16 0.00850 0.01669 -0.02521
O17 -0.00538 -0.00318 0.00674
O18 -0.03352 0.01678 -0.03653
O19 -0.00149 0.00172 0.00696
O20 0.00320 -0.00273 -0.00630
O21 0.00187 -0.01334 0.02966
O22 0.00244 -0.02352 -0.00380
O23 -0.01862 -0.01064 0.02418
O24 0.02529 -0.02062 0.04649
O25 0.00378 -0.02169 0.00011
O26 -0.00179 0.00315 0.00706
O27 -0.00297 0.00128 -0.00561
O28 -0.00179 -0.00177 0.00708
O29 0.00296 -0.00451 -0.00597
O30 -0.00065 -0.00233 -0.00353
O31 0.00850 -0.00440 -0.03024
O32 -0.00105 0.00070 0.00065
O33 0.00078 0.00141 0.00202
O34 -0.00922 -0.02353 -0.00969
O35 0.00177 -0.00066 0.00006
O36 -0.00364 0.00022 -0.01167
K1 -0.00057 -0.00007 -0.00488
K2 0.00410 -0.01056 -0.02154
K3 -0.00385 -0.00506 0.00736
K4 0.00547 -0.01066 -0.02323
K5 0.00434 0.02181 -0.00619
K6 -0.00307 -0.00189 0.00918
K7 -0.00034 0.00094 -0.00291
K8 -0.00118 0.00344 -0.00388
K9 0.00583 0.02417 -0.00649
K10 -0.00017 0.00052 -0.00233
K11 -0.00113 -0.00393 0.00880
K12 -0.00019 -0.00387 0.01031
Nb1 0.01716 0.01787 -0.05102
Nb2 0.00309 -0.01464 -0.01184
Nb3 -0.10490 -0.13294 0.31724
Nb4 -0.00046 0.03061 0.02102
Ru1 0.08797 0.01133 -0.01840
Ru2 -0.04287 0.04386 -0.09220
Ru3 0.00240 -0.01199 -0.01327
Ru4 -0.00352 0.01834 0.01649
Ta1 -0.00253 0.00473 0.01626
Ta2 -0.05891 0.05067 -0.12179
Ta3 -0.00034 -0.02737 -0.02506
Ta4 0.10946 0.00856 -0.02129

Nb4 moved by 0.01500 0.00000 0.00000; energy -120568.257995
O1 0.00068 0.00191 0.00289
O2 -0.00120 -0.00151 -0.00219
O3 0.00193 -0.01218 0.02840
O4 -0.00072 0.01352 0.00049
O5 0.00931 0.00201 -0.00409
O6 -0.01343 0.01052 -0.02284
O7 -0.00093 0.01203 0.00135
O8 -0.00536 -0.00055 0.00080
O9 -0.00290 0.00042 -0.00216
O10 0.00253 0.00477 0.00460
O11 -0.00130 -0.00289 -0.00159
O12 -0.00169 -0.00184 0.00087
O13 0.02889 -0.00647 -0.00333
O14 0.00335 0.00405 -0.00021
O15 -0.00013 0.00011 -0.00246
O16 -0.01360 -0.02612 -0.00795
O17 0.00545 0.00267 -0.00106
O18 0.00415 0.00212 0.00220
O19 -0.00173 -0.01020 -0.00903
O20 0.01494 -0.00231 0.00098
O21 0.00154 -0.00119 0.00060
O22 -0.00959 0.01809 0.01210
O23 -0.00431 0.00014 0.00043
O24 0.00393 -0.00132 0.00836
O25 -0.01534 0.02155 0.01501
O26 0.01076 0.00378 -0.00514
O27 0.01707 0.00788 -0.01501
O28 -0.00414 -0.01176 -0.01040
O29 0.01530 -0.00150 0.00303
O30 0.02678 -0.00068 -0.00213
O31 -0.00893 -0.02304 -0.00644
O32 -0.03639 -0.00422 0.00974
O33 0.00085 -0.00826 0.01890
O34 0.02690 0.00915 0.00280
O35 -0.04192 -0.00605 0.01121
O36 -0.04443 0.01354 -0.03251
K1 0.00111 -0.00045 -0.00131
K2 0.00041 0.00054 -0.00040
K3 -0.00708 0.01000 -0.00601
K4 0.00122 0.00072 -0.00015
K5 0.01572 0.01251 0.01362
K6 0.01588 -0.01840 0.00027
K7 0.00073 -0.00085 0.00002
K8 -0.00794 -0.00035 -0.00967
K9 0.01455 0.01131 0.01334
K10 -0.00680 -0.00340 -0.01007
K11 -0.00729 0.00611 -0.00447
K12 0.01458 -0.01746 0.00119
Nb1 0.00514 0.01529 0.00999
Nb2 0.05325 -0.03379 0.07242
Nb3 0.00685 0.03184 0.01528
Nb4 -0.34469 0.00071 0.00060
Ru1 -0.00953 -0.00252 0.00025
Ru2 -0.00044 -0.01476 -0.00967
Ru3 0.03074 -0.02205 0.05265
Ru4 0.12908 0.01842 -0.04740
Ta1 0.16405 0.02333 -0.04782
Ta2 0.00086 -0.01533 -0.01079
Ta3 -0.02980 0.00772 -0.02467
Ta4 -0.00692 -0.01531 -0.00344

Nb4 moved by -0.01500 0.00000 0.00000; energy -120568.257998
O1 -0.00226 -0.00350 -0.00555
O2 -0.00118 0.00237 0.00094
O3 -0.00022 0.01044 -0.02403
O4 0.00327 -0.01277 0.00205
O5 -0.00500 -0.00138 0.00232
O6 0.01067 -0.00904 0.02168
O7 0.00014 -0.01219 -0.00049
O8 0.00327 0.00053 -0.00258
O9 0.00348 0.00053 0.00346
O10 -0.00077 -0.00234 -0.00326
O11 0.00150 0.00229 0.00159
O12 0.00490 -0.00134 0.00483
O13 -0.02547 0.00379 0.00213
O14 -0.00366 -0.00192 -0.00234
O15 0.00079 0.00070 0.00409
O16 0.01320 0.02980 0.00755
O17 -0.00814 -0.00281 0.00182
O18 -0.00282 -0.00098 -0.00132
O19 0.00213 0.00725 0.00801
O20 -0.00678 0.00373 -0.00713
O21 0.00000 -0.00089 0.00215
O22 0.00781 -0.01937 -0.01160
O23 0.00448 0.00042 -0.00350
O24 -0.00116 -0.00039 -0.00475
O25 0.01169 -0.01834 -0.01514
O26 -0.00645 -0.00332 0.00775
O27 -0.01881 -0.00478 0.01284
O28 0.00382 0.00564 0.01072
O29 -0.02533 -0.00307 0.00077
O30 -0.02493 -0.00205 0.00017
O31 0.01140 0.02337 0.00727
O32 0.03616 0.00480 -0.00992
O33 -0.00341 0.00982 -0.02196
O34 -0.02772 -0.00388 -0.00203
O35 0.04207 0.00398 -0.00951
O36 0.04265 -0.01409 0.03164
K1 -0.00119 0.00022 0.00021
K2 -0.00214 -0.00218 -0.00114
K3 0.00627 -0.00917 0.00508
K4 -0.00187 -0.00053 -0.00033
K5 -0.01610 -0.01071 -0.01514
K6 -0.01546 0.01770 -0.00280
K7 -0.00095 0.00123 0.00220
K8 0.00639 0.00329 0.00730
K9 -0.01477 -0.01181 -0.01384
K10 0.00672 0.00133 0.01200
K11 0.00690 -0.00679 0.00290
K12 -0.01415 0.01783 0.00026
Nb1 -0.00462 -0.01530 -0.00636
Nb2 -0.05142 0.03275 -0.06934
Nb3 -0.00951 -0.03187 -0.01923
Nb4 0.34562 0.00020 -0.00643
Ru1 0.00960 0.00432 -0.00259
Ru2 0.00102 0.01417 0.00720
Ru3 -0.03402 0.02442 -0.05291
Ru4 -0.13220 -0.01823 0.04320
Ta1 -0.16040 -0.02635 0.05194
Ta2 -0.00376 0.01408 0.01466
Ta3 0.02876 -0.00551 0.02594
Ta4 0.01195 0.01585 0.00856

Nb4 moved by -0.00300 0.01470 -0.00002; energy -120568.257993
O1 -0.00008 -0.00503 -0.00322
O2 -0.02568 -0.01818 0.00691
O3 0.00060 -0.00008 0.00285
O4 0.00475 -0.04140 -0.00891
O5 -0.00558 -0.00318 0.00749
O6 0.01080 -0.00897 0.02182
O7 0.00244 -0.03639 -0.00953
O8 0.00228 0.00228 -0.00479
O9 0.00092 -0.00263 0.00344
O10 0.00118 -0.00295 -0.00089
O11 -0.02048 -0.01482 0.00677
O12 0.00201 -0.00486 0.00479
O13 -0.00153 0.02319 0.00027
O14 0.02169 -0.00816 -0.01633
O15 -0.00937 0.00094 -0.02031
O16 -0.00197 0.00155 0.00132
O17 0.01855 -0.00507 -0.01151
O18 0.02270 -0.03905 0.03201
O19 0.00051 0.00632 0.00295
O20 -0.00059 0.02761 -0.00296
O21 -0.01096 -0.00176 -0.02553
O22 0.00044 0.00647 0.00166
O23 0.00259 0.00222 -0.00573
O24 0.00045 0.00152 -0.00470
O25 0.00045 0.00557 -0.00123
O26 -0.00505 -0.00525 0.01177
O27 0.00198 0.02048 0.01297
O28 0.00162 0.00661 0.00680
O29 -0.00902 0.02495 0.00162
O30 -0.00366 0.02432 -0.00020
O31 -0.00102 -0.00162 0.00205
O32 0.01198 0.00224 -0.00103
O33 -0.00165 0.00036 0.00163
O34 -0.00570 0.00936 -0.00533
O35 0.01351 -0.00023 0.00158
O36 0.00002 0.00344 -0.00217
K1 -0.00119 0.00052 0.00051
K2 0.00016 0.00066 -0.00118
K3 0.00814 0.01721 -0.01417
K4 -0.00009 0.00167 -0.00034
K5 0.00737 -0.00486 0.00273
K6 -0.02056 0.01145 -0.00277
K7 -0.00061 0.00122 0.00183
K8 -0.00115 -0.00597 0.00729
K9 0.01069 -0.00465 0.00554
K10 -0.00090 -0.00801 0.01206
K11 0.00792 0.01762 -0.01512
K12 -0.02000 0.01059 0.00027
Nb1 0.01279 -0.02809 0.02755
Nb2 -0.04265 0.04334 -0.06952
Nb3 0.02789 0.01421 -0.01908
Nb4 0.06888 -0.33921 -0.00608
Ru1 -0.00746 0.13262 0.04484
Ru2 -0.01382 -0.00392 0.00719
Ru3 -0.03134 0.02772 -0.05297
Ru4 -0.00271 -0.00997 -0.00366
Ta1 -0.01248 -0.01411 0.00868
Ta2 -0.01623 -0.00122 0.01464
Ta3 0.01314 0.00854 -0.00739
Ta4 -0.00491 0.16286 0.05281

Nb4 moved by 0.00300 -0.01470 0.00002; energy -120568.257989
O1 -0.00153 0.00342 0.00056
O2 0.02351 0.01929 -0.00812
O3 0.00121 -0.00156 0.00135
O4 -0.00222 0.04255 0.01159
O5 0.00990 0.00383 -0.00927
O6 -0.01352 0.01048 -0.02298
O7 -0.00321 0.03620 0.01039
O8 -0.00432 -0.00229 0.00300
O9 -0.00031 0.00360 -0.00212
O10 0.00057 0.00540 0.00222
O11 0.02083 0.01415 -0.00693
O12 0.00117 0.00166 0.00091
O13 0.00510 -0.01249 0.00447
O14 -0.02214 0.01042 0.01394
O15 0.01011 -0.00030 0.02204
O16 0.00178 0.00239 -0.00174
O17 -0.02144 0.00478 0.01229
O18 -0.02147 0.04036 -0.03130
O19 -0.00008 -0.00922 -0.00396
O20 -0.00295 -0.02843 0.00228
O21 0.01258 -0.00021 0.02847
O22 -0.00231 -0.00797 -0.00117
O23 -0.00246 -0.00170 0.00267
O24 0.00231 -0.00326 0.00831
O25 -0.00394 -0.00247 0.00093
O26 0.00932 0.00573 -0.00920
O27 -0.00342 -0.01701 -0.01515
O28 -0.00191 -0.01273 -0.00644
O29 0.01225 -0.02668 -0.00387
O30 0.00559 -0.02695 -0.00176
O31 0.00340 0.00211 -0.00106
O32 -0.01225 -0.00163 0.00087
O33 -0.00110 0.00125 -0.00482
O34 0.00504 -0.01631 0.00047
O35 -0.01292 -0.00177 -0.00003
O36 -0.00158 -0.00405 0.00149
K1 0.00112 -0.00076 -0.00161
K2 -0.00190 -0.00233 -0.00036
K3 -0.00861 -0.01612 0.01287
K4 -0.00057 -0.00148 -0.00014
K5 -0.00787 0.00637 -0.00455
K6 0.02117 -0.01192 0.00024
K7 0.00038 -0.00082 0.00040
K8 -0.00053 0.00875 -0.00966
K9 -0.01073 0.00451 -0.00567
K10 0.00095 0.00608 -0.01014
K11 -0.00859 -0.01847 0.01384
K12 0.02019 -0.01051 0.00118
Nb1 -0.01238 0.02814 -0.02411
Nb2 0.04437 -0.04453 0.07258
Nb3 -0.03073 -0.01446 0.01517
Nb4 -0.06968 0.33851 0.00053
Ru1 0.00767 -0.13012 -0.04666
Ru2 0.01444 0.00336 -0.00967
Ru3 0.02796 -0.02548 0.05269
Ru4 0.00016 0.01044 -0.00104
Ta1 0.01435 0.01060 -0.00362
Ta2 0.01354 0.00022 -0.01078
Ta3 -0.01412 -0.00644 0.00880
Ta4 0.00983 -0.16412 -0.04860

Nb4 moved by -0.00475 -0.00580 0.01299; energy -120568.257915
O1 0.00102 -0.00216 -0.00860
O2 -0.00490 0.00345 0.00527
O3 0.00021 0.01016 -0.02359
O4 -0.00345 0.02451 0.00319
O5 0.02097 0.00907 -0.02296
O6 -0.02582 0.02044 -0.04607
O7 -0.00471 0.02072 0.00301
O8 0.00444 -0.00194 -0.00681
O9 0.00273 0.00063 0.00459
O10 0.00238 -0.00293 -0.00703
O11 -0.00200 0.00237 0.00453
O12 0.00401 -0.00123 0.00695
O13 -0.00706 -0.00639 0.02625
O14 -0.00013 0.00097 -0.00148
O15 -0.00246 -0.00010 -0.00399
O16 0.00825 0.02738 0.01058
O17 -0.00402 -0.00119 0.00126
O18 0.00273 0.00065 0.01077
O19 -0.00336 -0.02217 -0.01899
O20 -0.00160 -0.00928 0.02262
O21 -0.00198 -0.00142 -0.00330
O22 0.00552 -0.01842 -0.00940
O23 0.00337 -0.00263 -0.00696
O24 -0.00031 -0.00073 -0.00755
O25 0.00722 -0.01740 -0.01136
O26 0.01810 0.01010 -0.02170
O27 -0.01117 -0.00640 0.01775
O28 -0.00492 -0.02268 -0.01994
O29 -0.00718 -0.01314 0.02484
O30 -0.01408 -0.00645 0.01185
O31 0.00807 0.02160 0.00917
O32 -0.00228 0.00235 -0.00459
O33 -0.00267 0.01106 -0.02491
O34 -0.00933 -0.00516 0.02616
O35 -0.00163 0.00198 -0.00602
O36 0.03339 -0.01626 0.03686
K1 0.00084 -0.00008 0.00353
K2 -0.00132 -0.00235 0.00260
K3 -0.00547 -0.02304 0.00570
K4 0.00034 -0.00193 0.00230
K5 0.00111 0.00497 -0.00960
K6 0.00149 0.00282 -0.01115
K7 -0.00026 -0.00071 0.00541
K8 -0.00621 0.01211 0.02125
K9 0.00211 0.00417 -0.00894
K10 -0.00458 0.00899 0.02246
K11 -0.00500 -0.02217 0.00483
K12 0.00228 0.00309 -0.00899
Nb1 -0.00038 0.03015 0.02817
Nb2 0.05866 -0.05373 0.11707
Nb3 -0.00282 -0.02941 -0.02573
Nb4 0.11239 0.13119 -0.30879
Ru1 0.00439 -0.00977 -0.01648
Ru2 -0.00193 0.01331 0.01054
Ru3 0.04690 -0.03986 0.10202
Ru4 -0.09256 -0.00827 0.01903
Ta1 -0.10253 -0.01304 0.01962
Ta2 -0.00503 0.01247 0.01656
Ta3 -0.01673 -0.01541 0.05263
Ta4 0.00695 -0.01288 -0.01444

Nb4 moved by 0.00475 0.00580 -0.01299; energy -120568.257983
O1 -0.00260 0.00055 0.00592
O2 0.00253 -0.00257 -0.00649
O3 0.00153 -0.01187 0.02791
O4 0.00594 -0.02372 -0.00068
O5 -0.01653 -0.00845 0.02119
O6 0.02304 -0.01892 0.04482
O7 0.00397 -0.02082 -0.00208
O8 -0.00649 0.00194 0.00505
O9 -0.00213 0.00033 -0.00325
O10 -0.00062 0.00538 0.00838
O11 0.00218 -0.00298 -0.00453
O12 -0.00082 -0.00197 -0.00127
O13 0.01045 0.00376 -0.02756
O14 -0.00018 0.00116 -0.00109
O15 0.00310 0.00092 0.00563
O16 -0.00861 -0.02363 -0.01103
O17 0.00133 0.00103 -0.00048
O18 -0.00140 0.00049 -0.00990
O19 0.00382 0.01914 0.01796
O20 0.00535 0.00966 -0.02642
O21 0.00354 -0.00067 0.00603
O22 -0.00731 0.01708 0.00994
O23 -0.00323 0.00316 0.00387
O24 0.00308 -0.00098 0.01115
O25 -0.01083 0.02060 0.01115
O26 -0.01380 -0.00959 0.02420
O27 0.01201 0.00782 -0.01621
O28 0.00455 0.01654 0.02020
O29 0.00188 0.00961 -0.02334
O30 0.01343 0.00575 -0.01845
O31 -0.00560 -0.02120 -0.00825
O32 0.00196 -0.00179 0.00446
O33 0.00007 -0.00949 0.02182
O34 0.00850 0.01050 -0.02546
O35 0.00185 -0.00407 0.00774
O36 -0.03508 0.01570 -0.03766
K1 -0.00091 -0.00016 -0.00462
K2 -0.00041 0.00070 -0.00414
K3 0.00488 0.02433 -0.00676
K4 -0.00099 0.00213 -0.00276
K5 -0.00179 -0.00339 0.00777
K6 -0.00136 -0.00315 0.00857
K7 0.00002 0.00110 -0.00319
K8 0.00446 -0.00898 -0.02323
K9 -0.00204 -0.00446 0.00877
K10 0.00471 -0.01125 -0.02093
K11 0.00442 0.02111 -0.00629
K12 -0.00156 -0.00312 0.01050
Nb1 0.00089 -0.03010 -0.02453
Nb2 -0.05635 0.05246 -0.11348
Nb3 0.00017 0.02933 0.02177
Nb4 -0.11168 -0.13067 0.30379
Ru1 -0.00429 0.01158 0.01411
Ru2 0.00249 -0.01395 -0.01308
Ru3 -0.05056 0.04229 -0.10242
Ru4 0.08952 0.00866 -0.02372
Ta1 0.10565 0.00981 -0.01505
Ta2 0.00217 -0.01364 -0.01262
Ta3 0.01563 0.01757 -0.05128
Ta4 -0.00194 0.01338 0.01957

Ru1 moved by 0.01500 0.00000 0.00000; energy -120568.257148
O1 0.00074 0.00044 0.00174
O2 -0.03381 -0.00337 0.00719
O3 0.00266 -0.00062 0.00698
O4 0.04415 -0.00220 0.00101
O5 -0.00163 0.00010 0.00064
O6 -0.00126 0.00060 -0.00218
O7 -0.00284 -0.00940 -0.00859
O8 -0.04258 -0.00532 0.01216
O9 -0.03496 0.01217 -0.02642
O10 -0.00653 0.01480 0.00961
O11 0.06357 0.00352 -0.01054
O12 0.00254 -0.01185 0.02524
O13 0.04459 0.00189 0.00173
O14 0.00787 0.00344 -0.00668
O15 0.04737 -0.00181 0.00539
O16 -0.01198 0.01963 0.01213
O17 0.04024 0.00070 -0.00054
O18 0.04627 -0.00284 0.00760
O19 -0.00275 -0.00944 -0.00918
O20 0.00354 0.00211 -0.00091
O21 -0.00754 0.00709 -0.01713
O22 -0.00832 -0.02207 -0.00673
O23 0.00795 0.00282 -0.00696
O24 0.00478 -0.00877 0.01915
O25 -0.00040 0.00324 0.00309
O26 0.00795 0.00270 0.00048
O27 0.00241 0.00224 0.00077
O28 -0.00133 0.00768 -0.00053
O29 0.00115 -0.00220 -0.00218
O30 0.00160 -0.00142 -0.00170
O31 -0.00908 -0.02706 -0.00802
O32 -0.00355 0.00052 0.00129
O33 -0.00363 0.00027 -0.00238
O34 -0.00077 0.01334 -0.00019
O35 -0.00193 -0.00261 0.00042
O36 -0.00418 0.00011 -0.00304
K1 -0.00681 -0.00164 -0.00779
K2 0.01180 0.00883 0.01095
K3 -0.00716 -0.00157 -0.00887
K4 0.00053 -0.00040 -0.00106
K5 0.01196 -0.01417 0.00023
K6 -0.00623 0.00712 -0.00529
K7 0.00101 0.00150 0.00119
K8 -0.00734 0.00744 -0.00484
K9 0.00118 0.00074 0.00033
K10 0.00077 -0.00183 -0.00005
K11 0.01084 -0.01457 -0.00035
K12 0.01213 0.00946 0.01197
Nb1 0.04415 -0.02400 0.05887
Nb2 -0.00744 -0.00427 0.00076
Nb3 0.13608 0.02525 -0.04255
Nb4 -0.01003 -0.00964 -0.00552
Ru1 -0.45815 0.00435 -0.01281
Ru2 0.10559 0.01875 -0.03469
Ru3 0.00062 0.01300 0.00550
Ru4 0.00489 0.02798 0.01127
Ta1 0.00327 -0.01562 -0.00576
Ta2 -0.02797 0.00717 -0.02078
Ta3 0.00071 -0.01118 -0.00842
Ta4 0.03527 -0.02115 0.05503

Ru1 moved by -0.01500 0.00000 0.00000; energy -120568.257143
O1 -0.00233 -0.00209 -0.00441
O2 0.03200 0.00438 -0.00861
O3 -0.00081 -0.00106 -0.00268
O4 -0.04181 0.00112 0.00088
O5 0.00572 0.00052 -0.00234
O6 -0.00146 0.00086 0.00099
O7 0.00207 0.00907 0.00942
O8 0.03954 0.00519 -0.01366
O9 0.03523 -0.01106 0.02743
O10 0.00828 -0.01181 -0.00806
O11 -0.05039 -0.00122 0.00426
O12 0.00052 0.00867 -0.01960
O13 -0.04129 -0.00088 -0.00120
O14 -0.00844 -0.00140 0.00437
O15 -0.04635 0.00178 -0.00185
O16 0.01163 -0.01595 -0.01259
O17 -0.05674 -0.00381 0.00771
O18 -0.04543 0.00459 -0.00810
O19 0.00311 0.00672 0.00816
O20 -0.00555 -0.00271 -0.00046
O21 0.00913 -0.00923 0.02001
O22 0.00649 0.01989 0.00688
O23 -0.00770 -0.00223 0.00378
O24 -0.00178 0.00685 -0.01514
O25 -0.00311 0.00001 -0.00330
O26 -0.00345 -0.00221 0.00201
O27 -0.00450 0.00146 -0.00425
O28 0.00098 -0.01396 0.00078
O29 0.00051 0.00009 0.00061
O30 0.00098 -0.00179 0.00094
O31 0.01137 0.02762 0.00912
O32 0.00349 0.00013 -0.00156
O33 0.00086 0.00135 -0.00086
O34 0.00014 -0.00974 0.00021
O35 0.00217 0.00044 0.00130
O36 0.00259 -0.00071 0.00232
K1 0.00670 0.00145 0.00688
K2 -0.01321 -0.01030 -0.01224
K3 0.00645 0.00227 0.00782
K4 -0.00123 0.00061 0.00062
K5 -0.01230 0.01542 -0.00205
K6 0.00637 -0.00728 0.00266
K7 -0.00120 -0.00104 0.00101
K8 0.00569 -0.00473 0.00244
K9 -0.00112 -0.00097 -0.00045
K10 -0.00072 -0.00020 0.00200
K11 -0.01164 0.01437 -0.00126
K12 -0.01174 -0.00982 -0.01075
Nb1 -0.04294 0.02377 -0.05478
Nb2 0.00915 0.00383 0.00231
Nb3 -0.13817 -0.02539 0.03852
Nb4 0.00909 0.00973 0.00011
Ru1 0.45902 -0.00217 0.00986
Ru2 -0.10406 -0.01911 0.03198
Ru3 -0.00386 -0.01076 -0.00560
Ru4 -0.00752 -0.02728 -0.01575
Ta1 -0.00117 0.01214 0.01070
Ta2 0.02506 -0.00817 0.02443
Ta3 -0.00168 0.01303 0.00969
Ta4 -0.03068 0.02173 -0.05067

Ru1 moved by -0.00300 0.01470 -0.00002; energy -120568.257008
O1 -0.00006 -0.00399 -0.00263
O2 0.01063 0.00223 -0.00053
O3 0.00093 0.00081 -0.00237
O4 -0.00611 0.05958 0.00915
O5 0.00360 0.00182 -0.00358
O6 -0.01298 0.00184 -0.02502
O7 0.00067 0.01041 0.00732
O8 0.01014 0.00261 -0.00131
O9 -0.00038 0.00384 -0.00232
O10 0.00192 0.00760 0.00187
O11 -0.00930 0.04414 -0.00055
O12 0.00144 -0.00151 0.00443
O13 -0.00908 0.04629 0.00377
O14 -0.00707 -0.00312 0.00782
O15 -0.01305 0.04694 -0.00548
O16 0.00079 0.00748 0.00060
O17 -0.00760 0.03935 -0.00118
O18 -0.01099 0.04576 -0.00659
O19 0.00108 0.00897 0.00593
O20 0.01788 -0.00685 -0.01266
O21 0.01089 -0.00745 0.02063
O22 -0.00142 -0.00095 0.00118
O23 -0.00671 -0.00378 0.00727
O24 0.00075 -0.00057 0.00284
O25 -0.00110 -0.00169 -0.00153
O26 0.02159 -0.00661 -0.01124
O27 0.01935 -0.03532 0.02715
O28 0.00271 -0.03576 -0.00827
O29 -0.02235 -0.01642 0.00669
O30 -0.01011 -0.00035 -0.02446
O31 0.00004 -0.00153 0.00103
O32 0.00155 0.00180 -0.00293
O33 -0.00076 -0.00169 -0.00003
O34 0.00282 -0.03082 -0.00814
O35 -0.02281 -0.01651 0.00802
O36 -0.00023 -0.00280 0.00126
K1 -0.00050 -0.00694 0.00782
K2 0.00682 -0.00553 0.00295
K3 -0.00070 -0.00639 0.00723
K4 -0.00088 0.00087 0.00038
K5 -0.01655 0.00867 -0.00161
K6 0.00745 0.01364 -0.01271
K7 0.00035 0.00121 0.00090
K8 0.00649 0.01559 -0.01272
K9 0.00052 0.00101 -0.00029
K10 -0.00057 -0.00022 0.00167
K11 -0.01765 0.00843 -0.00143
K12 0.00799 -0.00478 0.00452
Nb1 -0.03215 0.02608 -0.05237
Nb2 0.00080 0.13528 0.04818
Nb3 -0.00626 -0.00866 0.00089
Nb4 -0.00187 0.13253 0.04270
Ru1 0.09487 -0.46825 0.00183
Ru2 -0.00496 -0.00997 0.00146
Ru3 0.01021 -0.02425 0.01899
Ru4 0.02401 0.01166 -0.01567
Ta1 -0.01230 -0.00353 0.01073
Ta2 0.01075 0.00482 -0.00528
Ta3 -0.01418 -0.00196 0.00857
Ta4 -0.02837 0.02698 -0.05294

Ru1 moved by 0.00300 -0.01470 0.00002; energy -120568.256981
O1 -0.00152 0.00237 -0.00006
O2 -0.01295 -0.00131 -0.00068
O3 0.00090 -0.00248 0.00660
O4 0.00898 -0.04626 -0.00060
O5 0.00070 -0.00118 0.00177
O6 0.01027 -0.00047 0.02384
O7 -0.00144 -0.01059 -0.00647
O8 -0.01241 -0.00262 -0.00041
O9 0.00098 -0.00287 0.00367
O10 -0.00011 -0.00514 -0.00059
O11 0.00834 -0.04502 0.00110
O12 0.00177 -0.00169 0.00129
O13 0.01244 -0.05943 -0.01014
O14 0.00672 0.00524 -0.01032
O15 0.01480 -0.04651 0.00922
O16 -0.00106 -0.00359 -0.00100
O17 0.00633 -0.03916 0.00132
O18 0.01135 -0.04425 0.00548
O19 -0.00069 -0.01191 -0.00702
O20 -0.01974 0.00634 0.01126
O21 -0.00931 0.00535 -0.01782
O22 -0.00036 -0.00058 -0.00073
O23 0.00682 0.00432 -0.01038
O24 0.00202 -0.00115 0.00071
O25 -0.00242 0.00486 0.00128
O26 -0.01730 0.00698 0.01377
O27 -0.02144 0.03901 -0.03063
O28 -0.00303 0.02984 0.00867
O29 0.02373 0.01435 -0.00805
O30 0.01267 -0.00276 0.02366
O31 0.00234 0.00203 -0.00003
O32 -0.00173 -0.00118 0.00270
O33 -0.00201 0.00334 -0.00323
O34 -0.00345 0.03412 0.00803
O35 0.02333 0.01437 -0.00648
O36 -0.00133 0.00216 -0.00189
K1 0.00039 0.00664 -0.00881
K2 -0.00844 0.00384 -0.00444
K3 0.00001 0.00718 -0.00825
K4 0.00024 -0.00067 -0.00086
K5 0.01624 -0.00728 -0.00022
K6 -0.00716 -0.01366 0.00988
K7 -0.00060 -0.00081 0.00134
K8 -0.00827 -0.01301 0.01051
K9 -0.00042 -0.00121 0.00014
K10 0.00056 -0.00180 0.00035
K11 0.01682 -0.00881 -0.00021
K12 -0.00737 0.00470 -0.00308
Nb1 0.03282 -0.02623 0.05625
Nb2 0.00084 -0.13548 -0.04483
Nb3 0.00366 0.00845 -0.00503
Nb4 0.00102 -0.13272 -0.04843
Ru1 -0.09496 0.47004 -0.00427
Ru2 0.00524 0.00929 -0.00379
Ru3 -0.01351 0.02652 -0.01902
Ru4 -0.02661 -0.01128 0.01097
Ta1 0.01448 0.00012 -0.00587
Ta2 -0.01358 -0.00591 0.00923
Ta3 0.01317 0.00408 -0.00704
Ta4 0.03322 -0.02652 0.05761

Ru1 moved by -0.00475 -0.00580 0.01299; energy -120568.256991
O1 0.00069 -0.00163 -0.00732
O2 -0.00619 0.00242 -0.00420
O3 0.00038 -0.00158 -0.00495
O4 -0.01141 -0.01309 0.04217
O5 0.00543 -0.00152 -0.00536
O6 -0.00344 0.00087 -0.00364
O7 -0.00426 -0.01969 -0.01769
O8 0.00105 0.00211 -0.00665
O9 0.03007 -0.01375 0.03357
O10 0.00590 -0.01097 -0.00597
O11 -0.02274 -0.02044 0.04778
O12 0.00082 0.00837 -0.01914
O13 -0.01098 -0.01533 0.03997
O14 0.01441 0.00957 -0.02176
O15 -0.00053 -0.02586 0.05952
O16 0.00822 -0.01479 -0.00972
O17 -0.02862 -0.01959 0.04417
O18 -0.00930 -0.02019 0.04655
O19 -0.00318 -0.02171 -0.01817
O20 -0.00188 -0.00069 -0.00050
O21 -0.02084 0.01510 -0.03591
O22 0.00367 0.01835 0.00829
O23 0.01502 0.00870 -0.02169
O24 0.00028 0.00658 -0.01477
O25 -0.00007 0.00044 -0.00631
O26 0.00023 -0.00017 0.00212
O27 0.00132 0.00115 0.00781
O28 -0.00471 0.01762 0.00302
O29 -0.00327 0.00053 0.00392
O30 -0.00118 -0.00171 -0.00416
O31 0.00794 0.02545 0.01078
O32 0.00326 -0.00179 -0.00461
O33 0.00012 0.00141 0.00069
O34 -0.00541 0.02242 0.00195
O35 -0.00164 0.00094 0.00454
O36 0.00181 -0.00066 0.00374
K1 -0.00417 0.00901 0.01741
K2 0.00041 0.00300 -0.00852
K3 -0.00414 0.00942 0.01729
K4 -0.00028 -0.00034 0.00350
K5 0.00098 0.00365 -0.01003
K6 -0.00437 -0.01896 0.00283
K7 0.00024 -0.00143 0.00352
K8 -0.00520 -0.01744 0.00293
K9 0.00037 -0.00158 0.00221
K10 0.00019 -0.00122 0.00468
K11 0.00234 0.00193 -0.00965
K12 0.00267 0.00427 -0.00676
Nb1 0.04512 -0.03620 0.09543
Nb2 0.00463 -0.01337 -0.01454
Nb3 -0.09368 -0.01413 0.01206
Nb4 0.00513 -0.00767 -0.01623
Ru1 0.13396 0.18499 -0.42007
Ru2 -0.06883 -0.00928 0.00873
Ru3 -0.00196 0.02498 0.01732
Ru4 -0.00221 -0.02483 -0.02065
Ta1 -0.00345 0.01100 0.01295
Ta2 -0.01534 -0.01634 0.04514
Ta3 -0.00372 0.01200 0.01164
Ta4 0.05033 -0.03829 0.10071

Ru1 moved by 0.00475 0.00580 -0.01299; energy -120568.257033
O1 -0.00228 0.00000 0.00466
O2 0.00419 -0.00146 0.00290
O3 0.00147 -0.00009 0.00923
O4 0.01386 0.01223 -0.04026
O5 -0.00125 0.00216 0.00365
O6 0.00067 0.00062 0.00242
O7 0.00353 0.01934 0.01853
O8 -0.00382 -0.00222 0.00514
O9 -0.02966 0.01481 -0.03244
O10 -0.00413 0.01375 0.00745
O11 0.03103 0.02124 -0.05082
O12 0.00228 -0.01158 0.02485
O13 0.01437 0.01617 -0.03956
O14 -0.01485 -0.00752 0.01944
O15 0.00514 0.02401 -0.05185
O16 -0.00856 0.01858 0.00926
O17 0.01790 0.01791 -0.04009
O18 0.00664 0.02400 -0.05170
O19 0.00352 0.01902 0.01715
O20 -0.00008 0.00008 -0.00093
O21 0.02245 -0.01725 0.03883
O22 -0.00549 -0.02029 -0.00802
O23 -0.01486 -0.00812 0.01853
O24 0.00270 -0.00843 0.01864
O25 -0.00345 0.00276 0.00607
O26 0.00422 0.00066 0.00042
O27 -0.00341 0.00254 -0.01129
O28 0.00434 -0.02393 -0.00280
O29 0.00485 -0.00266 -0.00543
O30 0.00381 -0.00153 0.00343
O31 -0.00563 -0.02493 -0.00975
O32 -0.00338 0.00243 0.00435
O33 -0.00289 0.00022 -0.00392
O34 0.00482 -0.01881 -0.00191
O35 0.00195 -0.00306 -0.00287
O36 -0.00340 0.00004 -0.00445
K1 0.00395 -0.00907 -0.01806
K2 -0.00208 -0.00462 0.00703
K3 0.00353 -0.00886 -0.01861
K4 -0.00039 0.00055 -0.00396
K5 -0.00158 -0.00216 0.00819
K6 0.00462 0.01910 -0.00554
K7 -0.00046 0.00187 -0.00131
K8 0.00344 0.01987 -0.00525
K9 -0.00029 0.00136 -0.00234
K10 -0.00017 -0.00082 -0.00271
K11 -0.00286 -0.00241 0.00807
K12 -0.00200 -0.00446 0.00821
Nb1 -0.04393 0.03597 -0.09136
Nb2 -0.00295 0.01281 0.01758
Nb3 0.09155 0.01397 -0.01617
Nb4 -0.00603 0.00789 0.01085
Ru1 -0.13381 -0.18299 0.41753
Ru2 0.06967 0.00888 -0.01145
Ru3 -0.00131 -0.02275 -0.01741
Ru4 -0.00042 0.02545 0.01611
Ta1 0.00557 -0.01446 -0.00801
Ta2 0.01247 0.01534 -0.04144
Ta3 0.00275 -0.01007 -0.01031
Ta4 -0.04589 0.03895 -0.09651

Ru2 moved by 0.01500 0.00000 0.00000; energy -120568.257193
O1 -0.00113 0.01119 -0.00129
O2 0.00645 0.00306 -0.00586
O3 0.00123 -0.00079 0.00112
O4 -0.00648 -0.02015 -0.00554
O5 0.00632 0.00196 -0.00126
O6 -0.00385 0.00004 -0.00204
O7 0.00090 0.00233 0.00393
O8 0.04965 0.00053 -0.00568
O9 0.04707 -0.00191 0.00383
O10 0.04514 0.00220 0.00202
O11 -0.04219 -0.00625 0.01334
O12 -0.00713 0.00688 -0.01626
O13 -0.00535 0.01597 0.01004
O14 0.00853 0.00379 -0.00690
O15 -0.03507 0.01271 -0.02681
O16 -0.00374 -0.00443 -0.00860
O17 0.04965 0.00457 -0.00412
O18 0.00429 -0.00722 0.01836
O19 -0.01003 0.01834 0.01227
O20 -0.00454 -0.00045 0.00074
O21 0.00206 -0.01085 0.02400
O22 0.03879 0.00002 0.00142
O23 -0.03330 -0.00356 0.00671
O24 0.04576 -0.00302 0.00874
O25 -0.00474 -0.00692 -0.00919
O26 0.00283 -0.00134 -0.00050
O27 -0.00374 0.00147 -0.00355
O28 -0.01181 -0.02728 -0.00647
O29 0.00739 0.00201 -0.00193
O30 0.00320 -0.00178 0.00447
O31 0.00108 0.00996 -0.00006
O32 -0.00420 0.00007 0.00165
O33 0.00216 0.00075 0.00128
O34 0.00134 0.00306 0.00301
O35 -0.00028 -0.00274 -0.00061
O36 -0.00069 -0.00080 -0.00190
K1 0.01141 0.00953 0.01062
K2 0.01103 -0.01502 0.00018
K3 0.00042 -0.00053 -0.00162
K4 0.00099 0.00090 -0.00008
K5 0.01267 0.01027 0.01112
K6 0.00111 0.00128 -0.00113
K7 -0.00663 0.00718 -0.00301
K8 0.01133 -0.01382 -0.00078
K9 0.00100 -0.00059 -0.00067
K10 -0.00640 -0.00289 -0.00718
K11 -0.00687 0.00573 -0.00429
K12 -0.00632 -0.00180 -0.00698
Nb1 0.13603 0.01662 -0.04104
Nb2 0.00698 0.02917 0.01660
Nb3 0.04309 -0.02609 0.05256
Nb4 -0.00104 -0.01414 -0.01188
Ru1 0.10453 0.01703 -0.03553
Ru2 -0.45259 0.00573 -0.01267
Ru3 -0.00019 -0.01194 -0.00925
Ru4 -0.00956 -0.00474 -0.00343
Ta1 0.00512 0.01124 0.00909
Ta2 0.03182 -0.02368 0.05466
Ta3 -0.00906 -0.00846 -0.00300
Ta4 -0.02441 0.00759 -0.02066

Ru2 moved by -0.01500 0.00000 0.00000; energy -120568.257186
O1 -0.00049 -0.01280 -0.00147
O2 -0.00882 -0.00216 0.00468
O3 0.00058 -0.00089 0.00304
O4 0.00905 0.02154 0.00846
O5 -0.00195 -0.00135 -0.00063
O6 0.00116 0.00141 0.00093
O7 -0.00169 -0.00270 -0.00323
O8 -0.06446 -0.00318 0.01019
O9 -0.04688 0.00379 -0.00440
O10 -0.04319 -0.00123 -0.00146
O11 0.04325 0.00575 -0.01356
O12 0.01033 -0.01003 0.02185
O13 0.00881 -0.01731 -0.01065
O14 -0.00875 -0.00158 0.00416
O15 0.03597 -0.01201 0.02873
O16 0.00354 0.00822 0.00818
O17 -0.03904 -0.00187 -0.00117
O18 -0.00320 0.00853 -0.01788
O19 0.01055 -0.02105 -0.01330
O20 0.00280 -0.00017 -0.00230
O21 -0.00034 0.00875 -0.02117
O22 -0.04051 0.00034 -0.00017
O23 0.03299 0.00404 -0.00966
O24 -0.04255 0.00076 -0.00390
O25 0.00120 0.01008 0.00883
O26 0.00131 0.00177 0.00318
O27 0.00164 0.00223 0.00012
O28 0.01163 0.02111 0.00675
O29 -0.00620 -0.00416 0.00064
O30 -0.00067 -0.00143 -0.00536
O31 0.00135 -0.00953 0.00110
O32 0.00405 0.00054 -0.00191
O33 -0.00493 0.00090 -0.00450
O34 -0.00203 0.00052 -0.00308
O35 0.00098 0.00086 0.00223
O36 -0.00083 0.00019 0.00131
K1 -0.01118 -0.00954 -0.01144
K2 -0.01305 0.01366 -0.00177
K3 -0.00114 0.00128 0.00077
K4 -0.00164 -0.00069 -0.00037
K5 -0.01364 -0.00892 -0.01325
K6 -0.00099 -0.00161 -0.00142
K7 0.00642 -0.00689 0.00529
K8 -0.01260 0.01631 -0.00171
K9 -0.00091 0.00036 0.00054
K10 0.00643 0.00092 0.00933
K11 0.00642 -0.00610 0.00259
K12 0.00704 0.00163 0.00828
Nb1 -0.13619 -0.01675 0.04472
Nb2 -0.00543 -0.03049 -0.01398
Nb3 -0.04642 0.02606 -0.05708
Nb4 0.00040 0.01503 0.00676
Ru1 -0.10513 -0.01528 0.03333
Ru2 0.45280 -0.00687 0.01052
Ru3 -0.00313 0.01425 0.00929
Ru4 0.00701 0.00452 -0.00164
Ta1 -0.00312 -0.01465 -0.00405
Ta2 -0.03422 0.02232 -0.04996
Ta3 0.00814 0.01095 0.00465
Ta4 0.02950 -0.00737 0.02601

Ru2 moved by -0.00300 0.01470 -0.00002; energy -120568.257156
O1 0.00207 -0.03352 -0.00934
O2 -0.00675 -0.00439 0.00791
O3 -0.00879 -0.00219 -0.02032
O4 -0.00042 -0.00095 0.00261
O5 0.02309 -0.00629 -0.01367
O6 -0.00157 -0.00183 0.00083
O7 0.00013 -0.00399 -0.00123
O8 -0.00695 0.04496 -0.00315
O9 -0.01206 0.04645 -0.00379
O10 -0.00837 0.06449 0.01212
O11 0.00958 0.00143 0.00072
O12 0.01173 -0.00841 0.02197
O13 0.00336 0.00709 0.00122
O14 -0.00797 -0.00335 0.00778
O15 -0.00047 0.00395 -0.00225
O16 0.00100 0.01020 0.00538
O17 -0.01080 0.03865 0.00031
O18 0.00017 0.00049 0.00224
O19 0.00102 0.00268 -0.00036
O20 -0.00015 0.00158 -0.00373
O21 0.00071 -0.00066 0.00235
O22 -0.00686 0.04221 0.00103
O23 0.01258 0.00278 -0.00207
O24 -0.00931 0.04245 -0.00421
O25 -0.00086 0.01049 0.00525
O26 -0.01864 -0.01626 0.00758
O27 -0.00089 -0.00085 0.00009
O28 -0.00188 -0.00222 0.00219
O29 0.01853 -0.00468 -0.01119
O30 0.00078 0.00020 -0.00523
O31 0.00390 -0.04326 -0.01303
O32 0.00204 0.00204 -0.00366
O33 0.01722 -0.03129 0.02491
O34 0.00025 -0.00189 -0.00154
O35 -0.01875 -0.01286 0.00783
O36 -0.00938 0.00175 -0.01869
K1 0.00834 -0.00502 0.00371
K2 -0.01768 0.00831 -0.00174
K3 -0.00100 0.00120 0.00003
K4 0.00013 0.00148 -0.00043
K5 0.00681 -0.00462 0.00246
K6 0.00130 0.00123 -0.00143
K7 0.00706 0.01291 -0.00987
K8 -0.01787 0.00986 -0.00169
K9 -0.00100 0.00052 0.00117
K10 -0.00066 -0.00767 0.00951
K11 0.00664 0.01487 -0.01327
K12 0.00003 -0.00700 0.00833
Nb1 -0.00836 -0.01144 0.00629
Nb2 0.02850 0.01149 -0.01369
Nb3 -0.03623 0.03892 -0.05781
Nb4 -0.01454 -0.00344 0.00661
Ru1 -0.00201 -0.00811 -0.00058
Ru2 0.09721 -0.44624 0.00939
Ru3 -0.01429 0.00010 0.00904
Ru4 -0.00606 0.10580 0.03255
Ta1 0.01378 -0.02655 0.02563
Ta2 -0.03057 0.02587 -0.04968
Ta3 -0.01130 0.13593 0.04295
Ta4 0.01445 0.00660 -0.00430

Ru2 moved by 0.00300 -0.01470 0.00002; energy -120568.257160
O1 -0.00369 0.03228 0.00676
O2 0.00452 0.00529 -0.00916
O3 0.01063 0.00041 0.02453
O4 0.00287 0.00158 0.00000
O5 -0.01891 0.00679 0.01187
O6 -0.00113 0.00329 -0.00194
O7 -0.00090 0.00372 0.00198
O8 0.00638 -0.04488 0.00058
O9 0.01165 -0.04530 0.00320
O10 0.01018 -0.04943 -0.00470
O11 -0.00932 -0.00207 -0.00068
O12 -0.00857 0.00521 -0.01638
O13 0.00007 -0.00768 -0.00146
O14 0.00757 0.00550 -0.01039
O15 0.00108 -0.00312 0.00384
O16 -0.00124 -0.00627 -0.00576
O17 0.00633 -0.03931 0.00121
O18 0.00116 0.00061 -0.00128
O19 -0.00057 -0.00566 -0.00077
O20 -0.00176 -0.00219 0.00223
O21 0.00087 -0.00141 0.00036
O22 0.00484 -0.05781 -0.00684
O23 -0.01242 -0.00222 -0.00110
O24 0.01270 -0.04454 0.00906
O25 -0.00270 -0.00750 -0.00574
O26 0.02297 0.01662 -0.00503
O27 -0.00120 0.00455 -0.00351
O28 0.00159 -0.00375 -0.00175
O29 -0.01658 0.00264 0.00951
O30 0.00178 -0.00338 0.00433
O31 -0.00145 0.04284 0.01378
O32 -0.00208 -0.00138 0.00333
O33 -0.01976 0.03264 -0.02773
O34 -0.00089 0.00535 0.00142
O35 0.01866 0.01069 -0.00587
O36 0.00759 -0.00216 0.01758
K1 -0.00832 0.00479 -0.00476
K2 0.01560 -0.00974 0.00016
K3 0.00031 -0.00047 -0.00095
K4 -0.00081 -0.00130 -0.00003
K5 -0.00762 0.00610 -0.00440
K6 -0.00112 -0.00146 -0.00112
K7 -0.00746 -0.01286 0.01236
K8 0.01668 -0.00726 -0.00081
K9 0.00107 -0.00071 -0.00123
K10 0.00064 0.00562 -0.00736
K11 -0.00697 -0.01505 0.01139
K12 0.00075 0.00688 -0.00702
Nb1 0.00854 0.01128 -0.00243
Nb2 -0.02655 -0.01234 0.01629
Nb3 0.03325 -0.03852 0.05327
Nb4 0.01350 0.00381 -0.01173
Ru1 0.00277 0.01004 -0.00215
Ru2 -0.09621 0.44697 -0.01104
Ru3 0.01092 0.00220 -0.00897
Ru4 0.00345 -0.10452 -0.03708
Ta1 -0.01159 0.02303 -0.02030
Ta2 0.02808 -0.02730 0.05439
Ta3 0.01031 -0.13296 -0.04138
Ta4 -0.00948 -0.00621 0.00940

Ru2 moved by -0.00475 -0.00580 0.01299; energy -120568.257035
O1 -0.00557 0.02049 0.00095
O2 0.01408 0.00920 -0.02088
O3 -0.00101 -0.00120 -0.00109
O4 0.00602 0.01961 0.00993
O5 0.00167 0.00068 -0.00060
O6 0.00033 0.00154 0.00228
O7 0.00107 -0.00201 -0.00588
O8 -0.03276 -0.02131 0.05069
O9 -0.00395 -0.02448 0.05337
O10 -0.01198 -0.01372 0.04216
O11 0.00422 0.00275 -0.00644
O12 -0.02070 0.01540 -0.03599
O13 0.00651 -0.01598 -0.00838
O14 0.01529 0.00996 -0.02223
O15 0.03071 -0.01460 0.03482
O16 -0.00358 -0.01604 -0.01802
O17 -0.01724 -0.01890 0.03862
O18 -0.00117 0.00828 -0.01746
O19 0.00734 -0.02015 -0.01064
O20 0.00262 -0.00290 -0.00574
O21 -0.00004 0.00852 -0.02073
O22 -0.01242 -0.01122 0.03888
O23 -0.00624 0.00152 -0.00481
O24 -0.00581 -0.02150 0.05176
O25 -0.00587 -0.01583 -0.01822
O26 -0.00160 0.00263 0.00636
O27 0.00075 0.00242 0.00140
O28 0.00748 0.01905 0.00905
O29 -0.00260 -0.00222 0.00033
O30 0.00022 -0.00186 -0.00766
O31 -0.00291 0.02219 0.00528
O32 0.00359 -0.00196 -0.00495
O33 0.00122 -0.00028 0.00778
O34 0.00110 0.00067 -0.00624
O35 -0.00204 0.00132 0.00498
O36 -0.00201 -0.00131 -0.00251
K1 0.00238 0.00416 -0.00820
K2 0.00036 0.00180 -0.00955
K3 0.00004 0.00007 0.00352
K4 -0.00017 -0.00150 0.00257
K5 0.00093 0.00493 -0.00925
K6 0.00012 -0.00201 0.00139
K7 -0.00438 -0.01902 0.00550
K8 0.00148 0.00376 -0.01032
K9 0.00043 -0.00051 0.00337
K10 -0.00424 0.00815 0.01839
K11 -0.00413 -0.01853 0.00326
K12 -0.00396 0.00911 0.01871
Nb1 -0.09078 -0.00565 0.01753
Nb2 0.00024 -0.02781 -0.01918
Nb3 0.04169 -0.04353 0.08920
Nb4 -0.00184 0.01357 0.00932
Ru1 -0.06941 -0.00550 0.01019
Ru2 0.13114 0.17964 -0.41688
Ru3 -0.00469 0.01305 0.01119
Ru4 0.00193 -0.01122 -0.01737
Ta1 0.00002 0.02461 0.02328
Ta2 0.04700 -0.04211 0.09949
Ta3 0.00261 -0.00892 -0.01347
Ta4 -0.01149 -0.01531 0.04712

Ru2 moved by 0.00475 0.00580 -0.01299; energy -120568.257066
O1 0.00391 -0.02208 -0.00373
O2 -0.01635 -0.00828 0.01968
O3 0.00280 -0.00049 0.00528
O4 -0.00346 -0.01841 -0.00711
O5 0.00264 -0.00006 -0.00121
O6 -0.00301 -0.00007 -0.00338
O7 -0.00186 0.00168 0.00661
O8 0.02268 0.02002 -0.04938
O9 0.00061 0.02823 -0.05792
O10 0.01383 0.01488 -0.04154
O11 -0.00339 -0.00325 0.00622
O12 0.02386 -0.01853 0.04152
O13 -0.00305 0.01483 0.00784
O14 -0.01562 -0.00774 0.01950
O15 -0.02993 0.01535 -0.03300
O16 0.00340 0.01979 0.01759
O17 0.02231 0.02026 -0.04106
O18 0.00227 -0.00702 0.01805
O19 -0.00684 0.01737 0.00961
O20 -0.00442 0.00226 0.00418
O21 0.00173 -0.01059 0.02350
O22 0.01062 0.01134 -0.03762
O23 0.00610 -0.00098 0.00175
O24 0.01229 0.01731 -0.04253
O25 0.00230 0.01900 0.01783
O26 0.00580 -0.00218 -0.00372
O27 -0.00286 0.00127 -0.00485
O28 -0.00769 -0.02519 -0.00871
O29 0.00387 0.00008 -0.00171
O30 0.00231 -0.00136 0.00677
O31 0.00537 -0.02177 -0.00422
O32 -0.00371 0.00258 0.00469
O33 -0.00399 0.00194 -0.01096
O34 -0.00177 0.00289 0.00615
O35 0.00267 -0.00326 -0.00332
O36 0.00050 0.00073 0.00188
K1 -0.00241 -0.00433 0.00714
K2 -0.00214 -0.00341 0.00799
K3 -0.00075 0.00067 -0.00439
K4 -0.00049 0.00171 -0.00302
K5 -0.00163 -0.00342 0.00735
K6 0.00001 0.00169 -0.00394
K7 0.00404 0.01901 -0.00314
K8 -0.00305 -0.00096 0.00779
K9 -0.00036 0.00029 -0.00350
K10 0.00416 -0.01000 -0.01599
K11 0.00379 0.01841 -0.00503
K12 0.00482 -0.00941 -0.01770
Nb1 0.09073 0.00554 -0.01386
Nb2 0.00135 0.02658 0.02182
Nb3 -0.04507 0.04352 -0.09370
Nb4 0.00115 -0.01275 -0.01441
Ru1 0.06937 0.00726 -0.01232
Ru2 -0.13009 -0.18072 0.41463
Ru3 0.00136 -0.01075 -0.01119
Ru4 -0.00454 0.01110 0.01233
Ta1 0.00201 -0.02797 -0.01821
Ta2 -0.04920 0.04062 -0.09457
Ta3 -0.00352 0.01128 0.01503
Ta4 0.01654 0.01553 -0.04178

Ru3 moved by 0.01500 0.00000 0.00000; energy -120568.256870
O1 -0.01276 -0.02410 -0.00672
O2 0.00350 0.00234 -0.00098
O3 -0.03938 0.01066 -0.02396
O4 -0.00117 -0.00883 -0.00795
O5 0.06895 0.00637 -0.01245
O6 0.04696 -0.00118 0.00298
O7 0.04398 0.00055 0.00064
O8 0.00328 0.00142 -0.00145
O9 0.00189 0.00042 0.00516
O10 -0.00932 0.02044 0.01379
O11 -0.00377 -0.00056 0.00156
O12 -0.00105 -0.00223 0.00151
O13 -0.00054 -0.00927 -0.00933
O14 -0.00086 -0.00069 -0.00244
O15 0.00040 0.00054 -0.00100
O16 -0.01118 0.02046 0.01320
O17 -0.00482 -0.00023 0.00173
O18 0.00110 0.00057 -0.00077
O19 0.04457 -0.00121 -0.00015
O20 -0.03500 -0.00423 0.00822
O21 0.00434 -0.00053 0.00389
O22 0.00005 0.00168 0.00311
O23 -0.00025 -0.00147 -0.00307
O24 -0.00108 -0.00168 0.00054
O25 -0.01378 -0.02233 -0.00625
O26 -0.03070 -0.00387 0.00964
O27 -0.00924 0.01058 -0.02141
O28 -0.00030 0.00833 -0.00024
O29 0.01061 0.00186 -0.00728
O30 0.04978 -0.00407 0.00485
O31 0.00224 0.00243 0.00355
O32 0.05709 0.00318 -0.00696
O33 0.00141 -0.00993 0.02251
O34 -0.00058 0.01299 -0.00052
O35 0.01063 0.00215 -0.00585
O36 0.00241 -0.01120 0.02478
K1 0.01155 0.00954 0.01134
K2 -0.00730 -0.00271 -0.00872
K3 0.01186 0.01029 0.01178
K4 0.01186 -0.01542 0.00060
K5 0.00041 0.00031 -0.00152
K6 0.00118 0.00069 -0.00126
K7 -0.00672 0.00701 -0.00295
K8 0.00031 0.00216 -0.00114
K9 -0.00664 0.00688 -0.00431
K10 0.01212 -0.01645 0.00155
K11 0.00048 -0.00070 -0.00124
K12 -0.00616 -0.00185 -0.00723
Nb1 -0.00823 -0.00695 0.00006
Nb2 0.03255 -0.02421 0.05977
Nb3 0.00035 -0.01366 -0.01216
Nb4 0.03205 -0.02336 0.05509
Ru1 0.00231 0.01352 0.00489
Ru2 0.00172 -0.01288 -0.00981
Ru3 -0.49366 0.00076 0.00415
Ru4 -0.02852 0.00602 -0.02183
Ta1 0.13137 0.02055 -0.04686
Ta2 0.00558 0.02807 0.01589
Ta3 0.13008 0.02026 -0.04919
Ta4 -0.00596 -0.00727 0.00021

Ru3 moved by -0.01500 0.00000 0.00000; energy -120568.256918
O1 0.01109 0.02249 0.00412
O2 -0.00581 -0.00141 -0.00030
O3 0.04119 -0.01232 0.02818
O4 0.00375 0.00958 0.01059
O5 -0.05209 -0.00302 0.00437
O6 -0.05033 0.00364 -0.00632
O7 -0.04479 -0.00220 -0.00048
O8 -0.00535 -0.00143 -0.00030
O9 -0.00131 0.00054 -0.00380
O10 0.01100 -0.01810 -0.01242
O11 0.00388 -0.00009 -0.00153
O12 0.00427 -0.00100 0.00417
O13 0.00401 0.00858 0.00894
O14 0.00044 0.00281 -0.00007
O15 0.00022 0.00030 0.00261
O16 0.01099 -0.01648 -0.01366
O17 0.00224 0.00007 -0.00100
O18 0.00025 0.00055 0.00164
O19 -0.04418 -0.00031 -0.00029
O20 0.03287 0.00358 -0.00966
O21 -0.00277 -0.00156 -0.00111
O22 -0.00187 -0.00315 -0.00261
O23 0.00047 0.00202 -0.00005
O24 0.00382 -0.00002 0.00304
O25 0.01033 0.02545 0.00587
O26 0.03528 0.00436 -0.00709
O27 0.00716 -0.00689 0.01795
O28 0.00002 -0.01441 0.00067
O29 -0.00908 -0.00399 0.00574
O30 -0.04657 -0.00011 -0.00354
O31 0.00016 -0.00196 -0.00256
O32 -0.07000 -0.00535 0.01310
O33 -0.00429 0.01155 -0.02571
O34 -0.00009 -0.00951 0.00038
O35 -0.01027 -0.00423 0.00759
O36 -0.00385 0.01057 -0.02544
K1 -0.01184 -0.00996 -0.01266
K2 0.00553 0.00103 0.00710
K3 -0.01235 -0.00937 -0.01246
K4 -0.01276 0.01592 -0.00108
K5 -0.00106 0.00120 -0.00034
K6 -0.00104 -0.00095 -0.00129
K7 0.00645 -0.00653 0.00514
K8 -0.00193 0.00069 -0.00137
K9 0.00675 -0.00716 0.00422
K10 -0.01188 0.01412 0.00049
K11 -0.00095 0.00019 -0.00037
K12 0.00692 0.00176 0.00878
Nb1 0.00873 0.00678 0.00352
Nb2 -0.03104 0.02333 -0.05722
Nb3 -0.00295 0.01351 0.00811
Nb4 -0.03271 0.02383 -0.06004
Ru1 -0.00217 -0.01162 -0.00722
Ru2 -0.00122 0.01227 0.00731
Ru3 0.49053 0.00157 -0.00422
Ru4 0.02588 -0.00564 0.01712
Ta1 -0.12977 -0.02415 0.05219
Ta2 -0.00841 -0.02916 -0.01190
Ta3 -0.13049 -0.01794 0.05026
Ta4 0.01099 0.00773 0.00490

Ru3 moved by -0.00300 0.01470 -0.00002; energy -120568.256948
O1 -0.00244 -0.00192 0.00006
O2 0.01920 -0.00683 -0.01402
O3 0.00068 0.00266 -0.00026
O4 0.00234 0.01142 0.00821
O5 -0.00858 0.04248 -0.00049
O6 -0.01348 0.04736 -0.00570
O7 -0.00850 0.06528 0.01179
O8 0.02027 -0.00556 -0.01403
O9 -0.00014 0.00208 -0.00390
O10 0.00138 0.00600 0.00141
O11 0.00219 0.00117 -0.00315
O12 0.00155 -0.00433 0.00419
O13 0.00258 0.00953 0.00597
O14 -0.02112 -0.01554 0.00496
O15 -0.01097 0.00162 -0.02348
O16 0.00086 0.00665 -0.00005
O17 0.00090 0.00136 -0.00255
O18 -0.01071 0.00135 -0.02477
O19 -0.00759 0.04890 0.00306
O20 0.01020 0.00174 -0.00046
O21 0.02088 -0.03845 0.02903
O22 -0.00028 -0.00453 -0.00131
O23 -0.02100 -0.01582 0.00432
O24 0.00107 -0.00343 0.00315
O25 -0.00334 0.00094 0.00118
O26 0.01266 0.00190 0.00218
O27 0.00906 -0.00449 0.01783
O28 0.00241 -0.03692 -0.00851
O29 -0.00746 -0.00506 0.00828
O30 -0.01024 0.04475 -0.00456
O31 0.00173 -0.00351 -0.00104
O32 -0.00620 0.04428 -0.00159
O33 -0.00124 0.00087 0.00019
O34 0.00261 -0.03200 -0.00871
O35 -0.00823 -0.00543 0.01008
O36 -0.00085 0.00015 0.00068
K1 0.00767 -0.00530 0.00336
K2 -0.00131 -0.00746 0.00682
K3 0.00791 -0.00473 0.00387
K4 -0.01826 0.00935 -0.00112
K5 -0.00093 0.00138 -0.00039
K6 0.00065 0.00109 -0.00129
K7 0.00697 0.01387 -0.01100
K8 -0.00025 0.00274 -0.00132
K9 0.00712 0.01331 -0.01190
K10 -0.01695 0.00747 0.00052
K11 -0.00082 0.00034 -0.00023
K12 -0.00011 -0.00679 0.00884
Nb1 -0.00703 0.13376 0.05211
Nb2 -0.02890 0.02728 -0.05771
Nb3 -0.01502 -0.00118 0.00827
Nb4 -0.02961 0.02691 -0.05911
Ru1 0.01125 -0.02457 0.01859
Ru2 -0.01281 -0.00140 0.00760
Ru3 0.09635 -0.47669 -0.00180
Ru4 0.01048 0.00509 -0.00822
Ta1 -0.00543 -0.01161 0.00527
Ta2 0.02568 0.01209 -0.01230
Ta3 -0.00462 -0.00757 0.00179
Ta4 -0.00228 0.13393 0.05137

Ru3 moved by 0.00300 -0.01470 0.00002; energy -120568.256903
O1 0.00084 0.00026 -0.00276
O2 -0.02159 0.00769 0.01273
O3 0.00114 -0.00433 0.00449
O4 0.00024 -0.01045 -0.00548
O5 0.01150 -0.04211 -0.00070
O6 0.00969 -0.04548 0.00237
O7 0.00790 -0.05278 -0.00480
O8 -0.02221 0.00565 0.01227
O9 0.00073 -0.00112 0.00526
O10 0.00037 -0.00356 -0.00004
O11 -0.00197 -0.00178 0.00314
O12 0.00168 0.00113 0.00149
O13 0.00089 -0.01046 -0.00646
O14 0.02077 0.01760 -0.00758
O15 0.01156 -0.00067 0.02505
O16 -0.00111 -0.00276 -0.00041
O17 -0.00360 -0.00156 0.00331
O18 0.01207 -0.00032 0.02564
O19 0.00786 -0.06482 -0.01045
O20 -0.01200 -0.00235 -0.00111
O21 -0.01927 0.03633 -0.02618
O22 -0.00156 0.00294 0.00176
O23 0.02109 0.01643 -0.00729
O24 0.00166 0.00172 0.00043
O25 -0.00017 0.00226 -0.00144
O26 -0.00841 -0.00146 0.00049
O27 -0.01115 0.00818 -0.02129
O28 -0.00267 0.03044 0.00879
O29 0.00876 0.00288 -0.00973
O30 0.01386 -0.04841 0.00585
O31 0.00068 0.00409 0.00206
O32 0.00740 -0.04338 0.00071
O33 -0.00155 0.00076 -0.00340
O34 -0.00330 0.03582 0.00869
O35 0.00882 0.00340 -0.00843
O36 -0.00068 -0.00078 -0.00136
K1 -0.00784 0.00508 -0.00449
K2 -0.00041 0.00585 -0.00846
K3 -0.00855 0.00545 -0.00475
K4 0.01724 -0.00898 0.00063
K5 0.00025 0.00017 -0.00146
K6 -0.00053 -0.00138 -0.00127
K7 -0.00706 -0.01323 0.01300
K8 -0.00135 0.00014 -0.00118
K9 -0.00719 -0.01378 0.01202
K10 0.01732 -0.00966 0.00152
K11 0.00038 -0.00088 -0.00139
K12 0.00082 0.00663 -0.00729
Nb1 0.00745 -0.13426 -0.04882
Nb2 0.03036 -0.02816 0.06026
Nb3 0.01229 0.00089 -0.01232
Nb4 0.02898 -0.02641 0.05417
Ru1 -0.01112 0.02647 -0.02091
Ru2 0.01342 0.00092 -0.01008
Ru3 -0.09967 0.47921 0.00198
Ru4 -0.01311 -0.00470 0.00353
Ta1 0.00736 0.00812 -0.00024
Ta2 -0.02850 -0.01318 0.01626
Ta3 0.00383 0.00973 -0.00041
Ta4 0.00735 -0.13303 -0.04596

Ru3 moved by -0.00475 -0.00580 0.01299; energy -120568.256868
O1 0.00689 0.02039 0.00633
O2 -0.00195 0.00070 -0.00057
O3 0.03421 -0.01469 0.03375
O4 -0.00249 -0.01884 -0.01621
O5 -0.02370 -0.02070 0.04523
O6 -0.01143 -0.02084 0.04703
O7 -0.01429 -0.01571 0.04050
O8 -0.00135 0.00049 -0.00074
O9 -0.00040 0.00006 -0.00620
O10 0.00787 -0.01729 -0.00991
O11 0.00387 -0.00204 -0.00474
O12 0.00332 -0.00080 0.00551
O13 -0.00178 -0.02022 -0.01825
O14 -0.00285 0.00347 0.00328
O15 -0.00173 0.00033 -0.00232
O16 0.00755 -0.01587 -0.01110
O17 0.00223 -0.00176 -0.00397
O18 -0.00168 0.00087 -0.00319
O19 -0.01339 -0.01458 0.04120
O20 -0.00286 0.00176 -0.00653
O21 0.00312 -0.00190 0.01080
O22 0.00022 -0.00309 -0.00529
O23 -0.00280 0.00265 0.00307
O24 0.00290 0.00012 0.00437
O25 0.00616 0.02341 0.00825
O26 -0.00016 0.00236 -0.00428
O27 -0.02276 0.01807 -0.03901
O28 -0.00434 0.01727 0.00234
O29 0.01808 0.00714 -0.02093
O30 -0.00563 -0.02500 0.05144
O31 0.00239 -0.00183 -0.00542
O32 -0.03644 -0.02178 0.05042
O33 -0.00418 0.01111 -0.02490
O34 -0.00490 0.02127 0.00158
O35 0.01691 0.00748 -0.01867
O36 -0.00395 0.01021 -0.02480
K1 0.00193 0.00385 -0.00870
K2 -0.00477 0.00796 0.01662
K3 0.00158 0.00449 -0.00858
K4 0.00133 0.00316 -0.00956
K5 -0.00018 0.00059 0.00256
K6 0.00042 -0.00179 0.00129
K7 -0.00398 -0.01832 0.00566
K8 -0.00056 -0.00009 0.00118
K9 -0.00402 -0.01948 0.00479
K10 0.00154 0.00197 -0.00817
K11 -0.00007 -0.00051 0.00262
K12 -0.00332 0.00864 0.01844
Nb1 0.00323 -0.01082 -0.01230
Nb2 0.04592 -0.04003 0.10153
Nb3 -0.00504 0.01265 0.01116
Nb4 0.04422 -0.03823 0.09940
Ru1 -0.00043 0.02385 0.01570
Ru2 -0.00316 0.01148 0.00975
Ru3 0.15781 0.18842 -0.43039
Ru4 -0.01168 -0.01217 0.03468
Ta1 -0.08699 -0.01347 0.02713
Ta2 -0.00228 -0.02690 -0.01789
Ta3 -0.08838 -0.00759 0.02549
Ta4 0.00621 -0.00989 -0.01047

Ru3 moved by 0.00475 0.00580 -0.01299; energy -120568.256866
O1 -0.00856 -0.02200 -0.00898
O2 -0.00037 0.00023 -0.00069
O3 -0.03238 0.01302 -0.02952
O4 0.00510 0.01954 0.01885
O5 0.03575 0.02259 -0.04994
O6 0.00438 0.02532 -0.05494
O7 0.01349 0.01400 -0.04039
O8 -0.00072 -0.00049 -0.00104
O9 0.00099 0.00090 0.00756
O10 -0.00619 0.01966 0.01125
O11 -0.00370 0.00140 0.00476
O12 -0.00009 -0.00240 0.00018
O13 0.00521 0.01957 0.01785
O14 0.00243 -0.00134 -0.00582
O15 0.00240 0.00049 0.00397
O16 -0.00775 0.01981 0.01067
O17 -0.00487 0.00158 0.00471
O18 0.00297 0.00027 0.00401
O19 0.01378 0.01313 -0.04156
O20 0.00090 -0.00238 0.00503
O21 -0.00155 -0.00018 -0.00802
O22 -0.00205 0.00159 0.00577
O23 0.00302 -0.00210 -0.00616
O24 -0.00016 -0.00183 -0.00080
O25 -0.00961 -0.02028 -0.00857
O26 0.00457 -0.00190 0.00689
O27 0.02067 -0.01437 0.03556
O28 0.00410 -0.02330 -0.00187
O29 -0.01673 -0.00928 0.01940
O30 0.01244 0.01884 -0.04563
O31 0.00001 0.00232 0.00642
O32 0.02836 0.02112 -0.04771
O33 0.00132 -0.00949 0.02171
O34 0.00419 -0.01783 -0.00176
O35 -0.01637 -0.00955 0.02040
O36 0.00250 -0.01082 0.02412
K1 -0.00202 -0.00412 0.00759
K2 0.00312 -0.00976 -0.01853
K3 -0.00229 -0.00373 0.00769
K4 -0.00200 -0.00293 0.00910
K5 -0.00049 0.00094 -0.00442
K6 -0.00029 0.00153 -0.00385
K7 0.00384 0.01908 -0.00357
K8 -0.00105 0.00294 -0.00368
K9 0.00401 0.01890 -0.00478
K10 -0.00151 -0.00403 0.01018
K11 -0.00037 0.00000 -0.00423
K12 0.00397 -0.00862 -0.01662
Nb1 -0.00276 0.01059 0.01584
Nb2 -0.04460 0.03917 -0.09907
Nb3 0.00238 -0.01284 -0.01524
Nb4 -0.04468 0.03866 -0.10425
Ru1 0.00057 -0.02195 -0.01803
Ru2 0.00372 -0.01204 -0.01222
Ru3 -0.16088 -0.18615 0.43045
Ru4 0.00905 0.01256 -0.03937
Ta1 0.08857 0.00994 -0.02199
Ta2 -0.00056 0.02581 0.02188
Ta3 0.08795 0.00982 -0.02422
Ta4 -0.00115 0.01041 0.01562

Ru4 moved by 0.01500 0.00000 0.00000; energy -120568.256970
O1 -0.00359 -0.00813 -0.01028
O2 0.00403 0.00251 -0.00135
O3 -0.00753 0.00766 -0.01688
O4 -0.00914 -0.02518 -0.00593
O5 0.01195 0.00337 -0.00767
O6 0.00218 -0.01021 0.02369
O7 0.00073 0.00183 0.00325
O8 0.00527 0.00227 -0.00231
O9 0.00372 0.00049 0.00364
O10 0.00092 0.01265 0.00080
O11 -0.00139 -0.00174 -0.00050
O12 0.00179 -0.00175 0.00146
O13 -0.00880 -0.02615 -0.00750
O14 -0.00355 0.00106 0.00018
O15 -0.00231 0.00053 -0.00097
O16 -0.00071 0.01394 -0.00016
O17 -0.00145 -0.00074 -0.00061
O18 -0.00186 0.00061 -0.00104
O19 0.00141 0.00025 0.00209
O20 -0.03331 -0.00379 0.00745
O21 0.00249 -0.00081 0.00599
O22 0.03875 -0.00081 0.00113
O23 -0.00342 0.00027 -0.00018
O24 0.00171 -0.00140 0.00056
O25 -0.00448 -0.00601 -0.00912
O26 -0.02979 -0.00312 0.00935
O27 -0.04158 0.01447 -0.03060
O28 -0.01047 0.01561 0.01295
O29 0.05835 -0.00033 -0.00927
O30 0.00475 -0.01261 0.02386
O31 0.04690 0.00131 0.00189
O32 0.00995 0.00340 -0.00690
O33 0.04810 -0.00478 0.00874
O34 -0.01062 0.01905 0.01208
O35 0.04913 0.00095 -0.00173
O36 0.04612 -0.00227 0.00554
K1 0.00083 0.00060 -0.00031
K2 -0.00704 0.00557 -0.00440
K3 0.00065 0.00103 -0.00029
K4 0.00048 -0.00033 -0.00085
K5 0.01150 -0.01426 -0.00039
K6 0.01194 0.00971 0.00992
K7 -0.00668 -0.00159 -0.00706
K8 0.01186 0.01168 0.01045
K9 -0.00655 -0.00182 -0.00784
K10 0.00091 -0.00138 0.00034
K11 0.01109 -0.01497 -0.00014
K12 -0.00586 0.00656 -0.00312
Nb1 -0.00011 -0.01441 -0.00600
Nb2 0.13215 0.02530 -0.04458
Nb3 -0.00865 -0.00704 -0.00529
Nb4 0.13066 0.02556 -0.04902
Ru1 0.00628 0.02805 0.01216
Ru2 -0.00798 -0.00666 -0.00337
Ru3 -0.02885 0.00761 -0.01903
Ru4 -0.48055 0.00045 -0.00681
Ta1 0.03307 -0.02610 0.05669
Ta2 0.00163 0.01240 0.00915
Ta3 0.03164 -0.02495 0.05414
Ta4 0.00335 -0.01341 -0.00604

Ru4 moved by -0.01500 0.00000 0.00000; energy -120568.257008
O1 0.00199 0.00655 0.00757
O2 -0.00636 -0.00155 0.00013
O3 0.00936 -0.00933 0.02112
O4 0.01182 0.02601 0.00845
O5 -0.00763 -0.00271 0.00583
O6 -0.00478 0.01169 -0.02486
O7 -0.00151 -0.00206 -0.00246
O8 -0.00734 -0.00235 0.00048
O9 -0.00313 0.00046 -0.00229
O10 0.00081 -0.01001 0.00060
O11 0.00157 0.00112 0.00051
O12 0.00141 -0.00145 0.00426
O13 0.01218 0.02535 0.00719
O14 0.00315 0.00109 -0.00268
O15 0.00293 0.00030 0.00252
O16 0.00047 -0.01006 -0.00023
O17 -0.00120 0.00050 0.00134
O18 0.00321 0.00053 0.00196
O19 -0.00100 -0.00317 -0.00315
O20 0.03169 0.00319 -0.00898
O21 -0.00092 -0.00128 -0.00321
O22 -0.04066 -0.00212 -0.00125
O23 0.00360 0.00026 -0.00293
O24 0.00105 -0.00033 0.00300
O25 0.00097 0.00914 0.00887
O26 0.03387 0.00357 -0.00671
O27 0.03948 -0.01078 0.02712
O28 0.01027 -0.02170 -0.01266
O29 -0.04505 0.00073 0.00191
O30 -0.00229 0.00936 -0.02465
O31 -0.04448 0.00039 -0.00035
O32 -0.01018 -0.00281 0.00672
O33 -0.05026 0.00542 -0.00981
O34 0.00985 -0.01552 -0.01205
O35 -0.06095 -0.00580 0.00940
O36 -0.04825 0.00255 -0.00824
K1 -0.00091 -0.00082 -0.00077
K2 0.00536 -0.00733 0.00290
K3 -0.00137 -0.00031 -0.00064
K4 -0.00114 0.00051 0.00038
K5 -0.01239 0.01613 -0.00148
K6 -0.01203 -0.01019 -0.01275
K7 0.00650 0.00203 0.00939
K8 -0.01323 -0.00860 -0.01267
K9 0.00658 0.00157 0.00761
K10 -0.00090 -0.00062 0.00167
K11 -0.01134 0.01412 -0.00144
K12 0.00653 -0.00658 0.00456
Nb1 0.00061 0.01444 0.00972
Nb2 -0.13124 -0.02647 0.04791
Nb3 0.00599 0.00675 0.00115
Nb4 -0.13063 -0.02474 0.04327
Ru1 -0.00613 -0.02617 -0.01449
Ru2 0.00860 0.00643 0.00105
Ru3 0.02556 -0.00531 0.01899
Ru4 0.47827 0.00012 0.00184
Ta1 -0.03117 0.02278 -0.05207
Ta2 -0.00446 -0.01349 -0.00519
Ta3 -0.03242 0.02692 -0.05241
Ta4 0.00166 0.01361 0.01098

Ru4 moved by -0.00300 0.01470 -0.00002; energy -120568.257159
O1 0.00026 0.00699 0.00424
O2 0.01868 -0.00755 -0.01307
O3 0.01056 -0.00750 0.02049
O4 0.00020 -0.00192 0.00178
O5 -0.00517 -0.00426 0.00796
O6 -0.00149 0.00074 0.00117
O7 0.00050 -0.00366 -0.00112
O8 0.01422 -0.00434 -0.01001
O9 0.01888 -0.03147 0.02778
O10 0.00396 -0.03860 -0.01139
O11 -0.02470 -0.01589 0.00861
O12 -0.00871 -0.00276 -0.01971
O13 0.00057 -0.00025 0.00119
O14 0.00109 0.00272 -0.00449
O15 0.00027 -0.00189 0.00163
O16 0.00274 -0.03124 -0.00821
O17 -0.02032 -0.01138 0.00724
O18 0.00177 -0.00266 0.00307
O19 0.00074 -0.00525 -0.00206
O20 0.01053 0.00156 -0.00065
O21 0.00052 0.00078 -0.00361
O22 -0.00828 0.04910 0.00524
O23 0.00106 0.00203 -0.00459
O24 -0.00687 0.00091 -0.01527
O25 -0.00096 0.01007 0.00540
O26 0.01305 0.00115 0.00215
O27 -0.00134 0.00529 -0.00420
O28 0.00116 0.00321 0.00105
O29 -0.00676 0.04125 -0.00244
O30 0.00135 -0.00120 0.00070
O31 -0.00824 0.05299 0.00567
O32 -0.00854 -0.00391 0.00875
O33 -0.01297 0.04621 -0.00617
O34 0.00112 0.00665 0.00010
O35 -0.01001 0.04106 0.00052
O36 -0.01475 0.04497 -0.01046
K1 0.00100 0.00120 -0.00067
K2 0.00602 0.01334 -0.01235
K3 0.00025 0.00169 -0.00081
K4 -0.00100 0.00086 0.00062
K5 -0.01688 0.00897 -0.00133
K6 0.00844 -0.00488 0.00275
K7 -0.00021 -0.00675 0.00830
K8 0.00628 -0.00381 0.00229
K9 -0.00047 -0.00712 0.00833
K10 -0.00094 -0.00046 0.00204
K11 -0.01718 0.00870 -0.00187
K12 0.00749 0.01363 -0.01067
Nb1 -0.01222 -0.00151 0.01104
Nb2 -0.00127 -0.00934 0.00174
Nb3 -0.00404 0.13941 0.03828
Nb4 -0.00827 -0.01115 0.00058
Ru1 0.02575 0.01250 -0.01468
Ru2 -0.00259 0.10486 0.03135
Ru3 0.00954 0.00589 -0.00547
Ru4 0.09467 -0.44738 0.01208
Ta1 -0.02643 0.02604 -0.04969
Ta2 0.01133 -0.02487 0.02469
Ta3 -0.03190 0.03862 -0.05486
Ta4 -0.01146 -0.00038 0.01103

Ru4 moved by 0.00300 -0.01470 0.00002; energy -120568.257145
O1 -0.00187 -0.00871 -0.00701
O2 -0.02081 0.00862 0.01178
O3 -0.00871 0.00584 -0.01619
O4 0.00244 0.00304 0.00094
O5 0.00930 0.00492 -0.00973
O6 -0.00122 0.00076 -0.00237
O7 -0.00130 0.00330 0.00186
O8 -0.01684 0.00420 0.00845
O9 -0.01849 0.03268 -0.02676
O10 -0.00228 0.04197 0.01301
O11 0.02479 0.01535 -0.00851
O12 0.01186 -0.00031 0.02534
O13 0.00291 -0.00082 -0.00171
O14 -0.00156 -0.00061 0.00203
O15 0.00038 0.00272 -0.00005
O16 -0.00296 0.03459 0.00761
O17 0.01827 0.01131 -0.00680
O18 -0.00046 0.00382 -0.00224
O19 -0.00035 0.00256 0.00112
O20 -0.01244 -0.00223 -0.00076
O21 0.00106 -0.00290 0.00646
O22 0.00654 -0.03697 0.00137
O23 -0.00084 -0.00148 0.00151
O24 0.00985 -0.00283 0.01926
O25 -0.00250 -0.00671 -0.00546
O26 -0.00861 -0.00059 0.00034
O27 -0.00075 -0.00160 0.00072
O28 -0.00144 -0.00956 -0.00081
O29 0.00638 -0.04361 0.00189
O30 0.00121 -0.00205 -0.00146
O31 0.01036 -0.06616 -0.01113
O32 0.00845 0.00452 -0.00895
O33 0.01114 -0.04479 0.00490
O34 -0.00183 -0.00293 -0.00004
O35 0.01233 -0.04250 0.00038
O36 0.01247 -0.04523 0.00834
K1 -0.00112 -0.00147 -0.00044
K2 -0.00787 -0.01534 0.01106
K3 -0.00094 -0.00092 -0.00010
K4 0.00032 -0.00064 -0.00108
K5 0.01581 -0.00717 -0.00052
K6 -0.00842 0.00458 -0.00538
K7 -0.00007 0.00716 -0.00590
K8 -0.00775 0.00673 -0.00470
K9 0.00058 0.00692 -0.00860
K10 0.00098 -0.00158 -0.00008
K11 0.01707 -0.00948 0.00029
K12 -0.00659 -0.01338 0.01189
Nb1 0.01298 0.00153 -0.00754
Nb2 0.00236 0.00816 0.00133
Nb3 0.00143 -0.14012 -0.04233
Nb4 0.00797 0.01197 -0.00601
Ru1 -0.02589 -0.01065 0.01253
Ru2 0.00317 -0.10622 -0.03399
Ru3 -0.01280 -0.00365 0.00538
Ru4 -0.09740 0.44770 -0.01690
Ta1 0.02816 -0.02913 0.05398
Ta2 -0.01426 0.02382 -0.02100
Ta3 0.03129 -0.03710 0.05680
Ta4 0.01651 0.00068 -0.00603

Ru4 moved by -0.00475 -0.00580 0.01299; energy -120568.256880
O1 -0.00480 -0.01706 -0.01879
O2 -0.00297 0.00039 0.00035
O3 -0.01996 0.01522 -0.03424
O4 0.00823 0.02382 0.01025
O5 0.01870 0.00881 -0.02033
O6 -0.00449 0.01145 -0.02440
O7 0.00070 -0.00159 -0.00511
O8 -0.00425 -0.00071 0.00035
O9 0.00296 -0.00052 0.00991
O10 -0.00359 0.02170 0.00399
O11 -0.00241 0.00145 0.00394
O12 -0.00020 -0.00186 0.00005
O13 0.00851 0.02349 0.00924
O14 0.00276 -0.00164 -0.00599
O15 0.00218 0.00057 0.00379
O16 -0.00467 0.02351 0.00275
O17 -0.00415 0.00104 0.00384
O18 0.00265 0.00063 0.00367
O19 0.00129 -0.00310 -0.00603
O20 -0.00570 0.00176 -0.00514
O21 0.00012 -0.00190 -0.00559
O22 -0.01256 -0.01437 0.03753
O23 0.00338 -0.00236 -0.00625
O24 -0.00003 -0.00202 -0.00066
O25 -0.00557 -0.01535 -0.01787
O26 -0.00213 0.00265 -0.00346
O27 0.03239 -0.01301 0.03252
O28 0.00720 -0.02075 -0.00991
O29 -0.01841 -0.01830 0.04402
O30 -0.00200 0.00907 -0.02398
O31 -0.01229 -0.01290 0.04438
O32 0.01714 0.00880 -0.01967
O33 -0.00314 -0.02645 0.05680
O34 0.00668 -0.01475 -0.00937
O35 -0.02781 -0.02246 0.04793
O36 -0.00847 -0.02106 0.04917
K1 0.00007 -0.00166 0.00183
K2 -0.00507 -0.01955 0.00370
K3 -0.00007 -0.00128 0.00186
K4 -0.00010 -0.00022 0.00326
K5 0.00161 0.00342 -0.00993
K6 0.00179 0.00398 -0.00930
K7 -0.00465 0.00949 0.02001
K8 0.00112 0.00564 -0.00909
K9 -0.00403 0.00869 0.01709
K10 0.00035 -0.00118 0.00443
K11 0.00195 0.00210 -0.00964
K12 -0.00413 -0.01898 0.00516
Nb1 -0.00151 0.01360 0.01217
Nb2 -0.08925 -0.01539 0.02255
Nb3 0.00171 -0.01240 -0.01792
Nb4 -0.08774 -0.01419 0.01716
Ru1 -0.00087 -0.02374 -0.01936
Ru2 0.00396 -0.00852 -0.01463
Ru3 -0.01216 -0.01189 0.03665
Ru4 0.14642 0.18835 -0.43069
Ta1 0.04382 -0.04278 0.09751
Ta2 -0.00122 0.02497 0.02158
Ta3 0.04290 -0.04357 0.09488
Ta4 -0.00022 0.01291 0.01301

Ru4 moved by 0.00475 0.00580 -0.01299; energy -120568.256932
O1 0.00316 0.01551 0.01607
O2 0.00065 0.00057 -0.00161
O3 0.02180 -0.01690 0.03850
O4 -0.00558 -0.02299 -0.00767
O5 -0.01450 -0.00815 0.01849
O6 0.00187 -0.00996 0.02324
O7 -0.00149 0.00133 0.00589
O8 0.00218 0.00065 -0.00214
O9 -0.00239 0.00145 -0.00859
O10 0.00528 -0.01907 -0.00262
O11 0.00259 -0.00207 -0.00390
O12 0.00343 -0.00133 0.00566
O13 -0.00511 -0.02427 -0.00958
O14 -0.00317 0.00377 0.00347
O15 -0.00155 0.00028 -0.00222
O16 0.00446 -0.01964 -0.00312
O17 0.00149 -0.00125 -0.00313
O18 -0.00131 0.00050 -0.00277
O19 -0.00088 0.00020 0.00498
O20 0.00396 -0.00239 0.00365
O21 0.00145 -0.00019 0.00838
O22 0.01070 0.01142 -0.03769
O23 -0.00317 0.00291 0.00315
O24 0.00277 0.00026 0.00422
O25 0.00211 0.01846 0.01764
O26 0.00635 -0.00218 0.00606
O27 -0.03450 0.01671 -0.03600
O28 -0.00742 0.01464 0.01024
O29 0.02718 0.01734 -0.04826
O30 0.00447 -0.01232 0.02319
O31 0.01470 0.01459 -0.04278
O32 -0.01724 -0.00822 0.01950
O33 0.00465 0.02501 -0.05343
O34 -0.00743 0.01830 0.00934
O35 0.02070 0.01909 -0.04347
O36 0.00284 0.02328 -0.05623
K1 -0.00016 0.00143 -0.00292
K2 0.00327 0.01753 -0.00511
K3 -0.00064 0.00200 -0.00279
K4 -0.00057 0.00041 -0.00373
K5 -0.00226 -0.00183 0.00808
K6 -0.00166 -0.00430 0.00670
K7 0.00432 -0.00893 -0.01737
K8 -0.00274 -0.00274 0.00664
K9 0.00419 -0.00905 -0.01759
K10 -0.00033 -0.00082 -0.00241
K11 -0.00240 -0.00269 0.00802
K12 0.00494 0.01926 -0.00383
Nb1 0.00199 -0.01362 -0.00851
Nb2 0.09029 0.01432 -0.01947
Nb3 -0.00440 0.01211 0.01379
Nb4 0.08762 0.01488 -0.02265
Ru1 0.00100 0.02564 0.01704
Ru2 -0.00333 0.00832 0.01234
Ru3 0.00887 0.01419 -0.03668
Ru4 -0.14907 -0.18774 0.42575
Ta1 -0.04215 0.03955 -0.09304
Ta2 -0.00162 -0.02609 -0.01762
Ta3 -0.04349 0.04550 -0.09305
Ta4 0.00526 -0.01265 -0.00801

Ta1 moved by 0.01500 0.00000 0.00000; energy -120568.257864
O1 -0.00342 0.01006 -0.00366
O2 -0.00047 -0.00144 -0.00254
O3 0.02356 0.00094 -0.00374
O4 0.00271 0.00317 0.00514
O5 -0.03966 -0.00426 0.00989
O6 0.00179 -0.00874 0.02147
O7 -0.01054 -0.02517 -0.00733
O8 -0.00554 -0.00016 0.00103
O9 0.00101 0.00047 0.00014
O10 -0.00237 -0.00823 -0.00943
O11 0.00302 0.00212 0.00099
O12 0.00529 -0.00016 0.00500
O13 -0.01036 0.02141 0.01462
O14 -0.00312 -0.00257 -0.00239
O15 0.00242 0.00018 0.00630
O16 0.02344 0.00661 0.00227
O17 -0.00610 -0.00039 0.00231
O18 -0.00215 -0.00033 -0.00086
O19 -0.00940 0.01794 0.01238
O20 0.01616 -0.00053 0.00222
O21 -0.00222 -0.00154 -0.00071
O22 -0.00295 -0.00996 -0.00775
O23 0.00641 0.00293 -0.00254
O24 0.00081 -0.00070 -0.00163
O25 0.02265 -0.00163 -0.00146
O26 0.00983 0.00299 -0.00492
O27 0.00082 -0.00977 0.02475
O28 0.00140 -0.00108 0.00382
O29 -0.03376 -0.00521 0.00843
O30 -0.04186 0.01318 -0.03348
O31 0.00067 0.01135 0.00090
O32 0.02909 0.00260 -0.00359
O33 -0.01266 0.00994 -0.02183
O34 -0.01354 -0.02412 -0.00654
O35 0.00748 0.00078 -0.00251
O36 0.02845 -0.00310 0.00619
K1 -0.00701 -0.00175 -0.00833
K2 -0.00023 -0.00186 -0.00209
K3 0.01588 -0.01738 0.00056
K4 -0.00763 0.00689 -0.00427
K5 -0.00670 -0.00160 -0.01157
K6 -0.00639 0.00885 -0.00667
K7 0.00113 0.00184 0.00128
K8 0.00018 0.00110 -0.00177
K9 0.01504 -0.01814 0.00074
K10 0.01617 0.01015 0.01541
K11 0.00130 0.00043 -0.00088
K12 0.01462 0.01126 0.01433
Nb1 0.00128 -0.01624 -0.00936
Nb2 -0.02861 0.00759 -0.02495
Nb3 -0.01094 -0.01490 -0.00805
Nb4 0.16119 0.01949 -0.05449
Ru1 0.00232 -0.01223 -0.01142
Ru2 0.00439 0.01352 0.00529
Ru3 0.12924 0.02132 -0.04491
Ru4 0.03080 -0.02107 0.04963
Ta1 -0.36385 -0.00021 -0.00078
Ta2 -0.00981 -0.00269 0.00454
Ta3 0.05017 -0.02537 0.06806
Ta4 0.01056 0.03344 0.01875

Ta1 moved by -0.01500 0.00000 0.00000; energy -120568.257835
O1 0.00185 -0.01156 0.00107
O2 -0.00183 0.00245 0.00129
O3 -0.02222 -0.00196 0.00650
O4 -0.00016 -0.00238 -0.00254
O5 0.04423 0.00491 -0.01172
O6 -0.00473 0.01027 -0.02275
O7 0.00967 0.02506 0.00828
O8 0.00351 0.00016 -0.00281
O9 -0.00041 0.00049 0.00123
O10 0.00414 0.01060 0.01079
O11 -0.00290 -0.00273 -0.00097
O12 -0.00207 -0.00306 0.00071
O13 0.01397 -0.02214 -0.01510
O14 0.00269 0.00466 -0.00012
O15 -0.00181 0.00066 -0.00475
O16 -0.02356 -0.00486 -0.00367
O17 0.00345 0.00020 -0.00157
O18 0.00349 0.00144 0.00175
O19 0.00974 -0.02105 -0.01344
O20 -0.03010 -0.00257 0.00192
O21 0.00379 -0.00053 0.00353
O22 0.00112 0.00851 0.00822
O23 -0.00616 -0.00243 -0.00059
O24 0.00192 -0.00101 0.00517
O25 -0.02603 0.00702 0.00215
O26 -0.00548 -0.00252 0.00750
O27 -0.00275 0.01350 -0.02829
O28 -0.00169 -0.00506 -0.00347
O29 0.03512 0.00306 -0.00991
O30 0.04458 -0.01646 0.03277
O31 0.00173 -0.01103 -0.00001
O32 -0.01725 0.00051 -0.00215
O33 0.00993 -0.00831 0.01863
O34 0.01302 0.02777 0.00639
O35 -0.00705 -0.00283 0.00416
O36 -0.02919 0.00184 -0.00538
K1 0.00686 0.00146 0.00713
K2 -0.00152 0.00022 0.00056
K3 -0.01689 0.01854 -0.00152
K4 0.00689 -0.00657 0.00377
K5 0.00613 0.00319 0.00981
K6 0.00662 -0.00922 0.00413
K7 -0.00137 -0.00146 0.00095
K8 -0.00180 0.00176 -0.00072
K9 -0.01465 0.01745 -0.00083
K10 -0.01645 -0.01243 -0.01374
K11 -0.00176 -0.00095 -0.00073
K12 -0.01359 -0.01109 -0.01249
Nb1 -0.00083 0.01623 0.01303
Nb2 0.03030 -0.00860 0.02790
Nb3 0.00830 0.01452 0.00390
Nb4 -0.16325 -0.01925 0.04998
Ru1 -0.00213 0.01421 0.00916
Ru2 -0.00386 -0.01408 -0.00772
Ru3 -0.13188 -0.01883 0.04441
Ru4 -0.03345 0.02143 -0.05413
Ta1 0.36558 -0.00331 0.00542
Ta2 0.00698 0.00188 -0.00044
Ta3 -0.05129 0.02757 -0.06680
Ta4 -0.00552 -0.03326 -0.01381

Ta1 moved by -0.00300 0.01470 -0.00002; energy -120568.257545
O1 0.00330 -0.03669 -0.00846
O2 -0.02474 -0.01740 0.00583
O3 -0.00495 0.02759 0.00173
O4 0.00177 -0.00380 -0.00035
O5 0.01501 0.00128 -0.00058
O6 -0.00166 0.00070 0.00204
O7 -0.00263 -0.00138 0.00186
O8 0.00103 0.00162 -0.00414
O9 -0.01218 0.00145 -0.02642
O10 0.00187 0.01076 0.00677
O11 0.02341 -0.00637 -0.01454
O12 0.02446 -0.04404 0.03443
O13 0.00317 0.00491 0.00006
O14 -0.02360 -0.01741 0.00580
O15 -0.00027 0.00223 -0.00445
O16 -0.00463 0.02326 -0.00108
O17 0.00228 0.00181 -0.00327
O18 0.00048 -0.00232 0.00193
O19 0.00135 0.00404 -0.00007
O20 -0.00446 0.02838 -0.00101
O21 0.00075 -0.00401 0.00308
O22 -0.00021 0.00773 0.00477
O23 0.02320 -0.00729 -0.01647
O24 -0.01089 -0.00052 -0.02571
O25 -0.00560 0.04320 0.00881
O26 -0.00513 -0.00437 0.01149
O27 -0.00125 0.00213 0.00017
O28 0.00052 -0.00700 -0.00148
O29 0.01211 0.00070 -0.00096
O30 0.00159 0.00230 -0.00279
O31 0.00419 -0.03223 -0.00773
O32 -0.00551 0.02710 0.00064
O33 0.00998 -0.00871 0.01908
O34 -0.00247 0.00017 0.00128
O35 -0.00750 -0.00484 0.00946
O36 -0.00551 0.02695 0.00086
K1 -0.00079 -0.00733 0.00911
K2 -0.00127 0.00019 -0.00032
K3 -0.02116 0.01144 -0.00105
K4 0.00854 0.01796 -0.01483
K5 -0.00116 -0.00585 0.00894
K6 0.00852 0.01696 -0.01573
K7 0.00061 0.00131 0.00088
K8 -0.00160 0.00196 -0.00054
K9 -0.02180 0.01147 -0.00116
K10 0.00927 -0.00619 0.00573
K11 0.00002 0.00124 -0.00080
K12 0.00979 -0.00470 0.00577
Nb1 -0.01445 -0.00256 0.01242
Nb2 0.01416 0.00681 -0.00715
Nb3 -0.00994 0.15516 0.05630
Nb4 -0.00827 -0.01095 0.00043
Ru1 -0.01404 -0.00105 0.00830
Ru2 0.01214 -0.02526 0.02192
Ru3 -0.00593 -0.00831 0.00133
Ru4 -0.03177 0.02722 -0.05806
Ta1 0.07541 -0.39600 -0.01211
Ta2 -0.00650 0.14949 0.05638
Ta3 -0.03841 0.03280 -0.06362
Ta4 0.03133 0.01420 -0.01273

Ta1 moved by 0.00300 -0.01470 0.00002; energy -120568.257592
O1 -0.00487 0.03507 0.00584
O2 0.02231 0.01815 -0.00716
O3 0.00601 -0.02890 0.00102
O4 0.00081 0.00462 0.00295
O5 -0.01083 -0.00066 -0.00112
O6 -0.00107 0.00080 -0.00323
O7 0.00189 0.00123 -0.00106
O8 -0.00310 -0.00163 0.00235
O9 0.01272 -0.00063 0.02762
O10 -0.00013 -0.00832 -0.00543
O11 -0.02316 0.00561 0.01441
O12 -0.02127 0.04080 -0.02879
O13 0.00027 -0.00558 -0.00040
O14 0.02332 0.01968 -0.00827
O15 0.00089 -0.00139 0.00601
O16 0.00436 -0.00863 0.00571
O17 -0.00487 -0.00197 0.00399
O18 0.00088 0.00346 -0.00108
O19 -0.00090 -0.00701 -0.00102
O20 0.00437 -0.02867 -0.00124
O21 0.00081 0.00190 -0.00026
O22 -0.00161 -0.00917 -0.00424
O23 -0.02311 0.00792 0.01351
O24 0.01366 -0.00107 0.02937
O25 0.00193 -0.05268 -0.01511
O26 0.00945 0.00484 -0.00885
O27 -0.00083 0.00153 -0.00358
O28 -0.00083 0.00089 0.00187
O29 -0.01056 -0.00284 -0.00058
O30 0.00098 -0.00552 0.00196
O31 -0.00180 0.03259 0.00864
O32 0.00365 -0.02686 -0.00008
O33 -0.01271 0.01030 -0.02222
O34 0.00175 0.00323 -0.00139
O35 0.00788 0.00276 -0.00778
O36 0.00491 -0.02833 0.00024
K1 0.00073 0.00719 -0.01024
K2 -0.00044 -0.00183 -0.00121
K3 0.01998 -0.01056 0.00010
K4 -0.00899 -0.01748 0.01402
K5 0.00047 0.00727 -0.01072
K6 -0.00857 -0.01752 0.01350
K7 -0.00083 -0.00092 0.00133
K8 -0.00004 0.00089 -0.00197
K9 0.02235 -0.01183 0.00107
K10 -0.00934 0.00424 -0.00372
K11 -0.00049 -0.00176 -0.00080
K12 -0.00896 0.00449 -0.00429
Nb1 0.01508 0.00262 -0.00888
Nb2 -0.01247 -0.00779 0.00992
Nb3 0.00737 -0.15367 -0.05927
Nb4 0.00782 0.01160 -0.00579
Ru1 0.01404 0.00286 -0.01053
Ru2 -0.01156 0.02465 -0.02437
Ru3 0.00239 0.01049 -0.00124
Ru4 0.02907 -0.02665 0.05334
Ta1 -0.07351 0.39460 0.01771
Ta2 0.00356 -0.15181 -0.05320
Ta3 0.03744 -0.03072 0.06484
Ta4 -0.02630 -0.01389 0.01778

Ta1 moved by -0.00475 -0.00580 0.01299; energy -120568.257816
O1 -0.00597 0.02086 -0.00207
O2 -0.00494 0.00360 0.00518
O3 -0.00637 -0.01273 0.02609
O4 0.00261 -0.00149 -0.00532
O5 0.00219 0.00327 -0.00915
O6 -0.00394 0.01144 -0.02577
O7 0.00656 0.02283 0.00988
O8 0.00542 -0.00168 -0.00735
O9 -0.00160 -0.00005 -0.00210
O10 -0.00284 -0.02157 -0.01979
O11 0.00023 -0.00028 -0.00003
O12 0.00355 -0.00136 0.01293
O13 0.00982 -0.02016 -0.01098
O14 -0.00155 0.00458 0.00329
O15 -0.00082 0.00023 -0.00733
O16 -0.00709 -0.00423 0.02310
O17 0.00097 -0.00222 -0.00364
O18 0.00254 0.00142 0.00400
O19 0.00744 -0.02056 -0.01167
O20 -0.01874 -0.01425 0.02994
O21 0.00269 -0.00024 0.00413
O22 -0.00431 -0.01993 -0.01592
O23 -0.00088 -0.00040 -0.00180
O24 -0.00232 -0.00007 -0.00456
O25 -0.00891 -0.00468 0.02403
O26 0.01864 0.00960 -0.02218
O27 -0.00230 0.01293 -0.02711
O28 0.00152 -0.00505 -0.00713
O29 -0.00214 0.00038 -0.00477
O30 0.03568 -0.01842 0.03743
O31 -0.00289 0.01863 0.00196
O32 -0.00105 -0.00968 0.02187
O33 -0.02344 0.01908 -0.04303
O34 0.00813 0.02491 0.00921
O35 0.01766 0.00784 -0.01995
O36 -0.00508 -0.01376 0.03025
K1 -0.00483 0.00974 0.02090
K2 -0.00125 -0.00130 0.00339
K3 0.00116 0.00300 -0.01040
K4 -0.00570 -0.02259 0.00602
K5 -0.00535 0.01086 0.02109
K6 -0.00493 -0.02306 0.00520
K7 -0.00019 -0.00165 0.00437
K8 -0.00030 0.00129 0.00248
K9 0.00203 0.00301 -0.00964
K10 0.00183 0.00371 -0.00697
K11 0.00036 -0.00185 0.00135
K12 0.00271 0.00395 -0.00776
Nb1 -0.00513 0.01519 0.01827
Nb2 -0.01327 -0.01867 0.05279
Nb3 0.00249 -0.01233 -0.01826
Nb4 -0.10496 -0.00639 0.01703
Ru1 -0.00239 0.01285 0.00970
Ru2 -0.00034 0.02557 0.01947
Ru3 -0.09426 -0.00938 0.02318
Ru4 0.04519 -0.03815 0.09553
Ta1 0.11259 0.13960 -0.32569
Ta2 0.00335 -0.01095 -0.00979
Ta3 0.05156 -0.04092 0.11627
Ta4 0.00117 -0.03033 -0.02013

Ta1 moved by 0.00475 0.00580 -0.01299; energy -120568.257744
O1 0.00445 -0.02242 -0.00050
O2 0.00264 -0.00262 -0.00646
O3 0.00489 0.01354 -0.02753
O4 -0.00006 0.00232 0.00795
O5 0.00234 -0.00261 0.00730
O6 0.00104 -0.00992 0.02451
O7 -0.00741 -0.02299 -0.00901
O8 -0.00749 0.00167 0.00556
O9 0.00218 0.00102 0.00347
O10 0.00467 0.02398 0.02123
O11 -0.00013 -0.00034 0.00008
O12 -0.00033 -0.00187 -0.00724
O13 -0.00624 0.01941 0.01056
O14 0.00114 -0.00249 -0.00580
O15 0.00144 0.00060 0.00890
O16 0.00701 0.00591 -0.02446
O17 -0.00357 0.00206 0.00438
O18 -0.00118 -0.00029 -0.00310
O19 -0.00709 0.01753 0.01060
O20 0.01006 0.01239 -0.02862
O21 -0.00114 -0.00185 -0.00133
O22 0.00243 0.01860 0.01642
O23 0.00112 0.00091 -0.00133
O24 0.00507 -0.00166 0.00811
O25 0.00555 0.01005 -0.02323
O26 -0.01430 -0.00918 0.02489
O27 0.00031 -0.00922 0.02361
O28 -0.00182 -0.00111 0.00748
O29 0.00366 -0.00250 0.00321
O30 -0.03303 0.01516 -0.03817
O31 0.00525 -0.01840 -0.00113
O32 0.00783 0.01170 -0.02521
O33 0.02077 -0.01752 0.03997
O34 -0.00870 -0.02130 -0.00930
O35 -0.01739 -0.00989 0.02163
O36 0.00738 0.01017 -0.02412
K1 0.00486 -0.01021 -0.02249
K2 -0.00048 -0.00034 -0.00493
K3 -0.00185 -0.00223 0.00949
K4 0.00516 0.02333 -0.00665
K5 0.00458 -0.00909 -0.02243
K6 0.00495 0.02225 -0.00760
K7 -0.00003 0.00203 -0.00213
K8 -0.00133 0.00157 -0.00499
K9 -0.00195 -0.00329 0.00950
K10 -0.00179 -0.00577 0.00897
K11 -0.00083 0.00133 -0.00297
K12 -0.00198 -0.00400 0.00929
Nb1 0.00564 -0.01517 -0.01456
Nb2 0.01504 0.01769 -0.04994
Nb3 -0.00511 0.01200 0.01413
Nb4 0.10335 0.00678 -0.02192
Ru1 0.00253 -0.01093 -0.01202
Ru2 0.00088 -0.02619 -0.02192
Ru3 0.09147 0.01169 -0.02325
Ru4 -0.04757 0.03848 -0.10003
Ta1 -0.11134 -0.14286 0.32971
Ta2 -0.00622 0.01016 0.01392
Ta3 -0.05319 0.04335 -0.11558
Ta4 0.00386 0.03056 0.02510

Ta2 moved by 0.01500 0.00000 0.00000; energy -120568.257591
O1 0.02518 -0.00005 -0.00171
O2 -0.03659 -0.00299 0.00676
O3 0.00473 0.00060 0.00424
O4 0.00226 0.00293 0.00465
O5 0.00031 -0.00201 -0.00170
O6 -0.00447 0.00076 -0.00220
O7 -0.01259 -0.02894 -0.00765
O8 -0.03306 -0.00375 0.00677
O9 -0.01103 0.00962 -0.01986
O10 -0.00012 0.01071 -0.00011
O11 0.01020 0.00252 -0.00629
O12 0.02525 0.00149 -0.00561
O13 0.00272 0.00178 0.00296
O14 0.03426 0.00325 -0.00841
O15 0.00378 -0.01190 0.02787
O16 -0.00178 0.01442 -0.00136
O17 0.00595 0.00207 -0.00416
O18 0.00307 -0.01147 0.02697
O19 -0.01151 -0.03054 -0.00856
O20 0.00371 0.00215 -0.00081
O21 -0.04506 0.01232 -0.02943
O22 -0.00280 -0.00933 -0.00828
O23 0.02830 0.00001 -0.00357
O24 0.03265 -0.00260 0.00548
O25 0.02399 0.00234 -0.00070
O26 0.00656 0.00269 0.00147
O27 0.00088 0.00187 0.00383
O28 -0.01275 0.01734 0.01506
O29 -0.00302 -0.00105 0.00074
O30 -0.00194 -0.00151 -0.00245
O31 -0.00105 -0.01042 -0.00972
O32 -0.00171 -0.00185 -0.00106
O33 -0.00098 0.00069 -0.00330
O34 -0.01307 0.02149 0.01425
O35 -0.00446 -0.00116 0.00274
O36 -0.00092 -0.00001 -0.00308
K1 -0.00638 0.00832 -0.00559
K2 0.00037 -0.00021 -0.00066
K3 -0.00688 0.00866 -0.00526
K4 0.01459 -0.01810 0.00059
K5 0.00054 0.00046 -0.00150
K6 -0.00664 -0.00224 -0.01071
K7 0.01569 0.01223 0.01557
K8 -0.00753 -0.00067 -0.01123
K9 0.01494 0.01164 0.01394
K10 0.01514 -0.01933 0.00195
K11 0.00043 -0.00075 -0.00142
K12 0.00147 0.00063 0.00113
Nb1 0.15475 0.03108 -0.05442
Nb2 0.00362 -0.01553 -0.00933
Nb3 0.03731 -0.02715 0.06626
Nb4 0.00196 -0.01438 -0.01246
Ru1 -0.02648 0.00793 -0.02379
Ru2 0.03342 -0.02345 0.05612
Ru3 0.00535 0.03024 0.01452
Ru4 0.00173 0.01392 0.00512
Ta1 -0.00739 -0.00876 0.00180
Ta2 -0.39758 -0.00879 0.01795
Ta3 -0.00877 -0.00668 -0.00164
Ta4 0.15144 0.02942 -0.05071

Ta2 moved by -0.01500 0.00000 0.00000; energy -120568.257627
O1 -0.02683 0.00048 -0.00013
O2 0.03425 0.00395 -0.00807
O3 -0.00290 -0.00226 0.00000
O4 0.00032 -0.00205 -0.00200
O5 0.00386 0.00257 -0.00005
O6 0.00176 0.00074 0.00109
O7 0.01192 0.02872 0.00833
O8 0.03086 0.00371 -0.00846
O9 0.01157 -0.00862 0.02113
O10 0.00186 -0.00806 0.00156
O11 -0.01001 -0.00314 0.00629
O12 -0.02154 -0.00523 0.01258
O13 0.00076 -0.00260 -0.00337
O14 -0.04680 -0.00378 0.01186
O15 -0.00328 0.01267 -0.02614
O16 0.00153 -0.01063 0.00083
O17 -0.00847 -0.00222 0.00481
O18 -0.00162 0.01265 -0.02620
O19 0.01177 0.02759 0.00763
O20 -0.00569 -0.00275 -0.00063
O21 0.04660 -0.01444 0.03227
O22 0.00095 0.00764 0.00869
O23 -0.01683 0.00299 -0.00486
O24 -0.03093 0.00183 -0.00401
O25 -0.02754 -0.00120 -0.00056
O26 -0.00210 -0.00224 0.00107
O27 -0.00297 0.00182 -0.00729
O28 0.01232 -0.02348 -0.01457
O29 0.00443 -0.00113 -0.00223
O30 0.00449 -0.00174 0.00159
O31 0.00345 0.01098 0.01069
O32 0.00164 0.00255 0.00078
O33 -0.00182 0.00095 0.00003
O34 0.01251 -0.01796 -0.01443
O35 0.00493 -0.00088 -0.00106
O36 -0.00060 -0.00062 0.00244
K1 0.00619 -0.00847 0.00448
K2 -0.00210 -0.00145 -0.00090
K3 0.00626 -0.00800 0.00435
K4 -0.01501 0.01786 -0.00102
K5 -0.00119 0.00109 -0.00036
K6 0.00686 0.00201 0.00820
K7 -0.01617 -0.01209 -0.01367
K8 0.00581 0.00348 0.00866
K9 -0.01462 -0.01158 -0.01373
K10 -0.01537 0.01772 0.00003
K11 -0.00089 0.00020 -0.00018
K12 -0.00074 -0.00075 0.00037
Nb1 -0.15275 -0.03070 0.05709
Nb2 -0.00210 0.01441 0.01207
Nb3 -0.03998 0.02687 -0.07014
Nb4 -0.00266 0.01508 0.00731
Ru1 0.02655 -0.00602 0.02146
Ru2 -0.03261 0.02282 -0.05843
Ru3 -0.00864 -0.02794 -0.01455
Ru4 -0.00436 -0.01347 -0.00978
Ta1 0.00940 0.00492 0.00299
Ta2 0.39598 0.00750 -0.01364
Ta3 0.00786 0.00914 0.00322
Ta4 -0.14757 -0.02943 0.05654

Ta2 moved by -0.00300 0.01470 -0.00002; energy -120568.257551
O1 -0.00712 0.02814 0.00066
O2 0.01141 0.00137 0.00052
O3 0.02239 -0.04294 0.03121
O4 0.00201 -0.00398 -0.00042
O5 -0.02320 -0.01714 0.00677
O6 -0.00072 -0.00234 0.00106
O7 -0.00224 -0.00263 0.00117
O8 0.00884 0.00114 -0.00029
O9 0.01157 -0.00866 0.02126
O10 0.00368 -0.03061 -0.00679
O11 -0.01009 -0.00468 0.01043
O12 0.00142 0.02166 0.01456
O13 0.00252 -0.00403 -0.00166
O14 -0.00472 0.02709 -0.00050
O15 0.00010 0.00091 0.00232
O16 0.00346 -0.03372 -0.00776
O17 -0.00923 -0.00347 0.00880
O18 0.00103 0.00042 0.00341
O19 -0.00152 -0.00310 0.00042
O20 0.02107 -0.00884 -0.01529
O21 0.00131 0.00309 -0.00091
O22 -0.00025 0.00656 0.00465
O23 -0.00407 0.02580 -0.00111
O24 -0.00876 0.03179 -0.00579
O25 -0.00606 0.04567 0.01152
O26 0.02390 -0.00855 -0.01329
O27 -0.00135 0.00368 -0.00718
O28 0.00136 0.00167 -0.00002
O29 0.00254 0.00027 -0.00383
O30 0.00198 -0.00471 0.00148
O31 0.00199 0.01107 0.00701
O32 -0.02585 -0.01733 0.00780
O33 -0.01381 0.00124 -0.02811
O34 0.00106 0.00714 0.00020
O35 0.00242 0.00040 -0.00246
O36 -0.01310 -0.00041 -0.02694
K1 0.00889 0.01774 -0.01524
K2 -0.00055 0.00045 -0.00093
K3 0.00811 0.01750 -0.01462
K4 -0.02117 0.01109 -0.00108
K5 -0.00092 0.00136 -0.00031
K6 -0.00063 -0.00723 0.00809
K7 0.00980 -0.00419 0.00638
K8 -0.00165 -0.00554 0.00915
K9 0.00943 -0.00497 0.00464
K10 -0.02139 0.01010 0.00009
K11 -0.00070 0.00049 -0.00033
K12 0.00081 0.00119 0.00035
Nb1 -0.00694 -0.01045 0.00494
Nb2 -0.01389 -0.00056 0.01178
Nb3 -0.03590 0.03258 -0.07116
Nb4 -0.01530 -0.00048 0.00726
Ru1 0.01289 0.00646 -0.00876
Ru2 -0.02884 0.02621 -0.05798
Ru3 0.02498 0.01368 -0.01428
Ru4 0.01075 -0.02427 0.01995
Ta1 0.00051 0.15046 0.05725
Ta2 0.07011 -0.39836 -0.01574
Ta3 -0.00076 0.15398 0.05495
Ta4 -0.00159 -0.00920 0.00273

Ta2 moved by 0.00300 -0.01470 0.00002; energy -120568.257560
O1 0.00539 -0.04200 -0.00901
O2 -0.01363 -0.00042 -0.00187
O3 -0.02056 0.04131 -0.02697
O4 0.00055 0.00485 0.00309
O5 0.02751 0.01793 -0.00846
O6 -0.00202 0.00382 -0.00217
O7 0.00139 0.00226 -0.00041
O8 -0.01113 -0.00117 -0.00138
O9 -0.01103 0.00967 -0.01998
O10 -0.00192 0.03322 0.00825
O11 0.01023 0.00404 -0.01045
O12 0.00242 -0.02524 -0.00764
O13 0.00098 0.00323 0.00124
O14 0.00633 -0.02456 -0.00303
O15 0.00052 -0.00005 -0.00077
O16 -0.00374 0.03760 0.00727
O17 0.00673 0.00332 -0.00811
O18 0.00032 0.00069 -0.00249
O19 0.00198 0.00032 -0.00143
O20 -0.02289 0.00811 0.01367
O21 0.00025 -0.00518 0.00370
O22 -0.00160 -0.00822 -0.00427
O23 0.00224 -0.02565 -0.00116
O24 0.01039 -0.03269 0.00725
O25 0.00279 -0.03040 -0.00601
O26 -0.01963 0.00913 0.01603
O27 -0.00073 0.00002 0.00373
O28 -0.00160 -0.00794 0.00033
O29 -0.00110 -0.00243 0.00236
O30 0.00060 0.00150 -0.00234
O31 0.00041 -0.01057 -0.00601
O32 0.02566 0.01782 -0.00814
O33 0.01108 0.00052 0.02504
O34 -0.00177 -0.00347 -0.00021
O35 -0.00197 -0.00246 0.00412
O36 0.01151 -0.00033 0.02614
K1 -0.00877 -0.01768 0.01381
K2 -0.00118 -0.00212 -0.00063
K3 -0.00903 -0.01705 0.01404
K4 0.02096 -0.01104 0.00064
K5 0.00028 0.00018 -0.00153
K6 0.00074 0.00686 -0.01059
K7 -0.01014 0.00468 -0.00416
K8 0.00006 0.00851 -0.01172
K9 -0.00926 0.00469 -0.00477
K10 0.02094 -0.01196 0.00189
K11 0.00023 -0.00103 -0.00129
K12 -0.00009 -0.00130 0.00115
Nb1 0.00716 0.01031 -0.00118
Nb2 0.01562 -0.00032 -0.00905
Nb3 0.03329 -0.03278 0.06728
Nb4 0.01442 0.00096 -0.01241
Ru1 -0.01281 -0.00456 0.00646
Ru2 0.02953 -0.02700 0.05562
Ru3 -0.02827 -0.01140 0.01425
Ru4 -0.01339 0.02471 -0.02462
Ta1 0.00165 -0.15266 -0.05146
Ta2 -0.07261 0.39706 0.02064
Ta3 -0.00030 -0.15327 -0.05443
Ta4 0.00700 0.00965 0.00213

Ta2 moved by -0.00475 -0.00580 0.01299; energy -120568.257673
O1 -0.00954 -0.00441 0.02460
O2 -0.00544 0.00322 -0.00795
O3 0.00232 -0.00020 0.01134
O4 0.00263 -0.00032 -0.00423
O5 0.00027 0.00323 0.00367
O6 0.00109 0.00074 0.00339
O7 0.00812 0.02663 0.01032
O8 -0.00196 0.00262 -0.00605
O9 -0.02152 0.01821 -0.03978
O10 -0.00326 0.01859 0.00181
O11 0.02162 0.00940 -0.02333
O12 -0.01195 -0.00809 0.01506
O13 0.00326 -0.00368 -0.00715
O14 -0.02611 -0.01217 0.03105
O15 -0.00239 0.01183 -0.02435
O16 -0.00542 0.02360 -0.00099
O17 0.01641 0.00794 -0.01852
O18 -0.00272 0.01366 -0.02877
O19 0.00765 0.02477 0.00986
O20 -0.00066 -0.00072 -0.00153
O21 0.03653 -0.01653 0.03716
O22 -0.00440 -0.01912 -0.01565
O23 -0.00831 -0.00839 0.02105
O24 -0.00270 -0.01643 0.03677
O25 -0.01062 -0.00822 0.02237
O26 0.00058 0.00007 0.00218
O27 -0.00186 0.00124 -0.00976
O28 0.00832 -0.02144 -0.01053
O29 0.00555 -0.00308 -0.00631
O30 0.00362 -0.00150 0.00249
O31 -0.00286 -0.02258 -0.01954
O32 -0.00296 0.00251 0.00424
O33 -0.00336 0.00040 -0.00410
O34 0.00919 -0.01801 -0.01220
O35 0.00324 -0.00324 -0.00365
O36 -0.00449 0.00029 -0.00634
K1 -0.00527 -0.02255 0.00570
K2 -0.00045 -0.00245 0.00095
K3 -0.00579 -0.02289 0.00675
K4 0.00213 0.00282 -0.00986
K5 -0.00016 0.00076 0.00274
K6 -0.00443 0.00967 0.02135
K7 0.00107 0.00385 -0.00806
K8 -0.00567 0.01126 0.02064
K9 0.00223 0.00429 -0.00780
K10 0.00127 0.00276 -0.00856
K11 -0.00034 -0.00068 0.00288
K12 0.00073 -0.00162 0.00335
Nb1 -0.10035 -0.01785 0.02613
Nb2 -0.00263 0.01231 0.01218
Nb3 0.05121 -0.04637 0.12225
Nb4 -0.00645 0.01543 0.01200
Ru1 -0.01416 -0.01436 0.04229
Ru2 0.04394 -0.03829 0.09579
Ru3 -0.00288 -0.02550 -0.02017
Ru4 -0.00107 0.02599 0.01739
Ta1 0.00673 -0.01010 -0.00807
Ta2 0.14195 0.14545 -0.33394
Ta3 0.00385 -0.01345 -0.01631
Ta4 -0.10334 -0.01929 0.03376

Ta2 moved by 0.00475 0.00580 -0.01299; energy -120568.257595
O1 0.00784 0.00495 -0.02646
O2 0.00313 -0.00224 0.00659
O3 -0.00049 -0.00146 -0.00709
O4 -0.00005 0.00120 0.00687
O5 0.00391 -0.00265 -0.00540
O6 -0.00381 0.00073 -0.00451
O7 -0.00880 -0.02687 -0.00958
O8 -0.00033 -0.00267 0.00437
O9 0.02201 -0.01717 0.04094
O10 0.00504 -0.01586 -0.00031
O11 -0.02145 -0.00997 0.02320
O12 0.01831 0.00251 -0.00383
O13 0.00023 0.00286 0.00674
O14 0.01836 0.01307 -0.03082
O15 0.00294 -0.01102 0.02600
O16 0.00510 -0.01978 0.00041
O17 -0.01879 -0.00810 0.01921
O18 0.00416 -0.01249 0.02956
O19 -0.00734 -0.02764 -0.01083
O20 -0.00129 0.00012 0.00009
O21 -0.03496 0.01443 -0.03434
O22 0.00260 0.01732 0.01603
O23 0.01478 0.01012 -0.02669
O24 0.00113 0.01812 -0.04084
O25 0.00702 0.00933 -0.02373
O26 0.00386 0.00038 0.00036
O27 -0.00023 0.00245 0.00630
O28 -0.00871 0.01528 0.01093
O29 -0.00410 0.00091 0.00485
O30 -0.00105 -0.00172 -0.00332
O31 0.00519 0.02311 0.02043
O32 0.00287 -0.00183 -0.00451
O33 0.00057 0.00122 0.00082
O34 -0.00976 0.02154 0.01208
O35 -0.00280 0.00118 0.00530
O36 0.00293 -0.00091 0.00569
K1 0.00530 0.02284 -0.00696
K2 -0.00126 0.00079 -0.00249
K3 0.00497 0.02312 -0.00753
K4 -0.00284 -0.00265 0.00937
K5 -0.00048 0.00079 -0.00458
K6 0.00446 -0.00972 -0.02344
K7 -0.00127 -0.00349 0.01026
K8 0.00415 -0.00863 -0.02364
K9 -0.00219 -0.00445 0.00769
K10 -0.00122 -0.00473 0.01058
K11 -0.00013 0.00013 -0.00447
K12 -0.00001 0.00150 -0.00186
Nb1 0.10175 0.01798 -0.02293
Nb2 0.00421 -0.01335 -0.00938
Nb3 -0.05337 0.04582 -0.12543
Nb4 0.00569 -0.01477 -0.01719
Ru1 0.01417 0.01625 -0.04458
Ru2 -0.04353 0.03768 -0.09810
Ru3 -0.00041 0.02777 0.02012
Ru4 -0.00156 -0.02549 -0.02202
Ta1 -0.00467 0.00629 0.01286
Ta2 -0.14250 -0.14744 0.33977
Ta3 -0.00478 0.01582 0.01784
Ta4 0.10753 0.01949 -0.02837

Ta3 moved by 0.01500 0.00000 0.00000; energy -120568.257807
O1 0.02624 -0.00547 -0.00309
O2 -0.00547 0.00044 0.00131
O3 0.02622 -0.00042 0.00207
O4 -0.01062 0.02168 0.01569
O5 0.02158 -0.00070 -0.00033
O6 -0.04413 0.01505 -0.03333
O7 -0.00956 0.01811 0.01266
O8 -0.00013 -0.00189 -0.00281
O9 0.00085 0.00020 -0.00055
O10 0.02628 0.00840 0.00443
O11 -0.00425 -0.00061 0.00170
O12 0.00106 -0.00181 -0.00056
O13 0.00313 0.00269 0.00373
O14 0.00606 0.00364 -0.00240
O15 -0.00252 -0.00018 -0.00080
O16 -0.00396 -0.00575 -0.01028
O17 0.00262 0.00230 0.00064
O18 0.00266 0.00046 0.00574
O19 -0.00961 -0.02774 -0.00881
O20 0.00692 0.00265 -0.00712
O21 -0.00202 -0.00149 -0.00059
O22 -0.00169 0.01172 0.00178
O23 -0.00315 -0.00324 -0.00238
O24 0.00525 -0.00015 0.00445
O25 -0.00431 0.01283 -0.00203
O26 0.02938 0.00269 -0.00075
O27 0.00043 -0.00959 0.02406
O28 -0.01305 -0.02888 -0.00653
O29 0.00800 0.00092 -0.00397
O30 0.00466 -0.01123 0.02174
O31 -0.00105 -0.00764 -0.00747
O32 -0.04241 -0.00476 0.01084
O33 0.02492 -0.00014 0.00116
O34 0.00123 0.00371 0.00352
O35 -0.03360 -0.00513 0.00958
O36 -0.01229 0.00888 -0.02103
K1 0.01665 -0.01837 0.00022
K2 0.01382 0.01061 0.01287
K3 -0.00741 -0.00127 -0.00832
K4 0.01610 0.01161 0.01390
K5 0.00105 0.00131 -0.00083
K6 0.00114 -0.00046 -0.00172
K7 0.01359 -0.01692 0.00200
K8 -0.00700 0.00998 -0.00621
K9 0.00127 0.00150 0.00015
K10 -0.00717 0.00609 -0.00332
K11 -0.00662 -0.00277 -0.01163
K12 0.00115 -0.00108 -0.00064
Nb1 0.00794 0.03321 0.01828
Nb2 0.16060 0.02069 -0.04874
Nb3 0.00368 0.01398 0.00591
Nb4 -0.02970 0.00821 -0.02852
Ru1 0.00123 -0.01283 -0.01062
Ru2 -0.00836 -0.01302 -0.00652
Ru3 0.12830 0.02326 -0.04400
Ru4 0.03071 -0.02544 0.04766
Ta1 0.05184 -0.03005 0.06896
Ta2 -0.00973 -0.00261 0.00303
Ta3 -0.36976 0.00038 -0.00396
Ta4 0.00302 -0.01561 -0.00821

Ta3 moved by -0.01500 0.00000 0.00000; energy -120568.257818
O1 -0.02800 0.00189 -0.00044
O2 0.00313 0.00049 -0.00257
O3 -0.02391 -0.00194 0.00372
O4 0.01305 -0.02083 -0.01293
O5 -0.02938 -0.00099 0.00410
O6 0.04124 -0.01351 0.03203
O7 0.00884 -0.01819 -0.01190
O8 -0.00198 0.00181 0.00104
O9 -0.00030 0.00077 0.00187
O10 -0.02455 -0.00408 -0.00223
O11 0.00443 0.00000 -0.00166
O12 0.00218 -0.00141 0.00628
O13 0.00036 -0.00344 -0.00409
O14 -0.00651 -0.00148 -0.00011
O15 0.00315 0.00104 0.00240
O16 0.00369 0.00969 0.00983
O17 -0.00519 -0.00249 0.00009
O18 -0.00130 0.00067 -0.00483
O19 0.01010 0.02471 0.00761
O20 -0.00883 -0.00328 0.00565
O21 0.00359 -0.00062 0.00333
O22 -0.00013 -0.01310 -0.00121
O23 0.00338 0.00382 -0.00074
O24 -0.00250 -0.00156 -0.00087
O25 0.00078 -0.00974 0.00168
O26 -0.01353 0.00024 -0.00201
O27 -0.00266 0.01323 -0.02740
O28 0.01260 0.02258 0.00695
O29 -0.00654 -0.00308 0.00252
O30 -0.00189 0.00796 -0.02244
O31 0.00345 0.00809 0.00849
O32 0.04199 0.00536 -0.01106
O33 -0.02845 0.00236 -0.00564
O34 -0.00189 -0.00015 -0.00358
O35 0.03409 0.00306 -0.00789
O36 0.01072 -0.00950 0.02036
K1 -0.01645 0.01769 -0.00127
K2 -0.01586 -0.01257 -0.01479
K3 0.00677 0.00206 0.00753
K4 -0.01648 -0.01115 -0.01402
K5 -0.00170 0.00022 -0.00104
K6 -0.00100 0.00020 -0.00085
K7 -0.01412 0.01779 0.00020
K8 0.00530 -0.00701 0.00369
K9 -0.00118 -0.00168 -0.00027
K10 0.00727 -0.00824 0.00537
K11 0.00606 0.00218 0.00992
K12 -0.00042 0.00094 0.00211
Nb1 -0.00744 -0.03309 -0.01454
Nb2 -0.15750 -0.02130 0.05075
Nb3 -0.00631 -0.01421 -0.01001
Nb4 0.02886 -0.00760 0.02315
Ru1 -0.00116 0.01462 0.00822
Ru2 0.00884 0.01256 0.00410
Ru3 -0.13226 -0.02119 0.04450
Ru4 -0.03335 0.02588 -0.05260
Ta1 -0.04962 0.02654 -0.06380
Ta2 0.00689 0.00125 0.00086
Ta3 0.36956 0.00181 0.00519
Ta4 0.00203 0.01590 0.01325

Ta3 moved by -0.00300 0.01470 -0.00002; energy -120568.257842
O1 -0.00393 0.04480 0.01077
O2 0.00109 0.00221 -0.00461
O3 -0.00684 0.02650 -0.00282
O4 0.00240 0.00700 0.00254
O5 -0.00017 0.02566 -0.00227
O6 -0.00094 0.00435 -0.00251
O7 0.00110 0.00401 -0.00008
O8 -0.02002 -0.01410 0.00506
O9 -0.00862 0.00017 -0.01929
O10 -0.00406 0.00602 -0.00697
O11 0.00342 0.00192 -0.00374
O12 -0.00982 -0.00227 -0.02343
O13 0.00199 -0.00475 -0.00182
O14 0.02196 -0.00721 -0.01629
O15 0.00101 -0.00277 0.00358
O16 0.00090 0.00970 0.00452
O17 0.01583 -0.00552 -0.01023
O18 -0.00027 0.00279 -0.00573
O19 -0.00191 -0.00188 0.00118
O20 -0.00817 -0.00484 0.00893
O21 0.00105 -0.00400 0.00303
O22 0.00193 -0.04062 -0.01088
O23 -0.02408 -0.01790 0.00580
O24 0.02245 -0.03904 0.03162
O25 0.00150 -0.03403 -0.00868
O26 -0.00476 0.02617 0.00230
O27 -0.00121 0.00181 0.00062
O28 -0.00255 -0.00513 0.00172
O29 -0.00561 -0.00507 0.00733
O30 0.00085 -0.00131 0.00108
O31 0.00223 0.00586 0.00424
O32 0.01344 0.00138 -0.00071
O33 -0.00368 0.02359 0.00285
O34 0.00049 -0.00219 -0.00189
O35 0.01008 -0.00008 0.00164
O36 0.00988 -0.00910 0.01912
K1 -0.01952 0.01057 -0.00091
K2 0.00762 -0.00540 0.00340
K3 -0.00105 -0.00679 0.00978
K4 0.00913 -0.00485 0.00466
K5 0.00022 0.00239 -0.00113
K6 -0.00062 0.00041 -0.00041
K7 -0.02154 0.01192 -0.00040
K8 0.00718 0.01843 -0.01550
K9 0.00068 0.00100 -0.00014
K10 0.00861 0.01669 -0.01255
K11 -0.00089 -0.00674 0.00800
K12 -0.00034 0.00091 0.00158
Nb1 0.02811 0.01351 -0.01451
Nb2 -0.00336 -0.01140 0.00130
Nb3 0.01040 -0.02466 0.02353
Nb4 0.01191 0.00753 -0.00980
Ru1 -0.01205 -0.00174 0.00643
Ru2 -0.00758 0.13443 0.04375
Ru3 -0.00886 -0.00814 0.00361
Ru4 -0.03321 0.03803 -0.05762
Ta1 -0.03506 0.03039 -0.05610
Ta2 -0.00746 0.15265 0.05061
Ta3 0.07276 -0.35967 0.00195
Ta4 -0.01201 -0.00162 0.01450

Ta3 moved by 0.00300 -0.01470 0.00002; energy -120568.257811
O1 0.00251 -0.03433 -0.00792
O2 -0.00337 -0.00125 0.00332
O3 0.00936 -0.02865 0.00830
O4 0.00021 -0.00622 0.00008
O5 0.00632 -0.02470 -0.00045
O6 -0.00178 -0.00289 0.00138
O7 -0.00191 -0.00422 0.00087
O8 0.01780 0.01416 -0.00666
O9 0.00910 0.00098 0.02052
O10 0.00599 -0.01544 0.00313
O11 -0.00328 -0.00255 0.00376
O12 0.01296 -0.00105 0.02891
O13 0.00149 0.00396 0.00144
O14 -0.02225 0.00924 0.01361
O15 -0.00040 0.00360 -0.00194
O16 -0.00116 -0.00585 -0.00500
O17 -0.01825 0.00547 0.01096
O18 0.00160 -0.00164 0.00658
O19 0.00226 -0.00104 -0.00222
O20 0.00632 0.00421 -0.01049
O21 0.00056 0.00192 -0.00025
O22 -0.00371 0.03889 0.01136
O23 0.02408 0.01827 -0.00892
O24 -0.01959 0.03719 -0.02786
O25 -0.00504 0.03721 0.00834
O26 0.00711 -0.02627 0.00107
O27 -0.00089 0.00190 -0.00411
O28 0.00228 -0.00095 -0.00133
O29 0.00716 0.00292 -0.00882
O30 0.00172 -0.00194 -0.00189
O31 0.00016 -0.00550 -0.00330
O32 -0.01350 -0.00073 0.00036
O33 0.00008 -0.02128 -0.00764
O34 -0.00112 0.00572 0.00178
O35 -0.00980 -0.00202 0.00014
O36 -0.01149 0.00852 -0.01991
K1 0.01995 -0.01100 -0.00015
K2 -0.00950 0.00380 -0.00499
K3 0.00030 0.00743 -0.01062
K4 -0.00969 0.00498 -0.00511
K5 -0.00085 -0.00085 -0.00074
K6 0.00079 -0.00067 -0.00214
K7 0.02082 -0.01132 0.00260
K8 -0.00861 -0.01524 0.01266
K9 -0.00061 -0.00121 0.00005
K10 -0.00884 -0.01905 0.01495
K11 0.00048 0.00630 -0.00974
K12 0.00105 -0.00103 -0.00009
Nb1 -0.02742 -0.01351 0.01799
Nb2 0.00484 0.01039 0.00154
Nb3 -0.01297 0.02445 -0.02735
Nb4 -0.01280 -0.00693 0.00467
Ru1 0.01215 0.00366 -0.00876
Ru2 0.00801 -0.13566 -0.04679
Ru3 0.00572 0.01040 -0.00374
Ru4 0.03052 -0.03758 0.05282
Ta1 0.03722 -0.03386 0.06142
Ta2 0.00472 -0.15221 -0.04584
Ta3 -0.07370 0.36121 -0.00050
Ta4 0.01690 0.00185 -0.00934

Ta3 moved by -0.00475 -0.00580 0.01299; energy -120568.257738
O1 -0.00898 -0.01066 0.02420
O2 0.00355 -0.00220 -0.00684
O3 0.00000 -0.01587 0.03760
O4 0.00920 -0.01894 -0.00906
O5 -0.00744 -0.00997 0.02545
O6 0.03259 -0.01555 0.03708
O7 0.00646 -0.01749 -0.00986
O8 -0.00619 0.00240 0.00524
O9 -0.00233 -0.00008 -0.00362
O10 -0.00674 -0.00050 0.02817
O11 0.00397 -0.00240 -0.00505
O12 -0.00154 -0.00164 -0.00279
O13 0.00335 -0.00283 -0.00715
O14 -0.00178 0.00044 -0.00082
O15 0.00228 0.00101 0.00450
O16 -0.00443 -0.01788 -0.02108
O17 -0.00064 -0.00001 0.00012
O18 -0.00044 0.00039 -0.00788
O19 0.00683 0.02300 0.00971
O20 0.01631 0.00932 -0.02469
O21 0.00287 -0.00054 0.00477
O22 -0.00431 0.01906 0.00286
O23 -0.00149 0.00364 0.00317
O24 0.00402 -0.00148 0.01271
O25 -0.00692 0.02455 0.00044
O26 -0.00833 -0.01233 0.02868
O27 -0.00230 0.01285 -0.02670
O28 0.00775 0.01986 0.00970
O29 0.01869 0.00789 -0.02157
O30 -0.00107 0.00913 -0.02535
O31 -0.00255 -0.01706 -0.01588
O32 -0.00100 0.00351 -0.00785
O33 -0.01050 -0.00807 0.01948
O34 0.00133 -0.00021 -0.00730
O35 -0.00336 0.00062 -0.00256
O36 -0.02350 0.01827 -0.04313
K1 0.00143 0.00225 -0.01059
K2 0.00141 0.00289 -0.00956
K3 -0.00555 0.01063 0.02144
K4 0.00136 0.00495 -0.00835
K5 0.00015 -0.00081 0.00149
K6 0.00069 -0.00036 0.00259
K7 0.00199 0.00342 -0.00821
K8 -0.00539 -0.01970 0.00451
K9 -0.00002 -0.00194 0.00324
K10 -0.00590 -0.02527 0.00748
K11 -0.00550 0.00966 0.02141
K12 0.00029 -0.00056 0.00499
Nb1 0.00041 -0.03018 -0.02203
Nb2 -0.10063 -0.00820 0.01900
Nb3 -0.00126 0.02742 0.02336
Nb4 -0.01567 -0.01728 0.04918
Ru1 -0.00351 0.01272 0.01003
Ru2 0.00340 -0.01186 -0.01610
Ru3 -0.09357 -0.01181 0.02169
Ru4 0.04454 -0.04434 0.09243
Ta1 0.05394 -0.04808 0.11702
Ta2 0.00218 -0.01213 -0.01399
Ta3 0.11300 0.14338 -0.33330
Ta4 -0.00115 0.01498 0.01759

Ta3 moved by 0.00475 0.00580 -0.01299; energy -120568.257727
O1 0.00723 0.00710 -0.02783
O2 -0.00586 0.00315 0.00560
O3 0.00526 0.01168 -0.02756
O4 -0.00673 0.01980 0.01176
O5 0.00474 0.00931 -0.02410
O6 -0.03542 0.01709 -0.03835
O7 -0.00719 0.01735 0.01066
O8 0.00408 -0.00245 -0.00699
O9 0.00289 0.00105 0.00491
O10 0.00839 0.00484 -0.02594
O11 -0.00383 0.00177 0.00507
O12 0.00476 -0.00157 0.00853
O13 0.00015 0.00205 0.00677
O14 0.00133 0.00172 -0.00167
O15 -0.00166 -0.00018 -0.00292
O16 0.00409 0.02177 0.02055
O17 -0.00190 -0.00018 0.00058
O18 0.00179 0.00075 0.00879
O19 -0.00634 -0.02599 -0.01084
O20 -0.01821 -0.00991 0.02310
O21 -0.00128 -0.00154 -0.00200
O22 0.00252 -0.02039 -0.00223
O23 0.00170 -0.00306 -0.00630
O24 -0.00127 -0.00023 -0.00913
O25 0.00332 -0.02140 -0.00082
O26 0.01918 0.01405 -0.02877
O27 0.00012 -0.00919 0.02331
O28 -0.00815 -0.02611 -0.00933
O29 -0.01711 -0.01006 0.02012
O30 0.00380 -0.01240 0.02464
O31 0.00500 0.01742 0.01689
O32 0.00061 -0.00291 0.00766
O33 0.00416 0.01262 -0.02900
O34 -0.00199 0.00378 0.00725
O35 0.00372 -0.00272 0.00433
O36 0.02187 -0.01885 0.04234
K1 -0.00155 -0.00253 0.00950
K2 -0.00313 -0.00462 0.00798
K3 0.00473 -0.00966 -0.02186
K4 -0.00205 -0.00471 0.00791
K5 -0.00079 0.00234 -0.00335
K6 -0.00054 0.00009 -0.00515
K7 -0.00222 -0.00293 0.01047
K8 0.00389 0.02310 -0.00716
K9 0.00010 0.00174 -0.00336
K10 0.00579 0.02269 -0.00531
K11 0.00516 -0.01045 -0.02355
K12 0.00043 0.00043 -0.00352
Nb1 0.00009 0.03024 0.02574
Nb2 0.10323 0.00742 -0.01658
Nb3 -0.00136 -0.02757 -0.02740
Nb4 0.01476 0.01787 -0.05446
Ru1 0.00361 -0.01087 -0.01236
Ru2 -0.00290 0.01137 0.01367
Ru3 0.08981 0.01407 -0.02165
Ru4 -0.04750 0.04484 -0.09750
Ta1 -0.05122 0.04435 -0.11134
Ta2 -0.00499 0.01075 0.01784
Ta3 -0.11328 -0.14138 0.33495
Ta4 0.00617 -0.01472 -0.01260

Ta4 moved by 0.01500 0.00000 0.00000; energy -120568.257613
O1 -0.01311 0.01954 0.01343
O2 0.01405 -0.00116 0.00326
O3 -0.00195 -0.00145 0.00062
O4 -0.00092 -0.00775 -0.00734
O5 0.00714 0.00259 -0.00119
O6 -0.00127 0.00045 -0.00302
O7 0.02696 0.00253 0.00055
O8 0.00843 0.00280 -0.00680
O9 0.00386 -0.01131 0.02736
O10 0.00203 0.00360 0.00397
O11 -0.03205 -0.00372 0.00801
O12 -0.04454 0.01224 -0.02885
O13 0.00115 0.01076 -0.00030
O14 0.04988 0.00797 -0.01499
O15 -0.01131 0.00971 -0.02006
O16 -0.01282 -0.02456 -0.00671
O17 0.00660 0.00228 -0.00423
O18 0.03005 -0.00005 0.00262
O19 -0.00125 0.01166 -0.00037
O20 -0.00201 -0.00272 -0.00213
O21 0.02599 0.00165 -0.00443
O22 0.00025 0.00298 0.00381
O23 -0.03664 -0.00338 0.00633
O24 0.00411 -0.01308 0.02967
O25 -0.01530 -0.02531 -0.00713
O26 -0.00157 0.00022 0.00290
O27 -0.00079 0.00171 -0.00383
O28 -0.00302 -0.01139 -0.00981
O29 0.00564 0.00135 -0.00109
O30 0.00508 -0.00058 0.00199
O31 -0.00912 0.02171 0.01471
O32 -0.00094 -0.00214 -0.00153
O33 0.00040 0.00074 0.00350
O34 0.02807 0.00171 -0.00111
O35 -0.00396 -0.00138 0.00247
O36 -0.00360 -0.00107 -0.00198
K1 0.00095 0.00077 -0.00036
K2 0.00018 -0.00107 -0.00122
K3 0.01568 -0.01921 0.00073
K4 0.01512 0.01198 0.01407
K5 0.00105 0.00135 -0.00090
K6 0.01540 0.01183 0.01343
K7 -0.00706 -0.00209 -0.00871
K8 -0.00006 0.00082 -0.00199
K9 0.01457 -0.01769 0.00063
K10 -0.00689 0.00727 -0.00379
K11 -0.00650 -0.00238 -0.01059
K12 -0.00600 0.00817 -0.00428
Nb1 0.03997 -0.03119 0.06683
Nb2 0.00508 0.01397 0.00994
Nb3 0.15028 0.02198 -0.05882
Nb4 -0.00983 -0.00931 -0.00520
Ru1 0.03293 -0.02367 0.05542
Ru2 -0.02664 0.00641 -0.02428
Ru3 -0.01010 -0.00537 -0.00176
Ru4 -0.00044 -0.01384 -0.01143
Ta1 0.00908 0.02934 0.01774
Ta2 0.14871 0.02571 -0.05389
Ta3 -0.00002 -0.01367 -0.00992
Ta4 -0.39897 -0.00728 0.02005

Ta4 moved by -0.01500 0.00000 0.00000; energy -120568.257545
O1 0.01142 -0.02111 -0.01599
O2 -0.02721 -0.00006 0.00072
O3 0.00378 -0.00020 0.00365
O4 0.00350 0.00872 0.01001
O5 -0.00277 -0.00197 -0.00064
O6 -0.00148 0.00103 0.00183
O7 -0.02772 -0.00103 0.00104
O8 -0.01049 -0.00280 0.00501
O9 -0.00314 0.01234 -0.02615
O10 -0.00028 -0.00115 -0.00262
O11 0.03237 0.00313 -0.00809
O12 0.04777 -0.01542 0.03449
O13 0.00234 -0.01172 -0.00018
O14 -0.03820 -0.00319 0.00655
O15 0.01199 -0.00890 0.02172
O16 0.01272 0.02856 0.00620
O17 -0.00934 -0.00250 0.00505
O18 -0.02776 0.00037 0.00011
O19 0.00166 -0.01445 -0.00058
O20 0.00029 0.00217 0.00059
O21 -0.02491 -0.00312 0.00586
O22 -0.00209 -0.00457 -0.00337
O23 0.03680 0.00390 -0.00936
O24 -0.00148 0.01132 -0.02599
O25 0.01167 0.02834 0.00691
O26 0.00585 0.00025 -0.00026
O27 -0.00126 0.00198 0.00042
O28 0.00273 0.00523 0.01021
O29 -0.00437 -0.00350 -0.00031
O30 -0.00252 -0.00266 -0.00281
O31 0.01167 -0.02123 -0.01384
O32 0.00067 0.00268 0.00132
O33 -0.00319 0.00090 -0.00674
O34 -0.02871 0.00005 0.00030
O35 0.00448 -0.00066 -0.00085
O36 0.00205 0.00043 0.00129
K1 -0.00103 -0.00101 -0.00074
K2 -0.00192 -0.00060 -0.00032
K3 -0.01614 0.01950 -0.00162
K4 -0.01603 -0.01206 -0.01488
K5 -0.00172 0.00019 -0.00095
K6 -0.01502 -0.01185 -0.01567
K7 0.00674 0.00244 0.01089
K8 -0.00155 0.00206 -0.00053
K9 -0.01474 0.01792 -0.00079
K10 0.00682 -0.00922 0.00580
K11 0.00615 0.00190 0.00906
K12 0.00683 -0.00838 0.00577
Nb1 -0.03944 0.03119 -0.06342
Nb2 -0.00346 -0.01504 -0.00718
Nb3 -0.15454 -0.02263 0.05582
Nb4 0.00905 0.00957 -0.00015
Ru1 -0.03301 0.02562 -0.05779
Ru2 0.02727 -0.00696 0.02182
Ru3 0.00684 0.00791 0.00186
Ru4 -0.00213 0.01437 0.00684
Ta1 -0.00700 -0.03279 -0.01275
Ta2 -0.15031 -0.02644 0.05704
Ta3 -0.00100 0.01566 0.01127
Ta4 0.40250 0.00748 -0.01486

Ta4 moved by -0.00300 0.01470 -0.00002; energy -120568.257852
O1 0.00058 0.00556 -0.00058
O2 -0.00062 0.02453 -0.00307
O3 0.00094 -0.00382 0.00406
O4 0.00160 0.00788 0.00471
O5 0.02215 -0.00543 -0.01340
O6 -0.01149 0.00194 -0.02283
O7 -0.00398 0.01959 -0.00002
O8 -0.00977 -0.00494 0.00900
O9 0.00018 0.00107 0.00151
O10 0.00164 -0.00306 -0.00120
O11 0.01091 0.00133 -0.00027
O12 0.00228 0.00228 0.00071
O13 0.00455 -0.03474 -0.00911
O14 -0.00867 0.02363 0.00058
O15 0.01161 -0.00880 0.02123
O16 -0.00222 0.00216 0.00173
O17 -0.00989 -0.00394 0.00848
O18 -0.00757 0.02825 -0.00549
O19 0.00391 -0.04476 -0.01217
O20 -0.02370 -0.01843 0.00583
O21 0.00001 0.01917 0.01048
O22 -0.00028 -0.00539 -0.00162
O23 0.01130 0.00000 0.00044
O24 0.00163 -0.00126 0.00493
O25 -0.00467 -0.00191 0.00099
O26 0.00373 0.00214 -0.00237
O27 -0.01274 0.00129 -0.02801
O28 0.00092 0.00542 0.00632
O29 0.02436 -0.00875 -0.01554
O30 0.02435 -0.04099 0.03268
O31 0.00296 0.00375 -0.00036
O32 -0.02273 -0.01473 0.00767
O33 -0.00190 0.00275 -0.00698
O34 -0.00362 0.02858 0.00200
O35 0.00268 0.00092 -0.00301
O36 -0.00104 -0.00326 0.00109
K1 0.00130 0.00146 -0.00066
K2 -0.00199 -0.00036 0.00057
K3 -0.02066 0.01131 -0.00127
K4 0.00795 -0.00548 0.00390
K5 0.00006 0.00238 -0.00089
K6 0.01016 -0.00472 0.00403
K7 -0.00040 -0.00680 0.00903
K8 -0.00135 0.00233 -0.00074
K9 -0.02077 0.01225 -0.00125
K10 0.00770 0.01707 -0.01365
K11 -0.00128 -0.00708 0.00988
K12 0.00844 0.01602 -0.01268
Nb1 -0.03680 0.04535 -0.06679
Nb2 0.01478 -0.02782 0.02775
Nb3 -0.01313 -0.01231 0.00330
Nb4 -0.01373 0.16326 0.04938
Ru1 -0.02758 0.02836 -0.05388
Ru2 0.01303 0.00630 -0.00789
Ru3 -0.00734 0.13414 0.04483
Ru4 -0.01475 -0.00025 0.00769
Ta1 0.03217 0.01278 -0.01386
Ta2 -0.00256 -0.00933 0.00014
Ta3 -0.01602 -0.00086 0.01181
Ta4 0.07536 -0.35599 0.00284

Ta4 moved by 0.00300 -0.01470 0.00002; energy -120568.257857
O1 -0.00212 -0.00724 -0.00214
O2 0.00043 -0.02333 0.00085
O3 0.00086 0.00215 0.00021
O4 0.00097 -0.00696 -0.00207
O5 -0.01767 0.00618 0.01160
O6 0.00866 -0.00025 0.02153
O7 0.00315 -0.03248 -0.00490
O8 0.00777 0.00492 -0.01076
O9 0.00041 -0.00012 -0.00014
O10 0.00010 0.00546 0.00253
O11 -0.01054 -0.00192 0.00017
O12 0.00095 -0.00549 0.00500
O13 -0.00109 0.03397 0.00868
O14 0.00613 -0.02211 -0.00213
O15 -0.01097 0.00961 -0.01962
O16 0.00190 0.00169 -0.00216
O17 0.00716 0.00373 -0.00772
O18 0.00974 -0.02781 0.00790
O19 -0.00346 0.04155 0.01107
O20 0.02176 0.01764 -0.00740
O21 0.00090 -0.02096 -0.00904
O22 -0.00154 0.00387 0.00208
O23 -0.01124 0.00049 -0.00343
O24 0.00111 -0.00043 -0.00139
O25 0.00118 0.00512 -0.00125
O26 0.00060 -0.00167 0.00495
O27 0.01064 0.00225 0.02446
O28 -0.00120 -0.01159 -0.00596
O29 -0.02298 0.00645 0.01400
O30 -0.02169 0.03760 -0.03337
O31 -0.00058 -0.00318 0.00138
O32 0.02238 0.01539 -0.00774
O33 -0.00088 -0.00109 0.00372
O34 0.00298 -0.01297 0.00339
O35 -0.00214 -0.00294 0.00463
O36 -0.00049 0.00264 -0.00175
K1 -0.00135 -0.00168 -0.00043
K2 0.00023 -0.00129 -0.00210
K3 0.02048 -0.01079 0.00039
K4 -0.00875 0.00572 -0.00441
K5 -0.00073 -0.00084 -0.00095
K6 -0.00991 0.00438 -0.00657
K7 0.00021 0.00728 -0.00691
K8 -0.00025 0.00054 -0.00176
K9 0.02037 -0.01225 0.00108
K10 -0.00750 -0.01875 0.01532
K11 0.00079 0.00645 -0.01140
K12 -0.00793 -0.01648 0.01453
Nb1 0.03718 -0.04519 0.07020
Nb2 -0.01313 0.02674 -0.02479
Nb3 0.01065 0.01208 -0.00746
Nb4 0.01303 -0.16125 -0.05387
Ru1 0.02773 -0.02642 0.05171
Ru2 -0.01246 -0.00682 0.00545
Ru3 0.00397 -0.13245 -0.04531
Ru4 0.01205 0.00056 -0.01231
Ta1 -0.02993 -0.01621 0.01872
Ta2 -0.00054 0.00818 0.00395
Ta3 0.01503 0.00304 -0.01033
Ta4 -0.07044 0.35732 0.00209

Ta4 moved by -0.00475 -0.00580 0.01299; energy -120568.257636
O1 0.00810 -0.02074 -0.01368
O2 -0.01550 -0.01005 0.02411
O3 0.00271 -0.00002 0.00455
O4 -0.00252 -0.01740 -0.01520
O5 0.00152 -0.00044 -0.00142
O6 -0.00441 0.00029 -0.00596
O7 -0.00975 -0.00943 0.02480
O8 0.02092 0.00990 -0.02438
O9 -0.00218 0.01151 -0.02428
O10 0.00230 -0.00268 -0.00667
O11 -0.00132 0.00158 -0.00499
O12 0.03776 -0.01753 0.03967
O13 -0.00218 0.01983 0.00241
O14 -0.02113 -0.01234 0.02831
O15 -0.02213 0.01867 -0.04090
O16 0.00794 0.02590 0.00907
O17 0.01683 0.00822 -0.01862
O18 -0.00171 -0.01531 0.03764
O19 -0.00423 0.02163 0.00076
O20 -0.00299 0.00307 0.00436
O21 -0.01302 -0.00635 0.01393
O22 0.00023 -0.00211 -0.00523
O23 -0.00263 0.00379 -0.00922
O24 -0.00265 0.01246 -0.02873
O25 0.00736 0.02615 0.00914
O26 0.00580 -0.00256 -0.00426
O27 -0.00326 0.00142 -0.00489
O28 -0.00439 -0.02202 -0.02008
O29 -0.00101 -0.00101 0.00041
O30 0.00334 -0.00171 0.00938
O31 0.00818 -0.01968 -0.01028
O32 -0.00271 0.00260 0.00438
O33 -0.00228 0.00039 -0.00931
O34 -0.01013 -0.00283 0.02770
O35 0.00401 -0.00319 -0.00416
O36 0.00128 0.00060 0.00334
K1 -0.00001 -0.00169 0.00257
K2 -0.00050 -0.00062 0.00265
K3 0.00061 0.00426 -0.01033
K4 0.00211 0.00470 -0.00864
K5 -0.00014 -0.00115 0.00127
K6 0.00127 0.00350 -0.01058
K7 -0.00485 0.00997 0.02373
K8 -0.00061 0.00085 0.00269
K9 0.00225 0.00249 -0.00947
K10 -0.00464 -0.02387 0.00815
K11 -0.00529 0.00986 0.02080
K12 -0.00454 -0.02284 0.00701
Nb1 0.05079 -0.05428 0.12208
Nb2 0.00150 0.02728 0.02501
Nb3 -0.10124 -0.00985 0.02384
Nb4 0.00344 -0.01633 -0.02141
Ru1 0.04384 -0.03952 0.09503
Ru2 -0.01423 -0.01564 0.04303
Ru3 0.00190 -0.00610 -0.01178
Ru4 -0.00372 0.01201 0.00785
Ta1 -0.00029 -0.03033 -0.01931
Ta2 -0.10615 -0.01653 0.03449
Ta3 -0.00385 0.01624 0.01609
Ta4 0.14621 0.14700 -0.33647

Ta4 moved by 0.00475 0.00580 -0.01299; energy -120568.257598
O1 -0.00979 0.01916 0.01104
O2 0.00714 0.00997 -0.02287
O3 -0.00090 -0.00165 -0.00031
O4 0.00505 0.01843 0.01787
O5 0.00283 0.00105 -0.00042
O6 0.00168 0.00120 0.00476
O7 0.00901 0.01099 -0.02312
O8 -0.02297 -0.00996 0.02273
O9 0.00284 -0.01052 0.02557
O10 -0.00056 0.00513 0.00801
O11 0.00168 -0.00216 0.00491
O12 -0.03453 0.01434 -0.03400
O13 0.00562 -0.02084 -0.00294
O14 0.02804 0.01570 -0.03356
O15 0.02283 -0.01790 0.04264
O16 -0.00809 -0.02196 -0.00954
O17 -0.01969 -0.00842 0.01939
O18 0.00697 0.01334 -0.02969
O19 0.00471 -0.02445 -0.00166
O20 0.00123 -0.00365 -0.00590
O21 0.01128 0.00686 -0.01687
O22 -0.00207 0.00053 0.00569
O23 0.00277 -0.00328 0.00622
O24 0.00529 -0.01420 0.03236
O25 -0.01097 -0.02308 -0.00942
O26 -0.00154 0.00302 0.00687
O27 0.00119 0.00227 0.00151
O28 0.00418 0.01586 0.02055
O29 0.00229 -0.00114 -0.00180
O30 -0.00078 -0.00153 -0.01021
O31 -0.00569 0.02020 0.01124
O32 0.00250 -0.00203 -0.00460
O33 -0.00050 0.00125 0.00608
O34 0.00954 0.00451 -0.02852
O35 -0.00347 0.00116 0.00581
O36 -0.00281 -0.00122 -0.00401
K1 -0.00007 0.00145 -0.00367
K2 -0.00125 -0.00104 -0.00421
K3 -0.00136 -0.00357 0.00940
K4 -0.00272 -0.00454 0.00818
K5 -0.00053 0.00270 -0.00314
K6 -0.00116 -0.00374 0.00804
K7 0.00472 -0.00980 -0.02196
K8 -0.00100 0.00203 -0.00520
K9 -0.00213 -0.00266 0.00937
K10 0.00476 0.02237 -0.00627
K11 0.00472 -0.01016 -0.02192
K12 0.00515 0.02220 -0.00538
Nb1 -0.05076 0.05456 -0.11929
Nb2 0.00012 -0.02839 -0.02227
Nb3 0.09760 0.00941 -0.02742
Nb4 -0.00420 0.01666 0.01607
Ru1 -0.04343 0.04140 -0.09725
Ru2 0.01492 0.01510 -0.04551
Ru3 -0.00519 0.00859 0.01189
Ru4 0.00112 -0.01155 -0.01251
Ta1 0.00236 0.02691 0.02430
Ta2 0.10415 0.01559 -0.03085
Ta3 0.00287 -0.01420 -0.01468
Ta4 -0.14304 -0.14631 0.34048
```

The force constants are Φ(iα, jβ) = −ΔF(jβ)/Δu(iα), with the forces at rest taken off. In the first cell the force on O1 changes by -0.09715 eV/Å along its shift, so its spring that way is 0.09715/0.015 = 6.476 eV/Å² from this one sense. The two senses are averaged, and symmetry supplies the other atoms.

An exact Φ is symmetric, and each row sums to zero over the atoms, since moving the whole crystal costs nothing. The raw one is asymmetric by 0.00069 eV/Å² in root mean square and 0.018 at most, and its sums miss zero by up to 0.00027. Both faults were taken out. That repair, weighted by the masses and applied to a mode's eigenvector, measures the mode's noise, which is taken as no less than the root-mean-square asymmetry divided by the mode's mean mass, weighted by the squared displacements. For the lowest mode its size is 0.000143 eV/Å²/amu, which is worth 521.47 × √0.000143 = 6.2 cm⁻¹. A mode whose frequency is under its own noise can't be told from zero.

Each site's own block of Φ gives the springs that hold it when all other atoms stand still, and the frequencies at which it would rattle alone:

| Site | Atoms | Principal springs (eV/Å²) | Lone frequencies (cm⁻¹) |
| --- | --- | --- | --- |
| O1 | 1 | 6.43 6.54 26.08 | 331 333 666 |
| O2 | 1 | 6.40 6.51 23.93 | 330 333 638 |
| O3 | 1 | 6.52 6.61 24.93 | 333 335 651 |
| O4 | 1 | 6.76 6.91 22.32 | 339 343 616 |
| O5 | 1 | 6.61 6.80 23.74 | 335 340 635 |
| O6 | 1 | 6.80 6.86 22.03 | 340 342 612 |
| O7 | 1 | 6.56 6.82 24.00 | 334 340 639 |
| O8 | 1 | 6.84 6.95 20.84 | 341 344 595 |
| O9 | 1 | 6.94 7.00 21.77 | 343 345 608 |
| O10 | 1 | 6.80 6.91 22.82 | 340 343 623 |
| O11 | 1 | 6.70 6.87 20.81 | 338 342 595 |
| O12 | 1 | 6.40 6.43 23.06 | 330 331 626 |
| O13 | 1 | 6.76 6.91 22.02 | 339 343 612 |
| O14 | 1 | 6.28 6.40 26.96 | 327 330 677 |
| O15 | 1 | 6.83 6.97 21.95 | 341 344 611 |
| O16 | 1 | 6.41 6.52 23.92 | 330 333 638 |
| O17 | 1 | 6.61 6.65 21.15 | 335 336 600 |
| O18 | 1 | 6.76 6.85 24.24 | 339 341 642 |
| O19 | 1 | 6.65 6.84 21.73 | 336 341 608 |
| O20 | 1 | 6.44 6.53 23.25 | 331 333 629 |
| O21 | 1 | 6.42 6.54 22.94 | 330 333 624 |
| O22 | 1 | 6.60 6.65 21.12 | 335 336 599 |
| O23 | 1 | 6.34 6.45 24.09 | 328 331 640 |
| O24 | 1 | 6.81 6.83 24.57 | 340 341 646 |
| O25 | 1 | 6.29 6.44 26.88 | 327 331 676 |
| O26 | 1 | 6.49 6.58 23.22 | 332 334 628 |
| O27 | 1 | 6.35 6.44 21.16 | 329 331 600 |
| O28 | 1 | 6.41 6.50 21.21 | 330 332 600 |
| O29 | 1 | 6.77 6.90 22.02 | 339 342 612 |
| O30 | 1 | 6.77 6.92 22.01 | 339 343 612 |
| O31 | 1 | 6.69 6.87 20.76 | 337 342 594 |
| O32 | 1 | 6.57 6.82 23.90 | 334 340 637 |
| O33 | 1 | 6.78 6.92 23.90 | 339 343 637 |
| O34 | 1 | 6.45 6.51 23.25 | 331 333 629 |
| O35 | 1 | 6.77 6.92 22.13 | 339 343 613 |
| O36 | 1 | 6.79 6.86 24.04 | 340 342 639 |
| K1 | 1 | 4.57 5.22 5.53 | 178 191 196 |
| K2 | 1 | 5.00 5.14 5.17 | 186 189 190 |
| K3 | 1 | 4.79 5.15 5.48 | 182 189 195 |
| K4 | 1 | 4.97 5.14 5.26 | 186 189 191 |
| K5 | 1 | 4.56 5.10 5.55 | 178 188 196 |
| K6 | 1 | 4.82 5.14 5.41 | 183 189 194 |
| K7 | 1 | 4.56 5.22 5.54 | 178 191 196 |
| K8 | 1 | 4.81 4.85 5.50 | 183 184 196 |
| K9 | 1 | 4.74 5.13 5.48 | 182 189 195 |
| K10 | 1 | 4.74 5.15 5.50 | 182 189 196 |
| K11 | 1 | 4.55 5.12 5.61 | 178 189 197 |
| K12 | 1 | 4.73 5.18 5.29 | 181 190 192 |
| Nb1 | 1 | 22.51 22.67 24.04 | 257 258 265 |
| Nb2 | 1 | 22.53 22.96 23.55 | 257 259 263 |
| Nb3 | 1 | 22.37 22.66 24.60 | 256 258 268 |
| Nb4 | 1 | 22.90 23.02 23.71 | 259 260 263 |
| Ru1 | 1 | 30.28 31.89 32.77 | 285 293 297 |
| Ru2 | 1 | 29.77 30.26 32.51 | 283 285 296 |
| Ru3 | 1 | 32.48 32.67 33.25 | 296 296 299 |
| Ru4 | 1 | 30.13 31.89 33.05 | 285 293 298 |
| Ta1 | 1 | 24.25 25.18 27.54 | 191 195 203 |
| Ta2 | 1 | 24.63 27.21 27.79 | 192 202 204 |
| Ta3 | 1 | 24.50 24.60 25.90 | 192 192 197 |
| Ta4 | 1 | 24.27 24.82 27.51 | 191 193 203 |

#### The modes

Dividing Φ by the square roots of the two masses gives the dynamical matrix, whose eigenvalues are the squared frequencies. Three are the crystal's rigid translations, which leaves 177 optical modes. The matrix was first split by the point group's representations, so that each mode has a label however close two frequencies lie. By symmetry the optical modes are 177A, allowed in both Raman and infrared spectra.

For the highest mode the eigenvalue is 3.0450 eV/Å²/amu, and 521.47 × √3.0450 = 910.0 cm⁻¹. These are transverse frequencies, without the field of a long polar wave. The number of atoms that take part is the inverse of the sum of the squares of their shares of the kinetic energy.

| Mode | cm⁻¹ | THz | Symmetry | Allowed in | Atoms taking part | Kinetic energy and motion |
| --- | --- | --- | --- | --- | --- | --- |
| 1 | 62.8 | 1.88 | A | Raman and infrared | 4.9 | Nb 62%, Ru 20%, Ta 15% |
| 2 | 77.3 | 2.32 | A | Raman and infrared | 9.5 | Ta 53%, Nb 32% |
| 3 | 77.6 | 2.33 | A | Raman and infrared | 8.7 | Ta 60%, Nb 26% |
| 4 | 78.8 | 2.36 | A | Raman and infrared | 4.9 | Ta 51%, Nb 31%, Ru 17% |
| 5 | 81.9 | 2.46 | A | Raman and infrared | 6.1 | Ta 71% |
| 6 | 115.3 | 3.46 | A | Raman and infrared | 18.1 | O 36%, Ta 35% |
| 7 | 118.2 | 3.55 | A | Raman and infrared | 17.1 | Ta 38%, O 35% |
| 8 | 125.3 | 3.76 | A | Raman and infrared | 6.0 | Ta 54%, K 20%, Nb 19% |
| 9 | 127.9 | 3.83 | A | Raman and infrared | 13.6 | Ta 33%, Nb 30%, K 27% |
| 10 | 132.4 | 3.97 | A | Raman and infrared | 24.0 | O 35%, Ta 34%, K 21% |
| 11 | 135.0 | 4.05 | A | Raman and infrared | 11.0 | Ta 45%, Nb 24%, K 21% |
| 12 | 141.0 | 4.23 | A | Raman and infrared | 13.7 | K 31%, Ta 30%, Nb 27% |
| 13 | 147.4 | 4.42 | A | Raman and infrared | 16.9 | K 47%, O 19%, Ru 15% |
| 14 | 151.1 | 4.53 | A | Raman and infrared | 24.0 | K 42%, O 19%, Ru 19% |
| 15 | 152.5 | 4.57 | A | Raman and infrared | 16.8 | K 56%, Ta 16% |
| 16 | 154.6 | 4.64 | A | Raman and infrared | 17.8 | K 56%, O 20% |
| 17 | 156.1 | 4.68 | A | Raman and infrared | 15.0 | K 62%, O 15%, Nb 15% |
| 18 | 157.5 | 4.72 | A | Raman and infrared | 17.5 | K 56%, O 23% |
| 19 | 163.2 | 4.89 | A | Raman and infrared | 18.6 | K 61%, Ta 16% |
| 20 | 163.9 | 4.91 | A | Raman and infrared | 19.3 | K 52%, O 35% |
| 21 | 164.3 | 4.93 | A | Raman and infrared | 32.2 | O 65%, K 28% |
| 22 | 164.8 | 4.94 | A | Raman and infrared | 17.4 | K 60%, Ta 16% |
| 23 | 166.6 | 4.99 | A | Raman and infrared | 13.5 | K 77% |
| 24 | 167.6 | 5.03 | A | Raman and infrared | 13.3 | K 78% |
| 25 | 168.2 | 5.04 | A | Raman and infrared | 6.9 | K 81% |
| 26 | 168.5 | 5.05 | A | Raman and infrared | 12.9 | K 67%, Ru 15% |
| 27 | 169.8 | 5.09 | A | Raman and infrared | 9.9 | K 80% |
| 28 | 170.5 | 5.11 | A | Raman and infrared | 8.7 | K 74% |
| 29 | 170.9 | 5.12 | A | Raman and infrared | 10.7 | K 82% |
| 30 | 172.0 | 5.16 | A | Raman and infrared | 10.6 | K 78% |
| 31 | 173.3 | 5.20 | A | Raman and infrared | 9.4 | K 84% |
| 32 | 173.9 | 5.21 | A | Raman and infrared | 11.8 | K 76% |
| 33 | 174.3 | 5.22 | A | Raman and infrared | 15.6 | K 73%, O 15% |
| 34 | 175.2 | 5.25 | A | Raman and infrared | 17.0 | K 71%, O 17% |
| 35 | 175.7 | 5.27 | A | Raman and infrared | 10.1 | K 84% |
| 36 | 176.0 | 5.28 | A | Raman and infrared | 11.7 | K 88% |
| 37 | 176.8 | 5.30 | A | Raman and infrared | 14.2 | K 78% |
| 38 | 177.8 | 5.33 | A | Raman and infrared | 8.9 | K 88% |
| 39 | 179.4 | 5.38 | A | Raman and infrared | 11.0 | K 80% |
| 40 | 182.2 | 5.46 | A | Raman and infrared | 11.9 | K 88% |
| 41 | 187.5 | 5.62 | A | Raman and infrared | 13.7 | K 78% |
| 42 | 189.6 | 5.68 | A | Raman and infrared | 13.2 | K 77% |
| 43 | 195.5 | 5.86 | A | Raman and infrared | 9.0 | K 69% |
| 44 | 197.1 | 5.91 | A | Raman and infrared | 16.0 | K 67%, Ru 15% |
| 45 | 199.2 | 5.97 | A | Raman and infrared | 13.0 | K 61%, Ru 17% |
| 46 | 199.6 | 5.98 | A | Raman and infrared | 19.9 | K 65%, O 16% |
| 47 | 201.3 | 6.04 | A | Raman and infrared | 22.2 | K 52%, O 29% |
| 48 | 202.0 | 6.06 | A | Raman and infrared | 12.1 | K 88% |
| 49 | 203.2 | 6.09 | A | Raman and infrared | 17.5 | K 74%, O 21% |
| 50 | 204.6 | 6.13 | A | Raman and infrared | 21.4 | K 57%, O 34% |
| 51 | 205.3 | 6.16 | A | Raman and infrared | 30.4 | O 73%, K 23% |
| 52 | 205.5 | 6.16 | A | Raman and infrared | 23.4 | K 55%, O 34% |
| 53 | 206.1 | 6.18 | A | Raman and infrared | 23.7 | K 59%, O 33% |
| 54 | 206.8 | 6.20 | A | Raman and infrared | 28.1 | O 66%, K 29% |
| 55 | 207.6 | 6.22 | A | Raman and infrared | 29.2 | O 54%, K 36% |
| 56 | 208.2 | 6.24 | A | Raman and infrared | 35.4 | O 50%, K 38% |
| 57 | 209.2 | 6.27 | A | Raman and infrared | 19.7 | O 85% |
| 58 | 210.6 | 6.31 | A | Raman and infrared | 22.1 | O 61%, K 28% |
| 59 | 211.6 | 6.34 | A | Raman and infrared | 34.1 | O 62%, K 27% |
| 60 | 212.0 | 6.35 | A | Raman and infrared | 19.7 | O 77%, K 17% |
| 61 | 214.3 | 6.43 | A | Raman and infrared | 25.5 | O 81%, K 16% |
| 62 | 215.3 | 6.45 | A | Raman and infrared | 26.7 | O 71%, K 26% |
| 63 | 216.3 | 6.48 | A | Raman and infrared | 37.8 | O 48%, K 33% |
| 64 | 220.5 | 6.61 | A | Raman and infrared | 34.1 | O 46%, K 32% |
| 65 | 224.9 | 6.74 | A | Raman and infrared | 31.2 | O 72% |
| 66 | 225.5 | 6.76 | A | Raman and infrared | 40.1 | O 64%, K 19% |
| 67 | 226.8 | 6.80 | A | Raman and infrared | 40.2 | O 49%, K 24% |
| 68 | 229.4 | 6.88 | A | Raman and infrared | 37.3 | O 45%, K 26%, Ta 16% |
| 69 | 231.5 | 6.94 | A | Raman and infrared | 33.3 | O 53%, K 22% |
| 70 | 231.6 | 6.94 | A | Raman and infrared | 41.2 | O 60%, K 16% |
| 71 | 233.6 | 7.00 | A | Raman and infrared | 37.1 | O 68% |
| 72 | 236.9 | 7.10 | A | Raman and infrared | 34.3 | O 71% |
| 73 | 239.2 | 7.17 | A | Raman and infrared | 28.7 | O 47%, Ta 19% |
| 74 | 240.4 | 7.21 | A | Raman and infrared | 32.2 | O 55% |
| 75 | 242.2 | 7.26 | A | Raman and infrared | 30.9 | O 57% |
| 76 | 246.4 | 7.39 | A | Raman and infrared | 30.4 | O 62%, Nb 16% |
| 77 | 248.4 | 7.45 | A | Raman and infrared | 30.8 | O 63% |
| 78 | 252.2 | 7.56 | A | Raman and infrared | 22.5 | O 62% |
| 79 | 252.6 | 7.57 | A | Raman and infrared | 30.5 | O 75% |
| 80 | 253.8 | 7.61 | A | Raman and infrared | 29.4 | O 71% |
| 81 | 260.0 | 7.79 | A | Raman and infrared | 26.7 | O 92% |
| 82 | 262.0 | 7.86 | A | Raman and infrared | 30.2 | O 68%, Nb 15% |
| 83 | 267.8 | 8.03 | A | Raman and infrared | 18.0 | O 62%, Ta 25% |
| 84 | 271.8 | 8.15 | A | Raman and infrared | 15.9 | O 92% |
| 85 | 273.1 | 8.19 | A | Raman and infrared | 23.1 | O 29%, Ta 24%, Ru 21% |
| 86 | 277.8 | 8.33 | A | Raman and infrared | 23.1 | O 47%, Ru 17%, Ta 17% |
| 87 | 282.3 | 8.46 | A | Raman and infrared | 25.4 | O 43%, Nb 21% |
| 88 | 284.5 | 8.53 | A | Raman and infrared | 18.6 | Nb 37%, O 37% |
| 89 | 288.0 | 8.64 | A | Raman and infrared | 18.9 | Nb 38%, O 32% |
| 90 | 293.9 | 8.81 | A | Raman and infrared | 15.8 | O 44%, Ru 24%, Nb 18% |
| 91 | 294.2 | 8.82 | A | Raman and infrared | 20.1 | O 49%, Ru 22% |
| 92 | 297.9 | 8.93 | A | Raman and infrared | 18.3 | O 39%, Nb 36% |
| 93 | 302.6 | 9.07 | A | Raman and infrared | 19.1 | O 46%, Nb 36% |
| 94 | 308.1 | 9.24 | A | Raman and infrared | 26.0 | O 67%, Nb 18% |
| 95 | 309.1 | 9.27 | A | Raman and infrared | 26.6 | O 69% |
| 96 | 310.0 | 9.29 | A | Raman and infrared | 34.3 | O 88% |
| 97 | 312.0 | 9.35 | A | Raman and infrared | 29.7 | O 71% |
| 98 | 314.7 | 9.43 | A | Raman and infrared | 22.4 | O 53%, Ru 22%, Nb 21% |
| 99 | 317.5 | 9.52 | A | Raman and infrared | 21.8 | O 65%, Ru 21% |
| 100 | 320.6 | 9.61 | A | Raman and infrared | 10.4 | O 54%, Ru 33% |
| 101 | 322.2 | 9.66 | A | Raman and infrared | 26.7 | O 66%, Ru 24% |
| 102 | 324.3 | 9.72 | A | Raman and infrared | 26.0 | O 81% |
| 103 | 326.3 | 9.78 | A | Raman and infrared | 29.0 | O 91% |
| 104 | 330.8 | 9.92 | A | Raman and infrared | 22.1 | O 76%, Ru 18% |
| 105 | 332.4 | 9.96 | A | Raman and infrared | 28.5 | O 84% |
| 106 | 332.6 | 9.97 | A | Raman and infrared | 23.0 | O 98% |
| 107 | 334.4 | 10.03 | A | Raman and infrared | 17.7 | O 98% |
| 108 | 334.6 | 10.03 | A | Raman and infrared | 17.8 | O 93% |
| 109 | 335.0 | 10.04 | A | Raman and infrared | 10.0 | O 98% |
| 110 | 335.5 | 10.06 | A | Raman and infrared | 31.3 | O 89% |
| 111 | 336.4 | 10.09 | A | Raman and infrared | 23.2 | O 77%, Ru 18% |
| 112 | 338.1 | 10.14 | A | Raman and infrared | 14.8 | O 56%, Ru 34% |
| 113 | 348.9 | 10.46 | A | Raman and infrared | 20.4 | O 94% |
| 114 | 361.6 | 10.84 | A | Raman and infrared | 19.1 | O 91% |
| 115 | 368.9 | 11.06 | A | Raman and infrared | 20.4 | O 99% |
| 116 | 377.7 | 11.32 | A | Raman and infrared | 19.7 | O 97% |
| 117 | 380.2 | 11.40 | A | Raman and infrared | 25.0 | O 96% |
| 118 | 381.5 | 11.44 | A | Raman and infrared | 23.7 | O 92% |
| 119 | 388.1 | 11.64 | A | Raman and infrared | 25.3 | O 93% |
| 120 | 388.9 | 11.66 | A | Raman and infrared | 18.1 | O 90% |
| 121 | 390.8 | 11.72 | A | Raman and infrared | 29.5 | O 84% |
| 122 | 392.3 | 11.76 | A | Raman and infrared | 25.9 | O 89% |
| 123 | 393.5 | 11.80 | A | Raman and infrared | 22.1 | O 91% |
| 124 | 398.6 | 11.95 | A | Raman and infrared | 22.8 | O 88% |
| 125 | 403.5 | 12.10 | A | Raman and infrared | 27.7 | O 74%, Ru 17% |
| 126 | 403.7 | 12.10 | A | Raman and infrared | 21.9 | O 95% |
| 127 | 405.5 | 12.16 | A | Raman and infrared | 24.0 | O 69%, Ru 18% |
| 128 | 405.6 | 12.16 | A | Raman and infrared | 20.3 | O 93% |
| 129 | 414.1 | 12.41 | A | Raman and infrared | 25.6 | O 94% |
| 130 | 416.4 | 12.48 | A | Raman and infrared | 22.3 | O 89% |
| 131 | 430.0 | 12.89 | A | Raman and infrared | 25.2 | O 92% |
| 132 | 432.1 | 12.95 | A | Raman and infrared | 25.1 | O 93% |
| 133 | 438.4 | 13.14 | A | Raman and infrared | 23.1 | O 86% |
| 134 | 438.7 | 13.15 | A | Raman and infrared | 25.0 | O 89% |
| 135 | 441.6 | 13.24 | A | Raman and infrared | 27.4 | O 90% |
| 136 | 444.2 | 13.32 | A | Raman and infrared | 29.8 | O 83% |
| 137 | 444.7 | 13.33 | A | Raman and infrared | 26.2 | O 93% |
| 138 | 445.3 | 13.35 | A | Raman and infrared | 27.5 | O 87% |
| 139 | 448.5 | 13.45 | A | Raman and infrared | 25.7 | O 90% |
| 140 | 455.9 | 13.67 | A | Raman and infrared | 29.3 | O 73% |
| 141 | 459.5 | 13.77 | A | Raman and infrared | 34.4 | O 68%, Ru 16% |
| 142 | 464.7 | 13.93 | A | Raman and infrared | 27.3 | O 84% |
| 143 | 479.9 | 14.39 | A | Raman and infrared | 14.4 | O 95%; stretches Ru–O |
| 144 | 486.2 | 14.58 | A | Raman and infrared | 17.9 | O 96%; stretches Ru–O |
| 145 | 490.1 | 14.69 | A | Raman and infrared | 13.1 | O 98% |
| 146 | 503.9 | 15.11 | A | Raman and infrared | 13.0 | O 98% |
| 147 | 505.1 | 15.14 | A | Raman and infrared | 10.3 | O 97% |
| 148 | 508.2 | 15.23 | A | Raman and infrared | 8.5 | O 98%; stretches Ru–O |
| 149 | 511.0 | 15.32 | A | Raman and infrared | 15.7 | O 98%; stretches Ru–O and Ta–O |
| 150 | 518.0 | 15.53 | A | Raman and infrared | 17.3 | O 98%; stretches Ru–O |
| 151 | 518.9 | 15.56 | A | Raman and infrared | 13.6 | O 98% |
| 152 | 521.4 | 15.63 | A | Raman and infrared | 15.7 | O 98%; stretches Ta–O and Ru–O |
| 153 | 525.1 | 15.74 | A | Raman and infrared | 12.7 | O 98%; stretches Ru–O and Ta–O |
| 154 | 529.5 | 15.88 | A | Raman and infrared | 17.3 | O 99%; stretches Ta–O and Ru–O |
| 155 | 533.2 | 15.98 | A | Raman and infrared | 11.6 | O 99% |
| 156 | 539.1 | 16.16 | A | Raman and infrared | 7.5 | O 100%; stretches Ta–O |
| 157 | 545.0 | 16.34 | A | Raman and infrared | 13.7 | O 99%; stretches Ta–O and Ru–O |
| 158 | 545.9 | 16.37 | A | Raman and infrared | 19.6 | O 99%; stretches Ru–O |
| 159 | 548.3 | 16.44 | A | Raman and infrared | 17.6 | O 100%; stretches Ru–O and Ta–O |
| 160 | 550.1 | 16.49 | A | Raman and infrared | 15.1 | O 100%; stretches Ta–O and Ru–O |
| 161 | 557.9 | 16.73 | A | Raman and infrared | 17.3 | O 99%; stretches Ta–O and Ru–O |
| 162 | 560.8 | 16.81 | A | Raman and infrared | 15.7 | O 100%; stretches Ta–O |
| 163 | 572.5 | 17.16 | A | Raman and infrared | 12.9 | O 100%; stretches Ru–O and Ta–O |
| 164 | 579.3 | 17.37 | A | Raman and infrared | 8.6 | O 100%; stretches Ta–O and Ru–O |
| 165 | 581.4 | 17.43 | A | Raman and infrared | 8.9 | O 100%; stretches Ta–O |
| 166 | 589.3 | 17.67 | A | Raman and infrared | 7.5 | O 100%; stretches Ta–O |
| 167 | 785.0 | 23.53 | A | Raman and infrared | 8.3 | O 98%; stretches Ru–O |
| 168 | 792.9 | 23.77 | A | Raman and infrared | 16.0 | O 99%; stretches Ru–O |
| 169 | 805.6 | 24.15 | A | Raman and infrared | 16.2 | O 97%; stretches Ru–O and Ta–O |
| 170 | 836.2 | 25.07 | A | Raman and infrared | 15.7 | O 97%; stretches Ru–O and Ta–O |
| 171 | 844.1 | 25.31 | A | Raman and infrared | 15.1 | O 97%; stretches Ru–O |
| 172 | 849.5 | 25.47 | A | Raman and infrared | 18.0 | O 98%; stretches Ru–O and Ta–O |
| 173 | 860.5 | 25.80 | A | Raman and infrared | 17.0 | O 97%; stretches Ta–O and Ru–O |
| 174 | 868.5 | 26.04 | A | Raman and infrared | 15.4 | O 98% |
| 175 | 888.6 | 26.64 | A | Raman and infrared | 13.4 | O 97%; stretches Ta–O |
| 176 | 900.1 | 26.98 | A | Raman and infrared | 14.5 | O 98%; stretches Ta–O |
| 177 | 910.0 | 27.28 | A | Raman and infrared | 8.9 | O 99%; stretches Ta–O |

The eigenvectors of the lowest and highest modes follow, weighted by mass and of unit length, with one partner of any degenerate set:

| Atom | 63 cm⁻¹ (A) | 77 cm⁻¹ (A) | 78 cm⁻¹ (A) | 900 cm⁻¹ (A) | 910 cm⁻¹ (A) |
| --- | --- | --- | --- | --- | --- |
| O1 | -0.007 0.006 -0.016 | -0.003 0.026 0.007 | -0.009 0.001 0.012 | 0.000 0.307 0.135 | -0.002 0.293 0.128 |
| O2 | -0.007 0.002 -0.010 | -0.002 0.007 0.002 | 0.003 0.009 0.008 | 0.121 0.025 -0.056 | -0.150 -0.029 0.067 |
| O3 | 0.011 0.012 -0.024 | 0.008 0.027 0.009 | -0.020 0.002 0.018 | 0.180 -0.146 0.327 | -0.047 0.038 -0.086 |
| O4 | -0.011 0.015 -0.016 | 0.002 0.004 -0.007 | -0.009 0.005 -0.002 | -0.001 0.075 0.033 | 0.000 -0.013 -0.005 |
| O5 | 0.004 -0.001 0.002 | 0.009 0.004 -0.005 | -0.016 -0.011 0.011 | -0.195 -0.040 0.089 | -0.040 -0.009 0.018 |
| O6 | -0.017 0.012 -0.030 | 0.009 -0.011 -0.016 | -0.027 -0.011 0.010 | -0.036 0.028 -0.061 | 0.008 -0.006 0.015 |
| O7 | 0.002 -0.006 0.001 | 0.000 -0.001 -0.008 | -0.012 -0.002 0.003 | -0.001 0.060 0.027 | -0.002 -0.153 -0.069 |
| O8 | -0.005 0.003 -0.010 | 0.008 0.013 0.002 | -0.013 0.005 0.011 | 0.059 0.011 -0.027 | 0.013 0.002 -0.005 |
| O9 | -0.010 0.005 -0.012 | -0.002 0.018 0.008 | 0.006 0.007 0.007 | 0.039 -0.033 0.070 | -0.001 0.001 -0.002 |
| O10 | -0.005 0.004 -0.011 | 0.013 0.015 0.002 | 0.000 0.002 0.008 | 0.001 -0.198 -0.089 | 0.001 -0.037 -0.015 |
| O11 | -0.010 0.008 -0.019 | 0.004 -0.004 -0.007 | -0.017 -0.008 0.003 | -0.070 -0.013 0.031 | 0.002 0.000 -0.001 |
| O12 | -0.004 0.004 -0.016 | -0.004 0.020 0.010 | 0.011 0.008 0.003 | -0.090 0.072 -0.164 | -0.115 0.093 -0.208 |
| O13 | -0.010 0.016 -0.015 | -0.002 0.002 -0.002 | -0.013 -0.003 -0.001 | -0.001 0.068 0.030 | 0.001 -0.036 -0.015 |
| O14 | -0.006 0.004 -0.011 | -0.010 0.011 0.010 | 0.014 0.006 -0.006 | 0.060 0.011 -0.027 | 0.400 0.084 -0.186 |
| O15 | -0.004 0.012 -0.010 | -0.003 -0.013 -0.010 | 0.005 -0.004 -0.003 | -0.027 0.022 -0.049 | -0.007 0.005 -0.011 |
| O16 | -0.006 0.005 -0.012 | 0.009 0.015 0.004 | 0.000 0.004 0.010 | 0.000 -0.237 -0.106 | -0.001 0.141 0.061 |
| O17 | -0.008 0.006 -0.015 | 0.008 0.001 0.000 | -0.014 0.001 0.000 | -0.003 -0.001 0.002 | 0.016 0.002 -0.005 |
| O18 | -0.009 0.013 -0.013 | -0.006 -0.020 -0.008 | 0.009 -0.003 -0.013 | -0.031 0.026 -0.058 | 0.073 -0.060 0.136 |
| O19 | 0.002 -0.006 0.003 | 0.002 0.013 -0.004 | -0.018 0.000 0.006 | 0.000 0.059 0.028 | 0.000 0.020 0.009 |
| O20 | -0.008 0.011 -0.026 | 0.004 0.009 0.005 | -0.012 -0.001 0.010 | 0.231 0.046 -0.105 | -0.154 -0.030 0.070 |
| O21 | -0.007 -0.016 -0.018 | -0.004 -0.003 0.006 | 0.009 0.001 -0.001 | 0.052 -0.043 0.098 | -0.061 0.049 -0.110 |
| O22 | -0.007 0.005 -0.014 | 0.002 0.003 0.007 | -0.007 0.003 0.013 | 0.000 0.002 0.001 | 0.001 -0.014 -0.005 |
| O23 | -0.006 0.005 -0.015 | -0.005 0.015 0.005 | 0.002 -0.002 0.003 | -0.162 -0.035 0.074 | -0.257 -0.051 0.114 |
| O24 | -0.005 0.005 -0.010 | -0.005 0.025 0.016 | 0.015 0.013 -0.001 | 0.060 -0.050 0.110 | 0.130 -0.106 0.241 |
| O25 | -0.006 0.007 -0.014 | -0.004 0.026 0.014 | -0.004 0.005 0.013 | 0.000 0.053 0.024 | -0.003 -0.397 -0.179 |
| O26 | -0.008 0.011 -0.026 | 0.011 0.013 0.004 | -0.013 0.003 0.010 | 0.251 0.049 -0.114 | 0.022 0.004 -0.010 |
| O27 | -0.028 0.024 -0.052 | 0.010 -0.003 0.002 | -0.019 -0.003 0.013 | 0.066 -0.053 0.117 | -0.020 0.017 -0.035 |
| O28 | -0.013 0.004 -0.025 | 0.010 0.017 0.010 | -0.006 0.008 0.009 | 0.001 -0.119 -0.053 | 0.000 -0.003 -0.001 |
| O29 | -0.017 0.006 -0.014 | 0.000 0.002 0.002 | -0.013 -0.006 0.014 | -0.077 -0.014 0.034 | 0.035 0.007 -0.015 |
| O30 | -0.017 0.014 -0.028 | 0.010 -0.017 -0.013 | -0.025 -0.015 0.012 | -0.036 0.028 -0.064 | 0.014 -0.012 0.023 |
| O31 | -0.009 0.006 -0.018 | -0.001 -0.001 0.003 | -0.014 -0.003 0.015 | -0.001 0.081 0.035 | 0.000 -0.002 -0.002 |
| O32 | 0.005 -0.001 0.002 | 0.005 0.000 -0.005 | -0.016 -0.006 0.014 | -0.172 -0.035 0.078 | 0.137 0.030 -0.063 |
| O33 | -0.016 0.003 -0.015 | 0.010 0.019 0.002 | -0.023 -0.001 0.021 | -0.103 0.084 -0.186 | -0.015 0.012 -0.028 |
| O34 | -0.012 0.005 -0.024 | 0.003 0.000 0.011 | -0.003 0.000 0.007 | 0.000 -0.122 -0.055 | -0.002 0.169 0.075 |
| O35 | -0.017 0.006 -0.015 | 0.004 0.005 0.002 | -0.012 0.004 0.016 | -0.076 -0.015 0.033 | 0.010 0.002 -0.004 |
| O36 | -0.016 0.006 -0.014 | 0.010 0.021 0.007 | -0.022 0.000 0.024 | -0.091 0.073 -0.166 | 0.066 -0.053 0.122 |
| K1 | -0.027 -0.021 -0.003 | 0.001 -0.007 0.009 | -0.009 0.006 0.021 | -0.002 0.003 -0.006 | 0.000 0.008 0.000 |
| K2 | 0.019 -0.013 -0.011 | 0.037 -0.032 0.047 | -0.022 0.014 -0.018 | 0.007 -0.001 0.001 | 0.001 0.000 0.000 |
| K3 | -0.023 -0.018 0.005 | 0.006 -0.003 0.009 | 0.008 0.008 0.038 | -0.001 -0.003 -0.002 | -0.002 -0.006 0.002 |
| K4 | -0.019 0.016 0.009 | -0.024 0.012 -0.014 | 0.007 -0.011 0.004 | -0.003 0.002 -0.003 | 0.008 -0.007 0.004 |
| K5 | 0.012 -0.014 0.001 | -0.003 -0.009 -0.005 | -0.028 -0.003 -0.015 | -0.003 0.006 0.004 | 0.003 0.000 -0.003 |
| K6 | 0.002 -0.006 0.014 | -0.014 0.007 -0.035 | -0.001 -0.020 0.011 | 0.000 -0.004 0.005 | -0.004 0.003 0.004 |
| K7 | 0.015 0.030 -0.003 | 0.007 0.002 -0.014 | 0.004 -0.008 -0.011 | 0.003 -0.004 -0.002 | -0.007 -0.002 0.000 |
| K8 | -0.001 -0.002 0.014 | 0.001 -0.007 -0.015 | -0.013 -0.007 0.004 | 0.000 -0.005 -0.002 | 0.002 -0.002 -0.006 |
| K9 | 0.014 0.024 0.004 | 0.002 0.002 -0.023 | 0.004 0.006 -0.030 | 0.008 -0.002 0.003 | 0.006 0.002 0.003 |
| K10 | -0.019 0.014 0.006 | -0.017 0.008 -0.031 | 0.004 -0.007 0.013 | -0.008 0.007 -0.006 | -0.004 0.003 0.002 |
| K11 | 0.018 -0.010 0.001 | -0.001 -0.012 0.001 | -0.007 -0.018 0.007 | -0.006 0.002 0.005 | 0.001 -0.003 -0.003 |
| K12 | 0.024 -0.017 -0.019 | 0.022 -0.020 0.027 | -0.008 0.010 -0.008 | 0.004 0.001 0.004 | -0.004 0.004 -0.004 |
| Nb1 | -0.092 0.075 -0.146 | -0.101 -0.271 -0.102 | 0.177 -0.017 -0.227 | 0.013 0.017 -0.012 | 0.049 -0.004 0.001 |
| Nb2 | 0.251 -0.197 0.436 | 0.071 -0.247 -0.162 | -0.199 -0.132 0.034 | -0.030 0.004 0.005 | -0.002 -0.001 0.006 |
| Nb3 | 0.024 -0.020 0.035 | -0.069 0.159 0.143 | 0.225 0.107 -0.059 | 0.001 0.017 0.033 | 0.043 -0.033 0.016 |
| Nb4 | 0.251 -0.204 0.436 | 0.078 -0.226 -0.166 | -0.200 -0.128 0.037 | -0.026 0.007 0.007 | 0.017 -0.016 -0.015 |
| Ru1 | -0.073 0.053 -0.141 | -0.051 -0.189 -0.083 | 0.080 -0.022 -0.145 | 0.020 -0.026 0.002 | -0.013 0.015 -0.014 |
| Ru2 | 0.011 -0.012 0.021 | -0.033 0.102 0.092 | 0.125 0.069 -0.021 | -0.024 0.040 -0.008 | -0.024 0.022 -0.030 |
| Ru3 | 0.167 -0.133 0.323 | 0.052 -0.165 -0.123 | -0.157 -0.102 0.035 | 0.066 -0.016 -0.015 | -0.018 0.019 0.011 |
| Ru4 | -0.048 0.046 -0.113 | 0.065 0.120 0.034 | -0.134 -0.002 0.129 | 0.053 -0.034 0.035 | -0.014 0.007 -0.010 |
| Ta1 | -0.089 0.072 -0.160 | 0.133 0.312 0.090 | -0.241 0.009 0.245 | -0.016 0.024 -0.004 | -0.001 0.031 0.008 |
| Ta2 | 0.022 -0.023 0.073 | -0.131 0.253 0.220 | 0.366 0.165 -0.092 | 0.012 -0.037 -0.019 | -0.019 0.010 0.006 |
| Ta3 | -0.087 0.076 -0.155 | 0.113 0.272 0.089 | -0.237 0.013 0.244 | -0.015 -0.006 -0.018 | 0.009 -0.033 0.000 |
| Ta4 | -0.122 0.101 -0.213 | -0.162 -0.368 -0.134 | 0.287 -0.009 -0.332 | -0.021 0.004 0.008 | -0.029 -0.006 0.009 |

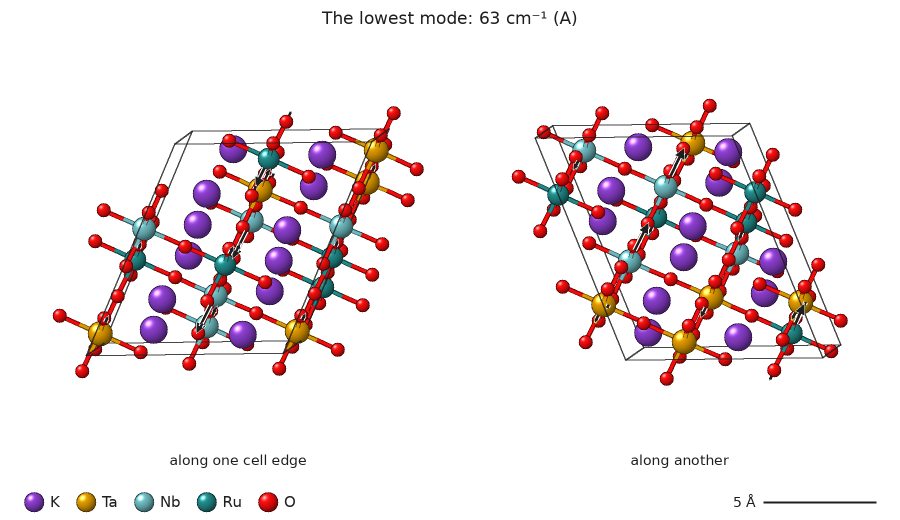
The lowest mode of ordering S67 (P1), at 63 cm⁻¹ (A). Its kinetic energy and motion: Nb 62%, Ru 20%, Ta 15%. The arrows give the atoms' displacements, much enlarged and seen along two edges of the cell. Those under 15% of the largest are left out.

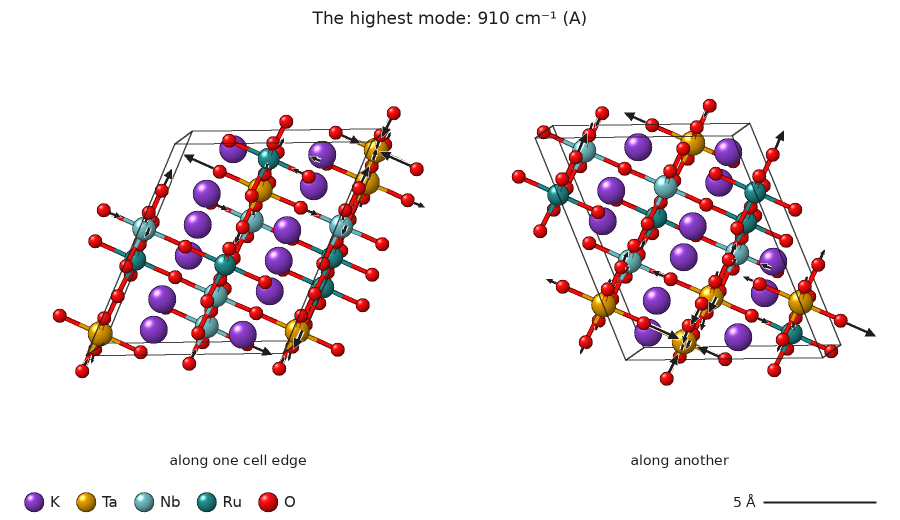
The highest mode of ordering S67 (P1), at 910 cm⁻¹ (A). Its kinetic energy and motion: O 99%; stretches Ta–O. The arrows give the atoms' displacements, much enlarged and seen along two edges of the cell. Those under 15% of the largest are left out.

#### Convergence and error bars

To test the settings, a mode was frozen in, by 0.03 Å for the atom that moves most, in both senses. The table has its normal coordinate Q in Å √amu, and the returned forces projected on it, in eV/(Å √amu). The frequency is 521.47 times the root of (F₋ − F₊)/2Q.

| Mode | k-mesh | Cutoff (eV) | Q | F₊ | F₋ | cm⁻¹ |
| --- | --- | --- | --- | --- | --- | --- |
| 115 cm⁻¹ (A) | 4×4×3 | 500 | 0.87337 | -0.045932 | 0.046625 | 120.04 |
| 115 cm⁻¹ (A) | 6×6×5 | 500 | 0.87337 | -0.045944 | 0.046635 | 120.05 |
| 115 cm⁻¹ (A) | 4×4×3 | 650 | 0.87337 | -0.045998 | 0.046659 | 120.10 |
| 910 cm⁻¹ (A) | 4×4×3 | 500 | 0.26713 | -0.817069 | 0.811633 | 910.48 |
| 910 cm⁻¹ (A) | 6×6×5 | 500 | 0.26713 | -0.817069 | 0.811630 | 910.48 |
| 910 cm⁻¹ (A) | 4×4×3 | 650 | 0.26713 | -0.817057 | 0.811477 | 910.43 |

So the mode at 115 cm⁻¹ (A) moves by 0.01 for the finer mesh, 0.06 for the higher cutoff, 4.72 for freezing the mode in place of single atoms and 0.20 for the noise in the force constants, which add in quadrature to ±4.8 cm⁻¹.

So the mode at 910 cm⁻¹ (A) moves by 0.00 for the finer mesh, 0.05 for the higher cutoff, 0.51 for freezing the mode in place of single atoms and 0.04 for the noise in the force constants, which add in quadrature to ±0.6 cm⁻¹.

The error bars are numerical, and rounded up. They leave out the functional's own error, which is usually the larger, and all effects of temperature.

#### Against the learned potential

The search for structures calculated the same modes in its learned interatomic potential, which is neither PET-MAD nor PET-OMat, and returned the frequencies in the last column.

| Place | DFT (cm⁻¹) | Potential (cm⁻¹) |
| --- | --- | --- |
| 1 | 63 | 49 |
| 2 | 77 | 54 |
| 3 | 78 | 66 |
| 4 | 79 | 70 |
| 5 | 82 | 77 |
| 6 | 115 | 91 |
| 7 | 118 | 106 |
| 8 | 125 | 119 |
| 9 | 128 | 124 |
| 10 | 132 | 128 |
| 11 | 135 | 133 |
| 12 | 141 | 140 |
| 13 | 147 | 145 |
| 14 | 151 | 150 |
| 15 | 152 | 152 |
| 16 | 155 | 153 |
| 17 | 156 | 156 |
| 18 | 158 | 159 |
| 19 | 163 | 161 |
| 20 | 164 | 163 |
| 21 | 164 | 164 |
| 22 | 165 | 165 |
| 23 | 167 | 165 |
| 24 | 168 | 167 |
| 25 | 168 | 168 |
| 26 | 168 | 168 |
| 27 | 170 | 169 |
| 28 | 171 | 170 |
| 29 | 171 | 171 |
| 30 | 172 | 173 |
| 31 | 173 | 174 |
| 32 | 174 | 174 |
| 33 | 174 | 175 |
| 34 | 175 | 176 |
| 35 | 176 | 176 |
| 36 | 176 | 177 |
| 37 | 177 | 178 |
| 38 | 178 | 179 |
| 39 | 179 | 181 |
| 40 | 182 | 182 |
| 41 | 188 | 185 |
| 42 | 190 | 188 |
| 43 | 195 | 190 |
| 44 | 197 | 195 |
| 45 | 199 | 196 |
| 46 | 200 | 198 |
| 47 | 201 | 200 |
| 48 | 202 | 200 |
| 49 | 203 | 202 |
| 50 | 205 | 204 |
| 51 | 205 | 205 |
| 52 | 206 | 206 |
| 53 | 206 | 206 |
| 54 | 207 | 207 |
| 55 | 208 | 208 |
| 56 | 208 | 208 |
| 57 | 209 | 209 |
| 58 | 211 | 210 |
| 59 | 212 | 212 |
| 60 | 212 | 214 |
| 61 | 214 | 216 |
| 62 | 215 | 217 |
| 63 | 216 | 219 |
| 64 | 220 | 220 |
| 65 | 225 | 222 |
| 66 | 226 | 225 |
| 67 | 227 | 226 |
| 68 | 229 | 226 |
| 69 | 232 | 229 |
| 70 | 232 | 231 |
| 71 | 234 | 233 |
| 72 | 237 | 236 |
| 73 | 239 | 240 |
| 74 | 240 | 241 |
| 75 | 242 | 243 |
| 76 | 246 | 246 |
| 77 | 248 | 248 |
| 78 | 252 | 249 |
| 79 | 253 | 254 |
| 80 | 254 | 256 |
| 81 | 260 | 257 |
| 82 | 262 | 260 |
| 83 | 268 | 264 |
| 84 | 272 | 271 |
| 85 | 273 | 275 |
| 86 | 278 | 277 |
| 87 | 282 | 279 |
| 88 | 284 | 281 |
| 89 | 288 | 285 |
| 90 | 294 | 287 |
| 91 | 294 | 292 |
| 92 | 298 | 295 |
| 93 | 303 | 297 |
| 94 | 308 | 305 |
| 95 | 309 | 310 |
| 96 | 310 | 314 |
| 97 | 312 | 316 |
| 98 | 315 | 317 |
| 99 | 318 | 321 |
| 100 | 321 | 327 |
| 101 | 322 | 328 |
| 102 | 324 | 331 |
| 103 | 326 | 335 |
| 104 | 331 | 335 |
| 105 | 332 | 336 |
| 106 | 333 | 337 |
| 107 | 334 | 338 |
| 108 | 335 | 340 |
| 109 | 335 | 341 |
| 110 | 335 | 343 |
| 111 | 336 | 343 |
| 112 | 338 | 346 |
| 113 | 349 | 351 |
| 114 | 362 | 371 |
| 115 | 369 | 375 |
| 116 | 378 | 382 |
| 117 | 380 | 385 |
| 118 | 382 | 387 |
| 119 | 388 | 389 |
| 120 | 389 | 395 |
| 121 | 391 | 395 |
| 122 | 392 | 398 |
| 123 | 394 | 402 |
| 124 | 399 | 403 |
| 125 | 404 | 407 |
| 126 | 404 | 408 |
| 127 | 406 | 413 |
| 128 | 406 | 414 |
| 129 | 414 | 419 |
| 130 | 416 | 421 |
| 131 | 430 | 433 |
| 132 | 432 | 437 |
| 133 | 438 | 438 |
| 134 | 439 | 439 |
| 135 | 442 | 445 |
| 136 | 444 | 447 |
| 137 | 445 | 448 |
| 138 | 445 | 450 |
| 139 | 449 | 455 |
| 140 | 456 | 460 |
| 141 | 459 | 464 |
| 142 | 465 | 469 |
| 143 | 480 | 493 |
| 144 | 486 | 501 |
| 145 | 490 | 504 |
| 146 | 504 | 508 |
| 147 | 505 | 509 |
| 148 | 508 | 514 |
| 149 | 511 | 519 |
| 150 | 518 | 525 |
| 151 | 519 | 527 |
| 152 | 521 | 530 |
| 153 | 525 | 534 |
| 154 | 530 | 536 |
| 155 | 533 | 540 |
| 156 | 539 | 542 |
| 157 | 545 | 547 |
| 158 | 546 | 549 |
| 159 | 548 | 551 |
| 160 | 550 | 559 |
| 161 | 558 | 569 |
| 162 | 561 | 573 |
| 163 | 572 | 577 |
| 164 | 579 | 581 |
| 165 | 581 | 584 |
| 166 | 589 | 587 |
| 167 | 785 | 694 |
| 168 | 793 | 721 |
| 169 | 806 | 771 |
| 170 | 836 | 840 |
| 171 | 844 | 850 |
| 172 | 849 | 861 |
| 173 | 861 | 869 |
| 174 | 868 | 882 |
| 175 | 889 | 899 |
| 176 | 900 | 909 |
| 177 | 910 | 920 |

Paired in order of frequency, the learned potential's 177 optical modes differ from DFT's by 11 cm⁻¹ in root mean square, and by 91 at most. Above 100 cm⁻¹ the potential is 0.4% higher at the median. Its lowest is 49 cm⁻¹ and its highest 920. Each method is on its own relaxed cell.

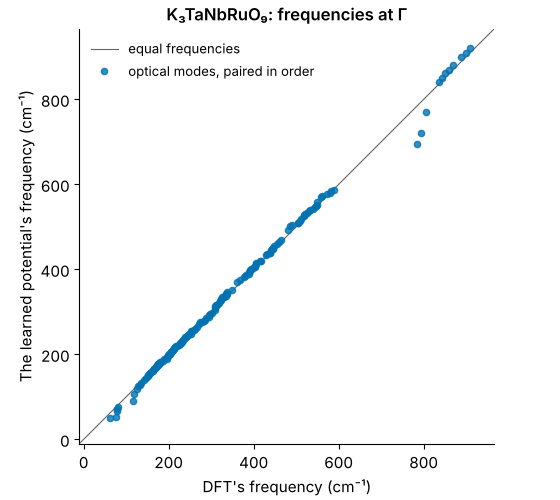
The optical frequencies at Γ of ordering S67 (P1), in the learned potential against DFT, paired in order of frequency and not by symmetry. An imaginary frequency is drawn as negative.

### Ordering F1-11 (P1)

#### The relaxed cell

A calculation with spin can converge on a state that isn't the lowest. With a U, here 3.45 eV on Ru, several fillings of a partly filled shell can each be self-consistent too. So a single point in r²SCAN+rVV10+U came before the relaxation, on a coarse k-mesh and with scf.lower_state_search set to standard. At that setting our DFT code can try other magnetic orders of the same cell and keep a lower one. It doesn't always try any, and no setting proves that a state is the lowest.

That run ended at an energy of -90425.9521 eV, with a net moment of 3.00 μB in its cell. It left the order that it started from, going from parallel moments on 3 Ru to opposed moments (2 Ru up, 1 Ru down). The relaxed cell has a net moment of 3.00 μB, with opposed moments (2 Ru up, 1 Ru down). The sizes of its atoms' moments differ from the single point's by up to 0.16 μB. The table has each atom that was given a starting moment or ended either run with at least 0.3 μB. These moments needn't add up to the cell's.

| Atom | Start (μB) | After the single point (μB) | Relaxed (μB) |
|---|---:|---:|---:|
| O1 | 0.03 | -0.07 | -0.08 |
| O2 | 0.03 | 0.19 | 0.13 |
| O3 | 0.03 | 0.00 | 0.00 |
| O4 | 0.03 | 0.09 | 0.10 |
| O5 | 0.03 | 0.00 | 0.00 |
| O6 | 0.03 | 0.00 | 0.00 |
| O7 | 0.03 | 0.10 | 0.10 |
| O8 | 0.03 | -0.16 | -0.01 |
| O9 | 0.03 | 0.16 | 0.10 |
| O10 | 0.03 | 0.00 | 0.00 |
| O11 | 0.03 | 0.13 | 0.11 |
| O12 | 0.03 | 0.06 | 0.10 |
| O13 | 0.03 | -0.09 | -0.08 |
| O14 | 0.03 | -0.06 | -0.09 |
| O15 | 0.03 | -0.14 | -0.10 |
| O16 | 0.03 | 0.10 | 0.10 |
| O17 | 0.03 | 0.05 | 0.08 |
| O18 | 0.03 | 0.18 | 0.02 |
| O19 | 0.03 | 0.00 | 0.00 |
| O20 | 0.03 | 0.00 | 0.01 |
| O21 | 0.03 | 0.08 | 0.10 |
| O22 | 0.03 | 0.09 | 0.10 |
| O23 | 0.03 | 0.00 | 0.00 |
| O24 | 0.03 | 0.01 | 0.01 |
| O25 | 0.03 | 0.00 | 0.01 |
| O26 | 0.03 | 0.01 | 0.01 |
| O27 | 0.03 | 0.00 | 0.01 |
| Ru1 | 1.85 | 1.47 | 1.53 |
| Ru2 | 1.85 | -1.46 | -1.51 |
| Ru3 | 1.85 | 1.50 | 1.54 |

Frequencies are curvatures of the energy at its minimum, and a low one moves a lot with a small error in the structure. So the cell and the atoms were relaxed again with the settings that give the forces: r²SCAN+rVV10 with a Hubbard U of 3.45 eV on Ru in our DFT code, with projector-augmented waves up to 500 eV and a mesh of 4×4×4 k-points through Γ. All the runs here are without spin–orbit coupling. Our DFT code's steps follow, between which the energy can also shift slightly as the basis follows the cell. The aim was forces under 0.004 eV/Å and stresses under 0.01 GPa.

| Step | Energy above the lowest (meV/atom) | Largest force component (eV/Å) | Pressure (GPa) |
| --- | --- | --- | --- |
| 1 | 2.135 | 0.8156 | -0.294 |
| 2 | 1.311 | 0.4003 | -0.005 |
| 3 | 0.794 | 0.2106 | 0.130 |
| 4 | 0.712 | 0.3991 | -0.089 |
| 5 | 0.079 | 0.1406 | 0.018 |
| 6 | 0.003 | 0.0199 | 0.010 |
| 7 | 0.000 | 0.0044 | -0.001 |
| 8 | 0.000 | 0.0012 | 0.000 |
| 9 | 0.035 | 0.0011 | 0.001 |

The volume went from 12.383 to 12.312 Å³ per atom. The total energy at rest is -2009.4679 eV per atom, which compares only with runs of the same build and settings and the same U. The space group is P1 and the point group 1. The gap on this mesh is 1.41 eV. The primitive cell that it returned, averaged over that symmetry, has these vectors, as rows in Å. They fix the Cartesian axes x, y and z of every tensor below:

```
 8.8284   0.0020  -0.0146
 3.5286   8.0940  -0.0088
 3.5438   2.3158   7.7475
```

| Atom | Fractional coordinates in the primitive cell | Moment (μB) |
| --- | --- | --- |
| O1 | 0.94434 0.11112 0.28048 | -0.08 |
| O2 | 0.83503 0.82722 0.33605 | 0.13 |
| O3 | 0.66455 0.16654 0.17010 | 0.00 |
| O4 | 0.05722 0.89020 0.72434 | 0.10 |
| O5 | 0.94488 0.60922 0.78233 | 0.00 |
| O6 | 0.77865 0.94282 0.61551 | 0.00 |
| O7 | 0.16282 0.66851 0.17017 | 0.10 |
| O8 | 0.05420 0.38903 0.22610 | -0.01 |
| O9 | 0.88851 0.72115 0.06234 | 0.10 |
| O10 | 0.27809 0.44480 0.61373 | 0.00 |
| O11 | 0.16688 0.16493 0.66905 | 0.11 |
| O12 | 0.99943 0.49976 0.50340 | 0.10 |
| O13 | 0.38435 0.22390 0.05976 | -0.08 |
| O14 | 0.27358 0.95087 0.11454 | -0.09 |
| O15 | 0.11024 0.27658 0.95157 | -0.10 |
| O16 | 0.49788 0.99983 0.50354 | 0.10 |
| O17 | 0.38654 0.72590 0.55777 | 0.08 |
| O18 | 0.22045 0.05682 0.39188 | 0.02 |
| O19 | 0.60887 0.78003 0.94724 | 0.00 |
| O20 | 0.49635 0.50408 0.00234 | 0.01 |
| O21 | 0.33008 0.83813 0.83110 | 0.10 |
| O22 | 0.72366 0.55648 0.39044 | 0.10 |
| O23 | 0.61104 0.27733 0.44658 | 0.00 |
| O24 | 0.44196 0.61453 0.27807 | 0.01 |
| O25 | 0.83082 0.33342 0.83800 | 0.01 |
| O26 | 0.72060 0.05678 0.89218 | 0.01 |
| O27 | 0.55452 0.39033 0.72429 | 0.01 |
| K1 | 0.99922 -0.00001 0.00429 | 0.00 |
| K2 | 0.10931 0.78109 0.44652 | 0.00 |
| K3 | 0.21842 0.55713 0.89418 | 0.00 |
| K4 | 0.32841 0.33349 0.33707 | 0.00 |
| K5 | 0.44121 0.11240 0.78099 | 0.00 |
| K6 | 0.55256 0.89079 0.22739 | 0.00 |
| K7 | 0.66523 0.66975 0.66704 | 0.00 |
| K8 | 0.77896 0.44504 0.11614 | 0.00 |
| K9 | 0.89093 0.22338 0.55520 | 0.00 |
| Nb1 | 0.72055 0.05704 0.39263 | 0.00 |
| Nb2 | 0.83381 0.83415 0.83825 | 0.00 |
| Nb3 | 0.49811 0.50565 0.50264 | 0.00 |
| Ru1 | 0.94404 0.61068 0.28107 | 1.53 |
| Ru2 | 0.16366 0.16913 0.17172 | -1.51 |
| Ru3 | 0.27550 0.94782 0.61181 | 1.54 |
| Ta1 | 0.05389 0.38871 0.72532 | 0.00 |
| Ta2 | 0.38426 0.72688 0.05736 | 0.00 |
| Ta3 | 0.60641 0.27954 0.94888 | 0.00 |

The spins are collinear and not all parallel, with 3.0 μB in the cell: opposed moments (2 Ru up, 1 Ru down), reached from a parallel start; the magnetic calculations found this polymorph's lowest order in another arrangement of its atoms, so it isn't used here.

The U is the same as in the magnetic calculations, where it is calculated by linear response. A U belongs to its program's projectors, so this one is our DFT code's alone.

The tensors are averaged over the crystal's symmetry without its spins, which this order may break slightly.

#### Displaced cells and force constants

Each atom that symmetry doesn't relate to an earlier one was moved by 0.015 Å, in as many directions as its site's symmetry needs, and in both senses unless symmetry turns one into the other. That takes 270 cells, where there would be 270 without symmetry. Our DFT code returned these energies in eV (at zero smearing) and forces along x, y and z in eV/Å, with the shifts in Å:

```
at rest; energy -90426.054816
O1 -0.00037 0.00006 0.00029
O2 -0.00023 0.00063 0.00087
O3 0.00030 -0.00032 0.00096
O4 -0.00039 0.00008 -0.00028
O5 0.00000 -0.00045 -0.00016
O6 -0.00007 0.00019 -0.00075
O7 0.00098 -0.00024 -0.00013
O8 -0.00022 -0.00018 0.00013
O9 -0.00009 -0.00027 -0.00033
O10 -0.00098 -0.00031 0.00053
O11 0.00015 0.00058 -0.00040
O12 0.00060 0.00023 0.00002
O13 0.00036 0.00033 0.00013
O14 -0.00011 -0.00104 -0.00001
O15 -0.00035 0.00043 -0.00018
O16 0.00061 0.00003 -0.00026
O17 -0.00025 0.00060 -0.00006
O18 -0.00033 -0.00027 -0.00038
O19 -0.00068 -0.00043 0.00052
O20 -0.00057 0.00115 -0.00001
O21 0.00040 0.00004 0.00089
O22 0.00009 -0.00072 -0.00016
O23 -0.00004 -0.00096 -0.00024
O24 -0.00041 0.00057 -0.00082
O25 0.00058 -0.00033 0.00007
O26 0.00019 0.00030 -0.00067
O27 0.00014 -0.00048 -0.00009
K1 -0.00006 0.00011 -0.00002
K2 -0.00013 0.00017 0.00003
K3 -0.00027 0.00033 0.00012
K4 0.00004 0.00028 0.00005
K5 0.00041 -0.00008 -0.00030
K6 -0.00006 0.00007 0.00014
K7 -0.00008 0.00027 -0.00018
K8 0.00040 0.00033 -0.00008
K9 -0.00019 -0.00019 0.00000
Nb1 -0.00002 0.00058 -0.00028
Nb2 -0.00019 -0.00003 0.00035
Nb3 -0.00001 -0.00002 -0.00008
Ru1 0.00039 -0.00070 -0.00006
Ru2 0.00034 -0.00028 -0.00005
Ru3 0.00006 -0.00006 0.00066
Ta1 -0.00002 0.00029 0.00035
Ta2 0.00051 -0.00006 0.00022
Ta3 -0.00045 -0.00023 -0.00035

O1 moved by 0.01500 0.00000 -0.00002; energy -90426.052763
O1 -0.27335 -0.01511 0.08441
O2 0.01089 0.05547 0.00552
O3 0.05120 -0.00852 0.03966
O4 -0.00069 0.00051 -0.00038
O5 -0.00079 0.00500 -0.00103
O6 -0.01037 0.01014 -0.03962
O7 -0.00308 0.00099 0.00214
O8 0.00835 0.03950 0.00342
O9 -0.00290 0.00320 -0.00386
O10 0.00717 -0.00210 -0.00622
O11 0.00145 -0.00112 -0.00088
O12 -0.00104 0.00319 -0.00164
O13 0.05414 0.00602 -0.02515
O14 0.01033 -0.02961 -0.01325
O15 -0.00822 0.00604 -0.02382
O16 0.07160 0.00819 -0.03252
O17 0.00164 -0.00476 -0.00078
O18 0.03649 -0.00668 0.02897
O19 0.00775 -0.00167 -0.00635
O20 0.00246 -0.00214 0.00002
O21 0.00138 -0.00099 0.00084
O22 -0.00585 0.00022 0.00272
O23 0.01503 -0.04709 -0.02000
O24 0.00328 -0.00379 0.00331
O25 0.00200 -0.00038 0.00035
O26 0.00213 -0.00290 -0.00179
O27 0.00063 -0.00184 -0.00381
K1 0.00501 -0.00011 -0.00176
K2 0.00528 -0.00228 -0.00035
K3 -0.00037 -0.00140 0.00186
K4 -0.00451 0.00079 -0.00126
K5 -0.00103 0.00161 0.00442
K6 -0.00389 0.00038 -0.00083
K7 -0.00068 -0.00132 0.00113
K8 0.00536 0.00118 -0.00247
K9 0.00597 0.00173 0.00051
Nb1 0.00357 -0.01142 0.00773
Nb2 0.00973 -0.00607 0.02140
Nb3 -0.00161 0.02919 0.00698
Ru1 0.00983 -0.04541 -0.01177
Ru2 0.05320 -0.00332 -0.01398
Ru3 -0.02981 0.00438 -0.00758
Ta1 0.00501 -0.00543 0.01609
Ta2 -0.00418 0.02099 0.00424
Ta3 -0.03850 0.00674 -0.01464

O1 moved by -0.01500 0.00000 0.00002; energy -90426.052774
O1 0.27272 0.01488 -0.08382
O2 -0.01112 -0.05443 -0.00386
O3 -0.05125 0.00804 -0.03847
O4 -0.00040 -0.00036 -0.00004
O5 0.00077 -0.00589 0.00072
O6 0.01069 -0.00970 0.03778
O7 0.00506 -0.00142 -0.00239
O8 -0.00898 -0.03935 -0.00302
O9 0.00269 -0.00372 0.00316
O10 -0.00920 0.00152 0.00728
O11 -0.00120 0.00242 0.00015
O12 0.00224 -0.00272 0.00167
O13 -0.05247 -0.00523 0.02492
O14 -0.01069 0.02706 0.01312
O15 0.00705 -0.00517 0.02351
O16 -0.07149 -0.00825 0.03246
O17 -0.00218 0.00588 0.00065
O18 -0.03649 0.00599 -0.02900
O19 -0.00903 0.00078 0.00734
O20 -0.00353 0.00449 -0.00004
O21 -0.00055 0.00105 0.00110
O22 0.00603 -0.00168 -0.00306
O23 -0.01485 0.04576 0.01964
O24 -0.00410 0.00492 -0.00495
O25 -0.00069 -0.00028 -0.00027
O26 -0.00170 0.00338 0.00038
O27 -0.00035 0.00087 0.00351
K1 -0.00523 0.00014 0.00147
K2 -0.00540 0.00230 0.00056
K3 -0.00014 0.00205 -0.00162
K4 0.00459 -0.00026 0.00134
K5 0.00184 -0.00175 -0.00501
K6 0.00377 -0.00021 0.00111
K7 0.00049 0.00186 -0.00149
K8 -0.00466 -0.00024 0.00217
K9 -0.00623 -0.00189 -0.00024
Nb1 -0.01477 0.01117 -0.00235
Nb2 -0.00993 0.00605 -0.02048
Nb3 0.00161 -0.02923 -0.00705
Ru1 -0.00902 0.04386 0.01163
Ru2 -0.04162 0.00421 0.00795
Ru3 0.03031 -0.00445 0.00853
Ta1 -0.00500 0.00587 -0.01546
Ta2 0.00514 -0.02108 -0.00390
Ta3 0.03723 -0.00725 0.01438

O1 moved by 0.00599 0.01375 -0.00001; energy -90426.053736
O1 -0.12320 -0.10320 0.04058
O2 0.01827 0.04653 0.00141
O3 0.02059 -0.00781 0.01833
O4 -0.00068 -0.00009 -0.00025
O5 -0.00024 0.00372 -0.00141
O6 -0.00298 0.00274 -0.02567
O7 0.00037 0.00285 0.00085
O8 0.01763 0.03336 -0.00126
O9 -0.00109 0.00295 -0.00264
O10 0.00089 0.00070 -0.00240
O11 0.00079 -0.00138 -0.00051
O12 0.00018 0.00316 -0.00132
O13 0.02657 -0.00292 -0.01219
O14 -0.00898 -0.00565 0.00382
O15 -0.00184 0.00113 -0.01654
O16 0.03504 0.00387 -0.01588
O17 0.00011 0.00026 -0.00019
O18 0.01354 -0.00615 0.01299
O19 0.00168 0.00078 -0.00267
O20 0.00018 0.00135 0.00021
O21 0.00099 -0.00001 0.00172
O22 0.00038 0.00254 0.00026
O23 -0.00772 -0.01070 0.00170
O24 -0.00037 0.00062 -0.00040
O25 0.00148 -0.00087 -0.00002
O26 0.00117 -0.00277 -0.00124
O27 0.00036 -0.00055 -0.00131
K1 0.00271 0.00277 0.00022
K2 0.00151 0.00317 -0.00171
K3 -0.00052 -0.00099 0.00136
K4 -0.00185 0.00046 -0.00060
K5 -0.00005 0.00143 0.00109
K6 -0.00163 0.00028 -0.00036
K7 -0.00062 -0.00093 0.00088
K8 0.00160 0.00438 -0.00213
K9 0.00296 0.00361 0.00163
Nb1 -0.00007 0.01974 0.00206
Nb2 0.00587 -0.00353 0.01332
Nb3 -0.00003 0.00251 0.00223
Ru1 0.00255 -0.03981 -0.00813
Ru2 0.02269 0.03788 -0.00708
Ru3 -0.01373 0.00301 -0.00333
Ta1 0.00340 -0.00299 0.01036
Ta2 -0.00032 0.00038 0.00073
Ta3 -0.01760 0.00416 -0.00649

O1 moved by -0.00599 -0.01375 0.00001; energy -90426.053740
O1 0.12225 0.10334 -0.03994
O2 -0.01916 -0.04579 0.00043
O3 -0.01982 0.00727 -0.01638
O4 -0.00014 0.00025 -0.00030
O5 0.00022 -0.00462 0.00108
O6 0.00291 -0.00224 0.02404
O7 0.00175 -0.00327 -0.00117
O8 -0.01751 -0.03284 0.00143
O9 0.00085 -0.00345 0.00189
O10 -0.00279 -0.00136 0.00342
O11 -0.00047 0.00252 -0.00029
O12 0.00106 -0.00271 0.00143
O13 -0.02554 0.00358 0.01231
O14 0.00870 0.00364 -0.00378
O15 0.00102 -0.00032 0.01611
O16 -0.03387 -0.00394 0.01537
O17 -0.00062 0.00092 0.00007
O18 -0.01425 0.00553 -0.01365
O19 -0.00304 -0.00162 0.00369
O20 -0.00129 0.00091 -0.00024
O21 -0.00017 0.00009 0.00007
O22 -0.00044 -0.00403 -0.00047
O23 0.00788 0.00829 -0.00240
O24 -0.00044 0.00049 -0.00121
O25 -0.00034 0.00020 0.00018
O26 -0.00081 0.00340 -0.00010
O27 -0.00008 -0.00043 0.00112
K1 -0.00294 -0.00273 -0.00056
K2 -0.00163 -0.00314 0.00197
K3 -0.00001 0.00166 -0.00110
K4 0.00189 0.00012 0.00069
K5 0.00086 -0.00159 -0.00168
K6 0.00152 -0.00016 0.00063
K7 0.00047 0.00145 -0.00124
K8 -0.00089 -0.00339 0.00175
K9 -0.00317 -0.00378 -0.00132
Nb1 -0.00260 -0.01832 -0.00120
Nb2 -0.00615 0.00342 -0.01244
Nb3 0.00013 -0.00222 -0.00240
Ru1 -0.00168 0.03829 0.00796
Ru2 -0.01988 -0.03874 0.00582
Ru3 0.01383 -0.00314 0.00468
Ta1 -0.00349 0.00358 -0.00971
Ta2 0.00123 -0.00056 -0.00026
Ta3 0.01664 -0.00456 0.00570

O1 moved by 0.00602 0.00393 0.01316; energy -90426.054041
O1 -0.04017 -0.02740 -0.09132
O2 0.00493 0.01069 -0.00327
O3 0.02182 -0.00311 0.00533
O4 0.00070 0.00011 0.00140
O5 0.00013 -0.00282 0.00083
O6 -0.00750 -0.00633 0.02016
O7 0.00126 0.00098 -0.00070
O8 0.00501 0.00666 -0.00435
O9 0.00084 -0.00005 0.00141
O10 -0.00332 -0.00059 0.00347
O11 0.00077 0.00261 0.00165
O12 0.00114 0.00068 0.00089
O13 0.00069 -0.00136 -0.00525
O14 -0.00882 0.00493 0.00223
O15 -0.00884 -0.00477 0.01654
O16 0.00233 0.00016 -0.00077
O17 0.00009 0.00001 0.00016
O18 0.01725 -0.00197 0.00155
O19 -0.00361 -0.00071 0.00378
O20 -0.00031 0.00012 0.00042
O21 0.00088 0.00015 0.00338
O22 0.00151 0.00063 -0.00124
O23 -0.00952 0.00658 0.00163
O24 -0.00071 0.00082 -0.00175
O25 0.00117 -0.00050 0.00255
O26 0.00095 0.00270 0.00175
O27 0.00099 -0.00039 0.00245
K1 0.00179 0.00189 0.00350
K2 0.00097 -0.00042 0.00264
K3 -0.00008 0.00075 -0.00005
K4 -0.00049 0.00030 0.00073
K5 0.00127 -0.00072 -0.00139
K6 -0.00059 -0.00014 0.00069
K7 0.00015 0.00072 -0.00025
K8 0.00150 0.00043 0.00200
K9 0.00128 0.00212 0.00434
Nb1 0.01016 0.00667 0.02700
Nb2 -0.00373 0.00214 -0.01193
Nb3 0.00076 -0.00396 -0.00114
Ru1 -0.00081 -0.00866 -0.00067
Ru2 0.01817 0.01139 0.03742
Ru3 -0.00321 0.00028 -0.00459
Ta1 -0.00248 0.00210 -0.00970
Ta2 0.00221 -0.00359 -0.00153
Ta3 -0.00657 0.00086 -0.01002

O1 moved by -0.00602 -0.00393 -0.01316; energy -90426.054038
O1 0.03962 0.02755 0.09181
O2 -0.00535 -0.00923 0.00507
O3 -0.02136 0.00248 -0.00324
O4 -0.00154 0.00003 -0.00196
O5 -0.00014 0.00193 -0.00115
O6 0.00712 0.00667 -0.02169
O7 0.00071 -0.00146 0.00045
O8 -0.00546 -0.00695 0.00455
O9 -0.00104 -0.00049 -0.00207
O10 0.00140 -0.00005 -0.00246
O11 -0.00044 -0.00146 -0.00246
O12 0.00006 -0.00021 -0.00088
O13 0.00004 0.00202 0.00552
O14 0.00867 -0.00705 -0.00220
O15 0.00833 0.00579 -0.01725
O16 -0.00078 -0.00009 0.00010
O17 -0.00059 0.00116 -0.00028
O18 -0.01750 0.00135 -0.00221
O19 0.00224 -0.00014 -0.00275
O20 -0.00083 0.00213 -0.00044
O21 -0.00005 -0.00008 -0.00159
O22 -0.00135 -0.00206 0.00092
O23 0.00945 -0.00870 -0.00221
O24 -0.00010 0.00030 0.00012
O25 -0.00008 -0.00014 -0.00234
O26 -0.00061 -0.00206 -0.00306
O27 -0.00071 -0.00059 -0.00259
K1 -0.00212 -0.00209 -0.00411
K2 -0.00120 0.00071 -0.00259
K3 -0.00046 -0.00007 0.00029
K4 0.00055 0.00027 -0.00062
K5 -0.00047 0.00057 0.00079
K6 0.00047 0.00026 -0.00042
K7 -0.00030 -0.00020 -0.00010
K8 -0.00068 0.00028 -0.00217
K9 -0.00141 -0.00207 -0.00379
Nb1 -0.00999 -0.00549 -0.02766
Nb2 0.00347 -0.00220 0.01269
Nb3 -0.00080 0.00405 0.00101
Ru1 0.00162 0.00713 0.00053
Ru2 -0.01864 -0.01206 -0.03704
Ru3 0.00317 -0.00034 0.00590
Ta1 0.00247 -0.00159 0.01050
Ta2 -0.00122 0.00351 0.00196
Ta3 0.00580 -0.00132 0.00912

O2 moved by 0.01500 0.00000 -0.00002; energy -90426.054059
O1 0.01057 0.01576 -0.00352
O2 -0.10068 0.00144 0.00223
O3 0.00061 -0.00922 0.00672
O4 0.00156 0.00046 -0.00055
O5 0.00006 0.00054 0.00153
O6 0.00027 0.00600 0.00863
O7 0.01184 -0.01541 -0.01137
O8 -0.00603 0.00175 0.00035
O9 -0.00033 0.00662 0.00861
O10 0.00112 -0.00062 0.00010
O11 0.00150 -0.00293 -0.00149
O12 0.00073 -0.00916 0.00545
O13 0.00250 -0.00003 -0.00036
O14 0.00147 -0.00099 -0.00067
O15 -0.00018 0.00061 -0.00092
O16 0.01331 -0.01169 -0.01100
O17 0.00206 0.00042 -0.00073
O18 0.00198 -0.00055 0.00087
O19 0.00055 -0.00040 0.00062
O20 0.00111 -0.00236 -0.00127
O21 0.00061 0.00000 -0.00128
O22 0.00991 0.01711 -0.00293
O23 0.00146 0.00165 -0.00005
O24 0.00232 0.00014 0.00048
O25 -0.00025 -0.00033 0.00057
O26 0.00023 0.00119 0.00098
O27 0.00043 -0.00032 -0.00068
K1 0.00230 0.00024 -0.00070
K2 0.00466 0.00014 0.00098
K3 -0.00015 0.00047 0.00058
K4 -0.00065 0.00151 -0.00022
K5 0.00049 0.00005 0.00005
K6 0.00354 -0.00034 0.00062
K7 0.00249 0.00045 -0.00152
K8 0.00068 -0.00034 -0.00033
K9 0.00001 -0.00084 -0.00026
Nb1 0.02318 -0.00207 0.00014
Nb2 -0.00371 -0.00035 -0.00845
Nb3 -0.00925 -0.00188 0.00296
Ru1 0.04647 -0.00136 -0.00079
Ru2 -0.00657 -0.00180 0.00261
Ru3 -0.00926 0.00064 0.00499
Ta1 -0.00147 0.00258 -0.00283
Ta2 -0.00930 0.00105 0.00554
Ta3 -0.00223 0.00216 -0.00366

O2 moved by -0.01500 0.00000 0.00002; energy -90426.054067
O1 -0.01143 -0.01549 0.00415
O2 0.10014 -0.00073 -0.00059
O3 0.00009 0.00851 -0.00466
O4 -0.00234 -0.00028 0.00000
O5 -0.00008 -0.00143 -0.00184
O6 -0.00054 -0.00563 -0.01030
O7 -0.00966 0.01462 0.01083
O8 0.00558 -0.00207 -0.00007
O9 0.00020 -0.00717 -0.00935
O10 -0.00308 -0.00004 0.00096
O11 -0.00120 0.00410 0.00070
O12 0.00043 0.00956 -0.00536
O13 -0.00179 0.00072 0.00062
O14 -0.00172 -0.00106 0.00064
O15 -0.00051 0.00026 0.00057
O16 -0.01199 0.01189 0.01049
O17 -0.00254 0.00080 0.00064
O18 -0.00265 0.00005 -0.00163
O19 -0.00190 -0.00046 0.00039
O20 -0.00222 0.00459 0.00124
O21 0.00019 0.00009 0.00303
O22 -0.00996 -0.01896 0.00271
O23 -0.00154 -0.00381 -0.00047
O24 -0.00313 0.00096 -0.00211
O25 0.00141 -0.00034 -0.00042
O26 0.00014 -0.00058 -0.00232
O27 -0.00013 -0.00066 0.00052
K1 -0.00242 -0.00002 0.00062
K2 -0.00422 0.00014 -0.00069
K3 -0.00038 0.00020 -0.00035
K4 0.00072 -0.00094 0.00031
K5 0.00032 -0.00020 -0.00064
K6 -0.00432 0.00051 -0.00057
K7 -0.00263 0.00005 0.00122
K8 0.00013 0.00102 0.00015
K9 -0.00039 0.00046 0.00027
Nb1 -0.02322 0.00315 -0.00071
Nb2 0.00340 0.00026 0.00927
Nb3 0.00930 0.00203 -0.00318
Ru1 -0.04570 0.00138 0.00100
Ru2 0.00736 0.00110 -0.00276
Ru3 0.00936 -0.00083 -0.00368
Ta1 0.00142 -0.00200 0.00349
Ta2 0.01022 -0.00117 -0.00500
Ta3 0.00128 -0.00258 0.00287

O2 moved by 0.00599 0.01375 -0.00001; energy -90426.052885
O1 0.05487 0.03070 -0.02131
O2 -0.03956 -0.26348 -0.03875
O3 -0.02151 0.02579 -0.03365
O4 -0.00233 -0.00158 0.00369
O5 0.00122 -0.00583 0.00214
O6 0.02217 0.00618 0.04829
O7 -0.02322 0.00030 0.01315
O8 -0.00024 0.06814 0.01507
O9 0.01692 0.00247 0.03878
O10 -0.00395 0.00161 0.00097
O11 -0.00244 0.01099 0.00020
O12 -0.01502 0.01794 -0.02545
O13 -0.00497 0.00183 0.00113
O14 0.00015 0.00389 0.00103
O15 0.00056 0.00275 -0.00131
O16 -0.03556 0.00495 0.01930
O17 0.00075 -0.00154 -0.00084
O18 -0.00287 0.00275 -0.00592
O19 -0.00384 -0.00196 0.00543
O20 -0.00422 0.01250 0.00102
O21 0.00088 -0.00083 0.00607
O22 0.04111 0.02423 -0.01564
O23 0.00344 0.07141 0.01353
O24 -0.00180 0.00317 -0.00376
O25 0.00456 0.00204 -0.00508
O26 0.00083 -0.00405 0.00133
O27 -0.00059 0.00278 -0.00397
K1 -0.00056 0.00498 0.00183
K2 -0.00080 0.00550 0.00076
K3 0.00066 -0.00028 -0.00209
K4 0.00403 -0.00267 0.00051
K5 0.00158 -0.00108 -0.00282
K6 0.00426 0.00498 0.00182
K7 0.00172 0.00613 -0.00314
K8 -0.00248 -0.00311 0.00084
K9 -0.00292 -0.00357 0.00099
Nb1 0.00262 -0.02690 -0.01065
Nb2 -0.02123 0.01862 -0.04748
Nb3 -0.02275 -0.02466 0.00994
Ru1 0.01335 0.06312 0.00509
Ru2 -0.02143 -0.03695 0.00740
Ru3 0.01863 0.00025 -0.00775
Ta1 0.00850 -0.00848 0.01830
Ta2 0.01739 -0.00253 -0.01102
Ta3 0.01408 -0.01048 0.02201

O2 moved by -0.00599 -0.01375 0.00001; energy -90426.052845
O1 -0.05459 -0.03017 0.02145
O2 0.03865 0.27050 0.04209
O3 0.02175 -0.02640 0.03503
O4 0.00151 0.00173 -0.00419
O5 -0.00126 0.00492 -0.00249
O6 -0.02209 -0.00606 -0.04918
O7 0.02501 -0.00026 -0.01320
O8 -0.00008 -0.06933 -0.01504
O9 -0.01711 -0.00270 -0.03956
O10 0.00189 -0.00220 0.00009
O11 0.00271 -0.00979 -0.00096
O12 0.01634 -0.01725 0.02561
O13 0.00594 -0.00117 -0.00099
O14 -0.00034 -0.00640 -0.00113
O15 -0.00136 -0.00187 0.00075
O16 0.03660 -0.00534 -0.01981
O17 -0.00125 0.00285 0.00073
O18 0.00233 -0.00338 0.00537
O19 0.00248 0.00109 -0.00438
O20 0.00308 -0.01007 -0.00106
O21 -0.00005 0.00088 -0.00422
O22 -0.04149 -0.02594 0.01554
O23 -0.00341 -0.07189 -0.01375
O24 0.00093 -0.00196 0.00206
O25 -0.00337 -0.00267 0.00516
O26 -0.00041 0.00459 -0.00263
O27 0.00090 -0.00368 0.00378
K1 0.00056 -0.00462 -0.00215
K2 0.00086 -0.00512 -0.00060
K3 -0.00120 0.00090 0.00233
K4 -0.00395 0.00320 -0.00041
K5 -0.00075 0.00095 0.00221
K6 -0.00471 -0.00476 -0.00167
K7 -0.00197 -0.00563 0.00312
K8 0.00330 0.00373 -0.00098
K9 0.00252 0.00317 -0.00102
Nb1 -0.00293 0.03636 0.01201
Nb2 0.02076 -0.01855 0.04790
Nb3 0.02276 0.02418 -0.01014
Ru1 -0.01205 -0.07975 -0.00887
Ru2 0.02166 0.03688 -0.00725
Ru3 -0.01857 -0.00036 0.00886
Ta1 -0.00833 0.00891 -0.01734
Ta2 -0.01615 0.00254 0.01139
Ta3 -0.01514 0.00994 -0.02249

O2 moved by 0.00602 0.00393 0.01316; energy -90426.053768
O1 0.02253 0.01188 -0.01262
O2 -0.03926 -0.11401 -0.10821
O3 -0.00368 -0.00446 -0.00819
O4 -0.00114 -0.00038 0.00322
O5 0.00193 -0.00125 0.00407
O6 0.01850 0.01539 0.03953
O7 -0.01534 0.00457 0.00581
O8 -0.00165 0.03470 0.00185
O9 0.01519 0.01476 0.03464
O10 -0.00151 0.00032 0.00089
O11 -0.00115 0.00360 0.00138
O12 -0.00117 -0.00869 -0.00611
O13 -0.00119 0.00081 0.00077
O14 -0.00026 0.00151 -0.00026
O15 0.00014 0.00086 0.00028
O16 -0.02159 0.00613 0.00875
O17 0.00013 -0.00047 -0.00075
O18 -0.00200 0.00168 -0.00458
O19 -0.00217 -0.00076 0.00468
O20 -0.00246 0.00470 0.00232
O21 0.00035 -0.00013 0.00507
O22 0.01684 0.00819 -0.01064
O23 0.00167 0.03369 0.00685
O24 -0.00126 0.00191 -0.00338
O25 0.00099 -0.00044 0.00010
O26 0.00180 0.00028 0.00352
O27 0.00033 0.00010 0.00010
K1 -0.00045 0.00150 0.00424
K2 0.00134 0.00242 0.00277
K3 0.00038 -0.00030 -0.00156
K4 0.00154 -0.00071 0.00113
K5 0.00120 -0.00094 -0.00210
K6 0.00337 0.00178 0.00315
K7 0.00005 0.00228 0.00330
K8 -0.00096 -0.00113 0.00034
K9 -0.00153 -0.00169 0.00056
Nb1 0.00682 -0.01813 0.01685
Nb2 -0.01941 0.00894 -0.04183
Nb3 -0.01023 -0.01107 0.00554
Ru1 0.01553 0.02531 0.04343
Ru2 -0.00872 -0.01845 0.00572
Ru3 0.01125 0.00035 -0.00430
Ta1 0.00110 -0.00131 0.00013
Ta2 0.01129 -0.00111 -0.00701
Ta3 0.00284 -0.00222 0.00052

O2 moved by -0.00602 -0.00393 -0.01316; energy -90426.053742
O1 -0.02332 -0.01185 0.01312
O2 0.03857 0.11647 0.10974
O3 0.00446 0.00350 0.01042
O4 0.00043 0.00056 -0.00381
O5 -0.00198 0.00020 -0.00448
O6 -0.01839 -0.01458 -0.04043
O7 0.01735 -0.00495 -0.00597
O8 0.00124 -0.03530 -0.00155
O9 -0.01572 -0.01586 -0.03614
O10 -0.00045 -0.00094 0.00015
O11 0.00145 -0.00243 -0.00218
O12 0.00232 0.00922 0.00606
O13 0.00197 -0.00014 -0.00052
O14 0.00005 -0.00368 0.00024
O15 -0.00084 0.00000 -0.00066
O16 0.02277 -0.00617 -0.00935
O17 -0.00062 0.00166 0.00062
O18 0.00135 -0.00221 0.00384
O19 0.00074 -0.00010 -0.00361
O20 0.00133 -0.00245 -0.00232
O21 0.00046 0.00021 -0.00327
O22 -0.01662 -0.00952 0.01040
O23 -0.00169 -0.03540 -0.00719
O24 0.00044 -0.00079 0.00175
O25 0.00015 -0.00022 0.00005
O26 -0.00141 0.00053 -0.00477
O27 -0.00003 -0.00106 -0.00026
K1 0.00048 -0.00121 -0.00462
K2 -0.00125 -0.00209 -0.00262
K3 -0.00093 0.00097 0.00180
K4 -0.00147 0.00127 -0.00103
K5 -0.00038 0.00078 0.00150
K6 -0.00385 -0.00164 -0.00297
K7 -0.00035 -0.00182 -0.00330
K8 0.00179 0.00181 -0.00052
K9 0.00115 0.00129 -0.00055
Nb1 -0.00695 0.02131 -0.01717
Nb2 0.01907 -0.00904 0.04259
Nb3 0.01014 0.01106 -0.00566
Ru1 -0.01449 -0.02956 -0.04363
Ru2 0.00939 0.01794 -0.00589
Ru3 -0.01121 -0.00047 0.00563
Ta1 -0.00109 0.00195 0.00066
Ta2 -0.01019 0.00104 0.00740
Ta3 -0.00388 0.00170 -0.00147

O3 moved by 0.01500 0.00000 -0.00002; energy -90426.053690
O1 0.05133 -0.00025 0.00167
O2 -0.00003 -0.02296 0.00317
O3 -0.15061 0.02220 -0.10797
O4 -0.00019 0.00025 0.00045
O5 0.00025 -0.00092 0.00047
O6 0.01811 -0.00583 0.03052
O7 0.00468 -0.00185 -0.00175
O8 0.00220 -0.00329 -0.00145
O9 -0.00092 0.00050 -0.00126
O10 0.00002 -0.00001 0.00098
O11 0.00044 0.00061 -0.00069
O12 0.00249 -0.00192 0.00196
O13 0.05412 -0.00001 0.00077
O14 0.00258 -0.00372 -0.00146
O15 0.00366 0.00055 -0.00132
O16 -0.00905 0.00103 -0.00574
O17 0.00006 -0.00026 0.00040
O18 0.00354 -0.00025 -0.00120
O19 -0.00270 -0.00023 0.00225
O20 0.00015 -0.02372 0.00380
O21 0.00223 -0.00232 0.00268
O22 -0.00221 -0.00027 0.00172
O23 0.00041 0.02369 0.01534
O24 -0.00085 0.00124 -0.00130
O25 -0.00914 0.00116 -0.00528
O26 0.00040 0.02559 0.01577
O27 0.02106 -0.00650 0.03738
K1 0.00355 -0.00090 0.00096
K2 -0.00138 0.00145 -0.00019
K3 -0.00181 0.00170 -0.00009
K4 0.00264 0.00006 0.00191
K5 -0.00024 -0.00121 -0.00195
K6 0.00362 0.00042 0.00153
K7 0.00126 0.00122 -0.00148
K8 0.00374 0.00006 0.00156
K9 -0.00079 -0.00132 -0.00169
Nb1 0.02274 -0.00023 0.00709
Nb2 -0.00221 -0.01249 -0.01353
Nb3 -0.00322 -0.01142 -0.01521
Ru1 -0.00024 0.01115 0.00289
Ru2 -0.04103 -0.00286 0.02087
Ru3 0.00024 0.00138 0.00021
Ta1 -0.00041 0.00180 -0.00072
Ta2 -0.00133 0.01394 0.00324
Ta3 0.02280 -0.00524 0.00470

O3 moved by -0.01500 0.00000 0.00002; energy -90426.053681
O1 -0.05100 0.00033 -0.00090
O2 -0.00055 0.02432 -0.00148
O3 0.15129 -0.02291 0.11022
O4 -0.00064 -0.00009 -0.00097
O5 -0.00027 0.00005 -0.00079
O6 -0.01816 0.00624 -0.03214
O7 -0.00271 0.00137 0.00150
O8 -0.00265 0.00304 0.00174
O9 0.00071 -0.00101 0.00056
O10 -0.00195 -0.00061 0.00005
O11 -0.00014 0.00056 -0.00010
O12 -0.00130 0.00239 -0.00193
O13 -0.05449 0.00074 -0.00072
O14 -0.00279 0.00154 0.00141
O15 -0.00452 0.00036 0.00074
O16 0.01045 -0.00094 0.00509
O17 -0.00055 0.00143 -0.00052
O18 -0.00404 -0.00033 0.00067
O19 0.00137 -0.00063 -0.00123
O20 -0.00116 0.02594 -0.00377
O21 -0.00140 0.00238 -0.00086
O22 0.00235 -0.00117 -0.00201
O23 -0.00062 -0.02557 -0.01588
O24 0.00005 -0.00013 -0.00031
O25 0.01016 -0.00185 0.00555
O26 0.00010 -0.02495 -0.01702
O27 -0.02086 0.00548 -0.03740
K1 -0.00343 0.00089 -0.00115
K2 0.00113 -0.00109 0.00024
K3 0.00127 -0.00104 0.00034
K4 -0.00279 0.00072 -0.00166
K5 0.00104 0.00106 0.00136
K6 -0.00397 -0.00059 -0.00120
K7 -0.00142 -0.00068 0.00112
K8 -0.00271 0.00086 -0.00175
K9 0.00042 0.00093 0.00167
Nb1 -0.02271 0.00081 -0.00538
Nb2 0.00191 0.01233 0.01429
Nb3 0.00313 0.01148 0.01497
Ru1 0.00106 -0.01272 -0.00303
Ru2 0.04168 0.00230 -0.02100
Ru3 -0.00028 -0.00146 0.00102
Ta1 0.00052 -0.00129 0.00152
Ta2 0.00231 -0.01391 -0.00277
Ta3 -0.02388 0.00541 -0.00806

O3 moved by 0.00599 0.01375 -0.00001; energy -90426.054126
O1 0.01243 -0.00433 0.00264
O2 -0.00819 0.02071 -0.00740
O3 -0.03922 -0.08313 -0.00091
O4 -0.00122 0.00057 0.00047
O5 0.00045 0.00272 -0.00022
O6 0.00294 0.00332 0.00359
O7 -0.00147 0.00100 0.00076
O8 0.00050 0.00219 0.00058
O9 0.00021 0.00236 -0.00016
O10 -0.00169 0.00024 0.00106
O11 0.00027 -0.00034 -0.00051
O12 -0.00099 0.00265 -0.00376
O13 0.01174 -0.00453 0.00301
O14 0.00056 0.00081 0.00024
O15 0.00165 -0.00035 0.00064
O16 0.00431 -0.00128 -0.01211
O17 0.00002 0.00363 -0.00026
O18 0.00122 -0.00094 -0.00010
O19 0.00213 0.00199 -0.00055
O20 -0.01018 0.02142 -0.01033
O21 -0.00122 0.00250 -0.00259
O22 0.00290 0.00142 -0.00140
O23 0.00680 0.01059 0.02011
O24 -0.00016 0.00373 -0.00089
O25 0.00540 -0.00206 -0.01333
O26 0.00641 0.01289 0.01974
O27 0.00224 0.00367 0.00193
K1 0.00080 0.00249 0.00009
K2 0.00028 0.00012 0.00004
K3 0.00038 0.00019 0.00008
K4 0.00124 0.00238 -0.00009
K5 0.00012 0.00043 -0.00112
K6 0.00180 0.00324 -0.00001
K7 -0.00035 -0.00050 0.00121
K8 0.00075 0.00197 0.00003
K9 -0.00063 0.00028 -0.00063
Nb1 0.00677 0.02053 -0.00234
Nb2 -0.00178 -0.01238 -0.00384
Nb3 -0.00168 -0.01246 -0.00237
Ru1 0.00092 -0.01309 -0.00071
Ru2 -0.00973 -0.00110 0.00268
Ru3 -0.00266 -0.00077 0.00362
Ta1 -0.00412 -0.00051 0.00424
Ta2 0.00182 -0.01418 -0.00013
Ta3 0.00826 0.02193 -0.00100

O3 moved by -0.00599 -0.01375 0.00001; energy -90426.054130
O1 -0.01326 0.00437 -0.00203
O2 0.00790 -0.01970 0.00932
O3 0.03986 0.08265 0.00270
O4 0.00043 -0.00041 -0.00105
O5 -0.00046 -0.00362 -0.00013
O6 -0.00337 -0.00284 -0.00564
O7 0.00344 -0.00147 -0.00102
O8 -0.00093 -0.00260 -0.00032
O9 -0.00041 -0.00286 -0.00059
O10 -0.00025 -0.00086 0.00000
O11 0.00003 0.00149 -0.00029
O12 0.00221 -0.00223 0.00384
O13 -0.01091 0.00528 -0.00279
O14 -0.00078 -0.00287 -0.00027
O15 -0.00235 0.00121 -0.00101
O16 -0.00298 0.00141 0.01157
O17 -0.00052 -0.00245 0.00017
O18 -0.00188 0.00042 -0.00065
O19 -0.00348 -0.00283 0.00154
O20 0.00883 -0.01887 0.01008
O21 0.00201 -0.00240 0.00433
O22 -0.00275 -0.00287 0.00113
O23 -0.00677 -0.01237 -0.02016
O24 -0.00065 -0.00263 -0.00067
O25 -0.00435 0.00131 0.01348
O26 -0.00614 -0.01244 -0.02150
O27 -0.00164 -0.00476 -0.00146
K1 -0.00087 -0.00229 -0.00016
K2 -0.00052 0.00020 0.00001
K3 -0.00092 0.00049 0.00017
K4 -0.00121 -0.00179 0.00022
K5 0.00069 -0.00059 0.00052
K6 -0.00240 -0.00367 0.00041
K7 0.00020 0.00103 -0.00157
K8 0.00045 -0.00085 -0.00029
K9 0.00026 -0.00066 0.00062
Nb1 -0.00744 -0.01910 0.00055
Nb2 0.00151 0.01236 0.00486
Nb3 0.00156 0.01240 0.00189
Ru1 -0.00013 0.01178 0.00061
Ru2 0.01041 0.00056 -0.00277
Ru3 0.00276 0.00066 -0.00227
Ta1 0.00410 0.00110 -0.00358
Ta2 -0.00078 0.01394 0.00059
Ta3 -0.00849 -0.02267 0.00157

O3 moved by 0.00602 0.00393 0.01316; energy -90426.052428
O1 0.05250 0.00041 -0.01079
O2 0.00246 -0.03542 -0.00213
O3 -0.15046 0.02218 -0.30162
O4 -0.00503 0.00065 0.00469
O5 -0.00093 -0.00323 0.00189
O6 0.03399 -0.01102 0.06637
O7 0.00469 -0.00165 -0.00245
O8 0.00151 -0.00423 -0.00253
O9 -0.00109 0.00140 -0.00202
O10 -0.00329 0.00071 0.00473
O11 -0.00209 0.00645 0.00320
O12 0.00244 -0.00314 0.00984
O13 0.05853 0.00102 -0.01166
O14 0.00191 -0.00490 -0.00258
O15 -0.00078 0.00139 -0.00580
O16 -0.03525 -0.00992 0.03356
O17 -0.00050 -0.00233 0.00149
O18 -0.00049 0.00058 -0.00556
O19 -0.00190 -0.00045 0.00329
O20 0.00407 -0.03908 -0.00118
O21 0.00252 -0.00386 0.01030
O22 -0.00141 -0.00032 0.00253
O23 0.01250 0.05400 0.03661
O24 -0.00093 0.00208 -0.00217
O25 -0.03446 -0.00977 0.03627
O26 0.01234 0.05796 0.03828
O27 0.03744 -0.01114 0.07666
K1 0.00300 -0.00075 0.00457
K2 -0.00148 0.00188 -0.00004
K3 -0.00219 0.00215 -0.00010
K4 0.00180 0.00055 0.00580
K5 -0.00119 -0.00234 -0.00409
K6 0.00206 -0.00008 0.00552
K7 0.00096 0.00416 -0.00314
K8 0.00343 0.00077 0.00548
K9 -0.00157 -0.00266 -0.00396
Nb1 0.01583 0.00397 0.03695
Nb2 -0.00666 -0.02793 -0.02988
Nb3 -0.00963 -0.02486 -0.03108
Ru1 -0.00066 0.01634 0.00377
Ru2 -0.04020 -0.00374 0.02956
Ru3 0.02138 0.00180 -0.01196
Ta1 0.02348 0.00181 -0.01540
Ta2 -0.00228 0.02196 0.00395
Ta3 0.00562 -0.00140 0.02484

O3 moved by -0.00602 -0.00393 -0.01316; energy -90426.052397
O1 -0.05280 -0.00027 0.01093
O2 -0.00310 0.03676 0.00355
O3 0.15164 -0.02344 0.30452
O4 0.00432 -0.00048 -0.00524
O5 0.00091 0.00220 -0.00219
O6 -0.03359 0.01125 -0.06680
O7 -0.00272 0.00118 0.00219
O8 -0.00195 0.00389 0.00280
O9 0.00098 -0.00198 0.00156
O10 0.00123 -0.00134 -0.00368
O11 0.00239 -0.00526 -0.00398
O12 -0.00123 0.00359 -0.00986
O13 -0.05822 -0.00037 0.01234
O14 -0.00213 0.00279 0.00255
O15 0.00003 -0.00053 0.00542
O16 0.03589 0.00988 -0.03400
O17 0.00000 0.00369 -0.00161
O18 -0.00014 -0.00111 0.00481
O19 0.00047 -0.00044 -0.00215
O20 -0.00501 0.04145 0.00159
O21 -0.00172 0.00395 -0.00844
O22 0.00168 -0.00107 -0.00296
O23 -0.01243 -0.05473 -0.03654
O24 0.00004 -0.00090 0.00035
O25 0.03615 0.00921 -0.03618
O26 -0.01210 -0.05837 -0.04013
O27 -0.03772 0.01029 -0.07801
K1 -0.00293 0.00080 -0.00476
K2 0.00123 -0.00152 0.00013
K3 0.00166 -0.00150 0.00031
K4 -0.00191 0.00018 -0.00555
K5 0.00205 0.00220 0.00345
K6 -0.00237 0.00000 -0.00520
K7 -0.00111 -0.00363 0.00278
K8 -0.00242 0.00012 -0.00568
K9 0.00115 0.00227 0.00398
Nb1 -0.01020 -0.00619 -0.02683
Nb2 0.00613 0.02827 0.03024
Nb3 0.00974 0.02434 0.03123
Ru1 0.00137 -0.01789 -0.00390
Ru2 0.04084 0.00319 -0.02967
Ru3 -0.02126 -0.00201 0.01329
Ta1 -0.02347 -0.00118 0.01612
Ta2 0.00337 -0.02201 -0.00353
Ta3 -0.01274 0.00472 -0.03724

O4 moved by 0.01500 0.00000 -0.00002; energy -90426.052715
O1 -0.00046 -0.00018 0.00166
O2 0.00174 -0.00239 -0.00007
O3 0.00050 -0.00132 -0.00426
O4 -0.27977 -0.02029 0.08851
O5 0.01271 0.05357 0.00294
O6 0.05379 -0.00967 0.04427
O7 -0.00040 -0.00048 0.00174
O8 -0.00110 0.00662 -0.00012
O9 -0.01274 0.00978 -0.04215
O10 -0.00525 0.00278 0.00270
O11 0.00920 0.04295 0.00243
O12 -0.00231 0.00448 -0.00322
O13 0.01059 -0.00111 -0.00723
O14 0.00157 -0.00493 -0.00128
O15 -0.00448 0.00469 -0.00545
O16 0.06068 0.00552 -0.02838
O17 0.00996 -0.03420 -0.01467
O18 -0.01115 0.00614 -0.02847
O19 0.06902 0.00540 -0.02829
O20 0.00244 -0.00310 -0.00071
O21 0.04098 -0.00684 0.03138
O22 0.00989 -0.00178 -0.00737
O23 0.00331 -0.00396 -0.00027
O24 0.00016 -0.00016 -0.00496
O25 -0.00395 0.00246 0.00206
O26 0.01539 -0.04611 -0.02056
O27 0.00438 -0.00508 0.00441
K1 0.00642 0.00193 0.00038
K2 0.00524 0.00022 -0.00251
K3 0.00561 -0.00200 -0.00008
K4 -0.00025 -0.00183 0.00211
K5 -0.00493 0.00061 -0.00186
K6 -0.00131 0.00218 0.00525
K7 -0.00498 0.00085 -0.00166
K8 0.00009 -0.00180 0.00207
K9 0.00494 0.00056 -0.00270
Nb1 -0.04209 0.00773 -0.01575
Nb2 0.00529 -0.00381 0.00849
Nb3 -0.00609 0.02437 0.00729
Ru1 0.00893 -0.00801 0.01996
Ru2 0.00821 -0.00669 0.01735
Ru3 0.05997 0.00287 -0.00948
Ta1 0.00979 -0.05579 -0.01048
Ta2 -0.03384 0.00694 -0.01228
Ta3 -0.00571 0.02887 0.00925

O4 moved by -0.01500 0.00000 0.00002; energy -90426.052730
O1 -0.00017 0.00028 -0.00115
O2 -0.00216 0.00352 0.00174
O3 0.00007 0.00069 0.00602
O4 0.27846 0.02017 -0.08849
O5 -0.01247 -0.05488 -0.00337
O6 -0.05464 0.01020 -0.04656
O7 0.00219 0.00001 -0.00191
O8 0.00065 -0.00692 0.00039
O9 0.01303 -0.01026 0.04122
O10 0.00330 -0.00334 -0.00163
O11 -0.00911 -0.04135 -0.00309
O12 0.00350 -0.00403 0.00325
O13 -0.00988 0.00182 0.00747
O14 -0.00183 0.00288 0.00131
O15 0.00374 -0.00380 0.00502
O16 -0.05845 -0.00537 0.02733
O17 -0.01065 0.03507 0.01451
O18 0.01003 -0.00667 0.02774
O19 -0.07153 -0.00634 0.02975
O20 -0.00362 0.00534 0.00069
O21 -0.03941 0.00676 -0.02884
O22 -0.00966 0.00032 0.00702
O23 -0.00333 0.00215 -0.00020
O24 -0.00095 0.00129 0.00345
O25 0.00511 -0.00315 -0.00195
O26 -0.01480 0.04724 0.01932
O27 -0.00409 0.00411 -0.00460
K1 -0.00642 -0.00149 -0.00015
K2 -0.00560 -0.00005 0.00232
K3 -0.00603 0.00236 0.00048
K4 0.00035 0.00237 -0.00200
K5 0.00574 -0.00080 0.00124
K6 0.00119 -0.00203 -0.00497
K7 0.00482 -0.00027 0.00130
K8 0.00069 0.00246 -0.00224
K9 -0.00543 -0.00068 0.00255
Nb1 0.04173 -0.00661 0.01568
Nb2 -0.01631 0.00243 -0.00182
Nb3 0.00602 -0.02447 -0.00753
Ru1 -0.00805 0.00662 -0.01994
Ru2 -0.00747 0.00606 -0.01747
Ru3 -0.04866 -0.00156 0.00447
Ta1 -0.00982 0.05625 0.01120
Ta2 0.03509 -0.00698 0.01228
Ta3 0.00481 -0.02937 -0.00983

O4 moved by 0.00599 0.01375 -0.00001; energy -90426.053730
O1 -0.00005 -0.00038 0.00082
O2 0.00088 -0.00235 0.00041
O3 0.00053 -0.00030 -0.00072
O4 -0.13041 -0.10105 0.04478
O5 0.02079 0.04309 -0.00151
O6 0.02179 -0.00852 0.01988
O7 0.00022 -0.00067 0.00077
O8 -0.00054 0.00487 -0.00070
O9 -0.00488 0.00252 -0.02679
O10 -0.00103 0.00443 0.00123
O11 0.01958 0.03622 -0.00269
O12 -0.00040 0.00396 -0.00197
O13 0.00321 0.00141 -0.00300
O14 0.00070 -0.00398 -0.00048
O15 -0.00216 0.00421 -0.00359
O16 0.03048 -0.00229 -0.01401
O17 -0.00834 -0.00636 0.00277
O18 -0.00371 0.00107 -0.01927
O19 0.03346 0.00277 -0.01374
O20 0.00025 0.00129 -0.00013
O21 0.01562 -0.00669 0.01506
O22 0.00295 0.00050 -0.00341
O23 0.00093 -0.00062 -0.00009
O24 -0.00003 0.00060 -0.00196
O25 0.00083 0.00443 0.00049
O26 -0.00656 -0.01093 0.00040
O27 0.00033 -0.00048 0.00027
K1 0.00309 0.00364 0.00110
K2 0.00279 0.00279 -0.00060
K3 0.00212 0.00275 -0.00109
K4 -0.00033 -0.00127 0.00156
K5 -0.00199 0.00020 -0.00112
K6 -0.00043 0.00179 0.00180
K7 -0.00243 0.00061 -0.00101
K8 -0.00002 -0.00123 0.00156
K9 0.00137 0.00326 -0.00197
Nb1 -0.01998 0.00498 -0.00714
Nb2 0.00183 0.02502 0.00358
Nb3 -0.00141 0.00148 0.00225
Ru1 0.00602 -0.00518 0.01201
Ru2 0.00514 -0.00439 0.01057
Ru3 0.02508 0.03996 -0.00410
Ta1 0.00134 -0.04812 -0.00744
Ta2 -0.01535 0.00444 -0.00562
Ta3 -0.00129 0.00250 0.00286

O4 moved by -0.00599 -0.01375 0.00001; energy -90426.053731
O1 -0.00072 0.00048 -0.00023
O2 -0.00135 0.00362 0.00134
O3 0.00005 -0.00034 0.00260
O4 0.12950 0.10138 -0.04525
O5 -0.02131 -0.04456 0.00134
O6 -0.02178 0.00898 -0.02136
O7 0.00174 0.00020 -0.00104
O8 0.00010 -0.00521 0.00096
O9 0.00478 -0.00294 0.02601
O10 -0.00079 -0.00496 -0.00023
O11 -0.01863 -0.03417 0.00177
O12 0.00156 -0.00348 0.00192
O13 -0.00242 -0.00077 0.00322
O14 -0.00090 0.00187 0.00044
O15 0.00149 -0.00334 0.00328
O16 -0.02895 0.00231 0.01334
O17 0.00780 0.00760 -0.00286
O18 0.00291 -0.00165 0.01844
O19 -0.03494 -0.00376 0.01480
O20 -0.00138 0.00097 0.00010
O21 -0.01485 0.00667 -0.01315
O22 -0.00275 -0.00193 0.00306
O23 -0.00099 -0.00132 -0.00040
O24 -0.00078 0.00053 0.00031
O25 0.00013 -0.00515 -0.00026
O26 0.00716 0.01109 -0.00194
O27 -0.00002 -0.00051 -0.00042
K1 -0.00305 -0.00322 -0.00084
K2 -0.00316 -0.00263 0.00038
K3 -0.00253 -0.00238 0.00151
K4 0.00040 0.00184 -0.00144
K5 0.00277 -0.00034 0.00050
K6 0.00031 -0.00166 -0.00150
K7 0.00229 -0.00009 0.00065
K8 0.00083 0.00188 -0.00172
K9 -0.00185 -0.00334 0.00176
Nb1 0.01988 -0.00377 0.00652
Nb2 -0.00461 -0.02488 -0.00152
Nb3 0.00128 -0.00154 -0.00239
Ru1 -0.00518 0.00373 -0.01200
Ru2 -0.00448 0.00384 -0.01068
Ru3 -0.02298 -0.04034 0.00431
Ta1 -0.00135 0.04849 0.00809
Ta2 0.01632 -0.00455 0.00609
Ta3 0.00046 -0.00267 -0.00355

O4 moved by 0.00602 0.00393 0.01316; energy -90426.054053
O1 -0.00052 -0.00003 0.00260
O2 0.00039 0.00282 0.00295
O3 0.00105 -0.00014 0.00357
O4 -0.04014 -0.02542 -0.08960
O5 0.00557 0.00817 -0.00517
O6 0.02197 -0.00276 0.00442
O7 0.00208 -0.00030 0.00214
O8 -0.00018 -0.00232 0.00085
O9 -0.00607 -0.00672 0.02020
O10 -0.00025 0.00117 -0.00014
O11 0.00587 0.00759 -0.00548
O12 0.00179 0.00044 0.00186
O13 -0.00195 0.00013 0.00255
O14 0.00052 0.00076 0.00197
O15 0.00050 0.00080 0.00114
O16 0.00076 -0.00116 -0.00537
O17 -0.00848 0.00709 0.00223
O18 -0.00825 -0.00542 0.01584
O19 0.00176 -0.00028 0.00127
O20 -0.00028 0.00071 0.00034
O21 0.02067 -0.00189 0.00303
O22 -0.00305 -0.00106 0.00301
O23 0.00017 -0.00204 0.00010
O24 0.00005 0.00073 0.00124
O25 0.00161 0.00128 -0.00071
O26 -0.00887 0.00763 0.00135
O27 -0.00029 -0.00017 -0.00110
K1 0.00114 0.00187 0.00367
K2 0.00153 0.00166 0.00304
K3 0.00085 0.00013 0.00252
K4 0.00013 0.00068 -0.00005
K5 -0.00012 -0.00015 0.00030
K6 0.00080 -0.00048 -0.00088
K7 -0.00071 0.00007 0.00033
K8 0.00056 0.00072 -0.00011
K9 0.00096 -0.00010 0.00216
Nb1 -0.00583 0.00133 -0.01010
Nb2 0.00855 0.00772 0.02443
Nb3 0.00222 -0.00386 -0.00148
Ru1 -0.00311 0.00153 -0.01058
Ru2 -0.00139 0.00166 -0.00764
Ru3 0.01394 0.01073 0.03969
Ta1 -0.00196 -0.00898 -0.00066
Ta2 -0.00489 0.00049 -0.00778
Ta3 0.00087 -0.00464 -0.00196

O4 moved by -0.00602 -0.00393 -0.01316; energy -90426.054064
O1 -0.00034 0.00016 -0.00195
O2 -0.00089 -0.00154 -0.00119
O3 -0.00047 -0.00049 -0.00162
O4 0.03959 0.02560 0.08889
O5 -0.00553 -0.00886 0.00492
O6 -0.02227 0.00313 -0.00573
O7 -0.00013 -0.00020 -0.00241
O8 -0.00027 0.00201 -0.00059
O9 0.00569 0.00617 -0.02090
O10 -0.00173 -0.00179 0.00121
O11 -0.00557 -0.00637 0.00462
O12 -0.00059 0.00001 -0.00182
O13 0.00273 0.00053 -0.00233
O14 -0.00070 -0.00287 -0.00201
O15 -0.00122 0.00009 -0.00154
O16 0.00043 0.00120 0.00487
O17 0.00804 -0.00593 -0.00230
O18 0.00773 0.00505 -0.01700
O19 -0.00284 -0.00056 -0.00036
O20 -0.00084 0.00156 -0.00037
O21 -0.01939 0.00188 -0.00117
O22 0.00321 -0.00038 -0.00332
O23 -0.00025 0.00009 -0.00057
O24 -0.00085 0.00039 -0.00290
O25 -0.00046 -0.00193 0.00084
O26 0.00926 -0.00722 -0.00278
O27 0.00059 -0.00082 0.00094
K1 -0.00101 -0.00124 -0.00318
K2 -0.00199 -0.00172 -0.00355
K3 -0.00136 0.00047 -0.00228
K4 -0.00007 -0.00011 0.00015
K5 0.00092 0.00001 -0.00090
K6 -0.00092 0.00062 0.00116
K7 0.00055 0.00045 -0.00069
K8 0.00024 -0.00008 -0.00003
K9 -0.00133 -0.00023 -0.00218
Nb1 0.00597 -0.00015 0.00934
Nb2 -0.00862 -0.00775 -0.02383
Nb3 -0.00224 0.00386 0.00131
Ru1 0.00397 -0.00295 0.01048
Ru2 0.00215 -0.00226 0.00762
Ru3 -0.01502 -0.01098 -0.03766
Ta1 0.00193 0.00940 0.00132
Ta2 0.00566 -0.00056 0.00822
Ta3 -0.00181 0.00429 0.00129

O5 moved by 0.01500 0.00000 -0.00002; energy -90426.054102
O1 -0.00115 0.00015 0.00077
O2 -0.00016 0.00195 0.00266
O3 0.00055 0.00006 -0.00033
O4 0.01228 0.01773 -0.00497
O5 -0.09522 -0.00135 -0.00146
O6 0.00050 -0.01031 0.00730
O7 0.00271 -0.00003 -0.00017
O8 -0.00025 0.00085 0.00174
O9 0.00025 0.00574 0.01042
O10 0.01400 -0.01544 -0.01299
O11 0.00241 0.00527 0.00012
O12 0.00130 0.00703 0.01269
O13 0.00343 -0.00015 -0.00083
O14 0.00145 -0.00493 -0.00129
O15 0.00005 -0.00962 0.00767
O16 0.00378 -0.00039 -0.00119
O17 0.00209 0.00067 -0.00091
O18 -0.00010 0.00015 -0.00088
O19 0.01334 -0.01464 -0.01160
O20 0.00257 0.00062 -0.00098
O21 0.00330 -0.00048 0.00260
O22 0.00234 -0.00059 -0.00054
O23 0.00174 -0.00524 -0.00159
O24 -0.00019 0.00060 -0.00401
O25 0.01474 0.01992 -0.00477
O26 0.00393 0.00326 -0.00066
O27 0.00373 -0.00128 0.00202
K1 0.00036 -0.00078 -0.00017
K2 0.00232 0.00008 0.00001
K3 0.00442 0.00013 0.00077
K4 0.00020 0.00043 0.00055
K5 -0.00044 0.00132 -0.00070
K6 0.00004 0.00026 0.00074
K7 0.00115 0.00044 -0.00063
K8 0.00295 0.00043 -0.00013
K9 0.00009 -0.00098 -0.00042
Nb1 -0.00264 0.00299 -0.00416
Nb2 0.02276 -0.00173 -0.00040
Nb3 -0.01279 0.00129 0.00632
Ru1 -0.00389 -0.00067 -0.00945
Ru2 -0.00155 0.00145 -0.00339
Ru3 -0.00892 -0.00241 0.00414
Ta1 0.02728 -0.00199 -0.00235
Ta2 -0.01152 0.00182 0.00616
Ta3 -0.01324 -0.00167 0.00427

O5 moved by -0.01500 0.00000 0.00002; energy -90426.054103
O1 0.00041 -0.00003 -0.00019
O2 -0.00030 -0.00068 -0.00093
O3 0.00004 -0.00071 0.00224
O4 -0.01290 -0.01723 0.00433
O5 0.09507 0.00021 0.00102
O6 -0.00052 0.01067 -0.00873
O7 -0.00077 -0.00043 -0.00006
O8 -0.00020 -0.00121 -0.00147
O9 -0.00054 -0.00626 -0.01115
O10 -0.01581 0.01451 0.01381
O11 -0.00210 -0.00340 -0.00075
O12 0.00002 -0.00659 -0.01260
O13 -0.00270 0.00079 0.00108
O14 -0.00167 0.00287 0.00128
O15 -0.00086 0.01051 -0.00810
O16 -0.00256 0.00046 0.00067
O17 -0.00262 0.00062 0.00079
O18 -0.00056 -0.00067 0.00013
O19 -0.01481 0.01408 0.01283
O20 -0.00368 0.00161 0.00096
O21 -0.00251 0.00060 -0.00084
O22 -0.00214 -0.00085 0.00019
O23 -0.00180 0.00327 0.00111
O24 -0.00063 0.00054 0.00236
O25 -0.01377 -0.02100 0.00500
O26 -0.00356 -0.00321 -0.00079
O27 -0.00342 0.00027 -0.00217
K1 -0.00046 0.00101 0.00014
K2 -0.00257 0.00027 -0.00002
K3 -0.00422 0.00048 -0.00028
K4 -0.00012 0.00013 -0.00046
K5 0.00125 -0.00147 0.00010
K6 -0.00016 -0.00013 -0.00045
K7 -0.00188 0.00014 0.00007
K8 -0.00215 0.00022 0.00003
K9 -0.00047 0.00060 0.00041
Nb1 0.00257 -0.00180 0.00355
Nb2 -0.02322 0.00048 0.00087
Nb3 0.01267 -0.00132 -0.00642
Ru1 0.00468 -0.00075 0.00936
Ru2 0.00224 -0.00203 0.00332
Ru3 0.00900 0.00202 -0.00283
Ta1 -0.02730 0.00392 0.00335
Ta2 0.01261 -0.00199 -0.00576
Ta3 0.01241 0.00150 -0.00500

O5 moved by 0.00599 0.01375 -0.00001; energy -90426.052493
O1 0.00430 0.00209 -0.00488
O2 0.00071 -0.00460 0.00216
O3 -0.00004 0.00322 -0.00316
O4 0.05483 0.02939 -0.02281
O5 -0.03874 -0.32030 -0.05295
O6 -0.02250 0.02499 -0.03826
O7 -0.00104 -0.00163 0.00361
O8 0.00053 -0.00563 0.00103
O9 0.02286 0.00268 0.05053
O10 -0.03560 0.00455 0.01979
O11 0.00283 0.08228 0.01646
O12 0.02309 0.00533 0.05176
O13 -0.00133 0.00220 -0.00002
O14 -0.00287 0.00783 0.00046
O15 -0.02336 0.02510 -0.03774
O16 -0.00113 0.00108 -0.00074
O17 0.00037 0.00165 -0.00001
O18 -0.00181 0.00214 -0.00554
O19 -0.03398 0.00334 0.01843
O20 0.00041 -0.00001 -0.00068
O21 -0.00081 0.00170 -0.00193
O22 -0.00227 -0.00206 0.00364
O23 -0.00296 0.01064 0.00026
O24 -0.00027 -0.00039 0.00452
O25 0.05318 0.03323 -0.01970
O26 0.00396 0.07398 0.01273
O27 -0.00055 0.00226 -0.00252
K1 -0.00253 -0.00328 0.00058
K2 0.00035 0.00571 0.00046
K3 0.00166 0.00582 0.00140
K4 0.00086 -0.00067 -0.00178
K5 0.00414 -0.00315 0.00006
K6 0.00089 -0.00074 -0.00220
K7 0.00061 0.00632 0.00036
K8 0.00120 0.00603 0.00068
K9 -0.00284 -0.00382 0.00073
Nb1 0.01092 -0.00869 0.02367
Nb2 -0.00116 0.02135 0.00068
Nb3 0.01795 -0.00008 -0.01107
Ru1 -0.01961 0.01749 -0.04235
Ru2 0.01011 -0.00582 0.02200
Ru3 -0.02322 -0.02613 0.01137
Ta1 0.01039 0.03170 0.00073
Ta2 0.01886 0.00056 -0.01032
Ta3 -0.02640 -0.02765 0.01057

O5 moved by -0.00599 -0.01375 0.00001; energy -90426.052491
O1 -0.00504 -0.00197 0.00545
O2 -0.00115 0.00588 -0.00038
O3 0.00066 -0.00381 0.00513
O4 -0.05457 -0.02887 0.02179
O5 0.03867 0.32248 0.05351
O6 0.02205 -0.02469 0.03629
O7 0.00302 0.00116 -0.00387
O8 -0.00100 0.00527 -0.00080
O9 -0.02286 -0.00350 -0.05072
O10 0.03369 -0.00469 -0.01867
O11 -0.00258 -0.08225 -0.01747
O12 -0.02207 -0.00456 -0.05223
O13 0.00195 -0.00150 0.00030
O14 0.00265 -0.00999 -0.00047
O15 0.02290 -0.02413 0.03773
O16 0.00250 -0.00105 0.00017
O17 -0.00086 -0.00075 -0.00015
O18 0.00110 -0.00269 0.00471
O19 0.03247 -0.00466 -0.01741
O20 -0.00155 0.00248 0.00067
O21 0.00168 -0.00170 0.00382
O22 0.00243 0.00061 -0.00397
O23 0.00289 -0.01247 -0.00076
O24 -0.00055 0.00151 -0.00615
O25 -0.05297 -0.03427 0.02023
O26 -0.00349 -0.07216 -0.01385
O27 0.00077 -0.00314 0.00227
K1 0.00239 0.00353 -0.00064
K2 -0.00051 -0.00528 -0.00070
K3 -0.00190 -0.00517 -0.00104
K4 -0.00080 0.00120 0.00189
K5 -0.00333 0.00299 -0.00066
K6 -0.00099 0.00090 0.00247
K7 -0.00105 -0.00578 -0.00082
K8 -0.00048 -0.00545 -0.00056
K9 0.00247 0.00343 -0.00070
Nb1 -0.01108 0.00981 -0.02420
Nb2 0.00011 -0.01031 0.00288
Nb3 -0.01781 0.00010 0.01092
Ru1 0.02040 -0.01887 0.04227
Ru2 -0.00931 0.00523 -0.02204
Ru3 0.02303 0.02634 -0.00987
Ta1 -0.00972 -0.04539 -0.00364
Ta2 -0.01796 -0.00063 0.01070
Ta3 0.02579 0.02678 -0.01144

O5 moved by 0.00602 0.00393 0.01316; energy -90426.053679
O1 -0.00003 -0.00019 0.00055
O2 0.00154 0.00122 0.00494
O3 0.00082 0.00053 0.00126
O4 0.02161 0.01081 -0.01358
O5 -0.03970 -0.14266 -0.11172
O6 -0.00264 -0.00744 -0.00837
O7 0.00009 -0.00056 0.00345
O8 0.00140 -0.00059 0.00356
O9 0.02051 0.01387 0.04441
O10 -0.02440 0.00684 0.00986
O11 0.00145 0.04164 0.00907
O12 0.02153 0.01648 0.04642
O13 0.00018 0.00094 0.00040
O14 -0.00145 0.00103 0.00186
O15 -0.00265 -0.00714 -0.00658
O16 0.00073 0.00035 -0.00018
O17 -0.00024 0.00107 -0.00041
O18 -0.00012 0.00022 -0.00013
O19 -0.02180 0.00576 0.00829
O20 -0.00018 0.00052 -0.00057
O21 -0.00041 0.00087 -0.00168
O22 -0.00142 -0.00101 0.00370
O23 -0.00159 0.00236 0.00201
O24 -0.00050 0.00020 0.00397
O25 0.02229 0.01265 -0.01310
O26 0.00231 0.03535 0.00782
O27 -0.00059 0.00084 -0.00271
K1 -0.00125 -0.00137 0.00041
K2 0.00065 0.00255 0.00181
K3 0.00251 0.00252 0.00330
K4 0.00059 -0.00058 -0.00152
K5 0.00176 -0.00120 0.00090
K6 0.00060 -0.00065 -0.00160
K7 0.00047 0.00276 0.00218
K8 0.00074 0.00243 0.00339
K9 -0.00139 -0.00175 0.00031
Nb1 0.00118 -0.00130 -0.00086
Nb2 0.00358 0.00517 0.01978
Nb3 0.01251 0.00057 -0.00763
Ru1 -0.01875 0.00873 -0.04074
Ru2 0.00115 -0.00060 -0.00062
Ru3 -0.00977 -0.01290 0.00633
Ta1 0.00862 0.01365 0.02257
Ta2 0.01199 0.00065 -0.00638
Ta3 -0.01192 -0.01267 0.00586

O5 moved by -0.00602 -0.00393 -0.01316; energy -90426.053686
O1 -0.00072 0.00031 0.00004
O2 -0.00199 0.00031 -0.00309
O3 -0.00024 -0.00114 0.00062
O4 -0.02244 -0.01074 0.01294
O5 0.03954 0.14249 0.11129
O6 0.00260 0.00769 0.00707
O7 0.00196 0.00009 -0.00375
O8 -0.00187 -0.00003 -0.00340
O9 -0.02034 -0.01396 -0.04424
O10 0.02242 -0.00736 -0.00867
O11 -0.00120 -0.04031 -0.00990
O12 -0.02073 -0.01654 -0.04733
O13 0.00058 -0.00028 -0.00017
O14 0.00125 -0.00316 -0.00190
O15 0.00187 0.00809 0.00606
O16 0.00047 -0.00029 -0.00032
O17 -0.00028 0.00016 0.00031
O18 -0.00052 -0.00078 -0.00058
O19 0.02044 -0.00671 -0.00736
O20 -0.00093 0.00173 0.00053
O21 0.00120 -0.00078 0.00345
O22 0.00149 -0.00043 -0.00397
O23 0.00150 -0.00427 -0.00246
O24 -0.00031 0.00093 -0.00560
O25 -0.02106 -0.01320 0.01332
O26 -0.00186 -0.03480 -0.00905
O27 0.00089 -0.00182 0.00256
K1 0.00114 0.00159 -0.00041
K2 -0.00079 -0.00215 -0.00207
K3 -0.00265 -0.00187 -0.00294
K4 -0.00054 0.00115 0.00161
K5 -0.00095 0.00105 -0.00151
K6 -0.00070 0.00078 0.00189
K7 -0.00094 -0.00222 -0.00265
K8 -0.00007 -0.00183 -0.00319
K9 0.00101 0.00138 -0.00034
Nb1 -0.00125 0.00230 0.00013
Nb2 -0.00432 -0.00311 -0.01935
Nb3 -0.01239 -0.00060 0.00736
Ru1 0.01957 -0.01012 0.04066
Ru2 -0.00044 0.00017 0.00063
Ru3 0.00994 0.01270 -0.00512
Ta1 -0.00819 -0.01593 -0.02155
Ta2 -0.01110 -0.00076 0.00692
Ta3 0.01094 0.01228 -0.00648

O6 moved by 0.01500 0.00000 -0.00002; energy -90426.053752
O1 -0.01093 0.00143 -0.00364
O2 0.00022 0.02455 0.01453
O3 0.01838 -0.00478 0.03241
O4 0.05429 0.00019 0.00021
O5 0.00043 -0.02485 0.00392
O6 -0.14199 0.02168 -0.09070
O7 0.00138 -0.00022 0.00034
O8 -0.00007 0.00035 0.00052
O9 0.01815 -0.00674 0.03370
O10 0.00312 -0.00229 -0.00122
O11 0.00285 -0.00167 -0.00181
O12 0.00054 0.00034 0.00053
O13 0.00060 0.00055 0.00085
O14 0.00009 -0.00064 -0.00025
O15 0.00162 -0.00197 0.00212
O16 0.05167 0.00014 0.00045
O17 0.00240 -0.00216 -0.00152
O18 0.00293 0.00012 -0.00207
O19 -0.01084 0.00078 -0.00471
O20 -0.00032 0.00066 0.00061
O21 0.00477 0.00010 0.00007
O22 -0.00230 -0.00075 0.00153
O23 0.00053 -0.02653 0.00360
O24 0.00159 -0.00214 0.00134
O25 -0.00157 -0.00006 0.00193
O26 0.00037 0.02411 0.01503
O27 -0.00059 0.00008 -0.00076
K1 -0.00067 -0.00099 -0.00155
K2 0.00379 -0.00154 0.00079
K3 -0.00163 0.00158 -0.00025
K4 -0.00150 0.00161 -0.00014
K5 0.00292 -0.00030 0.00161
K6 -0.00052 -0.00103 -0.00142
K7 0.00390 0.00062 0.00110
K8 0.00171 0.00132 -0.00164
K9 0.00338 -0.00013 0.00163
Nb1 0.01806 -0.00424 -0.00381
Nb2 0.02043 -0.00130 -0.00080
Nb3 -0.00109 0.01455 0.00272
Ru1 -0.00210 -0.01068 -0.01395
Ru2 0.00154 0.00015 -0.00077
Ru3 -0.04187 -0.00315 0.02208
Ta1 -0.00156 0.01377 0.00290
Ta2 0.00041 0.00156 -0.00135
Ta3 -0.00252 -0.01206 -0.01413

O6 moved by -0.01500 0.00000 0.00002; energy -90426.053754
O1 0.01001 -0.00135 0.00436
O2 -0.00059 -0.02324 -0.01271
O3 -0.01789 0.00410 -0.03039
O4 -0.05399 -0.00006 -0.00058
O5 -0.00058 0.02402 -0.00429
O6 0.14179 -0.02127 0.08910
O7 0.00055 -0.00026 -0.00056
O8 -0.00039 -0.00066 -0.00026
O9 -0.01832 0.00626 -0.03453
O10 -0.00509 0.00167 0.00228
O11 -0.00255 0.00293 0.00104
O12 0.00065 0.00014 -0.00052
O13 0.00016 0.00013 -0.00063
O14 -0.00030 -0.00146 0.00023
O15 -0.00235 0.00286 -0.00251
O16 -0.05149 -0.00005 -0.00116
O17 -0.00291 0.00326 0.00138
O18 -0.00378 -0.00059 0.00107
O19 0.00964 -0.00161 0.00561
O20 -0.00079 0.00160 -0.00063
O21 -0.00380 -0.00007 0.00195
O22 0.00250 -0.00069 -0.00187
O23 -0.00048 0.02460 -0.00400
O24 -0.00240 0.00326 -0.00297
O25 0.00270 -0.00059 -0.00177
O26 -0.00013 -0.02351 -0.01644
O27 0.00090 -0.00108 0.00062
K1 0.00058 0.00121 0.00150
K2 -0.00379 0.00161 -0.00092
K3 0.00111 -0.00091 0.00049
K4 0.00156 -0.00106 0.00025
K5 -0.00233 0.00037 -0.00208
K6 0.00039 0.00118 0.00173
K7 -0.00431 -0.00039 -0.00142
K8 -0.00090 -0.00067 0.00148
K9 -0.00354 0.00001 -0.00167
Nb1 -0.01821 0.00587 0.00112
Nb2 -0.02057 0.00074 0.00381
Nb3 0.00103 -0.01444 -0.00286
Ru1 0.00300 0.00915 0.01389
Ru2 -0.00068 -0.00074 0.00076
Ru3 0.04203 0.00303 -0.02073
Ta1 0.00156 -0.01338 -0.00223
Ta2 0.00044 -0.00164 0.00168
Ta3 0.00155 0.01170 0.01337

O6 moved by 0.00599 0.01375 -0.00001; energy -90426.054119
O1 0.00448 -0.00090 -0.01181
O2 0.00524 0.01389 0.01820
O3 0.00212 0.00335 0.00301
O4 0.01209 -0.00469 0.00241
O5 -0.00934 0.01870 -0.01058
O6 -0.03695 -0.08545 0.00254
O7 0.00062 0.00018 0.00040
O8 -0.00003 0.00311 -0.00010
O9 0.00208 0.00057 0.00313
O10 -0.00354 0.00110 0.00142
O11 0.00074 0.00246 -0.00018
O12 0.00077 0.00282 -0.00002
O13 -0.00062 0.00086 0.00083
O14 0.00003 -0.00170 -0.00003
O15 -0.00185 0.00280 -0.00354
O16 0.01174 -0.00443 0.00251
O17 0.00039 0.00223 0.00014
O18 0.00105 -0.00081 -0.00033
O19 0.00311 -0.00234 -0.01158
O20 -0.00024 0.00430 -0.00021
O21 0.00239 -0.00082 0.00178
O22 0.00286 0.00135 -0.00129
O23 -0.00921 0.01784 -0.01093
O24 -0.00186 0.00310 -0.00416
O25 0.00330 0.00211 -0.00118
O26 0.00639 0.01130 0.01935
O27 0.00021 0.00269 -0.00047
K1 -0.00049 0.00062 -0.00064
K2 0.00042 0.00271 0.00022
K3 0.00031 0.00025 0.00011
K4 0.00065 0.00011 0.00009
K5 0.00156 0.00204 -0.00046
K6 -0.00023 0.00062 -0.00053
K7 0.00149 0.00323 -0.00049
K8 0.00007 -0.00048 0.00137
K9 0.00075 0.00210 0.00007
Nb1 0.00661 0.02022 -0.00233
Nb2 0.00895 0.02707 -0.00107
Nb3 0.00054 -0.01294 -0.00008
Ru1 -0.00075 -0.01075 -0.00253
Ru2 -0.00281 -0.00174 0.00322
Ru3 -0.00959 -0.00030 0.00347
Ta1 0.00100 -0.01342 0.00024
Ta2 -0.00321 -0.00066 0.00310
Ta3 -0.00128 -0.01233 -0.00308

O6 moved by -0.00599 -0.01375 0.00001; energy -90426.054114
O1 -0.00533 0.00094 0.01242
O2 -0.00579 -0.01279 -0.01679
O3 -0.00126 -0.00409 -0.00058
O4 -0.01295 0.00477 -0.00294
O5 0.00955 -0.01987 0.01049
O6 0.03689 0.08595 -0.00406
O7 0.00135 -0.00065 -0.00067
O8 -0.00042 -0.00348 0.00035
O9 -0.00257 -0.00098 -0.00439
O10 0.00157 -0.00172 -0.00036
O11 -0.00043 -0.00134 -0.00061
O12 0.00043 -0.00234 -0.00002
O13 0.00135 -0.00019 -0.00056
O14 -0.00024 -0.00040 0.00000
O15 0.00117 -0.00195 0.00322
O16 -0.01043 0.00456 -0.00307
O17 -0.00091 -0.00099 -0.00026
O18 -0.00172 0.00026 -0.00043
O19 -0.00436 0.00157 0.01259
O20 -0.00088 -0.00202 0.00021
O21 -0.00159 0.00091 0.00001
O22 -0.00267 -0.00278 0.00092
O23 0.00892 -0.01955 0.01023
O24 0.00102 -0.00195 0.00248
O25 -0.00216 -0.00279 0.00136
O26 -0.00592 -0.01055 -0.02025
O27 0.00008 -0.00369 0.00037
K1 0.00038 -0.00039 0.00060
K2 -0.00062 -0.00240 -0.00019
K3 -0.00084 0.00041 0.00013
K4 -0.00059 0.00046 0.00002
K5 -0.00079 -0.00216 -0.00012
K6 0.00011 -0.00049 0.00081
K7 -0.00213 -0.00325 0.00025
K8 0.00074 0.00115 -0.00154
K9 -0.00072 -0.00200 -0.00018
Nb1 -0.00607 -0.01928 0.00293
Nb2 -0.00992 -0.02691 0.00063
Nb3 -0.00054 0.01280 -0.00008
Ru1 0.00163 0.00937 0.00269
Ru2 0.00352 0.00121 -0.00335
Ru3 0.00972 0.00019 -0.00216
Ta1 -0.00107 0.01410 0.00046
Ta2 0.00419 0.00052 -0.00262
Ta3 0.00029 0.01183 0.00208

O6 moved by 0.00602 0.00393 0.01316; energy -90426.052706
O1 -0.03563 -0.00874 0.03478
O2 0.00976 0.05397 0.03293
O3 0.03334 -0.00804 0.06624
O4 0.05880 0.00113 -0.01349
O5 0.00439 -0.04076 -0.00157
O6 -0.13106 0.01933 -0.26598
O7 -0.00230 0.00022 0.00377
O8 -0.00075 -0.00018 0.00151
O9 0.03645 -0.01358 0.07162
O10 0.00379 -0.00232 -0.00217
O11 0.00233 -0.00285 -0.00302
O12 0.00139 0.00036 0.00097
O13 -0.00407 0.00109 0.00490
O14 -0.00238 0.00502 0.00353
O15 0.00218 -0.00370 0.00977
O16 0.05483 0.00131 -0.01097
O17 0.00180 -0.00296 -0.00262
O18 -0.00090 0.00099 -0.00630
O19 -0.03708 -0.00972 0.03599
O20 -0.00156 -0.00106 0.00212
O21 0.00032 0.00109 -0.00481
O22 -0.00224 -0.00125 0.00236
O23 0.00391 -0.04197 -0.00162
O24 0.00135 -0.00378 0.00952
O25 -0.00089 -0.00024 0.00308
O26 0.01223 0.05535 0.03722
O27 -0.00104 0.00111 -0.00199
K1 -0.00179 -0.00210 -0.00343
K2 0.00151 0.00008 0.00555
K3 -0.00198 0.00205 -0.00031
K4 -0.00182 0.00205 -0.00009
K5 0.00301 -0.00075 0.00508
K6 -0.00108 -0.00231 -0.00370
K7 0.00304 0.00057 0.00506
K8 0.00138 0.00423 -0.00353
K9 0.00269 -0.00004 0.00557
Nb1 0.00104 -0.00144 0.00814
Nb2 0.00167 0.00572 0.02282
Nb3 -0.00167 0.02223 0.00421
Ru1 -0.00852 -0.02197 -0.02883
Ru2 0.02206 0.00032 -0.01273
Ru3 -0.04217 -0.00437 0.03176
Ta1 -0.00312 0.02212 0.00366
Ta2 0.02522 0.00139 -0.01556
Ta3 -0.00644 -0.02759 -0.02945

O6 moved by -0.00602 -0.00393 -0.01316; energy -90426.052730
O1 0.03544 0.00894 -0.03428
O2 -0.01031 -0.05356 -0.03154
O3 -0.03327 0.00749 -0.06535
O4 -0.05917 -0.00095 0.01247
O5 -0.00459 0.03980 0.00082
O6 0.13051 -0.01914 0.26363
O7 0.00433 -0.00067 -0.00401
O8 0.00030 -0.00032 -0.00124
O9 -0.03613 0.01289 -0.07128
O10 -0.00576 0.00170 0.00323
O11 -0.00202 0.00403 0.00224
O12 -0.00008 0.00003 -0.00069
O13 0.00473 -0.00043 -0.00467
O14 0.00217 -0.00715 -0.00356
O15 -0.00288 0.00456 -0.01021
O16 -0.05403 -0.00128 0.01087
O17 -0.00231 0.00416 0.00250
O18 0.00019 -0.00153 0.00556
O19 0.03514 0.00877 -0.03491
O20 0.00044 0.00348 -0.00216
O21 0.00054 -0.00100 0.00661
O22 0.00234 -0.00021 -0.00259
O23 -0.00377 0.04022 0.00166
O24 -0.00218 0.00493 -0.01110
O25 0.00212 -0.00038 -0.00305
O26 -0.01174 -0.05367 -0.03804
O27 0.00128 -0.00203 0.00165
K1 0.00164 0.00233 0.00341
K2 -0.00155 0.00007 -0.00566
K3 0.00145 -0.00138 0.00058
K4 0.00189 -0.00150 0.00017
K5 -0.00238 0.00079 -0.00553
K6 0.00099 0.00245 0.00395
K7 -0.00342 -0.00028 -0.00536
K8 -0.00057 -0.00357 0.00337
K9 -0.00286 -0.00011 -0.00562
Nb1 -0.00636 0.00568 -0.01876
Nb2 0.00358 -0.00879 -0.01134
Nb3 0.00173 -0.02223 -0.00443
Ru1 0.00919 0.02086 0.02841
Ru2 -0.02137 -0.00075 0.01262
Ru3 0.04233 0.00425 -0.03043
Ta1 0.00300 -0.02166 -0.00297
Ta2 -0.02424 -0.00158 0.01600
Ta3 0.00566 0.02671 0.02904

O7 moved by 0.01500 0.00000 -0.00002; energy -90426.052548
O1 -0.00445 0.00107 0.00215
O2 0.01059 -0.03014 -0.01334
O3 0.00400 -0.00460 0.00477
O4 -0.00160 -0.00018 0.00160
O5 0.00176 -0.00348 -0.00116
O6 0.00032 -0.00039 -0.00461
O7 -0.30353 -0.02048 0.10073
O8 0.00746 0.03904 0.00335
O9 0.03983 -0.00725 0.03135
O10 -0.00021 -0.00015 0.00124
O11 -0.00061 0.00513 -0.00107
O12 -0.00832 0.00654 -0.02510
O13 -0.00528 0.00136 0.00277
O14 0.01199 0.05476 0.00463
O15 -0.00213 0.00339 -0.00202
O16 0.00921 -0.00123 -0.00672
O17 0.00174 -0.00220 -0.00071
O18 -0.00388 0.00317 -0.00521
O19 0.07592 0.00616 -0.03156
O20 0.01428 -0.04279 -0.01977
O21 -0.01096 0.00920 -0.03796
O22 0.05658 0.00478 -0.02624
O23 0.00289 -0.00367 -0.00029
O24 0.05460 -0.00841 0.04213
O25 0.00874 -0.00194 -0.00665
O26 0.00290 -0.00324 -0.00119
O27 0.00044 -0.00151 -0.00484
K1 0.00544 -0.00214 -0.00036
K2 0.00483 -0.00021 -0.00208
K3 0.00576 0.00212 0.00085
K4 0.00476 0.00131 -0.00228
K5 0.00015 -0.00186 0.00122
K6 -0.00431 0.00049 -0.00112
K7 -0.00115 0.00213 0.00465
K8 -0.00412 0.00084 -0.00146
K9 -0.00039 -0.00206 0.00168
Nb1 -0.00465 0.02278 0.00626
Nb2 -0.03494 0.00595 -0.01313
Nb3 -0.04070 0.00634 -0.01458
Ru1 0.05185 -0.00435 -0.01107
Ru2 0.00988 -0.04446 -0.01044
Ru3 0.00854 -0.00516 0.01954
Ta1 0.00610 -0.00480 0.01719
Ta2 0.03292 -0.00629 -0.00778
Ta3 -0.00228 0.02643 0.00663

O7 moved by -0.01500 0.00000 0.00002; energy -90426.052524
O1 0.00370 -0.00098 -0.00158
O2 -0.01090 0.03194 0.01521
O3 -0.00341 0.00398 -0.00286
O4 0.00100 0.00035 -0.00225
O5 -0.00172 0.00249 0.00079
O6 -0.00049 0.00077 0.00299
O7 0.30440 0.01993 -0.10052
O8 -0.00772 -0.03978 -0.00321
O9 -0.04070 0.00687 -0.03272
O10 -0.00194 -0.00048 -0.00008
O11 0.00091 -0.00397 0.00029
O12 0.00997 -0.00608 0.02505
O13 0.00603 -0.00065 -0.00251
O14 -0.01242 -0.05651 -0.00455
O15 0.00143 -0.00253 0.00164
O16 -0.00806 0.00131 0.00622
O17 -0.00231 0.00356 0.00068
O18 0.00324 -0.00370 0.00448
O19 -0.07602 -0.00693 0.03211
O20 -0.01564 0.04465 0.01966
O21 0.01134 -0.00918 0.04003
O22 -0.05744 -0.00633 0.02648
O23 -0.00302 0.00168 -0.00018
O24 -0.05469 0.00938 -0.04301
O25 -0.00753 0.00125 0.00679
O26 -0.00248 0.00390 -0.00014
O27 -0.00012 0.00053 0.00484
K1 -0.00567 0.00267 0.00018
K2 -0.00499 0.00073 0.00237
K3 -0.00641 -0.00167 -0.00087
K4 -0.00458 -0.00101 0.00252
K5 0.00070 0.00170 -0.00182
K6 0.00421 -0.00040 0.00139
K7 0.00100 -0.00160 -0.00502
K8 0.00492 -0.00013 0.00132
K9 -0.00003 0.00169 -0.00169
Nb1 0.00466 -0.02168 -0.00676
Nb2 0.03432 -0.00606 0.01429
Nb3 0.04106 -0.00635 0.01387
Ru1 -0.06224 0.00135 0.01713
Ru2 -0.00923 0.04394 0.01037
Ru3 -0.00852 0.00497 -0.01835
Ta1 -0.00615 0.00543 -0.01645
Ta2 -0.01979 0.00788 0.00136
Ta3 0.00132 -0.02692 -0.00745

O7 moved by 0.00599 0.01375 -0.00001; energy -90426.053680
O1 -0.00097 0.00302 0.00106
O2 -0.00965 -0.00553 0.00452
O3 0.00029 -0.00015 0.00111
O4 -0.00113 -0.00036 0.00065
O5 0.00086 -0.00311 -0.00053
O6 0.00011 0.00036 -0.00193
O7 -0.13900 -0.10488 0.04816
O8 0.01637 0.03355 -0.00104
O9 0.01552 -0.00672 0.01458
O10 -0.00044 -0.00060 0.00066
O11 -0.00010 0.00448 -0.00148
O12 -0.00184 0.00166 -0.01719
O13 0.00072 0.00376 0.00044
O14 0.02038 0.04614 0.00021
O15 -0.00086 0.00348 -0.00165
O16 0.00305 0.00105 -0.00324
O17 0.00086 -0.00243 -0.00049
O18 -0.00190 0.00292 -0.00347
O19 0.03694 0.00364 -0.01555
O20 -0.00816 -0.00660 0.00221
O21 -0.00361 0.00254 -0.02438
O22 0.02820 -0.00382 -0.01330
O23 0.00075 -0.00029 -0.00007
O24 0.02125 -0.00760 0.01841
O25 0.00237 0.00097 -0.00293
O26 0.00081 0.00094 -0.00063
O27 0.00040 -0.00040 -0.00156
K1 0.00168 0.00333 -0.00176
K2 0.00262 0.00273 -0.00012
K3 0.00267 0.00404 0.00166
K4 0.00145 0.00368 -0.00152
K5 0.00002 -0.00141 0.00092
K6 -0.00194 0.00033 -0.00054
K7 -0.00035 0.00188 0.00127
K8 -0.00146 0.00049 -0.00076
K9 -0.00048 -0.00162 0.00121
Nb1 -0.00058 0.00182 0.00174
Nb2 -0.01600 0.00378 -0.00599
Nb3 -0.01886 0.00414 -0.00624
Ru1 0.02507 0.03703 -0.00725
Ru2 0.00277 -0.03971 -0.00755
Ru3 0.00569 -0.00321 0.01244
Ta1 0.00418 -0.00335 0.01122
Ta2 0.01277 0.01955 -0.00310
Ta3 -0.00048 0.00047 0.00179

O7 moved by -0.00599 -0.01375 0.00001; energy -90426.053676
O1 0.00008 -0.00295 -0.00042
O2 0.00925 0.00672 -0.00283
O3 0.00028 -0.00047 0.00078
O4 0.00036 0.00052 -0.00119
O5 -0.00089 0.00223 0.00022
O6 -0.00026 0.00001 0.00044
O7 0.14070 0.10424 -0.04826
O8 -0.01735 -0.03476 0.00139
O9 -0.01565 0.00628 -0.01534
O10 -0.00152 -0.00002 0.00038
O11 0.00040 -0.00333 0.00070
O12 0.00316 -0.00115 0.01726
O13 0.00021 -0.00304 -0.00029
O14 -0.02011 -0.04764 -0.00034
O15 0.00013 -0.00261 0.00122
O16 -0.00184 -0.00101 0.00273
O17 -0.00137 0.00362 0.00037
O18 0.00128 -0.00348 0.00281
O19 -0.03818 -0.00435 0.01657
O20 0.00679 0.00936 -0.00200
O21 0.00435 -0.00257 0.02631
O22 -0.02838 0.00236 0.01313
O23 -0.00085 -0.00160 -0.00039
O24 -0.02225 0.00863 -0.02008
O25 -0.00126 -0.00159 0.00309
O26 -0.00044 -0.00033 -0.00070
O27 -0.00010 -0.00056 0.00141
K1 -0.00193 -0.00279 0.00154
K2 -0.00277 -0.00221 0.00046
K3 -0.00337 -0.00359 -0.00174
K4 -0.00127 -0.00343 0.00183
K5 0.00080 0.00126 -0.00152
K6 0.00183 -0.00018 0.00081
K7 0.00020 -0.00135 -0.00165
K8 0.00230 0.00016 0.00061
K9 0.00010 0.00123 -0.00123
Nb1 0.00065 -0.00063 -0.00233
Nb2 0.01569 -0.00382 0.00665
Nb3 0.01892 -0.00421 0.00613
Ru1 -0.02643 -0.03799 0.00838
Ru2 -0.00215 0.03923 0.00748
Ru3 -0.00564 0.00314 -0.01125
Ta1 -0.00418 0.00390 -0.01048
Ta2 -0.00878 -0.01998 0.00187
Ta3 -0.00053 -0.00123 -0.00250

O7 moved by 0.00602 0.00393 0.01316; energy -90426.054076
O1 0.00030 0.00130 -0.00048
O2 -0.00963 0.00687 0.00311
O3 -0.00007 -0.00002 -0.00001
O4 0.00064 0.00006 0.00204
O5 0.00069 0.00154 0.00201
O6 0.00048 0.00042 0.00144
O7 -0.03824 -0.02827 -0.08685
O8 0.00482 0.00649 -0.00427
O9 0.01873 -0.00210 0.00164
O10 -0.00032 -0.00052 0.00307
O11 0.00023 -0.00167 0.00049
O12 -0.00686 -0.00521 0.01684
O13 0.00144 0.00170 -0.00077
O14 0.00534 0.00897 -0.00437
O15 0.00036 0.00079 0.00099
O16 -0.00230 -0.00026 0.00282
O17 0.00047 0.00312 0.00217
O18 0.00098 -0.00013 0.00162
O19 0.00208 -0.00027 0.00189
O20 -0.01008 0.00929 0.00219
O21 -0.00500 -0.00625 0.02204
O22 0.00052 -0.00254 -0.00490
O23 0.00021 -0.00216 0.00005
O24 0.02260 -0.00235 0.00447
O25 -0.00193 -0.00062 0.00320
O26 0.00046 -0.00017 -0.00035
O27 0.00111 -0.00047 0.00272
K1 0.00102 -0.00026 0.00249
K2 0.00166 0.00191 0.00347
K3 0.00095 0.00219 0.00387
K4 0.00107 0.00060 0.00213
K5 0.00059 0.00032 -0.00040
K6 -0.00058 -0.00017 0.00069
K7 0.00078 -0.00033 -0.00125
K8 -0.00010 0.00035 0.00060
K9 -0.00005 0.00025 -0.00012
Nb1 0.00184 -0.00294 -0.00161
Nb2 -0.00549 0.00069 -0.00761
Nb3 -0.00644 0.00085 -0.01025
Ru1 0.01716 0.01081 0.03638
Ru2 -0.00115 -0.00800 -0.00108
Ru3 -0.00382 0.00175 -0.01038
Ta1 -0.00278 0.00284 -0.01040
Ta2 0.00769 0.00636 0.02254
Ta3 0.00061 -0.00476 -0.00187

O7 moved by -0.00602 -0.00393 -0.01316; energy -90426.054069
O1 -0.00104 -0.00118 0.00105
O2 0.00909 -0.00557 -0.00141
O3 0.00066 -0.00060 0.00191
O4 -0.00141 0.00013 -0.00258
O5 -0.00073 -0.00243 -0.00231
O6 -0.00066 -0.00003 -0.00292
O7 0.04013 0.02780 0.08669
O8 -0.00526 -0.00692 0.00458
O9 -0.01938 0.00165 -0.00239
O10 -0.00157 -0.00012 -0.00208
O11 0.00008 0.00280 -0.00128
O12 0.00790 0.00551 -0.01644
O13 -0.00071 -0.00104 0.00102
O14 -0.00560 -0.01130 0.00428
O15 -0.00106 0.00006 -0.00133
O16 0.00354 0.00031 -0.00335
O17 -0.00095 -0.00194 -0.00230
O18 -0.00163 -0.00040 -0.00239
O19 -0.00382 -0.00061 -0.00069
O20 0.00893 -0.00680 -0.00211
O21 0.00599 0.00637 -0.02028
O22 -0.00033 0.00111 0.00457
O23 -0.00028 0.00028 -0.00052
O24 -0.02325 0.00347 -0.00627
O25 0.00304 -0.00004 -0.00302
O26 -0.00011 0.00078 -0.00098
O27 -0.00081 -0.00050 -0.00291
K1 -0.00116 0.00054 -0.00252
K2 -0.00172 -0.00116 -0.00287
K3 -0.00174 -0.00197 -0.00420
K4 -0.00100 -0.00008 -0.00201
K5 0.00023 -0.00046 -0.00022
K6 0.00047 0.00031 -0.00041
K7 -0.00092 0.00086 0.00089
K8 0.00093 0.00030 -0.00077
K9 -0.00032 -0.00064 0.00012
Nb1 -0.00187 0.00405 0.00105
Nb2 0.00539 -0.00080 0.00833
Nb3 0.00626 -0.00089 0.01023
Ru1 -0.01513 -0.01207 -0.03710
Ru2 0.00181 0.00758 0.00102
Ru3 0.00389 -0.00186 0.01172
Ta1 0.00268 -0.00221 0.01097
Ta2 -0.00707 -0.00650 -0.02191
Ta3 -0.00150 0.00419 0.00113

O8 moved by 0.01500 0.00000 -0.00002; energy -90426.054060
O1 0.00836 0.01539 -0.00232
O2 -0.00604 0.00334 0.00122
O3 0.00272 -0.00061 0.00190
O4 -0.00126 0.00011 0.00016
O5 -0.00003 0.00039 0.00144
O6 0.00009 0.00033 -0.00147
O7 0.00852 0.01491 -0.00234
O8 -0.10059 0.00141 0.00084
O9 -0.00029 -0.00867 0.00407
O10 0.00025 -0.00028 0.00061
O11 0.00017 0.00123 0.00108
O12 0.00074 0.00589 0.00785
O13 0.00981 -0.01312 -0.00945
O14 -0.00589 0.00119 0.00028
O15 -0.00048 0.00675 0.00785
O16 0.00230 -0.00025 -0.00050
O17 0.00093 -0.00237 -0.00119
O18 -0.00025 -0.00821 0.00419
O19 0.00091 -0.00065 0.00032
O20 0.00147 0.00123 -0.00070
O21 0.00067 0.00031 0.00037
O22 0.00942 -0.01388 -0.00942
O23 0.00202 -0.00109 -0.00094
O24 0.00191 0.00031 0.00005
O25 0.00169 -0.00032 0.00024
O26 0.00164 -0.00287 -0.00178
O27 0.00039 -0.00047 -0.00221
K1 0.00007 -0.00063 -0.00022
K2 0.00002 -0.00057 -0.00016
K3 0.00195 0.00060 -0.00104
K4 0.00658 -0.00016 0.00174
K5 0.00050 0.00007 -0.00003
K6 -0.00060 0.00123 -0.00005
K7 -0.00001 0.00040 0.00008
K8 0.00620 0.00007 0.00132
K9 0.00210 0.00022 -0.00160
Nb1 -0.00897 -0.00139 0.00278
Nb2 -0.00088 0.00204 -0.00253
Nb3 -0.00849 0.00157 0.00459
Ru1 0.04083 -0.00200 -0.00154
Ru2 0.04161 -0.00168 -0.00165
Ru3 -0.00076 0.00139 -0.00131
Ta1 -0.00266 0.00002 -0.00777
Ta2 -0.00750 -0.00218 0.00290
Ta3 -0.00921 0.00098 0.00436

O8 moved by -0.01500 0.00000 0.00002; energy -90426.054067
O1 -0.00896 -0.01539 0.00285
O2 0.00557 -0.00154 0.00065
O3 -0.00213 -0.00005 0.00001
O4 0.00049 0.00005 -0.00073
O5 0.00002 -0.00129 -0.00178
O6 -0.00022 0.00003 -0.00003
O7 -0.00666 -0.01527 0.00212
O8 0.10009 -0.00183 -0.00060
O9 0.00017 0.00809 -0.00472
O10 -0.00221 -0.00033 0.00046
O11 0.00013 -0.00009 -0.00185
O12 0.00042 -0.00546 -0.00786
O13 -0.00921 0.01365 0.00969
O14 0.00566 -0.00381 -0.00043
O15 -0.00017 -0.00585 -0.00819
O16 -0.00109 0.00028 -0.00001
O17 -0.00142 0.00358 0.00106
O18 -0.00046 0.00771 -0.00496
O19 -0.00228 -0.00018 0.00071
O20 -0.00265 0.00104 0.00065
O21 0.00012 -0.00022 0.00139
O22 -0.00914 0.01256 0.00911
O23 -0.00206 -0.00082 0.00049
O24 -0.00273 0.00085 -0.00167
O25 -0.00054 -0.00036 -0.00011
O26 -0.00128 0.00347 0.00046
O27 -0.00011 -0.00050 0.00204
K1 -0.00019 0.00087 0.00018
K2 -0.00028 0.00090 0.00023
K3 -0.00250 0.00007 0.00126
K4 -0.00575 0.00066 -0.00136
K5 0.00031 -0.00023 -0.00059
K6 0.00049 -0.00110 0.00033
K7 -0.00014 0.00013 -0.00042
K8 -0.00614 0.00065 -0.00176
K9 -0.00246 -0.00060 0.00162
Nb1 0.00880 0.00256 -0.00333
Nb2 0.00047 -0.00212 0.00320
Nb3 0.00834 -0.00167 -0.00475
Ru1 -0.03998 0.00028 0.00136
Ru2 -0.04093 0.00153 0.00169
Ru3 0.00091 -0.00145 0.00266
Ta1 0.00261 0.00056 0.00846
Ta2 0.00864 0.00203 -0.00247
Ta3 0.00844 -0.00137 -0.00508

O8 moved by 0.00599 0.01375 -0.00001; energy -90426.052833
O1 0.03894 0.02345 -0.01522
O2 -0.00079 0.07048 0.01662
O3 -0.00169 0.00329 -0.00274
O4 0.00545 0.00243 -0.00589
O5 0.00094 -0.00600 0.00152
O6 0.00048 0.00337 -0.00205
O7 0.04041 0.02431 -0.01615
O8 -0.03885 -0.27122 -0.03865
O9 -0.01727 0.01805 -0.02923
O10 -0.00227 -0.00190 0.00439
O11 0.00132 -0.00615 0.00147
O12 0.01678 0.00182 0.03642
O13 -0.02316 0.00114 0.01237
O14 -0.00011 0.06132 0.01371
O15 0.01440 0.00357 0.03334
O16 -0.00621 0.00196 0.00233
O17 -0.00281 0.01196 0.00168
O18 -0.01568 0.01668 -0.02550
O19 -0.00587 0.00172 0.00154
O20 -0.00008 0.00391 0.00004
O21 -0.00076 0.00307 -0.00417
O22 -0.02646 0.00077 0.01365
O23 0.00047 0.00096 -0.00005
O24 -0.00221 0.00407 -0.00501
O25 -0.00108 -0.00192 0.00415
O26 -0.00280 0.01070 -0.00004
O27 0.00024 -0.00108 0.00516
K1 -0.00362 -0.00335 0.00161
K2 -0.00365 -0.00321 0.00093
K3 0.00023 0.00489 -0.00021
K4 0.00214 0.00479 0.00118
K5 0.00187 -0.00061 -0.00293
K6 0.00479 -0.00275 0.00081
K7 0.00137 -0.00065 -0.00310
K8 0.00298 0.00482 0.00130
K9 0.00053 0.00473 -0.00136
Nb1 -0.02002 -0.03510 0.00551
Nb2 0.00979 -0.00874 0.02217
Nb3 0.01878 -0.00320 -0.01037
Ru1 0.01446 0.03801 -0.00010
Ru2 0.01424 0.04182 0.00427
Ru3 0.00906 -0.00615 0.01707
Ta1 -0.01960 0.01903 -0.04168
Ta2 -0.02123 -0.03297 0.01094
Ta3 0.01655 -0.00211 -0.00972

O8 moved by -0.00599 -0.01375 0.00001; energy -90426.052836
O1 -0.04020 -0.02352 0.01602
O2 0.00033 -0.06739 -0.01447
O3 0.00218 -0.00379 0.00451
O4 -0.00624 -0.00226 0.00533
O5 -0.00093 0.00505 -0.00181
O6 -0.00057 -0.00294 0.00064
O7 -0.03783 -0.02453 0.01563
O8 0.03833 0.27191 0.03919
O9 0.01684 -0.01872 0.02820
O10 0.00030 0.00127 -0.00332
O11 -0.00105 0.00736 -0.00230
O12 -0.01548 -0.00166 -0.03611
O13 0.02374 0.00012 -0.01192
O14 -0.00010 -0.06493 -0.01408
O15 -0.01519 -0.00239 -0.03404
O16 0.00727 -0.00185 -0.00278
O17 0.00231 -0.01086 -0.00180
O18 0.01522 -0.01705 0.02503
O19 0.00466 -0.00263 -0.00056
O20 -0.00107 -0.00187 -0.00009
O21 0.00152 -0.00303 0.00588
O22 0.02670 -0.00278 -0.01412
O23 -0.00053 -0.00259 -0.00039
O24 0.00148 -0.00306 0.00350
O25 0.00223 0.00127 -0.00402
O26 0.00315 -0.00997 -0.00129
O27 0.00005 0.00011 -0.00531
K1 0.00352 0.00356 -0.00159
K2 0.00336 0.00356 -0.00092
K3 -0.00066 -0.00412 0.00012
K4 -0.00173 -0.00425 -0.00095
K5 -0.00108 0.00042 0.00235
K6 -0.00489 0.00288 -0.00053
K7 -0.00150 0.00122 0.00271
K8 -0.00250 -0.00412 -0.00158
K9 -0.00101 -0.00519 0.00170
Nb1 0.02013 0.03538 -0.00626
Nb2 -0.01026 0.00868 -0.02144
Nb3 -0.01900 0.00322 0.01017
Ru1 -0.01384 -0.02733 0.00280
Ru2 -0.01331 -0.05584 -0.00745
Ru3 -0.00877 0.00599 -0.01571
Ta1 0.01956 -0.01848 0.04237
Ta2 0.02205 0.03356 -0.01030
Ta3 -0.01719 0.00159 0.00900

O8 moved by 0.00602 0.00393 0.01316; energy -90426.053774
O1 0.01628 0.00873 -0.00986
O2 -0.00188 0.03581 0.00283
O3 -0.00097 0.00166 -0.00216
O4 0.00081 0.00006 -0.00073
O5 0.00168 -0.00147 0.00357
O6 0.00048 0.00076 0.00002
O7 0.01721 0.00860 -0.01038
O8 -0.03958 -0.11470 -0.10596
O9 -0.00302 -0.00766 -0.00830
O10 -0.00140 -0.00070 0.00392
O11 0.00187 -0.00130 0.00316
O12 0.01452 0.01294 0.03126
O13 -0.01519 0.00477 0.00570
O14 -0.00148 0.03110 0.00120
O15 0.01284 0.01476 0.02964
O16 -0.00181 0.00066 0.00111
O17 -0.00169 0.00501 0.00199
O18 -0.00258 -0.00702 -0.00676
O19 -0.00249 0.00032 0.00126
O20 -0.00052 0.00256 -0.00036
O21 0.00031 0.00084 0.00029
O22 -0.01665 0.00397 0.00601
O23 0.00009 0.00007 -0.00059
O24 -0.00152 0.00252 -0.00406
O25 -0.00014 -0.00072 0.00366
O26 -0.00140 0.00360 0.00126
O27 -0.00011 -0.00049 0.00408
K1 -0.00185 -0.00145 0.00073
K2 -0.00187 -0.00132 0.00051
K3 -0.00059 0.00171 0.00418
K4 0.00390 0.00196 0.00306
K5 0.00133 -0.00072 -0.00221
K6 0.00195 -0.00092 0.00121
K7 0.00080 -0.00050 -0.00212
K8 0.00417 0.00205 0.00298
K9 -0.00085 0.00095 0.00495
Nb1 -0.00924 -0.01612 0.00331
Nb2 0.00216 -0.00153 0.00220
Nb3 0.01129 -0.00174 -0.00622
Ru1 0.01442 0.00954 0.03330
Ru2 0.01436 0.01294 0.03695
Ru3 0.00251 -0.00192 0.00213
Ta1 -0.01722 0.00913 -0.03609
Ta2 -0.00931 -0.01568 0.00545
Ta3 0.01038 -0.00111 -0.00611

O8 moved by -0.00602 -0.00393 -0.01316; energy -90426.053774
O1 -0.01698 -0.00850 0.01054
O2 0.00142 -0.03371 -0.00089
O3 0.00155 -0.00230 0.00405
O4 -0.00159 0.00010 0.00017
O5 -0.00167 0.00069 -0.00383
O6 -0.00059 -0.00040 -0.00146
O7 -0.01528 -0.00919 0.01003
O8 0.03913 0.11464 0.10625
O9 0.00305 0.00671 0.00799
O10 -0.00054 0.00008 -0.00288
O11 -0.00159 0.00235 -0.00400
O12 -0.01312 -0.01214 -0.03076
O13 0.01600 -0.00398 -0.00537
O14 0.00125 -0.03401 -0.00142
O15 -0.01378 -0.01429 -0.03059
O16 0.00293 -0.00061 -0.00159
O17 0.00118 -0.00375 -0.00211
O18 0.00171 0.00687 0.00568
O19 0.00120 -0.00118 -0.00025
O20 -0.00061 -0.00032 0.00032
O21 0.00045 -0.00076 0.00142
O22 0.01673 -0.00551 -0.00641
O23 -0.00016 -0.00193 0.00013
O24 0.00072 -0.00139 0.00244
O25 0.00128 0.00005 -0.00352
O26 0.00179 -0.00309 -0.00256
O27 0.00040 -0.00049 -0.00424
K1 0.00176 0.00170 -0.00076
K2 0.00160 0.00165 -0.00046
K3 0.00020 -0.00098 -0.00427
K4 -0.00343 -0.00142 -0.00288
K5 -0.00052 0.00057 0.00161
K6 -0.00206 0.00105 -0.00094
K7 -0.00095 0.00103 0.00176
K8 -0.00375 -0.00138 -0.00323
K9 0.00029 -0.00141 -0.00459
Nb1 0.00921 0.01709 -0.00393
Nb2 -0.00274 0.00150 -0.00179
Nb3 -0.01136 0.00164 0.00605
Ru1 -0.01373 -0.00813 -0.03312
Ru2 -0.01348 -0.01661 -0.03721
Ru3 -0.00224 0.00185 -0.00066
Ta1 0.01720 -0.00858 0.03684
Ta2 0.01035 0.01575 -0.00496
Ta3 -0.01125 0.00072 0.00541

O9 moved by 0.01500 0.00000 -0.00002; energy -90426.053727
O1 -0.00316 0.00022 0.00259
O2 -0.00055 0.01933 0.01296
O3 -0.00052 0.00037 -0.00006
O4 -0.01337 0.00041 -0.00107
O5 0.00046 0.02427 0.01552
O6 0.01807 -0.00520 0.03369
O7 0.04175 -0.00081 0.00348
O8 -0.00050 -0.01867 0.00227
O9 -0.14521 0.01985 -0.09048
O10 -0.00067 -0.00002 0.00132
O11 0.00032 -0.00062 0.00016
O12 0.00979 -0.00478 0.02927
O13 0.00482 -0.00139 -0.00176
O14 0.00266 -0.00465 -0.00198
O15 -0.00057 0.00100 0.00037
O16 0.00085 0.00007 0.00059
O17 -0.00020 0.00136 -0.00013
O18 0.00190 -0.00241 0.00305
O19 0.04755 -0.00137 0.00317
O20 0.00270 -0.00101 -0.00166
O21 0.00450 0.00007 -0.00049
O22 -0.01011 0.00070 -0.00573
O23 0.00012 -0.00217 0.00027
O24 0.00402 0.00069 -0.00279
O25 -0.00181 -0.00030 0.00241
O26 0.00088 -0.02566 0.00291
O27 0.00235 -0.00340 0.00284
K1 0.00464 0.00165 0.00109
K2 -0.00083 -0.00122 -0.00189
K3 0.00443 -0.00220 0.00007
K4 -0.00140 0.00178 -0.00018
K5 -0.00131 0.00156 -0.00058
K6 0.00258 -0.00028 0.00213
K7 -0.00076 -0.00120 -0.00215
K8 0.00429 0.00069 0.00159
K9 0.00119 0.00112 -0.00153
Nb1 -0.00269 -0.00979 -0.01511
Nb2 0.02221 -0.00035 -0.01042
Nb3 0.00141 0.00153 -0.00234
Ru1 0.04787 -0.00319 0.01114
Ru2 -0.00100 0.01088 0.00125
Ru3 0.00238 0.00189 -0.00264
Ta1 -0.00357 -0.01145 -0.01576
Ta2 -0.04294 -0.00204 0.02167
Ta3 -0.00255 0.01478 0.00293

O9 moved by -0.01500 0.00000 0.00002; energy -90426.053730
O1 0.00241 -0.00011 -0.00199
O2 -0.00003 -0.01793 -0.01123
O3 0.00111 -0.00102 0.00197
O4 0.01226 -0.00033 0.00091
O5 -0.00033 -0.02512 -0.01574
O6 -0.01840 0.00557 -0.03527
O7 -0.03870 0.00030 -0.00349
O8 -0.00004 0.01823 -0.00208
O9 0.14511 -0.02031 0.08964
O10 -0.00132 -0.00060 -0.00023
O11 -0.00003 0.00175 -0.00095
O12 -0.00850 0.00518 -0.02894
O13 -0.00408 0.00205 0.00201
O14 -0.00286 0.00262 0.00196
O15 -0.00015 -0.00011 -0.00077
O16 0.00033 -0.00002 -0.00110
O17 -0.00032 -0.00011 0.00004
O18 -0.00256 0.00187 -0.00376
O19 -0.04964 0.00058 -0.00241
O20 -0.00383 0.00323 0.00161
O21 -0.00383 0.00005 0.00209
O22 0.01029 -0.00212 0.00538
O23 -0.00020 0.00025 -0.00074
O24 -0.00471 0.00043 0.00126
O25 0.00299 -0.00036 -0.00228
O26 -0.00036 0.02618 -0.00418
O27 -0.00205 0.00241 -0.00298
K1 -0.00451 -0.00111 -0.00114
K2 0.00057 0.00154 0.00191
K3 -0.00471 0.00258 0.00001
K4 0.00148 -0.00120 0.00027
K5 0.00212 -0.00171 -0.00002
K6 -0.00288 0.00063 -0.00170
K7 0.00060 0.00173 0.00180
K8 -0.00370 -0.00032 -0.00169
K9 -0.00158 -0.00149 0.00151
Nb1 0.00265 0.01095 0.01449
Nb2 -0.02327 0.00088 0.00855
Nb3 -0.00147 -0.00158 0.00206
Ru1 -0.04659 0.00129 -0.00911
Ru2 0.00169 -0.01147 -0.00134
Ru3 -0.00200 -0.00202 0.00398
Ta1 0.00356 0.01195 0.01642
Ta2 0.04382 0.00188 -0.02109
Ta3 0.00162 -0.01509 -0.00362

O9 moved by 0.00599 0.01375 -0.00001; energy -90426.054043
O1 0.00168 0.00194 -0.00054
O2 0.00605 0.00801 0.01907
O3 0.00064 0.00225 0.00130
O4 0.00358 -0.00107 -0.01117
O5 0.00564 0.01018 0.01779
O6 0.00129 0.00138 0.00106
O7 0.01061 -0.00418 0.00337
O8 -0.00792 0.01401 -0.00938
O9 -0.03952 -0.09489 0.00005
O10 -0.00183 0.00023 0.00108
O11 0.00051 0.00296 -0.00051
O12 -0.00019 -0.00453 0.00257
O13 -0.00180 0.00146 0.00092
O14 0.00062 0.00038 0.00025
O15 -0.00043 0.00263 -0.00070
O16 0.00035 0.00040 0.00015
O17 -0.00018 -0.00042 -0.00015
O18 -0.00155 0.00139 -0.00307
O19 0.00934 -0.00502 0.00368
O20 0.00006 0.00284 0.00010
O21 0.00206 -0.00062 0.00122
O22 0.00221 -0.00166 -0.01048
O23 0.00028 0.00123 -0.00055
O24 0.00134 -0.00012 -0.00052
O25 0.00285 0.00193 -0.00074
O26 -0.00891 0.01792 -0.01086
O27 -0.00130 0.00202 -0.00337
K1 0.00213 0.00389 -0.00075
K2 -0.00045 0.00055 -0.00065
K3 -0.00002 0.00299 0.00081
K4 0.00039 0.00020 0.00006
K5 0.00090 -0.00013 -0.00028
K6 0.00051 0.00239 0.00021
K7 -0.00044 0.00063 -0.00088
K8 0.00306 0.00418 -0.00016
K9 -0.00038 -0.00087 0.00129
Nb1 -0.00156 -0.00857 -0.00265
Nb2 0.00898 0.02689 -0.00018
Nb3 -0.00257 -0.00013 0.00310
Ru1 0.01565 0.04003 -0.00288
Ru2 0.00122 -0.00844 0.00002
Ru3 -0.00313 -0.00065 0.00341
Ta1 -0.00154 -0.01096 -0.00266
Ta2 -0.00904 0.00005 0.00257
Ta3 0.00077 -0.01270 -0.00095

O9 moved by -0.00599 -0.01375 0.00001; energy -90426.054052
O1 -0.00243 -0.00183 0.00116
O2 -0.00642 -0.00652 -0.01686
O3 -0.00009 -0.00292 0.00060
O4 -0.00453 0.00118 0.01073
O5 -0.00571 -0.01093 -0.01828
O6 -0.00130 -0.00106 -0.00227
O7 -0.00858 0.00363 -0.00362
O8 0.00768 -0.01474 0.00983
O9 0.03949 0.09427 -0.00043
O10 -0.00017 -0.00084 -0.00002
O11 -0.00021 -0.00178 -0.00030
O12 0.00138 0.00499 -0.00257
O13 0.00256 -0.00080 -0.00068
O14 -0.00082 -0.00252 -0.00029
O15 -0.00030 -0.00172 0.00022
O16 0.00086 -0.00035 -0.00065
O17 -0.00034 0.00164 0.00004
O18 0.00091 -0.00195 0.00237
O19 -0.01050 0.00421 -0.00270
O20 -0.00120 -0.00054 -0.00014
O21 -0.00124 0.00070 0.00056
O22 -0.00205 0.00029 0.01023
O23 -0.00036 -0.00316 0.00011
O24 -0.00216 0.00126 -0.00112
O25 -0.00168 -0.00258 0.00083
O26 0.00916 -0.01743 0.00935
O27 0.00159 -0.00300 0.00320
K1 -0.00177 -0.00313 0.00062
K2 0.00020 -0.00020 0.00069
K3 -0.00046 -0.00234 -0.00058
K4 -0.00031 0.00035 0.00003
K5 -0.00010 -0.00001 -0.00032
K6 -0.00065 -0.00224 0.00010
K7 0.00028 -0.00010 0.00052
K8 -0.00274 -0.00411 0.00015
K9 0.00000 0.00048 -0.00131
Nb1 0.00148 0.00964 0.00183
Nb2 -0.00919 -0.02696 0.00115
Nb3 0.00258 0.00008 -0.00330
Ru1 -0.01548 -0.04105 0.00151
Ru2 -0.00055 0.00799 -0.00006
Ru3 0.00333 0.00055 -0.00215
Ta1 0.00157 0.01139 0.00355
Ta2 0.00994 -0.00017 -0.00205
Ta3 -0.00167 0.01234 0.00032

O9 moved by 0.00602 0.00393 0.01316; energy -90426.052670
O1 -0.00364 -0.00016 0.00405
O2 0.00947 0.04269 0.03138
O3 -0.00067 0.00120 -0.00093
O4 -0.03920 -0.00941 0.03636
O5 0.01119 0.05363 0.03603
O6 0.03532 -0.01039 0.06963
O7 0.04355 0.00056 -0.00980
O8 0.00125 -0.03059 -0.00338
O9 -0.13298 0.01338 -0.26914
O10 -0.00309 0.00062 0.00495
O11 -0.00024 -0.00314 0.00151
O12 0.02885 -0.01168 0.05608
O13 0.00598 -0.00129 -0.00299
O14 0.00225 -0.00659 -0.00347
O15 -0.00003 0.00145 0.00048
O16 -0.00340 0.00058 0.00433
O17 -0.00243 0.00729 0.00370
O18 0.00297 -0.00403 0.01114
O19 0.05353 -0.00051 -0.00894
O20 0.00240 -0.00211 -0.00309
O21 0.00114 0.00058 -0.00421
O22 -0.02916 -0.00792 0.02724
O23 -0.00066 -0.00519 0.00143
O24 0.00057 0.00130 -0.00656
O25 -0.00167 -0.00072 0.00372
O26 0.00455 -0.04203 -0.00210
O27 0.00246 -0.00529 0.01085
K1 0.00424 0.00183 0.00480
K2 -0.00174 -0.00264 -0.00413
K3 0.00240 -0.00056 0.00507
K4 -0.00184 0.00251 -0.00010
K5 -0.00175 0.00219 -0.00046
K6 0.00066 0.00104 0.00610
K7 -0.00148 -0.00268 -0.00445
K8 0.00271 -0.00031 0.00541
K9 0.00116 0.00409 -0.00329
Nb1 -0.00714 -0.02196 -0.03135
Nb2 0.00291 0.00874 0.00040
Nb3 0.02208 0.00156 -0.01641
Ru1 0.02897 0.00617 0.06033
Ru2 -0.00226 0.01853 0.00176
Ru3 0.02271 0.00290 -0.01586
Ta1 -0.00993 -0.02470 -0.03378
Ta2 -0.04622 -0.00256 0.03313
Ta3 -0.00382 0.02363 0.00456

O9 moved by -0.00602 -0.00393 -0.01316; energy -90426.052686
O1 0.00295 0.00031 -0.00357
O2 -0.00978 -0.04038 -0.02905
O3 0.00118 -0.00179 0.00264
O4 0.03893 0.00966 -0.03693
O5 -0.01130 -0.05537 -0.03674
O6 -0.03603 0.01088 -0.07227
O7 -0.04125 -0.00102 0.00914
O8 -0.00188 0.03017 0.00325
O9 0.13223 -0.01348 0.26759
O10 0.00121 -0.00123 -0.00386
O11 0.00054 0.00416 -0.00227
O12 -0.02715 0.01187 -0.05509
O13 -0.00520 0.00196 0.00321
O14 -0.00246 0.00445 0.00342
O15 -0.00065 -0.00059 -0.00076
O16 0.00454 -0.00053 -0.00487
O17 0.00191 -0.00609 -0.00381
O18 -0.00363 0.00349 -0.01194
O19 -0.05519 -0.00034 0.01040
O20 -0.00354 0.00437 0.00306
O21 -0.00037 -0.00051 0.00603
O22 0.02884 0.00641 -0.02752
O23 0.00058 0.00342 -0.00191
O24 -0.00134 -0.00016 0.00490
O25 0.00273 0.00001 -0.00345
O26 -0.00391 0.04252 0.00129
O27 -0.00215 0.00430 -0.01090
K1 -0.00412 -0.00133 -0.00488
K2 0.00144 0.00297 0.00420
K3 -0.00273 0.00102 -0.00499
K4 0.00190 -0.00194 0.00023
K5 0.00256 -0.00235 -0.00017
K6 -0.00100 -0.00069 -0.00564
K7 0.00136 0.00321 0.00406
K8 -0.00210 0.00073 -0.00552
K9 -0.00153 -0.00446 0.00328
Nb1 0.00726 0.02268 0.03107
Nb2 -0.00876 -0.00591 -0.01042
Nb3 -0.02209 -0.00168 0.01618
Ru1 -0.02220 -0.01088 -0.04896
Ru2 0.00290 -0.01913 -0.00176
Ru3 -0.02257 -0.00294 0.01720
Ta1 0.00972 0.02561 0.03405
Ta2 0.04717 0.00248 -0.03264
Ta3 0.00295 -0.02390 -0.00527

O10 moved by 0.01500 0.00000 -0.00002; energy -90426.052538
O1 0.00783 -0.00152 -0.00568
O2 0.00188 -0.00342 0.00054
O3 0.00129 -0.00154 -0.00165
O4 -0.00468 0.00179 0.00201
O5 0.01498 -0.04454 -0.02035
O6 0.00404 -0.00438 0.00417
O7 0.00199 -0.00002 0.00004
O8 0.00103 -0.00218 -0.00038
O9 0.00020 -0.00131 -0.00270
O10 -0.30268 -0.02355 0.09938
O11 0.01296 0.05512 0.00374
O12 0.05153 -0.00859 0.04219
O13 -0.00060 0.00023 0.00202
O14 -0.00102 0.00330 -0.00068
O15 -0.01074 0.00870 -0.03629
O16 -0.00449 0.00191 0.00243
O17 0.01184 0.05747 0.00384
O18 -0.00287 0.00271 -0.00339
O19 0.00832 -0.00186 -0.00669
O20 0.00130 -0.00087 -0.00059
O21 -0.00191 0.00321 -0.00199
O22 0.07249 0.00498 -0.03198
O23 0.01313 -0.04444 -0.01863
O24 -0.01110 0.00910 -0.03656
O25 0.07271 0.00609 -0.03015
O26 0.00322 -0.00481 -0.00112
O27 0.05207 -0.00982 0.04032
K1 -0.00025 -0.00136 0.00155
K2 0.00498 0.00086 -0.00222
K3 0.00585 0.00085 -0.00078
K4 0.00539 0.00031 -0.00198
K5 0.00617 -0.00069 -0.00140
K6 -0.00062 -0.00151 0.00181
K7 -0.00466 0.00051 -0.00128
K8 -0.00085 0.00179 0.00434
K9 -0.00441 0.00027 -0.00097
Nb1 -0.00345 0.02761 0.00562
Nb2 -0.00396 0.02708 0.00696
Nb3 0.02763 -0.00239 -0.00445
Ru1 -0.03306 0.00403 -0.01220
Ru2 0.00802 -0.00492 0.01589
Ru3 0.00878 -0.04893 -0.01125
Ta1 0.01823 -0.00594 -0.00234
Ta2 0.00823 -0.00628 0.01872
Ta3 -0.03475 0.00696 -0.01788

O10 moved by -0.01500 0.00000 0.00002; energy -90426.052564
O1 -0.00855 0.00161 0.00627
O2 -0.00231 0.00478 0.00122
O3 -0.00068 0.00090 0.00368
O4 0.00387 -0.00167 -0.00256
O5 -0.01481 0.04417 0.02015
O6 -0.00420 0.00477 -0.00570
O7 0.00026 -0.00045 -0.00045
O8 -0.00143 0.00171 0.00058
O9 -0.00043 0.00078 0.00188
O10 0.30128 0.02271 -0.09871
O11 -0.01247 -0.05443 -0.00466
O12 -0.05116 0.00925 -0.04312
O13 0.00118 0.00044 -0.00169
O14 0.00081 -0.00542 0.00064
O15 0.01042 -0.00781 0.03581
O16 0.00577 -0.00181 -0.00296
O17 -0.01259 -0.05569 -0.00379
O18 0.00220 -0.00324 0.00264
O19 -0.00976 0.00104 0.00774
O20 -0.00248 0.00325 0.00063
O21 0.00273 -0.00312 0.00379
O22 -0.07135 -0.00636 0.03126
O23 -0.01342 0.04218 0.01810
O24 0.00984 -0.00801 0.03508
O25 -0.07275 -0.00684 0.03073
O26 -0.00291 0.00536 -0.00022
O27 -0.05102 0.00867 -0.03966
K1 0.00011 0.00160 -0.00159
K2 -0.00535 -0.00026 0.00214
K3 -0.00629 0.00000 0.00126
K4 -0.00544 0.00007 0.00185
K5 -0.00526 0.00027 0.00093
K6 0.00054 0.00164 -0.00153
K7 0.00451 -0.00002 0.00091
K8 0.00166 -0.00113 -0.00451
K9 0.00403 -0.00062 0.00098
Nb1 0.00336 -0.02659 -0.00627
Nb2 0.00369 -0.02716 -0.00614
Nb3 -0.01680 0.00392 -0.00192
Ru1 0.03368 -0.00549 0.01259
Ru2 -0.00727 0.00445 -0.01588
Ru3 -0.00867 0.04878 0.01255
Ta1 -0.02930 0.00500 0.00960
Ta2 -0.00733 0.00614 -0.01839
Ta3 0.03409 -0.00738 0.01672

O10 moved by 0.00599 0.01375 -0.00001; energy -90426.053700
O1 0.00125 0.00119 -0.00216
O2 0.00035 0.00100 0.00091
O3 0.00096 -0.00037 0.00069
O4 0.00057 0.00421 -0.00008
O5 -0.00772 -0.00766 0.00222
O6 -0.00025 0.00056 -0.00071
O7 0.00148 -0.00051 -0.00019
O8 0.00029 -0.00253 0.00000
O9 0.00030 -0.00027 -0.00052
O10 -0.14283 -0.09933 0.05079
O11 0.02154 0.04831 -0.00029
O12 0.02073 -0.00775 0.01892
O13 -0.00021 -0.00005 0.00105
O14 -0.00043 0.00289 -0.00114
O15 -0.00394 0.00238 -0.02435
O16 0.00084 0.00421 0.00041
O17 0.02203 0.04926 -0.00107
O18 -0.00132 0.00275 -0.00249
O19 0.00160 0.00103 -0.00287
O20 0.00024 -0.00119 -0.00021
O21 -0.00052 0.00335 -0.00147
O22 0.03692 0.00298 -0.01656
O23 -0.00797 -0.00731 0.00256
O24 -0.00386 0.00234 -0.02522
O25 0.03551 0.00537 -0.01475
O26 0.00103 0.00056 -0.00057
O27 0.02039 -0.00932 0.01832
K1 -0.00039 -0.00110 0.00120
K2 0.00225 0.00235 -0.00102
K3 0.00246 0.00294 -0.00023
K4 0.00248 0.00268 -0.00084
K5 0.00259 0.00263 -0.00138
K6 -0.00060 -0.00129 0.00144
K7 -0.00203 0.00036 -0.00073
K8 0.00001 0.00187 0.00112
K9 -0.00201 0.00009 -0.00050
Nb1 -0.00033 0.00032 0.00113
Nb2 -0.00121 0.00006 0.00238
Nb3 0.01026 0.02157 -0.00311
Ru1 -0.01565 0.00333 -0.00517
Ru2 0.00569 -0.00306 0.01027
Ru3 0.00153 -0.04622 -0.00818
Ta1 0.00781 0.01765 -0.00188
Ta2 0.00604 -0.00445 0.01274
Ta3 -0.01590 0.00417 -0.00850

O10 moved by -0.00599 -0.01375 0.00001; energy -90426.053721
O1 -0.00199 -0.00106 0.00272
O2 -0.00080 0.00023 0.00083
O3 -0.00037 -0.00025 0.00119
O4 -0.00162 -0.00412 -0.00035
O5 0.00778 0.00657 -0.00261
O6 0.00010 -0.00018 -0.00080
O7 0.00049 0.00002 -0.00005
O8 -0.00074 0.00221 0.00027
O9 -0.00048 -0.00028 -0.00012
O10 0.14067 0.09864 -0.04966
O11 -0.02181 -0.04803 -0.00042
O12 -0.01940 0.00829 -0.01891
O13 0.00097 0.00073 -0.00083
O14 0.00021 -0.00499 0.00111
O15 0.00330 -0.00142 0.02387
O16 0.00066 -0.00408 -0.00105
O17 -0.02195 -0.04714 0.00085
O18 0.00060 -0.00326 0.00163
O19 -0.00298 -0.00190 0.00393
O20 -0.00137 0.00345 0.00018
O21 0.00136 -0.00329 0.00335
O22 -0.03680 -0.00435 0.01630
O23 0.00784 0.00562 -0.00296
O24 0.00295 -0.00131 0.02366
O25 -0.03429 -0.00615 0.01480
O26 -0.00068 0.00010 -0.00075
O27 -0.02023 0.00826 -0.01847
K1 0.00028 0.00131 -0.00124
K2 -0.00261 -0.00172 0.00091
K3 -0.00287 -0.00209 0.00074
K4 -0.00254 -0.00231 0.00066
K5 -0.00166 -0.00310 0.00097
K6 0.00048 0.00144 -0.00115
K7 0.00186 0.00020 0.00036
K8 0.00080 -0.00121 -0.00129
K9 0.00164 -0.00050 0.00050
Nb1 0.00012 0.00070 -0.00162
Nb2 0.00102 0.00000 -0.00176
Nb3 -0.00807 -0.02216 0.00163
Ru1 0.01648 -0.00467 0.00497
Ru2 -0.00495 0.00246 -0.01022
Ru3 -0.00139 0.04608 0.00950
Ta1 -0.00991 -0.01641 0.00384
Ta2 -0.00509 0.00440 -0.01246
Ta3 0.01494 -0.00469 0.00791

O10 moved by 0.00602 0.00393 0.01316; energy -90426.054102
O1 -0.00349 -0.00027 0.00363
O2 0.00015 0.00015 0.00116
O3 0.00119 -0.00035 0.00402
O4 0.00059 0.00164 -0.00109
O5 -0.00973 0.00828 0.00228
O6 -0.00048 0.00050 -0.00177
O7 0.00194 -0.00036 0.00228
O8 0.00033 0.00227 0.00225
O9 0.00079 -0.00033 0.00298
O10 -0.04157 -0.02504 -0.08194
O11 0.00612 0.01175 -0.00495
O12 0.02362 -0.00294 0.00656
O13 0.00092 0.00024 0.00287
O14 0.00000 -0.00344 0.00094
O15 -0.00585 -0.00628 0.02291
O16 0.00174 0.00157 -0.00117
O17 0.00570 0.01054 -0.00568
O18 0.00097 -0.00005 0.00161
O19 -0.00374 -0.00078 0.00410
O20 0.00022 0.00380 0.00264
O21 0.00137 0.00034 0.00261
O22 0.00356 -0.00034 0.00013
O23 -0.00940 0.00821 0.00185
O24 -0.00789 -0.00645 0.02038
O25 0.00539 0.00062 0.00229
O26 0.00059 -0.00075 -0.00025
O27 0.02372 -0.00361 0.00488
K1 0.00010 0.00056 -0.00013
K2 0.00069 0.00102 0.00214
K3 0.00073 0.00101 0.00213
K4 0.00091 0.00073 0.00213
K5 0.00163 0.00014 0.00205
K6 0.00013 0.00063 0.00006
K7 -0.00069 0.00010 0.00051
K8 0.00129 -0.00035 -0.00121
K9 -0.00080 -0.00026 0.00068
Nb1 0.00148 -0.00442 -0.00208
Nb2 0.00094 -0.00453 -0.00173
Nb3 0.00971 0.00554 0.02669
Ru1 -0.00467 0.00017 -0.00877
Ru2 -0.00348 0.00161 -0.01191
Ru3 -0.00166 -0.01025 -0.00097
Ta1 0.00698 0.00572 0.01882
Ta2 -0.00318 0.00264 -0.01265
Ta3 -0.00688 0.00102 -0.01128

O10 moved by -0.00602 -0.00393 -0.01316; energy -90426.054103
O1 0.00271 0.00039 -0.00302
O2 -0.00063 0.00111 0.00059
O3 -0.00058 -0.00029 -0.00214
O4 -0.00138 -0.00147 0.00052
O5 0.00967 -0.00930 -0.00269
O6 0.00033 -0.00013 0.00027
O7 -0.00002 -0.00010 -0.00250
O8 -0.00080 -0.00260 -0.00196
O9 -0.00099 -0.00020 -0.00364
O10 0.03951 0.02445 0.08309
O11 -0.00579 -0.01049 0.00424
O12 -0.02282 0.00347 -0.00655
O13 -0.00013 0.00042 -0.00267
O14 -0.00022 0.00135 -0.00096
O15 0.00498 0.00702 -0.02298
O16 -0.00051 -0.00152 0.00066
O17 -0.00624 -0.00943 0.00548
O18 -0.00163 -0.00050 -0.00233
O19 0.00241 -0.00007 -0.00309
O20 -0.00132 -0.00154 -0.00269
O21 -0.00057 -0.00024 -0.00085
O22 -0.00397 -0.00115 -0.00018
O23 0.00936 -0.01004 -0.00224
O24 0.00729 0.00772 -0.02229
O25 -0.00365 -0.00122 -0.00243
O26 -0.00020 0.00137 -0.00109
O27 -0.02301 0.00256 -0.00505
K1 -0.00021 -0.00034 0.00011
K2 -0.00096 -0.00063 -0.00210
K3 -0.00107 0.00002 -0.00139
K4 -0.00106 -0.00056 -0.00254
K5 -0.00080 -0.00036 -0.00264
K6 -0.00025 -0.00049 0.00021
K7 0.00054 0.00045 -0.00087
K8 -0.00048 0.00102 0.00105
K9 0.00041 -0.00014 -0.00069
Nb1 -0.00151 0.00552 0.00150
Nb2 -0.00131 0.00451 0.00247
Nb3 -0.01081 -0.00573 -0.02636
Ru1 0.00573 -0.00160 0.00861
Ru2 0.00413 -0.00214 0.01173
Ru3 0.00179 0.01014 0.00228
Ta1 -0.00587 -0.00502 -0.01867
Ta2 0.00421 -0.00279 0.01318
Ta3 0.00567 -0.00145 0.01065

O11 moved by 0.01500 0.00000 -0.00002; energy -90426.054074
O1 0.00096 0.00017 0.00032
O2 0.00113 -0.00280 -0.00022
O3 0.00058 -0.00031 -0.00174
O4 0.00864 0.01673 -0.00291
O5 0.00224 0.00131 -0.00032
O6 0.00263 -0.00037 0.00066
O7 0.00022 -0.00018 0.00029
O8 -0.00020 0.00111 0.00170
O9 0.00009 0.00004 -0.00095
O10 0.01169 0.01790 -0.00388
O11 -0.09915 0.00256 -0.00173
O12 0.00114 -0.00967 0.00764
O13 0.00222 0.00049 -0.00007
O14 -0.00023 -0.00029 0.00145
O15 0.00023 0.00581 0.01017
O16 0.01135 -0.01344 -0.01049
O17 -0.00479 0.00368 -0.00029
O18 -0.00014 0.00578 0.00786
O19 0.00161 -0.00092 0.00004
O20 0.00114 -0.00252 -0.00120
O21 0.00015 -0.00990 0.00631
O22 0.00274 -0.00090 -0.00086
O23 0.00235 -0.00117 -0.00115
O24 -0.00027 0.00087 -0.00190
O25 0.01362 -0.01422 -0.01164
O26 0.00282 0.00016 -0.00147
O27 0.00327 -0.00096 0.00153
K1 0.00238 -0.00001 -0.00059
K2 0.00019 -0.00059 -0.00020
K3 0.00003 -0.00037 -0.00016
K4 0.00241 0.00056 -0.00071
K5 0.00564 -0.00003 0.00074
K6 -0.00002 0.00022 0.00053
K7 -0.00084 0.00158 -0.00048
K8 0.00052 0.00055 0.00043
K9 0.00379 -0.00070 0.00059
Nb1 -0.00996 0.00222 0.00510
Nb2 -0.00941 -0.00144 0.00368
Nb3 -0.01128 -0.00267 0.00402
Ru1 -0.00158 0.00099 -0.00339
Ru2 -0.00269 -0.00062 -0.00747
Ru3 0.04244 0.00003 0.00075
Ta1 0.02506 -0.00187 -0.00223
Ta2 -0.00083 0.00213 -0.00299
Ta3 -0.01192 0.00106 0.00523

O11 moved by -0.01500 0.00000 0.00002; energy -90426.054069
O1 -0.00168 -0.00005 0.00023
O2 -0.00158 0.00400 0.00195
O3 0.00001 -0.00032 0.00363
O4 -0.00967 -0.01698 0.00248
O5 -0.00227 -0.00261 -0.00008
O6 -0.00277 0.00070 -0.00215
O7 0.00174 -0.00030 -0.00054
O8 -0.00024 -0.00145 -0.00145
O9 -0.00026 -0.00059 0.00031
O10 -0.01373 -0.01832 0.00497
O11 0.09943 -0.00168 0.00085
O12 0.00020 0.01004 -0.00745
O13 -0.00150 0.00019 0.00034
O14 0.00001 -0.00181 -0.00147
O15 -0.00106 -0.00494 -0.01072
O16 -0.00991 0.01320 0.00971
O17 0.00428 -0.00245 0.00019
O18 -0.00049 -0.00632 -0.00869
O19 -0.00297 0.00003 0.00100
O20 -0.00226 0.00482 0.00117
O21 0.00059 0.00994 -0.00447
O22 -0.00258 -0.00051 0.00054
O23 -0.00246 -0.00065 0.00068
O24 -0.00054 0.00026 0.00029
O25 -0.01236 0.01375 0.01182
O26 -0.00242 0.00045 0.00016
O27 -0.00300 0.00003 -0.00173
K1 -0.00250 0.00021 0.00059
K2 -0.00046 0.00095 0.00025
K3 -0.00055 0.00104 0.00041
K4 -0.00234 -0.00001 0.00076
K5 -0.00410 -0.00020 -0.00109
K6 -0.00009 -0.00008 -0.00026
K7 0.00069 -0.00104 0.00011
K8 0.00029 0.00011 -0.00057
K9 -0.00487 0.00035 -0.00084
Nb1 0.00981 -0.00106 -0.00558
Nb2 0.00914 0.00164 -0.00304
Nb3 0.01134 0.00242 -0.00423
Ru1 0.00234 -0.00237 0.00321
Ru2 0.00342 0.00003 0.00748
Ru3 -0.04232 0.00133 0.00089
Ta1 -0.02512 0.00205 0.00284
Ta2 0.00185 -0.00223 0.00340
Ta3 0.01096 -0.00159 -0.00592

O11 moved by 0.00599 0.01375 -0.00001; energy -90426.052514
O1 -0.00147 -0.00114 0.00354
O2 -0.00291 0.01112 0.00153
O3 0.00044 -0.00123 0.00626
O4 0.04149 0.02499 -0.01704
O5 0.00494 0.08158 0.01684
O6 -0.00114 0.00283 -0.00370
O7 0.00485 0.00188 -0.00483
O8 0.00040 -0.00668 0.00069
O9 -0.00110 0.00272 -0.00472
O10 0.05470 0.03340 -0.02060
O11 -0.03758 -0.31927 -0.04970
O12 -0.02305 0.02644 -0.03922
O13 -0.00278 -0.00136 0.00444
O14 0.00047 -0.00593 0.00062
O15 0.02269 0.00388 0.05089
O16 -0.02564 0.00110 0.01352
O17 0.00049 0.06247 0.01343
O18 0.01675 0.00137 0.03734
O19 -0.00401 0.00138 0.00096
O20 -0.00368 0.01060 0.00035
O21 -0.01531 0.01770 -0.02440
O22 -0.00356 0.00123 0.00054
O23 0.00049 -0.00065 -0.00038
O24 0.00001 0.00357 -0.00331
O25 -0.03386 0.00498 0.01972
O26 0.00105 -0.00158 -0.00143
O27 -0.00115 0.00209 -0.00294
K1 0.00107 0.00546 -0.00190
K2 -0.00310 -0.00342 0.00081
K3 -0.00295 -0.00294 0.00099
K4 0.00026 0.00545 0.00171
K5 0.00038 0.00523 -0.00006
K6 0.00108 -0.00076 -0.00214
K7 0.00417 -0.00284 0.00033
K8 0.00114 -0.00034 -0.00244
K9 0.00341 0.00491 0.00189
Nb1 0.01672 -0.00127 -0.01043
Nb2 -0.02412 -0.02771 0.01150
Nb3 -0.02644 -0.03299 0.00990
Ru1 0.01174 -0.00704 0.02176
Ru2 -0.01830 0.01802 -0.03934
Ru3 0.01230 0.06645 0.00266
Ta1 0.00195 0.02228 -0.00179
Ta2 0.00944 -0.00752 0.01971
Ta3 0.01971 0.00153 -0.01156

O11 moved by -0.00599 -0.01375 0.00001; energy -90426.052493
O1 0.00070 0.00126 -0.00296
O2 0.00245 -0.00976 0.00020
O3 0.00015 0.00060 -0.00435
O4 -0.04304 -0.02516 0.01681
O5 -0.00483 -0.08106 -0.01689
O6 0.00093 -0.00238 0.00211
O7 -0.00287 -0.00235 0.00457
O8 -0.00082 0.00634 -0.00040
O9 0.00095 -0.00322 0.00410
O10 -0.05580 -0.03362 0.02130
O11 0.03783 0.32116 0.04933
O12 0.02393 -0.02605 0.03876
O13 0.00355 0.00204 -0.00419
O14 -0.00070 0.00382 -0.00068
O15 -0.02329 -0.00327 -0.05091
O16 0.02692 -0.00057 -0.01396
O17 -0.00094 -0.06240 -0.01383
O18 -0.01757 -0.00160 -0.03847
O19 0.00255 -0.00220 0.00011
O20 0.00255 -0.00838 -0.00035
O21 0.01638 -0.01752 0.02659
O22 0.00390 -0.00270 -0.00093
O23 -0.00056 -0.00145 -0.00011
O24 -0.00088 -0.00247 0.00159
O25 0.03495 -0.00617 -0.01966
O26 -0.00069 0.00236 0.00012
O27 0.00152 -0.00317 0.00288
K1 -0.00128 -0.00531 0.00219
K2 0.00286 0.00375 -0.00072
K3 0.00240 0.00362 -0.00079
K4 -0.00010 -0.00480 -0.00188
K5 0.00072 -0.00539 -0.00045
K6 -0.00120 0.00086 0.00243
K7 -0.00433 0.00338 -0.00070
K8 -0.00031 0.00102 0.00227
K9 -0.00412 -0.00526 -0.00202
Nb1 -0.01664 0.00237 0.00988
Nb2 0.02398 0.02726 -0.01094
Nb3 0.02610 0.03346 -0.00985
Ru1 -0.01104 0.00561 -0.02180
Ru2 0.01899 -0.01862 0.03925
Ru3 -0.01167 -0.08038 -0.00487
Ta1 -0.00252 -0.00907 0.00565
Ta2 -0.00834 0.00739 -0.01928
Ta3 -0.02078 -0.00195 0.01082

O11 moved by 0.00602 0.00393 0.01316; energy -90426.053675
O1 -0.00079 -0.00016 0.00349
O2 -0.00157 0.00360 0.00269
O3 0.00017 -0.00057 0.00541
O4 0.01674 0.00894 -0.01104
O5 0.00247 0.03952 0.00922
O6 -0.00085 0.00152 -0.00345
O7 0.00127 -0.00040 0.00005
O8 0.00126 -0.00031 0.00340
O9 0.00016 0.00036 0.00000
O10 0.02210 0.01287 -0.01259
O11 -0.04046 -0.13712 -0.11381
O12 -0.00289 -0.00554 -0.00894
O13 -0.00128 -0.00011 0.00400
O14 0.00127 -0.00192 0.00288
O15 0.02015 0.01359 0.04438
O16 -0.01603 0.00439 0.00594
O17 -0.00160 0.03182 0.00091
O18 0.01452 0.01263 0.03238
O19 -0.00144 0.00014 0.00106
O20 -0.00221 0.00385 0.00201
O21 -0.00114 -0.01025 -0.00479
O22 -0.00118 -0.00007 0.00049
O23 0.00000 -0.00040 -0.00071
O24 0.00016 0.00118 -0.00034
O25 -0.02161 0.00689 0.00940
O26 0.00043 -0.00080 -0.00128
O27 -0.00096 0.00104 -0.00301
K1 0.00036 0.00227 0.00220
K2 -0.00154 -0.00135 0.00042
K3 -0.00150 -0.00102 0.00055
K4 -0.00022 0.00160 0.00498
K5 0.00241 0.00203 0.00227
K6 0.00064 -0.00061 -0.00155
K7 0.00154 -0.00083 0.00100
K8 0.00092 -0.00036 -0.00185
K9 0.00338 0.00163 0.00334
Nb1 0.01041 -0.00001 -0.00648
Nb2 -0.01084 -0.01267 0.00592
Nb3 -0.01137 -0.01563 0.00569
Ru1 0.00255 -0.00206 0.00073
Ru2 -0.01640 0.00850 -0.03546
Ru3 0.01470 0.02973 0.04070
Ta1 0.00396 0.00409 0.01749
Ta2 0.00177 -0.00080 -0.00020
Ta3 0.01253 0.00077 -0.00750

O11 moved by -0.00602 -0.00393 -0.01316; energy -90426.053679
O1 -0.00003 0.00028 -0.00288
O2 0.00110 -0.00236 -0.00093
O3 0.00043 -0.00006 -0.00349
O4 -0.01753 -0.00869 0.01059
O5 -0.00240 -0.04030 -0.00937
O6 0.00071 -0.00117 0.00196
O7 0.00068 -0.00008 -0.00029
O8 -0.00169 0.00019 -0.00306
O9 -0.00034 -0.00089 -0.00064
O10 -0.02417 -0.01360 0.01357
O11 0.04068 0.13853 0.11296
O12 0.00431 0.00566 0.00934
O13 0.00209 0.00080 -0.00379
O14 -0.00150 -0.00033 -0.00297
O15 -0.02059 -0.01234 -0.04415
O16 0.01731 -0.00424 -0.00639
O17 0.00109 -0.03095 -0.00107
O18 -0.01555 -0.01361 -0.03397
O19 0.00008 -0.00100 -0.00003
O20 0.00109 -0.00157 -0.00205
O21 0.00190 0.01041 0.00650
O22 0.00138 -0.00137 -0.00081
O23 -0.00009 -0.00149 0.00025
O24 -0.00098 -0.00007 -0.00128
O25 0.02277 -0.00765 -0.00939
O26 -0.00004 0.00139 -0.00006
O27 0.00124 -0.00200 0.00281
K1 -0.00059 -0.00211 -0.00192
K2 0.00130 0.00171 -0.00038
K3 0.00096 0.00167 -0.00029
K4 0.00045 -0.00097 -0.00527
K5 -0.00123 -0.00221 -0.00278
K6 -0.00076 0.00076 0.00182
K7 -0.00169 0.00136 -0.00136
K8 -0.00011 0.00102 0.00170
K9 -0.00416 -0.00202 -0.00345
Nb1 -0.01037 0.00118 0.00586
Nb2 0.01043 0.01266 -0.00520
Nb3 0.01140 0.01561 -0.00592
Ru1 -0.00185 0.00053 -0.00105
Ru2 0.01710 -0.00914 0.03539
Ru3 -0.01422 -0.03260 -0.03933
Ta1 -0.00435 -0.00048 -0.01679
Ta2 -0.00072 0.00078 0.00072
Ta3 -0.01356 -0.00124 0.00688

O12 moved by 0.01500 0.00000 -0.00002; energy -90426.053712
O1 -0.00200 0.00030 0.00157
O2 -0.00004 -0.01643 0.00398
O3 0.00219 -0.00287 0.00289
O4 -0.00329 0.00028 0.00234
O5 0.00056 0.02378 0.01622
O6 -0.00012 0.00039 0.00005
O7 -0.00814 0.00102 -0.00474
O8 -0.00002 0.01725 0.01054
O9 0.00898 -0.00505 0.02853
O10 0.05069 -0.00084 0.00381
O11 0.00055 -0.02510 0.00297
O12 -0.14810 0.02286 -0.09601
O13 0.00010 0.00039 0.00051
O14 -0.00001 -0.00020 0.00038
O15 0.01720 -0.00607 0.03466
O16 0.00457 -0.00155 -0.00184
O17 0.00255 -0.00146 -0.00152
O18 -0.00041 -0.00002 0.00016
O19 -0.00012 -0.00012 0.00111
O20 -0.00044 0.00143 -0.00015
O21 0.00267 -0.00237 0.00407
O22 0.03838 -0.00173 0.00292
O23 0.00295 -0.00376 -0.00182
O24 0.00304 0.00096 -0.00336
O25 -0.01003 0.00059 -0.00383
O26 0.00028 -0.00080 -0.00007
O27 0.00521 -0.00062 -0.00083
K1 0.00117 0.00115 -0.00135
K2 0.00322 -0.00018 0.00171
K3 -0.00074 -0.00089 -0.00174
K4 0.00394 -0.00126 0.00101
K5 -0.00094 0.00132 -0.00084
K6 -0.00149 0.00143 0.00015
K7 0.00338 -0.00121 0.00030
K8 -0.00023 -0.00084 -0.00156
K9 0.00421 0.00151 0.00081
Nb1 -0.00231 0.01290 0.00177
Nb2 -0.00347 -0.01088 -0.01589
Nb3 -0.04364 -0.00252 0.02119
Ru1 0.04067 -0.00476 0.00128
Ru2 -0.00177 -0.00908 -0.01223
Ru3 -0.00091 0.01197 0.00246
Ta1 0.02996 -0.00142 0.00444
Ta2 0.00144 0.00072 -0.00198
Ta3 0.00030 0.00179 -0.00205

O12 moved by -0.01500 0.00000 0.00002; energy -90426.053695
O1 0.00126 -0.00018 -0.00101
O2 -0.00033 0.01781 -0.00216
O3 -0.00160 0.00225 -0.00105
O4 0.00250 -0.00012 -0.00290
O5 -0.00073 -0.02477 -0.01666
O6 -0.00002 -0.00003 -0.00154
O7 0.01007 -0.00151 0.00457
O8 -0.00034 -0.01771 -0.01025
O9 -0.00930 0.00458 -0.02958
O10 -0.05187 0.00015 -0.00247
O11 -0.00039 0.02640 -0.00382
O12 0.14903 -0.02220 0.09547
O13 0.00065 0.00029 -0.00027
O14 -0.00021 -0.00191 -0.00041
O15 -0.01781 0.00695 -0.03505
O16 -0.00337 0.00161 0.00133
O17 -0.00306 0.00277 0.00144
O18 -0.00024 -0.00051 -0.00086
O19 -0.00123 -0.00074 -0.00010
O20 -0.00068 0.00083 0.00012
O21 -0.00188 0.00247 -0.00229
O22 -0.03917 0.00036 -0.00348
O23 -0.00303 0.00178 0.00134
O24 -0.00399 0.00020 0.00160
O25 0.01150 -0.00116 0.00353
O26 0.00011 0.00143 -0.00126
O27 -0.00478 -0.00038 0.00084
K1 -0.00128 -0.00093 0.00133
K2 -0.00329 0.00078 -0.00170
K3 0.00022 0.00155 0.00197
K4 -0.00365 0.00157 -0.00108
K5 0.00176 -0.00147 0.00023
K6 0.00138 -0.00131 0.00014
K7 -0.00377 0.00200 -0.00052
K8 0.00104 0.00152 0.00143
K9 -0.00485 -0.00222 -0.00080
Nb1 0.00228 -0.01173 -0.00232
Nb2 0.00310 0.01091 0.01668
Nb3 0.04373 0.00247 -0.02145
Ru1 -0.04038 0.00376 -0.00328
Ru2 0.00248 0.00852 0.01215
Ru3 0.00104 -0.01223 -0.00120
Ta1 -0.02907 0.00124 -0.00055
Ta2 -0.00034 -0.00084 0.00251
Ta3 -0.00152 -0.00226 0.00137

O12 moved by 0.00599 0.01375 -0.00001; energy -90426.054070
O1 0.00168 0.00191 -0.00051
O2 -0.00889 0.01527 -0.00980
O3 -0.00093 0.00197 -0.00188
O4 0.00235 0.00217 -0.00138
O5 0.00654 0.01139 0.02020
O6 0.00000 0.00279 -0.00102
O7 0.00312 -0.00087 -0.00992
O8 0.00502 0.00619 0.01498
O9 -0.00103 -0.00496 0.00187
O10 0.01121 -0.00500 0.00353
O11 -0.00866 0.02051 -0.00968
O12 -0.03797 -0.09249 0.00058
O13 0.00012 0.00074 0.00047
O14 0.00018 0.00125 -0.00026
O15 0.00046 0.00085 0.00161
O16 -0.00150 0.00104 0.00046
O17 0.00044 0.00292 0.00037
O18 0.00033 0.00160 0.00052
O19 -0.00165 0.00019 0.00104
O20 -0.00046 0.00026 -0.00016
O21 -0.00123 0.00235 -0.00264
O22 0.00838 -0.00456 0.00326
O23 0.00060 -0.00005 -0.00022
O24 0.00115 -0.00001 -0.00080
O25 0.00368 -0.00174 -0.01144
O26 0.00062 0.00316 -0.00065
O27 0.00216 -0.00123 0.00063
K1 -0.00029 -0.00057 0.00125
K2 0.00156 0.00282 0.00017
K3 -0.00078 0.00064 -0.00046
K4 0.00000 0.00320 0.00058
K5 0.00085 -0.00004 -0.00034
K6 0.00042 -0.00010 0.00013
K7 0.00062 0.00254 0.00008
K8 0.00026 0.00085 -0.00074
K9 0.00209 0.00379 -0.00074
Nb1 0.00114 -0.00981 -0.00027
Nb2 -0.00224 -0.01185 -0.00251
Nb3 -0.00999 -0.00019 0.00245
Ru1 0.01684 0.03638 0.00062
Ru2 -0.00093 -0.00632 -0.00236
Ru3 0.00017 -0.01164 -0.00037
Ta1 0.01022 0.02648 -0.00316
Ta2 -0.00172 -0.00099 0.00399
Ta3 -0.00394 -0.00087 0.00250

O12 moved by -0.00599 -0.01375 0.00001; energy -90426.054056
O1 -0.00243 -0.00178 0.00105
O2 0.00820 -0.01374 0.01134
O3 0.00151 -0.00258 0.00374
O4 -0.00314 -0.00202 0.00086
O5 -0.00650 -0.01244 -0.02034
O6 -0.00014 -0.00246 -0.00040
O7 -0.00116 0.00034 0.00962
O8 -0.00554 -0.00671 -0.01505
O9 0.00083 0.00442 -0.00257
O10 -0.01340 0.00432 -0.00242
O11 0.00908 -0.01930 0.00906
O12 0.03926 0.09301 -0.00054
O13 0.00063 -0.00007 -0.00025
O14 -0.00039 -0.00336 0.00020
O15 -0.00134 0.00009 -0.00234
O16 0.00271 -0.00099 -0.00096
O17 -0.00094 -0.00173 -0.00047
O18 -0.00095 -0.00212 -0.00124
O19 0.00032 -0.00106 -0.00002
O20 -0.00066 0.00202 0.00013
O21 0.00204 -0.00227 0.00446
O22 -0.00824 0.00319 -0.00358
O23 -0.00070 -0.00184 -0.00025
O24 -0.00196 0.00113 -0.00083
O25 -0.00234 0.00115 0.01144
O26 -0.00024 -0.00258 -0.00066
O27 -0.00188 0.00027 -0.00079
K1 0.00017 0.00080 -0.00127
K2 -0.00140 -0.00198 -0.00024
K3 0.00026 0.00003 0.00070
K4 0.00013 -0.00266 -0.00053
K5 -0.00002 -0.00013 -0.00027
K6 -0.00054 0.00024 0.00015
K7 -0.00083 -0.00199 -0.00044
K8 0.00055 -0.00019 0.00060
K9 -0.00300 -0.00475 0.00084
Nb1 -0.00113 0.01087 -0.00032
Nb2 0.00181 0.01193 0.00305
Nb3 0.01007 0.00016 -0.00269
Ru1 -0.01551 -0.03798 0.00031
Ru2 0.00164 0.00580 0.00243
Ru3 -0.00008 0.01151 0.00160
Ta1 -0.01041 -0.02585 0.00354
Ta2 0.00272 0.00089 -0.00353
Ta3 0.00292 0.00040 -0.00313

O12 moved by 0.00602 0.00393 0.01316; energy -90426.052592
O1 -0.00175 -0.00004 0.00224
O2 0.00220 -0.02658 -0.00138
O3 0.00221 -0.00476 0.01112
O4 -0.00322 0.00013 0.00341
O5 0.01326 0.05534 0.03894
O6 0.00036 0.00081 -0.00002
O7 -0.02278 -0.00691 0.02449
O8 0.00820 0.03800 0.02557
O9 0.02764 -0.01153 0.05461
O10 0.05481 0.00000 -0.00902
O11 0.00426 -0.04123 -0.00248
O12 -0.13838 0.01767 -0.28102
O13 -0.00411 0.00076 0.00422
O14 -0.00074 -0.00093 0.00148
O15 0.03655 -0.01291 0.07222
O16 0.00556 -0.00128 -0.00291
O17 0.00210 -0.00316 -0.00291
O18 0.00061 0.00005 0.00118
O19 -0.00235 0.00073 0.00450
O20 -0.00310 0.00653 0.00382
O21 0.00319 -0.00383 0.01135
O22 0.04111 -0.00054 -0.00863
O23 0.00258 -0.00467 -0.00303
O24 -0.00038 0.00146 -0.00659
O25 -0.03442 -0.01022 0.03651
O26 -0.00080 -0.00380 0.00134
O27 0.00117 0.00008 -0.00506
K1 0.00095 0.00400 -0.00321
K2 0.00198 -0.00073 0.00533
K3 -0.00145 -0.00199 -0.00375
K4 0.00054 0.00168 0.00604
K5 -0.00123 0.00168 -0.00084
K6 -0.00193 0.00199 0.00030
K7 0.00239 -0.00081 0.00459
K8 -0.00108 -0.00221 -0.00386
K9 0.00372 0.00182 0.00459
Nb1 -0.00397 0.02011 0.00262
Nb2 -0.00984 -0.02457 -0.03362
Nb3 -0.04546 -0.00301 0.03168
Ru1 0.01410 0.00346 0.03452
Ru2 -0.00732 -0.01824 -0.02609
Ru3 -0.00191 0.01948 0.00317
Ta1 0.01357 0.00365 0.03666
Ta2 0.01884 0.00104 -0.01523
Ta3 0.02432 0.00349 -0.01680

O12 moved by -0.00602 -0.00393 -0.01316; energy -90426.052595
O1 0.00091 0.00014 -0.00156
O2 -0.00249 0.02801 0.00356
O3 -0.00163 0.00416 -0.00916
O4 0.00255 0.00007 -0.00410
O5 -0.01314 -0.05540 -0.03883
O6 -0.00058 -0.00040 -0.00165
O7 0.02518 0.00650 -0.02478
O8 -0.00876 -0.03925 -0.02574
O9 -0.02836 0.01125 -0.05633
O10 -0.05655 -0.00063 0.00968
O11 -0.00420 0.04265 0.00124
O12 0.13830 -0.01660 0.27838
O13 0.00493 -0.00008 -0.00397
O14 0.00053 -0.00132 -0.00149
O15 -0.03673 0.01363 -0.07155
O16 -0.00435 0.00134 0.00241
O17 -0.00261 0.00439 0.00281
O18 -0.00113 -0.00065 -0.00162
O19 0.00090 -0.00160 -0.00349
O20 0.00197 -0.00424 -0.00385
O21 -0.00240 0.00393 -0.00965
O22 -0.04127 -0.00090 0.00867
O23 -0.00268 0.00281 0.00259
O24 -0.00048 -0.00035 0.00499
O25 0.03511 0.00948 -0.03642
O26 0.00118 0.00455 -0.00270
O27 -0.00085 -0.00103 0.00488
K1 -0.00108 -0.00378 0.00319
K2 -0.00204 0.00131 -0.00533
K3 0.00089 0.00266 0.00402
K4 -0.00025 -0.00133 -0.00613
K5 0.00205 -0.00183 0.00026
K6 0.00182 -0.00187 -0.00006
K7 -0.00273 0.00153 -0.00481
K8 0.00192 0.00289 0.00368
K9 -0.00434 -0.00247 -0.00455
Nb1 0.00403 -0.01902 -0.00328
Nb2 0.00965 0.02418 0.03484
Nb3 0.04555 0.00294 -0.03194
Ru1 -0.01854 -0.00205 -0.04476
Ru2 0.00780 0.01798 0.02560
Ru3 0.00192 -0.01980 -0.00193
Ta1 -0.00693 -0.00669 -0.02298
Ta2 -0.01781 -0.00105 0.01573
Ta3 -0.02529 -0.00407 0.01614

O13 moved by 0.01500 0.00000 -0.00002; energy -90426.052493
O1 0.05245 0.00518 -0.02501
O2 0.00189 -0.00627 0.00015
O3 0.05499 -0.01170 0.04635
O4 0.00984 -0.00133 -0.00720
O5 0.00308 -0.00354 -0.00085
O6 0.00015 -0.00098 -0.00545
O7 -0.00465 0.00248 0.00285
O8 0.00936 -0.02970 -0.01305
O9 0.00436 -0.00458 0.00527
O10 -0.00179 -0.00057 0.00157
O11 0.00203 -0.00373 -0.00193
O12 0.00032 0.00006 -0.00502
O13 -0.31048 -0.02241 0.10361
O14 0.00884 0.03404 0.00158
O15 0.03690 -0.00562 0.02645
O16 0.00094 -0.00037 0.00114
O17 -0.00105 0.00686 -0.00059
O18 -0.00915 0.00536 -0.02515
O19 -0.00458 0.00211 0.00231
O20 0.01237 0.05575 0.00264
O21 -0.00344 0.00393 -0.00383
O22 0.00892 -0.00124 -0.00707
O23 0.00210 -0.00472 -0.00126
O24 -0.00238 0.00432 -0.00233
O25 0.07852 0.00589 -0.03382
O26 0.01548 -0.04873 -0.02079
O27 -0.01144 0.00919 -0.04212
K1 -0.00475 0.00111 -0.00152
K2 -0.00011 -0.00149 0.00185
K3 0.00555 -0.00201 -0.00041
K4 0.00531 0.00021 -0.00221
K5 0.00659 0.00175 0.00028
K6 0.00438 0.00131 -0.00242
K7 -0.00056 -0.00193 0.00228
K8 -0.00435 0.00056 -0.00168
K9 -0.00131 0.00171 0.00474
Nb1 -0.03821 0.01069 -0.01692
Nb2 -0.00667 0.02891 0.00826
Nb3 0.00800 -0.00720 0.02160
Ru1 -0.00172 0.01880 0.00436
Ru2 0.05353 0.00220 -0.00421
Ru3 0.00554 -0.00422 0.01561
Ta1 -0.03397 0.00612 -0.00748
Ta2 0.01083 -0.04998 -0.01066
Ta3 0.03834 0.00377 -0.00994

O13 moved by -0.01500 0.00000 0.00002; energy -90426.052493
O1 -0.05415 -0.00518 0.02610
O2 -0.00240 0.00751 0.00159
O3 -0.05376 0.01091 -0.04377
O4 -0.01062 0.00146 0.00667
O5 -0.00305 0.00271 0.00054
O6 -0.00027 0.00136 0.00409
O7 0.00666 -0.00301 -0.00314
O8 -0.00965 0.02983 0.01341
O9 -0.00457 0.00406 -0.00598
O10 -0.00001 -0.00006 -0.00059
O11 -0.00168 0.00482 0.00108
O12 0.00088 0.00039 0.00495
O13 0.30905 0.02280 -0.10244
O14 -0.00889 -0.03663 -0.00171
O15 -0.03835 0.00665 -0.02755
O16 0.00015 0.00043 -0.00159
O17 0.00054 -0.00571 0.00048
O18 0.00890 -0.00587 0.02431
O19 0.00321 -0.00292 -0.00125
O20 -0.01376 -0.05314 -0.00257
O21 0.00428 -0.00388 0.00566
O22 -0.00887 -0.00018 0.00682
O23 -0.00224 0.00297 0.00088
O24 0.00157 -0.00320 0.00073
O25 -0.07612 -0.00646 0.03347
O26 -0.01537 0.04902 0.01941
O27 0.01122 -0.01024 0.04231
K1 0.00464 -0.00084 0.00150
K2 -0.00018 0.00185 -0.00181
K3 -0.00621 0.00297 0.00051
K4 -0.00515 0.00053 0.00255
K5 -0.00590 -0.00211 -0.00114
K6 -0.00439 -0.00143 0.00284
K7 0.00044 0.00246 -0.00264
K8 0.00517 0.00005 0.00151
K9 0.00093 -0.00210 -0.00475
Nb1 0.03852 -0.00954 0.01590
Nb2 0.00632 -0.02907 -0.00766
Nb3 -0.00805 0.00715 -0.02204
Ru1 0.00251 -0.02022 -0.00437
Ru2 -0.06358 -0.00408 0.01010
Ru3 -0.00543 0.00416 -0.01423
Ta1 0.03371 -0.00562 0.00861
Ta2 -0.00988 0.05001 0.01110
Ta3 -0.02618 -0.00262 0.00212

O13 moved by 0.00599 0.01375 -0.00001; energy -90426.053667
O1 0.02594 -0.00337 -0.01233
O2 0.00028 -0.00044 0.00075
O3 0.02159 -0.00964 0.02124
O4 0.00232 0.00121 -0.00313
O5 0.00079 0.00035 -0.00021
O6 0.00021 0.00017 -0.00208
O7 -0.00040 0.00382 0.00120
O8 -0.00866 -0.00624 0.00325
O9 0.00010 -0.00017 0.00037
O10 -0.00143 -0.00076 0.00102
O11 0.00103 -0.00289 -0.00101
O12 0.00054 0.00054 -0.00167
O13 -0.14431 -0.10474 0.05134
O14 0.01903 0.03041 -0.00271
O15 0.01384 -0.00575 0.01227
O16 0.00079 -0.00053 0.00040
O17 -0.00051 0.00561 -0.00107
O18 -0.00269 0.00062 -0.01735
O19 0.00034 0.00425 0.00063
O20 0.02175 0.04655 -0.00192
O21 -0.00138 0.00373 -0.00240
O22 0.00319 0.00042 -0.00369
O23 0.00098 -0.00441 -0.00069
O24 -0.00084 0.00415 -0.00186
O25 0.03875 0.00335 -0.01670
O26 -0.00693 -0.00981 0.00094
O27 -0.00371 0.00161 -0.02706
K1 -0.00216 0.00055 -0.00077
K2 -0.00038 -0.00113 0.00140
K3 0.00210 0.00284 -0.00123
K4 0.00310 0.00317 0.00000
K5 0.00334 0.00339 0.00065
K6 0.00125 0.00361 -0.00165
K7 -0.00058 -0.00135 0.00161
K8 -0.00189 0.00050 -0.00101
K9 -0.00053 0.00144 0.00152
Nb1 -0.01753 0.00622 -0.00758
Nb2 -0.00157 0.00142 0.00289
Nb3 0.00495 -0.00463 0.01347
Ru1 0.00073 0.00154 0.00154
Ru2 0.02378 0.04124 -0.00291
Ru3 0.00398 -0.00282 0.00989
Ta1 -0.01592 0.00426 -0.00331
Ta2 0.00209 -0.04556 -0.00749
Ta3 0.01463 0.02729 -0.00456

O13 moved by -0.00599 -0.01375 0.00001; energy -90426.053655
O1 -0.02698 0.00349 0.01305
O2 -0.00076 0.00176 0.00100
O3 -0.02119 0.00892 -0.01938
O4 -0.00318 -0.00102 0.00261
O5 -0.00080 -0.00123 -0.00010
O6 -0.00034 0.00022 0.00060
O7 0.00227 -0.00436 -0.00142
O8 0.00825 0.00583 -0.00302
O9 -0.00031 -0.00034 -0.00109
O10 -0.00053 0.00014 0.00005
O11 -0.00074 0.00406 0.00022
O12 0.00067 -0.00010 0.00171
O13 0.14443 0.10527 -0.05082
O14 -0.01991 -0.03338 0.00282
O15 -0.01451 0.00672 -0.01275
O16 0.00045 0.00059 -0.00094
O17 0.00000 -0.00441 0.00096
O18 0.00215 -0.00110 0.01665
O19 -0.00151 -0.00505 0.00032
O20 -0.02234 -0.04368 0.00174
O21 0.00216 -0.00364 0.00413
O22 -0.00307 -0.00186 0.00341
O23 -0.00105 0.00248 0.00022
O24 0.00006 -0.00305 0.00029
O25 -0.03748 -0.00388 0.01682
O26 0.00704 0.01090 -0.00204
O27 0.00391 -0.00271 0.02704
K1 0.00208 -0.00034 0.00075
K2 0.00012 0.00147 -0.00136
K3 -0.00275 -0.00189 0.00130
K4 -0.00291 -0.00243 0.00039
K5 -0.00269 -0.00373 -0.00155
K6 -0.00126 -0.00377 0.00213
K7 0.00043 0.00189 -0.00197
K8 0.00270 0.00017 0.00085
K9 0.00015 -0.00182 -0.00154
Nb1 0.01755 -0.00514 0.00708
Nb2 0.00115 -0.00180 -0.00220
Nb3 -0.00502 0.00464 -0.01380
Ru1 0.00012 -0.00295 -0.00166
Ru2 -0.02488 -0.04143 0.00383
Ru3 -0.00382 0.00270 -0.00855
Ta1 0.01594 -0.00369 0.00396
Ta2 -0.00111 0.04559 0.00800
Ta3 -0.01251 -0.02805 0.00224

O13 moved by 0.00602 0.00393 0.01316; energy -90426.054055
O1 0.00054 -0.00158 -0.00538
O2 0.00010 -0.00045 0.00111
O3 0.02273 -0.00373 0.00656
O4 -0.00315 -0.00016 0.00237
O5 0.00026 -0.00091 0.00023
O6 0.00073 0.00023 0.00186
O7 0.00130 0.00106 -0.00066
O8 -0.00834 0.00488 0.00202
O9 -0.00042 0.00001 -0.00130
O10 0.00028 -0.00031 0.00295
O11 0.00074 0.00259 0.00173
O12 0.00085 0.00047 0.00200
O13 -0.03970 -0.02672 -0.08996
O14 0.00594 0.00673 -0.00499
O15 0.01897 -0.00142 0.00182
O16 0.00070 -0.00014 0.00191
O17 -0.00011 -0.00205 0.00074
O18 -0.00830 -0.00538 0.01596
O19 0.00044 0.00122 -0.00030
O20 0.00516 0.01037 -0.00554
O21 0.00128 0.00044 0.00234
O22 -0.00276 -0.00124 0.00293
O23 0.00073 0.00150 0.00219
O24 0.00040 0.00097 0.00087
O25 0.00316 -0.00008 0.00091
O26 -0.00916 0.00867 0.00146
O27 -0.00737 -0.00734 0.02149
K1 -0.00064 0.00006 0.00053
K2 -0.00002 0.00048 0.00000
K3 0.00079 0.00037 0.00239
K4 0.00218 0.00263 0.00415
K5 0.00130 0.00112 0.00263
K6 0.00121 0.00011 0.00233
K7 0.00011 0.00071 -0.00021
K8 -0.00030 0.00021 0.00047
K9 0.00070 -0.00077 -0.00100
Nb1 -0.00673 0.00189 -0.01012
Nb2 0.00144 -0.00488 -0.00139
Nb3 -0.00334 0.00286 -0.01274
Ru1 0.00216 -0.00258 -0.00084
Ru2 0.01406 0.01086 0.03918
Ru3 -0.00145 0.00168 -0.00711
Ta1 -0.00501 0.00063 -0.00798
Ta2 -0.00120 -0.00996 -0.00062
Ta3 0.00972 0.00695 0.02501

O13 moved by -0.00602 -0.00393 -0.01316; energy -90426.054045
O1 -0.00126 0.00170 0.00594
O2 -0.00056 0.00173 0.00063
O3 -0.02199 0.00309 -0.00484
O4 0.00230 0.00033 -0.00289
O5 -0.00029 0.00001 -0.00054
O6 -0.00087 0.00015 -0.00338
O7 0.00067 -0.00153 0.00039
O8 0.00784 -0.00519 -0.00179
O9 0.00022 -0.00054 0.00063
O10 -0.00222 -0.00029 -0.00187
O11 -0.00047 -0.00141 -0.00250
O12 0.00034 -0.00001 -0.00194
O13 0.04038 0.02734 0.09021
O14 -0.00615 -0.00889 0.00504
O15 -0.02013 0.00238 -0.00226
O16 0.00063 0.00018 -0.00250
O17 -0.00039 0.00322 -0.00086
O18 0.00748 0.00470 -0.01635
O19 -0.00180 -0.00209 0.00134
O20 -0.00634 -0.00831 0.00544
O21 -0.00046 -0.00038 -0.00051
O22 0.00293 -0.00020 -0.00324
O23 -0.00078 -0.00344 -0.00268
O24 -0.00121 0.00016 -0.00252
O25 -0.00236 -0.00061 -0.00062
O26 0.00951 -0.00784 -0.00269
O27 0.00789 0.00640 -0.02162
K1 0.00054 0.00016 -0.00057
K2 -0.00023 -0.00015 0.00006
K3 -0.00134 0.00034 -0.00214
K4 -0.00189 -0.00164 -0.00346
K5 -0.00073 -0.00167 -0.00376
K6 -0.00133 -0.00003 -0.00204
K7 -0.00026 -0.00016 -0.00016
K8 0.00112 0.00046 -0.00063
K9 -0.00107 0.00039 0.00099
Nb1 0.00652 -0.00075 0.00974
Nb2 -0.00177 0.00471 0.00206
Nb3 0.00322 -0.00287 0.01252
Ru1 -0.00136 0.00114 0.00073
Ru2 -0.01227 -0.01128 -0.03993
Ru3 0.00152 -0.00175 0.00836
Ta1 0.00521 -0.00012 0.00867
Ta2 0.00220 0.00997 0.00109
Ta3 -0.01101 -0.00744 -0.02554

O14 moved by 0.01500 0.00000 -0.00002; energy -90426.054042
O1 0.01004 -0.01404 -0.01010
O2 0.00138 0.00018 0.00009
O3 0.00298 -0.00074 0.00216
O4 0.00132 0.00021 -0.00041
O5 0.00155 -0.00415 -0.00130
O6 0.00012 0.00025 -0.00344
O7 0.01324 0.01645 -0.00450
O8 -0.00600 0.00232 0.00047
O9 0.00267 -0.00070 0.00122
O10 -0.00189 -0.00026 0.00105
O11 0.00004 0.00126 0.00103
O12 0.00070 0.00049 -0.00084
O13 0.00933 0.01792 -0.00227
O14 -0.10307 0.00150 0.00014
O15 -0.00062 -0.00945 0.00482
O16 0.00202 0.00020 -0.00023
O17 -0.00028 0.00185 0.00145
O18 -0.00006 0.00578 0.00835
O19 0.01275 -0.01431 -0.01127
O20 0.00118 0.00403 0.00013
O21 0.00131 0.00532 0.01120
O22 0.00250 -0.00106 -0.00074
O23 0.00153 -0.00448 -0.00147
O24 -0.00005 -0.00932 0.00603
O25 0.00257 -0.00076 -0.00031
O26 0.00269 0.00038 -0.00137
O27 0.00041 -0.00030 -0.00077
K1 0.00467 0.00017 0.00088
K2 0.00223 0.00039 -0.00071
K3 0.00001 -0.00034 -0.00017
K4 0.00035 -0.00041 -0.00018
K5 0.00285 -0.00004 -0.00123
K6 0.00391 -0.00041 0.00077
K7 0.00001 0.00049 0.00027
K8 -0.00033 0.00161 -0.00038
K9 -0.00013 -0.00007 0.00041
Nb1 -0.00956 0.00212 0.00501
Nb2 -0.01152 0.00129 0.00571
Nb3 -0.00206 0.00208 -0.00373
Ru1 -0.00748 -0.00218 0.00304
Ru2 0.04613 -0.00244 -0.00149
Ru3 -0.00319 0.00004 -0.00677
Ta1 -0.00101 0.00240 -0.00250
Ta2 0.02611 -0.00122 -0.00072
Ta3 -0.00939 -0.00203 0.00267

O14 moved by -0.01500 0.00000 0.00002; energy -90426.054045
O1 -0.01099 0.01446 0.01094
O2 -0.00181 0.00104 0.00166
O3 -0.00240 0.00014 -0.00026
O4 -0.00209 -0.00006 -0.00015
O5 -0.00157 0.00324 0.00099
O6 -0.00026 0.00012 0.00197
O7 -0.01116 -0.01709 0.00419
O8 0.00556 -0.00270 -0.00021
O9 -0.00285 0.00013 -0.00188
O10 -0.00007 -0.00036 0.00000
O11 0.00028 -0.00011 -0.00182
O12 0.00051 -0.00005 0.00086
O13 -0.00840 -0.01685 0.00242
O14 0.10296 -0.00346 -0.00012
O15 -0.00002 0.01036 -0.00524
O16 -0.00082 -0.00015 -0.00026
O17 -0.00023 -0.00067 -0.00155
O18 -0.00064 -0.00631 -0.00901
O19 -0.01424 0.01328 0.01230
O20 -0.00230 -0.00141 -0.00009
O21 -0.00037 -0.00524 -0.00922
O22 -0.00232 -0.00039 0.00042
O23 -0.00163 0.00263 0.00101
O24 -0.00091 0.01053 -0.00784
O25 -0.00142 0.00014 0.00044
O26 -0.00236 0.00021 0.00002
O27 -0.00013 -0.00065 0.00058
K1 -0.00552 0.00013 -0.00116
K2 -0.00248 -0.00004 0.00081
K3 -0.00055 0.00100 0.00040
K4 -0.00028 0.00096 0.00029
K5 -0.00204 -0.00008 0.00057
K6 -0.00337 0.00051 -0.00026
K7 -0.00016 0.00004 -0.00065
K8 0.00115 -0.00096 0.00022
K9 -0.00026 -0.00032 -0.00041
Nb1 0.00962 -0.00096 -0.00566
Nb2 0.01124 -0.00128 -0.00502
Nb3 0.00209 -0.00216 0.00366
Ru1 0.00815 0.00092 -0.00309
Ru2 -0.04543 0.00067 0.00110
Ru3 0.00325 -0.00011 0.00796
Ta1 0.00096 -0.00185 0.00322
Ta2 -0.02510 0.00139 0.00122
Ta3 0.00841 0.00135 -0.00333

O14 moved by 0.00599 0.01375 -0.00001; energy -90426.052616
O1 -0.02207 0.00083 0.01214
O2 0.00042 0.00581 0.00177
O3 -0.00103 0.00237 -0.00231
O4 -0.00330 -0.00122 0.00360
O5 -0.00296 0.00857 0.00007
O6 0.00039 -0.00059 0.00459
O7 0.05640 0.03094 -0.02177
O8 -0.00028 0.06343 0.01478
O9 -0.00239 0.00253 -0.00493
O10 0.00263 0.00190 -0.00424
O11 0.00081 -0.00433 0.00060
O12 0.00147 0.00230 -0.00098
O13 0.03660 0.02523 -0.01290
O14 -0.03888 -0.30212 -0.04506
O15 -0.01488 0.01791 -0.02252
O16 -0.00117 -0.00098 0.00299
O17 -0.00020 -0.00504 0.00003
O18 0.01526 0.00167 0.03471
O19 -0.03577 0.00535 0.02012
O20 0.00272 0.07667 0.01479
O21 0.02340 0.00366 0.05137
O22 -0.00482 0.00070 0.00089
O23 -0.00325 0.00987 0.00072
O24 -0.02310 0.02737 -0.03775
O25 -0.00244 0.00131 0.00062
O26 0.00041 -0.00039 -0.00084
O27 -0.00018 0.00247 -0.00267
K1 -0.00048 0.00497 0.00037
K2 -0.00051 0.00476 0.00203
K3 -0.00284 -0.00248 0.00081
K4 -0.00240 -0.00286 0.00097
K5 0.00183 0.00531 -0.00322
K6 0.00418 0.00469 0.00199
K7 0.00077 -0.00046 -0.00266
K8 0.00429 -0.00247 0.00036
K9 0.00048 -0.00065 -0.00182
Nb1 0.01397 -0.00283 -0.00924
Nb2 0.02084 0.00026 -0.00946
Nb3 0.01426 -0.00827 0.02205
Ru1 -0.02134 -0.03473 0.00686
Ru2 0.01254 0.06454 0.00052
Ru3 -0.01680 0.01721 -0.03639
Ta1 0.00776 -0.00574 0.01654
Ta2 -0.00002 0.00773 -0.00540
Ta3 -0.02033 -0.02520 0.00784

O14 moved by -0.00599 -0.01375 0.00001; energy -90426.052645
O1 0.02141 -0.00115 -0.01170
O2 -0.00091 -0.00412 0.00006
O3 0.00166 -0.00307 0.00427
O4 0.00249 0.00139 -0.00416
O5 0.00294 -0.00940 -0.00041
O6 -0.00054 0.00098 -0.00608
O7 -0.05527 -0.03176 0.02188
O8 -0.00026 -0.06284 -0.01426
O9 0.00208 -0.00295 0.00405
O10 -0.00461 -0.00253 0.00531
O11 -0.00049 0.00549 -0.00135
O12 -0.00017 -0.00184 0.00117
O13 -0.03521 -0.02420 0.01289
O14 0.03886 0.30011 0.04491
O15 0.01394 -0.01712 0.02181
O16 0.00238 0.00104 -0.00350
O17 -0.00035 0.00629 -0.00017
O18 -0.01583 -0.00245 -0.03520
O19 0.03440 -0.00565 -0.01898
O20 -0.00395 -0.07576 -0.01506
O21 -0.02269 -0.00330 -0.04991
O22 0.00476 -0.00211 -0.00111
O23 0.00316 -0.01186 -0.00117
O24 0.02256 -0.02614 0.03651
O25 0.00368 -0.00200 -0.00049
O26 -0.00005 0.00087 -0.00050
O27 0.00044 -0.00348 0.00247
K1 0.00006 -0.00474 -0.00050
K2 0.00014 -0.00451 -0.00169
K3 0.00232 0.00314 -0.00053
K4 0.00245 0.00345 -0.00089
K5 -0.00092 -0.00539 0.00228
K6 -0.00394 -0.00460 -0.00159
K7 -0.00093 0.00096 0.00230
K8 -0.00347 0.00314 -0.00052
K9 -0.00085 0.00031 0.00181
Nb1 -0.01418 0.00385 0.00866
Nb2 -0.02094 -0.00041 0.01026
Nb3 -0.01408 0.00823 -0.02230
Ru1 0.02246 0.03274 -0.00720
Ru2 -0.01225 -0.05216 0.00265
Ru3 0.01696 -0.01732 0.03774
Ta1 -0.00794 0.00635 -0.01596
Ta2 0.00139 -0.02059 0.00265
Ta3 0.01929 0.02511 -0.00845

O14 moved by 0.00602 0.00393 0.01316; energy -90426.053686
O1 -0.01517 0.00490 0.00556
O2 -0.00016 0.00324 0.00052
O3 -0.00059 0.00114 -0.00187
O4 -0.00190 -0.00020 0.00331
O5 -0.00153 0.00200 0.00170
O6 -0.00010 0.00006 0.00362
O7 0.02454 0.01211 -0.01331
O8 -0.00159 0.03192 0.00161
O9 -0.00168 0.00140 -0.00413
O10 -0.00077 -0.00048 0.00076
O11 0.00160 -0.00049 0.00264
O12 0.00122 0.00053 0.00091
O13 0.01461 0.00907 -0.00898
O14 -0.04078 -0.12952 -0.11396
O15 -0.00138 -0.01007 -0.00497
O16 -0.00009 -0.00010 0.00289
O17 0.00084 0.00039 0.00272
O18 0.01444 0.01317 0.03262
O19 -0.02313 0.00668 0.00975
O20 0.00103 0.03862 0.00789
O21 0.02026 0.01249 0.04395
O22 -0.00127 -0.00029 0.00051
O23 -0.00173 0.00233 0.00184
O24 -0.00415 -0.00471 -0.01011
O25 -0.00016 0.00017 0.00065
O26 0.00012 0.00008 -0.00102
O27 0.00060 -0.00005 0.00085
K1 0.00163 0.00207 0.00257
K2 -0.00069 0.00125 0.00492
K3 -0.00147 -0.00079 0.00045
K4 -0.00105 -0.00100 0.00050
K5 0.00074 0.00193 0.00220
K6 0.00362 0.00164 0.00330
K7 0.00050 -0.00042 -0.00198
K8 0.00183 -0.00057 0.00104
K9 0.00026 -0.00073 -0.00141
Nb1 0.00917 -0.00085 -0.00602
Nb2 0.01316 0.00012 -0.00569
Nb3 0.00296 -0.00148 0.00034
Ru1 -0.00904 -0.01711 0.00500
Ru2 0.01459 0.02368 0.03897
Ru3 -0.01577 0.00938 -0.03331
Ta1 0.00086 -0.00004 -0.00081
Ta2 0.00469 0.00041 0.01992
Ta3 -0.00908 -0.01187 0.00408

O14 moved by -0.00602 -0.00393 -0.01316; energy -90426.053695
O1 0.01438 -0.00487 -0.00506
O2 -0.00031 -0.00191 0.00122
O3 0.00117 -0.00175 0.00377
O4 0.00104 0.00035 -0.00382
O5 0.00151 -0.00290 -0.00200
O6 -0.00006 0.00032 -0.00512
O7 -0.02245 -0.01247 0.01312
O8 0.00112 -0.03198 -0.00136
O9 0.00148 -0.00194 0.00345
O10 -0.00117 -0.00013 0.00027
O11 -0.00128 0.00179 -0.00337
O12 0.00000 -0.00007 -0.00087
O13 -0.01390 -0.00849 0.00914
O14 0.04068 0.12742 0.11406
O15 0.00073 0.01085 0.00468
O16 0.00139 0.00015 -0.00344
O17 -0.00137 0.00058 -0.00291
O18 -0.01474 -0.01325 -0.03253
O19 0.02174 -0.00743 -0.00857
O20 -0.00223 -0.03648 -0.00806
O21 -0.01969 -0.01280 -0.04272
O22 0.00139 -0.00115 -0.00082
O23 0.00164 -0.00418 -0.00233
O24 0.00309 0.00623 0.00808
O25 0.00132 -0.00082 -0.00051
O26 0.00023 0.00054 -0.00031
O27 -0.00032 -0.00091 -0.00103
K1 -0.00211 -0.00182 -0.00269
K2 0.00028 -0.00097 -0.00449
K3 0.00093 0.00146 -0.00022
K4 0.00111 0.00154 -0.00038
K5 0.00021 -0.00201 -0.00315
K6 -0.00335 -0.00151 -0.00291
K7 -0.00065 0.00095 0.00161
K8 -0.00101 0.00123 -0.00121
K9 -0.00063 0.00033 0.00142
Nb1 -0.00929 0.00194 0.00550
Nb2 -0.01337 -0.00017 0.00633
Nb3 -0.00282 0.00150 -0.00023
Ru1 0.00981 0.01564 -0.00500
Ru2 -0.01421 -0.02156 -0.03904
Ru3 0.01587 -0.00940 0.03459
Ta1 -0.00096 0.00052 0.00142
Ta2 -0.00345 -0.00372 -0.01966
Ta3 0.00823 0.01135 -0.00482

O15 moved by 0.01500 0.00000 -0.00002; energy -90426.053718
O1 -0.00793 0.00185 -0.00664
O2 -0.00006 0.00162 0.00106
O3 0.00445 0.00007 -0.00143
O4 -0.00450 -0.00012 0.00263
O5 0.00052 -0.02583 0.00468
O6 0.00192 -0.00232 0.00195
O7 -0.00079 0.00000 0.00143
O8 -0.00043 0.01601 0.01046
O9 -0.00031 -0.00025 0.00010
O10 -0.01165 0.00032 -0.00086
O11 0.00087 0.02533 0.01509
O12 0.01804 -0.00638 0.03556
O13 0.03843 -0.00064 0.00564
O14 -0.00047 -0.01660 0.00354
O15 -0.14621 0.02146 -0.08667
O16 0.00137 0.00026 -0.00021
O17 -0.00017 -0.00069 0.00021
O18 0.00841 -0.00536 0.02985
O19 0.00308 -0.00225 -0.00079
O20 0.00246 -0.00137 -0.00150
O21 0.00077 -0.00017 0.00361
O22 -0.00004 -0.00075 0.00019
O23 0.00015 -0.00037 -0.00046
O24 0.00153 -0.00203 0.00151
O25 0.04728 -0.00117 0.00440
O26 0.00312 -0.00111 -0.00191
O27 0.00457 -0.00057 -0.00109
K1 0.00322 -0.00030 0.00137
K2 0.00100 0.00108 -0.00119
K3 0.00442 0.00234 0.00091
K4 -0.00042 -0.00082 -0.00133
K5 0.00483 -0.00271 -0.00073
K6 -0.00120 0.00128 0.00003
K7 -0.00161 0.00181 -0.00072
K8 0.00337 -0.00032 0.00154
K9 -0.00068 -0.00139 -0.00152
Nb1 -0.00069 0.00079 -0.00104
Nb2 0.00012 0.01359 0.00157
Nb3 0.00149 0.00245 -0.00197
Ru1 -0.00201 -0.00834 -0.01217
Ru2 0.04849 -0.00586 0.00842
Ru3 -0.00276 -0.00911 -0.01652
Ta1 0.02024 -0.00128 -0.01712
Ta2 -0.00153 0.01076 0.00060
Ta3 -0.04073 -0.00291 0.01954

O15 moved by -0.01500 0.00000 0.00002; energy -90426.053728
O1 0.00728 -0.00170 0.00709
O2 -0.00040 -0.00034 0.00069
O3 -0.00372 -0.00073 0.00345
O4 0.00370 0.00028 -0.00319
O5 -0.00038 0.02487 -0.00494
O6 -0.00206 0.00269 -0.00346
O7 0.00276 -0.00048 -0.00167
O8 -0.00012 -0.01632 -0.01025
O9 0.00011 -0.00029 -0.00079
O10 0.00939 -0.00104 0.00235
O11 -0.00044 -0.02411 -0.01579
O12 -0.01697 0.00684 -0.03560
O13 -0.03675 0.00125 -0.00509
O14 0.00014 0.01448 -0.00363
O15 0.14566 -0.02059 0.08612
O16 -0.00013 -0.00021 -0.00030
O17 -0.00035 0.00184 -0.00034
O18 -0.00904 0.00476 -0.03032
O19 -0.00445 0.00139 0.00183
O20 -0.00359 0.00373 0.00149
O21 0.00004 0.00024 -0.00175
O22 0.00018 -0.00069 -0.00050
O23 -0.00024 -0.00152 0.00000
O24 -0.00236 0.00316 -0.00309
O25 -0.04689 0.00058 -0.00454
O26 -0.00275 0.00164 0.00056
O27 -0.00441 -0.00036 0.00076
K1 -0.00355 0.00025 -0.00136
K2 -0.00126 -0.00073 0.00124
K3 -0.00472 -0.00137 -0.00069
K4 0.00049 0.00136 0.00140
K5 -0.00377 0.00228 -0.00004
K6 0.00110 -0.00113 0.00024
K7 0.00145 -0.00128 0.00036
K8 -0.00277 0.00122 -0.00154
K9 0.00030 0.00102 0.00153
Nb1 0.00052 0.00034 0.00043
Nb2 -0.00048 -0.01353 -0.00083
Nb3 -0.00121 -0.00245 0.00176
Ru1 0.00278 0.00697 0.01204
Ru2 -0.04712 0.00484 -0.00620
Ru3 0.00294 0.00896 0.01777
Ta1 -0.02121 0.00239 0.01519
Ta2 0.00254 -0.01094 -0.00021
Ta3 0.03977 0.00243 -0.02019

O15 moved by 0.00599 0.01375 -0.00001; energy -90426.054048
O1 0.00172 -0.00071 -0.00985
O2 -0.00001 0.00327 0.00067
O3 0.00202 -0.00097 0.00119
O4 0.00187 0.00209 -0.00117
O5 -0.00914 0.01802 -0.01060
O6 -0.00150 0.00252 -0.00397
O7 0.00299 0.00172 -0.00091
O8 0.00555 0.00683 0.01682
O9 0.00031 0.00169 0.00007
O10 0.00229 -0.00147 -0.01005
O11 0.00533 0.01195 0.01655
O12 0.00168 0.00054 0.00235
O13 0.00978 -0.00386 0.00399
O14 -0.00922 0.01408 -0.01165
O15 -0.03925 -0.09498 0.00083
O16 -0.00026 0.00049 0.00029
O17 0.00007 0.00325 -0.00013
O18 -0.00155 -0.00543 0.00237
O19 -0.00272 0.00078 0.00118
O20 0.00016 0.00203 -0.00009
O21 0.00029 0.00204 0.00073
O22 -0.00026 -0.00025 0.00018
O23 0.00003 -0.00198 -0.00033
O24 -0.00175 0.00291 -0.00374
O25 0.01126 -0.00484 0.00326
O26 0.00083 0.00202 -0.00063
O27 0.00193 -0.00120 0.00032
K1 0.00214 0.00334 -0.00010
K2 -0.00039 -0.00053 0.00129
K3 0.00191 0.00407 -0.00047
K4 -0.00022 0.00072 -0.00058
K5 0.00075 0.00246 0.00015
K6 0.00042 -0.00005 0.00014
K7 0.00038 0.00022 -0.00018
K8 0.00052 0.00302 0.00033
K9 -0.00054 0.00017 -0.00062
Nb1 -0.00233 -0.00021 0.00258
Nb2 0.00039 -0.01216 0.00036
Nb3 -0.00316 -0.00089 0.00309
Ru1 -0.00053 -0.00738 -0.00185
Ru2 0.01763 0.04116 -0.00063
Ru3 -0.00067 -0.00896 -0.00214
Ta1 0.01000 0.02476 -0.00176
Ta2 0.00125 -0.01058 0.00041
Ta3 -0.00998 0.00031 0.00227

O15 moved by -0.00599 -0.01375 0.00001; energy -90426.054040
O1 -0.00247 0.00089 0.01047
O2 -0.00046 -0.00200 0.00111
O3 -0.00143 0.00035 0.00072
O4 -0.00264 -0.00192 0.00057
O5 0.00901 -0.01902 0.01012
O6 0.00136 -0.00216 0.00246
O7 -0.00102 -0.00220 0.00069
O8 -0.00591 -0.00701 -0.01620
O9 -0.00054 -0.00224 -0.00078
O10 -0.00442 0.00078 0.01123
O11 -0.00507 -0.01065 -0.01747
O12 -0.00032 -0.00015 -0.00202
O13 -0.00901 0.00446 -0.00374
O14 0.00924 -0.01646 0.01184
O15 0.03866 0.09586 -0.00101
O16 0.00146 -0.00043 -0.00080
O17 -0.00058 -0.00204 0.00000
O18 0.00089 0.00489 -0.00310
O19 0.00137 -0.00165 -0.00016
O20 -0.00127 0.00023 0.00006
O21 0.00053 -0.00192 0.00102
O22 0.00041 -0.00119 -0.00048
O23 -0.00011 0.00008 -0.00013
O24 0.00095 -0.00180 0.00215
O25 -0.00990 0.00422 -0.00317
O26 -0.00046 -0.00141 -0.00072
O27 -0.00164 0.00022 -0.00050
K1 -0.00272 -0.00366 0.00020
K2 0.00013 0.00088 -0.00124
K3 -0.00198 -0.00287 0.00061
K4 0.00030 -0.00015 0.00067
K5 0.00012 -0.00263 -0.00077
K6 -0.00052 0.00017 0.00013
K7 -0.00054 0.00032 -0.00018
K8 0.00025 -0.00234 -0.00045
K9 0.00014 -0.00056 0.00061
Nb1 0.00231 0.00135 -0.00318
Nb2 -0.00072 0.01219 0.00044
Nb3 0.00324 0.00087 -0.00333
Ru1 0.00130 0.00594 0.00160
Ru2 -0.01748 -0.04153 -0.00050
Ru3 0.00083 0.00872 0.00356
Ta1 -0.01001 -0.02421 0.00253
Ta2 -0.00027 0.01055 0.00005
Ta3 0.00898 -0.00078 -0.00292

O15 moved by 0.00602 0.00393 0.01316; energy -90426.052740
O1 -0.02284 -0.00625 0.02372
O2 -0.00077 0.00102 0.00183
O3 0.00106 0.00080 -0.00525
O4 -0.00561 -0.00071 0.00421
O5 0.00458 -0.04164 0.00072
O6 0.00214 -0.00398 0.00942
O7 -0.00051 -0.00027 0.00214
O8 0.00849 0.03604 0.02619
O9 0.00042 -0.00034 0.00039
O10 -0.03440 -0.00967 0.03718
O11 0.01098 0.05527 0.03539
O12 0.03633 -0.01292 0.07157
O13 0.03759 0.00052 -0.00668
O14 0.00148 -0.02421 -0.00248
O15 -0.13009 0.01329 -0.26017
O16 0.00019 0.00099 0.00218
O17 -0.00113 -0.00413 0.00113
O18 0.02880 -0.01223 0.05665
O19 0.00403 -0.00209 -0.00158
O20 0.00207 -0.00272 -0.00273
O21 0.00291 -0.00045 0.00586
O22 -0.00409 -0.00034 0.00381
O23 -0.00219 0.00523 0.00336
O24 0.00190 -0.00380 0.00914
O25 0.05263 -0.00033 -0.00618
O26 0.00259 -0.00160 -0.00303
O27 0.00109 -0.00019 -0.00419
K1 0.00135 -0.00165 0.00481
K2 0.00070 0.00359 -0.00275
K3 0.00443 0.00328 0.00424
K4 -0.00110 -0.00200 -0.00312
K5 0.00319 -0.00193 0.00335
K6 -0.00134 0.00168 0.00024
K7 -0.00202 0.00238 -0.00080
K8 0.00012 0.00242 0.00648
K9 -0.00129 -0.00250 -0.00330
Nb1 0.01602 0.00017 -0.01268
Nb2 -0.00015 0.02166 0.00220
Nb3 0.02379 0.00522 -0.01662
Ru1 -0.00673 -0.01657 -0.02467
Ru2 0.02801 0.00006 0.05954
Ru3 -0.01080 -0.01942 -0.03428
Ta1 -0.00659 0.00539 -0.01426
Ta2 -0.00372 0.01653 -0.00010
Ta3 -0.04154 -0.00361 0.02912

O15 moved by -0.00602 -0.00393 -0.01316; energy -90426.052751
O1 0.02181 0.00633 -0.02324
O2 0.00031 0.00037 -0.00011
O3 -0.00044 -0.00142 0.00712
O4 0.00464 0.00083 -0.00462
O5 -0.00436 0.04067 -0.00054
O6 -0.00229 0.00436 -0.01088
O7 0.00257 -0.00018 -0.00249
O8 -0.00882 -0.03567 -0.02554
O9 -0.00070 -0.00016 -0.00129
O10 0.03291 0.00914 -0.03619
O11 -0.01079 -0.05497 -0.03661
O12 -0.03573 0.01355 -0.07274
O13 -0.03674 0.00015 0.00661
O14 -0.00191 0.02229 0.00204
O15 0.12879 -0.01211 0.25854
O16 0.00122 -0.00091 -0.00274
O17 0.00062 0.00509 -0.00126
O18 -0.02908 0.01143 -0.05667
O19 -0.00540 0.00124 0.00263
O20 -0.00320 0.00497 0.00271
O21 -0.00196 0.00045 -0.00374
O22 0.00420 -0.00112 -0.00415
O23 0.00213 -0.00716 -0.00384
O24 -0.00273 0.00493 -0.01088
O25 -0.05190 -0.00032 0.00673
O26 -0.00224 0.00222 0.00172
O27 -0.00083 -0.00082 0.00410
K1 -0.00168 0.00163 -0.00482
K2 -0.00095 -0.00325 0.00282
K3 -0.00474 -0.00233 -0.00408
K4 0.00116 0.00255 0.00325
K5 -0.00220 0.00157 -0.00415
K6 0.00124 -0.00154 0.00007
K7 0.00186 -0.00185 0.00042
K8 0.00046 -0.00153 -0.00648
K9 0.00093 0.00212 0.00330
Nb1 -0.01627 0.00085 0.01223
Nb2 -0.00003 -0.02158 -0.00155
Nb3 -0.02379 -0.00505 0.01648
Ru1 0.00769 0.01500 0.02498
Ru2 -0.02115 -0.00371 -0.04758
Ru3 0.01074 0.01975 0.03520
Ta1 0.00125 -0.00220 0.00466
Ta2 0.00462 -0.01681 0.00047
Ta3 0.04077 0.00317 -0.02992

O16 moved by 0.01500 0.00000 -0.00002; energy -90426.052807
O1 0.07173 0.00650 -0.03280
O2 0.01230 -0.04443 -0.01678
O3 -0.00976 0.00788 -0.03746
O4 0.05862 0.00647 -0.02897
O5 0.00313 -0.00384 -0.00046
O6 0.05187 -0.01027 0.04112
O7 0.00964 -0.00135 -0.00708
O8 0.00149 -0.00822 -0.00092
O9 0.00017 -0.00066 -0.00479
O10 -0.00612 0.00201 0.00345
O11 0.01086 -0.03254 -0.01425
O12 0.00458 -0.00380 0.00505
O13 0.00090 0.00035 -0.00009
O14 0.00134 -0.00368 -0.00078
O15 0.00039 -0.00083 -0.00082
O16 -0.26838 -0.02033 0.08193
O17 0.00889 0.04346 0.00344
O18 0.03702 -0.00754 0.03051
O19 0.00058 -0.00032 0.00070
O20 -0.00124 0.00659 -0.00125
O21 -0.00778 0.00604 -0.02540
O22 -0.00408 0.00241 0.00219
O23 0.01449 0.05383 0.00236
O24 -0.00246 0.00461 -0.00295
O25 0.00979 -0.00193 -0.00745
O26 0.00245 -0.00421 -0.00235
O27 -0.00213 0.00344 -0.00224
K1 -0.00134 0.00194 0.00465
K2 -0.00436 0.00034 -0.00134
K3 -0.00039 -0.00158 0.00218
K4 0.00579 -0.00082 -0.00112
K5 0.00598 0.00013 -0.00243
K6 0.00591 0.00177 0.00043
K7 0.00492 0.00040 -0.00194
K8 -0.00037 -0.00140 0.00210
K9 -0.00508 0.00062 -0.00148
Nb1 0.00910 0.00371 0.00426
Nb2 -0.04198 0.00649 -0.01221
Nb3 0.00923 -0.05464 -0.01359
Ru1 -0.00232 0.02545 0.00663
Ru2 -0.03103 0.00696 -0.00992
Ru3 0.03930 -0.00296 -0.00407
Ta1 -0.00502 0.02536 0.00504
Ta2 0.00536 -0.00612 0.01898
Ta3 0.00801 -0.00528 0.01993

O16 moved by -0.01500 0.00000 0.00002; energy -90426.052787
O1 -0.07136 -0.00629 0.03292
O2 -0.01299 0.04543 0.01850
O3 0.00985 -0.00858 0.03967
O4 -0.06050 -0.00642 0.02898
O5 -0.00321 0.00288 0.00014
O6 -0.05142 0.01049 -0.04194
O7 -0.00762 0.00085 0.00682
O8 -0.00190 0.00797 0.00120
O9 -0.00033 0.00013 0.00428
O10 0.00415 -0.00267 -0.00241
O11 -0.01038 0.03415 0.01354
O12 -0.00338 0.00426 -0.00502
O13 0.00012 0.00032 0.00021
O14 -0.00151 0.00145 0.00069
O15 -0.00111 0.00171 0.00030
O16 0.26998 0.02016 -0.08272
O17 -0.00920 -0.04261 -0.00367
O18 -0.03837 0.00718 -0.03204
O19 -0.00213 -0.00053 0.00042
O20 0.00012 -0.00432 0.00123
O21 0.00907 -0.00596 0.02710
O22 0.00427 -0.00378 -0.00249
O23 -0.01482 -0.05514 -0.00269
O24 0.00165 -0.00349 0.00133
O25 -0.00872 0.00131 0.00763
O26 -0.00215 0.00497 0.00111
O27 0.00243 -0.00440 0.00209
K1 0.00123 -0.00172 -0.00470
K2 0.00411 0.00004 0.00141
K3 -0.00017 0.00226 -0.00194
K4 -0.00586 0.00170 0.00107
K5 -0.00507 -0.00009 0.00207
K6 -0.00615 -0.00184 -0.00044
K7 -0.00495 -0.00015 0.00174
K8 0.00122 0.00205 -0.00226
K9 0.00471 -0.00104 0.00147
Nb1 0.00183 -0.00137 -0.01059
Nb2 0.04207 -0.00651 0.01242
Nb3 -0.00927 0.05454 0.01340
Ru1 0.00304 -0.02699 -0.00686
Ru2 0.03138 -0.00756 0.01021
Ru3 -0.05032 0.00160 0.01136
Ta1 0.00505 -0.02486 -0.00425
Ta2 -0.00437 0.00612 -0.01847
Ta3 -0.00903 0.00476 -0.02082

O16 moved by 0.00599 0.01375 -0.00001; energy -90426.053748
O1 0.03581 0.00328 -0.01636
O2 -0.00606 -0.00724 0.00233
O3 -0.00278 0.00117 -0.02465
O4 0.02824 -0.00181 -0.01396
O5 0.00086 -0.00055 -0.00013
O6 0.02057 -0.00854 0.01850
O7 0.00325 0.00087 -0.00313
O8 0.00022 -0.00138 -0.00012
O9 0.00006 -0.00006 -0.00168
O10 -0.00141 0.00399 0.00155
O11 -0.00778 -0.00661 0.00228
O12 0.00074 0.00027 0.00082
O13 0.00017 -0.00006 0.00019
O14 0.00062 -0.00316 -0.00018
O15 0.00016 0.00029 0.00037
O16 -0.12554 -0.10096 0.04242
O17 0.01791 0.03598 -0.00125
O18 0.01392 -0.00647 0.01380
O19 -0.00014 -0.00088 0.00062
O20 -0.00085 0.00544 -0.00147
O21 -0.00128 0.00069 -0.01652
O22 0.00103 0.00399 0.00021
O23 0.02390 0.04393 -0.00253
O24 -0.00105 0.00420 -0.00241
O25 0.00360 0.00081 -0.00366
O26 0.00131 -0.00338 -0.00147
O27 -0.00051 0.00315 -0.00172
K1 -0.00054 0.00168 0.00155
K2 -0.00203 0.00031 -0.00071
K3 -0.00051 -0.00102 0.00149
K4 0.00260 0.00260 -0.00127
K5 0.00343 0.00270 -0.00065
K6 0.00310 0.00378 0.00160
K7 0.00098 0.00459 -0.00230
K8 -0.00033 -0.00105 0.00155
K9 -0.00251 0.00015 -0.00076
Nb1 -0.00041 0.02541 0.00191
Nb2 -0.01911 0.00437 -0.00558
Nb3 0.00032 -0.04739 -0.00886
Ru1 -0.00072 0.00110 0.00219
Ru2 -0.01470 0.00378 -0.00457
Ru3 0.01738 0.03646 -0.00324
Ta1 -0.00115 0.00262 0.00169
Ta2 0.00408 -0.00353 0.01135
Ta3 0.00512 -0.00354 0.01275

O16 moved by -0.00599 -0.01375 0.00001; energy -90426.053742
O1 -0.03645 -0.00307 0.01691
O2 0.00542 0.00896 -0.00039
O3 0.00328 -0.00193 0.02666
O4 -0.02935 0.00199 0.01355
O5 -0.00089 -0.00033 -0.00018
O6 -0.02088 0.00882 -0.02003
O7 -0.00132 -0.00133 0.00289
O8 -0.00065 0.00107 0.00039
O9 -0.00023 -0.00046 0.00104
O10 -0.00071 -0.00468 -0.00043
O11 0.00812 0.00773 -0.00310
O12 0.00045 0.00020 -0.00082
O13 0.00060 0.00073 0.00006
O14 -0.00084 0.00106 0.00017
O15 -0.00087 0.00058 -0.00075
O16 0.12644 0.10077 -0.04281
O17 -0.01901 -0.03558 0.00125
O18 -0.01454 0.00602 -0.01466
O19 -0.00121 0.00003 0.00040
O20 -0.00028 -0.00316 0.00145
O21 0.00221 -0.00054 0.01835
O22 -0.00062 -0.00536 -0.00063
O23 -0.02341 -0.04516 0.00191
O24 0.00020 -0.00306 0.00071
O25 -0.00246 -0.00148 0.00382
O26 -0.00094 0.00396 0.00014
O27 0.00084 -0.00414 0.00162
K1 0.00042 -0.00145 -0.00160
K2 0.00180 0.00001 0.00077
K3 -0.00002 0.00168 -0.00126
K4 -0.00264 -0.00178 0.00121
K5 -0.00250 -0.00268 0.00032
K6 -0.00338 -0.00385 -0.00164
K7 -0.00101 -0.00440 0.00217
K8 0.00114 0.00171 -0.00170
K9 0.00211 -0.00052 0.00075
Nb1 0.00292 -0.02448 -0.00381
Nb2 0.01881 -0.00446 0.00633
Nb3 -0.00039 0.04744 0.00874
Ru1 0.00136 -0.00275 -0.00228
Ru2 0.01539 -0.00432 0.00446
Ru3 -0.01902 -0.03630 0.00549
Ta1 0.00121 -0.00204 -0.00101
Ta2 -0.00303 0.00339 -0.01087
Ta3 -0.00609 0.00312 -0.01357

O16 moved by 0.00602 0.00393 0.01316; energy -90426.054051
O1 0.00184 0.00025 -0.00047
O2 -0.00769 0.00836 0.00278
O3 -0.00795 -0.00675 0.02128
O4 0.00049 -0.00105 -0.00575
O5 0.00034 -0.00151 0.00023
O6 0.02143 -0.00292 0.00465
O7 -0.00158 -0.00062 0.00283
O8 0.00017 -0.00029 0.00045
O9 0.00077 -0.00026 0.00221
O10 -0.00019 0.00127 -0.00025
O11 -0.00797 0.00601 0.00149
O12 0.00039 0.00037 -0.00072
O13 0.00165 0.00036 0.00172
O14 0.00051 0.00072 0.00197
O15 0.00004 0.00054 0.00211
O16 -0.04077 -0.02532 -0.09002
O17 0.00532 0.00828 -0.00461
O18 0.01665 -0.00207 0.00111
O19 0.00003 -0.00057 0.00301
O20 -0.00047 -0.00107 0.00100
O21 -0.00860 -0.00529 0.01854
O22 0.00110 0.00080 -0.00100
O23 0.00623 0.00849 -0.00610
O24 0.00012 0.00108 0.00006
O25 -0.00202 -0.00065 0.00325
O26 0.00099 0.00261 0.00173
O27 0.00086 -0.00008 0.00145
K1 0.00080 -0.00050 -0.00100
K2 -0.00074 0.00022 0.00063
K3 -0.00009 0.00071 0.00000
K4 0.00095 0.00032 0.00234
K5 0.00222 0.00177 0.00297
K6 0.00144 0.00213 0.00443
K7 0.00129 -0.00008 0.00218
K8 0.00061 0.00075 -0.00011
K9 -0.00082 -0.00038 0.00052
Nb1 0.00966 0.00628 0.02683
Nb2 -0.00709 0.00106 -0.00978
Nb3 -0.00165 -0.00997 -0.00013
Ru1 0.00113 -0.00447 -0.00155
Ru2 -0.00308 0.00017 -0.00498
Ru3 0.01787 0.01041 0.03779
Ta1 0.00133 -0.00298 -0.00100
Ta2 -0.00167 0.00194 -0.01012
Ta3 -0.00388 0.00192 -0.01197

O16 moved by -0.00602 -0.00393 -0.01316; energy -90426.054050
O1 -0.00290 -0.00017 0.00120
O2 0.00720 -0.00692 -0.00095
O3 0.00878 0.00616 -0.01934
O4 -0.00128 0.00121 0.00518
O5 -0.00035 0.00064 -0.00055
O6 -0.02146 0.00329 -0.00633
O7 0.00350 0.00014 -0.00304
O8 -0.00062 -0.00002 -0.00018
O9 -0.00095 -0.00027 -0.00290
O10 -0.00177 -0.00189 0.00129
O11 0.00820 -0.00482 -0.00233
O12 0.00081 0.00009 0.00074
O13 -0.00086 0.00034 -0.00147
O14 -0.00075 -0.00281 -0.00198
O15 -0.00077 0.00034 -0.00248
O16 0.04181 0.02539 0.08967
O17 -0.00583 -0.00712 0.00456
O18 -0.01773 0.00163 -0.00197
O19 -0.00132 -0.00030 -0.00204
O20 -0.00066 0.00334 -0.00102
O21 0.00920 0.00522 -0.01640
O22 -0.00091 -0.00226 0.00068
O23 -0.00636 -0.01060 0.00556
O24 -0.00094 0.00002 -0.00168
O25 0.00318 -0.00001 -0.00310
O26 -0.00059 -0.00204 -0.00309
O27 -0.00056 -0.00088 -0.00164
K1 -0.00091 0.00073 0.00096
K2 0.00050 0.00011 -0.00059
K3 -0.00044 -0.00005 0.00025
K4 -0.00090 0.00029 -0.00224
K5 -0.00121 -0.00152 -0.00303
K6 -0.00182 -0.00245 -0.00475
K7 -0.00146 0.00056 -0.00252
K8 0.00020 -0.00008 -0.00006
K9 0.00045 0.00000 -0.00052
Nb1 -0.00992 -0.00516 -0.02730
Nb2 0.00659 -0.00112 0.01068
Nb3 0.00162 0.01005 -0.00001
Ru1 -0.00033 0.00297 0.00142
Ru2 0.00393 -0.00077 0.00490
Ru3 -0.01656 -0.01041 -0.03696
Ta1 -0.00136 0.00351 0.00170
Ta2 0.00265 -0.00201 0.01047
Ta3 0.00287 -0.00237 0.01121

O17 moved by 0.01500 0.00000 -0.00002; energy -90426.054061
O1 0.00154 -0.00036 -0.00007
O2 0.00205 0.00071 0.00022
O3 0.00060 -0.00014 0.00047
O4 0.00981 -0.01308 -0.01029
O5 0.00236 -0.00087 -0.00111
O6 0.00258 -0.00024 0.00050
O7 0.00300 0.00009 -0.00035
O8 0.00096 -0.00349 -0.00106
O9 -0.00003 -0.00021 -0.00284
O10 0.01128 0.01825 -0.00385
O11 -0.00438 0.00332 -0.00068
O12 0.00342 -0.00026 0.00157
O13 -0.00042 0.00041 0.00062
O14 -0.00013 -0.00097 0.00122
O15 -0.00026 0.00075 -0.00134
O16 0.00979 0.01642 -0.00293
O17 -0.10046 0.00252 -0.00106
O18 -0.00023 -0.00879 0.00428
O19 0.00050 -0.00039 0.00074
O20 -0.00046 0.00234 0.00184
O21 0.00008 0.00640 0.00907
O22 0.01368 -0.01433 -0.01213
O23 0.00164 0.00155 -0.00019
O24 0.00003 0.00692 0.01022
O25 0.00311 -0.00060 -0.00053
O26 0.00179 -0.00329 -0.00181
O27 -0.00003 -0.01050 0.00641
K1 0.00005 0.00022 0.00036
K2 0.00355 0.00049 0.00068
K3 0.00199 0.00053 0.00007
K4 0.00011 -0.00052 -0.00031
K5 0.00073 -0.00084 -0.00043
K6 0.00246 0.00025 -0.00102
K7 0.00453 -0.00035 0.00057
K8 0.00059 0.00042 0.00030
K9 -0.00088 0.00105 -0.00029
Nb1 -0.00896 -0.00149 0.00255
Nb2 -0.00946 0.00150 0.00581
Nb3 0.02855 -0.00288 0.00014
Ru1 -0.00946 -0.00009 0.00474
Ru2 -0.00041 0.00183 -0.00186
Ru3 0.04134 -0.00257 0.00069
Ta1 -0.01099 -0.00177 0.00433
Ta2 -0.00334 0.00007 -0.00897
Ta3 -0.00221 0.00198 -0.00430

O17 moved by -0.01500 0.00000 0.00002; energy -90426.054069
O1 -0.00229 0.00051 0.00064
O2 -0.00255 0.00054 0.00151
O3 -0.00001 -0.00047 0.00142
O4 -0.01082 0.01355 0.01001
O5 -0.00234 -0.00015 0.00079
O6 -0.00274 0.00065 -0.00202
O7 -0.00104 -0.00058 0.00009
O8 -0.00140 0.00312 0.00132
O9 -0.00015 -0.00033 0.00221
O10 -0.01314 -0.01909 0.00485
O11 0.00469 -0.00218 -0.00012
O12 -0.00220 0.00068 -0.00152
O13 0.00116 0.00027 -0.00038
O14 -0.00008 -0.00115 -0.00125
O15 -0.00045 0.00012 0.00093
O16 -0.00831 -0.01597 0.00229
O17 0.09994 -0.00127 0.00095
O18 -0.00040 0.00830 -0.00510
O19 -0.00188 -0.00046 0.00033
O20 -0.00068 -0.00005 -0.00185
O21 0.00068 -0.00630 -0.00720
O22 -0.01360 0.01272 0.01179
O23 -0.00171 -0.00312 -0.00022
O24 -0.00070 -0.00581 -0.01166
O25 -0.00193 -0.00008 0.00066
O26 -0.00145 0.00397 0.00049
O27 0.00017 0.00961 -0.00677
K1 -0.00017 0.00000 -0.00039
K2 -0.00449 -0.00007 -0.00085
K3 -0.00252 0.00015 0.00021
K4 -0.00004 0.00107 0.00040
K5 0.00009 0.00066 -0.00016
K6 -0.00258 -0.00008 0.00124
K7 -0.00400 0.00085 -0.00068
K8 0.00022 0.00023 -0.00048
K9 0.00050 -0.00145 0.00028
Nb1 0.00882 0.00241 -0.00305
Nb2 0.00923 -0.00155 -0.00522
Nb3 -0.02856 0.00337 -0.00020
Ru1 0.01027 -0.00126 -0.00485
Ru2 0.00110 -0.00237 0.00181
Ru3 -0.04119 0.00111 0.00033
Ta1 0.01085 0.00253 -0.00357
Ta2 0.00430 -0.00013 0.00927
Ta3 0.00136 -0.00251 0.00371

O17 moved by 0.00599 0.01375 -0.00001; energy -90426.052639
O1 -0.00444 0.00167 0.00123
O2 0.00051 -0.00153 0.00021
O3 -0.00039 0.00311 -0.00306
O4 -0.02810 0.00141 0.01494
O5 0.00096 0.00068 -0.00042
O6 -0.00148 0.00266 -0.00360
O7 -0.00084 -0.00198 0.00419
O8 -0.00248 0.01117 0.00171
O9 0.00061 -0.00157 0.00574
O10 0.05530 0.03259 -0.02195
O11 0.00114 0.06350 0.01283
O12 -0.00027 0.00327 -0.00342
O13 0.00582 0.00287 -0.00583
O14 0.00106 -0.00722 0.00171
O15 -0.00147 0.00373 -0.00585
O16 0.04412 0.02527 -0.01703
O17 -0.03853 -0.30023 -0.04627
O18 -0.01742 0.01787 -0.02814
O19 -0.00345 -0.00222 0.00561
O20 0.00044 -0.00347 0.00197
O21 0.01598 0.00354 0.03728
O22 -0.04036 0.00339 0.02154
O23 0.00333 0.07524 0.01439
O24 0.02220 0.00397 0.05022
O25 -0.00391 0.00216 0.00018
O26 -0.00336 0.01229 -0.00002
O27 -0.02396 0.02533 -0.04016
K1 0.00118 -0.00046 -0.00272
K2 0.00038 0.00614 0.00081
K3 -0.00032 0.00562 0.00172
K4 -0.00310 -0.00386 0.00103
K5 -0.00295 -0.00411 0.00078
K6 0.00112 0.00604 -0.00142
K7 0.00298 0.00571 0.00112
K8 0.00172 -0.00098 -0.00258
K9 0.00432 -0.00357 0.00050
Nb1 -0.02385 -0.02777 0.00941
Nb2 0.01895 -0.00064 -0.01230
Nb3 0.01167 0.02777 -0.00060
Ru1 0.01989 -0.00088 -0.01140
Ru2 0.00922 -0.00810 0.01901
Ru3 0.01401 0.04648 0.00602
Ta1 -0.02719 -0.03308 0.01340
Ta2 -0.02097 0.01969 -0.04707
Ta3 0.01195 -0.01148 0.02628

O17 moved by -0.00599 -0.01375 0.00001; energy -90426.052616
O1 0.00378 -0.00157 -0.00068
O2 -0.00097 0.00264 0.00152
O3 0.00094 -0.00377 0.00491
O4 0.02708 -0.00166 -0.01545
O5 -0.00097 -0.00141 0.00012
O6 0.00138 -0.00237 0.00217
O7 0.00280 0.00149 -0.00444
O8 0.00203 -0.01139 -0.00145
O9 -0.00080 0.00103 -0.00638
O10 -0.05810 -0.03349 0.02337
O11 -0.00088 -0.06112 -0.01334
O12 0.00139 -0.00270 0.00334
O13 -0.00504 -0.00219 0.00604
O14 -0.00124 0.00505 -0.00170
O15 0.00079 -0.00281 0.00549
O16 -0.04196 -0.02481 0.01613
O17 0.03801 0.30355 0.04665
O18 0.01643 -0.01841 0.02685
O19 0.00207 0.00135 -0.00454
O20 -0.00159 0.00577 -0.00202
O21 -0.01497 -0.00369 -0.03495
O22 0.04047 -0.00424 -0.02171
O23 -0.00350 -0.07823 -0.01505
O24 -0.02306 -0.00250 -0.05209
O25 0.00492 -0.00277 0.00001
O26 0.00370 -0.01169 -0.00128
O27 0.02449 -0.02606 0.04033
K1 -0.00127 0.00071 0.00266
K2 -0.00094 -0.00576 -0.00086
K3 -0.00031 -0.00502 -0.00117
K4 0.00318 0.00439 -0.00088
K5 0.00373 0.00396 -0.00141
K6 -0.00113 -0.00579 0.00136
K7 -0.00279 -0.00518 -0.00134
K8 -0.00091 0.00160 0.00242
K9 -0.00468 0.00317 -0.00050
Nb1 0.02350 0.02922 -0.00980
Nb2 -0.01925 0.00065 0.01290
Nb3 -0.01103 -0.04205 -0.00309
Ru1 -0.01891 -0.00055 0.01128
Ru2 -0.00859 0.00758 -0.01900
Ru3 -0.01432 -0.03522 -0.00195
Ta1 0.02741 0.03304 -0.01284
Ta2 0.02188 -0.01969 0.04728
Ta3 -0.01274 0.01095 -0.02691

O17 moved by 0.00602 0.00393 0.01316; energy -90426.053696
O1 -0.00163 0.00055 0.00093
O2 0.00003 -0.00043 0.00024
O3 0.00059 0.00034 0.00115
O4 -0.01821 0.00495 0.00680
O5 0.00020 0.00012 -0.00066
O6 -0.00100 0.00153 -0.00343
O7 0.00040 -0.00079 0.00362
O8 -0.00152 0.00423 0.00213
O9 0.00005 -0.00068 0.00449
O10 0.02215 0.01219 -0.01356
O11 -0.00108 0.03252 0.00045
O12 -0.00013 0.00191 -0.00305
O13 0.00125 0.00031 -0.00020
O14 0.00155 -0.00321 0.00323
O15 -0.00041 0.00130 -0.00102
O16 0.01867 0.00926 -0.01107
O17 -0.04101 -0.12896 -0.11277
O18 -0.00352 -0.00717 -0.00858
O19 -0.00218 -0.00098 0.00500
O20 0.00133 0.00143 0.00450
O21 0.01461 0.01538 0.03360
O22 -0.02463 0.00532 0.00970
O23 0.00155 0.03633 0.00729
O24 0.01906 0.01524 0.04208
O25 -0.00057 0.00057 0.00041
O26 -0.00155 0.00376 0.00153
O27 -0.00432 -0.00701 -0.01086
K1 0.00074 -0.00051 -0.00197
K2 0.00165 0.00287 0.00284
K3 -0.00011 0.00205 0.00324
K4 -0.00160 -0.00170 0.00063
K5 -0.00117 -0.00179 0.00017
K6 0.00006 0.00242 0.00385
K7 0.00308 0.00219 0.00278
K8 0.00132 -0.00073 -0.00196
K9 0.00154 -0.00140 0.00116
Nb1 -0.01091 -0.01275 0.00518
Nb2 0.01192 0.00007 -0.00759
Nb3 0.01221 0.01067 0.02762
Ru1 0.01196 -0.00078 -0.00693
Ru2 0.00294 -0.00201 0.00288
Ru3 0.01586 0.01147 0.03991
Ta1 -0.01190 -0.01534 0.00731
Ta2 -0.01907 0.00993 -0.04208
Ta3 0.00179 -0.00268 0.00102

O17 moved by -0.00602 -0.00393 -0.01316; energy -90426.053695
O1 0.00088 -0.00042 -0.00034
O2 -0.00051 0.00170 0.00151
O3 -0.00001 -0.00097 0.00074
O4 0.01728 -0.00486 -0.00738
O5 -0.00020 -0.00106 0.00032
O6 0.00084 -0.00114 0.00190
O7 0.00149 0.00030 -0.00383
O8 0.00106 -0.00452 -0.00184
O9 -0.00025 0.00015 -0.00515
O10 -0.02399 -0.01266 0.01469
O11 0.00139 -0.03102 -0.00120
O12 0.00134 -0.00146 0.00310
O13 -0.00047 0.00037 0.00042
O14 -0.00173 0.00120 -0.00317
O15 -0.00030 -0.00041 0.00061
O16 -0.01738 -0.00925 0.01043
O17 0.04048 0.13072 0.11290
O18 0.00285 0.00662 0.00781
O19 0.00089 0.00013 -0.00398
O20 -0.00248 0.00065 -0.00460
O21 -0.01343 -0.01474 -0.03092
O22 0.02475 -0.00664 -0.00986
O23 -0.00170 -0.03830 -0.00789
O24 -0.02011 -0.01458 -0.04428
O25 0.00169 -0.00123 -0.00028
O26 0.00191 -0.00307 -0.00289
O27 0.00436 0.00641 0.01027
K1 -0.00084 0.00073 0.00193
K2 -0.00225 -0.00250 -0.00288
K3 -0.00055 -0.00142 -0.00267
K4 0.00167 0.00226 -0.00054
K5 0.00196 0.00160 -0.00076
K6 -0.00003 -0.00220 -0.00391
K7 -0.00286 -0.00164 -0.00303
K8 -0.00052 0.00139 0.00179
K9 -0.00190 0.00100 -0.00117
Nb1 0.01088 0.01381 -0.00576
Nb2 -0.01229 -0.00015 0.00831
Nb3 -0.01191 -0.01396 -0.02797
Ru1 -0.01105 -0.00063 0.00674
Ru2 -0.00226 0.00139 -0.00294
Ru3 -0.01595 -0.00973 -0.03865
Ta1 0.01178 0.01586 -0.00654
Ta2 0.02000 -0.00996 0.04234
Ta3 -0.00255 0.00223 -0.00138

O18 moved by 0.01500 0.00000 -0.00002; energy -90426.053757
O1 0.03576 -0.00067 0.00353
O2 0.00208 -0.00321 -0.00094
O3 0.00404 -0.00027 -0.00102
O4 -0.01079 0.00116 -0.00514
O5 0.00023 -0.00209 0.00047
O6 0.00333 0.00022 -0.00286
O7 -0.00258 -0.00042 0.00303
O8 -0.00006 -0.01699 0.00272
O9 0.00213 -0.00256 0.00301
O10 -0.00349 -0.00025 0.00313
O11 0.00026 0.01919 0.01100
O12 0.00050 0.00096 0.00080
O13 -0.00877 0.00158 -0.00492
O14 0.00026 0.01570 0.01143
O15 0.00819 -0.00461 0.02985
O16 0.03856 -0.00091 0.00249
O17 -0.00023 -0.01786 0.00175
O18 -0.14106 0.01843 -0.08074
O19 0.00044 -0.00027 0.00087
O20 -0.00036 -0.00079 0.00061
O21 0.01006 -0.00571 0.03361
O22 0.00458 -0.00230 -0.00198
O23 0.00277 -0.00305 -0.00169
O24 -0.00017 0.00051 0.00056
O25 0.00120 -0.00003 0.00046
O26 0.00024 0.00072 -0.00061
O27 0.00215 -0.00303 0.00242
K1 -0.00049 -0.00134 -0.00188
K2 0.00416 0.00183 0.00089
K3 0.00128 0.00175 -0.00121
K4 0.00460 0.00244 0.00089
K5 -0.00032 -0.00166 -0.00191
K6 0.00383 -0.00211 0.00007
K7 -0.00168 0.00184 -0.00014
K8 -0.00113 0.00175 -0.00022
K9 0.00387 -0.00263 0.00005
Nb1 -0.03838 -0.00060 0.01967
Nb2 0.00161 0.00241 -0.00252
Nb3 -0.00220 0.01303 0.00174
Ru1 -0.00051 0.01009 0.00128
Ru2 0.03968 -0.00098 -0.00122
Ru3 0.04300 -0.00294 0.00728
Ta1 -0.00416 -0.01000 -0.01520
Ta2 -0.00361 -0.00816 -0.01724
Ta3 0.00116 0.00184 -0.00217

O18 moved by -0.01500 0.00000 0.00002; energy -90426.053767
O1 -0.03714 0.00083 -0.00316
O2 -0.00255 0.00445 0.00268
O3 -0.00354 -0.00035 0.00285
O4 0.01031 -0.00088 0.00407
O5 -0.00023 0.00126 -0.00078
O6 -0.00338 0.00013 0.00145
O7 0.00451 -0.00006 -0.00328
O8 -0.00027 0.01671 -0.00238
O9 -0.00233 0.00205 -0.00380
O10 0.00155 -0.00037 -0.00209
O11 -0.00009 -0.01799 -0.01187
O12 0.00067 -0.00050 -0.00082
O13 0.00921 -0.00102 0.00566
O14 -0.00033 -0.01786 -0.01139
O15 -0.00926 0.00561 -0.03094
O16 -0.03673 0.00091 -0.00280
O17 -0.00040 0.01903 -0.00196
O18 0.14038 -0.01902 0.07973
O19 -0.00173 -0.00058 0.00015
O20 -0.00077 0.00299 -0.00063
O21 -0.00887 0.00564 -0.03110
O22 -0.00440 0.00087 0.00165
O23 -0.00285 0.00116 0.00123
O24 -0.00062 0.00062 -0.00215
O25 -0.00011 -0.00063 -0.00030
O26 0.00013 -0.00012 -0.00073
O27 -0.00187 0.00205 -0.00249
K1 0.00039 0.00158 0.00186
K2 -0.00463 -0.00180 -0.00080
K3 -0.00181 -0.00109 0.00145
K4 -0.00431 -0.00156 -0.00082
K5 0.00112 0.00149 0.00129
K6 -0.00373 0.00198 0.00004
K7 0.00152 -0.00130 -0.00022
K8 0.00194 -0.00110 0.00005
K9 -0.00447 0.00252 0.00011
Nb1 0.03836 0.00176 -0.02026
Nb2 -0.00230 -0.00255 0.00337
Nb3 0.00212 -0.01311 -0.00197
Ru1 0.00136 -0.01149 -0.00130
Ru2 -0.03999 0.00107 -0.00157
Ru3 -0.04185 0.00223 -0.00297
Ta1 0.00419 0.01055 0.01606
Ta2 0.00454 0.00808 0.01753
Ta3 -0.00173 -0.00223 0.00136

O18 moved by 0.00599 0.01375 -0.00001; energy -90426.054075
O1 0.00842 -0.00353 0.00355
O2 0.00041 0.00227 0.00135
O3 0.00186 -0.00100 0.00126
O4 0.00129 -0.00069 -0.00995
O5 0.00046 0.00113 -0.00022
O6 0.00158 -0.00047 -0.00025
O7 0.00270 0.00152 -0.00072
O8 -0.00753 0.01312 -0.00880
O9 -0.00117 0.00133 -0.00277
O10 0.00075 0.00153 0.00002
O11 0.00580 0.00697 0.01564
O12 0.00078 0.00227 0.00007
O13 0.00189 -0.00056 -0.00917
O14 0.00556 0.00534 0.01584
O15 -0.00167 -0.00471 0.00239
O16 0.00886 -0.00366 0.00294
O17 -0.00803 0.01484 -0.00931
O18 -0.03931 -0.09030 0.00114
O19 -0.00119 0.00001 0.00079
O20 -0.00017 0.00268 -0.00023
O21 -0.00133 -0.00519 0.00274
O22 -0.00181 0.00026 0.00049
O23 0.00051 0.00000 -0.00023
O24 -0.00008 0.00267 -0.00047
O25 0.00012 0.00009 0.00034
O26 0.00028 -0.00075 -0.00072
O27 -0.00110 0.00155 -0.00292
K1 -0.00039 0.00039 -0.00060
K2 0.00276 0.00438 -0.00056
K3 -0.00034 -0.00026 0.00129
K4 0.00371 0.00555 -0.00072
K5 0.00009 0.00023 -0.00094
K6 -0.00008 0.00249 0.00071
K7 0.00026 0.00021 -0.00015
K8 0.00070 0.00026 -0.00004
K9 -0.00053 0.00249 0.00078
Nb1 -0.00829 0.00066 0.00176
Nb2 -0.00267 -0.00007 0.00312
Nb3 0.00126 -0.01015 -0.00044
Ru1 0.00068 -0.00821 -0.00088
Ru2 0.01508 0.03578 -0.00323
Ru3 0.01555 0.03615 -0.00077
Ta1 -0.00173 -0.00827 -0.00256
Ta2 -0.00121 -0.00829 -0.00209
Ta3 -0.00274 -0.00008 0.00250

O18 moved by -0.00599 -0.01375 0.00001; energy -90426.054087
O1 -0.00909 0.00369 -0.00296
O2 -0.00089 -0.00104 0.00038
O3 -0.00124 0.00035 0.00066
O4 -0.00202 0.00091 0.00934
O5 -0.00047 -0.00203 -0.00007
O6 -0.00176 0.00085 -0.00126
O7 -0.00077 -0.00200 0.00045
O8 0.00701 -0.01352 0.00896
O9 0.00099 -0.00187 0.00209
O10 -0.00268 -0.00216 0.00105
O11 -0.00547 -0.00601 -0.01635
O12 0.00039 -0.00184 -0.00005
O13 -0.00121 0.00118 0.00948
O14 -0.00579 -0.00735 -0.01597
O15 0.00069 0.00565 -0.00330
O16 -0.00772 0.00368 -0.00346
O17 0.00761 -0.01354 0.00931
O18 0.03866 0.08962 -0.00178
O19 -0.00016 -0.00086 0.00023
O20 -0.00096 -0.00039 0.00018
O21 0.00236 0.00515 -0.00049
O22 0.00199 -0.00169 -0.00082
O23 -0.00057 -0.00192 -0.00023
O24 -0.00070 -0.00152 -0.00114
O25 0.00103 -0.00075 -0.00020
O26 0.00009 0.00135 -0.00062
O27 0.00138 -0.00249 0.00274
K1 0.00027 -0.00016 0.00058
K2 -0.00351 -0.00459 0.00074
K3 -0.00020 0.00092 -0.00104
K4 -0.00312 -0.00440 0.00068
K5 0.00073 -0.00038 0.00032
K6 -0.00001 -0.00234 -0.00045
K7 -0.00040 0.00032 -0.00021
K8 0.00010 0.00040 -0.00013
K9 0.00011 -0.00289 -0.00077
Nb1 0.00828 0.00052 -0.00234
Nb2 0.00224 -0.00001 -0.00240
Nb3 -0.00136 0.00999 0.00020
Ru1 0.00017 0.00684 0.00083
Ru2 -0.01426 -0.03631 0.00340
Ru3 -0.01557 -0.03605 0.00171
Ta1 0.00173 0.00898 0.00330
Ta2 0.00222 0.00807 0.00256
Ta3 0.00189 -0.00037 -0.00320

O18 moved by 0.00602 0.00393 0.01316; energy -90426.052830
O1 0.03790 0.00047 -0.00788
O2 0.00170 -0.00585 -0.00245
O3 0.00097 0.00012 -0.00449
O4 -0.02777 -0.00717 0.02546
O5 -0.00025 -0.00511 0.00182
O6 -0.00001 0.00067 -0.00674
O7 -0.00384 -0.00096 0.00498
O8 0.00187 -0.02722 -0.00174
O9 0.00325 -0.00436 0.01130
O10 -0.00380 -0.00056 0.00448
O11 0.00914 0.04126 0.02755
O12 0.00105 0.00168 0.00117
O13 -0.02323 -0.00631 0.02406
O14 0.00919 0.03540 0.02769
O15 0.02797 -0.01125 0.05591
O16 0.04129 0.00037 -0.01028
O17 0.00152 -0.02863 -0.00411
O18 -0.12315 0.01160 -0.24873
O19 -0.00047 0.00030 0.00389
O20 -0.00094 -0.00427 0.00194
O21 0.03062 -0.01294 0.06117
O22 0.00604 -0.00219 -0.00316
O23 0.00260 -0.00421 -0.00307
O24 0.00082 0.00049 0.00156
O25 -0.00018 0.00067 0.00350
O26 -0.00194 0.00523 0.00299
O27 0.00235 -0.00469 0.00943
K1 -0.00101 -0.00280 -0.00412
K2 0.00292 0.00098 0.00404
K3 0.00160 0.00467 -0.00296
K4 0.00346 0.00151 0.00411
K5 -0.00114 -0.00325 -0.00394
K6 0.00069 0.00048 0.00469
K7 -0.00228 0.00256 0.00022
K8 -0.00169 0.00234 0.00000
K9 0.00043 0.00046 0.00519
Nb1 -0.04260 -0.00028 0.03057
Nb2 0.01915 0.00434 -0.01582
Nb3 -0.00370 0.02094 0.00267
Ru1 -0.00132 0.01770 0.00091
Ru2 0.01130 0.00975 0.02869
Ru3 0.02343 0.00383 0.05163
Ta1 -0.01027 -0.02175 -0.03238
Ta2 -0.01007 -0.01742 -0.03594
Ta3 0.01839 0.00337 -0.01380

O18 moved by -0.00602 -0.00393 -0.01316; energy -90426.052852
O1 -0.03888 -0.00035 0.00883
O2 -0.00218 0.00717 0.00421
O3 -0.00042 -0.00076 0.00643
O4 0.02660 0.00728 -0.02612
O5 0.00023 0.00438 -0.00217
O6 -0.00011 -0.00028 0.00519
O7 0.00570 0.00044 -0.00509
O8 -0.00207 0.02675 0.00248
O9 -0.00344 0.00385 -0.01194
O10 0.00195 -0.00001 -0.00358
O11 -0.00877 -0.03944 -0.02807
O12 0.00008 -0.00121 -0.00133
O13 0.02438 0.00705 -0.02377
O14 -0.00952 -0.03823 -0.02811
O15 -0.02937 0.01241 -0.05765
O16 -0.03993 -0.00032 0.00939
O17 -0.00230 0.03012 0.00350
O18 0.12192 -0.01193 0.24685
O19 -0.00077 -0.00115 -0.00284
O20 -0.00018 0.00638 -0.00193
O21 -0.02910 0.01270 -0.05794
O22 -0.00590 0.00074 0.00286
O23 -0.00268 0.00232 0.00259
O24 -0.00154 0.00061 -0.00295
O25 0.00123 -0.00134 -0.00339
O26 0.00231 -0.00461 -0.00433
O27 -0.00209 0.00375 -0.00971
K1 0.00095 0.00303 0.00406
K2 -0.00341 -0.00089 -0.00394
K3 -0.00213 -0.00401 0.00320
K4 -0.00315 -0.00069 -0.00408
K5 0.00191 0.00309 0.00336
K6 -0.00058 -0.00056 -0.00460
K7 0.00212 -0.00201 -0.00054
K8 0.00250 -0.00170 -0.00020
K9 -0.00104 -0.00063 -0.00502
Nb1 0.04262 0.00139 -0.03117
Nb2 -0.01958 -0.00453 0.01660
Nb3 0.00362 -0.02124 -0.00282
Ru1 0.00222 -0.01905 -0.00106
Ru2 -0.01619 -0.00752 -0.03945
Ru3 -0.01704 -0.00698 -0.03832
Ta1 0.01050 0.02200 0.03371
Ta2 0.01079 0.01768 0.03574
Ta3 -0.01926 -0.00372 0.01310

O19 moved by 0.01500 0.00000 -0.00002; energy -90426.052605
O1 0.00798 -0.00101 -0.00656
O2 0.00097 -0.00330 -0.00013
O3 -0.00175 0.00364 -0.00065
O4 0.07038 0.00680 -0.03202
O5 0.01396 -0.04310 -0.01803
O6 -0.01063 0.00873 -0.03977
O7 0.07641 0.00755 -0.03363
O8 0.00135 -0.00664 -0.00078
O9 0.04892 -0.01072 0.04292
O10 0.00808 -0.00177 -0.00668
O11 0.00246 -0.00397 -0.00094
O12 0.00118 -0.00110 -0.00163
O13 -0.00352 0.00303 0.00236
O14 0.01348 -0.04506 -0.01852
O15 0.00342 -0.00344 0.00461
O16 0.00208 0.00002 -0.00018
O17 0.00095 -0.00299 -0.00133
O18 0.00073 -0.00130 -0.00047
O19 -0.29389 -0.02425 0.09921
O20 0.01454 0.05208 0.00159
O21 0.04879 -0.00949 0.04240
O22 0.00145 -0.00053 0.00002
O23 -0.00084 0.00497 -0.00113
O24 -0.00965 0.00904 -0.03954
O25 -0.00286 0.00258 0.00205
O26 0.01366 0.05350 0.00201
O27 -0.00215 0.00377 -0.00228
K1 -0.00426 0.00048 -0.00114
K2 -0.00160 0.00176 0.00420
K3 -0.00457 0.00089 -0.00101
K4 -0.00049 -0.00131 0.00188
K5 0.00588 0.00005 -0.00214
K6 0.00575 0.00100 -0.00112
K7 0.00565 0.00055 -0.00206
K8 0.00588 0.00010 -0.00191
K9 -0.00079 -0.00181 0.00204
Nb1 0.00729 -0.00518 0.01954
Nb2 0.01732 -0.00064 -0.00189
Nb3 0.00755 -0.00578 0.01919
Ru1 -0.03293 0.00731 -0.01383
Ru2 -0.00270 0.02383 0.00457
Ru3 -0.03335 0.00594 -0.01240
Ta1 -0.00491 0.02675 0.00689
Ta2 0.01663 0.00274 -0.00052
Ta3 0.00813 -0.05371 -0.01318

O19 moved by -0.01500 0.00000 0.00002; energy -90426.052618
O1 -0.00880 0.00116 0.00715
O2 -0.00148 0.00469 0.00194
O3 0.00233 -0.00426 0.00255
O4 -0.07016 -0.00654 0.03102
O5 -0.01417 0.04176 0.01763
O6 0.00997 -0.00836 0.03835
O7 -0.07553 -0.00814 0.03384
O8 -0.00184 0.00624 0.00103
O9 -0.04840 0.00998 -0.04271
O10 -0.01000 0.00112 0.00774
O11 -0.00212 0.00519 0.00016
O12 0.00007 0.00154 0.00181
O13 0.00427 -0.00239 -0.00214
O14 -0.01350 0.04337 0.01856
O15 -0.00413 0.00431 -0.00500
O16 -0.00062 0.00004 -0.00047
O17 -0.00142 0.00409 0.00116
O18 -0.00144 0.00077 -0.00043
O19 0.29400 0.02353 -0.09910
O20 -0.01546 -0.05029 -0.00172
O21 -0.04866 0.00975 -0.04142
O22 -0.00155 -0.00092 -0.00019
O23 0.00076 -0.00687 0.00066
O24 0.00934 -0.00789 0.03777
O25 0.00402 -0.00319 -0.00189
O26 -0.01350 -0.05235 -0.00321
O27 0.00244 -0.00475 0.00213
K1 0.00415 -0.00028 0.00111
K2 0.00134 -0.00142 -0.00415
K3 0.00403 -0.00020 0.00126
K4 0.00053 0.00188 -0.00178
K5 -0.00519 0.00005 0.00140
K6 -0.00576 -0.00068 0.00164
K7 -0.00590 -0.00020 0.00146
K8 -0.00494 0.00030 0.00189
K9 0.00043 0.00141 -0.00204
Nb1 -0.00738 0.00623 -0.02020
Nb2 -0.00718 0.00175 -0.00312
Nb3 -0.00747 0.00581 -0.01929
Ru1 0.03391 -0.00867 0.01326
Ru2 0.00343 -0.02434 -0.00454
Ru3 0.03328 -0.00610 0.01416
Ta1 0.00483 -0.02623 -0.00632
Ta2 -0.02750 -0.00413 0.00756
Ta3 -0.00905 0.05322 0.01247

O19 moved by 0.00599 0.01375 -0.00001; energy -90426.053698
O1 0.00186 0.00131 -0.00274
O2 0.00029 -0.00252 0.00056
O3 -0.00032 0.00358 -0.00042
O4 0.03304 0.00369 -0.01543
O5 -0.00755 -0.00759 0.00236
O6 -0.00316 0.00111 -0.02578
O7 0.03741 0.00424 -0.01663
O8 0.00019 -0.00047 -0.00003
O9 0.01841 -0.00867 0.01838
O10 0.00130 0.00116 -0.00274
O11 0.00064 0.00072 -0.00041
O12 0.00112 0.00020 0.00026
O13 0.00101 0.00503 0.00066
O14 -0.00733 -0.00777 0.00240
O15 -0.00051 0.00083 0.00018
O16 0.00124 -0.00048 -0.00023
O17 0.00025 -0.00260 -0.00061
O18 0.00024 -0.00031 0.00019
O19 -0.13981 -0.10097 0.05129
O20 0.02382 0.04570 -0.00240
O21 0.01941 -0.00804 0.01952
O22 0.00044 -0.00113 -0.00011
O23 -0.00040 0.00393 -0.00151
O24 -0.00294 0.00182 -0.02688
O25 0.00165 0.00488 0.00040
O26 0.02364 0.04513 -0.00262
O27 -0.00059 0.00366 -0.00184
K1 -0.00205 0.00039 -0.00070
K2 -0.00063 0.00173 0.00120
K3 -0.00220 0.00059 -0.00044
K4 -0.00053 -0.00106 0.00151
K5 0.00262 0.00293 -0.00171
K6 0.00266 0.00293 -0.00040
K7 0.00241 0.00272 -0.00125
K8 0.00308 0.00180 -0.00065
K9 -0.00076 -0.00149 0.00154
Nb1 0.00490 -0.00290 0.01201
Nb2 0.00608 0.02610 -0.00057
Nb3 0.00536 -0.00361 0.01252
Ru1 -0.01488 0.00427 -0.00574
Ru2 -0.00061 -0.00021 0.00103
Ru3 -0.01517 0.00458 -0.00513
Ta1 -0.00106 -0.00011 0.00202
Ta2 0.00775 0.02549 -0.00163
Ta3 -0.00033 -0.05059 -0.00941

O19 moved by -0.00599 -0.01375 0.00001; energy -90426.053718
O1 -0.00261 -0.00120 0.00333
O2 -0.00075 0.00376 0.00119
O3 0.00095 -0.00424 0.00243
O4 -0.03389 -0.00347 0.01494
O5 0.00749 0.00685 -0.00261
O6 0.00291 -0.00085 0.02431
O7 -0.03531 -0.00478 0.01629
O8 -0.00065 0.00014 0.00030
O9 -0.01869 0.00806 -0.01901
O10 -0.00327 -0.00177 0.00378
O11 -0.00033 0.00042 -0.00038
O12 0.00010 0.00026 -0.00023
O13 -0.00049 -0.00442 -0.00031
O14 0.00715 0.00554 -0.00248
O15 -0.00019 0.00004 -0.00055
O16 -0.00003 0.00053 -0.00027
O17 -0.00077 0.00382 0.00050
O18 -0.00091 -0.00023 -0.00094
O19 0.13865 0.09995 -0.05037
O20 -0.02563 -0.04426 0.00254
O21 -0.01849 0.00820 -0.01774
O22 -0.00025 -0.00030 -0.00023
O23 0.00033 -0.00584 0.00104
O24 0.00222 -0.00058 0.02519
O25 -0.00029 -0.00546 -0.00034
O26 -0.02263 -0.04367 0.00115
O27 0.00083 -0.00461 0.00157
K1 0.00192 -0.00014 0.00066
K2 0.00038 -0.00139 -0.00115
K3 0.00169 0.00006 0.00069
K4 0.00061 0.00161 -0.00142
K5 -0.00191 -0.00279 0.00091
K6 -0.00265 -0.00262 0.00094
K7 -0.00269 -0.00237 0.00064
K8 -0.00219 -0.00140 0.00065
K9 0.00038 0.00112 -0.00152
Nb1 -0.00497 0.00409 -0.01269
Nb2 -0.00465 -0.02660 0.00030
Nb3 -0.00532 0.00352 -0.01257
Ru1 0.01560 -0.00573 0.00570
Ru2 0.00139 -0.00026 -0.00117
Ru3 0.01535 -0.00463 0.00637
Ta1 0.00090 0.00058 -0.00129
Ta2 -0.00874 -0.02505 0.00320
Ta3 -0.00054 0.05012 0.00868

O19 moved by 0.00602 0.00393 0.01316; energy -90426.054095
O1 -0.00331 -0.00032 0.00358
O2 0.00039 0.00323 0.00319
O3 0.00106 0.00027 0.00260
O4 0.00363 0.00043 -0.00031
O5 -0.00883 0.00721 0.00168
O6 -0.00824 -0.00661 0.02113
O7 0.00557 0.00015 0.00035
O8 0.00019 -0.00104 0.00033
O9 0.02180 -0.00368 0.00594
O10 -0.00408 -0.00080 0.00418
O11 0.00052 -0.00011 0.00001
O12 0.00146 0.00011 0.00326
O13 0.00102 0.00193 -0.00047
O14 -0.00866 0.00756 0.00227
O15 -0.00047 0.00058 -0.00062
O16 0.00129 -0.00006 0.00226
O17 0.00040 0.00347 0.00241
O18 0.00045 -0.00044 0.00296
O19 -0.03817 -0.02528 -0.08473
O20 0.00621 0.01187 -0.00604
O21 0.02279 -0.00345 0.00866
O22 0.00079 -0.00094 0.00233
O23 0.00007 -0.00394 0.00078
O24 -0.00892 -0.00661 0.02238
O25 0.00149 0.00143 -0.00061
O26 0.00651 0.01036 -0.00661
O27 0.00104 -0.00010 0.00189
K1 -0.00072 0.00000 0.00063
K2 0.00077 -0.00062 -0.00107
K3 -0.00084 0.00025 0.00075
K4 0.00024 0.00086 0.00001
K5 0.00153 0.00035 0.00195
K6 0.00099 0.00076 0.00235
K7 0.00074 0.00065 0.00149
K8 0.00136 0.00108 0.00210
K9 -0.00004 0.00034 -0.00004
Nb1 -0.00297 0.00289 -0.01308
Nb2 0.00836 0.00754 0.02549
Nb3 -0.00345 0.00222 -0.01335
Ru1 -0.00515 0.00089 -0.00888
Ru2 0.00117 -0.00388 -0.00231
Ru3 -0.00526 0.00113 -0.00908
Ta1 0.00122 -0.00389 -0.00202
Ta2 0.00807 0.00610 0.02371
Ta3 -0.00206 -0.01194 -0.00141

O19 moved by -0.00602 -0.00393 -0.01316; energy -90426.054092
O1 0.00260 0.00043 -0.00303
O2 -0.00083 -0.00200 -0.00146
O3 -0.00047 -0.00090 -0.00071
O4 -0.00494 -0.00033 0.00001
O5 0.00885 -0.00801 -0.00191
O6 0.00833 0.00711 -0.02289
O7 -0.00298 -0.00055 -0.00091
O8 -0.00063 0.00068 -0.00008
O9 -0.02162 0.00308 -0.00657
O10 0.00207 0.00018 -0.00309
O11 -0.00023 0.00126 -0.00080
O12 -0.00023 0.00033 -0.00323
O13 -0.00030 -0.00126 0.00071
O14 0.00842 -0.00975 -0.00238
O15 -0.00023 0.00029 0.00025
O16 -0.00011 0.00013 -0.00274
O17 -0.00094 -0.00224 -0.00251
O18 -0.00114 -0.00009 -0.00371
O19 0.03666 0.02443 0.08586
O20 -0.00732 -0.00949 0.00611
O21 -0.02237 0.00361 -0.00692
O22 -0.00057 -0.00051 -0.00269
O23 -0.00014 0.00202 -0.00125
O24 0.00787 0.00760 -0.02373
O25 -0.00032 -0.00210 0.00076
O26 -0.00616 -0.00986 0.00519
O27 -0.00075 -0.00088 -0.00202
K1 0.00060 0.00024 -0.00066
K2 -0.00102 0.00096 0.00113
K3 0.00031 0.00040 -0.00051
K4 -0.00016 -0.00030 0.00009
K5 -0.00072 -0.00044 -0.00258
K6 -0.00090 -0.00025 -0.00157
K7 -0.00110 -0.00050 -0.00236
K8 -0.00054 -0.00048 -0.00224
K9 -0.00035 -0.00072 0.00003
Nb1 0.00292 -0.00176 0.01259
Nb2 -0.00974 -0.00769 -0.02438
Nb3 0.00342 -0.00223 0.01310
Ru1 0.00567 -0.00227 0.00882
Ru2 -0.00051 0.00336 0.00224
Ru3 0.00565 -0.00127 0.01036
Ta1 -0.00126 0.00441 0.00269
Ta2 -0.00596 -0.00614 -0.02373
Ta3 0.00115 0.01149 0.00070

O20 moved by 0.01500 0.00000 -0.00002; energy -90426.054081
O1 0.00262 -0.00045 -0.00063
O2 0.00142 -0.00405 -0.00064
O3 0.00090 -0.01094 0.00896
O4 0.00263 -0.00034 -0.00122
O5 0.00311 -0.00072 -0.00107
O6 0.00016 0.00044 -0.00207
O7 0.01588 -0.01480 -0.01330
O8 0.00185 -0.00058 -0.00065
O9 0.00317 -0.00099 0.00177
O10 0.00092 -0.00027 0.00051
O11 0.00186 -0.00358 -0.00182
O12 0.00072 0.00029 -0.00294
O13 0.01336 0.01852 -0.00473
O14 0.00162 0.00150 0.00011
O15 0.00269 -0.00013 0.00161
O16 -0.00007 0.00001 0.00016
O17 -0.00014 0.00165 0.00174
O18 -0.00013 0.00007 -0.00102
O19 0.01440 0.02021 -0.00477
O20 -0.09746 0.00040 0.00115
O21 0.00097 -0.00969 0.00830
O22 0.00238 -0.00056 -0.00038
O23 0.00014 -0.00001 0.00161
O24 0.00013 0.00806 0.01206
O25 0.01587 -0.01580 -0.01348
O26 0.00409 0.00388 -0.00021
O27 0.00014 0.00601 0.01106
K1 -0.00088 0.00149 -0.00044
K2 0.00007 0.00024 0.00049
K3 0.00307 0.00030 0.00040
K4 0.00256 0.00031 -0.00006
K5 0.00077 -0.00100 -0.00051
K6 0.00015 -0.00073 -0.00026
K7 0.00239 0.00026 0.00006
K8 0.00132 0.00046 -0.00058
K9 -0.00007 -0.00003 0.00060
Nb1 -0.00273 0.00399 -0.00411
Nb2 -0.01357 -0.00194 0.00468
Nb3 -0.00503 -0.00005 -0.01121
Ru1 -0.01030 0.00071 0.00528
Ru2 -0.00869 -0.00180 0.00369
Ru3 -0.00197 0.00186 -0.00246
Ta1 -0.01260 0.00214 0.00697
Ta2 0.02757 -0.00490 -0.00177
Ta3 0.02468 0.00055 -0.00086

O20 moved by -0.01500 0.00000 0.00002; energy -90426.054097
O1 -0.00336 0.00055 0.00121
O2 -0.00190 0.00537 0.00239
O3 -0.00042 0.01032 -0.00713
O4 -0.00342 0.00053 0.00066
O5 -0.00315 -0.00013 0.00075
O6 -0.00030 -0.00006 0.00058
O7 -0.01406 0.01461 0.01327
O8 -0.00227 0.00013 0.00092
O9 -0.00337 0.00049 -0.00246
O10 -0.00286 -0.00037 0.00053
O11 -0.00154 0.00469 0.00102
O12 0.00049 0.00016 0.00298
O13 -0.01277 -0.01819 0.00506
O14 -0.00185 -0.00425 -0.00028
O15 -0.00338 0.00096 -0.00196
O16 0.00129 0.00004 -0.00068
O17 -0.00036 -0.00045 -0.00186
O18 -0.00054 -0.00062 0.00026
O19 -0.01560 -0.02067 0.00572
O20 0.09644 0.00190 -0.00112
O21 -0.00006 0.00976 -0.00645
O22 -0.00223 -0.00086 0.00008
O23 -0.00023 -0.00190 -0.00207
O24 -0.00108 -0.00690 -0.01376
O25 -0.01461 0.01485 0.01343
O26 -0.00373 -0.00266 -0.00099
O27 0.00026 -0.00700 -0.01115
K1 0.00076 -0.00126 0.00041
K2 -0.00033 0.00010 -0.00042
K3 -0.00431 0.00042 -0.00040
K4 -0.00249 0.00024 0.00023
K5 0.00004 0.00085 -0.00010
K6 -0.00026 0.00085 0.00055
K7 -0.00253 0.00028 -0.00048
K8 0.00003 0.00016 0.00060
K9 -0.00030 -0.00036 -0.00062
Nb1 0.00273 -0.00286 0.00357
Nb2 0.01314 0.00158 -0.00395
Nb3 0.00501 0.00001 0.01103
Ru1 0.01115 -0.00211 -0.00543
Ru2 0.00939 0.00152 -0.00378
Ru3 0.00208 -0.00195 0.00375
Ta1 0.01250 -0.00153 -0.00624
Ta2 -0.02649 0.00355 0.00195
Ta3 -0.02550 0.00020 0.00038

O20 moved by 0.00599 0.01375 -0.00001; energy -90426.052339
O1 -0.00227 0.00141 -0.00018
O2 -0.00275 0.01141 0.00168
O3 -0.02214 0.02553 -0.03623
O4 -0.00299 0.00174 0.00010
O5 0.00079 -0.00172 -0.00065
O6 -0.00044 0.00362 -0.00448
O7 -0.03311 0.00316 0.01842
O8 0.00068 0.00268 0.00046
O9 -0.00071 0.00194 -0.00270
O10 -0.00211 -0.00179 0.00462
O11 -0.00253 0.00992 0.00012
O12 0.00094 -0.00075 0.00464
O13 0.05494 0.03082 -0.02164
O14 0.00312 0.07580 0.01580
O15 -0.00151 0.00217 -0.00303
O16 0.00534 0.00214 -0.00531
O17 0.00090 -0.00408 0.00210
O18 -0.00198 0.00217 -0.00606
O19 0.05268 0.03247 -0.01939
O20 -0.03991 -0.34395 -0.05807
O21 -0.02192 0.02364 -0.03576
O22 -0.00284 -0.00244 0.00429
O23 0.00059 -0.00547 0.00117
O24 0.02090 0.00708 0.04857
O25 -0.03284 0.00424 0.01842
O26 0.00327 0.08137 0.01543
O27 0.02214 0.00466 0.05096
K1 0.00353 -0.00277 0.00026
K2 0.00077 -0.00072 -0.00175
K3 0.00082 0.00592 0.00099
K4 0.00039 0.00569 0.00115
K5 -0.00226 -0.00355 0.00030
K6 -0.00258 -0.00364 0.00107
K7 0.00082 0.00589 -0.00007
K8 0.00144 0.00613 0.00067
K9 0.00097 -0.00111 -0.00228
Nb1 0.01107 -0.01012 0.02316
Nb2 -0.02520 -0.02865 0.01010
Nb3 -0.02161 0.01839 -0.04764
Ru1 0.01587 -0.00099 -0.00932
Ru2 -0.02235 -0.02509 0.01094
Ru3 0.00972 -0.00654 0.02152
Ta1 0.01731 0.00036 -0.01025
Ta2 0.01126 0.04489 0.00605
Ta3 0.00374 0.02812 0.00183

O20 moved by -0.00599 -0.01375 0.00001; energy -90426.052314
O1 0.00142 -0.00127 0.00080
O2 0.00228 -0.01017 0.00009
O3 0.02300 -0.02607 0.03854
O4 0.00233 -0.00161 -0.00070
O5 -0.00080 0.00062 0.00031
O6 0.00025 -0.00328 0.00291
O7 0.03498 -0.00407 -0.01871
O8 -0.00115 -0.00274 -0.00014
O9 0.00058 -0.00255 0.00211
O10 0.00014 0.00117 -0.00357
O11 0.00283 -0.00868 -0.00093
O12 0.00028 0.00120 -0.00458
O13 -0.05524 -0.03054 0.02234
O14 -0.00327 -0.07675 -0.01560
O15 0.00075 -0.00123 0.00257
O16 -0.00410 -0.00209 0.00479
O17 -0.00139 0.00528 -0.00219
O18 0.00134 -0.00267 0.00534
O19 -0.05307 -0.03290 0.02004
O20 0.03890 0.34628 0.05791
O21 0.02246 -0.02363 0.03714
O22 0.00300 0.00100 -0.00459
O23 -0.00070 0.00359 -0.00166
O24 -0.02154 -0.00624 -0.04972
O25 0.03408 -0.00442 -0.01823
O26 -0.00300 -0.08206 -0.01700
O27 -0.02198 -0.00534 -0.05153
K1 -0.00364 0.00300 -0.00030
K2 -0.00102 0.00108 0.00179
K3 -0.00163 -0.00524 -0.00084
K4 -0.00042 -0.00521 -0.00078
K5 0.00309 0.00338 -0.00087
K6 0.00245 0.00377 -0.00083
K7 -0.00088 -0.00528 -0.00055
K8 -0.00035 -0.00548 -0.00073
K9 -0.00136 0.00070 0.00228
Nb1 -0.01100 0.01126 -0.02373
Nb2 0.02454 0.02898 -0.00921
Nb3 0.02158 -0.01844 0.04742
Ru1 -0.01521 -0.00047 0.00918
Ru2 0.02332 0.02415 -0.01121
Ru3 -0.00969 0.00641 -0.02019
Ta1 -0.01722 0.00018 0.01096
Ta2 -0.01113 -0.03169 -0.00234
Ta3 -0.00382 -0.04193 -0.00578

O20 moved by 0.00602 0.00393 0.01316; energy -90426.053657
O1 -0.00001 0.00050 0.00023
O2 -0.00157 0.00384 0.00304
O3 -0.00268 -0.00716 -0.00705
O4 -0.00090 0.00059 0.00017
O5 0.00026 -0.00113 -0.00063
O6 0.00045 0.00080 -0.00015
O7 -0.02177 0.00610 0.00852
O8 0.00004 0.00080 -0.00018
O9 -0.00078 0.00090 -0.00306
O10 -0.00134 -0.00067 0.00461
O11 -0.00117 0.00286 0.00163
O12 0.00062 -0.00012 0.00440
O13 0.02218 0.01168 -0.01324
O14 0.00143 0.03578 0.00822
O15 -0.00112 0.00126 -0.00273
O16 0.00068 -0.00030 0.00020
O17 0.00175 0.00089 0.00457
O18 -0.00021 0.00010 -0.00039
O19 0.02017 0.01174 -0.01252
O20 -0.03879 -0.15372 -0.11257
O21 -0.00164 -0.00768 -0.00518
O22 -0.00144 -0.00123 0.00407
O23 0.00173 -0.00078 0.00403
O24 0.02012 0.01944 0.04480
O25 -0.02108 0.00632 0.00794
O26 0.00222 0.03873 0.00952
O27 0.02019 0.01545 0.04489
K1 0.00121 -0.00086 0.00113
K2 0.00052 -0.00072 -0.00149
K3 0.00132 0.00259 0.00292
K4 0.00076 0.00255 0.00241
K5 -0.00094 -0.00163 0.00007
K6 -0.00122 -0.00158 0.00059
K7 0.00082 0.00260 0.00186
K8 0.00079 0.00274 0.00237
K9 0.00059 -0.00100 -0.00180
Nb1 0.00113 -0.00131 -0.00118
Nb2 -0.01083 -0.01310 0.00575
Nb3 -0.02158 0.00908 -0.04682
Ru1 0.01082 -0.00033 -0.00622
Ru2 -0.00941 -0.01172 0.00619
Ru3 0.00092 -0.00098 -0.00072
Ta1 0.01115 0.00077 -0.00655
Ta2 0.01038 0.01582 0.02488
Ta3 0.00622 0.01208 0.02349

O20 moved by -0.00602 -0.00393 -0.01316; energy -90426.053655
O1 -0.00073 -0.00038 0.00033
O2 0.00111 -0.00259 -0.00131
O3 0.00319 0.00663 0.00882
O4 0.00010 -0.00043 -0.00071
O5 -0.00029 0.00026 0.00033
O6 -0.00058 -0.00044 -0.00132
O7 0.02373 -0.00667 -0.00889
O8 -0.00048 -0.00118 0.00043
O9 0.00059 -0.00143 0.00237
O10 -0.00072 0.00004 -0.00351
O11 0.00147 -0.00168 -0.00240
O12 0.00059 0.00057 -0.00436
O13 -0.02140 -0.01091 0.01357
O14 -0.00160 -0.03803 -0.00822
O15 0.00042 -0.00040 0.00238
O16 0.00054 0.00035 -0.00072
O17 -0.00223 0.00055 -0.00459
O18 -0.00047 -0.00062 -0.00040
O19 -0.02158 -0.01269 0.01346
O20 0.03772 0.15592 0.11254
O21 0.00251 0.00772 0.00709
O22 0.00172 -0.00020 -0.00444
O23 -0.00182 -0.00134 -0.00459
O24 -0.02055 -0.01771 -0.04553
O25 0.02223 -0.00689 -0.00768
O26 -0.00192 -0.03802 -0.01094
O27 -0.02023 -0.01695 -0.04588
K1 -0.00132 0.00109 -0.00116
K2 -0.00076 0.00105 0.00155
K3 -0.00220 -0.00191 -0.00278
K4 -0.00080 -0.00204 -0.00200
K5 0.00175 0.00149 -0.00069
K6 0.00110 0.00170 -0.00029
K7 -0.00086 -0.00202 -0.00253
K8 0.00030 -0.00208 -0.00244
K9 -0.00098 0.00062 0.00179
Nb1 -0.00114 0.00259 0.00072
Nb2 0.01053 0.01296 -0.00510
Nb3 0.02154 -0.00916 0.04663
Ru1 -0.01013 -0.00107 0.00618
Ru2 0.01005 0.01124 -0.00619
Ru3 -0.00081 0.00074 0.00196
Ta1 -0.01107 -0.00021 0.00716
Ta2 -0.00978 -0.01352 -0.02472
Ta3 -0.00673 -0.01496 -0.02393

O21 moved by 0.01500 0.00000 -0.00002; energy -90426.053718
O1 0.00059 0.00027 0.00030
O2 -0.00002 0.00102 0.00058
O3 0.00211 -0.00286 0.00328
O4 0.03924 -0.00080 0.00430
O5 0.00289 -0.00310 -0.00162
O6 0.00414 0.00050 -0.00298
O7 -0.00994 0.00035 -0.00173
O8 0.00006 -0.00150 0.00033
O9 0.00414 -0.00030 -0.00127
O10 -0.00329 -0.00032 0.00268
O11 -0.00001 -0.01654 0.00314
O12 0.00288 -0.00254 0.00295
O13 -0.00348 0.00010 0.00295
O14 0.00068 0.02361 0.01485
O15 0.00001 0.00015 0.00247
O16 -0.00780 0.00179 -0.00710
O17 -0.00050 0.01754 0.01095
O18 0.00911 -0.00635 0.03089
O19 0.04835 -0.00103 0.00428
O20 -0.00012 -0.02317 0.00465
O21 -0.14705 0.02218 -0.09087
O22 0.00066 -0.00081 0.00033
O23 0.00022 -0.00230 -0.00002
O24 0.01841 -0.00575 0.03322
O25 0.00421 -0.00226 -0.00121
O26 0.00319 -0.00123 -0.00197
O27 -0.00039 -0.00032 -0.00060
K1 0.00412 -0.00216 -0.00019
K2 -0.00057 -0.00106 -0.00135
K3 0.00413 0.00182 0.00078
K4 0.00135 0.00140 -0.00124
K5 0.00428 0.00025 0.00099
K6 -0.00057 -0.00130 -0.00137
K7 0.00268 -0.00037 0.00143
K8 -0.00120 0.00193 -0.00043
K9 -0.00151 0.00108 -0.00015
Nb1 0.00002 0.00210 -0.00095
Nb2 -0.04219 -0.00277 0.02061
Nb3 -0.00299 -0.00865 -0.01292
Ru1 0.00124 0.00145 -0.00252
Ru2 -0.00312 -0.00823 -0.01761
Ru3 0.04670 -0.00415 0.00813
Ta1 -0.00196 0.01255 0.00044
Ta2 0.02157 -0.00351 -0.00738
Ta3 -0.00028 0.01329 0.00092

O21 moved by -0.01500 0.00000 0.00002; energy -90426.053706
O1 -0.00134 -0.00015 0.00026
O2 -0.00044 0.00021 0.00115
O3 -0.00152 0.00224 -0.00137
O4 -0.04107 0.00102 -0.00515
O5 -0.00290 0.00213 0.00129
O6 -0.00442 -0.00010 0.00135
O7 0.01222 -0.00073 0.00106
O8 -0.00050 0.00121 -0.00006
O9 -0.00419 -0.00027 0.00079
O10 0.00133 -0.00030 -0.00164
O11 0.00043 0.01773 -0.00386
O12 -0.00167 0.00299 -0.00295
O13 0.00422 0.00058 -0.00269
O14 -0.00101 -0.02578 -0.01497
O15 -0.00072 0.00072 -0.00290
O16 0.00897 -0.00176 0.00665
O17 0.00009 -0.01637 -0.01101
O18 -0.00982 0.00587 -0.03193
O19 -0.04897 0.00011 -0.00298
O20 -0.00115 0.02554 -0.00473
O21 0.14775 -0.02218 0.09277
O22 -0.00046 -0.00063 -0.00064
O23 -0.00030 0.00039 -0.00045
O24 -0.01904 0.00687 -0.03477
O25 -0.00305 0.00161 0.00134
O26 -0.00282 0.00190 0.00067
O27 0.00068 -0.00063 0.00042
K1 -0.00447 0.00267 0.00032
K2 0.00032 0.00142 0.00143
K3 -0.00489 -0.00146 -0.00051
K4 -0.00128 -0.00085 0.00134
K5 -0.00324 -0.00011 -0.00164
K6 0.00046 0.00144 0.00164
K7 -0.00263 0.00068 -0.00195
K8 0.00202 -0.00127 0.00026
K9 0.00112 -0.00148 0.00015
Nb1 0.00004 -0.00094 0.00046
Nb2 0.04189 0.00274 -0.02001
Nb3 0.00298 0.00855 0.01278
Ru1 -0.00071 -0.00286 0.00236
Ru2 0.00375 0.00772 0.01759
Ru3 -0.04715 0.00451 -0.00908
Ta1 0.00192 -0.01192 0.00031
Ta2 -0.01980 0.00285 0.01054
Ta3 -0.00063 -0.01389 -0.00164

O21 moved by 0.00599 0.01375 -0.00001; energy -90426.054058
O1 -0.00091 0.00050 0.00074
O2 -0.00019 -0.00005 0.00084
O3 -0.00114 0.00206 -0.00222
O4 0.00938 -0.00421 0.00368
O5 0.00065 0.00043 -0.00022
O6 0.00172 -0.00060 -0.00029
O7 0.00506 -0.00112 -0.01086
O8 0.00013 0.00222 0.00006
O9 0.00158 -0.00093 0.00003
O10 0.00099 0.00175 -0.00027
O11 -0.00918 0.01548 -0.01218
O12 -0.00072 0.00241 -0.00285
O13 0.00240 0.00236 -0.00057
O14 0.00511 0.01011 0.01658
O15 -0.00040 0.00236 -0.00009
O16 0.00277 -0.00108 -0.01051
O17 0.00542 0.00835 0.01685
O18 -0.00177 -0.00562 0.00203
O19 0.00983 -0.00496 0.00362
O20 -0.00925 0.01899 -0.01023
O21 -0.03814 -0.09388 0.00351
O22 -0.00036 -0.00028 0.00034
O23 0.00027 0.00114 -0.00052
O24 0.00144 0.00183 0.00164
O25 -0.00145 0.00094 0.00073
O26 0.00081 0.00195 -0.00056
O27 0.00051 0.00210 0.00005
K1 0.00021 0.00262 0.00049
K2 -0.00043 0.00058 -0.00058
K3 0.00119 0.00322 -0.00040
K4 -0.00017 -0.00039 0.00134
K5 0.00354 0.00425 -0.00062
K6 -0.00033 0.00045 -0.00049
K7 0.00035 0.00270 -0.00006
K8 0.00088 0.00024 -0.00001
K9 0.00020 -0.00029 0.00001
Nb1 -0.00262 0.00035 0.00257
Nb2 -0.00970 0.00069 0.00274
Nb3 -0.00128 -0.00946 -0.00280
Ru1 -0.00273 -0.00178 0.00264
Ru2 -0.00023 -0.00904 -0.00263
Ru3 0.01679 0.04254 -0.00006
Ta1 0.00112 -0.01021 0.00054
Ta2 0.00838 0.02385 -0.00155
Ta3 0.00025 -0.01256 -0.00046

O21 moved by -0.00599 -0.01375 0.00001; energy -90426.054053
O1 0.00019 -0.00038 -0.00016
O2 -0.00028 0.00130 0.00089
O3 0.00173 -0.00268 0.00414
O4 -0.01022 0.00444 -0.00423
O5 -0.00068 -0.00131 -0.00009
O6 -0.00186 0.00096 -0.00121
O7 -0.00293 0.00070 0.01049
O8 -0.00058 -0.00259 0.00021
O9 -0.00177 0.00041 -0.00068
O10 -0.00295 -0.00236 0.00128
O11 0.00924 -0.01400 0.01115
O12 0.00191 -0.00194 0.00283
O13 -0.00168 -0.00169 0.00086
O14 -0.00528 -0.01235 -0.01647
O15 -0.00031 -0.00153 -0.00023
O16 -0.00153 0.00107 0.00994
O17 -0.00602 -0.00735 -0.01737
O18 0.00112 0.00506 -0.00277
O19 -0.01141 0.00405 -0.00254
O20 0.00823 -0.01661 0.01037
O21 0.03881 0.09389 -0.00191
O22 0.00056 -0.00115 -0.00069
O23 -0.00035 -0.00305 0.00001
O24 -0.00241 -0.00064 -0.00358
O25 0.00259 -0.00159 -0.00058
O26 -0.00043 -0.00136 -0.00076
O27 -0.00019 -0.00304 -0.00022
K1 -0.00037 -0.00237 -0.00052
K2 0.00017 -0.00024 0.00065
K3 -0.00218 -0.00306 0.00074
K4 0.00024 0.00095 -0.00123
K5 -0.00223 -0.00383 -0.00013
K6 0.00023 -0.00031 0.00076
K7 -0.00047 -0.00218 -0.00033
K8 -0.00006 0.00041 -0.00016
K9 -0.00059 -0.00009 -0.00001
Nb1 0.00256 0.00082 -0.00310
Nb2 0.00945 -0.00073 -0.00210
Nb3 0.00130 0.00949 0.00286
Ru1 0.00345 0.00036 -0.00270
Ru2 0.00087 0.00864 0.00243
Ru3 -0.01608 -0.04290 0.00253
Ta1 -0.00112 0.01067 0.00014
Ta2 -0.00748 -0.02390 0.00178
Ta3 -0.00118 0.01201 -0.00032

O21 moved by 0.00602 0.00393 0.01316; energy -90426.052680
O1 -0.00045 0.00107 0.00273
O2 -0.00205 0.00634 0.00411
O3 0.00197 -0.00436 0.01053
O4 0.04024 0.00056 -0.00820
O5 0.00252 -0.00436 -0.00283
O6 0.00081 0.00125 -0.00692
O7 -0.03548 -0.00972 0.03604
O8 -0.00049 -0.00436 0.00119
O9 0.00045 0.00036 -0.00541
O10 -0.00364 -0.00094 0.00421
O11 0.00230 -0.02667 -0.00241
O12 0.00370 -0.00456 0.01071
O13 -0.00423 -0.00044 0.00437
O14 0.01068 0.05429 0.03511
O15 0.00203 -0.00021 0.00451
O16 -0.02401 -0.00638 0.02484
O17 0.00841 0.03891 0.02738
O18 0.03023 -0.01422 0.05867
O19 0.05328 -0.00008 -0.00733
O20 0.00345 -0.03846 0.00030
O21 -0.13394 0.01712 -0.26952
O22 -0.00349 -0.00055 0.00394
O23 -0.00056 -0.00516 0.00101
O24 0.03625 -0.01213 0.07082
O25 0.00508 -0.00228 -0.00193
O26 0.00280 -0.00195 -0.00322
O27 -0.00035 -0.00017 -0.00093
K1 0.00241 -0.00132 0.00415
K2 -0.00126 -0.00234 -0.00321
K3 0.00406 0.00265 0.00409
K4 0.00130 0.00409 -0.00286
K5 0.00242 -0.00120 0.00456
K6 -0.00114 -0.00266 -0.00317
K7 0.00007 0.00154 0.00570
K8 -0.00164 0.00263 -0.00035
K9 -0.00188 0.00166 -0.00006
Nb1 0.01830 0.00204 -0.01286
Nb2 -0.04394 -0.00386 0.03180
Nb3 -0.00696 -0.01922 -0.02828
Ru1 0.02141 0.00314 -0.01444
Ru2 -0.01190 -0.01790 -0.03530
Ru3 0.02030 0.00629 0.04842
Ta1 -0.00371 0.02021 -0.00090
Ta2 0.00732 0.00001 0.00912
Ta3 -0.00068 0.02132 0.00179

O21 moved by -0.00602 -0.00393 -0.01316; energy -90426.052649
O1 -0.00047 -0.00098 -0.00212
O2 0.00158 -0.00502 -0.00234
O3 -0.00139 0.00373 -0.00869
O4 -0.04125 -0.00040 0.00798
O5 -0.00254 0.00348 0.00252
O6 -0.00100 -0.00089 0.00545
O7 0.03697 0.00916 -0.03626
O8 0.00004 0.00429 -0.00091
O9 -0.00062 -0.00086 0.00467
O10 0.00163 0.00029 -0.00308
O11 -0.00178 0.02772 0.00206
O12 -0.00247 0.00501 -0.01056
O13 0.00514 0.00116 -0.00429
O14 -0.01078 -0.05557 -0.03473
O15 -0.00288 0.00117 -0.00521
O16 0.02558 0.00650 -0.02533
O17 -0.00904 -0.03832 -0.02788
O18 -0.03139 0.01400 -0.06036
O19 -0.05430 -0.00078 0.00797
O20 -0.00482 0.04084 -0.00084
O21 0.13507 -0.01741 0.27181
O22 0.00368 -0.00087 -0.00421
O23 0.00046 0.00318 -0.00145
O24 -0.03642 0.01308 -0.07119
O25 -0.00393 0.00162 0.00206
O26 -0.00241 0.00255 0.00188
O27 0.00069 -0.00082 0.00089
K1 -0.00271 0.00175 -0.00400
K2 0.00103 0.00269 0.00324
K3 -0.00483 -0.00226 -0.00376
K4 -0.00124 -0.00353 0.00295
K5 -0.00139 0.00128 -0.00519
K6 0.00100 0.00279 0.00345
K7 0.00001 -0.00122 -0.00624
K8 0.00247 -0.00197 0.00021
K9 0.00149 -0.00206 0.00001
Nb1 -0.01818 -0.00084 0.01220
Nb2 0.04353 0.00378 -0.03104
Nb3 0.00683 0.01936 0.02776
Ru1 -0.02061 -0.00474 0.01424
Ru2 0.01282 0.01688 0.03571
Ru3 -0.02625 -0.00337 -0.05896
Ta1 0.00374 -0.01953 0.00164
Ta2 -0.00071 -0.00291 0.00233
Ta3 -0.00036 -0.02196 -0.00239

O22 moved by 0.01500 0.00000 -0.00002; energy -90426.052712
O1 -0.00634 0.00313 0.00375
O2 0.00962 0.04172 0.00330
O3 -0.00200 0.00377 -0.00099
O4 0.00935 -0.00106 -0.00797
O5 0.00220 -0.00395 -0.00176
O6 -0.00249 0.00426 -0.00348
O7 0.05851 0.00584 -0.02780
O8 0.00897 -0.03350 -0.01329
O9 -0.01059 0.00651 -0.03074
O10 0.07033 0.00847 -0.03048
O11 0.00278 -0.00467 -0.00151
O12 0.03972 -0.00768 0.03189
O13 0.00931 -0.00014 -0.00708
O14 0.00233 -0.00731 -0.00075
O15 -0.00047 0.00011 -0.00473
O16 -0.00356 0.00274 0.00197
O17 0.01351 -0.04924 -0.01943
O18 0.00418 -0.00430 0.00559
O19 0.00090 -0.00071 0.00064
O20 0.00177 -0.00312 -0.00166
O21 0.00094 -0.00070 -0.00331
O22 -0.28064 -0.01961 0.09157
O23 0.01235 0.05331 0.00347
O24 0.05044 -0.00971 0.04152
O25 -0.00092 -0.00042 0.00134
O26 -0.00064 0.00630 -0.00196
O27 -0.01054 0.00918 -0.04148
K1 -0.00017 -0.00194 0.00236
K2 -0.00520 0.00087 -0.00188
K3 -0.00151 0.00257 0.00534
K4 -0.00469 0.00080 -0.00156
K5 -0.00017 -0.00226 0.00204
K6 0.00481 0.00119 -0.00241
K7 0.00627 0.00219 0.00003
K8 0.00601 0.00037 -0.00196
K9 0.00554 -0.00213 -0.00102
Nb1 0.01026 -0.05412 -0.01414
Nb2 0.00531 -0.00627 0.02186
Nb3 0.00805 -0.00202 0.00606
Ru1 0.06025 0.00340 -0.00992
Ru2 -0.00194 0.02116 0.00348
Ru3 -0.00428 0.02732 0.00702
Ta1 -0.03504 0.00688 -0.01115
Ta2 -0.04078 0.00908 -0.01319
Ta3 0.00825 -0.00633 0.02241

O22 moved by -0.01500 0.00000 0.00002; energy -90426.052711
O1 0.00554 -0.00295 -0.00313
O2 -0.01025 -0.03979 -0.00141
O3 0.00257 -0.00439 0.00288
O4 -0.01020 0.00125 0.00742
O5 -0.00227 0.00314 0.00150
O6 0.00233 -0.00387 0.00197
O7 -0.05550 -0.00617 0.02696
O8 -0.00958 0.03267 0.01347
O9 0.00990 -0.00704 0.03013
O10 -0.07352 -0.00924 0.03202
O11 -0.00253 0.00578 0.00072
O12 -0.03791 0.00798 -0.03120
O13 -0.00847 0.00079 0.00727
O14 -0.00249 0.00523 0.00073
O15 -0.00023 0.00076 0.00444
O16 0.00479 -0.00271 -0.00251
O17 -0.01376 0.05094 0.01940
O18 -0.00483 0.00375 -0.00632
O19 -0.00210 -0.00016 0.00031
O20 -0.00283 0.00527 0.00155
O21 -0.00016 0.00079 0.00495
O22 0.28059 0.01782 -0.09163
O23 -0.01216 -0.05545 -0.00403
O24 -0.05185 0.01100 -0.04385
O25 0.00192 -0.00023 -0.00113
O26 0.00101 -0.00568 0.00063
O27 0.01139 -0.01011 0.04107
K1 0.00008 0.00215 -0.00238
K2 0.00493 -0.00057 0.00192
K3 0.00098 -0.00189 -0.00508
K4 0.00475 -0.00020 0.00167
K5 0.00095 0.00211 -0.00265
K6 -0.00503 -0.00078 0.00255
K7 -0.00630 -0.00144 -0.00013
K8 -0.00528 0.00010 0.00154
K9 -0.00578 0.00144 0.00116
Nb1 -0.01025 0.05499 0.01351
Nb2 -0.00562 0.00614 -0.02118
Nb3 -0.01930 0.00087 -0.00028
Ru1 -0.04812 -0.00359 0.00378
Ru2 0.00264 -0.02171 -0.00368
Ru3 0.00444 -0.02744 -0.00565
Ta1 0.03526 -0.00628 0.01145
Ta2 0.04139 -0.00921 0.01414
Ta3 -0.00916 0.00591 -0.02290

O22 moved by 0.00599 0.01375 -0.00001; energy -90426.053714
O1 -0.00182 0.00422 0.00178
O2 0.02061 0.03529 -0.00190
O3 -0.00023 0.00329 -0.00023
O4 0.00258 0.00125 -0.00377
O5 0.00101 -0.00327 -0.00076
O6 -0.00105 0.00389 -0.00296
O7 0.02899 -0.00316 -0.01378
O8 -0.00863 -0.00634 0.00317
O9 -0.00296 0.00087 -0.02014
O10 0.03291 0.00455 -0.01433
O11 0.00103 0.00052 -0.00069
O12 0.01514 -0.00640 0.01432
O13 0.00346 0.00150 -0.00349
O14 0.00056 -0.00205 -0.00018
O15 -0.00043 0.00079 -0.00175
O16 0.00166 0.00453 -0.00004
O17 -0.00707 -0.01044 0.00123
O18 0.00003 -0.00028 0.00068
O19 0.00008 -0.00104 0.00044
O20 0.00049 -0.00230 -0.00072
O21 0.00053 0.00021 -0.00070
O22 -0.12916 -0.10331 0.04374
O23 0.02072 0.04381 -0.00095
O24 0.01961 -0.00760 0.01797
O25 -0.00030 -0.00060 0.00071
O26 -0.00012 0.00488 -0.00211
O27 -0.00282 0.00159 -0.02585
K1 -0.00034 -0.00136 0.00158
K2 -0.00240 0.00046 -0.00096
K3 -0.00069 0.00206 0.00188
K4 -0.00215 0.00056 -0.00081
K5 -0.00014 -0.00161 0.00133
K6 0.00134 0.00379 -0.00168
K7 0.00312 0.00406 0.00110
K8 0.00363 0.00340 0.00029
K9 0.00207 0.00225 -0.00147
Nb1 0.00088 -0.04653 -0.00916
Nb2 0.00377 -0.00378 0.01334
Nb3 0.00215 0.02298 0.00147
Ru1 0.02445 0.03947 -0.00444
Ru2 0.00054 0.00238 0.00135
Ru3 -0.00171 0.00255 0.00332
Ta1 -0.01582 0.00374 -0.00477
Ta2 -0.01812 0.00515 -0.00527
Ta3 0.00460 -0.00398 0.01319

O22 moved by -0.00599 -0.01375 0.00001; energy -90426.053733
O1 0.00119 -0.00403 -0.00124
O2 -0.02038 -0.03306 0.00351
O3 0.00078 -0.00390 0.00208
O4 -0.00331 -0.00111 0.00320
O5 -0.00101 0.00234 0.00043
O6 0.00093 -0.00352 0.00153
O7 -0.02677 0.00266 0.01340
O8 0.00816 0.00600 -0.00289
O9 0.00266 -0.00147 0.01943
O10 -0.03497 -0.00533 0.01539
O11 -0.00074 0.00061 -0.00010
O12 -0.01398 0.00677 -0.01421
O13 -0.00268 -0.00083 0.00370
O14 -0.00076 -0.00012 0.00015
O15 -0.00027 0.00008 0.00136
O16 -0.00067 -0.00453 -0.00037
O17 0.00679 0.01117 -0.00156
O18 -0.00066 -0.00028 -0.00139
O19 -0.00147 0.00017 0.00062
O20 -0.00163 0.00462 0.00070
O21 0.00026 -0.00014 0.00247
O22 0.12917 0.10192 -0.04396
O23 -0.02130 -0.04627 0.00062
O24 -0.02028 0.00881 -0.01958
O25 0.00147 -0.00005 -0.00060
O26 0.00049 -0.00428 0.00077
O27 0.00320 -0.00243 0.02558
K1 0.00023 0.00160 -0.00159
K2 0.00210 -0.00010 0.00101
K3 0.00015 -0.00140 -0.00162
K4 0.00222 -0.00001 0.00090
K5 0.00096 0.00145 -0.00193
K6 -0.00155 -0.00335 0.00175
K7 -0.00311 -0.00333 -0.00116
K8 -0.00294 -0.00294 -0.00077
K9 -0.00233 -0.00292 0.00163
Nb1 -0.00083 0.04748 0.00850
Nb2 -0.00417 0.00375 -0.01266
Nb3 -0.00455 -0.02261 -0.00035
Ru1 -0.02182 -0.04124 0.00332
Ru2 0.00008 -0.00289 -0.00144
Ru3 0.00195 -0.00240 -0.00203
Ta1 0.01573 -0.00318 0.00552
Ta2 0.01911 -0.00519 0.00565
Ta3 -0.00547 0.00347 -0.01375

O22 moved by 0.00602 0.00393 0.01316; energy -90426.054052
O1 0.00003 0.00135 -0.00030
O2 0.00600 0.00828 -0.00451
O3 0.00113 -0.00005 0.00265
O4 -0.00302 -0.00026 0.00265
O5 0.00063 0.00150 0.00204
O6 0.00044 0.00072 0.00011
O7 0.00217 -0.00192 -0.00525
O8 -0.00807 0.00539 0.00207
O9 -0.00857 -0.00568 0.01700
O10 0.00179 0.00002 0.00116
O11 0.00056 0.00002 -0.00016
O12 0.01894 -0.00191 0.00266
O13 -0.00230 -0.00020 0.00313
O14 0.00026 -0.00196 0.00028
O15 -0.00008 0.00062 0.00183
O16 0.00179 0.00162 -0.00120
O17 -0.00881 0.00833 0.00175
O18 -0.00053 -0.00011 -0.00105
O19 0.00002 -0.00066 0.00304
O20 0.00018 0.00331 0.00239
O21 0.00103 0.00018 0.00305
O22 -0.03713 -0.02847 -0.09022
O23 0.00563 0.00882 -0.00537
O24 0.02015 -0.00244 0.00409
O25 0.00159 -0.00040 0.00262
O26 0.00031 -0.00218 0.00031
O27 -0.00821 -0.00688 0.02040
K1 0.00008 0.00043 -0.00009
K2 -0.00075 0.00013 0.00061
K3 0.00064 -0.00027 -0.00088
K4 -0.00062 0.00016 0.00060
K5 0.00063 0.00037 -0.00038
K6 0.00113 0.00029 0.00217
K7 0.00124 0.00229 0.00380
K8 0.00256 0.00263 0.00396
K9 0.00082 -0.00025 0.00232
Nb1 -0.00178 -0.00936 -0.00038
Nb2 -0.00234 0.00238 -0.01014
Nb3 0.00928 0.00569 0.02607
Ru1 0.01516 0.01005 0.03856
Ru2 0.00179 -0.00246 -0.00082
Ru3 0.00095 -0.00385 -0.00048
Ta1 -0.00519 0.00118 -0.00811
Ta2 -0.00608 0.00132 -0.00942
Ta3 -0.00347 0.00220 -0.01258

O22 moved by -0.00602 -0.00393 -0.01316; energy -90426.054061
O1 -0.00078 -0.00124 0.00089
O2 -0.00647 -0.00694 0.00618
O3 -0.00056 -0.00059 -0.00072
O4 0.00230 0.00042 -0.00326
O5 -0.00061 -0.00243 -0.00238
O6 -0.00059 -0.00032 -0.00165
O7 -0.00023 0.00144 0.00501
O8 0.00768 -0.00581 -0.00177
O9 0.00857 0.00532 -0.01808
O10 -0.00343 -0.00062 -0.00025
O11 -0.00024 0.00110 -0.00064
O12 -0.01725 0.00226 -0.00251
O13 0.00302 0.00087 -0.00288
O14 -0.00048 -0.00017 -0.00030
O15 -0.00059 0.00023 -0.00222
O16 -0.00059 -0.00155 0.00068
O17 0.00832 -0.00734 -0.00196
O18 -0.00012 -0.00044 0.00030
O19 -0.00148 -0.00018 -0.00193
O20 -0.00134 -0.00099 -0.00239
O21 -0.00023 -0.00010 -0.00124
O22 0.03756 0.02708 0.08983
O23 -0.00566 -0.01053 0.00497
O24 -0.02112 0.00358 -0.00556
O25 -0.00045 -0.00029 -0.00251
O26 0.00006 0.00281 -0.00164
O27 0.00826 0.00588 -0.02059
K1 -0.00021 -0.00019 0.00005
K2 0.00047 0.00022 -0.00054
K3 -0.00118 0.00094 0.00113
K4 0.00068 0.00039 -0.00050
K5 0.00018 -0.00054 -0.00022
K6 -0.00122 -0.00012 -0.00192
K7 -0.00114 -0.00134 -0.00362
K8 -0.00198 -0.00243 -0.00474
K9 -0.00118 -0.00018 -0.00233
Nb1 0.00177 0.01037 -0.00023
Nb2 0.00202 -0.00250 0.01099
Nb3 -0.00894 -0.00566 -0.02640
Ru1 -0.01564 -0.01155 -0.03802
Ru2 -0.00111 0.00196 0.00073
Ru3 -0.00084 0.00383 0.00183
Ta1 0.00487 -0.00054 0.00878
Ta2 0.00724 -0.00143 0.00969
Ta3 0.00265 -0.00268 0.01193

O23 moved by 0.01500 0.00000 -0.00002; energy -90426.054091
O1 0.01462 -0.01513 -0.01296
O2 0.00127 0.00401 0.00124
O3 0.00087 0.00682 0.01278
O4 0.00293 -0.00033 -0.00144
O5 0.00176 -0.00439 -0.00154
O6 0.00037 -0.00988 0.00635
O7 0.00393 -0.00064 -0.00107
O8 0.00181 -0.00048 -0.00056
O9 0.00006 0.00002 -0.00120
O10 0.01225 -0.01460 -0.01183
O11 0.00257 0.00007 -0.00130
O12 0.00360 -0.00035 0.00181
O13 0.00254 0.00049 -0.00007
O14 0.00148 -0.00526 -0.00141
O15 -0.00016 0.00042 -0.00273
O16 0.01520 0.01928 -0.00554
O17 0.00142 0.00330 0.00007
O18 0.00249 -0.00092 0.00155
O19 -0.00147 -0.00047 0.00101
O20 -0.00038 0.00177 0.00173
O21 0.00066 0.00026 0.00012
O22 0.01242 0.01704 -0.00462
O23 -0.09665 -0.00089 0.00226
O24 0.00005 -0.00909 0.00613
O25 0.00237 -0.00029 0.00005
O26 0.00039 0.00139 0.00122
O27 -0.00021 0.00611 0.00998
K1 0.00015 0.00018 0.00048
K2 -0.00099 0.00149 -0.00037
K3 -0.00014 0.00046 0.00073
K4 0.00121 0.00045 -0.00029
K5 0.00289 -0.00011 -0.00029
K6 0.00018 -0.00070 -0.00021
K7 0.00031 -0.00048 -0.00044
K8 0.00304 0.00048 -0.00080
K9 0.00286 -0.00033 0.00028
Nb1 0.02791 -0.00206 -0.00015
Nb2 -0.00291 0.00217 -0.00311
Nb3 0.02682 -0.00218 -0.00081
Ru1 -0.00840 -0.00259 0.00328
Ru2 -0.01048 0.00116 0.00492
Ru3 -0.01017 -0.00127 0.00453
Ta1 -0.01136 0.00200 0.00608
Ta2 -0.00205 0.00311 -0.00305
Ta3 -0.00506 -0.00006 -0.01080

O23 moved by -0.01500 0.00000 0.00002; energy -90426.054093
O1 -0.01527 0.01496 0.01335
O2 -0.00173 -0.00215 0.00064
O3 -0.00016 -0.00748 -0.01078
O4 -0.00371 0.00047 0.00088
O5 -0.00178 0.00353 0.00123
O6 -0.00065 0.01027 -0.00795
O7 -0.00197 0.00018 0.00082
O8 -0.00228 0.00020 0.00082
O9 -0.00025 -0.00055 0.00053
O10 -0.01432 0.01427 0.01309
O11 -0.00224 0.00103 0.00051
O12 -0.00240 0.00083 -0.00180
O13 -0.00180 0.00017 0.00030
O14 -0.00168 0.00311 0.00138
O15 -0.00054 0.00045 0.00237
O16 -0.01411 -0.01957 0.00510
O17 -0.00193 -0.00267 -0.00031
O18 -0.00315 0.00036 -0.00229
O19 0.00012 -0.00038 0.00002
O20 -0.00074 0.00052 -0.00176
O21 0.00015 -0.00019 0.00167
O22 -0.01209 -0.01813 0.00422
O23 0.09652 -0.00141 -0.00283
O24 -0.00078 0.01023 -0.00773
O25 -0.00123 -0.00036 0.00011
O26 -0.00003 -0.00079 -0.00254
O27 0.00040 -0.00705 -0.01019
K1 -0.00026 0.00005 -0.00053
K2 0.00073 -0.00115 0.00043
K3 -0.00040 0.00020 -0.00047
K4 -0.00171 0.00016 0.00020
K5 -0.00208 -0.00005 -0.00025
K6 -0.00030 0.00083 0.00048
K7 -0.00045 0.00101 0.00009
K8 -0.00223 0.00020 0.00056
K9 -0.00260 -0.00010 -0.00006
Nb1 -0.02794 0.00448 -0.00016
Nb2 0.00259 -0.00225 0.00387
Nb3 -0.02690 0.00121 0.00046
Ru1 0.00915 0.00091 -0.00339
Ru2 0.01112 -0.00172 -0.00499
Ru3 0.01034 0.00141 -0.00322
Ta1 0.01138 -0.00146 -0.00544
Ta2 0.00305 -0.00321 0.00348
Ta3 0.00414 -0.00039 0.01007

O23 moved by 0.00599 0.01375 -0.00001; energy -90426.052753
O1 -0.03692 0.00336 0.01980
O2 0.00286 0.07203 0.01476
O3 0.02310 0.00437 0.05143
O4 -0.00194 0.00151 -0.00102
O5 -0.00321 0.01122 0.00059
O6 -0.02327 0.02516 -0.03856
O7 -0.00024 0.00132 -0.00120
O8 0.00048 0.00136 0.00039
O9 -0.00117 0.00252 -0.00550
O10 -0.03546 0.00456 0.02000
O11 0.00087 0.00103 -0.00021
O12 -0.00071 0.00196 -0.00256
O13 -0.00228 -0.00151 0.00481
O14 -0.00274 0.00961 0.00063
O15 0.00026 -0.00083 0.00539
O16 0.05590 0.03041 -0.02183
O17 0.00259 0.07819 0.01547
O18 -0.00117 0.00131 -0.00272
O19 0.00442 0.00208 -0.00564
O20 0.00039 -0.00352 0.00207
O21 -0.00072 0.00278 -0.00397
O22 0.05541 0.02983 -0.02183
O23 -0.03853 -0.28183 -0.04471
O24 -0.02187 0.02638 -0.03587
O25 -0.00118 -0.00213 0.00490
O26 0.00136 -0.00468 0.00150
O27 0.02190 0.00601 0.05028
K1 0.00094 -0.00097 -0.00180
K2 0.00343 -0.00323 0.00008
K3 0.00078 -0.00078 -0.00209
K4 0.00171 0.00634 0.00129
K5 0.00129 0.00609 -0.00081
K6 -0.00256 -0.00382 0.00104
K7 -0.00275 -0.00353 0.00036
K8 0.00084 0.00621 0.00081
K9 0.00033 0.00589 0.00071
Nb1 0.00756 0.03566 0.00279
Nb2 0.01133 -0.01018 0.02560
Nb3 0.00234 -0.01768 -0.00724
Ru1 -0.02415 -0.02569 0.01088
Ru2 0.01696 0.00039 -0.01034
Ru3 -0.02358 -0.02664 0.01008
Ta1 0.01851 0.00098 -0.01188
Ta2 0.01174 -0.01069 0.02446
Ta3 -0.02286 0.01919 -0.05035

O23 moved by -0.00599 -0.01375 0.00001; energy -90426.052760
O1 0.03614 -0.00274 -0.01910
O2 -0.00336 -0.07155 -0.01317
O3 -0.02260 -0.00464 -0.04980
O4 0.00101 -0.00132 0.00051
O5 0.00317 -0.01212 -0.00087
O6 0.02333 -0.02458 0.03736
O7 0.00231 -0.00181 0.00090
O8 -0.00091 -0.00201 -0.00017
O9 0.00093 -0.00306 0.00476
O10 0.03323 -0.00561 -0.01889
O11 -0.00058 0.00040 -0.00054
O12 0.00198 -0.00157 0.00267
O13 0.00302 0.00218 -0.00456
O14 0.00252 -0.01163 -0.00068
O15 -0.00097 0.00170 -0.00577
O16 -0.05562 -0.03064 0.02173
O17 -0.00304 -0.07580 -0.01536
O18 0.00045 -0.00178 0.00188
O19 -0.00577 -0.00292 0.00665
O20 -0.00149 0.00579 -0.00205
O21 0.00156 -0.00266 0.00579
O22 -0.05400 -0.03082 0.02098
O23 0.03813 0.28436 0.04535
O24 0.02071 -0.02521 0.03370
O25 0.00232 0.00147 -0.00473
O26 -0.00101 0.00528 -0.00286
O27 -0.02135 -0.00723 -0.04978
K1 -0.00106 0.00117 0.00177
K2 -0.00367 0.00357 -0.00003
K3 -0.00130 0.00147 0.00232
K4 -0.00195 -0.00573 -0.00129
K5 -0.00058 -0.00630 0.00051
K6 0.00245 0.00394 -0.00074
K7 0.00257 0.00406 -0.00074
K8 0.00008 -0.00544 -0.00127
K9 -0.00041 -0.00627 -0.00061
Nb1 -0.00674 -0.04891 -0.00690
Nb2 -0.01151 0.01007 -0.02481
Nb3 -0.00291 0.02658 0.00924
Ru1 0.02453 0.02457 -0.01075
Ru2 -0.01605 -0.00089 0.01024
Ru3 0.02397 0.02613 -0.00892
Ta1 -0.01857 -0.00046 0.01249
Ta2 -0.01080 0.01053 -0.02391
Ta3 0.02185 -0.01958 0.04943

O23 moved by 0.00602 0.00393 0.01316; energy -90426.053753
O1 -0.02394 0.00623 0.00917
O2 0.00125 0.03513 0.00800
O3 0.02056 0.01608 0.04475
O4 0.00011 0.00053 -0.00054
O5 -0.00159 0.00276 0.00213
O6 -0.00330 -0.00713 -0.00935
O7 0.00141 0.00027 -0.00044
O8 -0.00007 0.00065 -0.00018
O9 0.00010 0.00010 -0.00042
O10 -0.02316 0.00664 0.00900
O11 0.00025 0.00074 -0.00080
O12 -0.00032 0.00119 -0.00258
O13 -0.00076 -0.00018 0.00431
O14 -0.00150 0.00219 0.00196
O15 -0.00032 0.00006 0.00438
O16 0.02302 0.01130 -0.01390
O17 0.00107 0.03756 0.00781
O18 -0.00104 0.00055 -0.00289
O19 -0.00024 -0.00061 0.00054
O20 0.00139 0.00075 0.00450
O21 0.00034 0.00056 0.00051
O22 0.02256 0.01078 -0.01364
O23 -0.03672 -0.12545 -0.10666
O24 -0.00380 -0.00465 -0.00945
O25 -0.00017 -0.00082 0.00453
O26 0.00227 0.00030 0.00416
O27 0.01912 0.01656 0.04276
K1 0.00069 -0.00086 -0.00157
K2 0.00111 -0.00099 0.00108
K3 0.00047 -0.00059 -0.00163
K4 0.00090 0.00286 0.00279
K5 0.00119 0.00239 0.00171
K6 -0.00130 -0.00171 0.00063
K7 -0.00132 -0.00137 0.00016
K8 0.00078 0.00263 0.00333
K9 0.00078 0.00221 0.00261
Nb1 0.00992 0.01556 0.02869
Nb2 0.00073 -0.00169 0.00024
Nb3 0.00638 -0.01434 0.01988
Ru1 -0.01028 -0.01241 0.00646
Ru2 0.01111 0.00007 -0.00619
Ru3 -0.00996 -0.01253 0.00712
Ta1 0.01190 0.00096 -0.00714
Ta2 0.00219 -0.00191 0.00104
Ta3 -0.02183 0.00962 -0.04687

O23 moved by -0.00602 -0.00393 -0.01316; energy -90426.053767
O1 0.02318 -0.00599 -0.00846
O2 -0.00176 -0.03370 -0.00627
O3 -0.02032 -0.01725 -0.04365
O4 -0.00089 -0.00037 -0.00004
O5 0.00158 -0.00366 -0.00246
O6 0.00305 0.00762 0.00767
O7 0.00055 -0.00074 0.00019
O8 -0.00038 -0.00099 0.00046
O9 -0.00028 -0.00065 -0.00023
O10 0.02111 -0.00733 -0.00803
O11 0.00006 0.00039 -0.00001
O12 0.00152 -0.00073 0.00260
O13 0.00137 0.00084 -0.00400
O14 0.00127 -0.00425 -0.00196
O15 -0.00038 0.00080 -0.00474
O16 -0.02172 -0.01112 0.01345
O17 -0.00153 -0.03640 -0.00787
O18 0.00038 -0.00109 0.00214
O19 -0.00112 -0.00025 0.00050
O20 -0.00250 0.00174 -0.00443
O21 0.00046 -0.00045 0.00126
O22 -0.02235 -0.01228 0.01320
O23 0.03649 0.12441 0.10613
O24 0.00301 0.00574 0.00788
O25 0.00143 0.00016 -0.00443
O26 -0.00192 0.00007 -0.00559
O27 -0.01845 -0.01697 -0.04203
K1 -0.00082 0.00110 0.00153
K2 -0.00136 0.00133 -0.00103
K3 -0.00099 0.00125 0.00187
K4 -0.00114 -0.00229 -0.00278
K5 -0.00049 -0.00259 -0.00200
K6 0.00120 0.00186 -0.00038
K7 0.00116 0.00187 -0.00049
K8 0.00017 -0.00191 -0.00382
K9 -0.00084 -0.00259 -0.00251
Nb1 -0.00960 -0.01703 -0.02911
Nb2 -0.00105 0.00175 0.00061
Nb3 -0.00662 0.01574 -0.02015
Ru1 0.01107 0.01092 -0.00663
Ru2 -0.01030 -0.00063 0.00601
Ru3 0.01004 0.01246 -0.00572
Ta1 -0.01202 -0.00039 0.00789
Ta2 -0.00118 0.00165 -0.00066
Ta3 0.02091 -0.01006 0.04608

O24 moved by 0.01500 0.00000 -0.00002; energy -90426.053703
O1 0.00331 -0.00151 -0.00127
O2 0.00248 -0.00198 -0.00053
O3 -0.00016 0.00016 0.00046
O4 0.00019 0.00025 -0.00010
O5 0.00022 -0.00041 -0.00039
O6 0.00191 -0.00223 0.00105
O7 0.05500 -0.00032 0.00096
O8 0.00209 -0.00325 -0.00131
O9 0.00419 -0.00023 -0.00136
O10 -0.01132 0.00058 -0.00374
O11 0.00030 0.00100 0.00006
O12 0.00420 0.00036 -0.00145
O13 -0.00159 0.00070 0.00182
O14 0.00038 -0.02611 0.00319
O15 0.00161 -0.00189 0.00224
O16 -0.00145 0.00025 0.00123
O17 0.00005 0.02506 0.01467
O18 -0.00010 -0.00003 0.00080
O19 -0.01019 0.00090 -0.00511
O20 0.00011 0.02397 0.01602
O21 0.01912 -0.00602 0.03549
O22 0.05165 -0.00129 0.00024
O23 0.00031 -0.02424 0.00266
O24 -0.14813 0.02201 -0.10249
O25 0.00134 -0.00010 0.00071
O26 0.00043 -0.00036 0.00001
O27 0.01813 -0.00651 0.03088
K1 -0.00130 0.00126 -0.00037
K2 0.00301 -0.00053 0.00140
K3 -0.00076 -0.00065 -0.00158
K4 0.00283 -0.00052 0.00169
K5 0.00162 0.00080 -0.00154
K6 0.00372 0.00061 0.00147
K7 -0.00076 -0.00078 -0.00165
K8 0.00349 -0.00029 0.00123
K9 -0.00156 0.00108 -0.00010
Nb1 -0.00146 0.01414 0.00250
Nb2 -0.00081 0.00162 -0.00054
Nb3 0.01879 -0.00232 0.00061
Ru1 -0.04110 -0.00331 0.02163
Ru2 -0.00071 0.01185 0.00228
Ru3 -0.00246 -0.01063 -0.01243
Ta1 0.00020 0.00165 -0.00112
Ta2 0.02603 -0.00165 0.00576
Ta3 -0.00287 -0.01105 -0.01398

O24 moved by -0.01500 0.00000 0.00002; energy -90426.053715
O1 -0.00406 0.00163 0.00185
O2 -0.00296 0.00335 0.00230
O3 0.00073 -0.00076 0.00142
O4 -0.00093 -0.00008 -0.00050
O5 -0.00023 -0.00050 0.00008
O6 -0.00208 0.00263 -0.00257
O7 -0.05416 -0.00012 -0.00140
O8 -0.00254 0.00277 0.00155
O9 -0.00455 -0.00024 0.00044
O10 0.00952 -0.00116 0.00463
O11 0.00002 0.00013 -0.00085
O12 -0.00282 0.00003 0.00173
O13 0.00234 -0.00003 -0.00159
O14 -0.00048 0.02392 -0.00316
O15 -0.00229 0.00274 -0.00261
O16 0.00265 -0.00019 -0.00173
O17 -0.00068 -0.02384 -0.01485
O18 -0.00055 -0.00052 -0.00153
O19 0.00868 -0.00178 0.00628
O20 -0.00110 -0.02166 -0.01596
O21 -0.01832 0.00605 -0.03352
O22 -0.05050 -0.00020 -0.00037
O23 -0.00051 0.02242 -0.00318
O24 0.14737 -0.02108 0.10135
O25 -0.00020 -0.00056 -0.00054
O26 -0.00008 0.00100 -0.00134
O27 -0.01772 0.00558 -0.03111
K1 0.00117 -0.00105 0.00035
K2 -0.00350 0.00111 -0.00119
K3 0.00021 0.00133 0.00185
K4 -0.00297 0.00083 -0.00155
K5 -0.00081 -0.00096 0.00093
K6 -0.00359 -0.00018 -0.00123
K7 0.00062 0.00130 0.00126
K8 -0.00244 0.00072 -0.00154
K9 0.00119 -0.00145 0.00009
Nb1 0.00146 -0.01318 -0.00310
Nb2 0.00061 -0.00172 0.00140
Nb3 -0.01858 0.00177 0.00138
Ru1 0.04192 0.00193 -0.02175
Ru2 0.00136 -0.01223 -0.00235
Ru3 0.00249 0.01060 0.01369
Ta1 -0.00044 -0.00104 0.00169
Ta2 -0.02531 0.00220 -0.00805
Ta3 0.00201 0.01048 0.01332

O24 moved by 0.00599 0.01375 -0.00001; energy -90426.054107
O1 -0.00289 0.00124 0.00123
O2 0.00048 0.00228 0.00108
O3 0.00074 0.00279 0.00113
O4 -0.00082 0.00047 0.00019
O5 0.00012 -0.00140 -0.00036
O6 -0.00176 0.00281 -0.00451
O7 0.01468 -0.00480 0.00238
O8 0.00045 0.00231 0.00062
O9 0.00177 -0.00101 0.00023
O10 0.00275 -0.00152 -0.01167
O11 0.00048 0.00365 -0.00054
O12 0.00236 -0.00042 0.00039
O13 0.00303 0.00258 -0.00099
O14 -0.00916 0.01983 -0.00957
O15 -0.00197 0.00292 -0.00373
O16 0.00350 0.00212 -0.00139
O17 0.00579 0.01110 0.01870
O18 -0.00028 0.00193 -0.00054
O19 0.00325 -0.00212 -0.01207
O20 0.00650 0.01386 0.02131
O21 0.00223 0.00132 0.00333
O22 0.01094 -0.00504 0.00240
O23 -0.00866 0.01930 -0.00919
O24 -0.03967 -0.08621 -0.00311
O25 -0.00026 0.00036 0.00071
O26 0.00050 0.00358 -0.00076
O27 0.00291 0.00227 0.00360
K1 0.00042 0.00007 -0.00008
K2 0.00048 0.00267 0.00025
K3 -0.00073 0.00080 -0.00050
K4 0.00008 0.00136 0.00034
K5 0.00013 -0.00082 0.00105
K6 0.00175 0.00326 -0.00012
K7 -0.00035 0.00079 -0.00092
K8 0.00164 0.00241 -0.00021
K9 0.00038 -0.00032 0.00001
Nb1 0.00084 -0.01362 -0.00067
Nb2 -0.00368 -0.00079 0.00369
Nb3 0.00911 0.02186 0.00010
Ru1 -0.00980 -0.00173 0.00296
Ru2 0.00107 -0.01278 -0.00084
Ru3 -0.00118 -0.00894 -0.00174
Ta1 -0.00342 -0.00101 0.00409
Ta2 0.00852 0.02575 -0.00273
Ta3 -0.00228 -0.01316 -0.00357

O24 moved by -0.00599 -0.01375 0.00001; energy -90426.054097
O1 0.00215 -0.00112 -0.00065
O2 -0.00094 -0.00105 0.00067
O3 -0.00016 -0.00339 0.00072
O4 0.00005 -0.00031 -0.00074
O5 -0.00013 0.00049 0.00004
O6 0.00162 -0.00246 0.00304
O7 -0.01262 0.00441 -0.00267
O8 -0.00091 -0.00263 -0.00035
O9 -0.00196 0.00047 -0.00091
O10 -0.00460 0.00098 0.01270
O11 -0.00018 -0.00250 -0.00023
O12 -0.00115 0.00088 -0.00034
O13 -0.00230 -0.00190 0.00121
O14 0.00875 -0.02165 0.00934
O15 0.00125 -0.00203 0.00331
O16 -0.00229 -0.00208 0.00092
O17 -0.00620 -0.00981 -0.01846
O18 -0.00036 -0.00250 -0.00013
O19 -0.00472 0.00118 0.01313
O20 -0.00773 -0.01171 -0.02176
O21 -0.00111 -0.00137 -0.00092
O22 -0.01088 0.00354 -0.00268
O23 0.00877 -0.02139 0.00893
O24 0.03871 0.08736 0.00129
O25 0.00141 -0.00102 -0.00059
O26 -0.00013 -0.00296 -0.00061
O27 -0.00286 -0.00313 -0.00426
K1 -0.00055 0.00017 0.00005
K2 -0.00080 -0.00230 -0.00016
K3 0.00019 -0.00013 0.00075
K4 -0.00039 -0.00125 -0.00014
K5 0.00069 0.00067 -0.00166
K6 -0.00140 -0.00258 0.00029
K7 0.00021 -0.00026 0.00056
K8 -0.00079 -0.00178 0.00002
K9 -0.00075 -0.00008 -0.00002
Nb1 -0.00090 0.01485 0.00008
Nb2 0.00335 0.00075 -0.00301
Nb3 -0.00968 -0.02177 -0.00131
Ru1 0.01060 0.00032 -0.00308
Ru2 -0.00039 0.01215 0.00071
Ru3 0.00121 0.00885 0.00278
Ta1 0.00333 0.00156 -0.00337
Ta2 -0.00690 -0.02621 0.00433
Ta3 0.00146 0.01273 0.00315

O24 moved by 0.00602 0.00393 0.01316; energy -90426.052497
O1 0.00357 -0.00125 -0.00212
O2 0.00189 -0.00293 -0.00158
O3 -0.00010 0.00076 -0.00012
O4 -0.00408 0.00076 0.00351
O5 -0.00270 0.00563 0.00389
O6 0.00192 -0.00376 0.00928
O7 0.05772 0.00054 -0.01121
O8 0.00139 -0.00474 -0.00242
O9 -0.00012 0.00058 -0.00568
O10 -0.03461 -0.01016 0.03449
O11 -0.00067 -0.00028 0.00117
O12 -0.00005 0.00105 -0.00541
O13 -0.00081 0.00062 0.00279
O14 0.00364 -0.04054 -0.00208
O15 0.00178 -0.00322 0.00972
O16 -0.00097 0.00003 0.00171
O17 0.01127 0.05605 0.03516
O18 0.00088 0.00027 0.00153
O19 -0.03586 -0.01059 0.03686
O20 0.01294 0.05301 0.03787
O21 0.03598 -0.01173 0.07141
O22 0.05553 -0.00045 -0.01236
O23 0.00358 -0.03777 -0.00289
O24 -0.14360 0.01839 -0.29114
O25 -0.00211 0.00056 0.00461
O26 -0.00057 -0.00295 0.00148
O27 0.03375 -0.01216 0.06671
K1 -0.00144 0.00154 -0.00036
K2 0.00187 0.00017 0.00556
K3 -0.00148 -0.00183 -0.00389
K4 0.00213 -0.00007 0.00563
K5 0.00118 0.00380 -0.00329
K6 0.00291 0.00076 0.00544
K7 -0.00179 -0.00200 -0.00380
K8 0.00295 -0.00020 0.00488
K9 -0.00184 0.00155 0.00001
Nb1 -0.00258 0.02116 0.00366
Nb2 0.02404 0.00240 -0.01493
Nb3 0.00384 0.00132 0.02480
Ru1 -0.04095 -0.00377 0.02986
Ru2 -0.00153 0.01811 0.00322
Ru3 -0.00791 -0.02326 -0.02622
Ta1 0.02262 0.00220 -0.01535
Ta2 0.00739 0.00661 0.02934
Ta3 -0.00903 -0.02421 -0.02977

O24 moved by -0.00602 -0.00393 -0.01316; energy -90426.052510
O1 -0.00435 0.00137 0.00271
O2 -0.00235 0.00422 0.00333
O3 0.00077 -0.00143 0.00221
O4 0.00322 -0.00061 -0.00408
O5 0.00268 -0.00652 -0.00420
O6 -0.00208 0.00413 -0.01088
O7 -0.05614 -0.00104 0.01138
O8 -0.00184 0.00439 0.00269
O9 -0.00012 -0.00112 0.00498
O10 0.03208 0.00943 -0.03336
O11 0.00097 0.00157 -0.00197
O12 0.00131 -0.00059 0.00546
O13 0.00148 0.00001 -0.00244
O14 -0.00367 0.03842 0.00244
O15 -0.00249 0.00409 -0.01005
O16 0.00230 0.00006 -0.00233
O17 -0.01165 -0.05367 -0.03474
O18 -0.00166 -0.00074 -0.00256
O19 0.03505 0.00983 -0.03586
O20 -0.01423 -0.05173 -0.03842
O21 -0.03566 0.01195 -0.07061
O22 -0.05497 -0.00097 0.01162
O23 -0.00385 0.03594 0.00203
O24 0.14381 -0.01816 0.29137
O25 0.00334 -0.00121 -0.00445
O26 0.00093 0.00343 -0.00280
O27 -0.03292 0.01104 -0.06578
K1 0.00133 -0.00132 0.00030
K2 -0.00232 0.00036 -0.00535
K3 0.00098 0.00250 0.00411
K4 -0.00227 0.00041 -0.00548
K5 -0.00036 -0.00396 0.00269
K6 -0.00282 -0.00039 -0.00520
K7 0.00160 0.00252 0.00347
K8 -0.00195 0.00068 -0.00520
K9 0.00146 -0.00192 0.00002
Nb1 0.00247 -0.02020 -0.00420
Nb2 -0.02434 -0.00238 0.01567
Nb3 0.00147 -0.00438 -0.01495
Ru1 0.04174 0.00234 -0.02996
Ru2 0.00229 -0.01852 -0.00327
Ru3 0.00818 0.02271 0.02785
Ta1 -0.02268 -0.00174 0.01600
Ta2 -0.01275 -0.00295 -0.04091
Ta3 0.00797 0.02412 0.02873

O25 moved by 0.01500 0.00000 -0.00002; energy -90426.052371
O1 0.00085 0.00046 0.00032
O2 -0.00107 0.00534 0.00033
O3 -0.00918 0.00921 -0.03778
O4 -0.00492 0.00246 0.00228
O5 0.01414 0.05151 0.00265
O6 -0.00221 0.00409 -0.00266
O7 0.00910 -0.00179 -0.00622
O8 0.00087 -0.00243 -0.00048
O9 -0.00251 0.00326 -0.00281
O10 0.07233 0.00610 -0.02971
O11 0.01304 -0.04286 -0.01874
O12 -0.01046 0.00820 -0.03704
O13 0.07709 0.00815 -0.03420
O14 0.00187 -0.00528 -0.00052
O15 0.04711 -0.00862 0.04089
O16 0.00990 -0.00072 -0.00724
O17 0.00229 -0.00528 -0.00073
O18 0.00034 -0.00105 -0.00118
O19 -0.00413 0.00212 0.00235
O20 0.01475 -0.04180 -0.01870
O21 0.00405 -0.00375 0.00551
O22 -0.00125 -0.00106 0.00171
O23 0.00178 -0.00371 -0.00120
O24 0.00034 -0.00068 -0.00397
O25 -0.32652 -0.02666 0.11540
O26 0.01420 0.05470 0.00152
O27 0.05232 -0.01021 0.04129
K1 0.00538 -0.00062 -0.00138
K2 -0.00040 -0.00138 0.00185
K3 -0.00467 0.00106 -0.00110
K4 -0.00124 0.00182 0.00431
K5 -0.00376 0.00012 -0.00140
K6 -0.00062 -0.00148 0.00202
K7 0.00507 0.00104 -0.00237
K8 0.00620 0.00108 -0.00136
K9 0.00528 -0.00017 -0.00184
Nb1 0.00661 -0.00593 0.01904
Nb2 0.00842 -0.05321 -0.01205
Nb3 -0.03486 0.00847 -0.01669
Ru1 0.00771 -0.00547 0.01543
Ru2 -0.03222 0.00429 -0.01157
Ru3 -0.00332 0.02284 0.00543
Ta1 0.04671 0.00592 -0.01646
Ta2 -0.00432 0.02634 0.00661
Ta3 0.01990 -0.00441 0.00046

O25 moved by -0.01500 0.00000 0.00002; energy -90426.052355
O1 -0.00184 -0.00035 0.00038
O2 0.00060 -0.00405 0.00142
O3 0.01023 -0.00984 0.03963
O4 0.00413 -0.00226 -0.00281
O5 -0.01437 -0.05194 -0.00284
O6 0.00207 -0.00373 0.00117
O7 -0.00717 0.00135 0.00597
O8 -0.00136 0.00218 0.00079
O9 0.00231 -0.00378 0.00212
O10 -0.07314 -0.00663 0.03034
O11 -0.01292 0.04364 0.01789
O12 0.01120 -0.00776 0.03719
O13 -0.07754 -0.00760 0.03495
O14 -0.00212 0.00313 0.00048
O15 -0.04717 0.00933 -0.04051
O16 -0.00862 0.00075 0.00672
O17 -0.00275 0.00654 0.00062
O18 -0.00096 0.00051 0.00057
O19 0.00276 -0.00301 -0.00133
O20 -0.01572 0.04459 0.01880
O21 -0.00323 0.00383 -0.00370
O22 0.00160 -0.00038 -0.00212
O23 -0.00181 0.00170 0.00067
O24 -0.00118 0.00182 0.00221
O25 0.32741 0.02584 -0.11488
O26 -0.01364 -0.05461 -0.00295
O27 -0.05282 0.00942 -0.04227
K1 -0.00539 0.00060 0.00148
K2 0.00017 0.00172 -0.00179
K3 0.00414 -0.00043 0.00132
K4 0.00131 -0.00126 -0.00422
K5 0.00458 -0.00024 0.00080
K6 0.00048 0.00163 -0.00174
K7 -0.00533 -0.00027 0.00189
K8 -0.00529 -0.00025 0.00142
K9 -0.00577 -0.00038 0.00162
Nb1 -0.00659 0.00712 -0.01955
Nb2 -0.00877 0.05317 0.01277
Nb3 0.03461 -0.00856 0.01697
Ru1 -0.00699 0.00399 -0.01563
Ru2 0.03314 -0.00481 0.01107
Ru3 0.00339 -0.02300 -0.00423
Ta1 -0.03473 -0.00392 0.01012
Ta2 0.00537 -0.02647 -0.00610
Ta3 -0.03228 0.00266 0.00529

O25 moved by 0.00599 0.01375 -0.00001; energy -90426.053659
O1 0.00012 -0.00029 0.00025
O2 -0.00056 0.00486 -0.00017
O3 -0.00217 0.00126 -0.02441
O4 0.00048 0.00473 0.00009
O5 0.02478 0.04622 -0.00184
O6 -0.00071 0.00410 -0.00230
O7 0.00277 0.00105 -0.00276
O8 0.00025 -0.00271 -0.00006
O9 -0.00101 0.00337 -0.00233
O10 0.03398 0.00546 -0.01414
O11 -0.00748 -0.00545 0.00243
O12 -0.00298 0.00158 -0.02491
O13 0.03698 0.00460 -0.01639
O14 0.00028 -0.00088 -0.00005
O15 0.01763 -0.00736 0.01769
O16 0.00283 0.00153 -0.00325
O17 0.00052 0.00079 -0.00005
O18 0.00020 -0.00027 0.00009
O19 0.00048 0.00458 0.00073
O20 -0.00849 -0.00573 0.00266
O21 0.00008 0.00057 0.00090
O22 -0.00058 -0.00109 0.00067
O23 0.00071 -0.00384 -0.00059
O24 0.00010 0.00066 -0.00140
O25 -0.15408 -0.10099 0.05857
O26 0.02373 0.04746 -0.00255
O27 0.02023 -0.00928 0.01788
K1 0.00229 0.00223 -0.00086
K2 -0.00057 -0.00118 0.00149
K3 -0.00225 0.00064 -0.00053
K4 -0.00036 0.00184 0.00121
K5 -0.00148 0.00013 -0.00092
K6 -0.00059 -0.00123 0.00157
K7 0.00236 0.00231 -0.00101
K8 0.00297 0.00308 -0.00077
K9 0.00216 0.00205 -0.00111
Nb1 0.00501 -0.00354 0.01181
Nb2 -0.00052 -0.05181 -0.00844
Nb3 -0.01566 0.00424 -0.00719
Ru1 0.00540 -0.00376 0.01024
Ru2 -0.01460 0.00417 -0.00501
Ru3 -0.00103 -0.00077 0.00173
Ta1 0.01920 0.02304 -0.00715
Ta2 -0.00019 -0.00059 0.00220
Ta3 0.00975 0.02424 -0.00201

O25 moved by -0.00599 -0.01375 0.00001; energy -90426.053661
O1 -0.00085 0.00041 0.00031
O2 0.00009 -0.00360 0.00191
O3 0.00285 -0.00178 0.02626
O4 -0.00104 -0.00450 -0.00075
O5 -0.02412 -0.04628 0.00138
O6 0.00052 -0.00371 0.00070
O7 -0.00081 -0.00153 0.00252
O8 -0.00068 0.00234 0.00031
O9 0.00088 -0.00393 0.00176
O10 -0.03601 -0.00597 0.01527
O11 0.00774 0.00678 -0.00315
O12 0.00410 -0.00122 0.02501
O13 -0.03614 -0.00399 0.01656
O14 -0.00050 -0.00118 0.00003
O15 -0.01845 0.00817 -0.01806
O16 -0.00160 -0.00147 0.00272
O17 -0.00101 0.00037 -0.00008
O18 -0.00087 -0.00025 -0.00086
O19 -0.00205 -0.00550 0.00039
O20 0.00739 0.00789 -0.00273
O21 0.00072 -0.00048 0.00088
O22 0.00073 -0.00035 -0.00097
O23 -0.00079 0.00195 0.00012
O24 -0.00092 0.00046 -0.00022
O25 0.15510 0.10036 -0.05836
O26 -0.02402 -0.04774 0.00136
O27 -0.01984 0.00840 -0.01806
K1 -0.00231 -0.00228 0.00101
K2 0.00031 0.00153 -0.00142
K3 0.00170 0.00005 0.00077
K4 0.00043 -0.00128 -0.00111
K5 0.00231 -0.00030 0.00032
K6 0.00048 0.00135 -0.00131
K7 -0.00260 -0.00151 0.00048
K8 -0.00204 -0.00224 0.00087
K9 -0.00266 -0.00261 0.00086
Nb1 -0.00500 0.00464 -0.01225
Nb2 0.00011 0.05177 0.00917
Nb3 0.01569 -0.00424 0.00692
Ru1 -0.00466 0.00239 -0.01046
Ru2 0.01522 -0.00478 0.00501
Ru3 0.00103 0.00056 -0.00036
Ta1 -0.01714 -0.02316 0.00661
Ta2 0.00133 0.00054 -0.00182
Ta3 -0.01263 -0.02409 0.00246

O25 moved by 0.00602 0.00393 0.01316; energy -90426.054101
O1 0.00046 -0.00015 0.00263
O2 -0.00013 -0.00191 0.00177
O3 -0.00801 -0.00798 0.02436
O4 0.00029 0.00166 -0.00088
O5 0.00677 0.01031 -0.00598
O6 0.00077 0.00049 0.00118
O7 -0.00204 -0.00063 0.00325
O8 0.00040 0.00228 0.00226
O9 0.00101 0.00015 0.00149
O10 0.00291 0.00062 0.00317
O11 -0.00858 0.00983 0.00231
O12 -0.00657 -0.00656 0.02289
O13 0.00380 0.00068 0.00056
O14 0.00026 -0.00154 0.00036
O15 0.02243 -0.00303 0.00797
O16 -0.00273 -0.00044 0.00331
O17 0.00016 -0.00073 0.00025
O18 0.00036 -0.00038 0.00277
O19 0.00042 0.00135 -0.00026
O20 -0.01029 0.00946 0.00176
O21 0.00023 0.00022 0.00040
O22 0.00054 -0.00076 0.00267
O23 0.00065 0.00208 0.00252
O24 0.00050 0.00062 0.00230
O25 -0.03666 -0.02472 -0.08474
O26 0.00660 0.01136 -0.00669
O27 0.02381 -0.00415 0.00605
K1 0.00097 0.00066 0.00222
K2 0.00003 0.00067 -0.00002
K3 -0.00087 0.00029 0.00078
K4 0.00096 -0.00046 -0.00106
K5 -0.00025 -0.00027 0.00032
K6 0.00012 0.00062 0.00010
K7 0.00092 0.00110 0.00195
K8 0.00131 0.00100 0.00203
K9 0.00053 -0.00012 0.00137
Nb1 -0.00332 0.00339 -0.01396
Nb2 -0.00213 -0.01214 -0.00098
Nb3 -0.00662 0.00141 -0.01138
Ru1 -0.00302 0.00114 -0.01139
Ru2 -0.00486 0.00086 -0.00967
Ru3 0.00125 -0.00403 -0.00171
Ta1 0.00521 0.00561 0.02046
Ta2 0.00206 -0.00460 -0.00187
Ta3 0.01035 0.00673 0.02513

O25 moved by -0.00602 -0.00393 -0.01316; energy -90426.054095
O1 -0.00115 0.00025 -0.00210
O2 -0.00034 0.00317 -0.00002
O3 0.00837 0.00720 -0.02215
O4 -0.00107 -0.00151 0.00033
O5 -0.00681 -0.01133 0.00556
O6 -0.00092 -0.00014 -0.00265
O7 0.00405 0.00015 -0.00354
O8 -0.00082 -0.00266 -0.00202
O9 -0.00120 -0.00067 -0.00219
O10 -0.00545 -0.00131 -0.00184
O11 0.00891 -0.00857 -0.00303
O12 0.00800 0.00714 -0.02312
O13 -0.00246 0.00005 -0.00060
O14 -0.00046 -0.00056 -0.00039
O15 -0.02277 0.00383 -0.00831
O16 0.00391 0.00050 -0.00379
O17 -0.00068 0.00192 -0.00036
O18 -0.00101 -0.00015 -0.00353
O19 -0.00178 -0.00220 0.00129
O20 0.00912 -0.00727 -0.00187
O21 0.00057 -0.00014 0.00139
O22 -0.00044 -0.00066 -0.00294
O23 -0.00076 -0.00397 -0.00296
O24 -0.00135 0.00051 -0.00391
O25 0.03789 0.02406 0.08480
O26 -0.00621 -0.01066 0.00545
O27 -0.02396 0.00327 -0.00624
K1 -0.00107 -0.00049 -0.00223
K2 -0.00029 -0.00032 0.00007
K3 0.00033 0.00039 -0.00053
K4 -0.00088 0.00102 0.00116
K5 0.00107 0.00011 -0.00093
K6 -0.00023 -0.00050 0.00018
K7 -0.00109 -0.00051 -0.00234
K8 -0.00029 0.00003 -0.00169
K9 -0.00111 -0.00063 -0.00186
Nb1 0.00328 -0.00221 0.01330
Nb2 0.00177 0.01210 0.00170
Nb3 0.00691 -0.00147 0.01114
Ru1 0.00383 -0.00256 0.01135
Ru2 0.00527 -0.00138 0.00964
Ru3 -0.00111 0.00389 0.00300
Ta1 -0.00640 -0.00514 -0.01920
Ta2 -0.00106 0.00452 0.00234
Ta3 -0.01017 -0.00709 -0.02633

O26 moved by 0.01500 0.00000 -0.00002; energy -90426.054116
O1 0.00153 0.00031 0.00024
O2 -0.00019 0.00129 0.00248
O3 0.00038 0.00646 0.01270
O4 0.01478 -0.01415 -0.01342
O5 0.00375 0.00226 -0.00016
O6 0.00023 0.00676 0.01081
O7 0.00368 -0.00074 -0.00089
O8 0.00123 -0.00404 -0.00119
O9 0.00047 -0.01036 0.00718
O10 0.00207 -0.00070 -0.00030
O11 0.00276 0.00043 -0.00127
O12 0.00069 0.00067 -0.00128
O13 0.01571 -0.01388 -0.01316
O14 0.00243 -0.00194 -0.00098
O15 0.00258 -0.00012 0.00139
O16 0.00293 0.00025 -0.00050
O17 0.00137 -0.00399 -0.00142
O18 -0.00028 -0.00019 -0.00286
O19 0.01283 0.01870 -0.00420
O20 0.00333 0.00252 -0.00003
O21 0.00342 -0.00061 0.00269
O22 -0.00074 -0.00069 0.00035
O23 0.00017 0.00024 0.00169
O24 -0.00016 0.00079 -0.00187
O25 0.01458 0.01987 -0.00500
O26 -0.09361 0.00079 -0.00010
O27 0.00060 -0.01157 0.00819
K1 0.00279 0.00014 0.00013
K2 0.00002 0.00029 0.00045
K3 -0.00105 0.00163 -0.00021
K4 0.00016 0.00034 0.00056
K5 0.00225 0.00000 -0.00051
K6 0.00241 0.00015 0.00026
K7 0.00017 -0.00059 -0.00052
K8 0.00067 -0.00060 -0.00038
K9 0.00225 -0.00021 0.00019
Nb1 -0.00522 0.00051 -0.01103
Nb2 0.02321 -0.00147 -0.00066
Nb3 -0.00232 0.00328 -0.00432
Ru1 -0.00136 0.00166 -0.00327
Ru2 -0.01012 0.00079 0.00574
Ru3 -0.01074 0.00102 0.00636
Ta1 -0.01181 -0.00214 0.00488
Ta2 -0.01143 -0.00104 0.00430
Ta3 0.02354 -0.00211 -0.00109

O26 moved by -0.01500 0.00000 0.00002; energy -90426.054110
O1 -0.00230 -0.00018 0.00037
O2 -0.00029 -0.00002 -0.00073
O3 0.00009 -0.00706 -0.01086
O4 -0.01543 0.01403 0.01265
O5 -0.00374 -0.00258 -0.00003
O6 -0.00026 -0.00641 -0.01223
O7 -0.00169 0.00024 0.00063
O8 -0.00169 0.00374 0.00147
O9 -0.00077 0.00983 -0.00792
O10 -0.00406 0.00011 0.00136
O11 -0.00248 0.00082 0.00048
O12 0.00053 -0.00020 0.00133
O13 -0.01515 0.01485 0.01365
O14 -0.00262 -0.00025 0.00095
O15 -0.00329 0.00103 -0.00178
O16 -0.00167 -0.00021 -0.00004
O17 -0.00186 0.00513 0.00129
O18 -0.00039 -0.00034 0.00210
O19 -0.01433 -0.01995 0.00531
O20 -0.00448 -0.00089 -0.00013
O21 -0.00260 0.00065 -0.00088
O22 0.00091 -0.00075 -0.00067
O23 -0.00024 -0.00216 -0.00216
O24 -0.00067 0.00033 0.00021
O25 -0.01325 -0.02010 0.00505
O26 0.09398 -0.00015 -0.00122
O27 -0.00018 0.01060 -0.00828
K1 -0.00227 0.00004 0.00005
K2 -0.00027 0.00005 -0.00041
K3 0.00052 -0.00097 0.00045
K4 -0.00010 0.00021 -0.00045
K5 -0.00205 -0.00011 -0.00031
K6 -0.00253 -0.00003 0.00008
K7 -0.00033 0.00113 0.00015
K8 0.00015 0.00125 0.00023
K9 -0.00263 -0.00016 -0.00025
Nb1 0.00517 0.00064 0.01046
Nb2 -0.02365 0.00279 0.00166
Nb3 0.00228 -0.00329 0.00412
Ru1 0.00216 -0.00310 0.00319
Ru2 0.01089 -0.00136 -0.00589
Ru3 0.01080 -0.00112 -0.00501
Ta1 0.01170 0.00240 -0.00418
Ta2 0.01249 0.00123 -0.00386
Ta3 -0.02439 0.00027 0.00005

O26 moved by 0.00599 0.01375 -0.00001; energy -90426.052445
O1 -0.00248 -0.00167 0.00461
O2 0.00059 -0.00377 0.00240
O3 0.02368 0.00481 0.05525
O4 -0.03705 0.00232 0.01956
O5 0.00441 0.07173 0.01355
O6 0.02184 0.00439 0.05011
O7 -0.00127 0.00164 -0.00003
O8 -0.00254 0.00986 0.00096
O9 -0.02354 0.02377 -0.03874
O10 -0.00437 0.00178 0.00053
O11 0.00107 -0.00150 -0.00126
O12 -0.00041 0.00369 -0.00541
O13 -0.03833 0.00357 0.02113
O14 0.00098 -0.00199 -0.00047
O15 -0.00041 0.00243 -0.00161
O16 -0.00267 -0.00172 0.00455
O17 -0.00294 0.01227 0.00046
O18 0.00008 -0.00146 0.00396
O19 0.05274 0.03036 -0.01974
O20 0.00406 0.08287 0.01479
O21 0.00014 0.00211 -0.00080
O22 0.00524 0.00148 -0.00572
O23 0.00105 -0.00589 0.00184
O24 -0.00092 0.00422 -0.00531
O25 0.05673 0.03363 -0.02125
O26 -0.03681 -0.32949 -0.05537
O27 -0.02443 0.02727 -0.04038
K1 0.00028 0.00619 0.00056
K2 0.00102 -0.00068 -0.00214
K3 0.00396 -0.00275 0.00038
K4 0.00125 -0.00066 -0.00233
K5 0.00219 0.00606 0.00060
K6 0.00094 0.00604 0.00010
K7 -0.00314 -0.00390 0.00080
K8 -0.00261 -0.00371 0.00069
K9 0.00005 0.00533 0.00162
Nb1 -0.02285 0.01978 -0.05062
Nb2 0.01132 0.03194 0.00195
Nb3 0.01201 -0.01168 0.02581
Ru1 0.01051 -0.00951 0.02198
Ru2 0.01758 0.00082 -0.01121
Ru3 0.01727 0.00107 -0.01000
Ta1 -0.02705 -0.02626 0.01238
Ta2 -0.02597 -0.02785 0.01085
Ta3 0.00881 0.03304 0.00094

O26 moved by -0.00599 -0.01375 0.00001; energy -90426.052436
O1 0.00172 0.00179 -0.00402
O2 -0.00108 0.00506 -0.00067
O3 -0.02291 -0.00573 -0.05283
O4 0.03634 -0.00171 -0.02006
O5 -0.00452 -0.07375 -0.01405
O6 -0.02214 -0.00370 -0.05205
O7 0.00313 -0.00208 -0.00019
O8 0.00209 -0.01025 -0.00067
O9 0.02364 -0.02420 0.03850
O10 0.00251 -0.00242 0.00049
O11 -0.00076 0.00247 0.00045
O12 0.00159 -0.00328 0.00539
O13 0.03883 -0.00331 -0.02085
O14 -0.00120 0.00003 0.00046
O15 -0.00023 -0.00164 0.00131
O16 0.00389 0.00177 -0.00507
O17 0.00243 -0.01098 -0.00060
O18 -0.00075 0.00092 -0.00471
O19 -0.05507 -0.03156 0.02117
O20 -0.00508 -0.07930 -0.01460
O21 0.00061 -0.00194 0.00252
O22 -0.00507 -0.00291 0.00540
O23 -0.00111 0.00399 -0.00226
O24 0.00014 -0.00304 0.00373
O25 -0.05452 -0.03383 0.02095
O26 0.03722 0.32975 0.05382
O27 0.02440 -0.02827 0.03972
K1 -0.00013 -0.00596 -0.00050
K2 -0.00129 0.00100 0.00221
K3 -0.00449 0.00341 -0.00014
K4 -0.00117 0.00124 0.00241
K5 -0.00165 -0.00619 -0.00130
K6 -0.00114 -0.00597 0.00046
K7 0.00301 0.00441 -0.00112
K8 0.00340 0.00438 -0.00089
K9 -0.00034 -0.00563 -0.00189
Nb1 0.02280 -0.01865 0.05000
Nb2 -0.01068 -0.04466 -0.00438
Nb3 -0.01208 0.01158 -0.02594
Ru1 -0.00965 0.00809 -0.02211
Ru2 -0.01693 -0.00136 0.01107
Ru3 -0.01702 -0.00119 0.01131
Ta1 0.02669 0.02720 -0.01150
Ta2 0.02727 0.02733 -0.01056
Ta3 -0.01069 -0.02090 0.00161

O26 moved by 0.00602 0.00393 0.01316; energy -90426.053697
O1 -0.00132 -0.00049 0.00436
O2 0.00146 0.00072 0.00483
O3 0.02165 0.01691 0.04887
O4 -0.02406 0.00542 0.00916
O5 0.00238 0.03382 0.00834
O6 0.01998 0.01593 0.04420
O7 0.00068 0.00039 0.00013
O8 -0.00144 0.00260 0.00203
O9 -0.00359 -0.00731 -0.00911
O10 -0.00149 0.00044 0.00083
O11 0.00044 -0.00046 -0.00104
O12 0.00088 0.00112 -0.00004
O13 -0.02391 0.00628 0.00966
O14 0.00033 -0.00150 -0.00054
O15 -0.00062 0.00137 -0.00219
O16 -0.00123 -0.00053 0.00422
O17 -0.00157 0.00368 0.00207
O18 -0.00014 -0.00066 0.00381
O19 0.02095 0.01122 -0.01277
O20 0.00225 0.04016 0.00973
O21 0.00004 0.00103 -0.00125
O22 0.00019 -0.00096 0.00015
O23 0.00200 -0.00054 0.00467
O24 0.00010 0.00136 -0.00046
O25 0.02242 0.01228 -0.01361
O26 -0.03698 -0.14637 -0.10886
O27 -0.00308 -0.00774 -0.00856
K1 0.00091 0.00262 0.00264
K2 0.00061 -0.00064 -0.00174
K3 0.00123 -0.00070 0.00131
K4 0.00087 -0.00056 -0.00180
K5 0.00166 0.00242 0.00237
K6 0.00085 0.00256 0.00230
K7 -0.00150 -0.00156 0.00025
K8 -0.00106 -0.00150 0.00037
K9 0.00064 0.00223 0.00202
Nb1 -0.02203 0.01001 -0.04838
Nb2 0.00968 0.01291 0.02223
Nb3 0.00167 -0.00206 -0.00065
Ru1 0.00199 -0.00222 0.00023
Ru2 0.01110 0.00061 -0.00711
Ru3 0.01129 0.00111 -0.00647
Ta1 -0.01157 -0.01183 0.00671
Ta2 -0.01121 -0.01289 0.00623
Ta3 0.00857 0.01131 0.02084

O26 moved by -0.00602 -0.00393 -0.01316; energy -90426.053711
O1 0.00068 0.00062 -0.00383
O2 -0.00195 0.00033 -0.00317
O3 -0.02066 -0.01697 -0.04601
O4 0.02327 -0.00516 -0.00960
O5 -0.00246 -0.03461 -0.00874
O6 -0.02048 -0.01609 -0.04654
O7 0.00131 -0.00087 -0.00040
O8 0.00100 -0.00298 -0.00178
O9 0.00332 0.00684 0.00829
O10 -0.00050 -0.00105 0.00025
O11 -0.00016 0.00165 0.00027
O12 0.00035 -0.00068 0.00011
O13 0.02461 -0.00570 -0.00950
O14 -0.00053 -0.00065 0.00050
O15 -0.00009 -0.00049 0.00179
O16 0.00235 0.00056 -0.00468
O17 0.00105 -0.00244 -0.00217
O18 -0.00053 0.00012 -0.00456
O19 -0.02225 -0.01198 0.01389
O20 -0.00331 -0.03798 -0.00967
O21 0.00078 -0.00096 0.00307
O22 -0.00001 -0.00047 -0.00048
O23 -0.00205 -0.00115 -0.00504
O24 -0.00093 -0.00020 -0.00122
O25 -0.02130 -0.01303 0.01365
O26 0.03735 0.14676 0.10745
O27 0.00342 0.00672 0.00849
K1 -0.00069 -0.00239 -0.00257
K2 -0.00088 0.00098 0.00179
K3 -0.00177 0.00137 -0.00107
K4 -0.00078 0.00111 0.00190
K5 -0.00118 -0.00256 -0.00307
K6 -0.00108 -0.00247 -0.00171
K7 0.00135 0.00210 -0.00064
K8 0.00187 0.00214 -0.00051
K9 -0.00092 -0.00257 -0.00232
Nb1 0.02197 -0.00885 0.04776
Nb2 -0.00960 -0.01509 -0.02119
Nb3 -0.00170 0.00187 0.00040
Ru1 -0.00117 0.00093 -0.00024
Ru2 -0.01050 -0.00115 0.00708
Ru3 -0.01105 -0.00123 0.00771
Ta1 0.01159 0.01232 -0.00609
Ta2 0.01216 0.01285 -0.00571
Ta3 -0.00993 -0.00953 -0.02188

O27 moved by 0.01500 0.00000 -0.00002; energy -90426.053697
O1 0.00010 0.00008 0.00103
O2 0.00004 -0.00028 0.00123
O3 0.02128 -0.00727 0.03604
O4 0.00383 -0.00157 -0.00221
O5 0.00356 -0.00268 -0.00194
O6 -0.00083 0.00060 -0.00187
O7 0.00129 -0.00008 0.00077
O8 0.00003 -0.00019 -0.00028
O9 0.00210 -0.00278 0.00201
O10 0.04996 -0.00060 0.00355
O11 0.00328 -0.00229 -0.00225
O12 0.00553 0.00027 -0.00120
O13 -0.01085 0.00114 -0.00373
O14 0.00017 -0.00151 0.00053
O15 0.00421 0.00040 -0.00105
O16 -0.00164 0.00029 0.00150
O17 -0.00029 -0.02571 0.00295
O18 0.00168 -0.00249 0.00189
O19 -0.00298 -0.00020 0.00252
O20 -0.00068 0.02516 0.01575
O21 -0.00012 0.00065 0.00038
O22 -0.01089 0.00078 -0.00500
O23 -0.00028 0.02271 0.01419
O24 0.01748 -0.00409 0.03029
O25 0.05363 -0.00143 0.00372
O26 0.00051 -0.02639 0.00342
O27 -0.14949 0.02490 -0.11035
K1 -0.00165 0.00168 -0.00036
K2 -0.00172 0.00173 -0.00030
K3 0.00272 -0.00004 0.00191
K4 -0.00057 -0.00105 -0.00186
K5 0.00419 -0.00034 0.00123
K6 0.00136 0.00113 -0.00138
K7 0.00340 -0.00003 0.00157
K8 -0.00033 -0.00101 -0.00190
K9 0.00236 -0.00029 0.00191
Nb1 -0.00286 -0.01032 -0.01477
Nb2 -0.00225 0.01454 0.00341
Nb3 0.02866 -0.00312 0.00534
Ru1 0.00041 0.00092 -0.00142
Ru2 0.00068 0.00139 -0.00190
Ru3 -0.00114 0.01276 0.00330
Ta1 -0.04726 -0.00242 0.02276
Ta2 -0.00198 -0.01166 -0.01377
Ta3 0.02535 -0.00129 0.00429

O27 moved by -0.01500 0.00000 0.00002; energy -90426.053693
O1 -0.00089 0.00003 -0.00043
O2 -0.00052 0.00157 0.00052
O3 -0.02063 0.00670 -0.03431
O4 -0.00462 0.00174 0.00166
O5 -0.00357 0.00187 0.00165
O6 0.00066 -0.00020 0.00033
O7 0.00071 -0.00039 -0.00106
O8 -0.00048 -0.00016 0.00055
O9 -0.00230 0.00227 -0.00269
O10 -0.05302 0.00003 -0.00277
O11 -0.00298 0.00334 0.00143
O12 -0.00446 0.00022 0.00105
O13 0.01168 -0.00046 0.00392
O14 -0.00038 -0.00060 -0.00055
O15 -0.00477 0.00043 0.00085
O16 0.00290 -0.00023 -0.00204
O17 -0.00010 0.02690 -0.00301
O18 -0.00233 0.00195 -0.00263
O19 0.00159 -0.00066 -0.00146
O20 -0.00057 -0.02287 -0.01583
O21 0.00095 -0.00059 0.00145
O22 0.01092 -0.00224 0.00478
O23 0.00032 -0.02460 -0.01460
O24 -0.01837 0.00518 -0.03180
O25 -0.05139 0.00070 -0.00329
O26 -0.00027 0.02705 -0.00481
O27 0.14987 -0.02590 0.11009
K1 0.00154 -0.00144 0.00032
K2 0.00145 -0.00140 0.00037
K3 -0.00347 0.00092 -0.00154
K4 0.00062 0.00162 0.00198
K5 -0.00360 -0.00008 -0.00180
K6 -0.00147 -0.00099 0.00166
K7 -0.00333 0.00082 -0.00197
K8 0.00116 0.00166 0.00171
K9 -0.00253 -0.00030 -0.00205
Nb1 0.00288 0.01136 0.01427
Nb2 0.00192 -0.01473 -0.00272
Nb3 -0.02876 0.00357 -0.00764
Ru1 0.00051 -0.00236 0.00138
Ru2 -0.00010 -0.00191 0.00172
Ru3 0.00124 -0.01277 -0.00198
Ta1 0.04722 0.00300 -0.02206
Ta2 0.00293 0.01163 0.01416
Ta3 -0.02619 0.00033 -0.00281

O27 moved by 0.00599 0.01375 -0.00001; energy -90426.054120
O1 -0.00143 0.00055 0.00110
O2 0.00003 0.00343 0.00059
O3 0.00298 0.00357 0.00403
O4 -0.00291 0.00128 0.00066
O5 0.00072 0.00163 -0.00006
O6 0.00016 0.00332 -0.00072
O7 0.00017 0.00031 0.00054
O8 -0.00011 -0.00079 0.00014
O9 -0.00188 0.00238 -0.00425
O10 0.01116 -0.00549 0.00394
O11 0.00094 0.00230 -0.00019
O12 0.00250 -0.00047 0.00041
O13 0.00482 -0.00103 -0.01216
O14 0.00017 0.00167 -0.00028
O15 0.00135 -0.00023 0.00001
O16 0.00330 0.00221 -0.00142
O17 -0.00965 0.01994 -0.01065
O18 -0.00188 0.00189 -0.00375
O19 0.00230 0.00209 -0.00076
O20 0.00544 0.01322 0.01996
O21 0.00033 0.00278 0.00025
O22 0.00451 -0.00200 -0.01226
O23 0.00584 0.01240 0.01886
O24 0.00132 0.00379 0.00073
O25 0.01251 -0.00571 0.00320
O26 -0.00973 0.02171 -0.01141
O27 -0.03624 -0.08498 0.00325
K1 0.00051 0.00006 -0.00003
K2 0.00036 0.00011 -0.00003
K3 0.00089 0.00250 0.00014
K4 -0.00034 0.00074 -0.00071
K5 0.00107 0.00176 -0.00024
K6 -0.00039 -0.00068 0.00157
K7 0.00125 0.00288 -0.00018
K8 0.00000 0.00079 -0.00084
K9 0.00109 0.00189 -0.00017
Nb1 -0.00151 -0.01265 -0.00369
Nb2 0.00139 -0.01486 0.00032
Nb3 0.00765 0.02181 -0.00277
Ru1 -0.00273 -0.00146 0.00324
Ru2 -0.00272 -0.00087 0.00308
Ru3 0.00106 -0.01148 0.00064
Ta1 -0.01133 0.00011 0.00334
Ta2 -0.00069 -0.01218 -0.00225
Ta3 0.00771 0.02178 -0.00118

O27 moved by -0.00599 -0.01375 0.00001; energy -90426.054132
O1 0.00066 -0.00044 -0.00053
O2 -0.00050 -0.00215 0.00113
O3 -0.00272 -0.00407 -0.00274
O4 0.00214 -0.00111 -0.00122
O5 -0.00072 -0.00258 -0.00025
O6 -0.00032 -0.00291 -0.00087
O7 0.00181 -0.00078 -0.00078
O8 -0.00033 0.00043 0.00013
O9 0.00172 -0.00294 0.00364
O10 -0.01302 0.00496 -0.00294
O11 -0.00065 -0.00111 -0.00061
O12 -0.00128 0.00091 -0.00037
O13 -0.00399 0.00178 0.01239
O14 -0.00037 -0.00378 0.00028
O15 -0.00205 0.00111 -0.00038
O16 -0.00206 -0.00215 0.00085
O17 0.00892 -0.01850 0.01030
O18 0.00119 -0.00240 0.00295
O19 -0.00368 -0.00295 0.00185
O20 -0.00648 -0.01076 -0.01956
O21 0.00048 -0.00273 0.00162
O22 -0.00445 0.00049 0.01197
O23 -0.00602 -0.01446 -0.01972
O24 -0.00186 -0.00275 -0.00184
O25 -0.01144 0.00497 -0.00302
O26 0.01034 -0.02137 0.01032
O27 0.03658 0.08405 -0.00333
K1 -0.00062 0.00016 -0.00001
K2 -0.00062 0.00025 0.00009
K3 -0.00146 -0.00180 0.00013
K4 0.00040 -0.00018 0.00082
K5 -0.00069 -0.00241 -0.00026
K6 0.00027 0.00081 -0.00129
K7 -0.00096 -0.00184 -0.00029
K8 0.00082 -0.00012 0.00067
K9 -0.00143 -0.00230 0.00015
Nb1 0.00157 0.01383 0.00343
Nb2 -0.00178 0.01493 0.00037
Nb3 -0.00706 -0.02221 0.00387
Ru1 0.00354 0.00006 -0.00339
Ru2 0.00339 0.00031 -0.00314
Ru3 -0.00092 0.01128 0.00068
Ta1 0.01127 0.00046 -0.00264
Ta2 0.00162 0.01202 0.00240
Ta3 -0.00925 -0.02201 -0.00084

O27 moved by 0.00602 0.00393 0.01316; energy -90426.052427
O1 -0.00371 0.00045 0.00466
O2 -0.00060 -0.00238 0.00237
O3 0.04041 -0.01399 0.07877
O4 0.00405 -0.00145 -0.00298
O5 0.00306 -0.00360 -0.00320
O6 -0.00080 0.00104 -0.00246
O7 -0.00344 0.00039 0.00494
O8 -0.00198 0.00548 0.00329
O9 0.00259 -0.00449 0.01016
O10 0.05216 0.00041 -0.00914
O11 0.00270 -0.00314 -0.00341
O12 0.00182 0.00103 -0.00512
O13 -0.03892 -0.00963 0.03698
O14 -0.00054 -0.00255 0.00192
O15 0.00062 0.00099 -0.00442
O16 -0.00120 -0.00006 0.00262
O17 0.00295 -0.04247 -0.00292
O18 0.00198 -0.00394 0.00902
O19 -0.00238 -0.00041 0.00374
O20 0.01098 0.05685 0.03796
O21 -0.00024 0.00135 -0.00033
O22 -0.03768 -0.00942 0.03465
O23 0.01041 0.05335 0.03440
O24 0.03226 -0.00786 0.06418
O25 0.05595 -0.00094 -0.00923
O26 0.00457 -0.04277 -0.00225
O27 -0.15089 0.02800 -0.30265
K1 -0.00200 0.00228 -0.00031
K2 -0.00201 0.00228 -0.00025
K3 0.00281 -0.00052 0.00521
K4 -0.00114 -0.00237 -0.00411
K5 0.00368 0.00016 0.00500
K6 0.00124 0.00401 -0.00308
K7 0.00235 -0.00013 0.00562
K8 -0.00129 -0.00230 -0.00394
K9 0.00167 -0.00027 0.00545
Nb1 -0.00916 -0.02394 -0.03190
Nb2 -0.00367 0.02270 0.00388
Nb3 0.01587 0.00247 0.02513
Ru1 0.02184 0.00099 -0.01452
Ru2 0.02185 0.00119 -0.01526
Ru3 -0.00161 0.02006 0.00454
Ta1 -0.04662 -0.00353 0.03250
Ta2 -0.00617 -0.02672 -0.02908
Ta3 0.01821 0.00342 0.03354

O27 moved by -0.00602 -0.00393 -0.01316; energy -90426.052438
O1 0.00302 -0.00033 -0.00405
O2 0.00013 0.00353 -0.00061
O3 -0.03917 0.01319 -0.07559
O4 -0.00484 0.00161 0.00243
O5 -0.00307 0.00270 0.00288
O6 0.00071 -0.00070 0.00113
O7 0.00534 -0.00087 -0.00522
O8 0.00153 -0.00583 -0.00302
O9 -0.00278 0.00395 -0.01090
O10 -0.05452 -0.00104 0.01064
O11 -0.00241 0.00432 0.00262
O12 -0.00064 -0.00059 0.00517
O13 0.03905 0.01020 -0.03663
O14 0.00033 0.00056 -0.00197
O15 -0.00130 -0.00011 0.00401
O16 0.00236 0.00008 -0.00304
O17 -0.00326 0.04380 0.00326
O18 -0.00265 0.00340 -0.00971
O19 0.00109 -0.00041 -0.00281
O20 -0.01197 -0.05353 -0.03747
O21 0.00100 -0.00123 0.00197
O22 0.03840 0.00806 -0.03501
O23 -0.01059 -0.05609 -0.03526
O24 -0.03359 0.00910 -0.06683
O25 -0.05438 0.00028 0.00896
O26 -0.00439 0.04329 0.00048
O27 0.15066 -0.02896 0.30109
K1 0.00188 -0.00203 0.00030
K2 0.00175 -0.00195 0.00028
K3 -0.00351 0.00136 -0.00481
K4 0.00124 0.00293 0.00419
K5 -0.00306 -0.00054 -0.00555
K6 -0.00135 -0.00387 0.00335
K7 -0.00231 0.00088 -0.00601
K8 0.00206 0.00296 0.00379
K9 -0.00186 -0.00029 -0.00561
Nb1 0.00898 0.02538 0.03095
Nb2 0.00326 -0.02283 -0.00313
Nb3 -0.02149 0.00094 -0.03621
Ru1 -0.02102 -0.00233 0.01441
Ru2 -0.02114 -0.00180 0.01513
Ru3 0.00179 -0.02013 -0.00325
Ta1 0.04656 0.00408 -0.03179
Ta2 0.00731 0.02620 0.02983
Ta3 -0.01318 -0.00737 -0.02241

K1 moved by 0.01500 0.00000 -0.00002; energy -90426.054222
O1 0.00478 0.00092 -0.00008
O2 0.00212 -0.00102 -0.00023
O3 0.00368 -0.00083 0.00296
O4 0.00601 0.00061 -0.00218
O5 0.00040 -0.00331 -0.00085
O6 -0.00070 -0.00001 -0.00235
O7 0.00656 -0.00070 -0.00129
O8 -0.00009 -0.00415 -0.00080
O9 0.00438 -0.00025 0.00230
O10 -0.00116 -0.00060 0.00088
O11 0.00260 0.00080 -0.00107
O12 0.00184 -0.00057 0.00085
O13 -0.00433 0.00006 0.00168
O14 0.00537 -0.00359 0.00066
O15 0.00314 0.00172 -0.00037
O16 -0.00068 0.00006 0.00130
O17 -0.00015 0.00189 0.00041
O18 -0.00077 -0.00043 -0.00125
O19 -0.00488 -0.00075 0.00179
O20 -0.00138 0.00541 0.00053
O21 0.00481 -0.00162 0.00225
O22 -0.00004 -0.00098 0.00014
O23 0.00017 0.00004 0.00023
O24 -0.00165 0.00164 -0.00216
O25 0.00594 -0.00015 -0.00129
O26 0.00239 -0.00055 -0.00075
O27 -0.00145 0.00082 -0.00195
K1 -0.07923 0.00393 -0.00121
K2 0.00006 -0.00018 0.00198
K3 -0.00070 0.00059 0.00007
K4 0.00035 0.00005 -0.00018
K5 0.00403 0.00024 -0.00200
K6 0.00337 0.00037 -0.00164
K7 0.00021 -0.00007 -0.00030
K8 -0.00015 0.00051 -0.00020
K9 -0.00007 -0.00038 0.00200
Nb1 -0.00546 -0.00258 -0.00863
Nb2 0.01327 0.01655 0.01120
Nb3 0.00218 -0.00166 0.00096
Ru1 -0.00612 0.00763 -0.00497
Ru2 0.01178 0.01362 0.00891
Ru3 -0.00537 -0.00342 -0.00553
Ta1 -0.00699 0.00831 -0.00497
Ta2 0.01652 -0.01938 0.00312
Ta3 0.01541 -0.01859 0.00203

K1 moved by -0.01500 0.00000 0.00002; energy -90426.054224
O1 -0.00547 -0.00077 0.00067
O2 -0.00261 0.00227 0.00202
O3 -0.00330 0.00038 -0.00095
O4 -0.00684 -0.00048 0.00159
O5 -0.00041 0.00242 0.00054
O6 0.00055 0.00039 0.00086
O7 -0.00455 0.00019 0.00105
O8 -0.00035 0.00377 0.00106
O9 -0.00478 -0.00051 -0.00295
O10 -0.00080 -0.00002 0.00018
O11 -0.00228 0.00035 0.00022
O12 -0.00063 0.00102 -0.00082
O13 0.00506 0.00059 -0.00143
O14 -0.00481 0.00143 -0.00044
O15 -0.00363 -0.00063 -0.00001
O16 0.00190 -0.00001 -0.00181
O17 -0.00036 -0.00069 -0.00053
O18 0.00010 -0.00010 0.00048
O19 0.00352 -0.00009 -0.00075
O20 0.00025 -0.00312 -0.00055
O21 -0.00379 0.00150 -0.00057
O22 0.00021 -0.00046 -0.00046
O23 -0.00025 -0.00196 -0.00070
O24 0.00083 -0.00050 0.00051
O25 -0.00484 -0.00047 0.00142
O26 -0.00268 0.00120 -0.00078
O27 0.00174 -0.00180 0.00179
K1 0.07906 -0.00354 0.00121
K2 -0.00032 0.00052 -0.00192
K3 0.00017 0.00009 0.00018
K4 -0.00028 0.00051 0.00028
K5 -0.00316 -0.00038 0.00135
K6 -0.00353 -0.00024 0.00196
K7 -0.00036 0.00060 -0.00006
K8 0.00096 0.00013 0.00003
K9 -0.00030 0.00000 -0.00200
Nb1 0.00549 0.00370 0.00801
Nb2 -0.01382 -0.01690 -0.01070
Nb3 -0.00220 0.00162 -0.00113
Ru1 0.00699 -0.00896 0.00483
Ru2 -0.01098 -0.01396 -0.00886
Ru3 0.00544 0.00336 0.00691
Ta1 0.00685 -0.00780 0.00568
Ta2 -0.01530 0.01889 -0.00261
Ta3 -0.01649 0.01846 -0.00279

K1 moved by 0.00599 0.01375 -0.00001; energy -90426.054254
O1 0.00163 0.00328 0.00154
O2 0.00082 0.00469 0.00038
O3 0.00086 0.00220 0.00050
O4 0.00368 0.00296 -0.00106
O5 -0.00066 -0.00465 -0.00069
O6 -0.00133 0.00105 -0.00353
O7 0.00104 0.00346 -0.00112
O8 -0.00086 -0.00492 -0.00063
O9 0.00277 0.00246 0.00095
O10 -0.00242 -0.00104 0.00195
O11 0.00103 0.00612 0.00004
O12 0.00206 -0.00119 0.00430
O13 -0.00063 0.00028 0.00027
O14 0.00197 0.00282 0.00079
O15 0.00098 0.00481 -0.00300
O16 0.00176 0.00087 -0.00129
O17 -0.00012 0.00048 -0.00037
O18 -0.00186 0.00053 -0.00342
O19 -0.00201 -0.00045 0.00071
O20 0.00036 -0.00058 -0.00036
O21 -0.00008 0.00286 -0.00018
O22 -0.00184 -0.00148 0.00134
O23 0.00010 -0.00165 -0.00077
O24 0.00016 0.00048 -0.00019
O25 0.00215 0.00237 -0.00045
O26 0.00121 0.00598 0.00011
O27 0.00094 -0.00063 0.00096
K1 -0.02823 -0.06959 0.00062
K2 -0.00037 -0.00034 0.00025
K3 -0.00027 0.00413 0.00091
K4 -0.00017 0.00070 -0.00009
K5 0.00213 -0.00058 -0.00118
K6 0.00164 -0.00052 -0.00067
K7 -0.00020 0.00060 -0.00049
K8 0.00053 0.00415 0.00076
K9 -0.00034 -0.00056 0.00019
Nb1 -0.00531 -0.00410 0.00971
Nb2 0.01800 0.00794 0.01209
Nb3 0.00159 0.00178 -0.00162
Ru1 0.00322 0.01207 -0.01581
Ru2 0.01619 0.00638 0.01091
Ru3 -0.00477 -0.00514 0.00940
Ta1 0.00467 0.01480 -0.01887
Ta2 -0.00961 -0.00111 -0.00082
Ta3 -0.01044 -0.00174 -0.00209

K1 moved by -0.00599 -0.01375 0.00001; energy -90426.054251
O1 -0.00224 -0.00299 -0.00074
O2 -0.00131 -0.00349 0.00140
O3 -0.00029 -0.00280 0.00144
O4 -0.00459 -0.00297 0.00029
O5 0.00066 0.00374 0.00039
O6 0.00119 -0.00069 0.00203
O7 0.00101 -0.00422 0.00104
O8 0.00041 0.00457 0.00088
O9 -0.00342 -0.00356 -0.00151
O10 0.00044 0.00042 -0.00088
O11 -0.00071 -0.00492 -0.00087
O12 -0.00085 0.00164 -0.00427
O13 0.00133 0.00039 -0.00001
O14 -0.00213 -0.00487 -0.00079
O15 -0.00122 -0.00336 0.00250
O16 -0.00055 -0.00082 0.00078
O17 -0.00039 0.00071 0.00025
O18 0.00118 -0.00106 0.00264
O19 0.00065 -0.00041 0.00033
O20 -0.00150 0.00288 0.00034
O21 0.00091 -0.00281 0.00194
O22 0.00201 0.00004 -0.00167
O23 -0.00018 -0.00026 0.00030
O24 -0.00098 0.00065 -0.00145
O25 -0.00104 -0.00277 0.00043
O26 -0.00089 -0.00543 -0.00147
O27 -0.00066 -0.00033 -0.00114
K1 0.02816 0.06980 -0.00054
K2 0.00011 0.00069 -0.00021
K3 -0.00025 -0.00353 -0.00069
K4 0.00025 -0.00014 0.00019
K5 -0.00131 0.00041 0.00057
K6 -0.00175 0.00067 0.00094
K7 0.00005 -0.00007 0.00013
K8 0.00026 -0.00343 -0.00091
K9 -0.00003 0.00017 -0.00017
Nb1 0.00524 0.00520 -0.01034
Nb2 -0.01869 -0.00804 -0.01159
Nb3 -0.00161 -0.00182 0.00146
Ru1 -0.00244 -0.01359 0.01595
Ru2 -0.01527 -0.00691 -0.01084
Ru3 0.00492 0.00510 -0.00800
Ta1 -0.00469 -0.01405 0.01923
Ta2 0.01061 0.00109 0.00123
Ta3 0.00957 0.00118 0.00140

K1 moved by 0.00602 0.00393 0.01316; energy -90426.054259
O1 0.00036 0.00241 0.00497
O2 0.00013 0.00348 0.00460
O3 0.00239 -0.00005 0.00575
O4 0.00276 0.00172 0.00178
O5 -0.00021 -0.00183 -0.00023
O6 -0.00195 0.00037 -0.00482
O7 0.00236 -0.00076 0.00229
O8 -0.00055 -0.00107 -0.00001
O9 0.00307 -0.00046 0.00548
O10 -0.00006 -0.00004 0.00011
O11 0.00063 0.00050 0.00222
O12 0.00019 0.00131 -0.00169
O13 -0.00260 0.00009 0.00182
O14 0.00300 -0.00063 0.00264
O15 0.00217 0.00129 0.00346
O16 0.00467 -0.00001 -0.00288
O17 0.00014 -0.00178 -0.00130
O18 -0.00254 0.00006 -0.00488
O19 -0.00325 -0.00074 0.00209
O20 -0.00090 0.00231 0.00123
O21 0.00129 0.00098 0.00496
O22 0.00158 -0.00040 -0.00084
O23 0.00051 -0.00278 -0.00144
O24 -0.00092 0.00092 -0.00123
O25 0.00133 0.00012 0.00244
O26 0.00111 0.00216 0.00195
O27 -0.00039 -0.00003 -0.00053
K1 -0.03195 -0.01777 -0.06477
K2 0.00165 -0.00052 0.00355
K3 -0.00038 0.00235 -0.00025
K4 -0.00008 0.00013 0.00051
K5 0.00043 -0.00038 -0.00082
K6 0.00000 -0.00010 -0.00031
K7 -0.00026 0.00023 0.00022
K8 0.00019 0.00221 -0.00040
K9 0.00138 -0.00090 0.00337
Nb1 -0.01137 0.00845 0.01968
Nb2 0.01873 0.01319 0.00405
Nb3 -0.00053 0.00205 0.00250
Ru1 -0.00512 -0.00796 -0.00161
Ru2 0.01699 0.00960 0.00355
Ru3 -0.00915 0.00716 0.01744
Ta1 -0.00591 -0.00803 0.00048
Ta2 0.00591 -0.00827 -0.00723
Ta3 0.00517 -0.00857 -0.00792

K1 moved by -0.00602 -0.00393 -0.01316; energy -90426.054259
O1 -0.00087 -0.00186 -0.00379
O2 -0.00069 -0.00224 -0.00256
O3 -0.00180 -0.00057 -0.00376
O4 -0.00377 -0.00195 -0.00290
O5 0.00020 0.00094 -0.00009
O6 0.00182 0.00001 0.00331
O7 -0.00038 0.00024 -0.00252
O8 0.00010 0.00070 0.00028
O9 -0.00330 -0.00010 -0.00617
O10 -0.00190 -0.00058 0.00094
O11 -0.00024 0.00068 -0.00330
O12 0.00102 -0.00087 0.00172
O13 0.00330 0.00058 -0.00155
O14 -0.00289 -0.00145 -0.00256
O15 -0.00281 -0.00039 -0.00379
O16 -0.00346 0.00006 0.00237
O17 -0.00066 0.00299 0.00118
O18 0.00187 -0.00059 0.00412
O19 0.00189 -0.00011 -0.00106
O20 -0.00023 -0.00001 -0.00125
O21 -0.00047 -0.00092 -0.00324
O22 -0.00141 -0.00104 0.00053
O23 -0.00058 0.00086 0.00097
O24 0.00010 0.00021 -0.00041
O25 -0.00018 -0.00074 -0.00234
O26 -0.00102 -0.00159 -0.00340
O27 0.00067 -0.00094 0.00035
K1 0.03195 0.01800 0.06462
K2 -0.00188 0.00084 -0.00343
K3 -0.00015 -0.00169 0.00050
K4 0.00016 0.00043 -0.00041
K5 0.00037 0.00022 0.00022
K6 -0.00009 0.00024 0.00058
K7 0.00011 0.00030 -0.00058
K8 0.00061 -0.00154 0.00023
K9 -0.00179 0.00054 -0.00343
Nb1 0.01111 -0.00715 -0.01999
Nb2 -0.01943 -0.01345 -0.00334
Nb3 0.00052 -0.00209 -0.00267
Ru1 0.00592 0.00660 0.00140
Ru2 -0.01607 -0.01000 -0.00367
Ru3 0.00946 -0.00736 -0.01630
Ta1 0.00584 0.00857 0.00031
Ta2 -0.00498 0.00815 0.00762
Ta3 -0.00598 0.00810 0.00726

K2 moved by 0.01500 0.00000 -0.00002; energy -90426.054251
O1 0.00494 -0.00053 -0.00075
O2 0.00384 -0.00217 0.00105
O3 -0.00096 0.00066 -0.00030
O4 0.00506 0.00098 -0.00102
O5 0.00243 -0.00106 -0.00026
O6 0.00360 -0.00079 -0.00037
O7 0.00587 0.00055 -0.00071
O8 -0.00008 -0.00406 -0.00075
O9 -0.00079 -0.00031 -0.00180
O10 0.00422 0.00007 -0.00102
O11 0.00048 -0.00283 -0.00115
O12 0.00376 0.00032 0.00076
O13 0.00039 0.00005 0.00032
O14 0.00226 -0.00242 -0.00125
O15 0.00079 -0.00035 0.00048
O16 -0.00362 -0.00022 0.00104
O17 0.00412 -0.00046 0.00074
O18 0.00417 0.00136 0.00075
O19 -0.00216 -0.00033 0.00219
O20 -0.00036 0.00203 0.00037
O21 -0.00004 -0.00009 -0.00017
O22 -0.00498 -0.00096 0.00153
O23 -0.00090 0.00329 0.00030
O24 0.00295 -0.00024 0.00023
O25 0.00029 -0.00069 0.00049
O26 0.00033 0.00150 -0.00023
O27 -0.00144 0.00075 -0.00187
K1 0.00014 -0.00023 0.00200
K2 -0.07525 0.00668 0.00231
K3 -0.00015 0.00012 0.00210
K4 -0.00055 0.00050 -0.00008
K5 0.00076 -0.00040 -0.00045
K6 0.00348 0.00044 -0.00161
K7 0.00348 0.00055 -0.00179
K8 0.00074 0.00008 -0.00032
K9 -0.00067 0.00001 -0.00012
Nb1 0.01568 -0.01708 0.00305
Nb2 -0.00561 -0.00421 -0.00689
Nb3 0.01694 -0.01912 0.00261
Ru1 0.01187 0.01330 0.00828
Ru2 -0.00610 0.00793 -0.00457
Ru3 0.01125 0.01310 0.00895
Ta1 -0.00681 0.00927 -0.00515
Ta2 -0.00500 -0.00343 -0.00760
Ta3 0.00165 -0.00157 0.00069

K2 moved by -0.01500 0.00000 0.00002; energy -90426.054255
O1 -0.00573 0.00069 0.00131
O2 -0.00504 0.00350 0.00047
O3 0.00155 -0.00130 0.00222
O4 -0.00578 -0.00079 0.00048
O5 -0.00247 0.00014 -0.00001
O6 -0.00398 0.00138 -0.00102
O7 -0.00396 -0.00105 0.00043
O8 -0.00037 0.00372 0.00102
O9 0.00061 -0.00022 0.00115
O10 -0.00612 -0.00072 0.00208
O11 -0.00017 0.00397 0.00036
O12 -0.00274 -0.00007 -0.00071
O13 0.00033 0.00062 -0.00007
O14 -0.00245 0.00035 0.00119
O15 -0.00148 0.00122 -0.00083
O16 0.00484 0.00026 -0.00156
O17 -0.00392 0.00160 -0.00064
O18 -0.00462 -0.00165 -0.00153
O19 0.00079 -0.00052 -0.00115
O20 -0.00077 0.00026 -0.00039
O21 0.00085 0.00017 0.00195
O22 0.00515 -0.00047 -0.00185
O23 0.00082 -0.00521 -0.00077
O24 -0.00356 0.00119 -0.00197
O25 0.00087 0.00003 -0.00036
O26 0.00004 -0.00089 -0.00110
O27 0.00173 -0.00171 0.00169
K1 -0.00024 0.00046 -0.00204
K2 0.07498 -0.00643 -0.00226
K3 -0.00039 0.00054 -0.00185
K4 0.00062 0.00009 0.00019
K5 0.00006 0.00025 -0.00016
K6 -0.00354 -0.00030 0.00185
K7 -0.00368 -0.00003 0.00147
K8 0.00007 0.00058 0.00016
K9 0.00028 -0.00042 0.00011
Nb1 -0.01590 0.01857 -0.00367
Nb2 0.00531 0.00411 0.00754
Nb3 -0.01677 0.01874 -0.00272
Ru1 -0.01119 -0.01492 -0.00854
Ru2 0.00670 -0.00856 0.00450
Ru3 -0.01100 -0.01299 -0.00749
Ta1 0.00685 -0.00863 0.00582
Ta2 0.00595 0.00335 0.00810
Ta3 -0.00255 0.00111 -0.00139

K2 moved by 0.00599 0.01375 -0.00001; energy -90426.054289
O1 -0.00038 0.00402 -0.00106
O2 0.00151 0.00479 0.00174
O3 0.00096 -0.00047 0.00186
O4 0.00197 0.00318 0.00044
O5 0.00088 0.00481 0.00065
O6 -0.00002 0.00295 -0.00090
O7 0.00245 0.00265 0.00053
O8 -0.00084 -0.00483 -0.00053
O9 -0.00164 0.00064 -0.00354
O10 0.00161 0.00155 0.00006
O11 -0.00043 -0.00405 -0.00100
O12 0.00126 0.00264 -0.00127
O13 -0.00116 -0.00041 0.00143
O14 0.00104 0.00298 -0.00081
O15 0.00094 -0.00095 0.00359
O16 -0.00095 0.00002 0.00023
O17 0.00163 0.00605 0.00117
O18 0.00333 0.00439 -0.00090
O19 0.00018 0.00054 -0.00058
O20 -0.00042 0.00056 -0.00053
O21 -0.00091 0.00089 -0.00191
O22 -0.00127 -0.00083 0.00017
O23 0.00083 -0.00319 -0.00062
O24 0.00015 0.00307 -0.00099
O25 -0.00095 -0.00121 0.00162
O26 0.00035 -0.00010 -0.00112
O27 0.00095 -0.00069 0.00096
K1 -0.00030 -0.00040 0.00035
K2 -0.02414 -0.06634 -0.00016
K3 -0.00050 -0.00007 0.00029
K4 0.00008 0.00401 0.00079
K5 0.00033 0.00034 -0.00054
K6 0.00163 -0.00051 -0.00064
K7 0.00169 -0.00035 -0.00103
K8 0.00025 0.00078 -0.00028
K9 -0.00013 0.00374 0.00071
Nb1 -0.00935 -0.00052 -0.00202
Nb2 -0.00535 -0.00530 0.01062
Nb3 -0.01045 -0.00175 -0.00196
Ru1 0.01603 0.00595 0.00973
Ru2 0.00348 0.01282 -0.01536
Ru3 0.01557 0.00565 0.00988
Ta1 0.00370 0.01595 -0.01801
Ta2 -0.00454 -0.00466 0.01090
Ta3 0.00091 0.00167 -0.00197

K2 moved by -0.00599 -0.01375 0.00001; energy -90426.054286
O1 -0.00044 -0.00363 0.00146
O2 -0.00204 -0.00357 -0.00002
O3 -0.00037 -0.00016 0.00006
O4 -0.00261 -0.00284 -0.00078
O5 -0.00091 -0.00578 -0.00093
O6 -0.00016 -0.00255 -0.00059
O7 -0.00061 -0.00330 -0.00101
O8 0.00040 0.00447 0.00081
O9 0.00146 -0.00118 0.00289
O10 -0.00354 -0.00241 0.00113
O11 0.00072 0.00522 0.00019
O12 -0.00046 -0.00271 0.00143
O13 0.00188 0.00108 -0.00116
O14 -0.00124 -0.00501 0.00075
O15 -0.00164 0.00181 -0.00396
O16 0.00216 0.00003 -0.00074
O17 -0.00209 -0.00481 -0.00126
O18 -0.00351 -0.00434 0.00001
O19 -0.00154 -0.00139 0.00161
O20 -0.00071 0.00172 0.00051
O21 0.00172 -0.00080 0.00369
O22 0.00146 -0.00061 -0.00049
O23 -0.00090 0.00127 0.00014
O24 -0.00094 -0.00197 -0.00068
O25 0.00212 0.00055 -0.00149
O26 0.00002 0.00071 -0.00021
O27 -0.00066 -0.00028 -0.00113
K1 0.00019 0.00062 -0.00036
K2 0.02386 0.06663 0.00020
K3 -0.00004 0.00073 -0.00007
K4 0.00000 -0.00351 -0.00071
K5 0.00048 -0.00049 -0.00007
K6 -0.00174 0.00064 0.00091
K7 -0.00185 0.00089 0.00067
K8 0.00056 -0.00012 0.00012
K9 -0.00026 -0.00406 -0.00070
Nb1 0.00934 0.00159 0.00149
Nb2 0.00495 0.00517 -0.00998
Nb3 0.01039 0.00181 0.00176
Ru1 -0.01547 -0.00739 -0.01000
Ru2 -0.00278 -0.01325 0.01501
Ru3 -0.01520 -0.00573 -0.00840
Ta1 -0.00378 -0.01555 0.01903
Ta2 0.00559 0.00461 -0.01039
Ta3 -0.00182 -0.00213 0.00126

K2 moved by 0.00602 0.00393 0.01316; energy -90426.054258
O1 0.00077 -0.00058 0.00289
O2 0.00213 0.00133 0.00342
O3 -0.00006 0.00001 0.00082
O4 -0.00018 0.00186 0.00410
O5 0.00093 0.00143 0.00194
O6 0.00179 0.00054 0.00463
O7 0.00078 0.00122 0.00353
O8 -0.00053 -0.00165 -0.00004
O9 -0.00240 0.00006 -0.00511
O10 -0.00066 0.00026 0.00296
O11 -0.00012 -0.00092 -0.00054
O12 0.00326 0.00058 0.00461
O13 0.00154 0.00066 -0.00039
O14 0.00028 0.00179 0.00365
O15 -0.00073 0.00149 -0.00171
O16 -0.00227 -0.00023 0.00148
O17 0.00225 0.00238 0.00294
O18 0.00268 0.00048 0.00376
O19 0.00280 -0.00060 -0.00195
O20 -0.00007 -0.00063 -0.00119
O21 -0.00133 0.00019 -0.00285
O22 -0.00341 -0.00103 0.00182
O23 -0.00039 -0.00017 0.00096
O24 0.00183 0.00077 0.00444
O25 0.00166 0.00002 -0.00035
O26 0.00066 -0.00172 -0.00194
O27 -0.00037 -0.00012 -0.00044
K1 0.00163 -0.00064 0.00350
K2 -0.02667 -0.01807 -0.06722
K3 0.00137 -0.00037 0.00358
K4 -0.00019 0.00219 -0.00032
K5 0.00029 -0.00011 0.00015
K6 -0.00002 -0.00019 -0.00035
K7 -0.00007 -0.00004 -0.00073
K8 0.00031 0.00027 0.00039
K9 -0.00033 0.00187 -0.00038
Nb1 0.00535 -0.00709 -0.00809
Nb2 -0.01015 0.00919 0.02105
Nb3 0.00613 -0.00842 -0.00822
Ru1 0.01685 0.00951 0.00247
Ru2 -0.00492 -0.00724 -0.00158
Ru3 0.01652 0.01001 0.00246
Ta1 -0.00580 -0.00785 -0.00070
Ta2 -0.01011 0.00816 0.02060
Ta3 -0.00102 0.00141 0.00192

K2 moved by -0.00602 -0.00393 -0.01316; energy -90426.054257
O1 -0.00152 0.00075 -0.00234
O2 -0.00291 -0.00009 -0.00178
O3 0.00065 -0.00065 0.00109
O4 -0.00038 -0.00130 -0.00408
O5 -0.00101 -0.00235 -0.00199
O6 -0.00195 -0.00015 -0.00607
O7 0.00098 -0.00210 -0.00437
O8 0.00009 0.00130 0.00030
O9 0.00223 -0.00059 0.00444
O10 -0.00128 -0.00092 -0.00188
O11 0.00042 0.00206 -0.00025
O12 -0.00210 -0.00016 -0.00461
O13 -0.00082 0.00001 0.00065
O14 -0.00040 -0.00386 -0.00398
O15 0.00003 -0.00062 0.00136
O16 0.00347 0.00028 -0.00198
O17 -0.00247 -0.00116 -0.00295
O18 -0.00330 -0.00098 -0.00450
O19 -0.00417 -0.00026 0.00299
O20 -0.00107 0.00293 0.00117
O21 0.00213 -0.00011 0.00465
O22 0.00361 -0.00040 -0.00215
O23 0.00031 -0.00175 -0.00143
O24 -0.00265 0.00034 -0.00615
O25 -0.00049 -0.00068 0.00048
O26 -0.00028 0.00232 0.00060
O27 0.00067 -0.00085 0.00028
K1 -0.00177 0.00090 -0.00359
K2 0.02637 0.01839 0.06734
K3 -0.00188 0.00101 -0.00329
K4 0.00027 -0.00163 0.00043
K5 0.00053 -0.00004 -0.00076
K6 -0.00011 0.00033 0.00064
K7 -0.00006 0.00058 0.00036
K8 0.00050 0.00039 -0.00055
K9 -0.00006 -0.00225 0.00037
Nb1 -0.00530 0.00824 0.00758
Nb2 0.00955 -0.00910 -0.02007
Nb3 -0.00624 0.00838 0.00800
Ru1 -0.01630 -0.01106 -0.00256
Ru2 0.00558 0.00664 0.00157
Ru3 -0.01614 -0.00997 -0.00117
Ta1 0.00577 0.00846 0.00129
Ta2 0.01137 -0.00843 -0.02044
Ta3 0.00011 -0.00187 -0.00263

K3 moved by 0.01500 0.00000 -0.00002; energy -90426.054189
O1 -0.00049 -0.00017 0.00063
O2 -0.00012 0.00160 0.00128
O3 -0.00125 0.00107 -0.00094
O4 0.00540 0.00010 -0.00169
O5 0.00393 -0.00037 0.00066
O6 -0.00145 0.00141 -0.00244
O7 0.00709 0.00041 -0.00157
O8 0.00200 -0.00067 -0.00118
O9 0.00436 -0.00191 0.00108
O10 0.00506 -0.00006 -0.00131
O11 0.00044 -0.00247 -0.00102
O12 0.00013 -0.00013 -0.00097
O13 0.00626 0.00040 -0.00137
O14 0.00018 -0.00399 -0.00063
O15 0.00413 0.00046 0.00291
O16 0.00050 -0.00019 0.00006
O17 0.00201 -0.00038 -0.00057
O18 0.00122 -0.00102 0.00127
O19 -0.00498 -0.00068 0.00190
O20 0.00350 0.00085 0.00050
O21 0.00502 0.00002 0.00392
O22 -0.00116 -0.00064 0.00143
O23 0.00009 0.00013 0.00021
O24 -0.00090 0.00027 -0.00192
O25 -0.00382 -0.00055 0.00147
O26 -0.00060 0.00525 -0.00008
O27 0.00334 -0.00063 0.00207
K1 -0.00049 0.00029 -0.00001
K2 0.00000 -0.00013 0.00191
K3 -0.08342 0.00349 -0.00446
K4 0.00023 -0.00001 0.00211
K5 -0.00006 0.00005 -0.00033
K6 0.00019 -0.00022 -0.00009
K7 0.00339 0.00069 -0.00191
K8 0.00404 0.00073 -0.00190
K9 0.00005 -0.00050 -0.00023
Nb1 0.00241 -0.00101 0.00096
Nb2 0.01455 -0.02028 0.00313
Nb3 -0.00552 -0.00365 -0.00870
Ru1 -0.00497 -0.00366 -0.00694
Ru2 -0.00682 0.00668 -0.00574
Ru3 -0.00700 0.00678 -0.00480
Ta1 0.01387 0.01635 0.00981
Ta2 0.01473 0.01708 0.01039
Ta3 0.01493 -0.02078 0.00309

K3 moved by -0.01500 0.00000 0.00002; energy -90426.054196
O1 -0.00026 0.00029 -0.00005
O2 -0.00035 -0.00034 0.00047
O3 0.00184 -0.00169 0.00285
O4 -0.00623 0.00009 0.00113
O5 -0.00471 -0.00049 -0.00123
O6 0.00130 -0.00104 0.00094
O7 -0.00508 -0.00086 0.00134
O8 -0.00245 0.00030 0.00149
O9 -0.00478 0.00159 -0.00162
O10 -0.00709 -0.00058 0.00236
O11 -0.00014 0.00363 0.00023
O12 0.00109 0.00059 0.00102
O13 -0.00549 0.00023 0.00164
O14 -0.00038 0.00189 0.00061
O15 -0.00503 0.00020 -0.00326
O16 0.00073 0.00024 -0.00057
O17 -0.00250 0.00159 0.00041
O18 -0.00188 0.00049 -0.00203
O19 0.00361 -0.00019 -0.00086
O20 -0.00389 0.00139 -0.00029
O21 -0.00401 0.00027 -0.00214
O22 0.00134 -0.00080 -0.00175
O23 -0.00017 -0.00205 -0.00069
O24 0.00007 0.00086 0.00025
O25 0.00498 -0.00009 -0.00133
O26 0.00097 -0.00465 -0.00125
O27 -0.00285 -0.00050 -0.00232
K1 0.00038 -0.00008 -0.00003
K2 -0.00024 0.00047 -0.00186
K3 0.08294 -0.00289 0.00467
K4 -0.00016 0.00057 -0.00201
K5 0.00088 -0.00018 -0.00028
K6 -0.00030 0.00036 0.00036
K7 -0.00350 -0.00015 0.00151
K8 -0.00328 -0.00008 0.00178
K9 -0.00043 0.00012 0.00023
Nb1 -0.00245 0.00216 -0.00152
Nb2 -0.01511 0.02057 -0.00249
Nb3 0.00542 0.00366 0.00859
Ru1 0.00583 0.00221 0.00676
Ru2 0.00757 -0.00717 0.00561
Ru3 0.00706 -0.00695 0.00614
Ta1 -0.01410 -0.01606 -0.00932
Ta2 -0.01352 -0.01691 -0.00974
Ta3 -0.01564 0.01996 -0.00374

K3 moved by 0.00599 0.01375 -0.00001; energy -90426.054266
O1 -0.00199 -0.00067 0.00176
O2 -0.00007 0.00038 0.00051
O3 0.00094 -0.00046 0.00174
O4 -0.00010 0.00365 -0.00122
O5 0.00153 0.00511 0.00091
O6 0.00052 0.00010 0.00001
O7 0.00522 0.00318 -0.00013
O8 0.00090 0.00400 -0.00040
O9 -0.00047 0.00267 -0.00069
O10 0.00177 0.00205 -0.00067
O11 -0.00038 -0.00364 -0.00085
O12 -0.00071 0.00087 -0.00253
O13 0.00046 0.00359 -0.00034
O14 -0.00061 -0.00477 -0.00040
O15 0.00295 0.00294 0.00244
O16 -0.00120 -0.00064 0.00125
O17 0.00083 0.00548 -0.00010
O18 0.00159 -0.00172 0.00456
O19 -0.00191 -0.00047 0.00075
O20 0.00088 0.00666 0.00086
O21 0.00394 0.00275 0.00319
O22 0.00163 0.00015 -0.00135
O23 0.00013 -0.00171 -0.00072
O24 -0.00152 0.00132 -0.00336
O25 -0.00049 -0.00043 0.00026
O26 0.00106 -0.00132 -0.00098
O27 0.00095 0.00181 -0.00071
K1 -0.00001 0.00395 0.00089
K2 -0.00027 -0.00027 0.00025
K3 -0.03058 -0.06700 -0.00490
K4 -0.00008 -0.00010 0.00024
K5 0.00050 0.00362 0.00049
K6 -0.00025 0.00039 -0.00011
K7 0.00153 -0.00024 -0.00095
K8 0.00215 -0.00017 -0.00097
K9 -0.00044 0.00013 -0.00020
Nb1 0.00191 0.00251 -0.00179
Nb2 -0.01041 -0.00141 -0.00109
Nb3 -0.00617 -0.00534 0.00978
Ru1 -0.00505 -0.00573 0.00833
Ru2 0.00250 0.01125 -0.01767
Ru3 0.00198 0.01100 -0.01617
Ta1 0.01837 0.00902 0.01086
Ta2 0.01913 0.00885 0.01138
Ta3 -0.01069 -0.00135 -0.00216

K3 moved by -0.00599 -0.01375 0.00001; energy -90426.054260
O1 0.00125 0.00079 -0.00119
O2 -0.00040 0.00089 0.00124
O3 -0.00034 -0.00017 0.00018
O4 -0.00074 -0.00322 0.00049
O5 -0.00159 -0.00606 -0.00125
O6 -0.00067 0.00028 -0.00152
O7 -0.00311 -0.00346 0.00011
O8 -0.00136 -0.00441 0.00071
O9 0.00026 -0.00317 0.00005
O10 -0.00387 -0.00284 0.00154
O11 0.00069 0.00479 0.00007
O12 0.00192 -0.00043 0.00257
O13 0.00033 -0.00319 0.00075
O14 0.00039 0.00267 0.00036
O15 -0.00412 -0.00263 -0.00270
O16 0.00241 0.00069 -0.00175
O17 -0.00132 -0.00422 -0.00005
O18 -0.00226 0.00119 -0.00532
O19 0.00052 -0.00038 0.00029
O20 -0.00196 -0.00433 -0.00085
O21 -0.00269 -0.00213 -0.00150
O22 -0.00145 -0.00159 0.00102
O23 -0.00021 -0.00022 0.00025
O24 0.00069 -0.00017 0.00171
O25 0.00167 -0.00024 -0.00013
O26 -0.00069 0.00192 -0.00035
O27 -0.00064 -0.00282 0.00051
K1 -0.00012 -0.00366 -0.00090
K2 0.00002 0.00061 -0.00017
K3 0.03005 0.06767 0.00506
K4 0.00014 0.00066 -0.00016
K5 0.00033 -0.00383 -0.00112
K6 0.00014 -0.00026 0.00038
K7 -0.00168 0.00076 0.00059
K8 -0.00135 0.00084 0.00081
K9 0.00006 -0.00051 0.00019
Nb1 -0.00194 -0.00135 0.00122
Nb2 0.01007 0.00125 0.00182
Nb3 0.00618 0.00537 -0.00987
Ru1 0.00583 0.00426 -0.00852
Ru2 -0.00184 -0.01192 0.01783
Ru3 -0.00184 -0.01101 0.01726
Ta1 -0.01874 -0.00851 -0.01038
Ta2 -0.01777 -0.00890 -0.01071
Ta3 0.00975 0.00100 0.00142

K3 moved by 0.00602 0.00393 0.01316; energy -90426.054236
O1 0.00066 0.00030 -0.00022
O2 0.00026 -0.00146 -0.00029
O3 -0.00015 0.00007 0.00051
O4 0.00112 -0.00005 0.00191
O5 0.00198 0.00212 0.00298
O6 -0.00063 0.00064 -0.00136
O7 0.00482 0.00242 0.00302
O8 -0.00032 0.00115 0.00434
O9 0.00115 0.00073 0.00480
O10 0.00057 0.00022 0.00162
O11 -0.00016 -0.00053 -0.00046
O12 -0.00153 0.00046 -0.00419
O13 0.00167 0.00028 0.00231
O14 -0.00042 -0.00221 -0.00007
O15 0.00266 0.00043 0.00552
O16 0.00187 0.00030 -0.00085
O17 0.00068 0.00312 0.00222
O18 -0.00051 0.00072 -0.00153
O19 -0.00326 -0.00062 0.00210
O20 0.00140 0.00338 0.00288
O21 0.00324 -0.00008 0.00635
O22 0.00474 -0.00076 -0.00305
O23 0.00057 -0.00320 -0.00154
O24 -0.00239 0.00075 -0.00519
O25 -0.00205 -0.00058 0.00171
O26 -0.00008 0.00164 0.00062
O27 0.00278 -0.00051 0.00485
K1 -0.00022 0.00204 -0.00035
K2 0.00159 -0.00061 0.00342
K3 -0.03693 -0.02110 -0.06510
K4 0.00175 -0.00047 0.00364
K5 0.00025 0.00187 -0.00065
K6 -0.00028 -0.00003 0.00054
K7 -0.00009 0.00010 -0.00057
K8 0.00049 0.00016 -0.00060
K9 -0.00038 -0.00030 0.00040
Nb1 -0.00049 0.00290 0.00247
Nb2 0.00476 -0.00929 -0.00742
Nb3 -0.01262 0.00805 0.02025
Ru1 -0.01032 0.00602 0.01670
Ru2 -0.00497 -0.00761 -0.00144
Ru3 -0.00537 -0.00723 -0.00042
Ta1 0.01977 0.01281 0.00416
Ta2 0.02007 0.01295 0.00410
Ta3 0.00431 -0.00901 -0.00812

K3 moved by -0.00602 -0.00393 -0.01316; energy -90426.054234
O1 -0.00141 -0.00018 0.00080
O2 -0.00072 0.00272 0.00204
O3 0.00074 -0.00071 0.00142
O4 -0.00191 0.00025 -0.00250
O5 -0.00231 -0.00305 -0.00342
O6 0.00048 -0.00027 -0.00016
O7 -0.00259 -0.00246 -0.00268
O8 -0.00023 -0.00155 -0.00378
O9 -0.00134 -0.00125 -0.00540
O10 -0.00275 -0.00119 -0.00108
O11 0.00047 0.00171 -0.00034
O12 0.00276 -0.00001 0.00422
O13 -0.00094 0.00035 -0.00203
O14 0.00021 0.00010 0.00005
O15 -0.00340 0.00041 -0.00590
O16 -0.00065 -0.00025 0.00034
O17 -0.00111 -0.00191 -0.00260
O18 -0.00016 -0.00126 0.00077
O19 0.00189 -0.00024 -0.00106
O20 -0.00224 -0.00106 -0.00279
O21 -0.00240 0.00019 -0.00454
O22 -0.00457 -0.00067 0.00272
O23 -0.00066 0.00129 0.00107
O24 0.00155 0.00038 0.00355
O25 0.00322 -0.00007 -0.00158
O26 0.00045 -0.00103 -0.00195
O27 -0.00249 -0.00048 -0.00509
K1 0.00010 -0.00181 0.00031
K2 -0.00188 0.00097 -0.00341
K3 0.03638 0.02172 0.06530
K4 -0.00165 0.00100 -0.00348
K5 0.00057 -0.00203 0.00005
K6 0.00017 0.00017 -0.00027
K7 -0.00008 0.00043 0.00022
K8 0.00034 0.00051 0.00043
K9 -0.00001 -0.00008 -0.00039
Nb1 0.00045 -0.00175 -0.00303
Nb2 -0.00504 0.00923 0.00818
Nb3 0.01284 -0.00822 -0.02068
Ru1 0.01092 -0.00733 -0.01661
Ru2 0.00567 0.00710 0.00125
Ru3 0.00548 0.00709 0.00183
Ta1 -0.02015 -0.01245 -0.00347
Ta2 -0.01871 -0.01286 -0.00366
Ta3 -0.00530 0.00856 0.00736

K4 moved by 0.01500 0.00000 -0.00002; energy -90426.054268
O1 -0.00492 0.00001 0.00180
O2 -0.00092 0.00528 0.00151
O3 0.00312 -0.00025 0.00173
O4 -0.00070 -0.00018 0.00005
O5 0.00015 0.00039 0.00017
O6 -0.00161 0.00154 -0.00257
O7 0.00563 -0.00077 -0.00093
O8 0.00555 -0.00073 0.00153
O9 -0.00154 0.00074 -0.00210
O10 0.00446 0.00008 -0.00093
O11 0.00252 -0.00028 -0.00160
O12 0.00428 -0.00139 -0.00070
O13 0.00556 0.00132 -0.00026
O14 0.00021 -0.00383 -0.00055
O15 -0.00081 0.00035 -0.00123
O16 0.00646 0.00033 -0.00196
O17 -0.00018 -0.00286 -0.00092
O18 0.00401 0.00139 0.00082
O19 -0.00119 -0.00083 0.00110
O20 0.00197 0.00049 -0.00011
O21 0.00172 -0.00076 0.00198
O22 -0.00463 -0.00105 0.00135
O23 0.00172 0.00038 -0.00006
O24 0.00259 -0.00035 0.00064
O25 -0.00070 -0.00020 0.00167
O26 0.00032 0.00157 -0.00016
O27 -0.00045 -0.00063 -0.00113
K1 0.00026 -0.00025 -0.00019
K2 -0.00071 0.00046 -0.00006
K3 -0.00007 0.00013 0.00202
K4 -0.07309 0.00162 0.00249
K5 0.00056 -0.00043 0.00176
K6 -0.00045 0.00017 0.00007
K7 0.00019 0.00001 -0.00050
K8 0.00379 0.00067 -0.00170
K9 0.00352 0.00022 -0.00168
Nb1 0.01526 -0.02024 0.00294
Nb2 0.00250 -0.00139 0.00171
Nb3 0.01488 0.01485 0.00945
Ru1 0.01297 -0.01623 0.00243
Ru2 0.01219 0.01263 0.00805
Ru3 -0.00665 0.00735 -0.00406
Ta1 -0.00537 -0.00342 -0.00721
Ta2 -0.00647 0.00882 -0.00587
Ta3 -0.00595 -0.00471 -0.00878

K4 moved by -0.01500 0.00000 0.00002; energy -90426.054266
O1 0.00417 0.00012 -0.00121
O2 0.00045 -0.00402 0.00024
O3 -0.00231 -0.00056 0.00010
O4 -0.00009 0.00035 -0.00061
O5 -0.00016 -0.00129 -0.00048
O6 0.00146 -0.00115 0.00106
O7 -0.00372 0.00033 0.00067
O8 -0.00678 0.00043 -0.00153
O9 0.00135 -0.00128 0.00144
O10 -0.00637 -0.00067 0.00201
O11 -0.00223 0.00141 0.00085
O12 -0.00330 0.00206 0.00086
O13 -0.00490 -0.00068 0.00050
O14 -0.00042 0.00175 0.00053
O15 0.00011 0.00052 0.00087
O16 -0.00518 -0.00031 0.00145
O17 -0.00033 0.00405 0.00080
O18 -0.00490 -0.00217 -0.00156
O19 -0.00016 -0.00003 -0.00006
O20 -0.00308 0.00181 0.00004
O21 -0.00092 0.00084 -0.00020
O22 0.00481 -0.00041 -0.00167
O23 -0.00120 -0.00235 -0.00023
O24 -0.00322 0.00167 -0.00230
O25 0.00186 -0.00046 -0.00153
O26 0.00005 -0.00097 -0.00117
O27 0.00074 -0.00035 0.00094
K1 -0.00038 0.00048 0.00016
K2 0.00046 -0.00014 0.00011
K3 -0.00046 0.00053 -0.00178
K4 0.07331 -0.00102 -0.00237
K5 0.00025 0.00027 -0.00237
K6 0.00034 -0.00002 0.00021
K7 -0.00034 0.00053 0.00014
K8 -0.00294 0.00000 0.00150
K9 -0.00395 -0.00061 0.00172
Nb1 -0.01511 0.02107 -0.00346
Nb2 -0.00286 0.00133 -0.00100
Nb3 -0.01474 -0.01462 -0.00944
Ru1 -0.01230 0.01509 -0.00258
Ru2 -0.01165 -0.01341 -0.00830
Ru3 0.00685 -0.00739 0.00535
Ta1 0.00540 0.00395 0.00784
Ta2 0.00742 -0.00901 0.00633
Ta3 0.00497 0.00430 0.00812

K4 moved by 0.00599 0.01375 -0.00001; energy -90426.054275
O1 -0.00170 -0.00001 0.00070
O2 0.00061 -0.00094 0.00061
O3 0.00109 0.00194 0.00094
O4 -0.00243 -0.00074 0.00135
O5 0.00020 -0.00111 -0.00070
O6 0.00054 0.00002 0.00003
O7 0.00389 0.00276 -0.00159
O8 0.00184 0.00426 0.00126
O9 0.00070 -0.00053 0.00086
O10 0.00136 0.00238 -0.00008
O11 0.00135 0.00522 -0.00114
O12 0.00080 0.00305 0.00084
O13 0.00224 0.00351 0.00129
O14 -0.00060 -0.00505 -0.00040
O15 -0.00153 0.00127 -0.00278
O16 0.00181 0.00272 -0.00112
O17 -0.00096 -0.00459 -0.00101
O18 0.00302 0.00431 -0.00077
O19 -0.00235 -0.00128 0.00224
O20 0.00048 0.00635 0.00070
O21 0.00197 -0.00140 0.00517
O22 -0.00135 -0.00076 0.00009
O23 0.00070 0.00559 0.00065
O24 0.00032 0.00198 -0.00072
O25 0.00148 0.00067 -0.00099
O26 0.00029 -0.00017 -0.00107
O27 -0.00132 0.00045 -0.00301
K1 -0.00014 0.00048 -0.00030
K2 -0.00018 0.00400 0.00081
K3 -0.00045 -0.00002 0.00032
K4 -0.02796 -0.06680 -0.00203
K5 0.00017 -0.00060 0.00001
K6 0.00002 0.00393 0.00088
K7 -0.00027 0.00069 -0.00038
K8 0.00206 -0.00031 -0.00088
K9 0.00163 -0.00074 -0.00079
Nb1 -0.00968 -0.00130 -0.00210
Nb2 0.00172 0.00204 -0.00162
Nb3 0.01894 0.00769 0.01119
Ru1 -0.00887 -0.00249 -0.00169
Ru2 0.01639 0.00536 0.00911
Ru3 0.00312 0.01275 -0.01512
Ta1 -0.00601 -0.00467 0.01085
Ta2 0.00285 0.01538 -0.01909
Ta3 -0.00579 -0.00530 0.00947

K4 moved by -0.00599 -0.01375 0.00001; energy -90426.054267
O1 0.00097 0.00012 -0.00012
O2 -0.00108 0.00220 0.00114
O3 -0.00047 -0.00261 0.00096
O4 0.00165 0.00090 -0.00192
O5 -0.00020 0.00021 0.00038
O6 -0.00068 0.00035 -0.00153
O7 -0.00197 -0.00298 0.00117
O8 -0.00233 -0.00465 -0.00102
O9 -0.00088 0.00000 -0.00153
O10 -0.00319 -0.00282 0.00133
O11 -0.00106 -0.00413 0.00039
O12 0.00037 -0.00256 -0.00078
O13 -0.00166 -0.00302 -0.00127
O14 0.00040 0.00294 0.00039
O15 0.00084 -0.00040 0.00242
O16 -0.00054 -0.00292 0.00076
O17 0.00044 0.00579 0.00088
O18 -0.00421 -0.00546 0.00014
O19 0.00098 0.00043 -0.00119
O20 -0.00160 -0.00400 -0.00075
O21 -0.00116 0.00148 -0.00338
O22 0.00151 -0.00067 -0.00041
O23 -0.00073 -0.00746 -0.00110
O24 -0.00076 -0.00037 -0.00102
O25 -0.00031 -0.00132 0.00112
O26 0.00007 0.00076 -0.00027
O27 0.00160 -0.00142 0.00283
K1 0.00002 -0.00025 0.00027
K2 -0.00009 -0.00360 -0.00074
K3 -0.00007 0.00068 -0.00006
K4 0.02813 0.06742 0.00216
K5 0.00064 0.00045 -0.00064
K6 -0.00012 -0.00385 -0.00062
K7 0.00012 -0.00016 0.00003
K8 -0.00125 0.00096 0.00071
K9 -0.00201 0.00037 0.00079
Nb1 0.00960 0.00255 0.00149
Nb2 -0.00209 -0.00209 0.00233
Nb3 -0.01866 -0.00768 -0.01116
Ru1 0.00970 0.00100 0.00161
Ru2 -0.01597 -0.00595 -0.00938
Ru3 -0.00301 -0.01300 0.01670
Ta1 0.00593 0.00517 -0.01021
Ta2 -0.00180 -0.01533 0.01921
Ta3 0.00492 0.00492 -0.01011

K4 moved by 0.00602 0.00393 0.01316; energy -90426.054234
O1 -0.00319 -0.00010 0.00207
O2 -0.00042 0.00206 0.00200
O3 0.00288 -0.00046 0.00636
O4 0.00074 0.00042 -0.00083
O5 0.00055 -0.00236 -0.00141
O6 -0.00051 0.00063 -0.00113
O7 0.00105 -0.00024 0.00248
O8 0.00334 0.00136 0.00307
O9 -0.00048 0.00005 -0.00061
O10 -0.00034 0.00075 0.00328
O11 0.00049 0.00366 0.00402
O12 0.00267 0.00068 0.00568
O13 0.00022 0.00207 0.00462
O14 -0.00036 -0.00200 -0.00004
O15 -0.00202 0.00057 -0.00385
O16 0.00167 0.00013 0.00196
O17 -0.00075 -0.00083 -0.00016
O18 0.00271 0.00063 0.00388
O19 0.00030 -0.00009 0.00019
O20 0.00037 0.00342 0.00201
O21 0.00009 0.00113 -0.00047
O22 -0.00310 -0.00102 0.00161
O23 0.00049 0.00265 0.00257
O24 0.00203 0.00024 0.00469
O25 0.00421 -0.00053 -0.00245
O26 0.00069 -0.00193 -0.00195
O27 -0.00214 -0.00026 -0.00459
K1 -0.00019 0.00007 0.00042
K2 -0.00043 0.00211 -0.00033
K3 0.00153 -0.00041 0.00361
K4 -0.02691 -0.02151 -0.06985
K5 0.00208 -0.00086 0.00321
K6 -0.00015 0.00204 -0.00018
K7 -0.00021 0.00014 0.00023
K8 0.00040 0.00008 -0.00062
K9 -0.00019 -0.00037 -0.00044
Nb1 0.00486 -0.00879 -0.00821
Nb2 -0.00060 0.00169 0.00282
Nb3 0.01999 0.01113 0.00281
Ru1 0.00478 -0.00781 -0.00724
Ru2 0.01727 0.00982 0.00180
Ru3 -0.00527 -0.00769 -0.00087
Ta1 -0.01213 0.00884 0.02098
Ta2 -0.00496 -0.00846 -0.00091
Ta3 -0.01104 0.00933 0.01977

K4 moved by -0.00602 -0.00393 -0.01316; energy -90426.054230
O1 0.00246 0.00022 -0.00150
O2 -0.00005 -0.00080 -0.00026
O3 -0.00228 -0.00019 -0.00451
O4 -0.00153 -0.00026 0.00028
O5 -0.00055 0.00144 0.00109
O6 0.00037 -0.00026 -0.00037
O7 0.00089 -0.00019 -0.00276
O8 -0.00412 -0.00172 -0.00291
O9 0.00029 -0.00058 -0.00007
O10 -0.00140 -0.00099 -0.00168
O11 -0.00029 -0.00254 -0.00448
O12 -0.00148 -0.00020 -0.00559
O13 0.00026 -0.00183 -0.00498
O14 0.00016 -0.00008 0.00002
O15 0.00133 0.00030 0.00347
O16 -0.00043 -0.00013 -0.00244
O17 0.00023 0.00202 0.00005
O18 -0.00343 -0.00119 -0.00465
O19 -0.00166 -0.00077 0.00084
O20 -0.00143 -0.00112 -0.00230
O21 0.00071 -0.00104 0.00226
O22 0.00326 -0.00041 -0.00192
O23 -0.00033 -0.00454 -0.00295
O24 -0.00280 0.00092 -0.00629
O25 -0.00305 -0.00013 0.00258
O26 -0.00033 0.00254 0.00062
O27 0.00242 -0.00071 0.00443
K1 0.00007 0.00016 -0.00045
K2 0.00017 -0.00177 0.00038
K3 -0.00210 0.00110 -0.00342
K4 0.02710 0.02209 0.06994
K5 -0.00123 0.00068 -0.00377
K6 0.00005 -0.00191 0.00047
K7 0.00006 0.00039 -0.00059
K8 0.00039 0.00058 0.00047
K9 -0.00017 -0.00001 0.00043
Nb1 -0.00498 0.00995 0.00759
Nb2 0.00024 -0.00175 -0.00211
Nb3 -0.01971 -0.01098 -0.00300
Ru1 -0.00389 0.00639 0.00717
Ru2 -0.01686 -0.01054 -0.00189
Ru3 0.00542 0.00762 0.00209
Ta1 0.01184 -0.00812 -0.01999
Ta2 0.00597 0.00830 0.00145
Ta3 0.01038 -0.00994 -0.02075

K5 moved by 0.01500 0.00000 -0.00002; energy -90426.054244
O1 -0.00181 0.00019 0.00190
O2 -0.00015 0.00187 0.00136
O3 -0.00035 -0.00035 -0.00059
O4 -0.00572 -0.00018 0.00165
O5 -0.00085 0.00399 0.00044
O6 0.00265 0.00024 0.00103
O7 0.00070 -0.00054 0.00030
O8 -0.00013 0.00140 0.00067
O9 -0.00181 0.00103 -0.00239
O10 0.00471 -0.00047 -0.00066
O11 0.00465 -0.00168 0.00002
O12 -0.00075 0.00128 -0.00155
O13 0.00663 0.00091 -0.00174
O14 0.00233 -0.00061 -0.00094
O15 0.00384 -0.00100 0.00143
O16 0.00611 0.00083 -0.00109
O17 0.00006 -0.00318 -0.00085
O18 -0.00105 -0.00030 -0.00176
O19 0.00489 -0.00038 -0.00075
O20 -0.00020 -0.00194 -0.00080
O21 0.00405 0.00142 0.00090
O22 -0.00047 -0.00108 0.00046
O23 0.00246 -0.00102 -0.00042
O24 0.00081 -0.00027 -0.00024
O25 -0.00359 -0.00059 0.00129
O26 0.00266 0.00144 -0.00028
O27 0.00415 -0.00112 0.00218
K1 0.00351 0.00042 -0.00170
K2 0.00022 -0.00006 -0.00020
K3 -0.00073 0.00062 0.00006
K4 0.00020 -0.00005 0.00195
K5 -0.07677 0.00075 -0.00040
K6 0.00009 -0.00014 0.00223
K7 -0.00062 0.00049 -0.00033
K8 0.00072 0.00002 -0.00023
K9 0.00324 0.00006 -0.00175
Nb1 -0.00548 -0.00408 -0.00870
Nb2 0.01633 -0.01960 0.00290
Nb3 -0.00695 0.00911 -0.00640
Ru1 0.00274 -0.00233 0.00100
Ru2 -0.00477 -0.00412 -0.00621
Ru3 0.01180 0.01326 0.00970
Ta1 0.01548 -0.01826 0.00293
Ta2 -0.00638 0.00847 -0.00553
Ta3 0.01356 0.01553 0.01112

K5 moved by -0.01500 0.00000 0.00002; energy -90426.054231
O1 0.00107 -0.00007 -0.00133
O2 -0.00032 -0.00061 0.00038
O3 0.00093 -0.00029 0.00248
O4 0.00494 0.00036 -0.00220
O5 0.00084 -0.00489 -0.00076
O6 -0.00260 -0.00003 -0.00261
O7 0.00126 0.00007 -0.00055
O8 -0.00032 -0.00175 -0.00041
O9 0.00163 -0.00156 0.00173
O10 -0.00673 -0.00012 0.00171
O11 -0.00510 0.00292 -0.00105
O12 0.00196 -0.00084 0.00159
O13 -0.00586 -0.00021 0.00202
O14 -0.00256 -0.00149 0.00097
O15 -0.00476 0.00207 -0.00168
O16 -0.00494 -0.00081 0.00056
O17 -0.00057 0.00440 0.00074
O18 0.00039 -0.00023 0.00102
O19 -0.00619 -0.00051 0.00179
O20 -0.00093 0.00422 0.00077
O21 -0.00347 -0.00159 0.00091
O22 0.00066 -0.00036 -0.00078
O23 -0.00252 -0.00090 -0.00010
O24 -0.00163 0.00141 -0.00140
O25 0.00475 -0.00009 -0.00116
O26 -0.00164 -0.00088 -0.00085
O27 -0.00364 0.00036 -0.00236
K1 -0.00368 -0.00020 0.00171
K2 -0.00048 0.00040 0.00026
K3 0.00020 0.00002 0.00018
K4 -0.00011 0.00061 -0.00186
K5 0.07769 -0.00104 -0.00026
K6 -0.00021 0.00027 -0.00194
K7 0.00047 0.00006 -0.00003
K8 0.00009 0.00065 0.00007
K9 -0.00357 -0.00043 0.00171
Nb1 0.00538 0.00528 0.00819
Nb2 -0.01653 0.01922 -0.00214
Nb3 0.00685 -0.00921 0.00626
Ru1 -0.00195 0.00092 -0.00111
Ru2 0.00551 0.00352 0.00605
Ru3 -0.01179 -0.01358 -0.00853
Ta1 -0.01571 0.01917 -0.00230
Ta2 0.00750 -0.00854 0.00595
Ta3 -0.01429 -0.01570 -0.01162

K5 moved by 0.00599 0.01375 -0.00001; energy -90426.054235
O1 0.00059 0.00095 -0.00069
O2 -0.00009 0.00006 0.00044
O3 -0.00101 0.00063 -0.00184
O4 -0.00186 -0.00004 0.00012
O5 0.00094 -0.00231 -0.00060
O6 0.00068 0.00245 -0.00137
O7 -0.00075 -0.00098 0.00137
O8 -0.00005 -0.00012 -0.00022
O9 0.00073 -0.00047 0.00074
O10 0.00083 0.00282 -0.00048
O11 0.00215 0.00492 0.00041
O12 0.00135 0.00014 0.00079
O13 0.00469 0.00344 -0.00071
O14 0.00088 0.00445 0.00008
O15 -0.00093 0.00338 -0.00139
O16 0.00286 0.00291 0.00018
O17 -0.00081 -0.00465 -0.00071
O18 -0.00207 0.00065 -0.00386
O19 0.00156 0.00232 -0.00035
O20 -0.00127 -0.00318 -0.00065
O21 0.00182 0.00431 -0.00159
O22 -0.00214 -0.00151 0.00168
O23 0.00094 0.00525 0.00045
O24 0.00089 -0.00086 0.00342
O25 -0.00093 -0.00028 0.00024
O26 0.00112 0.00688 0.00021
O27 0.00180 0.00161 0.00055
K1 0.00166 -0.00038 -0.00095
K2 -0.00029 0.00062 -0.00013
K3 -0.00035 0.00416 0.00100
K4 -0.00022 -0.00024 0.00028
K5 -0.02962 -0.07172 0.00352
K6 -0.00025 -0.00034 0.00036
K7 0.00003 0.00411 0.00064
K8 0.00028 0.00070 -0.00034
K9 0.00152 -0.00082 -0.00081
Nb1 -0.00558 -0.00482 0.00955
Nb2 -0.00991 -0.00184 -0.00156
Nb3 0.00395 0.01547 -0.01978
Ru1 0.00198 0.00084 -0.00160
Ru2 -0.00446 -0.00545 0.00923
Ru3 0.01584 0.00604 0.01161
Ta1 -0.01045 -0.00118 -0.00050
Ta2 0.00542 0.01492 -0.01905
Ta3 0.01853 0.00716 0.01230

K5 moved by -0.00599 -0.01375 0.00001; energy -90426.054232
O1 -0.00133 -0.00083 0.00126
O2 -0.00038 0.00119 0.00131
O3 0.00159 -0.00126 0.00375
O4 0.00110 0.00020 -0.00067
O5 -0.00095 0.00140 0.00028
O6 -0.00080 -0.00212 -0.00016
O7 0.00272 0.00051 -0.00164
O8 -0.00040 -0.00022 0.00048
O9 -0.00090 -0.00007 -0.00140
O10 -0.00285 -0.00316 0.00137
O11 -0.00189 -0.00380 -0.00123
O12 -0.00014 0.00031 -0.00076
O13 -0.00383 -0.00259 0.00117
O14 -0.00111 -0.00659 -0.00007
O15 0.00020 -0.00248 0.00106
O16 -0.00177 -0.00304 -0.00092
O17 0.00031 0.00585 0.00061
O18 0.00141 -0.00119 0.00311
O19 -0.00287 -0.00344 0.00155
O20 0.00013 0.00548 0.00061
O21 -0.00151 -0.00483 0.00352
O22 0.00231 0.00008 -0.00199
O23 -0.00100 -0.00711 -0.00095
O24 -0.00171 0.00200 -0.00506
O25 0.00208 -0.00037 -0.00011
O26 -0.00070 -0.00624 -0.00153
O27 -0.00109 -0.00206 -0.00082
K1 -0.00178 0.00062 0.00092
K2 0.00003 -0.00028 0.00018
K3 -0.00019 -0.00343 -0.00073
K4 0.00030 0.00079 -0.00016
K5 0.03043 0.07161 -0.00425
K6 0.00013 0.00048 -0.00011
K7 -0.00017 -0.00364 -0.00102
K8 0.00053 -0.00004 0.00017
K9 -0.00190 0.00043 0.00080
Nb1 0.00557 0.00606 -0.01005
Nb2 0.00950 0.00188 0.00224
Nb3 -0.00394 -0.01534 0.01930
Ru1 -0.00120 -0.00224 0.00148
Ru2 0.00511 0.00483 -0.00940
Ru3 -0.01595 -0.00617 -0.01046
Ta1 0.01044 0.00166 0.00121
Ta2 -0.00444 -0.01523 0.01985
Ta3 -0.01911 -0.00757 -0.01278

K5 moved by 0.00602 0.00393 0.01316; energy -90426.054264
O1 0.00363 -0.00013 -0.00237
O2 0.00013 -0.00171 -0.00029
O3 -0.00173 -0.00021 -0.00334
O4 -0.00369 -0.00021 0.00165
O5 -0.00033 0.00079 0.00111
O6 0.00252 0.00000 0.00439
O7 0.00174 0.00005 -0.00045
O8 0.00010 -0.00235 -0.00105
O9 -0.00059 0.00018 -0.00068
O10 0.00016 -0.00016 0.00293
O11 0.00277 0.00100 0.00215
O12 -0.00005 0.00068 -0.00061
O13 0.00412 0.00234 0.00227
O14 0.00004 -0.00164 0.00362
O15 0.00042 0.00142 0.00367
O16 0.00079 0.00132 0.00317
O17 -0.00044 -0.00088 -0.00029
O18 -0.00245 0.00000 -0.00479
O19 0.00000 -0.00018 0.00304
O20 -0.00084 -0.00034 -0.00014
O21 0.00309 0.00102 0.00472
O22 0.00135 -0.00039 -0.00068
O23 0.00097 0.00017 0.00183
O24 -0.00078 0.00169 -0.00247
O25 -0.00201 -0.00056 0.00159
O26 0.00111 0.00348 0.00220
O27 0.00304 -0.00072 0.00561
K1 0.00000 -0.00013 -0.00057
K2 -0.00020 0.00007 0.00049
K3 -0.00045 0.00229 -0.00023
K4 0.00181 -0.00042 0.00344
K5 -0.03056 -0.01661 -0.06478
K6 0.00155 -0.00059 0.00357
K7 -0.00029 0.00222 -0.00042
K8 0.00021 0.00021 0.00036
K9 -0.00016 -0.00044 -0.00046
Nb1 -0.01121 0.01058 0.01958
Nb2 0.00553 -0.00890 -0.00774
Nb3 -0.00638 -0.00749 -0.00093
Ru1 0.00036 0.00121 0.00211
Ru2 -0.00924 0.00729 0.01710
Ru3 0.01690 0.01005 0.00419
Ta1 0.00558 -0.00801 -0.00658
Ta2 -0.00559 -0.00815 -0.00019
Ta3 0.01904 0.01219 0.00428

K5 moved by -0.00602 -0.00393 -0.01316; energy -90426.054268
O1 -0.00436 0.00025 0.00294
O2 -0.00060 0.00298 0.00204
O3 0.00230 -0.00043 0.00526
O4 0.00293 0.00038 -0.00222
O5 0.00032 -0.00170 -0.00142
O6 -0.00266 0.00035 -0.00596
O7 0.00022 -0.00052 0.00020
O8 -0.00054 0.00200 0.00131
O9 0.00042 -0.00071 0.00003
O10 -0.00214 -0.00041 -0.00190
O11 -0.00279 0.00014 -0.00305
O12 0.00125 -0.00023 0.00063
O13 -0.00316 -0.00128 -0.00147
O14 -0.00036 -0.00048 -0.00332
O15 -0.00113 -0.00053 -0.00396
O16 0.00022 -0.00166 -0.00425
O17 -0.00006 0.00210 0.00017
O18 0.00179 -0.00053 0.00402
O19 -0.00134 -0.00072 -0.00198
O20 -0.00030 0.00262 0.00013
O21 -0.00234 -0.00097 -0.00296
O22 -0.00117 -0.00105 0.00035
O23 -0.00097 -0.00209 -0.00258
O24 -0.00004 -0.00055 0.00083
O25 0.00317 -0.00010 -0.00145
O26 -0.00047 -0.00285 -0.00342
O27 -0.00270 -0.00021 -0.00575
K1 -0.00010 0.00036 0.00053
K2 -0.00006 0.00027 -0.00042
K3 -0.00009 -0.00162 0.00046
K4 -0.00177 0.00101 -0.00339
K5 0.03129 0.01645 0.06422
K6 -0.00164 0.00070 -0.00324
K7 0.00014 -0.00170 0.00008
K8 0.00060 0.00045 -0.00053
K9 -0.00024 0.00005 0.00047
Nb1 0.01140 -0.00956 -0.02041
Nb2 -0.00599 0.00885 0.00840
Nb3 0.00634 0.00741 0.00086
Ru1 0.00042 -0.00262 -0.00223
Ru2 0.00974 -0.00775 -0.01702
Ru3 -0.01702 -0.01032 -0.00286
Ta1 -0.00554 0.00858 0.00732
Ta2 0.00662 0.00805 0.00053
Ta3 -0.01961 -0.01244 -0.00499

K6 moved by 0.01500 0.00000 -0.00002; energy -90426.054267
O1 -0.00419 0.00001 0.00145
O2 0.00404 0.00379 0.00234
O3 0.00421 0.00043 0.00155
O4 -0.00164 0.00022 0.00123
O5 0.00009 0.00054 0.00024
O6 -0.00053 0.00020 -0.00174
O7 -0.00327 -0.00043 0.00128
O8 -0.00077 0.00534 0.00102
O9 0.00273 -0.00091 -0.00052
O10 -0.00157 -0.00065 0.00111
O11 0.00019 0.00181 0.00002
O12 -0.00084 0.00138 -0.00180
O13 0.00472 -0.00018 -0.00028
O14 0.00320 0.00182 0.00133
O15 -0.00150 0.00145 -0.00143
O16 0.00666 0.00095 -0.00142
O17 0.00225 0.00074 -0.00118
O18 0.00333 -0.00185 -0.00082
O19 0.00505 -0.00006 -0.00117
O20 -0.00036 -0.00169 -0.00057
O21 -0.00011 -0.00004 -0.00005
O22 0.00504 -0.00130 -0.00091
O23 0.00020 -0.00380 -0.00093
O24 0.00313 0.00058 0.00073
O25 0.00004 -0.00067 0.00062
O26 0.00266 0.00036 -0.00074
O27 0.00157 -0.00147 0.00104
K1 0.00342 0.00046 -0.00167
K2 0.00335 0.00048 -0.00160
K3 -0.00002 0.00001 -0.00015
K4 -0.00035 0.00051 0.00004
K5 0.00056 -0.00034 0.00152
K6 -0.07319 -0.00783 0.00110
K7 0.00014 0.00004 0.00181
K8 -0.00005 0.00058 -0.00013
K9 0.00002 -0.00049 -0.00021
Nb1 0.01472 0.01417 0.01068
Nb2 -0.00526 -0.00443 -0.00773
Nb3 -0.00725 0.00889 -0.00647
Ru1 0.01167 -0.01795 0.00196
Ru2 0.01173 -0.01739 0.00134
Ru3 -0.00493 -0.00379 -0.00605
Ta1 0.00267 -0.00115 0.00159
Ta2 0.01571 0.01344 0.01007
Ta3 -0.00729 0.00822 -0.00647

K6 moved by -0.01500 0.00000 0.00002; energy -90426.054269
O1 0.00345 0.00010 -0.00087
O2 -0.00382 -0.00258 -0.00038
O3 -0.00338 -0.00083 0.00036
O4 0.00087 -0.00006 -0.00179
O5 -0.00010 -0.00145 -0.00056
O6 0.00038 0.00017 0.00021
O7 0.00524 -0.00003 -0.00153
O8 0.00033 -0.00570 -0.00075
O9 -0.00272 0.00020 -0.00023
O10 -0.00041 0.00003 -0.00005
O11 0.00011 -0.00065 -0.00081
O12 0.00205 -0.00092 0.00183
O13 -0.00406 0.00089 0.00053
O14 -0.00408 -0.00387 -0.00157
O15 0.00080 -0.00058 0.00107
O16 -0.00539 -0.00086 0.00094
O17 -0.00278 0.00046 0.00111
O18 -0.00422 0.00153 0.00019
O19 -0.00647 -0.00083 0.00219
O20 -0.00077 0.00399 0.00056
O21 0.00092 0.00013 0.00186
O22 -0.00480 -0.00017 0.00059
O23 -0.00028 0.00188 0.00045
O24 -0.00418 0.00034 -0.00237
O25 0.00114 0.00001 -0.00049
O26 -0.00227 0.00025 -0.00064
O27 -0.00128 0.00050 -0.00121
K1 -0.00348 -0.00022 0.00160
K2 -0.00366 -0.00014 0.00170
K3 -0.00051 0.00065 0.00039
K4 0.00043 0.00003 0.00006
K5 0.00027 0.00019 -0.00213
K6 0.07309 0.00790 -0.00085
K7 -0.00030 0.00049 -0.00216
K8 0.00085 0.00010 -0.00003
K9 -0.00041 0.00011 0.00021
Nb1 -0.01458 -0.01273 -0.01104
Nb2 0.00481 0.00443 0.00850
Nb3 0.00731 -0.00887 0.00627
Ru1 -0.01078 0.01630 -0.00203
Ru2 -0.01117 0.01708 -0.00147
Ru3 0.00513 0.00363 0.00731
Ta1 -0.00271 0.00172 -0.00090
Ta2 -0.01487 -0.01385 -0.00982
Ta3 0.00631 -0.00874 0.00579

K6 moved by 0.00599 0.01375 -0.00001; energy -90426.054202
O1 -0.00164 0.00014 0.00038
O2 0.00096 0.00696 0.00188
O3 0.00252 0.00348 -0.00009
O4 0.00104 0.00102 -0.00139
O5 0.00021 -0.00096 -0.00055
O6 -0.00128 0.00120 -0.00347
O7 -0.00030 -0.00025 -0.00003
O8 0.00063 -0.00126 -0.00005
O9 0.00060 0.00199 -0.00005
O10 -0.00265 -0.00118 0.00222
O11 0.00030 0.00021 -0.00075
O12 0.00129 -0.00003 0.00095
O13 0.00334 0.00339 -0.00155
O14 0.00090 0.00491 0.00096
O15 0.00029 0.00025 0.00067
O16 0.00475 0.00357 0.00010
O17 0.00090 0.00648 0.00010
O18 -0.00072 0.00231 -0.00013
O19 0.00232 0.00208 -0.00080
O20 -0.00120 -0.00338 -0.00060
O21 -0.00106 0.00093 -0.00203
O22 0.00298 0.00210 -0.00153
O23 -0.00065 -0.00566 -0.00099
O24 0.00118 0.00310 -0.00055
O25 -0.00106 -0.00113 0.00173
O26 0.00126 0.00633 0.00010
O27 0.00169 -0.00204 0.00438
K1 0.00160 -0.00047 -0.00076
K2 0.00161 -0.00042 -0.00084
K3 -0.00044 0.00065 -0.00011
K4 -0.00004 0.00426 0.00092
K5 0.00028 -0.00051 -0.00006
K6 -0.03650 -0.07343 0.00231
K7 -0.00022 -0.00015 0.00000
K8 0.00035 0.00416 0.00067
K9 -0.00034 0.00016 -0.00024
Nb1 0.01929 0.00717 0.01223
Nb2 -0.00674 -0.00532 0.01008
Nb3 0.00295 0.01534 -0.02035
Ru1 -0.00835 -0.00265 -0.00144
Ru2 -0.00842 -0.00232 -0.00109
Ru3 -0.00545 -0.00507 0.00903
Ta1 0.00152 0.00242 -0.00148
Ta2 0.01976 0.00651 0.01219
Ta3 0.00251 0.01514 -0.01996

K6 moved by -0.00599 -0.01375 0.00001; energy -90426.054202
O1 0.00088 -0.00002 0.00019
O2 -0.00139 -0.00567 -0.00012
O3 -0.00144 -0.00352 0.00188
O4 -0.00181 -0.00086 0.00083
O5 -0.00022 0.00005 0.00024
O6 0.00112 -0.00082 0.00195
O7 0.00228 -0.00023 -0.00023
O8 -0.00107 0.00090 0.00031
O9 -0.00075 -0.00256 -0.00063
O10 0.00069 0.00056 -0.00117
O11 0.00000 0.00096 -0.00005
O12 -0.00007 0.00048 -0.00091
O13 -0.00267 -0.00247 0.00165
O14 -0.00116 -0.00703 -0.00100
O15 -0.00099 0.00062 -0.00104
O16 -0.00338 -0.00333 -0.00038
O17 -0.00142 -0.00533 -0.00017
O18 0.00002 -0.00281 -0.00060
O19 -0.00382 -0.00310 0.00166
O20 0.00008 0.00567 0.00059
O21 0.00187 -0.00085 0.00383
O22 -0.00275 -0.00380 0.00136
O23 0.00056 0.00375 0.00051
O24 -0.00247 -0.00253 -0.00100
O25 0.00222 0.00048 -0.00159
O26 -0.00088 -0.00567 -0.00146
O27 -0.00140 0.00108 -0.00455
K1 -0.00172 0.00069 0.00073
K2 -0.00187 0.00078 0.00090
K3 -0.00010 0.00002 0.00035
K4 0.00010 -0.00364 -0.00080
K5 0.00054 0.00035 -0.00053
K6 0.03634 0.07351 -0.00209
K7 0.00005 0.00069 -0.00038
K8 0.00047 -0.00356 -0.00085
K9 -0.00004 -0.00054 0.00024
Nb1 -0.01901 -0.00594 -0.01258
Nb2 0.00640 0.00535 -0.00931
Nb3 -0.00300 -0.01557 0.02054
Ru1 0.00910 0.00133 0.00130
Ru2 0.00914 0.00168 0.00101
Ru3 0.00555 0.00489 -0.00778
Ta1 -0.00157 -0.00185 0.00217
Ta2 -0.01906 -0.00669 -0.01195
Ta3 -0.00337 -0.01542 0.01891

K6 moved by 0.00602 0.00393 0.01316; energy -90426.054237
O1 -0.00268 -0.00003 0.00163
O2 0.00189 0.00480 0.00399
O3 0.00318 0.00016 0.00589
O4 0.00414 0.00002 -0.00312
O5 0.00061 -0.00277 -0.00141
O6 -0.00194 0.00044 -0.00498
O7 -0.00170 -0.00046 0.00141
O8 -0.00030 0.00181 0.00127
O9 0.00258 -0.00046 0.00499
O10 -0.00017 -0.00006 0.00025
O11 0.00055 -0.00152 -0.00152
O12 0.00039 0.00047 -0.00005
O13 0.00017 0.00024 0.00302
O14 0.00154 0.00299 0.00308
O15 -0.00059 0.00072 -0.00019
O16 0.00403 0.00289 0.00379
O17 -0.00024 0.00142 0.00441
O18 0.00066 0.00055 0.00404
O19 0.00053 0.00013 0.00197
O20 -0.00104 0.00011 -0.00006
O21 -0.00148 0.00025 -0.00292
O22 0.00016 -0.00074 0.00247
O23 -0.00045 -0.00214 -0.00030
O24 0.00232 0.00068 0.00466
O25 0.00160 0.00000 -0.00030
O26 0.00132 0.00183 0.00144
O27 -0.00034 0.00074 -0.00168
K1 -0.00018 -0.00004 -0.00039
K2 -0.00013 0.00001 -0.00047
K3 -0.00044 0.00018 0.00052
K4 -0.00016 0.00223 -0.00023
K5 0.00223 -0.00084 0.00300
K6 -0.03074 -0.02153 -0.06770
K7 0.00180 -0.00045 0.00336
K8 0.00018 0.00231 -0.00038
K9 -0.00042 -0.00032 0.00040
Nb1 0.01986 0.01120 0.00389
Nb2 -0.01314 0.00955 0.01977
Nb3 -0.00567 -0.00893 -0.00128
Ru1 0.00359 -0.00842 -0.00743
Ru2 0.00409 -0.00822 -0.00729
Ru3 -0.01058 0.00740 0.01678
Ta1 -0.00030 0.00253 0.00246
Ta2 0.02116 0.01063 0.00428
Ta3 -0.00590 -0.00934 -0.00107

K6 moved by -0.00602 -0.00393 -0.01316; energy -90426.054234
O1 0.00194 0.00015 -0.00104
O2 -0.00209 -0.00353 -0.00214
O3 -0.00254 -0.00076 -0.00394
O4 -0.00492 0.00015 0.00256
O5 -0.00062 0.00188 0.00109
O6 0.00178 -0.00007 0.00349
O7 0.00368 -0.00001 -0.00167
O8 -0.00014 -0.00217 -0.00101
O9 -0.00275 -0.00009 -0.00571
O10 -0.00180 -0.00057 0.00081
O11 -0.00024 0.00267 0.00073
O12 0.00082 -0.00002 0.00010
O13 0.00053 0.00048 -0.00279
O14 -0.00204 -0.00510 -0.00321
O15 -0.00011 0.00015 -0.00018
O16 -0.00254 -0.00239 -0.00367
O17 -0.00038 -0.00025 -0.00421
O18 -0.00134 -0.00106 -0.00475
O19 -0.00212 -0.00135 -0.00146
O20 -0.00009 0.00220 0.00003
O21 0.00230 -0.00017 0.00471
O22 0.00004 -0.00073 -0.00277
O23 0.00036 0.00021 -0.00017
O24 -0.00320 0.00042 -0.00634
O25 -0.00044 -0.00066 0.00043
O26 -0.00087 -0.00122 -0.00305
O27 0.00063 -0.00171 0.00150
K1 0.00005 0.00026 0.00037
K2 -0.00010 0.00033 0.00052
K3 -0.00009 0.00048 -0.00027
K4 0.00023 -0.00166 0.00032
K5 -0.00145 0.00071 -0.00366
K6 0.03059 0.02163 0.06791
K7 -0.00192 0.00096 -0.00367
K8 0.00064 -0.00166 0.00023
K9 0.00004 -0.00006 -0.00040
Nb1 -0.01957 -0.00983 -0.00447
Nb2 0.01300 -0.00974 -0.01931
Nb3 0.00565 0.00892 0.00101
Ru1 -0.00289 0.00703 0.00728
Ru2 -0.00333 0.00765 0.00724
Ru3 0.01052 -0.00741 -0.01527
Ta1 0.00026 -0.00196 -0.00178
Ta2 -0.02048 -0.01096 -0.00384
Ta3 0.00499 0.00885 0.00047

K7 moved by 0.01500 0.00000 -0.00002; energy -90426.054248
O1 -0.00095 -0.00028 0.00091
O2 0.00233 0.00153 -0.00037
O3 0.00164 -0.00120 0.00180
O4 -0.00529 -0.00036 0.00137
O5 0.00182 -0.00023 -0.00004
O6 0.00415 0.00049 0.00098
O7 -0.00009 -0.00006 0.00128
O8 -0.00016 0.00136 0.00064
O9 -0.00077 -0.00037 -0.00161
O10 -0.00557 -0.00043 0.00196
O11 -0.00061 0.00555 0.00030
O12 0.00429 -0.00064 0.00147
O13 -0.00015 0.00000 0.00068
O14 -0.00002 -0.00015 0.00035
O15 -0.00188 0.00161 -0.00204
O16 0.00552 -0.00101 -0.00064
O17 0.00365 0.00191 0.00087
O18 -0.00194 0.00079 -0.00247
O19 0.00512 -0.00015 -0.00115
O20 0.00188 0.00100 -0.00012
O21 0.00295 -0.00057 -0.00003
O22 0.00635 -0.00008 -0.00189
O23 0.00034 -0.00403 -0.00091
O24 -0.00110 0.00057 -0.00242
O25 0.00582 0.00010 -0.00131
O26 0.00044 -0.00318 -0.00138
O27 0.00340 -0.00085 0.00110
K1 0.00023 -0.00015 -0.00028
K2 0.00348 0.00054 -0.00175
K3 0.00316 0.00058 -0.00152
K4 0.00031 -0.00005 -0.00013
K5 -0.00014 0.00025 -0.00040
K6 0.00017 -0.00017 0.00222
K7 -0.07567 -0.00365 -0.00006
K8 0.00053 0.00001 0.00182
K9 -0.00060 0.00002 -0.00005
Nb1 -0.00722 0.00905 -0.00697
Nb2 0.01502 0.01553 0.01048
Nb3 0.01491 0.01535 0.01168
Ru1 -0.00484 -0.00492 -0.00649
Ru2 0.00295 -0.00171 0.00128
Ru3 0.01244 -0.01577 0.00354
Ta1 0.01553 -0.02012 0.00279
Ta2 -0.00428 -0.00463 -0.00707
Ta3 -0.00714 0.00852 -0.00642

K7 moved by -0.01500 0.00000 0.00002; energy -90426.054250
O1 0.00022 0.00039 -0.00034
O2 -0.00279 -0.00027 0.00206
O3 -0.00105 0.00057 0.00012
O4 0.00451 0.00051 -0.00194
O5 -0.00122 -0.00073 -0.00010
O6 -0.00406 0.00012 -0.00250
O7 0.00206 -0.00041 -0.00154
O8 -0.00029 -0.00173 -0.00038
O9 0.00058 -0.00017 0.00093
O10 0.00360 -0.00018 -0.00090
O11 0.00092 -0.00440 -0.00110
O12 -0.00286 0.00090 -0.00153
O13 0.00086 0.00067 -0.00042
O14 -0.00019 -0.00193 -0.00036
O15 0.00118 -0.00073 0.00168
O16 -0.00436 0.00110 0.00012
O17 -0.00488 -0.00067 -0.00122
O18 0.00127 -0.00132 0.00171
O19 -0.00643 -0.00068 0.00220
O20 -0.00304 0.00129 0.00014
O21 -0.00236 0.00085 0.00193
O22 -0.00622 -0.00138 0.00155
O23 -0.00042 0.00212 0.00044
O24 0.00028 0.00057 0.00080
O25 -0.00459 -0.00079 0.00144
O26 -0.00007 0.00377 0.00004
O27 -0.00333 -0.00032 -0.00127
K1 -0.00035 0.00038 0.00025
K2 -0.00368 -0.00020 0.00176
K3 -0.00374 0.00008 0.00180
K4 -0.00023 0.00061 0.00023
K5 0.00095 -0.00043 -0.00021
K6 -0.00027 0.00031 -0.00195
K7 0.07555 0.00426 -0.00024
K8 0.00027 0.00065 -0.00197
K9 0.00021 -0.00038 0.00005
Nb1 0.00710 -0.00795 0.00643
Nb2 -0.01522 -0.01532 -0.00957
Nb3 -0.01513 -0.01569 -0.01205
Ru1 0.00557 0.00357 0.00644
Ru2 -0.00227 0.00116 -0.00137
Ru3 -0.01242 0.01590 -0.00227
Ta1 -0.01540 0.02036 -0.00203
Ta2 0.00537 0.00446 0.00745
Ta3 0.00632 -0.00893 0.00569

K7 moved by 0.00599 0.01375 -0.00001; energy -90426.054219
O1 -0.00206 -0.00063 0.00186
O2 0.00098 0.00681 0.00069
O3 0.00171 -0.00181 0.00531
O4 -0.00184 0.00004 -0.00009
O5 0.00076 0.00566 0.00061
O6 0.00227 0.00360 -0.00079
O7 0.00226 0.00070 -0.00123
O8 -0.00007 -0.00055 -0.00023
O9 -0.00171 0.00065 -0.00359
O10 -0.00256 -0.00039 0.00081
O11 0.00105 -0.00107 -0.00072
O12 0.00058 0.00281 -0.00081
O13 -0.00185 -0.00054 0.00194
O14 0.00013 -0.00148 -0.00044
O15 0.00046 0.00023 0.00084
O16 0.00280 0.00413 -0.00226
O17 0.00087 0.00679 0.00090
O18 0.00046 -0.00052 0.00071
O19 0.00203 0.00216 -0.00034
O20 0.00040 0.00665 0.00070
O21 0.00096 0.00243 0.00138
O22 0.00419 0.00242 -0.00071
O23 -0.00057 -0.00569 -0.00083
O24 -0.00164 0.00150 -0.00366
O25 0.00328 0.00138 -0.00034
O26 -0.00051 -0.00490 -0.00137
O27 0.00088 0.00167 -0.00066
K1 -0.00025 0.00048 -0.00015
K2 0.00157 -0.00042 -0.00090
K3 0.00149 -0.00023 -0.00069
K4 -0.00010 0.00068 -0.00021
K5 0.00038 0.00388 0.00049
K6 -0.00017 -0.00036 0.00044
K7 -0.03389 -0.07237 0.00215
K8 0.00016 -0.00015 0.00012
K9 -0.00021 0.00360 0.00085
Nb1 0.00321 0.01548 -0.02068
Nb2 0.01901 0.00733 0.01252
Nb3 0.01973 0.00714 0.01299
Ru1 -0.00483 -0.00566 0.00892
Ru2 0.00188 0.00157 -0.00179
Ru3 -0.00852 -0.00206 -0.00097
Ta1 -0.01066 -0.00080 -0.00111
Ta2 -0.00585 -0.00519 0.00986
Ta3 0.00379 0.01505 -0.01950

K7 moved by -0.00599 -0.01375 0.00001; energy -90426.054213
O1 0.00132 0.00074 -0.00127
O2 -0.00144 -0.00552 0.00102
O3 -0.00112 0.00118 -0.00339
O4 0.00105 0.00013 -0.00047
O5 -0.00073 -0.00652 -0.00091
O6 -0.00193 -0.00264 -0.00083
O7 -0.00029 -0.00118 0.00097
O8 -0.00037 0.00018 0.00049
O9 0.00153 -0.00118 0.00292
O10 0.00061 -0.00023 0.00024
O11 -0.00074 0.00223 -0.00007
O12 0.00067 -0.00239 0.00082
O13 0.00258 0.00121 -0.00170
O14 -0.00034 -0.00060 0.00042
O15 -0.00115 0.00063 -0.00120
O16 -0.00165 -0.00379 0.00157
O17 -0.00143 -0.00562 -0.00104
O18 -0.00113 -0.00001 -0.00147
O19 -0.00327 -0.00285 0.00156
O20 -0.00155 -0.00442 -0.00069
O21 -0.00020 -0.00231 0.00042
O22 -0.00416 -0.00404 0.00017
O23 0.00050 0.00377 0.00037
O24 0.00083 -0.00037 0.00203
O25 -0.00208 -0.00227 0.00061
O26 0.00087 0.00551 0.00002
O27 -0.00103 -0.00318 0.00060
K1 0.00014 -0.00025 0.00012
K2 -0.00182 0.00075 0.00095
K3 -0.00203 0.00090 0.00093
K4 0.00017 -0.00011 0.00031
K5 0.00042 -0.00397 -0.00108
K6 0.00007 0.00050 -0.00014
K7 0.03377 0.07281 -0.00237
K8 0.00064 0.00081 -0.00030
K9 -0.00016 -0.00404 -0.00087
Nb1 -0.00321 -0.01413 0.01977
Nb2 -0.01908 -0.00734 -0.01160
Nb3 -0.02009 -0.00724 -0.01339
Ru1 0.00565 0.00433 -0.00897
Ru2 -0.00120 -0.00212 0.00170
Ru3 0.00869 0.00186 0.00232
Ta1 0.01058 0.00146 0.00178
Ta2 0.00685 0.00498 -0.00948
Ta3 -0.00473 -0.01568 0.01912

K7 moved by 0.00602 0.00393 0.01316; energy -90426.054243
O1 0.00013 0.00028 0.00016
O2 -0.00029 0.00019 0.00490
O3 -0.00006 0.00083 -0.00054
O4 -0.00351 -0.00029 0.00142
O5 0.00047 0.00207 0.00247
O6 0.00285 0.00032 0.00472
O7 0.00528 -0.00037 -0.00292
O8 0.00005 -0.00272 -0.00101
O9 -0.00249 0.00005 -0.00511
O10 -0.00371 -0.00047 0.00218
O11 -0.00007 0.00214 0.00083
O12 0.00199 0.00083 0.00469
O13 0.00174 0.00076 -0.00044
O14 0.00039 -0.00347 -0.00125
O15 -0.00103 0.00092 -0.00087
O16 0.00104 -0.00056 0.00259
O17 0.00170 0.00368 0.00283
O18 -0.00053 -0.00002 -0.00032
O19 0.00030 0.00032 0.00273
O20 0.00062 0.00281 0.00234
O21 0.00282 0.00001 0.00623
O22 0.00304 0.00124 0.00230
O23 -0.00032 -0.00256 -0.00036
O24 -0.00224 0.00068 -0.00511
O25 0.00098 0.00040 0.00252
O26 -0.00024 -0.00114 -0.00080
O27 0.00292 -0.00051 0.00535
K1 -0.00013 -0.00010 0.00039
K2 -0.00006 -0.00008 -0.00057
K3 -0.00027 0.00016 -0.00028
K4 -0.00020 0.00022 0.00049
K5 0.00011 0.00200 -0.00056
K6 0.00171 -0.00069 0.00368
K7 -0.03143 -0.01954 -0.06670
K8 0.00215 -0.00038 0.00326
K9 -0.00033 0.00169 -0.00032
Nb1 -0.00571 -0.00704 -0.00142
Nb2 0.02091 0.01197 0.00477
Nb3 0.02009 0.01203 0.00437
Ru1 -0.00929 0.00739 0.01627
Ru2 0.00032 0.00186 0.00202
Ru3 0.00391 -0.00718 -0.00661
Ta1 0.00547 -0.00886 -0.00739
Ta2 -0.01231 0.00993 0.02009
Ta3 -0.00680 -0.00881 -0.00106

K7 moved by -0.00602 -0.00393 -0.01316; energy -90426.054246
O1 -0.00086 -0.00016 0.00041
O2 -0.00006 0.00110 -0.00349
O3 0.00065 -0.00146 0.00246
O4 0.00272 0.00045 -0.00197
O5 -0.00022 -0.00295 -0.00268
O6 -0.00294 0.00009 -0.00619
O7 -0.00332 -0.00010 0.00266
O8 -0.00050 0.00236 0.00127
O9 0.00230 -0.00058 0.00445
O10 0.00175 -0.00015 -0.00113
O11 0.00037 -0.00099 -0.00162
O12 -0.00077 -0.00040 -0.00472
O13 -0.00102 -0.00010 0.00070
O14 -0.00060 0.00137 0.00123
O15 0.00034 -0.00005 0.00052
O16 0.00016 0.00065 -0.00313
O17 -0.00250 -0.00250 -0.00306
O18 -0.00014 -0.00051 -0.00046
O19 -0.00145 -0.00081 -0.00116
O20 -0.00183 -0.00053 -0.00209
O21 -0.00203 0.00010 -0.00438
O22 -0.00312 -0.00309 -0.00320
O23 0.00024 0.00066 -0.00012
O24 0.00143 0.00045 0.00346
O25 0.00020 -0.00110 -0.00236
O26 0.00060 0.00173 -0.00053
O27 -0.00268 -0.00049 -0.00556
K1 0.00002 0.00033 -0.00043
K2 -0.00022 0.00042 0.00063
K3 -0.00025 0.00050 0.00051
K4 0.00027 0.00034 -0.00038
K5 0.00070 -0.00215 -0.00006
K6 -0.00185 0.00085 -0.00346
K7 0.03139 0.02008 0.06637
K8 -0.00132 0.00101 -0.00337
K9 -0.00005 -0.00207 0.00033
Nb1 0.00566 0.00816 0.00096
Nb2 -0.02095 -0.01182 -0.00407
Nb3 -0.02045 -0.01229 -0.00453
Ru1 0.01026 -0.00890 -0.01657
Ru2 0.00035 -0.00242 -0.00211
Ru3 -0.00369 0.00706 0.00797
Ta1 -0.00561 0.00944 0.00803
Ta2 0.01309 -0.00991 -0.01938
Ta3 0.00591 0.00838 0.00025

K8 moved by 0.01500 0.00000 -0.00002; energy -90426.054280
O1 0.00467 -0.00078 -0.00052
O2 0.00004 -0.00265 0.00016
O3 0.00342 -0.00166 0.00318
O4 -0.00069 -0.00025 0.00014
O5 0.00255 -0.00064 -0.00083
O6 0.00123 -0.00075 0.00005
O7 -0.00353 -0.00032 0.00137
O8 0.00634 0.00009 0.00186
O9 0.00401 0.00127 0.00014
O10 -0.00224 -0.00019 0.00208
O11 0.00027 0.00132 -0.00008
O12 -0.00003 0.00034 -0.00144
O13 -0.00440 -0.00008 0.00162
O14 -0.00084 0.00351 0.00058
O15 0.00283 -0.00086 -0.00149
O16 -0.00019 -0.00044 0.00048
O17 -0.00007 0.00196 0.00051
O18 -0.00187 0.00073 -0.00236
O19 0.00470 0.00011 -0.00103
O20 -0.00020 0.00187 -0.00032
O21 -0.00121 0.00125 -0.00107
O22 0.00576 0.00042 -0.00050
O23 0.00259 -0.00170 -0.00086
O24 0.00245 0.00069 0.00064
O25 0.00630 -0.00012 -0.00173
O26 0.00044 -0.00309 -0.00144
O27 -0.00060 -0.00061 -0.00160
K1 -0.00061 0.00052 -0.00011
K2 0.00021 -0.00015 -0.00014
K3 0.00342 0.00065 -0.00158
K4 0.00338 0.00061 -0.00157
K5 0.00073 -0.00035 -0.00059
K6 -0.00051 0.00019 0.00004
K7 0.00006 -0.00005 0.00182
K8 -0.07198 -0.00104 0.00270
K9 0.00002 -0.00045 0.00196
Nb1 -0.00685 0.01063 -0.00689
Nb2 -0.00736 0.00841 -0.00529
Nb3 -0.00571 -0.00448 -0.00829
Ru1 0.01232 0.01181 0.00892
Ru2 0.01326 -0.01658 0.00324
Ru3 0.00253 -0.00117 0.00195
Ta1 -0.00524 -0.00383 -0.00621
Ta2 0.01581 -0.01932 0.00297
Ta3 0.01479 0.01516 0.00952

K8 moved by -0.01500 0.00000 0.00002; energy -90426.054268
O1 -0.00536 0.00087 0.00109
O2 -0.00051 0.00390 0.00158
O3 -0.00303 0.00084 -0.00126
O4 -0.00008 0.00041 -0.00070
O5 -0.00254 -0.00025 0.00047
O6 -0.00138 0.00113 -0.00156
O7 0.00550 -0.00017 -0.00163
O8 -0.00600 -0.00051 -0.00134
O9 -0.00397 -0.00157 -0.00082
O10 0.00028 -0.00043 -0.00103
O11 0.00004 -0.00017 -0.00071
O12 0.00124 0.00011 0.00146
O13 0.00512 0.00077 -0.00136
O14 0.00063 -0.00560 -0.00060
O15 -0.00331 0.00152 0.00101
O16 0.00140 0.00049 -0.00099
O17 -0.00044 -0.00075 -0.00062
O18 0.00120 -0.00126 0.00160
O19 -0.00613 -0.00093 0.00207
O20 -0.00149 0.00047 0.00013
O21 0.00201 -0.00118 0.00286
O22 -0.00554 -0.00182 0.00019
O23 -0.00269 -0.00023 0.00043
O24 -0.00348 0.00062 -0.00219
O25 -0.00519 -0.00058 0.00184
O26 -0.00008 0.00370 0.00011
O27 0.00089 -0.00035 0.00145
K1 0.00050 -0.00026 0.00008
K2 -0.00047 0.00049 0.00020
K3 -0.00390 0.00002 0.00178
K4 -0.00335 -0.00006 0.00171
K5 0.00009 0.00019 -0.00001
K6 0.00040 -0.00008 0.00023
K7 -0.00020 0.00058 -0.00219
K8 0.07263 0.00169 -0.00289
K9 -0.00041 0.00007 -0.00196
Nb1 0.00690 -0.00942 0.00631
Nb2 0.00690 -0.00853 0.00601
Nb3 0.00577 0.00440 0.00807
Ru1 -0.01140 -0.01299 -0.00888
Ru2 -0.01246 0.01576 -0.00329
Ru3 -0.00240 0.00106 -0.00064
Ta1 0.00511 0.00445 0.00697
Ta2 -0.01495 0.01951 -0.00258
Ta3 -0.01587 -0.01590 -0.01043

K8 moved by 0.00599 0.01375 -0.00001; energy -90426.054252
O1 0.00231 0.00319 -0.00125
O2 -0.00075 -0.00383 0.00027
O3 0.00102 0.00052 0.00193
O4 -0.00246 -0.00075 0.00141
O5 0.00112 0.00520 0.00004
O6 0.00137 -0.00140 0.00359
O7 -0.00038 -0.00030 0.00031
O8 0.00199 0.00454 0.00133
O9 0.00222 0.00455 -0.00214
O10 -0.00015 0.00069 -0.00046
O11 0.00040 0.00010 -0.00086
O12 -0.00074 0.00126 -0.00303
O13 -0.00130 0.00022 0.00047
O14 0.00077 -0.00254 -0.00026
O15 0.00019 0.00293 0.00080
O16 -0.00129 -0.00085 0.00139
O17 -0.00009 -0.00018 -0.00058
O18 0.00036 -0.00051 0.00054
O19 0.00137 0.00153 0.00020
O20 -0.00020 0.00715 0.00063
O21 0.00123 -0.00019 0.00206
O22 0.00254 0.00294 0.00147
O23 0.00114 0.00449 0.00011
O24 0.00030 0.00290 -0.00118
O25 0.00342 0.00207 -0.00124
O26 -0.00055 -0.00473 -0.00139
O27 -0.00137 0.00045 -0.00317
K1 -0.00010 0.00396 0.00070
K2 -0.00022 0.00059 -0.00016
K3 0.00157 -0.00021 -0.00071
K4 0.00169 -0.00035 -0.00077
K5 0.00025 0.00031 -0.00056
K6 -0.00003 0.00392 0.00096
K7 -0.00031 -0.00022 0.00014
K8 -0.02978 -0.06964 0.00086
K9 -0.00041 -0.00062 0.00021
Nb1 0.00290 0.01668 -0.02001
Nb2 0.00454 0.01540 -0.01884
Nb3 -0.00535 -0.00478 0.01005
Ru1 0.01683 0.00460 0.01020
Ru2 -0.00881 -0.00208 -0.00188
Ru3 0.00168 0.00189 -0.00102
Ta1 -0.00634 -0.00459 0.01072
Ta2 -0.00904 -0.00159 -0.00177
Ta3 0.01846 0.00728 0.01090

K8 moved by -0.00599 -0.01375 0.00001; energy -90426.054238
O1 -0.00299 -0.00335 0.00199
O2 0.00027 0.00510 0.00146
O3 -0.00082 -0.00163 0.00008
O4 0.00168 0.00091 -0.00196
O5 -0.00111 -0.00604 -0.00039
O6 -0.00152 0.00177 -0.00509
O7 0.00234 -0.00018 -0.00056
O8 -0.00239 -0.00487 -0.00104
O9 -0.00190 -0.00447 0.00134
O10 -0.00181 -0.00132 0.00152
O11 -0.00010 0.00104 0.00006
O12 0.00194 -0.00081 0.00305
O13 0.00203 0.00044 -0.00021
O14 -0.00099 0.00045 0.00024
O15 -0.00085 -0.00210 -0.00118
O16 0.00251 0.00090 -0.00191
O17 -0.00041 0.00140 0.00047
O18 -0.00103 -0.00002 -0.00129
O19 -0.00277 -0.00216 0.00070
O20 -0.00098 -0.00490 -0.00067
O21 -0.00043 0.00028 -0.00027
O22 -0.00223 -0.00419 -0.00154
O23 -0.00123 -0.00647 -0.00055
O24 -0.00114 -0.00172 -0.00044
O25 -0.00239 -0.00290 0.00118
O26 0.00093 0.00533 0.00007
O27 0.00167 -0.00142 0.00301
K1 -0.00001 -0.00379 -0.00075
K2 -0.00004 -0.00025 0.00022
K3 -0.00210 0.00087 0.00094
K4 -0.00162 0.00092 0.00087
K5 0.00057 -0.00047 -0.00005
K6 -0.00010 -0.00372 -0.00066
K7 0.00017 0.00074 -0.00048
K8 0.03049 0.07024 -0.00106
K9 0.00002 0.00024 -0.00024
Nb1 -0.00297 -0.01570 0.01979
Nb2 -0.00488 -0.01528 0.01921
Nb3 0.00529 0.00467 -0.01028
Ru1 -0.01579 -0.00598 -0.01014
Ru2 0.00944 0.00162 0.00175
Ru3 -0.00155 -0.00201 0.00234
Ta1 0.00632 0.00525 -0.00996
Ta2 0.01010 0.00137 0.00225
Ta3 -0.01967 -0.00778 -0.01181

K8 moved by 0.00602 0.00393 0.01316; energy -90426.054238
O1 -0.00019 -0.00022 0.00291
O2 -0.00052 -0.00062 0.00074
O3 0.00292 -0.00086 0.00690
O4 0.00082 0.00050 -0.00081
O5 0.00103 0.00173 0.00270
O6 -0.00066 0.00145 -0.00270
O7 -0.00193 -0.00040 0.00171
O8 0.00369 0.00205 0.00323
O9 0.00312 0.00067 0.00436
O10 0.00277 -0.00053 -0.00205
O11 0.00069 -0.00179 -0.00168
O12 -0.00128 0.00048 -0.00441
O13 -0.00287 -0.00009 0.00192
O14 -0.00032 0.00037 0.00117
O15 0.00205 0.00059 0.00564
O16 0.00175 0.00037 -0.00069
O17 0.00019 -0.00178 -0.00132
O18 -0.00069 0.00004 -0.00055
O19 -0.00021 0.00038 0.00289
O20 -0.00090 0.00395 0.00243
O21 -0.00013 0.00053 0.00046
O22 0.00099 0.00204 0.00520
O23 0.00042 0.00164 0.00329
O24 0.00187 0.00061 0.00419
O25 0.00174 0.00002 0.00143
O26 -0.00021 -0.00123 -0.00080
O27 -0.00209 -0.00029 -0.00454
K1 -0.00033 0.00218 -0.00035
K2 -0.00027 0.00010 0.00053
K3 -0.00031 0.00011 -0.00033
K4 0.00008 0.00005 -0.00052
K5 0.00032 -0.00023 0.00010
K6 -0.00022 0.00194 -0.00017
K7 0.00155 -0.00047 0.00317
K8 -0.02668 -0.02028 -0.06976
K9 0.00168 -0.00094 0.00360
Nb1 -0.00583 -0.00801 -0.00156
Nb2 -0.00654 -0.00900 -0.00038
Nb3 -0.01078 0.00914 0.01970
Ru1 0.01743 0.00882 0.00247
Ru2 0.00445 -0.00762 -0.00750
Ru3 -0.00023 0.00181 0.00283
Ta1 -0.01220 0.01004 0.02090
Ta2 0.00608 -0.00893 -0.00735
Ta3 0.01976 0.01170 0.00301

K8 moved by -0.00602 -0.00393 -0.01316; energy -90426.054234
O1 -0.00053 0.00031 -0.00231
O2 0.00004 0.00188 0.00101
O3 -0.00238 0.00020 -0.00502
O4 -0.00160 -0.00033 0.00024
O5 -0.00095 -0.00263 -0.00332
O6 0.00052 -0.00108 0.00119
O7 0.00388 -0.00007 -0.00195
O8 -0.00381 -0.00240 -0.00286
O9 -0.00324 -0.00118 -0.00500
O10 -0.00475 -0.00009 0.00311
O11 -0.00039 0.00295 0.00089
O12 0.00249 -0.00004 0.00446
O13 0.00361 0.00076 -0.00168
O14 0.00011 -0.00246 -0.00119
O15 -0.00273 0.00025 -0.00606
O16 -0.00053 -0.00032 0.00018
O17 -0.00069 0.00298 0.00120
O18 0.00003 -0.00058 -0.00019
O19 -0.00117 -0.00119 -0.00188
O20 -0.00046 -0.00169 -0.00256
O21 0.00093 -0.00044 0.00132
O22 -0.00057 -0.00301 -0.00488
O23 -0.00059 -0.00358 -0.00347
O24 -0.00269 0.00054 -0.00577
O25 -0.00079 -0.00104 -0.00183
O26 0.00059 0.00185 -0.00054
O27 0.00239 -0.00068 0.00436
K1 0.00022 -0.00195 0.00033
K2 0.00001 0.00024 -0.00047
K3 -0.00024 0.00055 0.00058
K4 0.00001 0.00052 0.00061
K5 0.00050 0.00007 -0.00071
K6 0.00010 -0.00181 0.00043
K7 -0.00173 0.00103 -0.00358
K8 0.02740 0.02090 0.06954
K9 -0.00204 0.00053 -0.00355
Nb1 0.00580 0.00920 0.00090
Nb2 0.00615 0.00892 0.00119
Nb3 0.01053 -0.00904 -0.01961
Ru1 -0.01639 -0.01007 -0.00260
Ru2 -0.00387 0.00709 0.00735
Ru3 0.00037 -0.00193 -0.00151
Ta1 0.01239 -0.00962 -0.02050
Ta2 -0.00497 0.00880 0.00785
Ta3 -0.02098 -0.01236 -0.00370

K9 moved by 0.01500 0.00000 -0.00002; energy -90426.054233
O1 0.00570 0.00073 -0.00119
O2 -0.00004 -0.00242 0.00017
O3 -0.00031 -0.00054 -0.00023
O4 0.00483 -0.00043 -0.00120
O5 0.00028 -0.00348 -0.00076
O6 0.00329 -0.00061 0.00103
O7 0.00080 -0.00048 0.00018
O8 0.00207 -0.00033 -0.00155
O9 0.00130 -0.00108 0.00082
O10 -0.00520 -0.00047 0.00181
O11 0.00484 0.00278 0.00137
O12 0.00526 0.00115 0.00229
O13 -0.00077 0.00045 0.00162
O14 -0.00004 -0.00035 0.00026
O15 -0.00084 0.00027 -0.00118
O16 -0.00428 -0.00035 0.00137
O17 -0.00094 0.00581 0.00066
O18 0.00395 -0.00255 -0.00088
O19 -0.00130 -0.00078 0.00108
O20 -0.00045 0.00237 0.00047
O21 -0.00091 0.00105 -0.00072
O22 0.00572 -0.00076 -0.00160
O23 0.00236 -0.00172 -0.00043
O24 -0.00179 0.00177 -0.00243
O25 0.00614 -0.00010 -0.00159
O26 0.00261 -0.00056 -0.00062
O27 0.00249 -0.00009 0.00075
K1 0.00005 -0.00010 0.00180
K2 -0.00060 0.00046 0.00002
K3 -0.00003 -0.00004 -0.00009
K4 0.00380 0.00064 -0.00179
K5 0.00379 0.00030 -0.00191
K6 0.00016 -0.00019 -0.00015
K7 -0.00048 0.00040 -0.00020
K8 0.00062 0.00001 0.00202
K9 -0.07755 -0.00281 -0.00147
Nb1 0.01518 0.01726 0.01033
Nb2 -0.00750 0.00865 -0.00574
Nb3 0.01390 -0.01905 0.00349
Ru1 -0.00640 0.00632 -0.00506
Ru2 -0.00502 -0.00350 -0.00674
Ru3 0.01237 -0.01716 0.00252
Ta1 0.01507 0.01522 0.01037
Ta2 0.00314 -0.00138 0.00148
Ta3 -0.00526 -0.00430 -0.00836

K9 moved by -0.01500 0.00000 0.00002; energy -90426.054239
O1 -0.00649 -0.00064 0.00174
O2 -0.00043 0.00369 0.00158
O3 0.00090 -0.00009 0.00217
O4 -0.00555 0.00056 0.00064
O5 -0.00028 0.00256 0.00044
O6 -0.00364 0.00080 -0.00253
O7 0.00117 0.00000 -0.00044
O8 -0.00250 -0.00002 0.00176
O9 -0.00148 0.00055 -0.00148
O10 0.00323 -0.00017 -0.00076
O11 -0.00383 -0.00166 -0.00192
O12 -0.00382 -0.00046 -0.00226
O13 0.00149 0.00022 -0.00136
O14 -0.00017 -0.00175 -0.00028
O15 0.00014 0.00059 0.00080
O16 0.00550 0.00042 -0.00188
O17 0.00043 -0.00460 -0.00077
O18 -0.00440 0.00179 -0.00001
O19 -0.00007 -0.00007 -0.00004
O20 -0.00068 -0.00008 -0.00049
O21 0.00172 -0.00096 0.00251
O22 -0.00560 -0.00064 0.00127
O23 -0.00311 -0.00015 -0.00024
O24 0.00097 -0.00065 0.00079
O25 -0.00491 -0.00054 0.00174
O26 -0.00227 0.00114 -0.00067
O27 -0.00240 -0.00071 -0.00083
K1 -0.00018 0.00033 -0.00183
K2 0.00034 -0.00010 0.00005
K3 -0.00051 0.00071 0.00033
K4 -0.00367 -0.00007 0.00185
K5 -0.00302 -0.00046 0.00134
K6 -0.00027 0.00032 0.00042
K7 0.00033 0.00011 -0.00016
K8 0.00019 0.00066 -0.00219
K9 0.07710 0.00239 0.00149
Nb1 -0.01542 -0.01640 -0.01110
Nb2 0.00720 -0.00865 0.00643
Nb3 -0.01408 0.01933 -0.00371
Ru1 0.00712 -0.00779 0.00499
Ru2 0.00564 0.00300 0.00671
Ru3 -0.01211 0.01678 -0.00116
Ta1 -0.01494 -0.01436 -0.00947
Ta2 -0.00212 0.00126 -0.00104
Ta3 0.00443 0.00380 0.00760

K9 moved by 0.00599 0.01375 -0.00001; energy -90426.054234
O1 0.00365 0.00321 0.00012
O2 -0.00075 -0.00370 0.00024
O3 -0.00098 0.00051 -0.00189
O4 0.00227 0.00281 -0.00167
O5 -0.00062 -0.00497 -0.00072
O6 0.00104 0.00173 -0.00055
O7 -0.00081 -0.00101 0.00145
O8 0.00107 0.00458 -0.00093
O9 0.00167 -0.00179 0.00440
O10 -0.00227 -0.00025 0.00076
O11 0.00142 0.00678 0.00081
O12 0.00439 0.00437 0.00128
O13 0.00165 0.00125 -0.00094
O14 0.00003 -0.00130 -0.00035
O15 -0.00165 0.00122 -0.00274
O16 -0.00058 -0.00013 -0.00015
O17 0.00061 -0.00119 -0.00039
O18 -0.00101 0.00258 -0.00003
O19 -0.00240 -0.00123 0.00217
O20 -0.00037 0.00067 -0.00044
O21 0.00105 -0.00016 0.00184
O22 0.00068 0.00269 -0.00109
O23 0.00092 0.00483 0.00044
O24 0.00020 0.00043 0.00000
O25 0.00295 0.00213 -0.00098
O26 0.00113 0.00542 0.00024
O27 0.00111 0.00175 -0.00039
K1 -0.00020 -0.00026 0.00011
K2 -0.00012 0.00406 0.00093
K3 -0.00046 0.00063 -0.00008
K4 0.00191 -0.00030 -0.00082
K5 0.00199 -0.00064 -0.00110
K6 -0.00024 0.00044 -0.00012
K7 -0.00006 0.00410 0.00059
K8 0.00026 -0.00013 0.00021
K9 -0.03350 -0.06988 -0.00169
Nb1 0.01866 0.00888 0.01183
Nb2 0.00209 0.01466 -0.01885
Nb3 -0.00990 -0.00101 -0.00177
Ru1 0.00314 0.01127 -0.01703
Ru2 -0.00521 -0.00533 0.00851
Ru3 -0.00894 -0.00179 -0.00055
Ta1 0.02003 0.00761 0.01188
Ta2 0.00236 0.00187 -0.00162
Ta3 -0.00625 -0.00539 0.00910

K9 moved by -0.00599 -0.01375 0.00001; energy -90426.054242
O1 -0.00454 -0.00328 0.00022
O2 0.00029 0.00496 0.00152
O3 0.00158 -0.00115 0.00381
O4 -0.00300 -0.00290 0.00127
O5 0.00060 0.00407 0.00039
O6 -0.00160 -0.00187 -0.00085
O7 0.00277 0.00053 -0.00170
O8 -0.00150 -0.00490 0.00114
O9 -0.00185 0.00125 -0.00506
O10 0.00028 -0.00037 0.00030
O11 -0.00107 -0.00559 -0.00159
O12 -0.00266 -0.00332 -0.00134
O13 -0.00093 -0.00058 0.00120
O14 -0.00024 -0.00080 0.00033
O15 0.00095 -0.00035 0.00237
O16 0.00181 0.00017 -0.00036
O17 -0.00112 0.00240 0.00028
O18 0.00038 -0.00314 -0.00075
O19 0.00104 0.00038 -0.00114
O20 -0.00076 0.00163 0.00042
O21 -0.00024 0.00025 -0.00005
O22 -0.00057 -0.00386 0.00061
O23 -0.00105 -0.00680 -0.00093
O24 -0.00103 0.00071 -0.00165
O25 -0.00166 -0.00262 0.00128
O26 -0.00077 -0.00488 -0.00154
O27 -0.00085 -0.00268 0.00022
K1 0.00007 0.00049 -0.00016
K2 -0.00013 -0.00379 -0.00089
K3 -0.00008 0.00003 0.00032
K4 -0.00183 0.00085 0.00092
K5 -0.00118 0.00050 0.00049
K6 0.00013 -0.00030 0.00040
K7 -0.00010 -0.00351 -0.00093
K8 0.00056 0.00079 -0.00035
K9 0.03306 0.06946 0.00171
Nb1 -0.01903 -0.00778 -0.01261
Nb2 -0.00249 -0.01487 0.01988
Nb3 0.00991 0.00088 0.00164
Ru1 -0.00233 -0.01255 0.01666
Ru2 0.00590 0.00485 -0.00853
Ru3 0.00903 0.00177 0.00183
Ta1 -0.01974 -0.00697 -0.01096
Ta2 -0.00134 -0.00200 0.00206
Ta3 0.00532 0.00486 -0.00987

K9 moved by 0.00602 0.00393 0.01316; energy -90426.054235
O1 0.00276 0.00224 0.00310
O2 -0.00056 -0.00041 0.00083
O3 -0.00172 -0.00010 -0.00352
O4 -0.00043 -0.00005 0.00250
O5 -0.00047 -0.00178 -0.00025
O6 0.00273 -0.00002 0.00487
O7 0.00190 0.00000 -0.00054
O8 -0.00054 0.00031 0.00486
O9 -0.00053 0.00089 -0.00187
O10 -0.00342 -0.00045 0.00208
O11 0.00254 0.00460 0.00311
O12 0.00366 0.00051 0.00563
O13 0.00457 0.00027 -0.00254
O14 0.00031 -0.00281 -0.00104
O15 -0.00221 0.00061 -0.00388
O16 -0.00243 -0.00029 0.00139
O17 -0.00045 0.00218 0.00115
O18 0.00066 0.00067 0.00447
O19 0.00044 -0.00008 0.00009
O20 0.00006 -0.00106 -0.00131
O21 0.00008 0.00034 0.00071
O22 0.00094 -0.00085 0.00225
O23 0.00105 0.00103 0.00221
O24 -0.00072 0.00092 -0.00103
O25 0.00141 0.00031 0.00192
O26 0.00132 0.00313 0.00133
O27 0.00287 -0.00066 0.00509
K1 0.00171 -0.00066 0.00334
K2 -0.00036 0.00209 -0.00025
K3 -0.00045 0.00021 0.00052
K4 0.00014 0.00011 -0.00044
K5 0.00033 -0.00024 -0.00074
K6 -0.00023 -0.00005 0.00051
K7 -0.00024 0.00224 -0.00053
K8 0.00213 -0.00041 0.00352
K9 -0.03334 -0.02196 -0.06631
Nb1 0.01955 0.01280 0.00368
Nb2 -0.00561 -0.00931 -0.00056
Nb3 0.00410 -0.00801 -0.00789
Ru1 -0.00461 -0.00773 -0.00142
Ru2 -0.01037 0.00715 0.01623
Ru3 0.00439 -0.00800 -0.00685
Ta1 0.02137 0.01217 0.00396
Ta2 0.00008 0.00192 0.00249
Ta3 -0.01243 0.00821 0.01913

K9 moved by -0.00602 -0.00393 -0.01316; energy -90426.054239
O1 -0.00375 -0.00255 -0.00311
O2 0.00009 0.00168 0.00091
O3 0.00232 -0.00053 0.00542
O4 -0.00032 0.00017 -0.00304
O5 0.00045 0.00086 -0.00007
O6 -0.00292 0.00037 -0.00641
O7 0.00007 -0.00047 0.00029
O8 0.00022 -0.00062 -0.00493
O9 0.00035 -0.00143 0.00121
O10 0.00144 -0.00018 -0.00101
O11 -0.00193 -0.00342 -0.00378
O12 -0.00239 -0.00002 -0.00557
O13 -0.00385 0.00039 0.00280
O14 -0.00053 0.00072 0.00102
O15 0.00150 0.00026 0.00352
O16 0.00365 0.00034 -0.00191
O17 -0.00006 -0.00097 -0.00127
O18 -0.00130 -0.00123 -0.00528
O19 -0.00181 -0.00078 0.00095
O20 -0.00119 0.00335 0.00129
O21 0.00073 -0.00025 0.00109
O22 -0.00077 -0.00055 -0.00261
O23 -0.00139 -0.00298 -0.00279
O24 -0.00011 0.00021 -0.00062
O25 -0.00004 -0.00062 -0.00127
O26 -0.00102 -0.00253 -0.00240
O27 -0.00259 -0.00029 -0.00520
K1 -0.00180 0.00086 -0.00333
K2 0.00011 -0.00175 0.00032
K3 -0.00008 0.00045 -0.00028
K4 -0.00009 0.00044 0.00055
K5 0.00051 0.00009 0.00012
K6 0.00012 0.00018 -0.00023
K7 0.00008 -0.00171 0.00016
K8 -0.00136 0.00110 -0.00374
K9 0.03290 0.02159 0.06642
Nb1 -0.01992 -0.01184 -0.00424
Nb2 0.00524 0.00928 0.00118
Nb3 -0.00403 0.00796 0.00778
Ru1 0.00538 0.00628 0.00140
Ru2 0.01124 -0.00781 -0.01654
Ru3 -0.00435 0.00790 0.00812
Ta1 -0.02106 -0.01138 -0.00327
Ta2 0.00093 -0.00204 -0.00205
Ta3 0.01130 -0.00855 -0.01959

Nb1 moved by 0.01500 0.00000 -0.00002; energy -90426.052441
O1 0.01452 -0.00187 0.00553
O2 0.02295 -0.00539 0.00041
O3 0.02295 -0.00237 0.00539
O4 -0.04245 -0.00339 0.01327
O5 -0.00264 0.01268 -0.00152
O6 0.01814 -0.00090 -0.00421
O7 -0.00367 0.00111 0.00373
O8 -0.00915 -0.01800 -0.00084
O9 -0.00282 -0.00075 -0.00719
O10 -0.00440 0.00095 0.00340
O11 -0.00970 0.02327 0.00924
O12 -0.00170 0.00245 -0.00416
O13 -0.03772 -0.00206 0.01076
O14 -0.00972 0.01838 0.00906
O15 -0.00104 -0.00180 0.01902
O16 -0.00138 -0.00388 0.01280
O17 -0.00911 -0.02154 -0.00193
O18 -0.03881 0.00743 -0.03375
O19 0.00664 0.00175 -0.00680
O20 -0.00327 0.01428 -0.00139
O21 0.00057 -0.00281 0.02269
O22 0.01035 -0.00424 -0.00582
O23 0.02790 -0.00633 -0.00086
O24 -0.00188 0.00216 -0.00348
O25 0.00710 0.00224 -0.00742
O26 -0.00501 -0.02224 -0.01652
O27 -0.00265 -0.00094 -0.00886
K1 -0.00555 -0.00334 -0.00941
K2 0.01583 -0.01713 0.00404
K3 0.00216 0.00137 -0.00184
K4 0.01505 -0.01662 0.00378
K5 -0.00500 -0.00376 -0.00954
K6 0.01442 0.01437 0.01141
K7 -0.00720 0.00684 -0.00533
K8 -0.00649 0.00663 -0.00546
K9 0.01529 0.01387 0.01148
Nb1 -0.31687 0.01361 -0.03439
Nb2 0.04277 -0.00387 0.06489
Nb3 -0.00554 0.01751 0.01020
Ru1 -0.00259 0.01286 0.00805
Ru2 0.13589 0.01113 -0.04417
Ru3 0.13827 0.00967 -0.04737
Ta1 -0.00707 -0.02441 -0.01454
Ta2 -0.00682 -0.02141 -0.01727
Ta3 0.03943 -0.00551 0.06492

Nb1 moved by -0.01500 0.00000 0.00002; energy -90426.052442
O1 -0.00387 0.00320 -0.01040
O2 -0.02346 0.00872 0.00179
O3 -0.02252 0.00193 -0.00452
O4 0.04125 0.00354 -0.01368
O5 0.00257 -0.01350 0.00116
O6 -0.01815 0.00108 0.00354
O7 0.00565 -0.00161 -0.00395
O8 0.00863 0.01810 0.00128
O9 0.00250 0.00026 0.00638
O10 0.00241 -0.00153 -0.00238
O11 0.01006 -0.02180 -0.01003
O12 0.00290 -0.00201 0.00418
O13 0.03890 0.00275 -0.01067
O14 0.00945 -0.02074 -0.00907
O15 0.00010 0.00274 -0.01971
O16 -0.00871 0.00275 -0.00802
O17 0.00867 0.02242 0.00166
O18 0.03810 -0.00794 0.03292
O19 -0.00795 -0.00260 0.00783
O20 0.00219 -0.01208 0.00140
O21 0.00050 0.00282 -0.02058
O22 -0.01017 0.00284 0.00550
O23 -0.02795 0.00235 -0.00007
O24 0.00106 -0.00101 0.00188
O25 -0.00601 -0.00290 0.00757
O26 0.00538 0.02287 0.01519
O27 0.00307 -0.00006 0.00882
K1 0.00540 0.00345 0.00923
K2 -0.01575 0.01701 -0.00387
K3 -0.00269 -0.00071 0.00208
K4 -0.01532 0.01764 -0.00380
K5 0.00586 0.00373 0.00908
K6 -0.01488 -0.01461 -0.01144
K7 0.00711 -0.00646 0.00505
K8 0.00725 -0.00583 0.00523
K9 -0.01532 -0.01388 -0.01119
Nb1 0.31678 -0.01219 0.03423
Nb2 -0.04267 0.00362 -0.06378
Nb3 0.00548 -0.01761 -0.01041
Ru1 0.00341 -0.01455 -0.00820
Ru2 -0.13484 -0.01175 0.04377
Ru3 -0.13852 -0.00990 0.04906
Ta1 0.00720 0.02476 0.01538
Ta2 0.00767 0.02148 0.01755
Ta3 -0.04077 0.00521 -0.06600

Nb1 moved by 0.00599 0.01375 -0.00001; energy -90426.052480
O1 -0.00621 0.02279 0.00712
O2 0.00650 -0.03674 -0.01053
O3 0.00942 0.01865 0.00353
O4 -0.01058 0.00020 0.00246
O5 0.00115 -0.00547 -0.00050
O6 0.00203 0.02182 -0.01133
O7 0.01954 -0.00727 -0.00926
O8 -0.00562 -0.04182 -0.00648
O9 -0.01076 -0.00533 -0.02059
O10 0.02244 -0.01091 -0.01157
O11 -0.00232 0.00719 0.00290
O12 0.01101 -0.01406 0.01820
O13 -0.00560 0.00101 0.00101
O14 -0.00251 0.00271 0.00267
O15 -0.00042 -0.00132 0.00729
O16 0.00357 0.02254 0.00205
O17 -0.00558 -0.03589 -0.00555
O18 -0.01677 0.00334 -0.01422
O19 -0.00298 -0.00079 0.00280
O20 0.00149 -0.00562 -0.00046
O21 0.00186 -0.00194 0.01072
O22 -0.04578 -0.02731 0.01766
O23 0.00802 0.04806 0.00665
O24 0.01158 -0.01854 0.01984
O25 -0.00280 -0.00077 0.00315
O26 -0.00194 0.01055 -0.00286
O27 -0.01090 -0.00964 -0.02209
K1 -0.00507 -0.00460 0.00664
K2 -0.01007 -0.00057 -0.00070
K3 -0.00075 0.00331 0.00167
K4 -0.01290 -0.00024 -0.00148
K5 -0.00605 -0.00517 0.00957
K6 0.01787 0.00699 0.00956
K7 0.00477 0.01419 -0.01690
K8 0.00688 0.01514 -0.01926
K9 0.02159 0.00701 0.00997
Nb1 -0.11450 -0.29167 -0.00129
Nb2 0.01303 -0.00904 0.01673
Nb3 0.01693 0.16605 0.02455
Ru1 0.01538 0.13873 0.02182
Ru2 0.06495 0.01656 -0.01754
Ru3 0.06036 0.01054 -0.01741
Ta1 -0.02319 0.00105 -0.01468
Ta2 -0.02422 0.00338 -0.01554
Ta3 0.00713 -0.00712 0.01169

Nb1 moved by -0.00599 -0.01375 0.00001; energy -90426.052492
O1 0.00728 -0.02229 -0.00739
O2 -0.00721 0.03004 0.01062
O3 -0.00778 -0.01969 0.00041
O4 0.00972 -0.00004 -0.00296
O5 -0.00117 0.00451 0.00023
O6 -0.00318 -0.02094 0.00786
O7 -0.01745 0.00696 0.00901
O8 0.00511 0.04151 0.00680
O9 0.01042 0.00501 0.01974
O10 -0.02447 0.01015 0.01261
O11 0.00258 -0.00588 -0.00366
O12 -0.00980 0.01465 -0.01808
O13 0.00648 -0.00035 -0.00086
O14 0.00233 -0.00503 -0.00274
O15 -0.00037 0.00222 -0.00782
O16 -0.00384 -0.02269 -0.00184
O17 0.00510 0.03711 0.00542
O18 0.01614 -0.00390 0.01352
O19 0.00164 -0.00009 -0.00173
O20 -0.00262 0.00798 0.00039
O21 -0.00097 0.00200 -0.00882
O22 0.04595 0.02589 -0.01797
O23 -0.00826 -0.03570 -0.00392
O24 -0.01236 0.01956 -0.02149
O25 0.00392 0.00014 -0.00306
O26 0.00232 -0.00994 0.00153
O27 0.01131 0.00853 0.02202
K1 0.00502 0.00490 -0.00684
K2 0.00999 0.00094 0.00082
K3 0.00021 -0.00265 -0.00141
K4 0.01284 0.00079 0.00152
K5 0.00682 0.00495 -0.01005
K6 -0.01850 -0.00695 -0.00955
K7 -0.00504 -0.01395 0.01705
K8 -0.00594 -0.01421 0.01865
K9 -0.02150 -0.00729 -0.00974
Nb1 0.11455 0.28665 -0.00074
Nb2 -0.01343 0.00910 -0.01626
Nb3 -0.01713 -0.16505 -0.02449
Ru1 -0.01444 -0.14185 -0.02230
Ru2 -0.06436 -0.01711 0.01748
Ru3 -0.06031 -0.01060 0.01871
Ta1 0.02326 -0.00057 0.01549
Ta2 0.02510 -0.00337 0.01589
Ta3 -0.00799 0.00653 -0.01204

Nb1 moved by 0.00602 0.00393 0.01316; energy -90426.051976
O1 0.00414 0.00530 0.03044
O2 0.00873 -0.02242 0.01758
O3 0.01213 0.00206 0.02813
O4 -0.02924 -0.00138 0.00108
O5 -0.00387 0.02631 -0.00693
O6 0.00640 0.00309 0.01524
O7 0.01071 -0.00241 -0.00544
O8 -0.00162 -0.01278 -0.00102
O9 -0.01697 0.00166 -0.03443
O10 0.00993 -0.00394 -0.00597
O11 0.00127 -0.00281 -0.00145
O12 0.00474 -0.00402 0.00644
O13 -0.02663 -0.00093 0.00037
O14 0.00116 -0.00500 -0.00140
O15 -0.00122 0.00232 -0.00563
O16 0.01000 0.00549 0.02704
O17 -0.00189 -0.00805 -0.00023
O18 0.00150 -0.00270 0.01065
O19 0.01818 0.00435 -0.02311
O20 -0.00410 0.02685 -0.00704
O21 0.00020 0.00164 -0.00315
O22 -0.02222 -0.01250 0.00973
O23 0.01028 0.01553 0.02877
O24 0.00504 -0.00582 0.00751
O25 0.01835 0.00438 -0.02368
O26 -0.01139 -0.04727 -0.03641
O27 -0.01660 -0.00109 -0.03508
K1 -0.01020 0.01047 0.01841
K2 0.00451 -0.00795 -0.00741
K3 0.00138 -0.00043 0.00283
K4 0.00348 -0.00770 -0.00753
K5 -0.01052 0.01014 0.01961
K6 0.01867 0.01380 0.00366
K7 -0.00666 -0.01064 -0.00002
K8 -0.00546 -0.01019 -0.00065
K9 0.01997 0.01359 0.00346
Nb1 -0.15430 -0.06602 -0.34113
Nb2 0.07778 -0.01555 0.15270
Nb3 0.01299 0.07276 0.01381
Ru1 0.01187 0.06233 0.01437
Ru2 0.01272 0.00832 -0.01114
Ru3 0.01271 0.00638 -0.01171
Ta1 -0.02389 -0.01542 0.00675
Ta2 -0.02498 -0.01499 0.00676
Ta3 0.07291 -0.01475 0.14524

Nb1 moved by -0.00602 -0.00393 -0.01316; energy -90426.051975
O1 -0.00628 -0.00534 -0.02913
O2 -0.00933 0.02287 -0.01626
O3 -0.01703 -0.00005 -0.03666
O4 0.02822 0.00160 -0.00170
O5 0.00376 -0.02717 0.00651
O6 -0.00135 -0.00533 -0.00688
O7 -0.00863 0.00197 0.00514
O8 0.00119 0.01247 0.00127
O9 0.01671 -0.00212 0.03365
O10 -0.01197 0.00329 0.00707
O11 -0.00102 0.00407 0.00074
O12 -0.00349 0.00443 -0.00626
O13 0.02767 0.00155 -0.00009
O14 -0.00132 0.00281 0.00130
O15 0.00047 -0.00143 0.00507
O16 -0.00741 -0.00530 -0.02829
O17 0.00135 0.00918 0.00010
O18 -0.00216 0.00216 -0.01141
O19 -0.01951 -0.00514 0.02394
O20 0.00307 -0.02470 0.00711
O21 0.00066 -0.00159 0.00512
O22 0.02239 0.01107 -0.01004
O23 -0.01051 -0.01506 -0.02907
O24 -0.00589 0.00703 -0.00925
O25 -0.01731 -0.00510 0.02407
O26 0.01177 0.04803 0.03513
O27 0.01699 0.00007 0.03508
K1 0.01039 -0.01047 -0.01880
K2 -0.00470 0.00823 0.00735
K3 -0.00193 0.00110 -0.00258
K4 -0.00347 0.00832 0.00775
K5 0.01105 -0.01008 -0.01988
K6 -0.01921 -0.01396 -0.00339
K7 0.00639 0.01111 -0.00038
K8 0.00639 0.01092 0.00054
K9 -0.01994 -0.01369 -0.00347
Nb1 0.15492 0.06585 0.34156
Nb2 -0.07731 0.01492 -0.15061
Nb3 -0.01307 -0.07291 -0.01412
Ru1 -0.01101 -0.06405 -0.01440
Ru2 -0.01238 -0.00887 0.01134
Ru3 -0.01225 -0.00647 0.01276
Ta1 0.02409 0.01589 -0.00617
Ta2 0.02577 0.01500 -0.00622
Ta3 -0.07475 0.01484 -0.14755

Nb2 moved by 0.01500 0.00000 -0.00002; energy -90426.052329
O1 0.00940 0.00231 -0.00896
O2 -0.00378 -0.02060 -0.01296
O3 -0.00173 -0.00120 -0.00508
O4 0.01595 -0.00043 0.00208
O5 0.02306 -0.01000 -0.00280
O6 0.02026 0.00169 -0.01247
O7 -0.03354 -0.00241 0.01013
O8 -0.00090 0.01097 -0.00014
O9 0.02302 -0.00041 -0.00355
O10 -0.00477 0.00012 0.00341
O11 -0.00916 -0.02144 -0.00155
O12 -0.00268 -0.00056 -0.00929
O13 -0.00611 0.00171 0.00450
O14 -0.01141 0.02666 0.01195
O15 -0.00006 0.00089 -0.00056
O16 -0.04122 -0.00233 0.01184
O17 -0.00963 0.02545 0.01058
O18 0.00156 -0.00378 0.02174
O19 0.00628 -0.00039 0.00759
O20 -0.01385 -0.02020 0.00023
O21 -0.04161 0.00789 -0.03196
O22 0.00547 0.00121 -0.00564
O23 -0.00277 0.01267 -0.00201
O24 -0.00100 -0.00295 0.02808
O25 0.00917 -0.00440 -0.00485
O26 0.02372 0.00100 -0.00125
O27 -0.00195 0.00217 -0.00383
K1 0.01364 0.01440 0.01146
K2 -0.00562 -0.00314 -0.00781
K3 0.01471 -0.01753 0.00427
K4 0.00270 0.00119 -0.00192
K5 0.01669 -0.01761 0.00400
K6 -0.00506 -0.00489 -0.01094
K7 0.01491 0.01427 0.01236
K8 -0.00668 0.00855 -0.00650
K9 -0.00757 0.00561 -0.00457
Nb1 0.04260 -0.00358 0.06940
Nb2 -0.33166 0.00510 0.00010
Nb3 -0.00805 -0.02528 -0.01719
Ru1 0.03105 -0.00549 0.05353
Ru2 -0.01024 -0.02027 -0.01633
Ru3 0.13209 0.00868 -0.05219
Ta1 -0.00384 0.02504 0.01032
Ta2 0.16071 0.00371 -0.05738
Ta3 -0.00211 0.00757 0.00418

Nb2 moved by -0.01500 0.00000 0.00002; energy -90426.052339
O1 -0.01015 -0.00221 0.00950
O2 0.00334 0.02196 0.01475
O3 0.00237 0.00060 0.00697
O4 -0.00569 0.00180 -0.00813
O5 -0.02293 0.01137 0.00292
O6 -0.02073 -0.00101 0.00946
O7 0.03563 0.00196 -0.01045
O8 0.00045 -0.01141 0.00036
O9 -0.02250 -0.00039 0.00412
O10 0.00287 -0.00078 -0.00237
O11 0.00939 0.02301 0.00094
O12 0.00387 0.00102 0.00934
O13 0.00687 -0.00098 -0.00429
O14 0.01134 -0.02891 -0.01211
O15 -0.00066 -0.00005 0.00013
O16 0.04273 0.00239 -0.01243
O17 0.00905 -0.02444 -0.01067
O18 -0.00244 0.00329 -0.02276
O19 -0.01826 -0.00158 -0.00133
O20 0.01285 0.02246 -0.00037
O21 0.04264 -0.00788 0.03401
O22 -0.00537 -0.00266 0.00540
O23 0.00272 -0.01454 0.00158
O24 0.00032 0.00410 -0.02981
O25 -0.00803 0.00378 0.00501
O26 -0.02316 -0.00264 -0.00063
O27 0.00225 -0.00310 0.00372
K1 -0.01345 -0.01380 -0.01119
K2 0.00530 0.00338 0.00775
K3 -0.01494 0.01773 -0.00390
K4 -0.00265 -0.00064 0.00204
K5 -0.01617 0.01787 -0.00473
K6 0.00502 0.00512 0.01131
K7 -0.01534 -0.01407 -0.01301
K8 0.00758 -0.00800 0.00639
K9 0.00713 -0.00586 0.00450
Nb1 -0.04286 0.00473 -0.07014
Nb2 0.33052 -0.00519 0.00113
Nb3 0.00806 0.02527 0.01701
Ru1 -0.03033 0.00401 -0.05354
Ru2 0.01099 0.01982 0.01643
Ru3 -0.13144 -0.00880 0.05305
Ta1 0.00380 -0.02441 -0.00962
Ta2 -0.16124 -0.00387 0.05864
Ta3 0.00123 -0.00846 -0.00497

Nb2 moved by 0.00599 0.01375 -0.00001; energy -90426.051949
O1 -0.00203 -0.00008 0.00170
O2 -0.00193 0.01089 -0.00071
O3 -0.01193 -0.00815 -0.02343
O4 0.00184 0.02596 0.00293
O5 0.00828 0.00613 -0.00259
O6 0.00760 0.02796 -0.00448
O7 -0.00728 0.00030 0.00183
O8 0.00142 -0.00529 0.00044
O9 0.00804 0.02708 -0.00284
O10 0.02229 -0.01087 -0.01112
O11 -0.00497 -0.03503 -0.00540
O12 -0.01071 -0.00756 -0.02226
O13 0.02435 -0.00916 -0.01233
O14 -0.00350 0.00987 0.00445
O15 0.01217 -0.01685 0.02173
O16 -0.01019 0.00090 0.00244
O17 -0.00257 0.00922 0.00402
O18 0.00271 -0.00268 0.01235
O19 0.00234 0.02670 0.00312
O20 -0.00750 -0.03552 -0.00438
O21 -0.01893 0.00499 -0.01562
O22 -0.00345 -0.00125 0.00321
O23 0.00088 -0.00647 -0.00041
O24 0.00089 -0.00229 0.01300
O25 -0.04469 -0.03246 0.01685
O26 0.00735 0.04649 0.00455
O27 0.01281 -0.02025 0.02228
K1 0.02090 0.00710 0.01114
K2 -0.00608 -0.00466 0.00920
K3 -0.01302 0.00015 -0.00136
K4 -0.00014 0.00325 0.00084
K5 -0.01087 -0.00130 -0.00148
K6 -0.00612 -0.00554 0.00872
K7 0.01990 0.00706 0.01037
K8 0.00526 0.01548 -0.01891
K9 0.00482 0.01352 -0.01873
Nb1 0.01369 -0.00876 0.01573
Nb2 -0.12764 -0.36177 -0.01030
Nb3 -0.02373 0.00098 -0.01903
Ru1 0.00860 -0.00804 0.00837
Ru2 -0.02354 -0.00002 -0.01549
Ru3 0.06096 0.00710 -0.02217
Ta1 0.01294 0.16553 0.02763
Ta2 0.07297 0.00556 -0.02178
Ta3 0.00780 0.16178 0.02792

Nb2 moved by -0.00599 -0.01375 0.00001; energy -90426.051961
O1 0.00126 0.00023 -0.00118
O2 0.00147 -0.00956 0.00249
O3 0.01252 0.00741 0.02520
O4 -0.00095 -0.02556 -0.00431
O5 -0.00802 -0.01790 -0.00028
O6 -0.00690 -0.02792 0.00456
O7 0.00936 -0.00076 -0.00209
O8 -0.00187 0.00488 -0.00016
O9 -0.00903 -0.02726 0.00054
O10 -0.02433 0.01039 0.01226
O11 0.00527 0.03647 0.00469
O12 0.01192 0.00816 0.02242
O13 -0.02356 0.00972 0.01249
O14 0.00324 -0.01200 -0.00449
O15 -0.01300 0.01794 -0.02227
O16 0.01144 -0.00085 -0.00300
O17 0.00211 -0.00823 -0.00418
O18 -0.00345 0.00219 -0.01324
O19 -0.00513 -0.02745 -0.00136
O20 0.00641 0.03774 0.00432
O21 0.01981 -0.00493 0.01751
O22 0.00360 -0.00023 -0.00344
O23 -0.00097 0.00469 -0.00011
O24 -0.00166 0.00340 -0.01461
O25 0.04586 0.03185 -0.01670
O26 -0.00742 -0.03329 -0.00299
O27 -0.01243 0.01911 -0.02234
K1 -0.02059 -0.00678 -0.01093
K2 0.00586 0.00509 -0.00926
K3 0.01258 0.00058 0.00167
K4 0.00021 -0.00270 -0.00074
K5 0.01158 0.00109 0.00081
K6 0.00598 0.00559 -0.00835
K7 -0.02047 -0.00660 -0.01098
K8 -0.00452 -0.01504 0.01919
K9 -0.00511 -0.01368 0.01830
Nb1 -0.01352 0.00971 -0.01580
Nb2 0.12708 0.35984 0.01071
Nb3 0.02372 -0.00091 0.01867
Ru1 -0.00798 0.00680 -0.00879
Ru2 0.02432 -0.00058 0.01562
Ru3 -0.06090 -0.00739 0.02346
Ta1 -0.01274 -0.16688 -0.02739
Ta2 -0.07212 -0.00553 0.02229
Ta3 -0.00894 -0.16084 -0.02820

Nb2 moved by 0.00602 0.00393 0.01316; energy -90426.052205
O1 0.02029 0.00495 -0.02385
O2 -0.00954 -0.04463 -0.02948
O3 -0.01606 -0.00164 -0.03259
O4 0.00686 0.00747 0.02461
O5 0.00850 -0.00152 0.01886
O6 0.00320 0.00984 0.00747
O7 -0.02325 -0.00147 0.00106
O8 -0.00249 0.02341 -0.00334
O9 0.00341 0.00926 0.01195
O10 0.01032 -0.00373 -0.00654
O11 -0.00101 -0.00648 -0.00078
O12 -0.01786 0.00131 -0.03765
O13 0.01236 -0.00262 -0.00692
O14 0.00035 -0.00147 0.00000
O15 0.00437 -0.00492 0.00754
O16 -0.02533 -0.00142 -0.00091
O17 0.00125 -0.00393 -0.00178
O18 -0.00148 0.00178 -0.00651
O19 0.00540 0.00688 0.02697
O20 -0.00261 -0.00793 0.00023
O21 0.00067 -0.00173 0.01160
O22 0.01937 0.00391 -0.02124
O23 -0.00361 0.02686 -0.00710
O24 -0.00112 0.00232 -0.00450
O25 -0.02080 -0.01438 0.00820
O26 0.00798 0.01632 0.02149
O27 0.00586 -0.00654 0.00786
K1 0.01960 0.01345 0.00357
K2 -0.00957 0.01036 0.01992
K3 0.00283 -0.00731 -0.00738
K4 0.00194 -0.00100 0.00235
K5 0.00408 -0.00826 -0.00757
K6 -0.01048 0.00956 0.01867
K7 0.01863 0.01384 0.00459
K8 -0.00525 -0.00904 -0.00110
K9 -0.00615 -0.01083 -0.00018
Nb1 0.07252 -0.01194 0.15195
Nb2 -0.13287 -0.11153 -0.30309
Nb3 -0.02726 -0.01518 0.00730
Ru1 0.06296 -0.01881 0.12881
Ru2 -0.02217 -0.01699 0.00538
Ru3 0.00862 0.00366 -0.00739
Ta1 0.01153 0.07439 0.01992
Ta2 0.01918 0.00511 -0.01537
Ta3 0.00678 0.07060 0.01498

Nb2 moved by -0.00602 -0.00393 -0.01316; energy -90426.052200
O1 -0.02109 -0.00489 0.02463
O2 0.00910 0.04638 0.03142
O3 0.01663 0.00103 0.03443
O4 -0.00935 -0.00750 -0.02425
O5 -0.00831 -0.00051 -0.01898
O6 -0.00886 -0.00697 -0.01965
O7 0.02546 0.00109 -0.00153
O8 0.00200 -0.02410 0.00348
O9 0.00197 -0.01219 -0.00157
O10 -0.01230 0.00315 0.00763
O11 0.00135 0.00779 0.00005
O12 0.01920 -0.00086 0.03799
O13 -0.01159 0.00325 0.00713
O14 -0.00060 -0.00067 -0.00001
O15 -0.00512 0.00576 -0.00794
O16 0.02661 0.00142 0.00054
O17 -0.00172 0.00514 0.00163
O18 0.00083 -0.00233 0.00572
O19 -0.00501 -0.00759 -0.02664
O20 0.00146 0.01007 -0.00031
O21 0.00018 0.00181 -0.00979
O22 -0.01946 -0.00533 0.02096
O23 0.00360 -0.02872 0.00679
O24 0.00029 -0.00118 0.00294
O25 0.02194 0.01373 -0.00804
O26 -0.00774 -0.01437 -0.02278
O27 -0.00556 0.00561 -0.00800
K1 -0.01926 -0.01291 -0.00357
K2 0.00959 -0.01025 -0.02026
K3 -0.00327 0.00788 0.00752
K4 -0.00189 0.00158 -0.00225
K5 -0.00334 0.00819 0.00708
K6 0.01008 -0.00919 -0.01801
K7 -0.01920 -0.01363 -0.00499
K8 0.00595 0.00960 0.00095
K9 0.00589 0.01054 0.00018
Nb1 -0.07323 0.01329 -0.15405
Nb2 0.13242 0.11126 0.30350
Nb3 0.02731 0.01514 -0.00756
Ru1 -0.06192 0.01696 -0.12851
Ru2 0.02295 0.01660 -0.00546
Ru3 -0.00867 -0.00385 0.00890
Ta1 -0.01154 -0.07417 -0.01942
Ta2 -0.01802 -0.00515 0.01576
Ta3 -0.00778 -0.07090 -0.01565

Nb3 moved by 0.01500 0.00000 -0.00002; energy -90426.052147
O1 -0.00200 0.00066 0.00175
O2 -0.00954 -0.01999 -0.00020
O3 -0.00293 -0.00069 -0.00854
O4 -0.00649 0.00127 0.00468
O5 -0.01268 0.02457 0.01230
O6 -0.00114 0.00122 -0.00253
O7 -0.03967 -0.00301 0.01211
O8 -0.00867 0.02400 0.00963
O9 0.00126 -0.00367 0.02504
O10 0.01577 -0.00068 0.00469
O11 -0.01110 -0.02312 -0.00115
O12 -0.04305 0.00830 -0.03418
O13 0.00839 0.00227 -0.00783
O14 -0.00216 0.01524 -0.00064
O15 0.00110 -0.00363 0.02749
O16 0.00991 -0.00360 -0.00528
O17 0.02835 -0.00043 0.00035
O18 -0.00249 0.00212 -0.00426
O19 0.00678 0.00210 -0.00757
O20 -0.00557 -0.02018 -0.01583
O21 -0.00252 -0.00007 -0.00545
O22 0.01959 -0.00244 0.00173
O23 0.02687 -0.00883 -0.00235
O24 0.01821 0.00277 -0.00933
O25 -0.03412 -0.00227 0.00883
O26 -0.00213 0.01443 -0.00192
O27 0.02903 -0.00512 0.00988
K1 0.00213 0.00089 -0.00184
K2 0.01659 -0.01833 0.00491
K3 -0.00571 -0.00400 -0.01056
K4 0.01471 0.01417 0.01156
K5 -0.00645 0.00721 -0.00657
K6 -0.00737 0.00659 -0.00494
K7 0.01509 0.01562 0.01166
K8 -0.00536 -0.00305 -0.00869
K9 0.01394 -0.01732 0.00334
Nb1 -0.00551 0.02154 0.01083
Nb2 -0.00815 -0.02235 -0.02027
Nb3 -0.35618 0.00714 -0.01464
Ru1 0.13506 0.00544 -0.05238
Ru2 -0.00944 -0.02337 -0.01359
Ru3 -0.00200 0.01001 0.00574
Ta1 0.15416 0.01360 -0.05640
Ta2 0.04454 -0.00898 0.06584
Ta3 0.03096 -0.00604 0.06455

Nb3 moved by -0.01500 0.00000 0.00002; energy -90426.052151
O1 0.00123 -0.00057 -0.00114
O2 0.00901 0.02163 0.00210
O3 0.00341 0.00010 0.01029
O4 0.00562 -0.00106 -0.00524
O5 0.01277 -0.02560 -0.01274
O6 0.00099 -0.00088 0.00100
O7 0.04198 0.00255 -0.01248
O8 0.00815 -0.02461 -0.00936
O9 -0.00172 0.00320 -0.02606
O10 -0.02871 -0.00146 0.00203
O11 0.01153 0.02438 0.00028
O12 0.04450 -0.00790 0.03445
O13 -0.00755 -0.00159 0.00805
O14 0.00199 -0.01739 0.00064
O15 -0.00171 0.00453 -0.02796
O16 -0.00861 0.00370 0.00473
O17 -0.02878 -0.00037 -0.00094
O18 0.00184 -0.00261 0.00353
O19 -0.00814 -0.00298 0.00854
O20 0.00447 0.02242 0.01580
O21 0.00343 0.00015 0.00737
O22 -0.00780 0.00201 -0.00771
O23 -0.02685 0.00879 0.00221
O24 -0.01916 -0.00143 0.00651
O25 0.03525 0.00163 -0.00870
O26 0.00247 -0.01375 0.00055
O27 -0.02842 0.00384 -0.00886
K1 -0.00225 -0.00069 0.00183
K2 -0.01713 0.01909 -0.00497
K3 0.00524 0.00476 0.01089
K4 -0.01491 -0.01392 -0.01173
K5 0.00735 -0.00748 0.00601
K6 0.00718 -0.00631 0.00517
K7 -0.01494 -0.01470 -0.01173
K8 0.00612 0.00361 0.00841
K9 -0.01404 0.01649 -0.00325
Nb1 0.00550 -0.02044 -0.01134
Nb2 0.00797 0.02236 0.02121
Nb3 0.35547 -0.00645 0.01448
Ru1 -0.13388 -0.00681 0.05188
Ru2 0.01012 0.02292 0.01352
Ru3 0.00216 -0.01044 -0.00454
Ta1 -0.15551 -0.01320 0.05785
Ta2 -0.04382 0.00905 -0.06566
Ta3 -0.03184 0.00544 -0.06495

Nb3 moved by 0.00599 0.01375 -0.00001; energy -90426.052315
O1 0.02566 -0.00892 -0.01271
O2 -0.00573 -0.03121 -0.00323
O3 -0.01149 -0.00823 -0.02127
O4 0.01937 -0.00774 -0.01002
O5 -0.00393 0.00901 0.00510
O6 0.01275 -0.01792 0.02116
O7 -0.00951 0.00027 0.00254
O8 -0.00209 0.00566 0.00263
O9 0.00189 -0.00235 0.01109
O10 0.00414 0.02314 0.00183
O11 -0.00667 -0.04089 -0.00628
O12 -0.01916 0.00429 -0.01600
O13 -0.00297 -0.00067 0.00348
O14 0.00100 -0.00362 -0.00002
O15 0.00248 -0.00304 0.01577
O16 -0.04548 -0.02690 0.01772
O17 0.00819 0.04410 0.00531
O18 0.01075 -0.01460 0.01902
O19 -0.00302 -0.00065 0.00241
O20 -0.00258 0.01106 -0.00227
O21 -0.00857 -0.00611 -0.01621
O22 0.00485 0.02190 0.00098
O23 0.00912 -0.03016 -0.01060
O24 0.00568 0.02397 -0.00586
O25 -0.00547 -0.00025 0.00128
O26 0.00227 -0.00701 -0.00068
O27 0.00806 0.02147 -0.00199
K1 -0.00067 0.00287 0.00135
K2 -0.01081 -0.00152 -0.00059
K3 -0.00580 -0.00533 0.00708
K4 0.01924 0.00764 0.00942
K5 0.00596 0.01447 -0.01772
K6 0.00519 0.01469 -0.01870
K7 0.02039 0.00737 0.01052
K8 -0.00590 -0.00391 0.00866
K9 -0.01212 -0.00021 -0.00095
Nb1 0.01392 0.16625 0.02522
Nb2 -0.02640 0.00205 -0.01640
Nb3 -0.13550 -0.30597 0.00702
Ru1 0.05901 0.00521 -0.01963
Ru2 -0.02323 0.00013 -0.01644
Ru3 0.01151 0.14136 0.01963
Ta1 0.07504 0.01619 -0.02558
Ta2 0.01465 -0.01050 0.01717
Ta3 0.00596 -0.00542 0.00678

Nb3 moved by -0.00599 -0.01375 0.00001; energy -90426.052343
O1 -0.02655 0.00922 0.01340
O2 0.00527 0.03270 0.00503
O3 0.01208 0.00781 0.02329
O4 -0.02052 0.00783 0.00961
O5 0.00385 -0.00984 -0.00541
O6 -0.01305 0.01854 -0.02283
O7 0.01148 -0.00078 -0.00280
O8 0.00167 -0.00606 -0.00238
O9 -0.00216 0.00185 -0.01186
O10 -0.00771 -0.02344 0.00012
O11 0.00704 0.04250 0.00554
O12 0.02042 -0.00382 0.01606
O13 0.00380 0.00132 -0.00323
O14 -0.00123 0.00155 -0.00006
O15 -0.00316 0.00393 -0.01618
O16 0.04712 0.02719 -0.01841
O17 -0.00886 -0.02823 -0.00210
O18 -0.01155 0.01408 -0.02009
O19 0.00164 -0.00018 -0.00142
O20 0.00148 -0.00881 0.00229
O21 0.00962 0.00606 0.01836
O22 -0.00331 -0.02309 -0.00193
O23 -0.00920 0.01977 0.00826
O24 -0.00548 -0.02298 0.00625
O25 0.00665 -0.00036 -0.00111
O26 -0.00193 0.00764 -0.00058
O27 -0.00874 -0.02165 -0.00005
K1 0.00058 -0.00267 -0.00141
K2 0.01043 0.00186 0.00058
K3 0.00523 0.00596 -0.00669
K4 -0.01962 -0.00718 -0.00954
K5 -0.00527 -0.01489 0.01756
K6 -0.00521 -0.01427 0.01851
K7 -0.02007 -0.00672 -0.01061
K8 0.00677 0.00466 -0.00894
K9 0.01189 -0.00015 0.00101
Nb1 -0.01386 -0.16759 -0.02628
Nb2 0.02641 -0.00217 0.01725
Nb3 0.13591 0.29956 -0.00879
Ru1 -0.05823 -0.00670 0.01951
Ru2 0.02401 -0.00066 0.01644
Ru3 -0.01160 -0.14144 -0.01819
Ta1 -0.07529 -0.01583 0.02639
Ta2 -0.01363 0.01040 -0.01664
Ta3 -0.00712 0.00509 -0.00792

Nb3 moved by 0.00602 0.00393 0.01316; energy -90426.051957
O1 0.01278 -0.00281 -0.00678
O2 -0.00175 -0.00598 0.00122
O3 -0.01729 0.00103 -0.03434
O4 0.00999 -0.00243 -0.00580
O5 0.00078 -0.00351 -0.00121
O6 0.00575 -0.00580 0.00857
O7 -0.02615 -0.00140 -0.00017
O8 0.00094 -0.00317 -0.00098
O9 -0.00107 0.00206 -0.00639
O10 0.00689 0.00478 0.02831
O11 -0.00145 -0.01024 -0.00048
O12 0.00115 -0.00199 0.01056
O13 0.02085 0.00533 -0.02408
O14 -0.00360 0.02547 -0.00514
O15 -0.00084 0.00206 -0.00458
O16 -0.02174 -0.01198 0.00977
O17 0.01055 0.01320 0.02881
O18 0.00384 -0.00466 0.00633
O19 0.01761 0.00484 -0.02347
O20 -0.01237 -0.04340 -0.03509
O21 -0.01430 0.00043 -0.02928
O22 0.00721 0.00465 0.02710
O23 0.00979 -0.01880 0.01892
O24 0.00372 0.00990 0.01005
O25 -0.02597 -0.00116 -0.00151
O26 -0.00365 0.02871 -0.00779
O27 0.01944 -0.00281 0.03760
K1 0.00132 -0.00074 0.00257
K2 0.00398 -0.00845 -0.00701
K3 -0.01112 0.01030 0.01931
K4 0.01794 0.01338 0.00311
K5 -0.00556 -0.01009 -0.00066
K6 -0.00618 -0.01105 -0.00008
K7 0.02064 0.01487 0.00347
K8 -0.01006 0.01092 0.01891
K9 0.00357 -0.00810 -0.00777
Nb1 0.01144 0.07370 0.01426
Nb2 -0.02488 -0.01738 0.00729
Nb3 -0.15478 -0.07182 -0.34253
Ru1 0.01108 0.00333 -0.01021
Ru2 -0.02321 -0.01414 0.00479
Ru3 0.00788 0.06437 0.00989
Ta1 0.01495 0.00769 -0.01228
Ta2 0.07495 -0.01995 0.14546
Ta3 0.06691 -0.01916 0.15132

Nb3 moved by -0.00602 -0.00393 -0.01316; energy -90426.051967
O1 -0.01354 0.00297 0.00737
O2 0.00133 0.00735 0.00055
O3 0.01786 -0.00161 0.03624
O4 -0.01095 0.00258 0.00534
O5 -0.00086 0.00265 0.00095
O6 -0.00592 0.00616 -0.01005
O7 0.02830 0.00086 0.00002
O8 -0.00135 0.00280 0.00120
O9 0.00085 -0.00257 0.00555
O10 -0.00721 -0.00515 -0.02809
O11 0.00173 0.01148 -0.00029
O12 0.00007 0.00244 -0.01048
O13 -0.02005 -0.00460 0.02414
O14 0.00347 -0.02774 0.00521
O15 0.00008 -0.00117 0.00424
O16 0.02312 0.01211 -0.01035
O17 -0.01112 -0.00958 -0.02848
O18 -0.00456 0.00422 -0.00722
O19 -0.01907 -0.00577 0.02473
O20 0.01128 0.04573 0.03516
O21 0.01525 -0.00043 0.03133
O22 -0.00871 -0.00622 -0.02659
O23 -0.00985 0.01596 -0.01950
O24 -0.00971 -0.00632 -0.02153
O25 0.02700 0.00057 0.00158
O26 0.00392 -0.02800 0.00637
O27 -0.01348 -0.00115 -0.02676
K1 -0.00143 0.00097 -0.00261
K2 -0.00429 0.00887 0.00718
K3 0.01031 -0.00942 -0.01874
K4 -0.01826 -0.01310 -0.00300
K5 0.00627 0.00988 0.00002
K6 0.00618 0.01126 0.00041
K7 -0.02039 -0.01405 -0.00383
K8 0.01118 -0.01048 -0.01941
K9 -0.00389 0.00767 0.00766
Nb1 -0.01146 -0.07295 -0.01482
Nb2 0.02484 0.01727 -0.00665
Nb3 0.15429 0.07080 0.34121
Ru1 -0.01060 -0.00477 0.01034
Ru2 0.02384 0.01364 -0.00475
Ru3 -0.00787 -0.06470 -0.00879
Ta1 -0.01452 -0.00715 0.01266
Ta2 -0.07484 0.02052 -0.14670
Ta3 -0.06724 0.01819 -0.15082

Ru1 moved by 0.01500 0.00000 -0.00002; energy -90426.051248
O1 0.00903 -0.00172 -0.00486
O2 0.04590 -0.00621 -0.00147
O3 -0.00037 0.00054 -0.00016
O4 0.00804 0.00247 -0.00887
O5 -0.00430 -0.02035 -0.01401
O6 -0.00262 -0.00001 -0.00961
O7 0.06407 0.00387 -0.01217
O8 0.04015 -0.00160 -0.00157
O9 0.04679 -0.00359 0.00687
O10 -0.03445 -0.00330 0.01079
O11 -0.00182 0.01383 -0.00096
O12 0.04143 -0.00001 0.00096
O13 -0.00172 0.00162 0.00272
O14 -0.00797 -0.02172 -0.00106
O15 -0.00275 0.00048 -0.00727
O16 -0.00205 0.00007 0.00176
O17 -0.01006 0.02612 0.00992
O18 -0.00126 0.00042 -0.00219
O19 -0.03395 -0.00248 0.01022
O20 -0.01132 0.02278 0.01040
O21 0.00137 -0.00376 0.02553
O22 0.04817 0.00029 -0.00481
O23 -0.00877 -0.02366 -0.00163
O24 -0.04201 0.00753 -0.03104
O25 0.00788 0.00195 -0.00784
O26 -0.00157 0.01204 -0.00154
O27 0.00022 -0.00388 0.02541
K1 -0.00663 0.00613 -0.00511
K2 0.01150 0.01245 0.01010
K3 -0.00569 -0.00331 -0.00849
K4 0.01278 -0.01552 0.00394
K5 0.00275 0.00064 -0.00162
K6 0.01107 -0.01418 0.00297
K7 -0.00526 -0.00317 -0.00788
K8 0.01215 0.01281 0.00988
K9 -0.00692 0.00572 -0.00437
Nb1 -0.00304 0.01811 0.00887
Nb2 0.03047 -0.00429 0.05842
Nb3 0.13410 0.00523 -0.05059
Ru1 -0.47623 0.00097 0.00871
Ru2 -0.00405 0.01053 0.00700
Ru3 -0.00908 -0.02122 -0.01317
Ta1 0.03365 -0.00447 0.05569
Ta2 0.13260 0.01258 -0.05065
Ta3 -0.01026 -0.02075 -0.01720

Ru1 moved by -0.01500 0.00000 0.00002; energy -90426.051235
O1 -0.00982 0.00189 0.00546
O2 -0.04628 0.00620 0.00290
O3 0.00094 -0.00116 0.00207
O4 -0.00885 -0.00232 0.00831
O5 0.00428 0.01943 0.01368
O6 0.00247 0.00038 0.00803
O7 -0.05004 -0.00274 0.00539
O8 -0.04067 0.00271 0.00214
O9 -0.04768 0.00359 -0.01000
O10 0.03221 0.00265 -0.00966
O11 0.00210 -0.01264 0.00015
O12 -0.03961 0.00002 0.00113
O13 0.00250 -0.00089 -0.00246
O14 0.00767 0.01930 0.00103
O15 0.00202 0.00041 0.00691
O16 0.00331 0.00000 -0.00234
O17 0.00967 -0.02488 -0.01011
O18 0.00061 -0.00095 0.00140
O19 0.03281 0.00162 -0.00924
O20 0.01012 -0.02052 -0.01037
O21 -0.00068 0.00383 -0.02375
O22 -0.06019 -0.00313 0.01087
O23 0.00879 0.02185 0.00110
O24 0.04118 -0.00641 0.02941
O25 -0.00674 -0.00259 0.00797
O26 0.00195 -0.01140 0.00025
O27 0.00022 0.00291 -0.02551
K1 0.00647 -0.00581 0.00504
K2 -0.01156 -0.01185 -0.00986
K3 0.00511 0.00390 0.00867
K4 -0.01249 0.01574 -0.00375
K5 -0.00193 -0.00079 0.00102
K6 -0.01139 0.01463 -0.00277
K7 0.00516 0.00378 0.00760
K8 -0.01157 -0.01242 -0.01026
K9 0.00660 -0.00620 0.00440
Nb1 0.00296 -0.01705 -0.00941
Nb2 -0.03093 0.00430 -0.05788
Nb3 -0.13486 -0.00539 0.05086
Ru1 0.47722 -0.00240 -0.00827
Ru2 0.00480 -0.01138 -0.00711
Ru3 0.00920 0.02113 0.01457
Ta1 -0.03347 0.00488 -0.05470
Ta2 -0.13092 -0.01246 0.05063
Ta3 0.00931 0.02024 0.01646

Ru1 moved by 0.00599 0.01375 -0.00001; energy -90426.051387
O1 -0.03764 -0.02191 0.01509
O2 0.01665 0.07808 0.00971
O3 0.01098 -0.01718 0.01842
O4 -0.00381 -0.00051 0.00223
O5 -0.00169 0.00981 -0.00130
O6 -0.01013 -0.00606 -0.02052
O7 0.02194 0.03955 -0.00248
O8 0.01488 0.02521 -0.00227
O9 0.01717 0.03943 0.00143
O10 -0.00996 0.00063 0.00289
O11 0.00088 -0.00102 -0.00056
O12 0.01243 0.03926 -0.00782
O13 0.01766 -0.00467 -0.00742
O14 -0.00471 -0.04283 -0.00705
O15 -0.00850 -0.00307 -0.01550
O16 0.02344 -0.00857 -0.01170
O17 -0.00363 0.01027 0.00371
O18 0.00934 -0.01187 0.01736
O19 -0.00664 0.00052 0.00217
O20 -0.00356 0.00901 0.00419
O21 0.00279 -0.00344 0.01460
O22 0.02416 0.03899 -0.00473
O23 -0.00513 -0.03421 -0.00488
O24 -0.01943 0.00335 -0.01497
O25 -0.00080 -0.00060 0.00114
O26 0.00171 -0.00487 -0.00077
O27 0.00167 -0.00324 0.01151
K1 0.00497 0.01216 -0.01612
K2 0.01760 0.00615 0.00860
K3 -0.00507 -0.00494 0.00593
K4 -0.00919 -0.00150 -0.00058
K5 -0.00016 0.00241 0.00121
K6 -0.01135 -0.00079 -0.00107
K7 -0.00605 -0.00442 0.00805
K8 0.01631 0.00561 0.00840
K9 0.00350 0.01112 -0.01455
Nb1 0.01142 0.14244 0.02323
Nb2 0.00760 -0.00714 0.00823
Nb3 0.05901 0.00555 -0.01954
Ru1 -0.18825 -0.41662 0.00802
Ru2 0.00895 0.11027 0.01483
Ru3 -0.02117 -0.00067 -0.01465
Ta1 0.01219 -0.00717 0.01548
Ta2 0.06408 0.01605 -0.02308
Ta3 -0.02447 0.00143 -0.01488

Ru1 moved by -0.00599 -0.01375 0.00001; energy -90426.051410
O1 0.03658 0.02194 -0.01437
O2 -0.01760 -0.06093 -0.00415
O3 -0.01043 0.01652 -0.01668
O4 0.00283 0.00065 -0.00264
O5 0.00165 -0.01066 0.00095
O6 0.01012 0.00630 0.01927
O7 -0.01830 -0.04040 0.00131
O8 -0.01528 -0.03931 -0.00057
O9 -0.01645 -0.04059 -0.00032
O10 0.00796 -0.00119 -0.00189
O11 -0.00064 0.00240 -0.00020
O12 -0.01211 -0.03850 0.00607
O13 -0.01639 0.00543 0.00741
O14 0.00439 0.03979 0.00689
O15 0.00748 0.00411 0.01454
O16 -0.02244 0.00852 0.01129
O17 0.00318 -0.00932 -0.00389
O18 -0.00976 0.01124 -0.01760
O19 0.00539 -0.00145 -0.00114
O20 0.00242 -0.00666 -0.00419
O21 -0.00199 0.00345 -0.01267
O22 -0.02538 -0.04030 0.00514
O23 0.00510 0.03285 0.00450
O24 0.01864 -0.00227 0.01339
O25 0.00202 -0.00004 -0.00110
O26 -0.00126 0.00528 -0.00059
O27 -0.00134 0.00231 -0.01180
K1 -0.00495 -0.01165 0.01577
K2 -0.01749 -0.00563 -0.00840
K3 0.00459 0.00558 -0.00586
K4 0.00943 0.00196 0.00074
K5 0.00095 -0.00255 -0.00178
K6 0.01108 0.00101 0.00130
K7 0.00585 0.00496 -0.00828
K8 -0.01590 -0.00514 -0.00878
K9 -0.00398 -0.01183 0.01491
Nb1 -0.01130 -0.14126 -0.02398
Nb2 -0.00815 0.00734 -0.00812
Nb3 -0.05974 -0.00570 0.01978
Ru1 0.18909 0.41344 -0.00871
Ru2 -0.00822 -0.11015 -0.01479
Ru3 0.02138 0.00067 0.01557
Ta1 -0.01181 0.00729 -0.01392
Ta2 -0.06244 -0.01561 0.02309
Ta3 0.02321 -0.00193 0.01447

Ru1 moved by 0.00602 0.00393 0.01316; energy -90426.051346
O1 -0.01859 -0.00997 0.00810
O2 0.01705 0.02727 0.04411
O3 0.00576 -0.00664 0.00879
O4 0.01859 0.00444 -0.02169
O5 -0.01003 -0.04021 -0.03038
O6 -0.01601 0.00117 -0.03294
O7 0.01014 0.00994 0.04019
O8 0.01448 0.00628 0.03315
O9 0.02416 0.00572 0.04862
O10 -0.02404 -0.00099 0.00042
O11 -0.00314 0.02608 -0.00505
O12 0.02068 0.00918 0.04236
O13 0.00855 -0.00088 -0.00379
O14 -0.00097 -0.01343 -0.00025
O15 -0.01401 0.00245 -0.02740
O16 0.01229 -0.00287 -0.00701
O17 0.00015 -0.00203 -0.00106
O18 0.00330 -0.00468 0.00505
O19 -0.02389 -0.00106 0.00052
O20 0.00021 -0.00131 -0.00093
O21 -0.00077 0.00142 -0.00250
O22 0.01750 0.01004 0.03718
O23 -0.00110 -0.00788 0.00053
O24 0.00131 -0.00204 0.00928
O25 0.01587 0.00424 -0.02073
O26 -0.00271 0.02458 -0.00604
O27 -0.00068 0.00147 -0.00446
K1 -0.00477 -0.00806 -0.00159
K2 0.01574 0.01170 0.00261
K3 -0.00909 0.00839 0.01540
K4 0.00322 -0.00729 -0.00652
K5 0.00185 -0.00104 0.00206
K6 0.00166 -0.00636 -0.00688
K7 -0.00903 0.00908 0.01579
K8 0.01606 0.01169 0.00231
K9 -0.00551 -0.00946 -0.00062
Nb1 0.00955 0.06421 0.01484
Nb2 0.05792 -0.01542 0.12985
Nb3 0.00976 0.00433 -0.00997
Ru1 -0.18342 -0.11434 -0.40886
Ru2 0.00829 0.04949 0.00915
Ru3 -0.02205 -0.01397 0.00659
Ta1 0.06217 -0.01483 0.12804
Ta2 0.01626 0.00692 -0.01010
Ta3 -0.02274 -0.01531 0.00382

Ru1 moved by -0.00602 -0.00393 -0.01316; energy -90426.051341
O1 0.01777 0.01007 -0.00749
O2 -0.01778 -0.02283 -0.04218
O3 -0.00520 0.00604 -0.00697
O4 -0.01933 -0.00432 0.02123
O5 0.00998 0.03926 0.02999
O6 0.01578 -0.00082 0.03126
O7 -0.00958 -0.01062 -0.03974
O8 -0.01491 -0.00911 -0.03338
O9 -0.03068 -0.00306 -0.06145
O10 0.02201 0.00042 0.00053
O11 0.00337 -0.02481 0.00416
O12 -0.01387 -0.01152 -0.03149
O13 -0.00765 0.00158 0.00396
O14 0.00074 0.01085 0.00012
O15 0.01326 -0.00146 0.02698
O16 -0.01113 0.00289 0.00651
O17 -0.00065 0.00315 0.00095
O18 -0.00390 0.00415 -0.00565
O19 0.02252 0.00014 0.00063
O20 -0.00132 0.00362 0.00088
O21 0.00161 -0.00140 0.00435
O22 -0.01597 -0.01139 -0.03823
O23 0.00101 0.00619 -0.00099
O24 -0.00210 0.00315 -0.01089
O25 -0.01473 -0.00484 0.02074
O26 0.00315 -0.02396 0.00482
O27 0.00097 -0.00241 0.00427
K1 0.00475 0.00838 0.00156
K2 -0.01568 -0.01111 -0.00254
K3 0.00876 -0.00793 -0.01547
K4 -0.00308 0.00776 0.00654
K5 -0.00104 0.00089 -0.00265
K6 -0.00185 0.00658 0.00722
K7 0.00867 -0.00835 -0.01586
K8 -0.01559 -0.01130 -0.00252
K9 0.00504 0.00898 0.00062
Nb1 -0.00951 -0.06310 -0.01538
Nb2 -0.05863 0.01568 -0.12991
Nb3 -0.00987 -0.00437 0.00982
Ru1 0.18518 0.11216 0.41035
Ru2 -0.00758 -0.05004 -0.00915
Ru3 0.02221 0.01393 -0.00537
Ta1 -0.06167 0.01494 -0.12625
Ta2 -0.01514 -0.00679 0.01046
Ta3 0.02166 0.01478 -0.00438

Ru2 moved by 0.01500 0.00000 -0.00002; energy -90426.051329
O1 0.04127 0.00191 0.00170
O2 -0.00715 -0.01971 -0.00015
O3 -0.04114 0.00674 -0.02848
O4 0.00729 0.00191 -0.00637
O5 -0.00190 0.01095 -0.00176
O6 0.00114 -0.00374 0.02466
O7 0.01056 -0.00175 -0.00575
O8 0.04109 -0.00393 -0.00223
O9 -0.00146 0.00128 -0.00312
O10 0.00664 0.00214 -0.00800
O11 -0.00290 -0.01831 -0.01232
O12 -0.00153 -0.00025 -0.00749
O13 0.06467 0.00208 -0.01513
O14 0.04564 -0.00680 -0.00250
O15 0.04702 -0.00099 0.00500
O16 -0.03059 -0.00277 0.01082
O17 -0.00101 0.01052 0.00022
O18 0.04005 -0.00190 -0.00154
O19 -0.00375 -0.00018 0.00283
O20 -0.00964 -0.01990 -0.00067
O21 -0.00293 0.00088 -0.01161
O22 -0.00222 0.00049 0.00216
O23 -0.01078 0.02183 0.01008
O24 -0.00144 0.00181 -0.00291
O25 -0.03200 -0.00235 0.00986
O26 -0.01038 0.02378 0.00951
O27 0.00054 -0.00401 0.02535
K1 0.01122 0.01217 0.00985
K2 -0.00650 0.00634 -0.00486
K3 -0.00749 0.00591 -0.00433
K4 0.01208 0.01286 0.01044
K5 -0.00476 -0.00312 -0.00794
K6 0.01151 -0.01466 0.00354
K7 0.00252 0.00082 -0.00156
K8 0.01315 -0.01505 0.00339
K9 -0.00549 -0.00391 -0.00874
Nb1 0.13485 0.01194 -0.05099
Nb2 -0.01074 -0.02156 -0.01414
Nb3 -0.00981 -0.02143 -0.01600
Ru1 -0.00403 0.01077 0.00768
Ru2 -0.46548 -0.00114 0.01899
Ru3 0.02502 -0.00232 0.04462
Ta1 0.03228 -0.00054 0.05588
Ta2 -0.00226 0.01630 0.01169
Ta3 0.12882 0.00686 -0.04968

Ru2 moved by -0.01500 0.00000 0.00002; energy -90426.051320
O1 -0.05358 -0.00336 0.00490
O2 0.00678 0.02128 0.00189
O3 0.04174 -0.00735 0.03029
O4 -0.00830 -0.00174 0.00586
O5 0.00189 -0.01181 0.00149
O6 -0.00117 0.00413 -0.02619
O7 -0.00855 0.00122 0.00548
O8 -0.04147 0.00197 0.00217
O9 0.00125 -0.00182 0.00244
O10 -0.00858 -0.00278 0.00905
O11 0.00321 0.01960 0.01159
O12 0.00271 0.00071 0.00742
O13 -0.05242 -0.00011 0.00928
O14 -0.04592 0.00599 0.00286
O15 -0.04860 0.00238 -0.00793
O16 0.03174 0.00284 -0.01140
O17 0.00050 -0.00950 -0.00039
O18 -0.03962 0.00080 0.00306
O19 0.00238 -0.00067 -0.00175
O20 0.00843 0.02209 0.00071
O21 0.00393 -0.00088 0.01382
O22 0.00236 -0.00200 -0.00250
O23 0.01081 -0.02366 -0.01062
O24 0.00063 -0.00069 0.00125
O25 0.03329 0.00169 -0.00971
O26 0.01063 -0.02309 -0.01073
O27 -0.00034 0.00299 -0.02539
K1 -0.01154 -0.01221 -0.01011
K2 0.00630 -0.00612 0.00498
K3 0.00690 -0.00514 0.00453
K4 -0.01177 -0.01203 -0.01010
K5 0.00551 0.00289 0.00725
K6 -0.01139 0.01447 -0.00316
K7 -0.00268 -0.00027 0.00119
K8 -0.01257 0.01606 -0.00365
K9 0.00517 0.00361 0.00883
Nb1 -0.13587 -0.01106 0.05107
Nb2 0.01049 0.02138 0.01477
Nb3 0.00976 0.02155 0.01584
Ru1 0.00481 -0.01184 -0.00768
Ru2 0.46593 0.00088 -0.01901
Ru3 -0.02487 0.00221 -0.04321
Ta1 -0.03239 0.00105 -0.05539
Ta2 0.00321 -0.01648 -0.01145
Ta3 -0.12874 -0.00718 0.04835

Ru2 moved by 0.00599 0.01375 -0.00001; energy -90426.051387
O1 0.01423 0.04109 0.00205
O2 -0.00429 -0.04336 -0.00700
O3 -0.01866 0.00273 -0.01342
O4 -0.00307 -0.00074 0.00241
O5 0.00086 -0.00219 -0.00007
O6 0.00081 -0.00301 0.01024
O7 -0.03543 -0.02254 0.01441
O8 0.01470 0.05564 0.00235
O9 0.00951 -0.01225 0.01702
O10 -0.00226 -0.00022 0.00135
O11 -0.00137 0.01144 -0.00134
O12 -0.00818 -0.00258 -0.01713
O13 0.02729 0.04082 -0.00683
O14 0.01688 0.04852 0.00395
O15 0.01420 0.04313 -0.00557
O16 -0.00526 0.00009 0.00130
O17 0.00132 -0.00399 0.00000
O18 0.01419 0.03590 -0.00355
O19 0.02019 -0.00988 -0.00959
O20 -0.00572 -0.03141 -0.00445
O21 -0.00828 -0.00523 -0.01725
O22 0.01851 -0.00619 -0.00861
O23 -0.00303 0.00819 0.00363
O24 0.01024 -0.01616 0.01761
O25 -0.00830 0.00149 0.00249
O26 -0.00307 0.01045 0.00368
O27 0.00182 -0.00314 0.01137
K1 0.01695 0.00604 0.00801
K2 0.00479 0.01226 -0.01538
K3 0.00323 0.01151 -0.01503
K4 0.01694 0.00580 0.00930
K5 -0.00510 -0.00489 0.00712
K6 -0.01121 -0.00089 -0.00101
K7 -0.00034 0.00290 0.00136
K8 -0.00936 -0.00123 -0.00097
K9 -0.00531 -0.00547 0.00687
Nb1 0.06425 0.01715 -0.01998
Nb2 -0.02277 -0.00041 -0.01683
Nb3 -0.02494 0.00103 -0.01427
Ru1 0.00863 0.10914 0.01870
Ru2 -0.18636 -0.41777 0.00540
Ru3 0.00646 -0.00512 0.00880
Ta1 0.01274 -0.00905 0.01606
Ta2 0.01615 0.13769 0.02262
Ta3 0.05741 0.00469 -0.01979

Ru2 moved by -0.00599 -0.01375 0.00001; energy -90426.051395
O1 -0.01663 -0.04066 -0.00057
O2 0.00393 0.04569 0.00890
O3 0.01922 -0.00331 0.01527
O4 0.00237 0.00093 -0.00307
O5 -0.00083 0.00118 -0.00024
O6 -0.00093 0.00344 -0.01182
O7 0.03789 0.02222 -0.01490
O8 -0.01529 -0.04093 0.00129
O9 -0.00997 0.01185 -0.01828
O10 0.00024 -0.00041 -0.00021
O11 0.00166 -0.01033 0.00053
O12 0.00969 0.00290 0.01772
O13 -0.02511 -0.04022 0.00634
O14 -0.01681 -0.06432 -0.00736
O15 -0.01416 -0.04249 0.00674
O16 0.00635 0.00003 -0.00179
O17 -0.00193 0.00538 -0.00013
O18 -0.01575 -0.03594 0.00109
O19 -0.02148 0.00914 0.01058
O20 0.00455 0.03329 0.00437
O21 0.00912 0.00537 0.01914
O22 -0.01892 0.00468 0.00856
O23 0.00296 -0.01013 -0.00413
O24 -0.01107 0.01738 -0.01919
O25 0.00945 -0.00221 -0.00228
O26 0.00336 -0.00961 -0.00496
O27 -0.00156 0.00215 -0.01140
K1 -0.01742 -0.00598 -0.00819
K2 -0.00517 -0.01220 0.01576
K3 -0.00367 -0.01055 0.01493
K4 -0.01646 -0.00505 -0.00898
K5 0.00596 0.00475 -0.00785
K6 0.01125 0.00096 0.00134
K7 0.00021 -0.00238 -0.00177
K8 0.01002 0.00198 0.00076
K9 0.00487 0.00512 -0.00670
Nb1 -0.06494 -0.01656 0.01977
Nb2 0.02250 0.00016 0.01795
Nb3 0.02533 -0.00109 0.01383
Ru1 -0.00790 -0.11157 -0.01892
Ru2 0.18717 0.41603 -0.00565
Ru3 -0.00600 0.00491 -0.00686
Ta1 -0.01312 0.00999 -0.01612
Ta2 -0.01536 -0.13858 -0.02221
Ta3 -0.05763 -0.00501 0.01869

Ru2 moved by 0.00602 0.00393 0.01316; energy -90426.051533
O1 0.00912 0.01061 0.04204
O2 -0.00103 -0.01179 0.00125
O3 0.00141 -0.00281 0.01119
O4 0.01608 0.00386 -0.01680
O5 -0.00326 0.02473 -0.00651
O6 -0.00020 0.00161 -0.00375
O7 -0.01587 -0.01027 0.00655
O8 0.01448 0.01997 0.03569
O9 0.00344 -0.00377 0.00529
O10 0.01479 0.00413 -0.02097
O11 -0.00773 -0.03631 -0.02603
O12 -0.01335 0.00164 -0.02887
O13 0.01766 0.01164 0.03787
O14 0.01690 0.01147 0.04048
O15 0.02077 0.01080 0.04508
O16 -0.01853 -0.00119 0.00245
O17 -0.00164 0.02082 -0.00203
O18 0.01880 0.00487 0.03926
O19 0.00838 -0.00375 -0.00558
O20 -0.00135 -0.00506 0.00050
O21 -0.01838 0.00305 -0.03729
O22 0.00790 -0.00199 -0.00414
O23 0.00037 -0.00360 -0.00075
O24 0.00436 -0.00550 0.00665
O25 -0.02136 -0.00087 -0.00131
O26 0.00133 -0.00291 -0.00208
O27 -0.00083 0.00137 -0.00500
K1 0.01577 0.01221 0.00307
K2 -0.00456 -0.00742 -0.00173
K3 -0.00627 -0.00969 -0.00011
K4 0.01562 0.01128 0.00252
K5 -0.00794 0.00885 0.01564
K6 0.00131 -0.00599 -0.00662
K7 0.00175 -0.00099 0.00205
K8 0.00414 -0.00754 -0.00713
K9 -0.00917 0.00807 0.01551
Nb1 0.01827 0.00864 -0.01395
Nb2 -0.02391 -0.01495 0.00571
Nb3 -0.02187 -0.01623 0.00468
Ru1 0.00771 0.04575 0.01049
Ru2 -0.17095 -0.12155 -0.38451
Ru3 0.04648 -0.00966 0.09855
Ta1 0.06106 -0.00934 0.13052
Ta2 0.01411 0.06494 0.02076
Ta3 0.00622 0.00285 -0.00866

Ru2 moved by -0.00602 -0.00393 -0.01316; energy -90426.051530
O1 -0.00790 -0.01029 -0.04225
O2 0.00060 0.01346 0.00051
O3 -0.00081 0.00221 -0.00938
O4 -0.01737 -0.00372 0.01647
O5 0.00327 -0.02560 0.00630
O6 0.00004 -0.00117 0.00213
O7 0.01789 0.00981 -0.00678
O8 -0.01499 -0.01830 -0.03513
O9 -0.00364 0.00315 -0.00596
O10 -0.01669 -0.00479 0.02209
O11 0.00808 0.03793 0.02543
O12 0.01447 -0.00124 0.02870
O13 -0.01861 -0.01116 -0.03651
O14 -0.01689 -0.01594 -0.04058
O15 -0.02796 -0.00692 -0.05808
O16 0.02037 0.00134 -0.00330
O17 0.00110 -0.02008 0.00176
O18 -0.01321 -0.00834 -0.02802
O19 -0.00976 0.00294 0.00667
O20 0.00022 0.00714 -0.00048
O21 0.01957 -0.00303 0.03986
O22 -0.00778 0.00049 0.00384
O23 -0.00041 0.00162 0.00025
O24 -0.00521 0.00664 -0.00829
O25 0.02236 0.00016 0.00164
O26 -0.00100 0.00370 0.00080
O27 0.00118 -0.00244 0.00505
K1 -0.01620 -0.01226 -0.00320
K2 0.00421 0.00762 0.00187
K3 0.00582 0.01050 0.00028
K4 -0.01513 -0.01043 -0.00231
K5 0.00890 -0.00922 -0.01659
K6 -0.00128 0.00600 0.00687
K7 -0.00192 0.00155 -0.00243
K8 -0.00341 0.00830 0.00702
K9 0.00856 -0.00823 -0.01509
Nb1 -0.01919 -0.00773 0.01395
Nb2 0.02386 0.01479 -0.00518
Nb3 0.02189 0.01661 -0.00487
Ru1 -0.00688 -0.04687 -0.01045
Ru2 0.17170 0.12107 0.38481
Ru3 -0.04664 0.00961 -0.09769
Ta1 -0.06132 0.00989 -0.13054
Ta2 -0.01326 -0.06554 -0.02081
Ta3 -0.00661 -0.00323 0.00761

Ru3 moved by 0.01500 0.00000 -0.00002; energy -90426.051346
O1 -0.03037 -0.00187 0.01101
O2 -0.00959 0.02504 0.01069
O3 0.00054 -0.00339 0.02606
O4 0.04794 0.00194 -0.00628
O5 -0.00893 -0.02182 -0.00096
O6 -0.04214 0.00794 -0.03205
O7 0.00947 0.00222 -0.00912
O8 -0.00105 0.00997 0.00023
O9 0.00221 -0.00473 0.02580
O10 0.00776 -0.00251 -0.00478
O11 0.04254 -0.00562 -0.00197
O12 -0.00037 0.00079 -0.00185
O13 0.00592 0.00219 -0.00463
O14 -0.00333 -0.01808 -0.01146
O15 -0.00330 0.00088 -0.01145
O16 0.05134 0.00105 -0.00441
O17 0.04098 -0.00114 0.00003
O18 0.04155 -0.00153 0.00229
O19 -0.03408 -0.00256 0.01020
O20 -0.00260 0.01256 -0.00153
O21 0.04772 -0.00276 0.00777
O22 -0.00432 -0.00081 0.00293
O23 -0.01035 -0.02238 -0.00047
O24 -0.00286 0.00032 -0.00866
O25 -0.00278 0.00002 0.00283
O26 -0.01054 0.02375 0.00996
O27 -0.00106 0.00112 -0.00198
K1 -0.00543 -0.00279 -0.00725
K2 0.01088 0.01197 0.00986
K3 -0.00728 0.00545 -0.00436
K4 -0.00675 0.00665 -0.00488
K5 0.01231 0.01225 0.01010
K6 -0.00512 -0.00380 -0.00852
K7 0.01247 -0.01470 0.00294
K8 0.00287 0.00102 -0.00176
K9 0.01193 -0.01515 0.00386
Nb1 0.13887 0.00603 -0.05129
Nb2 0.13126 0.00894 -0.05250
Nb3 -0.00207 0.01339 0.00573
Ru1 -0.00875 -0.02001 -0.01542
Ru2 0.02531 -0.00429 0.04266
Ru3 -0.46279 0.00152 0.01064
Ta1 -0.00167 0.01740 0.01021
Ta2 0.03321 -0.00276 0.05789
Ta3 -0.00955 -0.02171 -0.01612

Ru3 moved by -0.01500 0.00000 0.00002; energy -90426.051342
O1 0.02968 0.00197 -0.01036
O2 0.00901 -0.02371 -0.00886
O3 -0.00007 0.00275 -0.02413
O4 -0.06068 -0.00331 0.01217
O5 0.00899 0.02088 0.00056
O6 0.04192 -0.00756 0.03054
O7 -0.00749 -0.00268 0.00885
O8 0.00061 -0.01015 0.00008
O9 -0.00227 0.00423 -0.02650
O10 -0.00969 0.00191 0.00581
O11 -0.04222 0.00512 0.00075
O12 0.00159 -0.00033 0.00195
O13 -0.00497 -0.00153 0.00481
O14 0.00311 0.01582 0.01137
O15 0.00238 0.00005 0.01062
O16 -0.03829 0.00022 -0.00221
O17 -0.04155 0.00387 0.00017
O18 -0.04330 0.00149 -0.00557
O19 0.03247 0.00169 -0.00912
O20 0.00146 -0.01030 0.00147
O21 -0.04613 0.00226 -0.00349
O22 0.00440 -0.00062 -0.00316
O23 0.01016 0.02059 0.00012
O24 0.00209 0.00078 0.00718
O25 0.00392 -0.00067 -0.00273
O26 0.01099 -0.02310 -0.01136
O27 0.00134 -0.00208 0.00176
K1 0.00538 0.00311 0.00731
K2 -0.01138 -0.01188 -0.01004
K3 0.00678 -0.00490 0.00466
K4 0.00675 -0.00598 0.00491
K5 -0.01128 -0.01213 -0.01046
K6 0.00495 0.00386 0.00869
K7 -0.01239 0.01490 -0.00321
K8 -0.00205 -0.00037 0.00160
K9 -0.01255 0.01511 -0.00398
Nb1 -0.13794 -0.00489 0.05010
Nb2 -0.13228 -0.00908 0.05370
Nb3 0.00210 -0.01365 -0.00603
Ru1 0.00954 0.01842 0.01519
Ru2 -0.02458 0.00380 -0.04270
Ru3 0.46330 -0.00118 -0.00939
Ta1 0.00167 -0.01673 -0.00934
Ta2 -0.03209 0.00271 -0.05724
Ta3 0.00858 0.02128 0.01552

Ru3 moved by 0.00599 0.01375 -0.00001; energy -90426.051201
O1 -0.00829 0.00059 0.00264
O2 -0.00328 0.01041 0.00490
O3 0.00170 -0.00282 0.01275
O4 0.02214 0.04053 -0.00465
O5 -0.00559 -0.03420 -0.00531
O6 -0.01972 0.00428 -0.01677
O7 -0.00024 -0.00042 0.00063
O8 0.00078 -0.00281 -0.00040
O9 0.00262 -0.00344 0.01276
O10 -0.04223 -0.02777 0.01618
O11 0.01625 0.07945 0.01180
O12 0.01134 -0.01599 0.01955
O13 -0.00128 0.00000 0.00211
O14 -0.00130 0.00937 0.00008
O15 -0.00984 -0.00466 -0.01984
O16 0.01739 0.03738 -0.00051
O17 0.01472 0.03501 -0.00203
O18 0.01455 0.03607 -0.00249
O19 -0.00849 0.00094 0.00247
O20 0.00036 -0.00153 -0.00014
O21 0.01490 0.04365 -0.00376
O22 0.02345 -0.00916 -0.01189
O23 -0.00539 -0.03548 -0.00512
O24 -0.01115 -0.00413 -0.02207
O25 0.02017 -0.01006 -0.00960
O26 -0.00314 0.01040 0.00415
O27 0.01139 -0.01625 0.01972
K1 -0.00532 -0.00484 0.00723
K2 0.01611 0.00537 0.00873
K3 0.00315 0.01057 -0.01434
K4 0.00411 0.01284 -0.01612
K5 0.01758 0.00558 0.00868
K6 -0.00544 -0.00493 0.00697
K7 -0.00957 -0.00128 -0.00102
K8 0.00037 0.00300 0.00095
K9 -0.01091 -0.00124 -0.00114
Nb1 0.06436 0.00944 -0.01999
Nb2 0.06040 0.00727 -0.02165
Nb3 0.00858 0.14212 0.02416
Ru1 -0.02271 -0.00058 -0.01417
Ru2 0.00814 -0.00589 0.00902
Ru3 -0.18331 -0.44643 -0.00125
Ta1 0.01384 0.13994 0.02262
Ta2 0.01195 -0.00933 0.01362
Ta3 -0.02317 -0.00094 -0.01744

Ru3 moved by -0.00599 -0.01375 0.00001; energy -90426.051211
O1 0.00761 -0.00050 -0.00207
O2 0.00281 -0.00911 -0.00314
O3 -0.00115 0.00220 -0.01087
O4 -0.02517 -0.04011 0.00533
O5 0.00563 0.03357 0.00502
O6 0.01957 -0.00391 0.01527
O7 0.00227 -0.00008 -0.00090
O8 -0.00117 0.00244 0.00069
O9 -0.00277 0.00291 -0.01344
O10 0.04028 0.02721 -0.01513
O11 -0.01638 -0.06361 -0.00888
O12 -0.01014 0.01636 -0.01959
O13 0.00204 0.00069 -0.00187
O14 0.00112 -0.01158 -0.00006
O15 0.00902 0.00548 0.01915
O16 -0.01411 -0.03752 -0.00105
O17 -0.01483 -0.04616 -0.00095
O18 -0.01459 -0.03700 0.00302
O19 0.00707 -0.00176 -0.00141
O20 -0.00151 0.00382 0.00012
O21 -0.01463 -0.04324 0.00451
O22 -0.02322 0.00785 0.01158
O23 0.00527 0.03340 0.00464
O24 0.01034 0.00537 0.02054
O25 -0.01913 0.00933 0.00977
O26 0.00350 -0.00974 -0.00549
O27 -0.01113 0.01542 -0.01987
K1 0.00518 0.00504 -0.00717
K2 -0.01671 -0.00512 -0.00887
K3 -0.00377 -0.01009 0.01490
K4 -0.00396 -0.01206 0.01588
K5 -0.01645 -0.00565 -0.00910
K6 0.00535 0.00513 -0.00679
K7 0.00953 0.00182 0.00071
K8 0.00045 -0.00235 -0.00111
K9 0.01043 0.00085 0.00109
Nb1 -0.06422 -0.00825 0.01930
Nb2 -0.06096 -0.00743 0.02252
Nb3 -0.00850 -0.14332 -0.02468
Ru1 0.02344 -0.00081 0.01410
Ru2 -0.00758 0.00555 -0.00927
Ru3 0.18375 0.44412 0.00158
Ta1 -0.01394 -0.13882 -0.02164
Ta2 -0.01100 0.00925 -0.01318
Ta3 0.02235 0.00043 0.01682

Ru3 moved by 0.00602 0.00393 0.01316; energy -90426.051400
O1 -0.01869 -0.00114 0.00242
O2 0.00000 0.00089 0.00102
O3 0.00041 0.00103 -0.00177
O4 0.01679 0.01111 0.03694
O5 -0.00112 -0.00735 -0.00019
O6 0.00107 -0.00191 0.00987
O7 0.01965 0.00453 -0.02242
O8 -0.00193 0.01875 -0.00266
O9 -0.00166 0.00153 -0.00558
O10 -0.02070 -0.01271 0.00778
O11 0.01684 0.02421 0.04107
O12 0.00503 -0.00589 0.00741
O13 0.01481 0.00391 -0.01546
O14 -0.00789 -0.03588 -0.02461
O15 -0.01919 0.00295 -0.03837
O16 0.01033 0.00954 0.04073
O17 0.01608 0.01448 0.03781
O18 0.01715 0.00816 0.03707
O19 -0.02408 -0.00106 -0.00051
O20 -0.00363 0.02479 -0.00695
O21 0.02906 0.00557 0.05919
O22 0.01100 -0.00301 -0.00634
O23 -0.00113 -0.00935 0.00091
O24 -0.01561 0.00195 -0.03164
O25 0.00948 -0.00387 -0.00598
O26 0.00115 -0.00255 -0.00193
O27 0.00532 -0.00553 0.00810
K1 -0.00862 0.00868 0.01629
K2 0.01478 0.01059 0.00218
K3 -0.00613 -0.00921 -0.00009
K4 -0.00484 -0.00772 -0.00156
K5 0.01682 0.01224 0.00300
K6 -0.00879 0.00805 0.01498
K7 0.00335 -0.00716 -0.00722
K8 0.00226 -0.00083 0.00202
K9 0.00181 -0.00662 -0.00686
Nb1 0.01621 0.00583 -0.01400
Nb2 0.00861 0.00291 -0.00753
Nb3 0.00640 0.06044 0.01089
Ru1 -0.02095 -0.01558 0.00577
Ru2 0.04872 -0.01243 0.09857
Ru3 -0.17720 -0.13244 -0.39910
Ta1 0.01252 0.06672 0.02002
Ta2 0.05956 -0.01220 0.13231
Ta3 -0.02307 -0.01443 0.00438

Ru3 moved by -0.00602 -0.00393 -0.01316; energy -90426.051378
O1 0.01727 0.00116 -0.00151
O2 -0.00051 0.00056 0.00077
O3 0.00017 -0.00171 0.00377
O4 -0.01591 -0.01070 -0.03867
O5 0.00112 0.00661 -0.00018
O6 -0.00124 0.00227 -0.01128
O7 -0.01772 -0.00496 0.02205
O8 0.00150 -0.01846 0.00306
O9 0.00138 -0.00194 0.00466
O10 0.01878 0.01212 -0.00678
O11 -0.01683 -0.02074 -0.04198
O12 -0.00378 0.00633 -0.00732
O13 -0.01353 -0.00319 0.01542
O14 0.00764 0.03327 0.02437
O15 0.01806 -0.00203 0.03712
O16 -0.01107 -0.00963 -0.04049
O17 -0.01652 -0.01466 -0.03802
O18 -0.02484 -0.00550 -0.05133
O19 0.02282 0.00025 0.00136
O20 0.00248 -0.02258 0.00680
O21 -0.02178 -0.00868 -0.04486
O22 -0.01097 0.00164 0.00611
O23 0.00100 0.00745 -0.00131
O24 0.01497 -0.00086 0.03037
O25 -0.00830 0.00317 0.00604
O26 -0.00074 0.00302 0.00054
O27 -0.00509 0.00467 -0.00844
K1 0.00836 -0.00824 -0.01597
K2 -0.01542 -0.01048 -0.00224
K3 0.00551 0.00974 0.00041
K4 0.00497 0.00840 0.00157
K5 -0.01569 -0.01213 -0.00349
K6 0.00887 -0.00810 -0.01509
K7 -0.00341 0.00760 0.00681
K8 -0.00141 0.00145 -0.00217
K9 -0.00232 0.00635 0.00687
Nb1 -0.01537 -0.00468 0.01281
Nb2 -0.00939 -0.00305 0.00863
Nb3 -0.00632 -0.06129 -0.01137
Ru1 0.02182 0.01371 -0.00592
Ru2 -0.04751 0.01173 -0.09772
Ru3 0.17791 0.13148 0.40135
Ta1 -0.01251 -0.06561 -0.01883
Ta2 -0.05834 0.01222 -0.13113
Ta3 0.02185 0.01402 -0.00479

Ta1 moved by 0.01500 0.00000 -0.00002; energy -90426.051895
O1 0.00453 0.00163 -0.00521
O2 -0.00168 0.01050 -0.00012
O3 -0.00007 -0.00456 0.02912
O4 0.00938 -0.00273 -0.00613
O5 0.02728 -0.00239 -0.00308
O6 -0.00166 0.00203 -0.00408
O7 0.00717 0.00164 -0.00664
O8 -0.00286 -0.02035 -0.01219
O9 -0.00368 -0.00038 -0.00987
O10 0.02818 -0.00031 -0.00567
O11 0.02521 -0.00685 -0.00440
O12 0.02955 -0.00114 -0.00253
O13 -0.03338 -0.00227 0.01051
O14 -0.00109 0.00784 -0.00123
O15 0.02086 0.00216 -0.01406
O16 -0.00434 0.00092 0.00327
O17 -0.01125 -0.02449 -0.00103
O18 -0.00448 -0.00036 -0.01020
O19 -0.00560 0.00065 0.00387
O20 -0.01305 0.02542 0.01107
O21 -0.00151 0.00206 -0.00304
O22 -0.03511 -0.00262 0.01081
O23 -0.01148 0.02436 0.01113
O24 -0.00010 -0.00329 0.02607
O25 0.03535 0.00116 -0.00956
O26 -0.01152 -0.02384 -0.00130
O27 -0.04720 0.00778 -0.03404
K1 -0.00693 0.00822 -0.00598
K2 -0.00700 0.00732 -0.00558
K3 0.01385 0.01464 0.01239
K4 -0.00541 -0.00396 -0.00995
K5 0.01613 -0.01849 0.00440
K6 0.00263 0.00059 -0.00156
K7 0.01527 -0.01785 0.00449
K8 -0.00473 -0.00431 -0.01034
K9 0.01469 0.01478 0.01263
Nb1 -0.00715 -0.02181 -0.01773
Nb2 -0.00393 0.01536 0.01052
Nb3 0.15565 0.01457 -0.05895
Ru1 0.03405 -0.00224 0.05542
Ru2 0.03262 -0.00023 0.05470
Ru3 -0.00166 0.01599 0.01093
Ta1 -0.38931 -0.00396 0.04506
Ta2 -0.00782 -0.02131 -0.01480
Ta3 0.15158 0.01007 -0.05713

Ta1 moved by -0.01500 0.00000 0.00002; energy -90426.051890
O1 -0.00541 -0.00151 0.00588
O2 0.00121 -0.00904 0.00192
O3 0.00075 0.00400 -0.02736
O4 -0.01022 0.00289 0.00560
O5 -0.02732 -0.00059 0.00227
O6 0.00147 -0.00158 0.00255
O7 -0.00501 -0.00212 0.00624
O8 0.00241 0.01996 0.01243
O9 0.00344 -0.00009 0.00906
O10 -0.01939 0.00094 0.00117
O11 -0.02498 0.01008 0.00407
O12 -0.02950 0.00208 0.00041
O13 0.03423 0.00297 -0.01037
O14 0.00088 -0.01008 0.00115
O15 -0.02061 -0.00158 0.01505
O16 0.00573 -0.00089 -0.00386
O17 0.01060 0.02562 0.00102
O18 0.00386 -0.00021 0.00949
O19 0.00414 -0.00146 -0.00280
O20 0.01204 -0.02326 -0.01120
O21 0.00238 -0.00206 0.00489
O22 0.03511 0.00115 -0.01101
O23 0.01126 -0.02608 -0.01147
O24 -0.00083 0.00435 -0.02755
O25 -0.04613 -0.00314 0.01589
O26 0.01199 0.02459 -0.00011
O27 0.04747 -0.00876 0.03390
K1 0.00691 -0.00809 0.00597
K2 0.00665 -0.00686 0.00560
K3 -0.01413 -0.01363 -0.01185
K4 0.00537 0.00443 0.01000
K5 -0.01506 0.01788 -0.00489
K6 -0.00274 -0.00045 0.00184
K7 -0.01567 0.01879 -0.00497
K8 0.00563 0.00505 0.01022
K9 -0.01532 -0.01551 -0.01292
Nb1 0.00713 0.02262 0.01717
Nb2 0.00371 -0.01599 -0.00985
Nb3 -0.15403 -0.01439 0.05772
Ru1 -0.03307 0.00077 -0.05541
Ru2 -0.03205 -0.00031 -0.05466
Ru3 0.00167 -0.01579 -0.00958
Ta1 0.39052 0.00457 -0.04418
Ta2 0.00870 0.02144 0.01522
Ta3 -0.15380 -0.01073 0.05731

Ta1 moved by 0.00599 0.01375 -0.00001; energy -90426.051951
O1 -0.00358 -0.00035 0.00271
O2 0.00130 -0.00502 0.00067
O3 0.00156 -0.00344 0.01356
O4 -0.04788 -0.02698 0.01904
O5 0.00811 0.04588 0.00534
O6 0.01182 -0.01835 0.02084
O7 -0.00126 -0.00105 0.00252
O8 -0.00152 0.01065 -0.00107
O9 -0.01228 -0.00690 -0.02360
O10 0.00404 0.01855 0.00102
O11 0.00835 0.00741 -0.00512
O12 0.01158 0.02605 -0.00174
O13 -0.00767 0.00093 0.00170
O14 0.00145 -0.00442 0.00039
O15 0.00586 0.02659 -0.00953
O16 0.02174 -0.00725 -0.01049
O17 -0.00661 -0.04174 -0.00625
O18 -0.01150 -0.00475 -0.02155
O19 0.02160 -0.01101 -0.01032
O20 -0.00391 0.01023 0.00437
O21 0.01091 -0.01441 0.01960
O22 -0.00797 -0.00066 0.00211
O23 -0.00298 0.00914 0.00425
O24 0.00095 -0.00279 0.01194
O25 0.02067 0.02173 -0.00742
O26 -0.00659 -0.03514 -0.00485
O27 -0.02126 0.00371 -0.01675
K1 0.00449 0.01444 -0.01755
K2 0.00537 0.01530 -0.01832
K3 0.02041 0.00832 0.01080
K4 -0.00546 -0.00481 0.00741
K5 -0.01045 -0.00127 -0.00104
K6 -0.00030 0.00299 0.00160
K7 -0.01252 -0.00011 -0.00147
K8 -0.00545 -0.00484 0.00883
K9 0.01912 0.00719 0.01064
Nb1 -0.02551 0.00230 -0.01651
Nb2 0.02093 0.16327 0.02511
Nb3 0.07428 0.01651 -0.02453
Ru1 0.00955 -0.00674 0.01024
Ru2 0.01247 -0.00945 0.01479
Ru3 0.01512 0.13836 0.02691
Ta1 -0.15947 -0.34783 0.01048
Ta2 -0.02385 0.00186 -0.01753
Ta3 0.06627 0.00790 -0.02125

Ta1 moved by -0.00599 -0.01375 0.00001; energy -90426.051950
O1 0.00280 0.00044 -0.00207
O2 -0.00175 0.00642 0.00106
O3 -0.00094 0.00282 -0.01169
O4 0.04689 0.02707 -0.01951
O5 -0.00825 -0.03289 -0.00233
O6 -0.01189 0.01855 -0.02229
O7 0.00325 0.00060 -0.00285
O8 0.00107 -0.01102 0.00131
O9 0.01206 0.00623 0.02276
O10 -0.00482 -0.01942 -0.00061
O11 -0.00807 -0.01878 0.00152
O12 -0.00956 -0.02607 0.00337
O13 0.00858 -0.00022 -0.00153
O14 -0.00167 0.00223 -0.00041
O15 -0.00734 -0.02535 0.00760
O16 -0.02023 0.00744 0.00988
O17 0.00606 0.04268 0.00611
O18 0.01071 0.00437 0.02067
O19 -0.02302 0.01002 0.01133
O20 0.00275 -0.00795 -0.00439
O21 -0.01004 0.01458 -0.01761
O22 0.00802 -0.00082 -0.00240
O23 0.00294 -0.01108 -0.00472
O24 -0.00181 0.00391 -0.01357
O25 -0.02077 -0.02228 0.00822
O26 0.00697 0.03586 0.00352
O27 0.02157 -0.00471 0.01663
K1 -0.00469 -0.01449 0.01800
K2 -0.00553 -0.01470 0.01794
K3 -0.02049 -0.00754 -0.01031
K4 0.00557 0.00544 -0.00745
K5 0.01140 0.00114 0.00050
K6 0.00018 -0.00284 -0.00129
K7 0.01224 0.00062 0.00103
K8 0.00623 0.00542 -0.00887
K9 -0.01999 -0.00768 -0.01094
Nb1 0.02529 -0.00122 0.01588
Nb2 -0.02133 -0.16190 -0.02401
Nb3 -0.07407 -0.01638 0.02420
Ru1 -0.00861 0.00519 -0.01003
Ru2 -0.01185 0.00892 -0.01493
Ru3 -0.01484 -0.13944 -0.02594
Ta1 0.15954 0.34709 -0.01044
Ta2 0.02481 -0.00192 0.01796
Ta3 -0.06739 -0.00835 0.02071

Ta1 moved by 0.00602 0.00393 0.01316; energy -90426.052446
O1 0.01387 0.00399 -0.01813
O2 -0.00297 0.02026 -0.00385
O3 -0.00050 0.00175 -0.00388
O4 -0.02069 -0.01176 0.00791
O5 0.00765 0.01449 0.02248
O6 0.00513 -0.00565 0.00708
O7 0.01697 0.00400 -0.01986
O8 -0.00851 -0.04006 -0.02587
O9 -0.01887 0.00100 -0.03830
O10 0.00074 0.00433 0.02162
O11 0.00748 -0.00140 0.01619
O12 0.01107 0.00446 0.02236
O13 -0.01860 -0.00060 -0.00153
O14 -0.00249 0.01714 -0.00526
O15 -0.00405 0.01155 -0.00593
O16 0.00930 -0.00227 -0.00523
O17 -0.00172 -0.00763 -0.00007
O18 -0.01844 0.00159 -0.03687
O19 0.01010 -0.00410 -0.00636
O20 0.00067 -0.00199 -0.00127
O21 0.00292 -0.00336 0.00378
O22 -0.02242 -0.00189 0.00003
O23 0.00091 -0.00467 -0.00139
O24 -0.00116 0.00260 -0.00582
O25 0.00777 0.00517 0.01917
O26 -0.00116 -0.00710 -0.00038
O27 0.00015 -0.00262 0.01025
K1 -0.00546 -0.00969 0.00027
K2 -0.00528 -0.00907 -0.00091
K3 0.01823 0.01335 0.00468
K4 -0.00952 0.01045 0.01872
K5 0.00409 -0.00752 -0.00670
K6 0.00175 -0.00117 0.00235
K7 0.00287 -0.00735 -0.00712
K8 -0.00866 0.01010 0.01936
K9 0.01818 0.01324 0.00422
Nb1 -0.02247 -0.01415 0.00512
Nb2 0.01359 0.07370 0.01938
Nb3 0.01555 0.00585 -0.01247
Ru1 0.06123 -0.00978 0.12567
Ru2 0.06233 -0.00892 0.13029
Ru3 0.01246 0.06156 0.02136
Ta1 -0.11830 -0.10780 -0.27374
Ta2 -0.02282 -0.01424 0.00876
Ta3 0.00909 0.00422 -0.01014

Ta1 moved by -0.00602 -0.00393 -0.01316; energy -90426.052419
O1 -0.01481 -0.00383 0.01868
O2 0.00255 -0.01866 0.00575
O3 0.00104 -0.00233 0.00579
O4 0.01982 0.01189 -0.00843
O5 -0.00778 -0.01373 -0.02272
O6 -0.00526 0.00604 -0.00858
O7 -0.01472 -0.00449 0.01954
O8 0.00805 0.03967 0.02608
O9 0.01849 -0.00151 0.03720
O10 -0.00511 -0.00521 -0.01947
O11 -0.00724 0.00131 -0.01737
O12 -0.01658 -0.00110 -0.03552
O13 0.01960 0.00137 0.00150
O14 0.00222 -0.01943 0.00508
O15 0.00853 -0.01256 0.01571
O16 -0.00797 0.00238 0.00469
O17 0.00123 0.00879 -0.00002
O18 0.01785 -0.00209 0.03630
O19 -0.01146 0.00320 0.00737
O20 -0.00181 0.00422 0.00126
O21 -0.00207 0.00341 -0.00190
O22 0.02219 0.00035 -0.00007
O23 -0.00097 0.00283 0.00092
O24 0.00037 -0.00150 0.00416
O25 -0.00431 -0.00559 -0.02029
O26 0.00151 0.00770 -0.00101
O27 0.00013 0.00164 -0.01040
K1 0.00521 0.00977 -0.00027
K2 0.00514 0.00955 0.00092
K3 -0.01829 -0.01232 -0.00438
K4 0.00989 -0.01017 -0.01907
K5 -0.00318 0.00725 0.00598
K6 -0.00185 0.00130 -0.00207
K7 -0.00313 0.00799 0.00685
K8 0.00918 -0.00916 -0.01907
K9 -0.01904 -0.01398 -0.00430
Nb1 0.02239 0.01504 -0.00574
Nb2 -0.01384 -0.07342 -0.01840
Nb3 -0.01549 -0.00583 0.01224
Ru1 -0.06054 0.00852 -0.12609
Ru2 -0.06128 0.00801 -0.12950
Ru3 -0.01235 -0.06196 -0.02022
Ta1 0.11990 0.10706 0.27774
Ta2 0.02371 0.01425 -0.00827
Ta3 -0.00992 -0.00469 0.00940

Ta2 moved by 0.01500 0.00000 -0.00002; energy -90426.052063
O1 -0.00507 0.00127 0.00403
O2 -0.00994 0.02334 0.01083
O3 -0.00152 0.00187 -0.00211
O4 -0.03482 -0.00217 0.01016
O5 -0.01214 0.02497 0.01100
O6 -0.00011 -0.00385 0.02867
O7 0.02125 -0.00065 -0.00088
O8 -0.00825 -0.02043 -0.00145
O9 -0.04365 0.00831 -0.03636
O10 0.00672 0.00236 -0.00796
O11 -0.00119 0.01088 -0.00140
O12 0.00164 -0.00259 0.02145
O13 0.01074 -0.00244 -0.00574
O14 0.02551 -0.01401 -0.00378
O15 -0.00241 0.00218 -0.00454
O16 0.00547 0.00178 -0.00546
O17 -0.00409 -0.02103 -0.01402
O18 -0.00439 -0.00037 -0.01029
O19 0.02725 -0.00038 -0.00439
O20 0.02637 0.00264 -0.00081
O21 0.02074 -0.00022 -0.00452
O22 -0.04110 -0.00312 0.01180
O23 -0.00260 0.01240 -0.00115
O24 0.02550 -0.00241 0.00051
O25 -0.00425 0.00093 0.00369
O26 -0.01185 -0.02355 -0.00134
O27 -0.00232 -0.00070 -0.00652
K1 0.01570 -0.01760 0.00423
K2 -0.00557 -0.00295 -0.00875
K3 0.01370 0.01410 0.01143
K4 -0.00687 0.00580 -0.00464
K5 -0.00658 0.00841 -0.00662
K6 0.01537 0.01473 0.01268
K7 -0.00495 -0.00463 -0.01107
K8 0.01593 -0.01701 0.00438
K9 0.00244 0.00069 -0.00196
Nb1 -0.00726 -0.02320 -0.01881
Nb2 0.16152 0.00897 -0.05512
Nb3 0.04429 -0.00384 0.06594
Ru1 0.13187 0.01080 -0.04564
Ru2 -0.00240 0.01809 0.01129
Ru3 0.03270 -0.00172 0.05307
Ta1 -0.00830 -0.02273 -0.01564
Ta2 -0.36765 0.00578 0.00788
Ta3 -0.00543 0.01129 0.00793

Ta2 moved by -0.01500 0.00000 0.00002; energy -90426.052044
O1 0.00425 -0.00111 -0.00343
O2 0.00956 -0.02182 -0.00910
O3 0.00212 -0.00254 0.00398
O4 0.03402 0.00231 -0.01068
O5 0.01199 -0.02578 -0.01120
O6 -0.00019 0.00420 -0.03012
O7 -0.03151 -0.00134 0.00677
O8 0.00789 0.01982 0.00157
O9 0.04330 -0.00881 0.03553
O10 -0.00875 -0.00297 0.00909
O11 0.00150 -0.00961 0.00066
O12 -0.00023 0.00303 -0.02121
O13 -0.00997 0.00309 0.00596
O14 -0.02572 0.00980 0.00332
O15 0.00167 -0.00125 0.00412
O16 -0.00418 -0.00172 0.00488
O17 0.00356 0.02223 0.01390
O18 0.00375 -0.00016 0.00957
O19 -0.01693 0.00071 -0.00037
O20 -0.02770 0.00171 0.00130
O21 -0.02067 0.00051 0.00519
O22 0.04096 0.00167 -0.01203
O23 0.00249 -0.01431 0.00066
O24 -0.02585 0.00313 -0.00033
O25 0.00543 -0.00163 -0.00353
O26 0.01208 0.02414 0.00012
O27 0.00257 -0.00030 0.00639
K1 -0.01612 0.01832 -0.00438
K2 0.00539 0.00339 0.00889
K3 -0.01455 -0.01382 -0.01148
K4 0.00701 -0.00538 0.00481
K5 0.00730 -0.00847 0.00599
K6 -0.01521 -0.01426 -0.01211
K7 0.00472 0.00507 0.01062
K8 -0.01484 0.01726 -0.00441
K9 -0.00281 -0.00106 0.00194
Nb1 0.00724 0.02426 0.01823
Nb2 -0.16044 -0.00890 0.05504
Nb3 -0.04406 0.00374 -0.06603
Ru1 -0.13165 -0.01233 0.04599
Ru2 0.00306 -0.01867 -0.01136
Ru3 -0.03258 0.00164 -0.05193
Ta1 0.00822 0.02312 0.01616
Ta2 0.36938 -0.00557 -0.00841
Ta3 0.00448 -0.01135 -0.00855

Ta2 moved by 0.00599 0.01375 -0.00001; energy -90426.052071
O1 0.01692 -0.00746 -0.00833
O2 -0.00314 0.00682 0.00418
O3 0.01232 -0.01895 0.02264
O4 -0.00783 0.00089 0.00102
O5 -0.00308 0.00952 0.00427
O6 0.00139 -0.00265 0.01225
O7 0.00409 0.02242 0.00175
O8 -0.00534 -0.04055 -0.00632
O9 -0.01932 0.00407 -0.01686
O10 -0.00357 -0.00120 0.00317
O11 0.00161 -0.00360 -0.00007
O12 0.00174 -0.00216 0.00976
O13 -0.04114 -0.02631 0.01590
O14 0.00902 0.01513 -0.00161
O15 0.00878 -0.01381 0.01529
O16 -0.00306 -0.00027 0.00258
O17 -0.00168 0.01161 -0.00115
O18 -0.00934 -0.00534 -0.01768
O19 0.01188 0.02330 -0.00276
O20 0.00644 0.03480 0.00332
O21 0.00620 0.02486 -0.00471
O22 -0.00797 -0.00015 0.00179
O23 0.00184 -0.00750 -0.00020
O24 0.00757 0.02653 -0.00369
O25 0.02278 -0.01086 -0.01093
O26 -0.00565 -0.03635 -0.00581
O27 -0.01153 -0.00795 -0.02309
K1 -0.01131 -0.00053 -0.00083
K2 -0.00543 -0.00441 0.00763
K3 0.02073 0.00794 0.01030
K4 0.00534 0.01418 -0.01763
K5 0.00545 0.01511 -0.01857
K6 0.01880 0.00706 0.01043
K7 -0.00613 -0.00490 0.00866
K8 -0.01118 -0.00023 -0.00128
K9 -0.00035 0.00262 0.00109
Nb1 -0.02250 0.00295 -0.01789
Nb2 0.06778 0.00754 -0.01913
Nb3 0.00928 -0.00833 0.01071
Ru1 0.06450 0.01470 -0.01966
Ru2 0.01414 0.13908 0.02657
Ru3 0.01059 -0.00892 0.01247
Ta1 -0.02291 0.00153 -0.01510
Ta2 -0.14114 -0.33802 0.00455
Ta3 0.01442 0.15780 0.02296

Ta2 moved by -0.00599 -0.01375 0.00001; energy -90426.052062
O1 -0.01790 0.00746 0.00898
O2 0.00263 -0.00529 -0.00239
O3 -0.01183 0.01852 -0.02086
O4 0.00693 -0.00075 -0.00155
O5 0.00308 -0.01043 -0.00458
O6 -0.00158 0.00303 -0.01375
O7 -0.00386 -0.02308 -0.00112
O8 0.00498 0.04039 0.00657
O9 0.01904 -0.00456 0.01605
O10 0.00163 0.00055 -0.00206
O11 -0.00132 0.00487 -0.00074
O12 -0.00044 0.00259 -0.00957
O13 0.04216 0.02706 -0.01579
O14 -0.00902 -0.00476 0.00443
O15 -0.00954 0.01460 -0.01586
O16 0.00430 0.00036 -0.00316
O17 0.00118 -0.01044 0.00106
O18 0.00883 0.00463 0.01712
O19 -0.01192 -0.02408 0.00317
O20 -0.00738 -0.04557 -0.00629
O21 -0.00450 -0.02516 0.00838
O22 0.00806 -0.00127 -0.00204
O23 -0.00193 0.00559 -0.00022
O24 -0.00939 -0.02478 0.00026
O25 -0.02171 0.01036 0.01117
O26 0.00600 0.03699 0.00449
O27 0.01183 0.00712 0.02308
K1 0.01106 0.00073 0.00074
K2 0.00512 0.00469 -0.00742
K3 -0.02173 -0.00739 -0.01030
K4 -0.00539 -0.01388 0.01816
K5 -0.00454 -0.01499 0.01748
K6 -0.01844 -0.00682 -0.00988
K7 0.00601 0.00551 -0.00912
K8 0.01212 0.00092 0.00118
K9 -0.00002 -0.00301 -0.00112
Nb1 0.02264 -0.00198 0.01740
Nb2 -0.06789 -0.00766 0.01977
Nb3 -0.00941 0.00841 -0.01135
Ru1 -0.06378 -0.01620 0.01961
Ru2 -0.01372 -0.13877 -0.02635
Ru3 -0.01042 0.00881 -0.01110
Ta1 0.02290 -0.00101 0.01568
Ta2 0.14248 0.33867 -0.00412
Ta3 -0.01527 -0.15998 -0.02403

Ta2 moved by 0.00602 0.00393 0.01316; energy -90426.052140
O1 0.00677 -0.00283 -0.00415
O2 0.00074 -0.00388 -0.00081
O3 0.00586 -0.00654 0.00927
O4 -0.02327 -0.00127 0.00039
O5 0.00090 -0.00267 -0.00108
O6 -0.00099 0.00153 -0.00480
O7 0.00674 0.00584 0.02291
O8 -0.00166 -0.00834 -0.00074
O9 0.00074 -0.00253 0.01071
O10 0.01678 0.00520 -0.02310
O11 -0.00260 0.02235 -0.00563
O12 -0.00081 0.00320 -0.00695
O13 -0.01806 -0.01133 0.00742
O14 0.00905 -0.00433 0.01956
O15 0.00201 -0.00308 0.00248
O16 0.01747 0.00390 -0.01976
O17 -0.00981 -0.04427 -0.03051
O18 -0.01946 0.00267 -0.03850
O19 0.00462 0.00533 0.02509
O20 0.00762 0.01663 0.02510
O21 -0.00265 0.00996 -0.00135
O22 -0.02605 -0.00121 -0.00032
O23 -0.00316 0.02550 -0.00567
O24 0.01868 -0.00043 0.03881
O25 0.01112 -0.00348 -0.00656
O26 -0.00132 -0.00829 -0.00060
O27 -0.01619 0.00042 -0.03328
K1 0.00377 -0.00726 -0.00690
K2 -0.01022 0.01130 0.01957
K3 0.01846 0.01309 0.00418
K4 -0.00583 -0.01015 -0.00038
K5 -0.00512 -0.00973 -0.00041
K6 0.01860 0.01413 0.00438
K7 -0.00940 0.00932 0.01810
K8 0.00396 -0.00778 -0.00705
K9 0.00164 -0.00139 0.00219
Nb1 -0.02379 -0.01397 0.00533
Nb2 0.01441 0.00580 -0.01356
Nb3 0.07366 -0.01265 0.14506
Ru1 0.01222 0.00429 -0.00808
Ru2 0.01371 0.06186 0.02188
Ru3 0.06298 -0.01207 0.13007
Ta1 -0.02215 -0.01726 0.00931
Ta2 -0.13987 -0.09369 -0.31553
Ta3 0.00991 0.06815 0.01388

Ta2 moved by -0.00602 -0.00393 -0.01316; energy -90426.052135
O1 -0.00766 0.00292 0.00477
O2 -0.00126 0.00521 0.00261
O3 -0.00529 0.00590 -0.00739
O4 0.02230 0.00135 -0.00073
O5 -0.00088 0.00177 0.00072
O6 0.00086 -0.00116 0.00322
O7 -0.00283 -0.00606 -0.02422
O8 0.00120 0.00806 0.00102
O9 -0.00097 0.00202 -0.01141
O10 -0.01870 -0.00575 0.02398
O11 0.00297 -0.02092 0.00500
O12 0.00203 -0.00274 0.00710
O13 0.01892 0.01204 -0.00725
O14 -0.00918 0.00392 -0.01914
O15 -0.00277 0.00402 -0.00303
O16 -0.01603 -0.00387 0.01926
O17 0.00929 0.04529 0.03032
O18 0.01871 -0.00325 0.03753
O19 -0.00795 -0.00632 -0.02321
O20 -0.00868 -0.01594 -0.02533
O21 -0.00202 -0.00772 -0.00774
O22 0.02612 -0.00016 -0.00012
O23 0.00299 -0.02727 0.00509
O24 -0.01331 -0.00137 -0.02865
O25 -0.00998 0.00287 0.00671
O26 0.00171 0.00898 -0.00070
O27 0.01651 -0.00138 0.03319
K1 -0.00397 0.00758 0.00698
K2 0.00968 -0.01071 -0.01912
K3 -0.01946 -0.01276 -0.00395
K4 0.00578 0.01063 0.00047
K5 0.00606 0.00968 -0.00019
K6 -0.01829 -0.01367 -0.00405
K7 0.00954 -0.00902 -0.01886
K8 -0.00307 0.00837 0.00678
K9 -0.00200 0.00099 -0.00220
Nb1 0.02381 0.01501 -0.00590
Nb2 -0.01495 -0.00589 0.01441
Nb3 -0.07296 0.01219 -0.14387
Ru1 -0.01123 -0.00574 0.00773
Ru2 -0.01304 -0.06228 -0.02187
Ru3 -0.06326 0.01230 -0.12953
Ta1 0.02200 0.01766 -0.00856
Ta2 0.14005 0.09409 0.31469
Ta3 -0.01084 -0.06888 -0.01457

Ta3 moved by 0.01500 0.00000 -0.00002; energy -90426.052003
O1 -0.03838 -0.00211 0.01127
O2 -0.00201 0.01731 0.00051
O3 0.02370 -0.00152 0.00167
O4 -0.00568 0.00139 0.00328
O5 -0.01291 -0.02335 -0.00043
O6 -0.00213 0.00020 -0.00670
O7 -0.00082 0.00060 0.00166
O8 -0.00902 0.02226 0.00985
O9 -0.00220 0.00195 -0.00395
O10 -0.03535 -0.00213 0.00966
O11 -0.01135 0.02777 0.01167
O12 0.00150 -0.00392 0.02916
O13 0.02591 0.00041 0.00017
O14 -0.00898 -0.01899 -0.00058
O15 -0.04083 0.00768 -0.03103
O16 0.00909 0.00242 -0.00865
O17 -0.00203 0.01479 -0.00100
O18 0.00126 -0.00345 0.02153
O19 0.00793 -0.00407 -0.00416
O20 0.02445 -0.00686 -0.00232
O21 0.00059 0.00076 0.00045
O22 0.00870 0.00097 -0.00808
O23 -0.00465 -0.02321 -0.01571
O24 -0.00280 -0.00043 -0.00899
O25 0.03253 0.00119 -0.00348
O26 0.02405 0.00169 -0.00087
O27 0.02575 -0.00235 0.00591
K1 0.01604 -0.01795 0.00445
K2 0.00197 0.00076 -0.00176
K3 0.01487 -0.01724 0.00389
K4 -0.00540 -0.00317 -0.00860
K5 0.01418 0.01419 0.01088
K6 -0.00682 0.00621 -0.00478
K7 -0.00686 0.00793 -0.00664
K8 0.01588 0.01460 0.01203
K9 -0.00508 -0.00446 -0.01011
Nb1 0.04023 -0.00870 0.06805
Nb2 -0.00184 0.01002 0.00651
Nb3 0.03137 -0.00648 0.06353
Ru1 -0.00938 -0.02249 -0.01439
Ru2 0.12904 0.00628 -0.05343
Ru3 -0.00904 -0.02096 -0.01466
Ta1 0.15343 0.00662 -0.06089
Ta2 -0.00448 0.01824 0.00878
Ta3 -0.37446 0.00759 -0.01368

Ta3 moved by -0.01500 0.00000 0.00002; energy -90426.052008
O1 0.03725 0.00222 -0.01057
O2 0.00151 -0.01601 0.00121
O3 -0.02299 0.00055 0.00174
O4 0.00485 -0.00129 -0.00379
O5 0.01275 0.02245 0.00022
O6 0.00191 0.00016 0.00516
O7 0.00278 -0.00102 -0.00192
O8 0.00862 -0.02230 -0.00957
O9 0.00199 -0.00252 0.00320
O10 0.03338 0.00150 -0.00860
O11 0.01152 -0.02645 -0.01233
O12 -0.00043 0.00435 -0.02902
O13 -0.03868 -0.00123 0.00672
O14 0.00882 0.01652 0.00040
O15 0.03983 -0.00673 0.03030
O16 -0.00785 -0.00235 0.00817
O17 0.00154 -0.01361 0.00092
O18 -0.00172 0.00287 -0.02197
O19 -0.00927 0.00319 0.00518
O20 -0.02574 0.00672 0.00189
O21 0.00023 -0.00064 0.00138
O22 -0.00861 -0.00241 0.00777
O23 0.00455 0.02139 0.01526
O24 0.00207 0.00154 0.00747
O25 -0.01970 -0.00065 -0.00228
O26 -0.02389 0.00123 0.00017
O27 -0.02584 0.00162 -0.00721
K1 -0.01586 0.01777 -0.00436
K2 -0.00222 -0.00039 0.00179
K3 -0.01570 0.01836 -0.00375
K4 0.00553 0.00382 0.00879
K5 -0.01367 -0.01471 -0.01177
K6 0.00678 -0.00620 0.00511
K7 0.00661 -0.00730 0.00624
K8 -0.01478 -0.01362 -0.01192
K9 0.00462 0.00399 0.01002
Nb1 -0.03998 0.00968 -0.06845
Nb2 0.00149 -0.00969 -0.00569
Nb3 -0.03141 0.00652 -0.06393
Ru1 0.01018 0.02098 0.01429
Ru2 -0.12847 -0.00691 0.05365
Ru3 0.00909 0.02077 0.01580
Ta1 -0.15193 -0.00601 0.06086
Ta2 0.00544 -0.01849 -0.00840
Ta3 0.37538 -0.00766 0.01183

Ta3 moved by 0.00599 0.01375 -0.00001; energy -90426.051872
O1 -0.00909 0.00075 0.00242
O2 0.00125 -0.00388 0.00106
O3 0.00419 0.02398 -0.00827
O4 0.02414 -0.00836 -0.01297
O5 -0.00660 -0.03618 -0.00470
O6 -0.01182 -0.00707 -0.02424
O7 0.02473 -0.00979 -0.01237
O8 -0.00270 0.00647 0.00328
O9 0.01276 -0.01776 0.02226
O10 -0.00817 0.00052 0.00198
O11 -0.00319 0.01264 0.00454
O12 0.00282 -0.00286 0.01516
O13 0.01508 0.02699 -0.00236
O14 -0.00520 -0.03272 -0.00434
O15 -0.01897 0.00494 -0.01540
O16 -0.00059 -0.00036 0.00115
O17 0.00109 -0.00583 -0.00036
O18 0.00217 -0.00222 0.01144
O19 -0.04622 -0.03087 0.01747
O20 0.00947 0.03998 0.00430
O21 0.01302 -0.01748 0.02294
O22 -0.00208 -0.00131 0.00214
O23 -0.00172 0.00948 -0.00196
O24 -0.01126 -0.00855 -0.02226
O25 0.00847 0.02558 0.00051
O26 0.00883 0.02159 0.00091
O27 0.01020 0.02076 0.00297
K1 -0.01061 -0.00105 -0.00094
K2 -0.00052 0.00284 0.00086
K3 -0.01288 0.00015 -0.00109
K4 -0.00627 -0.00447 0.00954
K5 0.02007 0.00678 0.01008
K6 0.00492 0.01432 -0.01821
K7 0.00524 0.01530 -0.01914
K8 0.02098 0.00733 0.01047
K9 -0.00580 -0.00535 0.00740
Nb1 0.01095 -0.00771 0.01489
Nb2 0.00662 0.16121 0.02587
Nb3 0.00736 -0.00566 0.00938
Ru1 -0.02229 0.00043 -0.01579
Ru2 0.05831 0.00450 -0.02183
Ru3 -0.02331 -0.00048 -0.01372
Ta1 0.07060 0.00673 -0.02488
Ta2 0.00877 0.16245 0.02453
Ta3 -0.14275 -0.36577 -0.00272

Ta3 moved by -0.00599 -0.01375 0.00001; energy -90426.051885
O1 0.00831 -0.00065 -0.00179
O2 -0.00171 0.00514 0.00076
O3 -0.00467 -0.02407 0.00816
O4 -0.02499 0.00867 0.01251
O5 0.00656 0.03528 0.00440
O6 0.01164 0.00760 0.02281
O7 -0.02269 0.00918 0.01203
O8 0.00220 -0.00670 -0.00298
O9 -0.01303 0.01740 -0.02301
O10 0.00615 -0.00116 -0.00095
O11 0.00353 -0.01146 -0.00532
O12 -0.00166 0.00333 -0.01516
O13 -0.01641 -0.02648 0.00362
O14 0.00501 0.03043 0.00425
O15 0.01818 -0.00405 0.01492
O16 0.00184 0.00038 -0.00161
O17 -0.00161 0.00707 0.00017
O18 -0.00276 0.00164 -0.01205
O19 0.04484 0.02998 -0.01643
O20 -0.01087 -0.02454 -0.00137
O21 -0.01212 0.01738 -0.02105
O22 0.00222 -0.00010 -0.00252
O23 0.00165 -0.01137 0.00152
O24 0.01047 0.00954 0.02056
O25 -0.00578 -0.02632 -0.00117
O26 -0.00809 -0.03353 -0.00519
O27 -0.00891 -0.02211 -0.00105
K1 0.01060 0.00134 0.00097
K2 0.00027 -0.00249 -0.00081
K3 0.01225 0.00045 0.00129
K4 0.00630 0.00493 -0.00935
K5 -0.01969 -0.00702 -0.01092
K6 -0.00513 -0.01442 0.01893
K7 -0.00531 -0.01454 0.01836
K8 -0.01976 -0.00660 -0.01040
K9 0.00545 0.00504 -0.00751
Nb1 -0.01121 0.00899 -0.01598
Nb2 -0.00674 -0.16287 -0.02555
Nb3 -0.00712 0.00545 -0.00907
Ru1 0.02311 -0.00193 0.01580
Ru2 -0.05749 -0.00486 0.02173
Ru3 0.02336 0.00039 0.01486
Ta1 -0.07053 -0.00626 0.02556
Ta2 -0.00802 -0.16095 -0.02368
Ta3 0.14236 0.36483 0.00171

Ta3 moved by 0.00602 0.00393 0.01316; energy -90426.051768
O1 -0.02653 -0.00061 0.00031
O2 -0.00323 0.02675 -0.00366
O3 0.01705 0.00097 0.03402
O4 0.01350 -0.00253 -0.00819
O5 -0.00148 -0.00843 0.00015
O6 -0.01613 0.00089 -0.03373
O7 0.01341 -0.00337 -0.00723
O8 0.00065 -0.00266 -0.00060
O9 0.00587 -0.00654 0.00926
O10 -0.02804 -0.00186 -0.00003
O11 0.00082 -0.00104 -0.00115
O12 0.00002 0.00149 -0.00410
O13 0.00982 0.00732 0.02588
O14 -0.00150 -0.00858 -0.00014
O15 0.00023 -0.00132 0.00972
O16 0.02058 0.00544 -0.02357
O17 -0.00387 0.02985 -0.00560
O18 -0.00078 0.00168 -0.00450
O19 -0.02249 -0.01393 0.00924
O20 0.00898 0.01308 0.02303
O21 0.00519 -0.00528 0.00880
O22 0.02181 0.00378 -0.02428
O23 -0.01104 -0.04811 -0.03436
O24 -0.01624 -0.00031 -0.03368
O25 0.00721 0.00602 0.02764
O26 0.00913 0.00727 0.02170
O27 0.01058 0.00498 0.02350
K1 0.00362 -0.00798 -0.00686
K2 0.00128 -0.00084 0.00220
K3 0.00349 -0.00783 -0.00727
K4 -0.01088 0.01066 0.02031
K5 0.01987 0.01356 0.00373
K6 -0.00599 -0.01034 -0.00007
K7 -0.00575 -0.00943 -0.00076
K8 0.01958 0.01357 0.00359
K9 -0.01003 0.00916 0.01801
Nb1 0.07269 -0.01841 0.14856
Nb2 0.00530 0.07424 0.01544
Nb3 0.06782 -0.02097 0.15051
Ru1 -0.02362 -0.01423 0.00441
Ru2 0.01101 0.00333 -0.01031
Ru3 -0.02314 -0.01654 0.00626
Ta1 0.01352 0.00572 -0.01155
Ta2 0.00868 0.07086 0.01471
Ta3 -0.16097 -0.09948 -0.35935

Ta3 moved by -0.00602 -0.00393 -0.01316; energy -90426.051784
O1 0.02567 0.00080 0.00016
O2 0.00269 -0.02538 0.00532
O3 -0.01034 -0.00474 -0.02046
O4 -0.01427 0.00274 0.00763
O5 0.00151 0.00761 -0.00043
O6 0.01598 -0.00050 0.03225
O7 -0.01147 0.00287 0.00699
O8 -0.00115 0.00233 0.00091
O9 -0.00608 0.00596 -0.00995
O10 0.02619 0.00118 0.00119
O11 -0.00047 0.00221 0.00032
O12 0.00125 -0.00105 0.00409
O13 -0.00731 -0.00649 -0.02650
O14 0.00125 0.00636 0.00008
O15 -0.00096 0.00220 -0.01014
O16 -0.01931 -0.00532 0.02287
O17 0.00344 -0.02865 0.00561
O18 0.00010 -0.00221 0.00381
O19 0.02113 0.01308 -0.00820
O20 -0.01024 -0.00910 -0.02301
O21 -0.00436 0.00541 -0.00701
O22 -0.02165 -0.00528 0.02416
O23 0.01096 0.04636 0.03393
O24 0.01543 0.00144 0.03203
O25 -0.00778 -0.00686 -0.02664
O26 -0.00855 -0.00827 -0.02302
O27 -0.01617 -0.00300 -0.03546
K1 -0.00368 0.00815 0.00672
K2 -0.00153 0.00119 -0.00214
K3 -0.00406 0.00853 0.00763
K4 0.01065 -0.00989 -0.01987
K5 -0.01947 -0.01400 -0.00434
K6 0.00577 0.01042 0.00030
K7 0.00570 0.01003 0.00044
K8 -0.01838 -0.01264 -0.00374
K9 0.00993 -0.00975 -0.01835
Nb1 -0.07207 0.01895 -0.14786
Nb2 -0.00561 -0.07440 -0.01472
Nb3 -0.06852 0.02134 -0.15209
Ru1 0.02450 0.01280 -0.00458
Ru2 -0.01000 -0.00381 0.01000
Ru3 0.02315 0.01639 -0.00488
Ta1 -0.01405 -0.00524 0.01252
Ta2 -0.00776 -0.07092 -0.01430
Ta3 0.15991 0.09916 0.35874
```

The force constants are Φ(iα, jβ) = −ΔF(jβ)/Δu(iα), with the forces at rest taken off. In the first cell the force on O1 changes by -0.27313 eV/Å along its shift, so its spring that way is 0.27313/0.015 = 18.209 eV/Å² from this one sense. The two senses are averaged, and symmetry supplies the other atoms.

An exact Φ is symmetric, and each row sums to zero over the atoms, since moving the whole crystal costs nothing. The raw one is asymmetric by 0.0015 eV/Å² in root mean square and 0.029 at most, and its sums miss zero by up to 0.00024. Both faults were taken out. That repair, weighted by the masses and applied to a mode's eigenvector, measures the mode's noise, which is taken as no less than the root-mean-square asymmetry divided by the mode's mean mass, weighted by the squared displacements. For the lowest mode its size is 0.000294 eV/Å²/amu, which is worth 521.47 × √0.000294 = 8.9 cm⁻¹. A mode whose frequency is under its own noise can't be told from zero.

Each site's own block of Φ gives the springs that hold it when all other atoms stand still, and the frequencies at which it would rattle alone:

| Site | Atoms | Principal springs (eV/Å²) | Lone frequencies (cm⁻¹) |
| --- | --- | --- | --- |
| O1 | 1 | 6.89 6.99 21.04 | 342 345 598 |
| O2 | 1 | 6.64 6.78 20.15 | 336 339 585 |
| O3 | 1 | 6.05 6.33 24.97 | 321 328 651 |
| O4 | 1 | 6.61 6.77 21.67 | 335 339 607 |
| O5 | 1 | 6.29 6.47 24.22 | 327 332 642 |
| O6 | 1 | 6.18 6.40 21.96 | 324 330 611 |
| O7 | 1 | 6.55 6.90 23.65 | 334 343 634 |
| O8 | 1 | 6.61 6.69 20.42 | 335 337 589 |
| O9 | 1 | 6.60 6.87 22.10 | 335 342 613 |
| O10 | 1 | 6.32 6.39 23.45 | 328 330 631 |
| O11 | 1 | 6.54 6.82 24.12 | 333 340 640 |
| O12 | 1 | 6.61 6.77 23.10 | 335 339 627 |
| O13 | 1 | 6.79 6.83 24.19 | 340 341 641 |
| O14 | 1 | 6.85 6.98 22.69 | 341 344 621 |
| O15 | 1 | 6.70 6.95 21.46 | 338 344 604 |
| O16 | 1 | 6.58 6.85 20.80 | 334 341 595 |
| O17 | 1 | 6.62 6.86 22.75 | 335 341 622 |
| O18 | 1 | 6.52 6.62 20.42 | 333 336 589 |
| O19 | 1 | 6.41 6.45 23.08 | 330 331 626 |
| O20 | 1 | 6.31 6.50 26.04 | 328 332 665 |
| O21 | 1 | 6.66 6.78 22.47 | 336 339 618 |
| O22 | 1 | 6.64 6.85 21.91 | 336 341 610 |
| O23 | 1 | 6.25 6.56 21.39 | 326 334 603 |
| O24 | 1 | 6.35 6.40 23.89 | 328 330 637 |
| O25 | 1 | 6.34 6.42 25.80 | 328 330 662 |
| O26 | 1 | 6.14 6.26 24.88 | 323 326 650 |
| O27 | 1 | 6.06 6.22 25.18 | 321 325 654 |
| K1 | 1 | 4.87 4.97 5.50 | 184 186 196 |
| K2 | 1 | 4.57 5.09 5.52 | 178 188 196 |
| K3 | 1 | 4.47 5.13 5.68 | 176 189 199 |
| K4 | 1 | 4.80 4.84 5.47 | 183 183 195 |
| K5 | 1 | 4.80 5.14 5.43 | 183 189 194 |
| K6 | 1 | 4.46 5.17 5.58 | 176 190 197 |
| K7 | 1 | 4.80 5.09 5.42 | 183 188 194 |
| K8 | 1 | 4.74 5.07 5.42 | 182 188 194 |
| K9 | 1 | 4.88 4.92 5.32 | 184 185 192 |
| Nb1 | 1 | 19.93 21.22 26.54 | 242 249 279 |
| Nb2 | 1 | 22.01 22.67 26.56 | 254 258 279 |
| Nb3 | 1 | 21.93 23.31 26.51 | 253 261 279 |
| Ru1 | 1 | 30.09 31.23 32.16 | 285 290 294 |
| Ru2 | 1 | 28.99 30.31 31.76 | 279 286 292 |
| Ru3 | 1 | 30.06 31.26 32.54 | 284 290 296 |
| Ta1 | 1 | 20.48 25.22 27.57 | 175 195 204 |
| Ta2 | 1 | 23.76 24.62 25.15 | 189 192 194 |
| Ta3 | 1 | 24.56 26.64 27.51 | 192 200 203 |

#### The modes

Dividing Φ by the square roots of the two masses gives the dynamical matrix, whose eigenvalues are the squared frequencies. Three are the crystal's rigid translations, which leaves 132 optical modes. The matrix was first split by the point group's representations, so that each mode has a label however close two frequencies lie. By symmetry the optical modes are 132A, allowed in both Raman and infrared spectra.

For the highest mode the eigenvalue is 3.0323 eV/Å²/amu, and 521.47 × √3.0323 = 908.1 cm⁻¹. These are transverse frequencies, without the field of a long polar wave. The number of atoms that take part is the inverse of the sum of the squares of their shares of the kinetic energy.

| Mode | cm⁻¹ | THz | Symmetry | Allowed in | Atoms taking part | Kinetic energy and motion |
| --- | --- | --- | --- | --- | --- | --- |
| 1 | 94.4 | 2.83 | A | Raman and infrared | 5.6 | Nb 60%, O 21% |
| 2 | 100.0 | 3.00 | A | Raman and infrared | 8.6 | Ta 46%, Nb 26%, O 17% |
| 3 | 105.3 | 3.16 | A | Raman and infrared | 6.4 | Ta 61%, Nb 21% |
| 4 | 110.0 | 3.30 | A | Raman and infrared | 8.2 | Ta 49%, O 25% |
| 5 | 114.4 | 3.43 | A | Raman and infrared | 6.8 | Ta 48%, Nb 21% |
| 6 | 118.5 | 3.55 | A | Raman and infrared | 14.1 | Ta 37%, O 35% |
| 7 | 127.9 | 3.83 | A | Raman and infrared | 4.1 | Ta 67% |
| 8 | 130.1 | 3.90 | A | Raman and infrared | 8.7 | Ta 47%, K 20%, O 15% |
| 9 | 136.4 | 4.09 | A | Raman and infrared | 8.2 | Nb 37%, Ru 21%, Ta 18% |
| 10 | 148.4 | 4.45 | A | Raman and infrared | 8.9 | K 41%, Ta 32% |
| 11 | 150.0 | 4.50 | A | Raman and infrared | 14.0 | K 40%, Ta 31%, Nb 16% |
| 12 | 156.7 | 4.70 | A | Raman and infrared | 14.9 | K 51%, Ta 24% |
| 13 | 159.2 | 4.77 | A | Raman and infrared | 14.3 | K 63%, Nb 16% |
| 14 | 160.9 | 4.82 | A | Raman and infrared | 7.0 | K 72% |
| 15 | 162.0 | 4.86 | A | Raman and infrared | 7.1 | K 79% |
| 16 | 164.5 | 4.93 | A | Raman and infrared | 10.3 | K 72% |
| 17 | 165.7 | 4.97 | A | Raman and infrared | 11.2 | K 73% |
| 18 | 167.0 | 5.01 | A | Raman and infrared | 10.8 | K 73% |
| 19 | 167.9 | 5.03 | A | Raman and infrared | 10.6 | K 72% |
| 20 | 168.4 | 5.05 | A | Raman and infrared | 12.8 | K 60% |
| 21 | 169.8 | 5.09 | A | Raman and infrared | 14.5 | K 60%, Ru 17% |
| 22 | 170.9 | 5.12 | A | Raman and infrared | 9.7 | K 80% |
| 23 | 171.9 | 5.15 | A | Raman and infrared | 7.1 | K 79% |
| 24 | 174.2 | 5.22 | A | Raman and infrared | 8.6 | K 71%, O 18% |
| 25 | 175.0 | 5.25 | A | Raman and infrared | 10.9 | K 75% |
| 26 | 175.2 | 5.25 | A | Raman and infrared | 10.5 | K 76% |
| 27 | 177.3 | 5.32 | A | Raman and infrared | 9.0 | K 75% |
| 28 | 177.8 | 5.33 | A | Raman and infrared | 10.0 | K 81% |
| 29 | 180.7 | 5.42 | A | Raman and infrared | 10.5 | K 84% |
| 30 | 181.4 | 5.44 | A | Raman and infrared | 7.1 | K 83% |
| 31 | 182.5 | 5.47 | A | Raman and infrared | 11.2 | K 77% |
| 32 | 184.3 | 5.53 | A | Raman and infrared | 7.0 | K 88% |
| 33 | 186.0 | 5.58 | A | Raman and infrared | 7.7 | K 79% |
| 34 | 201.8 | 6.05 | A | Raman and infrared | 16.8 | K 58%, O 35% |
| 35 | 202.7 | 6.08 | A | Raman and infrared | 22.1 | O 68%, K 29% |
| 36 | 203.7 | 6.11 | A | Raman and infrared | 24.4 | O 53%, K 41% |
| 37 | 204.1 | 6.12 | A | Raman and infrared | 17.4 | K 64%, O 28% |
| 38 | 205.1 | 6.15 | A | Raman and infrared | 17.2 | K 68%, O 26% |
| 39 | 205.8 | 6.17 | A | Raman and infrared | 16.2 | O 52%, K 42% |
| 40 | 206.6 | 6.19 | A | Raman and infrared | 24.4 | O 64%, K 32% |
| 41 | 207.7 | 6.23 | A | Raman and infrared | 21.9 | O 60%, K 35% |
| 42 | 209.6 | 6.28 | A | Raman and infrared | 17.8 | O 93% |
| 43 | 218.4 | 6.55 | A | Raman and infrared | 20.4 | K 49%, O 25% |
| 44 | 219.8 | 6.59 | A | Raman and infrared | 19.5 | K 48%, O 27%, Ta 17% |
| 45 | 221.3 | 6.64 | A | Raman and infrared | 19.9 | K 45%, O 34% |
| 46 | 223.6 | 6.70 | A | Raman and infrared | 24.2 | O 48%, K 33% |
| 47 | 226.8 | 6.80 | A | Raman and infrared | 26.6 | O 65%, K 23% |
| 48 | 229.5 | 6.88 | A | Raman and infrared | 30.6 | O 51%, K 28% |
| 49 | 230.7 | 6.92 | A | Raman and infrared | 26.3 | O 62%, K 24% |
| 50 | 231.8 | 6.95 | A | Raman and infrared | 25.2 | O 65%, K 18% |
| 51 | 232.7 | 6.98 | A | Raman and infrared | 25.7 | O 67%, K 19% |
| 52 | 233.1 | 6.99 | A | Raman and infrared | 23.3 | O 61%, K 22% |
| 53 | 235.1 | 7.05 | A | Raman and infrared | 26.2 | O 53%, K 20%, Ru 18% |
| 54 | 237.8 | 7.13 | A | Raman and infrared | 22.6 | O 50%, K 23%, Ru 22% |
| 55 | 243.5 | 7.30 | A | Raman and infrared | 23.1 | O 62%, Ta 19% |
| 56 | 246.9 | 7.40 | A | Raman and infrared | 23.6 | O 70% |
| 57 | 248.1 | 7.44 | A | Raman and infrared | 20.4 | O 64%, Ta 17% |
| 58 | 255.8 | 7.67 | A | Raman and infrared | 29.8 | O 65% |
| 59 | 258.0 | 7.74 | A | Raman and infrared | 22.4 | O 65%, Nb 16% |
| 60 | 260.0 | 7.79 | A | Raman and infrared | 24.1 | O 76% |
| 61 | 261.3 | 7.83 | A | Raman and infrared | 21.4 | O 73% |
| 62 | 262.2 | 7.86 | A | Raman and infrared | 20.1 | O 72% |
| 63 | 267.3 | 8.01 | A | Raman and infrared | 20.8 | O 78% |
| 64 | 271.1 | 8.13 | A | Raman and infrared | 24.2 | O 77% |
| 65 | 277.9 | 8.33 | A | Raman and infrared | 16.6 | O 69%, Nb 17% |
| 66 | 279.8 | 8.39 | A | Raman and infrared | 27.6 | O 71% |
| 67 | 280.9 | 8.42 | A | Raman and infrared | 21.7 | O 51%, Nb 19%, Ta 16% |
| 68 | 286.8 | 8.60 | A | Raman and infrared | 18.8 | O 51%, Nb 24% |
| 69 | 299.1 | 8.97 | A | Raman and infrared | 14.0 | O 41%, Ru 31%, Nb 15% |
| 70 | 300.9 | 9.02 | A | Raman and infrared | 14.9 | O 43%, Nb 32%, Ru 15% |
| 71 | 304.1 | 9.12 | A | Raman and infrared | 27.7 | O 84% |
| 72 | 306.6 | 9.19 | A | Raman and infrared | 15.2 | O 40%, Nb 27%, Ru 22% |
| 73 | 308.9 | 9.26 | A | Raman and infrared | 16.9 | O 50%, Ru 25%, Nb 19% |
| 74 | 312.5 | 9.37 | A | Raman and infrared | 19.7 | O 84% |
| 75 | 314.1 | 9.42 | A | Raman and infrared | 20.5 | O 73% |
| 76 | 325.7 | 9.76 | A | Raman and infrared | 12.4 | O 71%, Ru 16% |
| 77 | 328.7 | 9.85 | A | Raman and infrared | 12.9 | O 71% |
| 78 | 332.0 | 9.95 | A | Raman and infrared | 17.5 | O 69% |
| 79 | 333.0 | 9.98 | A | Raman and infrared | 16.2 | O 69%, Nb 15% |
| 80 | 336.0 | 10.07 | A | Raman and infrared | 18.0 | O 76% |
| 81 | 337.5 | 10.12 | A | Raman and infrared | 11.0 | O 72%, Ru 16% |
| 82 | 348.8 | 10.46 | A | Raman and infrared | 22.0 | O 87% |
| 83 | 351.8 | 10.55 | A | Raman and infrared | 19.7 | O 82% |
| 84 | 356.0 | 10.67 | A | Raman and infrared | 16.2 | O 86% |
| 85 | 361.6 | 10.84 | A | Raman and infrared | 14.3 | O 82% |
| 86 | 366.8 | 11.00 | A | Raman and infrared | 13.8 | O 87% |
| 87 | 370.4 | 11.10 | A | Raman and infrared | 15.7 | O 83% |
| 88 | 376.3 | 11.28 | A | Raman and infrared | 18.0 | O 94% |
| 89 | 377.9 | 11.33 | A | Raman and infrared | 15.6 | O 94% |
| 90 | 381.0 | 11.42 | A | Raman and infrared | 16.6 | O 93% |
| 91 | 385.1 | 11.55 | A | Raman and infrared | 18.2 | O 94% |
| 92 | 386.6 | 11.59 | A | Raman and infrared | 18.1 | O 93% |
| 93 | 387.7 | 11.62 | A | Raman and infrared | 16.8 | O 93% |
| 94 | 401.4 | 12.03 | A | Raman and infrared | 15.9 | O 98% |
| 95 | 404.0 | 12.11 | A | Raman and infrared | 15.4 | O 98% |
| 96 | 411.6 | 12.34 | A | Raman and infrared | 17.7 | O 97% |
| 97 | 412.6 | 12.37 | A | Raman and infrared | 17.5 | O 97% |
| 98 | 429.2 | 12.87 | A | Raman and infrared | 17.4 | O 92% |
| 99 | 438.6 | 13.15 | A | Raman and infrared | 21.3 | O 89% |
| 100 | 443.5 | 13.29 | A | Raman and infrared | 18.7 | O 79% |
| 101 | 445.7 | 13.36 | A | Raman and infrared | 23.5 | O 78% |
| 102 | 447.4 | 13.41 | A | Raman and infrared | 24.1 | O 80% |
| 103 | 448.3 | 13.44 | A | Raman and infrared | 24.9 | O 80% |
| 104 | 449.5 | 13.48 | A | Raman and infrared | 24.0 | O 81% |
| 105 | 452.1 | 13.55 | A | Raman and infrared | 23.8 | O 76% |
| 106 | 481.6 | 14.44 | A | Raman and infrared | 10.5 | O 96%; stretches Ru–O |
| 107 | 486.1 | 14.57 | A | Raman and infrared | 12.7 | O 97%; stretches Ru–O |
| 108 | 490.6 | 14.71 | A | Raman and infrared | 8.1 | O 94%; stretches Ru–O and Nb–O |
| 109 | 500.1 | 14.99 | A | Raman and infrared | 8.1 | O 97%; stretches Nb–O |
| 110 | 502.5 | 15.06 | A | Raman and infrared | 15.8 | O 98%; stretches Ru–O and Nb–O |
| 111 | 506.0 | 15.17 | A | Raman and infrared | 15.3 | O 97%; stretches Ru–O and Nb–O |
| 112 | 522.5 | 15.67 | A | Raman and infrared | 10.9 | O 99% |
| 113 | 524.9 | 15.74 | A | Raman and infrared | 11.6 | O 99%; stretches Nb–O |
| 114 | 530.2 | 15.89 | A | Raman and infrared | 12.7 | O 100%; stretches Nb–O and Ru–O |
| 115 | 531.7 | 15.94 | A | Raman and infrared | 9.6 | O 99%; stretches Nb–O and Ru–O |
| 116 | 537.0 | 16.10 | A | Raman and infrared | 12.3 | O 98%; stretches Ru–O and Nb–O |
| 117 | 541.0 | 16.22 | A | Raman and infrared | 12.3 | O 99%; stretches Nb–O |
| 118 | 549.5 | 16.47 | A | Raman and infrared | 16.8 | O 99%; stretches Ru–O and Nb–O |
| 119 | 553.1 | 16.58 | A | Raman and infrared | 9.5 | O 99% |
| 120 | 554.2 | 16.61 | A | Raman and infrared | 10.8 | O 99%; stretches Nb–O |
| 121 | 557.1 | 16.70 | A | Raman and infrared | 9.4 | O 100%; stretches Ru–O |
| 122 | 560.5 | 16.80 | A | Raman and infrared | 9.5 | O 99%; stretches Ru–O |
| 123 | 572.1 | 17.15 | A | Raman and infrared | 10.1 | O 99% |
| 124 | 580.0 | 17.39 | A | Raman and infrared | 5.0 | O 100% |
| 125 | 783.3 | 23.48 | A | Raman and infrared | 7.4 | O 98%; stretches Ru–O |
| 126 | 802.2 | 24.05 | A | Raman and infrared | 12.6 | O 98%; stretches Ru–O |
| 127 | 831.7 | 24.93 | A | Raman and infrared | 13.5 | O 98%; stretches Ru–O and Nb–O |
| 128 | 853.2 | 25.58 | A | Raman and infrared | 12.1 | O 98%; stretches Nb–O |
| 129 | 862.7 | 25.86 | A | Raman and infrared | 12.7 | O 98%; stretches Nb–O |
| 130 | 871.3 | 26.12 | A | Raman and infrared | 12.4 | O 98% |
| 131 | 896.2 | 26.87 | A | Raman and infrared | 14.1 | O 98%; stretches Nb–O |
| 132 | 908.1 | 27.22 | A | Raman and infrared | 8.0 | O 98% |

The eigenvectors of the lowest and highest modes follow, weighted by mass and of unit length, with one partner of any degenerate set:

| Atom | 94 cm⁻¹ (A) | 100 cm⁻¹ (A) | 105 cm⁻¹ (A) | 896 cm⁻¹ (A) | 908 cm⁻¹ (A) |
| --- | --- | --- | --- | --- | --- |
| O1 | -0.027 -0.061 -0.026 | -0.032 0.034 -0.053 | 0.002 0.012 -0.044 | 0.058 0.006 -0.028 | -0.059 -0.007 0.027 |
| O2 | -0.036 -0.149 -0.037 | -0.021 0.041 -0.053 | -0.012 -0.003 -0.020 | 0.000 -0.055 -0.012 | 0.001 0.075 0.017 |
| O3 | -0.025 -0.116 -0.053 | -0.029 0.016 -0.042 | 0.016 0.008 -0.040 | 0.034 -0.014 0.064 | 0.175 -0.074 0.341 |
| O4 | -0.021 -0.031 -0.024 | -0.051 0.029 -0.057 | 0.005 0.005 -0.011 | -0.154 -0.017 0.075 | -0.022 -0.002 0.009 |
| O5 | -0.004 -0.062 -0.039 | -0.056 0.045 -0.075 | 0.004 0.018 -0.054 | 0.001 0.334 0.076 | -0.002 -0.078 -0.019 |
| O6 | -0.029 -0.103 -0.050 | -0.037 0.035 -0.077 | -0.007 0.015 -0.029 | 0.094 -0.041 0.182 | -0.030 0.015 -0.061 |
| O7 | -0.014 -0.080 -0.036 | -0.039 0.032 -0.059 | -0.020 0.015 -0.015 | -0.126 -0.015 0.061 | 0.110 0.011 -0.052 |
| O8 | -0.031 -0.100 -0.044 | -0.031 0.050 -0.059 | -0.004 0.031 -0.037 | 0.000 -0.013 -0.003 | 0.001 -0.012 -0.003 |
| O9 | -0.035 -0.055 -0.053 | -0.038 0.034 -0.078 | -0.028 0.008 -0.010 | -0.076 0.032 -0.146 | -0.011 0.006 -0.022 |
| O10 | -0.018 -0.062 -0.035 | -0.047 0.039 -0.060 | 0.000 0.007 -0.058 | 0.295 0.035 -0.142 | -0.099 -0.010 0.048 |
| O11 | -0.012 -0.051 -0.021 | -0.042 0.042 -0.070 | -0.003 0.021 -0.036 | -0.001 -0.177 -0.039 | -0.002 0.122 0.028 |
| O12 | -0.017 -0.071 -0.024 | -0.044 0.041 -0.072 | 0.000 0.011 -0.058 | -0.074 0.031 -0.141 | 0.054 -0.022 0.106 |
| O13 | -0.007 -0.062 -0.033 | -0.037 0.028 -0.044 | 0.012 0.014 -0.044 | -0.112 -0.011 0.057 | -0.290 -0.031 0.142 |
| O14 | 0.002 -0.085 -0.018 | -0.035 0.047 -0.061 | -0.014 0.011 -0.033 | 0.000 0.127 0.029 | 0.000 -0.119 -0.026 |
| O15 | -0.018 -0.061 -0.036 | -0.049 0.055 -0.067 | 0.011 0.027 -0.067 | 0.074 -0.033 0.145 | -0.047 0.020 -0.087 |
| O16 | -0.043 -0.044 -0.013 | -0.025 0.025 -0.051 | 0.014 0.009 -0.023 | -0.043 -0.005 0.019 | 0.074 0.009 -0.037 |
| O17 | -0.042 -0.049 -0.018 | -0.020 0.028 -0.041 | 0.002 -0.004 -0.019 | 0.000 -0.176 -0.039 | -0.001 -0.024 -0.004 |
| O18 | -0.015 -0.039 -0.010 | -0.040 0.034 -0.077 | -0.011 0.012 -0.035 | -0.006 0.002 -0.010 | -0.006 0.002 -0.011 |
| O19 | -0.009 -0.071 -0.037 | -0.030 0.033 -0.071 | -0.001 0.012 -0.020 | 0.259 0.028 -0.127 | -0.079 -0.010 0.038 |
| O20 | -0.004 -0.073 -0.057 | -0.034 0.018 -0.051 | -0.005 0.019 -0.025 | 0.000 0.000 -0.001 | 0.000 0.416 0.093 |
| O21 | -0.023 -0.038 -0.024 | -0.039 0.035 -0.071 | -0.022 0.012 -0.002 | -0.061 0.026 -0.120 | 0.052 -0.025 0.100 |
| O22 | -0.051 -0.058 -0.015 | -0.012 0.027 -0.052 | 0.008 0.005 -0.031 | -0.163 -0.016 0.081 | -0.018 -0.002 0.011 |
| O23 | -0.036 -0.109 -0.034 | -0.032 0.027 -0.047 | 0.005 0.018 -0.033 | 0.001 0.207 0.046 | 0.000 -0.057 -0.013 |
| O24 | -0.015 -0.087 -0.024 | -0.021 0.035 -0.061 | -0.006 0.018 -0.026 | 0.139 -0.057 0.271 | -0.037 0.014 -0.070 |
| O25 | -0.011 -0.072 -0.040 | -0.046 0.026 -0.057 | 0.010 0.034 -0.060 | -0.049 -0.005 0.026 | 0.380 0.041 -0.186 |
| O26 | -0.037 -0.064 -0.077 | -0.046 0.021 -0.061 | 0.011 0.012 -0.041 | 0.001 -0.290 -0.064 | 0.001 -0.322 -0.072 |
| O27 | -0.028 -0.076 -0.047 | -0.037 0.018 -0.033 | 0.007 0.008 -0.043 | -0.138 0.065 -0.272 | -0.146 0.065 -0.286 |
| K1 | 0.002 -0.059 0.061 | 0.060 0.029 -0.076 | -0.022 0.058 -0.070 | 0.005 0.006 0.000 | -0.010 0.004 -0.002 |
| K2 | -0.121 -0.013 -0.089 | 0.059 -0.007 -0.085 | 0.037 0.111 0.036 | -0.005 -0.004 -0.006 | 0.002 0.002 0.001 |
| K3 | -0.014 -0.076 0.068 | 0.038 0.030 -0.089 | 0.011 0.001 -0.071 | 0.005 -0.004 0.005 | 0.008 -0.005 0.002 |
| K4 | -0.038 -0.017 -0.049 | -0.006 0.047 -0.024 | 0.020 -0.097 -0.055 | -0.002 0.000 -0.003 | 0.000 -0.007 -0.009 |
| K5 | -0.021 -0.024 0.023 | -0.064 0.020 -0.020 | 0.005 -0.005 0.029 | -0.008 0.000 0.004 | 0.009 0.006 0.004 |
| K6 | 0.035 -0.005 -0.033 | -0.056 -0.020 0.035 | -0.085 0.094 0.013 | 0.000 0.008 -0.002 | 0.004 0.008 -0.005 |
| K7 | 0.050 0.002 -0.038 | -0.080 0.012 0.015 | -0.035 0.042 0.043 | 0.002 -0.003 0.005 | -0.006 -0.008 0.003 |
| K8 | -0.007 -0.039 -0.001 | -0.056 0.017 -0.005 | -0.018 -0.062 -0.032 | -0.005 -0.009 -0.007 | -0.004 -0.004 -0.001 |
| K9 | -0.003 0.006 -0.042 | -0.033 0.039 -0.042 | 0.034 -0.088 -0.015 | 0.007 0.004 0.003 | -0.002 0.004 0.007 |
| Nb1 | 0.072 0.500 0.202 | 0.148 -0.168 0.223 | -0.012 -0.071 0.150 | -0.024 -0.020 -0.042 | -0.027 0.008 -0.041 |
| Nb2 | 0.054 -0.026 0.079 | 0.233 -0.020 0.076 | -0.291 -0.063 0.241 | -0.017 -0.002 0.000 | 0.021 0.060 0.021 |
| Nb3 | 0.049 0.515 0.149 | 0.064 -0.176 0.253 | 0.156 -0.072 0.045 | -0.019 -0.004 0.013 | 0.047 0.001 0.047 |
| Ru1 | -0.008 0.074 0.024 | 0.011 0.005 -0.077 | -0.090 -0.011 0.016 | 0.066 0.007 0.023 | -0.020 -0.012 -0.008 |
| Ru2 | -0.017 -0.067 -0.056 | -0.115 0.053 -0.123 | 0.038 0.049 -0.122 | -0.003 -0.012 -0.031 | 0.059 0.023 -0.005 |
| Ru3 | -0.021 0.203 0.011 | 0.038 -0.001 -0.106 | -0.164 -0.041 0.064 | 0.041 0.052 0.017 | -0.014 -0.013 -0.014 |
| Ta1 | 0.033 0.129 -0.023 | -0.268 0.043 -0.139 | 0.272 0.001 -0.298 | -0.025 -0.024 0.009 | -0.032 -0.008 0.012 |
| Ta2 | 0.022 -0.159 -0.010 | 0.313 -0.035 0.090 | -0.397 -0.002 0.329 | -0.025 -0.011 -0.014 | -0.005 -0.031 -0.009 |
| Ta3 | 0.089 -0.158 0.062 | 0.037 -0.135 0.494 | 0.423 0.019 0.017 | 0.029 0.027 0.021 | -0.010 -0.009 -0.006 |

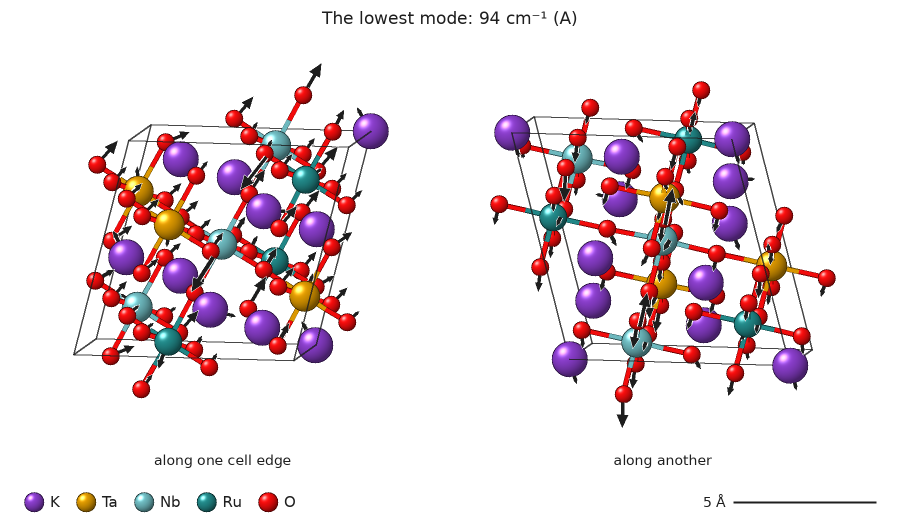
The lowest mode of ordering F1-11 (P1), at 94 cm⁻¹ (A). Its kinetic energy and motion: Nb 60%, O 21%. The arrows give the atoms' displacements, much enlarged and seen along two edges of the cell. Those under 15% of the largest are left out.

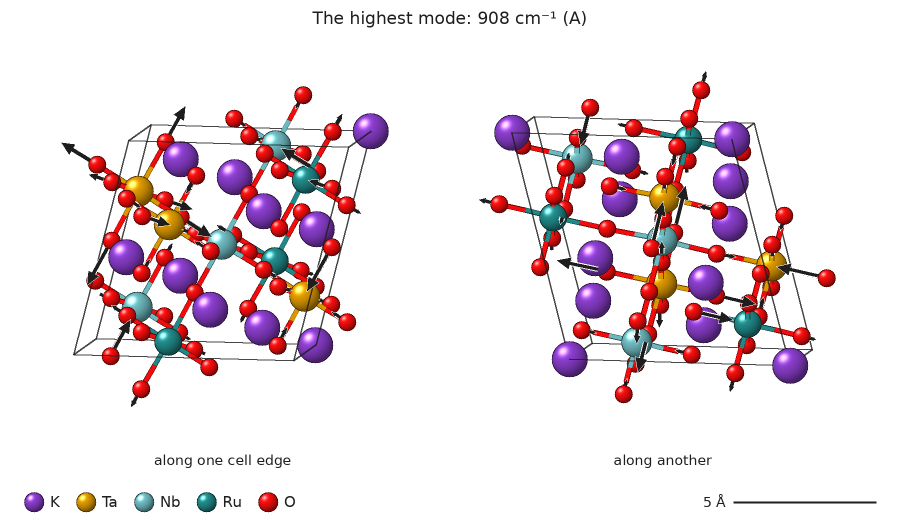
The highest mode of ordering F1-11 (P1), at 908 cm⁻¹ (A). Its kinetic energy and motion: O 98%. The arrows give the atoms' displacements, much enlarged and seen along two edges of the cell. Those under 15% of the largest are left out.

#### Convergence and error bars

To test the settings, a mode was frozen in, by 0.03 Å for the atom that moves most, in both senses. The table has its normal coordinate Q in Å √amu, and the returned forces projected on it, in eV/(Å √amu). The frequency is 521.47 times the root of (F₋ − F₊)/2Q.

| Mode | k-mesh | Cutoff (eV) | Q | F₊ | F₋ | cm⁻¹ |
| --- | --- | --- | --- | --- | --- | --- |
| 94 cm⁻¹ (A) | 4×4×4 | 500 | 0.53178 | -0.026274 | 0.015705 | 103.60 |
| 94 cm⁻¹ (A) | 6×6×6 | 500 | 0.53178 | -0.026284 | 0.015704 | 103.61 |
| 94 cm⁻¹ (A) | 4×4×4 | 650 | 0.53178 | -0.026315 | 0.015728 | 103.68 |
| 908 cm⁻¹ (A) | 4×4×4 | 500 | 0.28170 | -0.849701 | 0.861042 | 908.69 |
| 908 cm⁻¹ (A) | 6×6×6 | 500 | 0.28170 | -0.849699 | 0.861043 | 908.69 |
| 908 cm⁻¹ (A) | 4×4×4 | 650 | 0.28170 | -0.849831 | 0.860729 | 908.64 |

So the mode at 94 cm⁻¹ (A) moves by 0.01 for the finer mesh, 0.08 for the higher cutoff, 9.21 for freezing the mode in place of single atoms and 0.42 for the noise in the force constants, which add in quadrature to ±9.3 cm⁻¹.

So the mode at 908 cm⁻¹ (A) moves by 0.00 for the finer mesh, 0.05 for the higher cutoff, 0.63 for freezing the mode in place of single atoms and 0.06 for the noise in the force constants, which add in quadrature to ±0.7 cm⁻¹.

The error bars are numerical, and rounded up. They leave out the functional's own error, which is usually the larger, and all effects of temperature.

#### Against the learned potential

The search kept no frequencies for this cell, so they can't be compared.

```
Our DFT code, r²SCAN+rVV10+U with spin, the search for a lower electronic state: 60 atoms (P1 at rest), 2×2×2 k-points, 500 eV, 41 s on one NVIDIA GB200 GPU
Our DFT code, r²SCAN+rVV10+U with spin, a relaxation of the cell and the atoms: 60 atoms (P1 at rest), 4×4×3 k-points, 500 eV, 119 s on one NVIDIA GB200 GPU
Our DFT code, r²SCAN+rVV10+U with spin, the forces and stress at rest: 60 atoms (P1 at rest), 4×4×3 k-points, 500 eV, 17 s on one NVIDIA GB200 GPU
Our DFT code, r²SCAN+rVV10+U with spin, the forces of a displaced cell: 60 atoms (P1 at rest), 4×4×3 k-points, 500 eV, 15 s (median of 360 runs) on one NVIDIA GB200 GPU
Our DFT code, r²SCAN+rVV10+U with spin, the forces of a frozen mode: 60 atoms (P1 at rest), 4×4×3 k-points, 500 eV, 16 s (median of 4 runs) on one NVIDIA GB200 GPU
Our DFT code, r²SCAN+rVV10+U with spin, the forces of a frozen mode: 60 atoms (P1 at rest), 6×6×5 k-points, 500 eV, 45 s (median of 4 runs) on one NVIDIA GB200 GPU
Our DFT code, r²SCAN+rVV10+U with spin, the forces of a frozen mode: 60 atoms (P1 at rest), 4×4×3 k-points, 650 eV, 23 s (median of 4 runs) on one NVIDIA GB200 GPU
Our DFT code, r²SCAN+rVV10+U with spin, the search for a lower electronic state: 45 atoms (P1 at rest), 2×2×2 k-points, 500 eV, 45 s on one NVIDIA H100 GPU
Our DFT code, r²SCAN+rVV10+U with spin, a relaxation of the cell and the atoms: 45 atoms (P1 at rest), 4×4×4 k-points, 500 eV, 154 s on one NVIDIA H100 GPU
Our DFT code, r²SCAN+rVV10+U with spin, the forces and stress at rest: 45 atoms (P1 at rest), 4×4×4 k-points, 500 eV, 21 s on one NVIDIA H100 GPU
Our DFT code, r²SCAN+rVV10+U with spin, the forces of a displaced cell: 45 atoms (P1 at rest), 4×4×4 k-points, 500 eV, 19 s (median of 270 runs) on one NVIDIA H100 GPU
Our DFT code, r²SCAN+rVV10+U with spin, the forces of a frozen mode: 45 atoms (P1 at rest), 4×4×4 k-points, 500 eV, 19 s (median of 4 runs) on one NVIDIA H100 GPU
Our DFT code, r²SCAN+rVV10+U with spin, the forces of a frozen mode: 45 atoms (P1 at rest), 6×6×6 k-points, 500 eV, 48 s (median of 4 runs) on one NVIDIA H100 GPU
Our DFT code, r²SCAN+rVV10+U with spin, the forces of a frozen mode: 45 atoms (P1 at rest), 4×4×4 k-points, 650 eV, 28 s (median of 4 runs) on one NVIDIA H100 GPU
```

### Limits

Only Γ was calculated, so these modes say nothing of distortions that enlarge the cell. They are harmonic, at 0 K.

## Permittivity and Born charges: polymorph F1 of K3TaNbRuO9

Polymorph F1 of K3TaNbRuO9 has several orderings, and each that is calculated stands for those nearest to it. At 300 K, ordering S67 (P1) stands for 50% and ordering F1-11 (P1) stands for 50% of the polymorph.

### Ordering S67 (P1)

#### The electrons' response

A steady field polarises the electrons while the nuclei stay where they are. Density-functional perturbation theory gives that response, local fields included, here in HSE06 in our DFT code, starting from a mesh of 3×3×2 k-points. The cell is the one that was relaxed for the vibrations, in r²SCAN+rVV10 with a Hubbard U of 3.45 eV on Ru, and the axes are its Cartesian ones. The gap in this run is 2.06 eV.

It printed the following, with the sites numbered from 0 in the order O1, O2, O3, O4, O5, O6, O7, O8, O9, O10, O11, O12, O13, O14, O15, O16, O17, O18, O19, O20, O21, O22, O23, O24, O25, O26, O27, O28, O29, O30, O31, O32, O33, O34, O35, O36, K1, K2, K3, K4, K5, K6, K7, K8, K9, K10, K11, K12, Nb1, Nb2, Nb3, Nb4, Ru1, Ru2, Ru3, Ru4, Ta1, Ta2, Ta3, Ta4.

```
  ε∞ (high-frequency dielectric tensor):
        6.461612     0.096242    -0.071548
        0.096241     6.492142     0.080535
       -0.071561     0.080552     6.327869
  Born effective charges Z* (e; rows j = field, columns β = displacement):
    site 0:
        -1.78069   -0.19168   -0.07260
        -0.03056   -5.78458   -1.73265
        -0.03776   -1.68719   -2.62865
    site 1:
        -5.62985   -0.70428    1.79975
        -0.37294   -1.97453    0.19618
         2.07479    0.37165   -2.77618
    site 2:
        -3.02616    0.90304   -2.01789
         0.62452   -2.21957    1.09883
        -1.87212    1.44944   -5.26911
    site 3:
        -1.60000   -0.93480   -0.41399
        -0.18277   -6.72752   -2.25472
        -0.06921   -1.99613   -2.32234
    site 4:
        -5.92907   -0.82709    2.12265
        -0.78064   -1.67986    0.38418
         2.45997    0.44719   -2.71106
    site 5:
        -2.51959    0.83395   -2.00338
         0.88463   -2.25636    1.71816
        -2.27614    1.84343   -5.72020
    site 6:
        -1.40333    0.02053    0.01431
         0.04317   -6.15400   -2.14247
        -0.00890   -2.43416   -2.73664
    site 7:
        -6.73645   -0.97287    2.38615
        -0.32605   -1.54825    0.10994
         2.54503    0.43688   -2.52506
    site 8:
        -3.16173    1.25084   -2.65714
         1.28155   -2.64880    2.22429
        -1.59774    1.31119   -4.31141
    site 9:
        -1.55278    0.62695    0.32466
         0.08664   -6.49302   -2.20747
         0.08195   -2.40530   -2.47176
    site 10:
        -7.03051   -1.18066    2.44059
        -1.44546   -1.77928    0.61882
         2.10585    0.40386   -2.29430
    site 11:
        -2.67072    0.70921   -1.70519
         0.72737   -2.38068    1.43774
        -2.11317    1.73309   -5.79893
    site 12:
        -1.58247    0.10463    0.05494
        -0.07347   -5.95816   -2.02926
        -0.02486   -2.44782   -2.59544
    site 13:
        -5.40202   -0.82667    1.81681
        -1.02160   -2.02256    0.51076
         2.00522    0.48222   -2.93561
    site 14:
        -3.22738    1.24063   -2.84979
         0.71814   -2.06935    1.29444
        -1.96298    1.49216   -4.93468
    site 15:
        -1.89536    0.40597    0.19142
         0.05804   -5.70767   -1.80386
         0.06681   -2.07056   -2.73888
    site 16:
        -6.82747   -1.17809    2.49139
        -1.63290   -1.54094    0.68377
         1.88737    0.34304   -1.92908
    site 17:
        -2.42892    0.73473   -1.71019
         0.86037   -2.26623    1.62289
        -2.15053    1.70560   -5.48887
    site 18:
        -1.49428    0.19669    0.07921
         0.07570   -6.33468   -2.27966
         0.04994   -2.70515   -2.77150
    site 19:
        -6.32260   -0.80470    2.01002
        -0.53397   -1.77178    0.24268
         1.67891    0.33128   -2.60389
    site 20:
        -2.57934    0.76252   -1.57182
         1.06314   -2.71535    1.87256
        -1.91080    1.63905   -5.46552
    site 21:
        -1.21917   -0.48837   -0.15971
        -0.04042   -7.04425   -2.52837
         0.04817   -1.96567   -1.94093
    site 22:
        -5.77537   -0.84307    1.78599
        -0.98660   -1.93361    0.43215
         1.77885    0.40304   -2.65874
    site 23:
        -2.44541    0.71153   -1.65349
         0.66584   -2.06937    1.27848
        -2.16508    1.78203   -5.52209
    site 24:
        -1.81405   -0.27496   -0.10816
        -0.09977   -5.55618   -1.85233
        -0.05253   -2.09775   -2.93355
    site 25:
        -6.05706   -0.87800    1.84221
        -0.77607   -2.03969    0.37220
         1.38551    0.29457   -2.37120
    site 26:
        -3.17389    1.12928   -2.48699
         1.10809   -2.71103    1.97879
        -1.83791    1.48781   -4.88132
    site 27:
        -1.82704    0.12696    0.02100
        -0.01489   -6.46977   -1.99861
        -0.00969   -1.51298   -2.38345
    site 28:
        -5.81339   -0.93003    2.01214
        -0.73170   -1.73958    0.32532
         2.34117    0.48531   -2.56433
    site 29:
        -2.45817    0.85088   -1.89757
         0.82101   -2.09426    1.48140
        -2.37154    1.92120   -5.99679
    site 30:
        -1.46111   -0.27090   -0.09186
        -0.05324   -7.37088   -2.52026
         0.03254   -2.10212   -2.25766
    site 31:
        -5.87781   -0.87664    2.07883
        -0.85697   -1.58215    0.37683
         2.43097    0.48921   -2.74132
    site 32:
        -2.48171    0.82587   -1.75439
         1.29485   -2.74320    2.36193
        -1.74893    1.53329   -4.75437
    site 33:
        -1.70100    0.39430    0.13991
         0.13570   -6.39213   -2.00117
        -0.00692   -1.73904   -2.63124
    site 34:
        -6.21873   -1.13324    2.10960
        -1.86208   -2.04259    0.82972
         2.01138    0.47188   -2.34731
    site 35:
        -2.55384    0.80084   -1.87602
         0.68489   -2.08614    1.30673
        -2.05577    1.71420   -5.41156
    site 36:
         1.13413    0.06157    0.09540
         0.12310    1.04601    0.11100
         0.10626    0.09339    1.16197
    site 37:
         1.17666   -0.01511    0.02772
        -0.01207    1.19148   -0.03914
        -0.07158    0.04619    1.03291
    site 38:
         1.16103    0.04108   -0.03800
         0.07244    1.05720    0.05071
         0.05106    0.05437    1.28823
    site 39:
         1.17764   -0.06822   -0.03516
        -0.06988    1.17644    0.00997
        -0.00401   -0.01681    1.22321
    site 40:
         1.31721   -0.10288    0.09962
        -0.04876    1.07299   -0.00669
         0.00905    0.01320    0.93610
    site 41:
         1.17864    0.11554    0.01092
         0.11808    1.22592   -0.00730
         0.06020   -0.04821    1.13889
    site 42:
         1.01443    0.10045   -0.09109
         0.03651    1.17235   -0.12199
        -0.06486   -0.12672    1.16079
    site 43:
         1.14064    0.00255    0.07593
        -0.00002    1.12026   -0.04568
         0.04992   -0.02933    0.98480
    site 44:
         1.02322    0.04298   -0.06738
         0.01381    1.15872    0.03361
        -0.05493   -0.05192    1.30050
    site 45:
         1.16406   -0.09814   -0.09925
        -0.09769    1.10264    0.09270
        -0.03503    0.04981    1.28200
    site 46:
         1.13180   -0.09200    0.04067
        -0.14553    1.29448   -0.09951
        -0.00340   -0.01755    0.93139
    site 47:
         0.99761    0.00871   -0.01642
         0.00642    0.99854    0.02000
        -0.03952    0.03114    1.18482
    site 48:
        10.41960   -0.40279    0.10764
        -0.39601   10.01520    0.38711
        -0.32916    0.21822    9.79227
    site 49:
        10.12549    0.57111    0.57413
         0.56187   10.65131   -0.41740
         0.50635   -0.38973    9.37224
    site 50:
        10.56551   -0.15858    0.06376
        -0.14857   10.58667   -0.12173
        -0.32784    0.20561    9.42020
    site 51:
         9.92948   -0.49277    0.08210
        -0.48796    9.66031    0.01488
         0.11955   -0.01663   10.10844
    site 52:
         9.53404    0.76019   -0.17628
         0.96811    7.91418    0.03793
        -0.02647    0.22520    7.70199
    site 53:
         9.28426    0.13226   -0.52267
         0.09087    9.01481    0.33600
        -0.50218    0.33773    7.40777
    site 54:
         7.54111   -0.04014   -0.22121
        -0.03165    7.76288    0.24722
        -0.15845    0.23048    9.04667
    site 55:
         7.59698    0.59340   -0.14863
         0.41359    9.74214    0.27773
        -0.30563    0.07221    7.57804
    site 56:
        10.13847   -0.04326   -0.13873
         0.08832    8.26890    0.23967
        -0.12088   -0.04819   10.15413
    site 57:
         8.64013    0.40601    0.13100
         0.42504    8.55433   -0.17483
         0.50631   -0.49283   10.41070
    site 58:
         9.89423   -0.35820   -0.29402
        -0.34896    9.96544   -0.19977
        -0.22107    0.23878    9.47136
    site 59:
         8.39210   -0.27706   -0.15144
        -0.44258   10.15480   -0.03249
         0.14444    0.01284   10.33555
  Z* charge neutrality: 9.367e-4 e pre-enforcement
```

The principal values of the electronic permittivity ε∞ are 6.243, 6.463 and 6.575, with a mean of 6.427. Their square roots, 2.499, 2.542 and 2.564, are the refractive indices well below the gap and above the vibrations.

The log of the vibrations tells of the spins and the U.

With spin, this code has no perturbation theory for an electric field in r²SCAN, so that is in the hybrid HSE06, without a U, on the same structure and in the same spin order.

#### Born charges

A Born charge Z*(αβ) is the dipole along α that appears for each Å that the atom moves along β, which is also the force along β in a field along α. The charges have to sum to zero over the cell. Our DFT code's raw ones missed that by 0.00094 e, which it took off itself. The printed tensors come to the following in e, for one atom of each site:

| Site | Atoms | Mean | Principal values of the symmetric part |
| --- | --- | --- | --- |
| O1 | 1 | -3.398 | -6.54 -1.88 -1.78 |
| O2 | 1 | -3.460 | -6.69 -1.90 -1.80 |
| O3 | 1 | -3.505 | -6.87 -1.91 -1.74 |
| O4 | 1 | -3.550 | -7.65 -1.54 -1.46 |
| O5 | 1 | -3.440 | -7.27 -1.53 -1.52 |
| O6 | 1 | -3.499 | -7.53 -1.53 -1.44 |
| O7 | 1 | -3.431 | -7.30 -1.59 -1.40 |
| O8 | 1 | -3.603 | -7.95 -1.48 -1.38 |
| O9 | 1 | -3.374 | -7.02 -1.62 -1.49 |
| O10 | 1 | -3.506 | -7.57 -1.54 -1.41 |
| O11 | 1 | -3.701 | -8.25 -1.48 -1.38 |
| O12 | 1 | -3.617 | -7.32 -1.79 -1.74 |
| O13 | 1 | -3.379 | -7.08 -1.58 -1.48 |
| O14 | 1 | -3.453 | -6.68 -1.89 -1.79 |
| O15 | 1 | -3.410 | -7.20 -1.53 -1.50 |
| O16 | 1 | -3.447 | -6.68 -1.88 -1.78 |
| O17 | 1 | -3.432 | -8.01 -1.20 -1.09 |
| O18 | 1 | -3.395 | -7.12 -1.57 -1.50 |
| O19 | 1 | -3.533 | -7.62 -1.49 -1.49 |
| O20 | 1 | -3.566 | -7.18 -1.84 -1.67 |
| O21 | 1 | -3.587 | -7.16 -1.88 -1.72 |
| O22 | 1 | -3.401 | -7.90 -1.22 -1.08 |
| O23 | 1 | -3.456 | -6.79 -1.85 -1.73 |
| O24 | 1 | -3.346 | -7.01 -1.56 -1.47 |
| O25 | 1 | -3.435 | -6.62 -1.88 -1.80 |
| O26 | 1 | -3.489 | -6.83 -1.88 -1.76 |
| O27 | 1 | -3.589 | -7.28 -1.80 -1.68 |
| O28 | 1 | -3.560 | -7.12 -1.83 -1.73 |
| O29 | 1 | -3.372 | -7.07 -1.58 -1.47 |
| O30 | 1 | -3.516 | -7.65 -1.48 -1.42 |
| O31 | 1 | -3.697 | -8.26 -1.47 -1.36 |
| O32 | 1 | -3.400 | -7.22 -1.56 -1.41 |
| O33 | 1 | -3.326 | -6.89 -1.56 -1.53 |
| O34 | 1 | -3.575 | -7.18 -1.87 -1.68 |
| O35 | 1 | -3.536 | -7.59 -1.56 -1.46 |
| O36 | 1 | -3.351 | -6.99 -1.56 -1.50 |
| K1 | 1 | 1.114 | 0.98 1.05 1.32 |
| K2 | 1 | 1.134 | 1.03 1.17 1.20 |
| K3 | 1 | 1.169 | 1.02 1.18 1.30 |
| K4 | 1 | 1.192 | 1.11 1.22 1.25 |
| K5 | 1 | 1.109 | 0.93 1.05 1.35 |
| K6 | 1 | 1.181 | 1.06 1.16 1.32 |
| K7 | 1 | 1.116 | 0.98 1.04 1.33 |
| K8 | 1 | 1.082 | 0.95 1.12 1.17 |
| K9 | 1 | 1.161 | 1.01 1.16 1.31 |
| K10 | 1 | 1.183 | 1.03 1.16 1.36 |
| K11 | 1 | 1.119 | 0.92 1.07 1.37 |
| K12 | 1 | 1.060 | 0.98 1.01 1.19 |
| Nb1 | 1 | 10.076 | 9.55 9.94 10.74 |
| Nb2 | 1 | 10.050 | 8.87 10.27 11.01 |
| Nb3 | 1 | 10.191 | 9.40 10.43 10.74 |
| Nb4 | 1 | 9.899 | 9.28 10.08 10.33 |
| Ru1 | 1 | 8.383 | 7.44 7.80 9.91 |
| Ru2 | 1 | 8.569 | 7.21 9.08 9.42 |
| Ru3 | 1 | 8.117 | 7.52 7.72 9.11 |
| Ru4 | 1 | 8.306 | 7.27 7.79 9.86 |
| Ta1 | 1 | 9.521 | 8.26 10.02 10.28 |
| Ta2 | 1 | 9.202 | 8.09 9.01 10.50 |
| Ta3 | 1 | 9.777 | 9.31 9.69 10.33 |
| Ta4 | 1 | 9.627 | 8.32 10.22 10.34 |

The mean Born charges are -3.48 on O (nominally -2), +1.13 on K (nominally +1), +10.05 on Nb (nominally +5), +8.34 on Ru (nominally +5) and +9.53 on Ta (nominally +5). A Born charge differs from the ion's own charge because electrons shift along the bonds as their lengths change. The nominal charges are only those assumed for the formula, and needn't be the ions' own.

#### The lattice's part

In a slow field the ions move too, along the modes that were calculated for the vibrations at Γ. A mode with the mass-weighted eigenvector e has the dipole p(α) = Σ Z*(αβ) e(β)/√m, summed over the atoms, and adds 4π(e²/4πε₀) p(α) p(β)/(V ω²) to the permittivity, where e²/4πε₀ = 14.400 eV Å.

For the mode that adds most, at 115 cm⁻¹ (A), |p|² is 18.48034 e²/amu, ω² is 0.04891 eV/Å²/amu and V is 738.19 Å³. So it adds 4π × 14.400 × 18.48034/(738.19 × 0.04891) = 92.627 to the trace, or 30.876 to the mean. All the real modes that carry a dipole follow.

| cm⁻¹ | Symmetry | Dipole p (e/√amu) | Δε xx | yy | zz | yz | xz | xy | Mean |
| --- | --- | --- | --- | --- | --- | --- | --- | --- | --- |
| 62.8 | A | 0.6138 -0.4749 1.1279 | 6.371 | 3.813 | 21.507 | -9.056 | 11.705 | -4.929 | 10.564 |
| 77.3 | A | -0.1191 -0.6734 -0.2686 | 0.159 | 5.065 | 0.806 | 2.020 | 0.357 | 0.896 | 2.010 |
| 77.6 | A | 0.3052 -0.1298 -0.4410 | 1.030 | 0.186 | 2.150 | 0.633 | -1.488 | -0.438 | 1.122 |
| 78.8 | A | -0.2144 0.1898 -0.1879 | 0.493 | 0.386 | 0.379 | -0.383 | 0.432 | -0.436 | 0.419 |
| 81.9 | A | -0.1905 0.2222 -0.2699 | 0.360 | 0.491 | 0.724 | -0.596 | 0.511 | -0.421 | 0.525 |
| 115.3 | A | -1.8748 2.8859 2.5763 | 17.617 | 41.743 | 33.267 | 37.265 | -24.209 | -27.118 | 30.876 |
| 118.2 | A | -2.9957 -2.8640 0.4794 | 42.782 | 39.103 | 1.095 | -6.545 | -6.846 | 40.902 | 27.660 |
| 125.3 | A | -0.8415 -0.3505 0.7471 | 3.007 | 0.522 | 2.370 | -1.112 | -2.670 | 1.252 | 1.966 |
| 127.9 | A | -0.2349 -0.6660 -0.8997 | 0.225 | 1.809 | 3.300 | 2.443 | 0.862 | 0.638 | 1.778 |
| 132.4 | A | 1.7874 -1.4249 3.5248 | 12.156 | 7.725 | 47.270 | -19.109 | 23.971 | -9.690 | 22.384 |
| 135.0 | A | -0.6909 0.8898 -0.7463 | 1.747 | 2.897 | 2.038 | -2.430 | 1.887 | -2.249 | 2.227 |
| 141.0 | A | -0.8049 0.3035 0.0059 | 2.173 | 0.309 | 0.000 | 0.006 | -0.016 | -0.819 | 0.827 |
| 147.4 | A | -1.8214 1.2278 0.1371 | 10.173 | 4.622 | 0.058 | 0.516 | -0.765 | -6.857 | 4.951 |
| 151.1 | A | -1.2020 -1.2589 0.1320 | 4.218 | 4.627 | 0.051 | -0.485 | -0.463 | 4.418 | 2.965 |
| 152.5 | A | 0.2683 0.2274 0.1895 | 0.206 | 0.148 | 0.103 | 0.124 | 0.146 | 0.175 | 0.153 |
| 154.6 | A | -0.8939 -0.8096 -0.0063 | 2.228 | 1.827 | 0.000 | 0.014 | 0.016 | 2.018 | 1.352 |
| 156.1 | A | -0.2315 0.3971 0.1787 | 0.147 | 0.431 | 0.087 | 0.194 | -0.113 | -0.251 | 0.222 |
| 157.5 | A | -0.0729 0.2139 -1.2475 | 0.014 | 0.123 | 4.180 | -0.717 | 0.244 | -0.042 | 1.439 |
| 163.2 | A | 0.0978 0.0535 -0.0884 | 0.024 | 0.007 | 0.020 | -0.012 | -0.022 | 0.013 | 0.017 |
| 163.9 | A | -0.3018 -0.0769 0.3408 | 0.226 | 0.015 | 0.288 | -0.065 | -0.255 | 0.058 | 0.176 |
| 164.3 | A | -0.1467 -0.0433 0.2154 | 0.053 | 0.005 | 0.114 | -0.023 | -0.078 | 0.016 | 0.057 |
| 164.8 | A | -0.3951 -0.4010 -0.0264 | 0.383 | 0.395 | 0.002 | 0.026 | 0.026 | 0.389 | 0.260 |
| 166.6 | A | 0.5350 -0.2607 -0.1022 | 0.687 | 0.163 | 0.025 | 0.064 | -0.131 | -0.335 | 0.292 |
| 167.6 | A | -0.1113 -0.3155 -0.1587 | 0.029 | 0.236 | 0.060 | 0.119 | 0.042 | 0.083 | 0.108 |
| 168.2 | A | -0.0446 0.1639 -0.4712 | 0.005 | 0.063 | 0.523 | -0.182 | 0.050 | -0.017 | 0.197 |
| 168.5 | A | -0.3182 -0.4563 0.0611 | 0.238 | 0.489 | 0.009 | -0.066 | -0.046 | 0.341 | 0.245 |
| 169.8 | A | 0.1454 0.3074 -0.0319 | 0.049 | 0.219 | 0.002 | -0.023 | -0.011 | 0.103 | 0.090 |
| 170.5 | A | 0.4506 0.6294 -0.0938 | 0.465 | 0.908 | 0.020 | -0.135 | -0.097 | 0.650 | 0.464 |
| 170.9 | A | -0.4715 -0.0205 -0.5098 | 0.507 | 0.001 | 0.593 | 0.024 | 0.549 | 0.022 | 0.367 |
| 172.0 | A | 0.2428 -0.1434 -1.0416 | 0.133 | 0.046 | 2.446 | 0.337 | -0.570 | -0.078 | 0.875 |
| 173.3 | A | -0.1881 0.0114 -0.5420 | 0.078 | 0.000 | 0.652 | -0.014 | 0.226 | -0.005 | 0.243 |
| 173.9 | A | -0.2314 -0.3900 0.1741 | 0.118 | 0.335 | 0.067 | -0.150 | -0.089 | 0.199 | 0.173 |
| 174.3 | A | 0.4635 0.6372 -0.1692 | 0.472 | 0.891 | 0.063 | -0.237 | -0.172 | 0.648 | 0.475 |
| 175.2 | A | -0.0063 0.2271 -0.1165 | 0.000 | 0.112 | 0.029 | -0.057 | 0.002 | -0.003 | 0.047 |
| 175.7 | A | 0.0427 0.0491 -0.0736 | 0.004 | 0.005 | 0.012 | -0.008 | -0.007 | 0.005 | 0.007 |
| 176.0 | A | -0.5904 0.1385 0.3523 | 0.750 | 0.041 | 0.267 | 0.105 | -0.447 | -0.176 | 0.353 |
| 176.8 | A | 0.1980 0.8712 0.1793 | 0.084 | 1.619 | 0.069 | 0.333 | 0.076 | 0.368 | 0.590 |
| 177.8 | A | -0.2997 0.0499 -0.1658 | 0.189 | 0.005 | 0.058 | -0.017 | 0.105 | -0.032 | 0.084 |
| 179.4 | A | 0.5872 -0.2575 -0.7421 | 0.714 | 0.137 | 1.141 | 0.396 | -0.903 | -0.313 | 0.664 |
| 182.2 | A | 0.9145 -0.7726 0.1962 | 1.679 | 1.199 | 0.077 | -0.304 | 0.360 | -1.419 | 0.985 |
| 187.5 | A | -0.3533 -0.3464 0.1275 | 0.237 | 0.227 | 0.031 | -0.084 | -0.085 | 0.232 | 0.165 |
| 189.6 | A | -0.2311 -0.0758 0.0167 | 0.099 | 0.011 | 0.001 | -0.002 | -0.007 | 0.032 | 0.037 |
| 195.5 | A | 0.2147 0.3639 -0.0297 | 0.080 | 0.231 | 0.002 | -0.019 | -0.011 | 0.136 | 0.104 |
| 197.1 | A | 0.1446 0.0832 0.0003 | 0.036 | 0.012 | 0.000 | 0.000 | 0.000 | 0.021 | 0.016 |
| 199.2 | A | 0.4401 0.2218 -0.2865 | 0.326 | 0.083 | 0.138 | -0.107 | -0.212 | 0.164 | 0.182 |
| 199.6 | A | 0.4592 -0.0817 0.2354 | 0.353 | 0.011 | 0.093 | -0.032 | 0.181 | -0.063 | 0.152 |
| 201.3 | A | -0.4779 -0.4715 0.1174 | 0.376 | 0.366 | 0.023 | -0.091 | -0.092 | 0.371 | 0.255 |
| 202.0 | A | 0.2600 0.4020 0.0099 | 0.110 | 0.264 | 0.000 | 0.007 | 0.004 | 0.171 | 0.125 |
| 203.2 | A | 0.1769 -0.0205 0.6351 | 0.051 | 0.001 | 0.651 | -0.021 | 0.181 | -0.006 | 0.234 |
| 204.6 | A | 0.4965 1.2369 0.5645 | 0.393 | 2.437 | 0.508 | 1.112 | 0.447 | 0.978 | 1.113 |
| 205.3 | A | 0.4822 -0.2982 0.3132 | 0.368 | 0.141 | 0.155 | -0.148 | 0.239 | -0.227 | 0.221 |
| 205.5 | A | 0.5557 0.4713 -1.1637 | 0.487 | 0.351 | 2.137 | -0.866 | -1.021 | 0.413 | 0.992 |
| 206.1 | A | -1.4944 1.4963 -0.6990 | 3.506 | 3.515 | 0.767 | -1.642 | 1.640 | -3.510 | 2.596 |
| 206.8 | A | -0.6824 -0.4904 0.3261 | 0.725 | 0.375 | 0.166 | -0.249 | -0.347 | 0.521 | 0.422 |
| 207.6 | A | 0.5037 -0.3411 -1.3355 | 0.392 | 0.180 | 2.759 | 0.705 | -1.041 | -0.266 | 1.110 |
| 208.2 | A | -0.9181 -0.5398 0.2330 | 1.296 | 0.448 | 0.083 | -0.193 | -0.329 | 0.762 | 0.609 |
| 209.2 | A | -0.6250 -0.6467 -0.4857 | 0.595 | 0.637 | 0.359 | 0.478 | 0.462 | 0.615 | 0.530 |
| 210.6 | A | -0.7225 -0.1812 -0.4070 | 0.784 | 0.049 | 0.249 | 0.111 | 0.442 | 0.197 | 0.361 |
| 211.6 | A | 0.6461 -0.1328 -0.3553 | 0.621 | 0.026 | 0.188 | 0.070 | -0.342 | -0.128 | 0.279 |
| 212.0 | A | -0.0464 -0.3965 -0.7237 | 0.003 | 0.233 | 0.777 | 0.426 | 0.050 | 0.027 | 0.338 |
| 214.3 | A | -0.0361 -0.0388 0.6988 | 0.002 | 0.002 | 0.708 | -0.039 | -0.037 | 0.002 | 0.238 |
| 215.3 | A | -0.3523 -0.1635 0.0824 | 0.179 | 0.038 | 0.010 | -0.019 | -0.042 | 0.083 | 0.076 |
| 216.3 | A | -0.0166 0.1781 -0.0056 | 0.000 | 0.045 | 0.000 | -0.001 | 0.000 | -0.004 | 0.015 |
| 220.5 | A | 0.3893 -0.1542 -0.5156 | 0.208 | 0.033 | 0.365 | 0.109 | -0.275 | -0.082 | 0.202 |
| 224.9 | A | -0.0679 -0.3719 0.0859 | 0.006 | 0.182 | 0.010 | -0.042 | -0.008 | 0.033 | 0.066 |
| 225.5 | A | 0.3802 -0.2971 -0.1251 | 0.189 | 0.116 | 0.021 | 0.049 | -0.062 | -0.148 | 0.109 |
| 226.8 | A | 0.1369 -0.0251 -0.2124 | 0.024 | 0.001 | 0.058 | 0.007 | -0.038 | -0.004 | 0.028 |
| 229.4 | A | 0.0661 0.0441 0.1232 | 0.006 | 0.002 | 0.019 | 0.007 | 0.010 | 0.004 | 0.009 |
| 231.5 | A | -0.1429 -0.1958 0.1202 | 0.025 | 0.048 | 0.018 | -0.029 | -0.021 | 0.035 | 0.030 |
| 231.6 | A | -0.0117 -0.1638 -0.2653 | 0.000 | 0.033 | 0.087 | 0.054 | 0.004 | 0.002 | 0.040 |
| 233.6 | A | 0.4396 -0.0735 0.1445 | 0.236 | 0.007 | 0.026 | -0.013 | 0.078 | -0.039 | 0.089 |
| 236.9 | A | 0.0363 0.0663 0.0575 | 0.002 | 0.005 | 0.004 | 0.005 | 0.002 | 0.003 | 0.004 |
| 239.2 | A | 0.5131 -0.1597 -0.3690 | 0.307 | 0.030 | 0.159 | 0.069 | -0.221 | -0.095 | 0.165 |
| 240.4 | A | -0.2945 0.1669 0.4134 | 0.100 | 0.032 | 0.197 | 0.080 | -0.140 | -0.057 | 0.110 |
| 242.2 | A | 0.1133 0.2760 0.0458 | 0.015 | 0.087 | 0.002 | 0.014 | 0.006 | 0.036 | 0.035 |
| 246.4 | A | 0.4144 0.2599 0.0026 | 0.189 | 0.074 | 0.000 | 0.001 | 0.001 | 0.118 | 0.088 |
| 248.4 | A | -0.1434 -0.7263 -0.1977 | 0.022 | 0.570 | 0.042 | 0.155 | 0.031 | 0.112 | 0.211 |
| 252.2 | A | -0.2092 0.2421 0.2988 | 0.046 | 0.061 | 0.094 | 0.076 | -0.066 | -0.053 | 0.067 |
| 252.6 | A | 0.2935 -0.3986 -0.3420 | 0.090 | 0.166 | 0.122 | 0.142 | -0.105 | -0.122 | 0.126 |
| 253.8 | A | 0.4834 0.1699 -0.1084 | 0.242 | 0.030 | 0.012 | -0.019 | -0.054 | 0.085 | 0.095 |
| 260.0 | A | 0.1743 0.1737 -0.0181 | 0.030 | 0.030 | 0.000 | -0.003 | -0.003 | 0.030 | 0.020 |
| 262.0 | A | -0.6046 -0.5834 0.1370 | 0.355 | 0.330 | 0.018 | -0.078 | -0.080 | 0.342 | 0.234 |
| 267.8 | A | -0.2118 0.2095 0.0875 | 0.042 | 0.041 | 0.007 | 0.017 | -0.017 | -0.041 | 0.030 |
| 271.8 | A | 0.1993 0.1809 0.0383 | 0.036 | 0.030 | 0.001 | 0.006 | 0.007 | 0.033 | 0.022 |
| 273.1 | A | 0.0321 -0.4503 -0.3335 | 0.001 | 0.181 | 0.099 | 0.134 | -0.010 | -0.013 | 0.094 |
| 277.8 | A | -0.1588 -0.1376 -0.1027 | 0.022 | 0.016 | 0.009 | 0.012 | 0.014 | 0.019 | 0.016 |
| 282.3 | A | 0.2799 0.1551 -0.2392 | 0.066 | 0.020 | 0.048 | -0.031 | -0.056 | 0.036 | 0.045 |
| 284.5 | A | 0.3813 -0.1217 0.1561 | 0.120 | 0.012 | 0.020 | -0.016 | 0.049 | -0.038 | 0.051 |
| 288.0 | A | -0.2203 0.4790 -0.2446 | 0.039 | 0.184 | 0.048 | -0.094 | 0.043 | -0.085 | 0.090 |
| 293.9 | A | 0.4156 0.2184 0.2859 | 0.133 | 0.037 | 0.063 | 0.048 | 0.092 | 0.070 | 0.078 |
| 294.2 | A | -0.1573 -0.1721 -0.2489 | 0.019 | 0.023 | 0.048 | 0.033 | 0.030 | 0.021 | 0.030 |
| 297.9 | A | 0.1075 0.1824 -0.0356 | 0.009 | 0.025 | 0.001 | -0.005 | -0.003 | 0.015 | 0.012 |
| 302.6 | A | 0.0056 0.5386 0.3181 | 0.000 | 0.211 | 0.074 | 0.125 | 0.001 | 0.002 | 0.095 |
| 308.1 | A | -0.5032 -0.2869 -0.1877 | 0.178 | 0.058 | 0.025 | 0.038 | 0.066 | 0.101 | 0.087 |
| 309.1 | A | -0.3264 0.3262 -0.0057 | 0.074 | 0.074 | 0.000 | -0.001 | 0.001 | -0.074 | 0.050 |
| 310.0 | A | -0.0734 -0.2317 -0.3687 | 0.004 | 0.037 | 0.094 | 0.059 | 0.019 | 0.012 | 0.045 |
| 312.0 | A | -0.1918 0.0159 0.2688 | 0.025 | 0.000 | 0.049 | 0.003 | -0.035 | -0.002 | 0.025 |
| 314.7 | A | 0.0716 -0.5454 0.0017 | 0.003 | 0.200 | 0.000 | -0.001 | 0.000 | -0.026 | 0.068 |
| 317.5 | A | -0.7461 -0.6648 0.1092 | 0.368 | 0.292 | 0.008 | -0.048 | -0.054 | 0.328 | 0.223 |
| 320.6 | A | -0.5893 0.6994 -0.0321 | 0.225 | 0.317 | 0.001 | -0.015 | 0.012 | -0.267 | 0.181 |
| 322.2 | A | 0.2813 0.4326 -0.0103 | 0.051 | 0.120 | 0.000 | -0.003 | -0.002 | 0.078 | 0.057 |
| 324.3 | A | 0.5253 -0.2417 -0.1139 | 0.175 | 0.037 | 0.008 | 0.017 | -0.038 | -0.080 | 0.073 |
| 326.3 | A | 0.3811 0.3174 -0.0237 | 0.091 | 0.063 | 0.000 | -0.005 | -0.006 | 0.076 | 0.051 |
| 330.8 | A | 0.5671 -0.4310 0.1326 | 0.196 | 0.113 | 0.011 | -0.035 | 0.046 | -0.149 | 0.107 |
| 332.4 | A | 0.2359 0.3676 -0.1459 | 0.034 | 0.082 | 0.013 | -0.032 | -0.021 | 0.052 | 0.043 |
| 332.6 | A | 0.0716 0.0059 0.0043 | 0.003 | 0.000 | 0.000 | 0.000 | 0.000 | 0.000 | 0.001 |
| 334.4 | A | -0.0631 0.0210 0.1054 | 0.002 | 0.000 | 0.007 | 0.001 | -0.004 | -0.001 | 0.003 |
| 334.6 | A | 0.2150 -0.1453 -0.2008 | 0.028 | 0.013 | 0.024 | 0.017 | -0.026 | -0.019 | 0.021 |
| 335.0 | A | 0.1555 -0.0042 -0.0769 | 0.014 | 0.000 | 0.004 | 0.000 | -0.007 | 0.000 | 0.006 |
| 335.5 | A | 0.2985 -0.1861 -0.2107 | 0.053 | 0.021 | 0.026 | 0.023 | -0.037 | -0.033 | 0.033 |
| 336.4 | A | -0.2206 -0.5404 0.4905 | 0.029 | 0.172 | 0.142 | -0.156 | -0.064 | 0.070 | 0.114 |
| 338.1 | A | -0.3338 -0.0871 -1.0172 | 0.065 | 0.004 | 0.603 | 0.052 | 0.198 | 0.017 | 0.224 |
| 348.9 | A | -0.2291 0.1980 0.1517 | 0.029 | 0.021 | 0.013 | 0.016 | -0.019 | -0.025 | 0.021 |
| 361.6 | A | -0.4220 0.3403 0.1595 | 0.091 | 0.059 | 0.013 | 0.028 | -0.034 | -0.073 | 0.054 |
| 368.9 | A | 0.0469 0.0613 0.0031 | 0.001 | 0.002 | 0.000 | 0.000 | 0.000 | 0.001 | 0.001 |
| 377.7 | A | -0.1018 -0.1530 0.0189 | 0.005 | 0.011 | 0.000 | -0.001 | -0.001 | 0.007 | 0.005 |
| 380.2 | A | -0.0438 -0.0404 -0.0550 | 0.001 | 0.001 | 0.001 | 0.001 | 0.001 | 0.001 | 0.001 |
| 381.5 | A | 0.1118 -0.0911 -0.1191 | 0.006 | 0.004 | 0.007 | 0.005 | -0.006 | -0.005 | 0.005 |
| 388.1 | A | -0.0571 -0.1122 0.0020 | 0.001 | 0.006 | 0.000 | 0.000 | 0.000 | 0.003 | 0.002 |
| 388.9 | A | -0.0114 0.0004 -0.0241 | 0.000 | 0.000 | 0.000 | 0.000 | 0.000 | 0.000 | 0.000 |
| 390.8 | A | 0.0600 0.0046 0.3691 | 0.002 | 0.000 | 0.059 | 0.001 | 0.010 | 0.000 | 0.020 |
| 392.3 | A | -0.1803 -0.0848 0.0445 | 0.014 | 0.003 | 0.001 | -0.002 | -0.003 | 0.007 | 0.006 |
| 393.5 | A | -0.0362 -0.2045 0.0704 | 0.001 | 0.018 | 0.002 | -0.006 | -0.001 | 0.003 | 0.007 |
| 398.6 | A | 0.0334 0.0222 0.0562 | 0.000 | 0.000 | 0.001 | 0.001 | 0.001 | 0.000 | 0.001 |
| 403.5 | A | 0.1210 0.1291 -0.0795 | 0.006 | 0.007 | 0.003 | -0.004 | -0.004 | 0.006 | 0.005 |
| 403.7 | A | 0.0108 0.0612 0.0889 | 0.000 | 0.002 | 0.003 | 0.002 | 0.000 | 0.000 | 0.002 |
| 405.5 | A | -0.0666 0.0427 0.2026 | 0.002 | 0.001 | 0.017 | 0.004 | -0.005 | -0.001 | 0.006 |
| 405.6 | A | 0.0854 0.1242 0.0704 | 0.003 | 0.006 | 0.002 | 0.004 | 0.002 | 0.004 | 0.004 |
| 414.1 | A | -0.0360 0.0350 -0.0917 | 0.001 | 0.000 | 0.003 | -0.001 | 0.001 | 0.000 | 0.001 |
| 416.4 | A | 0.0259 0.0723 -0.0140 | 0.000 | 0.002 | 0.000 | 0.000 | 0.000 | 0.001 | 0.001 |
| 430.0 | A | -0.0351 0.0414 0.0960 | 0.000 | 0.001 | 0.003 | 0.001 | -0.001 | -0.001 | 0.001 |
| 432.1 | A | 0.0899 -0.0808 0.1525 | 0.003 | 0.002 | 0.008 | -0.004 | 0.005 | -0.003 | 0.005 |
| 438.4 | A | 0.1043 -0.0020 0.0024 | 0.004 | 0.000 | 0.000 | 0.000 | 0.000 | 0.000 | 0.001 |
| 438.7 | A | -0.1308 -0.0770 0.0090 | 0.006 | 0.002 | 0.000 | 0.000 | 0.000 | 0.003 | 0.003 |
| 441.6 | A | 0.1040 -0.0635 -0.0083 | 0.004 | 0.001 | 0.000 | 0.000 | 0.000 | -0.002 | 0.002 |
| 444.2 | A | 0.0640 -0.0064 -0.0053 | 0.001 | 0.000 | 0.000 | 0.000 | 0.000 | 0.000 | 0.000 |
| 444.7 | A | -0.0622 0.0236 0.0240 | 0.001 | 0.000 | 0.000 | 0.000 | -0.001 | 0.000 | 0.001 |
| 445.3 | A | 0.0439 -0.0499 -0.0018 | 0.001 | 0.001 | 0.000 | 0.000 | 0.000 | -0.001 | 0.000 |
| 448.5 | A | -0.0101 0.0163 -0.0383 | 0.000 | 0.000 | 0.000 | 0.000 | 0.000 | 0.000 | 0.000 |
| 455.9 | A | 0.0468 -0.1131 -0.0616 | 0.001 | 0.004 | 0.001 | 0.002 | -0.001 | -0.002 | 0.002 |
| 459.5 | A | -0.0699 -0.0533 -0.0040 | 0.002 | 0.001 | 0.000 | 0.000 | 0.000 | 0.001 | 0.001 |
| 464.7 | A | 0.0242 -0.0259 0.2069 | 0.000 | 0.000 | 0.013 | -0.002 | 0.002 | 0.000 | 0.005 |
| 479.9 | A | 0.7529 0.5464 -0.1459 | 0.164 | 0.086 | 0.006 | -0.023 | -0.032 | 0.119 | 0.086 |
| 486.2 | A | -0.3991 0.1941 0.1248 | 0.045 | 0.011 | 0.004 | 0.007 | -0.014 | -0.022 | 0.020 |
| 490.1 | A | -0.1368 0.0648 -0.4496 | 0.005 | 0.001 | 0.056 | -0.008 | 0.017 | -0.002 | 0.021 |
| 503.9 | A | -0.3368 0.8278 -0.4312 | 0.030 | 0.180 | 0.049 | -0.094 | 0.038 | -0.073 | 0.086 |
| 505.1 | A | 0.1252 1.7757 0.7846 | 0.004 | 0.824 | 0.161 | 0.364 | 0.026 | 0.058 | 0.330 |
| 508.2 | A | -1.7315 -1.2717 0.1622 | 0.774 | 0.417 | 0.007 | -0.053 | -0.073 | 0.568 | 0.399 |
| 511.0 | A | -0.8234 0.8721 1.0633 | 0.173 | 0.194 | 0.289 | 0.237 | -0.224 | -0.183 | 0.219 |
| 518.0 | A | 1.9469 -0.9068 -1.0310 | 0.942 | 0.204 | 0.264 | 0.232 | -0.499 | -0.439 | 0.470 |
| 518.9 | A | -0.0055 -0.3772 0.1031 | 0.000 | 0.035 | 0.003 | -0.010 | 0.000 | 0.001 | 0.013 |
| 521.4 | A | -0.1856 -0.8697 -0.4130 | 0.008 | 0.185 | 0.042 | 0.088 | 0.019 | 0.040 | 0.079 |
| 525.1 | A | 0.3243 0.4517 -0.0675 | 0.025 | 0.049 | 0.001 | -0.007 | -0.005 | 0.035 | 0.025 |
| 529.5 | A | -1.2354 1.3460 -3.0748 | 0.363 | 0.431 | 2.247 | -0.984 | 0.903 | -0.395 | 1.014 |
| 533.2 | A | -0.7784 0.3438 0.6388 | 0.142 | 0.028 | 0.096 | 0.052 | -0.117 | -0.063 | 0.088 |
| 539.1 | A | -1.5109 -1.1576 -0.1286 | 0.524 | 0.307 | 0.004 | 0.034 | 0.045 | 0.401 | 0.278 |
| 545.0 | A | 0.4914 0.9213 0.2242 | 0.054 | 0.190 | 0.011 | 0.046 | 0.025 | 0.102 | 0.085 |
| 545.9 | A | -0.1790 0.5612 0.1389 | 0.007 | 0.070 | 0.004 | 0.017 | -0.006 | -0.022 | 0.027 |
| 548.3 | A | 0.7692 -0.6197 -0.2559 | 0.131 | 0.085 | 0.015 | 0.035 | -0.044 | -0.106 | 0.077 |
| 550.1 | A | -0.2778 0.5131 0.5755 | 0.017 | 0.058 | 0.073 | 0.065 | -0.035 | -0.031 | 0.049 |
| 557.9 | A | 0.4156 0.1835 -0.3744 | 0.037 | 0.007 | 0.030 | -0.015 | -0.033 | 0.016 | 0.025 |
| 560.8 | A | -0.2928 -0.6573 -0.2162 | 0.018 | 0.092 | 0.010 | 0.030 | 0.013 | 0.041 | 0.040 |
| 572.5 | A | 0.0122 -0.2794 -0.4123 | 0.000 | 0.016 | 0.035 | 0.023 | -0.001 | -0.001 | 0.017 |
| 579.3 | A | 0.0368 0.2395 -0.4596 | 0.000 | 0.011 | 0.042 | -0.022 | -0.003 | 0.002 | 0.018 |
| 581.4 | A | 0.1926 -0.1833 -0.3858 | 0.007 | 0.007 | 0.029 | 0.014 | -0.015 | -0.007 | 0.014 |
| 589.3 | A | 0.2873 0.2947 -0.1080 | 0.016 | 0.017 | 0.002 | -0.006 | -0.006 | 0.016 | 0.012 |
| 785.0 | A | 0.2134 -0.1513 -0.2798 | 0.005 | 0.002 | 0.008 | 0.005 | -0.006 | -0.003 | 0.005 |
| 792.9 | A | -0.1387 -0.2147 -0.0130 | 0.002 | 0.005 | 0.000 | 0.000 | 0.000 | 0.003 | 0.002 |
| 805.6 | A | -0.0319 0.0353 0.0552 | 0.000 | 0.000 | 0.000 | 0.000 | 0.000 | 0.000 | 0.000 |
| 836.2 | A | -0.0657 0.0826 0.1119 | 0.000 | 0.001 | 0.001 | 0.001 | -0.001 | -0.001 | 0.001 |
| 844.1 | A | -0.1083 -0.0150 0.0825 | 0.001 | 0.000 | 0.001 | 0.000 | -0.001 | 0.000 | 0.001 |
| 849.5 | A | -0.0933 -0.0797 0.0352 | 0.001 | 0.001 | 0.000 | 0.000 | 0.000 | 0.001 | 0.001 |
| 860.5 | A | -0.0097 0.1189 0.0388 | 0.000 | 0.001 | 0.000 | 0.000 | 0.000 | 0.000 | 0.000 |
| 868.5 | A | 0.0177 0.0072 0.0970 | 0.000 | 0.000 | 0.001 | 0.000 | 0.000 | 0.000 | 0.000 |
| 888.6 | A | 0.0384 0.1122 0.0117 | 0.000 | 0.001 | 0.000 | 0.000 | 0.000 | 0.000 | 0.000 |
| 900.1 | A | -0.1057 0.0079 -0.0171 | 0.001 | 0.000 | 0.000 | 0.000 | 0.000 | 0.000 | 0.000 |
| 910.0 | A | 0.0526 -0.0487 0.0478 | 0.000 | 0.000 | 0.000 | 0.000 | 0.000 | 0.000 | 0.000 |

With ε∞, the static permittivity is:

```
137.349   -1.538    1.353
 -1.538  146.789    3.171
  1.353    3.171  148.386
```

Its principal values are 136.79, 144.87 and 150.86, with a mean of 144.17, of which the lattice gives 96%. It is the value at fixed cell shape, harmonic and at 0 K.

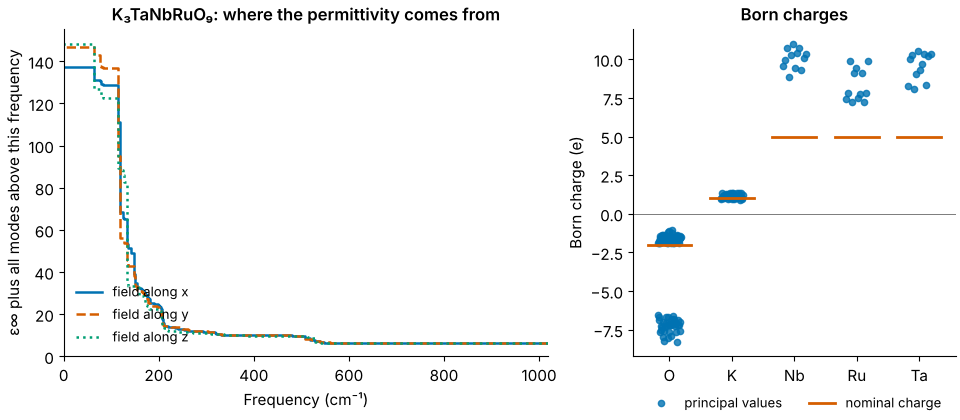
Left: the diagonal entries of the permittivity of ordering S67 (P1), as ε∞ plus what each real polar mode adds, summed from the highest mode down, so that they reach the static values at zero frequency. Right: the three principal values of the Born charge of each site, by element.

#### Longitudinal modes

A long longitudinal wave of polarisation carries its own field, which stiffens it. For a wave along the unit vector q, the dynamical matrix gains 4π(e²/4πε₀) (q·p)(q·p)′/(V q·ε∞·q) between any two polar modes. The table has the polar modes' frequencies in cm⁻¹, in order, without that field and for waves along each axis. A row needn't be one mode throughout, since the field mixes them.

| No field | q along x | q along y | q along z |
| --- | --- | --- | --- |
| 62.8 | 63.9 | 63.4 | 66.5 |
| 77.3 | 77.3 | 77.6 | 77.3 |
| 77.6 | 77.8 | 78.1 | 78.2 |
| 78.8 | 78.9 | 79.0 | 79.0 |
| 81.9 | 82.0 | 82.0 | 82.1 |
| 115.3 | 116.1 | 116.7 | 118.1 |
| 118.2 | 124.6 | 125.2 | 120.5 |
| 125.3 | 127.7 | 127.4 | 125.6 |
| 127.9 | 128.8 | 130.3 | 128.2 |
| 132.4 | 134.7 | 134.5 | 134.9 |
| 135.0 | 139.5 | 140.8 | 141.0 |
| 141.0 | 143.1 | 144.2 | 147.4 |
| 147.4 | 150.1 | 149.6 | 151.1 |
| 151.1 | 152.4 | 152.4 | 152.4 |
| 152.5 | 154.0 | 154.0 | 154.6 |
| 154.6 | 156.1 | 156.0 | 154.8 |
| 156.1 | 157.5 | 157.5 | 156.2 |
| 157.5 | 163.1 | 163.2 | 163.1 |
| 163.2 | 163.6 | 163.9 | 163.6 |
| 163.9 | 164.3 | 164.2 | 164.3 |
| 164.3 | 164.5 | 164.4 | 164.8 |
| 164.8 | 166.0 | 166.3 | 166.5 |
| 166.6 | 167.6 | 167.1 | 167.1 |
| 167.6 | 168.2 | 167.9 | 167.7 |
| 168.2 | 168.2 | 168.2 | 168.5 |
| 168.5 | 169.6 | 169.4 | 169.4 |
| 169.8 | 169.9 | 170.0 | 169.8 |
| 170.5 | 170.7 | 170.9 | 170.6 |
| 170.9 | 171.9 | 171.9 | 171.2 |
| 172.0 | 173.1 | 172.9 | 173.1 |
| 173.3 | 173.6 | 173.3 | 173.9 |
| 173.9 | 174.0 | 174.0 | 174.2 |
| 174.3 | 175.2 | 175.1 | 175.2 |
| 175.2 | 175.3 | 175.6 | 175.6 |
| 175.7 | 175.7 | 175.8 | 175.9 |
| 176.0 | 176.7 | 176.1 | 176.7 |
| 176.8 | 177.6 | 177.8 | 177.8 |
| 177.8 | 178.7 | 179.3 | 178.6 |
| 179.4 | 180.9 | 181.2 | 182.1 |
| 182.2 | 187.2 | 187.2 | 187.5 |
| 187.5 | 189.5 | 189.6 | 189.6 |
| 189.6 | 193.6 | 193.6 | 194.5 |
| 195.5 | 195.7 | 196.3 | 195.5 |
| 197.1 | 197.2 | 197.1 | 197.1 |
| 199.2 | 199.3 | 199.3 | 199.3 |
| 199.6 | 200.1 | 199.6 | 199.8 |
| 201.3 | 201.6 | 201.5 | 201.3 |
| 202.0 | 202.2 | 202.2 | 202.0 |
| 203.2 | 203.3 | 203.2 | 203.5 |
| 204.6 | 204.7 | 205.1 | 204.7 |
| 205.3 | 205.4 | 205.4 | 205.4 |
| 205.5 | 205.6 | 205.6 | 205.9 |
| 206.1 | 206.7 | 206.8 | 206.6 |
| 206.8 | 207.4 | 207.5 | 207.0 |
| 207.6 | 207.9 | 208.1 | 208.2 |
| 208.2 | 209.1 | 209.0 | 209.1 |
| 209.2 | 210.3 | 210.6 | 210.5 |
| 210.6 | 211.4 | 211.6 | 211.4 |
| 211.6 | 212.0 | 211.9 | 211.7 |
| 212.0 | 214.3 | 214.3 | 214.0 |
| 214.3 | 215.1 | 215.2 | 215.2 |
| 215.3 | 216.3 | 216.3 | 216.3 |
| 216.3 | 220.3 | 220.4 | 220.1 |
| 220.5 | 224.9 | 224.6 | 224.9 |
| 224.9 | 225.3 | 225.4 | 225.5 |
| 225.5 | 226.8 | 226.8 | 226.7 |
| 226.8 | 229.3 | 229.4 | 229.3 |
| 229.4 | 231.5 | 231.4 | 231.4 |
| 231.5 | 231.6 | 231.6 | 231.6 |
| 231.6 | 233.1 | 233.5 | 233.5 |
| 233.6 | 236.9 | 236.9 | 236.9 |
| 236.9 | 238.5 | 239.1 | 238.8 |
| 239.2 | 240.3 | 240.3 | 240.1 |
| 240.4 | 242.2 | 242.0 | 242.2 |
| 242.2 | 245.9 | 245.9 | 246.4 |
| 246.4 | 248.4 | 247.1 | 248.3 |
| 248.4 | 251.9 | 251.9 | 251.8 |
| 252.2 | 252.4 | 252.4 | 252.4 |
| 252.6 | 253.4 | 253.8 | 253.8 |
| 253.8 | 259.9 | 259.9 | 260.0 |
| 260.0 | 261.1 | 261.1 | 262.0 |
| 262.0 | 267.6 | 267.6 | 267.7 |
| 267.8 | 271.6 | 271.6 | 271.8 |
| 271.8 | 273.1 | 272.5 | 272.7 |
| 273.1 | 277.7 | 277.7 | 277.7 |
| 277.8 | 281.9 | 282.2 | 282.0 |
| 282.3 | 283.9 | 284.4 | 284.4 |
| 284.5 | 287.8 | 287.0 | 287.8 |
| 288.0 | 293.0 | 293.6 | 293.3 |
| 293.9 | 294.2 | 294.2 | 294.1 |
| 294.2 | 297.8 | 297.6 | 297.9 |
| 297.9 | 302.6 | 300.7 | 302.0 |
| 302.6 | 305.6 | 307.1 | 307.8 |
| 308.1 | 308.8 | 308.6 | 309.1 |
| 309.1 | 310.0 | 309.8 | 309.3 |
| 310.0 | 311.7 | 312.0 | 311.7 |
| 312.0 | 314.1 | 312.4 | 314.7 |
| 314.7 | 314.8 | 316.1 | 317.5 |
| 317.5 | 319.6 | 319.4 | 320.6 |
| 320.6 | 322.0 | 321.9 | 322.2 |
| 322.2 | 323.5 | 324.1 | 324.1 |
| 324.3 | 326.0 | 326.1 | 326.3 |
| 326.3 | 329.7 | 330.0 | 329.2 |
| 330.8 | 332.3 | 332.0 | 331.1 |
| 332.4 | 332.6 | 332.6 | 332.6 |
| 332.6 | 334.3 | 334.4 | 332.6 |
| 334.4 | 334.5 | 334.5 | 334.4 |
| 334.6 | 335.0 | 335.0 | 334.7 |
| 335.0 | 335.3 | 335.2 | 335.1 |
| 335.5 | 336.3 | 335.8 | 335.6 |
| 336.4 | 337.8 | 338.1 | 336.8 |
| 338.1 | 348.7 | 348.8 | 348.8 |
| 348.9 | 360.6 | 361.0 | 361.4 |
| 361.6 | 368.9 | 368.8 | 368.9 |
| 368.9 | 377.6 | 377.5 | 377.7 |
| 377.7 | 380.2 | 380.2 | 380.2 |
| 380.2 | 381.5 | 381.5 | 381.4 |
| 381.5 | 388.1 | 388.0 | 388.1 |
| 388.1 | 388.9 | 388.9 | 388.9 |
| 388.9 | 390.7 | 390.8 | 389.2 |
| 390.8 | 392.0 | 392.2 | 392.3 |
| 392.3 | 393.5 | 393.1 | 393.5 |
| 393.5 | 398.6 | 398.6 | 398.5 |
| 398.6 | 403.3 | 403.3 | 403.3 |
| 403.5 | 403.7 | 403.7 | 403.6 |
| 403.7 | 405.4 | 405.4 | 404.9 |
| 405.5 | 405.6 | 405.5 | 405.6 |
| 405.6 | 414.1 | 414.1 | 413.9 |
| 414.1 | 416.4 | 416.3 | 416.4 |
| 416.4 | 428.7 | 429.1 | 427.1 |
| 430.0 | 430.2 | 430.4 | 430.5 |
| 432.1 | 432.8 | 432.9 | 434.2 |
| 438.4 | 438.5 | 438.4 | 438.4 |
| 438.7 | 439.5 | 438.9 | 438.7 |
| 441.6 | 442.0 | 441.7 | 441.6 |
| 444.2 | 444.3 | 444.2 | 444.2 |
| 444.7 | 444.8 | 444.7 | 444.7 |
| 445.3 | 445.4 | 445.4 | 445.3 |
| 448.5 | 448.5 | 448.5 | 448.6 |
| 455.9 | 455.9 | 456.0 | 455.9 |
| 459.5 | 459.5 | 459.5 | 459.5 |
| 464.7 | 464.7 | 464.7 | 465.0 |
| 479.9 | 482.0 | 481.0 | 480.0 |
| 486.2 | 486.9 | 486.4 | 486.3 |
| 490.1 | 490.2 | 490.1 | 490.7 |
| 503.9 | 504.0 | 504.1 | 504.0 |
| 505.1 | 505.1 | 507.0 | 506.1 |
| 508.2 | 510.2 | 510.3 | 508.2 |
| 511.0 | 513.2 | 515.7 | 512.8 |
| 518.0 | 518.9 | 518.8 | 518.9 |
| 518.9 | 521.3 | 520.2 | 519.4 |
| 521.4 | 524.7 | 524.4 | 521.6 |
| 525.1 | 526.5 | 526.4 | 525.1 |
| 529.5 | 532.3 | 533.0 | 533.0 |
| 533.2 | 536.1 | 536.4 | 539.0 |
| 539.1 | 544.7 | 543.4 | 545.0 |
| 545.0 | 545.9 | 545.7 | 545.9 |
| 545.9 | 547.5 | 547.9 | 548.2 |
| 548.3 | 550.0 | 549.8 | 549.6 |
| 550.1 | 557.6 | 557.8 | 557.6 |
| 557.9 | 560.6 | 559.9 | 560.7 |
| 560.8 | 572.5 | 572.3 | 572.0 |
| 572.5 | 579.2 | 579.1 | 578.6 |
| 579.3 | 581.3 | 581.3 | 581.1 |
| 581.4 | 589.0 | 589.0 | 589.2 |
| 589.3 | 782.5 | 783.4 | 781.2 |
| 785.0 | 792.0 | 790.6 | 792.9 |
| 792.9 | 805.5 | 805.5 | 805.3 |
| 805.6 | 822.3 | 822.6 | 822.6 |
| 836.2 | 836.7 | 837.0 | 837.7 |
| 844.1 | 845.1 | 844.1 | 844.9 |
| 849.5 | 850.3 | 849.9 | 849.6 |
| 860.5 | 860.6 | 861.3 | 860.6 |
| 868.5 | 868.5 | 868.5 | 868.9 |
| 888.6 | 888.6 | 889.0 | 888.6 |
| 900.1 | 900.4 | 900.1 | 900.1 |
| 910.0 | 910.0 | 910.0 | 910.0 |

The Lyddane–Sachs–Teller relation checks the bookkeeping: the product of the squared frequencies with the field, over that without it, has to equal ε(0)/ε∞ along q. Along x the product is 21.256, and 137.349/6.462 = 21.256. Along y the product is 22.610, and 146.789/6.492 = 22.610. Along z the product is 23.450, and 148.386/6.328 = 23.450.

Over all directions the highest polar vibration reaches 910 cm⁻¹, against 910 without the field.

#### Error bars

The response was calculated again on the same structure on a mesh of 2×2×2, to see how much rests on the k-points. That run printed:

```
  ε∞ (high-frequency dielectric tensor):
        6.351981     0.102509    -0.066601
        0.102508     6.381976     0.059556
       -0.066614     0.059573     6.304923
  Born effective charges Z* (e; rows j = field, columns β = displacement):
    site 0:
        -1.78244   -0.19154   -0.07600
        -0.02898   -5.78352   -1.72915
        -0.03916   -1.68723   -2.63389
    site 1:
        -5.63012   -0.70285    1.79614
        -0.37519   -1.97657    0.19919
         2.07438    0.37370   -2.78168
    site 2:
        -3.03116    0.90308   -2.02044
         0.62588   -2.22506    1.10371
        -1.87148    1.45005   -5.27713
    site 3:
        -1.60370   -0.92996   -0.41519
        -0.18116   -6.73083   -2.25545
        -0.07232   -2.00017   -2.33414
    site 4:
        -5.93015   -0.82625    2.12099
        -0.78466   -1.68280    0.38936
         2.46031    0.45037   -2.71986
    site 5:
        -2.52388    0.83419   -2.00697
         0.88549   -2.26120    1.72137
        -2.28207    1.84761   -5.74023
    site 6:
        -1.40526    0.02138    0.00990
         0.04224   -6.16053   -2.14352
        -0.01242   -2.43718   -2.74656
    site 7:
        -6.74468   -0.97319    2.38824
        -0.33030   -1.55154    0.11199
         2.54149    0.43657   -2.52664
    site 8:
        -3.16445    1.24913   -2.65415
         1.28045   -2.65233    2.22278
        -1.60311    1.31542   -4.32706
    site 9:
        -1.55528    0.62401    0.32303
         0.08759   -6.50127   -2.21053
         0.08136   -2.40216   -2.47447
    site 10:
        -7.04305   -1.18242    2.44454
        -1.44119   -1.78038    0.61757
         2.10732    0.40521   -2.29781
    site 11:
        -2.67714    0.71088   -1.71113
         0.72963   -2.38670    1.44329
        -2.11417    1.73379   -5.80852
    site 12:
        -1.58608    0.09872    0.04869
        -0.07261   -5.96836   -2.03297
        -0.02833   -2.44962   -2.60614
    site 13:
        -5.39641   -0.82399    1.81170
        -1.02112   -2.02388    0.51372
         2.00186    0.48363   -2.94044
    site 14:
        -3.23096    1.23930   -2.84938
         0.71920   -2.07390    1.29621
        -1.96895    1.49541   -4.95219
    site 15:
        -1.89729    0.40407    0.18798
         0.05937   -5.70838   -1.80072
         0.06475   -2.07026   -2.74419
    site 16:
        -6.84379   -1.18131    2.49541
        -1.63277   -1.54270    0.68219
         1.90860    0.34649   -1.93799
    site 17:
        -2.43436    0.73555   -1.71450
         0.85833   -2.26850    1.61984
        -2.15236    1.70613   -5.50013
    site 18:
        -1.49682    0.19284    0.07342
         0.07638   -6.33741   -2.27949
         0.04646   -2.70710   -2.78130
    site 19:
        -6.32241   -0.80479    2.00806
        -0.53130   -1.77332    0.24481
         1.67636    0.33359   -2.60941
    site 20:
        -2.58490    0.76351   -1.57703
         1.06321   -2.72063    1.87418
        -1.91206    1.63840   -5.47542
    site 21:
        -1.22086   -0.48470   -0.15728
        -0.04074   -7.06136   -2.53280
         0.04889   -1.98655   -1.95013
    site 22:
        -5.77580   -0.84136    1.78237
        -0.98650   -1.93497    0.43507
         1.77985    0.40486   -2.66434
    site 23:
        -2.44929    0.71143   -1.65459
         0.66535   -2.07316    1.27867
        -2.16209    1.77946   -5.52392
    site 24:
        -1.81585   -0.27585   -0.11213
        -0.09825   -5.54987   -1.84710
        -0.05437   -2.09339   -2.93775
    site 25:
        -6.05945   -0.87707    1.84184
        -0.77107   -2.04089    0.37269
         1.38563    0.29751   -2.37904
    site 26:
        -3.17814    1.12848   -2.48811
         1.10734   -2.71590    1.97923
        -1.83872    1.48804   -4.89399
    site 27:
        -1.82973    0.13190    0.01997
        -0.01379   -6.47250   -1.99918
        -0.01275   -1.51351   -2.39190
    site 28:
        -5.82111   -0.92992    2.01386
        -0.73984   -1.74458    0.33214
         2.34081    0.48837   -2.57372
    site 29:
        -2.46236    0.85072   -1.90099
         0.82083   -2.09898    1.48379
        -2.37731    1.92528   -6.01541
    site 30:
        -1.46318   -0.26516   -0.09015
        -0.05275   -7.38251   -2.52458
         0.03159   -2.10329   -2.26135
    site 31:
        -5.88289   -0.87806    2.07841
        -0.85708   -1.58406    0.38104
         2.43324    0.49262   -2.75035
    site 32:
        -2.48503    0.82619   -1.75519
         1.29299   -2.74614    2.36013
        -1.75402    1.53818   -4.77143
    site 33:
        -1.70314    0.39653    0.13712
         0.13523   -6.39157   -1.99985
        -0.01014   -1.73629   -2.63762
    site 34:
        -6.22341   -1.13211    2.10995
        -1.85565   -2.04455    0.82989
         2.01629    0.47591   -2.35930
    site 35:
        -2.55527    0.79942   -1.87356
         0.68700   -2.09203    1.31177
        -2.05670    1.71507   -5.42077
    site 36:
         1.13444    0.06192    0.09545
         0.12253    1.04614    0.11050
         0.10517    0.09270    1.16203
    site 37:
         1.17633   -0.01492    0.02732
        -0.01190    1.19109   -0.03879
        -0.07080    0.04546    1.03400
    site 38:
         1.16084    0.04107   -0.03713
         0.07205    1.05777    0.05048
         0.05126    0.05447    1.28763
    site 39:
         1.17816   -0.06847   -0.03418
        -0.07017    1.17685    0.00910
        -0.00426   -0.01668    1.22311
    site 40:
         1.31638   -0.10249    0.09908
        -0.04906    1.07348   -0.00614
         0.00960    0.01328    0.93723
    site 41:
         1.17845    0.11474    0.01129
         0.11706    1.22529   -0.00763
         0.05986   -0.04798    1.13869
    site 42:
         1.01455    0.09994   -0.09067
         0.03674    1.17263   -0.12175
        -0.06430   -0.12557    1.16102
    site 43:
         1.14075    0.00249    0.07529
         0.00008    1.12045   -0.04514
         0.04919   -0.02865    0.98635
    site 44:
         1.02381    0.04276   -0.06695
         0.01398    1.15847    0.03266
        -0.05493   -0.05216    1.29998
    site 45:
         1.16388   -0.09789   -0.09857
        -0.09732    1.10263    0.09212
        -0.03428    0.04928    1.28107
    site 46:
         1.13204   -0.09198    0.03998
        -0.14473    1.29359   -0.09902
        -0.00327   -0.01826    0.93253
    site 47:
         0.99828    0.00929   -0.01702
         0.00705    0.99958    0.02058
        -0.03972    0.03142    1.18511
    site 48:
        10.43004   -0.40370    0.11404
        -0.39538   10.02492    0.38322
        -0.31832    0.21634    9.81829
    site 49:
        10.13643    0.56435    0.57645
         0.55331   10.66029   -0.41796
         0.51020   -0.39338    9.40881
    site 50:
        10.57724   -0.15954    0.06711
        -0.15019   10.59809   -0.12467
        -0.32079    0.19975    9.44329
    site 51:
         9.93998   -0.48857    0.08933
        -0.48275    9.67352    0.00988
         0.12987   -0.02374   10.13824
    site 52:
         9.56021    0.76266   -0.17667
         0.96423    7.92435    0.04072
        -0.03340    0.22570    7.73347
    site 53:
         9.30659    0.13643   -0.53055
         0.09513    9.03888    0.34282
        -0.51227    0.34656    7.42614
    site 54:
         7.54992   -0.03788   -0.21018
        -0.02939    7.77462    0.23926
        -0.15222    0.22757    9.08484
    site 55:
         7.60646    0.58666   -0.15160
         0.41214    9.76734    0.27961
        -0.30772    0.07961    7.60826
    site 56:
        10.14639   -0.03958   -0.13456
         0.08329    8.27065    0.22503
        -0.11828   -0.05476   10.17400
    site 57:
         8.64278    0.40229    0.14414
         0.42124    8.55476   -0.18653
         0.50721   -0.49545   10.42641
    site 58:
         9.90227   -0.35762   -0.28925
        -0.34978    9.97420   -0.20383
        -0.21620    0.22889    9.49627
    site 59:
         8.39364   -0.28275   -0.13697
        -0.43976   10.16333   -0.03386
         0.15172    0.01063   10.35945
  Z* charge neutrality: 8.852e-4 e pre-enforcement
```

Its mean ε∞ is 6.3463, and its Born charges differ from the first run's by at most 0.039 e. Our DFT code warns that this run's mesh is coarse for a field.

The mean of ε∞ is 6.43 ± 0.09. Worked out again, it changes by 0.081 with the field's response from the other k-mesh.

The mean static permittivity is 144.2 ± 11.0. Worked out again, it changes by 10.99 with every frequency raised by 4.09%, as the tests moved the first frozen mode, with its noise added in quadrature; by 0.36 with the field's response from the other k-mesh. In quadrature those give 10.99.

The error bars are numerical, and rounded up. They leave out the functional's own error, which is usually the larger, and all effects of temperature.

### Ordering F1-11 (P1)

#### The electrons' response

A steady field polarises the electrons while the nuclei stay where they are. Density-functional perturbation theory gives that response, local fields included, here in HSE06 in our DFT code, starting from a mesh of 3×3×3 k-points. The cell is the one that was relaxed for the vibrations, in r²SCAN+rVV10 with a Hubbard U of 3.45 eV on Ru, and the axes are its Cartesian ones. The gap in this run is 2.03 eV.

It printed the following, with the sites numbered from 0 in the order O1, O2, O3, O4, O5, O6, O7, O8, O9, O10, O11, O12, O13, O14, O15, O16, O17, O18, O19, O20, O21, O22, O23, O24, O25, O26, O27, K1, K2, K3, K4, K5, K6, K7, K8, K9, Nb1, Nb2, Nb3, Ru1, Ru2, Ru3, Ta1, Ta2, Ta3.

```
  ε∞ (high-frequency dielectric tensor):
        6.224825    -0.000809     0.144838
       -0.000792     6.581623    -0.003990
        0.144844    -0.004001     6.456453
  Born effective charges Z* (e; rows j = field, columns β = displacement):
    site 0:
        -6.43775   -0.59655    2.38435
        -1.32052   -1.77644    0.60255
         1.55055    0.15194   -2.20123
    site 1:
        -1.48871   -0.03186    0.05459
        -0.02875   -7.93575   -1.42182
         0.01872   -1.44618   -1.63596
    site 2:
        -3.02577    0.49525   -2.00523
         0.55501   -2.07645    0.98596
        -1.80221    0.80443   -5.20875
    site 3:
        -5.81790   -0.45604    2.18791
        -0.84776   -1.51258    0.50717
         3.05144    0.37031   -3.13343
    site 4:
        -1.77200   -0.25389   -0.14279
        -0.06805   -6.43121   -1.08930
        -0.07960   -1.01285   -2.19820
    site 5:
        -3.07893    0.49361   -2.21025
         0.35021   -1.92119    0.69914
        -2.02611    0.86473   -5.62434
    site 6:
        -5.75431   -0.55884    2.08765
        -1.40056   -1.81558    0.69806
         2.15203    0.27713   -2.67589
    site 7:
        -1.13861    0.06737   -0.02148
        -0.03724   -7.78412   -1.42918
        -0.04138   -0.77664   -1.37365
    site 8:
        -2.53329    0.49881   -2.08221
         0.78706   -1.85712    1.57316
        -2.34529    1.11651   -6.20443
    site 9:
        -5.73433   -0.52031    1.90682
        -0.86740   -1.94529    0.37714
         1.92511    0.25280   -2.83197
    site 10:
        -1.50208   -0.38151   -0.18026
        -0.01653   -6.46750   -1.18402
        -0.08843   -1.76079   -2.07994
    site 11:
        -2.63375    0.49689   -2.37483
         0.30697   -1.73628    0.62551
        -2.27656    0.95877   -5.93641
    site 12:
        -5.65775   -0.42777    2.05815
         0.01920   -1.52416    0.01897
         2.75029    0.31083   -2.91660
    site 13:
        -1.47847   -0.45391   -0.16421
        -0.10063   -7.05930   -1.26908
        -0.07645   -1.93745   -1.99362
    site 14:
        -2.60187    0.46298   -2.44773
         0.16785   -1.55536    0.37931
        -2.67308    1.03360   -6.64202
    site 15:
        -6.87499   -0.55420    2.57941
        -0.00049   -1.57148   -0.01183
         1.82828    0.15645   -2.30270
    site 16:
        -1.49979    0.54327    0.14392
         0.08477   -7.34712   -1.30117
         0.04108   -0.88752   -1.65711
    site 17:
        -2.56118    0.60494   -2.70952
         0.79746   -1.54617    1.55020
        -2.52681    1.08226   -6.04301
    site 18:
        -6.29745   -0.41337    2.07143
         0.00455   -1.72624    0.04640
         1.82955    0.17653   -2.75357
    site 19:
        -1.83460    0.12421    0.03816
         0.03449   -6.46879   -0.97328
         0.04028   -0.71895   -2.00632
    site 20:
        -2.65098    0.46376   -2.30982
         0.46983   -1.65694    0.99112
        -2.52429    1.03003   -6.51636
    site 21:
        -6.23114   -0.40583    2.35491
         0.24816   -1.60574   -0.13542
         2.43673    0.23402   -2.60709
    site 22:
        -1.84589   -0.17828    0.07894
        -0.02247   -7.05825   -1.14998
         0.06763   -0.94192   -1.75836
    site 23:
        -3.06848    0.51976   -2.32754
         0.47092   -2.05875    0.89558
        -1.84349    0.78259   -5.28958
    site 24:
        -5.68425   -0.37185    1.87633
        -0.21532   -1.78497    0.09790
         1.93971    0.20337   -2.93219
    site 25:
        -1.80432    0.59074    0.16498
         0.18192   -6.54460   -1.04318
         0.10703   -1.22938   -2.10555
    site 26:
        -2.56917    0.43051   -1.53382
         0.62154   -2.05197    1.11643
        -1.97144    1.02259   -5.91412
    site 27:
         1.07779    0.09751    0.00555
         0.17694    1.14362   -0.04309
         0.02142    0.11250    1.25888
    site 28:
         1.15347    0.10648    0.08190
         0.23271    1.18061   -0.03576
         0.03883    0.03481    1.02385
    site 29:
         0.96150   -0.01983   -0.07481
         0.07063    1.12998   -0.09698
        -0.11582   -0.17657    1.29588
    site 30:
         1.16761    0.01278    0.04904
         0.01964    1.12646   -0.06798
        -0.00530   -0.06156    0.99064
    site 31:
         1.17092    0.06956    0.00589
        -0.00920    1.10172    0.13880
         0.02984    0.13718    1.27832
    site 32:
         1.16404   -0.13292   -0.03290
        -0.28186    1.15461    0.01044
        -0.05643    0.07413    1.04493
    site 33:
         1.20295   -0.07211   -0.03104
        -0.13075    1.15200    0.14224
         0.04566   -0.00656    1.17028
    site 34:
         1.23114   -0.00959    0.02891
        -0.03898    1.13254   -0.00912
         0.08077   -0.06904    1.06927
    site 35:
         1.08104   -0.05101   -0.03631
        -0.03616    1.09218   -0.03559
        -0.04088   -0.04263    1.07772
    site 36:
        11.32231    0.32557   -0.77169
         0.39108   10.77393    0.26869
        -0.00720    0.34203    8.40741
    site 37:
         9.88666   -0.26237   -0.01169
        -0.24191    8.76869   -0.58440
        -0.36866   -0.31208   10.40114
    site 38:
         9.68228   -0.25956   -0.56952
        -0.38038   10.30136    0.19399
        -0.59356   -0.22784    8.87628
    site 39:
         7.74374   -0.03539   -0.04150
         0.02282    9.70259    0.12134
        -0.00408   -0.13897    8.05089
    site 40:
         7.94255    0.11885    0.64611
         0.16369    9.05561    0.00038
         0.68339   -0.01688    8.83574
    site 41:
         8.38798   -0.17665    0.29822
        -0.29479    7.88368   -0.34346
         0.23760   -0.09105    9.04247
    site 42:
         9.10009    0.31589    1.11936
         0.40882    9.35686    0.50992
         1.09961    0.27503   11.12177
    site 43:
        10.05227    0.27375    0.36851
         0.44135    9.86061   -0.18988
         0.30452    0.28120   10.19280
    site 44:
         9.24946   -0.48889   -0.51189
        -0.68787    8.90231   -0.13587
        -0.81305   -0.23094    9.40413
  Z* charge neutrality: 6.662e-4 e pre-enforcement
```

The principal values of the electronic permittivity ε∞ are 6.155, 6.526 and 6.582, with a mean of 6.421. Their square roots, 2.481, 2.555 and 2.566, are the refractive indices well below the gap and above the vibrations.

The log of the vibrations tells of the spins and the U.

With spin, this code has no perturbation theory for an electric field in r²SCAN, so that is in the hybrid HSE06, without a U, on the same structure and in the same spin order.

#### Born charges

A Born charge Z*(αβ) is the dipole along α that appears for each Å that the atom moves along β, which is also the force along β in a field along α. The charges have to sum to zero over the cell. Our DFT code's raw ones missed that by 0.00067 e, which it took off itself. The printed tensors come to the following in e, for one atom of each site:

| Site | Atoms | Mean | Principal values of the symmetric part |
| --- | --- | --- | --- |
| O1 | 1 | -3.472 | -7.40 -1.59 -1.43 |
| O2 | 1 | -3.687 | -8.25 -1.50 -1.31 |
| O3 | 1 | -3.437 | -6.55 -1.92 -1.84 |
| O4 | 1 | -3.488 | -7.52 -1.54 -1.40 |
| O5 | 1 | -3.467 | -6.68 -1.98 -1.74 |
| O6 | 1 | -3.541 | -6.98 -1.88 -1.76 |
| O7 | 1 | -3.415 | -7.06 -1.60 -1.58 |
| O8 | 1 | -3.432 | -7.97 -1.21 -1.12 |
| O9 | 1 | -3.532 | -7.63 -1.50 -1.47 |
| O10 | 1 | -3.504 | -6.81 -1.89 -1.82 |
| O11 | 1 | -3.350 | -6.93 -1.66 -1.46 |
| O12 | 1 | -3.435 | -7.28 -1.59 -1.43 |
| O13 | 1 | -3.366 | -7.07 -1.56 -1.48 |
| O14 | 1 | -3.510 | -7.54 -1.55 -1.45 |
| O15 | 1 | -3.600 | -7.98 -1.47 -1.36 |
| O16 | 1 | -3.583 | -7.78 -1.57 -1.40 |
| O17 | 1 | -3.501 | -7.57 -1.50 -1.43 |
| O18 | 1 | -3.383 | -7.80 -1.19 -1.16 |
| O19 | 1 | -3.592 | -7.17 -1.89 -1.71 |
| O20 | 1 | -3.437 | -6.63 -1.87 -1.82 |
| O21 | 1 | -3.608 | -7.88 -1.50 -1.45 |
| O22 | 1 | -3.481 | -7.42 -1.60 -1.41 |
| O23 | 1 | -3.554 | -7.26 -1.87 -1.53 |
| O24 | 1 | -3.472 | -6.74 -1.86 -1.82 |
| O25 | 1 | -3.467 | -6.68 -1.96 -1.76 |
| O26 | 1 | -3.485 | -6.85 -1.85 -1.75 |
| O27 | 1 | -3.512 | -6.95 -1.86 -1.72 |
| K1 | 1 | 1.160 | 0.97 1.22 1.29 |
| K2 | 1 | 1.119 | 0.96 1.05 1.34 |
| K3 | 1 | 1.129 | 0.94 1.06 1.39 |
| K4 | 1 | 1.095 | 0.96 1.15 1.17 |
| K5 | 1 | 1.184 | 1.02 1.17 1.36 |
| K6 | 1 | 1.121 | 0.95 1.03 1.38 |
| K7 | 1 | 1.175 | 1.04 1.19 1.29 |
| K8 | 1 | 1.144 | 1.04 1.13 1.26 |
| K9 | 1 | 1.084 | 1.00 1.12 1.13 |
| Nb1 | 1 | 10.168 | 8.31 10.68 11.52 |
| Nb2 | 1 | 9.685 | 8.59 9.93 10.54 |
| Nb3 | 1 | 9.620 | 8.56 9.83 10.47 |
| Ru1 | 1 | 8.499 | 7.74 8.05 9.70 |
| Ru2 | 1 | 8.611 | 7.58 9.04 9.21 |
| Ru3 | 1 | 8.438 | 7.78 8.33 9.20 |
| Ta1 | 1 | 9.860 | 8.57 9.29 11.72 |
| Ta2 | 1 | 10.035 | 9.53 10.00 10.57 |
| Ta3 | 1 | 9.185 | 8.19 9.30 10.06 |

The mean Born charges are -3.49 on O (nominally -2), +1.13 on K (nominally +1), +9.82 on Nb (nominally +5), +8.52 on Ru (nominally +5) and +9.69 on Ta (nominally +5). A Born charge differs from the ion's own charge because electrons shift along the bonds as their lengths change. The nominal charges are only those assumed for the formula, and needn't be the ions' own.

#### The lattice's part

In a slow field the ions move too, along the modes that were calculated for the vibrations at Γ. A mode with the mass-weighted eigenvector e has the dipole p(α) = Σ Z*(αβ) e(β)/√m, summed over the atoms, and adds 4π(e²/4πε₀) p(α) p(β)/(V ω²) to the permittivity, where e²/4πε₀ = 14.400 eV Å.

For the mode that adds most, at 94 cm⁻¹ (A), |p|² is 10.70261 e²/amu, ω² is 0.03276 eV/Å²/amu and V is 554.03 Å³. So it adds 4π × 14.400 × 10.70261/(554.03 × 0.03276) = 106.692 to the trace, or 35.564 to the mean. All the real modes that carry a dipole follow.

| cm⁻¹ | Symmetry | Dipole p (e/√amu) | Δε xx | yy | zz | yz | xz | xy | Mean |
| --- | --- | --- | --- | --- | --- | --- | --- | --- | --- |
| 94.4 | A | 0.7529 2.9336 1.2368 | 5.651 | 85.792 | 15.249 | 36.169 | 9.283 | 22.019 | 35.564 |
| 100.0 | A | 1.2997 -1.2214 1.9069 | 15.012 | 13.257 | 32.316 | -20.698 | 22.026 | -14.107 | 20.195 |
| 105.3 | A | -0.2069 -0.5393 1.2356 | 0.343 | 2.331 | 12.236 | -5.341 | -2.049 | 0.894 | 4.970 |
| 110.0 | A | 0.1955 -2.4982 -1.3092 | 0.280 | 45.775 | 12.572 | 23.989 | -1.877 | -3.582 | 19.542 |
| 114.4 | A | 1.0772 -0.9271 1.5161 | 7.871 | 5.831 | 15.592 | -9.535 | 11.078 | -6.774 | 9.764 |
| 118.5 | A | -3.1031 -0.5725 1.7927 | 60.909 | 2.073 | 20.328 | -6.491 | -35.188 | 11.236 | 27.770 |
| 127.9 | A | 0.4898 -0.6017 0.1471 | 1.303 | 1.966 | 0.118 | -0.481 | 0.391 | -1.601 | 1.129 |
| 130.1 | A | -1.7610 0.4426 -1.5272 | 16.271 | 1.028 | 12.237 | -3.546 | 14.111 | -4.089 | 9.845 |
| 136.4 | A | -1.5261 -0.2840 1.5877 | 11.119 | 0.385 | 12.034 | -2.152 | -11.568 | 2.069 | 7.846 |
| 148.4 | A | -0.8234 -0.3038 -0.1224 | 2.734 | 0.372 | 0.060 | 0.150 | 0.406 | 1.009 | 1.055 |
| 150.0 | A | 0.1977 0.3113 -0.6783 | 0.154 | 0.382 | 1.815 | -0.833 | -0.529 | 0.243 | 0.784 |
| 156.7 | A | -0.4275 0.5911 -0.3514 | 0.661 | 1.263 | 0.447 | -0.751 | 0.543 | -0.914 | 0.790 |
| 159.2 | A | 0.7531 -0.4229 -0.2290 | 1.988 | 0.627 | 0.184 | 0.339 | -0.604 | -1.116 | 0.933 |
| 160.9 | A | 0.0549 -0.4340 0.4558 | 0.010 | 0.646 | 0.713 | -0.679 | 0.086 | -0.082 | 0.457 |
| 162.0 | A | 0.3783 0.1219 0.0277 | 0.485 | 0.050 | 0.003 | 0.011 | 0.036 | 0.156 | 0.179 |
| 164.5 | A | 0.2159 -0.2004 0.5513 | 0.153 | 0.132 | 0.998 | -0.363 | 0.391 | -0.142 | 0.428 |
| 165.7 | A | -0.0935 0.4931 -0.6972 | 0.028 | 0.787 | 1.572 | -1.112 | 0.211 | -0.149 | 0.796 |
| 167.0 | A | -0.4249 -0.1996 0.2070 | 0.575 | 0.127 | 0.137 | -0.132 | -0.280 | 0.270 | 0.279 |
| 167.9 | A | -0.1876 -0.2373 -0.0099 | 0.111 | 0.178 | 0.000 | 0.007 | 0.006 | 0.140 | 0.096 |
| 168.4 | A | -0.1521 -0.4816 -0.5808 | 0.072 | 0.726 | 1.056 | 0.876 | 0.277 | 0.229 | 0.618 |
| 169.8 | A | 0.3936 -0.8604 0.2085 | 0.477 | 2.280 | 0.134 | -0.553 | 0.253 | -1.043 | 0.964 |
| 170.9 | A | -0.0681 0.2530 0.0981 | 0.014 | 0.195 | 0.029 | 0.076 | -0.020 | -0.052 | 0.079 |
| 171.9 | A | -0.2058 -0.7171 -0.2161 | 0.127 | 1.545 | 0.140 | 0.466 | 0.134 | 0.444 | 0.604 |
| 174.2 | A | 0.0622 0.1346 -0.3390 | 0.011 | 0.053 | 0.337 | -0.134 | -0.062 | 0.025 | 0.134 |
| 175.0 | A | -0.8013 0.3961 0.2928 | 1.861 | 0.455 | 0.249 | 0.336 | -0.680 | -0.920 | 0.855 |
| 175.2 | A | 0.1139 -0.0577 -0.2090 | 0.038 | 0.010 | 0.126 | 0.035 | -0.069 | -0.019 | 0.058 |
| 177.3 | A | 0.4416 0.0028 0.0770 | 0.551 | 0.000 | 0.017 | 0.001 | 0.096 | 0.004 | 0.189 |
| 177.8 | A | 0.3196 0.1085 0.3998 | 0.287 | 0.033 | 0.449 | 0.122 | 0.359 | 0.097 | 0.256 |
| 180.7 | A | 0.7547 0.0308 0.1575 | 1.549 | 0.003 | 0.067 | 0.013 | 0.323 | 0.063 | 0.540 |
| 181.4 | A | 0.0736 0.5717 -0.0793 | 0.015 | 0.882 | 0.017 | -0.122 | -0.016 | 0.114 | 0.304 |
| 182.5 | A | -0.2548 -0.0658 -0.4956 | 0.173 | 0.012 | 0.655 | 0.087 | 0.337 | 0.045 | 0.280 |
| 184.3 | A | -0.0990 -0.1928 -0.2018 | 0.026 | 0.097 | 0.106 | 0.102 | 0.052 | 0.050 | 0.076 |
| 186.0 | A | -0.3386 -0.6035 -0.1096 | 0.294 | 0.935 | 0.031 | 0.170 | 0.095 | 0.524 | 0.420 |
| 201.8 | A | 0.1513 -1.1787 0.0834 | 0.050 | 3.029 | 0.015 | -0.214 | 0.028 | -0.389 | 1.031 |
| 202.7 | A | 0.3090 -0.9285 0.4041 | 0.206 | 1.863 | 0.353 | -0.811 | 0.270 | -0.620 | 0.807 |
| 203.7 | A | 0.2298 -0.4494 -0.2569 | 0.113 | 0.432 | 0.141 | 0.247 | -0.126 | -0.221 | 0.229 |
| 204.1 | A | 0.6807 0.4454 1.4462 | 0.988 | 0.423 | 4.459 | 1.373 | 2.099 | 0.646 | 1.957 |
| 205.1 | A | 1.4742 0.3874 -1.0669 | 4.591 | 0.317 | 2.405 | -0.873 | -3.322 | 1.206 | 2.437 |
| 205.8 | A | -0.9863 0.3258 -0.4160 | 2.040 | 0.223 | 0.363 | -0.284 | 0.861 | -0.674 | 0.875 |
| 206.6 | A | -0.0539 -0.2578 -0.2441 | 0.006 | 0.138 | 0.124 | 0.131 | 0.027 | 0.029 | 0.089 |
| 207.7 | A | 0.2653 0.0087 0.0318 | 0.145 | 0.000 | 0.002 | 0.001 | 0.017 | 0.005 | 0.049 |
| 209.6 | A | -0.0435 -0.0023 -0.0510 | 0.004 | 0.000 | 0.005 | 0.000 | 0.004 | 0.000 | 0.003 |
| 218.4 | A | 0.0580 -0.2960 -0.0038 | 0.006 | 0.163 | 0.000 | 0.002 | 0.000 | -0.032 | 0.056 |
| 219.8 | A | 0.1955 0.0049 0.1535 | 0.070 | 0.000 | 0.043 | 0.001 | 0.055 | 0.002 | 0.038 |
| 221.3 | A | -0.1127 0.1378 -0.1527 | 0.023 | 0.034 | 0.042 | -0.038 | 0.031 | -0.028 | 0.033 |
| 223.6 | A | -0.0682 -0.5573 -0.0931 | 0.008 | 0.551 | 0.015 | 0.092 | 0.011 | 0.067 | 0.192 |
| 226.8 | A | -0.1440 0.1049 -0.1182 | 0.036 | 0.019 | 0.024 | -0.021 | 0.029 | -0.026 | 0.026 |
| 229.5 | A | 0.0207 -0.0864 -0.4544 | 0.001 | 0.013 | 0.348 | 0.066 | -0.016 | -0.003 | 0.120 |
| 230.7 | A | -0.0325 -0.3289 0.1107 | 0.002 | 0.181 | 0.020 | -0.061 | -0.006 | 0.018 | 0.068 |
| 231.8 | A | -0.0348 0.0861 0.0372 | 0.002 | 0.012 | 0.002 | 0.005 | -0.002 | -0.005 | 0.006 |
| 232.7 | A | 0.0853 -0.1941 0.2489 | 0.012 | 0.062 | 0.102 | -0.079 | 0.035 | -0.027 | 0.058 |
| 233.1 | A | 0.3614 0.1754 0.1284 | 0.214 | 0.050 | 0.027 | 0.037 | 0.076 | 0.104 | 0.097 |
| 235.1 | A | 0.2856 0.0439 -0.2747 | 0.131 | 0.003 | 0.121 | -0.019 | -0.126 | 0.020 | 0.085 |
| 237.8 | A | -0.2094 0.3941 -0.1707 | 0.069 | 0.244 | 0.046 | -0.106 | 0.056 | -0.130 | 0.119 |
| 243.5 | A | 0.1352 -0.4775 -0.0807 | 0.027 | 0.342 | 0.010 | 0.058 | -0.016 | -0.097 | 0.126 |
| 246.9 | A | 0.1085 -0.2003 -0.2639 | 0.017 | 0.058 | 0.101 | 0.077 | -0.042 | -0.032 | 0.059 |
| 248.1 | A | -0.0215 0.1736 -0.3629 | 0.001 | 0.043 | 0.190 | -0.091 | 0.011 | -0.005 | 0.078 |
| 255.8 | A | 0.5326 -0.2895 0.1027 | 0.385 | 0.114 | 0.014 | -0.040 | 0.074 | -0.209 | 0.171 |
| 258.0 | A | -0.0758 0.1231 -0.0684 | 0.008 | 0.020 | 0.006 | -0.011 | 0.007 | -0.012 | 0.011 |
| 260.0 | A | 0.0240 0.2180 0.2121 | 0.001 | 0.062 | 0.059 | 0.061 | 0.007 | 0.007 | 0.041 |
| 261.3 | A | 0.2179 -0.0170 -0.3250 | 0.062 | 0.000 | 0.137 | 0.007 | -0.092 | -0.005 | 0.067 |
| 262.2 | A | -0.2456 -0.2003 -0.1992 | 0.078 | 0.052 | 0.051 | 0.052 | 0.063 | 0.064 | 0.060 |
| 267.3 | A | 0.2604 -0.1367 0.2286 | 0.084 | 0.023 | 0.065 | -0.039 | 0.074 | -0.044 | 0.057 |
| 271.1 | A | 0.0840 0.1104 -0.3091 | 0.009 | 0.015 | 0.115 | -0.041 | -0.031 | 0.011 | 0.046 |
| 277.9 | A | -0.3279 0.0867 0.3198 | 0.124 | 0.009 | 0.118 | 0.032 | -0.121 | -0.033 | 0.083 |
| 279.8 | A | 0.3632 -0.2674 0.2799 | 0.150 | 0.081 | 0.089 | -0.085 | 0.115 | -0.110 | 0.107 |
| 280.9 | A | -0.3849 0.0334 0.4979 | 0.167 | 0.001 | 0.279 | 0.019 | -0.216 | -0.014 | 0.149 |
| 286.8 | A | -0.1512 0.8720 -0.0033 | 0.025 | 0.821 | 0.000 | -0.003 | 0.001 | -0.142 | 0.282 |
| 299.1 | A | -0.4687 -0.3038 -0.9031 | 0.218 | 0.092 | 0.810 | 0.272 | 0.420 | 0.141 | 0.373 |
| 300.9 | A | 0.1637 0.1661 0.4586 | 0.026 | 0.027 | 0.206 | 0.075 | 0.074 | 0.027 | 0.087 |
| 304.1 | A | -0.2804 0.2371 -0.4523 | 0.076 | 0.054 | 0.197 | -0.103 | 0.122 | -0.064 | 0.109 |
| 306.6 | A | 0.0952 0.0859 -0.0710 | 0.009 | 0.007 | 0.005 | -0.006 | -0.006 | 0.008 | 0.007 |
| 308.9 | A | -0.0190 -0.0342 -0.0500 | 0.000 | 0.001 | 0.002 | 0.002 | 0.001 | 0.001 | 0.001 |
| 312.5 | A | -0.1644 -0.5701 -0.0592 | 0.025 | 0.296 | 0.003 | 0.031 | 0.009 | 0.085 | 0.108 |
| 314.1 | A | -0.3453 -0.3215 -0.6413 | 0.107 | 0.093 | 0.370 | 0.186 | 0.199 | 0.100 | 0.190 |
| 325.7 | A | -0.1782 -0.3659 -0.1820 | 0.027 | 0.112 | 0.028 | 0.056 | 0.027 | 0.055 | 0.055 |
| 328.7 | A | 0.0188 0.3462 0.0498 | 0.000 | 0.099 | 0.002 | 0.014 | 0.001 | 0.005 | 0.034 |
| 332.0 | A | 0.0643 0.2866 -0.1824 | 0.003 | 0.066 | 0.027 | -0.042 | -0.009 | 0.015 | 0.032 |
| 333.0 | A | -0.2667 -0.1063 -0.4539 | 0.057 | 0.009 | 0.165 | 0.039 | 0.097 | 0.023 | 0.077 |
| 336.0 | A | 0.0584 0.0994 -0.2628 | 0.003 | 0.008 | 0.054 | -0.021 | -0.012 | 0.005 | 0.022 |
| 337.5 | A | -0.4983 -0.1169 0.0470 | 0.194 | 0.011 | 0.002 | -0.004 | -0.018 | 0.045 | 0.069 |
| 348.8 | A | 0.1925 -0.1703 0.1180 | 0.027 | 0.021 | 0.010 | -0.015 | 0.017 | -0.024 | 0.019 |
| 351.8 | A | -0.4173 -0.0226 0.4813 | 0.125 | 0.000 | 0.166 | -0.008 | -0.144 | 0.007 | 0.097 |
| 356.0 | A | -0.0141 0.5627 -0.0271 | 0.000 | 0.222 | 0.001 | -0.011 | 0.000 | -0.006 | 0.074 |
| 361.6 | A | -0.0339 0.7792 0.0127 | 0.001 | 0.413 | 0.000 | 0.007 | 0.000 | -0.018 | 0.138 |
| 366.8 | A | -0.2063 0.2866 0.0836 | 0.028 | 0.054 | 0.005 | 0.016 | -0.011 | -0.039 | 0.029 |
| 370.4 | A | 0.1048 -0.0889 0.3323 | 0.007 | 0.005 | 0.071 | -0.019 | 0.023 | -0.006 | 0.028 |
| 376.3 | A | -0.0771 0.1674 -0.1508 | 0.004 | 0.018 | 0.014 | -0.016 | 0.007 | -0.008 | 0.012 |
| 377.9 | A | -0.2273 0.0622 -0.0906 | 0.032 | 0.002 | 0.005 | -0.004 | 0.013 | -0.009 | 0.013 |
| 381.0 | A | 0.1437 0.1563 -0.1700 | 0.013 | 0.015 | 0.018 | -0.016 | -0.015 | 0.014 | 0.015 |
| 385.1 | A | -0.0434 -0.0385 0.0965 | 0.001 | 0.001 | 0.006 | -0.002 | -0.003 | 0.001 | 0.003 |
| 386.6 | A | -0.0101 -0.0656 0.0853 | 0.000 | 0.003 | 0.004 | -0.003 | -0.001 | 0.000 | 0.002 |
| 387.7 | A | -0.1152 -0.0764 -0.0737 | 0.008 | 0.003 | 0.003 | 0.003 | 0.005 | 0.005 | 0.005 |
| 401.4 | A | 0.0331 -0.0508 -0.0268 | 0.001 | 0.001 | 0.000 | 0.001 | 0.000 | -0.001 | 0.001 |
| 404.0 | A | 0.0465 -0.1646 0.0708 | 0.001 | 0.015 | 0.003 | -0.006 | 0.002 | -0.004 | 0.006 |
| 411.6 | A | 0.0046 -0.0078 -0.0040 | 0.000 | 0.000 | 0.000 | 0.000 | 0.000 | 0.000 | 0.000 |
| 412.6 | A | -0.0071 -0.0115 0.0041 | 0.000 | 0.000 | 0.000 | 0.000 | 0.000 | 0.000 | 0.000 |
| 429.2 | A | -0.0065 0.0416 -0.0011 | 0.000 | 0.001 | 0.000 | 0.000 | 0.000 | 0.000 | 0.000 |
| 438.6 | A | -0.1077 -0.0937 -0.0402 | 0.005 | 0.004 | 0.001 | 0.002 | 0.002 | 0.005 | 0.003 |
| 443.5 | A | -0.0304 0.1231 -0.0554 | 0.000 | 0.007 | 0.001 | -0.003 | 0.001 | -0.002 | 0.003 |
| 445.7 | A | -0.1911 0.0914 -0.0067 | 0.016 | 0.004 | 0.000 | 0.000 | 0.001 | -0.008 | 0.007 |
| 447.4 | A | 0.0509 0.1501 0.0786 | 0.001 | 0.010 | 0.003 | 0.005 | 0.002 | 0.003 | 0.005 |
| 448.3 | A | -0.1684 0.0657 0.1098 | 0.013 | 0.002 | 0.005 | 0.003 | -0.008 | -0.005 | 0.007 |
| 449.5 | A | -0.0833 0.0175 0.0951 | 0.003 | 0.000 | 0.004 | 0.001 | -0.003 | -0.001 | 0.002 |
| 452.1 | A | 0.1998 0.0304 0.0768 | 0.017 | 0.000 | 0.003 | 0.001 | 0.007 | 0.003 | 0.007 |
| 481.6 | A | 0.3866 -1.2197 0.5618 | 0.057 | 0.570 | 0.121 | -0.262 | 0.083 | -0.181 | 0.249 |
| 486.1 | A | -0.3929 -0.8592 -0.9382 | 0.058 | 0.277 | 0.331 | 0.303 | 0.139 | 0.127 | 0.222 |
| 490.6 | A | -0.6488 -0.2456 0.2315 | 0.155 | 0.022 | 0.020 | -0.021 | -0.055 | 0.059 | 0.066 |
| 500.1 | A | -0.1808 -0.7505 0.4040 | 0.012 | 0.200 | 0.058 | -0.108 | -0.026 | 0.048 | 0.090 |
| 502.5 | A | 0.9404 -0.2261 0.6306 | 0.311 | 0.018 | 0.140 | -0.050 | 0.209 | -0.075 | 0.156 |
| 506.0 | A | 0.0141 -0.0840 -1.0900 | 0.000 | 0.002 | 0.412 | 0.032 | -0.005 | 0.000 | 0.138 |
| 522.5 | A | 2.2415 -0.2190 -1.6845 | 1.634 | 0.016 | 0.923 | 0.120 | -1.228 | -0.160 | 0.858 |
| 524.9 | A | 1.1218 -0.9892 1.6599 | 0.406 | 0.315 | 0.888 | -0.529 | 0.600 | -0.358 | 0.536 |
| 530.2 | A | 0.6628 2.2894 0.6770 | 0.139 | 1.656 | 0.145 | 0.490 | 0.142 | 0.479 | 0.647 |
| 531.7 | A | 0.7285 -0.0677 0.7101 | 0.167 | 0.001 | 0.158 | -0.015 | 0.163 | -0.016 | 0.109 |
| 537.0 | A | -0.4222 -0.4555 -0.0999 | 0.055 | 0.064 | 0.003 | 0.014 | 0.013 | 0.059 | 0.041 |
| 541.0 | A | 0.3967 0.8934 0.4853 | 0.048 | 0.242 | 0.071 | 0.132 | 0.058 | 0.108 | 0.120 |
| 549.5 | A | -0.5131 0.7831 -0.5734 | 0.077 | 0.180 | 0.097 | -0.132 | 0.087 | -0.118 | 0.118 |
| 553.1 | A | 0.1137 0.1478 0.0784 | 0.004 | 0.006 | 0.002 | 0.003 | 0.003 | 0.005 | 0.004 |
| 554.2 | A | 0.2422 -0.2402 0.3697 | 0.017 | 0.017 | 0.040 | -0.026 | 0.026 | -0.017 | 0.024 |
| 557.1 | A | -0.8611 -0.1342 0.5542 | 0.212 | 0.005 | 0.088 | -0.021 | -0.137 | 0.033 | 0.102 |
| 560.5 | A | 0.0711 0.0221 -0.2564 | 0.001 | 0.000 | 0.019 | -0.002 | -0.005 | 0.000 | 0.007 |
| 572.1 | A | 0.0537 -0.0334 -0.1056 | 0.001 | 0.000 | 0.003 | 0.001 | -0.002 | 0.000 | 0.001 |
| 580.0 | A | 0.2180 -0.4243 -0.2760 | 0.013 | 0.048 | 0.020 | 0.031 | -0.016 | -0.024 | 0.027 |
| 783.3 | A | -0.0293 -0.2142 -0.2930 | 0.000 | 0.007 | 0.012 | 0.009 | 0.001 | 0.001 | 0.006 |
| 802.2 | A | -0.1090 0.2324 -0.1902 | 0.002 | 0.007 | 0.005 | -0.006 | 0.003 | -0.003 | 0.005 |
| 831.7 | A | -0.0444 0.0556 -0.0514 | 0.000 | 0.000 | 0.000 | 0.000 | 0.000 | 0.000 | 0.000 |
| 853.2 | A | 0.0218 -0.1322 -0.0018 | 0.000 | 0.002 | 0.000 | 0.000 | 0.000 | 0.000 | 0.001 |
| 862.7 | A | 0.0585 -0.0449 0.0922 | 0.000 | 0.000 | 0.001 | 0.000 | 0.001 | 0.000 | 0.001 |
| 871.3 | A | 0.0716 -0.1117 0.0524 | 0.001 | 0.001 | 0.000 | -0.001 | 0.000 | -0.001 | 0.001 |
| 896.2 | A | -0.0992 -0.0154 0.0170 | 0.001 | 0.000 | 0.000 | 0.000 | 0.000 | 0.000 | 0.000 |
| 908.1 | A | -0.0445 0.0189 0.0279 | 0.000 | 0.000 | 0.000 | 0.000 | 0.000 | 0.000 | 0.000 |

With ε∞, the static permittivity is:

```
151.651    4.679    8.379
  4.679  191.542    9.860
  8.379    9.860  164.127
```

Its principal values are 147.44, 164.01 and 195.87, with a mean of 169.11, of which the lattice gives 96%. It is the value at fixed cell shape, harmonic and at 0 K.

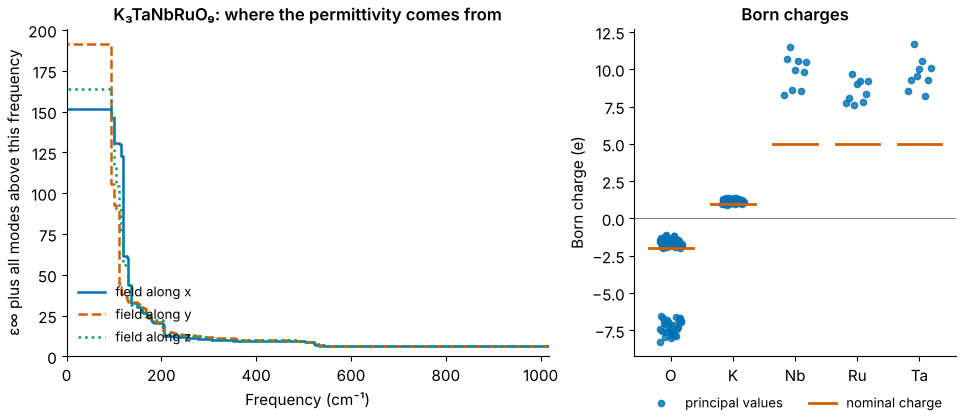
Left: the diagonal entries of the permittivity of ordering F1-11 (P1), as ε∞ plus what each real polar mode adds, summed from the highest mode down, so that they reach the static values at zero frequency. Right: the three principal values of the Born charge of each site, by element.

#### Longitudinal modes

A long longitudinal wave of polarisation carries its own field, which stiffens it. For a wave along the unit vector q, the dynamical matrix gains 4π(e²/4πε₀) (q·p)(q·p)′/(V q·ε∞·q) between any two polar modes. The table has the polar modes' frequencies in cm⁻¹, in order, without that field and for waves along each axis. A row needn't be one mode throughout, since the field mixes them.

| No field | q along x | q along y | q along z |
| --- | --- | --- | --- |
| 94.4 | 95.0 | 98.8 | 95.4 |
| 100.0 | 102.0 | 103.7 | 102.8 |
| 105.3 | 105.3 | 105.7 | 107.2 |
| 110.0 | 110.1 | 114.0 | 111.8 |
| 114.4 | 114.8 | 118.3 | 116.4 |
| 118.5 | 126.5 | 127.3 | 126.4 |
| 127.9 | 128.2 | 129.9 | 127.9 |
| 130.1 | 134.6 | 136.2 | 134.1 |
| 136.4 | 147.3 | 147.9 | 148.4 |
| 148.4 | 150.0 | 149.7 | 149.2 |
| 150.0 | 156.1 | 154.4 | 156.3 |
| 156.7 | 158.1 | 158.4 | 158.9 |
| 159.2 | 160.9 | 160.2 | 160.1 |
| 160.9 | 161.7 | 161.9 | 162.0 |
| 162.0 | 164.3 | 163.4 | 163.0 |
| 164.5 | 165.7 | 164.7 | 165.1 |
| 165.7 | 166.4 | 166.5 | 166.9 |
| 167.0 | 167.8 | 167.2 | 167.9 |
| 167.9 | 168.4 | 168.0 | 167.9 |
| 168.4 | 169.4 | 168.8 | 169.7 |
| 169.8 | 170.8 | 170.8 | 170.8 |
| 170.9 | 171.7 | 171.4 | 171.8 |
| 171.9 | 173.1 | 174.1 | 173.8 |
| 174.2 | 174.2 | 174.8 | 174.8 |
| 175.0 | 175.2 | 175.2 | 175.2 |
| 175.2 | 176.9 | 177.3 | 177.3 |
| 177.3 | 177.7 | 177.7 | 177.4 |
| 177.8 | 179.7 | 180.3 | 180.6 |
| 180.7 | 181.4 | 180.7 | 181.4 |
| 181.4 | 182.4 | 182.5 | 181.8 |
| 182.5 | 184.3 | 184.1 | 184.2 |
| 184.3 | 185.8 | 185.1 | 186.0 |
| 186.0 | 195.9 | 194.6 | 194.0 |
| 201.8 | 201.9 | 202.4 | 201.8 |
| 202.7 | 202.8 | 203.6 | 202.8 |
| 203.7 | 203.8 | 204.0 | 203.8 |
| 204.1 | 204.3 | 204.9 | 204.7 |
| 205.1 | 205.6 | 205.7 | 205.7 |
| 205.8 | 206.6 | 206.5 | 206.5 |
| 206.6 | 207.6 | 207.7 | 207.7 |
| 207.7 | 209.6 | 209.6 | 209.6 |
| 209.6 | 218.4 | 218.1 | 218.4 |
| 218.4 | 219.7 | 219.8 | 219.7 |
| 219.8 | 221.3 | 221.3 | 221.3 |
| 221.3 | 223.6 | 222.8 | 223.6 |
| 223.6 | 226.8 | 226.8 | 226.8 |
| 226.8 | 229.5 | 229.5 | 228.9 |
| 229.5 | 230.7 | 230.3 | 230.7 |
| 230.7 | 231.8 | 231.8 | 231.8 |
| 231.8 | 232.6 | 232.6 | 232.5 |
| 232.7 | 232.8 | 233.0 | 233.0 |
| 233.1 | 234.9 | 235.1 | 234.9 |
| 235.1 | 237.7 | 237.2 | 237.7 |
| 237.8 | 243.4 | 242.7 | 243.5 |
| 243.5 | 246.9 | 246.8 | 246.5 |
| 246.9 | 248.1 | 248.0 | 247.7 |
| 248.1 | 254.6 | 255.4 | 255.7 |
| 255.8 | 258.0 | 258.0 | 258.0 |
| 258.0 | 260.0 | 259.8 | 259.6 |
| 260.0 | 261.1 | 261.3 | 260.8 |
| 261.3 | 262.0 | 262.1 | 262.1 |
| 262.2 | 267.0 | 267.2 | 267.0 |
| 267.3 | 271.1 | 271.0 | 270.5 |
| 271.1 | 277.1 | 277.8 | 276.7 |
| 277.9 | 279.2 | 278.9 | 279.1 |
| 279.8 | 280.5 | 280.9 | 280.2 |
| 280.9 | 286.7 | 282.6 | 286.8 |
| 286.8 | 297.7 | 298.5 | 293.1 |
| 299.1 | 300.8 | 300.7 | 300.5 |
| 300.9 | 303.7 | 303.7 | 303.5 |
| 304.1 | 306.5 | 306.5 | 306.6 |
| 306.6 | 308.9 | 308.9 | 308.9 |
| 308.9 | 312.2 | 310.0 | 312.2 |
| 312.5 | 313.5 | 313.8 | 312.6 |
| 314.1 | 325.4 | 324.5 | 325.5 |
| 325.7 | 328.7 | 327.9 | 328.6 |
| 328.7 | 331.9 | 331.5 | 331.2 |
| 332.0 | 332.3 | 332.9 | 332.3 |
| 333.0 | 335.7 | 335.9 | 335.7 |
| 336.0 | 336.1 | 337.4 | 337.5 |
| 337.5 | 348.4 | 348.1 | 348.6 |
| 348.8 | 350.6 | 351.3 | 350.2 |
| 351.8 | 356.0 | 351.8 | 356.0 |
| 356.0 | 361.5 | 358.7 | 361.5 |
| 361.6 | 366.4 | 366.4 | 366.7 |
| 366.8 | 370.3 | 370.3 | 369.3 |
| 370.4 | 376.2 | 376.1 | 376.1 |
| 376.3 | 377.3 | 377.9 | 377.8 |
| 377.9 | 380.7 | 380.7 | 380.7 |
| 381.0 | 385.1 | 385.1 | 385.0 |
| 385.1 | 386.6 | 386.5 | 386.5 |
| 386.6 | 387.6 | 387.7 | 387.7 |
| 387.7 | 401.3 | 401.3 | 401.3 |
| 401.4 | 404.0 | 403.5 | 403.9 |
| 404.0 | 411.6 | 411.6 | 411.6 |
| 411.6 | 412.6 | 412.6 | 412.6 |
| 412.6 | 426.6 | 425.1 | 426.4 |
| 429.2 | 429.2 | 429.3 | 429.2 |
| 438.6 | 438.9 | 438.8 | 438.6 |
| 443.5 | 443.5 | 443.7 | 443.5 |
| 445.7 | 446.3 | 445.8 | 445.7 |
| 447.4 | 447.5 | 447.8 | 447.5 |
| 448.3 | 448.8 | 448.4 | 448.5 |
| 449.5 | 449.7 | 449.5 | 449.7 |
| 452.1 | 453.0 | 452.1 | 452.1 |
| 481.6 | 482.2 | 484.3 | 482.4 |
| 486.1 | 486.7 | 490.3 | 489.5 |
| 490.6 | 492.4 | 493.9 | 491.3 |
| 500.1 | 500.1 | 502.2 | 500.4 |
| 502.5 | 505.3 | 505.0 | 503.2 |
| 506.0 | 506.0 | 506.1 | 510.0 |
| 522.5 | 524.4 | 522.6 | 523.7 |
| 524.9 | 529.6 | 525.7 | 529.6 |
| 530.2 | 531.3 | 531.7 | 531.3 |
| 531.7 | 536.7 | 536.7 | 537.0 |
| 537.0 | 540.7 | 539.9 | 540.5 |
| 541.0 | 548.7 | 548.4 | 548.6 |
| 549.5 | 553.0 | 553.0 | 553.0 |
| 553.1 | 553.8 | 554.0 | 553.7 |
| 554.2 | 555.4 | 557.1 | 556.4 |
| 557.1 | 560.5 | 560.5 | 560.3 |
| 560.5 | 572.0 | 572.0 | 572.0 |
| 572.1 | 579.8 | 579.2 | 579.6 |
| 580.0 | 783.2 | 779.8 | 777.5 |
| 783.3 | 800.8 | 797.3 | 799.3 |
| 802.2 | 824.8 | 824.4 | 826.3 |
| 831.7 | 832.5 | 832.5 | 832.8 |
| 853.2 | 853.3 | 854.6 | 853.2 |
| 862.7 | 862.9 | 862.8 | 863.3 |
| 871.3 | 871.6 | 872.1 | 871.5 |
| 896.2 | 896.6 | 896.2 | 896.2 |
| 908.1 | 908.1 | 908.1 | 908.1 |

The Lyddane–Sachs–Teller relation checks the bookkeeping: the product of the squared frequencies with the field, over that without it, has to equal ε(0)/ε∞ along q. Along x the product is 24.362, and 151.651/6.225 = 24.362. Along y the product is 29.103, and 191.542/6.582 = 29.103. Along z the product is 25.421, and 164.127/6.456 = 25.421.

Over all directions the highest polar vibration reaches 908 cm⁻¹, against 908 without the field.

#### Error bars

The response was calculated again on the same structure on a mesh of 2×2×2, to see how much rests on the k-points. That run printed:

```
  ε∞ (high-frequency dielectric tensor):
        6.107847    -0.006715     0.140051
       -0.006699     6.479273    -0.009235
        0.140057    -0.009245     6.346691
  Born effective charges Z* (e; rows j = field, columns β = displacement):
    site 0:
        -6.44635   -0.59282    2.38560
        -1.31751   -1.78079    0.60170
         1.55640    0.15136   -2.21233
    site 1:
        -1.49575   -0.03112    0.05534
        -0.02589   -7.95408   -1.42021
         0.02161   -1.44690   -1.63923
    site 2:
        -3.02704    0.49823   -2.00394
         0.55298   -2.08460    0.98341
        -1.79871    0.80339   -5.21036
    site 3:
        -5.82754   -0.45391    2.19147
        -0.84597   -1.51533    0.51085
         3.05964    0.37092   -3.15149
    site 4:
        -1.77935   -0.25177   -0.14098
        -0.06474   -6.43543   -1.08573
        -0.07397   -1.01514   -2.20418
    site 5:
        -3.08081    0.49662   -2.21038
         0.35023   -1.93133    0.70188
        -2.02080    0.86472   -5.63043
    site 6:
        -5.76152   -0.55792    2.08958
        -1.39427   -1.81943    0.70111
         2.14796    0.27789   -2.68989
    site 7:
        -1.14173    0.08485   -0.01889
        -0.03693   -7.80129   -1.42506
        -0.04235   -0.77873   -1.37553
    site 8:
        -2.53380    0.50125   -2.08173
         0.79024   -1.86956    1.58031
        -2.34825    1.12003   -6.22543
    site 9:
        -5.73686   -0.51688    1.90613
        -0.86735   -1.94881    0.38200
         1.92140    0.25166   -2.84102
    site 10:
        -1.51139   -0.37801   -0.17662
        -0.01269   -6.47970   -1.18306
        -0.08196   -1.75779   -2.08553
    site 11:
        -2.63553    0.49783   -2.37661
         0.31086   -1.74630    0.63667
        -2.27442    0.95869   -5.94476
    site 12:
        -5.66073   -0.42474    2.05733
         0.01846   -1.52822    0.02238
         2.75137    0.31089   -2.92906
    site 13:
        -1.48381   -0.45616   -0.16506
        -0.09876   -7.07312   -1.26646
        -0.07628   -1.93557   -1.99659
    site 14:
        -2.60530    0.46211   -2.45110
         0.16935   -1.55992    0.38724
        -2.67210    1.03463   -6.66062
    site 15:
        -6.88812   -0.54906    2.58307
         0.00406   -1.57535   -0.01133
         1.84311    0.15542   -2.31848
    site 16:
        -1.50986    0.54761    0.14857
         0.08858   -7.34629   -1.29962
         0.04828   -0.89128   -1.66298
    site 17:
        -2.56296    0.60339   -2.70920
         0.80089   -1.55018    1.56202
        -2.52605    1.08413   -6.05804
    site 18:
        -6.30293   -0.40994    2.07197
         0.00519   -1.72996    0.05110
         1.83223    0.17604   -2.76774
    site 19:
        -1.84013    0.12912    0.04019
         0.03347   -6.47220   -0.97105
         0.04348   -0.72363   -2.01029
    site 20:
        -2.65338    0.46381   -2.31213
         0.47143   -1.66251    0.99959
        -2.52870    1.03389   -6.54368
    site 21:
        -6.23627   -0.40190    2.35575
         0.24823   -1.61010   -0.12910
         2.44622    0.23459   -2.62610
    site 22:
        -1.85484   -0.17539    0.08156
        -0.02164   -7.06490   -1.14652
         0.07212   -0.94660   -1.76312
    site 23:
        -3.06938    0.52018   -2.32767
         0.46891   -2.06486    0.89571
        -1.84038    0.78032   -5.29391
    site 24:
        -5.68718   -0.36926    1.87523
        -0.21562   -1.78785    0.10248
         1.94448    0.20324   -2.94388
    site 25:
        -1.81025    0.59522    0.16796
         0.18341   -6.54780   -1.04225
         0.11313   -1.23338   -2.10995
    site 26:
        -2.57096    0.43402   -1.53648
         0.62612   -2.06293    1.12670
        -1.97261    1.02320   -5.92158
    site 27:
         1.07818    0.09756    0.00563
         0.17649    1.14410   -0.04280
         0.02186    0.11199    1.25943
    site 28:
         1.15385    0.10662    0.08156
         0.23155    1.18026   -0.03518
         0.03941    0.03422    1.02326
    site 29:
         0.96227   -0.02012   -0.07450
         0.06935    1.13025   -0.09738
        -0.11479   -0.17676    1.29586
    site 30:
         1.16781    0.01271    0.04826
         0.01917    1.12666   -0.06687
        -0.00452   -0.06107    0.99094
    site 31:
         1.17132    0.06942    0.00644
        -0.00927    1.10245    0.13758
         0.02967    0.13667    1.27852
    site 32:
         1.16377   -0.13256   -0.03339
        -0.28076    1.15436    0.01102
        -0.05684    0.07306    1.04578
    site 33:
         1.20305   -0.07229   -0.03046
        -0.13008    1.15185    0.14049
         0.04417   -0.00598    1.17061
    site 34:
         1.23057   -0.01005    0.02835
        -0.03806    1.13285   -0.00851
         0.08010   -0.06781    1.07077
    site 35:
         1.08111   -0.05150   -0.03569
        -0.03603    1.09314   -0.03671
        -0.04183   -0.04194    1.07774
    site 36:
        11.34649    0.31499   -0.77849
         0.38513   10.79942    0.26593
        -0.02686    0.34732    8.42691
    site 37:
         9.90076   -0.27137   -0.01639
        -0.24764    8.78436   -0.59559
        -0.38222   -0.30982   10.43789
    site 38:
         9.69707   -0.26870   -0.57264
        -0.38159   10.31608    0.18145
        -0.60008   -0.22195    8.89668
    site 39:
         7.75410   -0.04670   -0.04460
         0.01298    9.73873    0.10525
        -0.00886   -0.13832    8.08040
    site 40:
         7.95326    0.10918    0.65035
         0.15893    9.08429   -0.01373
         0.68131   -0.01859    8.87092
    site 41:
         8.41027   -0.18453    0.29118
        -0.30411    7.89264   -0.35751
         0.22104   -0.09346    9.08798
    site 42:
         9.11281    0.31103    1.12114
         0.40380    9.37687    0.49112
         1.09359    0.27417   11.15235
    site 43:
        10.06624    0.26920    0.36794
         0.43912    9.87864   -0.19910
         0.30305    0.28069   10.22717
    site 44:
         9.26084   -0.49826   -0.51367
        -0.69000    8.91590   -0.14422
        -0.82308   -0.22842    9.42301
  Z* charge neutrality: 6.114e-4 e pre-enforcement
```

Its mean ε∞ is 6.3113, and its Born charges differ from the first run's by at most 0.046 e. Our DFT code warns that this run's mesh is coarse for a field.

The mean of ε∞ is 6.42 ± 0.11. Worked out again, it changes by 0.110 with the field's response from the other k-mesh.

The mean static permittivity is 169.1 ± 28.3. Worked out again, it changes by 28.29 with every frequency raised by 9.76%, as the tests moved the first frozen mode, with its noise added in quadrature; by 0.55 with the field's response from the other k-mesh. In quadrature those give 28.30.

The error bars are numerical, and rounded up. They leave out the functional's own error, which is usually the larger, and all effects of temperature.

Weighted over these orderings, which stand for 100% of the polymorph, the mean of ε∞ is 6.42 ± 0.10, with a spread among them of 0.00, and that of the static permittivity is 156.6 ± 19.7, with a spread among them of 12.5.

```
Our DFT code, HSE06 with spin, ε∞ and the Born charges: 60 atoms (P1 at rest), 2×2×2 k-points, 500 eV, 3.1 min on one NVIDIA GB200 GPU
Our DFT code, HSE06 with spin, ε∞ and the Born charges on the finer mesh: 60 atoms (P1 at rest), 3×3×2 k-points, 500 eV, 5.5 min on one NVIDIA GB200 GPU
Our DFT code, HSE06 with spin, ε∞ and the Born charges: 45 atoms (P1 at rest), 2×2×2 k-points, 500 eV, 167 s on one NVIDIA H100 GPU
Our DFT code, HSE06 with spin, ε∞ and the Born charges on the finer mesh: 45 atoms (P1 at rest), 3×3×3 k-points, 500 eV, 6.2 min on one NVIDIA H100 GPU
```

### Limits

The static value is harmonic, at 0 K and fixed cell shape, and leaves out any conduction by ions or electrons.
